# Simulated properties of K3Na7Li8Si6O3F36, polymorph F1 (part 2 of 6)

The nominal charges in K3Na7Li8Si6O3F36 are K +1, Na +1, Li +1, Si +4, O -2 and F -1. A structure search gave the polymorphs and their orderings their names. “The learned potential” is the interatomic potential of that search. Our DFT code, like VASP, is a plane-wave DFT code. These logs supplement a report on the compound, whose other calculations supply the inputs that aren't derived here.

F1-1, one ordering of polymorph F1, as relaxed in r²SCAN+rVV10 with no U, in fractional coordinates:
P1; a 7.610, b 10.442, c 10.607, α 117.3, β 90.3, γ 98.6
K 0.492 0.417 0.663
K 0.256 0.248 0.248
K 0.546 0.647 0.369
Na 0.861 0.746 0.728
Na 0.230 0.961 0.664
Na 0.576 0.235 0.908
Na 0.222 0.834 0.184
Na 0.655 0.125 0.385
Na 0.065 0.657 0.350
Na 0.996 0.323 0.706
Li 0.831 0.876 0.251
Li 0.826 0.022 0.053
Li 0.200 0.636 0.895
Li 0.997 0.133 0.924
Li 0.585 0.808 0.016
Li 0.244 0.927 0.931
Li 0.546 0.885 0.783
Li 0.856 0.356 0.149
Si 0.826 0.435 0.440
Si 0.217 0.616 0.603
Si 0.227 0.454 0.029
Si 0.840 0.979 0.592
Si 0.191 0.074 0.465
Si 0.873 0.583 0.003
O 0.030 0.070 0.571
O 0.067 0.516 0.971
O 0.014 0.556 0.519
F 0.622 0.321 0.358
F 0.648 0.891 0.624
F 0.390 0.389 0.083
F 0.969 0.718 0.962
F 0.358 0.073 0.351
F 0.422 0.687 0.700
F 0.219 0.897 0.416
F 0.784 0.476 0.834
F 0.309 0.626 0.166
F 0.765 0.139 0.693
F 0.700 0.555 0.553
F 0.275 0.729 0.527
F 0.727 0.954 0.438
F 0.359 0.134 0.599
F 0.364 0.480 0.914
F 0.316 0.488 0.478
F 0.803 0.504 0.321
F 0.771 0.456 0.050
F 0.701 0.861 0.894
F 0.708 0.965 0.177
F 0.401 0.022 0.855
F 0.074 0.039 0.019
F 0.790 0.174 0.009
F 0.345 0.814 0.996
F 0.098 0.425 0.151
F 0.941 0.982 0.741
F 0.047 0.008 0.314
F 0.689 0.666 0.044
F 0.823 0.347 0.542
F 0.147 0.767 0.745
F 0.946 0.703 0.183
F 0.149 0.277 0.902
F 0.184 0.247 0.502
F 0.177 0.522 0.700
F 0.925 0.304 0.312
F 0.895 0.810 0.496
K has 8 to 10 F at 2.54–3.12 Å (uncounted ones from 3.12); Na has 5 to 8 O/F at 2.13–2.65 Å (uncounted ones from 2.71); Li has 4 or 5 O/F at 1.78–2.11 Å; Si has 6 O/F at 1.66–1.77 Å.
By those neighbours, the K polyhedra share edges and faces with one another and form isolated groups; the Na polyhedra share corners, edges and faces with one another and form chains; the Li polyhedra share corners and edges with one another and form chains; the Si polyhedra share corners with one another and form isolated groups. All the bonds between cations and anions together form a three-dimensional network.

F1-6, an ordering of polymorph F1, as relaxed in r²SCAN+rVV10 with no U, in fractional coordinates:
P1; a 7.617, b 10.445, c 10.654, α 117.9, β 90.3, γ 98.5
K 0.501 0.426 0.665
K 0.230 0.250 0.254
K 0.531 0.635 0.371
Na 0.801 0.857 0.262
Na 0.239 0.974 0.670
Na 0.572 0.233 0.912
Na 0.223 0.837 0.183
Na 0.657 0.141 0.363
Na 0.066 0.664 0.358
Na 0.994 0.324 0.703
Li 0.830 0.011 0.041
Li 0.203 0.626 0.896
Li 0.984 0.120 0.907
Li 0.871 0.762 0.735
Li 0.590 0.797 0.999
Li 0.245 0.918 0.926
Li 0.557 0.884 0.779
Li 0.854 0.351 0.149
Si 0.826 0.447 0.447
Si 0.216 0.619 0.607
Si 0.230 0.444 0.028
Si 0.835 0.990 0.593
Si 0.193 0.079 0.469
Si 0.881 0.571 0.000
O 0.033 0.075 0.577
O 0.068 0.494 0.958
O 0.029 0.545 0.500
F 0.608 0.356 0.385
F 0.641 0.900 0.619
F 0.395 0.390 0.094
F 0.983 0.710 0.967
F 0.360 0.078 0.355
F 0.411 0.699 0.715
F 0.219 0.900 0.418
F 0.787 0.473 0.831
F 0.306 0.622 0.161
F 0.792 0.147 0.731
F 0.735 0.590 0.575
F 0.276 0.738 0.539
F 0.716 0.016 0.473
F 0.360 0.140 0.602
F 0.371 0.467 0.914
F 0.333 0.498 0.489
F 0.802 0.511 0.324
F 0.772 0.445 0.043
F 0.722 0.841 0.873
F 0.692 0.965 0.160
F 0.406 0.015 0.856
F 0.073 0.033 0.008
F 0.788 0.165 0.007
F 0.348 0.805 0.993
F 0.098 0.420 0.150
F 0.939 0.949 0.715
F 0.049 0.014 0.319
F 0.700 0.662 0.045
F 0.822 0.361 0.548
F 0.120 0.759 0.741
F 0.962 0.682 0.176
F 0.164 0.261 0.906
F 0.184 0.252 0.507
F 0.173 0.521 0.699
F 0.891 0.296 0.308
F 0.860 0.821 0.457
K has 8 to 10 F at 2.53–3.01 Å; Na has 5 to 7 O/F at 2.14–2.52 Å (uncounted ones from 2.61); Li has 4 or 5 O/F at 1.81–2.06 Å; Si has 6 O/F at 1.66–1.76 Å.
By those neighbours, the K polyhedra share edges and faces with one another and form isolated groups; the Na polyhedra share corners and edges with one another and form chains; the Li polyhedra share corners and edges with one another and form chains; the Si polyhedra share corners with one another and form isolated groups. All the bonds between cations and anions together form a three-dimensional network.

A calculation below may use another cell or other axes, or relax the structure again.

## Vibrations at the zone centre, in DFT: polymorph F1 of K3Na7Li8Si6O3F36

Polymorph F1 of K3Na7Li8Si6O3F36 has several orderings, and each that is calculated stands for those nearest to it. At 300 K, ordering F1-1 (P1) stands for 87% and ordering F1-6 (P1) stands for 13% of the polymorph.

### Ordering F1-1 (P1)

#### The relaxed cell

Frequencies are curvatures of the energy at its minimum, and a low one moves a lot with a small error in the structure. So the cell and the atoms were relaxed again with the settings that give the forces: r²SCAN+rVV10 in our DFT code, with projector-augmented waves up to 500 eV and a mesh of 3×3×3 k-points through Γ. All the runs here are without spin polarisation or spin–orbit coupling. Our DFT code's steps follow, between which the energy can also shift slightly as the basis follows the cell. The aim was forces under 0.004 eV/Å and stresses under 0.01 GPa.

| Step | Energy above the lowest (meV/atom) | Largest force component (eV/Å) | Pressure (GPa) |
| --- | --- | --- | --- |
| 1 | 0.183 | 0.0526 | -0.033 |
| 2 | 0.132 | 0.0180 | -0.001 |
| 3 | 0.081 | 0.0251 | -0.007 |
| 4 | 0.030 | 0.0308 | -0.019 |
| 5 | 0.001 | 0.0144 | -0.005 |
| 6 | 0.000 | 0.0025 | 0.000 |

The volume went from 11.710 to 11.721 Å³ per atom. The total energy at rest is -816.6448 eV per atom, which compares only with runs of the same build and settings. The space group is P1 and the point group 1. The gap on this mesh is 6.54 eV. The primitive cell that it returned, averaged over that symmetry, has these vectors, as rows in Å. They fix the Cartesian axes x, y and z of every tensor below:

```
 7.5865   0.0002   0.0175
-1.5572  10.3481  -0.0187
-0.0326  -4.9598   9.4128
```

| Atom | Fractional coordinates in the primitive cell |
| --- | --- |
| Li1 | 0.82953 0.87118 0.24448 |
| Li2 | 0.82752 0.01971 0.05010 |
| Li3 | 0.19822 0.63789 0.89496 |
| Li4 | 1.00021 0.13782 0.92822 |
| Li5 | 0.58746 0.80669 0.01361 |
| Li6 | 0.24105 0.92631 0.93102 |
| Li7 | 0.54327 0.88423 0.78637 |
| Li8 | 0.85475 0.35494 0.14837 |
| O1 | 0.02859 0.07071 0.56961 |
| O2 | 0.06826 0.51566 0.97069 |
| O3 | 0.01109 0.55651 0.51942 |
| F1 | 0.62356 0.31710 0.35548 |
| F2 | 0.64897 0.89186 0.62660 |
| F3 | 0.39197 0.38850 0.08253 |
| F4 | 0.97517 0.72529 0.97624 |
| F5 | 0.35794 0.07037 0.34842 |
| F6 | 0.41923 0.68736 0.70135 |
| F7 | 0.21930 0.89654 0.41521 |
| F8 | 0.78763 0.48653 0.83725 |
| F9 | 0.30818 0.62503 0.16736 |
| F10 | 0.75921 0.13866 0.68803 |
| F11 | 0.69491 0.55150 0.54892 |
| F12 | 0.27354 0.73069 0.53140 |
| F13 | 0.72699 0.94677 0.43562 |
| F14 | 0.35811 0.13383 0.59605 |
| F15 | 0.36828 0.48189 0.91628 |
| F16 | 0.31409 0.48934 0.47834 |
| F17 | 0.80274 0.50225 0.32012 |
| F18 | 0.77096 0.45403 0.04683 |
| F19 | 0.70461 0.85821 0.89132 |
| F20 | 0.70877 0.96407 0.17514 |
| F21 | 0.39890 0.02076 0.85604 |
| F22 | 0.07580 0.04228 0.01996 |
| F23 | 0.78927 0.17362 0.00971 |
| F24 | 0.34743 0.81311 0.99482 |
| F25 | 0.09749 0.42181 0.14745 |
| F26 | 0.94046 0.99120 0.74465 |
| F27 | 0.04565 0.00518 0.31243 |
| F28 | 0.69111 0.67012 0.05219 |
| F29 | 0.82142 0.34704 0.54206 |
| F30 | 0.14098 0.76493 0.74693 |
| F31 | 0.94672 0.69805 0.18794 |
| F32 | 0.15365 0.27667 0.89979 |
| F33 | 0.18320 0.24496 0.49857 |
| F34 | 0.17484 0.52051 0.69989 |
| F35 | 0.92857 0.30469 0.31250 |
| F36 | 0.89876 0.81156 0.50335 |
| Na1 | 0.85518 0.75141 0.71100 |
| Na2 | 0.23127 0.96482 0.66480 |
| Na3 | 0.57391 0.23348 0.90944 |
| Na4 | 0.22239 0.83230 0.18196 |
| Na5 | 0.65648 0.12264 0.38518 |
| Na6 | 0.06673 0.65590 0.35215 |
| Na7 | 0.99461 0.32400 0.70642 |
| Si1 | 0.82509 0.43310 0.43910 |
| Si2 | 0.21387 0.61656 0.60504 |
| Si3 | 0.22916 0.45366 0.02839 |
| Si4 | 0.83974 0.98079 0.59230 |
| Si5 | 0.19078 0.07313 0.46294 |
| Si6 | 0.87493 0.58454 0.00689 |
| K1 | 0.49255 0.41776 0.66377 |
| K2 | 0.26041 0.24834 0.24811 |
| K3 | 0.54577 0.64820 0.36909 |

#### Displaced cells and force constants

Each atom that symmetry doesn't relate to an earlier one was moved by 0.015 Å, in as many directions as its site's symmetry needs, and in both senses unless symmetry turns one into the other. That takes 378 cells, where there would be 378 without symmetry. Our DFT code returned these energies in eV (at zero smearing) and forces along x, y and z in eV/Å, with the shifts in Å:

```
at rest; energy -51448.621082
Li1 -0.00035 0.00047 0.00018
Li2 -0.00022 0.00038 -0.00029
Li3 -0.00047 0.00090 -0.00012
Li4 0.00046 0.00007 0.00055
Li5 0.00030 -0.00002 0.00038
Li6 -0.00085 0.00022 0.00032
Li7 -0.00003 -0.00003 -0.00079
Li8 0.00083 0.00046 0.00005
O1 -0.00030 -0.00008 0.00025
O2 -0.00127 -0.00159 0.00027
O3 0.00015 -0.00026 0.00065
F1 0.00023 0.00000 0.00064
F2 0.00012 0.00012 0.00025
F3 0.00021 -0.00017 -0.00010
F4 0.00035 0.00031 -0.00046
F5 -0.00001 0.00037 0.00030
F6 -0.00015 -0.00048 -0.00004
F7 0.00030 0.00044 0.00106
F8 0.00010 0.00016 0.00026
F9 0.00016 0.00037 -0.00001
F10 -0.00009 0.00020 -0.00052
F11 0.00005 0.00005 0.00052
F12 -0.00053 0.00080 0.00040
F13 0.00009 0.00036 -0.00009
F14 -0.00017 -0.00030 0.00063
F15 0.00069 0.00030 -0.00090
F16 -0.00010 0.00008 0.00079
F17 -0.00022 -0.00044 0.00045
F18 0.00044 -0.00024 -0.00007
F19 0.00009 0.00024 0.00014
F20 -0.00011 -0.00047 0.00033
F21 0.00030 0.00012 -0.00015
F22 0.00000 -0.00010 0.00007
F23 -0.00029 -0.00008 -0.00041
F24 -0.00024 0.00026 0.00001
F25 -0.00062 0.00024 -0.00007
F26 0.00018 0.00009 -0.00030
F27 0.00024 -0.00017 0.00091
F28 0.00028 0.00010 -0.00020
F29 -0.00009 -0.00074 0.00025
F30 -0.00021 0.00046 0.00011
F31 -0.00005 -0.00033 -0.00042
F32 -0.00036 -0.00005 -0.00068
F33 -0.00015 -0.00068 0.00061
F34 0.00010 -0.00074 0.00032
F35 0.00010 -0.00035 0.00056
F36 -0.00004 0.00064 0.00011
Na1 -0.00010 -0.00063 -0.00083
Na2 0.00001 -0.00048 0.00000
Na3 0.00009 0.00012 0.00074
Na4 -0.00007 -0.00070 -0.00012
Na5 0.00004 0.00015 -0.00055
Na6 0.00038 -0.00078 -0.00011
Na7 0.00034 0.00034 0.00022
Si1 0.00108 0.00254 -0.00124
Si2 -0.00040 -0.00052 -0.00220
Si3 0.00093 -0.00112 0.00147
Si4 0.00062 -0.00100 0.00015
Si5 -0.00095 0.00022 -0.00247
Si6 -0.00101 -0.00045 0.00057
K1 -0.00038 0.00045 0.00001
K2 0.00031 0.00133 -0.00070
K3 0.00006 -0.00043 -0.00073

Li1 moved by 0.01500 0.00000 0.00003; energy -51448.620514
Li1 -0.07547 0.02159 -0.01035
Li2 -0.00398 -0.00136 0.00123
Li3 0.00102 0.00114 -0.00064
Li4 -0.00012 -0.00002 0.00049
Li5 0.00362 -0.00085 0.00834
Li6 0.00017 0.00045 -0.00009
Li7 0.00056 -0.00008 -0.00056
Li8 0.00044 -0.00043 -0.00009
O1 0.00445 0.00203 -0.00424
O2 -0.00360 0.00031 0.00233
O3 0.00049 0.00002 0.00066
F1 0.00025 0.00078 0.00099
F2 0.00019 -0.00121 0.00181
F3 -0.00026 -0.00032 -0.00023
F4 0.00167 0.00190 0.00384
F5 -0.00618 -0.00083 0.00074
F6 -0.00078 -0.00072 -0.00040
F7 -0.00315 0.00161 -0.00170
F8 0.00174 0.00008 -0.00028
F9 -0.00205 -0.00009 -0.00051
F10 0.00079 0.00099 0.00136
F11 0.00033 0.00003 0.00054
F12 -0.00106 0.00111 0.00021
F13 0.01055 -0.00107 0.00411
F14 -0.00142 -0.00050 -0.00049
F15 -0.00032 -0.00008 -0.00095
F16 -0.00035 -0.00026 0.00075
F17 0.00038 0.00015 0.00012
F18 0.00252 0.00062 0.00130
F19 0.00082 0.00072 -0.00207
F20 0.02421 -0.01855 0.00873
F21 -0.00030 0.00030 -0.00026
F22 0.00061 -0.00111 0.00099
F23 0.00021 0.00085 -0.00064
F24 -0.00334 0.00012 -0.00048
F25 -0.00109 0.00059 0.00000
F26 0.00103 0.00049 -0.00067
F27 0.01715 0.01153 0.00243
F28 0.01027 -0.00493 -0.00466
F29 0.00036 -0.00033 0.00048
F30 -0.00046 0.00036 0.00028
F31 0.01071 -0.00307 0.00447
F32 -0.00069 0.00027 -0.00067
F33 -0.00136 -0.00289 -0.00208
F34 -0.00011 -0.00115 0.00045
F35 0.00078 -0.00006 0.00072
F36 0.00287 -0.00026 -0.00095
Na1 -0.00079 -0.00046 -0.00080
Na2 0.00048 -0.00083 0.00072
Na3 0.00029 -0.00013 0.00068
Na4 0.01138 -0.00115 -0.00253
Na5 0.00300 -0.00667 -0.00563
Na6 0.00159 -0.00361 0.00137
Na7 -0.00035 0.00030 0.00029
Si1 -0.00027 0.00128 -0.00134
Si2 0.00040 -0.00011 -0.00206
Si3 0.00448 -0.00142 0.00209
Si4 -0.01148 0.00046 -0.00695
Si5 0.01273 0.00346 0.01535
Si6 -0.01579 -0.00526 -0.01314
K1 0.00016 0.00072 0.00030
K2 0.00119 0.00273 -0.00097
K3 0.00071 0.00279 -0.00177

Li1 moved by -0.01500 0.00000 -0.00003; energy -51448.620531
Li1 0.07363 -0.02281 0.01053
Li2 0.00355 0.00209 -0.00178
Li3 -0.00196 0.00065 0.00039
Li4 0.00104 0.00015 0.00061
Li5 -0.00297 0.00083 -0.00766
Li6 -0.00188 -0.00001 0.00072
Li7 -0.00061 0.00003 -0.00102
Li8 0.00122 0.00134 0.00019
O1 -0.00501 -0.00217 0.00471
O2 0.00108 -0.00348 -0.00180
O3 -0.00018 -0.00054 0.00065
F1 0.00020 -0.00079 0.00029
F2 0.00004 0.00144 -0.00130
F3 0.00068 -0.00002 0.00004
F4 -0.00093 -0.00125 -0.00474
F5 0.00618 0.00156 -0.00016
F6 0.00047 -0.00024 0.00032
F7 0.00374 -0.00073 0.00378
F8 -0.00152 0.00024 0.00080
F9 0.00237 0.00086 0.00052
F10 -0.00098 -0.00058 -0.00239
F11 -0.00024 0.00008 0.00049
F12 0.00000 0.00050 0.00059
F13 -0.01050 0.00179 -0.00399
F14 0.00109 -0.00012 0.00173
F15 0.00170 0.00068 -0.00085
F16 0.00015 0.00043 0.00083
F17 -0.00082 -0.00104 0.00078
F18 -0.00162 -0.00111 -0.00144
F19 -0.00064 -0.00024 0.00234
F20 -0.02515 0.01898 -0.00877
F21 0.00090 -0.00006 -0.00005
F22 -0.00060 0.00091 -0.00084
F23 -0.00078 -0.00102 -0.00019
F24 0.00285 0.00040 0.00053
F25 -0.00013 -0.00010 -0.00013
F26 -0.00066 -0.00031 0.00007
F27 -0.01521 -0.01067 0.00020
F28 -0.00979 0.00511 0.00419
F29 -0.00054 -0.00115 0.00002
F30 0.00005 0.00056 -0.00006
F31 -0.01042 0.00188 -0.00550
F32 -0.00002 -0.00037 -0.00068
F33 0.00106 0.00152 0.00330
F34 0.00032 -0.00033 0.00020
F35 -0.00057 -0.00064 0.00040
F36 -0.00294 0.00153 0.00118
Na1 0.00058 -0.00079 -0.00087
Na2 -0.00047 -0.00013 -0.00070
Na3 -0.00010 0.00037 0.00080
Na4 -0.01138 -0.00026 0.00224
Na5 -0.00289 0.00705 0.00457
Na6 -0.00085 0.00203 -0.00159
Na7 0.00103 0.00038 0.00016
Si1 0.00244 0.00381 -0.00115
Si2 -0.00122 -0.00093 -0.00233
Si3 -0.00262 -0.00084 0.00082
Si4 0.01268 -0.00244 0.00714
Si5 -0.01463 -0.00293 -0.02018
Si6 0.01365 0.00440 0.01437
K1 -0.00091 0.00017 -0.00028
K2 -0.00058 -0.00006 -0.00042
K3 -0.00056 -0.00366 0.00032

Li1 moved by -0.00223 0.01483 -0.00003; energy -51448.620473
Li1 0.03319 -0.07778 0.00641
Li2 0.00046 0.00615 -0.00668
Li3 -0.00128 -0.00043 0.00044
Li4 0.00060 0.00150 -0.00008
Li5 -0.00128 -0.00621 -0.00461
Li6 -0.00073 -0.00023 -0.00083
Li7 -0.00035 0.00019 -0.00196
Li8 0.00052 0.00363 -0.00017
O1 0.00075 0.00317 -0.00218
O2 0.00196 -0.00312 -0.00349
O3 0.00014 -0.00175 0.00065
F1 -0.00002 -0.00232 -0.00013
F2 -0.00034 0.00070 0.00091
F3 0.00018 -0.00132 -0.00029
F4 0.00191 0.00537 -0.00330
F5 -0.00087 0.00072 -0.00115
F6 0.00014 -0.00043 0.00041
F7 -0.00018 0.00511 0.00147
F8 0.00032 -0.00010 -0.00250
F9 0.00060 -0.00007 -0.00048
F10 0.00013 0.00038 -0.00069
F11 0.00018 -0.00103 0.00051
F12 -0.00063 0.00028 0.00118
F13 -0.00117 0.00801 -0.00150
F14 -0.00039 0.00038 -0.00030
F15 0.00097 0.00004 -0.00174
F16 -0.00006 -0.00067 0.00066
F17 0.00023 -0.00402 0.00183
F18 -0.00019 -0.00418 -0.00224
F19 0.00012 0.00072 0.00371
F20 -0.02367 0.03662 -0.01218
F21 0.00033 -0.00032 0.00050
F22 -0.00142 -0.00163 0.00204
F23 -0.00015 -0.00266 0.00034
F24 0.00116 0.00215 0.00127
F25 -0.00034 -0.00153 -0.00005
F26 0.00043 0.00056 0.00089
F27 0.00613 0.01296 0.00092
F28 -0.00256 0.00397 -0.00633
F29 -0.00002 -0.00210 -0.00081
F30 -0.00019 0.00070 0.00060
F31 -0.00574 0.01034 -0.00529
F32 -0.00031 -0.00157 -0.00146
F33 -0.00060 -0.00176 -0.00152
F34 0.00030 -0.00063 -0.00016
F35 0.00080 -0.00339 -0.00058
F36 -0.00065 0.00219 0.00449
Na1 0.00017 -0.00070 -0.00180
Na2 -0.00020 -0.00091 -0.00050
Na3 0.00019 0.00159 0.00122
Na4 -0.00270 -0.00593 -0.00063
Na5 -0.00665 0.00478 0.00666
Na6 -0.00258 0.00218 -0.00274
Na7 0.00016 0.00072 0.00197
Si1 0.00035 0.00980 -0.00014
Si2 -0.00068 0.00045 -0.00286
Si3 -0.00095 0.00298 0.00302
Si4 0.00152 -0.00734 -0.00400
Si5 0.00475 -0.00594 0.00834
Si6 -0.00548 0.00472 0.02745
K1 -0.00018 0.00074 0.00130
K2 0.00090 0.00376 -0.00068
K3 0.00281 0.00248 -0.00320

Li1 moved by 0.00223 -0.01483 0.00003; energy -51448.620465
Li1 -0.03300 0.07747 -0.00410
Li2 -0.00092 -0.00535 0.00603
Li3 0.00034 0.00223 -0.00067
Li4 0.00033 -0.00137 0.00117
Li5 0.00192 0.00613 0.00541
Li6 -0.00096 0.00066 0.00148
Li7 0.00030 -0.00025 0.00038
Li8 0.00114 -0.00271 0.00026
O1 -0.00133 -0.00332 0.00271
O2 -0.00451 -0.00005 0.00403
O3 0.00015 0.00123 0.00063
F1 0.00049 0.00232 0.00140
F2 0.00058 -0.00049 -0.00040
F3 0.00025 0.00098 0.00010
F4 -0.00120 -0.00479 0.00237
F5 0.00087 0.00003 0.00175
F6 -0.00044 -0.00053 -0.00050
F7 0.00079 -0.00424 0.00064
F8 -0.00011 0.00041 0.00302
F9 -0.00030 0.00080 0.00046
F10 -0.00032 0.00003 -0.00032
F11 -0.00007 0.00114 0.00051
F12 -0.00044 0.00131 -0.00039
F13 0.00140 -0.00728 0.00133
F14 0.00006 -0.00098 0.00156
F15 0.00041 0.00055 -0.00007
F16 -0.00014 0.00084 0.00091
F17 -0.00067 0.00315 -0.00094
F18 0.00108 0.00370 0.00213
F19 0.00007 -0.00023 -0.00342
F20 0.02120 -0.03518 0.01138
F21 0.00027 0.00056 -0.00081
F22 0.00140 0.00143 -0.00187
F23 -0.00043 0.00249 -0.00116
F24 -0.00165 -0.00162 -0.00125
F25 -0.00090 0.00200 -0.00007
F26 -0.00006 -0.00040 -0.00149
F27 -0.00518 -0.01314 0.00112
F28 0.00317 -0.00388 0.00590
F29 -0.00016 0.00062 0.00130
F30 -0.00023 0.00023 -0.00039
F31 0.00663 -0.01222 0.00400
F32 -0.00040 0.00146 0.00012
F33 0.00030 0.00043 0.00276
F34 -0.00009 -0.00084 0.00080
F35 -0.00059 0.00268 0.00168
F36 0.00057 -0.00095 -0.00433
Na1 -0.00037 -0.00056 0.00014
Na2 0.00022 -0.00003 0.00050
Na3 0.00000 -0.00135 0.00025
Na4 0.00253 0.00455 0.00041
Na5 0.00661 -0.00446 -0.00768
Na6 0.00338 -0.00375 0.00253
Na7 0.00052 -0.00005 -0.00152
Si1 0.00181 -0.00471 -0.00230
Si2 -0.00012 -0.00149 -0.00151
Si3 0.00282 -0.00520 -0.00010
Si4 -0.00036 0.00547 0.00416
Si5 -0.00673 0.00635 -0.01336
Si6 0.00348 -0.00556 -0.02651
K1 -0.00058 0.00014 -0.00128
K2 -0.00028 -0.00110 -0.00071
K3 -0.00273 -0.00335 0.00177

Li1 moved by -0.00005 -0.00699 0.01327; energy -51448.620672
Li1 -0.01832 0.03796 -0.04176
Li2 -0.00010 -0.00683 0.00398
Li3 -0.00151 0.00188 0.00117
Li4 0.00051 -0.00089 0.00227
Li5 0.00703 -0.00015 0.00693
Li6 -0.00138 -0.00082 0.00176
Li7 0.00012 -0.00148 0.00172
Li8 0.00086 -0.00031 -0.00071
O1 -0.00534 -0.00337 -0.00236
O2 -0.00014 -0.00376 0.00152
O3 -0.00011 0.00084 0.00026
F1 0.00037 0.00080 0.00144
F2 0.00191 0.00296 -0.00376
F3 0.00014 -0.00019 0.00023
F4 0.00352 -0.00449 -0.00352
F5 -0.00087 -0.00065 0.00205
F6 -0.00049 -0.00012 -0.00121
F7 -0.00079 -0.00092 0.00176
F8 0.00041 -0.00188 -0.00221
F9 0.00026 0.00032 0.00151
F10 0.00051 -0.00139 -0.00482
F11 0.00005 0.00078 0.00022
F12 -0.00036 0.00221 -0.00058
F13 -0.00440 -0.00209 0.00262
F14 -0.00090 -0.00140 0.00048
F15 0.00019 -0.00057 -0.00094
F16 -0.00007 0.00056 0.00050
F17 -0.00067 0.00127 0.00064
F18 0.00123 -0.00197 0.00089
F19 -0.00066 0.00222 -0.00419
F20 0.01722 -0.02655 0.01947
F21 0.00042 0.00098 -0.00161
F22 0.00144 0.00239 -0.00125
F23 -0.00035 0.00152 -0.00133
F24 -0.00119 0.00014 -0.00093
F25 -0.00058 0.00032 0.00044
F26 -0.00061 0.00093 -0.00390
F27 0.00125 -0.00312 0.00773
F28 0.00212 -0.00790 -0.00137
F29 0.00004 -0.00132 0.00056
F30 0.00004 0.00086 -0.00158
F31 0.00177 -0.00390 0.00909
F32 -0.00044 -0.00066 -0.00152
F33 -0.00061 -0.00200 0.00137
F34 0.00019 -0.00065 -0.00064
F35 -0.00028 0.00088 0.00179
F36 -0.00182 0.00351 -0.00450
Na1 -0.00015 -0.00225 0.00191
Na2 0.00063 -0.00109 0.00166
Na3 0.00001 0.00017 0.00187
Na4 -0.00139 0.00122 -0.00348
Na5 -0.00101 0.00411 -0.00517
Na6 0.00249 -0.00330 -0.00113
Na7 0.00029 0.00197 0.00153
Si1 0.00143 -0.00001 -0.00270
Si2 -0.00032 -0.00233 0.00106
Si3 0.00084 0.00033 0.00015
Si4 0.00522 -0.00406 0.02607
Si5 0.00510 0.00774 -0.00635
Si6 -0.01045 0.01627 -0.00103
K1 -0.00014 0.00111 0.00102
K2 0.00001 0.00064 -0.00182
K3 -0.00236 -0.00446 -0.00138

Li1 moved by 0.00005 0.00699 -0.01327; energy -51448.620673
Li1 0.02019 -0.03847 0.04152
Li2 -0.00038 0.00771 -0.00458
Li3 0.00059 -0.00010 -0.00141
Li4 0.00041 0.00104 -0.00116
Li5 -0.00654 0.00008 -0.00621
Li6 -0.00031 0.00125 -0.00112
Li7 -0.00018 0.00142 -0.00329
Li8 0.00080 0.00124 0.00081
O1 0.00468 0.00315 0.00286
O2 -0.00239 0.00060 -0.00103
O3 0.00042 -0.00134 0.00105
F1 0.00009 -0.00079 -0.00016
F2 -0.00165 -0.00272 0.00424
F3 0.00028 -0.00016 -0.00043
F4 -0.00286 0.00522 0.00263
F5 0.00088 0.00141 -0.00144
F6 0.00018 -0.00083 0.00114
F7 0.00139 0.00178 0.00039
F8 -0.00020 0.00221 0.00271
F9 0.00005 0.00040 -0.00153
F10 -0.00069 0.00179 0.00377
F11 0.00004 -0.00066 0.00082
F12 -0.00070 -0.00061 0.00139
F13 0.00402 0.00270 -0.00160
F14 0.00057 0.00078 0.00079
F15 0.00120 0.00117 -0.00087
F16 -0.00013 -0.00038 0.00108
F17 0.00023 -0.00215 0.00027
F18 -0.00035 0.00146 -0.00105
F19 0.00088 -0.00175 0.00449
F20 -0.01895 0.02724 -0.01933
F21 0.00019 -0.00075 0.00130
F22 -0.00146 -0.00261 0.00139
F23 -0.00022 -0.00170 0.00050
F24 0.00070 0.00040 0.00094
F25 -0.00065 0.00015 -0.00058
F26 0.00098 -0.00076 0.00328
F27 -0.00092 0.00265 -0.00591
F28 -0.00159 0.00814 0.00081
F29 -0.00022 -0.00015 -0.00005
F30 -0.00047 0.00008 0.00181
F31 -0.00191 0.00325 -0.01000
F32 -0.00028 0.00054 0.00016
F33 0.00031 0.00065 -0.00011
F34 0.00002 -0.00081 0.00128
F35 0.00048 -0.00157 -0.00068
F36 0.00171 -0.00222 0.00463
Na1 -0.00005 0.00098 -0.00358
Na2 -0.00061 0.00014 -0.00165
Na3 0.00017 0.00009 -0.00039
Na4 0.00121 -0.00263 0.00328
Na5 0.00113 -0.00385 0.00400
Na6 -0.00170 0.00174 0.00087
Na7 0.00040 -0.00129 -0.00109
Si1 0.00073 0.00506 0.00019
Si2 -0.00048 0.00128 -0.00547
Si3 0.00102 -0.00254 0.00281
Si4 -0.00404 0.00214 -0.02553
Si5 -0.00702 -0.00723 0.00119
Si6 0.00842 -0.01727 0.00242
K1 -0.00062 -0.00022 -0.00101
K2 0.00060 0.00201 0.00043
K3 0.00246 0.00358 -0.00009

Li2 moved by 0.01500 0.00000 0.00003; energy -51448.620571
Li1 -0.00413 0.00061 0.00038
Li2 -0.06837 -0.02662 0.00410
Li3 0.00068 0.00071 -0.00019
Li4 -0.00251 0.01155 -0.00605
Li5 0.00401 0.01113 0.00256
Li6 0.00707 -0.00185 -0.00255
Li7 0.00286 -0.00027 0.00381
Li8 -0.00133 -0.00083 -0.00111
O1 0.00027 0.00007 0.00002
O2 -0.00138 -0.00111 0.00021
O3 0.00073 -0.00010 0.00090
F1 0.00048 0.00095 0.00188
F2 0.00083 0.00066 -0.00024
F3 -0.00045 -0.00063 -0.00011
F4 0.00125 0.00393 -0.00013
F5 -0.00173 0.00042 0.00044
F6 -0.00172 -0.00089 -0.00098
F7 -0.00017 0.00078 0.00087
F8 0.00078 0.00053 0.00043
F9 -0.00018 -0.00006 -0.00018
F10 0.00054 0.00012 -0.00067
F11 0.00035 0.00016 0.00054
F12 -0.00089 0.00075 0.00050
F13 0.00085 -0.00010 0.00102
F14 -0.00054 -0.00029 0.00051
F15 0.00025 -0.00023 -0.00077
F16 -0.00016 -0.00032 0.00006
F17 0.00028 -0.00035 0.00070
F18 0.00082 0.00050 -0.00004
F19 0.01266 0.00433 0.00523
F20 0.01428 0.00516 -0.00504
F21 -0.00431 0.00052 -0.00044
F22 0.02296 0.00289 -0.00210
F23 0.01256 -0.00506 0.00038
F24 -0.00460 -0.00005 -0.00042
F25 -0.00023 -0.00053 -0.00006
F26 0.00220 -0.00061 0.00207
F27 -0.00012 0.00098 -0.00160
F28 0.00217 -0.00127 -0.00076
F29 0.00041 -0.00056 0.00035
F30 -0.00145 0.00151 0.00193
F31 0.00060 0.00018 -0.00062
F32 -0.00047 -0.00157 -0.00059
F33 -0.00045 -0.00060 0.00005
F34 -0.00021 -0.00069 0.00038
F35 0.00252 -0.00087 -0.00027
F36 0.00042 0.00070 0.00047
Na1 -0.00228 -0.00142 -0.00210
Na2 0.00079 -0.00026 -0.00076
Na3 0.00158 -0.00148 0.00154
Na4 0.00196 -0.00187 0.00038
Na5 0.00029 0.00023 -0.00365
Na6 0.00024 -0.00077 -0.00006
Na7 -0.00001 0.00037 0.00016
Si1 -0.00189 0.00194 -0.00161
Si2 0.00140 -0.00084 -0.00259
Si3 0.00191 0.00107 0.00188
Si4 -0.00273 -0.00074 -0.00174
Si5 0.00150 -0.00033 -0.00025
Si6 -0.00485 -0.00365 0.00132
K1 -0.00003 0.00078 0.00016
K2 0.00422 0.00347 0.00297
K3 0.00031 -0.00020 -0.00065

Li2 moved by -0.01500 0.00000 -0.00003; energy -51448.620593
Li1 0.00339 0.00037 -0.00005
Li2 0.06488 0.02723 -0.00417
Li3 -0.00161 0.00107 -0.00005
Li4 0.00330 -0.01137 0.00711
Li5 -0.00332 -0.01132 -0.00182
Li6 -0.00873 0.00228 0.00315
Li7 -0.00288 0.00019 -0.00543
Li8 0.00299 0.00171 0.00118
O1 -0.00086 -0.00021 0.00047
O2 -0.00116 -0.00205 0.00032
O3 -0.00042 -0.00041 0.00041
F1 -0.00004 -0.00097 -0.00062
F2 -0.00060 -0.00042 0.00073
F3 0.00088 0.00028 -0.00009
F4 -0.00052 -0.00327 -0.00079
F5 0.00170 0.00034 0.00014
F6 0.00140 -0.00007 0.00089
F7 0.00078 0.00012 0.00124
F8 -0.00057 -0.00020 0.00009
F9 0.00049 0.00079 0.00016
F10 -0.00072 0.00028 -0.00038
F11 -0.00025 -0.00005 0.00049
F12 -0.00017 0.00085 0.00031
F13 -0.00066 0.00081 -0.00119
F14 0.00021 -0.00031 0.00073
F15 0.00113 0.00083 -0.00104
F16 -0.00004 0.00048 0.00151
F17 -0.00072 -0.00053 0.00020
F18 0.00007 -0.00097 -0.00009
F19 -0.01250 -0.00403 -0.00524
F20 -0.01466 -0.00656 0.00611
F21 0.00492 -0.00030 0.00017
F22 -0.01984 -0.00239 0.00172
F23 -0.01308 0.00503 -0.00123
F24 0.00410 0.00062 0.00046
F25 -0.00099 0.00101 -0.00007
F26 -0.00182 0.00078 -0.00268
F27 0.00062 -0.00130 0.00340
F28 -0.00160 0.00146 0.00034
F29 -0.00059 -0.00092 0.00016
F30 0.00103 -0.00057 -0.00169
F31 -0.00070 -0.00082 -0.00022
F32 -0.00024 0.00146 -0.00076
F33 0.00016 -0.00076 0.00116
F34 0.00042 -0.00078 0.00027
F35 -0.00232 0.00019 0.00142
F36 -0.00051 0.00057 -0.00026
Na1 0.00205 0.00016 0.00045
Na2 -0.00078 -0.00069 0.00075
Na3 -0.00137 0.00175 -0.00007
Na4 -0.00209 0.00044 -0.00060
Na5 -0.00019 0.00006 0.00254
Na6 0.00052 -0.00078 -0.00017
Na7 0.00069 0.00031 0.00028
Si1 0.00408 0.00314 -0.00090
Si2 -0.00221 -0.00020 -0.00182
Si3 -0.00006 -0.00329 0.00106
Si4 0.00396 -0.00126 0.00205
Si5 -0.00340 0.00075 -0.00467
Si6 0.00279 0.00272 -0.00017
K1 -0.00073 0.00011 -0.00015
K2 -0.00359 -0.00078 -0.00432
K3 -0.00019 -0.00066 -0.00080

Li2 moved by -0.00223 0.01483 -0.00003; energy -51448.620492
Li1 -0.00151 0.00593 -0.00506
Li2 -0.01592 -0.08276 0.01210
Li3 -0.00127 0.00211 0.00080
Li4 0.01245 0.00689 -0.00894
Li5 0.01039 0.00812 0.00320
Li6 -0.00171 -0.00249 0.00077
Li7 0.00094 -0.00402 -0.00110
Li8 0.00090 0.00895 0.00482
O1 -0.00091 -0.00065 0.00234
O2 0.00018 -0.00557 0.00050
O3 -0.00069 -0.00131 -0.00155
F1 0.00097 0.00039 -0.00112
F2 0.00032 0.00085 0.00082
F3 0.00058 -0.00149 -0.00011
F4 0.00209 -0.00509 -0.00134
F5 -0.00009 0.00104 0.00114
F6 -0.00115 -0.00068 -0.00127
F7 0.00051 0.00001 0.00186
F8 0.00009 -0.00192 -0.00061
F9 -0.00015 -0.00148 -0.00039
F10 -0.00047 0.00028 0.00167
F11 0.00054 -0.00046 -0.00090
F12 -0.00068 0.00079 0.00000
F13 0.00055 -0.00040 0.00256
F14 0.00003 -0.00037 0.00145
F15 0.00036 -0.00119 -0.00066
F16 -0.00011 -0.00019 -0.00015
F17 0.00024 -0.00160 -0.00108
F18 0.00029 -0.00567 0.00019
F19 0.00224 0.01568 0.00655
F20 0.00395 0.01703 -0.00660
F21 0.00157 0.00203 0.00113
F22 -0.00375 0.01137 -0.00017
F23 -0.00567 0.02269 -0.00372
F24 -0.00169 0.00054 -0.00067
F25 -0.00237 -0.00273 0.00002
F26 -0.00008 0.00086 0.00276
F27 0.00254 0.00002 0.00438
F28 0.00143 -0.00410 -0.00061
F29 0.00012 -0.00002 -0.00107
F30 0.00010 0.00082 -0.00099
F31 0.00060 -0.00269 0.00004
F32 -0.00146 -0.00228 -0.00044
F33 -0.00024 0.00009 0.00116
F34 -0.00002 -0.00087 -0.00036
F35 0.00082 -0.00146 -0.00484
F36 0.00010 0.00045 0.00084
Na1 -0.00095 -0.00153 0.00231
Na2 0.00010 -0.00075 -0.00086
Na3 -0.00297 0.00292 -0.00153
Na4 -0.00074 0.00028 -0.00091
Na5 0.00049 -0.00227 -0.00226
Na6 0.00044 0.00047 0.00011
Na7 0.00045 0.00113 -0.00007
Si1 -0.00108 0.00463 0.00602
Si2 0.00087 0.00007 0.00097
Si3 0.00192 0.00585 0.00055
Si4 0.00003 -0.00074 -0.00587
Si5 -0.00222 -0.00019 -0.00737
Si6 -0.00245 0.01307 0.00082
K1 -0.00034 0.00096 0.00057
K2 0.00141 0.00000 0.00065
K3 -0.00006 0.00060 -0.00052

Li2 moved by 0.00223 -0.01483 0.00003; energy -51448.620493
Li1 0.00077 -0.00501 0.00550
Li2 0.01753 0.08113 -0.01226
Li3 0.00036 -0.00031 -0.00104
Li4 -0.01135 -0.00675 0.00990
Li5 -0.00998 -0.00820 -0.00247
Li6 -0.00001 0.00295 -0.00011
Li7 -0.00097 0.00394 -0.00044
Li8 0.00075 -0.00793 -0.00467
O1 0.00031 0.00050 -0.00184
O2 -0.00275 0.00242 0.00004
O3 0.00099 0.00079 0.00285
F1 -0.00050 -0.00039 0.00239
F2 -0.00008 -0.00060 -0.00033
F3 -0.00016 0.00115 -0.00009
F4 -0.00143 0.00579 0.00044
F5 0.00005 -0.00029 -0.00054
F6 0.00083 -0.00028 0.00118
F7 0.00010 0.00087 0.00025
F8 0.00013 0.00226 0.00114
F9 0.00046 0.00221 0.00037
F10 0.00028 0.00013 -0.00271
F11 -0.00043 0.00057 0.00192
F12 -0.00039 0.00081 0.00080
F13 -0.00037 0.00112 -0.00273
F14 -0.00036 -0.00024 -0.00020
F15 0.00102 0.00179 -0.00115
F16 -0.00009 0.00036 0.00172
F17 -0.00068 0.00072 0.00196
F18 0.00060 0.00519 -0.00032
F19 -0.00230 -0.01532 -0.00668
F20 -0.00479 -0.01864 0.00803
F21 -0.00096 -0.00177 -0.00145
F22 0.00357 -0.01154 0.00034
F23 0.00423 -0.01985 0.00220
F24 0.00119 -0.00004 0.00070
F25 0.00112 0.00319 -0.00016
F26 0.00044 -0.00066 -0.00337
F27 -0.00206 -0.00037 -0.00257
F28 -0.00085 0.00433 0.00020
F29 -0.00029 -0.00146 0.00158
F30 -0.00052 0.00010 0.00120
F31 -0.00072 0.00205 -0.00089
F32 0.00074 0.00218 -0.00091
F33 -0.00006 -0.00145 0.00006
F34 0.00022 -0.00062 0.00101
F35 -0.00062 0.00078 0.00592
F36 -0.00018 0.00082 -0.00064
Na1 0.00074 0.00030 -0.00396
Na2 -0.00008 -0.00022 0.00087
Na3 0.00313 -0.00267 0.00299
Na4 0.00062 -0.00167 0.00068
Na5 -0.00041 0.00257 0.00113
Na6 0.00032 -0.00202 -0.00032
Na7 0.00023 -0.00046 0.00051
Si1 0.00324 0.00045 -0.00847
Si2 -0.00166 -0.00109 -0.00535
Si3 -0.00003 -0.00809 0.00239
Si4 0.00121 -0.00127 0.00617
Si5 0.00034 0.00063 0.00242
Si6 0.00044 -0.01407 0.00033
K1 -0.00042 -0.00007 -0.00056
K2 -0.00081 0.00263 -0.00206
K3 0.00019 -0.00146 -0.00092

Li2 moved by -0.00005 -0.00699 0.01327; energy -51448.620454
Li1 0.00178 -0.00765 0.00406
Li2 0.01736 0.05299 -0.06641
Li3 -0.00023 0.00093 -0.00073
Li4 -0.01049 -0.01303 0.00518
Li5 -0.00308 -0.00202 -0.00950
Li6 -0.00192 0.00212 -0.00057
Li7 0.00403 0.00108 0.00324
Li8 0.00045 -0.00097 -0.00467
O1 0.00104 0.00218 -0.00354
O2 -0.00175 -0.00003 0.00075
O3 -0.00053 -0.00183 -0.00111
F1 0.00075 -0.00186 -0.00022
F2 0.00010 0.00116 -0.00241
F3 0.00005 0.00050 0.00049
F4 -0.00038 0.00109 0.00149
F5 0.00050 0.00038 -0.00104
F6 -0.00130 -0.00148 -0.00124
F7 -0.00007 0.00178 -0.00013
F8 0.00008 0.00075 0.00079
F9 0.00039 0.00154 0.00066
F10 -0.00005 0.00127 -0.00268
F11 0.00048 -0.00105 -0.00071
F12 -0.00070 0.00077 -0.00044
F13 -0.00065 0.00232 -0.00425
F14 -0.00050 0.00017 -0.00086
F15 0.00090 0.00103 -0.00079
F16 -0.00006 -0.00048 0.00007
F17 0.00009 -0.00164 0.00097
F18 0.00051 0.00285 0.00028
F19 0.00403 0.00070 0.02005
F20 -0.01064 -0.01927 0.02413
F21 -0.00139 0.00011 -0.00079
F22 -0.00017 -0.00626 0.01035
F23 0.00084 -0.01015 0.01073
F24 0.00042 -0.00047 0.00244
F25 -0.00011 0.00124 0.00091
F26 0.00036 0.00226 -0.00613
F27 -0.00338 0.00110 -0.00370
F28 -0.00097 0.00290 0.00191
F29 0.00003 -0.00146 -0.00096
F30 0.00036 -0.00081 -0.00102
F31 -0.00057 0.00134 0.00054
F32 0.00054 0.00210 -0.00027
F33 -0.00033 -0.00103 -0.00089
F34 -0.00012 -0.00148 0.00008
F35 0.00097 -0.00454 -0.00160
F36 0.00007 0.00101 -0.00192
Na1 -0.00139 0.00192 0.00314
Na2 -0.00040 -0.00106 0.00167
Na3 0.00210 -0.00241 0.00149
Na4 0.00014 -0.00189 -0.00089
Na5 -0.00250 0.00035 0.00517
Na6 0.00045 -0.00122 0.00014
Na7 0.00028 -0.00030 0.00127
Si1 -0.00062 0.00810 0.00314
Si2 0.00064 0.00171 0.00092
Si3 0.00035 -0.00506 -0.00029
Si4 0.00147 -0.00624 0.01137
Si5 0.00082 -0.00170 0.00581
Si6 0.00064 -0.00570 -0.00221
K1 -0.00040 0.00098 0.00082
K2 0.00150 0.00324 -0.00199
K3 0.00000 -0.00093 -0.00013

Li2 moved by 0.00005 0.00699 -0.01327; energy -51448.620475
Li1 -0.00250 0.00849 -0.00368
Li2 -0.01577 -0.05089 0.06472
Li3 -0.00070 0.00087 0.00050
Li4 0.01163 0.01341 -0.00405
Li5 0.00373 0.00207 0.01021
Li6 0.00019 -0.00167 0.00125
Li7 -0.00412 -0.00119 -0.00481
Li8 0.00121 0.00184 0.00475
O1 -0.00165 -0.00234 0.00404
O2 -0.00079 -0.00315 -0.00022
O3 0.00082 0.00131 0.00240
F1 -0.00028 0.00184 0.00150
F2 0.00015 -0.00090 0.00291
F3 0.00037 -0.00083 -0.00069
F4 0.00108 -0.00049 -0.00239
F5 -0.00054 0.00036 0.00164
F6 0.00099 0.00052 0.00114
F7 0.00066 -0.00087 0.00224
F8 0.00013 -0.00043 -0.00028
F9 -0.00008 -0.00080 -0.00067
F10 -0.00012 -0.00088 0.00163
F11 -0.00038 0.00116 0.00174
F12 -0.00037 0.00084 0.00124
F13 0.00084 -0.00159 0.00406
F14 0.00016 -0.00078 0.00211
F15 0.00048 -0.00043 -0.00102
F16 -0.00014 0.00065 0.00151
F17 -0.00052 0.00075 -0.00007
F18 0.00038 -0.00332 -0.00041
F19 -0.00419 -0.00073 -0.02035
F20 0.00893 0.01630 -0.02164
F21 0.00201 0.00014 0.00046
F22 0.00020 0.00608 -0.01020
F23 -0.00173 0.01107 -0.01174
F24 -0.00091 0.00099 -0.00240
F25 -0.00112 -0.00076 -0.00104
F26 0.00000 -0.00211 0.00559
F27 0.00381 -0.00142 0.00547
F28 0.00153 -0.00269 -0.00230
F29 -0.00021 -0.00003 0.00146
F30 -0.00078 0.00174 0.00123
F31 0.00046 -0.00198 -0.00136
F32 -0.00126 -0.00221 -0.00109
F33 0.00002 -0.00034 0.00210
F34 0.00033 0.00000 0.00056
F35 -0.00077 0.00380 0.00273
F36 -0.00016 0.00028 0.00215
Na1 0.00119 -0.00322 -0.00482
Na2 0.00043 0.00009 -0.00166
Na3 -0.00193 0.00266 0.00000
Na4 -0.00026 0.00049 0.00064
Na5 0.00254 -0.00005 -0.00624
Na6 0.00031 -0.00034 -0.00037
Na7 0.00040 0.00098 -0.00082
Si1 0.00277 -0.00298 -0.00562
Si2 -0.00144 -0.00275 -0.00530
Si3 0.00151 0.00281 0.00324
Si4 -0.00026 0.00427 -0.01112
Si5 -0.00265 0.00214 -0.01071
Si6 -0.00265 0.00481 0.00333
K1 -0.00036 -0.00008 -0.00080
K2 -0.00089 -0.00058 0.00056
K3 0.00013 0.00006 -0.00133

Li3 moved by 0.01500 0.00000 0.00003; energy -51448.620774
Li1 0.00113 -0.00013 -0.00131
Li2 0.00093 -0.00026 -0.00036
Li3 -0.04035 -0.03236 -0.00297
Li4 0.00035 -0.00002 0.00064
Li5 0.00805 0.00264 0.00353
Li6 -0.00559 0.00002 -0.00077
Li7 0.00109 0.00183 -0.00124
Li8 0.00100 0.00109 -0.00019
O1 0.00015 0.00003 0.00025
O2 0.01582 -0.00141 -0.00060
O3 0.00077 -0.00050 -0.00008
F1 -0.00026 -0.00017 0.00050
F2 -0.00047 -0.00038 0.00044
F3 0.00020 0.00182 -0.00180
F4 0.00148 -0.00454 0.00304
F5 0.00046 0.00047 -0.00005
F6 0.00190 -0.00263 0.00436
F7 0.00073 0.00058 0.00123
F8 -0.00423 -0.00292 -0.00099
F9 0.00300 0.00182 -0.00080
F10 -0.00021 -0.00023 -0.00078
F11 -0.00083 0.00008 0.00061
F12 0.00072 0.00042 0.00057
F13 -0.00014 0.00037 -0.00001
F14 0.00015 0.00006 0.00100
F15 0.00443 0.01069 -0.00539
F16 0.00067 0.00043 0.00148
F17 -0.00049 -0.00073 0.00069
F18 -0.00097 -0.00189 0.00061
F19 -0.00318 0.00001 -0.00007
F20 -0.00194 -0.00036 0.00006
F21 0.00074 -0.00066 0.00026
F22 0.00070 0.00106 0.00039
F23 -0.00063 -0.00045 -0.00047
F24 0.01766 0.01332 0.01006
F25 0.00058 -0.00115 0.00131
F26 0.00001 0.00027 -0.00039
F27 0.00081 0.00025 0.00182
F28 -0.00659 0.00007 0.00098
F29 -0.00053 -0.00063 -0.00043
F30 0.00359 0.00202 -0.00283
F31 -0.00102 -0.00190 0.00340
F32 0.00253 -0.00008 -0.00128
F33 0.00032 -0.00043 0.00083
F34 0.00497 0.00005 -0.00038
F35 0.00008 -0.00050 0.00041
F36 -0.00027 0.00080 0.00031
Na1 0.00200 -0.00234 0.00084
Na2 -0.00046 -0.00081 -0.00006
Na3 0.00119 0.00012 0.00080
Na4 -0.00544 -0.00143 -0.00102
Na5 0.00046 0.00023 -0.00033
Na6 -0.00026 -0.00060 -0.00063
Na7 -0.00110 0.00312 0.00272
Si1 0.00235 0.00265 -0.00052
Si2 -0.01097 0.00040 -0.00376
Si3 -0.01894 -0.00743 0.00724
Si4 0.00122 -0.00075 0.00022
Si5 -0.00275 -0.00052 -0.00332
Si6 0.02158 0.02141 -0.01293
K1 0.00319 -0.00100 -0.00343
K2 -0.00016 0.00135 -0.00071
K3 0.00062 -0.00033 -0.00078

Li3 moved by -0.01500 0.00000 -0.00003; energy -51448.620782
Li1 -0.00184 0.00108 0.00168
Li2 -0.00136 0.00104 -0.00021
Li3 0.04055 0.03364 0.00117
Li4 0.00058 0.00016 0.00046
Li5 -0.00740 -0.00260 -0.00270
Li6 0.00391 0.00034 0.00140
Li7 -0.00116 -0.00187 -0.00034
Li8 0.00066 -0.00017 0.00029
O1 -0.00075 -0.00019 0.00024
O2 -0.01852 -0.00198 0.00126
O3 -0.00051 -0.00001 0.00134
F1 0.00072 0.00017 0.00078
F2 0.00071 0.00062 0.00006
F3 0.00023 -0.00216 0.00159
F4 -0.00190 0.00542 -0.00354
F5 -0.00049 0.00028 0.00065
F6 -0.00214 0.00166 -0.00439
F7 -0.00012 0.00031 0.00089
F8 0.00446 0.00331 0.00149
F9 -0.00267 -0.00109 0.00078
F10 0.00001 0.00064 -0.00027
F11 0.00092 0.00003 0.00043
F12 -0.00177 0.00118 0.00023
F13 0.00032 0.00036 -0.00017
F14 -0.00047 -0.00067 0.00025
F15 -0.00284 -0.01012 0.00356
F16 -0.00085 -0.00024 0.00008
F17 0.00005 -0.00015 0.00020
F18 0.00183 0.00142 -0.00075
F19 0.00337 0.00044 0.00035
F20 0.00173 -0.00060 0.00058
F21 -0.00013 0.00091 -0.00057
F22 -0.00071 -0.00126 -0.00024
F23 0.00005 0.00028 -0.00036
F24 -0.01798 -0.01209 -0.00953
F25 -0.00180 0.00162 -0.00143
F26 0.00036 -0.00009 -0.00021
F27 -0.00033 -0.00059 -0.00001
F28 0.00713 0.00014 -0.00142
F29 0.00034 -0.00085 0.00095
F30 -0.00405 -0.00105 0.00302
F31 0.00089 0.00128 -0.00427
F32 -0.00323 -0.00002 -0.00006
F33 -0.00061 -0.00095 0.00038
F34 -0.00476 -0.00142 0.00130
F35 0.00012 -0.00020 0.00070
F36 0.00018 0.00047 -0.00010
Na1 -0.00220 0.00111 -0.00253
Na2 0.00047 -0.00016 0.00007
Na3 -0.00101 0.00011 0.00068
Na4 0.00533 0.00001 0.00069
Na5 -0.00039 0.00007 -0.00078
Na6 0.00102 -0.00095 0.00041
Na7 0.00183 -0.00242 -0.00227
Si1 -0.00015 0.00245 -0.00196
Si2 0.01006 -0.00162 -0.00046
Si3 0.02066 0.00529 -0.00432
Si4 0.00004 -0.00124 0.00008
Si5 0.00085 0.00097 -0.00162
Si6 -0.02371 -0.02267 0.01437
K1 -0.00395 0.00187 0.00338
K2 0.00078 0.00131 -0.00068
K3 -0.00050 -0.00053 -0.00067

Li3 moved by -0.00223 0.01483 -0.00003; energy -51448.620632
Li1 -0.00033 -0.00073 0.00081
Li2 -0.00057 0.00166 0.00039
Li3 -0.02707 -0.06562 -0.01555
Li4 0.00062 0.00310 0.00052
Li5 0.00405 -0.00269 0.00127
Li6 -0.00125 0.01258 0.00209
Li7 0.00158 0.00203 -0.00198
Li8 0.00135 0.00205 -0.00069
O1 -0.00051 -0.00124 -0.00053
O2 -0.00208 0.01894 -0.00232
O3 0.00102 0.00227 0.00305
F1 0.00012 -0.00015 0.00049
F2 -0.00037 -0.00083 0.00081
F3 0.00147 -0.00332 0.00231
F4 -0.00011 0.01503 -0.00097
F5 0.00044 0.00025 -0.00118
F6 -0.00138 0.00125 0.00363
F7 0.00035 0.00051 0.00086
F8 -0.00191 0.00302 0.00003
F9 0.00146 0.00149 0.00546
F10 0.00007 -0.00115 -0.00120
F11 0.00007 0.00077 0.00110
F12 -0.00129 0.00005 0.00340
F13 -0.00003 0.00021 -0.00032
F14 -0.00031 -0.00092 -0.00044
F15 0.00603 -0.00689 0.00214
F16 -0.00006 0.00136 0.00137
F17 -0.00009 -0.00099 0.00152
F18 -0.00224 -0.00137 0.00117
F19 -0.00075 -0.00040 0.00034
F20 -0.00095 -0.00034 -0.00092
F21 -0.00039 -0.00349 0.00013
F22 0.00149 -0.00330 -0.00103
F23 -0.00038 -0.00204 -0.00055
F24 0.00947 0.02730 0.01296
F25 -0.00125 -0.00277 0.00272
F26 0.00066 -0.00148 0.00017
F27 0.00016 -0.00010 -0.00034
F28 0.00178 0.00290 -0.00026
F29 -0.00010 0.00018 -0.00055
F30 -0.00015 -0.00175 0.01050
F31 -0.00163 0.00307 0.00148
F32 -0.00092 -0.00528 -0.00141
F33 -0.00002 -0.00126 -0.00049
F34 0.00042 0.00955 0.00300
F35 0.00018 -0.00047 0.00084
F36 0.00003 0.00018 0.00064
Na1 -0.00221 -0.00028 -0.00267
Na2 -0.00012 0.00195 -0.00062
Na3 -0.00042 0.00269 0.00119
Na4 -0.00015 -0.00549 0.00439
Na5 0.00013 0.00044 0.00043
Na6 0.00063 -0.00080 -0.00206
Na7 0.00328 0.00364 0.00567
Si1 0.00019 0.00124 -0.00239
Si2 0.00209 -0.01238 -0.01863
Si3 -0.00126 0.02305 -0.01692
Si4 0.00080 0.00220 -0.00012
Si5 -0.00116 0.00109 0.00097
Si6 0.01366 -0.01967 -0.00425
K1 -0.00241 -0.00121 0.00307
K2 0.00021 0.00278 -0.00023
K3 -0.00011 -0.00047 -0.00234

Li3 moved by 0.00223 -0.01483 0.00003; energy -51448.620600
Li1 -0.00037 0.00168 -0.00047
Li2 0.00013 -0.00090 -0.00096
Li3 0.02613 0.06796 0.01297
Li4 0.00029 -0.00296 0.00058
Li5 -0.00347 0.00262 -0.00053
Li6 -0.00042 -0.01191 -0.00138
Li7 -0.00162 -0.00210 0.00040
Li8 0.00030 -0.00113 0.00079
O1 -0.00010 0.00108 0.00104
O2 -0.00124 -0.02371 0.00360
O3 -0.00072 -0.00275 -0.00175
F1 0.00034 0.00014 0.00078
F2 0.00061 0.00107 -0.00032
F3 -0.00105 0.00299 -0.00252
F4 0.00063 -0.01436 0.00016
F5 -0.00047 0.00050 0.00178
F6 0.00106 -0.00214 -0.00371
F7 0.00025 0.00038 0.00126
F8 0.00212 -0.00273 0.00050
F9 -0.00114 -0.00078 -0.00551
F10 -0.00025 0.00155 0.00015
F11 0.00003 -0.00066 -0.00007
F12 0.00021 0.00156 -0.00258
F13 0.00021 0.00051 0.00015
F14 -0.00002 0.00031 0.00170
F15 -0.00467 0.00740 -0.00397
F16 -0.00013 -0.00118 0.00017
F17 -0.00035 0.00011 -0.00062
F18 0.00311 0.00088 -0.00130
F19 0.00095 0.00090 -0.00006
F20 0.00073 -0.00059 0.00158
F21 0.00098 0.00372 -0.00044
F22 -0.00147 0.00309 0.00116
F23 -0.00019 0.00187 -0.00028
F24 -0.00896 -0.02561 -0.01185
F25 0.00003 0.00323 -0.00284
F26 -0.00029 0.00165 -0.00076
F27 0.00033 -0.00023 0.00217
F28 -0.00123 -0.00271 -0.00014
F29 -0.00008 -0.00166 0.00105
F30 -0.00027 0.00270 -0.01010
F31 0.00153 -0.00374 -0.00232
F32 0.00023 0.00520 0.00004
F33 -0.00028 -0.00012 0.00171
F34 -0.00023 -0.01088 -0.00214
F35 0.00003 -0.00023 0.00028
F36 -0.00012 0.00109 -0.00042
Na1 0.00198 -0.00099 0.00100
Na2 0.00013 -0.00290 0.00061
Na3 0.00062 -0.00245 0.00029
Na4 0.00003 0.00405 -0.00470
Na5 -0.00006 -0.00014 -0.00154
Na6 0.00013 -0.00075 0.00183
Na7 -0.00265 -0.00296 -0.00528
Si1 0.00198 0.00385 -0.00008
Si2 -0.00282 0.01103 0.01420
Si3 0.00303 -0.02557 0.02016
Si4 0.00044 -0.00418 0.00040
Si5 -0.00074 -0.00064 -0.00594
Si6 -0.01557 0.01893 0.00533
K1 0.00165 0.00214 -0.00307
K2 0.00040 -0.00012 -0.00115
K3 0.00023 -0.00040 0.00089

Li3 moved by -0.00005 -0.00699 0.01327; energy -51448.620439
Li1 -0.00093 0.00152 0.00149
Li2 -0.00020 0.00064 -0.00079
Li3 0.01386 0.02284 -0.08397
Li4 0.00029 -0.00163 -0.00008
Li5 0.00133 0.00222 -0.00147
Li6 -0.00147 -0.00323 -0.00518
Li7 -0.00148 -0.00229 -0.00227
Li8 0.00032 -0.00102 0.00142
O1 -0.00027 -0.00024 -0.00007
O2 -0.00454 -0.01536 0.01314
O3 -0.00439 0.00002 -0.00594
F1 -0.00005 -0.00025 -0.00037
F2 0.00077 0.00125 -0.00022
F3 -0.00098 0.00223 -0.00092
F4 0.00354 -0.00474 0.00475
F5 0.00025 -0.00039 -0.00075
F6 0.00433 0.00352 -0.00247
F7 0.00044 0.00018 -0.00047
F8 0.00238 -0.00062 0.00475
F9 -0.00147 0.00355 -0.00409
F10 -0.00022 0.00078 -0.00008
F11 -0.00018 -0.00022 -0.00055
F12 0.00007 0.00351 -0.00301
F13 -0.00011 0.00062 -0.00106
F14 -0.00008 -0.00076 0.00057
F15 -0.00426 0.00380 0.00376
F16 0.00163 0.00029 -0.00386
F17 -0.00085 0.00072 -0.00197
F18 0.00292 0.00170 -0.00073
F19 0.00052 0.00012 0.00214
F20 -0.00018 -0.00148 0.00010
F21 0.00085 0.00204 0.00118
F22 -0.00035 0.00024 0.00110
F23 -0.00013 0.00095 -0.00030
F24 0.00150 -0.00240 0.01041
F25 0.00023 0.00349 -0.00249
F26 -0.00019 0.00123 -0.00013
F27 0.00005 -0.00110 -0.00061
F28 0.00053 -0.00031 0.00005
F29 -0.00096 -0.00185 -0.00039
F30 -0.00221 0.00791 -0.00410
F31 0.00190 -0.00090 -0.00326
F32 -0.00082 0.00412 0.00100
F33 0.00034 -0.00300 -0.00080
F34 0.00034 0.00445 0.03263
F35 0.00019 -0.00081 -0.00127
F36 -0.00029 0.00143 -0.00068
Na1 0.00224 -0.00179 -0.00111
Na2 0.00008 -0.00288 0.00031
Na3 0.00029 -0.00138 -0.00009
Na4 -0.00100 0.00522 0.01156
Na5 0.00018 0.00092 0.00016
Na6 0.00010 -0.00223 0.00315
Na7 0.00148 0.00423 -0.00266
Si1 0.00464 0.00431 0.00503
Si2 -0.00281 -0.01524 0.02838
Si3 0.00718 -0.02603 0.00774
Si4 0.00078 -0.00330 0.00123
Si5 -0.00151 0.00343 0.00046
Si6 -0.02103 -0.00125 -0.00018
K1 -0.00319 0.00346 -0.00091
K2 0.00026 0.00131 0.00078
K3 0.00019 -0.00156 0.00190

Li3 moved by 0.00005 0.00699 -0.01327; energy -51448.620448
Li1 0.00022 -0.00057 -0.00115
Li2 -0.00024 0.00012 0.00021
Li3 -0.01390 -0.01863 0.08640
Li4 0.00063 0.00176 0.00119
Li5 -0.00077 -0.00227 0.00221
Li6 -0.00022 0.00361 0.00591
Li7 0.00143 0.00224 0.00072
Li8 0.00134 0.00194 -0.00134
O1 -0.00033 0.00008 0.00056
O2 0.00130 0.01077 -0.01205
O3 0.00472 -0.00051 0.00728
F1 0.00051 0.00025 0.00165
F2 -0.00053 -0.00102 0.00070
F3 0.00139 -0.00256 0.00075
F4 -0.00283 0.00527 -0.00562
F5 -0.00028 0.00113 0.00135
F6 -0.00470 -0.00450 0.00241
F7 0.00017 0.00070 0.00258
F8 -0.00218 0.00092 -0.00424
F9 0.00176 -0.00273 0.00406
F10 0.00004 -0.00039 -0.00098
F11 0.00028 0.00034 0.00159
F12 -0.00114 -0.00192 0.00384
F13 0.00029 0.00010 0.00088
F14 -0.00026 0.00015 0.00068
F15 0.00561 -0.00326 -0.00546
F16 -0.00182 -0.00010 0.00545
F17 0.00042 -0.00161 0.00288
F18 -0.00205 -0.00220 0.00062
F19 -0.00033 0.00038 -0.00188
F20 -0.00004 0.00054 0.00057
F21 -0.00026 -0.00180 -0.00152
F22 0.00035 -0.00042 -0.00096
F23 -0.00044 -0.00112 -0.00052
F24 -0.00207 0.00283 -0.01053
F25 -0.00144 -0.00302 0.00238
F26 0.00056 -0.00106 -0.00048
F27 0.00044 0.00076 0.00244
F28 0.00002 0.00050 -0.00044
F29 0.00078 0.00039 0.00089
F30 0.00183 -0.00708 0.00435
F31 -0.00198 0.00024 0.00245
F32 0.00011 -0.00423 -0.00235
F33 -0.00064 0.00163 0.00202
F34 -0.00010 -0.00653 -0.03492
F35 0.00002 0.00012 0.00239
F36 0.00020 -0.00016 0.00089
Na1 -0.00247 0.00054 -0.00054
Na2 -0.00007 0.00194 -0.00030
Na3 -0.00010 0.00163 0.00157
Na4 0.00084 -0.00647 -0.01165
Na5 -0.00011 -0.00062 -0.00127
Na6 0.00065 0.00067 -0.00337
Na7 -0.00079 -0.00352 0.00316
Si1 -0.00251 0.00074 -0.00754
Si2 0.00203 0.01423 -0.03327
Si3 -0.00532 0.02349 -0.00493
Si4 0.00045 0.00134 -0.00092
Si5 -0.00038 -0.00298 -0.00541
Si6 0.01897 0.00044 0.00117
K1 0.00243 -0.00258 0.00095
K2 0.00036 0.00134 -0.00219
K3 -0.00006 0.00070 -0.00336

Li4 moved by 0.01500 0.00000 0.00003; energy -51448.620486
Li1 -0.00093 0.00052 0.00026
Li2 -0.00306 0.01192 -0.00667
Li3 -0.00058 0.00104 -0.00024
Li4 -0.07939 -0.00917 0.01256
Li5 0.00123 0.00100 0.00013
Li6 0.00275 -0.00495 0.00009
Li7 0.00337 0.00102 0.00034
Li8 0.00036 -0.00486 -0.00755
O1 0.00223 0.00099 0.00002
O2 0.00249 -0.00387 -0.00050
O3 0.00116 0.00021 0.00153
F1 -0.00034 -0.00007 0.00122
F2 -0.00006 -0.00043 -0.00066
F3 -0.00198 -0.00165 -0.00205
F4 0.00112 0.00063 -0.00040
F5 -0.00033 0.00048 0.00027
F6 -0.00097 -0.00059 -0.00022
F7 0.00046 0.00048 0.00110
F8 0.00051 0.00079 0.00032
F9 0.00033 -0.00031 -0.00069
F10 0.00029 0.00038 -0.00416
F11 0.00000 0.00002 0.00069
F12 -0.00064 0.00096 0.00067
F13 0.00038 0.00029 -0.00089
F14 -0.00032 -0.00049 0.00138
F15 -0.00044 -0.00201 -0.00073
F16 -0.00002 -0.00008 0.00047
F17 -0.00016 -0.00015 0.00141
F18 0.00071 0.00345 0.00013
F19 -0.00060 -0.00353 -0.00048
F20 0.00002 -0.00177 0.00106
F21 -0.00714 0.00150 0.00072
F22 0.01746 -0.01287 0.00708
F23 0.03754 0.00080 -0.01333
F24 -0.00130 0.00066 -0.00008
F25 0.00309 0.00022 -0.00230
F26 0.00588 0.00118 0.00431
F27 0.00053 0.00007 0.00058
F28 0.00012 0.00043 -0.00020
F29 -0.00001 -0.00063 0.00050
F30 -0.00040 0.00154 0.00146
F31 0.00056 0.00004 -0.00055
F32 0.01363 0.01259 -0.00638
F33 0.00007 -0.00054 0.00056
F34 0.00013 -0.00082 0.00065
F35 0.00082 -0.00022 0.00221
F36 0.00034 0.00048 -0.00065
Na1 -0.00140 0.00011 -0.00052
Na2 0.00166 -0.00164 -0.00535
Na3 0.00824 -0.00160 0.00166
Na4 0.00004 -0.00097 0.00020
Na5 0.00042 0.00030 -0.00075
Na6 -0.00018 -0.00086 0.00002
Na7 -0.00156 -0.00009 -0.00021
Si1 0.00076 0.00200 -0.00337
Si2 -0.00026 -0.00105 -0.00342
Si3 0.00004 0.01169 0.01041
Si4 -0.00286 -0.00019 0.00731
Si5 -0.00176 -0.00009 -0.00280
Si6 -0.00445 -0.00383 0.00107
K1 0.00032 0.00073 -0.00023
K2 0.00123 0.00103 0.00327
K3 0.00069 -0.00027 -0.00032

Li4 moved by -0.01500 0.00000 -0.00003; energy -51448.620455
Li1 0.00023 0.00043 0.00010
Li2 0.00275 -0.01121 0.00613
Li3 -0.00035 0.00074 0.00000
Li4 0.08375 0.00892 -0.01400
Li5 -0.00062 -0.00106 0.00064
Li6 -0.00448 0.00529 0.00058
Li7 -0.00341 -0.00112 -0.00194
Li8 0.00135 0.00579 0.00769
O1 -0.00281 -0.00112 0.00044
O2 -0.00505 0.00071 0.00104
O3 -0.00086 -0.00073 -0.00022
F1 0.00079 0.00007 0.00006
F2 0.00025 0.00067 0.00116
F3 0.00244 0.00127 0.00185
F4 -0.00042 -0.00001 -0.00052
F5 0.00031 0.00027 0.00033
F6 0.00067 -0.00036 0.00014
F7 0.00015 0.00041 0.00102
F8 -0.00031 -0.00047 0.00020
F9 -0.00001 0.00105 0.00067
F10 -0.00052 0.00004 0.00316
F11 0.00009 0.00008 0.00034
F12 -0.00042 0.00064 0.00014
F13 -0.00021 0.00044 0.00071
F14 0.00000 -0.00012 -0.00012
F15 0.00185 0.00264 -0.00108
F16 -0.00017 0.00025 0.00111
F17 -0.00027 -0.00073 -0.00051
F18 0.00016 -0.00397 -0.00027
F19 0.00076 0.00405 0.00077
F20 -0.00026 0.00083 -0.00042
F21 0.00767 -0.00120 -0.00099
F22 -0.01743 0.01216 -0.00661
F23 -0.04191 -0.00106 0.01449
F24 0.00083 -0.00012 0.00010
F25 -0.00430 0.00029 0.00219
F26 -0.00547 -0.00088 -0.00472
F27 -0.00004 -0.00041 0.00125
F28 0.00044 -0.00022 -0.00021
F29 -0.00017 -0.00085 0.00001
F30 0.00000 -0.00061 -0.00124
F31 -0.00067 -0.00069 -0.00029
F32 -0.01408 -0.01174 0.00494
F33 -0.00036 -0.00082 0.00066
F34 0.00008 -0.00065 -0.00001
F35 -0.00062 -0.00048 -0.00109
F36 -0.00043 0.00078 0.00083
Na1 0.00121 -0.00134 -0.00113
Na2 -0.00167 0.00067 0.00528
Na3 -0.00809 0.00191 -0.00018
Na4 -0.00018 -0.00042 -0.00044
Na5 -0.00035 0.00000 -0.00036
Na6 0.00094 -0.00069 -0.00025
Na7 0.00225 0.00075 0.00066
Si1 0.00141 0.00309 0.00089
Si2 -0.00057 0.00001 -0.00098
Si3 0.00171 -0.01396 -0.00754
Si4 0.00425 -0.00188 -0.00692
Si5 -0.00018 0.00052 -0.00215
Si6 0.00247 0.00295 0.00008
K1 -0.00108 0.00016 0.00024
K2 -0.00064 0.00162 -0.00464
K3 -0.00056 -0.00059 -0.00113

Li4 moved by -0.00223 0.01483 -0.00003; energy -51448.620400
Li1 -0.00035 0.00189 -0.00017
Li2 0.01149 0.00718 -0.00951
Li3 -0.00053 0.00389 -0.00041
Li4 0.00206 -0.09142 0.00831
Li5 0.00072 0.00202 -0.00028
Li6 -0.00741 0.00479 0.00166
Li7 0.00084 -0.00032 0.00025
Li8 -0.00351 -0.00080 0.00612
O1 0.00009 0.00250 0.00128
O2 0.00160 -0.00871 -0.00071
O3 -0.00032 -0.00101 -0.00065
F1 0.00053 0.00034 0.00072
F2 -0.00091 0.00108 -0.00099
F3 -0.00349 0.00045 -0.00313
F4 0.00044 -0.00410 -0.00019
F5 -0.00004 0.00010 0.00131
F6 -0.00025 -0.00137 -0.00081
F7 0.00034 0.00029 0.00122
F8 0.00079 -0.00149 0.00066
F9 -0.00077 -0.00177 -0.00163
F10 -0.00052 0.00336 0.00275
F11 0.00017 -0.00038 -0.00009
F12 -0.00030 0.00085 -0.00075
F13 0.00009 0.00083 0.00045
F14 -0.00003 -0.00008 0.00182
F15 -0.00141 -0.00338 -0.00052
F16 -0.00007 -0.00002 0.00057
F17 -0.00004 0.00024 -0.00098
F18 0.00149 -0.00230 -0.00063
F19 -0.00340 -0.00261 -0.00039
F20 -0.00107 -0.00166 0.00169
F21 0.00321 0.00238 -0.00121
F22 -0.01089 0.03144 -0.01231
F23 -0.00766 0.01186 0.00190
F24 0.00044 -0.00221 0.00014
F25 -0.00155 -0.00247 -0.00561
F26 -0.00138 0.01098 0.00782
F27 0.00057 -0.00086 0.00248
F28 0.00067 -0.00175 -0.00034
F29 -0.00004 -0.00134 0.00081
F30 0.00133 -0.00199 -0.00271
F31 0.00043 -0.00197 -0.00150
F32 0.01250 0.02468 -0.00834
F33 -0.00016 -0.00060 0.00150
F34 0.00004 -0.00270 0.00087
F35 -0.00035 0.00066 0.00054
F36 0.00007 0.00055 -0.00185
Na1 0.00066 0.00238 0.00250
Na2 -0.00135 -0.00301 0.00205
Na3 -0.00150 -0.00196 0.00033
Na4 -0.00037 0.00150 -0.00048
Na5 0.00009 0.00010 -0.00147
Na6 0.00002 -0.00011 0.00174
Na7 -0.00030 0.00341 -0.00354
Si1 0.00135 0.00231 -0.00014
Si2 -0.00115 0.00286 0.00111
Si3 0.01089 0.01877 0.01345
Si4 0.00430 -0.01074 0.00325
Si5 -0.00133 0.00066 -0.00616
Si6 -0.00441 0.00905 0.00150
K1 -0.00022 0.00152 -0.00088
K2 -0.00058 -0.00163 -0.00307
K3 0.00029 -0.00021 0.00060

Li4 moved by 0.00223 -0.01483 0.00003; energy -51448.620395
Li1 -0.00036 -0.00094 0.00053
Li2 -0.01210 -0.00643 0.00909
Li3 -0.00039 -0.00210 0.00017
Li4 -0.00425 0.09216 -0.00863
Li5 -0.00012 -0.00207 0.00105
Li6 0.00578 -0.00438 -0.00100
Li7 -0.00089 0.00029 -0.00183
Li8 0.00513 0.00163 -0.00598
O1 -0.00069 -0.00262 -0.00081
O2 -0.00416 0.00550 0.00123
O3 0.00063 0.00050 0.00197
F1 -0.00007 -0.00035 0.00057
F2 0.00112 -0.00084 0.00147
F3 0.00389 -0.00077 0.00293
F4 0.00026 0.00473 -0.00073
F5 0.00001 0.00064 -0.00072
F6 -0.00005 0.00041 0.00074
F7 0.00026 0.00060 0.00089
F8 -0.00057 0.00181 -0.00013
F9 0.00107 0.00251 0.00161
F10 0.00033 -0.00291 -0.00377
F11 -0.00008 0.00049 0.00113
F12 -0.00076 0.00074 0.00156
F13 0.00008 -0.00010 -0.00064
F14 -0.00030 -0.00052 -0.00057
F15 0.00279 0.00401 -0.00129
F16 -0.00013 0.00019 0.00101
F17 -0.00039 -0.00112 0.00188
F18 -0.00058 0.00181 0.00049
F19 0.00364 0.00310 0.00068
F20 0.00086 0.00071 -0.00105
F21 -0.00262 -0.00217 0.00090
F22 0.01232 -0.03426 0.01426
F23 0.00732 -0.01211 -0.00280
F24 -0.00093 0.00273 -0.00012
F25 0.00029 0.00295 0.00542
F26 0.00171 -0.01065 -0.00861
F27 -0.00009 0.00052 -0.00067
F28 -0.00010 0.00195 -0.00008
F29 -0.00014 -0.00014 -0.00029
F30 -0.00176 0.00293 0.00296
F31 -0.00053 0.00132 0.00064
F32 -0.01176 -0.02283 0.00666
F33 -0.00014 -0.00076 -0.00028
F34 0.00017 0.00122 -0.00022
F35 0.00055 -0.00136 0.00060
F36 -0.00016 0.00071 0.00202
Na1 -0.00087 -0.00365 -0.00421
Na2 0.00134 0.00208 -0.00202
Na3 0.00168 0.00217 0.00115
Na4 0.00024 -0.00289 0.00025
Na5 -0.00001 0.00021 0.00036
Na6 0.00074 -0.00144 -0.00195
Na7 0.00099 -0.00271 0.00394
Si1 0.00081 0.00277 -0.00237
Si2 0.00035 -0.00389 -0.00554
Si3 -0.00884 -0.02093 -0.01049
Si4 -0.00298 0.00865 -0.00281
Si5 -0.00058 -0.00024 0.00123
Si6 0.00236 -0.00992 -0.00033
K1 -0.00054 -0.00063 0.00088
K2 0.00118 0.00430 0.00165
K3 -0.00016 -0.00065 -0.00205

Li4 moved by -0.00005 -0.00699 0.01327; energy -51448.620343
Li1 -0.00037 -0.00077 0.00174
Li2 -0.01149 -0.01308 0.00425
Li3 -0.00034 -0.00054 -0.00061
Li4 0.01635 0.05460 -0.08318
Li5 0.00005 -0.00126 0.00014
Li6 0.00316 -0.00190 -0.00383
Li7 0.00046 0.00105 -0.00297
Li8 -0.00294 0.00622 0.00310
O1 0.00253 0.00304 -0.00642
O2 -0.00330 0.00158 0.00265
O3 -0.00010 -0.00124 -0.00063
F1 0.00023 -0.00020 -0.00064
F2 -0.00334 -0.00200 -0.00104
F3 0.00191 -0.00167 0.00314
F4 0.00042 0.00295 -0.00028
F5 0.00038 0.00143 -0.00152
F6 -0.00005 -0.00061 0.00025
F7 0.00099 0.00044 -0.00055
F8 -0.00008 0.00111 0.00112
F9 -0.00011 -0.00023 0.00055
F10 -0.00301 0.00150 -0.00355
F11 0.00025 -0.00038 -0.00020
F12 -0.00056 -0.00039 0.00041
F13 -0.00083 0.00062 -0.00285
F14 0.00033 0.00055 -0.00089
F15 0.00195 0.00256 -0.00025
F16 0.00015 -0.00046 -0.00030
F17 0.00027 -0.00163 -0.00039
F18 0.00012 -0.00144 0.00087
F19 0.00152 0.00143 0.00317
F20 0.00088 0.00166 -0.00112
F21 0.00040 -0.00165 0.00305
F22 0.00905 -0.02692 0.02240
F23 -0.01084 -0.00665 0.01418
F24 -0.00090 0.00188 0.00053
F25 -0.00312 -0.00514 0.00264
F26 0.00180 0.00709 0.02365
F27 -0.00011 0.00108 -0.00238
F28 0.00021 0.00078 -0.00001
F29 -0.00010 0.00042 -0.00137
F30 -0.00015 0.00010 0.00143
F31 -0.00028 -0.00003 -0.00057
F32 -0.00860 -0.01355 0.01154
F33 0.00029 0.00107 -0.00097
F34 0.00014 0.00005 -0.00006
F35 0.00176 -0.00144 -0.00306
F36 0.00009 -0.00124 -0.00363
Na1 -0.00008 0.00185 -0.00237
Na2 -0.00428 0.00196 0.00245
Na3 0.00020 0.00146 -0.00216
Na4 0.00012 -0.00213 0.00080
Na5 0.00001 -0.00101 0.00130
Na6 0.00006 0.00037 0.00096
Na7 0.00079 -0.00406 0.00216
Si1 -0.00043 0.00436 0.00422
Si2 -0.00038 0.00037 -0.00158
Si3 0.00024 -0.00550 -0.01474
Si4 0.00839 -0.00114 0.02079
Si5 -0.00416 -0.00389 0.00601
Si6 0.00078 -0.00325 -0.00121
K1 -0.00054 -0.00057 0.00055
K2 0.00374 0.00187 0.00513
K3 0.00030 0.00052 0.00010

Li4 moved by 0.00005 0.00699 -0.01327; energy -51448.620334
Li1 -0.00034 0.00171 -0.00140
Li2 0.01084 0.01362 -0.00484
Li3 -0.00059 0.00233 0.00038
Li4 -0.01637 -0.05164 0.08481
Li5 0.00055 0.00121 0.00061
Li6 -0.00487 0.00235 0.00445
Li7 -0.00051 -0.00110 0.00141
Li8 0.00456 -0.00527 -0.00306
O1 -0.00314 -0.00319 0.00697
O2 0.00074 -0.00473 -0.00212
O3 0.00040 0.00071 0.00192
F1 0.00024 0.00019 0.00192
F2 0.00358 0.00226 0.00153
F3 -0.00148 0.00133 -0.00333
F4 0.00027 -0.00232 -0.00064
F5 -0.00042 -0.00068 0.00212
F6 -0.00025 -0.00035 -0.00034
F7 -0.00039 0.00046 0.00268
F8 0.00028 -0.00079 -0.00062
F9 0.00042 0.00098 -0.00056
F10 0.00286 -0.00108 0.00254
F11 -0.00015 0.00049 0.00122
F12 -0.00050 0.00199 0.00039
F13 0.00101 0.00012 0.00268
F14 -0.00067 -0.00116 0.00214
F15 -0.00056 -0.00193 -0.00156
F16 -0.00035 0.00063 0.00187
F17 -0.00070 0.00073 0.00130
F18 0.00076 0.00098 -0.00101
F19 -0.00133 -0.00097 -0.00287
F20 -0.00109 -0.00259 0.00178
F21 0.00022 0.00188 -0.00338
F22 -0.00783 0.02432 -0.02104
F23 0.00986 0.00650 -0.01494
F24 0.00042 -0.00135 -0.00050
F25 0.00189 0.00559 -0.00273
F26 -0.00172 -0.00777 -0.02605
F27 0.00059 -0.00141 0.00422
F28 0.00035 -0.00057 -0.00039
F29 -0.00008 -0.00191 0.00187
F30 -0.00026 0.00082 -0.00123
F31 0.00018 -0.00061 -0.00026
F32 0.00844 0.01423 -0.01279
F33 -0.00059 -0.00244 0.00219
F34 0.00006 -0.00154 0.00070
F35 -0.00153 0.00072 0.00415
F36 -0.00017 0.00252 0.00381
Na1 -0.00013 -0.00308 0.00072
Na2 0.00433 -0.00295 -0.00244
Na3 0.00000 -0.00124 0.00366
Na4 -0.00026 0.00072 -0.00105
Na5 0.00006 0.00132 -0.00241
Na6 0.00070 -0.00193 -0.00119
Na7 -0.00010 0.00479 -0.00172
Si1 0.00256 0.00077 -0.00668
Si2 -0.00043 -0.00139 -0.00278
Si3 0.00160 0.00315 0.01761
Si4 -0.00718 -0.00103 -0.02061
Si5 0.00231 0.00433 -0.01099
Si6 -0.00279 0.00232 0.00236
K1 -0.00022 0.00147 -0.00053
K2 -0.00307 0.00080 -0.00648
K3 -0.00018 -0.00138 -0.00155

Li5 moved by 0.01500 0.00000 0.00003; energy -51448.620392
Li1 0.00292 -0.00065 0.00732
Li2 0.00341 0.01131 0.00158
Li3 0.00723 0.00584 0.00368
Li4 0.00138 0.00063 0.00057
Li5 -0.09157 -0.01159 -0.00459
Li6 0.00490 -0.00482 0.00279
Li7 -0.00471 -0.00160 0.00076
Li8 0.00120 0.00040 0.00040
O1 -0.00117 -0.00038 0.00031
O2 -0.00563 -0.00141 0.00024
O3 -0.00113 -0.00060 -0.00019
F1 0.00070 0.00004 0.00071
F2 0.00058 0.00001 0.00054
F3 0.00073 -0.00080 0.00013
F4 -0.00671 0.00077 0.00008
F5 -0.00084 0.00057 0.00203
F6 0.00032 -0.00003 -0.00245
F7 -0.00038 0.00054 0.00155
F8 -0.00139 0.00193 0.00210
F9 -0.00056 -0.00224 0.00018
F10 -0.00011 0.00016 -0.00054
F11 0.00005 0.00018 0.00093
F12 -0.00073 0.00108 -0.00021
F13 0.00004 0.00063 -0.00115
F14 -0.00022 -0.00034 0.00092
F15 0.00061 -0.00243 -0.00087
F16 -0.00012 -0.00011 0.00009
F17 -0.00032 -0.00027 0.00013
F18 -0.00082 0.00236 -0.00010
F19 0.01846 0.01248 -0.01132
F20 0.01315 0.00350 0.00638
F21 0.00082 0.00241 -0.00145
F22 -0.00354 -0.00020 0.00012
F23 -0.00011 -0.00122 -0.00055
F24 0.03626 -0.00223 0.00200
F25 -0.00140 -0.00033 -0.00004
F26 -0.00030 -0.00035 0.00006
F27 -0.00164 -0.00039 0.00012
F28 0.00576 -0.00594 0.00171
F29 -0.00020 -0.00097 0.00035
F30 -0.00186 0.00071 -0.00167
F31 -0.00309 0.00058 -0.00189
F32 -0.00094 -0.00053 -0.00073
F33 -0.00058 -0.00084 0.00064
F34 -0.00064 -0.00108 -0.00095
F35 -0.00005 -0.00077 0.00019
F36 -0.00033 0.00070 0.00006
Na1 0.00166 0.00003 -0.00341
Na2 0.00044 -0.00079 0.00030
Na3 -0.00084 -0.00041 0.00056
Na4 0.00682 0.00136 -0.00467
Na5 -0.00131 0.00024 -0.00020
Na6 0.00121 -0.00081 0.00004
Na7 0.00116 0.00051 0.00019
Si1 0.00163 0.00295 -0.00087
Si2 0.00186 -0.00033 0.00183
Si3 0.00370 0.00288 0.00169
Si4 0.00138 -0.00060 0.00034
Si5 0.00190 0.00050 -0.00320
Si6 0.01455 -0.01102 -0.00106
K1 -0.00186 0.00055 0.00007
K2 0.00095 0.00080 -0.00108
K3 -0.00085 -0.00063 -0.00057

Li5 moved by -0.01500 0.00000 -0.00003; energy -51448.620360
Li1 -0.00367 0.00159 -0.00689
Li2 -0.00392 -0.01041 -0.00214
Li3 -0.00822 -0.00410 -0.00397
Li4 -0.00046 -0.00050 0.00053
Li5 0.09660 0.01094 0.00588
Li6 -0.00664 0.00530 -0.00217
Li7 0.00471 0.00151 -0.00230
Li8 0.00045 0.00051 -0.00030
O1 0.00058 0.00024 0.00018
O2 0.00309 -0.00171 0.00029
O3 0.00144 0.00009 0.00150
F1 -0.00024 -0.00004 0.00057
F2 -0.00034 0.00024 -0.00005
F3 -0.00031 0.00046 -0.00033
F4 0.00738 -0.00006 -0.00100
F5 0.00081 0.00017 -0.00145
F6 -0.00065 -0.00093 0.00237
F7 0.00098 0.00035 0.00056
F8 0.00162 -0.00159 -0.00159
F9 0.00086 0.00299 -0.00020
F10 -0.00007 0.00025 -0.00050
F11 0.00005 -0.00007 0.00010
F12 -0.00034 0.00052 0.00101
F13 0.00015 0.00009 0.00098
F14 -0.00011 -0.00027 0.00033
F15 0.00075 0.00304 -0.00093
F16 -0.00008 0.00028 0.00149
F17 -0.00011 -0.00061 0.00077
F18 0.00172 -0.00287 -0.00003
F19 -0.01816 -0.01140 0.01102
F20 -0.01336 -0.00429 -0.00546
F21 -0.00023 -0.00219 0.00115
F22 0.00356 -0.00002 0.00003
F23 -0.00045 0.00107 -0.00027
F24 -0.04136 0.00321 -0.00247
F25 0.00017 0.00081 -0.00010
F26 0.00067 0.00053 -0.00066
F27 0.00214 0.00005 0.00169
F28 -0.00484 0.00551 -0.00199
F29 0.00002 -0.00050 0.00016
F30 0.00144 0.00022 0.00192
F31 0.00301 -0.00121 0.00105
F32 0.00022 0.00043 -0.00062
F33 0.00029 -0.00053 0.00058
F34 0.00085 -0.00040 0.00161
F35 0.00026 0.00008 0.00093
F36 0.00025 0.00057 0.00015
Na1 -0.00189 -0.00128 0.00173
Na2 -0.00043 -0.00017 -0.00030
Na3 0.00103 0.00066 0.00092
Na4 -0.00702 -0.00278 0.00451
Na5 0.00140 0.00005 -0.00092
Na6 -0.00045 -0.00075 -0.00026
Na7 -0.00048 0.00016 0.00026
Si1 0.00052 0.00213 -0.00162
Si2 -0.00265 -0.00069 -0.00626
Si3 -0.00181 -0.00515 0.00125
Si4 -0.00016 -0.00140 -0.00005
Si5 -0.00381 -0.00007 -0.00172
Si6 -0.01669 0.00994 0.00226
K1 0.00111 0.00035 -0.00005
K2 -0.00033 0.00186 -0.00030
K3 0.00098 -0.00023 -0.00088

Li5 moved by -0.00223 0.01483 -0.00003; energy -51448.620542
Li1 -0.00170 -0.00562 -0.00435
Li2 0.01043 0.00861 0.00240
Li3 0.00098 -0.00207 0.00065
Li4 0.00135 0.00218 0.00033
Li5 0.00178 -0.07217 0.01461
Li6 -0.00417 0.00019 -0.00090
Li7 -0.00181 0.00321 -0.00808
Li8 0.00078 0.00304 0.00007
O1 -0.00056 -0.00046 0.00036
O2 -0.00078 -0.00222 0.00003
O3 0.00025 -0.00005 0.00089
F1 -0.00010 -0.00092 -0.00024
F2 -0.00036 -0.00083 0.00175
F3 0.00038 -0.00242 0.00041
F4 0.00527 0.00470 -0.00187
F5 0.00101 0.00091 -0.00101
F6 0.00101 0.00147 0.00150
F7 0.00020 0.00140 0.00150
F8 0.00256 -0.00152 -0.00350
F9 -0.00140 -0.00124 0.00094
F10 0.00007 -0.00086 -0.00068
F11 0.00006 0.00030 0.00055
F12 -0.00054 0.00072 0.00127
F13 -0.00001 0.00099 0.00030
F14 -0.00025 -0.00057 0.00013
F15 -0.00215 -0.00340 -0.00093
F16 -0.00013 0.00028 0.00103
F17 -0.00003 -0.00171 0.00122
F18 0.00192 -0.00569 0.00027
F19 0.00887 0.02408 -0.01334
F20 0.00188 0.01600 0.00750
F21 0.00208 -0.00250 0.00155
F22 -0.00103 -0.00090 -0.00021
F23 -0.00111 -0.00419 -0.00062
F24 -0.00778 0.01164 -0.00052
F25 -0.00125 -0.00155 0.00041
F26 0.00000 -0.00098 0.00094
F27 -0.00016 0.00068 0.00051
F28 -0.00145 0.01693 -0.00435
F29 -0.00008 -0.00057 -0.00079
F30 -0.00014 0.00145 0.00111
F31 0.00423 -0.00045 0.00326
F32 -0.00114 -0.00265 -0.00142
F33 -0.00009 -0.00104 -0.00001
F34 0.00021 0.00082 -0.00058
F35 0.00025 -0.00126 -0.00019
F36 -0.00038 0.00088 0.00120
Na1 0.00101 -0.00214 -0.00234
Na2 -0.00025 0.00001 -0.00083
Na3 -0.00016 0.00342 0.00108
Na4 -0.00001 -0.00401 -0.00050
Na5 -0.00006 0.00025 0.00202
Na6 0.00035 -0.00033 -0.00153
Na7 0.00010 0.00101 0.00150
Si1 0.00108 0.00412 -0.00018
Si2 -0.00124 -0.00296 -0.00376
Si3 0.00495 0.00675 0.00007
Si4 0.00121 0.00083 -0.00216
Si5 -0.00128 -0.00075 -0.00091
Si6 -0.02301 0.00752 0.00412
K1 0.00004 0.00061 0.00326
K2 -0.00001 0.00259 0.00005
K3 0.00013 0.00041 -0.00302

Li5 moved by 0.00223 -0.01483 0.00003; energy -51448.620535
Li1 0.00096 0.00663 0.00468
Li2 -0.01066 -0.00782 -0.00294
Li3 -0.00189 0.00393 -0.00087
Li4 -0.00042 -0.00205 0.00077
Li5 -0.00388 0.07341 -0.01363
Li6 0.00244 0.00019 0.00154
Li7 0.00177 -0.00329 0.00641
Li8 0.00088 -0.00213 0.00004
O1 -0.00004 0.00031 0.00014
O2 -0.00175 -0.00097 0.00050
O3 0.00005 -0.00048 0.00040
F1 0.00056 0.00092 0.00151
F2 0.00060 0.00108 -0.00126
F3 0.00005 0.00209 -0.00061
F4 -0.00461 -0.00413 0.00096
F5 -0.00105 -0.00016 0.00162
F6 -0.00133 -0.00242 -0.00161
F7 0.00040 -0.00051 0.00062
F8 -0.00238 0.00185 0.00404
F9 0.00174 0.00197 -0.00097
F10 -0.00026 0.00127 -0.00035
F11 0.00004 -0.00020 0.00047
F12 -0.00053 0.00089 -0.00047
F13 0.00020 -0.00028 -0.00047
F14 -0.00007 -0.00004 0.00113
F15 0.00358 0.00404 -0.00087
F16 -0.00007 -0.00012 0.00053
F17 -0.00040 0.00083 -0.00033
F18 -0.00104 0.00520 -0.00041
F19 -0.00791 -0.02292 0.01263
F20 -0.00188 -0.01686 -0.00650
F21 -0.00145 0.00273 -0.00183
F22 0.00103 0.00073 0.00036
F23 0.00051 0.00401 -0.00020
F24 0.00728 -0.01121 0.00053
F25 0.00002 0.00202 -0.00054
F26 0.00037 0.00117 -0.00154
F27 0.00066 -0.00102 0.00133
F28 0.00343 -0.01871 0.00444
F29 -0.00011 -0.00091 0.00131
F30 -0.00028 -0.00052 -0.00091
F31 -0.00436 -0.00020 -0.00411
F32 0.00044 0.00256 0.00007
F33 -0.00020 -0.00032 0.00124
F34 -0.00001 -0.00231 0.00122
F35 -0.00005 0.00057 0.00130
F36 0.00029 0.00039 -0.00099
Na1 -0.00123 0.00088 0.00069
Na2 0.00026 -0.00098 0.00083
Na3 0.00035 -0.00317 0.00038
Na4 -0.00009 0.00264 0.00024
Na5 0.00014 0.00003 -0.00313
Na6 0.00041 -0.00122 0.00131
Na7 0.00058 -0.00033 -0.00107
Si1 0.00108 0.00097 -0.00228
Si2 0.00045 0.00194 -0.00059
Si3 -0.00316 -0.00902 0.00290
Si4 0.00003 -0.00283 0.00244
Si5 -0.00062 0.00119 -0.00407
Si6 0.02116 -0.00845 -0.00296
K1 -0.00080 0.00029 -0.00328
K2 0.00062 0.00006 -0.00144
K3 -0.00001 -0.00128 0.00159

Li5 moved by -0.00005 -0.00699 0.01327; energy -51448.620437
Li1 0.00716 0.00005 0.00660
Li2 -0.00352 -0.00152 -0.01002
Li3 0.00106 0.00318 -0.00192
Li4 -0.00025 -0.00160 0.00009
Li5 -0.00020 0.04564 -0.07304
Li6 0.00133 -0.00009 -0.00073
Li7 0.00314 -0.00756 0.00663
Li8 0.00088 -0.00061 -0.00028
O1 -0.00005 0.00062 -0.00143
O2 -0.00143 -0.00160 0.00179
O3 -0.00047 -0.00089 -0.00099
F1 0.00016 -0.00093 -0.00013
F2 0.00111 0.00244 -0.00238
F3 0.00010 0.00101 0.00035
F4 -0.00201 -0.00296 0.00236
F5 0.00125 -0.00021 -0.00110
F6 -0.00484 -0.00152 -0.00484
F7 0.00058 0.00067 -0.00015
F8 -0.00033 0.00011 0.00412
F9 0.00187 0.00326 0.00095
F10 -0.00002 0.00101 -0.00135
F11 0.00090 -0.00085 -0.00153
F12 -0.00106 0.00204 -0.00158
F13 -0.00093 0.00147 -0.00401
F14 -0.00038 -0.00031 -0.00039
F15 0.00098 0.00051 0.00093
F16 -0.00013 -0.00065 -0.00120
F17 -0.00036 0.00008 -0.00060
F18 -0.00054 0.00316 0.00036
F19 -0.01503 -0.02568 0.03081
F20 0.00453 0.00012 0.02263
F21 -0.00162 0.00283 -0.00051
F22 0.00072 0.00038 0.00196
F23 0.00007 0.00245 0.00129
F24 0.00337 -0.00523 0.00940
F25 -0.00013 0.00139 0.00005
F26 0.00052 0.00186 -0.00202
F27 -0.00094 -0.00056 -0.00053
F28 -0.00002 -0.00926 0.00871
F29 -0.00005 -0.00166 -0.00011
F30 -0.00085 0.00019 -0.00049
F31 -0.00267 0.00051 -0.00111
F32 -0.00014 0.00109 -0.00008
F33 0.00001 -0.00151 -0.00025
F34 -0.00095 -0.00247 0.00027
F35 0.00003 -0.00106 0.00004
F36 0.00002 0.00134 -0.00139
Na1 -0.00327 -0.00097 0.00288
Na2 0.00029 -0.00154 0.00117
Na3 0.00016 -0.00181 0.00020
Na4 -0.00432 -0.00014 -0.00018
Na5 -0.00018 0.00219 0.00253
Na6 0.00040 -0.00165 0.00124
Na7 0.00045 0.00060 0.00010
Si1 0.00079 0.00467 0.00231
Si2 0.00489 0.00133 0.00381
Si3 -0.00063 -0.00558 -0.00206
Si4 0.00053 -0.00544 0.00679
Si5 -0.00155 0.00072 0.00172
Si6 0.01156 -0.00373 -0.00759
K1 -0.00044 0.00308 0.00102
K2 0.00026 0.00167 -0.00101
K3 0.00000 -0.00218 0.00183

Li5 moved by 0.00005 0.00699 -0.01327; energy -51448.620414
Li1 -0.00774 0.00093 -0.00620
Li2 0.00305 0.00219 0.00949
Li3 -0.00197 -0.00136 0.00173
Li4 0.00117 0.00174 0.00102
Li5 -0.00242 -0.04832 0.07532
Li6 -0.00304 0.00049 0.00141
Li7 -0.00321 0.00764 -0.00831
Li8 0.00078 0.00152 0.00037
O1 -0.00056 -0.00078 0.00192
O2 -0.00111 -0.00159 -0.00124
O3 0.00078 0.00038 0.00229
F1 0.00031 0.00093 0.00141
F2 -0.00088 -0.00221 0.00287
F3 0.00032 -0.00135 -0.00053
F4 0.00270 0.00356 -0.00328
F5 -0.00127 0.00095 0.00170
F6 0.00461 0.00058 0.00482
F7 0.00003 0.00021 0.00226
F8 0.00054 0.00021 -0.00361
F9 -0.00153 -0.00250 -0.00094
F10 -0.00016 -0.00061 0.00030
F11 -0.00081 0.00097 0.00258
F12 0.00001 -0.00044 0.00239
F13 0.00109 -0.00075 0.00381
F14 0.00005 -0.00030 0.00164
F15 0.00040 0.00006 -0.00273
F16 -0.00007 0.00083 0.00279
F17 -0.00008 -0.00096 0.00151
F18 0.00144 -0.00367 -0.00049
F19 0.01721 0.02877 -0.03291
F20 -0.00434 -0.00052 -0.02126
F21 0.00224 -0.00260 0.00018
F22 -0.00073 -0.00056 -0.00181
F23 -0.00065 -0.00262 -0.00212
F24 -0.00366 0.00575 -0.00933
F25 -0.00110 -0.00091 -0.00017
F26 -0.00016 -0.00168 0.00141
F27 0.00143 0.00022 0.00237
F28 0.00106 0.00885 -0.00908
F29 -0.00013 0.00019 0.00062
F30 0.00045 0.00074 0.00068
F31 0.00257 -0.00116 0.00030
F32 -0.00058 -0.00121 -0.00127
F33 -0.00031 0.00014 0.00147
F34 0.00117 0.00101 0.00036
F35 0.00017 0.00037 0.00108
F36 -0.00012 -0.00006 0.00160
Na1 0.00310 -0.00028 -0.00455
Na2 -0.00029 0.00059 -0.00117
Na3 0.00002 0.00206 0.00128
Na4 0.00414 -0.00124 -0.00010
Na5 0.00027 -0.00187 -0.00364
Na6 0.00036 0.00009 -0.00147
Na7 0.00023 0.00008 0.00035
Si1 0.00139 0.00039 -0.00482
Si2 -0.00578 -0.00239 -0.00822
Si3 0.00249 0.00336 0.00493
Si4 0.00074 0.00346 -0.00646
Si5 -0.00035 -0.00028 -0.00668
Si6 -0.01361 0.00288 0.00872
K1 -0.00032 -0.00220 -0.00100
K2 0.00035 0.00099 -0.00040
K3 0.00013 0.00130 -0.00328

Li6 moved by 0.01500 0.00000 0.00003; energy -51448.620478
Li1 0.00067 0.00074 -0.00028
Li2 0.00767 0.00073 -0.00126
Li3 -0.00521 -0.00020 -0.00145
Li4 0.00407 -0.00602 0.00187
Li5 0.00607 -0.00254 0.00158
Li6 -0.07952 0.01254 0.01682
Li7 0.01083 0.00101 -0.00881
Li8 0.00162 0.00010 0.00008
O1 0.00018 0.00044 -0.00009
O2 0.00034 -0.00220 0.00036
O3 -0.00011 -0.00084 -0.00042
F1 -0.00021 -0.00029 0.00035
F2 -0.00213 -0.00065 0.00100
F3 0.00097 -0.00023 -0.00035
F4 -0.00062 -0.00511 0.00061
F5 0.00092 0.00028 -0.00026
F6 0.00246 0.00150 0.00363
F7 0.00081 0.00035 0.00111
F8 -0.00050 -0.00065 -0.00017
F9 0.00061 0.00121 -0.00006
F10 -0.00111 0.00047 -0.00047
F11 -0.00050 0.00000 0.00053
F12 0.00093 0.00150 0.00002
F13 -0.00033 0.00034 -0.00007
F14 0.00044 -0.00059 0.00116
F15 0.00119 0.00123 -0.00102
F16 0.00034 0.00056 0.00183
F17 -0.00059 -0.00033 0.00035
F18 0.00015 -0.00051 -0.00013
F19 -0.00717 0.00032 0.00016
F20 -0.00312 -0.00069 -0.00027
F21 0.02041 0.01159 -0.00642
F22 0.03153 -0.01179 -0.01321
F23 -0.00437 0.00046 -0.00078
F24 0.01532 -0.00815 0.00415
F25 -0.00024 0.00106 -0.00007
F26 -0.00223 0.00196 -0.00373
F27 0.00079 -0.00059 0.00214
F28 -0.00160 0.00028 0.00010
F29 -0.00037 -0.00095 0.00034
F30 0.00881 0.00013 0.00116
F31 -0.00013 -0.00092 0.00023
F32 0.00055 0.00118 -0.00079
F33 0.00029 -0.00079 0.00086
F34 0.00144 -0.00141 0.00058
F35 -0.00059 -0.00011 0.00110
F36 -0.00055 0.00076 -0.00044
Na1 0.00383 0.00058 0.00259
Na2 -0.00361 -0.00143 0.00014
Na3 0.00152 0.00279 0.00115
Na4 -0.00313 -0.00046 0.00026
Na5 0.00057 0.00035 -0.00011
Na6 0.00011 -0.00096 -0.00005
Na7 0.00028 0.00035 0.00027
Si1 0.00289 0.00282 -0.00138
Si2 -0.00898 0.00078 -0.00125
Si3 -0.00157 -0.00330 0.00124
Si4 0.00435 -0.00204 0.00275
Si5 -0.00366 0.00047 -0.00350
Si6 0.00107 0.00456 -0.00041
K1 -0.00008 0.00017 -0.00034
K2 -0.00226 0.00068 -0.00212
K3 0.00031 -0.00057 -0.00088

Li6 moved by -0.01500 0.00000 -0.00003; energy -51448.620497
Li1 -0.00138 0.00020 0.00064
Li2 -0.00812 0.00007 0.00073
Li3 0.00429 0.00207 0.00122
Li4 -0.00315 0.00622 -0.00076
Li5 -0.00547 0.00242 -0.00079
Li6 0.07900 -0.01397 -0.01734
Li7 -0.01076 -0.00100 0.00704
Li8 0.00004 0.00082 0.00003
O1 -0.00079 -0.00060 0.00059
O2 -0.00290 -0.00097 0.00017
O3 0.00039 0.00030 0.00169
F1 0.00067 0.00029 0.00093
F2 0.00238 0.00089 -0.00050
F3 -0.00055 -0.00010 0.00016
F4 0.00131 0.00580 -0.00154
F5 -0.00095 0.00046 0.00086
F6 -0.00272 -0.00243 -0.00366
F7 -0.00021 0.00054 0.00101
F8 0.00071 0.00098 0.00070
F9 -0.00030 -0.00048 0.00005
F10 0.00093 -0.00007 -0.00058
F11 0.00059 0.00011 0.00051
F12 -0.00197 0.00010 0.00077
F13 0.00051 0.00038 -0.00012
F14 -0.00077 -0.00001 0.00009
F15 0.00020 -0.00064 -0.00079
F16 -0.00053 -0.00039 -0.00024
F17 0.00015 -0.00055 0.00055
F18 0.00074 0.00003 0.00000
F19 0.00733 0.00019 0.00013
F20 0.00290 -0.00024 0.00090
F21 -0.01918 -0.01031 0.00554
F22 -0.03380 0.01304 0.01492
F23 0.00378 -0.00065 -0.00005
F24 -0.01539 0.00785 -0.00378
F25 -0.00100 -0.00059 -0.00006
F26 0.00261 -0.00181 0.00317
F27 -0.00032 0.00026 -0.00032
F28 0.00217 -0.00006 -0.00051
F29 0.00019 -0.00053 0.00017
F30 -0.00917 0.00075 -0.00106
F31 0.00002 0.00028 -0.00107
F32 -0.00127 -0.00129 -0.00056
F33 -0.00059 -0.00058 0.00036
F34 -0.00122 -0.00008 0.00006
F35 0.00079 -0.00059 0.00001
F36 0.00045 0.00051 0.00066
Na1 -0.00404 -0.00186 -0.00434
Na2 0.00364 0.00044 -0.00009
Na3 -0.00135 -0.00253 0.00032
Na4 0.00301 -0.00091 -0.00053
Na5 -0.00050 -0.00005 -0.00099
Na6 0.00066 -0.00060 -0.00017
Na7 0.00041 0.00033 0.00017
Si1 -0.00070 0.00227 -0.00110
Si2 0.00806 -0.00175 -0.00305
Si3 0.00345 0.00107 0.00170
Si4 -0.00312 0.00007 -0.00249
Si5 0.00178 -0.00003 -0.00145
Si6 -0.00308 -0.00551 0.00156
K1 -0.00068 0.00071 0.00035
K2 0.00288 0.00196 0.00069
K3 -0.00019 -0.00029 -0.00057

Li6 moved by -0.00223 0.01483 -0.00003; energy -51448.620443
Li1 -0.00028 0.00003 -0.00112
Li2 -0.00342 -0.00269 0.00037
Li3 0.00009 0.01317 0.00268
Li4 -0.00519 0.00480 -0.00001
Li5 -0.00555 -0.00040 -0.00053
Li6 0.02323 -0.08282 0.00333
Li7 0.00062 -0.00733 -0.00080
Li8 0.00066 0.00186 0.00100
O1 -0.00067 -0.00096 0.00192
O2 -0.00046 -0.00622 0.00057
O3 -0.00126 -0.00116 -0.00214
F1 -0.00016 -0.00019 -0.00025
F2 -0.00017 0.00073 0.00159
F3 0.00102 -0.00308 -0.00051
F4 -0.00370 -0.00503 0.00087
F5 -0.00041 0.00098 0.00149
F6 0.00109 0.00013 -0.00304
F7 0.00005 0.00084 0.00232
F8 -0.00048 -0.00145 -0.00062
F9 0.00031 -0.00206 0.00008
F10 -0.00019 -0.00055 0.00026
F11 0.00012 -0.00014 -0.00020
F12 0.00012 0.00279 -0.00111
F13 0.00032 0.00025 0.00111
F14 0.00014 -0.00113 0.00195
F15 0.00065 -0.00274 -0.00053
F16 0.00033 -0.00048 -0.00128
F17 -0.00036 -0.00075 -0.00020
F18 -0.00016 -0.00255 0.00013
F19 0.00200 0.00379 -0.00019
F20 0.00161 0.00131 0.00116
F21 0.00890 0.02513 -0.00684
F22 -0.01630 0.01778 0.00823
F23 0.00015 -0.00098 -0.00124
F24 -0.00960 0.02269 -0.00559
F25 -0.00040 -0.00173 -0.00032
F26 0.00231 -0.00040 0.00313
F27 0.00009 0.00043 0.00186
F28 0.00008 -0.00119 0.00039
F29 -0.00023 -0.00106 -0.00037
F30 0.00059 0.00756 0.00144
F31 -0.00021 -0.00146 0.00100
F32 0.00009 -0.00447 -0.00169
F33 -0.00016 -0.00112 0.00048
F34 0.00013 -0.00186 -0.00190
F35 0.00071 -0.00099 -0.00094
F36 -0.00043 0.00138 0.00133
Na1 0.00089 -0.00309 -0.00049
Na2 -0.00054 0.00021 -0.00742
Na3 0.00214 0.00414 0.00090
Na4 0.00112 0.00172 -0.00606
Na5 -0.00012 -0.00015 -0.00097
Na6 0.00051 -0.00053 -0.00028
Na7 0.00034 0.00206 0.00049
Si1 0.00182 0.00426 0.00202
Si2 -0.00156 0.00077 0.00937
Si3 -0.00056 0.00914 0.00213
Si4 -0.00001 -0.00005 -0.00514
Si5 -0.00045 0.00059 -0.00580
Si6 0.00110 0.00864 -0.00079
K1 -0.00072 0.00167 0.00084
K2 0.00037 0.00214 0.00465
K3 -0.00011 -0.00024 -0.00082

Li6 moved by 0.00223 -0.01483 0.00003; energy -51448.620426
Li1 -0.00043 0.00092 0.00148
Li2 0.00301 0.00346 -0.00096
Li3 -0.00101 -0.01161 -0.00296
Li4 0.00601 -0.00466 0.00113
Li5 0.00618 0.00037 0.00129
Li6 -0.02651 0.08422 -0.00341
Li7 -0.00075 0.00728 -0.00073
Li8 0.00099 -0.00095 -0.00090
O1 0.00007 0.00081 -0.00142
O2 -0.00208 0.00307 -0.00004
O3 0.00155 0.00062 0.00341
F1 0.00063 0.00018 0.00153
F2 0.00042 -0.00048 -0.00111
F3 -0.00060 0.00273 0.00030
F4 0.00446 0.00570 -0.00181
F5 0.00037 -0.00024 -0.00088
F6 -0.00138 -0.00111 0.00298
F7 0.00055 0.00005 -0.00021
F8 0.00070 0.00178 0.00115
F9 0.00000 0.00279 -0.00011
F10 0.00001 0.00096 -0.00131
F11 -0.00003 0.00024 0.00123
F12 -0.00117 -0.00118 0.00190
F13 -0.00014 0.00048 -0.00130
F14 -0.00047 0.00053 -0.00070
F15 0.00073 0.00334 -0.00128
F16 -0.00052 0.00065 0.00286
F17 -0.00008 -0.00013 0.00109
F18 0.00105 0.00208 -0.00027
F19 -0.00182 -0.00332 0.00047
F20 -0.00184 -0.00227 -0.00050
F21 -0.00720 -0.02374 0.00580
F22 0.01530 -0.01768 -0.00748
F23 -0.00073 0.00083 0.00041
F24 0.01064 -0.02434 0.00656
F25 -0.00082 0.00221 0.00018
F26 -0.00192 0.00059 -0.00371
F27 0.00040 -0.00076 -0.00003
F28 0.00050 0.00140 -0.00081
F29 0.00005 -0.00043 0.00089
F30 -0.00100 -0.00671 -0.00141
F31 0.00011 0.00081 -0.00185
F32 -0.00080 0.00434 0.00034
F33 -0.00014 -0.00025 0.00074
F34 0.00008 0.00035 0.00258
F35 -0.00051 0.00029 0.00206
F36 0.00034 -0.00010 -0.00111
Na1 -0.00106 0.00185 -0.00116
Na2 0.00057 -0.00120 0.00737
Na3 -0.00193 -0.00389 0.00057
Na4 -0.00126 -0.00311 0.00587
Na5 0.00019 0.00045 -0.00013
Na6 0.00025 -0.00103 0.00007
Na7 0.00033 -0.00139 -0.00005
Si1 0.00035 0.00084 -0.00450
Si2 0.00068 -0.00171 -0.01373
Si3 0.00242 -0.01136 0.00084
Si4 0.00124 -0.00195 0.00543
Si5 -0.00144 -0.00015 0.00084
Si6 -0.00315 -0.00960 0.00195
K1 -0.00004 -0.00078 -0.00084
K2 0.00024 0.00049 -0.00603
K3 0.00023 -0.00062 -0.00063

Li6 moved by -0.00005 -0.00699 0.01327; energy -51448.620513
Li1 -0.00083 -0.00042 0.00169
Li2 -0.00178 0.00183 -0.00146
Li3 -0.00132 -0.00344 -0.00618
Li4 0.00263 -0.00058 -0.00278
Li5 0.00484 -0.00042 -0.00075
Li6 0.00745 0.04389 -0.06259
Li7 -0.00774 0.00279 -0.00065
Li8 0.00058 0.00042 0.00003
O1 0.00036 0.00166 -0.00210
O2 -0.00179 0.00118 0.00085
O3 -0.00212 -0.00301 -0.00323
F1 -0.00043 -0.00088 -0.00020
F2 0.00114 0.00074 -0.00121
F3 -0.00024 0.00066 0.00053
F4 0.00317 0.00494 0.00067
F5 0.00072 0.00096 -0.00331
F6 0.00247 -0.00349 -0.00015
F7 0.00031 0.00174 -0.00088
F8 0.00065 0.00124 0.00177
F9 0.00002 0.00200 -0.00030
F10 0.00001 0.00127 -0.00104
F11 -0.00012 -0.00067 -0.00012
F12 0.00033 0.00036 -0.00275
F13 -0.00024 0.00122 -0.00195
F14 -0.00058 0.00084 -0.00147
F15 0.00057 0.00184 -0.00041
F16 0.00061 -0.00129 -0.00079
F17 -0.00050 -0.00061 -0.00038
F18 0.00083 0.00106 -0.00001
F19 0.00012 -0.00164 0.00311
F20 -0.00126 -0.00074 -0.00052
F21 -0.00954 -0.01772 0.01599
F22 -0.00688 -0.00192 0.01334
F23 0.00104 -0.00065 0.00105
F24 0.00703 -0.01513 0.01440
F25 -0.00057 0.00063 -0.00003
F26 -0.00208 0.00179 -0.00175
F27 0.00041 0.00036 -0.00221
F28 0.00025 0.00131 -0.00025
F29 -0.00038 -0.00142 -0.00006
F30 0.00402 -0.00312 0.00708
F31 0.00014 0.00087 -0.00136
F32 -0.00077 0.00209 0.00073
F33 0.00018 -0.00081 -0.00079
F34 0.00062 -0.00445 0.00133
F35 0.00046 -0.00137 -0.00060
F36 -0.00017 0.00112 -0.00127
Na1 0.00268 0.00103 -0.00104
Na2 0.00099 -0.00681 0.00879
Na3 -0.00130 -0.00263 -0.00072
Na4 -0.00063 -0.00731 0.00630
Na5 0.00059 0.00030 0.00105
Na6 0.00051 -0.00134 0.00163
Na7 0.00041 -0.00007 -0.00009
Si1 0.00303 0.00568 0.00203
Si2 -0.00540 0.01087 0.00937
Si3 0.00168 -0.00585 -0.00008
Si4 0.00088 -0.00484 0.00524
Si5 -0.00187 -0.00234 0.00555
Si6 -0.00251 -0.00720 0.00001
K1 -0.00052 0.00074 -0.00033
K2 -0.00023 0.00529 0.00250
K3 -0.00010 -0.00059 0.00069

Li6 moved by 0.00005 0.00699 -0.01327; energy -51448.620503
Li1 0.00011 0.00137 -0.00134
Li2 0.00138 -0.00105 0.00085
Li3 0.00040 0.00527 0.00591
Li4 -0.00170 0.00068 0.00393
Li5 -0.00424 0.00038 0.00149
Li6 -0.01116 -0.04329 0.06436
Li7 0.00772 -0.00287 -0.00087
Li8 0.00108 0.00048 0.00006
O1 -0.00095 -0.00181 0.00258
O2 -0.00075 -0.00435 -0.00031
O3 0.00242 0.00249 0.00451
F1 0.00089 0.00087 0.00148
F2 -0.00089 -0.00050 0.00169
F3 0.00066 -0.00099 -0.00073
F4 -0.00245 -0.00429 -0.00157
F5 -0.00075 -0.00021 0.00388
F6 -0.00278 0.00255 0.00005
F7 0.00029 -0.00084 0.00299
F8 -0.00044 -0.00091 -0.00125
F9 0.00029 -0.00126 0.00030
F10 -0.00019 -0.00087 -0.00001
F11 0.00022 0.00078 0.00115
F12 -0.00138 0.00127 0.00356
F13 0.00042 -0.00049 0.00177
F14 0.00025 -0.00145 0.00271
F15 0.00081 -0.00124 -0.00140
F16 -0.00081 0.00147 0.00237
F17 0.00006 -0.00027 0.00128
F18 0.00006 -0.00153 -0.00013
F19 0.00006 0.00212 -0.00284
F20 0.00102 -0.00021 0.00119
F21 0.01133 0.01935 -0.01689
F22 0.00690 0.00178 -0.01332
F23 -0.00163 0.00050 -0.00188
F24 -0.00663 0.01438 -0.01400
F25 -0.00066 -0.00014 -0.00010
F26 0.00248 -0.00163 0.00114
F27 0.00009 -0.00069 0.00402
F28 0.00032 -0.00110 -0.00015
F29 0.00020 -0.00006 0.00057
F30 -0.00460 0.00368 -0.00758
F31 -0.00024 -0.00152 0.00053
F32 0.00005 -0.00220 -0.00209
F33 -0.00048 -0.00056 0.00200
F34 -0.00041 0.00297 -0.00069
F35 -0.00025 0.00067 0.00173
F36 0.00008 0.00016 0.00148
Na1 -0.00289 -0.00230 -0.00060
Na2 -0.00097 0.00598 -0.00895
Na3 0.00148 0.00286 0.00221
Na4 0.00050 0.00578 -0.00646
Na5 -0.00050 0.00001 -0.00215
Na6 0.00025 -0.00022 -0.00186
Na7 0.00027 0.00075 0.00054
Si1 -0.00086 -0.00059 -0.00451
Si2 0.00456 -0.01195 -0.01374
Si3 0.00019 0.00360 0.00302
Si4 0.00034 0.00285 -0.00494
Si5 -0.00004 0.00279 -0.01046
Si6 0.00048 0.00627 0.00112
K1 -0.00024 0.00016 0.00034
K2 0.00083 -0.00259 -0.00391
K3 0.00023 -0.00028 -0.00215

Li7 moved by 0.01500 0.00000 0.00003; energy -51448.620298
Li1 0.00023 0.00023 0.00023
Li2 0.00265 0.00178 0.00509
Li3 0.00067 0.00267 -0.00082
Li4 0.00386 0.00147 0.00185
Li5 -0.00442 -0.00253 0.00261
Li6 0.00987 0.00252 -0.00708
Li7 -0.10442 0.03466 -0.00461
Li8 0.00097 0.00105 0.00066
O1 -0.00278 -0.00159 0.00118
O2 -0.00229 -0.00146 0.00042
O3 -0.00306 -0.00150 -0.00095
F1 0.00058 0.00023 0.00094
F2 0.00714 0.00194 -0.00517
F3 -0.00016 0.00048 0.00024
F4 -0.00112 0.00070 -0.00051
F5 0.00007 0.00038 0.00026
F6 0.00698 0.00429 0.00286
F7 -0.00031 0.00102 0.00081
F8 -0.00018 0.00052 0.00024
F9 0.00011 0.00038 0.00009
F10 0.00013 -0.00257 -0.00082
F11 -0.00069 0.00138 0.00192
F12 -0.00182 -0.00046 -0.00310
F13 -0.00033 -0.00100 0.00168
F14 -0.00068 0.00025 -0.00022
F15 0.00067 0.00025 -0.00079
F16 -0.00002 -0.00117 -0.00107
F17 -0.00058 -0.00030 0.00041
F18 0.00043 -0.00019 -0.00006
F19 0.03612 -0.01726 0.02068
F20 0.00051 -0.00006 -0.00186
F21 0.03116 -0.01716 -0.01074
F22 -0.00436 -0.00039 0.00031
F23 0.00009 -0.00295 -0.00306
F24 0.00064 -0.00328 0.00334
F25 -0.00115 0.00005 -0.00007
F26 -0.00398 -0.00220 0.00079
F27 -0.00041 -0.00028 0.00086
F28 -0.00008 0.00100 -0.00050
F29 -0.00042 -0.00095 0.00031
F30 -0.00453 -0.00218 -0.00167
F31 -0.00052 -0.00015 -0.00039
F32 -0.00135 0.00012 -0.00066
F33 -0.00050 -0.00119 0.00049
F34 -0.00075 -0.00256 0.00013
F35 -0.00014 -0.00063 0.00005
F36 -0.00214 0.00084 0.00179
Na1 0.01237 -0.00619 -0.00519
Na2 0.00688 -0.00493 0.00412
Na3 -0.00333 -0.00154 0.00033
Na4 0.00040 -0.00043 -0.00063
Na5 -0.00045 0.00056 -0.00043
Na6 0.00145 -0.00105 0.00035
Na7 0.00100 0.00105 0.00030
Si1 0.00354 0.00246 -0.00153
Si2 0.00705 0.00934 0.00675
Si3 0.00225 -0.00159 0.00119
Si4 0.00884 0.00871 -0.00718
Si5 0.00152 0.00036 -0.00214
Si6 0.00086 -0.00173 0.00066
K1 -0.00152 0.00045 -0.00013
K2 0.00074 0.00141 -0.00120
K3 -0.00144 -0.00114 -0.00145

Li7 moved by -0.01500 0.00000 -0.00003; energy -51448.620300
Li1 -0.00095 0.00071 0.00013
Li2 -0.00310 -0.00104 -0.00564
Li3 -0.00159 -0.00089 0.00059
Li4 -0.00292 -0.00131 -0.00073
Li5 0.00501 0.00252 -0.00190
Li6 -0.01171 -0.00208 0.00790
Li7 0.10428 -0.03496 0.00063
Li8 0.00069 -0.00013 -0.00057
O1 0.00218 0.00141 -0.00067
O2 -0.00026 -0.00171 0.00012
O3 0.00337 0.00100 0.00228
F1 -0.00011 -0.00023 0.00034
F2 -0.00673 -0.00145 0.00529
F3 0.00057 -0.00082 -0.00043
F4 0.00183 -0.00006 -0.00042
F5 -0.00010 0.00036 0.00034
F6 -0.00736 -0.00548 -0.00309
F7 0.00091 -0.00013 0.00131
F8 0.00039 -0.00019 0.00028
F9 0.00020 0.00036 -0.00011
F10 -0.00029 0.00298 -0.00022
F11 0.00080 -0.00127 -0.00088
F12 0.00074 0.00209 0.00394
F13 0.00052 0.00174 -0.00189
F14 0.00034 -0.00086 0.00147
F15 0.00071 0.00034 -0.00102
F16 -0.00019 0.00133 0.00262
F17 0.00015 -0.00058 0.00050
F18 0.00046 -0.00029 -0.00007
F19 -0.03417 0.01627 -0.01858
F20 -0.00073 -0.00088 0.00252
F21 -0.03236 0.01923 0.01156
F22 0.00437 0.00019 -0.00018
F23 -0.00064 0.00277 0.00222
F24 -0.00117 0.00384 -0.00333
F25 -0.00009 0.00042 -0.00006
F26 0.00434 0.00232 -0.00133
F27 0.00090 -0.00005 0.00097
F28 0.00065 -0.00080 0.00009
F29 0.00024 -0.00053 0.00020
F30 0.00412 0.00320 0.00195
F31 0.00041 -0.00050 -0.00045
F32 0.00063 -0.00023 -0.00069
F33 0.00020 -0.00018 0.00073
F34 0.00092 0.00108 0.00052
F35 0.00035 -0.00006 0.00106
F36 0.00209 0.00042 -0.00157
Na1 -0.01241 0.00480 0.00344
Na2 -0.00691 0.00407 -0.00417
Na3 0.00352 0.00174 0.00113
Na4 -0.00053 -0.00097 0.00039
Na5 0.00053 -0.00026 -0.00068
Na6 -0.00069 -0.00051 -0.00059
Na7 -0.00032 -0.00038 0.00015
Si1 -0.00140 0.00261 -0.00097
Si2 -0.00767 -0.01053 -0.01121
Si3 -0.00037 -0.00064 0.00175
Si4 -0.00776 -0.01068 0.00736
Si5 -0.00341 0.00008 -0.00282
Si6 -0.00289 0.00082 0.00048
K1 0.00075 0.00045 0.00015
K2 -0.00012 0.00125 -0.00018
K3 0.00156 0.00029 0.00001

Li7 moved by -0.00223 0.01483 -0.00003; energy -51448.620411
Li1 -0.00049 0.00072 -0.00134
Li2 -0.00088 -0.00385 -0.00196
Li3 0.00119 0.00297 -0.00131
Li4 0.00102 -0.00029 0.00149
Li5 -0.00050 0.00338 -0.00683
Li6 -0.00141 -0.00727 0.00081
Li7 0.05059 -0.08277 0.00434
Li8 0.00111 0.00139 0.00160
O1 -0.00159 -0.00125 0.00182
O2 -0.00098 -0.00356 0.00067
O3 -0.00060 -0.00006 -0.00089
F1 0.00012 -0.00058 -0.00047
F2 0.00044 0.00837 -0.00539
F3 0.00095 -0.00156 -0.00066
F4 0.00048 -0.00100 0.00025
F5 -0.00016 0.00000 0.00109
F6 -0.00267 0.01776 0.00295
F7 0.00030 0.00066 0.00212
F8 0.00042 -0.00124 0.00050
F9 0.00019 -0.00040 0.00011
F10 -0.00210 -0.00192 0.00103
F11 0.00194 -0.00118 -0.00214
F12 -0.00160 0.00598 -0.00173
F13 -0.00020 -0.00055 0.00252
F14 0.00077 -0.00200 0.00224
F15 0.00032 -0.00163 -0.00017
F16 -0.00076 -0.00131 -0.00382
F17 -0.00021 -0.00003 -0.00084
F18 0.00007 -0.00218 -0.00010
F19 -0.02047 0.02146 -0.01395
F20 0.00017 -0.00015 0.00283
F21 -0.02324 0.02925 0.01042
F22 0.00170 0.00208 -0.00069
F23 -0.00329 -0.00006 -0.00402
F24 -0.00365 0.00024 0.00385
F25 -0.00055 -0.00041 -0.00060
F26 -0.00176 0.00129 -0.00066
F27 0.00038 -0.00043 0.00181
F28 0.00117 -0.00134 0.00059
F29 0.00012 -0.00199 0.00004
F30 -0.00338 0.00417 0.00134
F31 0.00014 -0.00076 0.00037
F32 -0.00023 -0.00208 -0.00165
F33 -0.00005 -0.00231 0.00063
F34 -0.00287 -0.00416 0.00036
F35 0.00025 -0.00065 -0.00049
F36 -0.00246 0.00225 0.00191
Na1 -0.00716 -0.00289 0.00199
Na2 -0.00558 -0.00057 -0.00373
Na3 -0.00029 0.00839 0.00465
Na4 0.00028 -0.00052 -0.00141
Na5 0.00004 0.00092 -0.00126
Na6 0.00062 -0.00140 -0.00007
Na7 0.00081 0.00252 0.00024
Si1 -0.00027 0.00472 0.00298
Si2 0.01671 -0.00132 0.00964
Si3 0.00047 0.00364 0.00186
Si4 0.01070 0.00262 -0.00716
Si5 -0.00139 0.00287 -0.00597
Si6 -0.00181 0.00411 -0.00095
K1 -0.00088 0.00447 0.00067
K2 0.00011 0.00153 0.00085
K3 -0.00026 -0.00207 -0.00035

Li7 moved by 0.00223 -0.01483 0.00003; energy -51448.620410
Li1 -0.00022 0.00023 0.00170
Li2 0.00043 0.00460 0.00135
Li3 -0.00214 -0.00118 0.00107
Li4 -0.00008 0.00041 -0.00040
Li5 0.00114 -0.00341 0.00767
Li6 -0.00021 0.00773 -0.00021
Li7 -0.04925 0.08326 -0.00660
Li8 0.00055 -0.00047 -0.00149
O1 0.00099 0.00111 -0.00132
O2 -0.00156 0.00039 -0.00014
O3 0.00089 -0.00047 0.00219
F1 0.00035 0.00058 0.00175
F2 0.00001 -0.00800 0.00556
F3 -0.00053 0.00122 0.00046
F4 0.00022 0.00161 -0.00117
F5 0.00013 0.00075 -0.00049
F6 0.00165 -0.02028 -0.00391
F7 0.00030 0.00024 0.00000
F8 -0.00022 0.00156 0.00002
F9 0.00012 0.00113 -0.00013
F10 0.00187 0.00235 -0.00203
F11 -0.00185 0.00129 0.00320
F12 0.00054 -0.00441 0.00253
F13 0.00039 0.00131 -0.00273
F14 -0.00108 0.00139 -0.00097
F15 0.00107 0.00224 -0.00165
F16 0.00057 0.00148 0.00540
F17 -0.00022 -0.00086 0.00174
F18 0.00081 0.00169 -0.00004
F19 0.02175 -0.02133 0.01514
F20 -0.00040 -0.00080 -0.00217
F21 0.02188 -0.02780 -0.00976
F22 -0.00170 -0.00227 0.00085
F23 0.00268 -0.00008 0.00316
F24 0.00318 0.00025 -0.00385
F25 -0.00069 0.00088 0.00047
F26 0.00214 -0.00108 0.00006
F27 0.00011 0.00009 0.00002
F28 -0.00061 0.00154 -0.00100
F29 -0.00031 0.00051 0.00047
F30 0.00297 -0.00327 -0.00114
F31 -0.00024 0.00011 -0.00121
F32 -0.00049 0.00198 0.00030
F33 -0.00025 0.00095 0.00059
F34 0.00308 0.00267 0.00029
F35 -0.00004 -0.00005 0.00160
F36 0.00240 -0.00098 -0.00171
Na1 0.00699 0.00171 -0.00366
Na2 0.00554 -0.00042 0.00372
Na3 0.00045 -0.00803 -0.00309
Na4 -0.00041 -0.00087 0.00118
Na5 0.00004 -0.00062 0.00015
Na6 0.00015 -0.00016 -0.00014
Na7 -0.00013 -0.00185 0.00021
Si1 0.00246 0.00037 -0.00548
Si2 -0.01757 0.00034 -0.01406
Si3 0.00138 -0.00588 0.00109
Si4 -0.00949 -0.00476 0.00742
Si5 -0.00052 -0.00245 0.00101
Si6 -0.00020 -0.00500 0.00211
K1 0.00012 -0.00360 -0.00067
K2 0.00051 0.00113 -0.00225
K3 0.00038 0.00122 -0.00108

Li7 moved by -0.00005 -0.00699 0.01327; energy -51448.620492
Li1 -0.00013 -0.00064 0.00286
Li2 0.00398 0.00260 0.00430
Li3 -0.00173 -0.00135 -0.00161
Li4 0.00097 0.00120 -0.00161
Li5 0.00243 -0.00778 0.00785
Li6 -0.00839 0.00254 0.00010
Li7 -0.02010 0.04098 -0.06637
Li8 0.00089 0.00127 0.00104
O1 0.00168 0.00181 -0.00068
O2 -0.00152 -0.00026 0.00013
O3 -0.00042 -0.00172 0.00101
F1 0.00001 -0.00056 -0.00012
F2 -0.00124 -0.00616 0.01793
F3 0.00021 -0.00018 -0.00037
F4 0.00035 0.00223 -0.00084
F5 0.00050 0.00100 -0.00129
F6 0.00151 -0.00363 0.00547
F7 0.00008 0.00152 -0.00021
F8 0.00002 0.00124 0.00111
F9 -0.00004 0.00080 -0.00117
F10 0.00125 0.00512 0.00093
F11 0.00047 -0.00119 0.00063
F12 -0.00309 -0.00366 0.00009
F13 0.00086 0.00355 -0.00481
F14 -0.00071 0.00096 -0.00008
F15 0.00087 0.00131 -0.00096
F16 0.00007 -0.00086 0.00162
F17 0.00014 -0.00124 -0.00010
F18 0.00047 0.00020 -0.00027
F19 0.02747 -0.02109 0.02970
F20 -0.00114 0.00063 -0.00398
F21 -0.00184 -0.00400 0.01073
F22 -0.00078 -0.00162 -0.00005
F23 -0.00149 -0.00362 -0.00028
F24 0.00465 0.00530 -0.00339
F25 -0.00073 0.00015 -0.00048
F26 0.00444 -0.00028 0.00415
F27 -0.00009 0.00036 -0.00086
F28 -0.00080 0.00189 -0.00101
F29 -0.00013 -0.00068 0.00002
F30 -0.00034 -0.00015 0.00322
F31 -0.00034 0.00012 -0.00210
F32 -0.00025 0.00046 0.00006
F33 -0.00006 0.00011 0.00006
F34 0.00008 -0.00097 0.00144
F35 0.00033 -0.00091 -0.00038
F36 0.00437 -0.00003 -0.00237
Na1 -0.00110 0.00268 -0.00609
Na2 0.00512 -0.00240 -0.00076
Na3 0.00038 0.00004 -0.00232
Na4 -0.00075 -0.00171 0.00221
Na5 0.00015 -0.00073 0.00134
Na6 0.00047 -0.00039 0.00150
Na7 -0.00003 -0.00089 -0.00050
Si1 0.00081 0.00450 0.00060
Si2 0.00100 0.00680 -0.00820
Si3 0.00102 -0.00259 0.00221
Si4 -0.01847 -0.01545 0.00469
Si5 -0.00130 -0.00301 0.00172
Si6 0.00009 -0.00432 0.00157
K1 -0.00038 -0.00056 -0.00114
K2 0.00020 0.00199 0.00047
K3 -0.00009 0.00123 0.00358

Li7 moved by 0.00005 0.00699 -0.01327; energy -51448.620509
Li1 -0.00057 0.00158 -0.00251
Li2 -0.00436 -0.00182 -0.00489
Li3 0.00078 0.00312 0.00134
Li4 -0.00004 -0.00108 0.00271
Li5 -0.00172 0.00759 -0.00699
Li6 0.00663 -0.00203 0.00046
Li7 0.01604 -0.04117 0.06564
Li8 0.00077 -0.00036 -0.00094
O1 -0.00228 -0.00197 0.00116
O2 -0.00102 -0.00291 0.00041
O3 0.00072 0.00121 0.00028
F1 0.00045 0.00054 0.00140
F2 0.00274 0.00764 -0.01947
F3 0.00021 -0.00015 0.00018
F4 0.00037 -0.00160 -0.00007
F5 -0.00052 -0.00026 0.00187
F6 -0.00178 0.00283 -0.00552
F7 0.00054 -0.00063 0.00232
F8 0.00019 -0.00092 -0.00058
F9 0.00035 -0.00005 0.00117
F10 -0.00145 -0.00475 -0.00200
F11 -0.00036 0.00130 0.00038
F12 0.00206 0.00534 0.00069
F13 -0.00069 -0.00282 0.00462
F14 0.00038 -0.00158 0.00132
F15 0.00052 -0.00070 -0.00084
F16 -0.00027 0.00102 -0.00009
F17 -0.00057 0.00036 0.00100
F18 0.00042 -0.00067 0.00014
F19 -0.02502 0.02043 -0.02815
F20 0.00089 -0.00157 0.00462
F21 0.00271 0.00408 -0.01121
F22 0.00078 0.00142 0.00022
F23 0.00092 0.00345 -0.00051
F24 -0.00503 -0.00469 0.00338
F25 -0.00050 0.00033 0.00035
F26 -0.00410 0.00046 -0.00480
F27 0.00058 -0.00070 0.00268
F28 0.00135 -0.00168 0.00061
F29 -0.00005 -0.00081 0.00048
F30 -0.00012 0.00107 -0.00301
F31 0.00023 -0.00077 0.00127
F32 -0.00046 -0.00056 -0.00141
F33 -0.00024 -0.00149 0.00115
F34 0.00010 -0.00054 -0.00079
F35 -0.00013 0.00021 0.00150
F36 -0.00448 0.00131 0.00258
Na1 0.00082 -0.00392 0.00447
Na2 -0.00516 0.00144 0.00082
Na3 -0.00020 0.00015 0.00379
Na4 0.00060 0.00031 -0.00243
Na5 -0.00008 0.00104 -0.00244
Na6 0.00029 -0.00118 -0.00173
Na7 0.00071 0.00157 0.00095
Si1 0.00135 0.00060 -0.00306
Si2 -0.00168 -0.00784 0.00398
Si3 0.00085 0.00032 0.00071
Si4 0.01984 0.01352 -0.00441
Si5 -0.00060 0.00346 -0.00665
Si6 -0.00210 0.00340 -0.00044
K1 -0.00038 0.00147 0.00115
K2 0.00041 0.00068 -0.00187
K3 0.00022 -0.00212 -0.00506

Li8 moved by 0.01500 0.00000 0.00003; energy -51448.620606
Li1 -0.00075 0.00010 0.00001
Li2 -0.00239 0.00017 -0.00087
Li3 -0.00030 0.00145 -0.00040
Li4 -0.00008 -0.00440 -0.00606
Li5 0.00069 -0.00001 0.00044
Li6 -0.00006 0.00017 0.00001
Li7 0.00012 0.00028 -0.00056
Li8 -0.06487 -0.01047 0.00509
O1 0.00016 0.00026 0.00035
O2 0.00348 -0.00595 0.00306
O3 0.00272 -0.00077 0.00062
F1 0.00149 -0.00213 0.00465
F2 0.00025 0.00022 0.00029
F3 -0.00855 0.00172 -0.00010
F4 0.00129 0.00012 -0.00050
F5 -0.00056 0.00023 0.00030
F6 -0.00057 -0.00060 -0.00026
F7 0.00034 0.00016 0.00085
F8 0.00114 0.00140 -0.00122
F9 -0.00279 -0.00339 -0.00035
F10 0.00042 0.00009 -0.00087
F11 0.00002 0.00011 0.00243
F12 -0.00076 0.00076 0.00001
F13 0.00024 0.00049 -0.00003
F14 -0.00047 -0.00033 0.00056
F15 -0.00061 -0.00034 -0.00026
F16 -0.00057 0.00004 0.00008
F17 0.01040 -0.00777 -0.00912
F18 0.01006 0.00179 0.00126
F19 0.00031 0.00006 0.00008
F20 0.00034 -0.00069 0.00045
F21 -0.00067 -0.00036 -0.00061
F22 -0.00035 0.00191 0.00125
F23 0.01069 0.00550 0.00558
F24 -0.00061 -0.00007 0.00007
F25 0.02701 0.00705 0.00477
F26 0.00075 0.00025 0.00020
F27 0.00026 0.00008 0.00081
F28 -0.00037 0.00199 -0.00012
F29 0.00149 -0.00080 -0.00018
F30 -0.00029 0.00044 0.00011
F31 0.00197 0.00034 0.00029
F32 -0.00257 -0.00063 0.00317
F33 -0.00037 -0.00040 0.00044
F34 0.00007 -0.00100 0.00051
F35 0.00826 -0.00120 -0.00377
F36 0.00024 0.00112 0.00047
Na1 -0.00049 -0.00081 -0.00115
Na2 0.00026 -0.00061 -0.00009
Na3 0.00418 0.00052 0.00820
Na4 -0.00015 -0.00016 0.00001
Na5 -0.00046 0.00080 -0.00082
Na6 -0.00167 0.00230 0.00350
Na7 -0.00036 0.00052 -0.00024
Si1 -0.01310 0.00955 -0.00753
Si2 -0.00012 -0.00029 -0.00108
Si3 0.01928 0.01277 -0.01238
Si4 -0.00051 -0.00143 -0.00024
Si5 -0.00044 0.00007 -0.00226
Si6 -0.01092 -0.00820 0.00235
K1 0.00027 0.00062 -0.00024
K2 0.00554 -0.00078 0.00079
K3 0.00288 -0.00189 -0.00182

Li8 moved by -0.01500 0.00000 -0.00003; energy -51448.620599
Li1 0.00004 0.00084 0.00034
Li2 0.00194 0.00065 0.00029
Li3 -0.00064 0.00034 0.00016
Li4 0.00092 0.00449 0.00709
Li5 -0.00007 -0.00003 0.00032
Li6 -0.00164 0.00026 0.00062
Li7 -0.00016 -0.00033 -0.00102
Li8 0.06289 0.00927 -0.00512
O1 -0.00075 -0.00041 0.00014
O2 -0.00597 0.00274 -0.00250
O3 -0.00237 0.00026 0.00071
F1 -0.00108 0.00212 -0.00343
F2 -0.00002 0.00002 0.00019
F3 0.00903 -0.00211 -0.00007
F4 -0.00058 0.00051 -0.00042
F5 0.00053 0.00052 0.00029
F6 0.00026 -0.00036 0.00017
F7 0.00027 0.00074 0.00127
F8 -0.00092 -0.00106 0.00173
F9 0.00310 0.00409 0.00033
F10 -0.00061 0.00031 -0.00019
F11 0.00007 -0.00002 -0.00138
F12 -0.00030 0.00084 0.00079
F13 -0.00006 0.00024 -0.00016
F14 0.00014 -0.00028 0.00069
F15 0.00200 0.00092 -0.00153
F16 0.00038 0.00013 0.00147
F17 -0.01071 0.00699 0.01032
F18 -0.00920 -0.00201 -0.00154
F19 -0.00013 0.00041 0.00020
F20 -0.00057 -0.00027 0.00020
F21 0.00126 0.00061 0.00031
F22 0.00037 -0.00208 -0.00109
F23 -0.01104 -0.00539 -0.00612
F24 0.00012 0.00059 -0.00004
F25 -0.02512 -0.00513 -0.00499
F26 -0.00037 -0.00007 -0.00081
F27 0.00024 -0.00041 0.00102
F28 0.00091 -0.00176 -0.00028
F29 -0.00168 -0.00068 0.00070
F30 -0.00012 0.00049 0.00011
F31 -0.00207 -0.00098 -0.00113
F32 0.00186 0.00052 -0.00446
F33 0.00008 -0.00097 0.00078
F34 0.00014 -0.00049 0.00014
F35 -0.00798 0.00045 0.00498
F36 -0.00033 0.00016 -0.00026
Na1 0.00028 -0.00045 -0.00052
Na2 -0.00025 -0.00036 0.00009
Na3 -0.00396 -0.00027 -0.00684
Na4 0.00001 -0.00124 -0.00025
Na5 0.00054 -0.00049 -0.00029
Na6 0.00238 -0.00385 -0.00371
Na7 0.00103 0.00015 0.00068
Si1 0.01538 -0.00436 0.00484
Si2 -0.00072 -0.00074 -0.00331
Si3 -0.01736 -0.01482 0.01522
Si4 0.00175 -0.00057 0.00055
Si5 -0.00147 0.00035 -0.00268
Si6 0.00884 0.00720 -0.00116
K1 -0.00103 0.00028 0.00025
K2 -0.00492 0.00339 -0.00214
K3 -0.00274 0.00105 0.00040

Li8 moved by -0.00223 0.01483 -0.00003; energy -51448.620582
Li1 -0.00118 0.00357 0.00094
Li2 -0.00115 0.00862 0.00253
Li3 0.00013 0.00250 -0.00084
Li4 -0.00473 -0.00125 0.00685
Li5 0.00019 0.00255 0.00054
Li6 -0.00132 0.00158 0.00104
Li7 0.00053 0.00094 0.00062
Li8 0.00119 -0.06754 -0.04429
O1 -0.00020 -0.00049 0.00005
O2 -0.00619 -0.00373 0.00287
O3 -0.00070 0.00295 0.00115
F1 -0.00136 0.00278 0.00384
F2 0.00021 -0.00002 -0.00075
F3 0.00005 0.00131 0.00041
F4 -0.00019 -0.00263 0.00035
F5 -0.00044 -0.00056 0.00074
F6 -0.00032 -0.00074 -0.00025
F7 0.00036 -0.00094 0.00048
F8 0.00029 -0.00224 0.00464
F9 -0.00052 -0.00002 -0.00045
F10 -0.00022 0.00086 -0.00085
F11 0.00041 0.00177 -0.00058
F12 -0.00038 0.00130 -0.00041
F13 0.00023 -0.00040 -0.00045
F14 -0.00007 -0.00055 0.00092
F15 0.00011 0.00045 0.00000
F16 -0.00011 0.00080 0.00130
F17 -0.00699 0.01576 0.00921
F18 -0.00604 0.00596 -0.00187
F19 -0.00008 -0.00218 -0.00101
F20 -0.00033 -0.00435 0.00041
F21 -0.00047 0.00019 -0.00128
F22 0.00320 -0.00254 -0.00151
F23 0.00278 0.03337 0.02641
F24 -0.00054 -0.00144 -0.00009
F25 0.00431 0.00785 0.00101
F26 0.00028 0.00017 -0.00258
F27 0.00047 -0.00159 0.00098
F28 0.00257 -0.00448 -0.00009
F29 -0.00090 -0.00122 0.00377
F30 0.00001 -0.00009 -0.00024
F31 -0.00089 -0.00493 -0.00137
F32 0.00005 0.00302 0.00106
F33 0.00018 -0.00130 0.00128
F34 -0.00009 -0.00131 0.00110
F35 -0.00323 0.00587 0.01060
F36 0.00033 -0.00047 -0.00159
Na1 -0.00018 0.00011 -0.00009
Na2 -0.00001 -0.00052 0.00075
Na3 0.00055 -0.00570 -0.00026
Na4 0.00055 0.00143 0.00025
Na5 0.00086 0.00213 -0.00192
Na6 0.00369 0.00162 0.00543
Na7 0.00054 -0.00003 -0.00170
Si1 0.01035 -0.01851 -0.01213
Si2 -0.00072 -0.00080 -0.00244
Si3 0.00721 -0.00337 -0.00235
Si4 0.00051 -0.00031 0.00343
Si5 -0.00126 0.00309 -0.00324
Si6 0.00314 0.02262 -0.00891
K1 -0.00053 0.00056 -0.00147
K2 -0.00238 0.00053 -0.00161
K3 -0.00172 -0.00009 0.00161

Li8 moved by 0.00223 -0.01483 0.00003; energy -51448.620571
Li1 0.00046 -0.00262 -0.00058
Li2 0.00072 -0.00795 -0.00319
Li3 -0.00106 -0.00071 0.00060
Li4 0.00565 0.00145 -0.00578
Li5 0.00041 -0.00260 0.00021
Li6 -0.00037 -0.00114 -0.00041
Li7 -0.00058 -0.00099 -0.00220
Li8 0.00146 0.06883 0.04669
O1 -0.00039 0.00034 0.00043
O2 0.00358 0.00059 -0.00233
O3 0.00102 -0.00348 0.00018
F1 0.00184 -0.00282 -0.00257
F2 0.00003 0.00026 0.00124
F3 0.00040 -0.00164 -0.00062
F4 0.00089 0.00326 -0.00126
F5 0.00041 0.00130 -0.00015
F6 0.00002 -0.00021 0.00017
F7 0.00024 0.00183 0.00163
F8 -0.00008 0.00256 -0.00411
F9 0.00084 0.00080 0.00044
F10 0.00003 -0.00046 -0.00020
F11 -0.00032 -0.00167 0.00164
F12 -0.00068 0.00031 0.00122
F13 -0.00005 0.00113 0.00026
F14 -0.00026 -0.00006 0.00032
F15 0.00127 0.00016 -0.00181
F16 -0.00008 -0.00063 0.00029
F17 0.00643 -0.01669 -0.00788
F18 0.00633 -0.00521 0.00097
F19 0.00027 0.00266 0.00130
F20 0.00011 0.00343 0.00024
F21 0.00107 0.00004 0.00097
F22 -0.00323 0.00236 0.00169
F23 -0.00375 -0.03481 -0.02927
F24 0.00005 0.00197 0.00012
F25 -0.00556 -0.00744 -0.00118
F26 0.00009 0.00000 0.00197
F27 0.00001 0.00125 0.00083
F28 -0.00201 0.00469 -0.00030
F29 0.00073 -0.00026 -0.00326
F30 -0.00043 0.00102 0.00047
F31 0.00077 0.00423 0.00054
F32 -0.00076 -0.00312 -0.00244
F33 -0.00048 -0.00007 -0.00006
F34 0.00030 -0.00018 -0.00044
F35 0.00358 -0.00693 -0.00925
F36 -0.00041 0.00175 0.00180
Na1 -0.00002 -0.00137 -0.00158
Na2 0.00003 -0.00044 -0.00074
Na3 -0.00032 0.00594 0.00180
Na4 -0.00068 -0.00283 -0.00048
Na5 -0.00079 -0.00183 0.00083
Na6 -0.00288 -0.00319 -0.00559
Na7 0.00014 0.00070 0.00215
Si1 -0.00821 0.02378 0.00950
Si2 -0.00010 -0.00024 -0.00197
Si3 -0.00538 0.00097 0.00539
Si4 0.00073 -0.00168 -0.00310
Si5 -0.00063 -0.00265 -0.00168
Si6 -0.00517 -0.02338 0.00989
K1 -0.00023 0.00033 0.00148
K2 0.00301 0.00216 0.00023
K3 0.00184 -0.00079 -0.00306

Li8 moved by -0.00005 -0.00699 0.01327; energy -51448.620593
Li1 -0.00006 -0.00118 -0.00105
Li2 -0.00063 0.00061 -0.00417
Li3 -0.00097 -0.00059 0.00126
Li4 -0.00380 0.00540 0.00346
Li5 0.00064 -0.00118 0.00000
Li6 -0.00067 0.00044 0.00044
Li7 0.00024 0.00096 0.00030
Li8 0.01090 -0.00728 -0.07736
O1 0.00036 0.00045 -0.00124
O2 0.00318 0.00221 -0.00089
O3 -0.00436 -0.00336 -0.00656
F1 0.00497 0.00269 -0.00266
F2 0.00007 -0.00062 -0.00060
F3 0.00019 -0.00075 0.00125
F4 0.00066 0.00251 -0.00076
F5 0.00045 0.00145 0.00011
F6 -0.00047 -0.00082 -0.00116
F7 0.00036 0.00077 0.00114
F8 -0.00025 0.00277 -0.00409
F9 0.00109 0.00130 0.00184
F10 0.00047 -0.00053 -0.00280
F11 0.00169 -0.00066 -0.00318
F12 -0.00126 -0.00055 -0.00003
F13 0.00005 0.00043 -0.00062
F14 -0.00052 0.00025 -0.00048
F15 0.00157 0.00104 -0.00163
F16 -0.00061 -0.00036 -0.00027
F17 -0.00715 0.00496 0.02214
F18 0.00615 -0.00030 0.00635
F19 0.00007 -0.00043 -0.00036
F20 -0.00006 0.00162 0.00187
F21 -0.00040 -0.00112 -0.00072
F22 0.00061 -0.00086 0.00188
F23 0.00191 0.00708 0.02081
F24 -0.00016 0.00100 0.00002
F25 -0.00522 -0.00368 0.00599
F26 0.00031 -0.00055 -0.00208
F27 0.00022 0.00106 0.00111
F28 -0.00175 0.00449 0.00037
F29 0.00056 0.00188 -0.00481
F30 -0.00041 -0.00048 -0.00203
F31 0.00093 0.00251 0.00327
F32 0.00173 0.00014 -0.00142
F33 -0.00067 0.00085 -0.00015
F34 -0.00029 0.00066 -0.00206
F35 -0.00029 0.00087 -0.00481
F36 0.00032 -0.00098 -0.00090
Na1 -0.00041 0.00016 0.00102
Na2 0.00002 0.00023 0.00098
Na3 0.00618 0.00268 0.00574
Na4 -0.00041 -0.00195 -0.00113
Na5 -0.00081 -0.00307 0.00016
Na6 0.00216 0.00321 -0.00206
Na7 0.00007 -0.00088 0.00354
Si1 -0.00691 0.00134 0.03725
Si2 0.00400 0.00113 0.00419
Si3 -0.00753 -0.00396 -0.00062
Si4 -0.00048 0.00110 0.00438
Si5 -0.00096 -0.00297 -0.00063
Si6 -0.00498 -0.02336 0.00468
K1 -0.00058 -0.00063 0.00266
K2 0.00220 0.00115 -0.00291
K3 -0.00144 0.00161 -0.00203

Li8 moved by 0.00005 0.00699 -0.01327; energy -51448.620602
Li1 -0.00065 0.00211 0.00140
Li2 0.00019 0.00021 0.00356
Li3 0.00004 0.00239 -0.00149
Li4 0.00472 -0.00532 -0.00230
Li5 -0.00003 0.00113 0.00075
Li6 -0.00104 0.00001 0.00021
Li7 -0.00029 -0.00101 -0.00186
Li8 -0.00803 0.00723 0.07607
O1 -0.00096 -0.00060 0.00173
O2 -0.00577 -0.00540 0.00139
O3 0.00465 0.00280 0.00782
F1 -0.00444 -0.00269 0.00391
F2 0.00017 0.00087 0.00109
F3 0.00025 0.00042 -0.00147
F4 0.00004 -0.00190 -0.00016
F5 -0.00048 -0.00070 0.00049
F6 0.00016 -0.00014 0.00107
F7 0.00024 0.00013 0.00098
F8 0.00046 -0.00245 0.00460
F9 -0.00077 -0.00053 -0.00186
F10 -0.00065 0.00095 0.00176
F11 -0.00159 0.00075 0.00421
F12 0.00019 0.00214 0.00084
F13 0.00013 0.00030 0.00044
F14 0.00019 -0.00085 0.00173
F15 -0.00019 -0.00043 -0.00019
F16 0.00041 0.00052 0.00185
F17 0.00627 -0.00527 -0.02022
F18 -0.00584 0.00095 -0.00716
F19 0.00012 0.00089 0.00063
F20 -0.00016 -0.00256 -0.00120
F21 0.00100 0.00136 0.00040
F22 -0.00059 0.00064 -0.00173
F23 -0.00252 -0.00759 -0.02161
F24 -0.00033 -0.00048 0.00000
F25 0.00387 0.00411 -0.00611
F26 0.00006 0.00073 0.00147
F27 0.00027 -0.00139 0.00072
F28 0.00231 -0.00429 -0.00079
F29 -0.00074 -0.00335 0.00529
F30 -0.00001 0.00139 0.00224
F31 -0.00105 -0.00316 -0.00413
F32 -0.00247 -0.00025 0.00003
F33 0.00037 -0.00220 0.00136
F34 0.00049 -0.00214 0.00271
F35 0.00065 -0.00195 0.00645
F36 -0.00041 0.00226 0.00111
Na1 0.00020 -0.00141 -0.00268
Na2 -0.00001 -0.00119 -0.00097
Na3 -0.00606 -0.00249 -0.00426
Na4 0.00027 0.00054 0.00090
Na5 0.00087 0.00335 -0.00127
Na6 -0.00141 -0.00478 0.00179
Na7 0.00062 0.00156 -0.00310
Si1 0.00891 0.00385 -0.03916
Si2 -0.00477 -0.00213 -0.00857
Si3 0.00941 0.00162 0.00376
Si4 0.00172 -0.00313 -0.00408
Si5 -0.00093 0.00337 -0.00432
Si6 0.00294 0.02259 -0.00352
K1 -0.00019 0.00153 -0.00264
K2 -0.00158 0.00153 0.00148
K3 0.00157 -0.00248 0.00056

O1 moved by 0.01500 0.00000 0.00003; energy -51448.617357
Li1 0.00433 0.00220 -0.00455
Li2 0.00034 -0.00015 0.00094
Li3 -0.00002 0.00075 -0.00015
Li4 0.00296 0.00085 0.00418
Li5 -0.00057 -0.00042 0.00046
Li6 -0.00036 -0.00008 0.00090
Li7 -0.00251 -0.00169 0.00055
Li8 0.00128 0.00062 0.00088
O1 -0.49651 -0.22403 0.17979
O2 -0.00280 -0.00183 -0.00031
O3 -0.00197 0.00032 0.00061
F1 0.00161 0.00079 0.00107
F2 0.00585 0.00758 -0.00141
F3 0.00066 -0.00043 -0.00007
F4 -0.00023 0.00003 -0.00094
F5 0.00502 0.00352 -0.00664
F6 0.00078 0.00053 0.00065
F7 0.02809 -0.02172 -0.03317
F8 0.00024 -0.00087 -0.00042
F9 0.00050 -0.00077 -0.00110
F10 0.05705 -0.00049 -0.03522
F11 0.00032 0.00105 0.00071
F12 -0.00029 -0.00114 0.00129
F13 0.03825 0.01535 0.02972
F14 0.06351 0.01763 0.00570
F15 0.00031 0.00026 -0.00004
F16 -0.00031 0.00173 0.00119
F17 -0.00057 0.00068 0.00049
F18 0.00012 -0.00104 -0.00054
F19 0.00079 0.00156 -0.00087
F20 -0.00019 -0.00148 0.00141
F21 0.00224 -0.00041 0.00052
F22 -0.00126 0.00048 -0.00191
F23 -0.00017 0.00023 -0.00276
F24 0.00023 0.00047 -0.00079
F25 -0.00118 0.00003 -0.00017
F26 -0.00572 0.01944 -0.01880
F27 -0.01011 0.00060 -0.00965
F28 0.00009 0.00010 -0.00005
F29 0.00019 -0.00327 0.00143
F30 -0.00125 0.00111 0.00063
F31 -0.00170 -0.00108 -0.00098
F32 -0.00219 -0.00067 0.00045
F33 0.00464 0.03115 -0.01130
F34 -0.00062 0.00065 0.00082
F35 -0.00083 0.00015 0.00068
F36 -0.00570 0.01858 0.00519
Na1 0.00054 -0.00357 -0.00029
Na2 0.00507 0.00470 -0.00402
Na3 -0.00391 0.00057 0.00236
Na4 -0.00038 -0.00018 0.00404
Na5 -0.00572 0.00365 -0.00264
Na6 0.00343 0.00164 -0.00039
Na7 0.00907 0.00278 -0.00138
Si1 0.00172 0.00182 -0.00310
Si2 0.00175 -0.00220 -0.00416
Si3 0.00250 -0.00016 0.00144
Si4 0.15723 0.07947 -0.02017
Si5 0.15107 0.04926 -0.08013
Si6 0.00094 0.00111 0.00221
K1 -0.00363 -0.00278 -0.00174
K2 0.00035 -0.00060 0.00155
K3 -0.00255 -0.00245 -0.00204

O1 moved by -0.01500 0.00000 -0.00003; energy -51448.617355
Li1 -0.00512 -0.00129 0.00492
Li2 -0.00079 0.00091 -0.00152
Li3 -0.00091 0.00104 -0.00008
Li4 -0.00206 -0.00071 -0.00304
Li5 0.00118 0.00037 0.00031
Li6 -0.00133 0.00052 -0.00026
Li7 0.00245 0.00165 -0.00214
Li8 0.00037 0.00029 -0.00078
O1 0.49797 0.23022 -0.17242
O2 0.00027 -0.00135 0.00083
O3 0.00227 -0.00084 0.00069
F1 -0.00114 -0.00078 0.00020
F2 -0.00558 -0.00742 0.00191
F3 -0.00025 0.00009 -0.00013
F4 0.00093 0.00061 0.00003
F5 -0.00509 -0.00274 0.00718
F6 -0.00109 -0.00149 -0.00073
F7 -0.02705 0.02207 0.03448
F8 -0.00002 0.00120 0.00095
F9 -0.00019 0.00149 0.00107
F10 -0.05904 0.00101 0.03547
F11 -0.00022 -0.00093 0.00032
F12 -0.00078 0.00272 -0.00048
F13 -0.03909 -0.01513 -0.03085
F14 -0.06170 -0.01760 -0.00419
F15 0.00106 0.00034 -0.00176
F16 0.00010 -0.00157 0.00039
F17 0.00015 -0.00156 0.00042
F18 0.00077 0.00057 0.00042
F19 -0.00059 -0.00108 0.00115
F20 -0.00001 0.00055 -0.00077
F21 -0.00166 0.00063 -0.00081
F22 0.00126 -0.00067 0.00206
F23 -0.00039 -0.00041 0.00195
F24 -0.00073 0.00006 0.00081
F25 -0.00005 0.00044 0.00003
F26 0.00647 -0.01915 0.01803
F27 0.01042 -0.00103 0.01206
F28 0.00048 0.00011 -0.00036
F29 -0.00035 0.00180 -0.00092
F30 0.00082 -0.00018 -0.00041
F31 0.00159 0.00044 0.00015
F32 0.00146 0.00054 -0.00186
F33 -0.00530 -0.03235 0.01242
F34 0.00082 -0.00214 -0.00018
F35 0.00105 -0.00085 0.00043
F36 0.00590 -0.01696 -0.00487
Na1 -0.00076 0.00229 -0.00137
Na2 -0.00467 -0.00593 0.00416
Na3 0.00411 -0.00032 -0.00094
Na4 0.00028 -0.00124 -0.00427
Na5 0.00578 -0.00340 0.00158
Na6 -0.00264 -0.00319 0.00016
Na7 -0.00842 -0.00205 0.00188
Si1 0.00041 0.00325 0.00062
Si2 -0.00252 0.00120 -0.00024
Si3 -0.00060 -0.00203 0.00155
Si4 -0.16831 -0.09345 0.02320
Si5 -0.14290 -0.04308 0.06521
Si6 -0.00300 -0.00203 -0.00108
K1 0.00289 0.00363 0.00175
K2 0.00028 0.00328 -0.00294
K3 0.00266 0.00161 0.00059

O1 moved by -0.00223 0.01483 -0.00003; energy -51448.619192
Li1 0.00102 0.00376 -0.00088
Li2 -0.00017 -0.00008 0.00176
Li3 -0.00042 -0.00022 -0.00090
Li4 0.00112 0.00267 0.00493
Li5 0.00013 -0.00040 0.00092
Li6 -0.00041 -0.00055 0.00174
Li7 -0.00114 -0.00119 0.00038
Li8 0.00109 0.00007 0.00033
O1 -0.14872 -0.27663 0.05911
O2 -0.00149 -0.00124 0.00238
O3 -0.00033 0.00466 0.00100
F1 0.00039 0.00161 0.00008
F2 0.00572 -0.00017 -0.00108
F3 0.00041 -0.00001 0.00032
F4 0.00025 0.00073 -0.00026
F5 0.00350 -0.00338 -0.00260
F6 0.00017 0.00168 0.00016
F7 -0.02181 0.00037 0.02116
F8 -0.00003 0.00069 0.00199
F9 0.00034 0.00101 0.00178
F10 -0.00628 -0.01223 0.00459
F11 -0.00025 0.00311 0.00082
F12 -0.00121 0.00418 0.00024
F13 0.00724 -0.00857 0.00368
F14 0.01323 -0.00887 0.00264
F15 0.00044 0.00015 0.00050
F16 -0.00063 0.00363 0.00137
F17 -0.00053 0.00244 0.00073
F18 0.00031 -0.00052 0.00068
F19 0.00092 0.00175 -0.00140
F20 -0.00066 -0.00109 -0.00065
F21 -0.00022 -0.00014 -0.00160
F22 -0.00067 0.00040 -0.00278
F23 0.00024 -0.00071 -0.00202
F24 -0.00014 0.00065 -0.00040
F25 -0.00083 0.00051 0.00045
F26 0.01518 0.02285 -0.03314
F27 0.00313 -0.00736 -0.01762
F28 0.00029 0.00018 0.00051
F29 -0.00190 0.00404 -0.00123
F30 -0.00139 0.00321 0.00026
F31 -0.00010 -0.00075 0.00193
F32 -0.00045 -0.00179 0.00088
F33 0.03139 0.04472 -0.01947
F34 0.00003 0.00347 0.00047
F35 -0.00072 0.00177 -0.00005
F36 0.01793 0.04637 0.01326
Na1 -0.00053 -0.00545 0.00072
Na2 0.00281 0.00444 0.00098
Na3 -0.00019 0.00133 0.00045
Na4 -0.00064 0.00120 -0.00079
Na5 0.00168 0.00143 0.00124
Na6 0.00245 -0.00374 -0.00342
Na7 0.00035 0.00718 -0.00061
Si1 0.00224 -0.00835 0.00001
Si2 0.00149 -0.01168 -0.00263
Si3 0.00071 -0.00118 -0.00220
Si4 0.05930 0.11249 -0.01022
Si5 0.02090 0.07359 -0.02305
Si6 -0.00052 -0.00134 -0.00384
K1 -0.00245 -0.00182 -0.00168
K2 -0.00023 -0.00058 0.00236
K3 -0.00150 -0.00227 -0.00238

O1 moved by 0.00223 -0.01483 0.00003; energy -51448.619181
Li1 -0.00175 -0.00284 0.00121
Li2 -0.00027 0.00086 -0.00236
Li3 -0.00051 0.00201 0.00065
Li4 -0.00020 -0.00255 -0.00385
Li5 0.00048 0.00035 -0.00017
Li6 -0.00130 0.00099 -0.00112
Li7 0.00110 0.00112 -0.00196
Li8 0.00057 0.00085 -0.00022
O1 0.15308 0.27964 -0.06024
O2 -0.00105 -0.00193 -0.00184
O3 0.00065 -0.00518 0.00030
F1 0.00006 -0.00163 0.00119
F2 -0.00553 0.00044 0.00157
F3 0.00002 -0.00033 -0.00052
F4 0.00045 -0.00010 -0.00065
F5 -0.00355 0.00408 0.00321
F6 -0.00047 -0.00263 -0.00024
F7 0.02254 0.00071 -0.01915
F8 0.00023 -0.00036 -0.00146
F9 -0.00003 -0.00026 -0.00178
F10 0.00626 0.01269 -0.00575
F11 0.00034 -0.00302 0.00021
F12 0.00015 -0.00256 0.00055
F13 -0.00685 0.00949 -0.00377
F14 -0.01380 0.00803 -0.00138
F15 0.00094 0.00044 -0.00231
F16 0.00043 -0.00345 0.00021
F17 0.00010 -0.00333 0.00016
F18 0.00058 0.00004 -0.00082
F19 -0.00074 -0.00127 0.00170
F20 0.00044 0.00014 0.00133
F21 0.00083 0.00040 0.00129
F22 0.00068 -0.00060 0.00295
F23 -0.00082 0.00055 0.00121
F24 -0.00035 -0.00012 0.00044
F25 -0.00040 -0.00003 -0.00059
F26 -0.01514 -0.02318 0.03347
F27 -0.00266 0.00682 0.01961
F28 0.00027 0.00003 -0.00091
F29 0.00170 -0.00550 0.00173
F30 0.00098 -0.00229 -0.00003
F31 0.00000 0.00012 -0.00276
F32 -0.00026 0.00168 -0.00225
F33 -0.03080 -0.04474 0.02014
F34 0.00019 -0.00495 0.00018
F35 0.00093 -0.00248 0.00115
F36 -0.01864 -0.04676 -0.01363
Na1 0.00033 0.00423 -0.00241
Na2 -0.00247 -0.00576 -0.00074
Na3 0.00037 -0.00109 0.00104
Na4 0.00052 -0.00261 0.00051
Na5 -0.00157 -0.00109 -0.00234
Na6 -0.00173 0.00216 0.00323
Na7 0.00005 -0.00572 0.00162
Si1 -0.00007 0.01346 -0.00246
Si2 -0.00233 0.01063 -0.00176
Si3 0.00114 -0.00106 0.00514
Si4 -0.06371 -0.11684 0.01169
Si5 -0.02224 -0.07351 0.01789
Si6 -0.00149 0.00042 0.00495
K1 0.00168 0.00273 0.00168
K2 0.00084 0.00326 -0.00374
K3 0.00165 0.00139 0.00095

O1 moved by -0.00005 -0.00699 0.01327; energy -51448.618472
Li1 -0.00525 -0.00396 -0.00310
Li2 -0.00046 0.00248 -0.00417
Li3 -0.00052 0.00074 -0.00043
Li4 -0.00020 -0.00033 -0.00802
Li5 0.00051 0.00029 -0.00150
Li6 -0.00140 0.00205 -0.00197
Li7 0.00150 0.00216 -0.00154
Li8 0.00077 0.00047 -0.00171
O1 0.25993 0.22348 -0.27363
O2 -0.00212 0.00085 0.00168
O3 0.00052 -0.00280 -0.00056
F1 -0.00038 -0.00151 0.00052
F2 -0.00529 -0.00261 -0.00295
F3 0.00084 0.00023 0.00153
F4 0.00038 0.00103 0.00098
F5 -0.00661 -0.00049 0.00196
F6 -0.00057 -0.00195 -0.00080
F7 -0.01631 0.01550 0.00587
F8 -0.00008 0.00118 0.00067
F9 0.00010 0.00200 0.00146
F10 -0.03522 0.00724 0.00714
F11 0.00028 -0.00170 -0.00031
F12 -0.00020 0.00007 -0.00114
F13 0.01368 0.01044 -0.00369
F14 -0.00746 0.00436 -0.01039
F15 0.00130 0.00179 -0.00093
F16 0.00036 -0.00242 -0.00025
F17 -0.00005 -0.00192 0.00047
F18 0.00066 0.00128 0.00066
F19 -0.00110 -0.00226 0.00254
F20 0.00153 -0.00086 0.00304
F21 0.00081 -0.00104 0.00138
F22 0.00103 -0.00240 0.00509
F23 -0.00121 -0.00035 0.00322
F24 -0.00054 -0.00013 0.00179
F25 -0.00085 0.00056 0.00180
F26 -0.01989 -0.04942 0.04293
F27 -0.00821 -0.00940 0.05444
F28 0.00029 0.00082 0.00080
F29 0.00083 -0.00246 -0.00052
F30 0.00122 -0.00224 -0.00087
F31 0.00048 0.00218 0.00186
F32 0.00164 0.00465 0.00594
F33 -0.02314 -0.03788 0.00642
F34 0.00049 -0.00263 -0.00071
F35 0.00107 -0.00239 0.00077
F36 -0.00443 -0.01197 -0.01500
Na1 0.00020 0.00454 -0.00043
Na2 -0.00399 -0.00266 0.00589
Na3 0.00139 -0.00082 -0.00119
Na4 0.00209 -0.00313 -0.00418
Na5 -0.00115 0.00078 0.00018
Na6 -0.00110 -0.00224 0.00119
Na7 -0.00211 -0.00417 0.00636
Si1 0.00019 0.00870 0.00027
Si2 -0.00220 0.00564 0.00176
Si3 -0.00041 -0.00795 -0.00501
Si4 -0.06181 -0.07517 0.06430
Si5 -0.08280 -0.06564 0.11470
Si6 -0.00077 -0.00428 -0.00346
K1 0.00141 0.00130 0.00237
K2 0.00098 0.00484 -0.00405
K3 0.00118 -0.00049 0.00045

O1 moved by 0.00005 0.00699 -0.01327; energy -51448.618432
Li1 0.00463 0.00498 0.00341
Li2 0.00005 -0.00171 0.00359
Li3 -0.00042 0.00106 0.00020
Li4 0.00113 0.00044 0.00909
Li5 0.00009 -0.00033 0.00226
Li6 -0.00032 -0.00161 0.00262
Li7 -0.00155 -0.00223 -0.00002
Li8 0.00089 0.00044 0.00180
O1 -0.26751 -0.22487 0.28084
O2 -0.00042 -0.00403 -0.00115
O3 -0.00023 0.00230 0.00186
F1 0.00085 0.00151 0.00077
F2 0.00555 0.00290 0.00338
F3 -0.00041 -0.00056 -0.00172
F4 0.00032 -0.00043 -0.00191
F5 0.00666 0.00122 -0.00135
F6 0.00027 0.00100 0.00071
F7 0.01691 -0.01477 -0.00352
F8 0.00029 -0.00087 -0.00017
F9 0.00021 -0.00126 -0.00147
F10 0.03477 -0.00661 -0.00840
F11 -0.00018 0.00182 0.00134
F12 -0.00086 0.00155 0.00194
F13 -0.01323 -0.00968 0.00384
F14 0.00692 -0.00512 0.01175
F15 0.00009 -0.00118 -0.00088
F16 -0.00056 0.00261 0.00183
F17 -0.00039 0.00106 0.00044
F18 0.00023 -0.00177 -0.00080
F19 0.00127 0.00273 -0.00226
F20 -0.00178 -0.00010 -0.00238
F21 -0.00020 0.00128 -0.00170
F22 -0.00102 0.00222 -0.00495
F23 0.00062 0.00020 -0.00405
F24 0.00006 0.00065 -0.00177
F25 -0.00038 -0.00008 -0.00193
F26 0.01959 0.04787 -0.04209
F27 0.00897 0.00942 -0.05478
F28 0.00026 -0.00062 -0.00120
F29 -0.00102 0.00096 0.00104
F30 -0.00164 0.00316 0.00107
F31 -0.00059 -0.00286 -0.00269
F32 -0.00234 -0.00472 -0.00724
F33 0.02338 0.03755 -0.00518
F34 -0.00029 0.00115 0.00136
F35 -0.00088 0.00171 0.00036
F36 0.00440 0.01358 0.01511
Na1 -0.00040 -0.00579 -0.00119
Na2 0.00429 0.00143 -0.00574
Na3 -0.00121 0.00106 0.00270
Na4 -0.00226 0.00178 0.00395
Na5 0.00123 -0.00044 -0.00132
Na6 0.00188 0.00067 -0.00144
Na7 0.00282 0.00487 -0.00594
Si1 0.00199 -0.00365 -0.00279
Si2 0.00140 -0.00670 -0.00614
Si3 0.00227 0.00569 0.00794
Si4 0.05936 0.07093 -0.06459
Si5 0.09118 0.06977 -0.12550
Si6 -0.00123 0.00341 0.00462
K1 -0.00218 -0.00039 -0.00237
K2 -0.00038 -0.00221 0.00266
K3 -0.00107 -0.00041 -0.00192

O2 moved by 0.01500 0.00000 0.00003; energy -51448.616803
Li1 -0.00270 0.00338 0.00297
Li2 -0.00033 0.00184 -0.00006
Li3 0.01672 0.00326 -0.00227
Li4 0.00422 0.00352 0.00011
Li5 -0.00404 -0.00021 0.00010
Li6 0.00077 0.00128 0.00030
Li7 -0.00104 0.00011 -0.00100
Li8 0.00550 -0.00374 0.00289
O1 -0.00183 -0.00052 -0.00094
O2 -0.56784 0.19961 -0.01277
O3 -0.00187 -0.00053 0.00045
F1 0.00098 0.00026 0.00105
F2 0.00051 0.00054 0.00025
F3 0.00758 -0.00709 0.00411
F4 0.00996 -0.04302 -0.00336
F5 -0.00022 0.00043 0.00008
F6 0.00024 0.00007 -0.00002
F7 -0.00098 0.00098 0.00091
F8 0.04864 -0.01045 0.03008
F9 0.02526 0.00210 0.04125
F10 -0.00096 0.00175 0.00048
F11 0.00048 -0.00016 0.00099
F12 -0.00108 0.00040 0.00114
F13 0.00032 0.00042 -0.00071
F14 -0.00014 -0.00043 -0.00058
F15 0.08309 -0.00649 -0.02111
F16 -0.00027 0.00009 0.00110
F17 -0.00066 0.00092 -0.00139
F18 0.04497 0.02485 -0.01788
F19 0.00188 -0.00117 0.00068
F20 0.00140 -0.00154 -0.00032
F21 0.00131 -0.00076 -0.00036
F22 -0.00105 -0.00288 0.00021
F23 -0.00180 0.00145 -0.00023
F24 -0.00114 0.00459 0.00020
F25 -0.01000 -0.00827 0.00779
F26 -0.00087 -0.00059 -0.00132
F27 -0.00109 -0.00123 -0.00108
F28 0.01167 -0.00454 -0.00327
F29 -0.00028 -0.00148 0.00211
F30 -0.00159 0.00043 0.00114
F31 0.00800 -0.01178 -0.02835
F32 0.00376 -0.03573 -0.00968
F33 -0.00052 -0.00103 -0.00006
F34 -0.00175 0.00210 -0.00241
F35 -0.00089 -0.00053 0.00126
F36 0.00003 0.00027 -0.00100
Na1 -0.00022 0.00123 -0.00240
Na2 -0.00003 0.00059 0.00095
Na3 -0.00547 -0.00180 -0.00041
Na4 0.00580 -0.00409 -0.00117
Na5 -0.00056 0.00004 -0.00060
Na6 0.00469 -0.00206 -0.00005
Na7 0.00854 -0.00168 -0.00052
Si1 0.00224 0.00267 -0.00236
Si2 0.00206 -0.00239 -0.00236
Si3 0.15071 -0.06302 0.03432
Si4 0.00255 -0.00142 0.00140
Si5 0.00151 0.00043 0.00080
Si6 0.16426 -0.04101 -0.01728
K1 -0.00553 -0.00078 0.00164
K2 0.00025 0.00296 -0.00157
K3 -0.00334 -0.00019 -0.00194

O2 moved by -0.01500 0.00000 -0.00003; energy -51448.616797
Li1 0.00198 -0.00245 -0.00263
Li2 -0.00011 -0.00109 -0.00053
Li3 -0.01761 -0.00102 0.00188
Li4 -0.00332 -0.00343 0.00098
Li5 0.00467 0.00012 0.00065
Li6 -0.00247 -0.00084 0.00034
Li7 0.00099 -0.00017 -0.00058
Li8 -0.00395 0.00469 -0.00281
O1 0.00123 0.00038 0.00145
O2 0.57414 -0.20200 0.00368
O3 0.00220 0.00000 0.00086
F1 -0.00051 -0.00027 0.00023
F2 -0.00026 -0.00029 0.00024
F3 -0.00723 0.00671 -0.00429
F4 -0.00892 0.04417 0.00251
F5 0.00019 0.00032 0.00051
F6 -0.00057 -0.00104 -0.00007
F7 0.00158 -0.00009 0.00121
F8 -0.04982 0.01113 -0.03070
F9 -0.02471 -0.00133 -0.04048
F10 0.00080 -0.00135 -0.00153
F11 -0.00037 0.00028 0.00003
F12 0.00001 0.00119 -0.00033
F13 -0.00014 0.00031 0.00054
F14 -0.00021 -0.00018 0.00183
F15 -0.07883 0.00691 0.01849
F16 0.00005 0.00008 0.00048
F17 0.00024 -0.00181 0.00231
F18 -0.04543 -0.02621 0.01838
F19 -0.00170 0.00166 -0.00040
F20 -0.00163 0.00061 0.00098
F21 -0.00072 0.00099 0.00005
F22 0.00106 0.00271 -0.00006
F23 0.00126 -0.00163 -0.00059
F24 0.00061 -0.00408 -0.00018
F25 0.00863 0.00917 -0.00836
F26 0.00125 0.00077 0.00072
F27 0.00158 0.00091 0.00291
F28 -0.01115 0.00482 0.00292
F29 0.00012 0.00000 -0.00162
F30 0.00118 0.00049 -0.00092
F31 -0.00795 0.01125 0.02780
F32 -0.00483 0.03555 0.00834
F33 0.00021 -0.00033 0.00128
F34 0.00191 -0.00366 0.00315
F35 0.00112 -0.00017 -0.00016
F36 -0.00012 0.00101 0.00122
Na1 0.00000 -0.00250 0.00074
Na2 0.00005 -0.00155 -0.00096
Na3 0.00568 0.00211 0.00191
Na4 -0.00592 0.00274 0.00099
Na5 0.00064 0.00026 -0.00050
Na6 -0.00394 0.00052 -0.00015
Na7 -0.00792 0.00234 0.00090
Si1 -0.00013 0.00243 -0.00011
Si2 -0.00285 0.00143 -0.00207
Si3 -0.13731 0.05123 -0.02581
Si4 -0.00134 -0.00058 -0.00112
Si5 -0.00339 -0.00001 -0.00576
Si6 -0.18688 0.04809 0.02309
K1 0.00481 0.00166 -0.00158
K2 0.00038 -0.00031 0.00018
K3 0.00347 -0.00067 0.00046

O2 moved by -0.00223 0.01483 -0.00003; energy -51448.618380
Li1 0.00187 -0.00119 -0.00333
Li2 0.00028 -0.00376 -0.00066
Li3 -0.00227 0.02271 -0.00355
Li4 -0.00234 -0.00786 0.00021
Li5 0.00110 -0.00059 0.00009
Li6 -0.00171 -0.00468 0.00092
Li7 0.00025 -0.00200 -0.00030
Li8 -0.00414 -0.00174 0.00239
O1 -0.00032 0.00030 0.00330
O2 0.27961 -0.32031 0.04192
O3 -0.00055 -0.00026 -0.00243
F1 0.00020 0.00036 -0.00022
F2 0.00039 0.00084 0.00050
F3 -0.00588 0.00041 -0.00319
F4 -0.04142 0.06813 0.00160
F5 0.00005 0.00094 0.00140
F6 0.00028 0.00008 -0.00123
F7 0.00059 0.00073 0.00253
F8 -0.02238 -0.00750 -0.01306
F9 -0.00139 -0.01217 -0.00503
F10 0.00031 0.00065 0.00099
F11 0.00018 -0.00001 -0.00085
F12 -0.00021 0.00144 -0.00087
F13 0.00023 0.00046 0.00161
F14 -0.00015 -0.00043 0.00243
F15 -0.02044 -0.01116 0.00446
F16 0.00047 0.00011 -0.00148
F17 0.00038 -0.00048 -0.00142
F18 0.01732 -0.00619 -0.00407
F19 -0.00132 0.00324 -0.00074
F20 -0.00094 0.00127 0.00164
F21 -0.00041 0.00324 0.00013
F22 -0.00002 0.00559 0.00007
F23 0.00143 0.00316 -0.00048
F24 0.00409 0.00407 0.00067
F25 -0.00664 0.02702 -0.03257
F26 0.00101 0.00188 0.00152
F27 0.00105 0.00088 0.00378
F28 -0.00662 -0.00230 0.00180
F29 -0.00001 -0.00066 -0.00116
F30 0.00067 0.00203 -0.00259
F31 -0.01241 -0.00149 0.02283
F32 -0.02956 0.04941 0.01530
F33 -0.00013 -0.00076 0.00118
F34 0.00233 0.00071 -0.00490
F35 0.00122 0.00054 -0.00162
F36 -0.00019 0.00117 0.00126
Na1 0.00062 -0.00297 0.00168
Na2 0.00048 -0.00254 -0.00167
Na3 0.00145 -0.00038 -0.00039
Na4 -0.00420 -0.00293 -0.00734
Na5 0.00014 -0.00032 -0.00117
Na6 -0.00148 0.00248 0.00134
Na7 -0.00249 0.00674 -0.00188
Si1 0.00046 0.00228 0.00434
Si2 -0.00172 -0.00301 0.00557
Si3 -0.07311 0.10187 -0.02587
Si4 -0.00062 -0.00325 -0.00450
Si5 -0.00146 -0.00019 -0.00858
Si6 -0.07546 0.08556 0.00810
K1 0.00110 0.00205 0.00014
K2 0.00114 -0.00173 0.00090
K3 0.00111 0.00049 0.00050

O2 moved by 0.00223 -0.01483 0.00003; energy -51448.618408
Li1 -0.00259 0.00218 0.00368
Li2 -0.00069 0.00452 0.00007
Li3 0.00223 -0.01938 0.00255
Li4 0.00331 0.00805 0.00089
Li5 -0.00049 0.00057 0.00066
Li6 -0.00001 0.00511 -0.00027
Li7 -0.00030 0.00195 -0.00127
Li8 0.00588 0.00261 -0.00228
O1 -0.00029 -0.00045 -0.00283
O2 -0.28692 0.31912 -0.04487
O3 0.00085 -0.00026 0.00373
F1 0.00027 -0.00036 0.00151
F2 -0.00015 -0.00060 -0.00002
F3 0.00639 -0.00073 0.00303
F4 0.04063 -0.06496 -0.00251
F5 -0.00008 -0.00019 -0.00080
F6 -0.00059 -0.00105 0.00114
F7 0.00001 0.00015 -0.00042
F8 0.02269 0.00751 0.01361
F9 0.00139 0.01299 0.00470
F10 -0.00050 -0.00023 -0.00204
F11 -0.00008 0.00011 0.00189
F12 -0.00085 0.00016 0.00167
F13 -0.00006 0.00026 -0.00180
F14 -0.00018 -0.00017 -0.00119
F15 0.02177 0.01210 -0.00629
F16 -0.00067 0.00006 0.00307
F17 -0.00083 -0.00039 0.00231
F18 -0.01608 0.00608 0.00380
F19 0.00149 -0.00276 0.00101
F20 0.00070 -0.00222 -0.00097
F21 0.00104 -0.00301 -0.00044
F22 0.00002 -0.00579 0.00009
F23 -0.00204 -0.00331 -0.00034
F24 -0.00454 -0.00354 -0.00064
F25 0.00555 -0.02723 0.03348
F26 -0.00066 -0.00171 -0.00215
F27 -0.00056 -0.00122 -0.00196
F28 0.00719 0.00244 -0.00221
F29 -0.00017 -0.00083 0.00169
F30 -0.00107 -0.00112 0.00278
F31 0.01228 0.00059 -0.02360
F32 0.02995 -0.05133 -0.01742
F33 -0.00017 -0.00060 0.00004
F34 -0.00212 -0.00224 0.00556
F35 -0.00103 -0.00124 0.00276
F36 0.00010 0.00010 -0.00106
Na1 -0.00082 0.00172 -0.00332
Na2 -0.00047 0.00160 0.00170
Na3 -0.00130 0.00057 0.00184
Na4 0.00405 0.00158 0.00708
Na5 -0.00007 0.00062 0.00006
Na6 0.00225 -0.00406 -0.00154
Na7 0.00320 -0.00612 0.00225
Si1 0.00172 0.00280 -0.00685
Si2 0.00090 0.00202 -0.00996
Si3 0.08373 -0.10840 0.03226
Si4 0.00189 0.00124 0.00484
Si5 -0.00044 0.00063 0.00364
Si6 0.06859 -0.08588 -0.00599
K1 -0.00187 -0.00116 -0.00015
K2 -0.00054 0.00441 -0.00232
K3 -0.00099 -0.00136 -0.00193

O2 moved by -0.00005 -0.00699 0.01327; energy -51448.619230
Li1 0.00058 -0.00202 0.00129
Li2 -0.00048 0.00244 0.00045
Li3 -0.00112 -0.01121 0.01235
Li4 0.00083 0.00260 0.00263
Li5 0.00021 0.00006 0.00194
Li6 -0.00048 0.00274 0.00077
Li7 0.00005 0.00127 -0.00094
Li8 0.00534 0.00448 -0.00095
O1 -0.00069 0.00159 0.00126
O2 -0.10358 0.17284 -0.18961
O3 0.00170 -0.00180 0.00527
F1 0.00026 -0.00078 0.00211
F2 -0.00003 0.00024 0.00097
F3 0.00439 -0.00148 -0.00269
F4 0.01949 -0.03229 -0.01339
F5 -0.00007 0.00080 0.00076
F6 -0.00119 -0.00243 0.00095
F7 -0.00009 0.00236 0.00260
F8 0.03623 -0.00194 0.01084
F9 0.02952 0.00644 0.02171
F10 -0.00028 0.00190 0.00014
F11 -0.00014 -0.00070 0.00251
F12 -0.00083 -0.00070 0.00262
F13 0.00021 0.00099 0.00101
F14 0.00008 0.00065 0.00124
F15 -0.01289 0.00786 -0.00904
F16 -0.00102 -0.00084 0.00426
F17 -0.00073 -0.00232 0.00357
F18 -0.02338 -0.00371 -0.00329
F19 0.00067 -0.00147 -0.00008
F20 0.00002 -0.00060 -0.00064
F21 0.00031 -0.00120 -0.00059
F22 0.00023 -0.00278 -0.00077
F23 -0.00114 -0.00236 -0.00168
F24 -0.00255 -0.00188 -0.00273
F25 0.00940 -0.03969 0.02981
F26 0.00002 -0.00011 -0.00050
F27 0.00031 0.00082 0.00135
F28 0.00169 0.00207 -0.00561
F29 0.00031 -0.00213 0.00331
F30 -0.00031 -0.00178 0.00164
F31 -0.01912 0.01796 0.01683
F32 0.00446 -0.00334 -0.01281
F33 -0.00054 0.00047 0.00219
F34 -0.00346 -0.00966 0.01058
F35 -0.00101 -0.00163 0.00332
F36 -0.00028 0.00123 0.00148
Na1 -0.00066 0.00133 -0.00240
Na2 -0.00004 -0.00003 -0.00025
Na3 -0.00011 -0.00007 0.00312
Na4 0.00047 -0.00491 0.00283
Na5 -0.00005 -0.00013 -0.00131
Na6 0.00143 -0.00112 -0.00598
Na7 0.00082 -0.00543 -0.00299
Si1 0.00113 0.00622 -0.01032
Si2 0.00058 0.00924 -0.01303
Si3 0.05772 -0.07046 0.08032
Si4 0.00119 -0.00362 -0.00231
Si5 -0.00012 -0.00372 -0.00544
Si6 -0.00136 -0.03234 0.05893
K1 -0.00055 0.00016 -0.00204
K2 -0.00063 0.00387 -0.00214
K3 -0.00088 -0.00002 -0.00346

O2 moved by 0.00005 0.00699 -0.01327; energy -51448.619206
Li1 -0.00131 0.00299 -0.00092
Li2 0.00005 -0.00166 -0.00103
Li3 0.00097 0.01446 -0.01310
Li4 0.00009 -0.00246 -0.00151
Li5 0.00038 -0.00009 -0.00118
Li6 -0.00122 -0.00230 -0.00014
Li7 -0.00011 -0.00133 -0.00064
Li8 -0.00361 -0.00358 0.00109
O1 0.00009 -0.00175 -0.00077
O2 0.09370 -0.17409 0.18998
O3 -0.00142 0.00129 -0.00397
F1 0.00020 0.00077 -0.00083
F2 0.00028 0.00001 -0.00048
F3 -0.00391 0.00114 0.00247
F4 -0.01886 0.03314 0.01282
F5 0.00004 -0.00006 -0.00017
F6 0.00091 0.00149 -0.00102
F7 0.00069 -0.00147 -0.00049
F8 -0.03660 0.00220 -0.01045
F9 -0.02855 -0.00544 -0.02128
F10 0.00009 -0.00150 -0.00118
F11 0.00023 0.00081 -0.00147
F12 -0.00024 0.00231 -0.00181
F13 -0.00003 -0.00027 -0.00120
F14 -0.00041 -0.00126 0.00001
F15 0.01424 -0.00718 0.00724
F16 0.00083 0.00101 -0.00270
F17 0.00028 0.00145 -0.00269
F18 0.02420 0.00333 0.00298
F19 -0.00048 0.00194 0.00037
F20 -0.00024 -0.00036 0.00129
F21 0.00029 0.00144 0.00028
F22 -0.00023 0.00257 0.00091
F23 0.00055 0.00220 0.00084
F24 0.00205 0.00240 0.00278
F25 -0.01032 0.03868 -0.02885
F26 0.00035 0.00028 -0.00011
F27 0.00017 -0.00117 0.00046
F28 -0.00107 -0.00190 0.00519
F29 -0.00049 0.00065 -0.00279
F30 -0.00012 0.00272 -0.00141
F31 0.01879 -0.01833 -0.01760
F32 -0.00527 0.00337 0.01137
F33 0.00024 -0.00185 -0.00097
F34 0.00376 0.00835 -0.01012
F35 0.00120 0.00092 -0.00219
F36 0.00019 0.00004 -0.00127
Na1 0.00045 -0.00258 0.00072
Na2 0.00006 -0.00093 0.00025
Na3 0.00029 0.00030 -0.00165
Na4 -0.00057 0.00354 -0.00302
Na5 0.00013 0.00044 0.00021
Na6 -0.00064 -0.00047 0.00574
Na7 -0.00016 0.00602 0.00310
Si1 0.00107 -0.00114 0.00783
Si2 -0.00139 -0.01037 0.00865
Si3 -0.05064 0.06556 -0.07710
Si4 0.00006 0.00162 0.00261
Si5 -0.00178 0.00418 0.00052
Si6 0.00058 0.03117 -0.05843
K1 -0.00023 0.00074 0.00203
K2 0.00123 -0.00118 0.00075
K3 0.00099 -0.00085 0.00201

O3 moved by 0.01500 0.00000 0.00003; energy -51448.616822
Li1 -0.00002 0.00052 -0.00010
Li2 0.00036 -0.00039 -0.00147
Li3 0.00019 0.00187 -0.00477
Li4 0.00148 -0.00027 0.00008
Li5 -0.00098 -0.00012 -0.00039
Li6 -0.00109 -0.00125 -0.00303
Li7 -0.00325 -0.00129 -0.00212
Li8 0.00337 -0.00002 -0.00533
O1 -0.00243 -0.00090 0.00023
O2 -0.00332 -0.00261 0.00151
O3 -0.56914 -0.14601 -0.24801
F1 0.00702 0.00562 0.00559
F2 0.00273 0.00060 -0.00037
F3 0.00094 -0.00061 0.00017
F4 -0.00105 -0.00079 0.00025
F5 0.00121 0.00107 -0.00013
F6 0.00952 0.00084 0.00619
F7 -0.00090 0.00296 0.00055
F8 -0.00068 -0.00004 -0.00128
F9 0.00020 -0.00001 -0.00064
F10 -0.00043 0.00125 -0.00066
F11 0.07740 0.00815 -0.00669
F12 0.03175 0.03995 0.00472
F13 0.00045 0.00047 -0.00026
F14 0.00026 0.00026 0.00069
F15 0.00108 -0.00074 -0.00007
F16 0.06472 -0.01320 -0.00865
F17 0.02418 -0.00913 0.04246
F18 -0.00021 -0.00194 0.00166
F19 0.00149 0.00015 -0.00009
F20 0.00006 0.00048 0.00120
F21 0.00143 0.00194 0.00146
F22 -0.00141 0.00060 0.00113
F23 -0.00056 0.00053 0.00140
F24 0.00065 0.00028 0.00212
F25 -0.00254 -0.00068 0.00007
F26 -0.00077 0.00025 -0.00114
F27 -0.00070 0.00003 0.00036
F28 0.00058 -0.00052 -0.00016
F29 0.00618 0.02769 -0.00185
F30 -0.00258 0.01159 0.02508
F31 -0.00086 -0.00118 0.00034
F32 -0.00061 -0.00024 -0.00039
F33 -0.00061 -0.00319 -0.00023
F34 0.01179 -0.02074 0.02890
F35 -0.00867 0.00785 0.01075
F36 0.00047 -0.00528 -0.00137
Na1 0.00446 0.00408 0.00575
Na2 0.00176 -0.00449 -0.00109
Na3 -0.00087 -0.00049 -0.00008
Na4 0.00027 -0.00080 -0.00040
Na5 -0.00123 -0.00299 -0.00172
Na6 0.00984 0.00064 0.00306
Na7 0.00401 0.00152 0.00180
Si1 0.13727 0.06317 0.05229
Si2 0.20919 0.02646 0.08689
Si3 0.00163 0.00099 0.00052
Si4 0.00000 0.00038 0.00300
Si5 0.00039 -0.00011 -0.00178
Si6 0.00251 0.00296 0.00008
K1 -0.00768 0.00027 0.00112
K2 -0.00001 0.00336 0.00222
K3 -0.00840 0.00121 0.00058

O3 moved by -0.01500 0.00000 -0.00003; energy -51448.616862
Li1 -0.00069 0.00042 0.00045
Li2 -0.00080 0.00114 0.00087
Li3 -0.00111 -0.00008 0.00453
Li4 -0.00055 0.00040 0.00101
Li5 0.00159 0.00007 0.00114
Li6 -0.00060 0.00169 0.00368
Li7 0.00319 0.00120 0.00051
Li8 -0.00175 0.00097 0.00539
O1 0.00181 0.00073 0.00026
O2 0.00077 -0.00057 -0.00096
O3 0.56058 0.15025 0.24427
F1 -0.00649 -0.00567 -0.00435
F2 -0.00245 -0.00033 0.00086
F3 -0.00053 0.00027 -0.00037
F4 0.00176 0.00143 -0.00117
F5 -0.00124 -0.00033 0.00072
F6 -0.00981 -0.00177 -0.00618
F7 0.00149 -0.00206 0.00156
F8 0.00090 0.00036 0.00180
F9 0.00009 0.00074 0.00062
F10 0.00025 -0.00084 -0.00038
F11 -0.08006 -0.00833 0.00808
F12 -0.03219 -0.03719 -0.00385
F13 -0.00025 0.00025 0.00007
F14 -0.00059 -0.00087 0.00056
F15 0.00029 0.00133 -0.00173
F16 -0.06273 0.01284 0.00982
F17 -0.02480 0.00845 -0.04245
F18 0.00110 0.00145 -0.00179
F19 -0.00129 0.00034 0.00038
F20 -0.00028 -0.00141 -0.00053
F21 -0.00083 -0.00170 -0.00176
F22 0.00140 -0.00079 -0.00098
F23 0.00000 -0.00070 -0.00219
F24 -0.00114 0.00025 -0.00209
F25 0.00128 0.00114 -0.00017
F26 0.00114 -0.00008 0.00053
F27 0.00118 -0.00036 0.00146
F28 -0.00001 0.00073 -0.00025
F29 -0.00612 -0.02926 0.00233
F30 0.00182 -0.01072 -0.02492
F31 0.00076 0.00053 -0.00117
F32 -0.00011 0.00012 -0.00096
F33 0.00029 0.00181 0.00144
F34 -0.01171 0.01901 -0.02791
F35 0.00908 -0.00816 -0.00912
F36 -0.00050 0.00650 0.00157
Na1 -0.00488 -0.00525 -0.00724
Na2 -0.00172 0.00352 0.00108
Na3 0.00105 0.00074 0.00156
Na4 -0.00040 -0.00060 0.00016
Na5 0.00128 0.00328 0.00062
Na6 -0.00903 -0.00217 -0.00328
Na7 -0.00332 -0.00085 -0.00134
Si1 -0.14504 -0.06681 -0.06242
Si2 -0.19097 -0.02412 -0.07877
Si3 0.00028 -0.00319 0.00240
Si4 0.00118 -0.00235 -0.00267
Si5 -0.00225 0.00055 -0.00315
Si6 -0.00454 -0.00387 0.00105
K1 0.00690 0.00068 -0.00115
K2 0.00068 -0.00068 -0.00358
K3 0.00849 -0.00212 -0.00198

O3 moved by -0.00223 0.01483 -0.00003; energy -51448.619652
Li1 -0.00013 -0.00098 0.00068
Li2 -0.00015 -0.00053 -0.00241
Li3 -0.00081 0.00322 0.00220
Li4 0.00078 -0.00057 -0.00083
Li5 0.00016 0.00015 -0.00012
Li6 -0.00137 -0.00053 -0.00275
Li7 -0.00077 0.00018 -0.00222
Li8 -0.00005 0.00365 -0.00093
O1 0.00060 0.00506 0.00005
O2 -0.00122 -0.00147 -0.00167
O3 -0.05947 -0.20160 -0.04835
F1 0.00395 -0.00220 0.00275
F2 -0.00026 0.00151 0.00110
F3 0.00027 -0.00044 -0.00034
F4 0.00015 -0.00063 -0.00078
F5 0.00024 0.00222 0.00047
F6 0.00146 -0.00551 0.00055
F7 -0.00008 0.00440 0.00085
F8 0.00001 -0.00006 -0.00228
F9 0.00014 -0.00012 -0.00190
F10 -0.00075 0.00288 -0.00015
F11 -0.00326 -0.01227 0.00086
F12 0.03408 0.02240 0.00424
F13 -0.00111 0.00322 -0.00105
F14 -0.00006 0.00184 0.00048
F15 0.00088 0.00092 -0.00232
F16 -0.01785 -0.00915 0.00227
F17 -0.00997 -0.00898 -0.01251
F18 0.00053 -0.00011 -0.00101
F19 -0.00029 -0.00002 0.00153
F20 0.00005 0.00087 0.00125
F21 0.00098 0.00129 0.00142
F22 -0.00059 0.00063 0.00217
F23 -0.00007 -0.00017 0.00142
F24 0.00027 -0.00051 0.00077
F25 -0.00076 -0.00095 -0.00075
F26 -0.00034 0.00224 0.00105
F27 -0.00003 0.00171 0.00088
F28 0.00015 0.00002 -0.00095
F29 0.02400 0.03139 -0.00111
F30 0.00994 0.00339 0.02722
F31 -0.00042 0.00004 -0.00249
F32 -0.00032 0.00058 -0.00070
F33 -0.00142 0.00313 0.00099
F34 -0.01865 0.00461 -0.02565
F35 0.00774 0.01196 0.02976
F36 -0.00616 0.01224 0.00133
Na1 0.00335 0.00284 -0.00396
Na2 -0.00039 -0.00485 -0.00178
Na3 -0.00015 -0.00056 0.00052
Na4 -0.00015 -0.00156 0.00026
Na5 -0.00143 -0.00339 -0.00205
Na6 0.00078 0.00316 0.00276
Na7 0.00126 -0.00357 0.00316
Si1 0.03802 0.09173 0.02615
Si2 -0.00641 0.05824 -0.00170
Si3 0.00091 -0.00121 0.00435
Si4 0.00407 -0.01331 -0.00316
Si5 -0.00033 -0.01009 -0.00242
Si6 -0.00063 0.00074 0.00560
K1 -0.00078 0.00063 0.00134
K2 0.00195 0.00126 -0.00299
K3 -0.00025 0.00097 0.00084

O3 moved by 0.00223 -0.01483 0.00003; energy -51448.619664
Li1 -0.00058 0.00193 -0.00031
Li2 -0.00028 0.00130 0.00183
Li3 -0.00013 -0.00143 -0.00240
Li4 0.00014 0.00070 0.00193
Li5 0.00045 -0.00020 0.00089
Li6 -0.00033 0.00098 0.00341
Li7 0.00073 -0.00023 0.00065
Li8 0.00172 -0.00276 0.00103
O1 -0.00118 -0.00520 0.00045
O2 -0.00131 -0.00170 0.00220
O3 0.06409 0.20111 0.05228
F1 -0.00352 0.00222 -0.00148
F2 0.00048 -0.00128 -0.00060
F3 0.00016 0.00010 0.00015
F4 0.00056 0.00126 -0.00015
F5 -0.00027 -0.00148 0.00012
F6 -0.00179 0.00452 -0.00066
F7 0.00069 -0.00351 0.00126
F8 0.00020 0.00040 0.00281
F9 0.00018 0.00085 0.00189
F10 0.00056 -0.00248 -0.00088
F11 0.00355 0.01246 0.00023
F12 -0.03443 -0.02040 -0.00342
F13 0.00128 -0.00249 0.00086
F14 -0.00026 -0.00244 0.00077
F15 0.00050 -0.00032 0.00051
F16 0.01751 0.00949 -0.00069
F17 0.00956 0.00809 0.01339
F18 0.00036 -0.00037 0.00088
F19 0.00047 0.00049 -0.00126
F20 -0.00028 -0.00182 -0.00061
F21 -0.00038 -0.00106 -0.00173
F22 0.00060 -0.00083 -0.00203
F23 -0.00051 0.00000 -0.00225
F24 -0.00076 0.00104 -0.00076
F25 -0.00047 0.00143 0.00062
F26 0.00072 -0.00207 -0.00164
F27 0.00052 -0.00204 0.00094
F28 0.00041 0.00019 0.00053
F29 -0.02493 -0.03387 0.00174
F30 -0.01032 -0.00258 -0.02676
F31 0.00031 -0.00069 0.00163
F32 -0.00039 -0.00068 -0.00065
F33 0.00114 -0.00448 0.00023
F34 0.01910 -0.00606 0.02666
F35 -0.00763 -0.01285 -0.02929
F36 0.00593 -0.01071 -0.00112
Na1 -0.00367 -0.00400 0.00242
Na2 0.00039 0.00390 0.00177
Na3 0.00034 0.00080 0.00095
Na4 0.00001 0.00016 -0.00049
Na5 0.00152 0.00370 0.00096
Na6 0.00006 -0.00422 -0.00343
Na7 -0.00060 0.00424 -0.00274
Si1 -0.03876 -0.08691 -0.03030
Si2 0.00417 -0.05918 -0.00343
Si3 0.00094 -0.00103 -0.00141
Si4 -0.00280 0.01129 0.00341
Si5 -0.00158 0.01051 -0.00252
Si6 -0.00139 -0.00165 -0.00444
K1 0.00005 0.00023 -0.00133
K2 -0.00134 0.00139 0.00159
K3 0.00038 -0.00180 -0.00230

O3 moved by -0.00005 -0.00699 0.01327; energy -51448.619615
Li1 -0.00048 0.00116 -0.00043
Li2 -0.00007 -0.00107 -0.00199
Li3 -0.00097 0.00176 -0.00641
Li4 0.00102 -0.00066 -0.00059
Li5 -0.00027 0.00000 -0.00092
Li6 -0.00151 -0.00195 -0.00324
Li7 -0.00086 -0.00163 -0.00049
Li8 0.00104 -0.00058 -0.00606
O1 -0.00060 -0.00213 -0.00071
O2 -0.00134 -0.00434 0.00424
O3 -0.14784 0.02656 -0.20827
F1 0.00265 0.00370 -0.00241
F2 0.00075 0.00019 -0.00114
F3 0.00013 -0.00076 0.00147
F4 -0.00056 -0.00124 0.00212
F5 0.00018 0.00010 -0.00019
F6 0.00410 0.00260 -0.00166
F7 0.00032 -0.00143 0.00039
F8 -0.00019 -0.00103 0.00303
F9 -0.00011 -0.00056 0.00204
F10 0.00007 -0.00072 -0.00086
F11 -0.00456 0.00475 -0.01232
F12 -0.01214 -0.00549 -0.01175
F13 0.00049 -0.00075 -0.00047
F14 -0.00042 -0.00116 -0.00003
F15 0.00056 -0.00160 0.00167
F16 -0.00295 0.00587 -0.00991
F17 0.03540 -0.00282 0.03382
F18 0.00004 -0.00266 0.00280
F19 -0.00010 0.00121 0.00126
F20 0.00021 0.00021 0.00111
F21 0.00129 0.00198 0.00042
F22 -0.00084 0.00136 0.00188
F23 -0.00018 0.00088 0.00169
F24 0.00070 0.00041 0.00234
F25 -0.00294 -0.00151 0.00469
F26 -0.00049 0.00069 -0.00161
F27 0.00002 -0.00056 0.00049
F28 0.00028 -0.00061 0.00129
F29 -0.01346 -0.01933 -0.00813
F30 0.01291 0.02256 0.02535
F31 0.00016 -0.00194 0.00266
F32 -0.00052 -0.00051 0.00096
F33 0.00028 -0.00241 -0.00120
F34 0.03300 -0.02397 0.03346
F35 0.00407 0.02173 0.01361
F36 0.00276 -0.00516 -0.00315
Na1 0.00354 -0.00493 0.00188
Na2 -0.00005 -0.00134 0.00194
Na3 -0.00027 0.00012 -0.00052
Na4 0.00011 0.00016 -0.00149
Na5 -0.00008 -0.00005 0.00107
Na6 0.00176 0.00031 0.00304
Na7 0.00084 0.00507 -0.00073
Si1 0.02182 -0.00907 0.06318
Si2 0.06347 -0.01735 0.08265
Si3 0.00263 0.00409 -0.00718
Si4 -0.00077 0.00332 0.00495
Si5 -0.00114 0.00430 0.00002
Si6 0.00030 0.00468 -0.00806
K1 -0.00155 0.00137 0.00093
K2 0.00184 -0.00051 -0.00094
K3 -0.00162 0.00065 0.00033

O3 moved by 0.00005 0.00699 -0.01327; energy -51448.619593
Li1 -0.00022 -0.00023 0.00078
Li2 -0.00036 0.00183 0.00140
Li3 0.00003 0.00002 0.00614
Li4 -0.00009 0.00080 0.00170
Li5 0.00088 -0.00006 0.00167
Li6 -0.00020 0.00238 0.00387
Li7 0.00081 0.00157 -0.00108
Li8 0.00063 0.00153 0.00616
O1 0.00000 0.00198 0.00120
O2 -0.00121 0.00117 -0.00370
O3 0.14485 -0.02887 0.20887
F1 -0.00218 -0.00371 0.00372
F2 -0.00052 0.00005 0.00163
F3 0.00030 0.00041 -0.00167
F4 0.00126 0.00187 -0.00303
F5 -0.00020 0.00065 0.00079
F6 -0.00438 -0.00354 0.00154
F7 0.00028 0.00233 0.00173
F8 0.00039 0.00135 -0.00253
F9 0.00043 0.00129 -0.00205
F10 -0.00025 0.00113 -0.00020
F11 0.00503 -0.00460 0.01334
F12 0.01103 0.00703 0.01256
F13 -0.00031 0.00148 0.00029
F14 0.00009 0.00056 0.00127
F15 0.00083 0.00220 -0.00347
F16 0.00244 -0.00568 0.01148
F17 -0.03686 0.00205 -0.03382
F18 0.00085 0.00218 -0.00294
F19 0.00029 -0.00073 -0.00098
F20 -0.00043 -0.00114 -0.00045
F21 -0.00068 -0.00173 -0.00073
F22 0.00084 -0.00155 -0.00172
F23 -0.00040 -0.00106 -0.00251
F24 -0.00118 0.00012 -0.00230
F25 0.00171 0.00198 -0.00485
F26 0.00085 -0.00052 0.00101
F27 0.00047 0.00023 0.00134
F28 0.00027 0.00082 -0.00170
F29 0.01321 0.01779 0.00850
F30 -0.01314 -0.02113 -0.02468
F31 -0.00027 0.00130 -0.00351
F32 -0.00019 0.00039 -0.00232
F33 -0.00058 0.00106 0.00241
F34 -0.03172 0.02167 -0.03182
F35 -0.00384 -0.02269 -0.01246
F36 -0.00288 0.00647 0.00339
Na1 -0.00379 0.00374 -0.00343
Na2 0.00005 0.00038 -0.00193
Na3 0.00045 0.00013 0.00200
Na4 -0.00024 -0.00156 0.00125
Na5 0.00014 0.00033 -0.00219
Na6 -0.00089 -0.00108 -0.00391
Na7 -0.00014 -0.00437 0.00120
Si1 -0.01951 0.01422 -0.06517
Si2 -0.06139 0.01766 -0.08671
Si3 -0.00079 -0.00632 0.01012
Si4 0.00203 -0.00532 -0.00465
Si5 -0.00075 -0.00389 -0.00497
Si6 -0.00229 -0.00559 0.00921
K1 0.00076 -0.00050 -0.00088
K2 -0.00123 0.00317 -0.00048
K3 0.00175 -0.00149 -0.00181

F1 moved by 0.01500 0.00000 0.00003; energy -51448.619685
Li1 -0.00032 0.00022 0.00021
Li2 0.00007 0.00116 0.00069
Li3 -0.00095 0.00071 -0.00054
Li4 -0.00009 0.00029 0.00066
Li5 0.00077 -0.00030 0.00015
Li6 -0.00129 -0.00025 -0.00067
Li7 0.00032 -0.00009 -0.00107
Li8 0.00215 -0.00095 0.00461
O1 0.00107 0.00028 -0.00024
O2 -0.00053 -0.00151 0.00035
O3 0.00686 0.00456 0.00594
F1 -0.18797 -0.04559 -0.05691
F2 -0.00023 0.00009 0.00029
F3 0.00166 -0.00164 0.00093
F4 0.00052 0.00066 -0.00027
F5 0.00444 0.00604 -0.00115
F6 -0.00007 -0.00082 -0.00053
F7 0.00105 0.00201 0.00071
F8 -0.00020 0.00028 0.00131
F9 0.00071 0.00043 0.00002
F10 -0.00009 -0.00039 -0.00058
F11 -0.00933 0.00290 0.00363
F12 0.00082 0.00094 0.00028
F13 -0.00022 0.00046 -0.00039
F14 0.00026 0.00034 -0.00036
F15 0.00110 0.00005 -0.00090
F16 0.00583 -0.00301 -0.00335
F17 0.00504 0.02731 -0.00366
F18 0.00017 -0.00002 -0.00059
F19 -0.00022 0.00031 0.00043
F20 -0.00144 -0.00070 0.00019
F21 0.00025 0.00028 0.00056
F22 0.00142 0.00010 0.00083
F23 -0.00134 -0.00043 -0.00156
F24 -0.00015 0.00079 0.00062
F25 0.00152 0.00110 -0.00146
F26 0.00032 0.00019 -0.00007
F27 0.00205 0.00007 0.00115
F28 -0.00016 0.00043 -0.00004
F29 0.01969 -0.01283 0.03671
F30 0.00043 0.00116 0.00134
F31 0.00007 0.00030 -0.00072
F32 0.00028 -0.00016 -0.00064
F33 0.00245 -0.00063 -0.00037
F34 0.00176 -0.00074 0.00051
F35 0.06825 0.00532 -0.01210
F36 -0.00033 0.00170 0.00059
Na1 0.00016 -0.00138 -0.00178
Na2 -0.00032 -0.00092 -0.00005
Na3 0.00089 0.00057 0.00011
Na4 -0.00065 -0.00178 -0.00068
Na5 0.00744 -0.00710 0.00240
Na6 -0.00120 -0.00254 -0.00016
Na7 -0.00137 0.00160 -0.00116
Si1 0.09089 0.02312 0.02299
Si2 -0.00952 0.00017 -0.00153
Si3 -0.00268 -0.00049 0.00165
Si4 0.00073 -0.00142 0.00016
Si5 -0.00748 -0.00298 0.00108
Si6 -0.00115 -0.00138 0.00016
K1 0.00090 0.00035 0.00376
K2 -0.00459 0.00187 -0.00132
K3 0.00141 0.00187 -0.00027

F1 moved by -0.01500 0.00000 -0.00003; energy -51448.619726
Li1 -0.00037 0.00072 0.00015
Li2 -0.00046 -0.00039 -0.00128
Li3 0.00002 0.00108 0.00030
Li4 0.00104 -0.00015 0.00046
Li5 -0.00017 0.00024 0.00060
Li6 -0.00041 0.00069 0.00133
Li7 -0.00038 0.00004 -0.00050
Li8 -0.00041 0.00187 -0.00453
O1 -0.00169 -0.00046 0.00074
O2 -0.00202 -0.00166 0.00018
O3 -0.00665 -0.00506 -0.00462
F1 0.17883 0.04090 0.05352
F2 0.00048 0.00014 0.00020
F3 -0.00123 0.00132 -0.00114
F4 0.00018 -0.00003 -0.00065
F5 -0.00449 -0.00540 0.00176
F6 -0.00021 -0.00013 0.00047
F7 -0.00045 -0.00114 0.00141
F8 0.00041 0.00004 -0.00080
F9 -0.00040 0.00031 -0.00004
F10 -0.00010 0.00080 -0.00047
F11 0.00935 -0.00326 -0.00318
F12 -0.00189 0.00068 0.00053
F13 0.00040 0.00027 0.00020
F14 -0.00058 -0.00096 0.00163
F15 0.00028 0.00056 -0.00092
F16 -0.00614 0.00327 0.00504
F17 -0.00570 -0.02803 0.00455
F18 0.00072 -0.00047 0.00046
F19 0.00041 0.00017 -0.00016
F20 0.00119 -0.00021 0.00049
F21 0.00037 -0.00004 -0.00088
F22 -0.00144 -0.00031 -0.00072
F23 0.00073 0.00026 0.00075
F24 -0.00033 -0.00026 -0.00060
F25 -0.00276 -0.00060 0.00131
F26 0.00004 -0.00001 -0.00054
F27 -0.00158 -0.00042 0.00067
F28 0.00072 -0.00022 -0.00037
F29 -0.01974 0.01110 -0.03545
F30 -0.00085 -0.00024 -0.00112
F31 -0.00018 -0.00095 -0.00012
F32 -0.00099 0.00006 -0.00072
F33 -0.00277 -0.00077 0.00161
F34 -0.00156 -0.00073 0.00015
F35 -0.06531 -0.00583 0.01265
F36 0.00024 -0.00044 -0.00038
Na1 -0.00034 0.00014 0.00014
Na2 0.00034 -0.00003 0.00006
Na3 -0.00072 -0.00032 0.00136
Na4 0.00051 0.00039 0.00045
Na5 -0.00749 0.00734 -0.00349
Na6 0.00199 0.00099 -0.00007
Na7 0.00207 -0.00092 0.00161
Si1 -0.08099 -0.01293 -0.02039
Si2 0.00877 -0.00125 -0.00295
Si3 0.00455 -0.00178 0.00132
Si4 0.00054 -0.00056 0.00016
Si5 0.00561 0.00349 -0.00607
Si6 -0.00084 0.00048 0.00099
K1 -0.00172 0.00052 -0.00374
K2 0.00480 0.00077 -0.00020
K3 -0.00132 -0.00273 -0.00119

F1 moved by -0.00223 0.01483 -0.00003; energy -51448.620080
Li1 0.00041 -0.00169 -0.00010
Li2 0.00069 0.00079 -0.00222
Li3 -0.00056 0.00075 -0.00042
Li4 0.00048 0.00037 0.00049
Li5 0.00028 -0.00090 -0.00110
Li6 -0.00107 0.00006 -0.00062
Li7 0.00015 -0.00057 -0.00165
Li8 -0.00148 0.00318 0.00367
O1 0.00027 0.00161 -0.00045
O2 -0.00112 -0.00120 -0.00040
O3 0.00469 -0.00238 0.00329
F1 -0.01640 -0.13740 -0.02208
F2 0.00027 0.00161 0.00041
F3 -0.00045 -0.00001 -0.00101
F4 0.00036 0.00074 -0.00039
F5 0.00536 0.00496 -0.00078
F6 -0.00080 -0.00058 0.00068
F7 0.00063 0.00288 0.00090
F8 0.00005 0.00014 -0.00072
F9 -0.00001 0.00103 -0.00041
F10 -0.00028 0.00118 -0.00098
F11 0.00730 0.02104 0.04170
F12 -0.00057 0.00152 0.00082
F13 -0.00078 0.00273 -0.00111
F14 0.00035 0.00047 -0.00053
F15 0.00086 0.00057 -0.00146
F16 -0.00146 -0.00040 0.00185
F17 0.03156 0.04345 -0.00746
F18 0.00068 0.00094 -0.00162
F19 -0.00011 0.00052 0.00174
F20 -0.00169 0.00227 0.00304
F21 0.00030 0.00023 0.00025
F22 -0.00001 -0.00034 0.00074
F23 -0.00033 -0.00140 -0.00035
F24 0.00004 0.00079 0.00102
F25 0.00020 0.00006 -0.00105
F26 0.00023 0.00087 -0.00011
F27 0.00095 0.00066 0.00097
F28 -0.00017 0.00111 -0.00018
F29 -0.01779 -0.00555 -0.02206
F30 -0.00012 0.00080 0.00114
F31 0.00008 0.00104 -0.00100
F32 -0.00051 -0.00033 -0.00146
F33 0.00051 -0.00109 -0.00020
F34 0.00004 -0.00224 0.00116
F35 -0.00747 -0.01260 0.00223
F36 -0.00033 0.00330 0.00106
Na1 -0.00087 -0.00177 -0.00279
Na2 -0.00012 -0.00145 0.00004
Na3 0.00009 0.00048 0.00161
Na4 -0.00058 -0.00222 -0.00088
Na5 -0.00483 0.02034 -0.00350
Na6 -0.00162 -0.00284 -0.00034
Na7 0.00100 0.00023 0.00167
Si1 0.00733 0.06594 0.00642
Si2 -0.00095 0.00026 -0.00531
Si3 0.00116 -0.00202 0.00368
Si4 0.00128 -0.00650 0.00082
Si5 -0.00524 -0.00363 0.00117
Si6 -0.00098 -0.00287 0.00254
K1 -0.00085 0.00343 0.00152
K2 -0.00101 0.00437 -0.00118
K3 0.00280 -0.00477 -0.00077

F1 moved by 0.00223 -0.01483 0.00003; energy -51448.620078
Li1 -0.00113 0.00264 0.00046
Li2 -0.00114 -0.00004 0.00164
Li3 -0.00037 0.00104 0.00020
Li4 0.00045 -0.00023 0.00061
Li5 0.00033 0.00086 0.00187
Li6 -0.00063 0.00037 0.00127
Li7 -0.00021 0.00051 0.00007
Li8 0.00314 -0.00221 -0.00360
O1 -0.00087 -0.00175 0.00095
O2 -0.00142 -0.00198 0.00093
O3 -0.00442 0.00180 -0.00202
F1 0.01415 0.13763 0.02157
F2 -0.00003 -0.00137 0.00008
F3 0.00088 -0.00034 0.00082
F4 0.00034 -0.00012 -0.00054
F5 -0.00550 -0.00431 0.00139
F6 0.00050 -0.00038 -0.00077
F7 -0.00003 -0.00201 0.00123
F8 0.00016 0.00018 0.00122
F9 0.00032 -0.00031 0.00039
F10 0.00010 -0.00076 -0.00005
F11 -0.00705 -0.02074 -0.03977
F12 -0.00050 0.00006 -0.00002
F13 0.00097 -0.00203 0.00094
F14 -0.00069 -0.00108 0.00180
F15 0.00052 0.00003 -0.00035
F16 0.00124 0.00056 -0.00027
F17 -0.03088 -0.04296 0.00806
F18 0.00021 -0.00143 0.00148
F19 0.00030 -0.00003 -0.00147
F20 0.00150 -0.00324 -0.00243
F21 0.00030 0.00001 -0.00056
F22 0.00001 0.00016 -0.00058
F23 -0.00024 0.00124 -0.00046
F24 -0.00053 -0.00027 -0.00100
F25 -0.00144 0.00040 0.00092
F26 0.00014 -0.00069 -0.00049
F27 -0.00047 -0.00099 0.00086
F28 0.00074 -0.00091 -0.00024
F29 0.01753 0.00439 0.02251
F30 -0.00030 0.00012 -0.00093
F31 -0.00018 -0.00169 0.00015
F32 -0.00021 0.00022 0.00011
F33 -0.00083 -0.00025 0.00143
F34 0.00016 0.00077 -0.00052
F35 0.00713 0.01196 -0.00101
F36 0.00024 -0.00203 -0.00084
Na1 0.00066 0.00052 0.00114
Na2 0.00014 0.00049 -0.00004
Na3 0.00009 -0.00024 -0.00014
Na4 0.00045 0.00083 0.00066
Na5 0.00551 -0.02240 0.00273
Na6 0.00238 0.00130 0.00011
Na7 -0.00030 0.00043 -0.00121
Si1 -0.00368 -0.06041 -0.00808
Si2 0.00017 -0.00126 0.00094
Si3 0.00071 -0.00020 -0.00073
Si4 -0.00005 0.00452 -0.00056
Si5 0.00342 0.00405 -0.00617
Si6 -0.00104 0.00198 -0.00136
K1 0.00007 -0.00256 -0.00149
K2 0.00169 -0.00174 -0.00021
K3 -0.00267 0.00391 -0.00069

F1 moved by -0.00005 -0.00699 0.01327; energy -51448.620313
Li1 -0.00042 0.00088 0.00077
Li2 0.00044 -0.00127 -0.00105
Li3 -0.00051 0.00082 -0.00103
Li4 0.00101 0.00005 -0.00063
Li5 0.00035 -0.00036 -0.00008
Li6 -0.00097 -0.00050 -0.00043
Li7 0.00013 -0.00072 -0.00162
Li8 0.00535 0.00268 -0.00349
O1 -0.00029 -0.00134 0.00026
O2 -0.00104 -0.00249 0.00167
O3 0.00188 0.00291 -0.00271
F1 -0.02853 0.04098 -0.09513
F2 0.00007 -0.00004 0.00025
F3 0.00174 -0.00178 0.00133
F4 0.00046 0.00033 0.00019
F5 -0.00151 -0.00092 -0.00127
F6 -0.00068 0.00021 -0.00004
F7 0.00026 -0.00040 0.00058
F8 0.00058 -0.00008 0.00328
F9 0.00032 -0.00048 0.00018
F10 0.00015 -0.00100 0.00006
F11 0.00359 0.02636 0.01517
F12 -0.00021 0.00141 -0.00008
F13 0.00034 -0.00066 -0.00037
F14 -0.00078 -0.00123 0.00056
F15 0.00020 -0.00071 0.00066
F16 -0.00006 0.00057 -0.00083
F17 -0.02069 -0.03290 -0.00373
F18 -0.00002 -0.00241 0.00157
F19 0.00000 0.00105 0.00107
F20 -0.00027 0.00068 -0.00063
F21 0.00047 0.00047 0.00099
F22 -0.00008 0.00065 0.00080
F23 -0.00206 0.00025 0.00248
F24 -0.00020 0.00069 0.00040
F25 -0.00124 -0.00067 0.00083
F26 0.00035 -0.00018 0.00046
F27 -0.00018 -0.00034 0.00001
F28 0.00025 -0.00019 0.00051
F29 0.04136 -0.01018 0.03823
F30 -0.00027 0.00106 0.00048
F31 -0.00020 -0.00118 0.00002
F32 -0.00015 -0.00035 0.00048
F33 -0.00008 -0.00118 -0.00031
F34 0.00040 0.00036 0.00039
F35 -0.01427 0.00417 -0.00772
F36 0.00015 -0.00013 -0.00065
Na1 -0.00061 -0.00195 -0.00171
Na2 -0.00001 -0.00020 -0.00043
Na3 -0.00001 0.00100 -0.00176
Na4 -0.00004 -0.00043 0.00023
Na5 0.00416 -0.01282 0.00579
Na6 0.00157 0.00038 0.00099
Na7 -0.00130 0.00186 -0.00216
Si1 0.01162 -0.01887 0.05508
Si2 -0.00098 -0.00280 -0.00108
Si3 -0.00004 0.00235 -0.00201
Si4 -0.00004 0.00168 -0.00020
Si5 0.00026 0.00253 -0.00075
Si6 -0.00104 0.00194 -0.00382
K1 0.00260 0.00072 -0.00307
K2 -0.00031 -0.00013 0.00146
K3 -0.00116 0.00181 0.00150

F1 moved by 0.00005 0.00699 -0.01327; energy -51448.620302
Li1 -0.00029 0.00007 -0.00042
Li2 -0.00088 0.00204 0.00046
Li3 -0.00043 0.00096 0.00080
Li4 -0.00009 0.00009 0.00174
Li5 0.00026 0.00031 0.00084
Li6 -0.00073 0.00095 0.00109
Li7 -0.00019 0.00067 0.00005
Li8 -0.00378 -0.00179 0.00356
O1 -0.00032 0.00118 0.00023
O2 -0.00151 -0.00068 -0.00113
O3 -0.00163 -0.00346 0.00397
F1 0.02725 -0.04095 0.09515
F2 0.00017 0.00028 0.00023
F3 -0.00134 0.00146 -0.00153
F4 0.00024 0.00030 -0.00111
F5 0.00147 0.00165 0.00186
F6 0.00038 -0.00117 -0.00005
F7 0.00034 0.00128 0.00153
F8 -0.00037 0.00041 -0.00276
F9 -0.00001 0.00122 -0.00019
F10 -0.00034 0.00140 -0.00111
F11 -0.00350 -0.02602 -0.01434
F12 -0.00086 0.00018 0.00089
F13 -0.00016 0.00138 0.00018
F14 0.00045 0.00062 0.00068
F15 0.00118 0.00131 -0.00247
F16 -0.00014 -0.00040 0.00240
F17 0.02059 0.03246 0.00493
F18 0.00092 0.00193 -0.00170
F19 0.00019 -0.00058 -0.00080
F20 0.00005 -0.00162 0.00129
F21 0.00013 -0.00024 -0.00131
F22 0.00007 -0.00085 -0.00065
F23 0.00152 -0.00043 -0.00333
F24 -0.00028 -0.00017 -0.00038
F25 -0.00001 0.00113 -0.00094
F26 0.00002 0.00035 -0.00107
F27 0.00066 0.00001 0.00181
F28 0.00031 0.00040 -0.00091
F29 -0.04017 0.00844 -0.03665
F30 -0.00015 -0.00013 -0.00028
F31 0.00010 0.00053 -0.00085
F32 -0.00057 0.00024 -0.00183
F33 -0.00022 -0.00018 0.00153
F34 -0.00019 -0.00182 0.00024
F35 0.01402 -0.00497 0.00905
F36 -0.00023 0.00139 0.00086
Na1 0.00041 0.00071 0.00007
Na2 0.00002 -0.00075 0.00044
Na3 0.00020 -0.00076 0.00326
Na4 -0.00010 -0.00096 -0.00047
Na5 -0.00391 0.01246 -0.00698
Na6 -0.00079 -0.00192 -0.00122
Na7 0.00198 -0.00119 0.00260
Si1 -0.00905 0.02435 -0.05757
Si2 0.00021 0.00176 -0.00327
Si3 0.00194 -0.00460 0.00494
Si4 0.00128 -0.00364 0.00052
Si5 -0.00214 -0.00209 -0.00419
Si6 -0.00098 -0.00287 0.00496
K1 -0.00338 0.00014 0.00316
K2 0.00096 0.00279 -0.00287
K3 0.00128 -0.00267 -0.00298

F2 moved by 0.01500 0.00000 0.00003; energy -51448.619580
Li1 -0.00027 0.00002 0.00193
Li2 0.00050 0.00070 -0.00015
Li3 -0.00106 0.00032 0.00030
Li4 0.00033 -0.00100 -0.00393
Li5 0.00076 -0.00044 0.00129
Li6 -0.00310 -0.00041 0.00111
Li7 0.00679 0.00112 -0.00213
Li8 0.00096 0.00056 0.00005
O1 0.00539 0.00648 -0.00242
O2 -0.00089 -0.00126 0.00027
O3 0.00271 -0.00026 0.00138
F1 -0.00012 0.00010 0.00063
F2 -0.20213 -0.08560 0.03672
F3 0.00080 -0.00034 0.00028
F4 0.00048 0.00064 -0.00081
F5 0.00041 0.00049 0.00031
F6 0.00378 0.00502 -0.00047
F7 0.00303 0.00008 0.00084
F8 -0.00004 0.00046 0.00036
F9 0.00065 0.00040 0.00046
F10 -0.00702 0.01235 0.00235
F11 -0.00097 0.00016 0.00090
F12 0.00613 0.00512 0.00214
F13 -0.00530 0.00801 -0.00899
F14 0.00229 -0.00107 0.00165
F15 0.00101 0.00066 -0.00094
F16 0.00034 0.00153 0.00176
F17 -0.00070 -0.00125 0.00045
F18 0.00021 -0.00042 -0.00013
F19 -0.00278 0.00034 -0.00084
F20 -0.00050 -0.00010 -0.00063
F21 0.00650 -0.00034 -0.00702
F22 0.00112 -0.00060 0.00109
F23 -0.00175 -0.00039 0.00007
F24 0.00011 0.00085 -0.00083
F25 -0.00034 0.00031 0.00017
F26 0.04704 0.01324 0.02922
F27 0.00093 0.00025 0.00000
F28 -0.00014 0.00025 -0.00047
F29 -0.00029 0.00007 0.00006
F30 0.00247 -0.00003 -0.00065
F31 0.00001 -0.00042 -0.00193
F32 0.00061 0.00118 0.00055
F33 0.00088 0.00065 0.00049
F34 0.00135 0.00061 0.00020
F35 0.00013 -0.00026 0.00061
F36 0.05338 -0.00413 -0.03592
Na1 0.00225 0.00309 -0.00207
Na2 -0.00997 0.00086 0.00013
Na3 0.00104 0.00233 0.00190
Na4 -0.00067 -0.00074 0.00025
Na5 0.00084 -0.00046 -0.00034
Na6 -0.00267 0.00076 0.00106
Na7 -0.00007 -0.00127 -0.00009
Si1 0.00174 0.00262 -0.00189
Si2 -0.00905 -0.00651 -0.00292
Si3 -0.00063 -0.00216 -0.00001
Si4 0.09889 0.04031 -0.01277
Si5 -0.00814 -0.00178 -0.00074
Si6 -0.00056 -0.00061 0.00175
K1 0.00001 -0.00046 -0.00003
K2 -0.00008 0.00092 -0.00072
K3 0.00322 -0.00058 -0.00295

F2 moved by -0.01500 0.00000 -0.00003; energy -51448.619627
Li1 -0.00041 0.00092 -0.00160
Li2 -0.00092 0.00008 -0.00042
Li3 0.00012 0.00148 -0.00054
Li4 0.00062 0.00112 0.00501
Li5 -0.00016 0.00038 -0.00052
Li6 0.00140 0.00086 -0.00049
Li7 -0.00707 -0.00137 0.00088
Li8 0.00070 0.00035 0.00006
O1 -0.00605 -0.00660 0.00291
O2 -0.00166 -0.00191 0.00026
O3 -0.00246 -0.00030 -0.00009
F1 0.00059 -0.00010 0.00065
F2 0.19232 0.07944 -0.03433
F3 -0.00037 0.00000 -0.00047
F4 0.00021 -0.00001 -0.00012
F5 -0.00044 0.00026 0.00027
F6 -0.00407 -0.00606 0.00042
F7 -0.00243 0.00084 0.00126
F8 0.00025 -0.00014 0.00015
F9 -0.00034 0.00034 -0.00048
F10 0.00661 -0.01243 -0.00354
F11 0.00105 -0.00002 0.00015
F12 -0.00735 -0.00367 -0.00140
F13 0.00528 -0.00752 0.00912
F14 -0.00263 0.00050 -0.00041
F15 0.00037 -0.00005 -0.00087
F16 -0.00053 -0.00138 -0.00020
F17 0.00026 0.00037 0.00045
F18 0.00067 -0.00006 0.00000
F19 0.00298 0.00018 0.00104
F20 0.00028 -0.00085 0.00129
F21 -0.00595 0.00058 0.00688
F22 -0.00114 0.00039 -0.00093
F23 0.00117 0.00022 -0.00090
F24 -0.00059 -0.00032 0.00086
F25 -0.00090 0.00016 -0.00030
F26 -0.04513 -0.01259 -0.02867
F27 -0.00046 -0.00058 0.00182
F28 0.00069 -0.00004 0.00007
F29 0.00010 -0.00157 0.00046
F30 -0.00290 0.00094 0.00088
F31 -0.00012 -0.00022 0.00108
F32 -0.00132 -0.00127 -0.00189
F33 -0.00118 -0.00200 0.00073
F34 -0.00114 -0.00211 0.00044
F35 0.00007 -0.00044 0.00051
F36 -0.05171 0.00517 0.03472
Na1 -0.00229 -0.00445 0.00044
Na2 0.01006 -0.00185 -0.00014
Na3 -0.00089 -0.00209 -0.00042
Na4 0.00054 -0.00066 -0.00048
Na5 -0.00078 0.00079 -0.00078
Na6 0.00344 -0.00230 -0.00126
Na7 0.00078 0.00196 0.00054
Si1 0.00047 0.00248 -0.00062
Si2 0.00827 0.00562 -0.00149
Si3 0.00250 -0.00010 0.00295
Si4 -0.09023 -0.03506 0.01088
Si5 0.00629 0.00216 -0.00418
Si6 -0.00143 -0.00029 -0.00058
K1 -0.00079 0.00135 0.00004
K2 0.00069 0.00174 -0.00067
K3 -0.00313 -0.00028 0.00151

F2 moved by -0.00223 0.01483 -0.00003; energy -51448.620070
Li1 -0.00168 0.00095 0.00330
Li2 0.00021 0.00113 0.00127
Li3 -0.00087 -0.00004 0.00054
Li4 -0.00006 0.00112 -0.00068
Li5 0.00012 -0.00094 0.00232
Li6 -0.00128 0.00079 0.00116
Li7 0.00056 0.00816 -0.00373
Li8 0.00091 0.00032 -0.00084
O1 0.00628 -0.00028 -0.00198
O2 -0.00092 -0.00086 0.00082
O3 0.00023 0.00122 0.00139
F1 0.00026 0.00146 0.00123
F2 -0.05405 -0.14520 0.01665
F3 0.00043 -0.00007 0.00068
F4 0.00044 0.00123 -0.00086
F5 -0.00013 0.00074 -0.00038
F6 0.00543 0.00478 -0.00037
F7 0.00067 -0.00142 0.00018
F8 0.00008 0.00159 0.00109
F9 0.00056 0.00021 0.00065
F10 0.01854 0.06049 0.01696
F11 -0.00221 0.00404 0.00267
F12 0.00205 0.00102 0.00148
F13 0.01189 0.01675 -0.03119
F14 -0.00083 0.00033 -0.00004
F15 0.00076 0.00082 -0.00075
F16 0.00020 0.00141 0.00181
F17 -0.00078 0.00002 0.00150
F18 0.00045 0.00002 0.00060
F19 -0.00078 0.00209 -0.00652
F20 -0.00025 0.00040 -0.00224
F21 0.00049 -0.00291 -0.00016
F22 -0.00001 -0.00060 -0.00014
F23 -0.00031 -0.00123 0.00049
F24 0.00018 0.00055 -0.00112
F25 -0.00066 0.00023 0.00062
F26 0.00508 -0.00969 0.00168
F27 0.00101 0.00019 -0.00014
F28 0.00004 0.00046 -0.00045
F29 -0.00048 0.00263 -0.00065
F30 0.00060 0.00015 -0.00063
F31 0.00006 -0.00061 -0.00058
F32 0.00022 0.00041 0.00048
F33 0.00004 0.00104 0.00033
F34 0.00116 0.00160 -0.00020
F35 -0.00007 0.00057 0.00092
F36 -0.01484 -0.01007 0.00975
Na1 0.00589 -0.00294 0.00126
Na2 -0.00018 0.00228 -0.00007
Na3 0.00179 0.00059 -0.00221
Na4 -0.00017 -0.00046 0.00065
Na5 0.00090 -0.00266 0.00120
Na6 0.00039 -0.00009 -0.00106
Na7 -0.00179 -0.00303 -0.00025
Si1 0.00358 -0.00353 -0.00392
Si2 -0.00599 -0.00460 -0.00386
Si3 0.00011 -0.00201 -0.00075
Si4 0.02028 0.07405 -0.00711
Si5 -0.00296 -0.00099 0.00122
Si6 -0.00116 -0.00235 -0.00028
K1 0.00005 -0.00244 0.00013
K2 0.00016 0.00057 -0.00086
K3 0.00021 0.00260 -0.00109

F2 moved by 0.00223 -0.01483 0.00003; energy -51448.620086
Li1 0.00097 0.00000 -0.00296
Li2 -0.00065 -0.00038 -0.00185
Li3 -0.00006 0.00183 -0.00079
Li4 0.00098 -0.00096 0.00183
Li5 0.00050 0.00089 -0.00158
Li6 -0.00042 -0.00038 -0.00051
Li7 -0.00076 -0.00834 0.00238
Li8 0.00074 0.00060 0.00095
O1 -0.00687 0.00006 0.00247
O2 -0.00162 -0.00232 -0.00027
O3 0.00009 -0.00171 -0.00010
F1 0.00020 -0.00148 0.00002
F2 0.05057 0.14104 -0.01553
F3 -0.00001 -0.00027 -0.00087
F4 0.00026 -0.00060 -0.00006
F5 0.00010 -0.00001 0.00098
F6 -0.00587 -0.00586 0.00032
F7 -0.00007 0.00230 0.00194
F8 0.00013 -0.00126 -0.00056
F9 -0.00025 0.00052 -0.00066
F10 -0.01801 -0.05783 -0.01724
F11 0.00235 -0.00401 -0.00169
F12 -0.00314 0.00063 -0.00069
F13 -0.01147 -0.01586 0.03037
F14 0.00049 -0.00095 0.00129
F15 0.00062 -0.00022 -0.00105
F16 -0.00041 -0.00125 -0.00024
F17 0.00035 -0.00088 -0.00061
F18 0.00044 -0.00051 -0.00073
F19 0.00097 -0.00160 0.00690
F20 0.00003 -0.00134 0.00290
F21 0.00014 0.00318 -0.00020
F22 0.00001 0.00042 0.00027
F23 -0.00026 0.00106 -0.00133
F24 -0.00067 -0.00001 0.00116
F25 -0.00057 0.00024 -0.00076
F26 -0.00518 0.00972 -0.00255
F27 -0.00052 -0.00053 0.00197
F28 0.00052 -0.00026 0.00005
F29 0.00031 -0.00411 0.00115
F30 -0.00104 0.00081 0.00086
F31 -0.00016 -0.00005 -0.00024
F32 -0.00093 -0.00054 -0.00184
F33 -0.00034 -0.00242 0.00088
F34 -0.00096 -0.00309 0.00085
F35 0.00028 -0.00126 0.00019
F36 0.01435 0.01159 -0.00932
Na1 -0.00609 0.00157 -0.00291
Na2 0.00020 -0.00324 0.00007
Na3 -0.00160 -0.00031 0.00370
Na4 0.00003 -0.00093 -0.00090
Na5 -0.00082 0.00297 -0.00230
Na6 0.00040 -0.00148 0.00082
Na7 0.00245 0.00371 0.00070
Si1 -0.00148 0.00863 0.00150
Si2 0.00527 0.00354 -0.00049
Si3 0.00175 -0.00020 0.00368
Si4 -0.01519 -0.07372 0.00646
Si5 0.00107 0.00147 -0.00618
Si6 -0.00086 0.00145 0.00138
K1 -0.00080 0.00335 -0.00012
K2 0.00045 0.00209 -0.00053
K3 -0.00011 -0.00352 -0.00045

F2 moved by -0.00005 -0.00699 0.01327; energy -51448.619981
Li1 0.00163 0.00108 -0.00499
Li2 -0.00090 0.00044 -0.00347
Li3 -0.00006 0.00191 -0.00064
Li4 -0.00008 -0.00157 -0.00044
Li5 0.00063 0.00183 -0.00251
Li6 0.00019 0.00129 -0.00089
Li7 -0.00610 -0.01018 0.01744
Li8 0.00083 -0.00038 -0.00084
O1 -0.00530 -0.00191 -0.00239
O2 -0.00146 -0.00173 0.00085
O3 -0.00062 -0.00027 -0.00079
F1 0.00029 -0.00055 0.00045
F2 0.06973 0.09177 -0.11730
F3 0.00011 0.00040 0.00048
F4 0.00022 -0.00091 0.00046
F5 0.00012 -0.00039 0.00071
F6 -0.00528 -0.00555 -0.00161
F7 -0.00016 0.00028 0.00123
F8 0.00017 -0.00049 0.00020
F9 0.00046 0.00092 0.00111
F10 -0.00436 -0.01281 -0.01535
F11 0.00125 -0.00135 -0.00151
F12 -0.00172 0.00179 -0.00217
F13 -0.01615 -0.03615 0.04048
F14 -0.00055 -0.00073 -0.00026
F15 0.00059 0.00015 -0.00056
F16 -0.00011 -0.00046 -0.00081
F17 -0.00057 0.00073 0.00006
F18 0.00052 0.00030 0.00026
F19 0.00161 -0.00516 0.00877
F20 0.00007 -0.00227 0.00440
F21 -0.00508 0.00168 0.00354
F22 0.00013 -0.00014 0.00155
F23 0.00024 0.00154 0.00129
F24 -0.00082 -0.00086 0.00150
F25 -0.00054 0.00072 0.00029
F26 0.02183 0.01056 0.00086
F27 -0.00092 -0.00106 0.00169
F28 0.00037 -0.00033 0.00100
F29 0.00009 -0.00235 0.00038
F30 -0.00080 -0.00017 -0.00088
F31 -0.00031 0.00001 0.00171
F32 -0.00041 0.00086 -0.00057
F33 -0.00043 -0.00210 0.00050
F34 -0.00089 -0.00249 0.00009
F35 -0.00008 -0.00052 0.00085
F36 -0.03078 0.00885 0.00657
Na1 -0.00562 0.00234 0.00148
Na2 0.00162 -0.00218 0.00316
Na3 -0.00002 -0.00285 0.00049
Na4 0.00001 -0.00034 -0.00164
Na5 -0.00110 0.00372 -0.00161
Na6 0.00160 -0.00224 -0.00077
Na7 0.00102 0.00170 0.00107
Si1 0.00036 0.00380 0.00075
Si2 0.00485 0.00185 0.00382
Si3 0.00098 -0.00251 -0.00019
Si4 -0.02038 -0.04371 0.05402
Si5 0.00160 0.00329 -0.00292
Si6 -0.00088 0.00052 -0.00204
K1 -0.00059 0.00218 0.00053
K2 0.00032 0.00157 -0.00154
K3 -0.00053 -0.00142 0.00464

F2 moved by 0.00005 0.00699 -0.01327; energy -51448.619974
Li1 -0.00237 -0.00012 0.00537
Li2 0.00045 0.00030 0.00286
Li3 -0.00087 -0.00011 0.00041
Li4 0.00100 0.00170 0.00159
Li5 -0.00001 -0.00185 0.00325
Li6 -0.00187 -0.00086 0.00153
Li7 0.00489 0.00895 -0.01713
Li8 0.00083 0.00128 0.00094
O1 0.00466 0.00171 0.00294
O2 -0.00108 -0.00146 -0.00032
O3 0.00092 -0.00023 0.00208
F1 0.00018 0.00055 0.00083
F2 -0.07175 -0.09318 0.11756
F3 0.00030 -0.00074 -0.00068
F4 0.00049 0.00152 -0.00137
F5 -0.00016 0.00113 -0.00010
F6 0.00489 0.00450 0.00150
F7 0.00076 0.00060 0.00091
F8 0.00004 0.00080 0.00031
F9 -0.00015 -0.00019 -0.00112
F10 0.00410 0.01275 0.01437
F11 -0.00115 0.00146 0.00253
F12 0.00067 -0.00016 0.00295
F13 0.01699 0.03844 -0.04233
F14 0.00022 0.00011 0.00152
F15 0.00079 0.00045 -0.00125
F16 -0.00009 0.00063 0.00237
F17 0.00014 -0.00160 0.00084
F18 0.00037 -0.00079 -0.00039
F19 -0.00138 0.00550 -0.00828
F20 -0.00029 0.00134 -0.00375
F21 0.00560 -0.00139 -0.00382
F22 -0.00013 -0.00004 -0.00141
F23 -0.00079 -0.00168 -0.00211
F24 0.00031 0.00138 -0.00146
F25 -0.00070 -0.00024 -0.00042
F26 -0.02163 -0.01029 -0.00180
F27 0.00143 0.00073 0.00015
F28 0.00020 0.00051 -0.00140
F29 -0.00026 0.00086 0.00014
F30 0.00036 0.00111 0.00109
F31 0.00021 -0.00067 -0.00254
F32 -0.00032 -0.00098 -0.00079
F33 0.00013 0.00072 0.00073
F34 0.00108 0.00100 0.00055
F35 0.00029 -0.00017 0.00027
F36 0.03077 -0.00775 -0.00608
Na1 0.00540 -0.00367 -0.00307
Na2 -0.00158 0.00121 -0.00314
Na3 0.00019 0.00307 0.00101
Na4 -0.00014 -0.00105 0.00139
Na5 0.00119 -0.00344 0.00048
Na6 -0.00082 0.00067 0.00053
Na7 -0.00032 -0.00099 -0.00062
Si1 0.00180 0.00128 -0.00323
Si2 -0.00558 -0.00289 -0.00813
Si3 0.00090 0.00029 0.00314
Si4 0.02467 0.04395 -0.05390
Si5 -0.00348 -0.00281 -0.00210
Si6 -0.00115 -0.00138 0.00319
K1 -0.00017 -0.00126 -0.00051
K2 0.00030 0.00109 0.00015
K3 0.00061 0.00039 -0.00630

F3 moved by 0.01500 0.00000 0.00003; energy -51448.619520
Li1 -0.00082 0.00036 0.00004
Li2 -0.00089 0.00066 -0.00033
Li3 -0.00050 0.00218 -0.00079
Li4 -0.00177 -0.00400 0.00032
Li5 0.00083 0.00022 0.00039
Li6 -0.00009 0.00115 0.00031
Li7 -0.00039 0.00067 -0.00042
Li8 -0.00798 -0.00102 -0.00081
O1 0.00016 0.00020 0.00109
O2 0.00619 -0.00666 0.00228
O3 0.00090 -0.00010 0.00066
F1 0.00167 -0.00047 0.00215
F2 0.00070 0.00043 0.00030
F3 -0.20647 0.07339 -0.03567
F4 0.00150 -0.00059 -0.00041
F5 -0.00034 -0.00011 0.00044
F6 -0.00043 -0.00076 -0.00003
F7 0.00040 -0.00018 0.00056
F8 0.00166 0.00084 -0.00009
F9 0.00398 -0.02319 -0.00839
F10 0.00097 0.00019 -0.00086
F11 0.00034 0.00007 0.00109
F12 -0.00091 0.00094 0.00009
F13 0.00039 0.00055 0.00002
F14 -0.00071 -0.00037 0.00051
F15 -0.00635 -0.00467 0.00381
F16 -0.00076 0.00018 0.00122
F17 0.00259 -0.00054 0.00114
F18 0.01169 0.00622 -0.00136
F19 0.00034 -0.00004 0.00009
F20 0.00001 -0.00073 0.00044
F21 -0.00064 -0.00191 -0.00191
F22 -0.00044 0.00059 -0.00013
F23 0.00406 -0.00032 -0.00053
F24 -0.00050 -0.00090 0.00027
F25 0.06175 -0.00126 -0.01715
F26 0.00090 0.00075 0.00040
F27 0.00034 -0.00041 0.00108
F28 0.00061 0.00141 -0.00038
F29 0.00051 -0.00097 0.00064
F30 -0.00035 0.00016 0.00004
F31 0.00200 -0.00018 -0.00015
F32 0.02507 0.00412 0.03354
F33 -0.00033 -0.00088 0.00090
F34 -0.00002 -0.00145 0.00099
F35 0.00145 0.00009 -0.00029
F36 0.00040 0.00095 0.00028
Na1 -0.00037 -0.00073 -0.00096
Na2 0.00087 -0.00098 0.00016
Na3 0.00119 0.00010 0.00295
Na4 -0.00057 0.00097 0.00008
Na5 -0.00011 0.00060 -0.00074
Na6 -0.00117 0.00012 0.00241
Na7 -0.00093 0.00123 -0.00130
Si1 -0.00288 0.00282 -0.00266
Si2 0.00035 -0.00007 -0.00250
Si3 0.10986 -0.04377 0.02437
Si4 -0.00165 -0.00176 -0.00055
Si5 -0.00024 0.00131 -0.00296
Si6 -0.01168 -0.00536 0.00222
K1 0.00028 0.00051 -0.00035
K2 0.00447 0.00293 -0.00216
K3 0.00171 -0.00259 -0.00346

F3 moved by -0.01500 0.00000 -0.00003; energy -51448.619458
Li1 0.00011 0.00058 0.00032
Li2 0.00044 0.00012 -0.00025
Li3 -0.00047 -0.00037 0.00055
Li4 0.00265 0.00414 0.00078
Li5 -0.00021 -0.00026 0.00037
Li6 -0.00161 -0.00072 0.00033
Li7 0.00034 -0.00072 -0.00115
Li8 0.00960 0.00198 0.00090
O1 -0.00075 -0.00034 -0.00061
O2 -0.00863 0.00353 -0.00178
O3 -0.00057 -0.00042 0.00066
F1 -0.00122 0.00044 -0.00086
F2 -0.00047 -0.00019 0.00018
F3 0.21807 -0.08094 0.03967
F4 -0.00079 0.00123 -0.00051
F5 0.00031 0.00086 0.00015
F6 0.00012 -0.00020 -0.00006
F7 0.00021 0.00107 0.00155
F8 -0.00146 -0.00050 0.00059
F9 -0.00342 0.02397 0.00837
F10 -0.00115 0.00021 -0.00020
F11 -0.00025 0.00003 -0.00004
F12 -0.00014 0.00066 0.00071
F13 -0.00021 0.00017 -0.00021
F14 0.00038 -0.00024 0.00074
F15 0.00788 0.00484 -0.00523
F16 0.00057 -0.00002 0.00034
F17 -0.00302 -0.00036 -0.00018
F18 -0.01052 -0.00651 0.00117
F19 -0.00016 0.00051 0.00019
F20 -0.00023 -0.00022 0.00022
F21 0.00121 0.00215 0.00160
F22 0.00047 -0.00078 0.00029
F23 -0.00460 0.00012 -0.00032
F24 0.00002 0.00141 -0.00024
F25 -0.06556 0.00179 0.01787
F26 -0.00053 -0.00058 -0.00101
F27 0.00015 0.00008 0.00075
F28 -0.00007 -0.00118 -0.00003
F29 -0.00069 -0.00051 -0.00012
F30 -0.00007 0.00076 0.00018
F31 -0.00209 -0.00045 -0.00068
F32 -0.02619 -0.00434 -0.03582
F33 0.00003 -0.00047 0.00032
F34 0.00024 -0.00004 -0.00033
F35 -0.00123 -0.00080 0.00142
F36 -0.00049 0.00033 -0.00006
Na1 0.00016 -0.00053 -0.00071
Na2 -0.00086 0.00002 -0.00016
Na3 -0.00066 -0.00001 -0.00177
Na4 0.00042 -0.00236 -0.00031
Na5 0.00019 -0.00029 -0.00037
Na6 0.00191 -0.00169 -0.00265
Na7 0.00159 -0.00057 0.00175
Si1 0.00503 0.00230 0.00011
Si2 -0.00119 -0.00095 -0.00190
Si3 -0.11725 0.04923 -0.02561
Si4 0.00288 -0.00023 0.00086
Si5 -0.00167 -0.00089 -0.00197
Si6 0.00961 0.00429 -0.00103
K1 -0.00101 0.00038 0.00034
K2 -0.00384 -0.00032 0.00081
K3 -0.00153 0.00172 0.00202

F3 moved by -0.00223 0.01483 -0.00003; energy -51448.619818
Li1 -0.00043 -0.00068 -0.00044
Li2 -0.00056 -0.00104 -0.00027
Li3 0.00151 -0.00215 0.00116
Li4 -0.00065 0.00103 -0.00089
Li5 -0.00040 -0.00240 0.00046
Li6 -0.00102 -0.00282 -0.00028
Li7 0.00066 -0.00143 -0.00154
Li8 0.00400 0.00242 0.00046
O1 -0.00063 0.00000 0.00064
O2 -0.00921 -0.00132 -0.00176
O3 -0.00040 -0.00062 -0.00019
F1 -0.00143 0.00001 -0.00143
F2 -0.00013 0.00015 0.00091
F3 0.11190 -0.15442 0.03542
F4 0.00013 0.00197 -0.00077
F5 0.00011 0.00191 -0.00014
F6 -0.00014 0.00015 -0.00041
F7 -0.00030 0.00214 0.00237
F8 -0.00049 -0.00014 -0.00054
F9 -0.02808 0.04548 0.02065
F10 -0.00049 0.00001 0.00007
F11 0.00022 -0.00025 -0.00037
F12 -0.00059 0.00030 0.00105
F13 0.00025 0.00053 0.00058
F14 -0.00004 -0.00034 0.00075
F15 -0.00816 0.03128 -0.03667
F16 0.00055 -0.00063 -0.00103
F17 -0.00115 -0.00151 -0.00015
F18 -0.00127 -0.00450 0.00054
F19 0.00014 0.00157 0.00020
F20 0.00004 0.00109 0.00038
F21 -0.00015 0.00330 0.00308
F22 0.00149 0.00200 0.00094
F23 -0.00245 -0.00002 -0.00005
F24 -0.00056 0.00353 -0.00033
F25 -0.00997 -0.01058 0.00217
F26 0.00033 -0.00009 0.00052
F27 0.00024 0.00083 0.00095
F28 0.00181 0.00020 -0.00031
F29 -0.00039 -0.00036 -0.00090
F30 -0.00036 0.00141 0.00041
F31 -0.00131 -0.00025 0.00008
F32 0.00241 -0.01091 0.00131
F33 -0.00009 -0.00010 -0.00038
F34 -0.00023 0.00090 -0.00159
F35 0.00031 -0.00091 -0.00015
F36 -0.00025 0.00071 0.00069
Na1 -0.00011 -0.00110 -0.00086
Na2 -0.00045 -0.00051 -0.00151
Na3 0.00145 0.00394 -0.00189
Na4 0.00136 -0.00442 -0.00069
Na5 0.00018 -0.00079 -0.00024
Na6 0.00212 0.00038 -0.00214
Na7 0.00101 0.00106 0.00146
Si1 0.00299 0.00410 0.00240
Si2 -0.00060 -0.00130 -0.00019
Si3 -0.06151 0.09132 -0.02047
Si4 0.00099 -0.00081 -0.00188
Si5 -0.00081 -0.00274 -0.00240
Si6 0.00253 0.00108 0.00044
K1 -0.00124 0.00007 0.00262
K2 -0.00132 0.00144 0.00152
K3 -0.00152 0.00280 -0.00145

F3 moved by 0.00223 -0.01483 0.00003; energy -51448.619860
Li1 -0.00028 0.00164 0.00080
Li2 0.00013 0.00181 -0.00031
Li3 -0.00243 0.00395 -0.00140
Li4 0.00157 -0.00097 0.00201
Li5 0.00100 0.00236 0.00030
Li6 -0.00067 0.00328 0.00094
Li7 -0.00073 0.00137 -0.00003
Li8 -0.00240 -0.00156 -0.00035
O1 0.00003 -0.00016 -0.00012
O2 0.00665 -0.00192 0.00229
O3 0.00070 0.00011 0.00149
F1 0.00192 -0.00001 0.00273
F2 0.00038 0.00010 -0.00042
F3 -0.10379 0.14809 -0.03284
F4 0.00056 -0.00136 -0.00015
F5 -0.00014 -0.00118 0.00075
F6 -0.00017 -0.00111 0.00032
F7 0.00090 -0.00125 -0.00023
F8 0.00070 0.00045 0.00107
F9 0.02736 -0.04315 -0.01982
F10 0.00031 0.00040 -0.00111
F11 -0.00012 0.00036 0.00140
F12 -0.00047 0.00130 -0.00025
F13 -0.00006 0.00019 -0.00075
F14 -0.00030 -0.00027 0.00051
F15 0.00937 -0.02996 0.03378
F16 -0.00075 0.00082 0.00261
F17 0.00072 0.00065 0.00103
F18 0.00211 0.00398 -0.00066
F19 0.00005 -0.00109 0.00008
F20 -0.00026 -0.00204 0.00027
F21 0.00077 -0.00309 -0.00345
F22 -0.00152 -0.00220 -0.00080
F23 0.00192 -0.00013 -0.00079
F24 0.00007 -0.00302 0.00035
F25 0.00929 0.01096 -0.00246
F26 0.00004 0.00028 -0.00112
F27 0.00025 -0.00117 0.00089
F28 -0.00125 -0.00001 -0.00009
F29 0.00022 -0.00112 0.00142
F30 -0.00007 -0.00048 -0.00020
F31 0.00119 -0.00042 -0.00093
F32 -0.00268 0.01092 -0.00220
F33 -0.00022 -0.00127 0.00162
F34 0.00044 -0.00238 0.00224
F35 -0.00011 0.00023 0.00127
F36 0.00016 0.00056 -0.00048
Na1 -0.00010 -0.00016 -0.00080
Na2 0.00048 -0.00046 0.00152
Na3 -0.00116 -0.00379 0.00329
Na4 -0.00149 0.00302 0.00046
Na5 -0.00011 0.00110 -0.00088
Na6 -0.00135 -0.00191 0.00194
Na7 -0.00033 -0.00036 -0.00104
Si1 -0.00085 0.00094 -0.00489
Si2 -0.00020 0.00027 -0.00419
Si3 0.05590 -0.08949 0.02047
Si4 0.00024 -0.00119 0.00216
Si5 -0.00107 0.00320 -0.00260
Si6 -0.00453 -0.00189 0.00070
K1 0.00047 0.00083 -0.00262
K2 0.00189 0.00101 -0.00280
K3 0.00165 -0.00365 0.00007

F3 moved by -0.00005 -0.00699 0.01327; energy -51448.620053
Li1 -0.00041 0.00084 0.00071
Li2 -0.00001 0.00103 0.00029
Li3 -0.00288 0.00417 -0.00050
Li4 -0.00059 -0.00309 0.00291
Li5 0.00080 0.00157 0.00103
Li6 -0.00105 0.00119 0.00103
Li7 -0.00003 0.00012 -0.00097
Li8 -0.00008 0.00007 0.00153
O1 -0.00016 0.00025 0.00184
O2 0.00565 -0.00361 -0.00264
O3 0.00059 -0.00028 0.00252
F1 0.00185 -0.00065 0.00259
F2 0.00053 0.00083 0.00090
F3 -0.06567 0.08913 -0.10753
F4 0.00062 -0.00109 -0.00070
F5 -0.00021 -0.00085 0.00132
F6 0.00004 -0.00092 0.00117
F7 0.00020 0.00049 0.00136
F8 0.00011 -0.00014 0.00033
F9 0.00303 0.00020 -0.01112
F10 -0.00007 0.00096 0.00029
F11 -0.00004 -0.00016 0.00197
F12 -0.00091 0.00117 0.00133
F13 0.00041 0.00074 0.00046
F14 0.00022 -0.00022 0.00234
F15 0.01347 -0.04492 0.03273
F16 -0.00122 0.00029 0.00402
F17 0.00091 -0.00036 0.00146
F18 0.00031 0.00188 -0.00230
F19 -0.00003 -0.00035 0.00008
F20 -0.00011 -0.00135 -0.00009
F21 0.00011 0.00072 -0.00128
F22 -0.00080 -0.00077 -0.00171
F23 0.00065 0.00017 -0.00213
F24 0.00008 -0.00174 -0.00056
F25 -0.01943 0.00575 -0.00531
F26 0.00066 0.00097 0.00041
F27 0.00011 -0.00083 0.00135
F28 -0.00067 -0.00009 -0.00121
F29 0.00021 -0.00179 0.00187
F30 -0.00016 0.00020 0.00079
F31 0.00024 -0.00032 -0.00215
F32 0.03133 0.00914 0.02035
F33 -0.00017 -0.00161 0.00212
F34 0.00052 -0.00293 0.00294
F35 -0.00024 -0.00052 0.00133
F36 0.00013 0.00147 0.00074
Na1 -0.00014 -0.00061 -0.00145
Na2 0.00031 -0.00166 -0.00080
Na3 -0.00167 -0.00158 0.00728
Na4 -0.00031 0.00039 0.00077
Na5 -0.00012 0.00102 -0.00115
Na6 0.00060 -0.00223 -0.00011
Na7 -0.00102 0.00106 -0.00211
Si1 -0.00085 0.00328 -0.00624
Si2 0.00045 0.00071 -0.00801
Si3 0.03805 -0.05405 0.06731
Si4 -0.00041 -0.00336 -0.00227
Si5 -0.00076 0.00187 -0.00610
Si6 -0.00326 -0.00016 0.00403
K1 0.00068 0.00193 -0.00367
K2 0.00116 0.00228 -0.00033
K3 -0.00072 -0.00370 -0.00313

F3 moved by 0.00005 0.00699 -0.01327; energy -51448.620035
Li1 -0.00030 0.00012 -0.00035
Li2 -0.00042 -0.00026 -0.00087
Li3 0.00197 -0.00239 0.00024
Li4 0.00150 0.00320 -0.00182
Li5 -0.00019 -0.00161 -0.00028
Li6 -0.00065 -0.00076 -0.00038
Li7 -0.00002 -0.00019 -0.00061
Li8 0.00168 0.00081 -0.00141
O1 -0.00045 -0.00041 -0.00133
O2 -0.00819 0.00039 0.00323
O3 -0.00029 -0.00023 -0.00122
F1 -0.00135 0.00064 -0.00129
F2 -0.00028 -0.00058 -0.00041
F3 0.07103 -0.09289 0.10979
F4 0.00008 0.00170 -0.00021
F5 0.00018 0.00157 -0.00071
F6 -0.00034 -0.00003 -0.00124
F7 0.00041 0.00038 0.00075
F8 0.00011 0.00045 0.00021
F9 -0.00249 0.00004 0.01096
F10 -0.00012 -0.00055 -0.00133
F11 0.00014 0.00027 -0.00093
F12 -0.00016 0.00045 -0.00053
F13 -0.00023 -0.00002 -0.00065
F14 -0.00055 -0.00040 -0.00108
F15 -0.01252 0.04732 -0.03579
F16 0.00100 -0.00011 -0.00240
F17 -0.00131 -0.00050 -0.00058
F18 0.00055 -0.00239 0.00217
F19 0.00022 0.00083 0.00021
F20 -0.00011 0.00039 0.00074
F21 0.00049 -0.00046 0.00098
F22 0.00079 0.00059 0.00184
F23 -0.00122 -0.00032 0.00130
F24 -0.00057 0.00227 0.00060
F25 0.01860 -0.00516 0.00489
F26 -0.00029 -0.00079 -0.00101
F27 0.00038 0.00048 0.00047
F28 0.00124 0.00028 0.00081
F29 -0.00038 0.00030 -0.00135
F30 -0.00026 0.00074 -0.00056
F31 -0.00034 -0.00035 0.00131
F32 -0.03263 -0.00954 -0.02192
F33 -0.00013 0.00022 -0.00089
F34 -0.00032 0.00146 -0.00229
F35 0.00045 -0.00017 -0.00023
F36 -0.00021 -0.00020 -0.00052
Na1 -0.00006 -0.00065 -0.00022
Na2 -0.00030 0.00070 0.00080
Na3 0.00203 0.00170 -0.00589
Na4 0.00017 -0.00175 -0.00100
Na5 0.00019 -0.00070 0.00005
Na6 0.00015 0.00068 -0.00007
Na7 0.00170 -0.00037 0.00253
Si1 0.00297 0.00179 0.00374
Si2 -0.00123 -0.00178 0.00358
Si3 -0.04079 0.05457 -0.06517
Si4 0.00165 0.00136 0.00255
Si5 -0.00113 -0.00138 0.00114
Si6 0.00123 -0.00068 -0.00292
K1 -0.00146 -0.00103 0.00368
K2 -0.00060 0.00012 -0.00088
K3 0.00086 0.00281 0.00173

F4 moved by 0.01500 0.00000 0.00003; energy -51448.620176
Li1 0.00092 0.00226 0.00472
Li2 0.00066 0.00229 -0.00010
Li3 0.00176 0.00065 0.00324
Li4 0.00123 0.00027 0.00075
Li5 -0.00675 0.00390 -0.00023
Li6 -0.00181 -0.00408 0.00126
Li7 -0.00150 -0.00013 -0.00085
Li8 0.00177 0.00005 0.00019
O1 -0.00088 -0.00026 0.00019
O2 0.00796 -0.04173 0.00080
O3 -0.00126 -0.00068 -0.00061
F1 0.00041 0.00004 0.00079
F2 0.00026 0.00024 0.00015
F3 0.00135 -0.00022 0.00019
F4 -0.12106 -0.03461 0.01514
F5 0.00010 0.00048 0.00091
F6 0.00124 -0.00026 -0.00040
F7 0.00009 0.00041 0.00135
F8 0.00317 0.02182 0.01437
F9 0.00189 0.00025 0.00118
F10 -0.00050 0.00069 -0.00040
F11 -0.00016 -0.00005 0.00085
F12 -0.00017 0.00111 -0.00043
F13 -0.00013 0.00037 -0.00091
F14 0.00004 -0.00021 0.00081
F15 0.00397 0.00023 -0.00111
F16 0.00027 0.00010 0.00027
F17 -0.00058 -0.00003 0.00003
F18 -0.00237 0.00344 -0.00070
F19 0.00407 -0.00406 0.00187
F20 0.00160 -0.00288 -0.00104
F21 0.00108 0.00094 -0.00044
F22 -0.00154 0.00156 0.00042
F23 -0.00080 -0.00010 -0.00044
F24 0.01576 0.00479 0.00099
F25 -0.00073 -0.00127 0.00193
F26 -0.00037 0.00015 -0.00066
F27 -0.00067 -0.00037 0.00116
F28 0.04705 0.02523 -0.02065
F29 -0.00045 -0.00120 0.00090
F30 0.00082 0.00226 -0.00429
F31 -0.00932 0.00312 -0.00547
F32 0.00121 -0.00261 -0.00171
F33 -0.00014 -0.00085 0.00062
F34 0.00088 -0.00070 -0.00231
F35 -0.00026 -0.00052 0.00061
F36 -0.00029 0.00067 -0.00027
Na1 0.00153 0.00035 -0.00179
Na2 -0.00001 -0.00093 0.00039
Na3 -0.00057 -0.00097 0.00068
Na4 0.00012 -0.00010 -0.00481
Na5 -0.00033 0.00034 -0.00040
Na6 0.00109 -0.00107 0.00007
Na7 0.00211 0.00060 0.00081
Si1 0.00251 0.00311 -0.00133
Si2 -0.00184 -0.00095 0.00268
Si3 -0.00893 0.00241 -0.00237
Si4 0.00183 -0.00134 0.00109
Si5 -0.00047 0.00038 -0.00326
Si6 0.05773 0.01706 -0.00241
K1 -0.00227 0.00053 -0.00104
K2 0.00020 0.00107 -0.00111
K3 -0.00066 -0.00097 0.00007

F4 moved by -0.01500 0.00000 -0.00003; energy -51448.620165
Li1 -0.00168 -0.00129 -0.00435
Li2 -0.00110 -0.00153 -0.00048
Li3 -0.00162 0.00089 -0.00386
Li4 -0.00031 -0.00015 0.00035
Li5 0.00733 -0.00396 0.00098
Li6 0.00011 0.00445 -0.00060
Li7 0.00144 0.00005 -0.00072
Li8 -0.00011 0.00085 -0.00009
O1 0.00028 0.00011 0.00031
O2 -0.01091 0.03836 -0.00035
O3 0.00154 0.00016 0.00189
F1 0.00006 -0.00004 0.00049
F2 -0.00001 0.00001 0.00033
F3 -0.00093 -0.00012 -0.00039
F4 0.12200 0.03793 -0.01621
F5 -0.00013 0.00026 -0.00030
F6 -0.00154 -0.00070 0.00030
F7 0.00051 0.00048 0.00076
F8 -0.00278 -0.02162 -0.01395
F9 -0.00161 0.00046 -0.00122
F10 0.00032 -0.00027 -0.00065
F11 0.00026 0.00015 0.00018
F12 -0.00089 0.00050 0.00121
F13 0.00031 0.00035 0.00073
F14 -0.00038 -0.00040 0.00044
F15 -0.00263 0.00034 -0.00069
F16 -0.00047 0.00007 0.00130
F17 0.00015 -0.00083 0.00086
F18 0.00330 -0.00390 0.00056
F19 -0.00392 0.00462 -0.00162
F20 -0.00181 0.00194 0.00171
F21 -0.00047 -0.00067 0.00012
F22 0.00152 -0.00173 -0.00026
F23 0.00022 -0.00005 -0.00038
F24 -0.01579 -0.00410 -0.00094
F25 -0.00051 0.00176 -0.00208
F26 0.00073 0.00004 0.00005
F27 0.00114 0.00003 0.00065
F28 -0.04813 -0.02606 0.02104
F29 0.00027 -0.00028 -0.00038
F30 -0.00124 -0.00131 0.00444
F31 0.00930 -0.00350 0.00422
F32 -0.00194 0.00254 0.00037
F33 -0.00016 -0.00052 0.00060
F34 -0.00068 -0.00079 0.00293
F35 0.00047 -0.00018 0.00050
F36 0.00021 0.00060 0.00047
Na1 -0.00174 -0.00159 0.00012
Na2 0.00003 -0.00004 -0.00038
Na3 0.00075 0.00121 0.00080
Na4 -0.00009 -0.00126 0.00465
Na5 0.00040 -0.00004 -0.00071
Na6 -0.00031 -0.00050 -0.00027
Na7 -0.00142 0.00008 -0.00039
Si1 -0.00034 0.00198 -0.00115
Si2 0.00104 -0.00007 -0.00701
Si3 0.01095 -0.00467 0.00537
Si4 -0.00060 -0.00066 -0.00078
Si5 -0.00141 0.00007 -0.00169
Si6 -0.05983 -0.01956 0.00384
K1 0.00150 0.00037 0.00105
K2 0.00042 0.00159 -0.00029
K3 0.00077 0.00011 -0.00152

F4 moved by -0.00223 0.01483 -0.00003; energy -51448.619265
Li1 0.00100 0.00555 -0.00310
Li2 0.00325 -0.00483 -0.00203
Li3 -0.00548 0.01486 0.00101
Li4 0.00067 -0.00434 0.00117
Li5 0.00178 0.00390 -0.00083
Li6 -0.00616 -0.00533 0.00208
Li7 0.00057 -0.00126 0.00071
Li8 0.00050 -0.00246 0.00092
O1 -0.00050 0.00033 0.00126
O2 -0.04506 0.06323 -0.00487
O3 -0.00073 -0.00131 -0.00149
F1 0.00055 0.00047 0.00089
F2 0.00042 0.00107 -0.00060
F3 -0.00085 0.00137 -0.00090
F4 -0.01555 -0.24490 0.03012
F5 0.00002 0.00028 0.00157
F6 0.00010 -0.00159 -0.00133
F7 0.00035 -0.00060 0.00102
F8 0.01684 0.01918 0.01783
F9 -0.00235 -0.00102 -0.00360
F10 -0.00062 0.00195 0.00043
F11 0.00011 -0.00052 -0.00029
F12 0.00000 0.00137 -0.00161
F13 0.00018 0.00010 0.00014
F14 0.00009 -0.00011 0.00148
F15 -0.00327 -0.00034 0.00046
F16 0.00011 -0.00024 0.00028
F17 -0.00030 0.00099 -0.00115
F18 0.00347 0.00403 -0.00194
F19 -0.00650 0.00396 -0.00236
F20 -0.00258 -0.00103 0.00298
F21 0.00084 0.00236 -0.00070
F22 0.00053 0.00946 0.00108
F23 -0.00081 0.00319 -0.00021
F24 0.00744 -0.00227 0.00066
F25 -0.00083 0.00460 -0.00410
F26 -0.00034 0.00179 -0.00156
F27 0.00111 -0.00071 0.00432
F28 0.01405 -0.00456 -0.00507
F29 -0.00021 -0.00159 0.00150
F30 0.00394 0.00105 -0.00778
F31 0.00380 0.00796 -0.02635
F32 -0.00299 0.00767 0.00201
F33 -0.00013 -0.00025 0.00162
F34 0.00004 -0.00386 0.00103
F35 -0.00028 0.00040 0.00072
F36 0.00015 0.00060 -0.00120
Na1 0.00167 -0.00200 0.00507
Na2 -0.00004 -0.00194 0.00064
Na3 -0.00026 -0.00270 0.00031
Na4 -0.00242 0.00515 -0.00369
Na5 0.00014 -0.00012 -0.00186
Na6 0.00097 -0.00134 0.00259
Na7 0.00121 -0.00028 -0.00347
Si1 0.00184 0.00257 -0.00017
Si2 -0.00257 0.00446 0.00425
Si3 0.01928 -0.01102 0.01081
Si4 0.00108 -0.00356 0.00123
Si5 -0.00208 0.00113 -0.00684
Si6 0.01610 0.13058 -0.01076
K1 -0.00127 0.00173 -0.00165
K2 -0.00001 -0.00067 -0.00165
K3 -0.00017 -0.00061 0.00092

F4 moved by 0.00223 -0.01483 0.00003; energy -51448.619179
Li1 -0.00173 -0.00455 0.00349
Li2 -0.00361 0.00554 0.00142
Li3 0.00488 -0.01309 -0.00140
Li4 0.00027 0.00446 -0.00005
Li5 -0.00115 -0.00388 0.00157
Li6 0.00436 0.00575 -0.00141
Li7 -0.00061 0.00121 -0.00228
Li8 0.00117 0.00336 -0.00083
O1 -0.00010 -0.00048 -0.00078
O2 0.04397 -0.06878 0.00544
O3 0.00104 0.00078 0.00280
F1 -0.00009 -0.00048 0.00039
F2 -0.00018 -0.00082 0.00108
F3 0.00129 -0.00170 0.00071
F4 0.02037 0.26197 -0.03361
F5 -0.00005 0.00046 -0.00098
F6 -0.00041 0.00062 0.00125
F7 0.00026 0.00148 0.00108
F8 -0.01702 -0.01911 -0.01768
F9 0.00268 0.00180 0.00362
F10 0.00043 -0.00154 -0.00149
F11 -0.00001 0.00062 0.00132
F12 -0.00106 0.00023 0.00241
F13 -0.00001 0.00062 -0.00033
F14 -0.00043 -0.00049 -0.00023
F15 0.00470 0.00099 -0.00228
F16 -0.00031 0.00040 0.00131
F17 -0.00013 -0.00186 0.00205
F18 -0.00261 -0.00448 0.00182
F19 0.00653 -0.00343 0.00259
F20 0.00231 0.00006 -0.00230
F21 -0.00023 -0.00212 0.00038
F22 -0.00050 -0.00944 -0.00090
F23 0.00022 -0.00334 -0.00061
F24 -0.00799 0.00267 -0.00063
F25 -0.00041 -0.00414 0.00402
F26 0.00070 -0.00161 0.00093
F27 -0.00061 0.00036 -0.00248
F28 -0.01313 0.00502 0.00453
F29 0.00003 0.00011 -0.00098
F30 -0.00431 -0.00016 0.00792
F31 -0.00399 -0.00856 0.02585
F32 0.00231 -0.00784 -0.00340
F33 -0.00017 -0.00111 -0.00040
F34 0.00014 0.00237 -0.00033
F35 0.00048 -0.00109 0.00041
F36 -0.00024 0.00067 0.00140
Na1 -0.00187 0.00078 -0.00670
Na2 0.00005 0.00099 -0.00062
Na3 0.00045 0.00293 0.00117
Na4 0.00232 -0.00650 0.00353
Na5 -0.00006 0.00042 0.00075
Na6 -0.00020 -0.00023 -0.00281
Na7 -0.00052 0.00093 0.00391
Si1 0.00032 0.00251 -0.00234
Si2 0.00176 -0.00542 -0.00867
Si3 -0.01755 0.00871 -0.00796
Si4 0.00017 0.00156 -0.00088
Si5 0.00017 -0.00069 0.00191
Si6 -0.02370 -0.14570 0.01472
K1 0.00051 -0.00084 0.00165
K2 0.00061 0.00332 0.00023
K3 0.00029 -0.00026 -0.00236

F4 moved by -0.00005 -0.00699 0.01327; energy -51448.619915
Li1 0.00272 -0.00402 -0.00267
Li2 -0.00160 0.00194 0.00204
Li3 0.00479 -0.00571 0.00415
Li4 0.00036 0.00236 0.00055
Li5 0.00060 -0.00332 0.00317
Li6 0.00261 0.00447 0.00124
Li7 -0.00024 0.00119 -0.00155
Li8 0.00088 0.00257 -0.00028
O1 -0.00059 -0.00013 0.00128
O2 0.01639 -0.02826 -0.00987
O3 0.00128 0.00007 0.00421
F1 0.00024 -0.00014 0.00121
F2 -0.00034 -0.00073 0.00135
F3 0.00067 -0.00115 -0.00013
F4 0.03291 0.15642 -0.09370
F5 0.00039 0.00106 0.00031
F6 -0.00114 -0.00036 0.00091
F7 0.00073 0.00135 0.00253
F8 0.00532 0.01383 -0.00140
F9 0.00134 -0.00009 0.00037
F10 -0.00019 -0.00005 -0.00024
F11 0.00004 0.00024 0.00215
F12 -0.00124 -0.00057 0.00293
F13 -0.00007 0.00049 0.00135
F14 0.00009 0.00002 0.00102
F15 0.00242 0.00099 -0.00262
F16 -0.00066 0.00015 0.00216
F17 -0.00006 -0.00244 0.00249
F18 -0.00123 -0.00415 -0.00220
F19 0.00504 -0.00290 -0.00012
F20 -0.00070 0.00152 -0.00090
F21 -0.00013 -0.00154 -0.00016
F22 0.00002 -0.00443 -0.00177
F23 -0.00005 -0.00186 -0.00087
F24 -0.00493 0.00156 -0.00334
F25 -0.00035 -0.00165 0.00079
F26 0.00057 -0.00125 0.00095
F27 0.00098 0.00154 0.00251
F28 -0.02591 -0.00723 -0.00025
F29 0.00006 -0.00021 0.00084
F30 -0.00539 -0.00298 0.00871
F31 -0.00553 -0.03548 0.04608
F32 0.00092 -0.00390 -0.00215
F33 -0.00013 0.00026 0.00117
F34 -0.00169 0.00080 0.00244
F35 0.00023 -0.00050 0.00128
F36 -0.00032 0.00045 0.00221
Na1 -0.00263 0.00310 -0.00653
Na2 -0.00002 0.00104 -0.00099
Na3 0.00019 0.00130 0.00150
Na4 -0.00195 -0.00451 0.00258
Na5 0.00011 -0.00046 -0.00076
Na6 -0.00112 0.00146 -0.00352
Na7 0.00088 -0.00126 0.00111
Si1 -0.00003 0.00296 -0.00596
Si2 0.00340 -0.00140 -0.01184
Si3 -0.00704 0.00420 -0.00039
Si4 0.00104 0.00045 -0.00380
Si5 -0.00181 -0.00232 -0.00507
Si6 -0.02070 -0.08441 0.05845
K1 -0.00071 -0.00071 0.00005
K2 0.00038 0.00181 -0.00046
K3 0.00073 0.00052 -0.00259

F4 moved by 0.00005 0.00699 -0.01327; energy -51448.619957
Li1 -0.00341 0.00493 0.00308
Li2 0.00118 -0.00117 -0.00265
Li3 -0.00566 0.00757 -0.00452
Li4 0.00056 -0.00225 0.00054
Li5 0.00000 0.00330 -0.00244
Li6 -0.00437 -0.00407 -0.00064
Li7 0.00019 -0.00125 -0.00003
Li8 0.00077 -0.00166 0.00040
O1 -0.00001 0.00000 -0.00078
O2 -0.01905 0.02523 0.01005
O3 -0.00099 -0.00061 -0.00295
F1 0.00022 0.00012 0.00006
F2 0.00058 0.00098 -0.00086
F3 -0.00026 0.00083 -0.00008
F4 -0.02983 -0.14861 0.09077
F5 -0.00042 -0.00031 0.00028
F6 0.00087 -0.00061 -0.00099
F7 -0.00012 -0.00045 -0.00042
F8 -0.00492 -0.01323 0.00225
F9 -0.00104 0.00083 -0.00043
F10 0.00000 0.00048 -0.00080
F11 0.00005 -0.00014 -0.00113
F12 0.00020 0.00218 -0.00215
F13 0.00024 0.00024 -0.00154
F14 -0.00041 -0.00062 0.00024
F15 -0.00106 -0.00038 0.00082
F16 0.00047 0.00002 -0.00059
F17 -0.00038 0.00154 -0.00159
F18 0.00212 0.00369 0.00201
F19 -0.00494 0.00341 0.00043
F20 0.00048 -0.00248 0.00155
F21 0.00074 0.00179 -0.00014
F22 -0.00002 0.00428 0.00196
F23 -0.00053 0.00171 0.00004
F24 0.00439 -0.00110 0.00342
F25 -0.00088 0.00217 -0.00097
F26 -0.00021 0.00145 -0.00155
F27 -0.00050 -0.00186 -0.00070
F28 0.02627 0.00745 -0.00038
F29 -0.00025 -0.00129 -0.00032
F30 0.00514 0.00404 -0.00873
F31 0.00516 0.03331 -0.04482
F32 -0.00165 0.00385 0.00081
F33 -0.00016 -0.00163 0.00005
F34 0.00194 -0.00232 -0.00181
F35 -0.00002 -0.00021 -0.00017
F36 0.00022 0.00084 -0.00199
Na1 0.00248 -0.00440 0.00493
Na2 0.00003 -0.00202 0.00100
Na3 -0.00001 -0.00108 -0.00002
Na4 0.00196 0.00311 -0.00262
Na5 -0.00003 0.00077 -0.00034
Na6 0.00186 -0.00301 0.00330
Na7 -0.00018 0.00194 -0.00070
Si1 0.00221 0.00218 0.00351
Si2 -0.00430 0.00043 0.00756
Si3 0.00904 -0.00653 0.00341
Si4 0.00022 -0.00251 0.00410
Si5 -0.00008 0.00273 0.00014
Si6 0.01639 0.07727 -0.05708
K1 -0.00006 0.00162 -0.00006
K2 0.00024 0.00086 -0.00093
K3 -0.00059 -0.00139 0.00115

F5 moved by 0.01500 0.00000 0.00003; energy -51448.619605
Li1 -0.00653 -0.00132 -0.00177
Li2 -0.00195 0.00004 0.00013
Li3 0.00001 0.00143 0.00045
Li4 0.00013 -0.00001 0.00096
Li5 -0.00051 0.00090 0.00230
Li6 0.00008 -0.00003 0.00101
Li7 0.00006 -0.00017 -0.00029
Li8 0.00028 -0.00005 0.00031
O1 0.00479 0.00423 -0.00495
O2 -0.00147 -0.00156 0.00023
O3 0.00139 0.00019 0.00111
F1 0.00470 0.00620 0.00222
F2 0.00054 0.00006 0.00038
F3 -0.00011 -0.00010 -0.00027
F4 0.00047 0.00037 0.00003
F5 -0.19597 -0.03867 0.05111
F6 -0.00071 -0.00062 -0.00053
F7 -0.00091 0.02315 -0.00601
F8 0.00038 0.00014 0.00032
F9 -0.00036 0.00002 -0.00004
F10 0.00147 -0.00008 -0.00057
F11 0.00020 0.00101 0.00158
F12 -0.00077 0.00177 -0.00007
F13 0.00444 -0.00096 0.00170
F14 -0.00996 -0.00045 -0.00022
F15 0.00049 0.00010 -0.00111
F16 -0.00057 -0.00046 0.00099
F17 0.00069 0.00095 0.00027
F18 0.00073 0.00011 0.00001
F19 0.00050 0.00036 -0.00069
F20 0.00725 -0.00141 -0.00203
F21 -0.00004 0.00045 -0.00082
F22 -0.00012 -0.00035 0.00052
F23 0.00027 0.00033 -0.00093
F24 -0.00138 -0.00060 -0.00191
F25 -0.00060 0.00029 -0.00013
F26 0.00074 0.00090 -0.00130
F27 0.06681 0.01943 0.01118
F28 0.00132 -0.00053 -0.00028
F29 0.00207 -0.00013 0.00148
F30 -0.00022 0.00038 -0.00023
F31 0.00052 0.00092 0.00116
F32 -0.00048 -0.00016 -0.00120
F33 0.02318 -0.01918 -0.02945
F34 0.00013 -0.00210 -0.00025
F35 0.00215 -0.00056 0.00044
F36 0.00125 0.00128 0.00015
Na1 -0.00044 -0.00094 -0.00073
Na2 0.00063 -0.00104 0.00122
Na3 0.00022 -0.00014 0.00110
Na4 0.00731 0.00296 0.00080
Na5 0.01991 0.00401 0.00140
Na6 0.00010 -0.00227 -0.00056
Na7 -0.00147 0.00058 0.00178
Si1 -0.00538 -0.00127 -0.00393
Si2 -0.00048 0.00045 -0.00181
Si3 0.00168 -0.00081 0.00234
Si4 -0.00675 -0.00296 -0.00054
Si5 0.07529 0.00917 -0.02264
Si6 -0.00258 -0.00086 -0.00095
K1 0.00160 0.00014 -0.00128
K2 0.00549 -0.00222 -0.00025
K3 0.00026 -0.00032 -0.00096

F5 moved by -0.01500 0.00000 -0.00003; energy -51448.619574
Li1 0.00581 0.00232 0.00215
Li2 0.00149 0.00070 -0.00068
Li3 -0.00095 0.00036 -0.00070
Li4 0.00078 0.00014 0.00014
Li5 0.00114 -0.00093 -0.00150
Li6 -0.00179 0.00047 -0.00038
Li7 -0.00011 0.00010 -0.00129
Li8 0.00137 0.00096 -0.00020
O1 -0.00531 -0.00439 0.00547
O2 -0.00106 -0.00162 0.00031
O3 -0.00106 -0.00069 0.00020
F1 -0.00422 -0.00612 -0.00093
F2 -0.00031 0.00017 0.00012
F3 0.00053 -0.00025 0.00008
F4 0.00024 0.00026 -0.00095
F5 0.20217 0.04178 -0.05625
F6 0.00040 -0.00034 0.00044
F7 0.00183 -0.02208 0.00808
F8 -0.00017 0.00018 0.00020
F9 0.00067 0.00072 0.00003
F10 -0.00165 0.00048 -0.00046
F11 -0.00011 -0.00089 -0.00054
F12 -0.00030 -0.00016 0.00086
F13 -0.00423 0.00163 -0.00182
F14 0.00964 -0.00002 0.00089
F15 0.00090 0.00050 -0.00070
F16 0.00037 0.00062 0.00057
F17 -0.00112 -0.00182 0.00063
F18 0.00016 -0.00060 -0.00015
F19 -0.00031 0.00012 0.00096
F20 -0.00741 0.00046 0.00259
F21 0.00064 -0.00020 0.00051
F22 0.00015 0.00016 -0.00036
F23 -0.00084 -0.00049 0.00010
F24 0.00087 0.00113 0.00196
F25 -0.00063 0.00018 0.00000
F26 -0.00037 -0.00072 0.00071
F27 -0.06913 -0.02059 -0.00988
F28 -0.00075 0.00073 -0.00014
F29 -0.00224 -0.00132 -0.00095
F30 -0.00019 0.00055 0.00045
F31 -0.00061 -0.00158 -0.00200
F32 -0.00022 0.00005 -0.00016
F33 -0.02381 0.01832 0.03141
F34 0.00008 0.00063 0.00089
F35 -0.00192 -0.00012 0.00067
F36 -0.00132 -0.00001 0.00006
Na1 0.00023 -0.00032 -0.00093
Na2 -0.00062 0.00005 -0.00120
Na3 -0.00001 0.00038 0.00039
Na4 -0.00741 -0.00443 -0.00109
Na5 -0.01747 -0.00327 -0.00215
Na6 0.00065 0.00070 0.00033
Na7 0.00214 0.00010 -0.00135
Si1 0.00751 0.00629 0.00143
Si2 -0.00035 -0.00150 -0.00258
Si3 0.00017 -0.00141 0.00059
Si4 0.00793 0.00101 0.00075
Si5 -0.08325 -0.01165 0.02354
Si6 0.00054 -0.00002 0.00211
K1 -0.00233 0.00077 0.00129
K2 -0.00487 0.00501 -0.00118
K3 -0.00013 -0.00053 -0.00050

F5 moved by -0.00223 0.01483 -0.00003; energy -51448.620257
Li1 -0.00064 0.00089 -0.00061
Li2 0.00008 0.00111 0.00002
Li3 -0.00044 0.00071 -0.00111
Li4 0.00061 -0.00018 0.00155
Li5 0.00062 0.00041 -0.00025
Li6 -0.00108 0.00085 0.00120
Li7 -0.00003 -0.00038 -0.00035
Li8 0.00077 -0.00042 0.00072
O1 0.00209 -0.00395 -0.00166
O2 -0.00119 -0.00102 0.00105
O3 0.00066 0.00163 0.00131
F1 0.00528 0.00462 0.00189
F2 0.00017 0.00053 -0.00042
F3 -0.00022 0.00130 -0.00065
F4 0.00044 0.00023 0.00019
F5 -0.00933 -0.11287 0.01704
F6 -0.00019 0.00049 0.00024
F7 0.02670 0.05011 -0.01844
F8 0.00030 0.00023 0.00100
F9 0.00010 0.00256 0.00186
F10 0.00019 -0.00029 -0.00129
F11 0.00007 0.00129 0.00143
F12 -0.00075 0.00429 -0.00065
F13 -0.00082 0.00034 -0.00083
F14 0.00242 -0.00656 -0.01472
F15 0.00045 0.00045 -0.00037
F16 -0.00092 0.00230 0.00237
F17 0.00013 0.00168 0.00008
F18 0.00062 0.00048 0.00003
F19 0.00000 0.00015 0.00010
F20 -0.00030 -0.00221 0.00082
F21 0.00035 0.00034 -0.00126
F22 -0.00072 -0.00075 -0.00146
F23 -0.00027 0.00007 -0.00118
F24 -0.00028 -0.00067 0.00107
F25 -0.00054 0.00179 -0.00059
F26 0.00011 0.00025 -0.00123
F27 0.00691 -0.00992 0.00143
F28 0.00028 0.00023 0.00038
F29 0.00019 -0.00080 0.00119
F30 -0.00015 0.00114 0.00012
F31 0.00078 0.00035 0.00124
F32 -0.00041 0.00005 -0.00119
F33 -0.02782 0.00533 0.02658
F34 -0.00008 0.00023 0.00121
F35 0.00002 0.00034 0.00067
F36 0.00104 0.00123 -0.00072
Na1 -0.00015 -0.00132 -0.00080
Na2 -0.00032 -0.00150 0.00303
Na3 0.00011 -0.00006 0.00164
Na4 0.00120 0.00633 0.00036
Na5 -0.00099 0.00392 -0.00079
Na6 -0.00064 -0.00438 -0.00090
Na7 0.00105 0.00137 -0.00110
Si1 -0.00202 -0.00215 -0.00416
Si2 0.00006 -0.00617 -0.00345
Si3 0.00116 -0.00440 0.00066
Si4 -0.00005 -0.00108 0.00326
Si5 -0.00106 0.05767 -0.00788
Si6 -0.00150 -0.00168 -0.00210
K1 -0.00108 0.00032 -0.00287
K2 -0.00180 0.00787 -0.00180
K3 0.00075 -0.00271 -0.00087

F5 moved by 0.00223 -0.01483 0.00003; energy -51448.620242
Li1 -0.00011 0.00002 0.00094
Li2 -0.00051 -0.00033 -0.00060
Li3 -0.00049 0.00108 0.00087
Li4 0.00031 0.00031 -0.00043
Li5 -0.00001 -0.00045 0.00101
Li6 -0.00062 -0.00041 -0.00054
Li7 -0.00002 0.00032 -0.00122
Li8 0.00089 0.00133 -0.00061
O1 -0.00264 0.00386 0.00212
O2 -0.00136 -0.00215 -0.00053
O3 -0.00035 -0.00215 0.00000
F1 -0.00470 -0.00452 -0.00059
F2 0.00007 -0.00027 0.00091
F3 0.00064 -0.00163 0.00044
F4 0.00026 0.00040 -0.00111
F5 0.01119 0.11460 -0.01683
F6 -0.00011 -0.00145 -0.00032
F7 -0.02711 -0.05096 0.02129
F8 -0.00009 0.00009 -0.00048
F9 0.00021 -0.00182 -0.00188
F10 -0.00037 0.00071 0.00024
F11 0.00003 -0.00118 -0.00038
F12 -0.00031 -0.00270 0.00146
F13 0.00102 0.00040 0.00065
F14 -0.00273 0.00619 0.01567
F15 0.00094 0.00016 -0.00145
F16 0.00072 -0.00213 -0.00077
F17 -0.00055 -0.00255 0.00082
F18 0.00027 -0.00096 -0.00016
F19 0.00019 0.00033 0.00018
F20 0.00010 0.00126 -0.00015
F21 0.00025 -0.00009 0.00093
F22 0.00071 0.00054 0.00159
F23 -0.00030 -0.00024 0.00034
F24 -0.00021 0.00120 -0.00104
F25 -0.00070 -0.00130 0.00044
F26 0.00026 -0.00006 0.00061
F27 -0.00586 0.00978 0.00048
F28 0.00029 -0.00002 -0.00079
F29 -0.00036 -0.00070 -0.00066
F30 -0.00027 -0.00022 0.00010
F31 -0.00089 -0.00099 -0.00208
F32 -0.00030 -0.00016 -0.00018
F33 0.02712 -0.00679 -0.02496
F34 0.00029 -0.00172 -0.00056
F35 0.00019 -0.00105 0.00046
F36 -0.00114 0.00006 0.00094
Na1 -0.00005 0.00006 -0.00087
Na2 0.00032 0.00051 -0.00304
Na3 0.00007 0.00030 -0.00014
Na4 -0.00150 -0.00804 -0.00098
Na5 0.00086 -0.00362 -0.00037
Na6 0.00141 0.00282 0.00068
Na7 -0.00038 -0.00069 0.00156
Si1 0.00414 0.00723 0.00162
Si2 -0.00086 0.00515 -0.00098
Si3 0.00071 0.00214 0.00233
Si4 0.00127 -0.00098 -0.00295
Si5 -0.00132 -0.05719 0.00325
Si6 -0.00051 0.00076 0.00325
K1 0.00033 0.00061 0.00287
K2 0.00214 -0.00456 0.00011
K3 -0.00063 0.00184 -0.00058

F5 moved by -0.00005 -0.00699 0.01327; energy -51448.619878
Li1 0.00060 -0.00085 0.00177
Li2 -0.00009 0.00084 -0.00141
Li3 -0.00082 -0.00042 -0.00146
Li4 0.00039 0.00109 -0.00129
Li5 0.00174 -0.00123 -0.00135
Li6 -0.00129 0.00092 -0.00319
Li7 -0.00006 0.00085 -0.00223
Li8 0.00090 0.00131 -0.00026
O1 -0.00790 -0.00206 0.00127
O2 -0.00149 -0.00090 0.00087
O3 -0.00055 -0.00108 -0.00012
F1 -0.00371 -0.00377 -0.00222
F2 0.00009 -0.00067 0.00062
F3 0.00056 -0.00123 0.00099
F4 0.00083 0.00157 -0.00014
F5 0.07035 0.08057 -0.14019
F6 0.00012 -0.00064 0.00062
F7 -0.01896 -0.04163 0.00521
F8 0.00040 0.00074 0.00122
F9 0.00031 0.00047 -0.00057
F10 -0.00027 -0.00013 0.00020
F11 0.00012 -0.00056 -0.00068
F12 -0.00033 -0.00185 0.00123
F13 -0.00056 0.00057 -0.00220
F14 -0.00652 -0.01301 0.05865
F15 0.00041 0.00069 0.00017
F16 0.00056 -0.00054 -0.00081
F17 -0.00061 -0.00192 0.00027
F18 0.00039 -0.00036 0.00022
F19 -0.00015 0.00001 0.00157
F20 -0.00387 0.00076 0.00094
F21 0.00032 -0.00156 0.00241
F22 0.00141 -0.00086 0.00242
F23 -0.00034 -0.00096 0.00073
F24 -0.00045 0.00241 0.00404
F25 -0.00053 -0.00074 0.00063
F26 0.00015 -0.00108 0.00151
F27 0.00461 0.00599 -0.00957
F28 -0.00031 0.00101 0.00003
F29 -0.00092 0.00029 -0.00143
F30 -0.00036 0.00027 0.00123
F31 -0.00041 -0.00005 -0.00165
F32 -0.00059 0.00023 0.00120
F33 -0.01575 0.01246 0.00468
F34 0.00002 0.00031 0.00064
F35 0.00009 -0.00093 -0.00063
F36 -0.00117 -0.00066 0.00013
Na1 -0.00002 -0.00006 -0.00158
Na2 0.00088 0.00321 -0.00294
Na3 -0.00046 0.00083 -0.00175
Na4 -0.00170 -0.00493 0.00412
Na5 0.00463 -0.00102 0.00464
Na6 0.00105 0.00171 0.00132
Na7 0.00151 -0.00078 -0.00099
Si1 0.00449 0.00513 0.00376
Si2 -0.00051 0.00098 -0.00258
Si3 0.00094 -0.00069 -0.00150
Si4 0.00409 0.00269 -0.00050
Si5 -0.02919 -0.03517 0.07086
Si6 -0.00072 -0.00236 0.00008
K1 -0.00145 -0.00273 -0.00012
K2 0.00022 -0.00126 0.00292
K3 -0.00030 0.00078 0.00015

F5 moved by 0.00005 0.00699 -0.01327; energy -51448.619910
Li1 -0.00134 0.00176 -0.00145
Li2 -0.00034 -0.00007 0.00082
Li3 -0.00011 0.00223 0.00124
Li4 0.00054 -0.00096 0.00240
Li5 -0.00116 0.00120 0.00211
Li6 -0.00040 -0.00048 0.00388
Li7 0.00000 -0.00091 0.00067
Li8 0.00076 -0.00040 0.00036
O1 0.00728 0.00193 -0.00084
O2 -0.00106 -0.00226 -0.00033
O3 0.00085 0.00056 0.00143
F1 0.00420 0.00377 0.00355
F2 0.00016 0.00092 -0.00015
F3 -0.00015 0.00091 -0.00119
F4 -0.00014 -0.00095 -0.00078
F5 -0.06397 -0.07676 0.13455
F6 -0.00043 -0.00033 -0.00070
F7 0.01913 0.04159 -0.00320
F8 -0.00019 -0.00042 -0.00071
F9 0.00001 0.00028 0.00057
F10 0.00009 0.00054 -0.00127
F11 -0.00002 0.00067 0.00171
F12 -0.00073 0.00346 -0.00043
F13 0.00072 0.00017 0.00198
F14 0.00601 0.01195 -0.05500
F15 0.00098 -0.00008 -0.00198
F16 -0.00077 0.00070 0.00241
F17 0.00017 0.00104 0.00063
F18 0.00050 -0.00011 -0.00035
F19 0.00034 0.00047 -0.00129
F20 0.00370 -0.00174 -0.00025
F21 0.00029 0.00179 -0.00273
F22 -0.00144 0.00067 -0.00229
F23 -0.00023 0.00080 -0.00155
F24 -0.00003 -0.00193 -0.00406
F25 -0.00071 0.00123 -0.00076
F26 0.00021 0.00126 -0.00214
F27 -0.00347 -0.00618 0.01157
F28 0.00087 -0.00080 -0.00043
F29 0.00074 -0.00179 0.00195
F30 -0.00006 0.00065 -0.00103
F31 0.00031 -0.00059 0.00083
F32 -0.00013 -0.00033 -0.00255
F33 0.01558 -0.01382 -0.00379
F34 0.00019 -0.00181 -0.00001
F35 0.00011 0.00023 0.00176
F36 0.00107 0.00195 0.00008
Na1 -0.00018 -0.00120 -0.00008
Na2 -0.00086 -0.00415 0.00297
Na3 0.00063 -0.00059 0.00322
Na4 0.00157 0.00352 -0.00442
Na5 -0.00471 0.00136 -0.00586
Na6 -0.00029 -0.00328 -0.00155
Na7 -0.00084 0.00145 0.00146
Si1 -0.00233 -0.00001 -0.00628
Si2 -0.00030 -0.00199 -0.00181
Si3 0.00093 -0.00159 0.00443
Si4 -0.00285 -0.00472 0.00088
Si5 0.02106 0.03343 -0.07135
Si6 -0.00129 0.00144 0.00104
K1 0.00069 0.00363 0.00016
K2 0.00024 0.00432 -0.00447
K3 0.00043 -0.00166 -0.00161

F6 moved by 0.01500 0.00000 0.00003; energy -51448.619389
Li1 -0.00098 0.00067 -0.00010
Li2 -0.00178 -0.00086 -0.00226
Li3 0.00151 -0.00004 0.00452
Li4 -0.00036 -0.00016 0.00054
Li5 0.00082 0.00123 -0.00432
Li6 0.00169 0.00187 0.00417
Li7 0.00722 -0.00105 0.00058
Li8 0.00041 0.00022 -0.00043
O1 0.00064 0.00039 0.00001
O2 -0.00086 -0.00109 -0.00065
O3 0.00985 0.00285 0.00709
F1 0.00030 -0.00066 -0.00031
F2 0.00405 0.00646 -0.00218
F3 -0.00007 -0.00020 0.00010
F4 0.00175 0.00077 -0.00134
F5 -0.00057 0.00025 0.00055
F6 -0.22321 -0.02789 -0.07544
F7 0.00063 -0.00108 0.00122
F8 0.00150 -0.00007 0.00055
F9 -0.00022 0.00025 0.00035
F10 0.00053 0.00139 -0.00030
F11 0.01135 -0.00448 -0.00788
F12 0.00862 -0.01697 0.02478
F13 0.00058 0.00085 -0.00078
F14 -0.00088 -0.00077 0.00010
F15 -0.00037 -0.00005 -0.00061
F16 -0.00570 0.00551 0.01402
F17 0.00140 -0.00026 0.00028
F18 0.00083 -0.00025 0.00006
F19 0.01022 0.00619 0.01183
F20 0.00004 -0.00060 0.00182
F21 -0.00291 0.00010 -0.00054
F22 0.00117 -0.00033 -0.00043
F23 0.00013 0.00096 0.00020
F24 -0.00376 0.00013 -0.00108
F25 -0.00063 0.00033 0.00034
F26 0.00229 -0.00021 -0.00006
F27 0.00066 -0.00012 0.00129
F28 0.00142 -0.00067 0.00025
F29 0.00199 -0.00075 0.00042
F30 0.06235 -0.01820 -0.01309
F31 0.00055 -0.00043 -0.00029
F32 -0.00050 0.00009 -0.00064
F33 -0.00078 0.00058 0.00111
F34 0.02705 0.03779 0.00047
F35 0.00080 0.00036 0.00154
F36 0.00198 0.00008 -0.00044
Na1 -0.01050 -0.00159 -0.00060
Na2 0.00058 0.00242 0.00052
Na3 0.00040 -0.00025 0.00048
Na4 0.00018 -0.00047 -0.00031
Na5 -0.00004 0.00004 -0.00066
Na6 -0.00101 -0.00024 -0.00177
Na7 -0.00097 -0.00197 0.00039
Si1 -0.01010 0.00237 0.00012
Si2 0.10376 0.01042 0.03547
Si3 0.00238 -0.00120 0.00092
Si4 -0.00545 -0.00397 0.00145
Si5 -0.00055 0.00018 -0.00229
Si6 -0.00445 -0.00035 0.00043
K1 0.00254 0.00255 0.00072
K2 0.00068 0.00083 -0.00149
K3 0.00161 -0.00090 0.00157

F6 moved by -0.01500 0.00000 -0.00003; energy -51448.619328
Li1 0.00027 0.00027 0.00045
Li2 0.00134 0.00161 0.00165
Li3 -0.00252 0.00178 -0.00473
Li4 0.00128 0.00029 0.00055
Li5 -0.00016 -0.00127 0.00506
Li6 -0.00349 -0.00141 -0.00352
Li7 -0.00713 0.00116 -0.00205
Li8 0.00124 0.00069 0.00053
O1 -0.00123 -0.00053 0.00047
O2 -0.00167 -0.00209 0.00119
O3 -0.00948 -0.00337 -0.00583
F1 0.00015 0.00063 0.00156
F2 -0.00382 -0.00614 0.00266
F3 0.00049 -0.00015 -0.00030
F4 -0.00103 -0.00015 0.00043
F5 0.00054 0.00049 0.00004
F6 0.23610 0.02882 0.08245
F7 -0.00002 0.00197 0.00090
F8 -0.00129 0.00038 -0.00002
F9 0.00054 0.00049 -0.00036
F10 -0.00072 -0.00098 -0.00075
F11 -0.01098 0.00446 0.00866
F12 -0.00953 0.01877 -0.02422
F13 -0.00040 -0.00012 0.00059
F14 0.00055 0.00016 0.00115
F15 0.00175 0.00066 -0.00120
F16 0.00573 -0.00513 -0.01197
F17 -0.00183 -0.00062 0.00059
F18 0.00006 -0.00023 -0.00019
F19 -0.00988 -0.00554 -0.01123
F20 -0.00027 -0.00035 -0.00115
F21 0.00352 0.00007 0.00020
F22 -0.00114 0.00015 0.00060
F23 -0.00072 -0.00111 -0.00102
F24 0.00331 0.00041 0.00100
F25 -0.00060 0.00014 -0.00046
F26 -0.00193 0.00041 -0.00055
F27 -0.00016 -0.00021 0.00053
F28 -0.00086 0.00087 -0.00065
F29 -0.00216 -0.00074 0.00008
F30 -0.06537 0.02002 0.01396
F31 -0.00065 -0.00022 -0.00054
F32 -0.00021 -0.00019 -0.00071
F33 0.00048 -0.00193 0.00010
F34 -0.02731 -0.04031 0.00016
F35 -0.00058 -0.00106 -0.00043
F36 -0.00206 0.00121 0.00065
Na1 0.01022 0.00030 -0.00106
Na2 -0.00061 -0.00337 -0.00052
Na3 -0.00020 0.00051 0.00100
Na4 -0.00032 -0.00094 0.00008
Na5 0.00012 0.00026 -0.00044
Na6 0.00175 -0.00131 0.00154
Na7 0.00164 0.00265 0.00006
Si1 0.01219 0.00276 -0.00252
Si2 -0.11556 -0.01376 -0.04783
Si3 -0.00053 -0.00104 0.00201
Si4 0.00669 0.00194 -0.00112
Si5 -0.00137 0.00025 -0.00264
Si6 0.00242 -0.00053 0.00069
K1 -0.00324 -0.00170 -0.00071
K2 -0.00007 0.00182 0.00008
K3 -0.00144 0.00004 -0.00302

F6 moved by -0.00223 0.01483 -0.00003; energy -51448.620180
Li1 -0.00050 0.00045 0.00063
Li2 -0.00039 0.00031 -0.00126
Li3 -0.00290 0.00239 0.00441
Li4 0.00047 -0.00081 -0.00008
Li5 0.00068 0.00180 0.00097
Li6 0.00072 0.00091 -0.00312
Li7 0.00410 0.02059 0.00627
Li8 0.00077 0.00021 -0.00041
O1 0.00056 0.00216 -0.00016
O2 -0.00078 -0.00101 -0.00144
O3 0.00003 -0.00553 0.00061
F1 -0.00012 -0.00005 0.00147
F2 0.00507 0.00538 -0.00178
F3 -0.00002 0.00042 -0.00031
F4 0.00037 -0.00082 -0.00075
F5 -0.00007 0.00134 0.00058
F6 0.00617 -0.12040 -0.01642
F7 -0.00013 0.00258 0.00071
F8 -0.00033 0.00025 -0.00118
F9 0.00004 0.00010 -0.00138
F10 -0.00003 0.00233 -0.00015
F11 -0.00310 -0.00071 0.00274
F12 -0.02469 0.01429 -0.03379
F13 0.00030 0.00143 -0.00111
F14 0.00002 0.00177 0.00076
F15 0.00143 0.00186 -0.00296
F16 0.00866 0.00131 0.03069
F17 -0.00022 -0.00132 0.00111
F18 0.00065 0.00034 -0.00049
F19 0.00230 -0.00190 0.00246
F20 -0.00015 -0.00058 0.00072
F21 -0.00102 0.00498 0.00355
F22 -0.00030 0.00014 0.00137
F23 0.00003 0.00056 0.00039
F24 0.00025 -0.00299 -0.00054
F25 -0.00058 0.00038 -0.00020
F26 0.00055 0.00108 -0.00019
F27 0.00036 0.00059 0.00105
F28 0.00012 -0.00017 -0.00087
F29 -0.00022 -0.00104 0.00122
F30 -0.02884 -0.00403 0.00487
F31 -0.00011 -0.00050 -0.00133
F32 -0.00018 0.00133 -0.00041
F33 -0.00010 0.00191 0.00166
F34 0.03925 0.02773 0.00054
F35 0.00008 -0.00056 0.00108
F36 0.00039 0.00083 -0.00069
Na1 0.00009 0.00172 -0.00034
Na2 0.00204 -0.00400 0.00025
Na3 -0.00006 -0.00182 0.00026
Na4 -0.00006 -0.00069 0.00032
Na5 0.00026 -0.00086 -0.00105
Na6 0.00137 0.00001 0.00162
Na7 -0.00072 -0.00247 0.00033
Si1 0.00257 0.00432 -0.00379
Si2 -0.00875 0.05531 -0.00249
Si3 0.00040 -0.00350 0.00406
Si4 -0.00314 -0.00667 0.00191
Si5 -0.00104 -0.00558 -0.00319
Si6 -0.00120 0.00036 0.00367
K1 0.00022 0.00263 0.00071
K2 0.00020 0.00071 -0.00255
K3 -0.00095 0.00117 0.00139

F6 moved by 0.00223 -0.01483 0.00003; energy -51448.620197
Li1 -0.00021 0.00049 -0.00027
Li2 -0.00005 0.00046 0.00067
Li3 0.00198 -0.00063 -0.00462
Li4 0.00045 0.00094 0.00118
Li5 -0.00007 -0.00185 -0.00023
Li6 -0.00240 -0.00044 0.00379
Li7 -0.00339 -0.01923 -0.00696
Li8 0.00089 0.00071 0.00050
O1 -0.00116 -0.00231 0.00064
O2 -0.00176 -0.00215 0.00198
O3 0.00036 0.00504 0.00073
F1 0.00058 0.00006 -0.00019
F2 -0.00473 -0.00503 0.00223
F3 0.00045 -0.00077 0.00013
F4 0.00035 0.00146 -0.00017
F5 0.00004 -0.00059 0.00001
F6 -0.00644 0.11870 0.01606
F7 0.00074 -0.00170 0.00140
F8 0.00055 0.00008 0.00172
F9 0.00027 0.00064 0.00137
F10 -0.00015 -0.00192 -0.00090
F11 0.00323 0.00084 -0.00174
F12 0.02317 -0.01260 0.03387
F13 -0.00011 -0.00071 0.00092
F14 -0.00037 -0.00239 0.00047
F15 -0.00006 -0.00127 0.00117
F16 -0.00890 -0.00083 -0.02914
F17 -0.00020 0.00043 -0.00020
F18 0.00024 -0.00082 0.00036
F19 -0.00210 0.00237 -0.00217
F20 -0.00008 -0.00036 -0.00006
F21 0.00159 -0.00465 -0.00379
F22 0.00030 -0.00034 -0.00122
F23 -0.00060 -0.00072 -0.00121
F24 -0.00075 0.00353 0.00053
F25 -0.00066 0.00009 0.00008
F26 -0.00017 -0.00092 -0.00041
F27 0.00013 -0.00092 0.00077
F28 0.00045 0.00037 0.00047
F29 0.00006 -0.00041 -0.00072
F30 0.02844 0.00465 -0.00466
F31 0.00000 -0.00015 0.00049
F32 -0.00053 -0.00144 -0.00093
F33 -0.00021 -0.00326 -0.00045
F34 -0.04002 -0.02962 0.00008
F35 0.00013 -0.00012 0.00005
F36 -0.00046 0.00043 0.00089
Na1 -0.00035 -0.00297 -0.00132
Na2 -0.00199 0.00305 -0.00023
Na3 0.00024 0.00206 0.00121
Na4 -0.00007 -0.00071 -0.00056
Na5 -0.00018 0.00116 -0.00005
Na6 -0.00062 -0.00155 -0.00186
Na7 0.00140 0.00314 0.00012
Si1 -0.00046 0.00071 0.00129
Si2 0.00822 -0.05635 -0.00167
Si3 0.00148 0.00128 -0.00116
Si4 0.00433 0.00467 -0.00159
Si5 -0.00084 0.00600 -0.00173
Si6 -0.00083 -0.00127 -0.00255
K1 -0.00076 -0.00229 -0.00077
K2 0.00041 0.00194 0.00114
K3 0.00109 -0.00201 -0.00286

F6 moved by -0.00005 -0.00699 0.01327; energy -51448.620152
Li1 -0.00056 0.00082 -0.00100
Li2 -0.00085 -0.00072 -0.00153
Li3 0.00445 0.00413 -0.00297
Li4 0.00036 -0.00022 0.00077
Li5 -0.00205 0.00008 -0.00386
Li6 0.00146 -0.00244 0.00044
Li7 0.00028 -0.00599 0.00333
Li8 0.00070 0.00037 -0.00093
O1 -0.00016 -0.00089 -0.00015
O2 -0.00152 -0.00295 0.00157
O3 0.00500 0.00336 -0.00063
F1 -0.00005 0.00065 0.00063
F2 -0.00286 -0.00315 -0.00038
F3 0.00036 -0.00077 0.00103
F4 -0.00007 -0.00037 0.00005
F5 -0.00038 0.00012 0.00090
F6 -0.05406 0.03298 -0.12269
F7 0.00096 -0.00222 0.00162
F8 0.00042 -0.00043 0.00048
F9 0.00027 -0.00016 0.00198
F10 0.00000 -0.00082 -0.00118
F11 -0.00153 0.00186 0.00020
F12 0.03339 -0.02727 0.03582
F13 0.00003 -0.00046 0.00046
F14 -0.00056 -0.00125 0.00009
F15 -0.00002 -0.00167 0.00064
F16 0.01127 0.02388 0.03371
F17 -0.00020 -0.00012 0.00100
F18 0.00034 -0.00102 0.00059
F19 0.00670 0.00515 0.00417
F20 0.00040 -0.00027 0.00186
F21 -0.00015 0.00175 -0.00181
F22 0.00012 0.00083 0.00056
F23 -0.00018 0.00062 -0.00005
F24 -0.00434 0.00098 0.01137
F25 -0.00071 -0.00027 0.00131
F26 -0.00018 0.00022 -0.00158
F27 0.00061 -0.00041 0.00169
F28 0.00109 -0.00076 0.00074
F29 0.00007 0.00062 -0.00075
F30 -0.00432 0.00675 -0.00938
F31 0.00025 -0.00071 0.00116
F32 -0.00051 -0.00075 -0.00050
F33 -0.00017 -0.00040 0.00001
F34 -0.02106 -0.01743 -0.01058
F35 0.00036 0.00034 0.00113
F36 0.00034 -0.00023 -0.00022
Na1 -0.00144 -0.00165 0.00163
Na2 -0.00105 0.00170 0.00232
Na3 0.00006 0.00032 0.00080
Na4 0.00048 0.00003 -0.00215
Na5 -0.00002 0.00008 -0.00089
Na6 -0.00157 -0.00020 -0.00274
Na7 0.00077 0.00156 0.00089
Si1 -0.00052 -0.00080 -0.00155
Si2 0.02683 -0.02163 0.06229
Si3 0.00161 0.00191 -0.00283
Si4 0.00201 0.00206 0.00157
Si5 -0.00105 0.00269 -0.00256
Si6 -0.00149 0.00184 -0.00205
K1 -0.00043 0.00005 0.00289
K2 0.00030 -0.00016 -0.00259
K3 0.00262 0.00079 -0.00419

F6 moved by 0.00005 0.00699 -0.01327; energy -51448.620136
Li1 -0.00015 0.00012 0.00135
Li2 0.00041 0.00147 0.00095
Li3 -0.00529 -0.00230 0.00275
Li4 0.00056 0.00036 0.00034
Li5 0.00261 -0.00014 0.00457
Li6 -0.00314 0.00285 0.00026
Li7 -0.00037 0.00569 -0.00490
Li8 0.00096 0.00054 0.00103
O1 -0.00044 0.00074 0.00066
O2 -0.00104 -0.00023 -0.00105
O3 -0.00467 -0.00388 0.00199
F1 0.00052 -0.00065 0.00066
F2 0.00311 0.00342 0.00088
F3 0.00007 0.00042 -0.00122
F4 0.00077 0.00101 -0.00098
F5 0.00035 0.00064 -0.00030
F6 0.05708 -0.03345 0.12520
F7 -0.00036 0.00313 0.00050
F8 -0.00020 0.00075 0.00003
F9 0.00004 0.00088 -0.00199
F10 -0.00019 0.00122 0.00014
F11 0.00163 -0.00174 0.00085
F12 -0.03575 0.02997 -0.03622
F13 0.00015 0.00117 -0.00063
F14 0.00022 0.00064 0.00116
F15 0.00139 0.00225 -0.00244
F16 -0.01170 -0.02436 -0.03266
F17 -0.00023 -0.00077 -0.00009
F18 0.00055 0.00053 -0.00073
F19 -0.00639 -0.00457 -0.00385
F20 -0.00062 -0.00067 -0.00120
F21 0.00075 -0.00153 0.00147
F22 -0.00011 -0.00102 -0.00043
F23 -0.00040 -0.00078 -0.00077
F24 0.00372 -0.00040 -0.01098
F25 -0.00052 0.00074 -0.00144
F26 0.00055 -0.00006 0.00098
F27 -0.00012 0.00008 0.00014
F28 -0.00051 0.00096 -0.00114
F29 -0.00024 -0.00209 0.00126
F30 0.00447 -0.00595 0.00944
F31 -0.00036 0.00006 -0.00200
F32 -0.00021 0.00063 -0.00086
F33 -0.00014 -0.00096 0.00122
F34 0.02126 0.01610 0.01092
F35 -0.00016 -0.00103 0.00000
F36 -0.00044 0.00150 0.00044
Na1 0.00121 0.00039 -0.00328
Na2 0.00106 -0.00263 -0.00234
Na3 0.00013 -0.00006 0.00068
Na4 -0.00061 -0.00142 0.00191
Na5 0.00009 0.00021 -0.00022
Na6 0.00234 -0.00134 0.00252
Na7 -0.00009 -0.00090 -0.00044
Si1 0.00268 0.00586 -0.00098
Si2 -0.03006 0.01975 -0.06752
Si3 0.00028 -0.00411 0.00577
Si4 -0.00076 -0.00403 -0.00129
Si5 -0.00083 -0.00228 -0.00241
Si6 -0.00054 -0.00273 0.00321
K1 -0.00030 0.00080 -0.00286
K2 0.00032 0.00281 0.00119
K3 -0.00251 -0.00164 0.00273

F7 moved by 0.01500 0.00000 0.00003; energy -51448.620310
Li1 -0.00381 -0.00055 -0.00159
Li2 -0.00069 0.00052 -0.00063
Li3 -0.00004 0.00101 0.00009
Li4 0.00061 0.00013 0.00136
Li5 -0.00038 -0.00023 0.00058
Li6 -0.00034 0.00005 0.00024
Li7 -0.00064 -0.00012 -0.00111
Li8 0.00086 0.00053 0.00015
O1 0.02706 -0.01810 -0.02770
O2 -0.00255 -0.00148 -0.00013
O3 -0.00105 -0.00084 0.00037
F1 0.00097 0.00043 0.00083
F2 0.00285 0.00091 0.00016
F3 0.00031 -0.00076 -0.00053
F4 0.00014 0.00033 0.00003
F5 -0.00154 0.02730 -0.00702
F6 0.00018 -0.00087 0.00050
F7 -0.10305 0.03677 0.01543
F8 0.00023 0.00010 0.00021
F9 -0.00025 -0.00230 -0.00368
F10 0.00458 0.00035 -0.00231
F11 0.00028 0.00013 0.00060
F12 -0.00169 -0.00609 0.00373
F13 0.00449 0.00078 0.00182
F14 -0.00351 0.01451 0.01598
F15 0.00057 0.00014 -0.00143
F16 -0.00013 -0.00077 0.00076
F17 0.00009 -0.00023 0.00038
F18 0.00066 0.00012 0.00012
F19 0.00049 0.00044 0.00018
F20 0.00188 -0.00029 0.00062
F21 0.00026 0.00010 0.00027
F22 -0.00044 -0.00031 0.00026
F23 -0.00003 -0.00011 -0.00069
F24 -0.00039 0.00049 -0.00056
F25 -0.00117 -0.00027 -0.00035
F26 0.00065 0.00190 -0.00246
F27 0.01587 -0.02782 0.01582
F28 0.00119 -0.00002 -0.00002
F29 0.00040 -0.00143 0.00051
F30 -0.00090 0.00043 0.00078
F31 0.00118 0.00144 0.00390
F32 -0.00094 -0.00058 -0.00161
F33 -0.00369 -0.00273 0.00041
F34 -0.00017 -0.00121 0.00041
F35 0.00040 -0.00086 0.00039
F36 0.00718 0.00510 -0.00299
Na1 -0.00019 -0.00131 -0.00061
Na2 0.00411 -0.00068 -0.00195
Na3 -0.00052 0.00013 0.00067
Na4 0.00368 -0.00145 0.00025
Na5 -0.00311 -0.00080 -0.00071
Na6 0.00490 0.00186 0.00063
Na7 0.00026 0.00217 0.00129
Si1 0.00026 0.00306 -0.00123
Si2 0.00135 0.00301 -0.00391
Si3 0.00279 0.00136 0.00482
Si4 -0.01518 -0.00971 0.00240
Si5 0.05877 -0.02572 -0.01058
Si6 -0.00131 -0.00106 -0.00175
K1 -0.00050 -0.00001 -0.00023
K2 0.00132 0.00169 -0.00054
K3 -0.00281 0.00138 -0.00069

F7 moved by -0.01500 0.00000 -0.00003; energy -51448.620296
Li1 0.00308 0.00148 0.00196
Li2 0.00026 0.00024 0.00005
Li3 -0.00089 0.00078 -0.00033
Li4 0.00031 0.00000 -0.00026
Li5 0.00098 0.00018 0.00018
Li6 -0.00137 0.00039 0.00040
Li7 0.00059 0.00006 -0.00048
Li8 0.00080 0.00039 -0.00005
O1 -0.02805 0.01847 0.02892
O2 0.00000 -0.00169 0.00065
O3 0.00135 0.00030 0.00093
F1 -0.00052 -0.00045 0.00045
F2 -0.00260 -0.00066 0.00035
F3 0.00012 0.00042 0.00033
F4 0.00056 0.00030 -0.00095
F5 0.00121 -0.02657 0.00763
F6 -0.00048 -0.00009 -0.00058
F7 0.10471 -0.03767 -0.01404
F8 -0.00003 0.00023 0.00030
F9 0.00055 0.00300 0.00360
F10 -0.00478 0.00006 0.00127
F11 -0.00018 -0.00003 0.00043
F12 0.00058 0.00765 -0.00290
F13 -0.00427 -0.00005 -0.00199
F14 0.00296 -0.01521 -0.01483
F15 0.00082 0.00046 -0.00040
F16 -0.00006 0.00092 0.00082
F17 -0.00052 -0.00066 0.00052
F18 0.00023 -0.00060 -0.00025
F19 -0.00031 0.00004 0.00010
F20 -0.00210 -0.00064 0.00003
F21 0.00034 0.00014 -0.00058
F22 0.00044 0.00011 -0.00011
F23 -0.00055 -0.00006 -0.00013
F24 -0.00010 0.00004 0.00059
F25 -0.00007 0.00074 0.00022
F26 -0.00027 -0.00172 0.00187
F27 -0.01557 0.02816 -0.01438
F28 -0.00062 0.00023 -0.00039
F29 -0.00058 -0.00005 0.00000
F30 0.00048 0.00050 -0.00055
F31 -0.00131 -0.00210 -0.00480
F32 0.00023 0.00047 0.00025
F33 0.00342 0.00134 0.00080
F34 0.00038 -0.00027 0.00024
F35 -0.00020 0.00015 0.00072
F36 -0.00747 -0.00396 0.00333
Na1 -0.00002 0.00006 -0.00106
Na2 -0.00406 -0.00031 0.00192
Na3 0.00071 0.00012 0.00081
Na4 -0.00381 -0.00003 -0.00036
Na5 0.00320 0.00107 -0.00040
Na6 -0.00408 -0.00347 -0.00087
Na7 0.00041 -0.00149 -0.00084
Si1 0.00191 0.00206 -0.00125
Si2 -0.00216 -0.00400 -0.00050
Si3 -0.00092 -0.00357 -0.00184
Si4 0.01634 0.00766 -0.00212
Si5 -0.06042 0.02725 0.00595
Si6 -0.00071 0.00015 0.00290
K1 -0.00025 0.00092 0.00026
K2 -0.00071 0.00099 -0.00087
K3 0.00290 -0.00220 -0.00076

F7 moved by -0.00223 0.01483 -0.00003; energy -51448.619012
Li1 0.00131 0.00549 0.00148
Li2 0.00018 -0.00002 0.00105
Li3 -0.00039 0.00097 -0.00040
Li4 0.00047 -0.00009 0.00035
Li5 0.00050 0.00098 0.00111
Li6 -0.00103 0.00062 0.00197
Li7 0.00063 0.00027 0.00062
Li8 0.00054 -0.00097 -0.00035
O1 -0.02605 -0.00086 0.01954
O2 -0.00057 -0.00123 0.00266
O3 0.00280 0.00414 0.00089
F1 0.00168 0.00261 0.00109
F2 -0.00065 -0.00190 -0.00093
F3 -0.00042 0.00152 0.00087
F4 0.00035 -0.00073 -0.00007
F5 0.02308 0.05108 -0.01698
F6 -0.00169 0.00148 -0.00209
F7 0.05538 -0.27427 -0.03127
F8 0.00058 0.00040 0.00149
F9 -0.00097 0.00460 0.00787
F10 -0.00315 -0.00123 0.00110
F11 0.00031 0.00166 0.00058
F12 -0.00354 0.02226 -0.01061
F13 -0.00184 -0.00301 -0.00099
F14 0.01039 0.01634 0.02777
F15 -0.00007 0.00060 0.00134
F16 -0.00121 0.00396 0.00169
F17 0.00016 0.00211 0.00030
F18 0.00081 0.00040 0.00080
F19 -0.00012 0.00003 -0.00081
F20 -0.00096 -0.00146 -0.00135
F21 0.00016 -0.00064 -0.00133
F22 -0.00002 0.00030 -0.00136
F23 -0.00033 0.00043 -0.00039
F24 -0.00031 -0.00083 -0.00084
F25 -0.00041 0.00200 0.00130
F26 -0.00005 -0.00296 0.00007
F27 -0.02859 0.02310 -0.01753
F28 0.00094 -0.00067 0.00057
F29 0.00013 0.00173 0.00020
F30 0.00073 0.00125 -0.00230
F31 0.00321 -0.00110 0.00467
F32 -0.00031 0.00089 0.00122
F33 -0.00195 0.00478 0.00309
F34 -0.00003 0.00134 0.00003
F35 -0.00030 0.00180 0.00111
F36 0.00736 -0.00291 -0.00464
Na1 -0.00061 -0.00091 0.00024
Na2 -0.00127 0.00517 0.00421
Na3 0.00002 0.00021 -0.00047
Na4 -0.00095 0.00849 -0.00693
Na5 -0.00204 0.00019 -0.00069
Na6 -0.00170 -0.00074 -0.00089
Na7 0.00113 -0.00151 -0.00190
Si1 -0.00121 -0.00570 -0.00260
Si2 -0.00181 -0.01437 0.00342
Si3 0.00061 -0.00652 -0.00695
Si4 0.00802 0.01924 0.00316
Si5 -0.03806 0.14016 0.02394
Si6 -0.00261 -0.00008 -0.00496
K1 -0.00090 -0.00235 -0.00139
K2 0.00081 -0.00267 0.00044
K3 0.00367 -0.00290 -0.00124

F7 moved by 0.00223 -0.01483 0.00003; energy -51448.619089
Li1 -0.00203 -0.00452 -0.00114
Li2 -0.00061 0.00078 -0.00162
Li3 -0.00054 0.00083 0.00015
Li4 0.00045 0.00023 0.00077
Li5 0.00012 -0.00102 -0.00036
Li6 -0.00068 -0.00019 -0.00133
Li7 -0.00069 -0.00035 -0.00220
Li8 0.00112 0.00189 0.00047
O1 0.02542 0.00056 -0.01895
O2 -0.00199 -0.00194 -0.00213
O3 -0.00253 -0.00469 0.00042
F1 -0.00121 -0.00262 0.00019
F2 0.00090 0.00217 0.00142
F3 0.00085 -0.00186 -0.00107
F4 0.00036 0.00136 -0.00084
F5 -0.02218 -0.04872 0.01692
F6 0.00141 -0.00245 0.00205
F7 -0.04940 0.25805 0.02870
F8 -0.00037 -0.00008 -0.00097
F9 0.00130 -0.00388 -0.00798
F10 0.00299 0.00164 -0.00217
F11 -0.00022 -0.00156 0.00045
F12 0.00264 -0.02133 0.01181
F13 0.00203 0.00375 0.00081
F14 -0.01049 -0.01685 -0.02604
F15 0.00146 0.00000 -0.00316
F16 0.00102 -0.00383 -0.00012
F17 -0.00060 -0.00300 0.00059
F18 0.00008 -0.00088 -0.00093
F19 0.00031 0.00046 0.00109
F20 0.00073 0.00050 0.00200
F21 0.00044 0.00089 0.00102
F22 0.00002 -0.00049 0.00151
F23 -0.00024 -0.00060 -0.00044
F24 -0.00019 0.00135 0.00089
F25 -0.00082 -0.00152 -0.00146
F26 0.00042 0.00316 -0.00069
F27 0.02823 -0.02285 0.01878
F28 -0.00037 0.00088 -0.00097
F29 -0.00032 -0.00323 0.00032
F30 -0.00116 -0.00032 0.00256
F31 -0.00330 0.00049 -0.00547
F32 -0.00041 -0.00101 -0.00259
F33 0.00164 -0.00615 -0.00184
F34 0.00024 -0.00283 0.00062
F35 0.00050 -0.00250 0.00000
F36 -0.00748 0.00425 0.00485
Na1 0.00041 -0.00035 -0.00191
Na2 0.00129 -0.00620 -0.00413
Na3 0.00016 0.00003 0.00196
Na4 0.00083 -0.00998 0.00667
Na5 0.00211 0.00014 -0.00043
Na6 0.00219 -0.00163 0.00046
Na7 -0.00045 0.00221 0.00235
Si1 0.00339 0.01082 0.00011
Si2 0.00104 0.01346 -0.00790
Si3 0.00126 0.00430 0.00995
Si4 -0.00689 -0.02136 -0.00281
Si5 0.03070 -0.12324 -0.02373
Si6 0.00059 -0.00084 0.00607
K1 0.00014 0.00326 0.00139
K2 -0.00019 0.00533 -0.00182
K3 -0.00360 0.00203 -0.00021

F7 moved by -0.00005 -0.00699 0.01327; energy -51448.620077
Li1 -0.00332 -0.00181 0.00036
Li2 -0.00053 0.00125 -0.00172
Li3 -0.00038 0.00070 -0.00161
Li4 0.00048 0.00029 -0.00094
Li5 0.00070 -0.00002 -0.00094
Li6 -0.00076 0.00117 -0.00179
Li7 -0.00052 0.00074 -0.00222
Li8 0.00078 0.00059 0.00003
O1 -0.02005 0.01519 0.00483
O2 -0.00165 -0.00046 0.00139
O3 -0.00148 -0.00257 -0.00025
F1 -0.00081 -0.00147 -0.00017
F2 0.00011 0.00022 0.00054
F3 0.00007 0.00018 0.00035
F4 0.00062 0.00082 0.00081
F5 -0.01657 -0.04332 0.00319
F6 0.00070 -0.00167 0.00132
F7 -0.00340 0.09736 -0.10058
F8 0.00035 0.00061 0.00118
F9 -0.00037 0.00293 0.00128
F10 -0.00173 0.00060 0.00051
F11 0.00000 -0.00067 0.00000
F12 0.00220 -0.01535 0.00578
F13 -0.00106 0.00154 -0.00335
F14 0.00568 0.02130 0.00833
F15 0.00046 0.00070 -0.00015
F16 0.00065 -0.00205 -0.00022
F17 -0.00034 -0.00122 -0.00011
F18 0.00075 0.00068 0.00033
F19 0.00014 -0.00030 0.00148
F20 0.00036 -0.00054 0.00136
F21 0.00071 -0.00054 0.00206
F22 0.00010 -0.00105 0.00183
F23 -0.00020 -0.00037 0.00042
F24 -0.00080 -0.00015 0.00254
F25 -0.00045 0.00053 -0.00005
F26 -0.00024 -0.00013 0.00123
F27 0.02784 -0.02664 0.00879
F28 0.00057 0.00050 0.00049
F29 -0.00035 -0.00111 -0.00040
F30 -0.00064 -0.00059 0.00170
F31 0.00234 0.00231 0.00265
F32 -0.00037 0.00082 0.00051
F33 0.00082 -0.00097 -0.00409
F34 0.00005 -0.00158 0.00078
F35 0.00043 -0.00146 -0.00028
F36 -0.00630 -0.00075 0.00068
Na1 0.00023 0.00038 -0.00180
Na2 0.00000 -0.00129 0.00320
Na3 -0.00013 -0.00022 -0.00051
Na4 -0.00019 -0.00864 0.01915
Na5 0.00169 0.00019 0.00159
Na6 0.00049 -0.00228 0.00352
Na7 0.00041 -0.00089 -0.00014
Si1 0.00245 0.00581 0.00176
Si2 0.00065 0.00771 -0.00494
Si3 0.00104 -0.00390 -0.00108
Si4 0.00718 -0.00079 0.00068
Si5 0.00439 -0.04160 0.04339
Si6 -0.00180 -0.00293 -0.00328
K1 -0.00048 0.00017 0.00040
K2 -0.00003 0.00399 -0.00098
K3 -0.00064 0.00001 0.00110

F7 moved by 0.00005 0.00699 -0.01327; energy -51448.620046
Li1 0.00260 0.00275 -0.00002
Li2 0.00010 -0.00049 0.00113
Li3 -0.00055 0.00110 0.00138
Li4 0.00044 -0.00016 0.00204
Li5 -0.00010 -0.00003 0.00170
Li6 -0.00094 -0.00074 0.00243
Li7 0.00045 -0.00080 0.00063
Li8 0.00088 0.00033 0.00007
O1 0.01956 -0.01523 -0.00460
O2 -0.00089 -0.00272 -0.00086
O3 0.00175 0.00202 0.00154
F1 0.00128 0.00146 0.00144
F2 0.00015 0.00005 -0.00005
F3 0.00036 -0.00052 -0.00055
F4 0.00007 -0.00020 -0.00173
F5 0.01699 0.04507 -0.00251
F6 -0.00099 0.00070 -0.00138
F7 0.00413 -0.09802 0.10393
F8 -0.00014 -0.00029 -0.00067
F9 0.00068 -0.00220 -0.00130
F10 0.00159 -0.00018 -0.00158
F11 0.00010 0.00078 0.00103
F12 -0.00314 0.01647 -0.00483
F13 0.00126 -0.00080 0.00318
F14 -0.00603 -0.02185 -0.00732
F15 0.00093 -0.00011 -0.00167
F16 -0.00084 0.00219 0.00179
F17 -0.00010 0.00034 0.00101
F18 0.00014 -0.00117 -0.00047
F19 0.00005 0.00078 -0.00120
F20 -0.00058 -0.00041 -0.00070
F21 -0.00009 0.00079 -0.00235
F22 -0.00010 0.00086 -0.00167
F23 -0.00037 0.00020 -0.00124
F24 0.00032 0.00068 -0.00252
F25 -0.00078 -0.00006 -0.00009
F26 0.00060 0.00034 -0.00185
F27 -0.02807 0.02692 -0.00709
F28 0.00000 -0.00029 -0.00090
F29 0.00017 -0.00039 0.00092
F30 0.00022 0.00151 -0.00147
F31 -0.00247 -0.00298 -0.00350
F32 -0.00035 -0.00093 -0.00187
F33 -0.00111 -0.00044 0.00533
F34 0.00016 0.00008 -0.00013
F35 -0.00022 0.00075 0.00139
F36 0.00609 0.00204 -0.00047
Na1 -0.00043 -0.00164 0.00013
Na2 0.00001 0.00010 -0.00222
Na3 0.00031 0.00046 0.00200
Na4 0.00018 0.00767 -0.02159
Na5 -0.00161 0.00012 -0.00271
Na6 0.00030 0.00074 -0.00373
Na7 0.00026 0.00159 0.00060
Si1 -0.00027 -0.00069 -0.00424
Si2 -0.00144 -0.00863 0.00051
Si3 0.00083 0.00168 0.00405
Si4 -0.00606 -0.00141 -0.00037
Si5 -0.00635 0.04218 -0.04790
Si6 -0.00021 0.00204 0.00442
K1 -0.00028 0.00075 -0.00039
K2 0.00064 -0.00132 -0.00042
K3 0.00075 -0.00088 -0.00254

F8 moved by 0.01500 0.00000 0.00003; energy -51448.620210
Li1 0.00127 0.00094 0.00078
Li2 0.00046 0.00047 -0.00027
Li3 -0.00480 -0.00181 0.00102
Li4 0.00088 0.00082 0.00074
Li5 -0.00121 0.00225 0.00107
Li6 -0.00146 -0.00046 0.00057
Li7 -0.00031 0.00025 -0.00074
Li8 0.00187 0.00079 -0.00016
O1 -0.00018 -0.00019 -0.00002
O2 0.04857 -0.01711 0.03409
O3 -0.00065 -0.00048 0.00020
F1 -0.00007 -0.00010 0.00112
F2 -0.00002 0.00008 0.00030
F3 0.00178 -0.00055 -0.00028
F4 0.00322 0.01801 0.01467
F5 0.00026 0.00061 0.00075
F6 0.00124 -0.00071 0.00019
F7 0.00043 0.00094 0.00159
F8 -0.11628 -0.00097 -0.07118
F9 0.00459 0.00101 0.00420
F10 -0.00113 0.00053 -0.00046
F11 -0.00084 -0.00051 0.00173
F12 -0.00028 0.00058 0.00051
F13 -0.00013 0.00046 -0.00019
F14 0.00078 0.00051 0.00140
F15 0.00874 0.00135 -0.00485
F16 0.00066 -0.00030 0.00083
F17 -0.00064 -0.00075 0.00084
F18 -0.00877 0.00248 -0.00429
F19 -0.00030 -0.00086 -0.00020
F20 -0.00035 -0.00140 0.00007
F21 0.00070 0.00036 -0.00033
F22 -0.00013 0.00030 0.00013
F23 -0.00088 -0.00028 -0.00049
F24 0.00164 0.00087 -0.00008
F25 -0.00068 -0.00283 0.00242
F26 -0.00016 0.00006 -0.00060
F27 0.00030 0.00012 0.00145
F28 0.00420 -0.01114 -0.02753
F29 -0.00165 -0.00095 0.00005
F30 0.00020 0.00080 -0.00056
F31 -0.00342 0.00020 0.00201
F32 0.00143 -0.00245 -0.00168
F33 0.00068 -0.00029 0.00092
F34 0.00250 0.00078 -0.00174
F35 -0.00029 -0.00056 0.00096
F36 -0.00027 0.00063 0.00021
Na1 0.00109 0.00004 -0.00061
Na2 -0.00028 -0.00068 0.00013
Na3 -0.00006 -0.00261 0.00184
Na4 -0.00097 -0.00180 -0.00166
Na5 0.00028 -0.00005 -0.00101
Na6 0.00069 -0.00064 -0.00109
Na7 0.00592 -0.00069 0.00077
Si1 0.00349 0.00322 -0.00289
Si2 -0.00263 -0.00160 -0.00046
Si3 -0.01637 0.00891 0.00000
Si4 0.00179 -0.00122 0.00027
Si5 -0.00251 -0.00098 -0.00389
Si6 0.06429 0.00489 0.04809
K1 0.00407 0.00049 0.00339
K2 -0.00004 0.00151 -0.00125
K3 -0.00036 -0.00037 -0.00092

F8 moved by -0.01500 0.00000 -0.00003; energy -51448.620211
Li1 -0.00198 0.00002 -0.00039
Li2 -0.00089 0.00030 -0.00031
Li3 0.00390 0.00357 -0.00128
Li4 0.00005 -0.00068 0.00035
Li5 0.00179 -0.00228 -0.00034
Li6 -0.00024 0.00091 0.00007
Li7 0.00025 -0.00032 -0.00085
Li8 -0.00018 0.00009 0.00029
O1 -0.00044 0.00002 0.00050
O2 -0.04989 0.01361 -0.03246
O3 0.00094 -0.00003 0.00109
F1 0.00054 0.00010 0.00014
F2 0.00026 0.00016 0.00019
F3 -0.00134 0.00019 0.00010
F4 -0.00272 -0.01727 -0.01551
F5 -0.00029 0.00013 -0.00017
F6 -0.00155 -0.00023 -0.00027
F7 0.00017 -0.00006 0.00051
F8 0.11564 0.00121 0.06991
F9 -0.00424 -0.00025 -0.00415
F10 0.00095 -0.00012 -0.00058
F11 0.00096 0.00064 -0.00072
F12 -0.00078 0.00103 0.00029
F13 0.00031 0.00026 0.00000
F14 -0.00113 -0.00113 -0.00016
F15 -0.00741 -0.00077 0.00309
F16 -0.00087 0.00049 0.00074
F17 0.00020 -0.00011 0.00003
F18 0.00967 -0.00265 0.00372
F19 0.00049 0.00134 0.00049
F20 0.00013 0.00044 0.00057
F21 -0.00010 -0.00012 0.00002
F22 0.00013 -0.00050 0.00002
F23 0.00030 0.00013 -0.00033
F24 -0.00214 -0.00034 0.00011
F25 -0.00057 0.00327 -0.00253
F26 0.00052 0.00011 0.00000
F27 0.00018 -0.00046 0.00036
F28 -0.00343 0.01137 0.02725
F29 0.00148 -0.00052 0.00048
F30 -0.00063 0.00014 0.00080
F31 0.00327 -0.00085 -0.00289
F32 -0.00216 0.00232 0.00033
F33 -0.00099 -0.00109 0.00028
F34 -0.00229 -0.00223 0.00237
F35 0.00050 -0.00014 0.00014
F36 0.00018 0.00064 0.00000
Na1 -0.00131 -0.00129 -0.00107
Na2 0.00029 -0.00027 -0.00013
Na3 0.00021 0.00286 -0.00039
Na4 0.00085 0.00040 0.00144
Na5 -0.00021 0.00035 -0.00008
Na6 0.00009 -0.00092 0.00087
Na7 -0.00482 0.00109 -0.00065
Si1 -0.00135 0.00185 0.00045
Si2 0.00186 0.00052 -0.00393
Si3 0.01825 -0.01106 0.00289
Si4 -0.00054 -0.00076 0.00004
Si5 0.00064 0.00144 -0.00101
Si6 -0.06662 -0.00563 -0.04535
K1 -0.00524 0.00042 -0.00378
K2 0.00066 0.00115 -0.00013
K3 0.00047 -0.00050 -0.00052

F8 moved by -0.00223 0.01483 -0.00003; energy -51448.620494
Li1 -0.00066 0.00015 -0.00232
Li2 0.00004 -0.00167 -0.00071
Li3 -0.00289 0.00373 0.00010
Li4 0.00102 -0.00160 0.00075
Li5 0.00226 -0.00176 -0.00054
Li6 -0.00157 -0.00141 0.00056
Li7 0.00037 -0.00142 -0.00030
Li8 0.00189 -0.00182 0.00184
O1 -0.00134 0.00031 0.00161
O2 -0.01941 -0.00826 -0.01190
O3 0.00008 -0.00048 -0.00075
F1 0.00039 0.00001 0.00029
F2 0.00044 0.00159 0.00029
F3 0.00064 -0.00030 -0.00050
F4 0.02156 0.02027 0.02458
F5 -0.00008 0.00040 0.00091
F6 -0.00059 -0.00039 -0.00071
F7 0.00022 0.00059 0.00159
F8 0.01636 -0.07694 -0.00971
F9 -0.00148 -0.00075 -0.00219
F10 -0.00176 0.00443 0.00273
F11 0.00043 -0.00011 -0.00140
F12 -0.00041 0.00130 -0.00019
F13 0.00018 0.00064 0.00140
F14 0.00017 -0.00043 0.00138
F15 -0.00080 -0.00098 -0.00021
F16 0.00000 -0.00003 0.00024
F17 -0.00032 0.00035 -0.00153
F18 0.00108 0.01223 -0.03379
F19 -0.00084 0.00290 0.00014
F20 -0.00047 0.00076 0.00147
F21 0.00057 0.00151 -0.00021
F22 -0.00002 0.00173 0.00017
F23 -0.00075 0.00226 -0.00070
F24 0.00045 0.00038 0.00016
F25 -0.00111 0.00067 -0.00093
F26 -0.00034 0.00134 -0.00051
F27 0.00062 -0.00008 0.00220
F28 -0.00951 0.00088 0.02529
F29 0.00015 -0.00275 0.00062
F30 0.00045 0.00090 -0.00100
F31 0.00119 -0.00415 0.00045
F32 -0.00094 0.00035 -0.00081
F33 -0.00038 -0.00097 0.00100
F34 0.00057 -0.00166 -0.00004
F35 0.00001 -0.00017 0.00019
F36 -0.00016 0.00115 0.00026
Na1 -0.00030 -0.00390 0.00126
Na2 -0.00003 -0.00129 -0.00009
Na3 -0.00229 -0.00394 0.00130
Na4 -0.00100 0.00018 -0.00149
Na5 0.00001 0.00011 -0.00150
Na6 0.00044 -0.00049 0.00056
Na7 -0.00017 0.00402 -0.00052
Si1 0.00052 0.00346 0.00191
Si2 -0.00088 -0.00031 0.00034
Si3 0.00544 -0.00261 0.00348
Si4 0.00250 -0.00532 -0.00281
Si5 -0.00087 0.00058 -0.00531
Si6 -0.00749 0.05362 0.00544
K1 -0.00169 0.00266 -0.00108
K2 0.00028 0.00075 -0.00056
K3 -0.00001 -0.00020 -0.00024

F8 moved by 0.00223 -0.01483 0.00003; energy -51448.620490
Li1 -0.00004 0.00081 0.00270
Li2 -0.00048 0.00243 0.00012
Li3 0.00197 -0.00190 -0.00035
Li4 -0.00011 0.00173 0.00034
Li5 -0.00166 0.00174 0.00127
Li6 -0.00013 0.00185 0.00007
Li7 -0.00041 0.00136 -0.00128
Li8 -0.00023 0.00272 -0.00174
O1 0.00075 -0.00046 -0.00113
O2 0.01662 0.00538 0.01233
O3 0.00023 -0.00003 0.00205
F1 0.00007 -0.00002 0.00098
F2 -0.00020 -0.00136 0.00020
F3 -0.00022 -0.00002 0.00030
F4 -0.02036 -0.01926 -0.02493
F5 0.00005 0.00034 -0.00032
F6 0.00027 -0.00057 0.00063
F7 0.00039 0.00029 0.00051
F8 -0.01628 0.07725 0.01017
F9 0.00177 0.00148 0.00214
F10 0.00161 -0.00412 -0.00384
F11 -0.00033 0.00022 0.00241
F12 -0.00065 0.00031 0.00099
F13 -0.00001 0.00008 -0.00160
F14 -0.00051 -0.00018 -0.00014
F15 0.00215 0.00158 -0.00158
F16 -0.00020 0.00020 0.00134
F17 -0.00012 -0.00122 0.00242
F18 -0.00028 -0.01275 0.03429
F19 0.00102 -0.00240 0.00016
F20 0.00024 -0.00172 -0.00082
F21 0.00003 -0.00128 -0.00009
F22 0.00002 -0.00192 -0.00002
F23 0.00018 -0.00242 -0.00011
F24 -0.00093 0.00013 -0.00013
F25 -0.00012 -0.00016 0.00078
F26 0.00072 -0.00117 -0.00009
F27 -0.00013 -0.00026 -0.00039
F28 0.01002 -0.00090 -0.02556
F29 -0.00033 0.00129 -0.00012
F30 -0.00087 0.00003 0.00122
F31 -0.00131 0.00349 -0.00134
F32 0.00022 -0.00042 -0.00052
F33 0.00008 -0.00040 0.00021
F34 -0.00036 0.00017 0.00070
F35 0.00020 -0.00053 0.00091
F36 0.00007 0.00012 -0.00006
Na1 0.00009 0.00262 -0.00291
Na2 0.00005 0.00033 0.00010
Na3 0.00250 0.00421 0.00014
Na4 0.00086 -0.00156 0.00127
Na5 0.00007 0.00020 0.00040
Na6 0.00032 -0.00106 -0.00076
Na7 0.00103 -0.00344 0.00081
Si1 0.00163 0.00161 -0.00434
Si2 0.00007 -0.00072 -0.00473
Si3 -0.00347 0.00025 -0.00052
Si4 -0.00130 0.00337 0.00316
Si5 -0.00103 -0.00014 0.00040
Si6 0.00519 -0.05475 -0.00525
K1 0.00099 -0.00180 0.00111
K2 0.00033 0.00191 -0.00083
K3 0.00014 -0.00067 -0.00120

F8 moved by -0.00005 -0.00699 0.01327; energy -51448.619277
Li1 -0.00080 -0.00194 -0.00247
Li2 -0.00024 0.00059 0.00004
Li3 -0.00009 -0.00059 0.00397
Li4 0.00021 0.00116 0.00150
Li5 0.00111 -0.00247 0.00297
Li6 -0.00085 0.00019 0.00124
Li7 -0.00021 0.00081 -0.00007
Li8 -0.00106 0.00523 -0.00317
O1 -0.00043 0.00120 0.00080
O2 0.03057 -0.00504 0.01008
O3 -0.00110 -0.00260 0.00281
F1 0.00109 -0.00073 0.00339
F2 0.00007 0.00019 0.00056
F3 -0.00041 -0.00083 -0.00024
F4 0.00264 0.00731 -0.00581
F5 0.00004 0.00101 0.00129
F6 0.00020 -0.00176 -0.00018
F7 0.00029 0.00143 0.00227
F8 -0.06329 0.01711 -0.26584
F9 0.00185 0.00057 0.00255
F10 -0.00074 0.00234 -0.00049
F11 -0.00016 -0.00193 0.00396
F12 -0.00086 -0.00045 0.00115
F13 0.00021 0.00085 0.00138
F14 0.00051 0.00094 0.00121
F15 0.00403 0.00089 -0.00456
F16 -0.00015 -0.00068 0.00201
F17 0.00002 -0.00320 0.00493
F18 0.00176 -0.03400 0.04864
F19 0.00040 -0.00074 -0.00175
F20 -0.00035 0.00161 0.00116
F21 0.00025 -0.00047 -0.00091
F22 0.00020 -0.00028 -0.00010
F23 0.00016 -0.00257 -0.00090
F24 -0.00013 0.00121 -0.00099
F25 0.00017 -0.00158 0.00137
F26 -0.00011 0.00012 -0.00094
F27 0.00082 0.00079 0.00239
F28 -0.01353 0.01857 0.02335
F29 -0.00143 -0.00328 0.01248
F30 -0.00034 -0.00063 -0.00074
F31 0.00204 0.00243 0.00390
F32 0.00020 -0.00206 -0.00259
F33 -0.00007 0.00078 0.00188
F34 -0.00131 -0.00209 0.00017
F35 -0.00069 -0.00129 0.00359
F36 -0.00008 0.00069 0.00095
Na1 0.00029 0.00357 -0.00089
Na2 -0.00004 -0.00034 0.00026
Na3 0.00141 0.00216 0.00405
Na4 -0.00050 -0.00235 -0.00113
Na5 -0.00010 -0.00135 -0.00278
Na6 -0.00008 -0.00012 -0.00276
Na7 0.00368 -0.00309 0.00326
Si1 0.00207 0.01091 -0.01415
Si2 0.00080 0.00397 -0.00364
Si3 -0.00670 0.00602 0.00189
Si4 0.00124 -0.00299 -0.00148
Si5 -0.00143 -0.00322 -0.00598
Si6 0.03800 -0.01189 0.16938
K1 0.00016 -0.00043 0.00333
K2 0.00018 0.00187 -0.00222
K3 0.00042 0.00043 -0.00343

F8 moved by 0.00005 0.00699 -0.01327; energy -51448.619337
Li1 0.00008 0.00289 0.00285
Li2 -0.00020 0.00019 -0.00062
Li3 -0.00081 0.00240 -0.00425
Li4 0.00071 -0.00103 -0.00039
Li5 -0.00051 0.00245 -0.00221
Li6 -0.00084 0.00025 -0.00061
Li7 0.00015 -0.00088 -0.00151
Li8 0.00268 -0.00429 0.00327
O1 -0.00018 -0.00136 -0.00030
O2 -0.03290 0.00203 -0.00963
O3 0.00145 0.00211 -0.00151
F1 -0.00065 0.00072 -0.00214
F2 0.00017 0.00007 -0.00007
F3 0.00082 0.00051 0.00003
F4 -0.00216 -0.00700 0.00458
F5 -0.00007 -0.00027 -0.00070
F6 -0.00051 0.00081 0.00010
F7 0.00032 -0.00054 -0.00015
F8 0.05874 -0.01832 0.25100
F9 -0.00156 0.00016 -0.00259
F10 0.00054 -0.00189 -0.00051
F11 0.00025 0.00207 -0.00297
F12 -0.00019 0.00206 -0.00034
F13 -0.00003 -0.00013 -0.00156
F14 -0.00084 -0.00156 0.00005
F15 -0.00263 -0.00028 0.00274
F16 -0.00004 0.00086 -0.00044
F17 -0.00045 0.00232 -0.00402
F18 -0.00092 0.03206 -0.04675
F19 -0.00021 0.00122 0.00205
F20 0.00013 -0.00256 -0.00052
F21 0.00035 0.00072 0.00061
F22 -0.00019 0.00007 0.00025
F23 -0.00073 0.00239 0.00006
F24 -0.00038 -0.00070 0.00103
F25 -0.00138 0.00208 -0.00153
F26 0.00047 0.00006 0.00034
F27 -0.00033 -0.00113 -0.00057
F28 0.01384 -0.01798 -0.02352
F29 0.00131 0.00179 -0.01233
F30 -0.00007 0.00156 0.00099
F31 -0.00213 -0.00304 -0.00477
F32 -0.00092 0.00198 0.00124
F33 -0.00023 -0.00217 -0.00066
F34 0.00154 0.00061 0.00049
F35 0.00091 0.00059 -0.00251
F36 -0.00001 0.00060 -0.00074
Na1 -0.00050 -0.00488 -0.00079
Na2 0.00005 -0.00063 -0.00026
Na3 -0.00124 -0.00197 -0.00253
Na4 0.00038 0.00096 0.00092
Na5 0.00018 0.00168 0.00169
Na6 0.00083 -0.00145 0.00255
Na7 -0.00295 0.00376 -0.00291
Si1 0.00006 -0.00588 0.01177
Si2 -0.00164 -0.00503 -0.00079
Si3 0.00864 -0.00837 0.00112
Si4 0.00002 0.00096 0.00174
Si5 -0.00046 0.00368 0.00104
Si6 -0.03490 0.01380 -0.15419
K1 -0.00115 0.00135 -0.00351
K2 0.00044 0.00080 0.00084
K3 -0.00029 -0.00132 0.00199

F9 moved by 0.01500 0.00000 0.00003; energy -51448.620323
Li1 -0.00257 0.00058 0.00035
Li2 -0.00056 0.00002 -0.00022
Li3 0.00236 0.00266 -0.00103
Li4 0.00063 -0.00085 -0.00023
Li5 -0.00040 -0.00172 0.00142
Li6 -0.00040 0.00044 0.00029
Li7 -0.00007 -0.00001 -0.00100
Li8 -0.00213 -0.00068 0.00050
O1 0.00005 0.00018 0.00033
O2 0.02361 0.00077 0.03409
O3 0.00021 -0.00028 0.00034
F1 0.00079 -0.00009 0.00078
F2 0.00062 0.00061 0.00086
F3 0.00381 -0.02769 -0.01148
F4 0.00212 -0.00197 -0.00032
F5 -0.00053 0.00025 0.00040
F6 -0.00053 -0.00066 0.00000
F7 -0.00011 -0.00074 -0.00015
F8 0.00453 -0.00082 0.00169
F9 -0.10120 -0.00973 -0.03414
F10 0.00008 0.00075 -0.00003
F11 0.00076 -0.00049 0.00065
F12 -0.00142 0.00062 0.00053
F13 0.00088 0.00077 0.00073
F14 -0.00044 -0.00045 0.00033
F15 -0.00244 -0.00141 -0.01818
F16 -0.00079 -0.00021 0.00123
F17 0.00140 -0.00059 -0.00014
F18 0.00409 0.00100 -0.00072
F19 0.00044 0.00038 0.00011
F20 0.00057 0.00031 0.00025
F21 0.00022 -0.00015 -0.00034
F22 -0.00031 0.00001 0.00015
F23 0.00071 0.00067 -0.00008
F24 -0.00182 0.00071 -0.00044
F25 0.01066 0.03181 0.00483
F26 0.00040 0.00024 -0.00002
F27 0.00028 -0.00055 0.00050
F28 0.00645 -0.00034 -0.00176
F29 0.00026 -0.00090 0.00047
F30 -0.00048 0.00023 0.00027
F31 0.00776 -0.00249 -0.00012
F32 -0.00379 0.00122 0.00017
F33 -0.00037 -0.00071 0.00062
F34 -0.00063 -0.00141 0.00104
F35 0.00070 -0.00005 -0.00013
F36 0.00079 0.00066 0.00001
Na1 -0.00047 -0.00041 -0.00115
Na2 0.00029 -0.00054 0.00008
Na3 -0.00141 0.00039 0.00152
Na4 0.00655 -0.00723 -0.00021
Na5 -0.00012 -0.00030 -0.00079
Na6 0.00051 -0.00123 0.00339
Na7 0.00066 -0.00019 -0.00152
Si1 -0.00101 0.00304 -0.00066
Si2 0.00124 0.00042 -0.00289
Si3 0.05647 0.01165 0.01859
Si4 -0.00105 -0.00191 -0.00119
Si5 -0.00029 0.00108 -0.00182
Si6 -0.02056 0.00508 0.00230
K1 -0.00071 0.00042 0.00035
K2 0.00146 0.00159 -0.00075
K3 0.00411 -0.00176 0.00229

F9 moved by -0.01500 0.00000 -0.00003; energy -51448.620316
Li1 0.00185 0.00034 0.00000
Li2 0.00012 0.00074 -0.00036
Li3 -0.00331 -0.00084 0.00077
Li4 0.00028 0.00097 0.00132
Li5 0.00102 0.00166 -0.00064
Li6 -0.00130 -0.00001 0.00035
Li7 0.00002 -0.00005 -0.00058
Li8 0.00377 0.00159 -0.00039
O1 -0.00064 -0.00032 0.00018
O2 -0.02639 -0.00404 -0.03436
O3 0.00010 -0.00025 0.00096
F1 -0.00033 0.00008 0.00049
F2 -0.00037 -0.00036 -0.00035
F3 -0.00359 0.02718 0.01122
F4 -0.00139 0.00260 -0.00062
F5 0.00050 0.00051 0.00020
F6 0.00022 -0.00031 -0.00008
F7 0.00071 0.00165 0.00228
F8 -0.00432 0.00114 -0.00118
F9 0.10190 0.01123 0.03469
F10 -0.00027 -0.00034 -0.00101
F11 -0.00065 0.00059 0.00038
F12 0.00035 0.00097 0.00028
F13 -0.00070 -0.00004 -0.00089
F14 0.00011 -0.00015 0.00093
F15 0.00366 0.00204 0.01653
F16 0.00058 0.00038 0.00035
F17 -0.00182 -0.00031 0.00104
F18 -0.00320 -0.00151 0.00057
F19 -0.00025 0.00011 0.00017
F20 -0.00079 -0.00123 0.00040
F21 0.00038 0.00039 0.00004
F22 0.00032 -0.00019 0.00000
F23 -0.00128 -0.00083 -0.00074
F24 0.00133 -0.00020 0.00047
F25 -0.01186 -0.03189 -0.00503
F26 -0.00002 -0.00006 -0.00057
F27 0.00021 0.00023 0.00133
F28 -0.00581 0.00056 0.00129
F29 -0.00044 -0.00058 0.00004
F30 0.00006 0.00070 -0.00005
F31 -0.00809 0.00189 -0.00076
F32 0.00310 -0.00129 -0.00150
F33 0.00007 -0.00065 0.00060
F34 0.00084 -0.00008 -0.00039
F35 -0.00049 -0.00064 0.00124
F36 -0.00088 0.00062 0.00022
Na1 0.00026 -0.00085 -0.00052
Na2 -0.00028 -0.00042 -0.00008
Na3 0.00161 -0.00015 -0.00005
Na4 -0.00667 0.00609 0.00003
Na5 0.00020 0.00059 -0.00032
Na6 0.00013 -0.00034 -0.00350
Na7 0.00002 0.00086 0.00196
Si1 0.00316 0.00207 -0.00182
Si2 -0.00204 -0.00143 -0.00152
Si3 -0.05430 -0.01410 -0.01588
Si4 0.00227 -0.00011 0.00145
Si5 -0.00161 -0.00068 -0.00315
Si6 0.01844 -0.00591 -0.00105
K1 -0.00004 0.00048 -0.00036
K2 -0.00085 0.00105 -0.00063
K3 -0.00378 0.00081 -0.00344

F9 moved by -0.00223 0.01483 -0.00003; energy -51448.619844
Li1 -0.00050 -0.00004 -0.00016
Li2 -0.00059 -0.00147 0.00001
Li3 0.00056 0.00202 0.00428
Li4 -0.00023 -0.00204 -0.00119
Li5 -0.00220 -0.00176 0.00240
Li6 -0.00008 -0.00212 0.00095
Li7 -0.00001 -0.00079 -0.00068
Li8 -0.00243 -0.00035 0.00048
O1 -0.00148 0.00036 0.00231
O2 -0.00312 -0.01431 -0.00452
O3 -0.00022 -0.00079 -0.00062
F1 0.00021 0.00069 0.00003
F2 0.00007 -0.00011 0.00070
F3 -0.02321 0.04392 0.02268
F4 -0.00002 -0.00080 -0.00176
F5 -0.00029 0.00254 0.00153
F6 -0.00021 -0.00074 -0.00079
F7 -0.00229 0.00448 0.00616
F8 0.00009 -0.00073 -0.00025
F9 0.00616 -0.16577 -0.07020
F10 -0.00045 0.00050 0.00057
F11 0.00018 -0.00003 -0.00005
F12 -0.00052 -0.00047 0.00047
F13 0.00070 0.00019 0.00140
F14 0.00027 0.00054 0.00246
F15 0.00078 -0.00745 0.00542
F16 0.00020 -0.00022 -0.00060
F17 0.00017 -0.00061 -0.00083
F18 -0.00049 -0.00373 0.00037
F19 0.00054 0.00116 -0.00040
F20 0.00093 0.00129 0.00014
F21 0.00013 0.00190 0.00065
F22 -0.00014 0.00218 0.00029
F23 0.00025 0.00159 0.00038
F24 -0.00047 0.00523 -0.00435
F25 0.03027 0.03509 0.00656
F26 0.00038 0.00023 0.00079
F27 -0.00057 0.00115 0.00183
F28 0.00187 -0.00151 -0.00178
F29 -0.00011 -0.00020 -0.00027
F30 -0.00036 0.00048 -0.00058
F31 -0.00412 -0.00212 -0.00244
F32 0.00190 0.00022 0.00417
F33 -0.00044 0.00056 0.00112
F34 0.00016 -0.00094 -0.00018
F35 0.00087 0.00050 -0.00087
F36 -0.00032 0.00009 0.00062
Na1 -0.00010 -0.00062 -0.00051
Na2 0.00008 -0.00057 -0.00161
Na3 0.00215 -0.00055 -0.00188
Na4 -0.00477 0.01291 0.00103
Na5 -0.00045 -0.00143 -0.00120
Na6 0.00135 0.00479 -0.00008
Na7 0.00005 0.00055 -0.00041
Si1 0.00061 0.00196 0.00183
Si2 -0.00023 0.00123 0.00027
Si3 0.00111 0.08024 0.03434
Si4 0.00077 -0.00034 -0.00330
Si5 0.00131 -0.00577 -0.00765
Si6 -0.00039 0.00721 0.00532
K1 -0.00027 0.00057 -0.00023
K2 0.00054 -0.00247 0.00115
K3 -0.00374 0.00444 -0.00336

F9 moved by 0.00223 -0.01483 0.00003; energy -51448.619816
Li1 -0.00022 0.00100 0.00053
Li2 0.00015 0.00223 -0.00058
Li3 -0.00146 -0.00016 -0.00446
Li4 0.00116 0.00217 0.00230
Li5 0.00277 0.00172 -0.00161
Li6 -0.00161 0.00254 -0.00029
Li7 -0.00005 0.00073 -0.00089
Li8 0.00409 0.00125 -0.00038
O1 0.00086 -0.00051 -0.00179
O2 0.00105 0.01106 0.00544
O3 0.00053 0.00028 0.00193
F1 0.00026 -0.00069 0.00126
F2 0.00017 0.00034 -0.00021
F3 0.02462 -0.04586 -0.02376
F4 0.00071 0.00137 0.00082
F5 0.00025 -0.00177 -0.00090
F6 -0.00010 -0.00022 0.00069
F7 0.00285 -0.00356 -0.00395
F8 0.00018 0.00103 0.00080
F9 -0.00379 0.17056 0.07546
F10 0.00026 -0.00008 -0.00160
F11 -0.00008 0.00014 0.00109
F12 -0.00054 0.00207 0.00031
F13 -0.00052 0.00052 -0.00157
F14 -0.00060 -0.00114 -0.00118
F15 0.00049 0.00815 -0.00684
F16 -0.00040 0.00039 0.00218
F17 -0.00061 -0.00026 0.00173
F18 0.00141 0.00328 -0.00052
F19 -0.00034 -0.00068 0.00067
F20 -0.00114 -0.00223 0.00051
F21 0.00048 -0.00166 -0.00098
F22 0.00013 -0.00237 -0.00015
F23 -0.00083 -0.00175 -0.00121
F24 -0.00002 -0.00461 0.00428
F25 -0.03249 -0.03554 -0.00684
F26 -0.00002 -0.00006 -0.00139
F27 0.00104 -0.00148 0.00002
F28 -0.00130 0.00168 0.00135
F29 -0.00007 -0.00128 0.00080
F30 -0.00006 0.00044 0.00078
F31 0.00399 0.00141 0.00156
F32 -0.00263 -0.00027 -0.00553
F33 0.00014 -0.00191 0.00012
F34 0.00005 -0.00056 0.00084
F35 -0.00067 -0.00119 0.00200
F36 0.00023 0.00117 -0.00041
Na1 -0.00010 -0.00063 -0.00115
Na2 -0.00006 -0.00039 0.00161
Na3 -0.00198 0.00078 0.00337
Na4 0.00386 -0.01269 -0.00113
Na5 0.00052 0.00172 0.00007
Na6 -0.00063 -0.00631 -0.00010
Na7 0.00063 0.00010 0.00081
Si1 0.00155 0.00310 -0.00434
Si2 -0.00058 -0.00225 -0.00464
Si3 -0.00072 -0.08591 -0.03677
Si4 0.00048 -0.00164 0.00358
Si5 -0.00317 0.00615 0.00262
Si6 -0.00182 -0.00798 -0.00405
K1 -0.00048 0.00032 0.00022
K2 0.00008 0.00512 -0.00256
K3 0.00394 -0.00525 0.00200

F9 moved by -0.00005 -0.00699 0.01327; energy -51448.620274
Li1 -0.00058 0.00023 0.00160
Li2 -0.00017 0.00092 0.00004
Li3 -0.00183 0.00505 -0.00366
Li4 0.00017 -0.00042 0.00116
Li5 0.00169 0.00180 0.00076
Li6 -0.00129 0.00137 -0.00023
Li7 0.00006 0.00044 -0.00194
Li8 0.00226 0.00047 0.00144
O1 -0.00074 0.00116 0.00151
O2 0.03366 0.00520 0.02216
O3 -0.00025 -0.00179 0.00238
F1 0.00023 -0.00068 0.00091
F2 0.00052 0.00084 0.00145
F3 0.00370 -0.00212 -0.01227
F4 0.00146 -0.00209 -0.00107
F5 0.00012 0.00104 0.00003
F6 0.00021 -0.00153 0.00167
F7 -0.00170 0.00527 0.00353
F8 0.00349 -0.00073 0.00226
F9 -0.02454 0.01145 -0.11535
F10 -0.00036 0.00132 0.00051
F11 0.00011 -0.00102 0.00152
F12 -0.00131 -0.00117 0.00401
F13 0.00057 0.00124 0.00042
F14 0.00032 0.00077 0.00202
F15 -0.00941 0.01006 0.03534
F16 -0.00048 -0.00125 0.00268
F17 0.00022 -0.00167 0.00051
F18 0.00260 0.00223 -0.00256
F19 -0.00008 -0.00055 0.00063
F20 -0.00027 -0.00083 -0.00057
F21 0.00022 0.00001 0.00038
F22 0.00015 -0.00072 -0.00030
F23 -0.00061 -0.00013 -0.00104
F24 -0.00014 -0.00415 0.00095
F25 -0.01421 -0.01650 -0.01306
F26 0.00046 0.00038 0.00065
F27 -0.00020 0.00025 0.00022
F28 -0.00078 -0.00003 -0.00170
F29 -0.00014 -0.00171 0.00132
F30 -0.00044 -0.00020 0.00191
F31 -0.00064 -0.00018 -0.00557
F32 0.00009 0.00453 -0.00158
F33 -0.00014 -0.00037 0.00123
F34 0.00011 -0.00312 0.00315
F35 -0.00005 -0.00109 0.00082
F36 -0.00013 0.00163 0.00114
Na1 -0.00016 -0.00001 -0.00208
Na2 0.00024 -0.00119 -0.00151
Na3 0.00032 -0.00129 0.00106
Na4 0.00327 -0.00863 0.00394
Na5 0.00000 -0.00009 -0.00058
Na6 0.00552 -0.00085 -0.00144
Na7 -0.00009 -0.00056 -0.00252
Si1 0.00130 0.00575 -0.00329
Si2 0.00045 0.00523 -0.00963
Si3 0.00674 -0.00941 0.07197
Si4 0.00021 -0.00385 -0.00292
Si5 0.00001 -0.00454 -0.00412
Si6 -0.01313 0.00380 0.01040
K1 0.00017 0.00135 -0.00282
K2 0.00011 0.00288 -0.00030
K3 0.00291 -0.00224 0.00438

F9 moved by 0.00005 0.00699 -0.01327; energy -51448.620274
Li1 -0.00013 0.00072 -0.00123
Li2 -0.00026 -0.00016 -0.00062
Li3 0.00092 -0.00325 0.00342
Li4 0.00074 0.00054 -0.00008
Li5 -0.00109 -0.00184 -0.00001
Li6 -0.00041 -0.00095 0.00087
Li7 -0.00011 -0.00051 0.00034
Li8 -0.00064 0.00044 -0.00132
O1 0.00013 -0.00130 -0.00100
O2 -0.03680 -0.00865 -0.02192
O3 0.00053 0.00125 -0.00108
F1 0.00024 0.00067 0.00035
F2 -0.00027 -0.00059 -0.00095
F3 -0.00348 0.00225 0.01218
F4 -0.00075 0.00270 0.00016
F5 -0.00015 -0.00029 0.00056
F6 -0.00051 0.00056 -0.00174
F7 0.00228 -0.00432 -0.00139
F8 -0.00327 0.00105 -0.00173
F9 0.02543 -0.00885 0.11759
F10 0.00017 -0.00090 -0.00154
F11 -0.00001 0.00112 -0.00049
F12 0.00023 0.00275 -0.00314
F13 -0.00039 -0.00050 -0.00060
F14 -0.00065 -0.00137 -0.00076
F15 0.01120 -0.00983 -0.03827
F16 0.00028 0.00140 -0.00109
F17 -0.00064 0.00077 0.00037
F18 -0.00172 -0.00273 0.00244
F19 0.00026 0.00103 -0.00034
F20 0.00004 -0.00011 0.00122
F21 0.00038 0.00024 -0.00067
F22 -0.00015 0.00054 0.00046
F23 0.00004 -0.00003 0.00023
F24 -0.00035 0.00473 -0.00093
F25 0.01306 0.01717 0.01271
F26 -0.00009 -0.00020 -0.00123
F27 0.00068 -0.00058 0.00159
F28 0.00134 0.00023 0.00129
F29 -0.00004 0.00023 -0.00082
F30 0.00002 0.00113 -0.00167
F31 0.00058 -0.00049 0.00471
F32 -0.00080 -0.00463 0.00028
F33 -0.00016 -0.00099 -0.00001
F34 0.00009 0.00163 -0.00249
F35 0.00027 0.00039 0.00027
F36 0.00005 -0.00034 -0.00092
Na1 -0.00005 -0.00124 0.00040
Na2 -0.00022 0.00022 0.00149
Na3 -0.00012 0.00153 0.00038
Na4 -0.00347 0.00736 -0.00403
Na5 0.00007 0.00039 -0.00052
Na6 -0.00482 -0.00073 0.00136
Na7 0.00077 0.00124 0.00295
Si1 0.00085 -0.00062 0.00085
Si2 -0.00123 -0.00620 0.00517
Si3 -0.00539 0.00524 -0.07047
Si4 0.00102 0.00182 0.00318
Si5 -0.00189 0.00492 -0.00081
Si6 0.01107 -0.00469 -0.00929
K1 -0.00093 -0.00045 0.00283
K2 0.00051 -0.00023 -0.00106
K3 -0.00242 0.00127 -0.00546

F10 moved by 0.01500 0.00000 0.00003; energy -51448.619961
Li1 0.00055 0.00084 0.00102
Li2 0.00041 0.00010 -0.00040
Li3 -0.00058 0.00104 -0.00019
Li4 0.00088 -0.00031 -0.00296
Li5 0.00028 0.00014 0.00054
Li6 -0.00186 -0.00003 0.00029
Li7 0.00016 -0.00200 -0.00028
Li8 0.00134 0.00041 0.00065
O1 0.05856 0.00220 -0.03847
O2 -0.00215 -0.00130 0.00021
O3 -0.00019 -0.00097 0.00045
F1 0.00024 -0.00019 0.00082
F2 -0.00656 0.01784 0.00466
F3 0.00126 -0.00042 -0.00019
F4 -0.00006 -0.00027 -0.00088
F5 0.00155 0.00089 0.00036
F6 0.00048 -0.00031 0.00015
F7 0.00501 -0.00199 -0.00210
F8 -0.00092 -0.00169 -0.00144
F9 0.00033 0.00004 -0.00047
F10 -0.15011 0.05830 0.06308
F11 -0.00018 -0.00030 0.00062
F12 -0.00002 0.00049 0.00055
F13 -0.00711 0.00106 0.00191
F14 0.01020 0.00082 0.00518
F15 0.00150 0.00045 -0.00125
F16 0.00012 0.00016 0.00089
F17 -0.00041 -0.00068 0.00021
F18 -0.00024 -0.00119 -0.00106
F19 -0.00070 0.00013 0.00018
F20 -0.00050 -0.00038 0.00018
F21 0.00263 0.00218 -0.00092
F22 0.00032 -0.00016 0.00083
F23 -0.00214 0.00085 -0.00111
F24 -0.00005 0.00032 -0.00017
F25 -0.00070 0.00028 0.00006
F26 0.01544 -0.02540 0.00591
F27 0.00025 0.00080 -0.00305
F28 0.00038 -0.00038 -0.00077
F29 -0.00101 -0.00200 0.00109
F30 0.00058 -0.00018 -0.00001
F31 -0.00043 -0.00085 -0.00139
F32 0.00092 0.00125 0.00122
F33 0.00204 0.00211 0.00020
F34 0.00034 -0.00057 0.00042
F35 -0.00026 -0.00031 0.00067
F36 -0.00187 -0.00277 -0.00201
Na1 0.00089 0.00108 -0.00064
Na2 -0.00489 -0.00014 -0.00099
Na3 -0.00144 -0.00034 0.00583
Na4 -0.00048 -0.00056 0.00064
Na5 0.00077 0.00074 -0.00326
Na6 0.00017 0.00005 0.00051
Na7 0.00927 0.00381 -0.00092
Si1 0.00202 0.00398 -0.00188
Si2 -0.00150 -0.00010 -0.00211
Si3 -0.00052 -0.00237 0.00065
Si4 0.08753 -0.04966 -0.03807
Si5 -0.01873 -0.00930 0.00529
Si6 0.00128 0.00183 0.00361
K1 -0.00230 0.00245 -0.00060
K2 -0.00005 0.00088 -0.00045
K3 0.00015 -0.00041 -0.00091

F10 moved by -0.01500 0.00000 -0.00003; energy -51448.619984
Li1 -0.00122 0.00012 -0.00070
Li2 -0.00084 0.00067 -0.00018
Li3 -0.00036 0.00075 -0.00005
Li4 0.00007 0.00043 0.00408
Li5 0.00032 -0.00019 0.00022
Li6 0.00017 0.00047 0.00035
Li7 -0.00025 0.00194 -0.00125
Li8 0.00032 0.00051 -0.00055
O1 -0.05755 -0.00247 0.03776
O2 -0.00040 -0.00187 0.00033
O3 0.00049 0.00045 0.00085
F1 0.00023 0.00019 0.00046
F2 0.00707 -0.01715 -0.00409
F3 -0.00085 0.00008 0.00000
F4 0.00076 0.00090 -0.00004
F5 -0.00157 -0.00014 0.00021
F6 -0.00077 -0.00063 -0.00023
F7 -0.00436 0.00282 0.00416
F8 0.00115 0.00203 0.00197
F9 -0.00002 0.00070 0.00047
F10 0.14598 -0.05416 -0.06047
F11 0.00028 0.00042 0.00041
F12 -0.00104 0.00111 0.00025
F13 0.00725 -0.00022 -0.00168
F14 -0.01064 -0.00140 -0.00400
F15 -0.00013 0.00015 -0.00054
F16 -0.00032 0.00002 0.00069
F17 -0.00002 -0.00020 0.00069
F18 0.00114 0.00072 0.00094
F19 0.00088 0.00036 0.00009
F20 0.00027 -0.00058 0.00049
F21 -0.00204 -0.00198 0.00062
F22 -0.00033 -0.00003 -0.00068
F23 0.00158 -0.00102 0.00027
F24 -0.00043 0.00020 0.00020
F25 -0.00054 0.00020 -0.00019
F26 -0.01486 0.02499 -0.00636
F27 0.00021 -0.00113 0.00482
F28 0.00018 0.00059 0.00037
F29 0.00084 0.00050 -0.00058
F30 -0.00099 0.00111 0.00022
F31 0.00032 0.00020 0.00056
F32 -0.00165 -0.00136 -0.00257
F33 -0.00235 -0.00343 0.00101
F34 -0.00014 -0.00090 0.00023
F35 0.00046 -0.00039 0.00045
F36 0.00172 0.00405 0.00223
Na1 -0.00108 -0.00235 -0.00101
Na2 0.00492 -0.00077 0.00099
Na3 0.00155 0.00060 -0.00432
Na4 0.00034 -0.00084 -0.00087
Na5 -0.00073 -0.00042 0.00216
Na6 0.00061 -0.00160 -0.00074
Na7 -0.00831 -0.00268 0.00141
Si1 0.00015 0.00110 -0.00062
Si2 0.00069 -0.00095 -0.00228
Si3 0.00242 0.00013 0.00228
Si4 -0.08454 0.04363 0.03525
Si5 0.01690 0.00968 -0.01014
Si6 -0.00330 -0.00275 -0.00249
K1 0.00155 -0.00161 0.00062
K2 0.00067 0.00177 -0.00094
K3 -0.00004 -0.00048 -0.00057

F10 moved by -0.00223 0.01483 -0.00003; energy -51448.619574
Li1 0.00029 0.00071 -0.00158
Li2 -0.00039 0.00048 0.00096
Li3 -0.00088 -0.00054 -0.00020
Li4 0.00059 0.00327 0.00420
Li5 0.00026 -0.00113 0.00069
Li6 -0.00044 -0.00046 0.00115
Li7 -0.00280 -0.00230 0.00328
Li8 0.00065 0.00112 -0.00051
O1 -0.00994 -0.01299 0.00719
O2 0.00040 -0.00096 0.00255
O3 0.00124 0.00269 0.00114
F1 -0.00036 0.00091 -0.00028
F2 0.01302 0.05743 0.01715
F3 0.00004 -0.00033 0.00065
F4 0.00089 0.00223 0.00027
F5 -0.00053 -0.00025 -0.00037
F6 0.00092 0.00180 0.00001
F7 -0.00027 -0.00060 0.00124
F8 0.00058 0.00481 0.00521
F9 0.00066 0.00079 0.00150
F10 0.07425 -0.19077 -0.08021
F11 -0.00085 0.00274 0.00097
F12 0.00032 0.00239 0.00072
F13 -0.00025 -0.00343 0.01289
F14 -0.00450 -0.00199 -0.00168
F15 0.00030 0.00032 -0.00009
F16 -0.00010 0.00119 0.00090
F17 -0.00044 0.00049 0.00085
F18 0.00065 0.00011 0.00200
F19 0.00038 0.00204 -0.00182
F20 0.00004 -0.00077 0.00018
F21 0.00070 -0.00117 -0.00148
F22 -0.00036 0.00000 -0.00161
F23 0.00044 -0.00206 -0.00161
F24 -0.00006 0.00104 -0.00023
F25 -0.00058 -0.00012 0.00061
F26 -0.02765 0.02398 -0.00806
F27 -0.00019 -0.00091 0.00160
F28 -0.00054 0.00131 0.00133
F29 0.00006 0.00621 -0.00394
F30 -0.00083 0.00233 0.00042
F31 -0.00009 0.00034 0.00143
F32 0.00009 -0.00171 -0.00048
F33 -0.00050 -0.00224 -0.00004
F34 0.00071 0.00177 -0.00032
F35 0.00058 0.00027 -0.00043
F36 -0.00359 0.00222 0.00430
Na1 0.00104 -0.00512 -0.00041
Na2 0.00186 0.00112 -0.00027
Na3 0.00240 0.00478 -0.00277
Na4 -0.00011 -0.00090 -0.00056
Na5 0.00045 0.00106 0.00427
Na6 0.00080 -0.00145 -0.00150
Na7 -0.00070 0.00412 0.00080
Si1 0.00140 -0.00530 0.00159
Si2 -0.00198 -0.00655 -0.00275
Si3 -0.00013 0.00001 -0.00163
Si4 -0.05123 0.11149 0.04573
Si5 0.00431 0.00534 -0.00203
Si6 -0.00249 -0.00524 -0.00784
K1 0.00239 -0.00292 0.00075
K2 0.00042 0.00144 -0.00028
K3 -0.00044 -0.00213 -0.00357

F10 moved by 0.00223 -0.01483 0.00003; energy -51448.619516
Li1 -0.00100 0.00024 0.00190
Li2 -0.00004 0.00027 -0.00155
Li3 -0.00006 0.00232 -0.00004
Li4 0.00038 -0.00317 -0.00308
Li5 0.00035 0.00107 0.00005
Li6 -0.00127 0.00089 -0.00051
Li7 0.00276 0.00220 -0.00490
Li8 0.00101 -0.00019 0.00063
O1 0.00871 0.01285 -0.00635
O2 -0.00291 -0.00222 -0.00199
O3 -0.00092 -0.00319 0.00015
F1 0.00081 -0.00091 0.00153
F2 -0.01344 -0.05937 -0.01739
F3 0.00038 -0.00002 -0.00085
F4 -0.00018 -0.00158 -0.00117
F5 0.00049 0.00098 0.00098
F6 -0.00123 -0.00276 -0.00009
F7 0.00083 0.00153 0.00093
F8 -0.00036 -0.00439 -0.00458
F9 -0.00035 -0.00005 -0.00151
F10 -0.08127 0.20064 0.08636
F11 0.00095 -0.00262 0.00006
F12 -0.00139 -0.00078 0.00008
F13 0.00041 0.00433 -0.01284
F14 0.00411 0.00133 0.00292
F15 0.00108 0.00027 -0.00171
F16 -0.00010 -0.00102 0.00067
F17 0.00001 -0.00137 0.00004
F18 0.00024 -0.00061 -0.00211
F19 -0.00019 -0.00155 0.00212
F20 -0.00026 -0.00018 0.00049
F21 -0.00007 0.00144 0.00116
F22 0.00036 -0.00019 0.00177
F23 -0.00102 0.00191 0.00074
F24 -0.00043 -0.00051 0.00026
F25 -0.00065 0.00059 -0.00075
F26 0.02893 -0.02450 0.00775
F27 0.00067 0.00056 0.00027
F28 0.00109 -0.00110 -0.00171
F29 -0.00023 -0.00757 0.00437
F30 0.00042 -0.00140 -0.00020
F31 -0.00001 -0.00099 -0.00225
F32 -0.00082 0.00158 -0.00090
F33 0.00020 0.00082 0.00126
F34 -0.00050 -0.00324 0.00096
F35 -0.00036 -0.00097 0.00152
F36 0.00352 -0.00090 -0.00411
Na1 -0.00126 0.00387 -0.00126
Na2 -0.00186 -0.00212 0.00029
Na3 -0.00224 -0.00446 0.00428
Na4 -0.00002 -0.00050 0.00031
Na5 -0.00037 -0.00071 -0.00534
Na6 -0.00004 -0.00012 0.00128
Na7 0.00175 -0.00297 -0.00030
Si1 0.00075 0.01033 -0.00399
Si2 0.00117 0.00549 -0.00163
Si3 0.00199 -0.00220 0.00457
Si4 0.05923 -0.12106 -0.05275
Si5 -0.00606 -0.00475 -0.00306
Si6 0.00045 0.00432 0.00886
K1 -0.00310 0.00380 -0.00073
K2 0.00020 0.00123 -0.00111
K3 0.00056 0.00125 0.00214

F10 moved by -0.00005 -0.00699 0.01327; energy -51448.620486
Li1 0.00093 0.00041 -0.00331
Li2 -0.00031 0.00230 -0.00200
Li3 -0.00049 0.00092 0.00004
Li4 -0.00288 0.00102 -0.00268
Li5 0.00031 0.00033 -0.00069
Li6 -0.00092 0.00127 -0.00020
Li7 0.00100 0.00251 -0.00056
Li8 0.00058 -0.00019 -0.00220
O1 -0.03138 0.00567 0.00761
O2 -0.00110 -0.00041 0.00065
O3 -0.00045 -0.00128 0.00027
F1 0.00046 -0.00084 0.00141
F2 -0.00296 -0.01281 -0.01485
F3 -0.00009 0.00041 0.00062
F4 0.00024 0.00034 -0.00003
F5 0.00005 -0.00007 0.00099
F6 -0.00050 -0.00120 -0.00055
F7 -0.00138 0.00235 0.00291
F8 0.00001 0.00108 -0.00036
F9 0.00033 0.00123 0.00089
F10 0.02883 0.02218 -0.07740
F11 0.00046 -0.00090 0.00019
F12 -0.00075 0.00089 -0.00027
F13 -0.00333 0.01666 0.03038
F14 -0.00179 -0.00082 -0.00076
F15 0.00087 0.00098 -0.00112
F16 -0.00008 -0.00027 0.00059
F17 -0.00030 -0.00065 0.00109
F18 0.00079 0.00185 0.00075
F19 -0.00013 -0.00132 0.00086
F20 -0.00011 -0.00157 0.00272
F21 -0.00123 -0.00125 -0.00005
F22 0.00064 -0.00108 0.00152
F23 0.00027 -0.00211 0.00510
F24 -0.00020 -0.00014 0.00061
F25 -0.00044 0.00071 0.00067
F26 0.02104 -0.01924 -0.00279
F27 -0.00026 -0.00061 0.00256
F28 -0.00004 0.00070 0.00052
F29 -0.00005 -0.00519 0.00190
F30 0.00025 -0.00065 -0.00075
F31 -0.00015 0.00059 0.00113
F32 0.00099 0.00152 0.00000
F33 -0.00077 -0.00230 0.00089
F34 -0.00002 -0.00149 -0.00005
F35 -0.00017 -0.00092 0.00184
F36 -0.00025 0.00359 -0.00274
Na1 -0.00028 0.00115 0.00011
Na2 -0.00004 -0.00185 0.00261
Na3 0.00336 -0.00168 -0.00045
Na4 -0.00007 -0.00097 -0.00138
Na5 -0.00157 0.00325 -0.00469
Na6 0.00050 -0.00158 -0.00050
Na7 -0.00185 -0.00241 0.00448
Si1 0.00110 0.00659 -0.00358
Si2 0.00000 0.00114 -0.00017
Si3 0.00035 -0.00415 -0.00050
Si4 -0.01019 -0.01398 0.05921
Si5 0.00466 0.00426 -0.00803
Si6 -0.00099 -0.00378 -0.00114
K1 -0.00077 0.00136 0.00117
K2 0.00024 0.00203 -0.00197
K3 -0.00019 -0.00165 -0.00059

F10 moved by 0.00005 0.00699 -0.01327; energy -51448.620504
Li1 -0.00166 0.00053 0.00366
Li2 -0.00013 -0.00151 0.00142
Li3 -0.00045 0.00087 -0.00027
Li4 0.00375 -0.00085 0.00379
Li5 0.00030 -0.00038 0.00145
Li6 -0.00077 -0.00083 0.00085
Li7 -0.00106 -0.00256 -0.00096
Li8 0.00107 0.00109 0.00227
O1 0.03083 -0.00603 -0.00683
O2 -0.00143 -0.00275 -0.00011
O3 0.00077 0.00078 0.00104
F1 0.00000 0.00084 -0.00014
F2 0.00326 0.01346 0.01524
F3 0.00050 -0.00074 -0.00081
F4 0.00047 0.00030 -0.00089
F5 -0.00010 0.00081 -0.00038
F6 0.00020 0.00025 0.00046
F7 0.00196 -0.00145 -0.00077
F8 0.00020 -0.00074 0.00088
F9 -0.00002 -0.00049 -0.00090
F10 -0.02926 -0.02138 0.07629
F11 -0.00037 0.00103 0.00085
F12 -0.00031 0.00072 0.00107
F13 0.00355 -0.01645 -0.03132
F14 0.00142 0.00020 0.00200
F15 0.00051 -0.00038 -0.00069
F16 -0.00012 0.00045 0.00099
F17 -0.00014 -0.00023 -0.00018
F18 0.00010 -0.00231 -0.00087
F19 0.00032 0.00180 -0.00060
F20 -0.00011 0.00063 -0.00206
F21 0.00182 0.00147 -0.00027
F22 -0.00063 0.00087 -0.00137
F23 -0.00082 0.00189 -0.00581
F24 -0.00029 0.00067 -0.00059
F25 -0.00079 -0.00023 -0.00080
F26 -0.02038 0.01919 0.00204
F27 0.00075 0.00027 -0.00069
F28 0.00060 -0.00048 -0.00093
F29 -0.00013 0.00379 -0.00142
F30 -0.00067 0.00158 0.00097
F31 0.00004 -0.00123 -0.00195
F32 -0.00169 -0.00162 -0.00136
F33 0.00046 0.00091 0.00034
F34 0.00023 0.00001 0.00069
F35 0.00038 0.00023 -0.00072
F36 0.00013 -0.00228 0.00299
Na1 0.00009 -0.00244 -0.00176
Na2 0.00007 0.00088 -0.00259
Na3 -0.00324 0.00192 0.00205
Na4 -0.00007 -0.00042 0.00113
Na5 0.00166 -0.00295 0.00362
Na6 0.00026 0.00001 0.00026
Na7 0.00254 0.00313 -0.00396
Si1 0.00106 -0.00155 0.00109
Si2 -0.00083 -0.00220 -0.00422
Si3 0.00151 0.00190 0.00343
Si4 0.01128 0.01200 -0.05849
Si5 -0.00644 -0.00375 0.00300
Si6 -0.00104 0.00283 0.00227
K1 0.00002 -0.00048 -0.00116
K2 0.00038 0.00064 0.00057
K3 0.00032 0.00078 -0.00089

F11 moved by 0.01500 0.00000 0.00003; energy -51448.619509
Li1 -0.00007 0.00064 0.00027
Li2 0.00009 0.00092 0.00048
Li3 -0.00133 0.00079 -0.00045
Li4 0.00042 0.00019 0.00084
Li5 0.00030 -0.00002 0.00134
Li6 -0.00140 0.00020 0.00011
Li7 -0.00078 0.00176 0.00061
Li8 0.00081 0.00083 0.00208
O1 -0.00004 -0.00034 0.00037
O2 -0.00085 -0.00139 0.00017
O3 0.08023 0.00828 -0.00029
F1 -0.00904 0.00616 0.00804
F2 -0.00088 -0.00232 0.00030
F3 0.00051 0.00004 -0.00008
F4 0.00013 0.00034 -0.00045
F5 0.00015 0.00042 0.00039
F6 0.01087 -0.00196 -0.00250
F7 0.00053 0.00075 0.00116
F8 -0.00079 0.00041 0.00016
F9 0.00086 0.00060 0.00019
F10 -0.00032 -0.00074 -0.00056
F11 -0.21130 0.03276 0.07823
F12 0.00446 0.00397 0.00142
F13 -0.00030 -0.00019 0.00003
F14 0.00042 0.00031 0.00124
F15 0.00151 0.00072 -0.00181
F16 0.01625 -0.00152 0.00026
F17 0.00007 0.00394 -0.01826
F18 0.00031 0.00038 -0.00080
F19 -0.00051 -0.00055 -0.00140
F20 -0.00032 -0.00078 -0.00019
F21 0.00078 -0.00010 -0.00034
F22 0.00008 -0.00021 -0.00011
F23 -0.00049 -0.00047 -0.00113
F24 0.00030 0.00020 -0.00037
F25 0.00036 0.00078 -0.00110
F26 -0.00034 -0.00001 -0.00033
F27 0.00044 -0.00029 0.00095
F28 -0.00026 0.00038 -0.00038
F29 0.00725 -0.02519 -0.00202
F30 0.00230 0.00174 0.00317
F31 -0.00023 0.00004 -0.00083
F32 -0.00004 0.00007 -0.00088
F33 0.00099 -0.00077 0.00090
F34 0.00383 -0.00193 0.00302
F35 0.00049 -0.00275 -0.00348
F36 -0.00145 0.00168 0.00062
Na1 0.01107 0.00995 0.01119
Na2 -0.00040 -0.00097 -0.00025
Na3 0.00035 0.00009 0.00107
Na4 -0.00033 -0.00073 0.00001
Na5 0.00124 0.00102 0.00007
Na6 -0.00046 -0.00332 0.00125
Na7 -0.00058 0.00133 -0.00110
Si1 0.11226 -0.03608 -0.05746
Si2 -0.03021 -0.00264 -0.01708
Si3 -0.00113 -0.00242 0.00256
Si4 0.00335 0.00094 -0.00055
Si5 -0.00241 0.00012 -0.00323
Si6 -0.00021 -0.00135 0.00147
K1 0.00376 0.00469 -0.00320
K2 -0.00101 0.00118 -0.00101
K3 0.00057 0.00043 -0.00242

F11 moved by -0.01500 0.00000 -0.00003; energy -51448.619546
Li1 -0.00064 0.00030 0.00008
Li2 -0.00051 -0.00015 -0.00106
Li3 0.00041 0.00100 0.00020
Li4 0.00051 -0.00005 0.00026
Li5 0.00030 -0.00004 -0.00059
Li6 -0.00030 0.00022 0.00051
Li7 0.00071 -0.00184 -0.00221
Li8 0.00087 0.00009 -0.00200
O1 -0.00058 0.00017 0.00012
O2 -0.00171 -0.00178 0.00037
O3 -0.07721 -0.00852 0.00123
F1 0.00966 -0.00575 -0.00627
F2 0.00114 0.00258 0.00019
F3 -0.00008 -0.00038 -0.00011
F4 0.00056 0.00029 -0.00047
F5 -0.00016 0.00034 0.00020
F6 -0.01144 0.00108 0.00260
F7 0.00007 0.00015 0.00095
F8 0.00100 -0.00008 0.00035
F9 -0.00055 0.00013 -0.00021
F10 0.00013 0.00115 -0.00049
F11 0.20355 -0.02855 -0.07096
F12 -0.00550 -0.00227 -0.00061
F13 0.00049 0.00091 -0.00022
F14 -0.00075 -0.00092 0.00000
F15 -0.00014 -0.00012 0.00002
F16 -0.01661 0.00164 0.00126
F17 -0.00072 -0.00484 0.01920
F18 0.00058 -0.00087 0.00068
F19 0.00072 0.00103 0.00168
F20 0.00009 -0.00015 0.00085
F21 -0.00018 0.00035 0.00004
F22 -0.00008 0.00002 0.00026
F23 -0.00009 0.00030 0.00031
F24 -0.00078 0.00033 0.00042
F25 -0.00160 -0.00031 0.00096
F26 0.00070 0.00018 -0.00028
F27 0.00004 -0.00004 0.00087
F28 0.00083 -0.00017 -0.00003
F29 -0.00749 0.02338 0.00249
F30 -0.00277 -0.00078 -0.00291
F31 0.00012 -0.00069 -0.00001
F32 -0.00068 -0.00018 -0.00047
F33 -0.00129 -0.00062 0.00031
F34 -0.00365 0.00040 -0.00232
F35 -0.00033 0.00204 0.00457
F36 0.00136 -0.00044 -0.00041
Na1 -0.01137 -0.01093 -0.01253
Na2 0.00043 0.00000 0.00025
Na3 -0.00017 0.00016 0.00040
Na4 0.00019 -0.00067 -0.00025
Na5 -0.00116 -0.00075 -0.00116
Na6 0.00127 0.00176 -0.00145
Na7 0.00128 -0.00065 0.00155
Si1 -0.10399 0.03669 0.04820
Si2 0.02947 0.00156 0.01248
Si3 0.00301 0.00021 0.00038
Si4 -0.00213 -0.00291 0.00086
Si5 0.00052 0.00032 -0.00170
Si6 -0.00179 0.00045 -0.00031
K1 -0.00465 -0.00406 0.00336
K2 0.00161 0.00150 -0.00036
K3 -0.00053 -0.00123 0.00093

F11 moved by -0.00223 0.01483 -0.00003; energy -51448.619962
Li1 -0.00042 -0.00064 0.00041
Li2 -0.00016 -0.00020 -0.00191
Li3 -0.00031 0.00163 0.00000
Li4 0.00044 -0.00040 -0.00022
Li5 0.00043 0.00024 -0.00064
Li6 -0.00082 0.00002 -0.00056
Li7 0.00141 -0.00133 -0.00294
Li8 0.00090 0.00212 -0.00015
O1 0.00065 0.00318 -0.00004
O2 -0.00156 -0.00171 -0.00062
O3 -0.00377 -0.01268 0.00014
F1 0.00449 0.02037 0.03966
F2 0.00036 0.00457 0.00080
F3 0.00019 -0.00051 -0.00050
F4 0.00028 -0.00027 -0.00056
F5 0.00090 0.00174 0.00032
F6 -0.00627 -0.00172 0.00158
F7 0.00035 0.00202 0.00109
F8 -0.00033 -0.00012 -0.00210
F9 -0.00049 0.00016 -0.00133
F10 -0.00041 0.00298 -0.00021
F11 0.05941 -0.14162 -0.07697
F12 -0.00235 -0.00043 0.00012
F13 -0.00020 0.00273 -0.00079
F14 0.00026 0.00101 0.00059
F15 0.00118 0.00046 -0.00198
F16 -0.00180 -0.00197 0.00009
F17 0.00720 -0.00614 -0.01338
F18 0.00051 -0.00003 -0.00086
F19 -0.00028 0.00051 0.00291
F20 -0.00038 0.00060 0.00151
F21 -0.00003 0.00074 0.00061
F22 0.00010 0.00019 0.00108
F23 -0.00053 0.00002 0.00065
F24 -0.00041 0.00019 0.00070
F25 -0.00067 -0.00023 -0.00022
F26 0.00073 0.00178 0.00051
F27 0.00041 0.00073 0.00104
F28 0.00050 -0.00005 -0.00073
F29 -0.02785 0.03701 0.00417
F30 -0.00031 -0.00028 -0.00015
F31 0.00007 -0.00017 -0.00114
F32 -0.00032 0.00024 -0.00080
F33 -0.00044 0.00049 0.00073
F34 -0.00082 -0.00312 0.00046
F35 -0.00274 -0.00260 0.00361
F36 0.00150 0.00586 0.00006
Na1 0.00671 0.01132 0.01147
Na2 -0.00020 -0.00156 -0.00015
Na3 0.00009 -0.00035 0.00066
Na4 -0.00007 -0.00130 -0.00029
Na5 -0.00027 -0.00408 -0.00201
Na6 -0.00060 -0.00058 0.00069
Na7 0.00200 -0.00112 0.00254
Si1 -0.04618 0.07945 0.03231
Si2 0.00664 0.00428 0.00096
Si3 0.00108 -0.00088 0.00330
Si4 -0.00059 -0.01182 -0.00085
Si5 -0.00215 -0.00445 -0.00214
Si6 -0.00066 0.00036 0.00381
K1 0.00456 0.01278 -0.00405
K2 -0.00057 0.00201 -0.00145
K3 0.00140 0.00051 0.00106

F11 moved by 0.00223 -0.01483 0.00003; energy -51448.619944
Li1 -0.00029 0.00159 -0.00004
Li2 -0.00028 0.00096 0.00132
Li3 -0.00062 0.00016 -0.00023
Li4 0.00048 0.00053 0.00130
Li5 0.00018 -0.00029 0.00140
Li6 -0.00088 0.00042 0.00120
Li7 -0.00144 0.00127 0.00134
Li8 0.00077 -0.00122 0.00020
O1 -0.00123 -0.00332 0.00053
O2 -0.00100 -0.00147 0.00115
O3 0.00333 0.01210 0.00111
F1 -0.00419 -0.02056 -0.03925
F2 -0.00012 -0.00424 -0.00030
F3 0.00023 0.00016 0.00031
F4 0.00042 0.00090 -0.00036
F5 -0.00093 -0.00099 0.00027
F6 0.00587 0.00072 -0.00165
F7 0.00026 -0.00113 0.00103
F8 0.00054 0.00045 0.00262
F9 0.00078 0.00057 0.00130
F10 0.00023 -0.00256 -0.00083
F11 -0.06299 0.14451 0.08106
F12 0.00124 0.00197 0.00067
F13 0.00038 -0.00199 0.00060
F14 -0.00059 -0.00161 0.00066
F15 0.00020 0.00014 0.00017
F16 0.00156 0.00214 0.00150
F17 -0.00774 0.00504 0.01459
F18 0.00038 -0.00047 0.00074
F19 0.00046 -0.00003 -0.00261
F20 0.00015 -0.00154 -0.00085
F21 0.00062 -0.00050 -0.00091
F22 -0.00009 -0.00038 -0.00092
F23 -0.00004 -0.00018 -0.00146
F24 -0.00008 0.00034 -0.00067
F25 -0.00058 0.00070 0.00010
F26 -0.00034 -0.00160 -0.00110
F27 0.00008 -0.00106 0.00078
F28 0.00006 0.00025 0.00032
F29 0.02882 -0.03999 -0.00378
F30 -0.00012 0.00119 0.00033
F31 -0.00017 -0.00049 0.00029
F32 -0.00039 -0.00034 -0.00054
F33 0.00015 -0.00184 0.00049
F34 0.00100 0.00167 0.00015
F35 0.00294 0.00195 -0.00249
F36 -0.00153 -0.00448 0.00013
Na1 -0.00655 -0.01230 -0.01251
Na2 0.00021 0.00061 0.00015
Na3 0.00010 0.00059 0.00080
Na4 -0.00007 -0.00010 0.00006
Na5 0.00036 0.00437 0.00092
Na6 0.00137 -0.00092 -0.00091
Na7 -0.00134 0.00178 -0.00211
Si1 0.05196 -0.07540 -0.03811
Si2 -0.00722 -0.00523 -0.00514
Si3 0.00080 -0.00134 -0.00037
Si4 0.00179 0.00974 0.00112
Si5 0.00023 0.00485 -0.00278
Si6 -0.00136 -0.00125 -0.00266
K1 -0.00574 -0.01232 0.00440
K2 0.00119 0.00064 0.00004
K3 -0.00137 -0.00120 -0.00263

F11 moved by -0.00005 -0.00699 0.01327; energy -51448.620203
Li1 -0.00032 0.00099 -0.00024
Li2 -0.00024 -0.00065 -0.00148
Li3 -0.00040 0.00108 -0.00093
Li4 0.00063 -0.00025 -0.00010
Li5 0.00062 -0.00007 -0.00123
Li6 -0.00082 -0.00033 -0.00022
Li7 0.00060 -0.00176 -0.00091
Li8 0.00249 -0.00108 -0.00409
O1 -0.00059 -0.00129 -0.00029
O2 -0.00075 -0.00271 0.00207
O3 -0.01076 0.00419 -0.01227
F1 0.00179 0.02672 0.01583
F2 0.00041 0.00022 -0.00099
F3 0.00070 -0.00075 0.00117
F4 0.00070 -0.00008 0.00087
F5 0.00049 0.00068 -0.00041
F6 -0.00546 0.00112 -0.00050
F7 0.00034 -0.00025 0.00055
F8 0.00147 -0.00127 0.00405
F9 0.00052 -0.00005 0.00135
F10 0.00017 -0.00061 -0.00078
F11 0.05195 0.00496 -0.12990
F12 -0.00070 0.00135 -0.00115
F13 0.00007 -0.00038 -0.00069
F14 -0.00080 -0.00140 -0.00033
F15 -0.00025 -0.00071 0.00108
F16 -0.00005 0.00079 -0.00145
F17 -0.02416 -0.00900 0.04526
F18 0.00022 -0.00242 0.00265
F19 -0.00036 0.00198 0.00230
F20 -0.00025 0.00002 0.00109
F21 0.00022 0.00062 0.00020
F22 0.00003 0.00052 0.00075
F23 -0.00054 0.00075 0.00102
F24 -0.00046 0.00043 0.00080
F25 -0.00188 -0.00044 0.00159
F26 0.00014 0.00041 -0.00090
F27 0.00022 -0.00036 0.00061
F28 0.00032 -0.00039 0.00128
F29 0.01293 -0.01805 -0.00967
F30 -0.00036 0.00071 -0.00099
F31 -0.00011 -0.00135 0.00112
F32 -0.00039 -0.00033 0.00020
F33 -0.00031 -0.00127 -0.00044
F34 -0.00081 0.00034 -0.00115
F35 -0.00254 0.00286 -0.00043
F36 -0.00025 -0.00205 -0.00156
Na1 0.00441 0.00508 0.00935
Na2 0.00013 -0.00036 0.00041
Na3 -0.00006 0.00047 -0.00048
Na4 -0.00011 -0.00038 -0.00063
Na5 0.00058 -0.00048 0.00123
Na6 0.00262 0.00111 0.00039
Na7 -0.00054 0.00150 -0.00037
Si1 -0.02588 -0.00659 0.07057
Si2 0.00402 -0.00127 0.00575
Si3 0.00141 0.00149 -0.00317
Si4 -0.00010 0.00179 0.00322
Si5 -0.00072 0.00196 -0.00011
Si6 -0.00193 0.00283 -0.00684
K1 -0.00532 -0.00851 0.00629
K2 -0.00048 0.00050 -0.00079
K3 -0.00168 -0.00060 0.00236

F11 moved by 0.00005 0.00699 -0.01327; energy -51448.620183
Li1 -0.00039 -0.00005 0.00058
Li2 -0.00019 0.00140 0.00088
Li3 -0.00054 0.00070 0.00071
Li4 0.00029 0.00039 0.00120
Li5 0.00000 0.00001 0.00197
Li6 -0.00088 0.00076 0.00086
Li7 -0.00064 0.00168 -0.00066
Li8 -0.00084 0.00204 0.00420
O1 -0.00002 0.00114 0.00078
O2 -0.00178 -0.00047 -0.00153
O3 0.01041 -0.00482 0.01360
F1 -0.00134 -0.02694 -0.01434
F2 -0.00017 0.00002 0.00147
F3 -0.00028 0.00040 -0.00136
F4 0.00001 0.00072 -0.00179
F5 -0.00051 0.00007 0.00100
F6 0.00507 -0.00205 0.00039
F7 0.00026 0.00114 0.00156
F8 -0.00123 0.00157 -0.00350
F9 -0.00021 0.00078 -0.00136
F10 -0.00035 0.00102 -0.00027
F11 -0.05325 -0.00357 0.13312
F12 -0.00041 0.00021 0.00195
F13 0.00011 0.00111 0.00051
F14 0.00046 0.00078 0.00157
F15 0.00163 0.00130 -0.00287
F16 -0.00018 -0.00061 0.00302
F17 0.02469 0.00849 -0.04615
F18 0.00067 0.00193 -0.00279
F19 0.00054 -0.00147 -0.00200
F20 0.00002 -0.00095 -0.00042
F21 0.00038 -0.00038 -0.00051
F22 -0.00003 -0.00071 -0.00060
F23 -0.00004 -0.00092 -0.00183
F24 -0.00003 0.00011 -0.00077
F25 0.00066 0.00090 -0.00172
F26 0.00023 -0.00023 0.00029
F27 0.00027 0.00003 0.00122
F28 0.00023 0.00060 -0.00167
F29 -0.01309 0.01665 0.00997
F30 -0.00007 0.00021 0.00117
F31 0.00001 0.00071 -0.00195
F32 -0.00032 0.00021 -0.00155
F33 -0.00001 -0.00008 0.00165
F34 0.00099 -0.00179 0.00175
F35 0.00273 -0.00357 0.00160
F36 0.00017 0.00333 0.00178
Na1 -0.00456 -0.00612 -0.01097
Na2 -0.00011 -0.00058 -0.00040
Na3 0.00025 -0.00021 0.00196
Na4 -0.00003 -0.00102 0.00039
Na5 -0.00051 0.00075 -0.00234
Na6 -0.00187 -0.00265 -0.00065
Na7 0.00123 -0.00083 0.00084
Si1 0.02965 0.01037 -0.07377
Si2 -0.00461 0.00026 -0.00990
Si3 0.00046 -0.00370 0.00609
Si4 0.00134 -0.00377 -0.00292
Si5 -0.00116 -0.00154 -0.00481
Si6 -0.00011 -0.00375 0.00794
K1 0.00413 0.00884 -0.00602
K2 0.00108 0.00216 -0.00062
K3 0.00166 -0.00001 -0.00403

F12 moved by 0.01500 0.00000 0.00003; energy -51448.620203
Li1 -0.00089 0.00029 0.00028
Li2 -0.00057 0.00018 -0.00059
Li3 0.00078 0.00033 0.00028
Li4 0.00035 0.00028 0.00062
Li5 0.00011 -0.00006 -0.00024
Li6 0.00059 0.00109 0.00175
Li7 -0.00130 -0.00130 -0.00440
Li8 0.00060 0.00058 -0.00071
O1 -0.00004 -0.00072 0.00028
O2 -0.00181 -0.00135 0.00006
O3 0.03188 0.03875 0.00841
F1 0.00158 0.00017 0.00111
F2 0.00693 0.00381 0.00086
F3 -0.00017 -0.00029 -0.00059
F4 0.00071 0.00091 -0.00096
F5 -0.00025 0.00012 0.00038
F6 0.00885 -0.02349 0.02728
F7 -0.00083 -0.00287 0.00234
F8 0.00035 0.00032 -0.00004
F9 -0.00073 0.00024 -0.00094
F10 0.00042 0.00116 -0.00027
F11 0.00503 -0.00101 -0.00019
F12 -0.11662 -0.01410 0.00227
F13 0.00129 0.00072 -0.00005
F14 -0.00062 -0.00035 0.00038
F15 0.00047 0.00023 -0.00105
F16 -0.00355 -0.02122 -0.00308
F17 0.00261 -0.00156 0.00241
F18 0.00069 -0.00021 -0.00004
F19 0.00136 0.00041 0.00091
F20 0.00007 -0.00019 0.00047
F21 -0.00099 0.00030 0.00076
F22 0.00002 -0.00044 -0.00036
F23 -0.00003 -0.00003 -0.00006
F24 -0.00130 0.00051 0.00021
F25 -0.00134 0.00000 0.00041
F26 0.00187 -0.00047 -0.00005
F27 0.00025 -0.00021 0.00093
F28 0.00093 0.00007 -0.00039
F29 0.00221 0.00331 -0.00019
F30 0.00393 0.01027 -0.02582
F31 0.00033 -0.00045 0.00004
F32 -0.00062 -0.00018 -0.00078
F33 -0.00060 -0.00108 0.00064
F34 -0.00349 0.00007 -0.00048
F35 0.00019 0.00121 0.00334
F36 0.00504 -0.00210 -0.00036
Na1 -0.00397 -0.00010 0.00038
Na2 0.00465 -0.00500 -0.00387
Na3 -0.00003 -0.00004 0.00058
Na4 0.00039 -0.00083 -0.00011
Na5 -0.00029 -0.00050 -0.00069
Na6 0.01413 -0.00007 0.01143
Na7 0.00055 -0.00020 0.00062
Si1 -0.01225 -0.00232 -0.00970
Si2 0.05239 0.01581 -0.01014
Si3 0.00270 -0.00047 0.00230
Si4 -0.00649 -0.00122 0.00146
Si5 -0.00023 0.00129 -0.00216
Si6 -0.00187 -0.00118 0.00073
K1 -0.00121 0.00154 0.00001
K2 0.00093 0.00190 -0.00019
K3 0.00677 -0.00026 -0.00545

F12 moved by -0.01500 0.00000 -0.00003; energy -51448.620218
Li1 0.00017 0.00064 0.00009
Li2 0.00014 0.00058 0.00001
Li3 -0.00171 0.00145 -0.00049
Li4 0.00057 -0.00014 0.00047
Li5 0.00050 0.00001 0.00101
Li6 -0.00229 -0.00064 -0.00109
Li7 0.00126 0.00128 0.00279
Li8 0.00106 0.00034 0.00081
O1 -0.00054 0.00058 0.00022
O2 -0.00073 -0.00182 0.00047
O3 -0.03204 -0.04020 -0.00715
F1 -0.00113 -0.00018 0.00017
F2 -0.00655 -0.00348 -0.00031
F3 0.00059 -0.00005 0.00039
F4 0.00000 -0.00027 0.00003
F5 0.00022 0.00063 0.00021
F6 -0.00928 0.02223 -0.02700
F7 0.00144 0.00376 -0.00022
F8 -0.00014 0.00000 0.00055
F9 0.00103 0.00049 0.00091
F10 -0.00060 -0.00073 -0.00077
F11 -0.00494 0.00112 0.00124
F12 0.11572 0.01660 -0.00064
F13 -0.00110 0.00003 -0.00014
F14 0.00028 -0.00024 0.00087
F15 0.00092 0.00038 -0.00077
F16 0.00311 0.02155 0.00469
F17 -0.00303 0.00065 -0.00149
F18 0.00021 -0.00028 -0.00010
F19 -0.00118 0.00006 -0.00063
F20 -0.00030 -0.00075 0.00018
F21 0.00159 -0.00008 -0.00107
F22 -0.00001 0.00024 0.00050
F23 -0.00055 -0.00014 -0.00076
F24 0.00081 0.00002 -0.00020
F25 0.00010 0.00047 -0.00053
F26 -0.00148 0.00065 -0.00053
F27 0.00024 -0.00011 0.00089
F28 -0.00036 0.00014 -0.00002
F29 -0.00240 -0.00482 0.00071
F30 -0.00418 -0.00943 0.02627
F31 -0.00043 -0.00020 -0.00089
F32 -0.00009 0.00007 -0.00057
F33 0.00031 -0.00026 0.00058
F34 0.00372 -0.00150 0.00110
F35 0.00003 -0.00192 -0.00223
F36 -0.00521 0.00341 0.00057
Na1 0.00375 -0.00113 -0.00207
Na2 -0.00455 0.00413 0.00390
Na3 0.00022 0.00029 0.00089
Na4 -0.00053 -0.00057 -0.00011
Na5 0.00036 0.00079 -0.00042
Na6 -0.01389 -0.00140 -0.01257
Na7 0.00012 0.00087 -0.00018
Si1 0.01439 0.00739 0.00718
Si2 -0.05289 -0.01684 0.00575
Si3 -0.00083 -0.00176 0.00066
Si4 0.00768 -0.00085 -0.00120
Si5 -0.00167 -0.00090 -0.00278
Si6 -0.00016 0.00026 0.00044
K1 0.00047 -0.00067 0.00001
K2 -0.00032 0.00076 -0.00122
K3 -0.00608 -0.00057 0.00353

F12 moved by -0.00223 0.01483 -0.00003; energy -51448.619207
Li1 0.00003 0.00003 0.00150
Li2 -0.00022 0.00039 -0.00029
Li3 -0.00103 0.00016 0.00244
Li4 0.00064 0.00012 -0.00075
Li5 0.00061 -0.00006 0.00184
Li6 -0.00037 0.00219 0.00073
Li7 -0.00108 0.00518 -0.00264
Li8 0.00082 0.00093 -0.00108
O1 -0.00228 0.00311 0.00104
O2 -0.00158 -0.00104 -0.00108
O3 0.03330 0.02096 0.00697
F1 0.00016 0.00073 0.00166
F2 0.00346 0.00041 0.00172
F3 0.00041 -0.00063 0.00013
F4 0.00060 0.00085 -0.00161
F5 0.00099 0.00407 -0.00078
F6 -0.01896 0.01367 -0.03018
F7 -0.00643 0.02205 -0.00618
F8 -0.00015 0.00060 -0.00085
F9 0.00012 -0.00092 -0.00274
F10 -0.00048 0.00160 0.00035
F11 0.00239 -0.00051 0.00089
F12 0.00283 -0.25090 0.06180
F13 0.00013 0.00130 -0.00072
F14 -0.00005 0.00349 0.00117
F15 0.00112 0.00115 -0.00215
F16 -0.01597 0.05347 0.01194
F17 0.00117 -0.00285 0.00313
F18 0.00042 -0.00035 -0.00029
F19 -0.00060 -0.00123 -0.00075
F20 -0.00018 0.00018 -0.00036
F21 0.00080 -0.00108 0.00342
F22 0.00002 -0.00036 0.00069
F23 -0.00016 -0.00019 0.00053
F24 -0.00002 0.00006 -0.00196
F25 -0.00100 -0.00073 0.00045
F26 -0.00001 -0.00012 0.00138
F27 -0.00135 0.00239 -0.00049
F28 0.00017 0.00024 -0.00111
F29 0.00110 0.00337 -0.00012
F30 0.00663 -0.00579 -0.01105
F31 -0.00072 -0.00058 -0.00261
F32 -0.00032 0.00079 0.00014
F33 -0.00043 0.00412 0.00093
F34 0.00168 0.00317 -0.00381
F35 0.00035 0.00091 0.00304
F36 -0.00303 0.00060 0.00008
Na1 -0.00022 0.00264 -0.00067
Na2 -0.00366 0.01210 0.00564
Na3 -0.00019 -0.00063 -0.00034
Na4 -0.00005 -0.00168 0.00266
Na5 -0.00037 -0.00212 -0.00052
Na6 0.00069 0.00445 -0.00036
Na7 0.00023 -0.00220 0.00054
Si1 -0.00709 -0.00209 -0.01108
Si2 0.00463 0.12660 -0.03163
Si3 0.00119 -0.00043 0.00324
Si4 0.00150 -0.00439 -0.00185
Si5 0.00297 -0.01703 -0.00359
Si6 -0.00063 -0.00081 0.00441
K1 0.00080 -0.00313 0.00132
K2 0.00036 -0.00059 -0.00364
K3 -0.00384 0.00434 0.00146

F12 moved by 0.00223 -0.01483 0.00003; energy -51448.619115
Li1 -0.00073 0.00092 -0.00113
Li2 -0.00022 0.00037 -0.00028
Li3 0.00010 0.00162 -0.00267
Li4 0.00029 0.00002 0.00184
Li5 0.00000 0.00001 -0.00108
Li6 -0.00132 -0.00173 -0.00006
Li7 0.00104 -0.00521 0.00109
Li8 0.00083 -0.00002 0.00117
O1 0.00162 -0.00326 -0.00053
O2 -0.00096 -0.00213 0.00162
O3 -0.03341 -0.02158 -0.00563
F1 0.00032 -0.00072 -0.00038
F2 -0.00322 -0.00021 -0.00122
F3 0.00001 0.00030 -0.00031
F4 0.00010 -0.00021 0.00068
F5 -0.00100 -0.00329 0.00135
F6 0.01903 -0.01472 0.03073
F7 0.00680 -0.02050 0.00794
F8 0.00036 -0.00027 0.00138
F9 0.00019 0.00165 0.00275
F10 0.00029 -0.00120 -0.00139
F11 -0.00229 0.00064 0.00015
F12 -0.00102 0.26638 -0.06819
F13 0.00005 -0.00059 0.00054
F14 -0.00027 -0.00407 0.00009
F15 0.00027 -0.00055 0.00035
F16 0.01652 -0.05559 -0.01093
F17 -0.00160 0.00199 -0.00223
F18 0.00046 -0.00013 0.00016
F19 0.00079 0.00171 0.00103
F20 -0.00004 -0.00113 0.00100
F21 -0.00019 0.00130 -0.00370
F22 -0.00001 0.00016 -0.00055
F23 -0.00041 0.00003 -0.00135
F24 -0.00047 0.00047 0.00197
F25 -0.00023 0.00121 -0.00056
F26 0.00037 0.00028 -0.00198
F27 0.00180 -0.00270 0.00228
F28 0.00039 -0.00003 0.00070
F29 -0.00127 -0.00482 0.00063
F30 -0.00689 0.00693 0.01092
F31 0.00061 -0.00009 0.00176
F32 -0.00040 -0.00089 -0.00148
F33 0.00012 -0.00548 0.00029
F34 -0.00150 -0.00463 0.00449
F35 -0.00015 -0.00159 -0.00191
F36 0.00291 0.00065 0.00012
Na1 -0.00001 -0.00389 -0.00099
Na2 0.00321 -0.01194 -0.00473
Na3 0.00037 0.00087 0.00181
Na4 -0.00009 0.00029 -0.00287
Na5 0.00043 0.00241 -0.00058
Na6 0.00013 -0.00599 0.00020
Na7 0.00046 0.00287 -0.00010
Si1 0.00917 0.00710 0.00856
Si2 -0.00842 -0.14101 0.03398
Si3 0.00068 -0.00181 -0.00035
Si4 -0.00021 0.00245 0.00215
Si5 -0.00481 0.01734 -0.00137
Si6 -0.00139 -0.00010 -0.00327
K1 -0.00157 0.00401 -0.00133
K2 0.00027 0.00324 0.00228
K3 0.00395 -0.00516 -0.00289

F12 moved by -0.00005 -0.00699 0.01327; energy -51448.619368
Li1 -0.00066 0.00137 -0.00108
Li2 -0.00010 0.00004 -0.00129
Li3 -0.00014 0.00398 -0.00335
Li4 0.00063 -0.00096 0.00064
Li5 -0.00037 0.00068 -0.00189
Li6 -0.00151 -0.00219 -0.00386
Li7 -0.00253 -0.00478 -0.00118
Li8 0.00051 -0.00055 -0.00022
O1 0.00137 -0.00156 -0.00166
O2 -0.00044 -0.00290 0.00258
O3 -0.01392 -0.00902 -0.01294
F1 0.00006 0.00000 -0.00017
F2 -0.00041 0.00090 -0.00240
F3 -0.00013 0.00059 0.00104
F4 -0.00053 -0.00189 0.00165
F5 -0.00087 -0.00233 0.00109
F6 0.03036 -0.03300 0.03476
F7 0.00634 -0.01864 0.00451
F8 0.00030 -0.00057 0.00128
F9 0.00034 0.00107 0.00494
F10 0.00018 -0.00023 -0.00146
F11 -0.00050 0.00029 -0.00121
F12 0.01003 0.18784 -0.16121
F13 -0.00029 -0.00043 -0.00063
F14 -0.00061 -0.00242 -0.00086
F15 0.00018 -0.00075 0.00104
F16 0.00360 -0.00875 -0.01130
F17 -0.00149 0.00238 -0.00167
F18 0.00046 -0.00035 0.00073
F19 0.00114 0.00139 0.00179
F20 0.00000 -0.00108 0.00157
F21 0.00091 0.00314 0.00025
F22 -0.00053 0.00097 0.00135
F23 -0.00022 0.00073 -0.00024
F24 0.00013 -0.00060 0.00347
F25 -0.00028 0.00117 0.00154
F26 -0.00068 0.00132 -0.00235
F27 0.00170 -0.00211 0.00206
F28 0.00030 -0.00058 0.00113
F29 -0.00067 -0.00243 0.00002
F30 -0.02669 -0.01474 0.04359
F31 0.00085 -0.00090 0.00257
F32 -0.00034 0.00008 -0.00017
F33 0.00012 -0.00298 -0.00001
F34 -0.00125 -0.00639 0.00075
F35 -0.00003 -0.00074 -0.00111
F36 0.00175 0.00011 -0.00189
Na1 0.00191 -0.00225 0.00066
Na2 -0.00209 0.00097 0.00743
Na3 0.00005 -0.00044 0.00073
Na4 -0.00021 0.00116 -0.00325
Na5 0.00037 0.00145 -0.00060
Na6 0.00871 -0.00374 0.01246
Na7 0.00050 0.00209 0.00024
Si1 0.00547 0.00319 0.00589
Si2 -0.01426 -0.10088 0.07764
Si3 0.00050 -0.00209 -0.00551
Si4 0.00022 -0.00010 0.00539
Si5 -0.00415 0.01264 0.00061
Si6 -0.00122 0.00236 -0.00466
K1 -0.00124 0.00336 0.00033
K2 0.00026 0.00103 -0.00038
K3 -0.00106 -0.00296 0.00278

F12 moved by 0.00005 0.00699 -0.01327; energy -51448.619419
Li1 -0.00004 -0.00043 0.00143
Li2 -0.00033 0.00071 0.00070
Li3 -0.00080 -0.00218 0.00312
Li4 0.00030 0.00110 0.00047
Li5 0.00097 -0.00074 0.00264
Li6 -0.00021 0.00259 0.00450
Li7 0.00251 0.00468 -0.00034
Li8 0.00116 0.00148 0.00031
O1 -0.00199 0.00140 0.00218
O2 -0.00211 -0.00028 -0.00207
O3 0.01458 0.00886 0.01422
F1 0.00041 0.00000 0.00145
F2 0.00059 -0.00069 0.00290
F3 0.00056 -0.00095 -0.00124
F4 0.00122 0.00251 -0.00256
F5 0.00085 0.00311 -0.00049
F6 -0.02946 0.03095 -0.03371
F7 -0.00593 0.02008 -0.00249
F8 -0.00009 0.00089 -0.00077
F9 -0.00003 -0.00035 -0.00503
F10 -0.00037 0.00062 0.00041
F11 0.00065 -0.00018 0.00224
F12 -0.00834 -0.17442 0.15682
F13 0.00048 0.00115 0.00047
F14 0.00029 0.00182 0.00214
F15 0.00121 0.00134 -0.00287
F16 -0.00392 0.00934 0.01285
F17 0.00108 -0.00330 0.00260
F18 0.00042 -0.00014 -0.00087
F19 -0.00095 -0.00089 -0.00151
F20 -0.00022 0.00015 -0.00092
F21 -0.00031 -0.00290 -0.00060
F22 0.00053 -0.00115 -0.00119
F23 -0.00036 -0.00090 -0.00058
F24 -0.00062 0.00113 -0.00344
F25 -0.00096 -0.00072 -0.00168
F26 0.00105 -0.00115 0.00174
F27 -0.00123 0.00181 -0.00024
F28 0.00027 0.00078 -0.00154
F29 0.00052 0.00101 0.00049
F30 0.02520 0.01518 -0.04181
F31 -0.00096 0.00025 -0.00342
F32 -0.00038 -0.00019 -0.00119
F33 -0.00042 0.00165 0.00123
F34 0.00145 0.00491 -0.00016
F35 0.00024 0.00005 0.00226
F36 -0.00182 0.00115 0.00213
Na1 -0.00212 0.00099 -0.00228
Na2 0.00212 -0.00193 -0.00754
Na3 0.00014 0.00070 0.00076
Na4 0.00008 -0.00258 0.00303
Na5 -0.00030 -0.00116 -0.00052
Na6 -0.00887 0.00218 -0.01360
Na7 0.00018 -0.00142 0.00022
Si1 -0.00346 0.00184 -0.00853
Si2 0.01129 0.08845 -0.07807
Si3 0.00137 -0.00009 0.00852
Si4 0.00103 -0.00183 -0.00513
Si5 0.00229 -0.01232 -0.00564
Si6 -0.00078 -0.00324 0.00584
K1 0.00048 -0.00247 -0.00030
K2 0.00035 0.00162 -0.00104
K3 0.00136 0.00210 -0.00437

F13 moved by 0.01500 0.00000 0.00003; energy -51448.620123
Li1 0.01020 0.00076 -0.00456
Li2 0.00054 0.00097 -0.00083
Li3 -0.00070 0.00074 -0.00042
Li4 0.00076 0.00011 -0.00047
Li5 0.00025 -0.00014 -0.00083
Li6 -0.00127 0.00038 0.00003
Li7 -0.00046 -0.00039 -0.00010
Li8 0.00098 0.00062 0.00009
O1 0.03884 0.01312 0.02286
O2 -0.00105 -0.00140 0.00050
O3 0.00050 -0.00142 0.00049
F1 -0.00008 -0.00093 0.00043
F2 -0.00505 0.01114 -0.01275
F3 0.00051 0.00003 0.00037
F4 0.00013 0.00038 -0.00060
F5 0.00431 0.00010 -0.00056
F6 0.00034 -0.00020 0.00005
F7 0.00467 -0.00086 -0.00093
F8 -0.00011 0.00023 0.00043
F9 0.00094 0.00110 0.00092
F10 -0.00725 -0.00124 -0.00527
F11 -0.00035 -0.00030 0.00031
F12 0.00066 0.00101 0.00009
F13 -0.12815 0.02942 -0.06435
F14 0.00687 0.00042 0.00027
F15 0.00089 0.00056 -0.00054
F16 0.00037 0.00038 0.00055
F17 -0.00080 -0.00100 0.00017
F18 0.00016 -0.00028 -0.00016
F19 -0.00031 0.00018 0.00056
F20 -0.00237 -0.00264 0.00380
F21 0.00099 -0.00003 -0.00017
F22 -0.00003 -0.00023 0.00036
F23 -0.00063 -0.00028 -0.00016
F24 0.00030 0.00022 0.00052
F25 -0.00041 0.00042 0.00012
F26 -0.00162 -0.00112 0.00309
F27 0.00562 0.00286 -0.00283
F28 -0.00085 0.00063 0.00031
F29 -0.00077 -0.00143 -0.00005
F30 0.00031 0.00016 0.00021
F31 -0.00025 -0.00072 -0.00206
F32 -0.00008 0.00055 0.00058
F33 0.00184 0.00186 -0.00052
F34 0.00034 -0.00049 0.00043
F35 -0.00023 -0.00062 0.00039
F36 0.01842 -0.03033 0.01447
Na1 0.00087 0.00031 -0.00191
Na2 -0.00322 0.00047 -0.00052
Na3 -0.00006 0.00023 0.00086
Na4 -0.00216 -0.00063 -0.00025
Na5 0.00350 -0.00262 0.00097
Na6 -0.00142 0.00021 0.00131
Na7 0.00167 -0.00117 -0.00071
Si1 0.00265 0.00464 -0.00051
Si2 -0.00234 -0.00084 -0.00204
Si3 -0.00019 -0.00266 -0.00067
Si4 0.07332 -0.01278 0.03988
Si5 -0.02082 -0.00541 0.00899
Si6 0.00070 -0.00064 0.00153
K1 -0.00096 0.00046 0.00015
K2 -0.00020 0.00113 -0.00056
K3 0.00158 -0.00303 -0.00080

F13 moved by -0.01500 0.00000 -0.00003; energy -51448.620133
Li1 -0.01089 0.00021 0.00457
Li2 -0.00097 -0.00020 0.00025
Li3 -0.00024 0.00105 0.00019
Li4 0.00017 0.00002 0.00158
Li5 0.00035 0.00009 0.00160
Li6 -0.00043 0.00005 0.00062
Li7 0.00039 0.00031 -0.00144
Li8 0.00068 0.00030 0.00001
O1 -0.03854 -0.01288 -0.02152
O2 -0.00151 -0.00177 0.00003
O3 -0.00020 0.00090 0.00081
F1 0.00055 0.00094 0.00085
F2 0.00551 -0.01069 0.01301
F3 -0.00008 -0.00038 -0.00057
F4 0.00057 0.00025 -0.00032
F5 -0.00438 0.00067 0.00116
F6 -0.00064 -0.00075 -0.00013
F7 -0.00410 0.00175 0.00305
F8 0.00032 0.00009 0.00009
F9 -0.00064 -0.00038 -0.00095
F10 0.00708 0.00154 0.00386
F11 0.00044 0.00041 0.00073
F12 -0.00173 0.00058 0.00073
F13 0.12585 -0.02770 0.06059
F14 -0.00719 -0.00101 0.00100
F15 0.00050 0.00004 -0.00128
F16 -0.00057 -0.00021 0.00103
F17 0.00037 0.00012 0.00073
F18 0.00072 -0.00021 0.00002
F19 0.00049 0.00032 -0.00029
F20 0.00219 0.00170 -0.00313
F21 -0.00037 0.00027 -0.00015
F22 0.00003 0.00004 -0.00021
F23 0.00005 0.00012 -0.00067
F24 -0.00079 0.00031 -0.00051
F25 -0.00083 0.00005 -0.00025
F26 0.00195 0.00130 -0.00370
F27 -0.00504 -0.00311 0.00457
F28 0.00142 -0.00042 -0.00072
F29 0.00059 -0.00006 0.00056
F30 -0.00073 0.00077 0.00002
F31 0.00013 0.00007 0.00123
F32 -0.00064 -0.00066 -0.00193
F33 -0.00215 -0.00321 0.00174
F34 -0.00013 -0.00098 0.00022
F35 0.00044 -0.00008 0.00073
F36 -0.01827 0.03082 -0.01394
Na1 -0.00106 -0.00158 0.00024
Na2 0.00324 -0.00141 0.00051
Na3 0.00023 0.00002 0.00063
Na4 0.00205 -0.00077 0.00004
Na5 -0.00345 0.00307 -0.00213
Na6 0.00220 -0.00176 -0.00153
Na7 -0.00096 0.00186 0.00116
Si1 -0.00049 0.00045 -0.00198
Si2 0.00153 -0.00019 -0.00237
Si3 0.00206 0.00044 0.00363
Si4 -0.07108 0.00979 -0.03616
Si5 0.01901 0.00582 -0.01390
Si6 -0.00271 -0.00025 -0.00039
K1 0.00019 0.00042 -0.00015
K2 0.00081 0.00152 -0.00082
K3 -0.00149 0.00216 -0.00067

F13 moved by -0.00223 0.01483 -0.00003; energy -51448.620148
Li1 -0.00339 0.00790 0.00212
Li2 -0.00079 -0.00054 0.00156
Li3 -0.00043 0.00078 0.00015
Li4 0.00035 0.00051 0.00123
Li5 0.00058 0.00067 0.00217
Li6 -0.00081 0.00007 0.00126
Li7 -0.00133 -0.00112 0.00208
Li8 0.00093 -0.00031 -0.00026
O1 0.00875 -0.00888 0.00461
O2 -0.00125 -0.00151 0.00099
O3 0.00021 0.00279 0.00095
F1 0.00037 0.00255 0.00079
F2 0.00856 0.01588 -0.03006
F3 0.00035 0.00000 0.00036
F4 0.00040 0.00005 -0.00044
F5 -0.00197 0.00019 0.00054
F6 0.00025 0.00063 -0.00036
F7 0.00004 -0.00267 0.00094
F8 0.00024 0.00044 0.00093
F9 0.00044 0.00015 0.00077
F10 0.00157 -0.00346 0.01657
F11 -0.00044 0.00239 0.00092
F12 -0.00036 0.00177 0.00009
F13 0.04701 -0.11907 0.06046
F14 -0.00080 -0.00066 0.00119
F15 0.00052 0.00025 -0.00050
F16 -0.00017 0.00122 0.00092
F17 -0.00064 0.00187 0.00073
F18 0.00046 -0.00020 0.00054
F19 0.00010 0.00091 -0.00221
F20 0.00009 0.00148 -0.00768
F21 0.00079 -0.00032 -0.00113
F22 0.00018 0.00018 -0.00087
F23 -0.00020 0.00005 -0.00079
F24 -0.00056 0.00014 -0.00091
F25 -0.00065 0.00050 0.00030
F26 -0.00109 -0.00279 -0.00358
F27 0.00387 -0.00076 0.00048
F28 0.00064 -0.00066 0.00004
F29 0.00014 0.00299 0.00025
F30 -0.00042 0.00103 -0.00053
F31 -0.00050 -0.00085 0.00152
F32 -0.00026 -0.00009 -0.00027
F33 -0.00030 -0.00010 0.00132
F34 0.00018 0.00043 -0.00002
F35 0.00010 0.00144 0.00076
F36 -0.03582 0.03181 -0.01881
Na1 0.00036 -0.00281 0.00131
Na2 0.00077 0.00150 0.00051
Na3 0.00049 0.00057 0.00014
Na4 0.00038 0.00060 0.00045
Na5 -0.00602 0.01698 -0.00471
Na6 0.00234 -0.00156 -0.00213
Na7 -0.00064 -0.00068 -0.00121
Si1 0.00084 -0.00627 -0.00177
Si2 -0.00044 -0.00415 -0.00132
Si3 0.00074 -0.00132 -0.00007
Si4 -0.02005 0.05857 -0.02056
Si5 -0.00116 0.00325 -0.00427
Si6 -0.00155 -0.00017 -0.00200
K1 0.00008 -0.00096 -0.00057
K2 0.00034 0.00011 -0.00044
K3 -0.00159 -0.00077 -0.00254

F13 moved by 0.00223 -0.01483 0.00003; energy -51448.620139
Li1 0.00259 -0.00690 -0.00170
Li2 0.00035 0.00129 -0.00212
Li3 -0.00051 0.00102 -0.00038
Li4 0.00058 -0.00038 -0.00011
Li5 0.00003 -0.00071 -0.00140
Li6 -0.00089 0.00036 -0.00062
Li7 0.00127 0.00105 -0.00365
Li8 0.00072 0.00122 0.00038
O1 -0.00975 0.00852 -0.00427
O2 -0.00129 -0.00167 -0.00046
O3 0.00011 -0.00330 0.00036
F1 0.00009 -0.00253 0.00049
F2 -0.00854 -0.01578 0.03114
F3 0.00007 -0.00034 -0.00057
F4 0.00030 0.00057 -0.00048
F5 0.00189 0.00055 0.00007
F6 -0.00056 -0.00158 0.00028
F7 0.00053 0.00358 0.00121
F8 -0.00003 -0.00012 -0.00042
F9 -0.00013 0.00058 -0.00079
F10 -0.00174 0.00369 -0.01771
F11 0.00053 -0.00227 0.00012
F12 -0.00069 -0.00016 0.00071
F13 -0.04724 0.11951 -0.06229
F14 0.00040 0.00003 0.00008
F15 0.00086 0.00034 -0.00131
F16 -0.00003 -0.00105 0.00066
F17 0.00020 -0.00274 0.00017
F18 0.00043 -0.00028 -0.00068
F19 0.00009 -0.00043 0.00248
F20 -0.00031 -0.00240 0.00821
F21 -0.00018 0.00057 0.00082
F22 -0.00017 -0.00037 0.00101
F23 -0.00037 -0.00021 -0.00005
F24 0.00007 0.00039 0.00093
F25 -0.00058 -0.00002 -0.00044
F26 0.00144 0.00301 0.00295
F27 -0.00336 0.00040 0.00137
F28 -0.00008 0.00086 -0.00045
F29 -0.00031 -0.00444 0.00028
F30 0.00000 -0.00010 0.00075
F31 0.00039 0.00020 -0.00235
F32 -0.00046 -0.00002 -0.00110
F33 -0.00001 -0.00130 -0.00008
F34 0.00003 -0.00191 0.00067
F35 0.00012 -0.00213 0.00035
F36 0.03701 -0.03154 0.01964
Na1 -0.00056 0.00154 -0.00299
Na2 -0.00075 -0.00249 -0.00050
Na3 -0.00031 -0.00033 0.00135
Na4 -0.00051 -0.00199 -0.00069
Na5 0.00535 -0.01496 0.00310
Na6 -0.00158 0.00000 0.00191
Na7 0.00131 0.00139 0.00164
Si1 0.00131 0.01132 -0.00071
Si2 -0.00038 0.00311 -0.00309
Si3 0.00113 -0.00090 0.00303
Si4 0.02189 -0.06043 0.02225
Si5 -0.00055 -0.00271 -0.00088
Si6 -0.00047 -0.00072 0.00314
K1 -0.00082 0.00186 0.00057
K2 0.00028 0.00256 -0.00095
K3 0.00164 -0.00031 0.00104

F13 moved by -0.00005 -0.00699 0.01327; energy -51448.619331
Li1 0.00410 -0.00368 0.00079
Li2 0.00097 0.00326 -0.00394
Li3 -0.00039 0.00077 -0.00130
Li4 -0.00021 0.00023 -0.00225
Li5 -0.00075 -0.00013 -0.00416
Li6 -0.00081 0.00135 -0.00139
Li7 0.00222 0.00309 -0.00555
Li8 0.00083 0.00050 -0.00050
O1 0.01911 0.01042 -0.00338
O2 -0.00185 -0.00020 0.00177
O3 -0.00004 -0.00248 -0.00032
F1 -0.00007 -0.00208 -0.00019
F2 -0.01187 -0.03759 0.04265
F3 0.00022 0.00035 0.00053
F4 -0.00038 0.00053 0.00103
F5 0.00213 0.00005 -0.00204
F6 -0.00100 -0.00202 0.00011
F7 0.00179 0.00146 -0.00226
F8 -0.00003 0.00135 0.00209
F9 0.00068 0.00185 0.00083
F10 0.00116 0.01399 0.02909
F11 0.00042 -0.00163 -0.00058
F12 -0.00066 -0.00022 -0.00028
F13 -0.07128 0.10256 -0.21222
F14 0.00185 0.00105 -0.00153
F15 0.00078 0.00096 -0.00025
F16 0.00027 -0.00062 -0.00002
F17 -0.00037 -0.00133 -0.00035
F18 0.00046 0.00154 0.00071
F19 0.00012 -0.00178 0.00460
F20 0.00012 -0.00907 0.01469
F21 -0.00091 -0.00050 0.00199
F22 -0.00029 -0.00125 0.00202
F23 -0.00030 -0.00094 0.00198
F24 0.00057 -0.00011 0.00199
F25 -0.00054 0.00068 0.00030
F26 0.00428 -0.00076 0.00423
F27 -0.00826 -0.00214 -0.00260
F28 -0.00138 0.00213 0.00282
F29 -0.00043 -0.00215 -0.00097
F30 -0.00001 -0.00048 0.00062
F31 -0.00192 0.00199 0.00153
F32 0.00017 0.00135 0.00090
F33 0.00056 0.00023 -0.00209
F34 -0.00002 -0.00143 0.00063
F35 0.00010 -0.00190 -0.00016
F36 0.02599 -0.02308 0.00318
Na1 -0.00124 0.00256 -0.00269
Na2 -0.00078 -0.00062 0.00003
Na3 0.00134 -0.00068 -0.00189
Na4 -0.00063 -0.00148 -0.00101
Na5 0.00197 -0.00535 0.00620
Na6 -0.00046 -0.00104 0.00258
Na7 -0.00040 -0.00230 0.00043
Si1 0.00175 0.00780 0.00224
Si2 -0.00004 0.00264 -0.00149
Si3 0.00055 -0.00450 -0.00154
Si4 0.03583 -0.04142 0.10990
Si5 -0.00502 -0.00474 0.01693
Si6 0.00180 -0.00498 -0.00550
K1 -0.00048 0.00044 0.00036
K2 0.00025 0.00256 -0.00086
K3 0.00025 -0.00304 0.00346

F13 moved by 0.00005 0.00699 -0.01327; energy -51448.619400
Li1 -0.00431 0.00478 -0.00156
Li2 -0.00143 -0.00253 0.00337
Li3 -0.00054 0.00103 0.00107
Li4 0.00113 -0.00010 0.00336
Li5 0.00138 0.00010 0.00496
Li6 -0.00089 -0.00092 0.00204
Li7 -0.00224 -0.00314 0.00395
Li8 0.00083 0.00041 0.00059
O1 -0.02003 -0.01060 0.00364
O2 -0.00069 -0.00298 -0.00124
O3 0.00035 0.00197 0.00162
F1 0.00053 0.00209 0.00148
F2 0.01155 0.03633 -0.04055
F3 0.00020 -0.00069 -0.00072
F4 0.00109 0.00008 -0.00196
F5 -0.00217 0.00069 0.00267
F6 0.00067 0.00105 -0.00021
F7 -0.00119 -0.00057 0.00441
F8 0.00024 -0.00103 -0.00158
F9 -0.00036 -0.00112 -0.00084
F10 -0.00133 -0.01317 -0.02952
F11 -0.00032 0.00174 0.00160
F12 -0.00041 0.00184 0.00107
F13 0.06432 -0.09836 0.19993
F14 -0.00222 -0.00169 0.00278
F15 0.00061 -0.00037 -0.00156
F16 -0.00047 0.00079 0.00159
F17 -0.00007 0.00046 0.00125
F18 0.00043 -0.00203 -0.00084
F19 0.00007 0.00226 -0.00434
F20 -0.00035 0.00837 -0.01443
F21 0.00150 0.00075 -0.00231
F22 0.00030 0.00106 -0.00187
F23 -0.00027 0.00079 -0.00281
F24 -0.00107 0.00063 -0.00197
F25 -0.00069 -0.00021 -0.00043
F26 -0.00387 0.00096 -0.00485
F27 0.00887 0.00182 0.00447
F28 0.00196 -0.00195 -0.00324
F29 0.00025 0.00065 0.00148
F30 -0.00041 0.00141 -0.00041
F31 0.00182 -0.00266 -0.00236
F32 -0.00088 -0.00146 -0.00227
F33 -0.00087 -0.00163 0.00333
F34 0.00023 -0.00005 0.00001
F35 0.00011 0.00122 0.00129
F36 -0.02564 0.02405 -0.00311
Na1 0.00101 -0.00380 0.00104
Na2 0.00080 -0.00037 0.00001
Na3 -0.00114 0.00092 0.00337
Na4 0.00050 0.00009 0.00076
Na5 -0.00218 0.00635 -0.00744
Na6 0.00122 -0.00053 -0.00281
Na7 0.00106 0.00300 0.00004
Si1 0.00041 -0.00272 -0.00474
Si2 -0.00075 -0.00368 -0.00286
Si3 0.00131 0.00227 0.00448
Si4 -0.02744 0.03626 -0.09761
Si5 0.00322 0.00529 -0.02212
Si6 -0.00385 0.00412 0.00665
K1 -0.00027 0.00046 -0.00034
K2 0.00036 0.00009 -0.00055
K3 -0.00014 0.00213 -0.00493

F14 moved by 0.01500 0.00000 0.00003; energy -51448.619829
Li1 -0.00162 0.00005 -0.00087
Li2 -0.00059 0.00052 -0.00059
Li3 -0.00016 0.00080 -0.00007
Li4 0.00029 0.00019 0.00117
Li5 0.00025 -0.00013 0.00007
Li6 -0.00025 0.00062 0.00006
Li7 -0.00053 0.00084 -0.00096
Li8 0.00053 0.00050 -0.00033
O1 0.06130 0.02272 0.00432
O2 -0.00123 -0.00157 0.00056
O3 0.00059 -0.00009 0.00045
F1 0.00065 0.00058 0.00025
F2 0.00258 -0.00020 -0.00034
F3 -0.00034 -0.00012 0.00036
F4 0.00056 0.00061 -0.00002
F5 -0.00985 0.00139 -0.00582
F6 -0.00087 -0.00039 -0.00044
F7 -0.00280 0.01069 0.01314
F8 0.00106 0.00066 0.00129
F9 -0.00012 0.00078 0.00076
F10 0.01039 -0.00261 -0.00375
F11 0.00064 0.00058 0.00007
F12 -0.00098 0.00085 -0.00009
F13 0.00710 0.00079 0.00242
F14 -0.16538 -0.00302 -0.08712
F15 -0.00044 0.00033 0.00014
F16 -0.00051 -0.00060 0.00033
F17 0.00011 -0.00018 0.00045
F18 0.00084 0.00012 0.00049
F19 0.00044 0.00028 0.00028
F20 0.00056 -0.00061 0.00046
F21 -0.00041 -0.00180 0.00110
F22 -0.00019 -0.00020 0.00038
F23 0.00034 -0.00032 -0.00013
F24 -0.00046 0.00015 0.00029
F25 -0.00071 0.00017 0.00013
F26 0.00168 0.00184 -0.00283
F27 0.00066 -0.00002 0.00555
F28 0.00048 0.00030 0.00031
F29 0.00163 -0.00007 -0.00032
F30 -0.00050 0.00035 -0.00011
F31 0.00034 0.00020 0.00077
F32 -0.00100 -0.00043 -0.00154
F33 0.01661 -0.02719 0.01854
F34 -0.00030 -0.00137 -0.00022
F35 0.00100 -0.00076 0.00048
F36 0.00147 0.00406 0.00062
Na1 -0.00054 -0.00120 -0.00061
Na2 0.00740 0.00548 0.00036
Na3 -0.00137 0.00094 -0.00338
Na4 0.00072 -0.00058 -0.00121
Na5 -0.00423 -0.00123 0.00396
Na6 0.00045 -0.00192 -0.00054
Na7 -0.00247 0.00199 0.00264
Si1 -0.00140 0.00164 -0.00012
Si2 0.00055 0.00055 -0.00103
Si3 0.00271 -0.00063 0.00033
Si4 -0.02103 -0.01174 0.00719
Si5 0.09566 -0.00149 0.04617
Si6 -0.00239 -0.00157 -0.00200
K1 0.00189 -0.00124 0.00092
K2 0.00115 0.00208 -0.00190
K3 -0.00011 -0.00040 -0.00056

F14 moved by -0.01500 0.00000 -0.00003; energy -51448.619796
Li1 0.00089 0.00089 0.00125
Li2 0.00016 0.00024 0.00001
Li3 -0.00078 0.00100 -0.00017
Li4 0.00062 -0.00005 -0.00008
Li5 0.00037 0.00008 0.00068
Li6 -0.00146 -0.00018 0.00058
Li7 0.00049 -0.00088 -0.00063
Li8 0.00113 0.00041 0.00043
O1 -0.06391 -0.02350 -0.00414
O2 -0.00129 -0.00161 -0.00002
O3 -0.00027 -0.00042 0.00085
F1 -0.00020 -0.00059 0.00102
F2 -0.00235 0.00040 0.00083
F3 0.00076 -0.00022 -0.00056
F4 0.00014 0.00002 -0.00090
F5 0.00972 -0.00079 0.00697
F6 0.00056 -0.00057 0.00035
F7 0.00365 -0.00962 -0.01082
F8 -0.00085 -0.00032 -0.00075
F9 0.00043 -0.00003 -0.00077
F10 -0.01048 0.00298 0.00277
F11 -0.00054 -0.00047 0.00096
F12 -0.00008 0.00077 0.00089
F13 -0.00695 -0.00011 -0.00269
F14 0.17267 0.00237 0.09587
F15 0.00182 0.00026 -0.00196
F16 0.00031 0.00077 0.00124
F17 -0.00055 -0.00070 0.00045
F18 0.00005 -0.00059 -0.00061
F19 -0.00026 0.00019 0.00001
F20 -0.00080 -0.00033 0.00018
F21 0.00099 0.00204 -0.00141
F22 0.00020 0.00001 -0.00022
F23 -0.00091 0.00015 -0.00068
F24 -0.00003 0.00038 -0.00025
F25 -0.00051 0.00030 -0.00027
F26 -0.00127 -0.00170 0.00226
F27 -0.00011 -0.00031 -0.00374
F28 0.00008 -0.00009 -0.00072
F29 -0.00180 -0.00137 0.00081
F30 0.00009 0.00058 0.00033
F31 -0.00043 -0.00085 -0.00160
F32 0.00030 0.00032 0.00017
F33 -0.01706 0.02643 -0.01771
F34 0.00051 -0.00011 0.00086
F35 -0.00079 0.00007 0.00063
F36 -0.00153 -0.00284 -0.00043
Na1 0.00033 -0.00005 -0.00106
Na2 -0.00732 -0.00657 -0.00032
Na3 0.00158 -0.00068 0.00481
Na4 -0.00086 -0.00083 0.00094
Na5 0.00432 0.00149 -0.00497
Na6 0.00030 0.00034 0.00032
Na7 0.00310 -0.00134 -0.00220
Si1 0.00355 0.00341 -0.00234
Si2 -0.00137 -0.00159 -0.00337
Si3 -0.00086 -0.00159 0.00263
Si4 0.02219 0.00995 -0.00692
Si5 -0.10328 0.00211 -0.05867
Si6 0.00035 0.00065 0.00311
K1 -0.00261 0.00213 -0.00090
K2 -0.00055 0.00060 0.00051
K3 0.00024 -0.00045 -0.00089

F14 moved by -0.00223 0.01483 -0.00003; energy -51448.620271
Li1 -0.00035 0.00118 -0.00055
Li2 -0.00015 0.00030 0.00025
Li3 -0.00015 0.00035 -0.00094
Li4 0.00030 0.00024 0.00152
Li5 0.00028 -0.00028 0.00027
Li6 -0.00123 -0.00071 0.00117
Li7 0.00059 -0.00176 -0.00020
Li8 0.00085 0.00020 0.00059
O1 0.00805 -0.00921 0.00193
O2 -0.00140 -0.00174 0.00122
O3 0.00064 0.00194 0.00089
F1 0.00081 0.00077 0.00012
F2 -0.00101 0.00069 0.00013
F3 0.00023 -0.00023 -0.00009
F4 0.00041 0.00047 -0.00006
F5 0.00128 -0.00631 -0.01601
F6 -0.00051 0.00152 0.00002
F7 0.01522 0.01766 0.03302
F8 0.00078 0.00009 0.00151
F9 0.00004 0.00113 0.00151
F10 -0.00052 -0.00088 -0.00141
F11 0.00057 0.00138 0.00009
F12 -0.00052 0.00456 0.00008
F13 -0.00023 0.00007 0.00095
F14 0.02292 -0.10543 0.02121
F15 -0.00013 -0.00026 0.00091
F16 -0.00068 0.00258 0.00104
F17 -0.00023 0.00071 0.00002
F18 0.00043 -0.00042 0.00024
F19 0.00000 0.00094 -0.00010
F20 0.00002 -0.00090 0.00018
F21 -0.00012 0.00199 -0.00286
F22 0.00008 0.00002 -0.00092
F23 -0.00047 -0.00010 -0.00119
F24 -0.00033 0.00059 -0.00001
F25 -0.00052 0.00057 -0.00015
F26 0.00051 0.00005 -0.00073
F27 -0.00020 -0.00429 0.00032
F28 0.00046 0.00012 0.00037
F29 -0.00005 -0.00003 -0.00003
F30 -0.00033 0.00219 0.00030
F31 0.00050 -0.00011 0.00106
F32 -0.00048 -0.00126 -0.00104
F33 -0.03529 0.02528 -0.02352
F34 -0.00049 0.00139 0.00077
F35 -0.00029 0.00047 0.00001
F36 0.00034 0.00091 0.00013
Na1 -0.00027 -0.00197 -0.00082
Na2 0.00304 0.01074 -0.00153
Na3 0.00069 0.00149 0.00245
Na4 0.00015 0.00082 -0.00174
Na5 -0.00124 0.00228 -0.00001
Na6 -0.00034 -0.00316 -0.00093
Na7 0.00254 0.00176 -0.00146
Si1 0.00043 -0.00107 -0.00036
Si2 0.00043 -0.00873 -0.00235
Si3 0.00166 -0.00029 -0.00053
Si4 0.00113 -0.00123 0.00015
Si5 -0.01678 0.05810 -0.01362
Si6 -0.00150 -0.00071 -0.00232
K1 -0.00057 0.00734 0.00053
K2 0.00025 0.00019 0.00174
K3 0.00060 -0.00200 -0.00128

F14 moved by 0.00223 -0.01483 0.00003; energy -51448.620279
Li1 -0.00036 -0.00025 0.00089
Li2 -0.00028 0.00047 -0.00084
Li3 -0.00078 0.00144 0.00069
Li4 0.00063 -0.00011 -0.00042
Li5 0.00033 0.00023 0.00048
Li6 -0.00047 0.00116 -0.00055
Li7 -0.00066 0.00171 -0.00139
Li8 0.00081 0.00071 -0.00049
O1 -0.00812 0.00932 -0.00142
O2 -0.00115 -0.00143 -0.00067
O3 -0.00034 -0.00246 0.00040
F1 -0.00035 -0.00079 0.00115
F2 0.00128 -0.00044 0.00035
F3 0.00019 -0.00012 -0.00010
F4 0.00029 0.00016 -0.00085
F5 -0.00129 0.00683 0.01691
F6 0.00020 -0.00247 -0.00010
F7 -0.01493 -0.01694 -0.03155
F8 -0.00056 0.00024 -0.00098
F9 0.00027 -0.00039 -0.00152
F10 0.00040 0.00128 0.00033
F11 -0.00046 -0.00126 0.00092
F12 -0.00055 -0.00296 0.00071
F13 0.00046 0.00068 -0.00111
F14 -0.02227 0.10522 -0.01976
F15 0.00151 0.00086 -0.00270
F16 0.00048 -0.00241 0.00053
F17 -0.00020 -0.00159 0.00087
F18 0.00046 -0.00006 -0.00036
F19 0.00019 -0.00045 0.00039
F20 -0.00025 -0.00004 0.00049
F21 0.00072 -0.00177 0.00259
F22 -0.00008 -0.00022 0.00108
F23 -0.00010 -0.00007 0.00036
F24 -0.00016 -0.00006 0.00006
F25 -0.00072 -0.00010 0.00002
F26 -0.00014 0.00015 0.00009
F27 0.00072 0.00396 0.00154
F28 0.00010 0.00010 -0.00077
F29 -0.00013 -0.00145 0.00053
F30 -0.00009 -0.00127 -0.00008
F31 -0.00060 -0.00054 -0.00189
F32 -0.00024 0.00115 -0.00032
F33 0.03393 -0.02595 0.02401
F34 0.00069 -0.00287 -0.00012
F35 0.00050 -0.00117 0.00110
F36 -0.00042 0.00041 0.00008
Na1 0.00007 0.00071 -0.00084
Na2 -0.00353 -0.01296 0.00200
Na3 -0.00052 -0.00125 -0.00100
Na4 -0.00029 -0.00225 0.00147
Na5 0.00134 -0.00196 -0.00109
Na6 0.00111 0.00160 0.00070
Na7 -0.00186 -0.00106 0.00192
Si1 0.00174 0.00617 -0.00209
Si2 -0.00122 0.00770 -0.00203
Si3 0.00022 -0.00193 0.00345
Si4 -0.00007 -0.00094 0.00024
Si5 0.01505 -0.05794 0.00882
Si6 -0.00052 -0.00020 0.00343
K1 -0.00001 -0.00579 -0.00032
K2 0.00036 0.00250 -0.00313
K3 -0.00048 0.00113 -0.00017

F14 moved by -0.00005 -0.00699 0.01327; energy -51448.619818
Li1 -0.00125 -0.00081 -0.00009
Li2 -0.00031 0.00114 -0.00163
Li3 -0.00030 0.00026 -0.00027
Li4 0.00122 0.00115 -0.00085
Li5 0.00058 -0.00031 -0.00078
Li6 -0.00024 0.00189 -0.00149
Li7 -0.00105 0.00206 -0.00105
Li8 0.00078 0.00083 -0.00115
O1 -0.00397 0.00518 -0.01063
O2 -0.00229 -0.00005 0.00118
O3 -0.00006 -0.00143 -0.00016
F1 -0.00095 -0.00159 0.00024
F2 0.00140 -0.00058 -0.00081
F3 0.00013 -0.00005 0.00163
F4 0.00047 0.00101 0.00013
F5 -0.00046 -0.00999 0.05694
F6 -0.00040 -0.00137 -0.00055
F7 0.00702 0.01770 0.00676
F8 0.00041 0.00095 0.00058
F9 -0.00004 0.00158 0.00146
F10 0.00347 -0.00054 -0.00204
F11 0.00031 -0.00056 -0.00017
F12 -0.00072 -0.00052 -0.00069
F13 -0.00057 0.00093 -0.00267
F14 -0.07559 0.05551 -0.16097
F15 0.00001 0.00178 0.00052
F16 0.00014 -0.00157 -0.00018
F17 -0.00019 -0.00130 0.00077
F18 0.00079 0.00053 0.00059
F19 0.00029 -0.00044 0.00091
F20 -0.00074 -0.00024 0.00159
F21 0.00085 -0.00427 0.00333
F22 -0.00001 -0.00103 0.00199
F23 0.00013 -0.00070 0.00095
F24 -0.00039 0.00034 0.00176
F25 -0.00107 0.00013 0.00150
F26 -0.00020 -0.00009 -0.00115
F27 0.00498 0.00216 0.00243
F28 0.00027 0.00071 0.00040
F29 0.00029 -0.00098 -0.00063
F30 -0.00023 -0.00089 -0.00038
F31 0.00035 0.00062 0.00092
F32 -0.00209 0.00149 0.00290
F33 0.02919 -0.02448 0.01052
F34 0.00010 -0.00146 -0.00072
F35 0.00058 -0.00135 0.00077
F36 0.00065 0.00048 -0.00113
Na1 -0.00014 0.00017 -0.00062
Na2 -0.00131 -0.00718 0.00614
Na3 -0.00316 0.00038 -0.00479
Na4 -0.00072 -0.00338 -0.00320
Na5 0.00386 0.00013 0.00051
Na6 0.00013 -0.00168 -0.00002
Na7 0.00033 -0.00157 0.00261
Si1 0.00129 0.00562 0.00034
Si2 -0.00049 0.00349 0.00043
Si3 0.00245 -0.00477 -0.00499
Si4 -0.00241 -0.00040 0.00599
Si5 0.03999 -0.02986 0.09002
Si6 -0.00112 -0.00297 -0.00182
K1 -0.00007 -0.00417 0.00265
K2 -0.00026 0.00452 -0.00348
K3 0.00014 -0.00017 -0.00038

F14 moved by 0.00005 0.00699 -0.01327; energy -51448.619764
Li1 0.00053 0.00176 0.00042
Li2 -0.00012 -0.00037 0.00105
Li3 -0.00063 0.00154 0.00004
Li4 -0.00028 -0.00100 0.00195
Li5 0.00002 0.00026 0.00153
Li6 -0.00145 -0.00143 0.00213
Li7 0.00097 -0.00210 -0.00051
Li8 0.00087 0.00008 0.00124
O1 0.00403 -0.00507 0.01108
O2 -0.00027 -0.00311 -0.00064
O3 0.00036 0.00091 0.00146
F1 0.00142 0.00158 0.00106
F2 -0.00114 0.00083 0.00127
F3 0.00028 -0.00028 -0.00181
F4 0.00023 -0.00038 -0.00105
F5 0.00053 0.01115 -0.05877
F6 0.00009 0.00040 0.00045
F7 -0.00637 -0.01676 -0.00432
F8 -0.00020 -0.00062 -0.00008
F9 0.00035 -0.00083 -0.00145
F10 -0.00357 0.00094 0.00092
F11 -0.00022 0.00066 0.00121
F12 -0.00035 0.00213 0.00147
F13 0.00078 -0.00018 0.00252
F14 0.08197 -0.05599 0.16985
F15 0.00137 -0.00115 -0.00232
F16 -0.00034 0.00174 0.00176
F17 -0.00024 0.00042 0.00014
F18 0.00010 -0.00100 -0.00072
F19 -0.00010 0.00091 -0.00064
F20 0.00053 -0.00071 -0.00093
F21 -0.00024 0.00443 -0.00359
F22 -0.00001 0.00083 -0.00183
F23 -0.00069 0.00053 -0.00176
F24 -0.00010 0.00017 -0.00173
F25 -0.00017 0.00035 -0.00161
F26 0.00056 0.00030 0.00050
F27 -0.00451 -0.00252 -0.00055
F28 0.00029 -0.00050 -0.00080
F29 -0.00048 -0.00052 0.00115
F30 -0.00019 0.00180 0.00059
F31 -0.00045 -0.00126 -0.00173
F32 0.00133 -0.00157 -0.00420
F33 -0.03019 0.02362 -0.00934
F34 0.00011 -0.00003 0.00136
F35 -0.00038 0.00065 0.00036
F36 -0.00073 0.00084 0.00134
Na1 -0.00006 -0.00143 -0.00103
Na2 0.00107 0.00541 -0.00591
Na3 0.00328 -0.00014 0.00619
Na4 0.00060 0.00201 0.00294
Na5 -0.00377 0.00019 -0.00168
Na6 0.00063 0.00010 -0.00021
Na7 0.00034 0.00226 -0.00213
Si1 0.00087 -0.00051 -0.00285
Si2 -0.00032 -0.00450 -0.00480
Si3 -0.00056 0.00246 0.00786
Si4 0.00350 -0.00178 -0.00555
Si5 -0.04837 0.02989 -0.10071
Si6 -0.00089 0.00205 0.00295
K1 -0.00068 0.00507 -0.00257
K2 0.00088 -0.00187 0.00207
K3 -0.00001 -0.00071 -0.00108

F15 moved by 0.01500 0.00000 0.00003; energy -51448.619718
Li1 -0.00136 0.00059 -0.00034
Li2 -0.00066 -0.00002 -0.00026
Li3 0.00305 0.00694 -0.00253
Li4 -0.00069 -0.00224 0.00076
Li5 0.00025 -0.00295 -0.00083
Li6 -0.00036 0.00025 0.00020
Li7 -0.00004 -0.00041 -0.00079
Li8 -0.00048 -0.00031 0.00062
O1 -0.00067 -0.00038 0.00077
O2 0.07831 -0.01070 -0.01925
O3 0.00056 -0.00001 0.00064
F1 0.00064 0.00023 0.00021
F2 0.00044 0.00024 0.00020
F3 -0.00701 -0.00997 0.00922
F4 0.00366 -0.00318 -0.00035
F5 -0.00022 0.00010 -0.00017
F6 -0.00122 0.00011 -0.00053
F7 0.00018 -0.00035 0.00038
F8 0.00819 -0.00009 0.00387
F9 -0.00280 0.00003 -0.01185
F10 0.00073 -0.00007 -0.00046
F11 0.00088 0.00067 -0.00022
F12 -0.00076 0.00119 0.00002
F13 0.00029 0.00022 -0.00006
F14 -0.00130 -0.00130 -0.00067
F15 -0.18166 -0.06591 0.08035
F16 -0.00072 0.00047 0.00056
F17 0.00021 0.00003 -0.00011
F18 0.00805 0.00249 -0.00056
F19 0.00056 0.00106 0.00023
F20 0.00009 0.00002 0.00060
F21 -0.00018 -0.00013 -0.00007
F22 -0.00009 0.00040 -0.00017
F23 0.00077 0.00045 -0.00045
F24 -0.00207 0.00009 0.00042
F25 -0.00076 0.00311 -0.00334
F26 0.00068 0.00041 0.00042
F27 0.00014 -0.00055 0.00061
F28 0.01016 0.00293 0.00406
F29 0.00065 -0.00055 -0.00005
F30 -0.00056 0.00043 0.00035
F31 0.00353 -0.00245 -0.00365
F32 0.00882 0.02590 -0.00048
F33 -0.00082 -0.00107 0.00024
F34 -0.00059 -0.00276 0.00272
F35 0.00046 -0.00008 0.00006
F36 0.00015 0.00063 0.00002
Na1 -0.00063 -0.00104 -0.00094
Na2 0.00058 -0.00038 -0.00024
Na3 -0.00241 0.00437 0.00003
Na4 0.00049 0.00100 0.00076
Na5 -0.00025 0.00038 -0.00019
Na6 0.00000 -0.00097 0.00123
Na7 -0.00098 0.00027 -0.00303
Si1 -0.00070 0.00156 0.00031
Si2 0.00174 -0.00040 -0.00237
Si3 0.10260 0.04152 -0.05370
Si4 -0.00060 -0.00063 -0.00045
Si5 0.00099 0.00192 -0.00091
Si6 -0.03010 0.00829 0.00126
K1 0.00138 0.00013 -0.00122
K2 0.00085 0.00116 -0.00019
K3 0.00045 -0.00073 -0.00071

F15 moved by -0.01500 0.00000 -0.00003; energy -51448.619664
Li1 0.00065 0.00034 0.00067
Li2 0.00022 0.00078 -0.00032
Li3 -0.00422 -0.00498 0.00230
Li4 0.00160 0.00235 0.00034
Li5 0.00039 0.00288 0.00158
Li6 -0.00135 0.00018 0.00044
Li7 0.00000 0.00035 -0.00078
Li8 0.00213 0.00125 -0.00053
O1 0.00008 0.00023 -0.00027
O2 -0.08362 0.00768 0.02060
O3 -0.00024 -0.00051 0.00066
F1 -0.00018 -0.00024 0.00106
F2 -0.00020 0.00000 0.00029
F3 0.00724 0.01002 -0.00973
F4 -0.00294 0.00388 -0.00057
F5 0.00019 0.00065 0.00076
F6 0.00090 -0.00107 0.00044
F7 0.00043 0.00123 0.00173
F8 -0.00793 0.00045 -0.00340
F9 0.00332 0.00067 0.01159
F10 -0.00090 0.00046 -0.00060
F11 -0.00077 -0.00055 0.00124
F12 -0.00030 0.00041 0.00077
F13 -0.00011 0.00050 -0.00012
F14 0.00095 0.00069 0.00192
F15 0.18958 0.07060 -0.08814
F16 0.00052 -0.00030 0.00101
F17 -0.00064 -0.00091 0.00102
F18 -0.00721 -0.00306 0.00049
F19 -0.00039 -0.00057 0.00005
F20 -0.00033 -0.00095 0.00006
F21 0.00078 0.00036 -0.00023
F22 0.00010 -0.00059 0.00032
F23 -0.00134 -0.00063 -0.00037
F24 0.00159 0.00038 -0.00040
F25 -0.00041 -0.00264 0.00321
F26 -0.00031 -0.00024 -0.00102
F27 0.00036 0.00022 0.00123
F28 -0.00943 -0.00257 -0.00431
F29 -0.00082 -0.00092 0.00055
F30 0.00014 0.00049 -0.00014
F31 -0.00363 0.00183 0.00291
F32 -0.00948 -0.02636 -0.00088
F33 0.00051 -0.00029 0.00098
F34 0.00082 0.00126 -0.00204
F35 -0.00024 -0.00062 0.00105
F36 -0.00024 0.00064 0.00020
Na1 0.00042 -0.00023 -0.00072
Na2 -0.00056 -0.00057 0.00024
Na3 0.00262 -0.00406 0.00142
Na4 -0.00066 -0.00239 -0.00099
Na5 0.00033 -0.00008 -0.00091
Na6 0.00074 -0.00058 -0.00145
Na7 0.00160 0.00041 0.00348
Si1 0.00285 0.00352 -0.00277
Si2 -0.00254 -0.00060 -0.00204
Si3 -0.10456 -0.04829 0.06231
Si4 0.00182 -0.00135 0.00075
Si5 -0.00288 -0.00148 -0.00404
Si6 0.02801 -0.00929 -0.00019
K1 -0.00208 0.00078 0.00113
K2 -0.00024 0.00149 -0.00119
K3 -0.00030 -0.00013 -0.00073

F15 moved by -0.00223 0.01483 -0.00003; energy -51448.620236
Li1 -0.00058 0.00015 -0.00088
Li2 -0.00067 -0.00113 -0.00031
Li3 0.00930 -0.00552 0.00125
Li4 -0.00167 -0.00363 0.00089
Li5 -0.00241 -0.00374 -0.00140
Li6 0.00001 -0.00270 0.00054
Li7 -0.00007 -0.00193 -0.00068
Li8 0.00039 0.00062 0.00081
O1 -0.00029 -0.00018 0.00175
O2 -0.01961 -0.01299 0.00491
O3 -0.00093 0.00017 -0.00124
F1 -0.00008 0.00020 -0.00031
F2 0.00043 0.00068 0.00038
F3 -0.00329 0.03085 -0.03678
F4 -0.00019 0.00013 -0.00006
F5 -0.00018 0.00053 0.00086
F6 -0.00035 0.00095 -0.00138
F7 0.00017 0.00083 0.00175
F8 -0.00002 -0.00093 -0.00019
F9 -0.00103 -0.00769 0.00836
F10 -0.00007 0.00030 0.00025
F11 0.00035 0.00018 -0.00039
F12 -0.00057 0.00159 -0.00028
F13 0.00031 0.00038 0.00064
F14 0.00003 -0.00071 0.00216
F15 -0.03817 -0.11946 0.05762
F16 0.00033 0.00018 -0.00117
F17 -0.00044 -0.00030 -0.00059
F18 -0.00225 -0.00401 0.00072
F19 0.00083 0.00200 0.00002
F20 0.00038 0.00048 0.00101
F21 -0.00022 0.00279 0.00034
F22 -0.00002 0.00222 -0.00006
F23 0.00007 0.00106 -0.00077
F24 -0.00231 0.00753 0.00212
F25 0.00298 -0.00163 -0.00275
F26 0.00080 0.00108 0.00093
F27 0.00032 -0.00004 0.00154
F28 0.00517 -0.00057 0.00204
F29 -0.00005 -0.00082 -0.00044
F30 -0.00082 0.00193 -0.00025
F31 0.00032 -0.00086 0.00096
F32 0.02889 0.03154 -0.00033
F33 -0.00016 -0.00147 0.00037
F34 -0.00260 0.00293 -0.00537
F35 0.00041 -0.00030 -0.00039
F36 -0.00013 0.00104 0.00054
Na1 -0.00017 -0.00164 -0.00048
Na2 0.00024 -0.00193 -0.00122
Na3 0.00414 -0.00215 -0.00049
Na4 0.00094 -0.00118 -0.00234
Na5 0.00001 0.00009 -0.00075
Na6 0.00037 -0.00024 0.00014
Na7 -0.00001 0.00330 -0.00023
Si1 0.00149 0.00272 0.00208
Si2 0.00056 -0.00507 0.00334
Si3 0.02203 0.07941 -0.03017
Si4 -0.00030 -0.00200 -0.00231
Si5 -0.00101 0.00100 -0.00505
Si6 -0.00023 0.00347 -0.00105
K1 -0.00067 0.00252 0.00012
K2 -0.00006 -0.00054 0.00113
K3 0.00019 0.00045 0.00050

F15 moved by 0.00223 -0.01483 0.00003; energy -51448.620220
Li1 -0.00013 0.00081 0.00124
Li2 0.00024 0.00189 -0.00028
Li3 -0.01021 0.00746 -0.00151
Li4 0.00259 0.00376 0.00021
Li5 0.00296 0.00365 0.00211
Li6 -0.00169 0.00311 0.00011
Li7 0.00001 0.00185 -0.00089
Li8 0.00126 0.00028 -0.00071
O1 -0.00031 0.00003 -0.00126
O2 0.01768 0.00953 -0.00450
O3 0.00122 -0.00069 0.00252
F1 0.00054 -0.00020 0.00158
F2 -0.00018 -0.00043 0.00010
F3 0.00385 -0.03195 0.03774
F4 0.00089 0.00043 -0.00085
F5 0.00015 0.00021 -0.00025
F6 0.00004 -0.00189 0.00128
F7 0.00044 0.00005 0.00036
F8 0.00027 0.00123 0.00074
F9 0.00146 0.00832 -0.00873
F10 -0.00012 0.00012 -0.00130
F11 -0.00025 -0.00008 0.00141
F12 -0.00049 0.00002 0.00106
F13 -0.00013 0.00035 -0.00083
F14 -0.00036 0.00010 -0.00091
F15 0.04212 0.12249 -0.06230
F16 -0.00052 -0.00001 0.00273
F17 0.00001 -0.00058 0.00148
F18 0.00317 0.00355 -0.00087
F19 -0.00063 -0.00151 0.00026
F20 -0.00060 -0.00143 -0.00034
F21 0.00083 -0.00254 -0.00065
F22 0.00001 -0.00241 0.00022
F23 -0.00065 -0.00122 -0.00005
F24 0.00176 -0.00683 -0.00203
F25 -0.00421 0.00216 0.00260
F26 -0.00043 -0.00090 -0.00154
F27 0.00017 -0.00030 0.00029
F28 -0.00455 0.00073 -0.00242
F29 -0.00013 -0.00067 0.00096
F30 0.00039 -0.00099 0.00045
F31 -0.00040 0.00018 -0.00183
F32 -0.03048 -0.03246 -0.00109
F33 -0.00013 0.00010 0.00086
F34 0.00274 -0.00438 0.00592
F35 -0.00020 -0.00040 0.00150
F36 0.00004 0.00024 -0.00033
Na1 -0.00004 0.00038 -0.00118
Na2 -0.00023 0.00096 0.00124
Na3 -0.00397 0.00237 0.00197
Na4 -0.00106 -0.00018 0.00207
Na5 0.00006 0.00021 -0.00036
Na6 0.00038 -0.00133 -0.00034
Na7 0.00068 -0.00263 0.00065
Si1 0.00067 0.00237 -0.00454
Si2 -0.00134 0.00399 -0.00766
Si3 -0.02254 -0.08243 0.03541
Si4 0.00154 0.00000 0.00262
Si5 -0.00089 -0.00055 0.00009
Si6 -0.00197 -0.00424 0.00222
K1 -0.00012 -0.00162 -0.00006
K2 0.00068 0.00320 -0.00252
K3 -0.00006 -0.00133 -0.00193

F15 moved by -0.00005 -0.00699 0.01327; energy -51448.619387
Li1 -0.00022 -0.00012 0.00029
Li2 0.00015 0.00136 -0.00005
Li3 -0.00931 0.00572 0.00506
Li4 0.00170 0.00233 0.00122
Li5 0.00160 0.00193 0.00310
Li6 -0.00139 0.00191 0.00088
Li7 0.00009 0.00156 -0.00055
Li8 0.00169 0.00132 -0.00058
O1 0.00047 0.00136 0.00021
O2 -0.01549 0.00651 -0.00767
O3 0.00135 -0.00162 0.00349
F1 0.00036 -0.00061 0.00241
F2 -0.00007 -0.00001 0.00060
F3 0.00653 -0.04599 0.03537
F4 0.00019 0.00181 -0.00174
F5 -0.00011 0.00077 0.00138
F6 0.00027 -0.00298 0.00121
F7 -0.00009 0.00226 0.00256
F8 -0.00389 0.00076 -0.00336
F9 -0.01469 0.00754 0.03575
F10 -0.00048 0.00086 -0.00075
F11 -0.00095 -0.00112 0.00239
F12 -0.00062 -0.00072 0.00210
F13 0.00030 0.00077 0.00043
F14 0.00074 0.00171 0.00235
F15 0.11248 0.13097 -0.18713
F16 -0.00034 -0.00097 0.00371
F17 0.00007 -0.00155 0.00244
F18 0.00040 0.00139 -0.00114
F19 -0.00054 -0.00115 -0.00042
F20 -0.00031 -0.00058 0.00001
F21 0.00065 -0.00132 -0.00118
F22 -0.00010 -0.00162 -0.00023
F23 -0.00054 -0.00119 -0.00074
F24 0.00114 -0.00268 -0.00282
F25 -0.00592 -0.00193 0.00172
F26 -0.00016 -0.00022 -0.00116
F27 0.00040 0.00041 0.00160
F28 -0.00041 0.00175 -0.00265
F29 -0.00059 -0.00132 0.00176
F30 0.00060 -0.00142 -0.00003
F31 -0.00134 0.00062 -0.00099
F32 -0.01213 -0.01262 -0.00905
F33 0.00035 0.00073 0.00251
F34 0.00456 -0.00787 0.00726
F35 -0.00042 -0.00076 0.00214
F36 -0.00003 0.00086 0.00053
Na1 0.00011 0.00047 -0.00091
Na2 -0.00026 -0.00045 0.00038
Na3 -0.00143 -0.00045 0.00447
Na4 0.00052 -0.00348 0.00066
Na5 0.00032 -0.00029 -0.00152
Na6 0.00205 -0.00057 -0.00259
Na7 -0.00246 -0.00222 0.00043
Si1 0.00151 0.00437 -0.00742
Si2 -0.00195 0.00813 -0.00952
Si3 -0.06602 -0.08244 0.11613
Si4 0.00075 -0.00229 0.00016
Si5 -0.00221 -0.00426 -0.00643
Si6 0.00595 -0.00579 0.00554
K1 -0.00216 -0.00106 0.00589
K2 0.00068 0.00382 -0.00326
K3 -0.00152 -0.00035 -0.00433

F15 moved by 0.00005 0.00699 -0.01327; energy -51448.619474
Li1 -0.00049 0.00109 0.00009
Li2 -0.00058 -0.00059 -0.00053
Li3 0.00837 -0.00381 -0.00544
Li4 -0.00079 -0.00223 -0.00012
Li5 -0.00099 -0.00194 -0.00237
Li6 -0.00031 -0.00147 -0.00025
Li7 -0.00015 -0.00164 -0.00104
Li8 -0.00004 -0.00043 0.00072
O1 -0.00109 -0.00152 0.00030
O2 0.01373 -0.00978 0.00796
O3 -0.00107 0.00112 -0.00221
F1 0.00011 0.00060 -0.00115
F2 0.00032 0.00026 -0.00010
F3 -0.00579 0.04390 -0.03434
F4 0.00052 -0.00124 0.00083
F5 0.00008 -0.00003 -0.00079
F6 -0.00058 0.00206 -0.00129
F7 0.00068 -0.00137 -0.00045
F8 0.00415 -0.00046 0.00396
F9 0.01456 -0.00651 -0.03476
F10 0.00029 -0.00045 -0.00028
F11 0.00107 0.00125 -0.00137
F12 -0.00044 0.00234 -0.00130
F13 -0.00011 -0.00005 -0.00061
F14 -0.00108 -0.00234 -0.00109
F15 -0.10231 -0.12241 0.17639
F16 0.00013 0.00115 -0.00215
F17 -0.00050 0.00069 -0.00156
F18 0.00053 -0.00183 0.00098
F19 0.00073 0.00163 0.00072
F20 0.00009 -0.00038 0.00064
F21 -0.00005 0.00157 0.00087
F22 0.00010 0.00143 0.00037
F23 -0.00003 0.00104 -0.00009
F24 -0.00164 0.00317 0.00288
F25 0.00466 0.00243 -0.00191
F26 0.00053 0.00041 0.00057
F27 0.00008 -0.00076 0.00021
F28 0.00090 -0.00158 0.00222
F29 0.00043 -0.00016 -0.00126
F30 -0.00104 0.00237 0.00027
F31 0.00123 -0.00130 0.00008
F32 0.01153 0.01279 0.00755
F33 -0.00066 -0.00212 -0.00131
F34 -0.00451 0.00656 -0.00677
F35 0.00063 0.00006 -0.00105
F36 -0.00007 0.00042 -0.00031
Na1 -0.00032 -0.00174 -0.00077
Na2 0.00028 -0.00053 -0.00040
Na3 0.00164 0.00062 -0.00299
Na4 -0.00065 0.00210 -0.00087
Na5 -0.00026 0.00061 0.00042
Na6 -0.00127 -0.00099 0.00239
Na7 0.00317 0.00293 -0.00004
Si1 0.00063 0.00071 0.00499
Si2 0.00118 -0.00928 0.00516
Si3 0.05820 0.07309 -0.10493
Si4 0.00049 0.00028 0.00012
Si5 0.00034 0.00475 0.00150
Si6 -0.00810 0.00502 -0.00439
K1 0.00177 0.00214 -0.00669
K2 -0.00006 -0.00115 0.00188
K3 0.00163 -0.00053 0.00289

F16 moved by 0.01500 0.00000 0.00003; energy -51448.619868
Li1 -0.00061 0.00048 0.00022
Li2 -0.00028 0.00037 -0.00025
Li3 0.00028 0.00105 0.00192
Li4 0.00053 0.00011 0.00085
Li5 0.00029 -0.00006 0.00033
Li6 -0.00042 0.00071 0.00139
Li7 0.00007 -0.00068 -0.00094
Li8 0.00035 0.00037 -0.00057
O1 -0.00050 -0.00063 0.00046
O2 -0.00142 -0.00104 -0.00048
O3 0.06286 -0.00830 -0.00636
F1 0.00626 -0.00049 0.00043
F2 0.00055 0.00049 0.00043
F3 -0.00045 0.00039 -0.00106
F4 0.00072 0.00058 -0.00095
F5 -0.00049 -0.00053 0.00057
F6 -0.00602 0.00754 0.01708
F7 0.00027 -0.00069 0.00130
F8 0.00087 0.00038 0.00032
F9 -0.00053 0.00056 -0.00033
F10 0.00013 0.00023 -0.00048
F11 0.01663 0.00083 0.00110
F12 -0.00372 -0.01620 -0.00432
F13 0.00056 0.00036 0.00033
F14 -0.00058 -0.00095 0.00055
F15 0.00007 0.00063 -0.00099
F16 -0.16106 0.05656 0.08465
F17 0.00356 -0.00063 0.00323
F18 0.00076 -0.00009 -0.00007
F19 0.00054 0.00032 0.00011
F20 0.00008 -0.00051 0.00023
F21 -0.00006 -0.00012 -0.00065
F22 -0.00036 -0.00054 -0.00089
F23 -0.00008 -0.00006 -0.00042
F24 -0.00076 0.00007 -0.00027
F25 -0.00138 0.00032 0.00035
F26 0.00053 -0.00032 -0.00041
F27 0.00006 -0.00048 0.00100
F28 0.00069 0.00013 -0.00035
F29 0.00292 0.00184 0.00063
F30 -0.00136 -0.00174 -0.00376
F31 0.00020 -0.00040 -0.00037
F32 -0.00072 -0.00002 -0.00090
F33 -0.00192 0.00050 0.00112
F34 0.00293 0.00467 -0.01785
F35 0.00164 0.00177 0.00338
F36 0.00122 -0.00075 0.00012
Na1 -0.00269 0.00015 0.00055
Na2 0.00010 0.00083 0.00054
Na3 -0.00012 0.00025 0.00097
Na4 0.00016 -0.00047 0.00003
Na5 -0.00081 0.00058 -0.00068
Na6 0.00029 0.00134 -0.00250
Na7 0.00008 -0.00111 0.00041
Si1 -0.02423 -0.01043 -0.01259
Si2 0.10098 -0.03841 -0.06609
Si3 0.00327 -0.00194 0.00250
Si4 -0.00099 -0.00001 -0.00001
Si5 0.00035 0.00234 -0.00304
Si6 -0.00227 -0.00108 0.00096
K1 0.00070 0.00087 -0.00125
K2 0.00171 0.00282 0.00160
K3 0.00047 -0.00180 -0.00088

F16 moved by -0.01500 0.00000 -0.00003; energy -51448.619848
Li1 -0.00010 0.00046 0.00014
Li2 -0.00015 0.00040 -0.00032
Li3 -0.00123 0.00073 -0.00213
Li4 0.00039 0.00003 0.00025
Li5 0.00033 0.00001 0.00044
Li6 -0.00129 -0.00027 -0.00073
Li7 -0.00010 0.00066 -0.00063
Li8 0.00129 0.00054 0.00069
O1 -0.00009 0.00050 0.00003
O2 -0.00111 -0.00213 0.00101
O3 -0.06460 0.00831 0.00810
F1 -0.00569 0.00043 0.00079
F2 -0.00032 -0.00026 0.00007
F3 0.00086 -0.00072 0.00085
F4 -0.00001 0.00005 0.00003
F5 0.00045 0.00127 0.00003
F6 0.00544 -0.00870 -0.01756
F7 0.00034 0.00157 0.00082
F8 -0.00065 -0.00005 0.00021
F9 0.00084 0.00017 0.00031
F10 -0.00031 0.00017 -0.00057
F11 -0.01623 -0.00071 0.00003
F12 0.00293 0.01760 0.00508
F13 -0.00038 0.00037 -0.00050
F14 0.00024 0.00034 0.00070
F15 0.00131 -0.00003 -0.00082
F16 0.16555 -0.06020 -0.08951
F17 -0.00399 -0.00023 -0.00238
F18 0.00014 -0.00038 -0.00007
F19 -0.00038 0.00015 0.00017
F20 -0.00030 -0.00044 0.00041
F21 0.00067 0.00035 0.00033
F22 0.00037 0.00034 0.00103
F23 -0.00049 -0.00012 -0.00041
F24 0.00027 0.00046 0.00028
F25 0.00016 0.00016 -0.00047
F26 -0.00016 0.00049 -0.00018
F27 0.00043 0.00015 0.00083
F28 -0.00013 0.00009 -0.00005
F29 -0.00307 -0.00338 -0.00010
F30 0.00100 0.00267 0.00398
F31 -0.00030 -0.00025 -0.00048
F32 0.00001 -0.00009 -0.00045
F33 0.00163 -0.00179 0.00010
F34 -0.00259 -0.00618 0.01862
F35 -0.00140 -0.00249 -0.00230
F36 -0.00131 0.00205 0.00010
Na1 0.00248 -0.00143 -0.00226
Na2 -0.00009 -0.00177 -0.00052
Na3 0.00031 0.00000 0.00052
Na4 -0.00030 -0.00093 -0.00026
Na5 0.00088 -0.00026 -0.00042
Na6 0.00043 -0.00289 0.00227
Na7 0.00058 0.00178 0.00004
Si1 0.02630 0.01569 0.01028
Si2 -0.10506 0.04090 0.06777
Si3 -0.00139 -0.00029 0.00044
Si4 0.00222 -0.00199 0.00029
Si5 -0.00223 -0.00193 -0.00191
Si6 0.00024 0.00016 0.00019
K1 -0.00136 -0.00006 0.00132
K2 -0.00105 -0.00008 -0.00287
K3 -0.00025 0.00101 -0.00063

F16 moved by -0.00223 0.01483 -0.00003; energy -51448.619857
Li1 -0.00066 -0.00033 0.00027
Li2 -0.00060 0.00005 -0.00110
Li3 -0.00025 0.00219 0.00052
Li4 0.00029 -0.00007 -0.00017
Li5 0.00012 0.00015 -0.00034
Li6 -0.00044 -0.00034 -0.00163
Li7 -0.00127 -0.00148 -0.00265
Li8 0.00086 0.00118 0.00002
O1 0.00134 0.00377 -0.00059
O2 -0.00124 -0.00163 -0.00065
O3 -0.02205 -0.01039 0.00223
F1 -0.00372 -0.00087 0.00070
F2 0.00149 0.00160 0.00043
F3 0.00040 -0.00096 -0.00011
F4 0.00031 -0.00004 -0.00049
F5 -0.00047 0.00264 0.00068
F6 0.00589 0.00001 0.02527
F7 -0.00053 0.00438 0.00063
F8 -0.00039 -0.00004 -0.00070
F9 -0.00003 -0.00002 -0.00164
F10 -0.00006 0.00131 -0.00034
F11 -0.00395 -0.00233 0.00001
F12 -0.02165 0.05586 0.01836
F13 0.00031 0.00154 -0.00032
F14 -0.00078 0.00217 0.00005
F15 0.00116 0.00041 -0.00200
F16 0.08384 -0.15324 -0.10669
F17 -0.00094 -0.00206 -0.00046
F18 0.00046 -0.00026 -0.00041
F19 0.00084 0.00040 0.00132
F20 -0.00007 0.00001 0.00080
F21 0.00024 0.00116 0.00145
F22 0.00061 0.00062 0.00207
F23 -0.00019 -0.00003 0.00013
F24 -0.00048 0.00007 0.00112
F25 -0.00052 -0.00048 -0.00070
F26 0.00026 0.00104 0.00000
F27 0.00071 0.00173 0.00163
F28 0.00035 0.00002 -0.00053
F29 -0.00098 -0.00286 0.00005
F30 -0.00221 -0.00077 0.00399
F31 -0.00014 -0.00014 -0.00110
F32 -0.00022 0.00015 -0.00077
F33 0.00217 0.01493 0.00037
F34 0.00831 -0.00358 -0.01332
F35 0.00092 -0.00227 -0.00056
F36 -0.00062 0.00218 0.00033
Na1 0.00049 -0.00031 -0.00163
Na2 0.00109 -0.00377 -0.00166
Na3 0.00018 -0.00039 0.00052
Na4 0.00009 -0.00164 -0.00012
Na5 0.00068 -0.00103 -0.00069
Na6 0.00301 -0.00170 0.00309
Na7 -0.00067 -0.00044 0.00122
Si1 0.00864 0.01319 0.00535
Si2 -0.05778 0.08602 0.05768
Si3 0.00037 -0.00028 0.00372
Si4 -0.00100 -0.00605 -0.00009
Si5 0.00013 -0.01250 -0.00347
Si6 -0.00102 0.00014 0.00245
K1 0.00053 0.00235 0.00144
K2 -0.00052 0.00748 0.00667
K3 -0.00077 0.00355 0.00026

F16 moved by 0.00223 -0.01483 0.00003; energy -51448.619868
Li1 -0.00004 0.00129 0.00009
Li2 0.00017 0.00071 0.00053
Li3 -0.00068 -0.00040 -0.00072
Li4 0.00064 0.00021 0.00127
Li5 0.00049 -0.00020 0.00111
Li6 -0.00127 0.00080 0.00229
Li7 0.00122 0.00147 0.00108
Li8 0.00080 -0.00027 0.00007
O1 -0.00198 -0.00396 0.00110
O2 -0.00130 -0.00153 0.00117
O3 0.02262 0.00966 -0.00091
F1 0.00426 0.00089 0.00057
F2 -0.00125 -0.00138 0.00006
F3 0.00002 0.00062 -0.00009
F4 0.00040 0.00067 -0.00044
F5 0.00046 -0.00190 -0.00010
F6 -0.00617 -0.00129 -0.02538
F7 0.00113 -0.00349 0.00147
F8 0.00061 0.00037 0.00123
F9 0.00034 0.00074 0.00162
F10 -0.00013 -0.00091 -0.00070
F11 0.00405 0.00248 0.00103
F12 0.01973 -0.05189 -0.01682
F13 -0.00013 -0.00082 0.00013
F14 0.00046 -0.00280 0.00121
F15 0.00021 0.00020 0.00019
F16 -0.08038 0.15115 0.10378
F17 0.00053 0.00118 0.00140
F18 0.00043 -0.00022 0.00028
F19 -0.00067 0.00008 -0.00106
F20 -0.00016 -0.00095 -0.00016
F21 0.00037 -0.00094 -0.00176
F22 -0.00062 -0.00082 -0.00194
F23 -0.00038 -0.00014 -0.00095
F24 -0.00001 0.00045 -0.00111
F25 -0.00071 0.00095 0.00058
F26 0.00010 -0.00088 -0.00059
F27 -0.00024 -0.00208 0.00017
F28 0.00021 0.00019 0.00012
F29 0.00082 0.00142 0.00046
F30 0.00180 0.00164 -0.00379
F31 0.00003 -0.00052 0.00025
F32 -0.00050 -0.00024 -0.00057
F33 -0.00262 -0.01687 0.00089
F34 -0.00803 0.00227 0.01378
F35 -0.00071 0.00160 0.00170
F36 0.00052 -0.00093 -0.00013
Na1 -0.00070 -0.00092 -0.00002
Na2 -0.00106 0.00282 0.00165
Na3 0.00000 0.00063 0.00095
Na4 -0.00022 0.00025 -0.00010
Na5 -0.00062 0.00133 -0.00042
Na6 -0.00223 0.00019 -0.00330
Na7 0.00136 0.00109 -0.00079
Si1 -0.00664 -0.00830 -0.00798
Si2 0.05375 -0.08607 -0.05778
Si3 0.00151 -0.00197 -0.00079
Si4 0.00227 0.00410 0.00038
Si5 -0.00203 0.01303 -0.00146
Si6 -0.00101 -0.00105 -0.00129
K1 -0.00116 -0.00162 -0.00130
K2 0.00113 -0.00495 -0.00843
K3 0.00102 -0.00422 -0.00180

F16 moved by -0.00005 -0.00699 0.01327; energy -51448.620140
Li1 -0.00023 0.00074 -0.00022
Li2 -0.00066 -0.00039 -0.00112
Li3 0.00000 0.00088 -0.00489
Li4 0.00026 -0.00011 -0.00034
Li5 -0.00022 0.00002 -0.00120
Li6 -0.00016 -0.00126 -0.00130
Li7 -0.00107 -0.00365 -0.00134
Li8 0.00024 0.00048 -0.00077
O1 -0.00071 -0.00129 -0.00011
O2 -0.00102 -0.00359 0.00318
O3 -0.00182 0.00514 -0.01025
F1 -0.00202 0.00084 -0.00078
F2 0.00031 0.00043 -0.00089
F3 0.00055 -0.00140 0.00235
F4 -0.00012 -0.00006 0.00068
F5 0.00042 0.00079 -0.00076
F6 0.00892 0.02751 0.03525
F7 0.00067 -0.00053 0.00066
F8 0.00032 -0.00024 0.00168
F9 0.00068 -0.00064 0.00204
F10 -0.00004 -0.00021 -0.00075
F11 0.00031 0.00044 -0.00188
F12 0.00609 -0.01384 -0.01445
F13 -0.00026 -0.00011 -0.00077
F14 -0.00025 -0.00126 0.00002
F15 0.00031 -0.00154 0.00161
F16 0.05168 -0.01616 -0.15143
F17 -0.00128 -0.00003 -0.00098
F18 0.00014 -0.00122 0.00085
F19 0.00136 0.00124 0.00150
F20 -0.00003 -0.00019 0.00094
F21 0.00000 0.00146 0.00048
F22 0.00059 0.00104 0.00192
F23 -0.00010 0.00030 0.00033
F24 -0.00044 0.00074 0.00224
F25 0.00003 -0.00113 0.00289
F26 0.00012 0.00021 -0.00041
F27 0.00022 -0.00033 0.00024
F28 0.00018 -0.00025 0.00074
F29 -0.00065 0.00002 -0.00167
F30 -0.00278 0.00420 0.00005
F31 -0.00001 -0.00071 0.00070
F32 -0.00020 -0.00059 0.00065
F33 -0.00068 -0.00730 -0.00177
F34 -0.02206 -0.00983 0.03520
F35 0.00118 -0.00027 -0.00085
F36 -0.00012 0.00019 -0.00067
Na1 -0.00020 -0.00144 -0.00017
Na2 -0.00008 -0.00043 0.00083
Na3 0.00027 0.00028 -0.00020
Na4 -0.00016 -0.00042 -0.00098
Na5 0.00014 -0.00012 0.00008
Na6 -0.00235 0.00143 -0.00015
Na7 0.00159 0.00301 0.00017
Si1 0.00349 0.00316 0.00607
Si2 -0.03937 0.00188 0.09226
Si3 0.00014 0.00379 -0.00638
Si4 0.00092 0.00014 0.00190
Si5 -0.00197 0.00349 0.00057
Si6 -0.00031 0.00151 -0.00340
K1 -0.00113 -0.00028 0.00390
K2 -0.00046 0.00534 0.00792
K3 0.00160 0.00010 0.00092

F16 moved by 0.00005 0.00699 -0.01327; energy -51448.620132
Li1 -0.00049 0.00020 0.00057
Li2 0.00024 0.00116 0.00054
Li3 -0.00094 0.00088 0.00463
Li4 0.00067 0.00025 0.00145
Li5 0.00082 -0.00008 0.00197
Li6 -0.00155 0.00170 0.00197
Li7 0.00103 0.00360 -0.00022
Li8 0.00143 0.00044 0.00086
O1 0.00011 0.00113 0.00060
O2 -0.00154 0.00042 -0.00265
O3 0.00273 -0.00569 0.01151
F1 0.00251 -0.00084 0.00209
F2 -0.00008 -0.00020 0.00138
F3 -0.00013 0.00106 -0.00257
F4 0.00082 0.00070 -0.00160
F5 -0.00046 -0.00005 0.00137
F6 -0.00900 -0.02779 -0.03482
F7 -0.00006 0.00141 0.00147
F8 -0.00012 0.00057 -0.00116
F9 -0.00037 0.00139 -0.00206
F10 -0.00015 0.00061 -0.00030
F11 -0.00018 -0.00031 0.00292
F12 -0.00706 0.01508 0.01538
F13 0.00044 0.00083 0.00060
F14 -0.00009 0.00066 0.00122
F15 0.00107 0.00215 -0.00343
F16 -0.04962 0.01444 0.14933
F17 0.00088 -0.00087 0.00194
F18 0.00074 0.00074 -0.00098
F19 -0.00118 -0.00076 -0.00123
F20 -0.00019 -0.00075 -0.00029
F21 0.00060 -0.00123 -0.00081
F22 -0.00059 -0.00124 -0.00180
F23 -0.00048 -0.00047 -0.00116
F24 -0.00004 -0.00021 -0.00223
F25 -0.00129 0.00162 -0.00306
F26 0.00024 -0.00004 -0.00020
F27 0.00027 0.00000 0.00160
F28 0.00039 0.00046 -0.00115
F29 0.00048 -0.00145 0.00217
F30 0.00236 -0.00327 0.00011
F31 -0.00010 0.00007 -0.00153
F32 -0.00051 0.00047 -0.00202
F33 0.00037 0.00589 0.00297
F34 0.02144 0.00801 -0.03334
F35 -0.00099 -0.00041 0.00202
F36 0.00005 0.00107 0.00089
Na1 -0.00002 0.00020 -0.00146
Na2 0.00008 -0.00050 -0.00081
Na3 -0.00009 -0.00003 0.00169
Na4 0.00002 -0.00098 0.00073
Na5 -0.00007 0.00042 -0.00119
Na6 0.00315 -0.00300 -0.00013
Na7 -0.00090 -0.00233 0.00030
Si1 -0.00149 0.00175 -0.00877
Si2 0.03594 -0.00044 -0.09448
Si3 0.00174 -0.00605 0.00938
Si4 0.00031 -0.00211 -0.00161
Si5 0.00008 -0.00306 -0.00554
Si6 -0.00168 -0.00243 0.00454
K1 0.00058 0.00092 -0.00362
K2 0.00109 -0.00293 -0.00957
K3 -0.00137 -0.00080 -0.00248

F17 moved by 0.01500 0.00000 0.00003; energy -51448.620127
Li1 0.00024 0.00101 -0.00004
Li2 0.00028 0.00092 0.00033
Li3 -0.00073 0.00099 -0.00079
Li4 0.00052 0.00026 0.00119
Li5 0.00020 0.00014 0.00031
Li6 -0.00122 0.00002 -0.00010
Li7 -0.00040 -0.00008 -0.00042
Li8 0.01130 -0.00475 -0.01031
O1 -0.00066 -0.00044 0.00025
O2 -0.00173 -0.00104 -0.00003
O3 0.02471 -0.00651 0.03878
F1 0.00571 0.03220 -0.00562
F2 -0.00035 -0.00052 -0.00049
F3 0.00301 -0.00069 0.00088
F4 -0.00002 0.00017 -0.00035
F5 0.00089 0.00086 0.00011
F6 0.00147 -0.00025 0.00011
F7 0.00061 0.00088 0.00115
F8 -0.00032 -0.00001 0.00044
F9 0.00176 0.00100 0.00081
F10 -0.00029 -0.00005 -0.00075
F11 0.00055 0.00759 -0.02297
F12 0.00228 0.00261 -0.00007
F13 -0.00049 -0.00014 -0.00052
F14 0.00017 -0.00027 0.00067
F15 0.00112 0.00014 -0.00068
F16 0.00368 -0.00010 -0.00051
F17 -0.12705 0.02573 -0.00246
F18 -0.00162 -0.00158 0.00173
F19 -0.00002 0.00008 -0.00012
F20 -0.00065 -0.00087 0.00042
F21 0.00063 0.00041 -0.00005
F22 0.00027 -0.00025 -0.00018
F23 -0.00159 -0.00044 -0.00129
F24 0.00006 0.00024 0.00030
F25 0.00630 0.00212 -0.00667
F26 -0.00024 0.00014 -0.00068
F27 0.00052 -0.00050 0.00108
F28 -0.00019 -0.00016 0.00004
F29 -0.00378 -0.00163 0.00064
F30 0.00073 0.00240 0.00289
F31 -0.00096 0.00020 -0.00094
F32 0.00030 0.00000 -0.00135
F33 0.00051 -0.00130 0.00067
F34 0.00254 -0.00297 0.00297
F35 0.01107 -0.03580 0.00129
F36 -0.00166 0.00080 -0.00009
Na1 0.00193 -0.00060 -0.00056
Na2 -0.00020 -0.00094 0.00003
Na3 0.00019 -0.00012 0.00005
Na4 -0.00043 -0.00078 -0.00024
Na5 0.00132 -0.00034 -0.00060
Na6 0.01258 0.00543 0.00229
Na7 0.00060 0.00089 0.00006
Si1 0.05390 -0.00963 0.00641
Si2 -0.01505 -0.00379 -0.00605
Si3 -0.00444 -0.00378 0.00346
Si4 0.00251 -0.00009 0.00127
Si5 -0.00220 0.00066 -0.00255
Si6 0.00150 0.00073 0.00060
K1 -0.00134 -0.00019 0.00086
K2 -0.00321 0.00119 -0.00078
K3 0.01472 -0.00921 -0.00389

F17 moved by -0.01500 0.00000 -0.00003; energy -51448.620133
Li1 -0.00096 -0.00008 0.00040
Li2 -0.00071 -0.00016 -0.00092
Li3 -0.00020 0.00080 0.00056
Li4 0.00041 -0.00011 -0.00010
Li5 0.00041 -0.00020 0.00045
Li6 -0.00048 0.00042 0.00074
Li7 0.00034 0.00003 -0.00116
Li8 -0.00981 0.00563 0.01013
O1 0.00006 0.00030 0.00025
O2 -0.00082 -0.00212 0.00054
O3 -0.02429 0.00579 -0.03676
F1 -0.00504 -0.03249 0.00694
F2 0.00061 0.00077 0.00100
F3 -0.00260 0.00035 -0.00110
F4 0.00072 0.00046 -0.00058
F5 -0.00091 -0.00010 0.00048
F6 -0.00176 -0.00072 -0.00019
F7 -0.00001 0.00003 0.00098
F8 0.00052 0.00033 0.00006
F9 -0.00146 -0.00027 -0.00085
F10 0.00010 0.00046 -0.00030
F11 -0.00026 -0.00750 0.02404
F12 -0.00337 -0.00104 0.00090
F13 0.00068 0.00088 0.00035
F14 -0.00050 -0.00033 0.00058
F15 0.00027 0.00047 -0.00115
F16 -0.00389 0.00026 0.00210
F17 0.12664 -0.02694 0.00236
F18 0.00253 0.00108 -0.00185
F19 0.00021 0.00040 0.00040
F20 0.00042 -0.00006 0.00024
F21 -0.00003 -0.00017 -0.00026
F22 -0.00027 0.00006 0.00033
F23 0.00101 0.00027 0.00048
F24 -0.00055 0.00029 -0.00027
F25 -0.00739 -0.00164 0.00638
F26 0.00061 0.00003 0.00008
F27 -0.00003 0.00018 0.00075
F28 0.00075 0.00038 -0.00046
F29 0.00358 0.00019 -0.00017
F30 -0.00115 -0.00147 -0.00266
F31 0.00086 -0.00085 0.00010
F32 -0.00101 -0.00011 -0.00002
F33 -0.00082 -0.00005 0.00054
F34 -0.00233 0.00148 -0.00233
F35 -0.01092 0.03453 -0.00020
F36 0.00158 0.00044 0.00029
Na1 -0.00213 -0.00064 -0.00109
Na2 0.00022 -0.00002 -0.00003
Na3 -0.00001 0.00037 0.00143
Na4 0.00029 -0.00064 0.00001
Na5 -0.00125 0.00061 -0.00051
Na6 -0.01103 -0.00617 -0.00236
Na7 0.00008 -0.00022 0.00040
Si1 -0.05200 0.01460 -0.00870
Si2 0.01430 0.00281 0.00168
Si3 0.00631 0.00152 -0.00045
Si4 -0.00130 -0.00191 -0.00099
Si5 0.00031 -0.00027 -0.00240
Si6 -0.00352 -0.00164 0.00058
K1 0.00057 0.00107 -0.00083
K2 0.00383 0.00149 -0.00062
K3 -0.01562 0.00912 0.00267

F17 moved by -0.00223 0.01483 -0.00003; energy -51448.619512
Li1 0.00015 -0.00312 0.00029
Li2 -0.00020 -0.00085 -0.00232
Li3 -0.00072 0.00029 0.00098
Li4 0.00075 0.00076 -0.00049
Li5 0.00049 -0.00130 0.00033
Li6 -0.00069 -0.00004 0.00005
Li7 0.00017 0.00042 -0.00151
Li8 -0.00796 0.01642 0.01491
O1 0.00087 0.00304 0.00020
O2 0.00016 -0.00152 -0.00172
O3 -0.01243 -0.00913 -0.01313
F1 0.02633 0.04188 -0.00977
F2 -0.00062 0.00054 0.00184
F3 -0.00030 -0.00119 -0.00074
F4 0.00081 0.00183 -0.00193
F5 0.00122 0.00263 -0.00010
F6 -0.00021 -0.00137 -0.00015
F7 0.00047 0.00297 0.00154
F8 -0.00014 0.00092 -0.00248
F9 -0.00023 0.00007 -0.00161
F10 -0.00030 0.00114 -0.00025
F11 0.00447 -0.00591 -0.00861
F12 -0.00206 -0.00208 0.00230
F13 -0.00038 0.00267 0.00015
F14 0.00005 0.00089 0.00029
F15 0.00110 0.00053 -0.00208
F16 -0.00088 -0.00154 0.00060
F17 0.04363 -0.20299 0.05469
F18 0.00100 0.00192 -0.00898
F19 0.00011 0.00044 0.00047
F20 -0.00023 0.00221 0.00115
F21 0.00019 -0.00019 0.00039
F22 -0.00034 0.00023 0.00142
F23 -0.00008 -0.00122 0.00194
F24 -0.00015 0.00108 -0.00009
F25 0.00011 -0.00257 -0.00042
F26 0.00053 0.00046 0.00168
F27 0.00035 0.00188 0.00093
F28 -0.00060 0.00172 -0.00148
F29 -0.00067 0.00174 -0.00507
F30 -0.00066 -0.00098 -0.00139
F31 0.00129 0.00436 -0.00497
F32 -0.00045 -0.00075 -0.00127
F33 -0.00045 0.00128 -0.00008
F34 -0.00055 -0.00013 -0.00116
F35 -0.03370 0.04711 -0.00047
F36 -0.00050 0.00832 0.00738
Na1 -0.00036 0.00104 -0.00134
Na2 -0.00036 -0.00065 -0.00076
Na3 0.00020 0.00138 0.00113
Na4 -0.00067 -0.00268 -0.00008
Na5 -0.00010 -0.00460 0.00008
Na6 0.00277 0.00549 -0.00074
Na7 0.00062 -0.00063 0.00193
Si1 -0.01604 0.09306 -0.03018
Si2 0.00584 0.00482 -0.00029
Si3 0.00063 0.00093 0.00433
Si4 0.00223 -0.00802 -0.00457
Si5 -0.00218 -0.00656 -0.00111
Si6 -0.00236 -0.00572 0.01021
K1 -0.00116 -0.00012 0.00232
K2 0.00110 0.00217 -0.00229
K3 -0.00906 0.00720 0.00010

F17 moved by 0.00223 -0.01483 0.00003; energy -51448.619477
Li1 -0.00085 0.00404 0.00008
Li2 -0.00023 0.00161 0.00176
Li3 -0.00021 0.00150 -0.00120
Li4 0.00018 -0.00063 0.00158
Li5 0.00012 0.00125 0.00045
Li6 -0.00101 0.00048 0.00061
Li7 -0.00022 -0.00047 -0.00008
Li8 0.00981 -0.01540 -0.01539
O1 -0.00146 -0.00317 0.00031
O2 -0.00269 -0.00167 0.00224
O3 0.01233 0.00874 0.01409
F1 -0.02687 -0.04313 0.01136
F2 0.00085 -0.00031 -0.00133
F3 0.00072 0.00084 0.00055
F4 -0.00010 -0.00119 0.00098
F5 -0.00126 -0.00188 0.00070
F6 -0.00009 0.00040 0.00006
F7 0.00014 -0.00208 0.00058
F8 0.00035 -0.00060 0.00299
F9 0.00053 0.00064 0.00157
F10 0.00011 -0.00073 -0.00078
F11 -0.00421 0.00620 0.00925
F12 0.00097 0.00364 -0.00147
F13 0.00056 -0.00193 -0.00032
F14 -0.00037 -0.00149 0.00097
F15 0.00029 0.00007 0.00027
F16 0.00064 0.00171 0.00100
F17 -0.04601 0.21131 -0.06044
F18 -0.00011 -0.00249 0.00879
F19 0.00008 0.00004 -0.00020
F20 0.00000 -0.00315 -0.00050
F21 0.00042 0.00042 -0.00070
F22 0.00034 -0.00042 -0.00128
F23 -0.00051 0.00108 -0.00273
F24 -0.00033 -0.00055 0.00011
F25 -0.00142 0.00301 0.00036
F26 -0.00015 -0.00029 -0.00225
F27 0.00014 -0.00221 0.00090
F28 0.00115 -0.00151 0.00105
F29 0.00049 -0.00318 0.00561
F30 0.00023 0.00188 0.00157
F31 -0.00135 -0.00491 0.00401
F32 -0.00027 0.00065 -0.00007
F33 0.00015 -0.00264 0.00131
F34 0.00073 -0.00131 0.00175
F35 0.03536 -0.04966 0.00156
F36 0.00043 -0.00686 -0.00697
Na1 0.00015 -0.00225 -0.00031
Na2 0.00037 -0.00030 0.00076
Na3 -0.00002 -0.00113 0.00033
Na4 0.00053 0.00128 -0.00014
Na5 0.00018 0.00490 -0.00119
Na6 -0.00164 -0.00678 0.00058
Na7 0.00006 0.00130 -0.00148
Si1 0.01987 -0.09528 0.03501
Si2 -0.00646 -0.00576 -0.00404
Si3 0.00126 -0.00309 -0.00141
Si4 -0.00096 0.00597 0.00478
Si5 0.00027 0.00697 -0.00386
Si6 0.00034 0.00486 -0.00894
K1 0.00039 0.00098 -0.00231
K2 -0.00050 0.00047 0.00091
K3 0.00863 -0.00783 -0.00144

F17 moved by -0.00005 -0.00699 0.01327; energy -51448.619256
Li1 -0.00093 0.00331 0.00095
Li2 -0.00004 -0.00041 0.00044
Li3 -0.00011 0.00216 -0.00248
Li4 0.00117 -0.00142 -0.00046
Li5 -0.00006 0.00120 -0.00031
Li6 -0.00099 -0.00024 -0.00065
Li7 -0.00013 -0.00140 -0.00164
Li8 -0.00413 -0.00062 0.01759
O1 -0.00079 -0.00126 0.00042
O2 -0.00353 -0.00357 0.00333
O3 0.04212 -0.00152 0.03549
F1 -0.01642 -0.03005 -0.00233
F2 0.00050 0.00091 -0.00035
F3 0.00082 -0.00010 0.00093
F4 -0.00021 -0.00186 0.00147
F5 -0.00082 -0.00108 0.00013
F6 -0.00039 0.00049 0.00083
F7 0.00014 -0.00092 0.00019
F8 0.00061 -0.00188 0.00509
F9 -0.00030 -0.00077 0.00011
F10 -0.00019 0.00011 0.00017
F11 -0.01909 -0.01281 0.04501
F12 0.00171 0.00468 -0.00119
F13 0.00011 -0.00048 -0.00086
F14 -0.00029 -0.00124 0.00089
F15 -0.00003 -0.00080 0.00110
F16 0.00247 0.00040 -0.00073
F17 -0.01539 0.15258 -0.19824
F18 -0.00074 -0.00978 0.01669
F19 0.00005 0.00086 0.00148
F20 0.00017 -0.00194 -0.00037
F21 0.00066 0.00128 0.00053
F22 -0.00038 0.00056 -0.00018
F23 -0.00079 0.00408 0.00148
F24 -0.00027 -0.00044 0.00084
F25 -0.00730 0.00034 0.00398
F26 0.00001 0.00059 -0.00017
F27 -0.00015 -0.00153 0.00014
F28 0.00159 -0.00261 0.00105
F29 0.00088 -0.00618 0.00268
F30 0.00045 0.00311 0.00405
F31 -0.00149 -0.00590 0.00245
F32 -0.00053 0.00062 0.00136
F33 0.00002 -0.00243 0.00044
F34 0.00211 -0.00400 0.00473
F35 0.01367 -0.01689 -0.00933
F36 -0.00008 0.00089 -0.00225
Na1 -0.00015 -0.00368 -0.00376
Na2 0.00009 -0.00134 -0.00013
Na3 -0.00099 -0.00138 -0.00203
Na4 0.00061 0.00111 0.00014
Na5 -0.00013 0.00329 -0.00008
Na6 0.00230 -0.00241 0.00578
Na7 0.00018 0.00192 -0.00216
Si1 0.01199 -0.07499 0.08927
Si2 -0.01395 -0.00683 -0.00803
Si3 0.00395 0.00196 -0.00439
Si4 0.00058 -0.00039 0.00129
Si5 -0.00017 0.00472 -0.00192
Si6 0.00189 0.01255 -0.01084
K1 0.00084 0.00294 -0.00279
K2 0.00040 0.00020 0.00185
K3 -0.00130 -0.00174 0.00326

F17 moved by 0.00005 0.00699 -0.01327; energy -51448.619309
Li1 0.00022 -0.00238 -0.00061
Li2 -0.00039 0.00117 -0.00104
Li3 -0.00083 -0.00037 0.00225
Li4 -0.00025 0.00157 0.00156
Li5 0.00067 -0.00126 0.00106
Li6 -0.00071 0.00067 0.00129
Li7 0.00008 0.00133 0.00007
Li8 0.00634 0.00085 -0.01862
O1 0.00019 0.00109 0.00006
O2 0.00103 0.00040 -0.00280
O3 -0.04090 0.00092 -0.03347
F1 0.01665 0.02973 0.00335
F2 -0.00025 -0.00067 0.00082
F3 -0.00040 -0.00025 -0.00111
F4 0.00092 0.00251 -0.00240
F5 0.00079 0.00183 0.00046
F6 0.00007 -0.00144 -0.00092
F7 0.00046 0.00180 0.00193
F8 -0.00039 0.00223 -0.00461
F9 0.00062 0.00150 -0.00010
F10 0.00001 0.00028 -0.00123
F11 0.01837 0.01248 -0.04232
F12 -0.00276 -0.00305 0.00197
F13 0.00007 0.00119 0.00068
F14 -0.00005 0.00063 0.00035
F15 0.00142 0.00139 -0.00291
F16 -0.00265 -0.00024 0.00227
F17 0.01185 -0.14076 0.18977
F18 0.00162 0.00954 -0.01745
F19 0.00013 -0.00036 -0.00119
F20 -0.00040 0.00102 0.00104
F21 -0.00006 -0.00104 -0.00084
F22 0.00038 -0.00075 0.00034
F23 0.00022 -0.00427 -0.00230
F24 -0.00022 0.00098 -0.00080
F25 0.00614 0.00010 -0.00411
F26 0.00036 -0.00042 -0.00045
F27 0.00064 0.00121 0.00169
F28 -0.00104 0.00285 -0.00145
F29 -0.00104 0.00468 -0.00220
F30 -0.00087 -0.00217 -0.00382
F31 0.00142 0.00536 -0.00331
F32 -0.00018 -0.00074 -0.00271
F33 -0.00033 0.00106 0.00077
F34 -0.00190 0.00251 -0.00408
F35 -0.01354 0.01643 0.01023
F36 0.00000 0.00030 0.00240
Na1 -0.00006 0.00239 0.00211
Na2 -0.00007 0.00039 0.00014
Na3 0.00119 0.00165 0.00353
Na4 -0.00076 -0.00252 -0.00039
Na5 0.00020 -0.00300 -0.00102
Na6 -0.00154 0.00086 -0.00602
Na7 0.00049 -0.00124 0.00263
Si1 -0.00726 0.06860 -0.08243
Si2 0.01317 0.00577 0.00369
Si3 -0.00211 -0.00417 0.00730
Si4 0.00063 -0.00154 -0.00093
Si5 -0.00171 -0.00428 -0.00302
Si6 -0.00397 -0.01361 0.01203
K1 -0.00159 -0.00203 0.00282
K2 0.00022 0.00246 -0.00325
K3 0.00152 0.00082 -0.00475

F18 moved by 0.01500 0.00000 0.00003; energy -51448.620198
Li1 0.00171 0.00015 0.00092
Li2 0.00017 0.00029 -0.00027
Li3 -0.00186 -0.00203 0.00115
Li4 0.00075 0.00116 0.00077
Li5 -0.00098 0.00130 -0.00006
Li6 -0.00114 -0.00043 0.00042
Li7 -0.00005 -0.00040 -0.00096
Li8 0.01042 -0.00446 0.00441
O1 -0.00063 -0.00026 0.00039
O2 0.04454 0.02251 -0.01429
O3 -0.00050 -0.00028 0.00019
F1 -0.00004 0.00019 0.00022
F2 -0.00011 0.00009 0.00031
F3 0.01117 -0.00024 -0.00020
F4 -0.00250 0.00295 -0.00097
F5 0.00027 0.00059 0.00035
F6 0.00023 -0.00022 -0.00002
F7 0.00051 0.00085 0.00161
F8 -0.00915 -0.00076 0.00165
F9 0.00379 -0.00002 0.00224
F10 -0.00079 0.00032 -0.00008
F11 -0.00008 0.00010 0.00029
F12 -0.00029 0.00081 0.00044
F13 -0.00019 0.00033 -0.00010
F14 0.00023 -0.00025 0.00104
F15 0.00833 -0.00128 -0.00181
F16 0.00021 0.00015 0.00049
F17 -0.00228 -0.00019 -0.00075
F18 -0.11843 -0.06145 0.00876
F19 -0.00006 0.00010 0.00036
F20 -0.00023 -0.00118 -0.00016
F21 0.00084 0.00111 0.00021
F22 -0.00004 0.00007 0.00006
F23 -0.00312 -0.00069 -0.00023
F24 0.00079 0.00118 0.00009
F25 0.00823 -0.00319 0.00269
F26 -0.00006 0.00003 -0.00029
F27 0.00028 0.00040 0.00134
F28 0.00335 -0.02722 -0.00086
F29 -0.00038 -0.00067 0.00010
F30 -0.00014 0.00082 -0.00004
F31 0.00033 0.01627 0.01000
F32 0.00204 -0.00248 -0.00109
F33 0.00001 -0.00069 0.00057
F34 0.00048 0.00029 -0.00092
F35 -0.00036 -0.00039 0.00076
F36 -0.00039 0.00059 0.00035
Na1 0.00019 -0.00071 -0.00076
Na2 -0.00030 -0.00052 -0.00026
Na3 0.00280 0.00106 0.00130
Na4 -0.00111 -0.00208 -0.00093
Na5 0.00007 0.00009 -0.00045
Na6 0.00028 -0.00041 -0.00197
Na7 0.00098 0.00085 0.00209
Si1 0.00246 0.00193 -0.00020
Si2 -0.00087 -0.00156 -0.00129
Si3 -0.02288 0.01081 -0.00373
Si4 0.00185 -0.00107 -0.00029
Si5 -0.00159 -0.00032 -0.00334
Si6 0.06548 0.04616 -0.00985
K1 -0.00095 0.00075 -0.00044
K2 -0.00043 0.00112 -0.00046
K3 -0.00103 0.00005 0.00143

F18 moved by -0.01500 0.00000 -0.00003; energy -51448.620190
Li1 -0.00243 0.00082 -0.00054
Li2 -0.00059 0.00049 -0.00031
Li3 0.00094 0.00379 -0.00139
Li4 0.00019 -0.00102 0.00034
Li5 0.00156 -0.00132 0.00081
Li6 -0.00055 0.00088 0.00023
Li7 -0.00001 0.00035 -0.00061
Li8 -0.00883 0.00513 -0.00417
O1 0.00002 0.00011 0.00010
O2 -0.04583 -0.02482 0.01426
O3 0.00080 -0.00024 0.00111
F1 0.00051 -0.00019 0.00107
F2 0.00035 0.00015 0.00018
F3 -0.01103 -0.00017 0.00003
F4 0.00316 -0.00234 0.00006
F5 -0.00030 0.00015 0.00024
F6 -0.00053 -0.00074 -0.00006
F7 0.00009 0.00004 0.00050
F8 0.00932 0.00080 -0.00075
F9 -0.00349 0.00079 -0.00222
F10 0.00060 0.00010 -0.00097
F11 0.00018 0.00001 0.00074
F12 -0.00077 0.00078 0.00037
F13 0.00037 0.00039 -0.00009
F14 -0.00056 -0.00035 0.00021
F15 -0.00693 0.00190 -0.00003
F16 -0.00041 0.00002 0.00110
F17 0.00185 -0.00065 0.00160
F18 0.11835 0.05881 -0.00835
F19 0.00025 0.00037 -0.00008
F20 0.00001 0.00023 0.00080
F21 -0.00024 -0.00089 -0.00052
F22 0.00004 -0.00027 0.00009
F23 0.00255 0.00056 -0.00059
F24 -0.00127 -0.00064 -0.00006
F25 -0.00925 0.00358 -0.00271
F26 0.00042 0.00014 -0.00032
F27 0.00020 -0.00074 0.00047
F28 -0.00258 0.02752 0.00046
F29 0.00019 -0.00081 0.00043
F30 -0.00028 0.00011 0.00026
F31 -0.00060 -0.01685 -0.01079
F32 -0.00278 0.00236 -0.00029
F33 -0.00032 -0.00068 0.00064
F34 -0.00028 -0.00176 0.00155
F35 0.00056 -0.00031 0.00036
F36 0.00030 0.00068 -0.00015
Na1 -0.00039 -0.00053 -0.00091
Na2 0.00031 -0.00044 0.00027
Na3 -0.00272 -0.00101 0.00004
Na4 0.00099 0.00068 0.00069
Na5 0.00001 0.00021 -0.00065
Na6 0.00050 -0.00115 0.00175
Na7 -0.00027 -0.00018 -0.00165
Si1 -0.00030 0.00315 -0.00230
Si2 0.00007 0.00052 -0.00311
Si3 0.02484 -0.01305 0.00668
Si4 -0.00061 -0.00093 0.00060
Si5 -0.00029 0.00076 -0.00159
Si6 -0.06762 -0.04509 0.01054
K1 0.00017 0.00013 0.00045
K2 0.00105 0.00156 -0.00094
K3 0.00114 -0.00093 -0.00292

F18 moved by -0.00223 0.01483 -0.00003; energy -51448.619134
Li1 0.00019 -0.00329 -0.00387
Li2 0.00044 -0.00491 0.00035
Li3 -0.00189 -0.00001 0.00114
Li4 0.00407 -0.00160 -0.00161
Li5 0.00309 -0.00528 0.00162
Li6 -0.00107 -0.00203 0.00052
Li7 0.00003 -0.00190 -0.00129
Li8 0.00155 0.00644 0.00217
O1 -0.00105 -0.00044 0.00171
O2 0.01708 -0.00759 -0.00264
O3 -0.00142 -0.00038 -0.00206
F1 0.00050 0.00119 -0.00107
F2 -0.00003 0.00036 0.00096
F3 0.00487 -0.00342 0.00059
F4 0.00443 0.00471 -0.00223
F5 0.00029 0.00111 0.00056
F6 -0.00022 0.00005 -0.00061
F7 0.00063 0.00108 0.00238
F8 0.00414 0.01314 -0.03033
F9 0.00085 -0.00289 0.00067
F10 -0.00094 0.00041 0.00184
F11 0.00069 0.00036 -0.00172
F12 -0.00053 0.00069 0.00022
F13 0.00010 0.00040 0.00192
F14 0.00013 -0.00043 0.00136
F15 0.00228 -0.00283 -0.00073
F16 0.00000 0.00007 -0.00027
F17 -0.00120 0.00157 -0.00915
F18 -0.04473 -0.27129 0.05278
F19 -0.00012 0.00394 -0.00032
F20 -0.00057 0.00396 0.00131
F21 0.00138 0.00223 0.00085
F22 -0.00123 0.00246 0.00012
F23 -0.00559 0.01825 0.00149
F24 -0.00044 0.00208 -0.00038
F25 -0.00759 -0.00320 -0.00020
F26 -0.00012 0.00048 0.00129
F27 0.00096 0.00128 0.00252
F28 -0.02279 0.05525 0.00061
F29 -0.00009 0.00022 -0.00203
F30 -0.00009 0.00120 -0.00064
F31 0.01672 0.02149 0.01968
F32 -0.00057 -0.00337 0.00007
F33 -0.00015 -0.00041 0.00062
F34 0.00039 0.00037 -0.00123
F35 -0.00029 0.00092 -0.00207
F36 -0.00029 0.00036 0.00114
Na1 -0.00007 -0.00201 0.00011
Na2 -0.00020 -0.00067 -0.00097
Na3 -0.00151 0.00390 -0.00131
Na4 -0.00175 -0.00217 -0.00100
Na5 0.00012 -0.00093 -0.00072
Na6 0.00039 0.00257 -0.00055
Na7 -0.00016 0.00264 0.00088
Si1 0.00171 -0.00145 0.00795
Si2 0.00023 -0.00155 0.00095
Si3 -0.00286 0.01744 -0.00599
Si4 0.00163 -0.00137 -0.00473
Si5 -0.00162 -0.00103 -0.00533
Si6 0.03174 0.15124 -0.02726
K1 0.00064 0.00083 0.00187
K2 0.00025 -0.00007 0.00039
K3 -0.00047 0.00181 -0.00042

F18 moved by 0.00223 -0.01483 0.00003; energy -51448.619211
Li1 -0.00091 0.00424 0.00420
Li2 -0.00089 0.00571 -0.00093
Li3 0.00097 0.00186 -0.00139
Li4 -0.00320 0.00173 0.00273
Li5 -0.00245 0.00522 -0.00084
Li6 -0.00063 0.00248 0.00013
Li7 -0.00008 0.00185 -0.00027
Li8 0.00069 -0.00674 -0.00134
O1 0.00045 0.00030 -0.00122
O2 -0.02003 0.00412 0.00326
O3 0.00173 -0.00014 0.00336
F1 -0.00003 -0.00119 0.00237
F2 0.00027 -0.00012 -0.00048
F3 -0.00441 0.00314 -0.00080
F4 -0.00368 -0.00411 0.00129
F5 -0.00033 -0.00037 0.00004
F6 -0.00009 -0.00102 0.00052
F7 -0.00002 -0.00019 -0.00026
F8 -0.00384 -0.01284 0.03040
F9 -0.00055 0.00362 -0.00073
F10 0.00075 0.00001 -0.00289
F11 -0.00059 -0.00025 0.00275
F12 -0.00053 0.00091 0.00058
F13 0.00009 0.00032 -0.00210
F14 -0.00045 -0.00017 -0.00010
F15 -0.00094 0.00343 -0.00107
F16 -0.00020 0.00010 0.00185
F17 0.00077 -0.00237 0.01004
F18 0.03937 0.25615 -0.04960
F19 0.00030 -0.00348 0.00058
F20 0.00035 -0.00489 -0.00064
F21 -0.00080 -0.00200 -0.00117
F22 0.00126 -0.00266 0.00003
F23 0.00517 -0.01897 -0.00237
F24 -0.00006 -0.00157 0.00040
F25 0.00641 0.00375 0.00007
F26 0.00049 -0.00030 -0.00191
F27 -0.00047 -0.00161 -0.00069
F28 0.02233 -0.05290 -0.00098
F29 -0.00009 -0.00170 0.00256
F30 -0.00032 -0.00028 0.00085
F31 -0.01640 -0.02176 -0.02002
F32 -0.00014 0.00332 -0.00141
F33 -0.00015 -0.00095 0.00061
F34 -0.00018 -0.00187 0.00190
F35 0.00050 -0.00161 0.00322
F36 0.00020 0.00090 -0.00093
Na1 -0.00014 0.00076 -0.00177
Na2 0.00021 -0.00029 0.00098
Na3 0.00147 -0.00403 0.00253
Na4 0.00161 0.00080 0.00078
Na5 -0.00004 0.00124 -0.00040
Na6 0.00039 -0.00412 0.00035
Na7 0.00085 -0.00198 -0.00047
Si1 0.00047 0.00650 -0.01048
Si2 -0.00104 0.00054 -0.00535
Si3 0.00481 -0.01987 0.00902
Si4 -0.00040 -0.00063 0.00505
Si5 -0.00028 0.00146 0.00037
Si6 -0.02723 -0.13764 0.02440
K1 -0.00140 0.00008 -0.00188
K2 0.00036 0.00272 -0.00179
K3 0.00058 -0.00267 -0.00100

F18 moved by -0.00005 -0.00699 0.01327; energy -51448.619701
Li1 0.00044 0.00052 0.00208
Li2 -0.00054 0.00313 -0.00012
Li3 0.00091 0.00276 -0.00087
Li4 -0.00110 0.00029 0.00225
Li5 -0.00095 0.00267 0.00041
Li6 -0.00079 0.00150 0.00037
Li7 -0.00004 0.00085 -0.00075
Li8 0.00141 -0.00390 0.00541
O1 -0.00035 0.00072 0.00059
O2 -0.02931 -0.00653 -0.00351
O3 0.00249 -0.00080 0.00454
F1 -0.00035 -0.00205 0.00235
F2 0.00015 0.00060 0.00053
F3 -0.00390 0.00176 -0.00248
F4 -0.00190 -0.00374 -0.00260
F5 -0.00011 0.00010 0.00050
F6 -0.00004 -0.00111 0.00070
F7 0.00030 0.00091 0.00121
F8 -0.00464 -0.03604 0.04483
F9 -0.00101 0.00225 -0.00285
F10 -0.00054 0.00181 0.00004
F11 -0.00091 -0.00090 0.00389
F12 -0.00052 0.00066 0.00118
F13 0.00003 0.00088 0.00001
F14 0.00015 0.00009 0.00109
F15 -0.00110 0.00254 -0.00164
F16 -0.00017 -0.00022 0.00206
F17 0.00200 -0.00921 0.01839
F18 0.03472 0.17139 -0.11677
F19 0.00029 -0.00191 0.00016
F20 -0.00005 -0.00258 -0.00050
F21 -0.00005 -0.00049 -0.00072
F22 0.00064 -0.00152 -0.00035
F23 0.00244 -0.00797 -0.00393
F24 -0.00035 -0.00107 -0.00020
F25 0.00672 0.00237 -0.00219
F26 0.00019 0.00033 -0.00065
F27 0.00017 -0.00019 0.00087
F28 0.00996 -0.02219 -0.00904
F29 -0.00012 -0.00247 0.00353
F30 -0.00028 -0.00005 0.00112
F31 0.00334 0.01135 -0.00295
F32 -0.00088 0.00254 -0.00203
F33 -0.00008 -0.00066 0.00124
F34 -0.00025 -0.00248 0.00232
F35 0.00094 -0.00242 0.00260
F36 -0.00017 0.00169 0.00085
Na1 -0.00007 0.00077 -0.00212
Na2 0.00000 -0.00072 -0.00001
Na3 0.00283 0.00056 0.00737
Na4 -0.00007 -0.00042 0.00128
Na5 0.00003 0.00079 -0.00109
Na6 -0.00172 -0.00280 -0.00194
Na7 0.00254 -0.00140 -0.00239
Si1 -0.00030 0.01160 -0.01344
Si2 -0.00139 0.00154 -0.00671
Si3 0.00666 -0.01735 0.01394
Si4 0.00139 -0.00388 -0.00076
Si5 -0.00099 -0.00031 -0.00348
Si6 -0.02629 -0.09293 0.06543
K1 -0.00229 0.00093 -0.00278
K2 0.00036 0.00252 -0.00124
K3 0.00240 -0.00213 -0.00310

F18 moved by 0.00005 0.00699 -0.01327; energy -51448.619676
Li1 -0.00117 0.00046 -0.00170
Li2 0.00010 -0.00235 -0.00046
Li3 -0.00185 -0.00094 0.00060
Li4 0.00202 -0.00017 -0.00114
Li5 0.00155 -0.00268 0.00034
Li6 -0.00092 -0.00106 0.00027
Li7 -0.00001 -0.00092 -0.00083
Li8 0.00078 0.00375 -0.00469
O1 -0.00025 -0.00087 -0.00010
O2 0.02681 0.00329 0.00425
O3 -0.00213 0.00030 -0.00319
F1 0.00079 0.00201 -0.00106
F2 0.00009 -0.00035 -0.00004
F3 0.00432 -0.00207 0.00225
F4 0.00261 0.00434 0.00173
F5 0.00008 0.00063 0.00009
F6 -0.00027 0.00016 -0.00077
F7 0.00030 -0.00003 0.00090
F8 0.00500 0.03796 -0.04634
F9 0.00131 -0.00150 0.00281
F10 0.00034 -0.00140 -0.00108
F11 0.00099 0.00101 -0.00283
F12 -0.00054 0.00096 -0.00037
F13 0.00015 -0.00016 -0.00020
F14 -0.00049 -0.00071 0.00016
F15 0.00246 -0.00192 -0.00016
F16 -0.00003 0.00039 -0.00048
F17 -0.00235 0.00805 -0.01685
F18 -0.03778 -0.17946 0.11796
F19 -0.00010 0.00238 0.00014
F20 -0.00018 0.00161 0.00114
F21 0.00065 0.00074 0.00041
F22 -0.00063 0.00132 0.00049
F23 -0.00298 0.00779 0.00302
F24 -0.00014 0.00158 0.00023
F25 -0.00788 -0.00187 0.00201
F26 0.00018 -0.00014 0.00005
F27 0.00032 -0.00016 0.00094
F28 -0.00942 0.02235 0.00888
F29 -0.00006 0.00098 -0.00302
F30 -0.00013 0.00099 -0.00088
F31 -0.00361 -0.01226 0.00181
F32 0.00016 -0.00262 0.00068
F33 -0.00022 -0.00072 -0.00002
F34 0.00046 0.00099 -0.00165
F35 -0.00070 0.00169 -0.00148
F36 0.00009 -0.00040 -0.00064
Na1 -0.00013 -0.00205 0.00045
Na2 0.00002 -0.00024 0.00001
Na3 -0.00263 -0.00036 -0.00580
Na4 -0.00005 -0.00095 -0.00151
Na5 0.00005 -0.00047 -0.00001
Na6 0.00246 0.00119 0.00173
Na7 -0.00189 0.00210 0.00281
Si1 0.00243 -0.00639 0.01085
Si2 0.00055 -0.00259 0.00228
Si3 -0.00471 0.01499 -0.01090
Si4 -0.00015 0.00185 0.00105
Si5 -0.00090 0.00077 -0.00145
Si6 0.02745 0.09977 -0.06503
K1 0.00157 -0.00002 0.00278
K2 0.00026 0.00016 -0.00015
K3 -0.00224 0.00123 0.00164

F19 moved by 0.01500 0.00000 0.00003; energy -51448.620346
Li1 0.00039 0.00061 -0.00062
Li2 0.01237 0.00470 0.00683
Li3 -0.00374 -0.00044 -0.00035
Li4 -0.00020 -0.00361 0.00024
Li5 0.01856 0.01086 -0.01148
Li6 -0.00810 0.00106 0.00078
Li7 0.03426 -0.01536 0.01968
Li8 0.00105 0.00031 -0.00006
O1 0.00038 0.00086 -0.00059
O2 0.00052 -0.00275 0.00031
O3 0.00153 -0.00043 0.00034
F1 -0.00008 -0.00025 0.00041
F2 -0.00276 -0.00123 0.00127
F3 0.00047 -0.00009 -0.00019
F4 0.00437 -0.00574 0.00207
F5 0.00039 0.00034 0.00001
F6 0.00985 0.00324 0.00929
F7 0.00070 0.00029 0.00103
F8 -0.00030 -0.00084 0.00007
F9 0.00050 0.00086 0.00007
F10 -0.00089 0.00036 -0.00069
F11 -0.00057 -0.00041 -0.00023
F12 0.00074 0.00029 0.00132
F13 -0.00031 0.00030 -0.00009
F14 0.00018 -0.00035 0.00083
F15 0.00117 0.00111 -0.00120
F16 0.00036 0.00092 0.00266
F17 -0.00034 -0.00044 0.00040
F18 0.00029 -0.00048 0.00003
F19 -0.09791 -0.00244 -0.00169
F20 -0.00517 -0.00001 -0.00067
F21 0.00551 -0.00421 0.00049
F22 0.00723 0.00398 0.00388
F23 -0.00362 0.00070 -0.00013
F24 0.00924 0.00474 -0.00383
F25 -0.00036 0.00048 0.00005
F26 0.00048 0.00452 -0.00464
F27 0.00061 -0.00021 0.00133
F28 -0.00189 -0.00001 0.00037
F29 -0.00016 -0.00086 0.00019
F30 0.00408 -0.00041 -0.00119
F31 -0.00012 -0.00088 0.00033
F32 0.00024 0.00041 -0.00064
F33 0.00014 -0.00043 0.00073
F34 0.00174 0.00024 0.00034
F35 -0.00011 -0.00026 0.00079
F36 -0.00051 0.00094 -0.00064
Na1 0.01849 -0.00279 -0.02083
Na2 -0.00186 -0.00032 -0.00030
Na3 0.00067 0.00157 0.00104
Na4 -0.00171 -0.00098 0.00033
Na5 0.00033 0.00028 -0.00025
Na6 -0.00006 -0.00077 -0.00018
Na7 0.00006 0.00020 0.00036
Si1 0.00139 0.00302 -0.00068
Si2 -0.00986 -0.00116 -0.00516
Si3 -0.00094 -0.00220 0.00128
Si4 0.00483 -0.00234 0.00359
Si5 -0.00268 -0.00001 -0.00257
Si6 0.00048 0.00517 -0.00116
K1 0.00042 -0.00037 -0.00037
K2 -0.00050 0.00112 -0.00124
K3 0.00056 -0.00043 -0.00109

F19 moved by -0.01500 0.00000 -0.00003; energy -51448.620337
Li1 -0.00107 0.00032 0.00099
Li2 -0.01278 -0.00372 -0.00708
Li3 0.00281 0.00226 0.00012
Li4 0.00116 0.00372 0.00086
Li5 -0.01806 -0.01151 0.01283
Li6 0.00640 -0.00063 -0.00014
Li7 -0.03601 0.01677 -0.02311
Li8 0.00061 0.00061 0.00017
O1 -0.00099 -0.00102 0.00108
O2 -0.00306 -0.00044 0.00022
O3 -0.00124 -0.00009 0.00094
F1 0.00054 0.00024 0.00087
F2 0.00301 0.00144 -0.00073
F3 -0.00004 -0.00025 0.00000
F4 -0.00362 0.00624 -0.00293
F5 -0.00042 0.00041 0.00059
F6 -0.01026 -0.00427 -0.00956
F7 -0.00010 0.00060 0.00109
F8 0.00049 0.00116 0.00045
F9 -0.00019 -0.00013 -0.00008
F10 0.00070 0.00004 -0.00036
F11 0.00066 0.00052 0.00127
F12 -0.00180 0.00132 -0.00053
F13 0.00048 0.00042 -0.00010
F14 -0.00051 -0.00026 0.00042
F15 0.00022 -0.00051 -0.00062
F16 -0.00055 -0.00076 -0.00110
F17 -0.00010 -0.00044 0.00050
F18 0.00059 -0.00001 -0.00016
F19 0.09935 0.00216 0.00434
F20 0.00495 -0.00091 0.00116
F21 -0.00493 0.00452 -0.00082
F22 -0.00714 -0.00407 -0.00364
F23 0.00302 -0.00094 -0.00073
F24 -0.00988 -0.00433 0.00396
F25 -0.00088 -0.00001 -0.00018
F26 -0.00013 -0.00430 0.00399
F27 -0.00013 -0.00013 0.00050
F28 0.00242 0.00024 -0.00079
F29 -0.00002 -0.00062 0.00032
F30 -0.00449 0.00132 0.00138
F31 0.00000 0.00022 -0.00116
F32 -0.00096 -0.00052 -0.00071
F33 -0.00044 -0.00094 0.00049
F34 -0.00153 -0.00173 0.00030
F35 0.00031 -0.00044 0.00032
F36 0.00040 0.00034 0.00085
Na1 -0.01808 0.00139 0.01793
Na2 0.00187 -0.00065 0.00032
Na3 -0.00050 -0.00132 0.00043
Na4 0.00157 -0.00041 -0.00058
Na5 -0.00026 0.00002 -0.00084
Na6 0.00083 -0.00078 -0.00004
Na7 0.00063 0.00048 0.00009
Si1 0.00080 0.00208 -0.00180
Si2 0.00905 0.00015 0.00082
Si3 0.00280 -0.00003 0.00166
Si4 -0.00354 0.00037 -0.00329
Si5 0.00079 0.00044 -0.00238
Si6 -0.00241 -0.00604 0.00230
K1 -0.00119 0.00125 0.00038
K2 0.00111 0.00154 -0.00016
K3 -0.00044 -0.00044 -0.00036

F19 moved by -0.00223 0.01483 -0.00003; energy -51448.620539
Li1 0.00001 0.00098 0.00281
Li2 0.00215 0.01594 0.00820
Li3 -0.00019 0.00041 -0.00059
Li4 -0.00320 -0.00279 0.00012
Li5 0.00905 0.02324 -0.01438
Li6 0.00029 0.00366 0.00002
Li7 -0.02242 0.02139 -0.01781
Li8 0.00062 -0.00197 -0.00197
O1 0.00091 0.00149 -0.00152
O2 -0.00293 0.00138 -0.00017
O3 -0.00015 -0.00050 0.00164
F1 0.00034 0.00032 0.00174
F2 0.00063 0.00217 -0.00492
F3 -0.00010 0.00111 -0.00006
F4 -0.00448 0.00424 -0.00275
F5 0.00005 0.00030 0.00004
F6 0.00415 -0.00227 0.00336
F7 0.00044 0.00029 0.00036
F8 -0.00091 0.00279 0.00051
F9 0.00024 0.00123 -0.00041
F10 -0.00008 0.00195 -0.00131
F11 -0.00064 0.00028 0.00263
F12 -0.00055 -0.00057 0.00078
F13 0.00008 0.00103 -0.00202
F14 -0.00017 0.00040 0.00020
F15 0.00143 0.00205 -0.00142
F16 -0.00009 0.00014 0.00172
F17 -0.00036 -0.00027 0.00123
F18 0.00033 0.00348 -0.00053
F19 0.01325 -0.07135 0.02157
F20 0.00097 -0.00521 -0.00328
F21 -0.00479 0.00139 -0.00101
F22 0.00286 -0.00193 0.00163
F23 0.00175 0.01152 0.00636
F24 0.00221 -0.00262 -0.00071
F25 -0.00015 0.00169 -0.00004
F26 0.00312 0.00330 -0.00503
F27 0.00002 -0.00036 0.00003
F28 -0.00196 0.00500 -0.00360
F29 -0.00032 -0.00045 0.00105
F30 -0.00033 -0.00124 0.00011
F31 -0.00106 0.00062 -0.00231
F32 0.00013 0.00229 0.00001
F33 -0.00001 -0.00002 0.00068
F34 0.00025 -0.00087 0.00101
F35 -0.00015 -0.00004 0.00199
F36 0.00084 -0.00019 -0.00159
Na1 -0.00538 0.00473 0.00519
Na2 0.00019 -0.00034 0.00130
Na3 0.00140 -0.00370 0.00066
Na4 0.00010 -0.00034 0.00109
Na5 0.00008 0.00014 -0.00044
Na6 0.00035 -0.00087 0.00033
Na7 0.00052 -0.00120 -0.00020
Si1 0.00237 0.00136 -0.00513
Si2 -0.00173 0.00143 -0.00453
Si3 0.00071 -0.00668 0.00218
Si4 -0.00153 -0.00533 0.00784
Si5 -0.00156 -0.00083 -0.00055
Si6 0.00429 -0.01102 0.00367
K1 -0.00137 -0.00188 -0.00205
K2 0.00020 0.00122 -0.00180
K3 0.00008 -0.00017 0.00002

F19 moved by 0.00223 -0.01483 0.00003; energy -51448.620534
Li1 -0.00071 -0.00007 -0.00246
Li2 -0.00231 -0.01505 -0.00827
Li3 -0.00075 0.00136 0.00035
Li4 0.00409 0.00295 0.00098
Li5 -0.00924 -0.02397 0.01620
Li6 -0.00199 -0.00322 0.00062
Li7 0.02118 -0.02118 0.01525
Li8 0.00103 0.00288 0.00205
O1 -0.00151 -0.00164 0.00200
O2 0.00040 -0.00455 0.00071
O3 0.00046 -0.00001 -0.00033
F1 0.00012 -0.00033 -0.00046
F2 -0.00040 -0.00194 0.00536
F3 0.00052 -0.00145 -0.00013
F4 0.00529 -0.00364 0.00187
F5 -0.00007 0.00044 0.00055
F6 -0.00440 0.00136 -0.00339
F7 0.00016 0.00061 0.00175
F8 0.00114 -0.00248 0.00001
F9 0.00007 -0.00049 0.00040
F10 -0.00010 -0.00156 0.00025
F11 0.00074 -0.00016 -0.00160
F12 -0.00052 0.00216 0.00003
F13 0.00010 -0.00031 0.00182
F14 -0.00016 -0.00101 0.00104
F15 -0.00005 -0.00145 -0.00038
F16 -0.00011 0.00004 -0.00013
F17 -0.00008 -0.00062 -0.00032
F18 0.00056 -0.00397 0.00040
F19 -0.01144 0.07173 -0.02198
F20 -0.00120 0.00433 0.00377
F21 0.00534 -0.00116 0.00069
F22 -0.00289 0.00169 -0.00150
F23 -0.00228 -0.01144 -0.00701
F24 -0.00265 0.00320 0.00072
F25 -0.00108 -0.00121 -0.00009
F26 -0.00269 -0.00310 0.00439
F27 0.00046 0.00003 0.00178
F28 0.00254 -0.00487 0.00328
F29 0.00014 -0.00102 -0.00055
F30 -0.00009 0.00217 0.00011
F31 0.00096 -0.00127 0.00149
F32 -0.00084 -0.00241 -0.00136
F33 -0.00029 -0.00135 0.00053
F34 -0.00003 -0.00058 -0.00037
F35 0.00036 -0.00066 -0.00087
F36 -0.00093 0.00146 0.00181
Na1 0.00509 -0.00587 -0.00677
Na2 -0.00017 -0.00061 -0.00129
Na3 -0.00120 0.00393 0.00082
Na4 -0.00024 -0.00107 -0.00132
Na5 -0.00001 0.00017 -0.00065
Na6 0.00041 -0.00068 -0.00056
Na7 0.00015 0.00188 0.00066
Si1 -0.00021 0.00372 0.00263
Si2 0.00088 -0.00248 0.00010
Si3 0.00115 0.00445 0.00074
Si4 0.00277 0.00335 -0.00751
Si5 -0.00034 0.00126 -0.00438
Si6 -0.00638 0.01015 -0.00256
K1 0.00063 0.00278 0.00209
K2 0.00042 0.00145 0.00041
K3 0.00004 -0.00069 -0.00148

F19 moved by -0.00005 -0.00699 0.01327; energy -51448.620006
Li1 -0.00254 0.00312 -0.00383
Li2 0.00255 -0.00032 0.01932
Li3 -0.00055 0.00137 0.00221
Li4 0.00168 0.00115 0.00348
Li5 -0.01629 -0.02629 0.03457
Li6 -0.00085 -0.00175 0.00324
Li7 0.02387 -0.01871 0.02832
Li8 0.00086 0.00058 -0.00003
O1 -0.00181 -0.00240 0.00273
O2 -0.00014 -0.00361 -0.00013
O3 -0.00002 0.00109 0.00198
F1 0.00046 0.00134 0.00185
F2 -0.00077 -0.00679 0.00780
F3 0.00029 -0.00073 -0.00015
F4 0.00392 -0.00309 -0.00088
F5 -0.00081 0.00026 0.00179
F6 0.00726 0.00370 0.00364
F7 0.00024 -0.00031 0.00229
F8 0.00032 -0.00106 -0.00178
F9 0.00006 -0.00056 0.00041
F10 0.00000 -0.00238 -0.00034
F11 -0.00094 0.00225 0.00291
F12 0.00006 0.00078 0.00145
F13 0.00050 -0.00198 0.00421
F14 -0.00007 -0.00083 0.00147
F15 0.00039 -0.00068 -0.00126
F16 -0.00017 0.00107 0.00215
F17 -0.00038 -0.00026 0.00156
F18 0.00070 -0.00236 -0.00004
F19 0.00056 0.05366 -0.13419
F20 -0.00109 -0.00227 0.02396
F21 0.00339 -0.00100 -0.00295
F22 0.00150 0.00233 -0.00225
F23 -0.00045 -0.00042 -0.00456
F24 -0.00560 -0.00009 -0.00159
F25 -0.00070 -0.00029 0.00014
F26 -0.00346 -0.00548 0.00284
F27 0.00156 -0.00035 0.00339
F28 0.00333 -0.00558 0.00090
F29 -0.00015 0.00024 0.00058
F30 -0.00038 0.00126 -0.00096
F31 0.00111 -0.00145 0.00108
F32 -0.00055 -0.00144 -0.00158
F33 -0.00035 -0.00062 0.00149
F34 0.00089 0.00117 -0.00071
F35 -0.00010 0.00083 0.00164
F36 -0.00119 -0.00004 0.00254
Na1 -0.01483 -0.00086 0.02262
Na2 0.00005 0.00044 -0.00059
Na3 -0.00026 0.00186 0.00199
Na4 0.00037 -0.00002 -0.00144
Na5 0.00050 -0.00046 -0.00353
Na6 0.00047 -0.00039 -0.00163
Na7 0.00033 0.00095 0.00071
Si1 0.00216 -0.00140 -0.00568
Si2 -0.00384 -0.00390 -0.00443
Si3 0.00088 0.00210 0.00181
Si4 0.00440 0.00936 -0.00914
Si5 -0.00027 0.00177 -0.00774
Si6 -0.00611 0.00771 0.00201
K1 -0.00028 -0.00050 0.00090
K2 0.00023 0.00043 -0.00127
K3 -0.00012 -0.00014 -0.00334

F19 moved by 0.00005 0.00699 -0.01327; energy -51448.620013
Li1 0.00180 -0.00215 0.00417
Li2 -0.00265 0.00161 -0.01930
Li3 -0.00039 0.00041 -0.00245
Li4 -0.00074 -0.00098 -0.00241
Li5 0.01492 0.02376 -0.03147
Li6 -0.00085 0.00219 -0.00261
Li7 -0.02614 0.01973 -0.03115
Li8 0.00080 0.00035 0.00015
O1 0.00123 0.00226 -0.00224
O2 -0.00241 0.00044 0.00066
O3 0.00033 -0.00161 -0.00067
F1 0.00000 -0.00134 -0.00058
F2 0.00098 0.00719 -0.00748
F3 0.00013 0.00039 -0.00005
F4 -0.00318 0.00372 -0.00006
F5 0.00077 0.00048 -0.00120
F6 -0.00759 -0.00468 -0.00369
F7 0.00036 0.00120 -0.00017
F8 -0.00011 0.00139 0.00229
F9 0.00024 0.00129 -0.00043
F10 -0.00019 0.00281 -0.00070
F11 0.00104 -0.00215 -0.00187
F12 -0.00113 0.00080 -0.00063
F13 -0.00030 0.00271 -0.00440
F14 -0.00026 0.00023 -0.00022
F15 0.00099 0.00128 -0.00055
F16 -0.00003 -0.00090 -0.00056
F17 -0.00005 -0.00062 -0.00066
F18 0.00019 0.00186 -0.00010
F19 0.00248 -0.05194 0.13346
F20 0.00080 0.00131 -0.02263
F21 -0.00278 0.00122 0.00269
F22 -0.00155 -0.00255 0.00236
F23 -0.00013 0.00015 0.00370
F24 0.00512 0.00065 0.00157
F25 -0.00053 0.00076 -0.00028
F26 0.00392 0.00574 -0.00346
F27 -0.00105 0.00002 -0.00157
F28 -0.00274 0.00571 -0.00130
F29 -0.00003 -0.00171 -0.00007
F30 -0.00004 -0.00032 0.00120
F31 -0.00121 0.00080 -0.00193
F32 -0.00016 0.00134 0.00024
F33 0.00005 -0.00074 -0.00027
F34 -0.00068 -0.00265 0.00136
F35 0.00031 -0.00152 -0.00053
F36 0.00112 0.00131 -0.00233
Na1 0.01573 -0.00073 -0.02538
Na2 -0.00004 -0.00140 0.00058
Na3 0.00044 -0.00160 -0.00053
Na4 -0.00050 -0.00138 0.00122
Na5 -0.00042 0.00074 0.00241
Na6 0.00029 -0.00116 0.00141
Na7 0.00036 -0.00028 -0.00027
Si1 0.00000 0.00648 0.00320
Si2 0.00301 0.00286 0.00000
Si3 0.00100 -0.00432 0.00114
Si4 -0.00325 -0.01143 0.00945
Si5 -0.00163 -0.00135 0.00279
Si6 0.00404 -0.00861 -0.00081
K1 -0.00049 0.00137 -0.00090
K2 0.00039 0.00223 -0.00011
K3 0.00025 -0.00071 0.00190

F20 moved by 0.01500 0.00000 0.00003; energy -51448.620606
Li1 0.02467 -0.01921 0.01113
Li2 0.01432 0.00719 -0.00798
Li3 -0.00230 -0.00023 -0.00079
Li4 0.00061 -0.00088 0.00116
Li5 0.01353 0.00380 0.00739
Li6 -0.00386 0.00151 -0.00028
Li7 0.00058 0.00036 -0.00174
Li8 0.00129 0.00031 0.00004
O1 -0.00040 -0.00066 0.00184
O2 0.00024 -0.00219 0.00010
O3 0.00032 -0.00006 0.00111
F1 -0.00107 -0.00181 -0.00050
F2 -0.00027 -0.00008 0.00035
F3 0.00033 0.00000 -0.00001
F4 0.00205 -0.00192 -0.00231
F5 0.00730 0.00127 -0.00345
F6 0.00001 -0.00048 0.00053
F7 0.00230 -0.00013 0.00131
F8 -0.00014 -0.00023 -0.00021
F9 0.00084 0.00151 0.00042
F10 -0.00048 0.00029 -0.00047
F11 -0.00016 -0.00024 0.00021
F12 -0.00035 0.00075 0.00051
F13 -0.00220 0.00023 0.00008
F14 0.00052 -0.00007 0.00005
F15 0.00091 0.00083 -0.00085
F16 0.00009 0.00017 0.00092
F17 -0.00075 -0.00063 0.00067
F18 0.00032 -0.00072 -0.00025
F19 -0.00497 0.00056 -0.00062
F20 -0.06339 0.01378 -0.00398
F21 0.00085 -0.00056 0.00050
F22 0.00338 0.00195 -0.00207
F23 -0.00196 0.00049 -0.00048
F24 0.00613 0.00232 0.00561
F25 -0.00020 0.00060 -0.00008
F26 -0.00005 0.00001 -0.00045
F27 0.01310 -0.00148 0.01107
F28 -0.00330 -0.00249 -0.00155
F29 -0.00079 -0.00085 0.00015
F30 0.00038 0.00034 0.00034
F31 0.00069 -0.00230 -0.00147
F32 -0.00006 0.00021 -0.00063
F33 0.00136 -0.00027 0.00114
F34 0.00037 -0.00059 0.00052
F35 -0.00105 0.00139 0.00196
F36 -0.00025 0.00049 0.00025
Na1 0.00006 -0.00053 -0.00033
Na2 -0.00042 -0.00042 -0.00004
Na3 0.00036 0.00049 0.00065
Na4 -0.00643 -0.00185 0.00050
Na5 0.00754 -0.00272 -0.01021
Na6 -0.00008 -0.00052 -0.00031
Na7 0.00034 0.00017 0.00013
Si1 0.00440 0.00292 -0.00189
Si2 -0.00141 -0.00066 -0.00297
Si3 -0.00070 -0.00245 0.00067
Si4 0.00220 -0.00044 -0.00029
Si5 -0.01150 -0.00102 -0.00688
Si6 -0.00081 0.00386 0.00306
K1 -0.00037 0.00043 0.00020
K2 -0.00226 0.00117 -0.00094
K3 0.00045 -0.00067 -0.00056

F20 moved by -0.01500 0.00000 -0.00003; energy -51448.620615
Li1 -0.02468 0.01872 -0.01003
Li2 -0.01464 -0.00595 0.00696
Li3 0.00137 0.00203 0.00057
Li4 0.00033 0.00102 -0.00006
Li5 -0.01297 -0.00405 -0.00698
Li6 0.00216 -0.00109 0.00095
Li7 -0.00066 -0.00042 0.00016
Li8 0.00038 0.00061 0.00007
O1 -0.00023 0.00048 -0.00132
O2 -0.00279 -0.00099 0.00043
O3 -0.00002 -0.00046 0.00018
F1 0.00155 0.00180 0.00177
F2 0.00051 0.00033 0.00014
F3 0.00009 -0.00034 -0.00018
F4 -0.00136 0.00251 0.00136
F5 -0.00737 -0.00052 0.00412
F6 -0.00030 -0.00047 -0.00061
F7 -0.00169 0.00099 0.00082
F8 0.00034 0.00055 0.00074
F9 -0.00052 -0.00079 -0.00044
F10 0.00029 0.00011 -0.00058
F11 0.00025 0.00035 0.00083
F12 -0.00071 0.00084 0.00030
F13 0.00234 0.00054 -0.00035
F14 -0.00084 -0.00054 0.00122
F15 0.00049 -0.00023 -0.00096
F16 -0.00029 0.00001 0.00066
F17 0.00032 -0.00025 0.00023
F18 0.00056 0.00024 0.00012
F19 0.00515 -0.00010 0.00108
F20 0.06220 -0.01364 0.00429
F21 -0.00024 0.00080 -0.00081
F22 -0.00338 -0.00211 0.00219
F23 0.00138 -0.00068 -0.00033
F24 -0.00669 -0.00184 -0.00571
F25 -0.00104 -0.00013 -0.00005
F26 0.00041 0.00016 -0.00016
F27 -0.01236 0.00110 -0.00902
F28 0.00378 0.00281 0.00121
F29 0.00060 -0.00063 0.00036
F30 -0.00080 0.00059 -0.00013
F31 -0.00082 0.00163 0.00062
F32 -0.00066 -0.00031 -0.00072
F33 -0.00167 -0.00107 0.00010
F34 -0.00016 -0.00088 0.00012
F35 0.00125 -0.00209 -0.00085
F36 0.00014 0.00079 -0.00004
Na1 -0.00025 -0.00073 -0.00134
Na2 0.00044 -0.00053 0.00004
Na3 -0.00018 -0.00024 0.00082
Na4 0.00632 0.00050 -0.00073
Na5 -0.00737 0.00308 0.00925
Na6 0.00085 -0.00102 0.00009
Na7 0.00035 0.00050 0.00032
Si1 -0.00224 0.00219 -0.00058
Si2 0.00060 -0.00037 -0.00142
Si3 0.00256 0.00023 0.00227
Si4 -0.00090 -0.00155 0.00063
Si5 0.00962 0.00147 0.00181
Si6 -0.00109 -0.00474 -0.00192
K1 -0.00040 0.00046 -0.00019
K2 0.00288 0.00147 -0.00046
K3 -0.00034 -0.00020 -0.00089

F20 moved by -0.00223 0.01483 -0.00003; energy -51448.620380
Li1 -0.02143 0.03523 -0.01336
Li2 0.00377 0.01844 -0.00963
Li3 -0.00008 0.00120 -0.00108
Li4 -0.00086 -0.00116 0.00211
Li5 0.00204 0.01637 0.00838
Li6 -0.00063 0.00179 0.00104
Li7 0.00028 0.00030 0.00079
Li8 0.00055 -0.00345 0.00032
O1 -0.00129 -0.00075 -0.00083
O2 -0.00256 0.00009 0.00099
O3 0.00106 0.00120 0.00213
F1 0.00017 0.00299 0.00355
F2 0.00055 0.00108 -0.00130
F3 -0.00006 0.00133 -0.00028
F4 -0.00228 -0.00024 0.00156
F5 -0.00202 -0.00164 0.00126
F6 -0.00030 -0.00060 0.00003
F7 0.00018 -0.00042 0.00044
F8 -0.00077 0.00133 0.00322
F9 0.00081 0.00208 0.00052
F10 0.00007 -0.00009 -0.00192
F11 -0.00024 0.00113 0.00165
F12 -0.00028 0.00151 0.00007
F13 -0.00170 0.00201 -0.00902
F14 -0.00040 -0.00079 0.00073
F15 0.00113 0.00125 -0.00049
F16 -0.00016 0.00055 0.00134
F17 -0.00054 0.00220 0.00015
F18 -0.00023 0.00414 -0.00010
F19 0.00130 -0.00454 -0.00417
F20 0.02143 -0.09043 0.00403
F21 -0.00018 0.00027 -0.00146
F22 0.00257 -0.00067 -0.00126
F23 0.00072 0.00477 -0.00364
F24 0.00055 -0.00292 0.00061
F25 0.00010 0.00219 -0.00062
F26 -0.00001 0.00042 -0.00183
F27 -0.00264 -0.00280 -0.00134
F28 -0.00712 0.01720 0.01083
F29 0.00022 -0.00087 0.00231
F30 -0.00013 0.00021 0.00034
F31 -0.00288 0.00200 -0.00009
F32 -0.00012 0.00131 -0.00061
F33 -0.00027 -0.00169 0.00078
F34 0.00010 -0.00119 0.00111
F35 0.00056 0.00368 0.00378
F36 -0.00062 0.00144 -0.00097
Na1 -0.00023 -0.00039 -0.00074
Na2 0.00012 -0.00067 0.00078
Na3 0.00056 -0.00180 0.00149
Na4 -0.00018 0.00070 0.00005
Na5 -0.00431 0.00877 0.00995
Na6 0.00060 -0.00224 0.00062
Na7 0.00037 0.00039 -0.00054
Si1 0.00076 -0.00388 -0.00759
Si2 -0.00114 -0.00115 -0.00345
Si3 0.00044 -0.00632 0.00133
Si4 0.00306 -0.00241 0.00735
Si5 0.00170 0.00363 -0.00158
Si6 0.00963 -0.00845 -0.00547
K1 -0.00028 0.00058 -0.00147
K2 0.00051 0.00064 -0.00129
K3 -0.00014 -0.00286 0.00041

F20 moved by 0.00223 -0.01483 0.00003; energy -51448.620381
Li1 0.02303 -0.03661 0.01525
Li2 -0.00357 -0.01702 0.00819
Li3 -0.00086 0.00058 0.00083
Li4 0.00177 0.00131 -0.00100
Li5 -0.00167 -0.01649 -0.00808
Li6 -0.00108 -0.00134 -0.00041
Li7 -0.00035 -0.00034 -0.00238
Li8 0.00110 0.00435 -0.00022
O1 0.00069 0.00061 0.00131
O2 0.00002 -0.00325 -0.00046
O3 -0.00075 -0.00171 -0.00081
F1 0.00028 -0.00298 -0.00223
F2 -0.00032 -0.00084 0.00179
F3 0.00048 -0.00167 0.00008
F4 0.00300 0.00091 -0.00249
F5 0.00201 0.00237 -0.00068
F6 0.00000 -0.00035 -0.00010
F7 0.00042 0.00133 0.00167
F8 0.00099 -0.00101 -0.00274
F9 -0.00050 -0.00133 -0.00054
F10 -0.00025 0.00050 0.00086
F11 0.00033 -0.00101 -0.00060
F12 -0.00078 0.00010 0.00074
F13 0.00189 -0.00126 0.00889
F14 0.00007 0.00018 0.00051
F15 0.00025 -0.00065 -0.00133
F16 -0.00004 -0.00038 0.00025
F17 0.00010 -0.00308 0.00076
F18 0.00113 -0.00464 -0.00003
F19 -0.00111 0.00497 0.00462
F20 -0.02440 0.09176 -0.00366
F21 0.00078 -0.00004 0.00114
F22 -0.00256 0.00045 0.00141
F23 -0.00127 -0.00490 0.00277
F24 -0.00099 0.00347 -0.00055
F25 -0.00132 -0.00171 0.00049
F26 0.00038 -0.00025 0.00123
F27 0.00305 0.00250 0.00310
F28 0.00781 -0.01750 -0.01159
F29 -0.00040 -0.00062 -0.00180
F30 -0.00029 0.00072 -0.00011
F31 0.00280 -0.00265 -0.00075
F32 -0.00060 -0.00142 -0.00074
F33 -0.00003 0.00031 0.00043
F34 0.00012 -0.00029 -0.00046
F35 -0.00033 -0.00434 -0.00263
F36 0.00053 -0.00015 0.00119
Na1 0.00004 -0.00087 -0.00094
Na2 -0.00011 -0.00029 -0.00077
Na3 -0.00037 0.00205 0.00001
Na4 0.00003 -0.00213 -0.00028
Na5 0.00434 -0.00855 -0.01085
Na6 0.00016 0.00068 -0.00085
Na7 0.00031 0.00029 0.00099
Si1 0.00140 0.00895 0.00504
Si2 0.00032 0.00010 -0.00097
Si3 0.00142 0.00408 0.00162
Si4 -0.00182 0.00041 -0.00704
Si5 -0.00359 -0.00321 -0.00330
Si6 -0.01177 0.00753 0.00666
K1 -0.00047 0.00031 0.00148
K2 0.00011 0.00204 -0.00010
K3 0.00027 0.00201 -0.00188

F20 moved by -0.00005 -0.00699 0.01327; energy -51448.620134
Li1 0.01677 -0.02521 0.02089
Li2 -0.00728 -0.01475 0.02256
Li3 -0.00074 -0.00032 -0.00046
Li4 0.00172 0.00204 -0.00099
Li5 0.00344 -0.00126 0.02128
Li6 -0.00125 0.00006 -0.00049
Li7 -0.00213 0.00173 -0.00474
Li8 0.00103 0.00240 0.00150
O1 0.00115 -0.00044 0.00295
O2 -0.00135 -0.00125 -0.00046
O3 0.00047 -0.00002 0.00120
F1 0.00022 0.00114 -0.00033
F2 -0.00092 -0.00275 0.00377
F3 0.00043 -0.00083 -0.00039
F4 0.00025 0.00293 -0.00135
F5 -0.00164 0.00138 0.00076
F6 0.00121 0.00013 0.00171
F7 0.00047 -0.00055 0.00158
F8 0.00031 0.00064 0.00026
F9 -0.00027 -0.00069 -0.00127
F10 -0.00028 0.00019 0.00245
F11 -0.00026 0.00055 0.00127
F12 -0.00054 -0.00012 0.00149
F13 0.00418 -0.00712 0.01537
F14 0.00002 -0.00021 0.00181
F15 0.00071 0.00046 -0.00108
F16 -0.00017 0.00028 0.00135
F17 0.00005 -0.00093 0.00027
F18 0.00034 -0.00146 -0.00043
F19 -0.00094 -0.00079 0.02350
F20 -0.01075 0.04400 -0.12002
F21 0.00122 -0.00115 0.00147
F22 -0.00359 -0.00141 0.00009
F23 -0.00082 -0.00539 0.00076
F24 0.00304 0.00284 -0.00026
F25 -0.00098 -0.00058 -0.00040
F26 0.00047 -0.00152 0.00272
F27 0.00659 0.00014 0.00307
F28 0.00130 0.00027 -0.00479
F29 0.00005 0.00140 0.00031
F30 -0.00040 0.00085 0.00148
F31 0.00090 -0.00195 -0.00338
F32 -0.00053 -0.00068 -0.00036
F33 -0.00014 0.00079 0.00149
F34 0.00031 0.00008 0.00079
F35 0.00048 -0.00022 -0.00122
F36 0.00111 -0.00142 0.00164
Na1 0.00107 -0.00059 -0.00371
Na2 -0.00015 0.00049 -0.00168
Na3 -0.00035 0.00166 -0.00030
Na4 0.00045 -0.00093 0.00269
Na5 -0.00755 0.00342 0.02692
Na6 0.00012 0.00036 -0.00004
Na7 0.00019 -0.00029 -0.00097
Si1 0.00054 0.00033 -0.00019
Si2 -0.00132 -0.00114 -0.00560
Si3 0.00127 0.00069 0.00287
Si4 -0.00368 0.00510 -0.01401
Si5 -0.00260 -0.00057 -0.00721
Si6 -0.00201 -0.00181 0.00473
K1 -0.00031 -0.00082 -0.00099
K2 0.00048 0.00099 0.00113
K3 0.00041 0.00180 -0.00106

F20 moved by 0.00005 0.00699 -0.01327; energy -51448.620114
Li1 -0.01597 0.02455 -0.02002
Li2 0.00828 0.01747 -0.02498
Li3 -0.00019 0.00211 0.00021
Li4 -0.00081 -0.00191 0.00208
Li5 -0.00322 0.00063 -0.02126
Li6 -0.00045 0.00039 0.00112
Li7 0.00211 -0.00179 0.00317
Li8 0.00062 -0.00149 -0.00141
O1 -0.00171 0.00031 -0.00247
O2 -0.00120 -0.00191 0.00099
O3 -0.00017 -0.00051 0.00009
F1 0.00024 -0.00116 0.00159
F2 0.00115 0.00297 -0.00326
F3 -0.00001 0.00049 0.00020
F4 0.00044 -0.00229 0.00045
F5 0.00162 -0.00063 -0.00019
F6 -0.00153 -0.00109 -0.00179
F7 0.00013 0.00145 0.00052
F8 -0.00011 -0.00031 0.00028
F9 0.00058 0.00144 0.00125
F10 0.00009 0.00023 -0.00347
F11 0.00036 -0.00046 -0.00026
F12 -0.00053 0.00172 -0.00068
F13 -0.00392 0.00764 -0.01518
F14 -0.00035 -0.00039 -0.00057
F15 0.00068 0.00015 -0.00072
F16 -0.00003 -0.00011 0.00022
F17 -0.00049 0.00004 0.00063
F18 0.00054 0.00100 0.00030
F19 0.00117 0.00127 -0.02390
F20 0.00838 -0.04531 0.12158
F21 -0.00063 0.00139 -0.00177
F22 0.00362 0.00121 0.00009
F23 0.00025 0.00527 -0.00157
F24 -0.00351 -0.00233 0.00033
F25 -0.00025 0.00106 0.00027
F26 -0.00009 0.00170 -0.00332
F27 -0.00607 -0.00046 -0.00131
F28 -0.00080 0.00010 0.00445
F29 -0.00023 -0.00287 0.00019
F30 -0.00002 0.00007 -0.00126
F31 -0.00101 0.00130 0.00252
F32 -0.00018 0.00058 -0.00098
F33 -0.00016 -0.00215 -0.00029
F34 -0.00011 -0.00156 -0.00014
F35 -0.00027 -0.00051 0.00231
F36 -0.00118 0.00268 -0.00143
Na1 -0.00129 -0.00065 0.00205
Na2 0.00017 -0.00145 0.00169
Na3 0.00054 -0.00143 0.00177
Na4 -0.00060 -0.00049 -0.00291
Na5 0.00707 -0.00245 -0.02660
Na6 0.00064 -0.00191 -0.00017
Na7 0.00049 0.00095 0.00141
Si1 0.00162 0.00480 -0.00225
Si2 0.00052 0.00013 0.00121
Si3 0.00059 -0.00295 0.00006
Si4 0.00483 -0.00708 0.01422
Si5 0.00069 0.00097 0.00234
Si6 0.00008 0.00083 -0.00361
K1 -0.00044 0.00171 0.00100
K2 0.00014 0.00169 -0.00253
K3 -0.00028 -0.00264 -0.00038

F21 moved by 0.01500 0.00000 0.00003; energy -51448.620406
Li1 -0.00096 0.00042 0.00027
Li2 -0.00483 0.00097 -0.00193
Li3 -0.00004 0.00026 0.00018
Li4 -0.00693 0.00188 0.00159
Li5 0.00085 0.00185 -0.00082
Li6 0.01864 0.01079 -0.00524
Li7 0.03261 -0.01898 -0.01329
Li8 -0.00013 -0.00048 -0.00124
O1 0.00166 -0.00031 0.00069
O2 -0.00025 -0.00216 -0.00002
O3 0.00129 0.00061 0.00223
F1 0.00017 -0.00001 0.00083
F2 0.00635 0.00121 -0.00523
F3 -0.00071 -0.00078 -0.00063
F4 0.00113 0.00096 -0.00060
F5 -0.00035 0.00037 0.00032
F6 -0.00337 -0.00226 -0.00150
F7 0.00027 0.00030 0.00144
F8 0.00050 0.00049 0.00038
F9 0.00008 0.00018 -0.00019
F10 0.00224 0.00095 -0.00185
F11 0.00053 -0.00020 0.00029
F12 -0.00182 0.00112 0.00126
F13 0.00077 0.00095 -0.00114
F14 -0.00085 -0.00084 0.00098
F15 0.00022 -0.00030 -0.00083
F16 -0.00046 -0.00003 0.00039
F17 0.00011 -0.00051 0.00083
F18 0.00098 0.00095 0.00016
F19 0.00533 -0.00413 0.00136
F20 0.00043 -0.00088 0.00116
F21 -0.09057 -0.00266 0.00455
F22 0.00952 0.00228 -0.00632
F23 0.00673 0.00178 0.00336
F24 -0.00307 0.00043 0.00000
F25 0.00005 0.00019 -0.00055
F26 0.00516 -0.00061 0.00203
F27 0.00046 0.00000 0.00077
F28 0.00058 0.00000 -0.00013
F29 0.00016 -0.00049 0.00021
F30 0.00106 0.00950 0.00590
F31 0.00032 -0.00011 -0.00044
F32 0.00102 -0.00351 -0.00223
F33 -0.00017 -0.00070 0.00056
F34 -0.00068 0.00000 0.00059
F35 0.00058 -0.00029 0.00094
F36 0.00191 0.00046 -0.00011
Na1 -0.00329 -0.00058 -0.00080
Na2 0.01366 -0.00299 0.01372
Na3 0.00944 0.00745 0.00251
Na4 0.00018 -0.00110 0.00010
Na5 0.00018 -0.00003 -0.00061
Na6 0.00010 -0.00079 -0.00037
Na7 -0.00050 0.00019 0.00006
Si1 -0.00051 0.00216 -0.00179
Si2 0.00519 -0.00343 -0.00589
Si3 0.00114 0.00204 0.00393
Si4 -0.00949 -0.00287 0.00113
Si5 -0.00091 0.00075 -0.00299
Si6 -0.00306 -0.00196 0.00068
K1 0.00004 0.00070 0.00015
K2 0.00076 0.00180 0.00115
K3 0.00041 -0.00006 -0.00002

F21 moved by -0.01500 0.00000 -0.00003; energy -51448.620402
Li1 0.00025 0.00053 0.00009
Li2 0.00440 -0.00019 0.00132
Li3 -0.00091 0.00152 -0.00042
Li4 0.00788 -0.00178 -0.00051
Li5 -0.00021 -0.00189 0.00157
Li6 -0.02094 -0.01139 0.00643
Li7 -0.03092 0.01709 0.01058
Li8 0.00180 0.00138 0.00133
O1 -0.00224 0.00017 -0.00022
O2 -0.00229 -0.00100 0.00056
O3 -0.00097 -0.00112 -0.00093
F1 0.00029 0.00000 0.00045
F2 -0.00609 -0.00099 0.00563
F3 0.00115 0.00042 0.00043
F4 -0.00042 -0.00034 -0.00032
F5 0.00033 0.00037 0.00028
F6 0.00305 0.00134 0.00144
F7 0.00034 0.00059 0.00068
F8 -0.00029 -0.00017 0.00014
F9 0.00024 0.00056 0.00018
F10 -0.00244 -0.00052 0.00080
F11 -0.00043 0.00031 0.00074
F12 0.00076 0.00049 -0.00044
F13 -0.00060 -0.00023 0.00095
F14 0.00054 0.00023 0.00030
F15 0.00117 0.00091 -0.00098
F16 0.00027 0.00020 0.00119
F17 -0.00055 -0.00038 0.00008
F18 -0.00010 -0.00143 -0.00030
F19 -0.00512 0.00455 -0.00107
F20 -0.00066 -0.00007 -0.00050
F21 0.09022 0.00532 -0.00360
F22 -0.00963 -0.00255 0.00662
F23 -0.00725 -0.00189 -0.00411
F24 0.00260 0.00015 0.00001
F25 -0.00127 0.00029 0.00042
F26 -0.00482 0.00080 -0.00267
F27 0.00004 -0.00034 0.00105
F28 -0.00003 0.00020 -0.00027
F29 -0.00035 -0.00098 0.00030
F30 -0.00146 -0.00868 -0.00574
F31 -0.00042 -0.00054 -0.00040
F32 -0.00173 0.00345 0.00089
F33 -0.00012 -0.00067 0.00066
F34 0.00090 -0.00148 0.00006
F35 -0.00037 -0.00041 0.00019
F36 -0.00199 0.00080 0.00031
Na1 0.00308 -0.00066 -0.00085
Na2 -0.01397 0.00221 -0.01457
Na3 -0.00916 -0.00677 -0.00092
Na4 -0.00033 -0.00030 -0.00033
Na5 -0.00010 0.00033 -0.00050
Na6 0.00065 -0.00076 0.00015
Na7 0.00118 0.00048 0.00039
Si1 0.00268 0.00292 -0.00070
Si2 -0.00605 0.00235 0.00148
Si3 0.00068 -0.00429 -0.00101
Si4 0.01072 0.00084 -0.00076
Si5 -0.00103 -0.00032 -0.00197
Si6 0.00105 0.00106 0.00047
K1 -0.00079 0.00019 -0.00014
K2 -0.00016 0.00086 -0.00254
K3 -0.00028 -0.00080 -0.00143

F21 moved by -0.00223 0.01483 -0.00003; energy -51448.620394
Li1 -0.00009 0.00007 0.00091
Li2 0.00087 0.00225 0.00098
Li3 -0.00130 -0.00273 0.00002
Li4 0.00290 0.00229 -0.00028
Li5 0.00249 -0.00258 0.00239
Li6 0.00650 0.02408 -0.00543
Li7 -0.02177 0.02790 0.00950
Li8 0.00050 0.00061 -0.00114
O1 -0.00111 -0.00040 -0.00131
O2 -0.00229 0.00150 0.00042
O3 0.00177 0.00106 0.00326
F1 0.00039 0.00013 0.00107
F2 -0.00128 -0.00316 0.00114
F3 -0.00166 0.00282 0.00217
F4 0.00103 0.00258 -0.00106
F5 0.00036 0.00064 -0.00144
F6 0.00034 0.00458 0.00452
F7 0.00029 -0.00031 -0.00015
F8 0.00028 0.00155 0.00033
F9 -0.00010 0.00213 0.00081
F10 0.00163 -0.00091 -0.00236
F11 -0.00025 0.00068 0.00141
F12 -0.00016 -0.00039 0.00304
F13 -0.00016 -0.00019 -0.00088
F14 -0.00196 0.00137 -0.00348
F15 0.00052 0.00302 -0.00114
F16 -0.00028 0.00112 0.00288
F17 0.00001 -0.00069 0.00155
F18 0.00135 0.00184 0.00041
F19 -0.00498 0.00152 -0.00096
F20 -0.00086 -0.00035 -0.00120
F21 0.00900 -0.09123 -0.00389
F22 0.00075 -0.00426 -0.00021
F23 0.00137 -0.00272 0.00062
F24 0.00065 0.00778 -0.00409
F25 -0.00161 0.00061 0.00128
F26 -0.00068 -0.00169 -0.00074
F27 0.00000 -0.00006 -0.00017
F28 -0.00018 0.00154 -0.00036
F29 0.00004 0.00024 0.00015
F30 0.00552 0.00745 0.00612
F31 -0.00012 0.00047 -0.00045
F32 -0.00317 0.00382 0.00144
F33 -0.00060 0.00045 0.00011
F34 0.00062 0.00208 0.00056
F35 0.00007 -0.00015 0.00125
F36 -0.00016 -0.00034 -0.00002
Na1 -0.00009 -0.00014 -0.00194
Na2 -0.00450 0.00680 -0.00611
Na3 0.00635 0.01925 0.00379
Na4 -0.00069 -0.00171 0.00156
Na5 -0.00013 -0.00006 0.00044
Na6 0.00024 -0.00052 -0.00089
Na7 0.00048 -0.00134 0.00076
Si1 0.00018 0.00080 -0.00368
Si2 -0.00312 -0.00643 -0.01257
Si3 0.00433 -0.00945 -0.00213
Si4 0.00148 0.00421 0.00256
Si5 0.00124 -0.00087 0.00335
Si6 -0.00114 -0.00637 0.00073
K1 -0.00015 -0.00221 0.00025
K2 0.00056 0.00237 -0.00174
K3 0.00027 -0.00036 -0.00199

F21 moved by 0.00223 -0.01483 0.00003; energy -51448.620386
Li1 -0.00062 0.00087 -0.00056
Li2 -0.00131 -0.00150 -0.00155
Li3 0.00038 0.00453 -0.00025
Li4 -0.00197 -0.00211 0.00138
Li5 -0.00190 0.00253 -0.00165
Li6 -0.00931 -0.02474 0.00679
Li7 0.02367 -0.02911 -0.01209
Li8 0.00116 0.00033 0.00125
O1 0.00049 0.00023 0.00180
O2 -0.00026 -0.00466 0.00012
O3 -0.00147 -0.00158 -0.00196
F1 0.00007 -0.00014 0.00020
F2 0.00146 0.00340 -0.00060
F3 0.00208 -0.00314 -0.00234
F4 -0.00033 -0.00194 0.00014
F5 -0.00039 0.00011 0.00203
F6 -0.00063 -0.00560 -0.00467
F7 0.00032 0.00119 0.00227
F8 -0.00007 -0.00122 0.00018
F9 0.00041 -0.00140 -0.00081
F10 -0.00180 0.00130 0.00131
F11 0.00035 -0.00057 -0.00039
F12 -0.00090 0.00203 -0.00223
F13 0.00033 0.00091 0.00070
F14 0.00161 -0.00197 0.00469
F15 0.00086 -0.00241 -0.00066
F16 0.00008 -0.00094 -0.00132
F17 -0.00045 -0.00019 -0.00065
F18 -0.00046 -0.00232 -0.00053
F19 0.00520 -0.00102 0.00124
F20 0.00064 -0.00058 0.00185
F21 -0.00999 0.09249 0.00354
F22 -0.00068 0.00409 0.00032
F23 -0.00198 0.00251 -0.00147
F24 -0.00117 -0.00735 0.00419
F25 0.00036 -0.00015 -0.00140
F26 0.00106 0.00185 0.00014
F27 0.00049 -0.00027 0.00200
F28 0.00074 -0.00133 -0.00004
F29 -0.00022 -0.00171 0.00035
F30 -0.00607 -0.00657 -0.00596
F31 0.00001 -0.00112 -0.00038
F32 0.00240 -0.00390 -0.00278
F33 0.00030 -0.00181 0.00111
F34 -0.00042 -0.00355 0.00008
F35 0.00014 -0.00056 -0.00014
F36 0.00006 0.00161 0.00024
Na1 -0.00012 -0.00113 0.00027
Na2 0.00450 -0.00783 0.00607
Na3 -0.00529 -0.01757 -0.00188
Na4 0.00056 0.00031 -0.00180
Na5 0.00020 0.00036 -0.00154
Na6 0.00052 -0.00104 0.00066
Na7 0.00020 0.00202 -0.00030
Si1 0.00198 0.00429 0.00121
Si2 0.00236 0.00536 0.00823
Si3 -0.00243 0.00719 0.00502
Si4 -0.00021 -0.00613 -0.00229
Si5 -0.00311 0.00132 -0.00827
Si6 -0.00087 0.00545 0.00040
K1 -0.00061 0.00309 -0.00022
K2 0.00005 0.00030 0.00037
K3 -0.00015 -0.00051 0.00052

F21 moved by -0.00005 -0.00699 0.01327; energy -51448.620558
Li1 -0.00052 0.00124 -0.00133
Li2 -0.00066 0.00057 -0.00080
Li3 0.00026 0.00297 0.00132
Li4 0.00060 -0.00192 0.00365
Li5 -0.00193 0.00238 -0.00012
Li6 -0.01197 -0.01925 0.01693
Li7 -0.00166 -0.00450 0.01000
Li8 0.00065 -0.00061 -0.00041
O1 0.00051 -0.00112 0.00185
O2 -0.00105 -0.00277 -0.00010
O3 0.00073 0.00068 0.00075
F1 0.00079 0.00040 0.00181
F2 -0.00581 0.00067 0.00340
F3 -0.00039 0.00115 -0.00085
F4 -0.00028 -0.00132 -0.00046
F5 -0.00076 -0.00081 0.00312
F6 -0.00047 0.00051 -0.00202
F7 0.00068 -0.00019 0.00328
F8 -0.00016 -0.00059 -0.00058
F9 0.00012 0.00025 0.00052
F10 -0.00175 -0.00062 -0.00012
F11 -0.00001 0.00043 0.00081
F12 0.00019 0.00464 0.00127
F13 0.00014 -0.00030 0.00205
F14 0.00182 -0.00330 0.00477
F15 0.00088 -0.00049 -0.00158
F16 -0.00042 0.00099 0.00120
F17 -0.00026 0.00019 0.00086
F18 0.00030 -0.00037 -0.00036
F19 0.00270 -0.00071 -0.00262
F20 0.00079 -0.00157 0.00204
F21 0.00761 0.04136 -0.05678
F22 -0.00708 0.00017 0.00136
F23 0.00147 0.00244 -0.00158
F24 -0.00068 -0.00797 0.00141
F25 -0.00054 0.00073 -0.00033
F26 0.00011 0.00080 -0.00218
F27 0.00067 -0.00086 0.00297
F28 0.00070 -0.00074 -0.00012
F29 0.00004 -0.00124 0.00093
F30 0.00009 0.00154 -0.00357
F31 0.00007 -0.00063 0.00043
F32 0.00037 -0.00112 -0.00294
F33 0.00025 -0.00209 0.00178
F34 0.00014 -0.00090 -0.00025
F35 -0.00021 0.00011 0.00159
F36 -0.00087 0.00129 0.00115
Na1 0.00003 -0.00166 0.00079
Na2 0.01251 -0.00726 0.02452
Na3 -0.00151 -0.00585 0.00562
Na4 0.00057 0.00079 -0.00232
Na5 0.00003 0.00105 -0.00247
Na6 0.00015 -0.00141 -0.00133
Na7 0.00034 0.00153 0.00062
Si1 0.00059 0.00138 -0.00370
Si2 -0.00124 -0.00493 0.00091
Si3 0.00133 -0.00033 0.00401
Si4 0.00456 0.00019 -0.00234
Si5 -0.00330 0.00424 -0.01070
Si6 -0.00094 0.00212 0.00081
K1 -0.00032 0.00179 0.00015
K2 0.00154 0.00018 -0.00455
K3 0.00031 -0.00138 -0.00221

F21 moved by 0.00005 0.00699 -0.01327; energy -51448.620561
Li1 -0.00018 -0.00029 0.00169
Li2 0.00023 0.00019 0.00023
Li3 -0.00119 -0.00117 -0.00154
Li4 0.00031 0.00206 -0.00254
Li5 0.00251 -0.00242 0.00090
Li6 0.00902 0.01825 -0.01573
Li7 0.00135 0.00463 -0.01140
Li8 0.00101 0.00153 0.00052
O1 -0.00113 0.00096 -0.00135
O2 -0.00150 -0.00041 0.00063
O3 -0.00042 -0.00119 0.00058
F1 -0.00032 -0.00039 -0.00053
F2 0.00611 -0.00046 -0.00293
F3 0.00082 -0.00150 0.00064
F4 0.00098 0.00195 -0.00046
F5 0.00073 0.00156 -0.00252
F6 0.00017 -0.00142 0.00197
F7 -0.00008 0.00107 -0.00118
F8 0.00037 0.00091 0.00110
F9 0.00020 0.00048 -0.00054
F10 0.00157 0.00102 -0.00092
F11 0.00011 -0.00032 0.00023
F12 -0.00126 -0.00307 -0.00046
F13 0.00004 0.00101 -0.00223
F14 -0.00217 0.00273 -0.00356
F15 0.00050 0.00108 -0.00023
F16 0.00022 -0.00081 0.00039
F17 -0.00017 -0.00107 0.00004
F18 0.00059 -0.00013 0.00023
F19 -0.00251 0.00121 0.00287
F20 -0.00100 0.00063 -0.00139
F21 -0.00412 -0.04013 0.05757
F22 0.00702 -0.00035 -0.00124
F23 -0.00207 -0.00261 0.00072
F24 0.00018 0.00838 -0.00138
F25 -0.00069 -0.00026 0.00019
F26 0.00027 -0.00064 0.00160
F27 -0.00019 0.00053 -0.00114
F28 -0.00013 0.00094 -0.00029
F29 -0.00022 -0.00023 -0.00042
F30 -0.00045 -0.00051 0.00384
F31 -0.00017 -0.00003 -0.00128
F32 -0.00107 0.00100 0.00159
F33 -0.00056 0.00074 -0.00056
F34 0.00007 -0.00056 0.00089
F35 0.00041 -0.00080 -0.00047
F36 0.00078 -0.00002 -0.00093
Na1 -0.00023 0.00040 -0.00246
Na2 -0.01389 0.00658 -0.02630
Na3 0.00169 0.00607 -0.00409
Na4 -0.00070 -0.00217 0.00208
Na5 0.00004 -0.00076 0.00136
Na6 0.00062 -0.00014 0.00111
Na7 0.00034 -0.00086 -0.00018
Si1 0.00156 0.00368 0.00120
Si2 0.00043 0.00386 -0.00540
Si3 0.00052 -0.00187 -0.00106
Si4 -0.00332 -0.00215 0.00260
Si5 0.00145 -0.00382 0.00577
Si6 -0.00107 -0.00300 0.00034
K1 -0.00044 -0.00091 -0.00015
K2 -0.00090 0.00246 0.00314
K3 -0.00019 0.00053 0.00076

F22 moved by 0.01500 0.00000 0.00003; energy -51448.620304
Li1 0.00024 -0.00085 0.00111
Li2 0.01965 -0.00040 -0.00044
Li3 0.00024 0.00250 0.00034
Li4 0.01788 -0.00881 0.00525
Li5 -0.00325 -0.00159 0.00036
Li6 0.03294 -0.01158 -0.01396
Li7 -0.00439 0.00103 -0.00111
Li8 0.00045 0.00365 0.00241
O1 -0.00157 -0.00096 0.00095
O2 -0.00232 -0.00177 0.00042
O3 -0.00124 -0.00107 -0.00072
F1 0.00166 0.00021 0.00067
F2 0.00126 0.00029 0.00048
F3 -0.00025 0.00129 -0.00024
F4 -0.00117 0.00063 -0.00030
F5 -0.00016 -0.00037 0.00153
F6 0.00099 -0.00061 0.00002
F7 -0.00014 0.00036 0.00113
F8 -0.00002 0.00012 0.00046
F9 -0.00016 0.00018 0.00006
F10 0.00024 -0.00012 0.00002
F11 0.00013 0.00016 0.00061
F12 -0.00052 0.00082 -0.00018
F13 0.00007 0.00053 -0.00033
F14 -0.00036 -0.00025 0.00066
F15 0.00059 0.00027 -0.00103
F16 -0.00046 0.00065 0.00176
F17 0.00005 -0.00074 -0.00014
F18 0.00041 -0.00150 -0.00002
F19 0.00725 0.00421 0.00396
F20 0.00327 0.00260 -0.00209
F21 0.00992 0.00229 -0.00703
F22 -0.10356 0.02685 0.00751
F23 0.01517 -0.01159 0.00077
F24 0.00380 -0.00454 -0.00041
F25 -0.00216 -0.00070 -0.00012
F26 0.00002 -0.00141 0.00445
F27 -0.00137 -0.00029 0.00054
F28 0.00020 0.00054 -0.00009
F29 0.00006 -0.00081 -0.00011
F30 -0.00062 -0.00131 -0.00287
F31 -0.00049 -0.00040 -0.00054
F32 -0.00223 0.00020 -0.00086
F33 -0.00069 -0.00118 0.00100
F34 -0.00002 -0.00125 0.00016
F35 0.00063 -0.00161 -0.00214
F36 -0.00022 0.00087 0.00073
Na1 0.00100 -0.00177 -0.00309
Na2 0.00110 -0.00119 0.00217
Na3 -0.00317 -0.00060 0.00011
Na4 0.00036 0.00167 -0.00148
Na5 -0.00114 0.00016 0.00017
Na6 0.00083 -0.00066 0.00012
Na7 0.00078 0.00069 0.00012
Si1 -0.00011 0.00357 0.00111
Si2 -0.00011 0.00075 -0.00014
Si3 0.00373 -0.00153 0.00135
Si4 -0.00016 -0.00009 -0.00280
Si5 0.00168 0.00142 -0.00327
Si6 0.00044 -0.00001 0.00025
K1 -0.00089 0.00036 -0.00022
K2 0.00621 0.00342 0.00369
K3 -0.00047 -0.00073 -0.00078

F22 moved by -0.01500 0.00000 -0.00003; energy -51448.620298
Li1 -0.00097 0.00180 -0.00076
Li2 -0.02314 0.00055 0.00031
Li3 -0.00116 -0.00070 -0.00057
Li4 -0.01702 0.00942 -0.00443
Li5 0.00385 0.00157 0.00040
Li6 -0.03239 0.01058 0.01302
Li7 0.00433 -0.00109 -0.00044
Li8 0.00118 -0.00275 -0.00232
O1 0.00096 0.00080 -0.00045
O2 -0.00021 -0.00141 0.00011
O3 0.00155 0.00055 0.00203
F1 -0.00120 -0.00021 0.00061
F2 -0.00100 -0.00003 0.00000
F3 0.00066 -0.00163 0.00004
F4 0.00189 0.00004 -0.00062
F5 0.00011 0.00112 -0.00092
F6 -0.00132 -0.00035 -0.00011
F7 0.00074 0.00054 0.00099
F8 0.00024 0.00021 0.00006
F9 0.00047 0.00055 -0.00008
F10 -0.00041 0.00052 -0.00107
F11 -0.00003 -0.00005 0.00042
F12 -0.00055 0.00078 0.00099
F13 0.00012 0.00019 0.00015
F14 0.00003 -0.00035 0.00059
F15 0.00078 0.00032 -0.00078
F16 0.00027 -0.00048 -0.00018
F17 -0.00049 -0.00014 0.00104
F18 0.00049 0.00103 -0.00011
F19 -0.00712 -0.00379 -0.00374
F20 -0.00349 -0.00359 0.00278
F21 -0.00922 -0.00201 0.00657
F22 0.10467 -0.02575 -0.00600
F23 -0.01606 0.01172 -0.00161
F24 -0.00428 0.00500 0.00043
F25 0.00093 0.00116 -0.00002
F26 0.00040 0.00157 -0.00499
F27 0.00185 -0.00003 0.00126
F28 0.00038 -0.00034 -0.00032
F29 -0.00024 -0.00067 0.00062
F30 0.00016 0.00226 0.00312
F31 0.00039 -0.00025 -0.00030
F32 0.00151 -0.00035 -0.00049
F33 0.00038 -0.00018 0.00022
F34 0.00022 -0.00023 0.00049
F35 -0.00041 0.00092 0.00327
F36 0.00014 0.00041 -0.00050
Na1 -0.00124 0.00050 0.00141
Na2 -0.00106 0.00023 -0.00218
Na3 0.00336 0.00082 0.00138
Na4 -0.00048 -0.00306 0.00124
Na5 0.00121 0.00014 -0.00129
Na6 -0.00007 -0.00090 -0.00035
Na7 -0.00010 -0.00001 0.00032
Si1 0.00226 0.00151 -0.00360
Si2 -0.00066 -0.00179 -0.00427
Si3 -0.00184 -0.00064 0.00161
Si4 0.00135 -0.00189 0.00306
Si5 -0.00354 -0.00098 -0.00167
Si6 -0.00249 -0.00093 0.00091
K1 0.00013 0.00053 0.00023
K2 -0.00557 -0.00067 -0.00487
K3 0.00060 -0.00013 -0.00067

F22 moved by -0.00223 0.01483 -0.00003; energy -51448.620484
Li1 -0.00144 -0.00102 0.00194
Li2 -0.00075 0.01231 -0.00090
Li3 0.00057 -0.00236 -0.00140
Li4 -0.01525 0.03369 -0.01347
Li5 0.00074 -0.00063 0.00047
Li6 -0.01744 0.01762 0.00826
Li7 0.00033 0.00194 -0.00132
Li8 0.00288 -0.00217 -0.00228
O1 0.00046 0.00063 -0.00214
O2 -0.00388 0.00371 0.00002
O3 0.00104 0.00069 0.00292
F1 0.00022 -0.00025 0.00136
F2 -0.00054 -0.00049 -0.00016
F3 0.00097 0.00181 0.00033
F4 0.00218 0.00988 -0.00024
F5 -0.00025 -0.00020 -0.00111
F6 -0.00056 -0.00025 0.00109
F7 0.00016 0.00082 0.00017
F8 0.00051 0.00205 0.00102
F9 0.00030 0.00269 0.00049
F10 -0.00021 0.00033 -0.00166
F11 -0.00008 0.00031 0.00133
F12 -0.00087 0.00049 0.00151
F13 -0.00004 0.00059 -0.00122
F14 -0.00024 -0.00021 -0.00037
F15 0.00120 0.00270 -0.00133
F16 -0.00048 0.00065 0.00226
F17 -0.00041 -0.00010 0.00143
F18 0.00062 0.00253 -0.00030
F19 0.00301 -0.00154 0.00168
F20 0.00140 -0.00117 -0.00091
F21 0.00124 -0.00402 -0.00084
F22 0.04172 -0.07463 0.00426
F23 -0.01341 0.00366 -0.00131
F24 -0.00466 0.00370 0.00080
F25 -0.00038 0.00431 0.00070
F26 -0.00127 -0.00053 -0.00532
F27 -0.00039 0.00042 -0.00335
F28 0.00093 0.00175 -0.00051
F29 -0.00013 -0.00087 0.00095
F30 -0.00202 0.00197 0.00534
F31 -0.00013 0.00164 -0.00110
F32 0.00058 0.00681 -0.00137
F33 -0.00012 -0.00135 0.00014
F34 -0.00010 0.00014 0.00113
F35 -0.00102 -0.00007 0.00307
F36 0.00008 0.00035 -0.00076
Na1 -0.00137 0.00011 -0.00373
Na2 -0.00065 0.00078 0.00129
Na3 0.00032 -0.00065 0.00179
Na4 0.00163 -0.00465 0.00275
Na5 0.00009 0.00088 0.00014
Na6 0.00048 -0.00175 -0.00065
Na7 0.00062 -0.00086 0.00080
Si1 0.00165 0.00140 -0.00517
Si2 0.00100 -0.00278 -0.00818
Si3 0.00006 -0.01330 0.00060
Si4 0.00171 -0.00150 0.00510
Si5 -0.00018 0.00038 0.00323
Si6 -0.00201 -0.01205 0.00149
K1 -0.00044 -0.00012 -0.00027
K2 0.00182 0.00677 0.00264
K3 0.00003 -0.00104 -0.00118

F22 moved by 0.00223 -0.01483 0.00003; energy -51448.620498
Li1 0.00075 0.00195 -0.00160
Li2 0.00041 -0.01152 0.00032
Li3 -0.00152 0.00416 0.00118
Li4 0.01470 -0.03100 0.01276
Li5 -0.00014 0.00056 0.00029
Li6 0.01679 -0.01744 -0.00823
Li7 -0.00039 -0.00200 -0.00027
Li8 -0.00119 0.00309 0.00236
O1 -0.00107 -0.00080 0.00263
O2 0.00134 -0.00689 0.00051
O3 -0.00074 -0.00121 -0.00162
F1 0.00024 0.00024 -0.00008
F2 0.00078 0.00073 0.00066
F3 -0.00052 -0.00216 -0.00052
F4 -0.00152 -0.00942 -0.00069
F5 0.00022 0.00095 0.00170
F6 0.00026 -0.00070 -0.00117
F7 0.00044 0.00007 0.00195
F8 -0.00032 -0.00173 -0.00051
F9 0.00002 -0.00195 -0.00050
F10 0.00002 0.00007 0.00060
F11 0.00018 -0.00020 -0.00030
F12 -0.00019 0.00111 -0.00070
F13 0.00022 0.00013 0.00104
F14 -0.00009 -0.00040 0.00161
F15 0.00019 -0.00209 -0.00048
F16 0.00029 -0.00049 -0.00069
F17 -0.00003 -0.00079 -0.00052
F18 0.00027 -0.00302 0.00017
F19 -0.00279 0.00207 -0.00138
F20 -0.00162 0.00026 0.00155
F21 -0.00070 0.00425 0.00057
F22 -0.04126 0.07218 -0.00168
F23 0.01265 -0.00383 0.00046
F24 0.00424 -0.00319 -0.00080
F25 -0.00085 -0.00380 -0.00081
F26 0.00167 0.00065 0.00477
F27 0.00088 -0.00075 0.00520
F28 -0.00038 -0.00154 0.00011
F29 -0.00006 -0.00060 -0.00045
F30 0.00160 -0.00102 -0.00514
F31 0.00001 -0.00229 0.00028
F32 -0.00129 -0.00684 -0.00001
F33 -0.00018 -0.00001 0.00108
F34 0.00031 -0.00161 -0.00049
F35 0.00124 -0.00064 -0.00196
F36 -0.00017 0.00093 0.00099
Na1 0.00117 -0.00139 0.00205
Na2 0.00067 -0.00172 -0.00130
Na3 -0.00013 0.00092 -0.00031
Na4 -0.00179 0.00327 -0.00302
Na5 -0.00002 -0.00058 -0.00124
Na6 0.00029 0.00019 0.00042
Na7 0.00007 0.00154 -0.00034
Si1 0.00051 0.00371 0.00269
Si2 -0.00182 0.00173 0.00380
Si3 0.00176 0.01100 0.00232
Si4 -0.00048 -0.00046 -0.00483
Si5 -0.00171 0.00004 -0.00818
Si6 0.00004 0.01120 -0.00036
K1 -0.00032 0.00101 0.00029
K2 -0.00116 -0.00412 -0.00394
K3 0.00009 0.00018 -0.00029

F22 moved by -0.00005 -0.00699 0.01327; energy -51448.620582
Li1 0.00094 0.00315 -0.00105
Li2 -0.00325 -0.00567 0.01003
Li3 -0.00073 0.00137 0.00099
Li4 0.01160 -0.02424 0.02175
Li5 0.00039 0.00012 0.00210
Li6 -0.00765 -0.00209 0.01351
Li7 0.00034 -0.00169 -0.00101
Li8 0.00093 0.00020 0.00212
O1 -0.00233 -0.00316 0.00485
O2 0.00015 -0.00406 -0.00046
O3 0.00076 0.00137 0.00255
F1 0.00082 0.00079 0.00138
F2 0.00123 0.00034 0.00187
F3 -0.00028 -0.00047 -0.00167
F4 -0.00010 -0.00331 -0.00196
F5 0.00050 -0.00060 0.00254
F6 -0.00050 0.00052 0.00049
F7 0.00056 -0.00099 0.00256
F8 -0.00003 -0.00063 -0.00024
F9 0.00018 -0.00051 -0.00052
F10 0.00059 -0.00124 0.00068
F11 -0.00006 0.00080 0.00126
F12 -0.00076 0.00144 0.00146
F13 0.00040 -0.00056 0.00198
F14 0.00015 -0.00121 0.00255
F15 0.00025 -0.00098 -0.00107
F16 -0.00075 0.00145 0.00276
F17 -0.00037 0.00059 0.00039
F18 0.00035 -0.00142 -0.00036
F19 0.00155 0.00270 -0.00214
F20 -0.00296 -0.00183 0.00029
F21 -0.00654 0.00080 0.00139
F22 -0.00525 0.03473 -0.05679
F23 0.00449 -0.00121 -0.00483
F24 0.00144 -0.00043 -0.00269
F25 -0.00041 0.00001 -0.00179
F26 0.00599 -0.00432 0.01206
F27 0.00123 -0.00295 0.00712
F28 0.00015 -0.00080 -0.00061
F29 -0.00012 -0.00068 0.00122
F30 -0.00212 0.00414 0.00332
F31 -0.00006 -0.00157 -0.00075
F32 -0.00123 -0.00617 -0.00208
F33 -0.00024 -0.00126 0.00268
F34 -0.00005 0.00015 0.00068
F35 -0.00173 0.00183 0.00254
F36 -0.00020 0.00092 0.00256
Na1 -0.00136 -0.00365 -0.00269
Na2 0.00170 0.00047 -0.00444
Na3 0.00045 0.00153 0.00125
Na4 -0.00174 0.00323 -0.00088
Na5 0.00019 0.00049 -0.00202
Na6 0.00044 -0.00069 -0.00063
Na7 0.00022 0.00144 -0.00074
Si1 0.00177 -0.00099 -0.00482
Si2 0.00132 -0.00462 -0.00698
Si3 0.00141 0.00476 0.00639
Si4 -0.00221 0.00401 -0.01089
Si5 -0.00185 0.00416 -0.01274
Si6 -0.00106 0.00434 0.00170
K1 -0.00041 0.00051 -0.00077
K2 0.00375 0.00235 0.00782
K3 -0.00004 -0.00078 -0.00127

F22 moved by 0.00005 0.00699 -0.01327; energy -51448.620569
Li1 -0.00163 -0.00219 0.00142
Li2 0.00274 0.00642 -0.01063
Li3 -0.00020 0.00040 -0.00124
Li4 -0.01201 0.02678 -0.02183
Li5 0.00022 -0.00018 -0.00132
Li6 0.00590 0.00247 -0.01270
Li7 -0.00039 0.00164 -0.00059
Li8 0.00073 0.00074 -0.00200
O1 0.00173 0.00302 -0.00435
O2 -0.00270 0.00090 0.00100
O3 -0.00046 -0.00189 -0.00124
F1 -0.00035 -0.00080 -0.00011
F2 -0.00101 -0.00012 -0.00138
F3 0.00071 0.00012 0.00148
F4 0.00081 0.00396 0.00102
F5 -0.00051 0.00135 -0.00195
F6 0.00020 -0.00147 -0.00056
F7 0.00005 0.00187 -0.00044
F8 0.00024 0.00096 0.00076
F9 0.00013 0.00124 0.00050
F10 -0.00080 0.00166 -0.00172
F11 0.00016 -0.00069 -0.00022
F12 -0.00031 0.00015 -0.00065
F13 -0.00022 0.00128 -0.00216
F14 -0.00048 0.00060 -0.00130
F15 0.00114 0.00159 -0.00073
F16 0.00055 -0.00127 -0.00118
F17 -0.00006 -0.00147 0.00051
F18 0.00053 0.00093 0.00023
F19 -0.00132 -0.00221 0.00245
F20 0.00271 0.00090 0.00034
F21 0.00722 -0.00059 -0.00167
F22 0.00650 -0.03755 0.05775
F23 -0.00498 0.00096 0.00406
F24 -0.00193 0.00098 0.00270
F25 -0.00083 0.00045 0.00166
F26 -0.00576 0.00458 -0.01290
F27 -0.00073 0.00257 -0.00521
F28 0.00041 0.00101 0.00019
F29 -0.00006 -0.00079 -0.00071
F30 0.00170 -0.00323 -0.00309
F31 -0.00005 0.00091 -0.00010
F32 0.00052 0.00612 0.00075
F33 -0.00005 -0.00009 -0.00145
F34 0.00025 -0.00162 -0.00003
F35 0.00193 -0.00251 -0.00143
F36 0.00011 0.00034 -0.00237
Na1 0.00116 0.00242 0.00100
Na2 -0.00171 -0.00142 0.00447
Na3 -0.00027 -0.00127 0.00021
Na4 0.00158 -0.00460 0.00067
Na5 -0.00011 -0.00020 0.00092
Na6 0.00032 -0.00085 0.00041
Na7 0.00046 -0.00078 0.00118
Si1 0.00039 0.00607 0.00234
Si2 -0.00212 0.00358 0.00255
Si3 0.00045 -0.00700 -0.00349
Si4 0.00351 -0.00602 0.01124
Si5 -0.00009 -0.00373 0.00775
Si6 -0.00096 -0.00526 -0.00054
K1 -0.00035 0.00037 0.00077
K2 -0.00293 0.00054 -0.00889
K3 0.00017 -0.00008 -0.00018

F23 moved by 0.01500 0.00000 0.00003; energy -51448.620392
Li1 0.00014 0.00069 0.00022
Li2 0.01259 -0.00277 -0.00038
Li3 -0.00081 0.00075 -0.00002
Li4 0.04203 -0.00155 -0.01284
Li5 0.00047 -0.00083 0.00037
Li6 -0.00493 0.00006 0.00174
Li7 0.00032 -0.00300 -0.00371
Li8 0.01159 0.00533 0.00514
O1 -0.00020 0.00047 -0.00049
O2 -0.00282 -0.00006 0.00011
O3 -0.00013 -0.00008 0.00087
F1 -0.00079 -0.00020 -0.00148
F2 -0.00134 -0.00012 0.00070
F3 0.00454 -0.00171 0.00015
F4 -0.00016 -0.00028 -0.00051
F5 0.00054 0.00047 0.00030
F6 0.00028 -0.00009 0.00029
F7 0.00056 0.00044 0.00115
F8 -0.00049 -0.00040 0.00046
F9 0.00115 0.00107 0.00000
F10 -0.00195 0.00066 0.00036
F11 -0.00015 -0.00022 0.00009
F12 -0.00027 0.00096 0.00057
F13 -0.00025 0.00040 -0.00008
F14 0.00046 -0.00040 0.00104
F15 0.00174 0.00083 -0.00091
F16 0.00010 0.00021 0.00108
F17 -0.00151 -0.00042 -0.00012
F18 -0.00237 -0.00613 -0.00011
F19 -0.00322 0.00183 0.00077
F20 -0.00178 0.00029 0.00011
F21 0.00725 0.00285 0.00327
F22 0.01577 -0.01107 -0.00024
F23 -0.09210 0.01447 0.00287
F24 0.00074 0.00072 -0.00008
F25 0.00326 0.00620 0.00215
F26 -0.00028 -0.00013 -0.00626
F27 0.00041 -0.00043 0.00129
F28 0.00028 -0.00049 -0.00022
F29 -0.00077 -0.00080 0.00036
F30 0.00057 0.00041 -0.00026
F31 -0.00071 -0.00078 -0.00070
F32 0.00354 0.00406 -0.00087
F33 0.00015 -0.00069 0.00074
F34 0.00027 -0.00063 0.00027
F35 -0.00225 0.00029 0.00409
F36 -0.00039 0.00034 -0.00077
Na1 0.00051 0.00020 -0.00025
Na2 -0.00169 -0.00040 -0.00009
Na3 0.01202 -0.00461 0.00447
Na4 -0.00047 -0.00052 -0.00028
Na5 0.00041 -0.00027 -0.00005
Na6 0.00071 -0.00111 -0.00055
Na7 0.00087 -0.00018 0.00072
Si1 0.00544 0.00216 -0.00072
Si2 -0.00142 -0.00081 -0.00246
Si3 -0.00635 -0.00703 0.00107
Si4 0.00493 -0.00255 0.00320
Si5 -0.00261 0.00020 -0.00287
Si6 0.00280 0.00280 -0.00010
K1 -0.00069 0.00053 -0.00004
K2 -0.00340 0.00114 -0.00213
K3 -0.00031 -0.00012 -0.00046

F23 moved by -0.01500 0.00000 -0.00003; energy -51448.620415
Li1 -0.00084 0.00025 0.00014
Li2 -0.01306 0.00337 -0.00018
Li3 -0.00012 0.00105 -0.00021
Li4 -0.03741 0.00170 0.01198
Li5 0.00012 0.00077 0.00039
Li6 0.00323 0.00040 -0.00108
Li7 -0.00042 0.00296 0.00214
Li8 -0.01014 -0.00468 -0.00533
O1 -0.00041 -0.00063 0.00099
O2 0.00025 -0.00311 0.00043
O3 0.00042 -0.00045 0.00042
F1 0.00127 0.00020 0.00277
F2 0.00158 0.00037 -0.00021
F3 -0.00413 0.00140 -0.00034
F4 0.00086 0.00091 -0.00041
F5 -0.00057 0.00027 0.00030
F6 -0.00057 -0.00087 -0.00037
F7 0.00004 0.00045 0.00097
F8 0.00070 0.00072 0.00006
F9 -0.00084 -0.00032 -0.00001
F10 0.00177 -0.00026 -0.00137
F11 0.00025 0.00033 0.00094
F12 -0.00079 0.00063 0.00023
F13 0.00043 0.00033 -0.00010
F14 -0.00079 -0.00021 0.00020
F15 -0.00036 -0.00021 -0.00090
F16 -0.00030 -0.00004 0.00051
F17 0.00109 -0.00047 0.00099
F18 0.00329 0.00558 -0.00002
F19 0.00343 -0.00128 -0.00046
F20 0.00156 -0.00120 0.00053
F21 -0.00672 -0.00266 -0.00367
F22 -0.01547 0.01060 0.00038
F23 0.08880 -0.01481 -0.00075
F24 -0.00121 -0.00021 0.00011
F25 -0.00448 -0.00565 -0.00223
F26 0.00061 0.00031 0.00564
F27 0.00008 0.00010 0.00054
F28 0.00028 0.00069 -0.00019
F29 0.00059 -0.00067 0.00014
F30 -0.00099 0.00051 0.00046
F31 0.00059 0.00012 -0.00014
F32 -0.00424 -0.00412 -0.00049
F33 -0.00045 -0.00067 0.00048
F34 -0.00006 -0.00085 0.00038
F35 0.00243 -0.00100 -0.00303
F36 0.00029 0.00093 0.00098
Na1 -0.00070 -0.00146 -0.00142
Na2 0.00171 -0.00056 0.00012
Na3 -0.01283 0.00558 -0.00363
Na4 0.00033 -0.00088 0.00005
Na5 -0.00035 0.00057 -0.00105
Na6 0.00006 -0.00044 0.00033
Na7 -0.00018 0.00085 -0.00027
Si1 -0.00331 0.00294 -0.00171
Si2 0.00062 -0.00021 -0.00192
Si3 0.00825 0.00472 0.00186
Si4 -0.00366 0.00055 -0.00293
Si5 0.00073 0.00023 -0.00207
Si6 -0.00478 -0.00365 0.00123
K1 -0.00007 0.00036 0.00005
K2 0.00403 0.00152 0.00070
K3 0.00042 -0.00074 -0.00099

F23 moved by -0.00223 0.01483 -0.00003; energy -51448.620288
Li1 0.00049 -0.00199 0.00069
Li2 -0.00666 0.01988 -0.00106
Li3 -0.00077 -0.00109 -0.00003
Li4 -0.00461 0.01245 0.00145
Li5 -0.00084 -0.00417 0.00095
Li6 0.00030 -0.00059 -0.00096
Li7 -0.00289 -0.00003 -0.00453
Li8 0.00474 0.03524 0.02690
O1 0.00000 -0.00074 -0.00025
O2 0.00050 0.00164 -0.00043
O3 0.00080 -0.00029 0.00169
F1 0.00005 -0.00135 0.00060
F2 0.00003 -0.00103 0.00135
F3 -0.00065 0.00008 0.00016
F4 0.00040 0.00366 -0.00073
F5 0.00031 0.00058 -0.00057
F6 0.00080 0.00026 0.00111
F7 0.00024 0.00096 0.00100
F8 -0.00001 0.00256 -0.00134
F9 0.00074 0.00204 0.00088
F10 0.00111 -0.00172 -0.00386
F11 -0.00030 0.00013 0.00152
F12 -0.00052 0.00068 0.00123
F13 -0.00005 0.00045 -0.00101
F14 -0.00049 -0.00034 -0.00015
F15 0.00107 0.00143 -0.00150
F16 -0.00010 0.00012 0.00120
F17 -0.00038 -0.00166 0.00457
F18 0.00021 0.01940 0.00092
F19 0.00137 0.01148 0.00579
F20 0.00071 0.00432 -0.00299
F21 0.00108 -0.00262 0.00093
F22 -0.01376 0.00353 -0.00006
F23 0.02744 -0.10275 -0.03031
F24 0.00056 0.00216 0.00012
F25 0.00342 0.00249 0.00174
F26 -0.00027 -0.00214 0.00363
F27 -0.00035 0.00044 -0.00019
F28 -0.00158 0.00442 -0.00001
F29 -0.00001 -0.00058 -0.00030
F30 -0.00061 0.00128 0.00135
F31 0.00042 0.00236 0.00096
F32 0.00165 -0.00067 -0.00189
F33 -0.00017 -0.00083 0.00004
F34 0.00036 0.00025 0.00011
F35 0.00085 -0.00306 -0.00128
F36 -0.00025 0.00097 0.00117
Na1 0.00077 -0.00174 -0.00324
Na2 0.00033 0.00029 -0.00046
Na3 -0.00711 0.01104 -0.00224
Na4 -0.00029 -0.00244 0.00012
Na5 -0.00035 0.00015 0.00143
Na6 0.00005 -0.00153 -0.00175
Na7 -0.00028 -0.00040 0.00196
Si1 -0.00012 0.00615 -0.00345
Si2 -0.00112 -0.00210 -0.00457
Si3 -0.00252 -0.00522 0.00261
Si4 -0.00119 0.00357 -0.00057
Si5 -0.00047 -0.00047 0.00005
Si6 -0.00366 -0.01700 0.00275
K1 -0.00015 -0.00042 0.00062
K2 0.00111 0.00342 0.00029
K3 0.00046 -0.00097 -0.00222

F23 moved by 0.00223 -0.01483 0.00003; energy -51448.620283
Li1 -0.00121 0.00294 -0.00035
Li2 0.00716 -0.02208 0.00111
Li3 -0.00016 0.00288 -0.00020
Li4 0.00531 -0.01228 -0.00026
Li5 0.00148 0.00414 -0.00020
Li6 -0.00201 0.00100 0.00161
Li7 0.00285 -0.00008 0.00296
Li8 -0.00266 -0.03306 -0.02471
O1 -0.00061 0.00058 0.00076
O2 -0.00300 -0.00483 0.00096
O3 -0.00050 -0.00024 -0.00041
F1 0.00042 0.00134 0.00066
F2 0.00021 0.00128 -0.00085
F3 0.00107 -0.00043 -0.00035
F4 0.00031 -0.00304 -0.00019
F5 -0.00034 0.00017 0.00117
F6 -0.00112 -0.00121 -0.00120
F7 0.00037 -0.00007 0.00113
F8 0.00022 -0.00223 0.00183
F9 -0.00043 -0.00132 -0.00089
F10 -0.00130 0.00211 0.00283
F11 0.00041 -0.00003 -0.00050
F12 -0.00054 0.00093 -0.00043
F13 0.00024 0.00027 0.00084
F14 0.00016 -0.00027 0.00141
F15 0.00031 -0.00085 -0.00031
F16 -0.00010 0.00004 0.00037
F17 -0.00006 0.00076 -0.00365
F18 0.00061 -0.01937 -0.00099
F19 -0.00121 -0.01125 -0.00564
F20 -0.00095 -0.00530 0.00369
F21 -0.00045 0.00289 -0.00123
F22 0.01395 -0.00372 0.00022
F23 -0.02856 0.10373 0.02701
F24 -0.00106 -0.00163 -0.00010
F25 -0.00464 -0.00205 -0.00185
F26 0.00063 0.00235 -0.00419
F27 0.00085 -0.00077 0.00203
F28 0.00213 -0.00419 -0.00040
F29 -0.00017 -0.00090 0.00079
F30 0.00020 -0.00034 -0.00114
F31 -0.00051 -0.00300 -0.00178
F32 -0.00236 0.00053 0.00052
F33 -0.00013 -0.00054 0.00118
F34 -0.00016 -0.00173 0.00053
F35 -0.00064 0.00236 0.00232
F36 0.00016 0.00031 -0.00094
Na1 -0.00099 0.00047 0.00159
Na2 -0.00031 -0.00125 0.00046
Na3 0.00663 -0.01048 0.00335
Na4 0.00015 0.00104 -0.00037
Na5 0.00043 0.00014 -0.00255
Na6 0.00071 -0.00002 0.00152
Na7 0.00096 0.00109 -0.00151
Si1 0.00226 -0.00102 0.00102
Si2 0.00032 0.00106 0.00020
Si3 0.00438 0.00307 0.00033
Si4 0.00243 -0.00556 0.00079
Si5 -0.00143 0.00091 -0.00502
Si6 0.00157 0.01601 -0.00157
K1 -0.00060 0.00131 -0.00060
K2 -0.00049 -0.00077 -0.00167
K3 -0.00033 0.00011 0.00076

F23 moved by -0.00005 -0.00699 0.01327; energy -51448.620606
Li1 -0.00099 0.00227 -0.00064
Li2 0.00296 -0.01237 0.01018
Li3 -0.00035 0.00171 -0.00012
Li4 -0.01215 -0.00541 0.01567
Li5 0.00071 0.00179 0.00172
Li6 -0.00142 -0.00019 0.00187
Li7 -0.00103 -0.00339 -0.00060
Li8 0.00340 0.00992 0.02227
O1 -0.00253 -0.00156 0.00324
O2 -0.00182 -0.00327 -0.00066
O3 0.00145 0.00163 0.00324
F1 -0.00064 0.00055 0.00366
F2 0.00069 0.00155 0.00186
F3 0.00021 0.00013 -0.00178
F4 0.00034 -0.00105 -0.00070
F5 -0.00067 -0.00048 0.00145
F6 -0.00010 -0.00005 0.00018
F7 0.00007 0.00019 0.00190
F8 0.00013 -0.00120 0.00038
F9 0.00009 0.00027 -0.00066
F10 -0.00114 -0.00006 0.00578
F11 -0.00041 0.00089 0.00194
F12 -0.00025 0.00174 0.00064
F13 0.00040 0.00002 0.00258
F14 0.00018 -0.00093 0.00197
F15 0.00040 -0.00060 -0.00112
F16 -0.00012 0.00054 0.00157
F17 -0.00084 0.00211 0.00146
F18 0.00090 -0.00722 -0.00304
F19 0.00000 0.00082 -0.00355
F20 -0.00045 -0.00569 0.00156
F21 0.00273 0.00264 -0.00128
F22 0.00641 -0.00162 -0.00463
F23 -0.00526 0.02221 -0.05967
F24 -0.00061 -0.00044 -0.00064
F25 0.00059 0.00216 -0.00287
F26 -0.00337 0.00229 0.00584
F27 0.00076 -0.00106 0.00242
F28 0.00112 -0.00173 -0.00076
F29 -0.00021 -0.00207 0.00295
F30 -0.00019 0.00121 0.00050
F31 -0.00020 -0.00122 -0.00129
F32 -0.00331 -0.00250 -0.00239
F33 -0.00012 -0.00178 0.00162
F34 0.00020 -0.00121 0.00105
F35 0.00086 0.00202 0.01136
F36 -0.00045 0.00169 0.00192
Na1 0.00004 -0.00217 -0.00095
Na2 0.00042 -0.00112 -0.00084
Na3 0.00634 -0.00690 0.00949
Na4 0.00012 0.00020 -0.00013
Na5 0.00056 0.00222 -0.00332
Na6 0.00022 -0.00181 -0.00021
Na7 0.00104 0.00257 -0.00146
Si1 0.00334 -0.00230 -0.01163
Si2 -0.00163 -0.00194 -0.00453
Si3 0.00201 0.00090 0.00728
Si4 0.00262 -0.00289 -0.01106
Si5 -0.00003 0.00305 -0.00740
Si6 -0.00051 0.00604 0.00163
K1 -0.00036 0.00133 -0.00114
K2 -0.00064 0.00089 -0.00112
K3 0.00027 -0.00138 -0.00103

F23 moved by 0.00005 0.00699 -0.01327; energy -51448.620616
Li1 0.00027 -0.00131 0.00101
Li2 -0.00305 0.01196 -0.01065
Li3 -0.00059 0.00008 -0.00012
Li4 0.01359 0.00546 -0.01463
Li5 -0.00010 -0.00184 -0.00094
Li6 -0.00027 0.00061 -0.00124
Li7 0.00098 0.00333 -0.00101
Li8 -0.00171 -0.00855 -0.02216
O1 0.00195 0.00141 -0.00275
O2 -0.00072 0.00009 0.00121
O3 -0.00114 -0.00213 -0.00193
F1 0.00109 -0.00054 -0.00237
F2 -0.00045 -0.00133 -0.00137
F3 0.00021 -0.00048 0.00159
F4 0.00036 0.00168 -0.00022
F5 0.00064 0.00122 -0.00086
F6 -0.00020 -0.00090 -0.00025
F7 0.00054 0.00070 0.00021
F8 0.00008 0.00153 0.00016
F9 0.00021 0.00044 0.00064
F10 0.00096 0.00047 -0.00694
F11 0.00051 -0.00078 -0.00091
F12 -0.00081 -0.00014 0.00017
F13 -0.00022 0.00069 -0.00277
F14 -0.00051 0.00033 -0.00072
F15 0.00098 0.00120 -0.00069
F16 -0.00008 -0.00037 0.00001
F17 0.00040 -0.00297 -0.00060
F18 -0.00003 0.00670 0.00296
F19 0.00019 -0.00026 0.00385
F20 0.00022 0.00470 -0.00092
F21 -0.00212 -0.00241 0.00101
F22 -0.00649 0.00149 0.00474
F23 0.00441 -0.02198 0.05901
F24 0.00012 0.00098 0.00067
F25 -0.00187 -0.00173 0.00271
F26 0.00382 -0.00218 -0.00651
F27 -0.00027 0.00073 -0.00060
F28 -0.00055 0.00192 0.00035
F29 0.00002 0.00060 -0.00242
F30 -0.00023 -0.00028 -0.00027
F31 0.00009 0.00056 0.00044
F32 0.00261 0.00239 0.00106
F33 -0.00018 0.00042 -0.00040
F34 0.00001 -0.00027 -0.00040
F35 -0.00060 -0.00267 -0.01003
F36 0.00036 -0.00042 -0.00171
Na1 -0.00024 0.00091 -0.00073
Na2 -0.00041 0.00017 0.00084
Na3 -0.00683 0.00751 -0.00827
Na4 -0.00025 -0.00160 -0.00010
Na5 -0.00048 -0.00191 0.00221
Na6 0.00054 0.00026 0.00000
Na7 -0.00037 -0.00192 0.00191
Si1 -0.00114 0.00731 0.00911
Si2 0.00081 0.00089 0.00012
Si3 -0.00013 -0.00309 -0.00439
Si4 -0.00143 0.00096 0.01142
Si5 -0.00188 -0.00262 0.00247
Si6 -0.00150 -0.00691 -0.00051
K1 -0.00040 -0.00045 0.00114
K2 0.00126 0.00176 -0.00024
K3 -0.00015 0.00053 -0.00042

F24 moved by 0.01500 0.00000 0.00003; energy -51448.620224
Li1 -0.00345 0.00143 -0.00041
Li2 -0.00457 -0.00175 -0.00067
Li3 0.01728 0.01256 0.00807
Li4 -0.00061 0.00059 0.00008
Li5 0.04138 -0.00201 0.00382
Li6 0.01433 -0.00729 0.00379
Li7 0.00091 -0.00333 0.00294
Li8 0.00047 0.00010 -0.00004
O1 0.00018 0.00010 0.00001
O2 -0.00212 0.00264 -0.00011
O3 0.00105 0.00040 0.00207
F1 0.00032 0.00030 0.00085
F2 0.00046 0.00060 -0.00014
F3 -0.00005 -0.00052 0.00008
F4 0.01593 0.01037 -0.00033
F5 -0.00114 0.00016 -0.00006
F6 -0.00369 -0.00051 -0.00457
F7 0.00016 0.00036 0.00038
F8 0.00199 0.00113 0.00091
F9 -0.00142 -0.00009 -0.00015
F10 0.00010 0.00042 -0.00036
F11 0.00059 -0.00003 0.00023
F12 -0.00158 0.00086 0.00087
F13 0.00063 0.00012 0.00072
F14 -0.00038 -0.00042 0.00040
F15 -0.00114 -0.00201 -0.00057
F16 -0.00061 -0.00023 0.00040
F17 0.00009 -0.00030 0.00050
F18 0.00148 -0.00029 -0.00021
F19 0.00972 0.00418 -0.00389
F20 0.00633 0.00130 0.00502
F21 -0.00253 0.00058 -0.00038
F22 0.00404 -0.00397 -0.00006
F23 0.00069 0.00089 -0.00031
F24 -0.11472 -0.00996 -0.00570
F25 -0.00081 0.00047 -0.00045
F26 0.00095 0.00013 -0.00015
F27 0.00107 -0.00039 -0.00022
F28 0.00747 -0.00265 -0.00095
F29 0.00023 -0.00056 0.00046
F30 0.00035 -0.00073 0.00853
F31 0.00177 0.00063 -0.00122
F32 -0.00101 -0.00003 -0.00051
F33 -0.00031 -0.00067 0.00049
F34 -0.00119 -0.00066 0.00200
F35 0.00042 0.00001 0.00081
F36 0.00044 0.00045 0.00005
Na1 -0.00264 -0.00031 -0.00068
Na2 0.00031 0.00013 -0.00028
Na3 0.00021 -0.00011 0.00080
Na4 0.01324 0.00576 -0.01560
Na5 0.00019 -0.00040 -0.00209
Na6 0.00038 -0.00098 0.00003
Na7 0.00022 -0.00014 -0.00022
Si1 -0.00049 0.00181 -0.00179
Si2 0.00587 -0.00142 -0.00609
Si3 0.00571 -0.00131 0.00163
Si4 -0.00107 -0.00126 -0.00038
Si5 -0.00037 0.00062 -0.00087
Si6 -0.01176 -0.00807 0.00315
K1 -0.00034 0.00124 0.00096
K2 0.00072 0.00216 0.00018
K3 0.00012 -0.00013 -0.00082

F24 moved by -0.01500 0.00000 -0.00003; energy -51448.620251
Li1 0.00273 -0.00048 0.00074
Li2 0.00413 0.00248 0.00008
Li3 -0.01837 -0.01151 -0.00882
Li4 0.00152 -0.00047 0.00102
Li5 -0.03623 0.00156 -0.00258
Li6 -0.01638 0.00854 -0.00348
Li7 -0.00090 0.00327 -0.00451
Li8 0.00119 0.00081 0.00014
O1 -0.00077 -0.00025 0.00048
O2 -0.00037 -0.00582 0.00065
O3 -0.00074 -0.00092 -0.00076
F1 0.00014 -0.00031 0.00043
F2 -0.00023 -0.00036 0.00062
F3 0.00047 0.00019 -0.00028
F4 -0.01563 -0.00998 -0.00062
F5 0.00112 0.00058 0.00063
F6 0.00335 -0.00045 0.00454
F7 0.00045 0.00053 0.00173
F8 -0.00178 -0.00084 -0.00042
F9 0.00173 0.00086 0.00012
F10 -0.00029 -0.00001 -0.00069
F11 -0.00049 0.00014 0.00080
F12 0.00052 0.00074 -0.00006
F13 -0.00045 0.00060 -0.00089
F14 0.00005 -0.00019 0.00085
F15 0.00251 0.00264 -0.00124
F16 0.00042 0.00040 0.00118
F17 -0.00052 -0.00058 0.00040
F18 -0.00058 -0.00021 0.00007
F19 -0.00939 -0.00360 0.00408
F20 -0.00650 -0.00221 -0.00428
F21 0.00313 -0.00039 0.00009
F22 -0.00403 0.00382 0.00021
F23 -0.00127 -0.00104 -0.00051
F24 0.11043 0.01111 0.00553
F25 -0.00042 0.00001 0.00032
F26 -0.00058 0.00005 -0.00046
F27 -0.00056 0.00006 0.00206
F28 -0.00689 0.00281 0.00056
F29 -0.00041 -0.00092 0.00005
F30 -0.00075 0.00168 -0.00838
F31 -0.00185 -0.00130 0.00040
F32 0.00030 -0.00007 -0.00084
F33 0.00001 -0.00070 0.00073
F34 0.00141 -0.00081 -0.00133
F35 -0.00021 -0.00070 0.00031
F36 -0.00053 0.00083 0.00017
Na1 0.00242 -0.00095 -0.00096
Na2 -0.00030 -0.00108 0.00028
Na3 -0.00001 0.00036 0.00068
Na4 -0.01345 -0.00743 0.01602
Na5 -0.00010 0.00070 0.00098
Na6 0.00037 -0.00058 -0.00025
Na7 0.00045 0.00082 0.00067
Si1 0.00265 0.00327 -0.00069
Si2 -0.00673 0.00040 0.00164
Si3 -0.00388 -0.00098 0.00130
Si4 0.00231 -0.00074 0.00068
Si5 -0.00156 -0.00019 -0.00407
Si6 0.00968 0.00733 -0.00202
K1 -0.00041 -0.00035 -0.00095
K2 -0.00012 0.00051 -0.00157
K3 0.00001 -0.00073 -0.00064

F24 moved by -0.00223 0.01483 -0.00003; energy -51448.620513
Li1 -0.00004 0.00219 0.00111
Li2 0.00011 0.00096 -0.00093
Li3 0.00886 0.02688 0.01012
Li4 0.00101 -0.00242 0.00116
Li5 -0.00814 0.01133 -0.00044
Li6 -0.01183 0.02479 -0.00552
Li7 -0.00372 -0.00004 0.00396
Li8 0.00056 -0.00124 -0.00004
O1 -0.00016 0.00031 0.00005
O2 0.00311 0.00224 0.00030
O3 0.00003 -0.00113 0.00020
F1 0.00074 0.00056 0.00141
F2 0.00065 0.00041 -0.00076
F3 -0.00089 0.00298 -0.00073
F4 0.00244 -0.00296 0.00007
F5 -0.00070 -0.00066 0.00220
F6 0.00024 -0.00376 -0.00030
F7 0.00055 -0.00060 0.00013
F8 0.00042 0.00024 0.00135
F9 0.00084 0.00540 -0.00230
F10 -0.00006 0.00095 -0.00060
F11 -0.00010 -0.00002 0.00069
F12 -0.00013 0.00062 -0.00072
F13 -0.00003 0.00027 -0.00070
F14 -0.00025 0.00002 0.00091
F15 0.00082 0.00774 -0.00046
F16 -0.00021 -0.00008 0.00127
F17 -0.00028 0.00035 0.00007
F18 0.00119 0.00173 -0.00049
F19 0.00314 -0.00260 -0.00083
F20 0.00096 -0.00363 0.00100
F21 0.00088 0.00769 -0.00531
F22 -0.00535 0.00322 0.00074
F23 0.00003 0.00173 -0.00018
F24 0.00745 -0.07608 0.00957
F25 0.00019 0.00276 -0.00079
F26 -0.00032 0.00081 -0.00144
F27 0.00013 -0.00102 0.00135
F28 -0.00275 0.00072 -0.00044
F29 -0.00005 -0.00096 0.00100
F30 -0.00117 -0.00217 -0.00564
F31 0.00017 -0.00063 -0.00186
F32 0.00011 0.00347 0.00020
F33 -0.00036 -0.00023 0.00136
F34 0.00050 -0.00314 0.00365
F35 -0.00018 0.00013 0.00107
F36 0.00010 0.00050 -0.00071
Na1 0.00041 0.00039 -0.00013
Na2 0.00064 -0.00141 0.00191
Na3 -0.00021 -0.00301 0.00042
Na4 0.00424 0.00877 -0.00901
Na5 -0.00035 0.00044 -0.00141
Na6 -0.00007 -0.00121 0.00129
Na7 -0.00005 -0.00064 -0.00113
Si1 0.00113 0.00166 -0.00233
Si2 -0.00210 0.00574 -0.00093
Si3 -0.00146 -0.01494 0.00305
Si4 0.00053 -0.00234 0.00232
Si5 -0.00023 0.00154 -0.00377
Si6 -0.00310 -0.00065 0.00081
K1 0.00034 0.00012 -0.00240
K2 0.00109 -0.00117 -0.00318
K3 0.00048 -0.00096 0.00069

F24 moved by 0.00223 -0.01483 0.00003; energy -51448.620512
Li1 -0.00067 -0.00126 -0.00074
Li2 -0.00053 -0.00016 0.00034
Li3 -0.01089 -0.02622 -0.01146
Li4 -0.00007 0.00256 -0.00005
Li5 0.00876 -0.01125 0.00121
Li6 0.00858 -0.02222 0.00514
Li7 0.00363 0.00004 -0.00552
Li8 0.00110 0.00216 0.00013
O1 -0.00043 -0.00047 0.00043
O2 -0.00572 -0.00540 0.00023
O3 0.00028 0.00061 0.00112
F1 -0.00027 -0.00057 -0.00013
F2 -0.00041 -0.00018 0.00124
F3 0.00132 -0.00333 0.00055
F4 -0.00165 0.00369 -0.00099
F5 0.00068 0.00139 -0.00162
F6 -0.00054 0.00280 0.00030
F7 0.00006 0.00149 0.00197
F8 -0.00021 0.00010 -0.00083
F9 -0.00054 -0.00472 0.00234
F10 -0.00012 -0.00055 -0.00046
F11 0.00020 0.00013 0.00034
F12 -0.00093 0.00097 0.00154
F13 0.00021 0.00046 0.00051
F14 -0.00009 -0.00063 0.00033
F15 0.00057 -0.00727 -0.00138
F16 0.00002 0.00026 0.00033
F17 -0.00015 -0.00123 0.00083
F18 -0.00030 -0.00220 0.00036
F19 -0.00300 0.00303 0.00113
F20 -0.00123 0.00266 -0.00037
F21 -0.00027 -0.00734 0.00490
F22 0.00528 -0.00341 -0.00058
F23 -0.00060 -0.00191 -0.00064
F24 -0.00520 0.07538 -0.00747
F25 -0.00144 -0.00229 0.00067
F26 0.00069 -0.00064 0.00083
F27 0.00035 0.00068 0.00046
F28 0.00334 -0.00049 0.00003
F29 -0.00013 -0.00052 -0.00049
F30 0.00077 0.00306 0.00589
F31 -0.00028 -0.00001 0.00102
F32 -0.00084 -0.00359 -0.00155
F33 0.00006 -0.00113 -0.00015
F34 -0.00029 0.00168 -0.00301
F35 0.00038 -0.00083 0.00006
F36 -0.00019 0.00077 0.00092
Na1 -0.00061 -0.00163 -0.00154
Na2 -0.00062 0.00046 -0.00188
Na3 0.00038 0.00325 0.00106
Na4 -0.00444 -0.01002 0.00883
Na5 0.00042 -0.00013 0.00032
Na6 0.00084 -0.00035 -0.00152
Na7 0.00074 0.00131 0.00158
Si1 0.00103 0.00343 -0.00018
Si2 0.00126 -0.00679 -0.00354
Si3 0.00337 0.01276 -0.00015
Si4 0.00071 0.00035 -0.00199
Si5 -0.00168 -0.00111 -0.00113
Si6 0.00111 -0.00037 0.00033
K1 -0.00111 0.00076 0.00242
K2 -0.00047 0.00383 0.00176
K3 -0.00036 0.00009 -0.00215

F24 moved by -0.00005 -0.00699 0.01327; energy -51448.620404
Li1 -0.00073 0.00065 -0.00058
Li2 -0.00044 -0.00039 0.00210
Li3 0.00225 -0.00003 0.01131
Li4 0.00020 0.00131 0.00086
Li5 0.00328 -0.00535 0.00979
Li6 0.00588 -0.01454 0.01402
Li7 0.00456 0.00410 -0.00462
Li8 0.00103 0.00120 0.00006
O1 -0.00111 -0.00075 0.00188
O2 -0.00312 -0.00308 -0.00216
O3 0.00199 0.00106 0.00359
F1 0.00053 0.00069 0.00117
F2 -0.00090 -0.00118 0.00162
F3 0.00098 -0.00191 -0.00054
F4 -0.00086 0.00187 -0.00373
F5 -0.00133 0.00158 0.00384
F6 -0.00099 0.00045 0.01114
F7 -0.00032 0.00010 0.00363
F8 -0.00026 0.00018 -0.00125
F9 -0.00046 -0.00595 -0.00004
F10 -0.00029 -0.00041 -0.00003
F11 -0.00027 0.00066 0.00154
F12 -0.00047 -0.00084 0.00344
F13 0.00056 -0.00033 0.00172
F14 0.00012 -0.00044 0.00226
F15 0.00113 -0.00114 -0.00300
F16 -0.00026 0.00115 0.00333
F17 0.00004 -0.00087 0.00142
F18 0.00009 -0.00150 -0.00025
F19 -0.00548 0.00012 -0.00129
F20 0.00391 0.00216 0.00004
F21 0.00023 -0.00711 0.00171
F22 0.00185 -0.00073 -0.00257
F23 -0.00059 -0.00093 -0.00114
F24 0.00162 0.04326 -0.07957
F25 -0.00139 -0.00139 0.00002
F26 0.00055 -0.00107 0.00064
F27 -0.00050 0.00046 0.00261
F28 0.00234 -0.00070 -0.00146
F29 0.00010 0.00013 0.00046
F30 0.00480 -0.00064 0.01018
F31 -0.00094 -0.00116 -0.00079
F32 -0.00035 -0.00164 -0.00140
F33 -0.00069 0.00051 0.00178
F34 0.00100 0.00222 0.00095
F35 0.00013 0.00019 0.00119
F36 -0.00011 -0.00003 0.00113
Na1 -0.00071 -0.00072 -0.00155
Na2 -0.00061 0.00159 -0.00199
Na3 0.00044 0.00196 0.00128
Na4 -0.01800 -0.01653 0.03568
Na5 -0.00074 -0.00103 -0.00208
Na6 0.00077 0.00055 -0.00191
Na7 0.00025 -0.00020 0.00059
Si1 -0.00015 0.00055 -0.00416
Si2 -0.00370 -0.00490 -0.01499
Si3 0.00176 0.00692 0.00578
Si4 0.00124 0.00215 -0.00368
Si5 0.00157 -0.00081 -0.00902
Si6 -0.00012 0.00063 0.00416
K1 0.00016 -0.00134 -0.00009
K2 0.00054 0.00044 -0.00038
K3 -0.00019 0.00076 -0.00272

F24 moved by 0.00005 0.00699 -0.01327; energy -51448.620415
Li1 0.00002 0.00029 0.00095
Li2 0.00002 0.00117 -0.00268
Li3 -0.00307 0.00194 -0.01135
Li4 0.00072 -0.00117 0.00023
Li5 -0.00289 0.00535 -0.00909
Li6 -0.00844 0.01620 -0.01372
Li7 -0.00468 -0.00419 0.00305
Li8 0.00063 -0.00028 0.00004
O1 0.00051 0.00060 -0.00138
O2 0.00057 -0.00007 0.00267
O3 -0.00170 -0.00160 -0.00230
F1 -0.00006 -0.00070 0.00011
F2 0.00114 0.00143 -0.00113
F3 -0.00055 0.00156 0.00034
F4 0.00166 -0.00117 0.00280
F5 0.00130 -0.00081 -0.00323
F6 0.00075 -0.00144 -0.01150
F7 0.00091 0.00080 -0.00150
F8 0.00047 0.00016 0.00178
F9 0.00076 0.00660 0.00001
F10 0.00010 0.00082 -0.00101
F11 0.00037 -0.00055 -0.00051
F12 -0.00060 0.00245 -0.00265
F13 -0.00038 0.00105 -0.00190
F14 -0.00045 -0.00016 -0.00100
F15 0.00026 0.00179 0.00117
F16 0.00006 -0.00099 -0.00177
F17 -0.00048 -0.00001 -0.00052
F18 0.00080 0.00103 0.00011
F19 0.00570 0.00035 0.00160
F20 -0.00412 -0.00309 0.00058
F21 0.00036 0.00746 -0.00202
F22 -0.00184 0.00051 0.00274
F23 0.00001 0.00076 0.00032
F24 0.00063 -0.04322 0.07756
F25 0.00015 0.00186 -0.00017
F26 -0.00019 0.00125 -0.00123
F27 0.00097 -0.00078 -0.00079
F28 -0.00178 0.00093 0.00104
F29 -0.00028 -0.00161 0.00006
F30 -0.00538 0.00161 -0.01017
F31 0.00081 0.00051 -0.00008
F32 -0.00036 0.00154 0.00005
F33 0.00039 -0.00186 -0.00055
F34 -0.00080 -0.00373 -0.00027
F35 0.00008 -0.00089 -0.00008
F36 0.00002 0.00131 -0.00092
Na1 0.00051 -0.00053 -0.00013
Na2 0.00062 -0.00256 0.00200
Na3 -0.00026 -0.00172 0.00019
Na4 0.01611 0.01409 -0.03328
Na5 0.00081 0.00132 0.00098
Na6 0.00001 -0.00210 0.00169
Na7 0.00043 0.00086 -0.00015
Si1 0.00232 0.00455 0.00169
Si2 0.00292 0.00394 0.01064
Si3 0.00011 -0.00916 -0.00276
Si4 0.00000 -0.00416 0.00397
Si5 -0.00344 0.00122 0.00405
Si6 -0.00190 -0.00161 -0.00297
K1 -0.00091 0.00223 0.00008
K2 0.00007 0.00223 -0.00100
K3 0.00031 -0.00161 0.00127

F25 moved by 0.01500 0.00000 0.00003; energy -51448.619680
Li1 -0.00084 0.00068 0.00032
Li2 0.00015 -0.00131 -0.00061
Li3 0.00074 0.00045 0.00057
Li4 0.00413 -0.00034 -0.00248
Li5 -0.00047 -0.00078 0.00053
Li6 -0.00047 0.00049 0.00051
Li7 -0.00055 -0.00004 -0.00093
Li8 0.02543 0.00872 -0.00025
O1 -0.00086 -0.00037 -0.00017
O2 -0.01047 -0.00941 0.00758
O3 -0.00173 -0.00069 -0.00219
F1 0.00236 0.00113 0.00056
F2 0.00040 0.00012 0.00034
F3 0.06520 -0.00038 -0.02196
F4 0.00026 0.00005 -0.00029
F5 0.00000 0.00045 0.00044
F6 -0.00017 -0.00044 -0.00012
F7 -0.00025 0.00057 0.00131
F8 0.00008 -0.00034 0.00087
F9 0.01140 0.03407 0.00223
F10 -0.00017 0.00023 -0.00031
F11 0.00103 0.00016 -0.00084
F12 -0.00125 0.00030 0.00053
F13 0.00030 0.00036 -0.00001
F14 -0.00027 -0.00022 0.00017
F15 0.00049 0.00390 -0.00499
F16 -0.00087 0.00007 0.00153
F17 0.00654 0.00132 -0.00607
F18 0.00905 -0.00589 0.00508
F19 0.00035 0.00075 0.00032
F20 0.00031 0.00030 0.00032
F21 0.00095 -0.00078 -0.00055
F22 -0.00154 -0.00008 0.00031
F23 0.00358 0.00454 0.00342
F24 -0.00044 0.00105 -0.00044
F25 -0.18667 -0.06431 0.06285
F26 -0.00021 -0.00025 -0.00029
F27 -0.00019 -0.00014 0.00062
F28 0.00225 -0.00094 -0.00026
F29 0.00034 0.00004 -0.00093
F30 -0.00055 0.00012 -0.00045
F31 0.00022 -0.00308 0.00028
F32 -0.00495 -0.00192 -0.01585
F33 -0.00051 -0.00046 0.00054
F34 -0.00050 -0.00029 -0.00019
F35 0.00237 0.00413 -0.00473
F36 0.00031 -0.00018 -0.00043
Na1 -0.00019 -0.00039 -0.00051
Na2 0.00015 0.00014 0.00049
Na3 -0.00410 0.00107 0.00171
Na4 0.00159 -0.00192 -0.00021
Na5 -0.00052 -0.00066 -0.00041
Na6 0.00411 0.00187 0.00149
Na7 0.00125 -0.00030 0.00064
Si1 -0.00216 -0.00075 0.00709
Si2 0.00265 -0.00023 -0.00104
Si3 0.07318 0.02203 -0.02583
Si4 0.00064 -0.00004 0.00032
Si5 0.00009 -0.00031 -0.00187
Si6 -0.00110 0.00713 -0.00388
K1 -0.00103 -0.00008 0.00078
K2 0.00372 0.00135 -0.00153
K3 -0.00276 -0.00033 -0.00319

F25 moved by -0.01500 0.00000 -0.00003; energy -51448.619705
Li1 0.00012 0.00026 0.00003
Li2 -0.00060 0.00210 0.00003
Li3 -0.00165 0.00138 -0.00082
Li4 -0.00326 0.00044 0.00357
Li5 0.00109 0.00073 0.00023
Li6 -0.00123 -0.00005 0.00013
Li7 0.00050 -0.00002 -0.00064
Li8 -0.02672 -0.00915 0.00043
O1 0.00027 0.00023 0.00067
O2 0.00816 0.00585 -0.00675
O3 0.00208 0.00018 0.00352
F1 -0.00191 -0.00116 0.00073
F2 -0.00016 0.00012 0.00015
F3 -0.06214 0.00001 0.02083
F4 0.00048 0.00053 -0.00065
F5 -0.00003 0.00029 0.00015
F6 -0.00014 -0.00052 0.00004
F7 0.00085 0.00031 0.00080
F8 0.00018 0.00068 -0.00035
F9 -0.01113 -0.03281 -0.00220
F10 -0.00001 0.00018 -0.00074
F11 -0.00094 -0.00005 0.00191
F12 0.00019 0.00130 0.00027
F13 -0.00012 0.00036 -0.00017
F14 -0.00007 -0.00039 0.00109
F15 0.00083 -0.00329 0.00317
F16 0.00067 0.00010 0.00004
F17 -0.00715 -0.00226 0.00717
F18 -0.00842 0.00563 -0.00541
F19 -0.00016 -0.00028 -0.00004
F20 -0.00053 -0.00126 0.00033
F21 -0.00036 0.00101 0.00023
F22 0.00155 -0.00010 -0.00016
F23 -0.00416 -0.00480 -0.00430
F24 -0.00005 -0.00054 0.00047
F25 0.18405 0.06302 -0.05902
F26 0.00059 0.00043 -0.00031
F27 0.00068 -0.00019 0.00120
F28 -0.00169 0.00117 -0.00015
F29 -0.00052 -0.00153 0.00145
F30 0.00014 0.00081 0.00067
F31 -0.00030 0.00247 -0.00115
F32 0.00402 0.00184 0.01473
F33 0.00021 -0.00090 0.00068
F34 0.00070 -0.00120 0.00085
F35 -0.00215 -0.00491 0.00591
F36 -0.00040 0.00147 0.00065
Na1 -0.00002 -0.00086 -0.00117
Na2 -0.00013 -0.00110 -0.00049
Na3 0.00430 -0.00081 -0.00018
Na4 -0.00173 0.00054 -0.00002
Na5 0.00060 0.00097 -0.00070
Na6 -0.00340 -0.00344 -0.00169
Na7 -0.00058 0.00097 -0.00023
Si1 0.00430 0.00591 -0.00971
Si2 -0.00349 -0.00080 -0.00337
Si3 -0.06889 -0.02119 0.02501
Si4 0.00058 -0.00197 -0.00003
Si5 -0.00198 0.00074 -0.00309
Si6 -0.00123 -0.00816 0.00517
K1 0.00028 0.00098 -0.00077
K2 -0.00304 0.00121 0.00018
K3 0.00292 -0.00055 0.00173

F25 moved by -0.00223 0.01483 -0.00003; energy -51448.620161
Li1 0.00006 -0.00127 -0.00065
Li2 -0.00102 -0.00243 -0.00074
Li3 -0.00202 -0.00224 0.00172
Li4 -0.00010 -0.00260 -0.00638
Li5 -0.00014 -0.00178 0.00066
Li6 -0.00010 -0.00167 -0.00024
Li7 -0.00013 -0.00070 -0.00122
Li8 0.00297 0.00768 0.00028
O1 -0.00042 0.00021 0.00080
O2 -0.00851 0.02564 -0.03149
O3 -0.00046 -0.00151 -0.00158
F1 0.00076 -0.00021 -0.00037
F2 0.00015 0.00013 0.00077
F3 -0.01097 -0.01107 0.00345
F4 -0.00114 0.00449 -0.00044
F5 0.00003 0.00191 0.00000
F6 -0.00005 -0.00032 -0.00051
F7 -0.00012 0.00211 0.00224
F8 -0.00291 0.00019 -0.00191
F9 0.03048 0.03592 0.00213
F10 -0.00004 -0.00015 -0.00021
F11 0.00044 -0.00034 -0.00023
F12 -0.00066 -0.00012 0.00091
F13 0.00025 0.00065 0.00055
F14 -0.00021 0.00001 0.00075
F15 0.00357 -0.00173 -0.00350
F16 0.00010 -0.00061 -0.00123
F17 0.00065 -0.00319 0.00022
F18 -0.00421 -0.00339 -0.00057
F19 0.00029 0.00165 0.00031
F20 0.00018 0.00141 0.00046
F21 0.00015 0.00063 0.00065
F22 -0.00069 0.00379 0.00184
F23 0.00494 0.00237 0.00285
F24 0.00002 0.00270 -0.00038
F25 -0.03739 -0.13038 0.04829
F26 0.00047 0.00010 0.00112
F27 0.00023 0.00112 0.00118
F28 -0.00021 0.00061 -0.00043
F29 0.00025 0.00000 -0.00187
F30 -0.00044 0.00096 -0.00019
F31 -0.00274 0.00225 0.00091
F32 -0.00322 -0.00874 0.01145
F33 -0.00022 0.00013 -0.00008
F34 0.00051 0.00080 -0.00190
F35 0.00581 0.00315 -0.00716
F36 -0.00026 0.00079 0.00097
Na1 -0.00010 -0.00113 -0.00068
Na2 0.00012 -0.00060 -0.00089
Na3 0.00003 0.00174 -0.00001
Na4 0.00058 -0.00449 -0.00116
Na5 -0.00022 -0.00106 -0.00027
Na6 0.00024 0.00474 0.00026
Na7 0.00020 0.00160 0.00234
Si1 -0.00282 0.00614 0.00582
Si2 -0.00001 -0.00020 0.00121
Si3 0.01384 0.07146 -0.02281
Si4 0.00021 -0.00093 -0.00216
Si5 -0.00062 -0.00319 -0.00282
Si6 0.01401 -0.00349 -0.00049
K1 -0.00038 0.00030 0.00143
K2 0.00167 0.00072 0.00099
K3 -0.00082 0.00141 -0.00201

F25 moved by 0.00223 -0.01483 0.00003; energy -51448.620163
Li1 -0.00077 0.00222 0.00101
Li2 0.00061 0.00321 0.00017
Li3 0.00108 0.00404 -0.00196
Li4 0.00103 0.00271 0.00758
Li5 0.00075 0.00174 0.00010
Li6 -0.00162 0.00211 0.00090
Li7 0.00008 0.00064 -0.00035
Li8 -0.00126 -0.00675 -0.00015
O1 -0.00019 -0.00037 -0.00029
O2 0.00585 -0.02829 0.03117
O3 0.00076 0.00101 0.00288
F1 -0.00030 0.00022 0.00166
F2 0.00009 0.00011 -0.00028
F3 0.01093 0.01086 -0.00353
F4 0.00184 -0.00388 -0.00048
F5 -0.00006 -0.00118 0.00061
F6 -0.00025 -0.00063 0.00043
F7 0.00072 -0.00123 -0.00011
F8 0.00311 0.00012 0.00243
F9 -0.02914 -0.03422 -0.00202
F10 -0.00014 0.00056 -0.00083
F11 -0.00035 0.00046 0.00126
F12 -0.00040 0.00173 -0.00011
F13 -0.00006 0.00007 -0.00072
F14 -0.00011 -0.00062 0.00052
F15 -0.00218 0.00228 0.00170
F16 -0.00030 0.00079 0.00282
F17 -0.00105 0.00236 0.00063
F18 0.00509 0.00286 0.00045
F19 -0.00011 -0.00117 -0.00004
F20 -0.00041 -0.00236 0.00019
F21 0.00045 -0.00038 -0.00096
F22 0.00070 -0.00404 -0.00173
F23 -0.00561 -0.00254 -0.00372
F24 -0.00050 -0.00218 0.00041
F25 0.03374 0.12806 -0.04630
F26 -0.00009 0.00009 -0.00172
F27 0.00026 -0.00146 0.00066
F28 0.00078 -0.00042 0.00002
F29 -0.00043 -0.00148 0.00240
F30 0.00002 -0.00003 0.00041
F31 0.00259 -0.00285 -0.00175
F32 0.00241 0.00879 -0.01246
F33 -0.00008 -0.00151 0.00131
F34 -0.00030 -0.00228 0.00255
F35 -0.00574 -0.00395 0.00845
F36 0.00018 0.00048 -0.00076
Na1 -0.00010 -0.00013 -0.00098
Na2 -0.00011 -0.00037 0.00088
Na3 0.00018 -0.00151 0.00147
Na4 -0.00071 0.00310 0.00093
Na5 0.00030 0.00137 -0.00085
Na6 0.00045 -0.00614 -0.00020
Na7 0.00047 -0.00091 -0.00191
Si1 0.00504 -0.00114 -0.00834
Si2 -0.00079 -0.00086 -0.00560
Si3 -0.00984 -0.07251 0.02342
Si4 0.00103 -0.00107 0.00245
Si5 -0.00127 0.00365 -0.00217
Si6 -0.01601 0.00270 0.00159
K1 -0.00038 0.00060 -0.00144
K2 -0.00094 0.00172 -0.00230
K3 0.00095 -0.00226 0.00057

F25 moved by -0.00005 -0.00699 0.01327; energy -51448.619641
Li1 -0.00046 0.00130 0.00108
Li2 0.00015 0.00191 0.00098
Li3 0.00138 0.00507 -0.00207
Li4 -0.00152 -0.00391 0.00393
Li5 0.00060 0.00129 0.00057
Li6 -0.00124 0.00086 0.00049
Li7 0.00005 -0.00020 -0.00125
Li8 0.00226 -0.00196 0.00694
O1 -0.00030 0.00026 0.00212
O2 0.00975 -0.04150 0.02839
O3 0.00066 -0.00022 0.00639
F1 -0.00141 -0.00105 0.00144
F2 0.00029 0.00077 0.00069
F3 -0.01493 0.00472 -0.00535
F4 0.00282 -0.00498 -0.00136
F5 -0.00010 -0.00084 0.00088
F6 0.00016 -0.00061 0.00154
F7 0.00029 0.00084 0.00113
F8 0.00369 -0.00026 0.00247
F9 -0.01038 -0.01210 -0.01044
F10 -0.00001 0.00099 0.00039
F11 -0.00113 -0.00004 0.00248
F12 0.00000 0.00180 0.00204
F13 0.00016 0.00058 0.00016
F14 0.00004 -0.00051 0.00213
F15 -0.00353 -0.00185 0.00095
F16 0.00023 -0.00010 0.00441
F17 -0.00695 -0.00045 0.00441
F18 0.00440 0.00185 -0.00214
F19 0.00008 -0.00042 0.00028
F20 -0.00029 -0.00192 -0.00034
F21 -0.00010 0.00109 -0.00016
F22 0.00040 -0.00126 -0.00216
F23 -0.00108 0.00035 -0.00401
F24 -0.00068 -0.00165 -0.00004
F25 0.08041 0.11259 -0.15536
F26 0.00070 0.00105 0.00058
F27 0.00016 -0.00108 0.00101
F28 0.00060 -0.00050 -0.00106
F29 -0.00070 -0.00279 0.00332
F30 -0.00015 0.00063 0.00210
F31 0.00093 -0.00043 -0.00524
F32 -0.01314 0.00742 0.03562
F33 0.00000 -0.00202 0.00179
F34 -0.00012 -0.00357 0.00410
F35 -0.00713 -0.00786 0.00924
F36 -0.00058 0.00219 0.00104
Na1 0.00008 -0.00077 -0.00218
Na2 0.00033 -0.00200 -0.00130
Na3 0.00141 -0.00149 0.00090
Na4 -0.00031 0.00124 0.00172
Na5 0.00042 0.00169 -0.00100
Na6 0.00067 -0.00638 0.00004
Na7 -0.00072 0.00090 -0.00413
Si1 0.00805 0.00481 -0.01274
Si2 -0.00220 0.00043 -0.01218
Si3 -0.02994 -0.05709 0.08724
Si4 0.00032 -0.00384 -0.00241
Si5 -0.00065 0.00232 -0.00541
Si6 -0.01936 0.00401 0.00927
K1 -0.00006 0.00165 -0.00251
K2 -0.00210 0.00353 0.00044
K3 -0.00038 -0.00257 0.00011

F25 moved by 0.00005 0.00699 -0.01327; energy -51448.619591
Li1 -0.00025 -0.00034 -0.00072
Li2 -0.00057 -0.00117 -0.00155
Li3 -0.00233 -0.00329 0.00182
Li4 0.00246 0.00398 -0.00294
Li5 0.00001 -0.00133 0.00018
Li6 -0.00046 -0.00043 0.00014
Li7 -0.00011 0.00013 -0.00034
Li8 -0.00054 0.00287 -0.00675
O1 -0.00031 -0.00043 -0.00163
O2 -0.01260 0.03967 -0.02880
O3 -0.00038 -0.00030 -0.00504
F1 0.00185 0.00104 -0.00017
F2 -0.00005 -0.00052 -0.00020
F3 0.01497 -0.00512 0.00539
F4 -0.00215 0.00565 0.00046
F5 0.00007 0.00157 -0.00028
F6 -0.00045 -0.00033 -0.00160
F7 0.00032 0.00004 0.00098
F8 -0.00352 0.00057 -0.00194
F9 0.01061 0.01259 0.01058
F10 -0.00018 -0.00059 -0.00142
F11 0.00122 0.00015 -0.00144
F12 -0.00105 -0.00018 -0.00122
F13 0.00001 0.00014 -0.00034
F14 -0.00037 -0.00010 -0.00088
F15 0.00495 0.00244 -0.00273
F16 -0.00041 0.00026 -0.00279
F17 0.00641 -0.00039 -0.00352
F18 -0.00350 -0.00241 0.00207
F19 0.00010 0.00091 0.00001
F20 0.00007 0.00097 0.00098
F21 0.00071 -0.00084 -0.00013
F22 -0.00041 0.00110 0.00230
F23 0.00057 -0.00043 0.00322
F24 0.00020 0.00217 0.00008
F25 -0.08872 -0.11906 0.16396
F26 -0.00034 -0.00087 -0.00117
F27 0.00033 0.00074 0.00081
F28 -0.00004 0.00068 0.00066
F29 0.00050 0.00130 -0.00279
F30 -0.00027 0.00031 -0.00187
F31 -0.00103 -0.00027 0.00442
F32 0.01287 -0.00789 -0.03811
F33 -0.00030 0.00064 -0.00057
F34 0.00033 0.00209 -0.00344
F35 0.00713 0.00690 -0.00794
F36 0.00048 -0.00092 -0.00083
Na1 -0.00028 -0.00050 0.00051
Na2 -0.00032 0.00104 0.00130
Na3 -0.00123 0.00172 0.00054
Na4 0.00016 -0.00262 -0.00196
Na5 -0.00034 -0.00138 -0.00010
Na6 0.00006 0.00488 -0.00009
Na7 0.00141 -0.00021 0.00458
Si1 -0.00578 0.00024 0.01021
Si2 0.00137 -0.00150 0.00771
Si3 0.03919 0.06138 -0.09174
Si4 0.00094 0.00185 0.00270
Si5 -0.00125 -0.00185 0.00048
Si6 0.01750 -0.00477 -0.00832
K1 -0.00070 -0.00075 0.00251
K2 0.00278 -0.00098 -0.00174
K3 0.00050 0.00169 -0.00153

F26 moved by 0.01500 0.00000 0.00003; energy -51448.620191
Li1 0.00049 0.00085 -0.00054
Li2 0.00180 0.00042 -0.00006
Li3 -0.00064 0.00135 -0.00031
Li4 0.00615 -0.00068 0.00211
Li5 -0.00019 -0.00028 0.00062
Li6 -0.00328 0.00202 -0.00135
Li7 -0.00421 -0.00261 0.00265
Li8 0.00139 0.00064 0.00029
O1 -0.00660 0.01411 -0.01429
O2 -0.00234 -0.00089 0.00044
O3 -0.00081 -0.00094 -0.00048
F1 0.00038 0.00007 0.00086
F2 0.04539 0.01206 0.03078
F3 0.00092 0.00009 0.00058
F4 -0.00020 -0.00030 -0.00033
F5 0.00053 0.00037 0.00027
F6 0.00196 0.00019 -0.00009
F7 0.00074 0.00028 0.00050
F8 -0.00023 -0.00042 -0.00038
F9 0.00036 0.00061 0.00043
F10 0.01493 -0.02582 0.00896
F11 -0.00047 0.00052 0.00071
F12 0.00114 0.00085 -0.00056
F13 -0.00167 -0.00119 0.00370
F14 0.00128 0.00025 0.00047
F15 0.00119 0.00100 -0.00093
F16 0.00024 0.00021 0.00079
F17 -0.00064 -0.00015 0.00040
F18 0.00020 -0.00058 -0.00024
F19 0.00041 0.00320 -0.00245
F20 -0.00035 -0.00071 0.00053
F21 0.00532 -0.00001 -0.00028
F22 -0.00021 -0.00162 0.00600
F23 -0.00073 -0.00060 -0.00472
F24 0.00052 -0.00014 0.00024
F25 -0.00102 0.00047 0.00065
F26 -0.11847 0.00800 -0.05347
F27 0.00015 -0.00025 -0.00019
F28 0.00014 0.00005 -0.00017
F29 -0.00041 -0.00150 0.00069
F30 0.00333 -0.00502 -0.00192
F31 -0.00037 -0.00046 -0.00010
F32 0.00036 0.00508 0.00300
F33 0.00045 0.00016 0.00055
F34 0.00051 -0.00144 0.00003
F35 -0.00034 -0.00033 0.00064
F36 -0.01060 0.00116 0.00057
Na1 0.00458 0.00175 0.00066
Na2 0.00510 0.00002 -0.00034
Na3 -0.00235 0.00028 0.00238
Na4 -0.00028 -0.00039 -0.00032
Na5 -0.00019 0.00092 -0.00148
Na6 0.00074 -0.00079 0.00007
Na7 0.00247 0.00100 0.00042
Si1 0.00264 0.00286 -0.00165
Si2 -0.00397 0.00153 0.00149
Si3 0.00037 -0.00441 -0.00153
Si4 0.05986 -0.01041 0.01907
Si5 -0.00471 -0.00098 -0.00021
Si6 0.00059 0.00055 0.00088
K1 -0.00112 0.00055 0.00004
K2 -0.00004 0.00104 -0.00152
K3 -0.00041 -0.00164 -0.00262

F26 moved by -0.01500 0.00000 -0.00003; energy -51448.620178
Li1 -0.00120 0.00010 0.00088
Li2 -0.00223 0.00033 -0.00050
Li3 -0.00029 0.00045 0.00006
Li4 -0.00522 0.00068 -0.00130
Li5 0.00079 0.00023 0.00013
Li6 0.00156 -0.00155 0.00195
Li7 0.00412 0.00258 -0.00426
Li8 0.00027 0.00028 -0.00018
O1 0.00561 -0.01450 0.01507
O2 -0.00022 -0.00227 0.00010
O3 0.00109 0.00041 0.00176
F1 0.00009 -0.00007 0.00042
F2 -0.04677 -0.01231 -0.03153
F3 -0.00050 -0.00043 -0.00077
F4 0.00090 0.00092 -0.00058
F5 -0.00057 0.00037 0.00033
F6 -0.00226 -0.00117 0.00001
F7 -0.00018 0.00063 0.00163
F8 0.00044 0.00075 0.00090
F9 -0.00006 0.00013 -0.00045
F10 -0.01535 0.02684 -0.01021
F11 0.00057 -0.00041 0.00032
F12 -0.00221 0.00073 0.00134
F13 0.00190 0.00191 -0.00388
F14 -0.00166 -0.00084 0.00075
F15 0.00020 -0.00040 -0.00088
F16 -0.00044 -0.00005 0.00078
F17 0.00020 -0.00072 0.00050
F18 0.00068 0.00010 0.00011
F19 -0.00020 -0.00273 0.00274
F20 0.00012 -0.00023 0.00013
F21 -0.00466 0.00024 0.00001
F22 0.00018 0.00141 -0.00576
F23 0.00016 0.00044 0.00392
F24 -0.00101 0.00066 -0.00020
F25 -0.00022 0.00001 -0.00077
F26 0.12048 -0.00895 0.05668
F27 0.00033 -0.00009 0.00207
F28 0.00042 0.00015 -0.00023
F29 0.00023 0.00001 -0.00018
F30 -0.00370 0.00582 0.00212
F31 0.00026 -0.00019 -0.00072
F32 -0.00108 -0.00512 -0.00431
F33 -0.00078 -0.00157 0.00067
F34 -0.00030 -0.00006 0.00061
F35 0.00055 -0.00037 0.00048
F36 0.01052 0.00025 0.00016
Na1 -0.00472 -0.00297 -0.00230
Na2 -0.00395 -0.00093 -0.00003
Na3 0.00251 -0.00005 -0.00091
Na4 0.00015 -0.00101 0.00007
Na5 0.00026 -0.00061 0.00037
Na6 0.00005 -0.00078 -0.00030
Na7 -0.00180 -0.00030 0.00004
Si1 -0.00047 0.00223 -0.00083
Si2 0.00316 -0.00250 -0.00583
Si3 0.00150 0.00216 0.00445
Si4 -0.05936 0.00960 -0.02142
Si5 0.00301 0.00142 -0.00480
Si6 -0.00260 -0.00145 0.00024
K1 0.00036 0.00034 -0.00002
K2 0.00065 0.00163 0.00011
K3 0.00051 0.00078 0.00118

F26 moved by -0.00223 0.01483 -0.00003; energy -51448.620121
Li1 -0.00009 0.00096 0.00151
Li2 -0.00121 0.00102 0.00245
Li3 -0.00027 -0.00071 0.00038
Li4 0.00063 0.01099 0.01439
Li5 -0.00006 -0.00112 0.00172
Li6 0.00136 -0.00027 0.00236
Li7 -0.00164 0.00118 -0.00126
Li8 0.00090 0.00055 -0.00064
O1 0.01998 0.02383 -0.03868
O2 -0.00178 -0.00001 0.00091
O3 0.00045 0.00202 0.00263
F1 0.00031 0.00078 0.00073
F2 0.00619 -0.00939 0.00332
F3 0.00076 -0.00029 0.00074
F4 0.00049 0.00211 -0.00109
F5 0.00071 0.00065 -0.00086
F6 -0.00077 0.00038 0.00062
F7 0.00203 -0.00233 -0.00058
F8 0.00013 0.00150 0.00105
F9 0.00027 0.00050 0.00034
F10 -0.02773 0.02498 -0.01292
F11 0.00003 0.00166 0.00172
F12 -0.00133 0.00052 0.00177
F13 -0.00083 -0.00251 -0.00324
F14 0.00136 -0.00018 0.00055
F15 0.00094 0.00123 -0.00071
F16 -0.00055 0.00096 0.00140
F17 -0.00010 -0.00010 0.00122
F18 0.00042 0.00018 0.00042
F19 0.00438 0.00364 -0.00367
F20 -0.00015 -0.00012 -0.00133
F21 -0.00114 -0.00173 -0.00032
F22 -0.00143 -0.00067 -0.00618
F23 -0.00043 -0.00229 0.00150
F24 -0.00032 0.00105 -0.00093
F25 -0.00090 0.00016 0.00087
F26 0.02712 -0.12552 0.04126
F27 0.00035 0.00037 -0.00407
F28 0.00016 0.00078 -0.00030
F29 -0.00021 0.00181 -0.00056
F30 -0.00541 0.00649 0.00220
F31 -0.00023 -0.00027 -0.00032
F32 0.00213 0.00371 0.00404
F33 0.00148 0.00311 -0.00025
F34 -0.00014 0.00185 0.00027
F35 0.00013 0.00036 0.00076
F36 0.00281 -0.00395 0.02378
Na1 -0.00050 0.00654 -0.00090
Na2 0.00099 0.00465 -0.00168
Na3 0.00144 0.00106 -0.00113
Na4 -0.00019 -0.00078 0.00094
Na5 0.00041 -0.00076 0.00106
Na6 0.00106 -0.00047 -0.00140
Na7 -0.00040 -0.00383 -0.00054
Si1 0.00065 -0.00209 -0.00269
Si2 0.00292 -0.00575 -0.00726
Si3 0.00042 -0.00360 -0.00195
Si4 -0.02174 0.06312 -0.02605
Si5 -0.01290 -0.00173 0.00642
Si6 -0.00078 -0.00379 -0.00032
K1 -0.00034 -0.00157 -0.00013
K2 0.00041 0.00112 0.00010
K3 -0.00039 -0.00007 -0.00152

F26 moved by 0.00223 -0.01483 0.00003; energy -51448.620121
Li1 -0.00062 -0.00001 -0.00117
Li2 0.00079 -0.00027 -0.00306
Li3 -0.00067 0.00251 -0.00062
Li4 0.00036 -0.01116 -0.01317
Li5 0.00067 0.00108 -0.00097
Li6 -0.00309 0.00070 -0.00174
Li7 0.00159 -0.00129 -0.00027
Li8 0.00075 0.00037 0.00074
O1 -0.02025 -0.02367 0.03841
O2 -0.00075 -0.00318 -0.00037
O3 -0.00015 -0.00254 -0.00136
F1 0.00015 -0.00079 0.00054
F2 -0.00552 0.00979 -0.00260
F3 -0.00034 -0.00005 -0.00093
F4 0.00021 -0.00149 0.00018
F5 -0.00074 0.00009 0.00146
F6 0.00048 -0.00133 -0.00071
F7 -0.00143 0.00320 0.00271
F8 0.00008 -0.00118 -0.00053
F9 0.00004 0.00024 -0.00035
F10 0.02658 -0.02382 0.01148
F11 0.00007 -0.00155 -0.00071
F12 0.00028 0.00110 -0.00098
F13 0.00103 0.00319 0.00308
F14 -0.00170 -0.00044 0.00070
F15 0.00045 -0.00063 -0.00110
F16 0.00036 -0.00079 0.00017
F17 -0.00033 -0.00077 -0.00033
F18 0.00046 -0.00067 -0.00055
F19 -0.00429 -0.00320 0.00402
F20 -0.00007 -0.00083 0.00199
F21 0.00175 0.00199 0.00000
F22 0.00145 0.00050 0.00642
F23 -0.00014 0.00212 -0.00235
F24 -0.00017 -0.00053 0.00096
F25 -0.00033 0.00031 -0.00101
F26 -0.02522 0.12552 -0.03855
F27 0.00013 -0.00070 0.00588
F28 0.00040 -0.00058 -0.00009
F29 0.00003 -0.00329 0.00106
F30 0.00514 -0.00572 -0.00202
F31 0.00013 -0.00038 -0.00050
F32 -0.00279 -0.00376 -0.00533
F33 -0.00178 -0.00449 0.00148
F34 0.00036 -0.00334 0.00037
F35 0.00007 -0.00105 0.00035
F36 -0.00294 0.00549 -0.02338
Na1 0.00013 -0.00911 -0.00092
Na2 -0.00101 -0.00566 0.00172
Na3 -0.00125 -0.00081 0.00261
Na4 0.00006 -0.00062 -0.00118
Na5 -0.00034 0.00107 -0.00216
Na6 -0.00028 -0.00110 0.00117
Na7 0.00107 0.00451 0.00099
Si1 0.00152 0.00718 0.00025
Si2 -0.00379 0.00474 0.00297
Si3 0.00144 0.00138 0.00489
Si4 0.02166 -0.06462 0.02368
Si5 0.01105 0.00220 -0.01143
Si6 -0.00124 0.00291 0.00143
K1 -0.00042 0.00246 0.00015
K2 0.00021 0.00154 -0.00149
K3 0.00051 -0.00081 0.00005

F26 moved by -0.00005 -0.00699 0.01327; energy -51448.619225
Li1 -0.00086 0.00123 -0.00346
Li2 0.00224 0.00313 -0.00587
Li3 -0.00063 0.00203 0.00006
Li4 0.00404 0.00330 0.02387
Li5 0.00084 0.00167 -0.00138
Li6 -0.00480 0.00292 -0.00060
Li7 0.00197 -0.00062 0.00360
Li8 0.00120 -0.00157 -0.00246
O1 -0.02536 -0.04372 0.04426
O2 -0.00185 -0.00089 0.00054
O3 -0.00066 -0.00019 -0.00094
F1 0.00039 -0.00017 0.00146
F2 0.01965 0.00948 0.00115
F3 0.00052 0.00070 0.00060
F4 0.00001 -0.00166 0.00046
F5 -0.00128 -0.00071 0.00217
F6 0.00020 -0.00080 -0.00157
F7 -0.00245 0.00180 0.00344
F8 -0.00015 -0.00066 -0.00083
F9 0.00033 0.00130 0.00127
F10 0.01693 -0.01559 -0.00110
F11 0.00008 -0.00001 -0.00028
F12 -0.00006 0.00248 -0.00141
F13 0.00364 -0.00065 0.00438
F14 -0.00322 -0.00112 -0.00052
F15 0.00118 0.00100 -0.00123
F16 -0.00001 -0.00008 0.00053
F17 -0.00058 0.00108 0.00113
F18 0.00048 0.00102 0.00012
F19 -0.00585 -0.00643 0.00277
F20 -0.00021 -0.00201 0.00339
F21 0.00270 0.00093 -0.00202
F22 0.00492 -0.00361 0.01324
F23 -0.00550 0.00375 0.00661
F24 -0.00013 -0.00108 0.00085
F25 -0.00044 0.00153 0.00098
F26 -0.04873 0.08328 -0.23331
F27 0.00012 -0.00151 0.00786
F28 0.00050 -0.00045 0.00059
F29 0.00016 -0.00259 0.00107
F30 0.00366 -0.00425 -0.00406
F31 -0.00001 0.00000 0.00256
F32 0.00097 0.00473 -0.00007
F33 -0.00298 -0.00675 0.00208
F34 0.00025 -0.00245 -0.00046
F35 -0.00043 -0.00027 0.00225
F36 0.00152 0.01787 0.04207
Na1 0.00090 -0.00114 0.00517
Na2 -0.00501 -0.00426 0.00859
Na3 0.00027 -0.00187 0.00299
Na4 0.00024 -0.00016 -0.00249
Na5 -0.00051 0.00189 -0.00254
Na6 0.00219 -0.00294 -0.00198
Na7 0.00065 0.00293 0.00323
Si1 0.00172 0.00285 -0.00276
Si2 -0.00224 0.00146 0.00473
Si3 -0.00005 -0.00609 -0.00119
Si4 0.02459 -0.04619 0.09389
Si5 0.01718 0.00621 -0.01505
Si6 -0.00060 0.00063 -0.00140
K1 -0.00028 0.00194 0.00094
K2 -0.00027 0.00156 -0.00374
K3 -0.00122 -0.00225 -0.00223

F26 moved by 0.00005 0.00699 -0.01327; energy -51448.619166
Li1 0.00015 -0.00028 0.00381
Li2 -0.00263 -0.00235 0.00524
Li3 -0.00030 -0.00023 -0.00028
Li4 -0.00285 -0.00235 -0.02099
Li5 -0.00022 -0.00171 0.00213
Li6 0.00305 -0.00247 0.00127
Li7 -0.00202 0.00053 -0.00512
Li8 0.00046 0.00248 0.00255
O1 0.02540 0.04515 -0.04515
O2 -0.00068 -0.00230 -0.00002
O3 0.00097 -0.00031 0.00225
F1 0.00008 0.00017 -0.00017
F2 -0.01922 -0.00927 -0.00038
F3 -0.00010 -0.00104 -0.00081
F4 0.00069 0.00227 -0.00139
F5 0.00126 0.00145 -0.00156
F6 -0.00051 -0.00015 0.00148
F7 0.00308 -0.00094 -0.00131
F8 0.00036 0.00098 0.00134
F9 -0.00002 -0.00057 -0.00129
F10 -0.01732 0.01608 0.00018
F11 0.00002 0.00013 0.00132
F12 -0.00100 -0.00085 0.00222
F13 -0.00348 0.00136 -0.00454
F14 0.00293 0.00050 0.00180
F15 0.00020 -0.00042 -0.00058
F16 -0.00019 0.00027 0.00106
F17 0.00014 -0.00197 -0.00022
F18 0.00041 -0.00150 -0.00025
F19 0.00592 0.00679 -0.00247
F20 -0.00002 0.00106 -0.00272
F21 -0.00210 -0.00067 0.00166
F22 -0.00476 0.00335 -0.01274
F23 0.00485 -0.00384 -0.00736
F24 -0.00036 0.00160 -0.00083
F25 -0.00078 -0.00105 -0.00112
F26 0.05496 -0.08995 0.24458
F27 0.00037 0.00117 -0.00608
F28 0.00006 0.00065 -0.00100
F29 -0.00034 0.00111 -0.00055
F30 -0.00407 0.00519 0.00424
F31 -0.00010 -0.00065 -0.00340
F32 -0.00171 -0.00491 -0.00138
F33 0.00271 0.00546 -0.00086
F34 -0.00004 0.00098 0.00110
F35 0.00063 -0.00042 -0.00112
F36 -0.00166 -0.01725 -0.04291
Na1 -0.00113 -0.00027 -0.00685
Na2 0.00517 0.00328 -0.00858
Na3 -0.00008 0.00212 -0.00149
Na4 -0.00038 -0.00123 0.00226
Na5 0.00059 -0.00159 0.00142
Na6 -0.00143 0.00138 0.00175
Na7 0.00004 -0.00223 -0.00281
Si1 0.00045 0.00222 0.00024
Si2 0.00143 -0.00256 -0.00913
Si3 0.00191 0.00389 0.00419
Si4 -0.03005 0.04944 -0.10545
Si5 -0.01922 -0.00572 0.01010
Si6 -0.00142 -0.00151 0.00256
K1 -0.00048 -0.00104 -0.00094
K2 0.00088 0.00109 0.00233
K3 0.00135 0.00138 0.00076

F27 moved by 0.01500 0.00000 0.00003; energy -51448.619676
Li1 0.01513 0.00808 0.00541
Li2 -0.00060 0.00263 -0.00315
Li3 0.00010 0.00089 -0.00034
Li4 0.00074 0.00045 0.00036
Li5 -0.00157 -0.00072 -0.00132
Li6 -0.00029 0.00015 0.00046
Li7 -0.00068 0.00000 -0.00115
Li8 0.00083 0.00069 0.00015
O1 -0.01046 0.00134 -0.00891
O2 -0.00261 -0.00097 0.00067
O3 -0.00078 -0.00067 0.00018
F1 0.00205 0.00100 0.00070
F2 0.00082 0.00099 -0.00061
F3 0.00030 -0.00016 -0.00024
F4 -0.00055 0.00106 0.00077
F5 0.06936 0.01748 0.01416
F6 0.00025 -0.00030 0.00047
F7 0.01609 -0.02622 0.01901
F8 0.00017 0.00055 0.00112
F9 0.00019 -0.00044 -0.00093
F10 -0.00006 -0.00023 -0.00131
F11 0.00025 0.00026 0.00059
F12 -0.00053 -0.00080 0.00122
F13 0.00536 0.00472 -0.00731
F14 0.00019 -0.00071 0.00580
F15 0.00058 0.00036 -0.00069
F16 -0.00028 0.00053 0.00100
F17 0.00006 -0.00029 0.00008
F18 0.00049 0.00049 0.00024
F19 0.00047 0.00008 0.00152
F20 0.01246 -0.00142 0.00691
F21 0.00051 -0.00010 0.00021
F22 -0.00160 -0.00099 0.00073
F23 -0.00012 -0.00066 -0.00014
F24 0.00056 0.00027 -0.00081
F25 -0.00105 0.00016 -0.00021
F26 0.00010 0.00020 -0.00040
F27 -0.18815 -0.00910 -0.08803
F28 0.00025 0.00134 0.00116
F29 0.00034 -0.00128 -0.00003
F30 -0.00063 0.00053 0.00061
F31 -0.00183 0.00300 0.00147
F32 -0.00066 -0.00008 -0.00056
F33 -0.00355 0.00789 0.01279
F34 -0.00023 -0.00018 0.00080
F35 0.00076 -0.00208 -0.00039
F36 -0.00136 0.00137 -0.00037
Na1 0.00008 -0.00076 -0.00127
Na2 0.00081 0.00027 -0.00202
Na3 -0.00043 0.00016 0.00035
Na4 0.01114 -0.00473 -0.00148
Na5 -0.00868 0.00164 0.00105
Na6 0.00202 0.00035 0.00080
Na7 0.00130 0.00071 -0.00006
Si1 -0.00079 0.00336 0.00002
Si2 0.00078 -0.00041 -0.00342
Si3 0.00205 -0.00088 0.00218
Si4 0.00299 -0.00319 0.00734
Si5 0.07718 -0.00030 0.03874
Si6 0.00044 -0.00344 -0.00305
K1 -0.00130 -0.00063 -0.00128
K2 0.00254 -0.00038 0.00088
K3 -0.00113 -0.00092 -0.00049

F27 moved by -0.01500 0.00000 -0.00003; energy -51448.619691
Li1 -0.01722 -0.00827 -0.00581
Li2 0.00014 -0.00191 0.00261
Li3 -0.00103 0.00090 0.00011
Li4 0.00018 -0.00031 0.00076
Li5 0.00220 0.00069 0.00212
Li6 -0.00140 0.00029 0.00018
Li7 0.00063 -0.00007 -0.00042
Li8 0.00082 0.00022 -0.00005
O1 0.01008 -0.00130 0.00889
O2 0.00007 -0.00220 -0.00014
O3 0.00110 0.00016 0.00113
F1 -0.00158 -0.00098 0.00059
F2 -0.00057 -0.00076 0.00112
F3 0.00011 -0.00018 0.00004
F4 0.00127 -0.00043 -0.00169
F5 -0.06657 -0.01595 -0.01300
F6 -0.00057 -0.00066 -0.00055
F7 -0.01534 0.02653 -0.01654
F8 0.00005 -0.00023 -0.00060
F9 0.00011 0.00117 0.00091
F10 -0.00008 0.00064 0.00027
F11 -0.00015 -0.00014 0.00045
F12 -0.00054 0.00239 -0.00041
F13 -0.00532 -0.00418 0.00736
F14 -0.00058 0.00010 -0.00453
F15 0.00080 0.00024 -0.00112
F16 0.00008 -0.00037 0.00058
F17 -0.00049 -0.00058 0.00082
F18 0.00041 -0.00098 -0.00037
F19 -0.00028 0.00041 -0.00127
F20 -0.01301 0.00049 -0.00650
F21 0.00009 0.00034 -0.00053
F22 0.00162 0.00079 -0.00056
F23 -0.00045 0.00051 -0.00070
F24 -0.00107 0.00025 0.00083
F25 -0.00018 0.00032 0.00007
F26 0.00029 0.00003 -0.00024
F27 0.18428 0.01039 0.08548
F28 0.00034 -0.00116 -0.00158
F29 -0.00052 -0.00019 0.00055
F30 0.00021 0.00040 -0.00039
F31 0.00176 -0.00359 -0.00226
F32 -0.00005 -0.00003 -0.00081
F33 0.00301 -0.00941 -0.01175
F34 0.00044 -0.00132 -0.00016
F35 -0.00054 0.00141 0.00151
F36 0.00130 -0.00007 0.00060
Na1 -0.00029 -0.00051 -0.00040
Na2 -0.00078 -0.00125 0.00203
Na3 0.00062 0.00008 0.00114
Na4 -0.01073 0.00287 0.00078
Na5 0.00881 -0.00138 -0.00221
Na6 -0.00125 -0.00191 -0.00102
Na7 -0.00064 -0.00001 0.00052
Si1 0.00293 0.00169 -0.00253
Si2 -0.00159 -0.00061 -0.00097
Si3 -0.00018 -0.00134 0.00079
Si4 -0.00205 0.00107 -0.00718
Si5 -0.07622 0.00059 -0.03827
Si6 -0.00251 0.00256 0.00418
K1 0.00057 0.00152 0.00129
K2 -0.00189 0.00308 -0.00228
K3 0.00126 0.00007 -0.00097

F27 moved by -0.00223 0.01483 -0.00003; energy -51448.620353
Li1 0.00798 0.01396 0.00379
Li2 0.00098 0.00040 0.00176
Li3 -0.00014 0.00102 -0.00105
Li4 0.00066 -0.00065 0.00164
Li5 0.00037 0.00090 0.00064
Li6 -0.00136 0.00076 0.00117
Li7 -0.00004 -0.00032 -0.00029
Li8 0.00107 -0.00096 0.00068
O1 0.00211 -0.00712 -0.01284
O2 -0.00212 -0.00080 0.00177
O3 0.00049 0.00171 0.00129
F1 0.00019 0.00070 0.00089
F2 0.00044 0.00042 -0.00041
F3 -0.00005 0.00079 -0.00030
F4 0.00028 -0.00036 0.00095
F5 0.00937 -0.00909 0.00149
F6 -0.00017 0.00026 0.00001
F7 -0.02921 0.02285 -0.02138
F8 0.00038 0.00024 0.00127
F9 -0.00023 0.00175 0.00126
F10 0.00088 -0.00033 -0.00122
F11 -0.00011 0.00090 0.00075
F12 -0.00058 0.00358 -0.00057
F13 0.00226 -0.00043 -0.00126
F14 -0.00010 -0.00434 0.00029
F15 0.00033 0.00036 -0.00025
F16 -0.00039 0.00187 0.00155
F17 -0.00060 0.00153 0.00003
F18 0.00099 0.00117 0.00067
F19 0.00000 0.00007 -0.00039
F20 -0.00332 -0.00318 -0.00184
F21 0.00044 0.00029 -0.00092
F22 0.00013 0.00061 -0.00284
F23 -0.00058 0.00057 -0.00116
F24 -0.00058 -0.00062 0.00036
F25 -0.00052 0.00154 -0.00038
F26 0.00013 0.00063 -0.00155
F27 0.01827 -0.09514 0.01052
F28 0.00137 -0.00036 0.00082
F29 -0.00065 -0.00011 0.00101
F30 -0.00018 0.00097 0.00001
F31 0.00197 0.00765 0.00732
F32 -0.00053 0.00029 -0.00093
F33 0.01320 0.01406 0.03057
F34 -0.00013 0.00029 0.00115
F35 -0.00172 0.00257 0.00145
F36 0.00081 0.00105 -0.00110
Na1 -0.00012 -0.00114 -0.00059
Na2 0.00018 -0.00091 0.00241
Na3 -0.00001 -0.00018 0.00103
Na4 -0.00442 0.00669 0.00133
Na5 0.00194 0.00153 -0.00134
Na6 0.00026 -0.00435 -0.00001
Na7 0.00115 0.00140 -0.00154
Si1 0.00292 -0.00238 -0.00328
Si2 -0.00040 -0.00521 -0.00268
Si3 0.00179 -0.00377 0.00051
Si4 -0.00269 -0.00175 0.00371
Si5 -0.01714 0.05364 -0.01610
Si6 -0.00254 -0.00175 -0.00689
K1 -0.00129 0.00023 -0.00125
K2 -0.00175 -0.00217 0.00082
K3 0.00021 -0.00189 -0.00068

F27 moved by 0.00223 -0.01483 0.00003; energy -51448.620357
Li1 -0.00912 -0.01303 -0.00365
Li2 -0.00139 0.00036 -0.00232
Li3 -0.00080 0.00077 0.00082
Li4 0.00027 0.00078 -0.00052
Li5 0.00024 -0.00095 0.00012
Li6 -0.00035 -0.00032 -0.00052
Li7 -0.00001 0.00025 -0.00129
Li8 0.00059 0.00187 -0.00058
O1 -0.00266 0.00720 0.01304
O2 -0.00041 -0.00238 -0.00125
O3 -0.00018 -0.00222 0.00002
F1 0.00026 -0.00072 0.00039
F2 -0.00019 -0.00016 0.00089
F3 0.00047 -0.00113 0.00010
F4 0.00042 0.00099 -0.00188
F5 -0.00992 0.00963 -0.00099
F6 -0.00014 -0.00121 -0.00009
F7 0.03078 -0.02260 0.02418
F8 -0.00017 0.00008 -0.00076
F9 0.00055 -0.00101 -0.00127
F10 -0.00104 0.00073 0.00015
F11 0.00020 -0.00079 0.00029
F12 -0.00048 -0.00198 0.00138
F13 -0.00207 0.00118 0.00110
F14 -0.00026 0.00374 0.00093
F15 0.00106 0.00024 -0.00156
F16 0.00019 -0.00170 0.00003
F17 0.00016 -0.00241 0.00088
F18 -0.00011 -0.00167 -0.00082
F19 0.00019 0.00042 0.00066
F20 0.00305 0.00222 0.00249
F21 0.00016 -0.00004 0.00060
F22 -0.00012 -0.00079 0.00295
F23 0.00000 -0.00073 0.00033
F24 0.00010 0.00115 -0.00033
F25 -0.00071 -0.00106 0.00024
F26 0.00025 -0.00040 0.00090
F27 -0.01817 0.09521 -0.00859
F28 -0.00082 0.00057 -0.00123
F29 0.00046 -0.00137 -0.00049
F30 -0.00024 -0.00004 0.00021
F31 -0.00213 -0.00855 -0.00835
F32 -0.00019 -0.00040 -0.00044
F33 -0.01322 -0.01521 -0.02875
F34 0.00034 -0.00177 -0.00050
F35 0.00189 -0.00321 -0.00031
F36 -0.00090 0.00026 0.00133
Na1 -0.00008 -0.00012 -0.00108
Na2 -0.00015 -0.00007 -0.00240
Na3 0.00020 0.00043 0.00046
Na4 0.00469 -0.00830 -0.00192
Na5 -0.00181 -0.00121 0.00023
Na6 0.00050 0.00280 -0.00022
Na7 -0.00048 -0.00070 0.00199
Si1 -0.00071 0.00745 0.00075
Si2 -0.00042 0.00418 -0.00172
Si3 0.00006 0.00154 0.00246
Si4 0.00378 -0.00039 -0.00341
Si5 0.01505 -0.05282 0.01091
Si6 0.00054 0.00085 0.00811
K1 0.00054 0.00067 0.00127
K2 0.00235 0.00488 -0.00223
K3 -0.00009 0.00103 -0.00078

F27 moved by -0.00005 -0.00699 0.01327; energy -51448.619775
Li1 -0.00453 -0.00633 0.00483
Li2 -0.00292 0.00297 -0.00416
Li3 0.00014 -0.00016 -0.00170
Li4 0.00007 0.00172 -0.00252
Li5 -0.00028 -0.00087 -0.00132
Li6 0.00043 0.00097 -0.00265
Li7 -0.00002 0.00089 -0.00235
Li8 0.00063 0.00116 -0.00003
O1 -0.01050 -0.01501 0.05299
O2 -0.00254 0.00030 0.00118
O3 -0.00043 -0.00126 -0.00009
F1 0.00032 -0.00034 -0.00034
F2 -0.00089 -0.00114 0.00081
F3 0.00047 -0.00057 0.00047
F4 0.00066 0.00363 0.00200
F5 -0.00052 0.00530 -0.01089
F6 0.00016 -0.00066 0.00077
F7 0.02698 -0.02283 0.01103
F8 0.00045 0.00133 0.00185
F9 -0.00003 0.00054 -0.00082
F10 -0.00405 0.00056 0.00150
F11 0.00014 -0.00024 0.00016
F12 -0.00049 -0.00163 0.00130
F13 -0.00460 -0.00047 -0.00305
F14 0.00388 0.00172 0.00192
F15 0.00060 0.00079 -0.00026
F16 0.00013 -0.00013 0.00009
F17 0.00008 -0.00134 -0.00008
F18 0.00057 0.00054 0.00032
F19 0.00047 -0.00039 0.00238
F20 0.00926 0.00020 0.00276
F21 0.00010 -0.00093 0.00171
F22 -0.00026 -0.00418 0.00547
F23 0.00016 -0.00128 0.00093
F24 -0.00115 0.00092 0.00173
F25 -0.00089 -0.00017 0.00030
F26 -0.00080 -0.00478 0.00483
F27 -0.07414 0.04233 -0.17751
F28 0.00048 0.00151 0.00045
F29 -0.00031 0.00009 -0.00095
F30 -0.00050 0.00019 0.00154
F31 -0.00028 0.00322 -0.00149
F32 -0.00016 0.00076 0.00166
F33 0.00609 0.01291 0.00598
F34 -0.00007 0.00004 0.00094
F35 0.00150 -0.00247 -0.00144
F36 -0.00120 -0.00285 -0.00099
Na1 -0.00009 0.00054 -0.00226
Na2 -0.00154 0.00201 -0.00291
Na3 0.00009 0.00032 -0.00082
Na4 0.00148 -0.00351 0.00444
Na5 -0.00164 -0.00066 0.00277
Na6 0.00097 0.00116 0.00186
Na7 0.00149 -0.00261 -0.00173
Si1 0.00020 0.00437 0.00289
Si2 0.00007 0.00085 -0.00366
Si3 0.00156 -0.00231 -0.00051
Si4 0.01853 0.01302 -0.00078
Si5 0.03664 -0.02605 0.10263
Si6 -0.00122 -0.00684 -0.00237
K1 -0.00116 -0.00079 -0.00058
K2 0.00250 0.00542 0.00135
K3 -0.00024 0.00047 0.00038

F27 moved by 0.00005 0.00699 -0.01327; energy -51448.619791
Li1 0.00398 0.00746 -0.00455
Li2 0.00255 -0.00222 0.00361
Li3 -0.00108 0.00196 0.00147
Li4 0.00087 -0.00161 0.00363
Li5 0.00089 0.00083 0.00207
Li6 -0.00216 -0.00053 0.00332
Li7 -0.00004 -0.00095 0.00078
Li8 0.00104 -0.00025 0.00013
O1 0.00966 0.01449 -0.05060
O2 -0.00001 -0.00347 -0.00063
O3 0.00073 0.00074 0.00139
F1 0.00013 0.00032 0.00162
F2 0.00112 0.00139 -0.00034
F3 -0.00005 0.00024 -0.00067
F4 0.00003 -0.00306 -0.00294
F5 -0.00013 -0.00470 0.01142
F6 -0.00046 -0.00030 -0.00086
F7 -0.02568 0.02317 -0.00882
F8 -0.00024 -0.00101 -0.00133
F9 0.00034 0.00021 0.00081
F10 0.00382 -0.00014 -0.00256
F11 -0.00004 0.00034 0.00087
F12 -0.00057 0.00323 -0.00050
F13 0.00475 0.00122 0.00280
F14 -0.00420 -0.00230 -0.00071
F15 0.00079 -0.00018 -0.00155
F16 -0.00033 0.00029 0.00150
F17 -0.00052 0.00046 0.00098
F18 0.00033 -0.00100 -0.00044
F19 -0.00029 0.00087 -0.00211
F20 -0.00963 -0.00118 -0.00206
F21 0.00052 0.00117 -0.00203
F22 0.00027 0.00407 -0.00542
F23 -0.00074 0.00112 -0.00175
F24 0.00068 -0.00041 -0.00170
F25 -0.00035 0.00066 -0.00043
F26 0.00115 0.00491 -0.00542
F27 0.06840 -0.04232 0.16983
F28 0.00008 -0.00131 -0.00084
F29 0.00013 -0.00159 0.00146
F30 0.00008 0.00073 -0.00134
F31 0.00019 -0.00380 0.00076
F32 -0.00055 -0.00084 -0.00300
F33 -0.00642 -0.01428 -0.00501
F34 0.00028 -0.00154 -0.00030
F35 -0.00130 0.00178 0.00258
F36 0.00111 0.00412 0.00116
Na1 -0.00011 -0.00179 0.00061
Na2 0.00154 -0.00297 0.00293
Na3 0.00010 -0.00008 0.00230
Na4 -0.00158 0.00209 -0.00474
Na5 0.00171 0.00099 -0.00388
Na6 -0.00020 -0.00274 -0.00208
Na7 -0.00082 0.00327 0.00220
Si1 0.00198 0.00074 -0.00539
Si2 -0.00088 -0.00186 -0.00071
Si3 0.00030 0.00004 0.00343
Si4 -0.01713 -0.01494 0.00128
Si5 -0.03225 0.02687 -0.09969
Si6 -0.00078 0.00597 0.00343
K1 0.00041 0.00169 0.00061
K2 -0.00190 -0.00275 -0.00280
K3 0.00036 -0.00134 -0.00183

F28 moved by 0.01500 0.00000 0.00003; energy -51448.619152
Li1 0.00970 -0.00087 0.00168
Li2 0.00168 0.00183 -0.00094
Li3 -0.00732 0.00139 0.00042
Li4 0.00030 0.00043 0.00066
Li5 0.00540 -0.00138 -0.00113
Li6 -0.00273 -0.00029 0.00002
Li7 -0.00040 0.00081 -0.00156
Li8 0.00020 0.00267 -0.00107
O1 -0.00050 -0.00010 0.00025
O2 0.01010 -0.00687 -0.00093
O3 0.00044 -0.00035 0.00061
F1 -0.00021 -0.00053 0.00033
F2 -0.00029 -0.00018 0.00018
F3 0.00056 0.00141 -0.00033
F4 0.04868 0.02162 -0.01915
F5 0.00102 0.00053 -0.00028
F6 0.00099 -0.00047 0.00087
F7 0.00120 0.00125 0.00182
F8 0.00379 -0.00912 -0.02001
F9 0.00624 0.00285 0.00014
F10 0.00000 -0.00061 -0.00130
F11 -0.00050 0.00019 0.00064
F12 0.00011 0.00078 0.00042
F13 -0.00104 0.00056 -0.00188
F14 0.00003 -0.00009 0.00073
F15 0.01041 0.00661 0.00169
F16 0.00031 0.00022 0.00074
F17 -0.00069 -0.00140 0.00143
F18 0.00329 -0.02256 -0.00092
F19 -0.00205 -0.00238 0.00220
F20 -0.00359 -0.00860 -0.00279
F21 0.00061 -0.00030 0.00009
F22 -0.00010 0.00055 0.00027
F23 -0.00029 -0.00195 -0.00046
F24 0.00692 -0.00170 0.00130
F25 0.00134 0.00002 0.00020
F26 0.00004 -0.00006 -0.00013
F27 0.00019 0.00094 0.00171
F28 -0.26038 0.07294 0.02458
F29 -0.00029 -0.00058 -0.00071
F30 0.00083 0.00089 -0.00071
F31 0.04984 -0.01248 0.03951
F32 0.00150 0.00007 -0.00087
F33 0.00018 -0.00064 0.00058
F34 0.00127 -0.00047 -0.00009
F35 0.00017 -0.00089 0.00030
F36 -0.00082 0.00109 0.00088
Na1 0.00108 -0.00133 -0.00058
Na2 -0.00024 -0.00057 -0.00017
Na3 0.00157 0.00078 0.00106
Na4 -0.00601 -0.00198 -0.00065
Na5 0.00001 0.00106 0.00095
Na6 -0.00129 0.00066 -0.00204
Na7 -0.00105 0.00111 0.00136
Si1 0.00186 0.00339 -0.00094
Si2 -0.00313 -0.00091 -0.00193
Si3 -0.01329 -0.00460 0.00112
Si4 0.00226 -0.00102 0.00133
Si5 -0.00239 -0.00106 -0.00303
Si6 0.13307 -0.03942 -0.02484
K1 0.00060 -0.00012 -0.00154
K2 -0.00005 0.00135 -0.00063
K3 0.00066 -0.00217 0.00145

F28 moved by -0.01500 0.00000 -0.00003; energy -51448.619224
Li1 -0.01033 0.00192 -0.00110
Li2 -0.00210 -0.00104 0.00035
Li3 0.00640 0.00041 -0.00063
Li4 0.00063 -0.00029 0.00044
Li5 -0.00521 0.00195 0.00177
Li6 0.00103 0.00070 0.00063
Li7 0.00033 -0.00088 -0.00002
Li8 0.00147 -0.00177 0.00118
O1 -0.00011 -0.00006 0.00024
O2 -0.01270 0.00366 0.00144
O3 -0.00015 -0.00017 0.00068
F1 0.00068 0.00052 0.00095
F2 0.00053 0.00043 0.00031
F3 -0.00012 -0.00178 0.00014
F4 -0.04648 -0.02011 0.01753
F5 -0.00105 0.00022 0.00088
F6 -0.00129 -0.00048 -0.00096
F7 -0.00060 -0.00035 0.00032
F8 -0.00381 0.00944 0.02055
F9 -0.00601 -0.00219 -0.00014
F10 -0.00019 0.00102 0.00026
F11 0.00060 -0.00009 0.00039
F12 -0.00117 0.00082 0.00039
F13 0.00122 0.00017 0.00168
F14 -0.00036 -0.00052 0.00052
F15 -0.00920 -0.00618 -0.00363
F16 -0.00051 -0.00005 0.00083
F17 0.00025 0.00052 -0.00054
F18 -0.00264 0.02215 0.00076
F19 0.00227 0.00282 -0.00190
F20 0.00348 0.00752 0.00337
F21 0.00000 0.00054 -0.00040
F22 0.00008 -0.00074 -0.00011
F23 -0.00029 0.00179 -0.00037
F24 -0.00744 0.00230 -0.00129
F25 -0.00260 0.00043 -0.00033
F26 0.00032 0.00024 -0.00047
F27 0.00027 -0.00127 0.00010
F28 0.24489 -0.06675 -0.02128
F29 0.00011 -0.00091 0.00123
F30 -0.00125 0.00004 0.00091
F31 -0.04850 0.01139 -0.03886
F32 -0.00223 -0.00020 -0.00049
F33 -0.00048 -0.00073 0.00064
F34 -0.00107 -0.00100 0.00072
F35 0.00004 0.00019 0.00081
F36 0.00073 0.00019 -0.00066
Na1 -0.00127 0.00008 -0.00109
Na2 0.00026 -0.00039 0.00017
Na3 -0.00140 -0.00054 0.00041
Na4 0.00590 0.00055 0.00039
Na5 0.00006 -0.00076 -0.00205
Na6 0.00207 -0.00220 0.00180
Na7 0.00176 -0.00043 -0.00092
Si1 0.00031 0.00172 -0.00153
Si2 0.00232 -0.00012 -0.00243
Si3 0.01522 0.00249 0.00182
Si4 -0.00100 -0.00099 -0.00102
Si5 0.00052 0.00147 -0.00192
Si6 -0.12107 0.03163 0.02159
K1 -0.00138 0.00102 0.00155
K2 0.00066 0.00131 -0.00077
K3 -0.00056 0.00131 -0.00290

F28 moved by -0.00223 0.01483 -0.00003; energy -51448.619879
Li1 -0.00681 0.00394 -0.00730
Li2 -0.00187 -0.00426 0.00061
Li3 0.00054 0.00363 0.00082
Li4 0.00080 -0.00179 0.00034
Li5 -0.00680 0.01813 -0.00084
Li6 -0.00039 -0.00097 0.00105
Li7 0.00092 -0.00147 0.00065
Li8 0.00276 -0.00417 0.00285
O1 -0.00028 0.00000 0.00108
O2 -0.00761 -0.00383 0.00104
O3 -0.00051 -0.00042 -0.00024
F1 0.00061 0.00114 0.00091
F2 0.00033 0.00055 -0.00002
F3 0.00144 -0.00010 -0.00011
F4 0.01851 -0.00393 -0.00631
F5 -0.00080 0.00038 0.00141
F6 -0.00109 -0.00087 -0.00135
F7 0.00004 -0.00048 0.00097
F8 -0.01159 0.00088 0.02317
F9 -0.00120 -0.00167 -0.00105
F10 -0.00059 0.00146 0.00084
F11 0.00041 -0.00008 -0.00012
F12 -0.00066 0.00093 -0.00030
F13 0.00078 -0.00035 0.00210
F14 0.00000 -0.00030 0.00131
F15 0.00194 -0.00088 0.00045
F16 -0.00014 -0.00002 0.00035
F17 -0.00041 0.00128 -0.00191
F18 -0.02651 0.05198 0.00139
F19 0.00030 0.00558 -0.00393
F20 -0.00227 0.01795 0.00997
F21 0.00015 0.00161 -0.00039
F22 0.00046 0.00152 -0.00006
F23 -0.00087 0.00441 -0.00023
F24 -0.00405 0.00076 -0.00100
F25 -0.00194 0.00063 -0.00058
F26 0.00016 0.00078 -0.00059
F27 0.00148 -0.00062 0.00222
F28 0.10495 -0.14628 -0.01468
F29 -0.00007 -0.00083 0.00134
F30 -0.00021 0.00026 -0.00097
F31 -0.02139 -0.00854 -0.01639
F32 -0.00065 0.00083 0.00003
F33 -0.00027 -0.00028 0.00123
F34 -0.00038 -0.00169 0.00032
F35 -0.00018 0.00088 0.00075
F36 0.00041 0.00006 -0.00054
Na1 -0.00087 -0.00056 0.00088
Na2 0.00006 -0.00082 0.00009
Na3 -0.00150 -0.00325 -0.00116
Na4 0.00195 0.00134 -0.00113
Na5 0.00049 -0.00101 -0.00313
Na6 0.00134 -0.00091 0.00169
Na7 0.00159 -0.00009 -0.00146
Si1 0.00120 0.00046 -0.00026
Si2 0.00089 0.00073 0.00014
Si3 0.00374 -0.00028 0.00210
Si4 -0.00009 -0.00160 -0.00157
Si5 -0.00103 0.00103 -0.00528
Si6 -0.04362 0.06720 0.01111
K1 -0.00128 0.00153 -0.00045
K2 0.00032 0.00005 -0.00074
K3 -0.00082 0.00041 0.00083

F28 moved by 0.00223 -0.01483 0.00003; energy -51448.619872
Li1 0.00606 -0.00283 0.00773
Li2 0.00140 0.00499 -0.00117
Li3 -0.00142 -0.00183 -0.00107
Li4 0.00011 0.00192 0.00077
Li5 0.00613 -0.01631 0.00118
Li6 -0.00129 0.00142 -0.00040
Li7 -0.00096 0.00140 -0.00220
Li8 -0.00113 0.00509 -0.00279
O1 -0.00032 -0.00015 -0.00059
O2 0.00504 0.00074 -0.00050
O3 0.00081 -0.00009 0.00155
F1 -0.00015 -0.00113 0.00038
F2 -0.00009 -0.00030 0.00050
F3 -0.00102 -0.00022 -0.00009
F4 -0.01813 0.00423 0.00550
F5 0.00076 0.00036 -0.00081
F6 0.00077 -0.00010 0.00126
F7 0.00056 0.00135 0.00114
F8 0.01181 -0.00031 -0.02274
F9 0.00151 0.00241 0.00104
F10 0.00040 -0.00105 -0.00189
F11 -0.00031 0.00019 0.00115
F12 -0.00040 0.00067 0.00110
F13 -0.00059 0.00106 -0.00228
F14 -0.00033 -0.00031 -0.00006
F15 -0.00055 0.00151 -0.00226
F16 -0.00006 0.00019 0.00123
F17 -0.00002 -0.00215 0.00282
F18 0.02854 -0.05468 -0.00158
F19 -0.00011 -0.00502 0.00413
F20 0.00196 -0.01835 -0.00900
F21 0.00044 -0.00136 0.00007
F22 -0.00044 -0.00172 0.00020
F23 0.00031 -0.00459 -0.00060
F24 0.00347 -0.00024 0.00101
F25 0.00073 -0.00014 0.00045
F26 0.00021 -0.00060 -0.00002
F27 -0.00099 0.00027 -0.00040
F28 -0.10822 0.14702 0.01592
F29 -0.00011 -0.00065 -0.00082
F30 -0.00022 0.00066 0.00119
F31 0.02101 0.00823 0.01540
F32 -0.00006 -0.00091 -0.00138
F33 -0.00003 -0.00108 -0.00001
F34 0.00058 0.00020 0.00034
F35 0.00039 -0.00157 0.00038
F36 -0.00049 0.00120 0.00074
Na1 0.00065 -0.00069 -0.00254
Na2 -0.00004 -0.00013 -0.00007
Na3 0.00171 0.00349 0.00266
Na4 -0.00204 -0.00271 0.00091
Na5 -0.00041 0.00131 0.00200
Na6 -0.00057 -0.00066 -0.00189
Na7 -0.00090 0.00075 0.00189
Si1 0.00096 0.00461 -0.00226
Si2 -0.00168 -0.00175 -0.00454
Si3 -0.00188 -0.00203 0.00085
Si4 0.00131 -0.00040 0.00189
Si5 -0.00086 -0.00058 0.00033
Si6 0.04626 -0.06938 -0.01133
K1 0.00051 -0.00063 0.00044
K2 0.00029 0.00260 -0.00066
K3 0.00094 -0.00128 -0.00226

F28 moved by -0.00005 -0.00699 0.01327; energy -51448.620357
Li1 -0.00197 -0.00706 -0.00061
Li2 -0.00008 0.00202 0.00120
Li3 0.00065 -0.00032 -0.00030
Li4 0.00031 0.00080 0.00077
Li5 0.00436 -0.01141 0.00796
Li6 -0.00065 0.00140 0.00026
Li7 -0.00070 0.00125 -0.00186
Li8 0.00003 0.00257 -0.00055
O1 -0.00016 0.00055 0.00120
O2 -0.00189 0.00127 -0.00469
O3 0.00048 -0.00083 0.00223
F1 0.00023 -0.00045 0.00127
F2 -0.00019 -0.00031 0.00144
F3 -0.00055 -0.00044 -0.00115
F4 -0.03007 -0.00637 0.00004
F5 0.00021 0.00087 0.00032
F6 0.00060 -0.00084 0.00116
F7 0.00052 0.00153 0.00212
F8 -0.01878 0.01948 0.02419
F9 -0.00102 -0.00047 -0.00188
F10 -0.00038 0.00096 0.00029
F11 -0.00023 -0.00039 0.00202
F12 -0.00069 -0.00009 0.00163
F13 0.00030 0.00098 0.00220
F14 0.00020 0.00026 0.00120
F15 0.00309 0.00294 -0.00281
F16 -0.00025 -0.00019 0.00178
F17 0.00013 -0.00228 0.00216
F18 0.01266 -0.02314 -0.00946
F19 0.00067 -0.00501 0.00140
F20 -0.00006 0.00137 -0.00337
F21 0.00041 -0.00068 -0.00005
F22 -0.00010 -0.00117 -0.00042
F23 -0.00003 -0.00189 -0.00096
F24 0.00032 -0.00013 -0.00102
F25 -0.00019 -0.00014 -0.00082
F26 0.00023 -0.00031 0.00057
F27 0.00087 0.00106 0.00146
F28 -0.01134 0.05319 -0.08098
F29 -0.00020 -0.00119 0.00167
F30 -0.00048 0.00004 0.00129
F31 0.04619 -0.00392 0.01715
F32 -0.00032 0.00027 -0.00128
F33 -0.00006 -0.00004 0.00113
F34 0.00000 -0.00099 0.00123
F35 0.00019 -0.00083 0.00109
F36 -0.00009 0.00081 0.00168
Na1 0.00041 0.00087 -0.00292
Na2 -0.00008 -0.00022 -0.00066
Na3 0.00050 0.00058 0.00207
Na4 -0.00077 -0.00268 0.00197
Na5 0.00018 -0.00063 -0.00088
Na6 -0.00071 0.00064 -0.00209
Na7 0.00159 -0.00094 -0.00048
Si1 0.00097 0.00506 -0.00525
Si2 -0.00081 0.00085 -0.00609
Si3 0.00120 -0.00190 0.00768
Si4 0.00057 -0.00145 -0.00422
Si5 -0.00160 -0.00221 -0.00438
Si6 -0.00379 -0.02362 0.05035
K1 -0.00181 -0.00042 -0.00241
K2 0.00034 0.00176 -0.00068
K3 0.00142 0.00156 -0.00396

F28 moved by 0.00005 0.00699 -0.01327; energy -51448.620364
Li1 0.00124 0.00804 0.00110
Li2 -0.00036 -0.00126 -0.00180
Li3 -0.00155 0.00211 0.00006
Li4 0.00061 -0.00067 0.00033
Li5 -0.00419 0.01190 -0.00713
Li6 -0.00104 -0.00096 0.00038
Li7 0.00065 -0.00132 0.00029
Li8 0.00163 -0.00168 0.00067
O1 -0.00043 -0.00070 -0.00070
O2 -0.00073 -0.00441 0.00522
O3 -0.00018 0.00031 -0.00092
F1 0.00023 0.00044 0.00000
F2 0.00043 0.00056 -0.00095
F3 0.00097 0.00009 0.00095
F4 0.03099 0.00698 -0.00076
F5 -0.00024 -0.00012 0.00028
F6 -0.00091 -0.00012 -0.00125
F7 0.00008 -0.00064 0.00000
F8 0.01932 -0.01960 -0.02398
F9 0.00129 0.00119 0.00185
F10 0.00019 -0.00054 -0.00133
F11 0.00034 0.00049 -0.00099
F12 -0.00038 0.00169 -0.00082
F13 -0.00012 -0.00025 -0.00236
F14 -0.00053 -0.00086 0.00005
F15 -0.00171 -0.00234 0.00101
F16 0.00004 0.00036 -0.00020
F17 -0.00056 0.00140 -0.00127
F18 -0.01172 0.02262 0.00908
F19 -0.00049 0.00560 -0.00114
F20 -0.00013 -0.00237 0.00400
F21 0.00019 0.00093 -0.00026
F22 0.00010 0.00098 0.00057
F23 -0.00055 0.00174 0.00014
F24 -0.00085 0.00066 0.00105
F25 -0.00106 0.00062 0.00068
F26 0.00014 0.00049 -0.00117
F27 -0.00038 -0.00139 0.00036
F28 0.01131 -0.05332 0.08043
F29 0.00002 -0.00029 -0.00116
F30 0.00006 0.00088 -0.00106
F31 -0.04540 0.00335 -0.01791
F32 -0.00040 -0.00037 -0.00007
F33 -0.00024 -0.00133 0.00009
F34 0.00020 -0.00049 -0.00058
F35 0.00002 0.00013 0.00003
F36 0.00000 0.00046 -0.00147
Na1 -0.00063 -0.00212 0.00125
Na2 0.00009 -0.00074 0.00066
Na3 -0.00032 -0.00035 -0.00061
Na4 0.00066 0.00128 -0.00219
Na5 -0.00010 0.00092 -0.00023
Na6 0.00148 -0.00219 0.00188
Na7 -0.00091 0.00160 0.00092
Si1 0.00118 0.00004 0.00277
Si2 0.00002 -0.00187 0.00169
Si3 0.00073 -0.00033 -0.00469
Si4 0.00065 -0.00056 0.00449
Si5 -0.00029 0.00264 -0.00057
Si6 0.00132 0.02284 -0.04894
K1 0.00105 0.00133 0.00243
K2 0.00028 0.00090 -0.00071
K3 -0.00129 -0.00240 0.00248

F29 moved by 0.01500 0.00000 0.00003; energy -51448.620351
Li1 0.00010 0.00061 0.00040
Li2 0.00028 0.00066 -0.00002
Li3 -0.00090 0.00081 -0.00115
Li4 0.00054 0.00013 0.00056
Li5 0.00019 -0.00003 0.00042
Li6 -0.00113 0.00003 -0.00011
Li7 -0.00035 0.00014 -0.00075
Li8 0.00241 -0.00011 0.00046
O1 -0.00003 -0.00188 0.00035
O2 -0.00147 -0.00154 0.00076
O3 0.00619 0.02547 -0.00093
F1 0.01984 -0.01472 0.03860
F2 -0.00008 -0.00031 0.00022
F3 0.00081 -0.00039 0.00013
F4 -0.00001 0.00015 -0.00037
F5 0.00215 0.00098 -0.00033
F6 0.00193 -0.00029 0.00022
F7 0.00079 0.00074 0.00092
F8 -0.00145 0.00017 -0.00126
F9 0.00050 0.00040 -0.00004
F10 -0.00102 0.00019 -0.00048
F11 0.00743 -0.02727 0.00073
F12 0.00176 0.00233 0.00054
F13 -0.00059 0.00048 -0.00042
F14 0.00155 -0.00002 0.00122
F15 0.00143 0.00044 -0.00138
F16 0.00289 -0.00037 -0.00009
F17 -0.00389 -0.00161 0.00094
F18 0.00016 -0.00030 -0.00011
F19 0.00002 0.00000 -0.00005
F20 -0.00081 -0.00025 0.00060
F21 0.00056 0.00029 0.00008
F22 0.00015 -0.00011 0.00004
F23 -0.00097 -0.00011 -0.00054
F24 0.00008 0.00036 0.00028
F25 -0.00019 0.00063 -0.00051
F26 -0.00014 -0.00008 -0.00010
F27 0.00067 -0.00067 0.00039
F28 0.00008 0.00010 -0.00032
F29 -0.09722 0.01827 -0.02999
F30 0.00023 0.00147 0.00174
F31 -0.00030 -0.00038 -0.00051
F32 -0.00001 0.00000 -0.00041
F33 0.00545 -0.00362 -0.00038
F34 0.00414 0.00127 0.00232
F35 -0.00053 0.00796 -0.02111
F36 -0.00080 0.00055 0.00002
Na1 0.00181 -0.00002 -0.00046
Na2 -0.00028 -0.00087 -0.00016
Na3 0.00019 -0.00004 0.00063
Na4 -0.00035 -0.00082 -0.00014
Na5 0.00556 0.00173 0.00285
Na6 0.00064 -0.00155 0.00080
Na7 0.00676 -0.00267 0.00492
Si1 0.05366 -0.00578 0.00638
Si2 -0.01165 -0.00389 -0.00569
Si3 -0.00081 -0.00140 0.00149
Si4 0.00290 0.00033 0.00006
Si5 -0.00597 0.00321 -0.00127
Si6 0.00053 -0.00018 0.00102
K1 -0.00020 -0.00058 0.00053
K2 -0.00265 0.00119 -0.00051
K3 -0.00077 0.00072 -0.00105

F29 moved by -0.01500 0.00000 -0.00003; energy -51448.620352
Li1 -0.00081 0.00033 -0.00005
Li2 -0.00072 0.00010 -0.00057
Li3 -0.00003 0.00097 0.00091
Li4 0.00038 0.00001 0.00053
Li5 0.00041 -0.00002 0.00033
Li6 -0.00057 0.00041 0.00075
Li7 0.00030 -0.00020 -0.00083
Li8 -0.00076 0.00104 -0.00039
O1 -0.00058 0.00169 0.00014
O2 -0.00108 -0.00164 -0.00021
O3 -0.00610 -0.02583 0.00218
F1 -0.01958 0.01503 -0.03820
F2 0.00032 0.00054 0.00027
F3 -0.00039 0.00005 -0.00032
F4 0.00071 0.00049 -0.00054
F5 -0.00217 -0.00023 0.00091
F6 -0.00223 -0.00064 -0.00031
F7 -0.00019 0.00014 0.00119
F8 0.00167 0.00016 0.00178
F9 -0.00019 0.00033 0.00003
F10 0.00083 0.00019 -0.00057
F11 -0.00731 0.02777 0.00031
F12 -0.00285 -0.00076 0.00025
F13 0.00077 0.00024 0.00023
F14 -0.00188 -0.00061 0.00003
F15 -0.00005 0.00015 -0.00040
F16 -0.00311 0.00056 0.00166
F17 0.00347 0.00069 -0.00001
F18 0.00073 -0.00019 -0.00001
F19 0.00016 0.00048 0.00033
F20 0.00058 -0.00068 0.00006
F21 0.00005 -0.00006 -0.00039
F22 -0.00015 -0.00008 0.00011
F23 0.00039 -0.00006 -0.00027
F24 -0.00057 0.00017 -0.00025
F25 -0.00105 -0.00017 0.00040
F26 0.00051 0.00025 -0.00049
F27 -0.00019 0.00033 0.00142
F28 0.00048 0.00011 -0.00008
F29 0.09731 -0.01963 0.03047
F30 -0.00066 -0.00054 -0.00155
F31 0.00019 -0.00027 -0.00032
F32 -0.00070 -0.00012 -0.00093
F33 -0.00561 0.00218 0.00156
F34 -0.00386 -0.00264 -0.00165
F35 0.00054 -0.00868 0.02221
F36 0.00072 0.00070 0.00019
Na1 -0.00202 -0.00122 -0.00118
Na2 0.00030 -0.00008 0.00017
Na3 -0.00001 0.00029 0.00084
Na4 0.00021 -0.00057 -0.00009
Na5 -0.00548 -0.00161 -0.00406
Na6 0.00013 0.00002 -0.00103
Na7 -0.00590 0.00309 -0.00410
Si1 -0.05129 0.01035 -0.00845
Si2 0.01097 0.00278 0.00142
Si3 0.00268 -0.00081 0.00141
Si4 -0.00166 -0.00226 0.00025
Si5 0.00407 -0.00271 -0.00363
Si6 -0.00254 -0.00072 0.00009
K1 -0.00095 0.00148 -0.00033
K2 0.00328 0.00146 -0.00087
K3 0.00088 -0.00157 -0.00041

F29 moved by -0.00223 0.01483 -0.00003; energy -51448.619434
Li1 -0.00002 -0.00084 -0.00118
Li2 -0.00011 0.00108 -0.00074
Li3 -0.00029 0.00185 -0.00072
Li4 0.00055 -0.00052 0.00153
Li5 0.00009 0.00012 -0.00059
Li6 -0.00101 -0.00010 -0.00056
Li7 -0.00018 -0.00133 -0.00140
Li8 0.00053 0.00007 0.00265
O1 -0.00281 0.00457 0.00063
O2 -0.00198 -0.00161 -0.00138
O3 0.02773 0.03319 -0.00040
F1 -0.01447 -0.00469 -0.01907
F2 0.00096 0.00367 0.00030
F3 -0.00010 0.00020 -0.00112
F4 -0.00006 -0.00059 -0.00036
F5 0.00025 0.00033 0.00157
F6 -0.00048 -0.00083 0.00127
F7 -0.00045 0.00278 0.00192
F8 0.00014 -0.00189 -0.00350
F9 -0.00006 0.00087 -0.00082
F10 -0.00118 0.00686 -0.00199
F11 -0.02560 0.03976 -0.00061
F12 0.00316 0.00528 0.00095
F13 -0.00048 0.00394 0.00029
F14 0.00022 0.00047 0.00071
F15 0.00077 0.00024 -0.00151
F16 0.00204 -0.00161 0.00082
F17 -0.00055 0.00203 -0.00449
F18 0.00056 0.00074 -0.00148
F19 -0.00002 0.00054 0.00140
F20 -0.00012 -0.00064 0.00258
F21 0.00051 0.00110 -0.00022
F22 -0.00009 -0.00024 0.00007
F23 -0.00025 0.00007 -0.00180
F24 -0.00012 0.00005 0.00084
F25 0.00010 0.00103 -0.00183
F26 -0.00051 0.00255 -0.00111
F27 -0.00036 0.00046 0.00221
F28 0.00048 0.00003 -0.00073
F29 0.03351 -0.21829 0.10175
F30 0.00048 0.00169 0.00371
F31 -0.00011 0.00034 -0.00086
F32 -0.00073 -0.00006 -0.00220
F33 -0.00381 -0.00075 0.00173
F34 0.00074 -0.00558 0.00326
F35 0.00489 -0.00505 -0.00993
F36 -0.00100 0.00514 0.00088
Na1 -0.00006 -0.00340 -0.00440
Na2 0.00022 -0.00292 0.00003
Na3 -0.00046 -0.00064 0.00256
Na4 0.00003 -0.00124 -0.00076
Na5 0.00047 0.00668 -0.00062
Na6 0.00004 -0.00381 0.00180
Na7 -0.00024 0.00501 -0.00044
Si1 -0.01138 0.13704 -0.05717
Si2 -0.01532 0.00239 -0.01516
Si3 0.00143 -0.00229 0.00541
Si4 0.00289 -0.01571 -0.00034
Si5 0.00270 -0.00347 -0.00611
Si6 -0.00031 -0.00007 0.00465
K1 -0.00260 0.00599 -0.00024
K2 0.00076 0.00322 -0.00044
K3 0.00094 -0.00325 0.00065

F29 moved by 0.00223 -0.01483 0.00003; energy -51448.619518
Li1 -0.00070 0.00179 0.00157
Li2 -0.00032 -0.00033 0.00014
Li3 -0.00064 -0.00005 0.00049
Li4 0.00037 0.00066 -0.00046
Li5 0.00052 -0.00016 0.00135
Li6 -0.00069 0.00054 0.00119
Li7 0.00013 0.00128 -0.00019
Li8 0.00112 0.00088 -0.00258
O1 0.00228 -0.00476 -0.00014
O2 -0.00058 -0.00155 0.00191
O3 -0.02678 -0.03292 0.00155
F1 0.01509 0.00437 0.02047
F2 -0.00073 -0.00344 0.00019
F3 0.00053 -0.00055 0.00093
F4 0.00075 0.00121 -0.00057
F5 -0.00028 0.00043 -0.00099
F6 0.00016 -0.00015 -0.00135
F7 0.00107 -0.00189 0.00018
F8 0.00007 0.00223 0.00392
F9 0.00036 -0.00015 0.00080
F10 0.00101 -0.00657 0.00101
F11 0.02462 -0.03819 0.00163
F12 -0.00420 -0.00367 -0.00014
F13 0.00066 -0.00325 -0.00049
F14 -0.00055 -0.00106 0.00054
F15 0.00062 0.00037 -0.00031
F16 -0.00223 0.00175 0.00075
F17 0.00012 -0.00296 0.00536
F18 0.00033 -0.00122 0.00134
F19 0.00020 -0.00007 -0.00111
F20 -0.00010 -0.00029 -0.00195
F21 0.00009 -0.00087 -0.00008
F22 0.00009 0.00005 0.00010
F23 -0.00033 -0.00024 0.00100
F24 -0.00037 0.00047 -0.00082
F25 -0.00134 -0.00057 0.00171
F26 0.00089 -0.00239 0.00053
F27 0.00086 -0.00079 -0.00040
F28 0.00009 0.00017 0.00031
F29 -0.03259 0.20447 -0.09240
F30 -0.00090 -0.00077 -0.00348
F31 0.00000 -0.00100 0.00000
F32 0.00002 -0.00004 0.00086
F33 0.00355 -0.00057 -0.00052
F34 -0.00057 0.00406 -0.00263
F35 -0.00481 0.00411 0.01140
F36 0.00092 -0.00389 -0.00067
Na1 -0.00016 0.00216 0.00271
Na2 -0.00021 0.00196 -0.00004
Na3 0.00065 0.00088 -0.00111
Na4 -0.00016 -0.00016 0.00053
Na5 -0.00066 -0.00681 -0.00091
Na6 0.00072 0.00227 -0.00201
Na7 0.00120 -0.00457 0.00123
Si1 0.01288 -0.12061 0.04572
Si2 0.01449 -0.00330 0.01069
Si3 0.00043 0.00005 -0.00248
Si4 -0.00170 0.01384 0.00063
Si5 -0.00467 0.00385 0.00121
Si6 -0.00168 -0.00083 -0.00343
K1 0.00181 -0.00513 0.00026
K2 -0.00014 -0.00056 -0.00096
K3 -0.00081 0.00241 -0.00208

F29 moved by -0.00005 -0.00699 0.01327; energy -51448.619185
Li1 -0.00034 0.00016 0.00063
Li2 -0.00021 -0.00114 -0.00193
Li3 -0.00113 -0.00036 -0.00082
Li4 0.00063 0.00087 -0.00126
Li5 0.00050 -0.00102 -0.00002
Li6 -0.00068 -0.00017 0.00016
Li7 0.00012 0.00039 -0.00083
Li8 0.00048 0.00376 -0.00463
O1 0.00194 -0.00331 -0.00135
O2 0.00073 -0.00260 0.00353
O3 -0.01499 -0.01929 -0.00785
F1 0.03697 -0.01174 0.03625
F2 -0.00044 -0.00237 -0.00011
F3 0.00065 -0.00131 0.00147
F4 0.00114 0.00196 0.00070
F5 0.00079 0.00134 -0.00142
F6 0.00000 0.00056 -0.00122
F7 0.00086 -0.00069 -0.00001
F8 -0.00004 0.00147 0.01487
F9 0.00042 -0.00032 0.00122
F10 0.00124 -0.00662 -0.00006
F11 0.00940 -0.01315 -0.00701
F12 -0.00284 -0.00183 -0.00031
F13 0.00014 -0.00139 -0.00152
F14 -0.00097 -0.00101 -0.00052
F15 0.00034 -0.00034 0.00057
F16 -0.00101 0.00077 -0.00115
F17 0.00056 -0.00625 0.00271
F18 0.00026 -0.00278 0.00279
F19 0.00009 0.00082 0.00026
F20 -0.00016 0.00142 0.00027
F21 0.00014 -0.00046 0.00048
F22 -0.00029 0.00055 0.00135
F23 -0.00017 -0.00063 0.00269
F24 -0.00014 0.00105 0.00017
F25 -0.00204 -0.00223 0.00276
F26 0.00093 -0.00173 0.00052
F27 0.00024 0.00021 -0.00054
F28 -0.00067 0.00098 0.00192
F29 -0.03449 0.17296 -0.19261
F30 -0.00080 0.00032 -0.00254
F31 0.00004 -0.00072 0.00093
F32 0.00000 -0.00074 0.00111
F33 0.00140 -0.00030 -0.00184
F34 0.00172 0.00505 -0.00214
F35 -0.01750 -0.01602 0.04110
F36 0.00060 -0.00232 -0.00076
Na1 -0.00030 -0.00072 0.00121
Na2 -0.00013 0.00113 0.00002
Na3 0.00060 0.00173 -0.00160
Na4 -0.00028 -0.00095 -0.00027
Na5 0.00340 -0.00007 0.00934
Na6 0.00086 0.00193 -0.00102
Na7 0.00302 -0.00417 0.00615
Si1 0.00641 -0.09780 0.09870
Si2 0.00887 -0.00546 0.01018
Si3 0.00032 0.00297 -0.00485
Si4 -0.00177 0.01009 0.00290
Si5 -0.00341 0.00109 0.00379
Si6 -0.00326 -0.00088 -0.01082
K1 0.00229 -0.00278 0.00249
K2 0.00047 0.00003 -0.00129
K3 -0.00069 0.00200 -0.00099

F29 moved by 0.00005 0.00699 -0.01327; energy -51448.619092
Li1 -0.00036 0.00077 -0.00028
Li2 -0.00022 0.00192 0.00135
Li3 0.00019 0.00214 0.00059
Li4 0.00029 -0.00072 0.00237
Li5 0.00011 0.00096 0.00078
Li6 -0.00103 0.00061 0.00049
Li7 -0.00017 -0.00044 -0.00074
Li8 0.00119 -0.00286 0.00474
O1 -0.00251 0.00316 0.00181
O2 -0.00325 -0.00057 -0.00298
O3 0.01525 0.01875 0.00929
F1 -0.03775 0.01198 -0.03593
F2 0.00067 0.00258 0.00059
F3 -0.00022 0.00097 -0.00166
F4 -0.00043 -0.00130 -0.00161
F5 -0.00080 -0.00059 0.00202
F6 -0.00030 -0.00152 0.00113
F7 -0.00025 0.00158 0.00212
F8 0.00020 -0.00110 -0.01398
F9 -0.00010 0.00106 -0.00122
F10 -0.00141 0.00691 -0.00099
F11 -0.00924 0.01307 0.00819
F12 0.00176 0.00340 0.00111
F13 0.00003 0.00213 0.00131
F14 0.00064 0.00041 0.00176
F15 0.00105 0.00095 -0.00238
F16 0.00079 -0.00060 0.00274
F17 -0.00101 0.00538 -0.00177
F18 0.00063 0.00228 -0.00290
F19 0.00010 -0.00034 0.00001
F20 -0.00007 -0.00236 0.00041
F21 0.00046 0.00069 -0.00079
F22 0.00029 -0.00075 -0.00120
F23 -0.00041 0.00045 -0.00352
F24 -0.00034 -0.00052 -0.00014
F25 0.00081 0.00271 -0.00289
F26 -0.00055 0.00189 -0.00113
F27 0.00024 -0.00053 0.00236
F28 0.00121 -0.00076 -0.00230
F29 0.03521 -0.18870 0.20290
F30 0.00038 0.00060 0.00274
F31 -0.00014 0.00008 -0.00175
F32 -0.00071 0.00063 -0.00245
F33 -0.00174 -0.00103 0.00306
F34 -0.00151 -0.00650 0.00275
F35 0.01847 0.01581 -0.04154
F36 -0.00068 0.00357 0.00097
Na1 0.00010 -0.00052 -0.00284
Na2 0.00014 -0.00208 0.00000
Na3 -0.00040 -0.00147 0.00308
Na4 0.00014 -0.00045 0.00003
Na5 -0.00336 0.00027 -0.01042
Na6 -0.00010 -0.00347 0.00077
Na7 -0.00162 0.00430 -0.00493
Si1 -0.00531 0.11728 -0.11002
Si2 -0.00957 0.00444 -0.01448
Si3 0.00151 -0.00521 0.00777
Si4 0.00297 -0.01201 -0.00252
Si5 0.00151 -0.00072 -0.00870
Si6 0.00121 -0.00006 0.01184
K1 -0.00310 0.00364 -0.00242
K2 0.00013 0.00264 -0.00012
K3 0.00082 -0.00285 -0.00049

F30 moved by 0.01500 0.00000 0.00003; energy -51448.619779
Li1 -0.00061 0.00046 0.00045
Li2 -0.00145 0.00051 0.00041
Li3 0.00335 0.00153 -0.00202
Li4 0.00026 0.00158 0.00141
Li5 -0.00134 -0.00020 -0.00047
Li6 0.00803 0.00240 0.00641
Li7 -0.00433 -0.00391 -0.00296
Li8 0.00074 0.00066 -0.00008
O1 -0.00133 -0.00142 0.00114
O2 -0.00265 -0.00092 0.00051
O3 -0.00185 0.00983 0.02080
F1 0.00088 0.00019 0.00068
F2 0.00279 0.00136 0.00024
F3 0.00007 -0.00034 -0.00012
F4 0.00139 0.00459 -0.00409
F5 -0.00003 0.00043 0.00016
F6 0.06505 -0.02031 -0.01536
F7 -0.00038 0.00129 0.00102
F8 0.00052 0.00088 0.00049
F9 -0.00012 0.00017 -0.00036
F10 0.00069 -0.00030 -0.00028
F11 0.00262 0.00033 0.00048
F12 0.00343 0.00821 -0.02499
F13 0.00061 0.00023 0.00006
F14 -0.00046 -0.00047 0.00052
F15 0.00034 -0.00037 -0.00033
F16 -0.00130 -0.00212 -0.00329
F17 0.00074 -0.00076 0.00105
F18 0.00051 -0.00012 -0.00008
F19 0.00436 0.00077 0.00026
F20 0.00048 -0.00030 0.00021
F21 0.00156 0.00623 0.00336
F22 -0.00038 -0.00196 -0.00304
F23 0.00049 -0.00037 -0.00053
F24 0.00031 -0.00064 0.00534
F25 -0.00096 -0.00005 -0.00014
F26 0.00367 -0.00467 0.00153
F27 -0.00017 -0.00019 0.00057
F28 0.00132 0.00026 -0.00042
F29 0.00037 0.00004 -0.00001
F30 -0.17347 0.02825 0.03490
F31 -0.00014 0.00019 -0.00106
F32 -0.00083 -0.00062 -0.00083
F33 -0.00041 -0.00155 0.00017
F34 -0.00406 -0.01519 -0.00251
F35 0.00039 0.00082 0.00185
F36 0.00086 -0.00054 0.00133
Na1 0.03304 -0.00177 0.00477
Na2 0.00397 0.00001 -0.00111
Na3 -0.00042 -0.00020 0.00057
Na4 0.00075 -0.00080 0.00008
Na5 -0.00029 0.00007 -0.00050
Na6 0.00206 -0.00041 0.00000
Na7 0.00113 0.00100 0.00014
Si1 -0.00442 -0.00038 -0.00308
Si2 0.05943 -0.01296 -0.02126
Si3 0.00245 -0.00003 0.00162
Si4 -0.00345 0.00185 -0.00317
Si5 0.00067 0.00072 -0.00244
Si6 -0.00186 -0.00438 0.00137
K1 -0.00201 0.00237 0.00018
K2 0.00084 0.00172 0.00005
K3 -0.00159 -0.00074 0.00037

F30 moved by -0.01500 0.00000 -0.00003; energy -51448.619784
Li1 -0.00010 0.00049 -0.00010
Li2 0.00102 0.00025 -0.00101
Li3 -0.00428 0.00022 0.00184
Li4 0.00066 -0.00147 -0.00033
Li5 0.00197 0.00016 0.00120
Li6 -0.00993 -0.00194 -0.00572
Li7 0.00433 0.00382 0.00137
Li8 0.00092 0.00025 0.00017
O1 0.00075 0.00129 -0.00066
O2 0.00012 -0.00225 0.00002
O3 0.00252 -0.01020 -0.01930
F1 -0.00041 -0.00020 0.00060
F2 -0.00257 -0.00110 0.00024
F3 0.00035 0.00000 -0.00007
F4 -0.00067 -0.00401 0.00322
F5 0.00000 0.00032 0.00043
F6 -0.06268 0.01845 0.01461
F7 0.00099 -0.00041 0.00110
F8 -0.00030 -0.00057 0.00003
F9 0.00043 0.00056 0.00035
F10 -0.00088 0.00072 -0.00077
F11 -0.00246 -0.00025 0.00050
F12 -0.00467 -0.00654 0.02562
F13 -0.00043 0.00050 -0.00025
F14 0.00013 -0.00014 0.00073
F15 0.00104 0.00097 -0.00148
F16 0.00106 0.00229 0.00486
F17 -0.00114 -0.00013 -0.00013
F18 0.00038 -0.00037 -0.00005
F19 -0.00421 -0.00028 0.00007
F20 -0.00071 -0.00064 0.00046
F21 -0.00097 -0.00592 -0.00364
F22 0.00040 0.00180 0.00324
F23 -0.00107 0.00021 -0.00028
F24 -0.00081 0.00116 -0.00527
F25 -0.00027 0.00052 0.00002
F26 -0.00334 0.00494 -0.00216
F27 0.00066 -0.00014 0.00126
F28 -0.00076 -0.00006 0.00002
F29 -0.00053 -0.00150 0.00051
F30 0.17334 -0.02544 -0.03114
F31 0.00003 -0.00085 0.00023
F32 0.00012 0.00052 -0.00052
F33 0.00011 0.00020 0.00106
F34 0.00407 0.01393 0.00319
F35 -0.00017 -0.00148 -0.00070
F36 -0.00095 0.00182 -0.00115
Na1 -0.03672 0.00061 -0.00705
Na2 -0.00398 -0.00093 0.00112
Na3 0.00061 0.00045 0.00090
Na4 -0.00090 -0.00060 -0.00031
Na5 0.00036 0.00022 -0.00061
Na6 -0.00131 -0.00113 -0.00024
Na7 -0.00046 -0.00035 0.00032
Si1 0.00639 0.00540 0.00059
Si2 -0.05937 0.01034 0.01434
Si3 -0.00059 -0.00222 0.00131
Si4 0.00470 -0.00390 0.00353
Si5 -0.00258 -0.00030 -0.00251
Si6 -0.00017 0.00351 -0.00024
K1 0.00127 -0.00146 -0.00016
K2 -0.00022 0.00094 -0.00145
K3 0.00173 -0.00012 -0.00181

F30 moved by -0.00223 0.01483 -0.00003; energy -51448.620177
Li1 -0.00042 0.00069 0.00069
Li2 0.00100 0.00088 -0.00155
Li3 0.00048 -0.00125 0.00749
Li4 0.00157 -0.00247 -0.00121
Li5 0.00080 0.00102 0.00074
Li6 -0.00249 0.00703 -0.00059
Li7 -0.00204 0.00389 0.00060
Li8 0.00082 -0.00014 -0.00128
O1 0.00049 0.00297 -0.00142
O2 -0.00110 -0.00010 -0.00144
O3 0.01145 0.00303 0.02453
F1 0.00083 0.00041 0.00154
F2 -0.00077 -0.00048 -0.00069
F3 -0.00006 0.00076 0.00008
F4 0.00198 0.00057 -0.00338
F5 -0.00009 0.00103 0.00045
F6 -0.02852 -0.00462 0.00545
F7 0.00037 0.00109 0.00029
F8 0.00037 0.00054 -0.00074
F9 -0.00004 0.00039 -0.00070
F10 -0.00086 0.00205 -0.00088
F11 0.00092 -0.00053 0.00052
F12 0.00863 -0.00534 -0.01502
F13 -0.00029 0.00090 -0.00091
F14 -0.00023 0.00144 0.00003
F15 0.00072 0.00186 -0.00234
F16 -0.00211 -0.00109 0.00476
F17 0.00155 -0.00153 0.00272
F18 0.00079 0.00053 -0.00023
F19 -0.00140 -0.00168 0.00004
F20 -0.00033 -0.00077 0.00063
F21 0.00918 0.00763 0.00497
F22 -0.00172 0.00141 0.00534
F23 -0.00046 0.00076 0.00087
F24 -0.00153 -0.00238 -0.00354
F25 -0.00091 0.00073 0.00037
F26 -0.00577 0.00617 -0.00310
F27 0.00037 0.00035 0.00092
F28 0.00055 -0.00005 -0.00071
F29 0.00084 0.00054 0.00086
F30 0.05077 -0.11442 -0.06042
F31 0.00003 -0.00044 -0.00135
F32 -0.00026 0.00231 0.00019
F33 -0.00056 0.00232 0.00189
F34 -0.01591 0.04753 0.01250
F35 0.00003 0.00139 0.00323
F36 -0.00090 0.00068 -0.00208
Na1 -0.00336 0.00300 0.00019
Na2 -0.00163 -0.00634 0.00401
Na3 -0.00042 -0.00201 0.00012
Na4 -0.00016 -0.00024 0.00043
Na5 -0.00004 -0.00081 -0.00087
Na6 0.00072 0.00090 0.00077
Na7 -0.00097 -0.00367 0.00045
Si1 -0.00660 -0.00170 -0.00612
Si2 -0.01751 0.06235 0.01598
Si3 0.00151 -0.00499 0.00231
Si4 0.00417 -0.00588 0.00642
Si5 -0.00119 -0.00497 -0.00151
Si6 -0.00226 -0.00125 0.00325
K1 0.00155 -0.00134 -0.00015
K2 0.00037 0.00053 -0.00291
K3 -0.00011 0.00076 -0.00053

F30 moved by 0.00223 -0.01483 0.00003; energy -51448.620145
Li1 -0.00029 0.00025 -0.00033
Li2 -0.00142 -0.00010 0.00096
Li3 -0.00140 0.00294 -0.00775
Li4 -0.00063 0.00258 0.00227
Li5 -0.00018 -0.00107 0.00003
Li6 0.00079 -0.00650 0.00138
Li7 0.00199 -0.00389 -0.00215
Li8 0.00084 0.00105 0.00136
O1 -0.00109 -0.00311 0.00188
O2 -0.00146 -0.00305 0.00200
O3 -0.01108 -0.00327 -0.02321
F1 -0.00036 -0.00041 -0.00025
F2 0.00098 0.00070 0.00117
F3 0.00049 -0.00109 -0.00026
F4 -0.00128 0.00009 0.00247
F5 0.00007 -0.00029 0.00013
F6 0.02823 0.00397 -0.00554
F7 0.00024 -0.00022 0.00181
F8 -0.00016 -0.00021 0.00126
F9 0.00035 0.00036 0.00070
F10 0.00065 -0.00163 -0.00018
F11 -0.00081 0.00065 0.00052
F12 -0.00981 0.00666 0.01612
F13 0.00046 -0.00018 0.00071
F14 -0.00010 -0.00204 0.00120
F15 0.00067 -0.00125 0.00054
F16 0.00190 0.00131 -0.00318
F17 -0.00197 0.00065 -0.00180
F18 0.00010 -0.00101 0.00010
F19 0.00158 0.00214 0.00023
F20 0.00010 -0.00017 0.00002
F21 -0.00838 -0.00728 -0.00516
F22 0.00171 -0.00161 -0.00511
F23 -0.00012 -0.00093 -0.00167
F24 0.00102 0.00293 0.00353
F25 -0.00033 -0.00025 -0.00048
F26 0.00597 -0.00585 0.00245
F27 0.00012 -0.00069 0.00089
F28 0.00001 0.00026 0.00030
F29 -0.00101 -0.00198 -0.00037
F30 -0.05410 0.11842 0.06436
F31 -0.00014 -0.00021 0.00050
F32 -0.00045 -0.00240 -0.00152
F33 0.00027 -0.00369 -0.00069
F34 0.01684 -0.05119 -0.01242
F35 0.00018 -0.00205 -0.00207
F36 0.00080 0.00058 0.00226
Na1 0.00334 -0.00428 -0.00180
Na2 0.00165 0.00560 -0.00402
Na3 0.00060 0.00224 0.00135
Na4 0.00002 -0.00116 -0.00065
Na5 0.00012 0.00111 -0.00023
Na6 0.00003 -0.00243 -0.00101
Na7 0.00167 0.00436 -0.00001
Si1 0.00864 0.00669 0.00357
Si2 0.01877 -0.06512 -0.02408
Si3 0.00036 0.00273 0.00058
Si4 -0.00286 0.00388 -0.00601
Si5 -0.00073 0.00541 -0.00338
Si6 0.00025 0.00030 -0.00212
K1 -0.00234 0.00221 0.00016
K2 0.00024 0.00212 0.00151
K3 0.00025 -0.00161 -0.00093

F30 moved by -0.00005 -0.00699 0.01327; energy -51448.620169
Li1 -0.00015 0.00083 -0.00154
Li2 0.00091 -0.00061 -0.00126
Li3 -0.00380 0.01071 -0.00313
Li4 0.00115 -0.00121 0.00141
Li5 -0.00140 0.00016 0.00004
Li6 0.00033 -0.00151 0.00876
Li7 -0.00036 -0.00069 0.00231
Li8 0.00085 0.00041 -0.00162
O1 -0.00014 -0.00121 0.00011
O2 -0.00034 -0.00461 0.00139
O3 0.01695 0.02483 0.02739
F1 0.00099 0.00088 0.00118
F2 -0.00033 -0.00047 -0.00070
F3 0.00029 -0.00033 0.00064
F4 -0.00444 -0.00781 0.00598
F5 -0.00028 0.00003 0.00135
F6 -0.00368 0.00548 -0.00962
F7 0.00090 -0.00200 0.00191
F8 -0.00065 -0.00116 -0.00074
F9 0.00040 -0.00022 0.00183
F10 0.00011 -0.00037 -0.00110
F11 0.00215 0.00051 -0.00044
F12 -0.02772 -0.00992 0.04438
F13 0.00032 -0.00044 0.00051
F14 -0.00030 -0.00097 0.00050
F15 0.00093 -0.00066 -0.00057
F16 -0.00249 0.00377 0.00076
F17 0.00134 -0.00086 0.00280
F18 0.00014 -0.00131 0.00065
F19 -0.00066 0.00093 -0.00101
F20 0.00015 -0.00011 0.00169
F21 0.00119 0.00230 -0.00326
F22 -0.00184 0.00365 0.00331
F23 -0.00059 0.00060 -0.00006
F24 0.00790 -0.00247 0.00950
F25 -0.00096 -0.00032 0.00154
F26 0.00092 -0.00079 -0.00243
F27 0.00066 -0.00043 0.00236
F28 -0.00065 -0.00091 0.00066
F29 0.00090 0.00205 -0.00084
F30 0.01619 0.00232 -0.13580
F31 0.00006 -0.00160 0.00239
F32 -0.00027 -0.00049 -0.00074
F33 -0.00022 -0.00075 0.00049
F34 0.00616 -0.01504 -0.01295
F35 0.00016 0.00256 0.00427
F36 0.00149 -0.00135 -0.00003
Na1 0.00699 -0.00090 0.00428
Na2 -0.00030 0.00251 0.00364
Na3 -0.00002 0.00004 0.00096
Na4 -0.00006 0.00046 -0.00325
Na5 -0.00014 -0.00026 -0.00130
Na6 -0.00113 0.00067 -0.00402
Na7 0.00073 0.00127 0.00135
Si1 -0.00982 -0.00526 -0.00507
Si2 -0.00974 -0.01472 0.06101
Si3 0.00006 0.00136 -0.00179
Si4 -0.00038 0.00238 0.00202
Si5 -0.00129 0.00295 -0.00418
Si6 0.00156 0.00806 -0.00226
K1 -0.00083 0.00014 0.00137
K2 0.00045 0.00003 -0.00258
K3 0.00148 -0.00016 -0.00249

F30 moved by 0.00005 0.00699 -0.01327; energy -51448.620162
Li1 -0.00055 0.00011 0.00188
Li2 -0.00133 0.00136 0.00068
Li3 0.00281 -0.00880 0.00294
Li4 -0.00022 0.00134 -0.00029
Li5 0.00199 -0.00021 0.00074
Li6 -0.00184 0.00231 -0.00746
Li7 0.00032 0.00067 -0.00385
Li8 0.00082 0.00051 0.00171
O1 -0.00047 0.00106 0.00040
O2 -0.00219 0.00140 -0.00087
O3 -0.01679 -0.02577 -0.02630
F1 -0.00052 -0.00088 0.00011
F2 0.00057 0.00070 0.00120
F3 0.00014 -0.00001 -0.00084
F4 0.00499 0.00823 -0.00671
F5 0.00025 0.00073 -0.00074
F6 0.00278 -0.00631 0.00968
F7 -0.00031 0.00290 0.00022
F8 0.00085 0.00147 0.00123
F9 -0.00009 0.00094 -0.00185
F10 -0.00029 0.00077 0.00005
F11 -0.00205 -0.00038 0.00150
F12 0.02780 0.01197 -0.04524
F13 -0.00013 0.00117 -0.00067
F14 -0.00003 0.00037 0.00076
F15 0.00046 0.00126 -0.00125
F16 0.00229 -0.00362 0.00087
F17 -0.00176 -0.00004 -0.00187
F18 0.00074 0.00081 -0.00078
F19 0.00083 -0.00045 0.00126
F20 -0.00037 -0.00083 -0.00102
F21 -0.00063 -0.00213 0.00289
F22 0.00182 -0.00379 -0.00313
F23 0.00001 -0.00077 -0.00077
F24 -0.00814 0.00293 -0.00921
F25 -0.00028 0.00078 -0.00167
F26 -0.00054 0.00095 0.00184
F27 -0.00017 0.00010 -0.00052
F28 0.00119 0.00111 -0.00107
F29 -0.00108 -0.00352 0.00135
F30 -0.01892 -0.00026 0.13887
F31 -0.00017 0.00093 -0.00321
F32 -0.00044 0.00038 -0.00062
F33 -0.00009 -0.00059 0.00074
F34 -0.00599 0.01383 0.01343
F35 0.00005 -0.00325 -0.00315
F36 -0.00159 0.00262 0.00025
Na1 -0.00699 -0.00039 -0.00579
Na2 0.00035 -0.00329 -0.00372
Na3 0.00020 0.00021 0.00052
Na4 -0.00008 -0.00186 0.00299
Na5 0.00022 0.00055 0.00018
Na6 0.00191 -0.00220 0.00380
Na7 -0.00006 -0.00062 -0.00089
Si1 0.01193 0.01028 0.00251
Si2 0.01048 0.01182 -0.06759
Si3 0.00179 -0.00356 0.00475
Si4 0.00161 -0.00436 -0.00176
Si5 -0.00060 -0.00255 -0.00081
Si6 -0.00354 -0.00884 0.00341
K1 0.00009 0.00072 -0.00136
K2 0.00017 0.00262 0.00117
K3 -0.00137 -0.00069 0.00102

F31 moved by 0.01500 0.00000 0.00003; energy -51448.620144
Li1 0.01007 -0.00388 -0.00001
Li2 0.00043 0.00115 -0.00046
Li3 -0.00139 -0.00083 0.00115
Li4 0.00108 0.00064 0.00060
Li5 -0.00275 0.00386 -0.00054
Li6 -0.00092 0.00005 0.00044
Li7 -0.00049 0.00009 -0.00105
Li8 0.00286 -0.00009 0.00091
O1 -0.00195 -0.00036 0.00071
O2 0.00661 -0.01290 -0.02716
O3 -0.00066 -0.00076 0.00064
F1 0.00036 0.00015 0.00055
F2 0.00018 0.00024 0.00003
F3 0.00226 -0.00114 -0.00028
F4 -0.00901 0.00266 -0.00492
F5 0.00055 0.00131 0.00038
F6 0.00045 -0.00045 0.00033
F7 0.00156 0.00398 0.00568
F8 -0.00322 0.00093 0.00303
F9 0.00821 -0.00261 -0.00228
F10 -0.00047 0.00011 -0.00067
F11 -0.00013 0.00015 0.00050
F12 -0.00016 0.00017 0.00111
F13 -0.00009 -0.00011 -0.00244
F14 0.00022 0.00032 0.00142
F15 0.00425 0.00120 -0.00188
F16 0.00015 0.00003 0.00082
F17 -0.00112 0.00075 -0.00057
F18 0.00099 0.01662 0.01274
F19 0.00004 -0.00079 0.00091
F20 0.00065 -0.00322 -0.00006
F21 0.00067 0.00011 -0.00002
F22 -0.00044 -0.00024 -0.00001
F23 -0.00094 0.00030 -0.00038
F24 0.00156 0.00076 -0.00072
F25 -0.00036 -0.00243 -0.00039
F26 -0.00013 -0.00014 -0.00036
F27 -0.00156 0.00164 0.00158
F28 0.04866 -0.01366 0.04359
F29 -0.00033 -0.00084 0.00031
F30 -0.00030 0.00053 0.00029
F31 -0.12469 0.01170 -0.04663
F32 0.00070 -0.00205 -0.00124
F33 -0.00019 -0.00044 0.00077
F34 0.00034 -0.00014 -0.00020
F35 -0.00033 -0.00039 0.00054
F36 -0.00115 0.00072 -0.00067
Na1 0.00034 -0.00051 -0.00109
Na2 0.00001 -0.00030 -0.00062
Na3 -0.00078 -0.00076 0.00006
Na4 0.00655 0.00198 0.00040
Na5 -0.00049 0.00054 -0.00008
Na6 0.00755 -0.00708 0.00794
Na7 0.00117 0.00048 0.00111
Si1 0.00236 0.00228 -0.00052
Si2 -0.00079 -0.00028 -0.00278
Si3 -0.00870 0.00600 0.00402
Si4 0.00284 -0.00063 0.00210
Si5 0.00053 -0.00373 -0.00475
Si6 0.05277 -0.00081 0.00889
K1 -0.00108 0.00015 -0.00067
K2 0.00009 0.00139 -0.00071
K3 -0.00259 -0.00146 0.00056

F31 moved by -0.01500 0.00000 -0.00003; energy -51448.620142
Li1 -0.01108 0.00546 0.00063
Li2 -0.00087 -0.00038 -0.00011
Li3 0.00051 0.00263 -0.00139
Li4 -0.00015 -0.00051 0.00050
Li5 0.00336 -0.00393 0.00131
Li6 -0.00077 0.00039 0.00020
Li7 0.00044 -0.00015 -0.00053
Li8 -0.00118 0.00098 -0.00079
O1 0.00134 0.00022 -0.00020
O2 -0.00933 0.00966 0.02743
O3 0.00096 0.00023 0.00066
F1 0.00011 -0.00015 0.00073
F2 0.00006 0.00000 0.00047
F3 -0.00182 0.00078 0.00007
F4 0.00961 -0.00227 0.00440
F5 -0.00058 -0.00055 0.00022
F6 -0.00075 -0.00051 -0.00041
F7 -0.00093 -0.00301 -0.00346
F8 0.00347 -0.00061 -0.00249
F9 -0.00765 0.00323 0.00215
F10 0.00028 0.00030 -0.00036
F11 0.00023 -0.00004 0.00053
F12 -0.00091 0.00141 -0.00029
F13 0.00028 0.00085 0.00228
F14 -0.00055 -0.00092 -0.00015
F15 -0.00291 -0.00061 0.00005
F16 -0.00035 0.00013 0.00076
F17 0.00069 -0.00162 0.00146
F18 0.00007 -0.01714 -0.01289
F19 0.00016 0.00128 -0.00063
F20 -0.00086 0.00229 0.00070
F21 -0.00007 0.00013 -0.00029
F22 0.00044 0.00004 0.00016
F23 0.00036 -0.00046 -0.00044
F24 -0.00206 -0.00023 0.00073
F25 -0.00088 0.00288 0.00022
F26 0.00050 0.00032 -0.00023
F27 0.00202 -0.00200 0.00021
F28 -0.04966 0.01435 -0.04563
F29 0.00015 -0.00064 0.00020
F30 -0.00013 0.00039 -0.00005
F31 0.12534 -0.01326 0.04724
F32 -0.00143 0.00196 -0.00011
F33 -0.00011 -0.00092 0.00046
F34 -0.00014 -0.00135 0.00086
F35 0.00054 -0.00031 0.00057
F36 0.00105 0.00056 0.00089
Na1 -0.00055 -0.00073 -0.00059
Na2 0.00001 -0.00066 0.00061
Na3 0.00095 0.00100 0.00141
Na4 -0.00601 -0.00282 -0.00061
Na5 0.00057 -0.00025 -0.00103
Na6 -0.00676 0.00531 -0.00784
Na7 -0.00049 0.00019 -0.00068
Si1 -0.00019 0.00281 -0.00196
Si2 0.00000 -0.00073 -0.00165
Si3 0.01070 -0.00822 -0.00091
Si4 -0.00160 -0.00136 -0.00184
Si5 -0.00239 0.00409 -0.00022
Si6 -0.05470 -0.00017 -0.00834
K1 0.00031 0.00074 0.00068
K2 0.00052 0.00127 -0.00068
K3 0.00271 0.00062 -0.00202

F31 moved by -0.00223 0.01483 -0.00003; energy -51448.620221
Li1 -0.00487 0.01267 0.00223
Li2 0.00018 -0.00203 0.00039
Li3 -0.00190 0.00434 0.00072
Li4 0.00073 -0.00161 0.00004
Li5 0.00164 -0.00057 0.00146
Li6 -0.00144 -0.00098 0.00099
Li7 0.00022 -0.00045 -0.00047
Li8 0.00118 -0.00394 0.00074
O1 -0.00082 -0.00058 0.00272
O2 -0.01386 -0.00254 0.02306
O3 -0.00057 0.00005 -0.00103
F1 0.00083 0.00143 0.00046
F2 0.00001 -0.00019 0.00050
F3 0.00004 0.00009 0.00000
F4 0.00514 0.00868 -0.03392
F5 0.00114 0.00109 0.00105
F6 -0.00034 -0.00067 -0.00062
F7 0.00186 -0.00061 0.00306
F8 0.00112 -0.00368 0.00095
F9 -0.00319 -0.00128 -0.00062
F10 -0.00056 0.00081 0.00082
F11 0.00044 0.00025 -0.00052
F12 -0.00071 0.00063 -0.00049
F13 -0.00028 -0.00015 0.00256
F14 0.00029 -0.00010 0.00172
F15 -0.00196 -0.00066 -0.00013
F16 -0.00021 0.00028 0.00045
F17 0.00043 0.00405 -0.00319
F18 0.01644 0.02111 0.02367
F19 -0.00044 0.00125 -0.00078
F20 -0.00218 0.00197 -0.00038
F21 0.00046 0.00095 -0.00007
F22 -0.00001 0.00188 -0.00027
F23 -0.00064 0.00247 -0.00004
F24 0.00044 0.00001 -0.00090
F25 -0.00337 0.00274 0.00098
F26 0.00010 0.00015 0.00009
F27 0.00378 0.00828 0.00938
F28 -0.01875 -0.00814 -0.01626
F29 -0.00011 -0.00007 0.00015
F30 0.00032 0.00041 -0.00135
F31 0.03118 -0.11120 0.00494
F32 -0.00098 0.00169 0.00064
F33 0.00018 0.00080 0.00217
F34 -0.00001 -0.00138 0.00039
F35 -0.00037 0.00118 0.00032
F36 0.00039 -0.00104 -0.00020
Na1 0.00004 -0.00086 0.00046
Na2 -0.00008 -0.00035 -0.00042
Na3 -0.00078 -0.00158 -0.00087
Na4 0.00109 0.00531 0.00000
Na5 0.00046 -0.00106 -0.00140
Na6 -0.00746 0.01181 -0.01122
Na7 0.00030 0.00008 -0.00165
Si1 0.00143 -0.00184 0.00226
Si2 0.00010 0.00015 0.00031
Si3 0.00969 -0.00312 0.00047
Si4 0.00082 0.00068 -0.00347
Si5 -0.00524 -0.00063 -0.01091
Si6 -0.01083 0.05338 0.00128
K1 -0.00040 0.00052 -0.00030
K2 0.00024 -0.00065 -0.00040
K3 -0.00054 0.00076 0.00040

F31 moved by 0.00223 -0.01483 0.00003; energy -51448.620233
Li1 0.00321 -0.01056 -0.00134
Li2 -0.00061 0.00279 -0.00095
Li3 0.00098 -0.00252 -0.00098
Li4 0.00019 0.00174 0.00107
Li5 -0.00104 0.00058 -0.00069
Li6 -0.00027 0.00142 -0.00035
Li7 -0.00027 0.00040 -0.00111
Li8 0.00049 0.00486 -0.00062
O1 0.00021 0.00043 -0.00219
O2 0.01128 -0.00038 -0.02259
O3 0.00088 -0.00057 0.00235
F1 -0.00037 -0.00144 0.00082
F2 0.00022 0.00043 0.00000
F3 0.00038 -0.00041 -0.00021
F4 -0.00435 -0.00807 0.03247
F5 -0.00115 -0.00034 -0.00045
F6 0.00004 -0.00029 0.00055
F7 -0.00124 0.00149 -0.00093
F8 -0.00090 0.00403 -0.00039
F9 0.00350 0.00203 0.00058
F10 0.00037 -0.00040 -0.00186
F11 -0.00034 -0.00014 0.00156
F12 -0.00035 0.00097 0.00130
F13 0.00045 0.00087 -0.00272
F14 -0.00062 -0.00050 -0.00046
F15 0.00332 0.00128 -0.00167
F16 0.00001 -0.00010 0.00114
F17 -0.00089 -0.00502 0.00414
F18 -0.01603 -0.02205 -0.02442
F19 0.00063 -0.00079 0.00106
F20 0.00192 -0.00291 0.00100
F21 0.00015 -0.00071 -0.00023
F22 0.00001 -0.00208 0.00041
F23 0.00006 -0.00264 -0.00079
F24 -0.00093 0.00049 0.00092
F25 0.00221 -0.00232 -0.00118
F26 0.00027 0.00002 -0.00068
F27 -0.00322 -0.00835 -0.00734
F28 0.01954 0.00801 0.01598
F29 -0.00007 -0.00141 0.00037
F30 -0.00074 0.00051 0.00157
F31 -0.03086 0.10999 -0.00625
F32 0.00026 -0.00175 -0.00199
F33 -0.00047 -0.00214 -0.00093
F34 0.00022 -0.00011 0.00027
F35 0.00058 -0.00188 0.00080
F36 -0.00048 0.00231 0.00042
Na1 -0.00024 -0.00039 -0.00214
Na2 0.00009 -0.00060 0.00042
Na3 0.00097 0.00182 0.00234
Na4 -0.00100 -0.00657 -0.00020
Na5 -0.00037 0.00135 0.00029
Na6 0.00864 -0.01369 0.01177
Na7 0.00038 0.00059 0.00207
Si1 0.00073 0.00695 -0.00478
Si2 -0.00092 -0.00117 -0.00474
Si3 -0.00775 0.00074 0.00259
Si4 0.00043 -0.00266 0.00372
Si5 0.00327 0.00107 0.00587
Si6 0.00876 -0.05425 -0.00017
K1 -0.00036 0.00037 0.00029
K2 0.00037 0.00330 -0.00099
K3 0.00067 -0.00163 -0.00184

F31 moved by -0.00005 -0.00699 0.01327; energy -51448.619563
Li1 0.00514 -0.00817 0.00714
Li2 -0.00063 0.00185 0.00055
Li3 0.00366 0.00163 -0.00230
Li4 0.00018 -0.00017 0.00012
Li5 -0.00141 0.00307 0.00085
Li6 0.00000 0.00215 -0.00024
Li7 -0.00008 0.00087 -0.00224
Li8 0.00114 0.00181 0.00300
O1 -0.00044 0.00223 0.00239
O2 -0.02073 0.01667 0.01757
O3 0.00122 -0.00212 0.00362
F1 -0.00033 -0.00125 0.00087
F2 -0.00118 -0.00009 0.00208
F3 0.00038 0.00027 -0.00160
F4 -0.00545 -0.02706 0.04726
F5 0.00080 0.00166 -0.00041
F6 0.00000 -0.00119 0.00137
F7 0.00334 0.00584 0.00558
F8 0.00202 0.00304 0.00469
F9 0.00143 -0.00038 -0.00563
F10 -0.00072 0.00145 0.00120
F11 -0.00049 -0.00074 0.00218
F12 -0.00006 -0.00096 0.00278
F13 -0.00120 0.00217 0.00157
F14 0.00064 0.00104 0.00216
F15 -0.00123 0.00150 -0.00131
F16 -0.00002 -0.00060 0.00175
F17 -0.00094 -0.00681 0.00299
F18 0.00201 0.00765 -0.00446
F19 0.00100 -0.00176 0.00119
F20 -0.00011 -0.00128 -0.00219
F21 0.00018 -0.00030 0.00064
F22 -0.00007 -0.00164 -0.00041
F23 -0.00032 -0.00012 -0.00083
F24 -0.00141 -0.00106 -0.00058
F25 0.00133 0.00052 -0.00472
F26 0.00052 0.00021 0.00258
F27 0.00035 0.00299 -0.00043
F28 0.03994 -0.00410 0.01702
F29 -0.00015 -0.00145 0.00144
F30 -0.00102 -0.00042 0.00310
F31 -0.04603 0.05044 -0.20081
F32 -0.00137 0.00371 -0.00043
F33 -0.00001 0.00043 0.00118
F34 -0.00033 -0.00218 0.00305
F35 0.00067 -0.00152 0.00034
F36 -0.00230 0.00239 0.00842
Na1 -0.00042 0.00141 -0.00419
Na2 -0.00045 -0.00047 -0.00219
Na3 -0.00005 -0.00089 0.00034
Na4 -0.00458 -0.00598 0.00629
Na5 0.00012 -0.00046 -0.00014
Na6 0.00942 -0.01297 0.01736
Na7 0.00056 -0.00113 -0.00262
Si1 0.00081 0.00839 -0.00579
Si2 -0.00099 0.00323 -0.00943
Si3 0.00807 -0.00970 0.01563
Si4 0.00381 -0.00634 -0.00883
Si5 -0.00176 -0.00787 -0.00528
Si6 0.00508 -0.02019 0.07958
K1 -0.00075 0.00028 -0.00208
K2 0.00025 0.00156 0.00013
K3 0.00278 0.00088 -0.00090

F31 moved by 0.00005 0.00699 -0.01327; energy -51448.619534
Li1 -0.00588 0.00905 -0.00666
Li2 0.00020 -0.00109 -0.00115
Li3 -0.00463 0.00020 0.00204
Li4 0.00075 0.00029 0.00098
Li5 0.00201 -0.00310 -0.00011
Li6 -0.00172 -0.00173 0.00087
Li7 0.00003 -0.00093 0.00065
Li8 0.00053 -0.00091 -0.00285
O1 -0.00015 -0.00235 -0.00191
O2 0.01835 -0.02012 -0.01713
O3 -0.00091 0.00157 -0.00231
F1 0.00078 0.00122 0.00040
F2 0.00140 0.00034 -0.00158
F3 0.00005 -0.00060 0.00141
F4 0.00639 0.02909 -0.05030
F5 -0.00083 -0.00091 0.00099
F6 -0.00030 0.00023 -0.00145
F7 -0.00268 -0.00487 -0.00344
F8 -0.00182 -0.00275 -0.00415
F9 -0.00117 0.00115 0.00560
F10 0.00053 -0.00103 -0.00223
F11 0.00058 0.00084 -0.00114
F12 -0.00099 0.00256 -0.00196
F13 0.00136 -0.00142 -0.00176
F14 -0.00096 -0.00164 -0.00091
F15 0.00260 -0.00090 -0.00049
F16 -0.00018 0.00076 -0.00018
F17 0.00048 0.00580 -0.00206
F18 -0.00096 -0.00780 0.00460
F19 -0.00083 0.00225 -0.00090
F20 -0.00009 0.00031 0.00285
F21 0.00042 0.00055 -0.00094
F22 0.00007 0.00146 0.00057
F23 -0.00026 -0.00003 0.00001
F24 0.00093 0.00158 0.00063
F25 -0.00255 -0.00004 0.00455
F26 -0.00015 -0.00002 -0.00316
F27 0.00011 -0.00340 0.00215
F28 -0.04011 0.00420 -0.01747
F29 -0.00003 -0.00004 -0.00093
F30 0.00062 0.00136 -0.00289
F31 0.04701 -0.04888 0.20936
F32 0.00066 -0.00380 -0.00092
F33 -0.00029 -0.00180 0.00002
F34 0.00055 0.00068 -0.00239
F35 -0.00045 0.00080 0.00076
F36 0.00216 -0.00108 -0.00801
Na1 0.00023 -0.00267 0.00253
Na2 0.00045 -0.00050 0.00219
Na3 0.00022 0.00111 0.00112
Na4 0.00457 0.00463 -0.00646
Na5 -0.00005 0.00077 -0.00095
Na6 -0.00758 0.01016 -0.01609
Na7 0.00012 0.00181 0.00305
Si1 0.00136 -0.00322 0.00330
Si2 0.00014 -0.00422 0.00502
Si3 -0.00616 0.00737 -0.01269
Si4 -0.00252 0.00423 0.00908
Si5 -0.00010 0.00825 0.00043
Si6 -0.00919 0.01723 -0.08770
K1 -0.00001 0.00062 0.00208
K2 0.00036 0.00111 -0.00152
K3 -0.00263 -0.00174 -0.00053

F32 moved by 0.01500 0.00000 0.00003; energy -51448.620346
Li1 -0.00069 0.00047 0.00009
Li2 -0.00034 -0.00074 0.00013
Li3 0.00242 0.00076 -0.00072
Li4 0.01422 0.01398 -0.00142
Li5 -0.00027 -0.00091 0.00016
Li6 0.00006 0.00081 0.00017
Li7 -0.00102 -0.00004 -0.00068
Li8 -0.00140 0.00053 0.00244
O1 -0.00212 -0.00044 0.00230
O2 0.00319 -0.03092 -0.00972
O3 -0.00010 -0.00026 0.00046
F1 0.00087 -0.00006 0.00085
F2 0.00108 0.00085 0.00058
F3 0.02607 0.00642 0.04017
F4 0.00193 -0.00215 -0.00029
F5 -0.00015 0.00030 0.00000
F6 -0.00030 -0.00032 -0.00013
F7 -0.00028 0.00040 0.00102
F8 0.00191 -0.00015 0.00074
F9 -0.00331 0.00214 0.00141
F10 0.00118 0.00085 0.00132
F11 0.00037 0.00014 0.00052
F12 -0.00080 0.00080 0.00042
F13 0.00037 0.00051 0.00057
F14 -0.00082 -0.00053 -0.00143
F15 0.00984 0.03196 0.00230
F16 -0.00047 0.00017 0.00101
F17 0.00044 -0.00043 0.00026
F18 0.00287 -0.00008 -0.00057
F19 0.00069 0.00082 0.00023
F20 0.00019 -0.00019 0.00028
F21 0.00168 -0.00250 -0.00071
F22 -0.00186 0.00057 -0.00057
F23 0.00358 0.00249 -0.00235
F24 -0.00090 0.00064 0.00022
F25 -0.00499 -0.00330 -0.01662
F26 0.00090 0.00268 0.00257
F27 -0.00006 -0.00039 0.00101
F28 0.00215 0.00009 -0.00016
F29 0.00026 -0.00107 0.00048
F30 -0.00068 0.00049 0.00022
F31 0.00102 -0.00080 -0.00182
F32 -0.09769 -0.03539 -0.02366
F33 -0.00075 -0.00097 0.00055
F34 -0.00062 -0.00070 0.00029
F35 0.00031 -0.00032 0.00001
F36 0.00000 0.00105 0.00080
Na1 -0.00022 -0.00116 -0.00111
Na2 0.00126 0.00054 0.00107
Na3 -0.00676 0.00151 0.00144
Na4 0.00070 -0.00053 0.00024
Na5 -0.00036 0.00027 -0.00060
Na6 0.00072 -0.00057 0.00035
Na7 0.00167 0.00253 -0.00233
Si1 -0.00009 0.00285 -0.00105
Si2 0.00077 -0.00076 -0.00228
Si3 0.05402 0.00665 0.00744
Si4 -0.00053 -0.00243 -0.00446
Si5 0.00232 0.00115 -0.00178
Si6 -0.01139 0.00183 0.00230
K1 -0.00133 -0.00044 0.00150
K2 0.00150 0.00235 -0.00136
K3 -0.00045 -0.00108 -0.00216

F32 moved by -0.01500 0.00000 -0.00003; energy -51448.620359
Li1 -0.00002 0.00048 0.00028
Li2 -0.00010 0.00152 -0.00072
Li3 -0.00334 0.00106 0.00047
Li4 -0.01348 -0.01466 0.00259
Li5 0.00088 0.00087 0.00060
Li6 -0.00176 -0.00036 0.00047
Li7 0.00096 0.00000 -0.00089
Li8 0.00303 0.00036 -0.00238
O1 0.00154 0.00029 -0.00184
O2 -0.00541 0.02790 0.01030
O3 0.00040 -0.00025 0.00083
F1 -0.00040 0.00006 0.00043
F2 -0.00085 -0.00062 -0.00010
F3 -0.02516 -0.00660 -0.03928
F4 -0.00122 0.00273 -0.00063
F5 0.00012 0.00045 0.00059
F6 -0.00001 -0.00064 0.00005
F7 0.00089 0.00048 0.00108
F8 -0.00167 0.00048 -0.00020
F9 0.00359 -0.00143 -0.00145
F10 -0.00139 -0.00046 -0.00241
F11 -0.00027 -0.00003 0.00051
F12 -0.00027 0.00079 0.00038
F13 -0.00019 0.00021 -0.00077
F14 0.00048 -0.00007 0.00265
F15 -0.00845 -0.03084 -0.00406
F16 0.00027 0.00000 0.00056
F17 -0.00087 -0.00044 0.00063
F18 -0.00196 -0.00037 0.00044
F19 -0.00050 -0.00035 0.00005
F20 -0.00041 -0.00076 0.00038
F21 -0.00107 0.00270 0.00040
F22 0.00188 -0.00076 0.00073
F23 -0.00421 -0.00272 0.00158
F24 0.00041 -0.00012 -0.00019
F25 0.00398 0.00375 0.01631
F26 -0.00054 -0.00255 -0.00322
F27 0.00055 0.00005 0.00080
F28 -0.00158 0.00012 -0.00025
F29 -0.00044 -0.00040 0.00002
F30 0.00026 0.00043 0.00000
F31 -0.00111 0.00013 0.00096
F32 0.09654 0.03537 0.02132
F33 0.00045 -0.00039 0.00067
F34 0.00082 -0.00079 0.00037
F35 -0.00010 -0.00037 0.00110
F36 -0.00009 0.00021 -0.00060
Na1 0.00001 -0.00009 -0.00056
Na2 -0.00125 -0.00149 -0.00106
Na3 0.00693 -0.00126 0.00002
Na4 -0.00083 -0.00085 -0.00047
Na5 0.00044 0.00003 -0.00050
Na6 0.00004 -0.00097 -0.00055
Na7 -0.00103 -0.00186 0.00272
Si1 0.00224 0.00222 -0.00142
Si2 -0.00158 -0.00026 -0.00211
Si3 -0.05236 -0.00880 -0.00448
Si4 0.00177 0.00047 0.00484
Si5 -0.00422 -0.00073 -0.00313
Si6 0.00922 -0.00274 -0.00115
K1 0.00057 0.00132 -0.00149
K2 -0.00088 0.00030 -0.00002
K3 0.00058 0.00022 0.00071

F32 moved by -0.00223 0.01483 -0.00003; energy -51448.619652
Li1 0.00002 -0.00100 -0.00126
Li2 -0.00169 -0.00190 0.00075
Li3 -0.00093 -0.00432 0.00188
Li4 0.00977 0.02257 -0.00104
Li5 -0.00008 -0.00256 0.00028
Li6 0.00022 -0.00407 0.00052
Li7 0.00030 -0.00203 -0.00129
Li8 0.00056 0.00341 0.00148
O1 -0.00064 -0.00182 0.00421
O2 -0.03774 0.04867 0.02204
O3 0.00001 0.00034 0.00048
F1 0.00003 -0.00028 0.00012
F2 0.00117 0.00067 0.00157
F3 0.00029 -0.01144 -0.00125
F4 -0.00245 0.00807 -0.00095
F5 -0.00010 0.00047 0.00070
F6 0.00001 0.00090 -0.00007
F7 -0.00013 0.00132 0.00250
F8 -0.00252 0.00022 -0.00207
F9 0.00190 0.00051 0.00514
F10 0.00100 -0.00133 0.00020
F11 0.00013 0.00035 0.00037
F12 -0.00062 0.00162 0.00097
F13 0.00064 0.00040 0.00141
F14 -0.00044 -0.00152 0.00197
F15 0.02558 0.03192 0.00350
F16 0.00000 0.00027 0.00026
F17 -0.00026 -0.00113 0.00086
F18 -0.00232 -0.00399 0.00094
F19 0.00046 0.00257 -0.00015
F20 0.00010 0.00089 0.00038
F21 -0.00330 0.00383 0.00049
F22 0.00055 0.00661 -0.00304
F23 0.00317 -0.00044 -0.00282
F24 -0.00012 0.00373 0.00007
F25 -0.00172 -0.00835 0.00587
F26 0.00503 0.00415 0.00697
F27 0.00026 0.00021 0.00197
F28 0.00013 0.00099 0.00062
F29 -0.00008 -0.00069 -0.00055
F30 -0.00070 0.00272 0.00079
F31 -0.00222 0.00117 0.00476
F32 -0.02055 -0.19696 -0.08277
F33 -0.00020 -0.00191 0.00033
F34 0.00022 0.00170 -0.00195
F35 0.00043 -0.00094 -0.00025
F36 -0.00025 0.00169 0.00246
Na1 -0.00023 -0.00300 -0.00108
Na2 0.00194 -0.00321 -0.00508
Na3 0.00203 0.00361 0.00178
Na4 -0.00028 -0.00324 -0.00199
Na5 -0.00001 0.00036 -0.00059
Na6 0.00068 -0.00071 -0.00208
Na7 0.00064 0.00449 0.00310
Si1 0.00086 0.00329 -0.00012
Si2 -0.00016 -0.00490 -0.00142
Si3 0.00632 0.09732 0.04568
Si4 -0.00362 0.00041 -0.00885
Si5 0.00037 0.00179 -0.00609
Si6 0.01870 -0.00321 -0.00324
K1 -0.00098 0.00045 0.00256
K2 0.00088 0.00168 0.00203
K3 -0.00024 -0.00042 -0.00209

F32 moved by 0.00223 -0.01483 0.00003; energy -51448.619679
Li1 -0.00072 0.00194 0.00160
Li2 0.00128 0.00267 -0.00134
Li3 -0.00002 0.00611 -0.00210
Li4 -0.01021 -0.02432 0.00244
Li5 0.00069 0.00252 0.00047
Li6 -0.00195 0.00454 0.00012
Li7 -0.00035 0.00198 -0.00028
Li8 0.00106 -0.00253 -0.00138
O1 0.00004 0.00172 -0.00371
O2 0.03412 -0.05023 -0.02074
O3 0.00029 -0.00087 0.00080
F1 0.00043 0.00028 0.00115
F2 -0.00095 -0.00042 -0.00109
F3 -0.00033 0.01107 0.00058
F4 0.00312 -0.00738 0.00002
F5 0.00006 0.00028 -0.00010
F6 -0.00032 -0.00187 -0.00003
F7 0.00074 -0.00043 -0.00038
F8 0.00272 0.00008 0.00257
F9 -0.00158 0.00017 -0.00514
F10 -0.00119 0.00177 -0.00123
F11 -0.00003 -0.00024 0.00065
F12 -0.00044 -0.00002 -0.00018
F13 -0.00046 0.00033 -0.00159
F14 0.00011 0.00093 -0.00071
F15 -0.02337 -0.03053 -0.00518
F16 -0.00019 -0.00010 0.00130
F17 -0.00017 0.00025 0.00002
F18 0.00319 0.00346 -0.00106
F19 -0.00028 -0.00209 0.00043
F20 -0.00033 -0.00183 0.00029
F21 0.00399 -0.00363 -0.00081
F22 -0.00057 -0.00692 0.00326
F23 -0.00377 0.00033 0.00202
F24 -0.00036 -0.00322 -0.00004
F25 0.00064 0.00870 -0.00646
F26 -0.00479 -0.00406 -0.00772
F27 0.00023 -0.00054 -0.00014
F28 0.00042 -0.00080 -0.00102
F29 -0.00010 -0.00079 0.00106
F30 0.00029 -0.00181 -0.00060
F31 0.00209 -0.00183 -0.00554
F32 0.02014 0.19131 0.07477
F33 -0.00010 0.00055 0.00090
F34 -0.00001 -0.00319 0.00259
F35 -0.00022 0.00026 0.00136
F36 0.00016 -0.00042 -0.00228
Na1 0.00003 0.00177 -0.00057
Na2 -0.00195 0.00226 0.00516
Na3 -0.00184 -0.00341 -0.00033
Na4 0.00014 0.00185 0.00174
Na5 0.00009 -0.00007 -0.00052
Na6 0.00007 -0.00081 0.00188
Na7 -0.00005 -0.00370 -0.00278
Si1 0.00130 0.00179 -0.00234
Si2 -0.00066 0.00390 -0.00292
Si3 -0.00269 -0.09429 -0.03634
Si4 0.00490 -0.00249 0.00924
Si5 -0.00227 -0.00137 0.00111
Si6 -0.02058 0.00241 0.00438
K1 0.00023 0.00046 -0.00254
K2 -0.00027 0.00095 -0.00345
K3 0.00037 -0.00042 0.00066

F32 moved by -0.00005 -0.00699 0.01327; energy -51448.620257
Li1 -0.00050 0.00046 -0.00035
Li2 0.00057 0.00177 -0.00028
Li3 -0.00100 0.00266 0.00026
Li4 -0.01055 -0.01983 0.00961
Li5 0.00048 0.00058 0.00068
Li6 -0.00153 0.00128 0.00116
Li7 -0.00009 0.00005 -0.00029
Li8 0.00449 0.00112 -0.00041
O1 0.00098 0.00232 0.00558
O2 0.00753 -0.00954 -0.01412
O3 0.00048 -0.00052 0.00239
F1 0.00031 -0.00056 0.00166
F2 0.00062 0.00101 0.00034
F3 0.02908 0.01103 0.02204
F4 0.00065 -0.00090 -0.00052
F5 -0.00043 -0.00019 0.00172
F6 -0.00019 -0.00091 0.00028
F7 -0.00027 0.00161 0.00239
F8 0.00034 -0.00011 -0.00072
F9 0.00032 0.00460 -0.00114
F10 0.00096 0.00132 -0.00008
F11 -0.00019 -0.00023 0.00139
F12 -0.00057 0.00112 0.00101
F13 0.00091 0.00087 0.00101
F14 -0.00074 -0.00014 0.00344
F15 -0.01131 -0.01641 -0.01119
F16 -0.00032 -0.00013 0.00229
F17 -0.00084 -0.00073 0.00197
F18 0.00122 0.00212 -0.00155
F19 -0.00009 -0.00029 -0.00031
F20 -0.00020 -0.00107 0.00065
F21 0.00054 0.00023 -0.00180
F22 -0.00029 -0.00399 -0.00015
F23 -0.00237 -0.00120 -0.00143
F24 -0.00010 -0.00061 -0.00032
F25 -0.01357 0.01345 0.04023
F26 0.00104 0.00263 -0.00084
F27 0.00036 -0.00052 0.00262
F28 0.00005 0.00029 -0.00089
F29 0.00010 -0.00206 0.00169
F30 -0.00008 0.00013 0.00011
F31 0.00038 0.00010 -0.00195
F32 -0.00316 0.02008 -0.11329
F33 -0.00034 -0.00162 0.00222
F34 0.00014 -0.00269 0.00149
F35 -0.00074 -0.00106 0.00235
F36 0.00002 0.00215 0.00079
Na1 -0.00007 -0.00076 -0.00075
Na2 0.00086 -0.00322 -0.00052
Na3 0.00010 -0.00073 0.00398
Na4 0.00013 -0.00080 -0.00014
Na5 0.00009 0.00080 -0.00147
Na6 0.00110 -0.00287 -0.00215
Na7 -0.00329 0.00345 -0.00257
Si1 0.00175 0.00432 -0.00593
Si2 -0.00061 0.00117 -0.00517
Si3 0.00440 -0.00641 0.06957
Si4 -0.00270 -0.00635 -0.00151
Si5 0.00063 0.00082 -0.00970
Si6 -0.00451 -0.00180 0.00390
K1 0.00079 0.00216 -0.00134
K2 -0.00047 0.00404 -0.00365
K3 -0.00047 -0.00152 -0.00234

F32 moved by 0.00005 0.00699 -0.01327; energy -51448.620279
Li1 -0.00021 0.00049 0.00072
Li2 -0.00099 -0.00100 -0.00029
Li3 0.00007 -0.00083 -0.00053
Li4 0.01093 0.01924 -0.00875
Li5 0.00013 -0.00061 0.00008
Li6 -0.00017 -0.00084 -0.00052
Li7 0.00004 -0.00011 -0.00130
Li8 -0.00282 -0.00021 0.00053
O1 -0.00162 -0.00253 -0.00520
O2 -0.00980 0.00594 0.01464
O3 -0.00018 0.00001 -0.00108
F1 0.00015 0.00055 -0.00038
F2 -0.00039 -0.00077 0.00015
F3 -0.02807 -0.01108 -0.02201
F4 0.00009 0.00146 -0.00040
F5 0.00041 0.00094 -0.00114
F6 -0.00012 -0.00005 -0.00036
F7 0.00089 -0.00073 -0.00030
F8 -0.00011 0.00044 0.00127
F9 -0.00001 -0.00388 0.00108
F10 -0.00117 -0.00092 -0.00097
F11 0.00029 0.00034 -0.00035
F12 -0.00049 0.00047 -0.00021
F13 -0.00074 -0.00015 -0.00121
F14 0.00043 -0.00047 -0.00224
F15 0.01271 0.01691 0.00959
F16 0.00012 0.00030 -0.00071
F17 0.00040 -0.00014 -0.00107
F18 -0.00032 -0.00259 0.00140
F19 0.00028 0.00076 0.00060
F20 -0.00003 0.00013 -0.00001
F21 0.00006 0.00001 0.00151
F22 0.00029 0.00376 0.00029
F23 0.00179 0.00104 0.00061
F24 -0.00039 0.00112 0.00035
F25 0.01190 -0.01254 -0.03913
F26 -0.00068 -0.00248 0.00025
F27 0.00012 0.00019 -0.00082
F28 0.00051 -0.00008 0.00047
F29 -0.00029 0.00060 -0.00119
F30 -0.00034 0.00079 0.00012
F31 -0.00048 -0.00076 0.00106
F32 0.00253 -0.02094 0.11040
F33 0.00005 0.00026 -0.00102
F34 0.00007 0.00122 -0.00083
F35 0.00094 0.00037 -0.00124
F36 -0.00012 -0.00090 -0.00058
Na1 -0.00014 -0.00049 -0.00092
Na2 -0.00086 0.00230 0.00052
Na3 0.00011 0.00097 -0.00253
Na4 -0.00027 -0.00058 -0.00007
Na5 -0.00001 -0.00051 0.00038
Na6 -0.00034 0.00131 0.00193
Na7 0.00392 -0.00272 0.00288
Si1 0.00042 0.00076 0.00346
Si2 -0.00020 -0.00220 0.00076
Si3 -0.00232 0.00548 -0.06620
Si4 0.00400 0.00443 0.00182
Si5 -0.00255 -0.00038 0.00486
Si6 0.00231 0.00092 -0.00272
K1 -0.00156 -0.00129 0.00133
K2 0.00107 -0.00138 0.00226
K3 0.00059 0.00066 0.00090

F33 moved by 0.01500 0.00000 0.00003; energy -51448.620299
Li1 -0.00159 -0.00018 -0.00069
Li2 -0.00052 0.00025 -0.00057
Li3 -0.00001 0.00109 0.00053
Li4 0.00067 0.00009 0.00106
Li5 -0.00013 -0.00004 0.00054
Li6 -0.00041 0.00027 0.00072
Li7 -0.00038 0.00001 -0.00066
Li8 0.00060 0.00076 -0.00038
O1 0.00485 0.03202 -0.00907
O2 -0.00163 -0.00162 -0.00018
O3 -0.00030 -0.00160 0.00042
F1 0.00283 0.00107 0.00128
F2 0.00115 0.00047 0.00011
F3 0.00003 -0.00013 -0.00010
F4 0.00036 0.00034 -0.00042
F5 0.02368 -0.02418 -0.03050
F6 -0.00078 -0.00051 -0.00008
F7 -0.00327 -0.00188 0.00090
F8 0.00094 0.00006 0.00031
F9 -0.00006 0.00005 -0.00016
F10 0.00212 0.00017 -0.00123
F11 0.00118 -0.00006 0.00028
F12 -0.00099 0.00047 0.00053
F13 0.00209 0.00052 0.00081
F14 0.01678 -0.03315 0.01735
F15 0.00002 0.00018 -0.00039
F16 -0.00187 0.00223 0.00131
F17 0.00045 -0.00064 0.00054
F18 0.00061 -0.00022 0.00003
F19 0.00039 0.00043 0.00002
F20 0.00141 -0.00037 0.00041
F21 0.00028 -0.00034 0.00006
F22 -0.00053 -0.00015 -0.00005
F23 0.00002 -0.00006 -0.00036
F24 -0.00040 0.00003 -0.00072
F25 -0.00097 0.00011 0.00003
F26 0.00081 0.00183 -0.00261
F27 -0.00293 0.01285 0.01487
F28 0.00061 0.00003 -0.00013
F29 0.00536 -0.00358 0.00052
F30 -0.00047 0.00001 -0.00020
F31 -0.00010 0.00001 -0.00008
F32 -0.00096 -0.00020 -0.00097
F33 -0.10432 0.05002 0.01685
F34 -0.00115 -0.00390 -0.00171
F35 0.00230 -0.00247 0.00198
F36 0.00062 0.00301 0.00105
Na1 -0.00041 -0.00090 -0.00059
Na2 0.00208 0.00091 -0.00025
Na3 -0.00064 0.00026 0.00006
Na4 0.00168 0.00048 0.00097
Na5 -0.00523 -0.00060 -0.00099
Na6 0.00092 -0.00048 -0.00031
Na7 0.00102 0.00087 0.00304
Si1 -0.00440 0.00630 -0.00262
Si2 0.00270 0.00194 -0.00287
Si3 0.00245 -0.00064 0.00162
Si4 -0.00884 -0.00571 0.00105
Si5 0.05737 -0.03613 -0.00996
Si6 -0.00166 -0.00048 0.00030
K1 0.00356 0.00028 0.00212
K2 0.00323 0.00123 -0.00200
K3 -0.00038 -0.00045 -0.00083

F33 moved by -0.01500 0.00000 -0.00003; energy -51448.620305
Li1 0.00084 0.00111 0.00103
Li2 0.00009 0.00052 -0.00001
Li3 -0.00093 0.00069 -0.00078
Li4 0.00025 0.00005 0.00005
Li5 0.00074 -0.00001 0.00021
Li6 -0.00129 0.00016 -0.00008
Li7 0.00032 -0.00008 -0.00091
Li8 0.00105 0.00016 0.00049
O1 -0.00509 -0.03223 0.00959
O2 -0.00091 -0.00155 0.00073
O3 0.00061 0.00112 0.00089
F1 -0.00238 -0.00107 -0.00002
F2 -0.00090 -0.00022 0.00037
F3 0.00039 -0.00021 -0.00009
F4 0.00034 0.00029 -0.00049
F5 -0.02331 0.02431 0.03028
F6 0.00048 -0.00044 0.00000
F7 0.00384 0.00280 0.00123
F8 -0.00073 0.00027 0.00023
F9 0.00037 0.00069 0.00015
F10 -0.00228 0.00022 0.00017
F11 -0.00109 0.00019 0.00075
F12 -0.00007 0.00115 0.00027
F13 -0.00188 0.00021 -0.00098
F14 -0.01689 0.03183 -0.01569
F15 0.00136 0.00041 -0.00141
F16 0.00167 -0.00207 0.00026
F17 -0.00088 -0.00023 0.00035
F18 0.00028 -0.00026 -0.00016
F19 -0.00020 0.00006 0.00027
F20 -0.00162 -0.00058 0.00025
F21 0.00032 0.00058 -0.00037
F22 0.00054 -0.00005 0.00021
F23 -0.00059 -0.00011 -0.00047
F24 -0.00009 0.00050 0.00075
F25 -0.00026 0.00037 -0.00017
F26 -0.00044 -0.00164 0.00198
F27 0.00363 -0.01306 -0.01294
F28 -0.00005 0.00018 -0.00027
F29 -0.00570 0.00219 -0.00001
F30 0.00005 0.00093 0.00043
F31 -0.00001 -0.00064 -0.00074
F32 0.00024 0.00008 -0.00039
F33 0.10368 -0.05050 -0.01582
F34 0.00138 0.00244 0.00237
F35 -0.00212 0.00182 -0.00091
F36 -0.00071 -0.00170 -0.00083
Na1 0.00021 -0.00038 -0.00108
Na2 -0.00206 -0.00188 0.00027
Na3 0.00082 -0.00001 0.00142
Na4 -0.00179 -0.00189 -0.00122
Na5 0.00532 0.00093 -0.00010
Na6 -0.00016 -0.00109 0.00009
Na7 -0.00048 -0.00018 -0.00243
Si1 0.00659 -0.00130 0.00019
Si2 -0.00352 -0.00304 -0.00154
Si3 -0.00058 -0.00159 0.00132
Si4 0.00995 0.00365 -0.00072
Si5 -0.06001 0.03666 0.00504
Si6 -0.00036 -0.00044 0.00080
K1 -0.00403 0.00079 -0.00185
K2 -0.00265 0.00145 0.00062
K3 0.00051 -0.00042 -0.00062

F33 moved by -0.00223 0.01483 -0.00003; energy -51448.618461
Li1 -0.00235 -0.00086 -0.00193
Li2 -0.00009 0.00119 -0.00022
Li3 -0.00028 0.00033 -0.00309
Li4 0.00057 0.00016 0.00249
Li5 0.00022 -0.00041 -0.00077
Li6 -0.00102 -0.00024 -0.00012
Li7 -0.00047 -0.00174 -0.00081
Li8 0.00114 -0.00016 0.00152
O1 0.03005 0.04405 -0.01415
O2 -0.00157 -0.00172 0.00155
O3 -0.00227 0.00338 0.00055
F1 -0.00009 -0.00058 -0.00023
F2 0.00128 0.00200 -0.00029
F3 0.00004 0.00038 -0.00083
F4 0.00018 0.00071 0.00080
F5 -0.02192 0.00730 0.02103
F6 0.00118 0.00230 0.00176
F7 -0.00118 0.00596 0.00350
F8 0.00037 -0.00005 0.00178
F9 0.00015 0.00165 0.00101
F10 0.00232 -0.00090 -0.00279
F11 -0.00020 0.00122 0.00050
F12 -0.00087 0.00560 0.00030
F13 0.00229 0.00132 0.00134
F14 -0.02873 0.02586 -0.01715
F15 0.00041 -0.00053 0.00015
F16 0.00137 0.01612 0.00181
F17 -0.00094 0.00145 -0.00054
F18 0.00042 0.00003 0.00009
F19 0.00030 0.00092 0.00060
F20 0.00005 -0.00143 0.00147
F21 0.00029 0.00132 -0.00117
F22 -0.00041 -0.00084 -0.00095
F23 -0.00034 -0.00023 -0.00173
F24 -0.00021 0.00075 0.00169
F25 -0.00034 0.00111 -0.00113
F26 0.00096 0.00375 -0.00470
F27 0.00914 0.01377 0.02226
F28 0.00028 0.00052 0.00072
F29 -0.00379 -0.00086 0.00035
F30 -0.00104 0.00341 0.00158
F31 0.00019 0.00114 0.00157
F32 -0.00055 -0.00131 -0.00237
F33 0.06249 -0.33912 -0.04511
F34 -0.00199 0.00970 0.00932
F35 -0.00305 0.00150 -0.00178
F36 0.00066 0.00635 0.00160
Na1 0.00020 -0.00282 -0.00127
Na2 0.00064 -0.00458 0.00185
Na3 0.00022 0.00045 0.00260
Na4 0.00043 -0.00229 -0.00315
Na5 0.00201 0.00400 -0.00021
Na6 0.00074 -0.00394 -0.00027
Na7 0.00268 0.00693 -0.00283
Si1 0.00649 -0.00185 0.00064
Si2 0.00272 -0.01690 -0.00719
Si3 0.00119 -0.00099 0.00202
Si4 -0.01374 -0.01111 0.00320
Si5 -0.04188 0.21568 0.02910
Si6 -0.00085 -0.00183 -0.00352
K1 -0.00283 0.00364 -0.00174
K2 -0.00032 0.00443 0.00191
K3 -0.00051 -0.00315 -0.00066

F33 moved by 0.00223 -0.01483 0.00003; energy -51448.618350
Li1 0.00163 0.00179 0.00229
Li2 -0.00034 -0.00042 -0.00036
Li3 -0.00066 0.00147 0.00284
Li4 0.00035 -0.00003 -0.00139
Li5 0.00039 0.00036 0.00153
Li6 -0.00068 0.00068 0.00075
Li7 0.00042 0.00168 -0.00077
Li8 0.00052 0.00107 -0.00142
O1 -0.03138 -0.04531 0.01507
O2 -0.00097 -0.00146 -0.00103
O3 0.00253 -0.00389 0.00075
F1 0.00054 0.00056 0.00151
F2 -0.00104 -0.00175 0.00078
F3 0.00038 -0.00072 0.00063
F4 0.00052 -0.00009 -0.00172
F5 0.02214 -0.00645 -0.02069
F6 -0.00147 -0.00325 -0.00181
F7 0.00180 -0.00506 -0.00140
F8 -0.00016 0.00037 -0.00127
F9 0.00016 -0.00091 -0.00103
F10 -0.00251 0.00133 0.00175
F11 0.00029 -0.00113 0.00054
F12 -0.00020 -0.00397 0.00051
F13 -0.00212 -0.00059 -0.00154
F14 0.02928 -0.02707 0.01896
F15 0.00098 0.00113 -0.00198
F16 -0.00143 -0.01538 -0.00024
F17 0.00050 -0.00234 0.00143
F18 0.00047 -0.00051 -0.00023
F19 -0.00011 -0.00044 -0.00031
F20 -0.00028 0.00048 -0.00081
F21 0.00031 -0.00107 0.00087
F22 0.00042 0.00064 0.00111
F23 -0.00024 0.00007 0.00091
F24 -0.00028 -0.00022 -0.00165
F25 -0.00089 -0.00063 0.00099
F26 -0.00059 -0.00359 0.00413
F27 -0.00880 -0.01419 -0.02080
F28 0.00028 -0.00031 -0.00113
F29 0.00359 -0.00067 0.00017
F30 0.00062 -0.00247 -0.00135
F31 -0.00029 -0.00178 -0.00241
F32 -0.00016 0.00121 0.00100
F33 -0.06821 0.36345 0.05161
F34 0.00214 -0.01100 -0.00837
F35 0.00320 -0.00219 0.00285
F36 -0.00075 -0.00509 -0.00140
Na1 -0.00040 0.00156 -0.00040
Na2 -0.00062 0.00361 -0.00185
Na3 -0.00003 -0.00021 -0.00112
Na4 -0.00056 0.00087 0.00291
Na5 -0.00193 -0.00370 -0.00090
Na6 0.00002 0.00238 0.00006
Na7 -0.00207 -0.00622 0.00334
Si1 -0.00425 0.00699 -0.00313
Si2 -0.00348 0.01579 0.00271
Si3 0.00067 -0.00125 0.00096
Si4 0.01499 0.00906 -0.00288
Si5 0.04511 -0.24005 -0.03986
Si6 -0.00117 0.00093 0.00467
K1 0.00211 -0.00269 0.00176
K2 0.00096 -0.00169 -0.00340
K3 0.00062 0.00228 -0.00078

F33 moved by -0.00005 -0.00699 0.01327; energy -51448.620202
Li1 -0.00172 -0.00114 0.00076
Li2 -0.00074 0.00044 -0.00159
Li3 -0.00039 0.00019 -0.00068
Li4 0.00036 0.00081 -0.00155
Li5 0.00040 -0.00040 -0.00025
Li6 -0.00059 0.00035 -0.00094
Li7 0.00010 0.00077 -0.00133
Li8 0.00055 0.00130 -0.00106
O1 -0.02582 -0.04316 0.00336
O2 -0.00170 -0.00109 0.00149
O3 0.00058 -0.00164 -0.00096
F1 -0.00068 -0.00068 -0.00036
F2 -0.00061 -0.00104 0.00026
F3 0.00056 -0.00127 0.00129
F4 0.00043 0.00103 -0.00002
F5 -0.01832 0.01789 0.00699
F6 -0.00028 -0.00077 -0.00094
F7 0.00110 0.00022 -0.00365
F8 0.00020 0.00067 0.00102
F9 0.00018 0.00024 0.00038
F10 -0.00175 0.00010 0.00053
F11 0.00034 -0.00034 -0.00042
F12 -0.00032 -0.00113 -0.00003
F13 -0.00209 0.00038 -0.00330
F14 0.02867 -0.02953 0.00800
F15 0.00055 0.00044 0.00032
F16 -0.00016 -0.00759 -0.00216
F17 0.00013 -0.00193 0.00041
F18 0.00041 -0.00037 0.00048
F19 0.00008 -0.00001 0.00086
F20 0.00016 0.00020 0.00080
F21 0.00026 -0.00086 0.00124
F22 0.00057 -0.00012 0.00244
F23 -0.00018 -0.00051 0.00095
F24 -0.00036 0.00071 0.00080
F25 -0.00078 -0.00078 0.00126
F26 -0.00028 -0.00254 0.00300
F27 0.00706 0.02044 0.01021
F28 0.00023 0.00047 0.00017
F29 0.00039 0.00038 -0.00179
F30 -0.00020 0.00021 -0.00011
F31 -0.00003 0.00038 -0.00005
F32 -0.00028 0.00029 0.00162
F33 -0.00884 0.12072 -0.06993
F34 -0.00030 0.00369 -0.00008
F35 0.00327 -0.00293 0.00070
F36 -0.00076 -0.00404 -0.00175
Na1 -0.00015 0.00029 -0.00096
Na2 -0.00049 0.00265 -0.00083
Na3 -0.00010 0.00048 -0.00118
Na4 0.00023 -0.00253 -0.00074
Na5 0.00047 -0.00128 0.00147
Na6 0.00009 0.00031 0.00047
Na7 0.00130 -0.00315 0.00164
Si1 -0.00110 0.00559 0.00330
Si2 -0.00226 0.00199 0.00394
Si3 0.00085 -0.00044 -0.00316
Si4 0.01203 0.00679 0.00019
Si5 0.00974 -0.07707 0.03484
Si6 -0.00073 -0.00167 -0.00131
K1 0.00107 -0.00135 0.00334
K2 -0.00095 0.00013 0.00282
K3 0.00045 0.00081 -0.00026

F33 moved by 0.00005 0.00699 -0.01327; energy -51448.620174
Li1 0.00098 0.00206 -0.00042
Li2 0.00031 0.00034 0.00100
Li3 -0.00054 0.00159 0.00044
Li4 0.00057 -0.00067 0.00267
Li5 0.00021 0.00035 0.00100
Li6 -0.00112 0.00010 0.00158
Li7 -0.00016 -0.00083 -0.00025
Li8 0.00112 -0.00039 0.00117
O1 0.02482 0.04224 -0.00297
O2 -0.00085 -0.00207 -0.00096
O3 -0.00029 0.00113 0.00228
F1 0.00114 0.00066 0.00165
F2 0.00085 0.00129 0.00023
F3 -0.00014 0.00096 -0.00150
F4 0.00027 -0.00040 -0.00089
F5 0.01820 -0.01720 -0.00610
F6 -0.00002 -0.00018 0.00088
F7 -0.00050 0.00073 0.00576
F8 0.00001 -0.00034 -0.00050
F9 0.00013 0.00051 -0.00039
F10 0.00157 0.00031 -0.00159
F11 -0.00025 0.00045 0.00146
F12 -0.00075 0.00276 0.00083
F13 0.00227 0.00036 0.00310
F14 -0.02826 0.02833 -0.00671
F15 0.00084 0.00017 -0.00214
F16 -0.00002 0.00790 0.00379
F17 -0.00057 0.00106 0.00049
F18 0.00048 -0.00011 -0.00061
F19 0.00011 0.00049 -0.00057
F20 -0.00038 -0.00115 -0.00014
F21 0.00034 0.00110 -0.00156
F22 -0.00058 -0.00009 -0.00230
F23 -0.00040 0.00034 -0.00178
F24 -0.00012 -0.00018 -0.00076
F25 -0.00045 0.00128 -0.00140
F26 0.00065 0.00273 -0.00361
F27 -0.00656 -0.02083 -0.00820
F28 0.00033 -0.00025 -0.00057
F29 -0.00057 -0.00188 0.00231
F30 -0.00022 0.00072 0.00033
F31 -0.00008 -0.00101 -0.00077
F32 -0.00044 -0.00039 -0.00298
F33 0.00815 -0.12054 0.07233
F34 0.00051 -0.00517 0.00072
F35 -0.00314 0.00228 0.00040
F36 0.00067 0.00530 0.00195
Na1 -0.00005 -0.00155 -0.00071
Na2 0.00051 -0.00362 0.00084
Na3 0.00028 -0.00023 0.00267
Na4 -0.00036 0.00111 0.00048
Na5 -0.00037 0.00161 -0.00257
Na6 0.00068 -0.00188 -0.00070
Na7 -0.00084 0.00381 -0.00093
Si1 0.00331 -0.00050 -0.00583
Si2 0.00147 -0.00307 -0.00840
Si3 0.00102 -0.00183 0.00611
Si4 -0.01084 -0.00886 0.00012
Si5 -0.01145 0.07690 -0.04090
Si6 -0.00128 0.00074 0.00243
K1 -0.00178 0.00230 -0.00333
K2 0.00175 0.00291 -0.00487
K3 -0.00032 -0.00169 -0.00119

F34 moved by 0.01500 0.00000 0.00003; energy -51448.620346
Li1 -0.00057 0.00064 0.00036
Li2 -0.00054 0.00021 -0.00063
Li3 0.00438 0.00190 0.00061
Li4 0.00049 0.00001 0.00056
Li5 -0.00044 -0.00003 -0.00083
Li6 0.00048 0.00045 0.00105
Li7 -0.00086 -0.00316 -0.00245
Li8 0.00079 0.00025 -0.00051
O1 -0.00102 -0.00027 0.00058
O2 -0.00309 0.00037 -0.00274
O3 0.01196 -0.01745 0.02806
F1 0.00189 0.00019 0.00107
F2 0.00137 0.00138 -0.00020
F3 0.00008 -0.00054 0.00019
F4 0.00113 0.00039 -0.00245
F5 0.00001 0.00019 0.00011
F6 0.02729 0.04428 -0.00062
F7 0.00003 0.00026 0.00090
F8 0.00248 0.00098 -0.00088
F9 -0.00058 0.00031 -0.00002
F10 0.00015 0.00084 -0.00032
F11 0.00381 -0.00029 -0.00069
F12 -0.00415 0.00184 -0.00057
F13 0.00033 0.00047 -0.00017
F14 -0.00058 -0.00097 0.00026
F15 -0.00002 -0.00253 0.00278
F16 0.00262 0.00872 -0.01924
F17 0.00223 -0.00072 0.00260
F18 0.00082 0.00010 -0.00028
F19 0.00173 0.00063 0.00124
F20 0.00015 -0.00044 0.00058
F21 -0.00049 0.00052 0.00009
F22 -0.00012 -0.00032 -0.00021
F23 -0.00013 0.00020 -0.00015
F24 -0.00155 0.00048 0.00113
F25 -0.00122 0.00055 -0.00014
F26 0.00060 -0.00011 -0.00024
F27 -0.00009 -0.00045 0.00057
F28 0.00145 -0.00020 -0.00047
F29 0.00388 0.00054 0.00270
F30 -0.00417 -0.01676 -0.00211
F31 0.00018 -0.00040 -0.00094
F32 -0.00108 -0.00005 -0.00063
F33 -0.00142 -0.00292 -0.00104
F34 -0.09842 -0.02650 0.00321
F35 -0.00004 0.00081 0.00230
F36 0.00064 -0.00020 -0.00018
Na1 -0.00324 0.00087 -0.00036
Na2 0.00072 -0.00005 -0.00015
Na3 -0.00033 0.00002 0.00054
Na4 0.00043 -0.00044 0.00008
Na5 -0.00060 -0.00020 -0.00068
Na6 0.00126 0.00019 -0.00058
Na7 0.00465 0.00379 -0.00010
Si1 -0.00973 -0.00165 -0.00700
Si2 0.04976 0.00597 -0.00604
Si3 0.00581 -0.00082 0.00032
Si4 -0.00084 -0.00149 0.00035
Si5 0.00034 0.00182 -0.00189
Si6 -0.00354 -0.00159 0.00386
K1 0.00482 -0.00034 -0.00099
K2 0.00084 0.00172 0.00022
K3 -0.00091 -0.00101 0.00014

F34 moved by -0.01500 0.00000 -0.00003; energy -51448.620347
Li1 -0.00014 0.00031 -0.00001
Li2 0.00010 0.00055 0.00005
Li3 -0.00534 -0.00023 -0.00122
Li4 0.00043 0.00013 0.00054
Li5 0.00105 -0.00002 0.00159
Li6 -0.00217 0.00000 -0.00037
Li7 0.00081 0.00311 0.00088
Li8 0.00086 0.00067 0.00060
O1 0.00042 0.00011 -0.00009
O2 0.00056 -0.00355 0.00332
O3 -0.01155 0.01721 -0.02708
F1 -0.00143 -0.00019 0.00020
F2 -0.00113 -0.00114 0.00069
F3 0.00034 0.00019 -0.00038
F4 -0.00043 0.00026 0.00156
F5 -0.00004 0.00056 0.00048
F6 -0.02707 -0.04407 0.00054
F7 0.00058 0.00062 0.00121
F8 -0.00230 -0.00067 0.00145
F9 0.00089 0.00042 0.00001
F10 -0.00033 -0.00045 -0.00073
F11 -0.00369 0.00043 0.00171
F12 0.00307 -0.00027 0.00139
F13 -0.00014 0.00024 -0.00001
F14 0.00024 0.00035 0.00098
F15 0.00140 0.00310 -0.00454
F16 -0.00290 -0.00849 0.02064
F17 -0.00265 -0.00016 -0.00167
F18 0.00007 -0.00059 0.00016
F19 -0.00154 -0.00015 -0.00096
F20 -0.00038 -0.00050 0.00007
F21 0.00108 -0.00029 -0.00040
F22 0.00012 0.00012 0.00036
F23 -0.00045 -0.00037 -0.00067
F24 0.00105 0.00005 -0.00112
F25 -0.00001 -0.00008 0.00002
F26 -0.00022 0.00027 -0.00036
F27 0.00058 0.00012 0.00126
F28 -0.00089 0.00042 0.00008
F29 -0.00412 -0.00201 -0.00230
F30 0.00396 0.01751 0.00231
F31 -0.00029 -0.00025 0.00012
F32 0.00036 -0.00007 -0.00072
F33 0.00110 0.00160 0.00227
F34 0.09762 0.02484 -0.00181
F35 0.00026 -0.00149 -0.00118
F36 -0.00073 0.00146 0.00039
Na1 0.00301 -0.00215 -0.00130
Na2 -0.00070 -0.00088 0.00015
Na3 0.00052 0.00024 0.00094
Na4 -0.00057 -0.00096 -0.00032
Na5 0.00067 0.00050 -0.00041
Na6 -0.00050 -0.00173 0.00034
Na7 -0.00400 -0.00333 0.00057
Si1 0.01180 0.00660 0.00452
Si2 -0.05076 -0.00741 0.00183
Si3 -0.00395 -0.00139 0.00258
Si4 0.00207 -0.00046 -0.00005
Si5 -0.00223 -0.00139 -0.00303
Si6 0.00152 0.00068 -0.00280
K1 -0.00488 0.00095 0.00090
K2 -0.00023 0.00094 -0.00162
K3 0.00104 0.00015 -0.00160

F34 moved by -0.00223 0.01483 -0.00003; energy -51448.619319
Li1 -0.00072 0.00049 0.00027
Li2 -0.00012 0.00029 -0.00113
Li3 -0.00047 0.01095 0.01118
Li4 0.00038 -0.00189 0.00039
Li5 0.00009 0.00149 -0.00058
Li6 -0.00171 -0.00101 -0.00459
Li7 -0.00170 -0.00324 -0.00273
Li8 0.00058 -0.00011 0.00137
O1 0.00118 0.00435 0.00041
O2 0.00185 0.00004 -0.00831
O3 -0.02131 0.00467 -0.02799
F1 -0.00002 -0.00153 0.00100
F2 0.00128 0.00247 -0.00030
F3 -0.00046 0.00141 -0.00178
F4 0.00030 -0.00280 -0.00008
F5 -0.00136 0.00117 0.00191
F6 0.03482 0.02759 -0.00038
F7 -0.00012 0.00248 0.00121
F8 0.00125 -0.00064 -0.00144
F9 -0.00039 0.00009 -0.00281
F10 0.00003 0.00263 -0.00006
F11 -0.00166 -0.00245 0.00053
F12 0.00080 0.00465 -0.00366
F13 0.00030 0.00155 -0.00022
F14 -0.00072 0.00182 0.00095
F15 -0.00115 0.00407 -0.00771
F16 0.00484 -0.00340 -0.00722
F17 -0.00277 -0.00014 -0.00338
F18 0.00141 0.00098 -0.00131
F19 0.00081 0.00018 0.00212
F20 -0.00001 -0.00090 0.00097
F21 0.00116 0.00299 0.00117
F22 -0.00049 0.00073 0.00154
F23 -0.00020 0.00088 -0.00044
F24 0.00001 -0.00219 0.00189
F25 -0.00007 0.00180 -0.00236
F26 -0.00057 0.00261 -0.00092
F27 0.00085 0.00098 0.00242
F28 0.00037 -0.00076 -0.00093
F29 0.00124 -0.00544 0.00396
F30 -0.01434 0.05125 0.00937
F31 0.00051 -0.00086 -0.00223
F32 -0.00020 0.00240 -0.00156
F33 -0.00308 0.00943 0.01085
F34 -0.01144 -0.24054 0.06755
F35 0.00004 -0.00289 -0.00093
F36 -0.00054 0.00314 -0.00009
Na1 0.00255 -0.00050 -0.00147
Na2 0.00014 -0.00494 0.00074
Na3 0.00024 -0.00177 0.00095
Na4 0.00010 -0.00015 -0.00010
Na5 0.00018 0.00010 -0.00146
Na6 0.00039 -0.00264 0.00261
Na7 0.00133 0.00562 -0.00085
Si1 0.01064 0.01879 0.00211
Si2 0.00019 0.12337 -0.04875
Si3 0.00128 -0.00768 0.01099
Si4 -0.00075 -0.00915 0.00083
Si5 0.00053 -0.00945 -0.00620
Si6 -0.00568 0.00357 0.00579
K1 0.00026 0.00494 -0.00132
K2 0.00029 0.00232 -0.00109
K3 -0.00031 -0.00128 0.00126

F34 moved by 0.00223 -0.01483 0.00003; energy -51448.619399
Li1 0.00002 0.00045 0.00010
Li2 -0.00031 0.00048 0.00055
Li3 -0.00043 -0.00941 -0.01158
Li4 0.00055 0.00203 0.00070
Li5 0.00053 -0.00154 0.00135
Li6 -0.00002 0.00147 0.00519
Li7 0.00165 0.00320 0.00116
Li8 0.00108 0.00103 -0.00128
O1 -0.00179 -0.00454 0.00007
O2 -0.00444 -0.00317 0.00892
O3 0.02147 -0.00523 0.02896
F1 0.00049 0.00154 0.00028
F2 -0.00104 -0.00224 0.00078
F3 0.00089 -0.00176 0.00160
F4 0.00043 0.00344 -0.00088
F5 0.00135 -0.00043 -0.00133
F6 -0.03432 -0.02824 0.00029
F7 0.00073 -0.00161 0.00089
F8 -0.00103 0.00099 0.00196
F9 0.00070 0.00065 0.00281
F10 -0.00022 -0.00224 -0.00099
F11 0.00177 0.00257 0.00050
F12 -0.00185 -0.00308 0.00444
F13 -0.00012 -0.00083 0.00003
F14 0.00040 -0.00244 0.00030
F15 0.00259 -0.00348 0.00601
F16 -0.00516 0.00339 0.00908
F17 0.00234 -0.00074 0.00429
F18 -0.00052 -0.00146 0.00118
F19 -0.00063 0.00029 -0.00184
F20 -0.00022 -0.00004 -0.00033
F21 -0.00054 -0.00275 -0.00147
F22 0.00049 -0.00093 -0.00137
F23 -0.00038 -0.00105 -0.00037
F24 -0.00051 0.00268 -0.00190
F25 -0.00116 -0.00133 0.00225
F26 0.00092 -0.00243 0.00031
F27 -0.00037 -0.00133 -0.00062
F28 0.00019 0.00097 0.00051
F29 -0.00141 0.00400 -0.00345
F30 0.01330 -0.04822 -0.00868
F31 -0.00063 0.00022 0.00139
F32 -0.00051 -0.00251 0.00024
F33 0.00285 -0.01100 -0.00995
F34 0.01051 0.22725 -0.05908
F35 0.00017 0.00220 0.00205
F36 0.00045 -0.00189 0.00029
Na1 -0.00275 -0.00072 -0.00018
Na2 -0.00013 0.00398 -0.00072
Na3 -0.00006 0.00201 0.00052
Na4 -0.00024 -0.00125 -0.00011
Na5 -0.00011 0.00019 0.00036
Na6 0.00038 0.00111 -0.00284
Na7 -0.00118 -0.00589 0.00134
Si1 -0.00854 -0.01377 -0.00466
Si2 0.00051 -0.11333 0.03652
Si3 0.00060 0.00544 -0.00813
Si4 0.00202 0.00720 -0.00050
Si5 -0.00245 0.00996 0.00132
Si6 0.00366 -0.00455 -0.00462
K1 -0.00089 -0.00413 0.00132
K2 0.00032 0.00032 -0.00031
K3 0.00044 0.00043 -0.00272

F34 moved by -0.00005 -0.00699 0.01327; energy -51448.619339
Li1 -0.00005 0.00003 -0.00106
Li2 -0.00019 -0.00017 -0.00042
Li3 -0.00167 -0.00145 0.03082
Li4 0.00079 0.00154 0.00053
Li5 -0.00067 -0.00172 0.00036
Li6 -0.00031 -0.00118 0.00258
Li7 0.00066 0.00175 0.00138
Li8 0.00112 0.00146 -0.00255
O1 -0.00050 -0.00195 -0.00079
O2 -0.00515 -0.00758 0.01237
O3 0.03396 -0.02055 0.03405
F1 0.00039 0.00148 0.00093
F2 -0.00063 -0.00157 0.00005
F3 0.00112 -0.00252 0.00245
F4 -0.00201 0.00206 0.00176
F5 0.00011 0.00073 0.00026
F6 -0.01834 -0.01680 -0.01035
F7 0.00059 -0.00075 0.00132
F8 -0.00244 -0.00012 0.00064
F9 0.00110 0.00015 0.00396
F10 -0.00008 -0.00156 -0.00142
F11 0.00294 0.00175 -0.00057
F12 -0.00159 -0.00490 0.00085
F13 0.00007 -0.00050 0.00013
F14 -0.00035 -0.00093 -0.00037
F15 0.00378 -0.00606 0.00667
F16 -0.01847 -0.01322 0.03208
F17 0.00313 -0.00151 0.00600
F18 -0.00114 -0.00241 0.00169
F19 -0.00036 0.00086 -0.00159
F20 0.00000 0.00047 0.00086
F21 0.00019 -0.00103 -0.00124
F22 0.00009 0.00023 0.00013
F23 -0.00039 -0.00076 0.00020
F24 0.00120 0.00463 0.00134
F25 -0.00130 -0.00259 0.00372
F26 0.00025 -0.00117 -0.00084
F27 0.00041 0.00012 0.00128
F28 -0.00021 0.00048 0.00103
F29 0.00077 0.00428 -0.00256
F30 0.00414 -0.01115 -0.01146
F31 -0.00083 -0.00007 0.00320
F32 -0.00041 -0.00326 -0.00018
F33 -0.00049 0.00235 -0.00051
F34 0.01456 0.16137 -0.17639
F35 0.00037 0.00220 0.00333
F36 0.00067 -0.00197 -0.00023
Na1 -0.00098 -0.00074 0.00211
Na2 -0.00024 0.00200 0.00065
Na3 -0.00015 0.00179 0.00067
Na4 -0.00012 -0.00155 -0.00241
Na5 -0.00009 -0.00067 -0.00044
Na6 0.00041 0.00233 -0.00369
Na7 0.00064 -0.00067 0.00450
Si1 -0.01310 -0.01394 -0.00812
Si2 -0.00617 -0.08146 0.08172
Si3 -0.00112 0.01004 -0.01095
Si4 0.00098 0.00470 0.00156
Si5 -0.00133 0.00108 -0.00068
Si6 0.00789 -0.00034 -0.00693
K1 -0.00278 -0.00245 0.00501
K2 0.00042 -0.00038 -0.00342
K3 0.00071 0.00176 -0.00306

F34 moved by 0.00005 0.00699 -0.01327; energy -51448.619266
Li1 -0.00066 0.00090 0.00140
Li2 -0.00024 0.00094 -0.00016
Li3 0.00067 0.00381 -0.02817
Li4 0.00013 -0.00138 0.00058
Li5 0.00128 0.00166 0.00041
Li6 -0.00138 0.00162 -0.00189
Li7 -0.00070 -0.00177 -0.00293
Li8 0.00054 -0.00053 0.00264
O1 -0.00009 0.00182 0.00127
O2 0.00250 0.00429 -0.01157
O3 -0.03461 0.02074 -0.03353
F1 0.00008 -0.00150 0.00036
F2 0.00086 0.00180 0.00045
F3 -0.00069 0.00216 -0.00263
F4 0.00269 -0.00140 -0.00267
F5 -0.00015 0.00003 0.00036
F6 0.01789 0.01557 0.01051
F7 0.00001 0.00165 0.00081
F8 0.00262 0.00045 -0.00016
F9 -0.00077 0.00059 -0.00395
F10 -0.00010 0.00196 0.00037
F11 -0.00286 -0.00166 0.00163
F12 0.00053 0.00652 0.00000
F13 0.00011 0.00123 -0.00031
F14 0.00001 0.00034 0.00162
F15 -0.00227 0.00653 -0.00832
F16 0.01903 0.01385 -0.03161
F17 -0.00359 0.00062 -0.00512
F18 0.00201 0.00191 -0.00182
F19 0.00053 -0.00038 0.00185
F20 -0.00022 -0.00140 -0.00020
F21 0.00040 0.00124 0.00091
F22 -0.00009 -0.00043 0.00001
F23 -0.00019 0.00058 -0.00103
F24 -0.00167 -0.00404 -0.00132
F25 0.00006 0.00303 -0.00383
F26 0.00012 0.00134 0.00023
F27 0.00009 -0.00044 0.00057
F28 0.00077 -0.00026 -0.00144
F29 -0.00091 -0.00577 0.00312
F30 -0.00448 0.01173 0.01177
F31 0.00070 -0.00056 -0.00401
F32 -0.00030 0.00312 -0.00119
F33 0.00016 -0.00363 0.00182
F34 -0.01528 -0.17635 0.18208
F35 -0.00016 -0.00292 -0.00221
F36 -0.00077 0.00326 0.00045
Na1 0.00076 -0.00051 -0.00379
Na2 0.00025 -0.00293 -0.00065
Na3 0.00033 -0.00153 0.00083
Na4 -0.00002 0.00013 0.00215
Na5 0.00017 0.00097 -0.00068
Na6 0.00036 -0.00389 0.00345
Na7 -0.00010 0.00107 -0.00403
Si1 0.01529 0.01919 0.00557
Si2 0.00671 0.09305 -0.09304
Si3 0.00295 -0.01217 0.01381
Si4 0.00026 -0.00669 -0.00128
Si5 -0.00055 -0.00075 -0.00429
Si6 -0.00977 -0.00062 0.00808
K1 0.00200 0.00333 -0.00497
K2 0.00020 0.00307 0.00202
K3 -0.00060 -0.00263 0.00159

F35 moved by 0.01500 0.00000 0.00003; energy -51448.619737
Li1 0.00033 0.00127 0.00017
Li2 0.00222 0.00146 0.00125
Li3 -0.00048 0.00097 0.00002
Li4 0.00120 -0.00028 0.00223
Li5 0.00015 0.00010 0.00037
Li6 -0.00155 0.00074 0.00100
Li7 -0.00027 0.00008 -0.00047
Li8 0.00895 -0.00168 -0.00171
O1 -0.00126 -0.00107 0.00083
O2 -0.00228 -0.00060 -0.00047
O3 -0.00885 0.00610 0.00834
F1 0.06563 0.00258 -0.01344
F2 0.00015 -0.00006 -0.00006
F3 0.00155 0.00025 -0.00027
F4 -0.00002 -0.00013 -0.00055
F5 0.00202 0.00058 0.00042
F6 0.00053 -0.00039 0.00031
F7 0.00060 0.00008 0.00124
F8 -0.00029 0.00001 -0.00073
F9 0.00075 0.00124 0.00027
F10 -0.00046 0.00062 -0.00061
F11 0.00049 -0.00275 -0.00393
F12 -0.00047 0.00106 0.00039
F13 -0.00025 0.00030 -0.00013
F14 0.00073 -0.00058 0.00104
F15 0.00104 0.00066 -0.00130
F16 0.00141 0.00117 0.00262
F17 0.01082 -0.03345 -0.00167
F18 -0.00002 -0.00072 0.00062
F19 -0.00012 -0.00004 -0.00024
F20 -0.00126 -0.00018 0.00090
F21 0.00078 0.00016 -0.00049
F22 0.00052 -0.00117 -0.00258
F23 -0.00262 0.00032 0.00068
F24 0.00008 0.00002 -0.00008
F25 0.00163 0.00642 -0.00488
F26 -0.00026 0.00005 -0.00092
F27 0.00089 -0.00191 0.00159
F28 0.00035 -0.00017 -0.00025
F29 -0.00052 0.00405 -0.01748
F30 0.00006 0.00042 0.00013
F31 -0.00049 -0.00087 -0.00007
F32 -0.00015 0.00031 -0.00144
F33 0.00207 -0.00355 0.00278
F34 -0.00006 -0.00082 0.00057
F35 -0.17880 0.05605 0.08545
F36 -0.00027 -0.00028 -0.00064
Na1 0.00058 -0.00002 0.00001
Na2 -0.00005 -0.00044 0.00027
Na3 -0.00030 -0.00012 0.00056
Na4 -0.00034 -0.00027 -0.00013
Na5 0.00078 -0.00420 -0.00077
Na6 0.00243 -0.00134 -0.00039
Na7 0.00172 -0.00015 0.00052
Si1 0.09404 -0.02858 -0.05268
Si2 -0.00082 -0.00229 -0.00507
Si3 -0.00163 -0.00452 0.00435
Si4 0.00185 -0.00021 0.00096
Si5 -0.00369 0.00397 -0.00407
Si6 0.00080 0.00057 0.00075
K1 -0.00238 -0.00008 0.00138
K2 0.00481 0.00045 -0.00386
K3 -0.00215 0.00084 -0.00070

F35 moved by -0.01500 0.00000 -0.00003; energy -51448.619709
Li1 -0.00103 -0.00032 0.00018
Li2 -0.00261 -0.00071 -0.00186
Li3 -0.00045 0.00082 -0.00024
Li4 -0.00025 0.00041 -0.00111
Li5 0.00045 -0.00015 0.00039
Li6 -0.00016 -0.00028 -0.00033
Li7 0.00021 -0.00014 -0.00110
Li8 -0.00728 0.00272 0.00166
O1 0.00063 0.00089 -0.00033
O2 -0.00028 -0.00256 0.00099
O3 0.00890 -0.00694 -0.00747
F1 -0.06794 -0.00271 0.01536
F2 0.00009 0.00030 0.00055
F3 -0.00113 -0.00057 0.00006
F4 0.00072 0.00075 -0.00037
F5 -0.00205 0.00013 0.00019
F6 -0.00085 -0.00056 -0.00038
F7 0.00000 0.00079 0.00089
F8 0.00050 0.00032 0.00123
F9 -0.00044 -0.00049 -0.00028
F10 0.00027 -0.00021 -0.00043
F11 -0.00033 0.00287 0.00498
F12 -0.00064 0.00052 0.00042
F13 0.00043 0.00042 -0.00005
F14 -0.00105 -0.00005 0.00023
F15 0.00034 -0.00005 -0.00051
F16 -0.00164 -0.00094 -0.00095
F17 -0.01117 0.03307 0.00260
F18 0.00091 0.00022 -0.00075
F19 0.00030 0.00053 0.00052
F20 0.00104 -0.00074 -0.00024
F21 -0.00017 0.00008 0.00016
F22 -0.00053 0.00095 0.00266
F23 0.00205 -0.00048 -0.00144
F24 -0.00056 0.00050 0.00010
F25 -0.00289 -0.00587 0.00470
F26 0.00062 0.00012 0.00031
F27 -0.00041 0.00154 0.00024
F28 0.00022 0.00038 -0.00016
F29 0.00057 -0.00549 0.01792
F30 -0.00050 0.00047 0.00001
F31 0.00038 0.00022 -0.00077
F32 -0.00057 -0.00041 0.00008
F33 -0.00234 0.00212 -0.00150
F34 0.00024 -0.00064 0.00005
F35 0.18392 -0.06020 -0.08999
F36 0.00019 0.00154 0.00085
Na1 -0.00080 -0.00122 -0.00166
Na2 0.00007 -0.00050 -0.00026
Na3 0.00047 0.00037 0.00092
Na4 0.00020 -0.00111 -0.00010
Na5 -0.00078 0.00447 -0.00033
Na6 -0.00165 -0.00019 0.00014
Na7 -0.00102 0.00081 -0.00006
Si1 -0.09517 0.03704 0.05597
Si2 0.00032 0.00120 0.00070
Si3 0.00352 0.00225 -0.00139
Si4 -0.00060 -0.00176 -0.00066
Si5 0.00181 -0.00344 -0.00092
Si6 -0.00279 -0.00146 0.00040
K1 0.00161 0.00097 -0.00139
K2 -0.00332 0.00212 0.00224
K3 0.00226 -0.00171 -0.00076

F35 moved by -0.00223 0.01483 -0.00003; energy -51448.619974
Li1 -0.00017 -0.00262 -0.00003
Li2 -0.00108 -0.00098 -0.00578
Li3 -0.00061 0.00074 -0.00072
Li4 0.00048 0.00114 -0.00036
Li5 -0.00008 -0.00102 -0.00093
Li6 -0.00051 -0.00046 -0.00122
Li7 -0.00027 -0.00038 -0.00164
Li8 -0.00128 0.00721 0.00503
O1 0.00034 0.00227 -0.00096
O2 -0.00130 -0.00087 -0.00060
O3 0.00933 0.01238 0.03169
F1 -0.00389 -0.01186 0.00185
F2 0.00021 0.00107 0.00058
F3 0.00045 -0.00074 -0.00054
F4 0.00024 0.00109 -0.00024
F5 -0.00053 0.00101 -0.00002
F6 0.00044 -0.00061 0.00061
F7 -0.00024 0.00257 0.00089
F8 -0.00005 0.00033 -0.00059
F9 0.00036 0.00112 -0.00041
F10 0.00000 0.00077 -0.00082
F11 -0.00237 -0.00219 0.00337
F12 0.00099 0.00223 0.00075
F13 -0.00013 0.00211 -0.00090
F14 -0.00070 0.00049 -0.00015
F15 0.00091 0.00034 -0.00126
F16 0.00178 -0.00169 -0.00025
F17 -0.03742 0.04863 0.00482
F18 0.00048 0.00109 -0.00181
F19 0.00021 0.00061 0.00167
F20 0.00175 0.00372 0.00264
F21 0.00029 0.00033 0.00051
F22 -0.00132 0.00016 0.00291
F23 0.00069 -0.00274 0.00068
F24 0.00005 0.00083 0.00091
F25 0.00356 0.00357 -0.00541
F26 0.00026 0.00080 0.00024
F27 -0.00155 0.00269 -0.00017
F28 -0.00026 0.00128 -0.00014
F29 0.00833 -0.00467 -0.01681
F30 0.00087 0.00236 0.00434
F31 -0.00003 0.00128 -0.00097
F32 -0.00036 -0.00070 -0.00168
F33 -0.00257 0.00126 -0.00180
F34 0.00126 -0.00309 0.00189
F35 0.08654 -0.13677 -0.07013
F36 -0.00067 0.00357 0.00136
Na1 0.00088 -0.00149 -0.00283
Na2 -0.00001 -0.00164 -0.00028
Na3 0.00008 0.00068 0.00127
Na4 0.00008 -0.00219 -0.00057
Na5 -0.00482 -0.00299 0.00159
Na6 -0.00177 -0.00456 0.00008
Na7 0.00062 0.00055 0.00196
Si1 -0.04821 0.08611 0.04875
Si2 -0.01318 0.00120 -0.00781
Si3 -0.00087 -0.00191 0.00467
Si4 0.00069 -0.00606 0.00004
Si5 0.00206 -0.00563 0.00106
Si6 -0.00061 -0.00351 0.00239
K1 -0.00045 0.00159 0.00039
K2 0.00094 0.00407 -0.00018
K3 0.00199 -0.00189 -0.00103

F35 moved by 0.00223 -0.01483 0.00003; energy -51448.620004
Li1 -0.00054 0.00360 0.00039
Li2 0.00067 0.00174 0.00527
Li3 -0.00032 0.00105 0.00050
Li4 0.00045 -0.00102 0.00146
Li5 0.00070 0.00098 0.00171
Li6 -0.00120 0.00090 0.00188
Li7 0.00022 0.00033 0.00007
Li8 0.00278 -0.00599 -0.00525
O1 -0.00094 -0.00243 0.00147
O2 -0.00124 -0.00231 0.00113
O3 -0.00896 -0.01287 -0.02994
F1 0.00492 0.01183 -0.00066
F2 0.00003 -0.00084 -0.00009
F3 -0.00003 0.00040 0.00034
F4 0.00047 -0.00047 -0.00069
F5 0.00052 -0.00025 0.00062
F6 -0.00075 -0.00036 -0.00071
F7 0.00085 -0.00169 0.00123
F8 0.00025 -0.00001 0.00108
F9 -0.00005 -0.00040 0.00039
F10 -0.00019 -0.00036 -0.00022
F11 0.00249 0.00224 -0.00235
F12 -0.00207 -0.00065 0.00005
F13 0.00031 -0.00139 0.00074
F14 0.00038 -0.00110 0.00141
F15 0.00048 0.00026 -0.00056
F16 -0.00198 0.00186 0.00181
F17 0.03544 -0.04760 -0.00382
F18 0.00041 -0.00157 0.00167
F19 -0.00003 -0.00013 -0.00140
F20 -0.00202 -0.00474 -0.00204
F21 0.00032 -0.00009 -0.00082
F22 0.00134 -0.00035 -0.00280
F23 -0.00126 0.00260 -0.00146
F24 -0.00054 -0.00031 -0.00089
F25 -0.00475 -0.00305 0.00521
F26 0.00010 -0.00063 -0.00084
F27 0.00209 -0.00308 0.00202
F28 0.00083 -0.00109 -0.00028
F29 -0.00843 0.00345 0.01709
F30 -0.00129 -0.00143 -0.00414
F31 -0.00008 -0.00193 0.00012
F32 -0.00035 0.00060 0.00033
F33 0.00232 -0.00263 0.00307
F34 -0.00105 0.00162 -0.00126
F35 -0.08239 0.13269 0.06739
F36 0.00059 -0.00230 -0.00114
Na1 -0.00109 0.00024 0.00118
Na2 0.00002 0.00068 0.00028
Na3 0.00010 -0.00043 0.00020
Na4 -0.00022 0.00080 0.00034
Na5 0.00496 0.00326 -0.00274
Na6 0.00251 0.00302 -0.00031
Na7 0.00008 0.00011 -0.00151
Si1 0.04724 -0.07998 -0.04728
Si2 0.01242 -0.00220 0.00350
Si3 0.00274 -0.00030 -0.00175
Si4 0.00056 0.00407 0.00022
Si5 -0.00402 0.00609 -0.00608
Si6 -0.00141 0.00262 -0.00119
K1 -0.00033 -0.00070 -0.00036
K2 -0.00036 -0.00143 -0.00123
K3 -0.00184 0.00104 -0.00043

F35 moved by -0.00005 -0.00699 0.01327; energy -51448.620182
Li1 -0.00035 0.00089 0.00099
Li2 -0.00071 -0.00395 -0.00256
Li3 -0.00052 0.00119 -0.00154
Li4 0.00185 -0.00022 -0.00262
Li5 0.00017 -0.00028 0.00010
Li6 -0.00048 -0.00076 -0.00082
Li7 -0.00034 -0.00087 -0.00187
Li8 -0.00274 0.00599 -0.00379
O1 -0.00042 -0.00163 0.00070
O2 -0.00056 -0.00384 0.00250
O3 0.00517 0.02113 0.01312
F1 -0.01327 0.00522 -0.00752
F2 0.00012 0.00001 0.00057
F3 -0.00074 -0.00068 0.00051
F4 0.00048 0.00013 0.00024
F5 -0.00002 0.00014 -0.00071
F6 0.00038 0.00017 0.00049
F7 0.00039 -0.00006 0.00054
F8 0.00056 -0.00016 0.00364
F9 -0.00058 -0.00141 -0.00028
F10 -0.00001 -0.00096 0.00045
F11 -0.00238 0.00350 -0.00040
F12 0.00120 0.00267 -0.00008
F13 0.00007 -0.00030 -0.00035
F14 -0.00004 -0.00116 0.00090
F15 0.00012 -0.00065 0.00040
F16 0.00141 0.00021 -0.00062
F17 0.01683 -0.02157 -0.01150
F18 0.00063 -0.00316 0.00151
F19 0.00025 0.00139 0.00121
F20 0.00032 0.00057 -0.00096
F21 0.00060 0.00069 0.00093
F22 -0.00179 0.00174 0.00188
F23 0.00250 0.00003 0.00900
F24 -0.00019 0.00050 0.00049
F25 -0.00736 -0.00931 0.00722
F26 0.00025 -0.00005 0.00126
F27 0.00022 -0.00074 -0.00029
F28 0.00030 -0.00030 0.00037
F29 -0.02371 -0.01177 0.04511
F30 0.00037 0.00210 0.00313
F31 -0.00005 -0.00126 -0.00050
F32 -0.00085 -0.00056 0.00122
F33 0.00214 -0.00328 0.00077
F34 0.00110 -0.00070 0.00174
F35 0.05288 0.00769 -0.13228
F36 -0.00034 0.00060 -0.00026
Na1 0.00065 -0.00204 -0.00230
Na2 0.00000 -0.00075 -0.00074
Na3 -0.00075 0.00088 -0.00104
Na4 -0.00005 -0.00032 0.00033
Na5 0.00222 0.00332 0.00225
Na6 0.00100 0.00069 0.00270
Na7 -0.00136 0.00239 -0.00307
Si1 -0.02870 -0.00122 0.08418
Si2 -0.00998 -0.00321 -0.00612
Si3 0.00502 0.00493 -0.00469
Si4 0.00063 0.00109 -0.00144
Si5 -0.00185 0.00386 -0.00065
Si6 -0.00178 0.00292 -0.00345
K1 0.00121 0.00058 -0.00141
K2 0.00117 0.00022 0.00263
K3 -0.00048 -0.00028 0.00075

F35 moved by 0.00005 0.00699 -0.01327; energy -51448.620168
Li1 -0.00036 0.00005 -0.00064
Li2 0.00029 0.00478 0.00198
Li3 -0.00042 0.00059 0.00132
Li4 -0.00095 0.00037 0.00376
Li5 0.00044 0.00023 0.00066
Li6 -0.00123 0.00121 0.00148
Li7 0.00029 0.00082 0.00031
Li8 0.00425 -0.00468 0.00334
O1 -0.00017 0.00148 -0.00022
O2 -0.00199 0.00070 -0.00197
O3 -0.00494 -0.02152 -0.01204
F1 0.01418 -0.00514 0.00859
F2 0.00012 0.00022 -0.00009
F3 0.00119 0.00034 -0.00070
F4 0.00022 0.00051 -0.00116
F5 -0.00001 0.00061 0.00131
F6 -0.00069 -0.00113 -0.00059
F7 0.00021 0.00095 0.00157
F8 -0.00035 0.00050 -0.00311
F9 0.00091 0.00217 0.00028
F10 -0.00017 0.00135 -0.00151
F11 0.00250 -0.00338 0.00138
F12 -0.00227 -0.00109 0.00088
F13 0.00011 0.00102 0.00016
F14 -0.00029 0.00055 0.00034
F15 0.00127 0.00126 -0.00221
F16 -0.00162 -0.00004 0.00219
F17 -0.01727 0.02055 0.01266
F18 0.00024 0.00271 -0.00164
F19 -0.00007 -0.00092 -0.00094
F20 -0.00055 -0.00150 0.00163
F21 0.00000 -0.00046 -0.00125
F22 0.00183 -0.00196 -0.00175
F23 -0.00317 -0.00020 -0.01005
F24 -0.00029 0.00003 -0.00046
F25 0.00632 0.01007 -0.00753
F26 0.00013 0.00022 -0.00189
F27 0.00027 0.00041 0.00211
F28 0.00025 0.00052 -0.00077
F29 0.02259 0.00985 -0.04288
F30 -0.00080 -0.00120 -0.00297
F31 -0.00006 0.00061 -0.00032
F32 0.00015 0.00046 -0.00259
F33 -0.00240 0.00190 0.00046
F34 -0.00090 -0.00074 -0.00113
F35 -0.04981 -0.01078 0.13088
F36 0.00026 0.00065 0.00046
Na1 -0.00087 0.00079 0.00066
Na2 0.00001 -0.00020 0.00076
Na3 0.00095 -0.00064 0.00252
Na4 -0.00008 -0.00108 -0.00057
Na5 -0.00215 -0.00306 -0.00332
Na6 -0.00022 -0.00223 -0.00296
Na7 0.00202 -0.00171 0.00352
Si1 0.02857 0.00838 -0.08481
Si2 0.00930 0.00220 0.00183
Si3 -0.00323 -0.00723 0.00767
Si4 0.00060 -0.00305 0.00178
Si5 -0.00005 -0.00345 -0.00427
Si6 -0.00023 -0.00387 0.00457
K1 -0.00195 0.00030 0.00144
K2 -0.00063 0.00244 -0.00405
K3 0.00058 -0.00056 -0.00221

F36 moved by 0.01500 0.00000 0.00003; energy -51448.620002
Li1 0.00255 0.00031 -0.00192
Li2 0.00025 0.00059 -0.00005
Li3 -0.00069 0.00094 -0.00037
Li4 0.00085 0.00024 0.00080
Li5 0.00001 -0.00040 0.00026
Li6 -0.00134 -0.00025 -0.00008
Li7 -0.00215 -0.00279 0.00273
Li8 0.00111 0.00088 0.00069
O1 -0.00625 0.01741 0.00448
O2 -0.00120 -0.00172 -0.00007
O3 0.00062 -0.00634 0.00065
F1 -0.00005 -0.00033 0.00068
F2 0.05176 -0.00665 -0.03725
F3 0.00066 -0.00031 0.00002
F4 0.00010 0.00047 -0.00068
F5 0.00127 0.00168 -0.00028
F6 0.00187 0.00025 0.00081
F7 0.00774 0.00919 -0.00144
F8 -0.00012 0.00001 0.00015
F9 0.00099 0.00021 -0.00020
F10 -0.00186 -0.00365 -0.00279
F11 -0.00136 0.00138 0.00097
F12 0.00465 -0.00148 0.00126
F13 0.01832 -0.03333 0.01106
F14 0.00131 0.00032 0.00173
F15 0.00089 0.00024 -0.00091
F16 0.00117 -0.00031 0.00049
F17 -0.00184 -0.00112 0.00003
F18 0.00010 -0.00054 -0.00037
F19 -0.00035 0.00107 -0.00072
F20 -0.00031 -0.00108 0.00130
F21 0.00225 0.00030 -0.00097
F22 -0.00018 0.00000 -0.00005
F23 -0.00062 -0.00034 -0.00101
F24 0.00024 0.00049 0.00006
F25 -0.00026 0.00007 -0.00076
F26 -0.01040 0.00138 0.00201
F27 -0.00110 0.00050 -0.00004
F28 -0.00049 0.00044 -0.00007
F29 -0.00085 -0.00183 0.00040
F30 0.00069 -0.00027 0.00149
F31 -0.00116 -0.00006 -0.00278
F32 -0.00031 -0.00026 -0.00071
F33 0.00050 0.00011 0.00024
F34 0.00079 -0.00114 0.00093
F35 -0.00013 -0.00102 -0.00015
F36 -0.14365 0.06877 0.05961
Na1 0.00410 -0.00089 -0.00211
Na2 -0.00538 -0.00277 -0.00464
Na3 -0.00038 0.00077 0.00161
Na4 -0.00071 -0.00125 0.00092
Na5 -0.00068 0.00235 -0.00094
Na6 0.01012 -0.00536 -0.00725
Na7 0.00114 0.00071 -0.00005
Si1 0.00575 0.00565 -0.00054
Si2 -0.00616 0.00300 -0.00526
Si3 -0.00015 -0.00088 0.00205
Si4 0.07051 -0.03526 -0.02062
Si5 -0.00266 -0.00747 -0.00202
Si6 0.00054 -0.00023 0.00232
K1 -0.00078 0.00043 -0.00010
K2 0.00004 0.00132 -0.00036
K3 0.00053 -0.00214 -0.00226

F36 moved by -0.01500 0.00000 -0.00003; energy -51448.619993
Li1 -0.00327 0.00065 0.00225
Li2 -0.00069 0.00017 -0.00052
Li3 -0.00025 0.00086 0.00013
Li4 0.00008 -0.00009 0.00035
Li5 0.00059 0.00035 0.00050
Li6 -0.00035 0.00068 0.00071
Li7 0.00209 0.00274 -0.00433
Li8 0.00055 0.00005 -0.00058
O1 0.00535 -0.01789 -0.00402
O2 -0.00134 -0.00145 0.00059
O3 -0.00034 0.00573 0.00065
F1 0.00052 0.00033 0.00060
F2 -0.05335 0.00716 0.03922
F3 -0.00024 -0.00003 -0.00022
F4 0.00060 0.00016 -0.00024
F5 -0.00130 -0.00091 0.00088
F6 -0.00217 -0.00122 -0.00087
F7 -0.00691 -0.00799 0.00346
F8 0.00033 0.00031 0.00037
F9 -0.00068 0.00052 0.00016
F10 0.00173 0.00406 0.00173
F11 0.00145 -0.00126 0.00007
F12 -0.00559 0.00298 -0.00044
F13 -0.01839 0.03484 -0.01153
F14 -0.00168 -0.00091 -0.00047
F15 0.00050 0.00035 -0.00090
F16 -0.00136 0.00046 0.00108
F17 0.00139 0.00027 0.00088
F18 0.00079 0.00006 0.00024
F19 0.00056 -0.00058 0.00101
F20 0.00009 0.00014 -0.00065
F21 -0.00166 -0.00006 0.00068
F22 0.00017 -0.00019 0.00019
F23 0.00006 0.00017 0.00017
F24 -0.00073 0.00004 -0.00003
F25 -0.00097 0.00040 0.00061
F26 0.01072 -0.00137 -0.00318
F27 0.00157 -0.00083 0.00189
F28 0.00105 -0.00023 -0.00033
F29 0.00067 0.00034 0.00011
F30 -0.00112 0.00118 -0.00124
F31 0.00103 -0.00059 0.00195
F32 -0.00041 0.00013 -0.00067
F33 -0.00083 -0.00152 0.00100
F34 -0.00058 -0.00035 -0.00028
F35 0.00033 0.00032 0.00125
F36 0.14573 -0.07039 -0.06078
Na1 -0.00428 -0.00040 0.00045
Na2 0.00544 0.00176 0.00460
Na3 0.00056 -0.00053 -0.00013
Na4 0.00058 -0.00016 -0.00114
Na5 0.00075 -0.00204 -0.00018
Na6 -0.00882 0.00338 0.00638
Na7 -0.00047 0.00000 0.00052
Si1 -0.00354 -0.00054 -0.00193
Si2 0.00535 -0.00391 0.00081
Si3 0.00202 -0.00133 0.00094
Si4 -0.06989 0.03599 0.02269
Si5 0.00100 0.00783 -0.00312
Si6 -0.00255 -0.00067 -0.00118
K1 0.00002 0.00047 0.00011
K2 0.00058 0.00135 -0.00103
K3 -0.00065 0.00119 0.00071

F36 moved by -0.00223 0.01483 -0.00003; energy -51448.619383
Li1 -0.00169 0.00196 0.00444
Li2 -0.00022 0.00017 0.00000
Li3 -0.00027 0.00046 0.00057
Li4 0.00027 -0.00005 -0.00161
Li5 0.00041 0.00029 0.00132
Li6 -0.00066 0.00104 0.00132
Li7 0.00048 0.00200 -0.00117
Li8 0.00127 -0.00064 -0.00239
O1 0.01838 0.04721 0.01161
O2 -0.00165 -0.00108 0.00124
O3 -0.00565 0.01110 -0.00027
F1 0.00132 0.00286 0.00127
F2 -0.01202 -0.01046 0.00899
F3 0.00045 -0.00003 0.00088
F4 0.00042 0.00026 -0.00066
F5 0.00043 0.00085 -0.00071
F6 -0.00100 -0.00046 -0.00107
F7 0.00367 -0.00379 -0.00165
F8 0.00013 0.00070 0.00060
F9 0.00005 -0.00014 0.00084
F10 -0.00321 0.00181 0.00366
F11 0.00128 0.00513 0.00026
F12 -0.00400 0.00072 -0.00054
F13 -0.03348 0.03304 -0.01419
F14 0.00303 0.00035 0.00067
F15 0.00065 0.00071 -0.00044
F16 -0.00166 0.00150 0.00105
F17 0.00018 0.00719 0.00478
F18 0.00045 -0.00047 0.00100
F19 0.00046 -0.00065 -0.00090
F20 -0.00023 0.00039 -0.00171
F21 -0.00015 -0.00090 0.00017
F22 0.00025 -0.00036 0.00028
F23 -0.00053 0.00024 0.00099
F24 -0.00050 0.00007 -0.00083
F25 -0.00148 0.00030 0.00178
F26 0.00217 -0.00492 0.01625
F27 0.00116 0.00022 -0.00258
F28 0.00085 -0.00045 -0.00029
F29 -0.00005 0.00391 -0.00069
F30 -0.00150 0.00046 -0.00237
F31 0.00018 -0.00202 0.00102
F32 0.00004 0.00108 0.00162
F33 0.00209 0.00527 -0.00136
F34 -0.00080 0.00171 -0.00142
F35 -0.00076 0.00254 0.00209
F36 0.09350 -0.21786 -0.09385
Na1 -0.00194 -0.00049 0.00553
Na2 0.00027 0.00483 0.00108
Na3 0.00044 -0.00014 -0.00089
Na4 0.00006 0.00041 0.00083
Na5 0.00097 -0.00365 0.00048
Na6 -0.00319 0.00451 0.00279
Na7 0.00105 -0.00337 -0.00155
Si1 -0.00061 -0.01312 -0.00354
Si2 0.00816 -0.00428 0.00354
Si3 0.00126 -0.00215 -0.00261
Si4 -0.04653 0.12932 0.04812
Si5 -0.01702 -0.00324 0.01219
Si6 -0.00133 -0.00012 -0.00150
K1 -0.00099 -0.00191 0.00015
K2 0.00029 -0.00027 -0.00092
K3 -0.00311 0.00242 -0.00176

F36 moved by 0.00223 -0.01483 0.00003; energy -51448.619425
Li1 0.00095 -0.00096 -0.00411
Li2 -0.00021 0.00059 -0.00057
Li3 -0.00066 0.00133 -0.00082
Li4 0.00066 0.00020 0.00275
Li5 0.00020 -0.00034 -0.00056
Li6 -0.00105 -0.00061 -0.00068
Li7 -0.00055 -0.00210 -0.00037
Li8 0.00039 0.00156 0.00251
O1 -0.01844 -0.04595 -0.01059
O2 -0.00090 -0.00208 -0.00069
O3 0.00613 -0.01190 0.00159
F1 -0.00087 -0.00289 0.00000
F2 0.01272 0.01053 -0.00874
F3 -0.00002 -0.00031 -0.00108
F4 0.00028 0.00036 -0.00025
F5 -0.00047 -0.00013 0.00131
F6 0.00071 -0.00048 0.00100
F7 -0.00312 0.00457 0.00377
F8 0.00008 -0.00038 -0.00007
F9 0.00027 0.00088 -0.00085
F10 0.00301 -0.00144 -0.00467
F11 -0.00123 -0.00512 0.00078
F12 0.00297 0.00093 0.00135
F13 0.03245 -0.03136 0.01348
F14 -0.00334 -0.00098 0.00057
F15 0.00073 -0.00011 -0.00136
F16 0.00149 -0.00132 0.00053
F17 -0.00064 -0.00824 -0.00404
F18 0.00044 0.00000 -0.00113
F19 -0.00028 0.00115 0.00118
F20 0.00001 -0.00134 0.00235
F21 0.00077 0.00115 -0.00049
F22 -0.00025 0.00017 -0.00014
F23 -0.00004 -0.00041 -0.00184
F24 0.00001 0.00046 0.00086
F25 0.00026 0.00018 -0.00193
F26 -0.00179 0.00482 -0.01717
F27 -0.00067 -0.00058 0.00439
F28 -0.00028 0.00066 -0.00011
F29 -0.00014 -0.00541 0.00120
F30 0.00109 0.00049 0.00262
F31 -0.00030 0.00138 -0.00178
F32 -0.00076 -0.00121 -0.00297
F33 -0.00237 -0.00661 0.00255
F34 0.00103 -0.00319 0.00209
F35 0.00098 -0.00326 -0.00100
F36 -0.08751 0.20775 0.08715
Na1 0.00173 -0.00093 -0.00711
Na2 -0.00021 -0.00577 -0.00104
Na3 -0.00026 0.00040 0.00238
Na4 -0.00018 -0.00179 -0.00108
Na5 -0.00089 0.00395 -0.00158
Na6 0.00431 -0.00622 -0.00335
Na7 -0.00037 0.00406 0.00198
Si1 0.00280 0.01833 0.00111
Si2 -0.00910 0.00319 -0.00801
Si3 0.00060 -0.00009 0.00555
Si4 0.04156 -0.12105 -0.04019
Si5 0.01503 0.00382 -0.01699
Si6 -0.00070 -0.00081 0.00256
K1 0.00023 0.00281 -0.00015
K2 0.00033 0.00294 -0.00046
K3 0.00323 -0.00333 0.00030

F36 moved by -0.00005 -0.00699 0.01327; energy -51448.620354
Li1 -0.00086 0.00356 -0.00424
Li2 0.00008 0.00117 -0.00211
Li3 -0.00036 0.00160 -0.00094
Li4 -0.00012 -0.00172 -0.00312
Li5 0.00024 0.00082 -0.00104
Li6 -0.00139 0.00087 -0.00096
Li7 0.00137 0.00103 -0.00234
Li8 0.00093 -0.00052 -0.00062
O1 -0.00414 -0.01083 -0.01360
O2 -0.00208 -0.00093 0.00167
O3 0.00161 -0.00437 -0.00172
F1 0.00017 -0.00042 0.00007
F2 -0.02919 0.00951 0.00698
F3 0.00021 0.00032 0.00035
F4 0.00000 -0.00088 0.00111
F5 -0.00028 -0.00069 0.00046
F6 -0.00037 -0.00131 -0.00036
F7 -0.00459 -0.00285 0.00065
F8 0.00020 0.00008 0.00103
F9 0.00005 0.00107 0.00087
F10 -0.00035 0.00318 -0.00338
F11 0.00001 -0.00244 -0.00105
F12 0.00034 0.00094 -0.00127
F13 0.02657 -0.02740 0.00081
F14 -0.00133 -0.00058 -0.00066
F15 0.00062 0.00049 -0.00051
F16 0.00057 -0.00035 0.00002
F17 -0.00046 0.00235 -0.00055
F18 0.00068 0.00085 0.00070
F19 -0.00072 -0.00100 0.00227
F20 0.00008 -0.00178 0.00225
F21 0.00019 0.00045 0.00071
F22 0.00043 -0.00068 0.00209
F23 -0.00093 0.00061 0.00121
F24 -0.00021 -0.00040 0.00105
F25 -0.00071 0.00092 0.00040
F26 0.00009 0.02385 0.04586
F27 -0.00051 -0.00155 0.00097
F28 0.00074 -0.00012 0.00116
F29 -0.00012 -0.00219 0.00019
F30 0.00145 -0.00126 0.00012
F31 -0.00078 0.00008 0.00700
F32 0.00006 0.00163 0.00009
F33 -0.00043 -0.00210 0.00050
F34 0.00024 -0.00208 0.00066
F35 -0.00013 -0.00066 0.00006
F36 0.02155 0.02275 -0.09754
Na1 0.00022 0.00263 -0.00135
Na2 -0.00253 -0.00313 0.00180
Na3 0.00034 -0.00095 0.00029
Na4 0.00062 -0.00003 -0.00154
Na5 -0.00045 0.00231 -0.00066
Na6 -0.00398 0.00016 0.00665
Na7 0.00003 0.00067 0.00081
Si1 0.00203 0.00470 0.00360
Si2 -0.00317 0.00222 -0.00013
Si3 0.00125 -0.00352 -0.00067
Si4 -0.00330 -0.01944 0.05257
Si5 0.00252 0.00553 -0.00124
Si6 -0.00145 -0.00107 -0.00600
K1 -0.00020 0.00135 0.00010
K2 0.00022 0.00171 -0.00116
K3 -0.00076 -0.00223 0.00160

F36 moved by 0.00005 0.00699 -0.01327; energy -51448.620364
Li1 0.00018 -0.00268 0.00461
Li2 -0.00051 -0.00041 0.00152
Li3 -0.00058 0.00019 0.00071
Li4 0.00104 0.00186 0.00423
Li5 0.00037 -0.00088 0.00180
Li6 -0.00032 -0.00045 0.00160
Li7 -0.00143 -0.00111 0.00079
Li8 0.00073 0.00144 0.00072
O1 0.00343 0.01031 0.01418
O2 -0.00045 -0.00226 -0.00116
O3 -0.00128 0.00380 0.00301
F1 0.00029 0.00041 0.00121
F2 0.02929 -0.00908 -0.00673
F3 0.00021 -0.00066 -0.00055
F4 0.00070 0.00152 -0.00204
F5 0.00025 0.00143 0.00015
F6 0.00008 0.00036 0.00028
F7 0.00527 0.00380 0.00152
F8 0.00001 0.00024 -0.00052
F9 0.00026 -0.00033 -0.00088
F10 0.00019 -0.00280 0.00230
F11 0.00007 0.00252 0.00207
F12 -0.00139 0.00068 0.00207
F13 -0.02696 0.02857 -0.00083
F14 0.00096 -0.00004 0.00191
F15 0.00077 0.00011 -0.00131
F16 -0.00076 0.00051 0.00156
F17 0.00003 -0.00326 0.00146
F18 0.00020 -0.00134 -0.00084
F19 0.00089 0.00150 -0.00199
F20 -0.00031 0.00084 -0.00159
F21 0.00042 -0.00020 -0.00103
F22 -0.00043 0.00048 -0.00193
F23 0.00035 -0.00078 -0.00204
F24 -0.00027 0.00093 -0.00102
F25 -0.00052 -0.00045 -0.00054
F26 0.00029 -0.02292 -0.04525
F27 0.00101 0.00123 0.00090
F28 -0.00020 0.00034 -0.00157
F29 -0.00005 0.00069 0.00033
F30 -0.00184 0.00218 0.00011
F31 0.00070 -0.00073 -0.00804
F32 -0.00078 -0.00174 -0.00146
F33 0.00010 0.00069 0.00075
F34 -0.00002 0.00059 -0.00001
F35 0.00034 -0.00005 0.00106
F36 -0.02140 -0.02159 0.09684
Na1 -0.00045 -0.00415 -0.00001
Na2 0.00256 0.00215 -0.00177
Na3 -0.00016 0.00120 0.00120
Na4 -0.00077 -0.00138 0.00130
Na5 0.00052 -0.00200 -0.00046
Na6 0.00485 -0.00186 -0.00690
Na7 0.00064 0.00003 -0.00034
Si1 0.00013 0.00044 -0.00608
Si2 0.00232 -0.00324 -0.00426
Si3 0.00060 0.00130 0.00363
Si4 0.00472 0.01706 -0.05268
Si5 -0.00426 -0.00508 -0.00389
Si6 -0.00055 0.00018 0.00723
K1 -0.00055 -0.00045 -0.00008
K2 0.00040 0.00096 -0.00024
K3 0.00089 0.00135 -0.00308

Na1 moved by 0.01500 0.00000 0.00003; energy -51448.620404
Li1 -0.00104 0.00064 0.00021
Li2 -0.00238 -0.00080 -0.00238
Li3 0.00163 -0.00092 0.00161
Li4 -0.00085 0.00065 0.00087
Li5 0.00209 0.00138 -0.00246
Li6 0.00309 0.00181 0.00434
Li7 0.01228 -0.00525 -0.00457
Li8 0.00044 0.00032 -0.00036
O1 0.00036 -0.00040 0.00041
O2 -0.00138 -0.00087 0.00001
O3 0.00494 0.00398 0.00704
F1 0.00048 -0.00076 -0.00034
F2 0.00233 0.00653 -0.00259
F3 -0.00006 -0.00021 -0.00017
F4 0.00200 0.00236 -0.00227
F5 -0.00035 0.00027 0.00034
F6 -0.01045 -0.00180 -0.00226
F7 0.00022 -0.00008 0.00115
F8 0.00131 0.00015 0.00071
F9 -0.00021 0.00032 -0.00010
F10 0.00088 0.00151 -0.00004
F11 0.01131 0.00834 0.00991
F12 -0.00439 0.00012 0.00233
F13 0.00105 0.00098 -0.00104
F14 -0.00060 -0.00054 0.00046
F15 0.00017 0.00016 -0.00074
F16 -0.00268 0.00030 0.00081
F17 0.00182 -0.00040 0.00042
F18 0.00073 -0.00016 0.00001
F19 0.01806 -0.00224 -0.01774
F20 0.00004 -0.00059 0.00160
F21 -0.00288 -0.00036 -0.00027
F22 0.00114 -0.00123 -0.00194
F23 0.00032 0.00090 0.00026
F24 -0.00278 0.00040 -0.00062
F25 -0.00070 0.00023 0.00013
F26 0.00482 0.00044 0.00106
F27 0.00043 -0.00015 0.00092
F28 0.00145 -0.00048 0.00008
F29 0.00183 -0.00041 0.00022
F30 0.03640 0.00228 0.00942
F31 0.00039 -0.00011 -0.00068
F32 -0.00047 -0.00020 -0.00071
F33 -0.00046 -0.00042 0.00068
F34 -0.00302 0.00149 0.00050
F35 0.00080 0.00076 0.00200
F36 0.00414 -0.00056 -0.00014
Na1 -0.09076 -0.00636 0.00656
Na2 0.00285 0.00354 -0.00076
Na3 0.00052 -0.00019 0.00048
Na4 0.00029 -0.00073 0.00020
Na5 -0.00002 -0.00004 -0.00062
Na6 0.00038 -0.00004 -0.00191
Na7 -0.00005 -0.00053 0.00024
Si1 -0.01284 0.00060 -0.00173
Si2 0.02672 -0.00843 -0.01132
Si3 0.00202 -0.00098 0.00155
Si4 -0.01028 -0.00610 0.00139
Si5 -0.00046 0.00060 -0.00243
Si6 -0.00414 -0.00241 0.00065
K1 0.00122 0.00301 0.00039
K2 0.00081 0.00135 -0.00057
K3 0.00128 -0.00068 0.00174

Na1 moved by -0.01500 0.00000 -0.00003; energy -51448.620424
Li1 0.00033 0.00031 0.00014
Li2 0.00195 0.00155 0.00177
Li3 -0.00257 0.00269 -0.00182
Li4 0.00176 -0.00052 0.00021
Li5 -0.00146 -0.00141 0.00323
Li6 -0.00477 -0.00136 -0.00365
Li7 -0.01249 0.00533 0.00311
Li8 0.00121 0.00059 0.00046
O1 -0.00094 0.00027 0.00007
O2 -0.00115 -0.00230 0.00052
O3 -0.00440 -0.00452 -0.00577
F1 -0.00002 0.00073 0.00160
F2 -0.00222 -0.00628 0.00309
F3 0.00048 -0.00013 -0.00003
F4 -0.00128 -0.00174 0.00136
F5 0.00032 0.00047 0.00026
F6 0.01027 0.00088 0.00220
F7 0.00039 0.00096 0.00097
F8 -0.00110 0.00016 -0.00018
F9 0.00052 0.00042 0.00009
F10 -0.00108 -0.00111 -0.00101
F11 -0.01114 -0.00854 -0.00925
F12 0.00333 0.00148 -0.00149
F13 -0.00088 -0.00025 0.00086
F14 0.00027 -0.00007 0.00079
F15 0.00122 0.00045 -0.00107
F16 0.00249 -0.00012 0.00080
F17 -0.00224 -0.00049 0.00048
F18 0.00015 -0.00033 -0.00014
F19 -0.01851 0.00288 0.01925
F20 -0.00027 -0.00036 -0.00094
F21 0.00348 0.00058 -0.00006
F22 -0.00111 0.00103 0.00209
F23 -0.00090 -0.00106 -0.00108
F24 0.00228 0.00013 0.00063
F25 -0.00053 0.00025 -0.00026
F26 -0.00448 -0.00031 -0.00169
F27 0.00006 -0.00018 0.00090
F28 -0.00090 0.00069 -0.00048
F29 -0.00200 -0.00107 0.00029
F30 -0.03334 -0.00145 -0.00864
F31 -0.00050 -0.00054 -0.00016
F32 -0.00024 0.00009 -0.00064
F33 0.00016 -0.00093 0.00054
F34 0.00323 -0.00292 0.00015
F35 -0.00058 -0.00145 -0.00088
F36 -0.00424 0.00186 0.00035
Na1 0.08731 0.00535 -0.00967
Na2 -0.00283 -0.00444 0.00075
Na3 -0.00033 0.00045 0.00100
Na4 -0.00043 -0.00066 -0.00044
Na5 0.00010 0.00034 -0.00048
Na6 0.00036 -0.00151 0.00167
Na7 0.00072 0.00119 0.00021
Si1 0.01489 0.00453 -0.00067
Si2 -0.02738 0.00725 0.00673
Si3 -0.00017 -0.00126 0.00139
Si4 0.01163 0.00401 -0.00105
Si5 -0.00146 -0.00017 -0.00252
Si6 0.00211 0.00152 0.00047
K1 -0.00196 -0.00214 -0.00038
K2 -0.00019 0.00131 -0.00083
K3 -0.00114 -0.00018 -0.00322

Na1 moved by -0.00223 0.01483 -0.00003; energy -51448.620734
Li1 -0.00009 0.00040 -0.00166
Li2 -0.00068 -0.00049 0.00234
Li3 -0.00248 0.00128 -0.00162
Li4 0.00137 0.00311 0.00493
Li5 0.00070 -0.00163 -0.00034
Li6 -0.00025 -0.00232 0.00038
Li7 -0.00732 -0.00240 0.00183
Li8 0.00071 0.00119 0.00137
O1 -0.00331 -0.00531 0.00322
O2 0.00058 -0.00376 0.00140
O3 0.00410 0.00316 -0.00302
F1 -0.00055 -0.00116 -0.00137
F2 0.00350 -0.00248 0.00314
F3 0.00015 -0.00065 -0.00032
F4 0.00106 -0.00126 0.00335
F5 -0.00027 -0.00035 0.00055
F6 0.00044 0.00191 0.00030
F7 -0.00037 0.00014 0.00197
F8 0.00057 -0.00298 0.00323
F9 0.00043 0.00041 0.00072
F10 0.00146 -0.00424 -0.00082
F11 0.00849 0.01202 0.01209
F12 0.00055 0.00425 0.00006
F13 0.00087 -0.00177 0.00255
F14 -0.00067 -0.00169 0.00079
F15 0.00037 -0.00075 -0.00026
F16 0.00107 0.00047 0.00009
F17 -0.00049 0.00120 -0.00207
F18 0.00031 -0.00165 0.00076
F19 -0.00462 0.00557 0.00534
F20 -0.00004 -0.00021 0.00032
F21 0.00082 0.00070 -0.00103
F22 -0.00128 0.00067 -0.00271
F23 0.00045 -0.00121 -0.00275
F24 0.00044 0.00130 0.00056
F25 -0.00037 -0.00023 -0.00050
F26 0.00190 0.00888 0.00340
F27 0.00009 -0.00070 0.00194
F28 -0.00059 0.00014 0.00140
F29 0.00023 -0.00349 -0.00125
F30 -0.00667 0.00368 0.00026
F31 -0.00001 -0.00058 0.00179
F32 -0.00087 -0.00250 -0.00213
F33 -0.00036 -0.00295 0.00046
F34 0.00205 -0.00075 0.00035
F35 0.00060 -0.00130 -0.00165
F36 -0.00092 0.00107 0.00400
Na1 0.00754 -0.04546 -0.02831
Na2 0.00339 0.00035 -0.00072
Na3 -0.00035 0.00177 0.00167
Na4 -0.00035 -0.00095 -0.00123
Na5 -0.00003 0.00191 -0.00039
Na6 0.00113 -0.00280 -0.00109
Na7 -0.00039 0.00380 0.00046
Si1 -0.00024 0.00862 0.01501
Si2 -0.01161 -0.00718 -0.00105
Si3 0.00025 0.00229 0.00159
Si4 -0.00279 0.02272 -0.01384
Si5 0.00169 0.00471 -0.00512
Si6 -0.00170 0.00440 -0.00716
K1 0.00225 0.00366 0.00049
K2 0.00043 0.00193 0.00047
K3 -0.00053 -0.00265 -0.00225

Na1 moved by 0.00223 -0.01483 0.00003; energy -51448.620759
Li1 -0.00063 0.00055 0.00201
Li2 0.00025 0.00122 -0.00293
Li3 0.00156 0.00054 0.00139
Li4 -0.00043 -0.00296 -0.00379
Li5 -0.00008 0.00161 0.00108
Li6 -0.00148 0.00273 0.00024
Li7 0.00723 0.00226 -0.00338
Li8 0.00095 -0.00028 -0.00126
O1 0.00269 0.00514 -0.00271
O2 -0.00314 0.00059 -0.00088
O3 -0.00373 -0.00381 0.00421
F1 0.00101 0.00113 0.00264
F2 -0.00327 0.00282 -0.00265
F3 0.00027 0.00031 0.00012
F4 -0.00036 0.00185 -0.00429
F5 0.00024 0.00109 0.00005
F6 -0.00077 -0.00289 -0.00040
F7 0.00096 0.00075 0.00015
F8 -0.00037 0.00334 -0.00276
F9 -0.00012 0.00032 -0.00074
F10 -0.00164 0.00463 -0.00023
F11 -0.00874 -0.01219 -0.01172
F12 -0.00161 -0.00264 0.00072
F13 -0.00069 0.00248 -0.00271
F14 0.00034 0.00109 0.00046
F15 0.00102 0.00135 -0.00155
F16 -0.00126 -0.00031 0.00148
F17 0.00006 -0.00208 0.00296
F18 0.00058 0.00117 -0.00090
F19 0.00491 -0.00518 -0.00517
F20 -0.00019 -0.00074 0.00035
F21 -0.00021 -0.00044 0.00071
F22 0.00128 -0.00083 0.00286
F23 -0.00102 0.00105 0.00191
F24 -0.00093 -0.00078 -0.00052
F25 -0.00086 0.00070 0.00035
F26 -0.00137 -0.00737 -0.00382
F27 0.00040 0.00036 -0.00011
F28 0.00116 0.00005 -0.00182
F29 -0.00040 0.00199 0.00180
F30 0.00607 -0.00268 -0.00010
F31 -0.00009 -0.00008 -0.00263
F32 0.00015 0.00239 0.00077
F33 0.00006 0.00158 0.00077
F34 -0.00187 -0.00077 0.00031
F35 -0.00039 0.00058 0.00276
F36 0.00082 0.00035 -0.00385
Na1 -0.00745 0.04272 0.02768
Na2 -0.00335 -0.00133 0.00073
Na3 0.00053 -0.00153 -0.00019
Na4 0.00021 -0.00044 0.00099
Na5 0.00010 -0.00160 -0.00073
Na6 -0.00037 0.00123 0.00088
Na7 0.00108 -0.00314 -0.00002
Si1 0.00237 -0.00343 -0.01759
Si2 0.01080 0.00628 -0.00330
Si3 0.00162 -0.00453 0.00137
Si4 0.00401 -0.02443 0.01393
Si5 -0.00357 -0.00427 0.00015
Si6 -0.00030 -0.00529 0.00839
K1 -0.00304 -0.00277 -0.00049
K2 0.00018 0.00074 -0.00187
K3 0.00066 0.00177 0.00081

Na1 moved by -0.00005 -0.00699 0.01327; energy -51448.620795
Li1 -0.00041 -0.00036 0.00334
Li2 -0.00100 0.00353 0.00399
Li3 0.00184 -0.00056 -0.00058
Li4 0.00040 0.00163 -0.00148
Li5 -0.00231 -0.00104 0.00374
Li6 0.00164 0.00206 0.00017
Li7 -0.00127 0.00338 -0.00601
Li8 0.00064 0.00074 0.00164
O1 0.00154 0.00387 -0.00002
O2 -0.00355 0.00143 -0.00075
O3 0.00373 -0.00422 0.00344
F1 -0.00026 -0.00130 -0.00024
F2 -0.00276 0.00263 0.00221
F3 0.00015 0.00002 -0.00063
F4 -0.00096 0.00606 -0.00517
F5 0.00022 0.00076 -0.00055
F6 0.00051 -0.00105 0.00265
F7 0.00082 0.00161 0.00018
F8 -0.00001 0.00357 -0.00023
F9 -0.00022 0.00060 -0.00145
F10 -0.00074 0.00261 0.00073
F11 0.00558 0.00593 0.01086
F12 0.00032 -0.00045 0.00204
F13 -0.00129 0.00309 -0.00219
F14 0.00030 0.00041 0.00079
F15 0.00078 0.00110 -0.00113
F16 0.00079 -0.00065 0.00148
F17 0.00001 -0.00163 -0.00153
F18 0.00056 0.00128 -0.00130
F19 -0.01675 0.00089 0.02498
F20 0.00030 -0.00044 -0.00255
F21 0.00031 -0.00109 0.00137
F22 -0.00147 -0.00327 -0.00183
F23 -0.00016 -0.00170 -0.00056
F24 -0.00027 0.00040 -0.00056
F25 -0.00043 0.00064 -0.00113
F26 0.00036 -0.00350 0.00401
F27 -0.00008 0.00024 -0.00092
F28 0.00084 0.00169 -0.00225
F29 -0.00006 -0.00261 0.00135
F30 0.00536 0.00053 0.00524
F31 -0.00032 0.00091 -0.00421
F32 -0.00035 0.00085 -0.00004
F33 0.00019 0.00000 0.00037
F34 -0.00018 -0.00143 0.00299
F35 0.00056 -0.00167 -0.00088
F36 -0.00106 0.00614 0.00032
Na1 0.01090 -0.00380 -0.04462
Na2 -0.00226 -0.00170 -0.00181
Na3 0.00009 -0.00011 0.00009
Na4 0.00042 -0.00118 0.00208
Na5 0.00014 -0.00009 0.00038
Na6 -0.00169 -0.00097 0.00358
Na7 0.00072 -0.00112 -0.00111
Si1 0.00041 0.01355 0.00430
Si2 -0.00555 0.00269 -0.01350
Si3 0.00200 -0.00353 0.00359
Si4 0.00427 -0.02261 -0.00202
Si5 -0.00258 -0.00286 0.00041
Si6 -0.00057 -0.01097 0.00777
K1 -0.00135 -0.00058 -0.00223
K2 0.00048 0.00199 0.00056
K3 0.00254 -0.00040 0.00275

Na1 moved by 0.00005 0.00699 -0.01327; energy -51448.620810
Li1 -0.00031 0.00131 -0.00297
Li2 0.00053 -0.00273 -0.00456
Li3 -0.00274 0.00236 0.00031
Li4 0.00052 -0.00151 0.00256
Li5 0.00288 0.00102 -0.00297
Li6 -0.00333 -0.00161 0.00043
Li7 0.00129 -0.00348 0.00441
Li8 0.00102 0.00016 -0.00154
O1 -0.00215 -0.00405 0.00049
O2 0.00097 -0.00457 0.00129
O3 -0.00337 0.00366 -0.00229
F1 0.00072 0.00128 0.00150
F2 0.00300 -0.00233 -0.00180
F3 0.00027 -0.00036 0.00043
F4 0.00163 -0.00536 0.00421
F5 -0.00025 -0.00002 0.00114
F6 -0.00083 0.00008 -0.00274
F7 -0.00022 -0.00073 0.00193
F8 0.00022 -0.00321 0.00076
F9 0.00053 0.00014 0.00143
F10 0.00055 -0.00220 -0.00178
F11 -0.00555 -0.00606 -0.00988
F12 -0.00138 0.00208 -0.00127
F13 0.00148 -0.00238 0.00200
F14 -0.00064 -0.00102 0.00046
F15 0.00060 -0.00050 -0.00067
F16 -0.00097 0.00082 0.00009
F17 -0.00045 0.00078 0.00241
F18 0.00033 -0.00174 0.00117
F19 0.01582 -0.00005 -0.02357
F20 -0.00051 -0.00052 0.00321
F21 0.00029 0.00135 -0.00167
F22 0.00146 0.00305 0.00199
F23 -0.00042 0.00154 -0.00026
F24 -0.00024 0.00011 0.00060
F25 -0.00080 -0.00016 0.00100
F26 0.00000 0.00378 -0.00463
F27 0.00056 -0.00058 0.00274
F28 -0.00026 -0.00147 0.00183
F29 -0.00012 0.00111 -0.00084
F30 -0.00595 0.00043 -0.00514
F31 0.00021 -0.00155 0.00336
F32 -0.00036 -0.00094 -0.00130
F33 -0.00049 -0.00138 0.00085
F34 0.00039 -0.00008 -0.00233
F35 -0.00036 0.00097 0.00198
F36 0.00101 -0.00465 -0.00045
Na1 -0.00970 0.00184 0.04239
Na2 0.00228 0.00073 0.00185
Na3 0.00010 0.00034 0.00138
Na4 -0.00054 -0.00021 -0.00231
Na5 -0.00007 0.00040 -0.00148
Na6 0.00248 -0.00060 -0.00382
Na7 -0.00004 0.00180 0.00155
Si1 0.00174 -0.00849 -0.00664
Si2 0.00464 -0.00368 0.00922
Si3 -0.00012 0.00127 -0.00066
Si4 -0.00309 0.02083 0.00247
Si5 0.00070 0.00332 -0.00534
Si6 -0.00144 0.00993 -0.00659
K1 0.00060 0.00149 0.00222
K2 0.00014 0.00068 -0.00195
K3 -0.00245 -0.00048 -0.00422

Na2 moved by 0.01500 0.00000 0.00003; energy -51448.620731
Li1 0.00013 0.00034 0.00080
Li2 0.00057 0.00059 -0.00064
Li3 -0.00093 0.00070 -0.00014
Li4 0.00213 -0.00104 -0.00486
Li5 0.00074 -0.00022 0.00061
Li6 -0.00447 -0.00089 0.00082
Li7 0.00688 -0.00466 0.00267
Li8 0.00108 0.00048 0.00008
O1 0.00436 0.00342 -0.00267
O2 -0.00132 -0.00112 0.00046
O3 0.00187 -0.00040 0.00053
F1 -0.00010 -0.00018 0.00053
F2 -0.00994 -0.00158 0.00114
F3 0.00108 -0.00051 0.00007
F4 0.00033 0.00026 -0.00051
F5 0.00062 0.00016 0.00115
F6 0.00046 0.00166 -0.00009
F7 0.00437 -0.00021 0.00074
F8 -0.00018 0.00008 0.00016
F9 0.00044 0.00048 0.00031
F10 -0.00501 0.00132 0.00001
F11 -0.00037 -0.00021 0.00051
F12 0.00404 -0.00203 -0.00344
F13 -0.00314 0.00063 -0.00083
F14 0.00717 0.00418 0.00163
F15 0.00126 0.00062 -0.00104
F16 0.00000 0.00118 0.00128
F17 -0.00043 -0.00084 0.00033
F18 0.00014 -0.00050 -0.00021
F19 -0.00177 0.00015 0.00012
F20 -0.00054 -0.00042 0.00017
F21 0.01429 -0.00243 0.01399
F22 0.00107 -0.00059 0.00173
F23 -0.00198 -0.00002 0.00007
F24 0.00007 0.00095 -0.00032
F25 -0.00048 0.00037 0.00037
F26 0.00416 0.00175 -0.00497
F27 0.00103 0.00013 -0.00068
F28 0.00003 0.00012 -0.00030
F29 -0.00038 -0.00057 0.00019
F30 0.00376 -0.00061 -0.00078
F31 -0.00006 -0.00041 -0.00098
F32 0.00088 0.00210 0.00143
F33 0.00191 0.00027 0.00055
F34 0.00082 -0.00050 0.00018
F35 0.00004 -0.00038 0.00054
F36 -0.00548 0.00007 -0.00306
Na1 0.00274 0.00317 -0.00136
Na2 -0.04646 0.01022 -0.01701
Na3 0.00252 0.00263 0.00397
Na4 -0.00060 -0.00074 -0.00015
Na5 0.00090 0.00035 -0.00075
Na6 -0.00143 0.00024 0.00124
Na7 0.00085 -0.00117 -0.00009
Si1 0.00170 0.00318 -0.00114
Si2 -0.00678 -0.00577 -0.00040
Si3 -0.00092 -0.00279 -0.00045
Si4 0.03312 -0.00667 0.00808
Si5 -0.01613 -0.00535 0.00169
Si6 -0.00025 -0.00012 0.00109
K1 -0.00026 0.00084 0.00001
K2 -0.00017 0.00119 -0.00066
K3 0.00188 -0.00094 -0.00178

Na2 moved by -0.01500 0.00000 -0.00003; energy -51448.620723
Li1 -0.00083 0.00061 -0.00046
Li2 -0.00100 0.00018 0.00007
Li3 -0.00001 0.00110 -0.00010
Li4 -0.00119 0.00119 0.00602
Li5 -0.00014 0.00016 0.00015
Li6 0.00277 0.00136 -0.00023
Li7 -0.00691 0.00451 -0.00415
Li8 0.00058 0.00044 0.00002
O1 -0.00538 -0.00338 0.00305
O2 -0.00123 -0.00205 0.00008
O3 -0.00160 -0.00013 0.00076
F1 0.00056 0.00018 0.00075
F2 0.01010 0.00182 -0.00064
F3 -0.00065 0.00018 -0.00026
F4 0.00037 0.00036 -0.00041
F5 -0.00064 0.00060 -0.00057
F6 -0.00073 -0.00260 0.00003
F7 -0.00379 0.00112 0.00141
F8 0.00039 0.00024 0.00036
F9 -0.00013 0.00025 -0.00033
F10 0.00481 -0.00096 -0.00105
F11 0.00046 0.00033 0.00052
F12 -0.00515 0.00351 0.00418
F13 0.00331 0.00006 0.00068
F14 -0.00755 -0.00466 -0.00043
F15 0.00012 -0.00002 -0.00077
F16 -0.00019 -0.00102 0.00030
F17 -0.00001 -0.00003 0.00057
F18 0.00075 0.00001 0.00008
F19 0.00196 0.00034 0.00014
F20 0.00032 -0.00053 0.00048
F21 -0.01335 0.00249 -0.01346
F22 -0.00109 0.00040 -0.00158
F23 0.00141 -0.00015 -0.00091
F24 -0.00055 -0.00043 0.00035
F25 -0.00076 0.00010 -0.00050
F26 -0.00492 -0.00161 0.00471
F27 -0.00056 -0.00046 0.00250
F28 0.00053 0.00009 -0.00011
F29 0.00020 -0.00091 0.00032
F30 -0.00419 0.00150 0.00100
F31 -0.00006 -0.00024 0.00014
F32 -0.00162 -0.00220 -0.00278
F33 -0.00223 -0.00164 0.00067
F34 -0.00060 -0.00099 0.00047
F35 0.00016 -0.00032 0.00058
F36 0.00535 0.00122 0.00333
Na1 -0.00294 -0.00449 -0.00029
Na2 0.04811 -0.01124 0.01587
Na3 -0.00235 -0.00237 -0.00245
Na4 0.00046 -0.00066 -0.00008
Na5 -0.00083 -0.00004 -0.00036
Na6 0.00223 -0.00178 -0.00145
Na7 -0.00016 0.00186 0.00054
Si1 0.00049 0.00191 -0.00135
Si2 0.00594 0.00486 -0.00399
Si3 0.00279 0.00055 0.00339
Si4 -0.03217 0.00493 -0.00796
Si5 0.01440 0.00564 -0.00654
Si6 -0.00175 -0.00078 0.00005
K1 -0.00050 0.00004 0.00000
K2 0.00079 0.00148 -0.00073
K3 -0.00177 0.00006 0.00030

Na2 moved by -0.00223 0.01483 -0.00003; energy -51448.620605
Li1 -0.00077 0.00000 -0.00087
Li2 -0.00012 0.00012 -0.00101
Li3 -0.00071 0.00330 -0.00155
Li4 -0.00092 -0.00250 0.00264
Li5 -0.00006 0.00046 -0.00061
Li6 -0.00122 0.00098 -0.00659
Li7 -0.00548 -0.00007 -0.00383
Li8 0.00066 0.00039 0.00080
O1 0.00410 0.00550 0.00140
O2 -0.00020 -0.00357 -0.00026
O3 -0.00404 -0.00520 -0.00291
F1 -0.00016 -0.00101 0.00042
F2 0.00295 0.00333 -0.00023
F3 -0.00041 -0.00021 -0.00149
F4 -0.00008 -0.00121 0.00045
F5 -0.00066 -0.00067 0.00372
F6 0.00261 -0.00387 0.00076
F7 -0.00049 0.00622 0.00333
F8 -0.00005 -0.00067 -0.00001
F9 0.00005 0.00025 -0.00090
F10 0.00095 0.00171 -0.00125
F11 -0.00036 -0.00106 0.00003
F12 -0.00553 0.01199 0.00811
F13 0.00150 0.00246 0.00101
F14 0.00492 0.01241 -0.00007
F15 0.00071 -0.00118 -0.00160
F16 0.00118 -0.00319 -0.00087
F17 -0.00064 -0.00063 -0.00062
F18 0.00045 -0.00039 -0.00042
F19 0.00053 0.00040 0.00125
F20 0.00000 -0.00066 0.00134
F21 -0.00434 0.00745 -0.00632
F22 -0.00087 0.00111 0.00150
F23 0.00005 0.00069 -0.00078
F24 0.00030 -0.00069 0.00194
F25 -0.00002 0.00019 -0.00185
F26 0.00000 0.00508 -0.00108
F27 0.00087 -0.00051 0.00378
F28 0.00023 -0.00026 -0.00009
F29 -0.00044 -0.00326 0.00074
F30 -0.00034 -0.00538 0.00039
F31 0.00012 -0.00016 -0.00024
F32 0.00047 -0.00295 -0.00545
F33 0.00092 -0.00471 0.00209
F34 0.00041 -0.00516 0.00078
F35 0.00014 -0.00150 -0.00035
F36 -0.00148 0.00568 0.00023
Na1 0.00341 0.00025 -0.00133
Na2 0.01731 -0.06116 0.01889
Na3 0.00204 -0.00089 0.00341
Na4 0.00008 -0.00089 -0.00162
Na5 0.00074 0.00117 -0.00171
Na6 0.00169 -0.00172 0.00372
Na7 -0.00111 0.00352 0.00072
Si1 0.00415 0.00785 0.00155
Si2 -0.00316 0.02352 0.00360
Si3 0.00090 0.00310 0.00743
Si4 -0.01108 -0.01615 -0.00084
Si5 -0.00749 0.01492 -0.03030
Si6 -0.00132 0.00190 0.00066
K1 -0.00003 0.00419 0.00006
K2 0.00024 0.00219 -0.00085
K3 -0.00126 -0.00087 0.00111

Na2 moved by 0.00223 -0.01483 0.00003; energy -51448.620621
Li1 0.00006 0.00094 0.00123
Li2 -0.00031 0.00065 0.00042
Li3 -0.00022 -0.00151 0.00133
Li4 0.00186 0.00260 -0.00158
Li5 0.00068 -0.00050 0.00137
Li6 -0.00048 -0.00049 0.00729
Li7 0.00547 0.00006 0.00229
Li8 0.00099 0.00052 -0.00071
O1 -0.00497 -0.00527 -0.00111
O2 -0.00233 0.00039 0.00079
O3 0.00437 0.00470 0.00425
F1 0.00062 0.00101 0.00087
F2 -0.00272 -0.00310 0.00071
F3 0.00083 -0.00012 0.00129
F4 0.00079 0.00184 -0.00138
F5 0.00063 0.00143 -0.00311
F6 -0.00294 0.00294 -0.00084
F7 0.00109 -0.00529 -0.00117
F8 0.00026 0.00099 0.00053
F9 0.00026 0.00048 0.00088
F10 -0.00114 -0.00128 0.00021
F11 0.00046 0.00117 0.00101
F12 0.00490 -0.01152 -0.00817
F13 -0.00131 -0.00173 -0.00119
F14 -0.00482 -0.01177 0.00086
F15 0.00068 0.00178 -0.00022
F16 -0.00138 0.00334 0.00246
F17 0.00021 -0.00026 0.00153
F18 0.00044 -0.00008 0.00028
F19 -0.00035 0.00006 -0.00097
F20 -0.00023 -0.00028 -0.00069
F21 0.00494 -0.00713 0.00603
F22 0.00087 -0.00132 -0.00133
F23 -0.00062 -0.00085 -0.00003
F24 -0.00079 0.00121 -0.00193
F25 -0.00121 0.00029 0.00171
F26 0.00041 -0.00487 0.00043
F27 -0.00039 0.00018 -0.00195
F28 0.00033 0.00046 -0.00032
F29 0.00026 0.00179 -0.00023
F30 -0.00009 0.00611 -0.00013
F31 -0.00023 -0.00049 -0.00061
F32 -0.00118 0.00285 0.00406
F33 -0.00122 0.00335 -0.00085
F34 -0.00020 0.00370 -0.00014
F35 0.00007 0.00081 0.00148
F36 0.00137 -0.00442 -0.00004
Na1 -0.00365 -0.00148 -0.00033
Na2 -0.01795 0.05986 -0.01699
Na3 -0.00185 0.00110 -0.00194
Na4 -0.00021 -0.00050 0.00140
Na5 -0.00067 -0.00088 0.00060
Na6 -0.00093 0.00019 -0.00394
Na7 0.00177 -0.00283 -0.00028
Si1 -0.00201 -0.00277 -0.00406
Si2 0.00241 -0.02479 -0.00815
Si3 0.00097 -0.00532 -0.00444
Si4 0.01237 0.01403 0.00119
Si5 0.00553 -0.01436 0.02495
Si6 -0.00070 -0.00280 0.00051
K1 -0.00072 -0.00329 -0.00005
K2 0.00038 0.00046 -0.00056
K3 0.00139 0.00002 -0.00256

Na2 moved by -0.00005 -0.00699 0.01327; energy -51448.620494
Li1 0.00043 0.00035 0.00209
Li2 -0.00100 -0.00038 0.00127
Li3 -0.00037 -0.00079 0.00057
Li4 -0.00374 0.00249 0.00296
Li5 0.00071 -0.00094 0.00163
Li6 -0.00030 -0.00670 0.00903
Li7 0.00573 -0.00244 -0.00185
Li8 0.00081 0.00114 0.00101
O1 -0.00650 -0.00251 0.00568
O2 -0.00092 -0.00206 -0.00047
O3 0.00104 0.00034 0.00337
F1 0.00039 0.00051 0.00033
F2 -0.00037 -0.00131 0.00352
F3 0.00059 -0.00146 -0.00095
F4 0.00090 0.00166 -0.00156
F5 0.00131 0.00374 -0.00281
F6 -0.00105 0.00126 0.00207
F7 -0.00134 0.00137 0.00410
F8 0.00032 0.00049 0.00063
F9 0.00026 -0.00102 -0.00186
F10 -0.00110 -0.00096 0.00217
F11 0.00005 0.00043 0.00106
F12 -0.00189 -0.00039 0.00654
F13 -0.00079 -0.00026 -0.00035
F14 -0.00261 -0.00750 0.00588
F15 0.00043 -0.00016 -0.00078
F16 -0.00024 0.00013 0.00161
F17 0.00003 -0.00100 0.00047
F18 0.00023 -0.00106 -0.00038
F19 -0.00025 0.00128 -0.00038
F20 -0.00017 0.00030 -0.00146
F21 0.01462 -0.00682 0.02622
F22 0.00228 0.00081 -0.00443
F23 -0.00041 -0.00088 -0.00133
F24 -0.00078 0.00232 -0.00200
F25 -0.00047 -0.00048 -0.00094
F26 -0.00025 -0.00390 0.00818
F27 -0.00189 0.00185 -0.00225
F28 0.00017 0.00032 -0.00089
F29 -0.00005 0.00045 0.00005
F30 -0.00145 0.00665 0.00561
F31 -0.00067 -0.00085 -0.00290
F32 0.00011 -0.00328 -0.00143
F33 -0.00103 0.00276 -0.00007
F34 -0.00023 0.00197 0.00110
F35 0.00033 -0.00002 0.00013
F36 -0.00307 -0.00136 0.00220
Na1 -0.00264 -0.00206 -0.00280
Na2 -0.01985 0.04036 -0.06766
Na3 0.00208 0.00347 0.00067
Na4 -0.00022 -0.00135 0.00369
Na5 -0.00079 -0.00125 0.00054
Na6 0.00134 0.00329 0.00230
Na7 0.00085 -0.00092 -0.00144
Si1 0.00007 0.00111 -0.00156
Si2 0.00313 -0.00593 -0.01553
Si3 0.00089 0.00317 0.00454
Si4 0.00990 0.00695 -0.01268
Si5 0.00924 -0.03025 0.01612
Si6 -0.00126 -0.00091 0.00303
K1 -0.00062 -0.00163 -0.00095
K2 0.00041 0.00068 0.00160
K3 -0.00049 0.00112 -0.00035

Na2 moved by 0.00005 0.00699 -0.01327; energy -51448.620486
Li1 -0.00114 0.00059 -0.00174
Li2 0.00055 0.00114 -0.00186
Li3 -0.00056 0.00257 -0.00081
Li4 0.00461 -0.00232 -0.00187
Li5 -0.00010 0.00089 -0.00087
Li6 -0.00135 0.00701 -0.00822
Li7 -0.00576 0.00240 0.00025
Li8 0.00085 -0.00022 -0.00091
O1 0.00575 0.00260 -0.00539
O2 -0.00162 -0.00110 0.00101
O3 -0.00075 -0.00088 -0.00206
F1 0.00007 -0.00052 0.00094
F2 0.00062 0.00155 -0.00304
F3 -0.00017 0.00111 0.00076
F4 -0.00019 -0.00102 0.00064
F5 -0.00135 -0.00302 0.00341
F6 0.00074 -0.00221 -0.00213
F7 0.00196 -0.00025 -0.00290
F8 -0.00010 -0.00017 -0.00010
F9 0.00005 0.00176 0.00186
F10 0.00092 0.00138 -0.00323
F11 0.00005 -0.00033 -0.00003
F12 0.00079 0.00204 -0.00563
F13 0.00097 0.00099 0.00015
F14 0.00248 0.00759 -0.00485
F15 0.00095 0.00076 -0.00103
F16 0.00004 0.00003 -0.00004
F17 -0.00046 0.00012 0.00042
F18 0.00066 0.00058 0.00025
F19 0.00044 -0.00080 0.00067
F20 -0.00006 -0.00124 0.00212
F21 -0.01265 0.00675 -0.02474
F22 -0.00224 -0.00100 0.00452
F23 -0.00016 0.00071 0.00052
F24 0.00028 -0.00178 0.00202
F25 -0.00076 0.00095 0.00081
F26 0.00052 0.00409 -0.00878
F27 0.00239 -0.00219 0.00408
F28 0.00039 -0.00011 0.00048
F29 -0.00013 -0.00193 0.00046
F30 0.00101 -0.00582 -0.00526
F31 0.00057 0.00021 0.00206
F32 -0.00083 0.00318 0.00011
F33 0.00074 -0.00413 0.00128
F34 0.00043 -0.00344 -0.00045
F35 -0.00011 -0.00068 0.00098
F36 0.00297 0.00265 -0.00203
Na1 0.00242 0.00082 0.00110
Na2 0.01868 -0.04265 0.06721
Na3 -0.00190 -0.00323 0.00079
Na4 0.00009 -0.00005 -0.00394
Na5 0.00088 0.00155 -0.00164
Na6 -0.00059 -0.00488 -0.00251
Na7 -0.00017 0.00158 0.00188
Si1 0.00210 0.00399 -0.00091
Si2 -0.00392 0.00498 0.01103
Si3 0.00097 -0.00542 -0.00162
Si4 -0.00861 -0.00903 0.01309
Si5 -0.01134 0.03131 -0.02135
Si6 -0.00076 -0.00001 -0.00190
K1 -0.00014 0.00252 0.00097
K2 0.00021 0.00199 -0.00298
K3 0.00061 -0.00199 -0.00109

Na3 moved by 0.01500 0.00000 0.00003; energy -51448.620784
Li1 -0.00016 0.00060 0.00016
Li2 0.00125 -0.00248 0.00049
Li3 0.00063 0.00054 -0.00009
Li4 0.00864 -0.00035 0.00050
Li5 -0.00063 -0.00042 0.00025
Li6 0.00060 0.00249 -0.00005
Li7 -0.00347 -0.00089 -0.00093
Li8 0.00489 0.00152 0.00760
O1 -0.00431 -0.00096 0.00124
O2 -0.00684 -0.00106 0.00031
O3 -0.00080 -0.00065 0.00003
F1 0.00103 0.00012 0.00059
F2 0.00110 0.00198 0.00110
F3 0.00096 0.00137 -0.00125
F4 -0.00030 -0.00014 -0.00059
F5 0.00010 0.00041 -0.00031
F6 0.00015 -0.00059 -0.00014
F7 -0.00031 0.00028 0.00072
F8 -0.00001 -0.00227 0.00048
F9 -0.00136 0.00222 0.00121
F10 -0.00153 0.00232 0.00427
F11 0.00031 0.00009 0.00036
F12 -0.00066 0.00049 0.00019
F13 -0.00006 0.00074 0.00151
F14 -0.00166 0.00008 -0.00283
F15 -0.00183 0.00400 -0.00068
F16 -0.00032 0.00014 0.00101
F17 -0.00011 -0.00032 -0.00072
F18 0.00326 -0.00123 0.00255
F19 0.00068 0.00164 0.00049
F20 0.00016 0.00004 0.00010
F21 0.00955 0.00718 0.00186
F22 -0.00326 -0.00035 0.00033
F23 0.01264 -0.00552 0.00474
F24 -0.00014 -0.00003 0.00027
F25 -0.00482 -0.00047 0.00103
F26 -0.00224 0.00109 0.00044
F27 -0.00029 -0.00035 0.00080
F28 0.00177 -0.00130 -0.00047
F29 0.00001 -0.00128 0.00053
F30 -0.00073 -0.00013 -0.00033
F31 -0.00091 -0.00134 -0.00112
F32 -0.00718 0.00085 -0.00023
F33 -0.00088 -0.00066 0.00040
F34 -0.00032 -0.00066 0.00010
F35 -0.00027 -0.00042 -0.00045
F36 -0.00051 0.00092 0.00054
Na1 0.00032 -0.00101 -0.00104
Na2 0.00245 0.00185 0.00348
Na3 -0.03989 -0.00550 -0.01422
Na4 0.00039 -0.00073 -0.00014
Na5 -0.00062 0.00026 -0.00074
Na6 0.00121 -0.00071 0.00001
Na7 0.00332 0.00160 -0.00042
Si1 0.00082 0.00290 -0.00002
Si2 0.00056 -0.00001 -0.00158
Si3 0.01773 -0.01024 -0.00284
Si4 0.00653 -0.00580 -0.00671
Si5 0.00299 0.00078 -0.00031
Si6 0.00332 0.00863 0.00156
K1 -0.00168 -0.00076 0.00087
K2 0.00143 0.00235 -0.00239
K3 -0.00088 -0.00091 -0.00156

Na3 moved by -0.01500 0.00000 -0.00003; energy -51448.620785
Li1 -0.00055 0.00035 0.00020
Li2 -0.00169 0.00325 -0.00106
Li3 -0.00157 0.00126 -0.00015
Li4 -0.00769 0.00041 0.00063
Li5 0.00124 0.00037 0.00051
Li6 -0.00228 -0.00206 0.00069
Li7 0.00339 0.00087 -0.00063
Li8 -0.00325 -0.00061 -0.00741
O1 0.00371 0.00081 -0.00073
O2 0.00432 -0.00216 0.00021
O3 0.00111 0.00013 0.00127
F1 -0.00057 -0.00013 0.00070
F2 -0.00084 -0.00173 -0.00062
F3 -0.00090 -0.00154 0.00137
F4 0.00101 0.00077 -0.00033
F5 -0.00013 0.00033 0.00091
F6 -0.00046 -0.00037 0.00005
F7 0.00091 0.00061 0.00140
F8 0.00025 0.00260 0.00004
F9 0.00166 -0.00149 -0.00123
F10 0.00146 -0.00192 -0.00540
F11 -0.00021 0.00002 0.00068
F12 -0.00041 0.00111 0.00061
F13 0.00024 -0.00002 -0.00169
F14 0.00130 -0.00069 0.00408
F15 0.00319 -0.00344 -0.00113
F16 0.00012 0.00002 0.00056
F17 -0.00032 -0.00057 0.00163
F18 -0.00225 0.00096 -0.00252
F19 -0.00049 -0.00116 -0.00021
F20 -0.00038 -0.00099 0.00056
F21 -0.00905 -0.00739 -0.00228
F22 0.00327 0.00017 -0.00019
F23 -0.01220 0.00464 -0.00494
F24 -0.00035 0.00054 -0.00024
F25 0.00358 0.00094 -0.00119
F26 0.00262 -0.00090 -0.00101
F27 0.00077 0.00002 0.00102
F28 -0.00120 0.00151 0.00007
F29 -0.00019 -0.00020 -0.00002
F30 0.00030 0.00106 0.00055
F31 0.00082 0.00070 0.00028
F32 0.00651 -0.00102 -0.00117
F33 0.00058 -0.00070 0.00083
F34 0.00053 -0.00083 0.00055
F35 0.00049 -0.00028 0.00156
F36 0.00043 0.00036 -0.00032
Na1 -0.00053 -0.00025 -0.00063
Na2 -0.00242 -0.00284 -0.00351
Na3 0.03923 0.00655 0.01463
Na4 -0.00053 -0.00067 -0.00009
Na5 0.00070 0.00005 -0.00036
Na6 -0.00045 -0.00084 -0.00023
Na7 -0.00265 -0.00090 0.00083
Si1 0.00133 0.00219 -0.00247
Si2 -0.00137 -0.00101 -0.00281
Si3 -0.01588 0.00815 0.00594
Si4 -0.00533 0.00379 0.00695
Si5 -0.00487 -0.00034 -0.00465
Si6 -0.00541 -0.00955 -0.00040
K1 0.00094 0.00164 -0.00085
K2 -0.00081 0.00030 0.00101
K3 0.00101 0.00005 0.00011

Na3 moved by -0.00223 0.01483 -0.00003; energy -51448.620749
Li1 -0.00063 0.00189 0.00098
Li2 -0.00202 0.00337 -0.00189
Li3 -0.00063 0.00352 -0.00045
Li4 -0.00249 -0.00219 0.00085
Li5 -0.00008 0.00325 -0.00007
Li6 0.00156 0.00429 -0.00036
Li7 -0.00116 0.00801 0.00334
Li8 0.00058 -0.00546 -0.00125
O1 0.00074 0.00133 -0.00028
O2 -0.00237 -0.00242 -0.00037
O3 -0.00031 -0.00097 0.00033
F1 0.00055 0.00040 0.00187
F2 0.00216 0.00061 -0.00275
F3 0.00006 0.00352 0.00034
F4 -0.00063 -0.00260 -0.00069
F5 -0.00029 0.00015 0.00107
F6 -0.00057 -0.00246 -0.00087
F7 0.00040 0.00056 0.00077
F8 -0.00261 -0.00397 0.00015
F9 0.00065 -0.00052 -0.00210
F10 -0.00032 0.00442 -0.00087
F11 -0.00002 -0.00043 0.00068
F12 -0.00067 0.00007 -0.00061
F13 0.00021 0.00077 -0.00098
F14 0.00085 0.00114 0.00222
F15 0.00528 -0.00188 -0.00241
F16 0.00006 -0.00042 0.00068
F17 -0.00047 0.00076 -0.00042
F18 0.00119 0.00423 0.00238
F19 0.00142 -0.00356 0.00013
F20 0.00021 -0.00242 0.00110
F21 0.00552 0.01778 0.00294
F22 -0.00021 -0.00096 0.00113
F23 -0.00683 0.01050 -0.00375
F24 -0.00049 -0.00286 0.00036
F25 0.00093 0.00211 -0.00109
F26 0.00071 0.00089 -0.00214
F27 0.00036 -0.00043 0.00099
F28 0.00071 -0.00296 -0.00137
F29 -0.00027 -0.00144 0.00159
F30 -0.00045 -0.00163 -0.00107
F31 -0.00079 -0.00199 -0.00240
F32 0.00202 0.00354 0.00027
F33 0.00009 -0.00033 0.00123
F34 0.00006 -0.00266 0.00121
F35 -0.00008 0.00018 0.00184
F36 0.00067 0.00042 -0.00125
Na1 -0.00048 0.00104 -0.00021
Na2 0.00210 -0.00144 0.00291
Na3 0.00008 -0.04475 -0.00523
Na4 0.00015 0.00072 0.00010
Na5 0.00019 0.00016 -0.00152
Na6 0.00043 -0.00081 0.00126
Na7 0.00111 -0.00036 -0.00155
Si1 0.00148 0.00195 -0.00293
Si2 0.00004 0.00373 -0.00069
Si3 -0.00885 -0.00368 0.00661
Si4 -0.00243 -0.00515 0.00514
Si5 -0.00221 -0.00061 -0.00387
Si6 0.00614 0.01228 0.00534
K1 -0.00138 0.00350 -0.00357
K2 0.00084 0.00034 -0.00228
K3 0.00000 -0.00010 0.00144

Na3 moved by 0.00223 -0.01483 0.00003; energy -51448.620738
Li1 -0.00007 -0.00094 -0.00062
Li2 0.00161 -0.00259 0.00133
Li3 -0.00031 -0.00172 0.00021
Li4 0.00341 0.00235 0.00026
Li5 0.00069 -0.00330 0.00083
Li6 -0.00328 -0.00385 0.00099
Li7 0.00108 -0.00818 -0.00499
Li8 0.00103 0.00638 0.00129
O1 -0.00132 -0.00148 0.00076
O2 -0.00017 -0.00073 0.00089
O3 0.00061 0.00045 0.00098
F1 -0.00009 -0.00041 -0.00058
F2 -0.00194 -0.00040 0.00327
F3 0.00023 -0.00379 -0.00044
F4 0.00132 0.00322 -0.00024
F5 0.00026 0.00060 -0.00048
F6 0.00027 0.00150 0.00079
F7 0.00020 0.00032 0.00134
F8 0.00277 0.00427 0.00036
F9 -0.00034 0.00128 0.00207
F10 0.00017 -0.00405 -0.00022
F11 0.00012 0.00053 0.00037
F12 -0.00039 0.00153 0.00142
F13 -0.00004 -0.00005 0.00078
F14 -0.00120 -0.00173 -0.00099
F15 -0.00382 0.00249 0.00056
F16 -0.00025 0.00059 0.00091
F17 0.00003 -0.00164 0.00133
F18 -0.00003 -0.00435 -0.00224
F19 -0.00126 0.00406 0.00015
F20 -0.00044 0.00147 -0.00046
F21 -0.00576 -0.01899 -0.00366
F22 0.00022 0.00075 -0.00098
F23 0.00693 -0.01102 0.00331
F24 0.00001 0.00339 -0.00034
F25 -0.00217 -0.00163 0.00096
F26 -0.00035 -0.00073 0.00154
F27 0.00012 0.00010 0.00082
F28 -0.00016 0.00316 0.00095
F29 0.00009 -0.00003 -0.00108
F30 0.00003 0.00254 0.00129
F31 0.00068 0.00136 0.00156
F32 -0.00274 -0.00361 -0.00161
F33 -0.00039 -0.00103 -0.00001
F34 0.00016 0.00118 -0.00055
F35 0.00029 -0.00088 -0.00071
F36 -0.00076 0.00085 0.00146
Na1 0.00028 -0.00229 -0.00146
Na2 -0.00208 0.00051 -0.00289
Na3 0.00017 0.04650 0.00644
Na4 -0.00029 -0.00212 -0.00033
Na5 -0.00011 0.00013 0.00043
Na6 0.00033 -0.00075 -0.00149
Na7 -0.00043 0.00101 0.00200
Si1 0.00068 0.00314 0.00042
Si2 -0.00086 -0.00475 -0.00372
Si3 0.01066 0.00131 -0.00359
Si4 0.00366 0.00326 -0.00481
Si5 0.00032 0.00103 -0.00104
Si6 -0.00807 -0.01321 -0.00409
K1 0.00061 -0.00260 0.00354
K2 -0.00022 0.00233 0.00088
K3 0.00012 -0.00076 -0.00290

Na3 moved by -0.00005 -0.00699 0.01327; energy -51448.620896
Li1 -0.00030 0.00022 0.00115
Li2 0.00125 -0.00272 0.00014
Li3 -0.00042 0.00009 -0.00058
Li4 0.00207 0.00093 -0.00262
Li5 0.00040 -0.00125 0.00021
Li6 -0.00172 -0.00166 -0.00070
Li7 0.00039 -0.00035 -0.00399
Li8 0.00732 0.00328 0.00516
O1 0.00097 -0.00071 -0.00155
O2 -0.00137 -0.00236 0.00233
O3 -0.00029 -0.00020 -0.00058
F1 -0.00053 0.00049 -0.00209
F2 0.00012 -0.00273 0.00002
F3 0.00218 -0.00395 0.00542
F4 0.00080 0.00133 0.00021
F5 0.00043 0.00132 -0.00205
F6 -0.00020 0.00000 0.00017
F7 0.00024 -0.00069 -0.00062
F8 0.00235 0.00295 0.00391
F9 0.00073 -0.00158 0.00005
F10 0.00468 -0.00441 -0.00335
F11 0.00037 0.00025 -0.00078
F12 -0.00059 0.00018 0.00036
F13 0.00015 -0.00038 -0.00269
F14 -0.00412 -0.00001 -0.00483
F15 -0.00189 -0.00012 0.00287
F16 0.00005 0.00015 -0.00021
F17 -0.00072 -0.00076 -0.00170
F18 0.00050 -0.00380 0.00437
F19 -0.00032 0.00190 0.00137
F20 -0.00036 0.00106 -0.00071
F21 -0.00153 -0.00629 0.00443
F22 -0.00022 0.00117 0.00053
F23 0.00595 -0.00693 0.00890
F24 -0.00008 0.00148 0.00023
F25 -0.00021 -0.00113 0.00025
F26 0.00156 -0.00181 0.00198
F27 -0.00012 0.00018 -0.00057
F28 0.00025 0.00000 0.00083
F29 -0.00011 0.00125 -0.00188
F30 -0.00020 0.00091 0.00061
F31 -0.00024 -0.00098 -0.00062
F32 -0.00037 -0.00076 0.00265
F33 -0.00080 0.00072 -0.00077
F34 -0.00002 0.00033 -0.00007
F35 0.00006 -0.00015 -0.00151
F36 0.00043 -0.00063 -0.00045
Na1 -0.00018 -0.00058 -0.00133
Na2 0.00168 0.00262 -0.00017
Na3 -0.01006 0.01499 -0.02085
Na4 -0.00022 -0.00085 0.00050
Na5 -0.00013 -0.00124 0.00192
Na6 0.00047 0.00021 0.00071
Na7 -0.00145 -0.00128 0.00036
Si1 0.00206 0.00108 0.00529
Si2 -0.00005 -0.00126 -0.00145
Si3 -0.00243 0.00659 -0.00738
Si4 -0.00579 0.00854 0.00506
Si5 0.00215 -0.00097 0.00547
Si6 -0.00202 0.00117 -0.00696
K1 0.00071 -0.00380 0.00226
K2 -0.00133 -0.00006 0.00228
K3 -0.00008 0.00101 0.00097

Na3 moved by 0.00005 0.00699 -0.01327; energy -51448.620879
Li1 -0.00041 0.00072 -0.00080
Li2 -0.00167 0.00349 -0.00074
Li3 -0.00051 0.00169 0.00035
Li4 -0.00116 -0.00078 0.00372
Li5 0.00021 0.00120 0.00054
Li6 0.00002 0.00211 0.00132
Li7 -0.00046 0.00035 0.00243
Li8 -0.00556 -0.00232 -0.00506
O1 -0.00156 0.00058 0.00203
O2 -0.00117 -0.00078 -0.00181
O3 0.00058 -0.00033 0.00187
F1 0.00098 -0.00050 0.00335
F2 0.00013 0.00299 0.00045
F3 -0.00192 0.00370 -0.00548
F4 -0.00010 -0.00070 -0.00113
F5 -0.00045 -0.00057 0.00266
F6 -0.00010 -0.00096 -0.00026
F7 0.00036 0.00160 0.00275
F8 -0.00216 -0.00264 -0.00345
F9 -0.00042 0.00233 -0.00006
F10 -0.00477 0.00485 0.00212
F11 -0.00027 -0.00015 0.00181
F12 -0.00047 0.00141 0.00044
F13 0.00003 0.00112 0.00252
F14 0.00385 -0.00058 0.00613
F15 0.00327 0.00074 -0.00470
F16 -0.00024 0.00001 0.00178
F17 0.00027 -0.00013 0.00259
F18 0.00039 0.00334 -0.00454
F19 0.00050 -0.00143 -0.00108
F20 0.00013 -0.00200 0.00138
F21 0.00214 0.00656 -0.00479
F22 0.00023 -0.00138 -0.00037
F23 -0.00584 0.00637 -0.00944
F24 -0.00041 -0.00095 -0.00020
F25 -0.00103 0.00160 -0.00037
F26 -0.00120 0.00200 -0.00261
F27 0.00061 -0.00051 0.00240
F28 0.00031 0.00023 -0.00124
F29 -0.00008 -0.00274 0.00239
F30 -0.00022 0.00000 -0.00040
F31 0.00013 0.00035 -0.00020
F32 -0.00036 0.00067 -0.00401
F33 0.00051 -0.00209 0.00199
F34 0.00023 -0.00181 0.00071
F35 0.00014 -0.00056 0.00263
F36 -0.00051 0.00190 0.00066
Na1 -0.00002 -0.00066 -0.00032
Na2 -0.00166 -0.00359 0.00021
Na3 0.00950 -0.01456 0.02218
Na4 0.00008 -0.00056 -0.00074
Na5 0.00021 0.00154 -0.00303
Na6 0.00029 -0.00177 -0.00094
Na7 0.00215 0.00196 0.00010
Si1 0.00014 0.00405 -0.00776
Si2 -0.00076 0.00026 -0.00292
Si3 0.00436 -0.00890 0.01029
Si4 0.00705 -0.01059 -0.00474
Si5 -0.00411 0.00138 -0.01046
Si6 -0.00002 -0.00218 0.00816
K1 -0.00148 0.00474 -0.00226
K2 0.00192 0.00273 -0.00367
K3 0.00020 -0.00187 -0.00243

Na4 moved by 0.01500 0.00000 0.00003; energy -51448.620747
Li1 0.01095 -0.00046 -0.00172
Li2 0.00181 0.00001 -0.00027
Li3 -0.00585 0.00002 -0.00157
Li4 0.00057 -0.00023 0.00061
Li5 0.00724 0.00107 -0.00387
Li6 -0.00392 0.00093 0.00009
Li7 0.00043 0.00038 -0.00132
Li8 0.00076 0.00107 -0.00001
O1 -0.00065 -0.00071 0.00236
O2 0.00456 -0.00490 -0.00087
O3 0.00049 -0.00029 0.00083
F1 -0.00035 -0.00062 0.00035
F2 -0.00048 -0.00007 0.00022
F3 -0.00028 0.00119 0.00035
F4 0.00037 -0.00209 -0.00397
F5 0.00735 0.00289 -0.00017
F6 0.00010 -0.00043 0.00059
F7 0.00404 0.00013 0.00066
F8 -0.00081 -0.00092 -0.00081
F9 0.00678 -0.00313 0.00205
F10 -0.00051 0.00009 -0.00059
F11 -0.00021 0.00002 0.00044
F12 -0.00007 0.00089 0.00028
F13 -0.00202 0.00049 -0.00069
F14 0.00062 0.00003 0.00006
F15 0.00127 0.00139 0.00033
F16 0.00013 0.00028 0.00078
F17 -0.00058 -0.00110 0.00087
F18 -0.00061 -0.00209 -0.00105
F19 -0.00155 0.00016 0.00060
F20 -0.00650 -0.00157 0.00035
F21 0.00056 -0.00047 0.00024
F22 0.00041 0.00170 -0.00085
F23 -0.00069 -0.00037 -0.00035
F24 0.01315 0.00674 -0.01609
F25 0.00104 0.00113 0.00015
F26 -0.00004 -0.00007 -0.00004
F27 0.01093 -0.00295 0.00133
F28 -0.00569 0.00124 -0.00042
F29 -0.00037 -0.00069 0.00004
F30 0.00061 0.00050 0.00013
F31 0.00588 0.00141 -0.00449
F32 0.00041 -0.00015 -0.00050
F33 0.00158 0.00008 0.00135
F34 0.00061 -0.00049 0.00039
F35 -0.00017 -0.00024 0.00063
F36 -0.00069 0.00067 0.00090
Na1 0.00026 -0.00086 -0.00041
Na2 -0.00052 -0.00041 -0.00014
Na3 0.00055 0.00042 0.00073
Na4 -0.04440 -0.00608 0.03126
Na5 0.00244 0.00173 0.00122
Na6 -0.00168 0.00180 -0.00173
Na7 0.00019 0.00033 0.00036
Si1 0.00201 0.00314 -0.00134
Si2 -0.00185 -0.00096 -0.00253
Si3 -0.00558 -0.00627 -0.00471
Si4 0.00339 -0.00072 -0.00024
Si5 -0.01480 -0.00352 -0.01241
Si6 0.00848 0.01138 0.01316
K1 -0.00010 0.00044 -0.00002
K2 -0.00093 0.00080 -0.00077
K3 0.00181 -0.00171 0.00021

Na4 moved by -0.01500 0.00000 -0.00003; energy -51448.620741
Li1 -0.01180 0.00141 0.00215
Li2 -0.00224 0.00078 -0.00033
Li3 0.00492 0.00180 0.00143
Li4 0.00036 0.00036 0.00049
Li5 -0.00659 -0.00108 0.00452
Li6 0.00223 -0.00053 0.00059
Li7 -0.00050 -0.00045 -0.00025
Li8 0.00091 -0.00016 0.00011
O1 0.00001 0.00056 -0.00187
O2 -0.00716 0.00172 0.00139
O3 -0.00019 -0.00024 0.00047
F1 0.00082 0.00061 0.00093
F2 0.00072 0.00031 0.00026
F3 0.00072 -0.00154 -0.00055
F4 0.00016 0.00270 0.00296
F5 -0.00739 -0.00206 0.00085
F6 -0.00040 -0.00052 -0.00068
F7 -0.00345 0.00083 0.00132
F8 0.00101 0.00125 0.00134
F9 -0.00643 0.00357 -0.00211
F10 0.00032 0.00031 -0.00046
F11 0.00031 0.00009 0.00059
F12 -0.00099 0.00070 0.00053
F13 0.00219 0.00023 0.00046
F14 -0.00095 -0.00064 0.00121
F15 0.00013 -0.00079 -0.00214
F16 -0.00033 -0.00011 0.00079
F17 0.00014 0.00022 0.00003
F18 0.00149 0.00163 0.00092
F19 0.00174 0.00031 -0.00029
F20 0.00624 0.00056 0.00031
F21 0.00005 0.00071 -0.00056
F22 -0.00043 -0.00189 0.00101
F23 0.00011 0.00019 -0.00047
F24 -0.01354 -0.00595 0.01547
F25 -0.00228 -0.00067 -0.00029
F26 0.00040 0.00024 -0.00056
F27 -0.01095 0.00298 0.00090
F28 0.00622 -0.00100 0.00004
F29 0.00019 -0.00079 0.00047
F30 -0.00104 0.00043 0.00008
F31 -0.00670 -0.00259 0.00367
F32 -0.00112 0.00005 -0.00085
F33 -0.00189 -0.00144 -0.00013
F34 -0.00040 -0.00099 0.00025
F35 0.00037 -0.00046 0.00048
F36 0.00059 0.00061 -0.00070
Na1 -0.00046 -0.00040 -0.00126
Na2 0.00054 -0.00054 0.00013
Na3 -0.00037 -0.00017 0.00074
Na4 0.04573 0.00485 -0.03107
Na5 -0.00237 -0.00139 -0.00229
Na6 0.00248 -0.00333 0.00150
Na7 0.00050 0.00035 0.00009
Si1 0.00016 0.00195 -0.00113
Si2 0.00105 -0.00007 -0.00186
Si3 0.00743 0.00408 0.00771
Si4 -0.00212 -0.00127 0.00059
Si5 0.01307 0.00388 0.00734
Si6 -0.01045 -0.01244 -0.01215
K1 -0.00066 0.00045 0.00003
K2 0.00155 0.00185 -0.00062
K3 -0.00169 0.00083 -0.00165

Na4 moved by -0.00223 0.01483 -0.00003; energy -51448.620692
Li1 -0.00246 -0.00470 -0.00018
Li2 -0.00167 0.00124 -0.00120
Li3 -0.00039 -0.00381 0.00408
Li4 0.00017 0.00227 0.00007
Li5 0.00131 -0.00321 0.00004
Li6 -0.00015 0.00255 -0.00572
Li7 0.00018 0.00012 -0.00173
Li8 0.00137 0.00257 -0.00017
O1 0.00027 0.00200 -0.00175
O2 -0.00547 -0.00387 -0.00573
O3 0.00001 -0.00113 0.00112
F1 -0.00075 -0.00160 0.00008
F2 0.00017 0.00038 0.00077
F3 0.00194 -0.00385 -0.00080
F4 0.00090 0.00657 -0.00110
F5 0.00264 0.00797 -0.00001
F6 0.00004 -0.00044 0.00069
F7 -0.00095 0.00967 -0.00324
F8 -0.00084 0.00102 -0.00106
F9 -0.00702 0.01183 -0.00314
F10 0.00010 0.00004 -0.00091
F11 0.00006 -0.00055 0.00056
F12 -0.00073 -0.00022 0.00198
F13 0.00048 0.00164 -0.00019
F14 -0.00015 0.00121 -0.00147
F15 0.00228 -0.00011 -0.00432
F16 0.00010 -0.00086 0.00062
F17 -0.00023 -0.00233 0.00137
F18 -0.00076 -0.00166 -0.00053
F19 0.00006 0.00058 0.00101
F20 -0.00032 0.00094 0.00072
F21 -0.00014 -0.00086 0.00088
F22 0.00229 -0.00399 0.00272
F23 -0.00005 -0.00176 -0.00032
F24 0.00436 0.00963 -0.00933
F25 -0.00208 -0.00387 -0.00004
F26 0.00052 0.00008 0.00025
F27 -0.00532 0.00731 0.00154
F28 -0.00009 0.00176 -0.00142
F29 -0.00017 -0.00130 -0.00029
F30 -0.00044 0.00091 0.00164
F31 0.00127 0.00558 -0.00244
F32 -0.00031 -0.00255 -0.00214
F33 0.00077 -0.00219 -0.00227
F34 0.00029 -0.00019 -0.00032
F35 0.00056 -0.00179 0.00021
F36 -0.00050 0.00165 0.00128
Na1 -0.00019 -0.00086 -0.00158
Na2 0.00005 -0.00069 -0.00083
Na3 0.00000 0.00149 0.00132
Na4 0.00104 -0.05147 -0.00173
Na5 0.00155 0.00033 0.00093
Na6 0.00335 0.00392 -0.00523
Na7 0.00024 0.00068 0.00212
Si1 0.00152 0.00647 -0.00084
Si2 -0.00046 0.00035 -0.00411
Si3 -0.00040 0.01574 0.01372
Si4 -0.00023 -0.00316 -0.00040
Si5 -0.00338 -0.00948 0.01899
Si6 0.00782 -0.00465 0.00927
K1 -0.00025 0.00069 0.00144
K2 -0.00016 0.00702 0.00009
K3 -0.00164 0.00100 -0.00299

Na4 moved by 0.00223 -0.01483 0.00003; energy -51448.620704
Li1 0.00179 0.00563 0.00052
Li2 0.00121 -0.00049 0.00062
Li3 -0.00056 0.00568 -0.00424
Li4 0.00075 -0.00213 0.00101
Li5 -0.00074 0.00315 0.00074
Li6 -0.00153 -0.00213 0.00628
Li7 -0.00023 -0.00019 0.00015
Li8 0.00028 -0.00166 0.00027
O1 -0.00088 -0.00215 0.00226
O2 0.00300 0.00067 0.00632
O3 0.00030 0.00061 0.00017
F1 0.00121 0.00159 0.00119
F2 0.00007 -0.00014 -0.00028
F3 -0.00151 0.00350 0.00060
F4 -0.00023 -0.00598 0.00015
F5 -0.00248 -0.00677 0.00111
F6 -0.00035 -0.00052 -0.00079
F7 0.00155 -0.00870 0.00533
F8 0.00106 -0.00072 0.00157
F9 0.00813 -0.01277 0.00299
F10 -0.00029 0.00037 -0.00013
F11 0.00004 0.00066 0.00046
F12 -0.00033 0.00182 -0.00118
F13 -0.00029 -0.00092 0.00002
F14 -0.00018 -0.00180 0.00273
F15 -0.00091 0.00071 0.00254
F16 -0.00029 0.00102 0.00095
F17 -0.00020 0.00145 -0.00047
F18 0.00165 0.00116 0.00039
F19 0.00014 -0.00009 -0.00073
F20 0.00011 -0.00185 -0.00007
F21 0.00074 0.00111 -0.00118
F22 -0.00225 0.00376 -0.00253
F23 -0.00052 0.00159 -0.00050
F24 -0.00480 -0.00923 0.00930
F25 0.00085 0.00436 -0.00008
F26 -0.00015 0.00010 -0.00084
F27 0.00546 -0.00743 0.00060
F28 0.00064 -0.00157 0.00101
F29 -0.00001 -0.00017 0.00079
F30 0.00001 0.00003 -0.00143
F31 -0.00161 -0.00640 0.00159
F32 -0.00041 0.00245 0.00080
F33 -0.00107 0.00084 0.00348
F34 -0.00008 -0.00129 0.00095
F35 -0.00035 0.00110 0.00089
F36 0.00040 -0.00038 -0.00107
Na1 -0.00002 -0.00040 -0.00008
Na2 -0.00004 -0.00027 0.00082
Na3 0.00019 -0.00125 0.00015
Na4 -0.00150 0.05163 0.00092
Na5 -0.00148 -0.00004 -0.00203
Na6 -0.00265 -0.00551 0.00508
Na7 0.00044 -0.00001 -0.00168
Si1 0.00064 -0.00138 -0.00162
Si2 -0.00035 -0.00139 -0.00025
Si3 0.00232 -0.01810 -0.01088
Si4 0.00148 0.00118 0.00067
Si5 0.00151 0.00975 -0.02395
Si6 -0.00988 0.00389 -0.00810
K1 -0.00051 0.00020 -0.00143
K2 0.00078 -0.00431 -0.00145
K3 0.00179 -0.00186 0.00155

Na4 moved by -0.00005 -0.00699 0.01327; energy -51448.620369
Li1 -0.00226 0.00219 -0.00333
Li2 0.00074 -0.00064 -0.00096
Li3 -0.00089 0.00711 0.01164
Li4 0.00087 -0.00122 0.00154
Li5 -0.00474 0.00045 0.00031
Li6 -0.00060 -0.00617 0.00671
Li7 -0.00061 -0.00136 0.00137
Li8 0.00069 -0.00024 -0.00068
O1 0.00314 -0.00105 -0.00303
O2 -0.00066 -0.00686 0.00261
O3 -0.00005 0.00046 -0.00080
F1 0.00024 0.00003 0.00087
F2 0.00047 0.00075 -0.00112
F3 -0.00039 0.00097 0.00082
F4 -0.00414 -0.00630 0.00056
F5 -0.00094 -0.00255 0.00528
F6 -0.00043 -0.00013 -0.00228
F7 0.00077 -0.01009 0.02142
F8 -0.00075 -0.00161 -0.00083
F9 0.00315 -0.00429 0.00573
F10 0.00051 -0.00001 -0.00174
F11 0.00018 0.00020 -0.00009
F12 -0.00047 0.00375 -0.00217
F13 -0.00007 0.00023 -0.00062
F14 -0.00117 -0.00263 -0.00224
F15 0.00067 -0.00144 0.00041
F16 -0.00008 0.00053 0.00002
F17 -0.00029 0.00051 0.00026
F18 0.00037 -0.00035 0.00113
F19 0.00064 0.00123 -0.00103
F20 0.00100 -0.00081 0.00305
F21 0.00068 0.00215 -0.00206
F22 -0.00228 0.00397 -0.00061
F23 -0.00051 0.00092 -0.00038
F24 -0.01659 -0.01417 0.03334
F25 -0.00014 0.00116 0.00125
F26 -0.00013 0.00102 -0.00247
F27 0.00100 -0.00212 0.00596
F28 0.00043 -0.00174 0.00194
F29 -0.00005 -0.00105 0.00007
F30 0.00001 0.00076 -0.00345
F31 -0.00079 -0.00315 0.00727
F32 -0.00012 -0.00050 -0.00089
F33 0.00026 -0.00258 -0.00004
F34 0.00016 -0.00098 -0.00164
F35 -0.00010 -0.00008 0.00095
F36 0.00113 0.00114 -0.00141
Na1 0.00019 -0.00145 0.00118
Na2 -0.00001 -0.00173 0.00350
Na3 0.00008 -0.00035 0.00119
Na4 0.02965 0.02660 -0.09334
Na5 0.00078 0.00149 -0.00155
Na6 -0.00241 -0.00805 0.00202
Na7 0.00014 0.00146 0.00140
Si1 0.00121 0.00172 -0.00064
Si2 -0.00059 -0.00295 0.00473
Si3 -0.00125 -0.00156 -0.00723
Si4 -0.00171 -0.00243 0.00514
Si5 -0.00874 0.02200 0.01339
Si6 0.00317 0.01079 -0.00846
K1 -0.00033 0.00149 0.00116
K2 0.00038 -0.00005 -0.00284
K3 0.00146 -0.00235 -0.00030

Na4 moved by 0.00005 0.00699 -0.01327; energy -51448.620358
Li1 0.00159 -0.00124 0.00366
Li2 -0.00119 0.00140 0.00039
Li3 -0.00002 -0.00543 -0.01203
Li4 0.00005 0.00137 -0.00044
Li5 0.00535 -0.00051 0.00046
Li6 -0.00107 0.00669 -0.00617
Li7 0.00056 0.00129 -0.00294
Li8 0.00096 0.00116 0.00078
O1 -0.00373 0.00088 0.00353
O2 -0.00189 0.00369 -0.00212
O3 0.00036 -0.00096 0.00211
F1 0.00023 -0.00003 0.00041
F2 -0.00023 -0.00051 0.00161
F3 0.00082 -0.00132 -0.00102
F4 0.00477 0.00697 -0.00164
F5 0.00090 0.00329 -0.00463
F6 0.00012 -0.00082 0.00219
F7 -0.00032 0.01056 -0.01705
F8 0.00096 0.00194 0.00134
F9 -0.00278 0.00488 -0.00583
F10 -0.00070 0.00041 0.00069
F11 -0.00008 -0.00009 0.00112
F12 -0.00060 -0.00213 0.00297
F13 0.00024 0.00048 0.00045
F14 0.00084 0.00200 0.00349
F15 0.00072 0.00204 -0.00223
F16 -0.00012 -0.00035 0.00156
F17 -0.00014 -0.00139 0.00065
F18 0.00051 -0.00015 -0.00127
F19 -0.00044 -0.00074 0.00131
F20 -0.00122 -0.00012 -0.00241
F21 -0.00008 -0.00192 0.00176
F22 0.00232 -0.00421 0.00076
F23 -0.00006 -0.00109 -0.00045
F24 0.01782 0.01574 -0.03599
F25 -0.00110 -0.00070 -0.00137
F26 0.00050 -0.00085 0.00187
F27 -0.00047 0.00177 -0.00411
F28 0.00014 0.00195 -0.00236
F29 -0.00013 -0.00042 0.00044
F30 -0.00043 0.00017 0.00369
F31 0.00062 0.00246 -0.00814
F32 -0.00059 0.00038 -0.00047
F33 -0.00056 0.00123 0.00128
F34 0.00004 -0.00049 0.00229
F35 0.00031 -0.00061 0.00017
F36 -0.00121 0.00013 0.00161
Na1 -0.00040 0.00019 -0.00285
Na2 0.00002 0.00079 -0.00349
Na3 0.00011 0.00060 0.00029
Na4 -0.03133 -0.02848 0.09386
Na5 -0.00071 -0.00119 0.00044
Na6 0.00312 0.00639 -0.00223
Na7 0.00054 -0.00079 -0.00095
Si1 0.00094 0.00335 -0.00186
Si2 -0.00021 0.00188 -0.00914
Si3 0.00311 -0.00060 0.01022
Si4 0.00294 0.00046 -0.00484
Si5 0.00677 -0.02132 -0.01830
Si6 -0.00514 -0.01171 0.00971
K1 -0.00043 -0.00060 -0.00115
K2 0.00024 0.00270 0.00146
K3 -0.00132 0.00148 -0.00116

Na5 moved by 0.01500 0.00000 0.00003; energy -51448.620734
Li1 0.00256 -0.00582 -0.00435
Li2 0.00000 0.00086 -0.00287
Li3 -0.00005 0.00106 0.00013
Li4 0.00084 0.00018 0.00059
Li5 -0.00104 -0.00032 -0.00002
Li6 -0.00032 0.00014 0.00090
Li7 -0.00051 -0.00011 -0.00070
Li8 0.00032 0.00121 -0.00050
O1 -0.00603 0.00074 -0.00073
O2 -0.00187 -0.00157 0.00017
O3 -0.00109 -0.00193 -0.00036
F1 0.00773 -0.00409 0.00307
F2 0.00093 0.00111 -0.00052
F3 0.00006 -0.00004 -0.00020
F4 -0.00001 0.00035 -0.00036
F5 0.01740 0.00202 0.00647
F6 -0.00023 -0.00027 0.00000
F7 -0.00286 -0.00211 0.00156
F8 0.00035 0.00017 0.00011
F9 -0.00001 -0.00015 -0.00032
F10 0.00067 0.00073 -0.00207
F11 0.00124 -0.00007 0.00108
F12 -0.00086 0.00035 0.00054
F13 0.00357 -0.00496 -0.00044
F14 -0.00444 -0.00223 0.00388
F15 0.00040 0.00023 -0.00062
F16 -0.00094 0.00061 0.00119
F17 0.00108 -0.00038 0.00030
F18 0.00048 -0.00016 -0.00003
F19 0.00039 0.00034 0.00070
F20 0.00729 -0.00374 -0.00962
F21 0.00044 -0.00002 -0.00024
F22 -0.00117 -0.00022 0.00018
F23 0.00010 -0.00041 -0.00001
F24 -0.00011 -0.00011 -0.00106
F25 -0.00117 -0.00011 0.00019
F26 -0.00003 0.00044 -0.00075
F27 -0.00853 0.00043 -0.00070
F28 0.00026 0.00054 0.00019
F29 0.00544 0.00076 0.00494
F30 -0.00053 0.00033 -0.00017
F31 -0.00058 0.00002 -0.00014
F32 -0.00075 -0.00017 -0.00068
F33 -0.00542 0.00052 0.00169
F34 -0.00053 -0.00069 0.00020
F35 0.00091 -0.00518 0.00049
F36 -0.00075 0.00147 -0.00001
Na1 -0.00016 -0.00071 -0.00075
Na2 0.00087 0.00035 -0.00049
Na3 -0.00056 0.00017 0.00058
Na4 0.00234 0.00119 0.00172
Na5 -0.04595 0.01358 0.00175
Na6 0.00095 -0.00025 -0.00013
Na7 0.00197 0.00071 0.00252
Si1 -0.00857 0.01198 -0.00176
Si2 0.00198 -0.00030 -0.00199
Si3 0.00215 -0.00064 0.00157
Si4 0.00266 -0.00645 0.00580
Si5 0.02631 0.00492 -0.00662
Si6 -0.00039 -0.00084 0.00021
K1 -0.00032 -0.00200 -0.00310
K2 0.00434 -0.00069 0.00041
K3 -0.00053 -0.00082 -0.00088

Na5 moved by -0.01500 0.00000 -0.00003; energy -51448.620719
Li1 -0.00333 0.00669 0.00465
Li2 -0.00047 -0.00011 0.00229
Li3 -0.00089 0.00073 -0.00037
Li4 0.00007 -0.00004 0.00051
Li5 0.00166 0.00028 0.00080
Li6 -0.00138 0.00030 -0.00026
Li7 0.00046 0.00005 -0.00088
Li8 0.00132 -0.00029 0.00060
O1 0.00547 -0.00082 0.00118
O2 -0.00067 -0.00160 0.00037
O3 0.00142 0.00143 0.00166
F1 -0.00720 0.00411 -0.00180
F2 -0.00070 -0.00088 0.00102
F3 0.00036 -0.00030 0.00001
F4 0.00072 0.00028 -0.00056
F5 -0.01997 -0.00175 -0.00626
F6 -0.00008 -0.00069 -0.00009
F7 0.00346 0.00304 0.00056
F8 -0.00014 0.00016 0.00042
F9 0.00032 0.00089 0.00031
F10 -0.00083 -0.00034 0.00103
F11 -0.00115 0.00020 -0.00003
F12 -0.00021 0.00125 0.00027
F13 -0.00338 0.00549 0.00033
F14 0.00411 0.00165 -0.00268
F15 0.00098 0.00037 -0.00119
F16 0.00075 -0.00045 0.00039
F17 -0.00149 -0.00049 0.00060
F18 0.00042 -0.00032 -0.00010
F19 -0.00020 0.00015 -0.00043
F20 -0.00762 0.00275 0.01013
F21 0.00016 0.00026 -0.00007
F22 0.00118 0.00002 -0.00002
F23 -0.00066 0.00025 -0.00082
F24 -0.00039 0.00064 0.00109
F25 -0.00006 0.00058 -0.00032
F26 0.00041 -0.00026 0.00014
F27 0.00894 -0.00073 0.00252
F28 0.00031 -0.00035 -0.00060
F29 -0.00559 -0.00205 -0.00428
F30 0.00011 0.00060 0.00039
F31 0.00048 -0.00066 -0.00069
F32 0.00004 0.00006 -0.00067
F33 0.00513 -0.00189 -0.00049
F34 0.00074 -0.00079 0.00044
F35 -0.00065 0.00446 0.00061
F36 0.00068 -0.00020 0.00022
Na1 -0.00005 -0.00055 -0.00092
Na2 -0.00086 -0.00132 0.00050
Na3 0.00076 0.00007 0.00090
Na4 -0.00248 -0.00261 -0.00198
Na5 0.04871 -0.01266 -0.00247
Na6 -0.00020 -0.00131 -0.00009
Na7 -0.00131 -0.00002 -0.00205
Si1 0.01059 -0.00701 -0.00069
Si2 -0.00280 -0.00073 -0.00240
Si3 -0.00029 -0.00159 0.00138
Si4 -0.00156 0.00443 -0.00554
Si5 -0.02827 -0.00459 0.00172
Si6 -0.00165 -0.00006 0.00092
K1 -0.00040 0.00291 0.00313
K2 -0.00373 0.00340 -0.00182
K3 0.00067 -0.00004 -0.00057

Na5 moved by -0.00223 0.01483 -0.00003; energy -51448.620468
Li1 -0.00753 0.00499 0.00713
Li2 -0.00016 -0.00210 -0.00094
Li3 -0.00046 0.00118 0.00086
Li4 0.00055 0.00002 -0.00078
Li5 0.00060 0.00016 0.00278
Li6 -0.00074 -0.00004 0.00026
Li7 0.00045 0.00081 -0.00135
Li8 0.00155 0.00242 -0.00237
O1 0.00402 0.00158 0.00202
O2 -0.00128 -0.00208 -0.00029
O3 -0.00276 -0.00402 -0.00154
F1 -0.00832 0.02213 -0.00337
F2 -0.00063 -0.00293 0.00282
F3 0.00067 -0.00107 0.00042
F4 0.00060 0.00006 -0.00129
F5 0.00087 0.00442 0.00032
F6 -0.00025 -0.00153 -0.00066
F7 -0.00015 0.00070 0.00096
F8 -0.00013 0.00008 -0.00145
F9 -0.00025 -0.00120 -0.00109
F10 0.00037 0.00108 0.00368
F11 0.00075 -0.00403 -0.00242
F12 -0.00112 -0.00149 0.00059
F13 -0.00288 0.01579 0.00182
F14 -0.00090 0.00189 0.00112
F15 0.00096 0.00028 -0.00146
F16 0.00045 -0.00111 -0.00017
F17 -0.00088 -0.00527 0.00145
F18 0.00038 -0.00135 0.00006
F19 0.00018 0.00023 -0.00062
F20 -0.00407 0.00827 0.00927
F21 0.00011 -0.00009 0.00075
F22 0.00018 0.00066 0.00083
F23 -0.00077 -0.00009 0.00181
F24 -0.00080 0.00052 -0.00104
F25 -0.00134 -0.00105 0.00091
F26 0.00097 -0.00077 0.00129
F27 0.00303 0.00133 0.00107
F28 0.00118 -0.00099 -0.00167
F29 0.00083 0.00624 0.00321
F30 -0.00023 -0.00049 -0.00082
F31 0.00041 -0.00152 -0.00175
F32 -0.00018 0.00020 0.00018
F33 -0.00013 0.00288 0.00080
F34 -0.00015 -0.00084 -0.00063
F35 -0.00433 -0.00340 0.00213
F36 0.00223 -0.00297 0.00070
Na1 -0.00028 0.00111 -0.00020
Na2 0.00007 0.00045 -0.00093
Na3 0.00030 0.00015 -0.00078
Na4 0.00111 -0.00055 0.00133
Na5 0.01969 -0.08013 -0.02019
Na6 0.00053 0.00154 0.00005
Na7 0.00089 -0.00225 0.00087
Si1 0.01352 0.03003 0.00691
Si2 0.00139 0.00361 0.00081
Si3 0.00093 0.00099 0.00116
Si4 -0.00940 0.00797 -0.01546
Si5 -0.00305 -0.00738 -0.00254
Si6 -0.00167 0.00200 0.00392
K1 -0.00294 0.00009 0.00417
K2 -0.00195 0.00094 -0.00231
K3 -0.00022 0.00394 -0.00043

Na5 moved by 0.00223 -0.01483 0.00003; energy -51448.620469
Li1 0.00693 -0.00406 -0.00687
Li2 -0.00028 0.00284 0.00039
Li3 -0.00048 0.00062 -0.00110
Li4 0.00037 0.00012 0.00188
Li5 0.00001 -0.00018 -0.00201
Li6 -0.00097 0.00048 0.00039
Li7 -0.00051 -0.00087 -0.00021
Li8 0.00011 -0.00150 0.00246
O1 -0.00466 -0.00176 -0.00153
O2 -0.00126 -0.00110 0.00083
O3 0.00306 0.00351 0.00283
F1 0.00819 -0.01969 0.00434
F2 0.00086 0.00318 -0.00234
F3 -0.00025 0.00073 -0.00061
F4 0.00010 0.00056 0.00037
F5 -0.00076 -0.00365 0.00032
F6 -0.00005 0.00058 0.00057
F7 0.00076 0.00016 0.00116
F8 0.00033 0.00024 0.00197
F9 0.00057 0.00193 0.00109
F10 -0.00055 -0.00070 -0.00475
F11 -0.00065 0.00413 0.00344
F12 0.00006 0.00309 0.00021
F13 0.00383 -0.01688 -0.00154
F14 0.00054 -0.00252 0.00015
F15 0.00042 0.00032 -0.00034
F16 -0.00064 0.00128 0.00174
F17 0.00045 0.00438 -0.00055
F18 0.00051 0.00086 -0.00019
F19 0.00001 0.00025 0.00088
F20 0.00389 -0.00914 -0.00877
F21 0.00050 0.00033 -0.00106
F22 -0.00018 -0.00084 -0.00069
F23 0.00019 -0.00007 -0.00263
F24 0.00031 0.00000 0.00105
F25 0.00011 0.00152 -0.00104
F26 -0.00061 0.00094 -0.00190
F27 -0.00256 -0.00169 0.00075
F28 -0.00062 0.00119 0.00126
F29 -0.00081 -0.00735 -0.00240
F30 -0.00018 0.00141 0.00103
F31 -0.00053 0.00087 0.00092
F32 -0.00053 -0.00030 -0.00153
F33 -0.00018 -0.00423 0.00043
F34 0.00035 -0.00063 0.00127
F35 0.00449 0.00271 -0.00100
F36 -0.00232 0.00423 -0.00049
Na1 0.00008 -0.00237 -0.00145
Na2 -0.00006 -0.00141 0.00094
Na3 -0.00011 0.00010 0.00225
Na4 -0.00125 -0.00082 -0.00156
Na5 -0.02047 0.07922 0.01864
Na6 0.00024 -0.00309 -0.00027
Na7 -0.00021 0.00292 -0.00044
Si1 -0.01120 -0.02461 -0.00926
Si2 -0.00220 -0.00465 -0.00518
Si3 0.00093 -0.00323 0.00176
Si4 0.01072 -0.01000 0.01585
Si5 0.00125 0.00789 -0.00246
Si6 -0.00034 -0.00289 -0.00279
K1 0.00217 0.00077 -0.00413
K2 0.00255 0.00170 0.00091
K3 0.00035 -0.00481 -0.00102

Na5 moved by -0.00005 -0.00699 0.01327; energy -51448.620728
Li1 -0.00169 0.00455 -0.00435
Li2 -0.00299 -0.00042 0.00487
Li3 -0.00031 0.00166 0.00059
Li4 0.00022 -0.00076 0.00259
Li5 0.00058 0.00227 0.00361
Li6 -0.00056 0.00003 0.00174
Li7 -0.00011 -0.00104 0.00104
Li8 0.00030 -0.00178 0.00128
O1 -0.00381 0.00040 0.00094
O2 -0.00126 -0.00192 -0.00052
O3 0.00059 0.00015 0.00259
F1 0.00607 -0.01155 0.00743
F2 0.00060 0.00309 -0.00111
F3 -0.00016 0.00050 -0.00080
F4 0.00040 -0.00072 -0.00089
F5 -0.00015 -0.00161 0.00514
F6 -0.00020 -0.00046 -0.00033
F7 0.00060 0.00036 0.00316
F8 -0.00021 -0.00072 -0.00164
F9 0.00015 0.00054 0.00018
F10 -0.00278 0.00370 -0.00451
F11 0.00017 0.00077 0.00300
F12 -0.00035 0.00193 0.00027
F13 0.00293 -0.01058 0.00430
F14 0.00446 -0.00013 0.00186
F15 0.00090 0.00018 -0.00170
F16 -0.00041 0.00048 0.00177
F17 -0.00004 0.00240 0.00075
F18 0.00056 0.00014 -0.00074
F19 0.00030 0.00037 -0.00245
F20 -0.00717 0.00337 0.02701
F21 0.00034 0.00111 -0.00202
F22 0.00064 0.00028 -0.00138
F23 0.00035 0.00178 -0.00328
F24 -0.00134 -0.00081 -0.00147
F25 -0.00011 0.00114 -0.00085
F26 -0.00099 0.00179 -0.00231
F27 0.00100 -0.00141 0.00403
F28 0.00119 -0.00151 -0.00097
F29 0.00216 -0.00340 0.00879
F30 -0.00012 0.00064 -0.00032
F31 0.00019 -0.00048 0.00022
F32 -0.00046 -0.00021 -0.00203
F33 -0.00018 -0.00220 0.00260
F34 0.00015 -0.00153 0.00046
F35 0.00192 0.00335 0.00358
F36 -0.00140 0.00314 0.00020
Na1 -0.00007 -0.00130 -0.00013
Na2 -0.00027 -0.00204 0.00101
Na3 -0.00013 -0.00078 0.00348
Na4 0.00075 0.00066 -0.00109
Na5 -0.00443 0.01991 -0.04204
Na6 0.00031 -0.00191 -0.00086
Na7 0.00240 0.00229 0.00245
Si1 -0.00420 -0.00389 -0.01764
Si2 -0.00076 -0.00118 -0.00289
Si3 0.00088 -0.00190 0.00385
Si4 0.00994 -0.01398 0.00670
Si5 -0.00277 0.00400 -0.01410
Si6 -0.00187 0.00128 0.00270
K1 -0.00210 0.00410 0.00098
K2 0.00199 0.00038 -0.00107
K3 0.00015 -0.00251 -0.00176

Na5 moved by 0.00005 0.00699 -0.01327; energy -51448.620740
Li1 0.00094 -0.00355 0.00475
Li2 0.00260 0.00115 -0.00549
Li3 -0.00063 0.00013 -0.00083
Li4 0.00071 0.00089 -0.00148
Li5 0.00004 -0.00233 -0.00285
Li6 -0.00115 0.00040 -0.00110
Li7 0.00006 0.00097 -0.00262
Li8 0.00137 0.00272 -0.00117
O1 0.00318 -0.00055 -0.00040
O2 -0.00128 -0.00126 0.00105
O3 -0.00027 -0.00065 -0.00129
F1 -0.00580 0.01230 -0.00611
F2 -0.00037 -0.00283 0.00162
F3 0.00058 -0.00085 0.00060
F4 0.00030 0.00134 -0.00003
F5 0.00025 0.00236 -0.00448
F6 -0.00010 -0.00049 0.00026
F7 0.00000 0.00051 -0.00102
F8 0.00042 0.00104 0.00215
F9 0.00015 0.00019 -0.00020
F10 0.00254 -0.00324 0.00343
F11 -0.00008 -0.00064 -0.00196
F12 -0.00071 -0.00032 0.00054
F13 -0.00243 0.01059 -0.00437
F14 -0.00473 -0.00049 -0.00056
F15 0.00048 0.00042 -0.00011
F16 0.00021 -0.00030 -0.00019
F17 -0.00039 -0.00327 0.00014
F18 0.00032 -0.00064 0.00060
F19 -0.00011 0.00013 0.00273
F20 0.00753 -0.00500 -0.02783
F21 0.00027 -0.00086 0.00172
F22 -0.00065 -0.00046 0.00153
F23 -0.00094 -0.00196 0.00246
F24 0.00086 0.00135 0.00149
F25 -0.00113 -0.00067 0.00071
F26 0.00135 -0.00160 0.00171
F27 -0.00051 0.00106 -0.00220
F28 -0.00062 0.00171 0.00055
F29 -0.00232 0.00200 -0.00830
F30 -0.00030 0.00029 0.00054
F31 -0.00029 -0.00018 -0.00107
F32 -0.00026 0.00009 0.00067
F33 -0.00012 0.00083 -0.00136
F34 0.00006 0.00005 0.00019
F35 -0.00171 -0.00405 -0.00252
F36 0.00131 -0.00187 0.00003
Na1 -0.00013 0.00004 -0.00154
Na2 0.00027 0.00107 -0.00102
Na3 0.00031 0.00104 -0.00198
Na4 -0.00089 -0.00205 0.00088
Na5 0.00356 -0.01892 0.04230
Na6 0.00045 0.00035 0.00064
Na7 -0.00170 -0.00158 -0.00201
Si1 0.00630 0.00885 0.01524
Si2 -0.00006 0.00013 -0.00152
Si3 0.00099 -0.00031 -0.00089
Si4 -0.00859 0.01183 -0.00651
Si5 0.00090 -0.00349 0.00899
Si6 -0.00015 -0.00215 -0.00153
K1 0.00134 -0.00319 -0.00100
K2 -0.00138 0.00228 -0.00030
K3 -0.00002 0.00165 0.00030

Na6 moved by 0.01500 0.00000 0.00003; energy -51448.620633
Li1 0.00088 -0.00235 0.00105
Li2 -0.00036 0.00042 -0.00019
Li3 -0.00111 0.00105 -0.00035
Li4 -0.00010 -0.00038 -0.00004
Li5 0.00114 0.00007 0.00045
Li6 -0.00113 0.00031 0.00052
Li7 0.00104 0.00037 -0.00046
Li8 -0.00118 0.00349 0.00365
O1 0.00272 0.00249 -0.00007
O2 0.00305 -0.00281 0.00079
O3 0.00958 0.00154 0.00312
F1 -0.00137 -0.00227 0.00078
F2 -0.00295 -0.00035 0.00135
F3 -0.00131 0.00135 0.00096
F4 0.00105 0.00101 -0.00179
F5 -0.00029 -0.00071 0.00048
F6 -0.00152 0.00031 -0.00184
F7 0.00480 -0.00081 0.00052
F8 0.00040 0.00027 -0.00020
F9 0.00042 0.00143 0.00635
F10 -0.00031 0.00059 -0.00019
F11 -0.00083 -0.00106 0.00245
F12 0.01377 0.00317 0.01217
F13 -0.00172 0.00206 -0.00015
F14 -0.00009 -0.00103 -0.00004
F15 0.00033 0.00024 0.00094
F16 -0.00016 0.00273 -0.00095
F17 0.01116 0.00319 0.00472
F18 0.00033 -0.00027 -0.00244
F19 -0.00035 0.00014 0.00018
F20 -0.00058 -0.00032 0.00011
F21 0.00003 -0.00007 -0.00052
F22 0.00045 0.00007 0.00023
F23 0.00003 -0.00038 -0.00075
F24 -0.00024 -0.00019 0.00020
F25 0.00316 0.00070 0.00051
F26 0.00053 0.00082 0.00212
F27 0.00188 -0.00003 0.00166
F28 -0.00141 0.00081 -0.00108
F29 0.00016 -0.00105 0.00064
F30 0.00149 0.00107 -0.00130
F31 0.00707 -0.00727 0.00534
F32 -0.00001 0.00030 0.00032
F33 0.00039 -0.00024 0.00051
F34 0.00099 -0.00060 0.00042
F35 0.00214 -0.00220 0.00029
F36 0.00913 -0.00152 -0.00575
Na1 -0.00009 0.00013 -0.00278
Na2 -0.00183 0.00058 0.00164
Na3 0.00092 0.00030 0.00094
Na4 -0.00217 0.00200 -0.00182
Na5 0.00061 0.00039 -0.00051
Na6 -0.06001 0.00116 -0.02039
Na7 -0.00007 0.00016 -0.00003
Si1 -0.00116 0.01567 -0.00968
Si2 -0.00705 -0.01176 0.00760
Si3 -0.00077 -0.00512 -0.01077
Si4 0.00546 -0.00958 -0.00658
Si5 -0.00571 0.00404 -0.00089
Si6 -0.00243 -0.00151 0.00987
K1 0.00038 0.00044 -0.00007
K2 0.00056 -0.00007 -0.00098
K3 0.01212 -0.00097 -0.00034

Na6 moved by -0.01500 0.00000 -0.00003; energy -51448.620618
Li1 -0.00157 0.00332 -0.00071
Li2 -0.00007 0.00034 -0.00039
Li3 0.00017 0.00074 0.00011
Li4 0.00102 0.00052 0.00115
Li5 -0.00053 -0.00011 0.00030
Li6 -0.00058 0.00013 0.00012
Li7 -0.00110 -0.00043 -0.00111
Li8 0.00288 -0.00257 -0.00355
O1 -0.00334 -0.00264 0.00057
O2 -0.00558 -0.00036 -0.00026
O3 -0.00929 -0.00205 -0.00185
F1 0.00183 0.00226 0.00050
F2 0.00317 0.00058 -0.00087
F3 0.00176 -0.00168 -0.00113
F4 -0.00035 -0.00038 0.00086
F5 0.00027 0.00146 0.00011
F6 0.00123 -0.00128 0.00176
F7 -0.00419 0.00179 0.00163
F8 -0.00020 0.00005 0.00073
F9 0.00005 -0.00065 -0.00642
F10 0.00012 -0.00019 -0.00086
F11 0.00091 0.00119 -0.00143
F12 -0.01425 -0.00165 -0.01041
F13 0.00189 -0.00135 -0.00005
F14 -0.00024 0.00043 0.00130
F15 0.00106 0.00036 -0.00274
F16 -0.00002 -0.00255 0.00249
F17 -0.01244 -0.00485 -0.00397
F18 0.00055 -0.00023 0.00232
F19 0.00054 0.00034 0.00010
F20 0.00035 -0.00063 0.00055
F21 0.00058 0.00031 0.00021
F22 -0.00045 -0.00026 -0.00008
F23 -0.00061 0.00021 -0.00008
F24 -0.00025 0.00072 -0.00017
F25 -0.00436 -0.00022 -0.00070
F26 -0.00016 -0.00064 -0.00273
F27 -0.00139 -0.00029 0.00017
F28 0.00195 -0.00061 0.00067
F29 -0.00035 -0.00044 -0.00013
F30 -0.00190 -0.00014 0.00152
F31 -0.00724 0.00687 -0.00653
F32 -0.00069 -0.00041 -0.00168
F33 -0.00069 -0.00112 0.00071
F34 -0.00077 -0.00088 0.00022
F35 -0.00195 0.00151 0.00083
F36 -0.00980 0.00324 0.00664
Na1 -0.00010 -0.00138 0.00112
Na2 0.00183 -0.00155 -0.00165
Na3 -0.00073 -0.00006 0.00053
Na4 0.00199 -0.00341 0.00160
Na5 -0.00054 -0.00008 -0.00060
Na6 0.06153 -0.00262 0.01909
Na7 0.00076 0.00052 0.00047
Si1 0.00344 -0.01063 0.00722
Si2 0.00612 0.01077 -0.01197
Si3 0.00253 0.00283 0.01368
Si4 -0.00419 0.00761 0.00693
Si5 0.00383 -0.00366 -0.00407
Si6 0.00047 0.00063 -0.00869
K1 -0.00114 0.00045 0.00009
K2 0.00004 0.00273 -0.00041
K3 -0.01196 0.00009 -0.00110

Na6 moved by -0.00223 0.01483 -0.00003; energy -51448.620628
Li1 -0.00334 0.00345 -0.00145
Li2 -0.00019 0.00162 -0.00015
Li3 -0.00019 0.00087 -0.00171
Li4 0.00046 0.00079 0.00227
Li5 0.00015 0.00040 -0.00038
Li6 -0.00099 0.00043 -0.00022
Li7 -0.00045 -0.00075 -0.00075
Li8 0.00413 0.00288 0.00548
O1 0.00166 -0.00304 -0.00271
O2 -0.00320 0.00167 0.00145
O3 0.00008 0.00312 0.00331
F1 -0.00127 -0.00200 0.00067
F2 0.00209 0.00112 -0.00105
F3 0.00134 0.00088 -0.00120
F4 -0.00004 -0.00038 0.00192
F5 -0.00145 -0.00329 0.00104
F6 0.00059 0.00025 0.00132
F7 0.00240 0.00187 0.00000
F8 0.00020 0.00046 0.00124
F9 -0.00032 0.00570 0.00185
F10 0.00076 -0.00039 -0.00174
F11 -0.00234 0.00001 0.00221
F12 -0.00203 0.00576 -0.00185
F13 0.00133 -0.00051 -0.00071
F14 -0.00129 -0.00275 -0.00162
F15 0.00055 0.00082 -0.00068
F16 0.00199 -0.00094 0.00317
F17 0.00359 0.00584 0.00166
F18 0.00083 0.00316 -0.00015
F19 0.00017 0.00016 0.00053
F20 0.00020 -0.00191 0.00089
F21 0.00033 0.00041 -0.00067
F22 0.00005 -0.00107 -0.00035
F23 -0.00066 -0.00085 -0.00194
F24 -0.00045 -0.00013 0.00123
F25 0.00148 0.00591 -0.00349
F26 0.00014 0.00030 -0.00290
F27 0.00112 -0.00361 0.00118
F28 0.00194 0.00009 0.00156
F29 -0.00091 -0.00386 0.00154
F30 -0.00012 0.00209 0.00284
F31 -0.00747 0.01277 -0.00844
F32 -0.00020 -0.00003 -0.00311
F33 0.00008 -0.00386 0.00020
F34 0.00092 -0.00250 0.00288
F35 -0.00074 -0.00394 0.00017
F36 -0.00593 0.00577 0.00477
Na1 0.00063 -0.00264 -0.00176
Na2 0.00127 -0.00146 0.00390
Na3 0.00003 0.00008 0.00180
Na4 0.00282 0.00401 -0.00528
Na5 0.00048 0.00251 -0.00056
Na6 0.01185 -0.05857 0.01326
Na7 0.00018 0.00177 0.00027
Si1 0.01296 0.01723 -0.00684
Si2 -0.00917 -0.00088 -0.01872
Si3 -0.00300 -0.01101 0.00806
Si4 -0.00549 0.00211 0.00795
Si5 -0.00192 0.01738 0.00251
Si6 -0.00286 -0.00550 -0.01126
K1 -0.00032 0.00185 -0.00069
K2 -0.00098 0.00472 0.00010
K3 -0.00163 -0.00439 -0.00088

Na6 moved by 0.00223 -0.01483 0.00003; energy -51448.620657
Li1 0.00260 -0.00249 0.00177
Li2 -0.00024 -0.00086 -0.00044
Li3 -0.00074 0.00092 0.00147
Li4 0.00047 -0.00065 -0.00117
Li5 0.00045 -0.00046 0.00113
Li6 -0.00071 0.00000 0.00086
Li7 0.00040 0.00069 -0.00083
Li8 -0.00252 -0.00195 -0.00543
O1 -0.00223 0.00290 0.00317
O2 0.00065 -0.00484 -0.00093
O3 0.00013 -0.00414 -0.00163
F1 0.00174 0.00198 0.00061
F2 -0.00186 -0.00086 0.00155
F3 -0.00091 -0.00123 0.00101
F4 0.00074 0.00102 -0.00285
F5 0.00141 0.00403 -0.00045
F6 -0.00088 -0.00123 -0.00140
F7 -0.00154 -0.00020 0.00233
F8 0.00001 -0.00013 -0.00073
F9 0.00064 -0.00496 -0.00190
F10 -0.00094 0.00080 0.00069
F11 0.00244 0.00009 -0.00118
F12 0.00085 -0.00416 0.00256
F13 -0.00115 0.00125 0.00051
F14 0.00095 0.00214 0.00286
F15 0.00083 -0.00022 -0.00115
F16 -0.00221 0.00110 -0.00164
F17 -0.00434 -0.00696 -0.00078
F18 0.00006 -0.00364 0.00001
F19 0.00002 0.00032 -0.00024
F20 -0.00042 0.00098 -0.00022
F21 0.00028 -0.00016 0.00037
F22 -0.00005 0.00088 0.00051
F23 0.00009 0.00068 0.00113
F24 -0.00004 0.00066 -0.00119
F25 -0.00265 -0.00562 0.00311
F26 0.00023 -0.00011 0.00231
F27 -0.00063 0.00325 0.00064
F28 -0.00138 0.00013 -0.00197
F29 0.00073 0.00237 -0.00104
F30 -0.00031 -0.00118 -0.00261
F31 0.00691 -0.01300 0.00679
F32 -0.00051 -0.00008 0.00175
F33 -0.00038 0.00250 0.00101
F34 -0.00071 0.00101 -0.00224
F35 0.00099 0.00326 0.00093
F36 0.00553 -0.00438 -0.00425
Na1 -0.00083 0.00139 0.00008
Na2 -0.00125 0.00047 -0.00389
Na3 0.00015 0.00017 -0.00032
Na4 -0.00291 -0.00538 0.00497
Na5 -0.00040 -0.00221 -0.00055
Na6 -0.00998 0.05649 -0.01329
Na7 0.00049 -0.00109 0.00019
Si1 -0.01097 -0.01217 0.00447
Si2 0.00837 -0.00003 0.01445
Si3 0.00484 0.00884 -0.00505
Si4 0.00670 -0.00419 -0.00762
Si5 0.00006 -0.01685 -0.00738
Si6 0.00086 0.00457 0.01244
K1 -0.00043 -0.00096 0.00071
K2 0.00162 -0.00207 -0.00150
K3 0.00175 0.00354 -0.00057

Na6 moved by -0.00005 -0.00699 0.01327; energy -51448.620492
Li1 0.00227 -0.00288 -0.00125
Li2 -0.00017 0.00000 -0.00001
Li3 -0.00101 -0.00091 0.00295
Li4 0.00062 0.00143 0.00174
Li5 0.00045 -0.00148 0.00142
Li6 -0.00072 -0.00003 0.00223
Li7 0.00051 0.00038 0.00083
Li8 0.00260 0.00451 -0.00182
O1 -0.00169 -0.00187 0.00139
O2 -0.00063 -0.00174 -0.00549
O3 0.00223 0.00074 0.00480
F1 0.00101 0.00089 0.00162
F2 0.00043 -0.00100 -0.00022
F3 0.00203 -0.00226 -0.00045
F4 0.00065 0.00303 -0.00362
F5 0.00029 0.00142 0.00095
F6 -0.00186 0.00044 -0.00248
F7 -0.00031 -0.00043 0.00502
F8 -0.00082 0.00047 -0.00258
F9 0.00345 -0.00173 -0.00257
F10 0.00007 -0.00071 -0.00096
F11 0.00244 0.00106 0.00058
F12 0.01010 -0.00037 0.01482
F13 0.00089 -0.00096 0.00204
F14 -0.00002 0.00012 0.00142
F15 0.00197 0.00045 -0.00343
F16 -0.00321 0.00292 0.00111
F17 -0.00086 -0.00401 0.00533
F18 -0.00136 -0.00249 -0.00204
F19 0.00003 0.00067 -0.00136
F20 -0.00041 0.00083 0.00048
F21 0.00008 -0.00073 -0.00148
F22 0.00015 -0.00010 -0.00049
F23 -0.00052 -0.00122 -0.00057
F24 -0.00002 0.00175 -0.00170
F25 -0.00044 -0.00212 0.00167
F26 0.00035 -0.00119 -0.00170
F27 0.00051 0.00166 0.00280
F28 -0.00208 0.00140 -0.00225
F29 0.00109 0.00258 -0.00031
F30 -0.00027 0.00046 -0.00456
F31 0.00922 -0.01447 0.01386
F32 -0.00005 -0.00180 -0.00255
F33 -0.00047 0.00062 0.00130
F34 -0.00074 0.00245 -0.00321
F35 0.00013 0.00162 0.00367
F36 -0.00415 0.00035 0.00620
Na1 -0.00205 -0.00084 0.00287
Na2 0.00073 0.00352 0.00235
Na3 0.00017 0.00138 0.00170
Na4 -0.00267 -0.00788 0.00200
Na5 -0.00023 -0.00084 -0.00123
Na6 -0.01754 0.03507 -0.07078
Na7 0.00042 -0.00026 0.00209
Si1 -0.01083 -0.01084 -0.00783
Si2 0.01174 -0.01466 0.01767
Si3 -0.00557 0.00596 0.01398
Si4 -0.00180 0.00689 0.00118
Si5 -0.00003 -0.00397 -0.00754
Si6 0.00530 -0.00264 0.01829
K1 -0.00027 -0.00092 0.00152
K2 0.00046 0.00087 -0.00252
K3 0.00023 0.00138 -0.00492

Na6 moved by 0.00005 0.00699 -0.01327; energy -51448.620482
Li1 -0.00299 0.00383 0.00162
Li2 -0.00026 0.00077 -0.00057
Li3 0.00008 0.00270 -0.00320
Li4 0.00030 -0.00129 -0.00064
Li5 0.00016 0.00143 -0.00066
Li6 -0.00098 0.00048 -0.00158
Li7 -0.00056 -0.00043 -0.00242
Li8 -0.00093 -0.00358 0.00197
O1 0.00108 0.00173 -0.00088
O2 -0.00192 -0.00142 0.00607
O3 -0.00198 -0.00196 -0.00284
F1 -0.00056 -0.00091 -0.00033
F2 -0.00021 0.00124 0.00073
F3 -0.00161 0.00193 0.00025
F4 0.00007 -0.00240 0.00269
F5 -0.00031 -0.00066 -0.00037
F6 0.00155 -0.00140 0.00241
F7 0.00090 0.00135 -0.00289
F8 0.00104 -0.00015 0.00311
F9 -0.00307 0.00252 0.00243
F10 -0.00026 0.00112 -0.00008
F11 -0.00233 -0.00094 0.00047
F12 -0.01036 0.00192 -0.01316
F13 -0.00071 0.00169 -0.00223
F14 -0.00031 -0.00072 -0.00015
F15 -0.00059 0.00016 0.00162
F16 0.00298 -0.00274 0.00048
F17 0.00051 0.00316 -0.00439
F18 0.00227 0.00203 0.00191
F19 0.00016 -0.00019 0.00164
F20 0.00018 -0.00178 0.00017
F21 0.00052 0.00097 0.00118
F22 -0.00015 -0.00010 0.00064
F23 -0.00006 0.00105 -0.00025
F24 -0.00047 -0.00123 0.00173
F25 -0.00074 0.00255 -0.00194
F26 0.00002 0.00136 0.00112
F27 -0.00003 -0.00199 -0.00100
F28 0.00263 -0.00120 0.00184
F29 -0.00126 -0.00405 0.00082
F30 -0.00016 0.00047 0.00477
F31 -0.01043 0.01508 -0.01622
F32 -0.00066 0.00171 0.00119
F33 0.00017 -0.00197 -0.00008
F34 0.00095 -0.00392 0.00386
F35 0.00009 -0.00233 -0.00253
F36 0.00391 0.00108 -0.00591
Na1 0.00182 -0.00041 -0.00451
Na2 -0.00071 -0.00445 -0.00235
Na3 0.00002 -0.00114 -0.00023
Na4 0.00258 0.00658 -0.00224
Na5 0.00031 0.00114 0.00013
Na6 0.01850 -0.03722 0.07056
Na7 0.00026 0.00093 -0.00165
Si1 0.01291 0.01587 0.00524
Si2 -0.01235 0.01345 -0.02184
Si3 0.00750 -0.00833 -0.01108
Si4 0.00306 -0.00893 -0.00094
Si5 -0.00185 0.00432 0.00260
Si6 -0.00741 0.00180 -0.01722
K1 -0.00048 0.00180 -0.00151
K2 0.00015 0.00180 0.00113
K3 -0.00011 -0.00224 0.00346

Na7 moved by 0.01500 0.00000 0.00003; energy -51448.620812
Li1 -0.00104 0.00019 -0.00003
Li2 -0.00056 0.00044 -0.00032
Li3 -0.00196 0.00368 0.00262
Li4 -0.00144 -0.00087 0.00055
Li5 0.00113 -0.00014 0.00045
Li6 -0.00092 0.00021 0.00040
Li7 0.00064 0.00054 -0.00090
Li8 0.00014 0.00055 -0.00020
O1 0.00846 0.00137 -0.00174
O2 0.00696 -0.00323 -0.00001
O3 0.00381 0.00124 0.00200
F1 -0.00149 0.00039 -0.00102
F2 -0.00031 -0.00209 -0.00016
F3 -0.00104 0.00032 -0.00139
F4 0.00211 0.00145 0.00074
F5 -0.00182 0.00082 0.00186
F6 -0.00145 -0.00174 -0.00023
F7 0.00024 0.00123 0.00156
F8 0.00527 0.00047 0.00426
F9 0.00048 0.00012 -0.00063
F10 0.00853 0.00005 -0.00294
F11 -0.00089 0.00161 0.00033
F12 -0.00031 0.00072 0.00054
F13 0.00140 -0.00043 -0.00133
F14 -0.00294 0.00152 0.00159
F15 -0.00058 -0.00024 -0.00442
F16 -0.00035 -0.00098 0.00163
F17 0.00004 -0.00012 0.00044
F18 0.00106 -0.00065 0.00221
F19 -0.00019 0.00038 0.00020
F20 -0.00012 -0.00045 0.00017
F21 -0.00054 0.00014 -0.00015
F22 0.00044 0.00025 0.00012
F23 0.00023 -0.00063 0.00010
F24 -0.00035 -0.00015 -0.00031
F25 0.00031 0.00024 -0.00127
F26 0.00232 -0.00034 -0.00016
F27 0.00121 0.00080 0.00272
F28 -0.00113 0.00115 0.00175
F29 0.00612 -0.00037 0.00283
F30 0.00058 -0.00075 -0.00008
F31 0.00077 -0.00024 -0.00013
F32 0.00103 0.00048 -0.00443
F33 0.00069 0.00184 0.00307
F34 0.00447 0.00132 0.00176
F35 0.00148 0.00013 -0.00111
F36 0.00076 0.00147 0.00020
Na1 -0.00048 -0.00143 -0.00083
Na2 0.00051 -0.00187 -0.00015
Na3 0.00308 0.00133 -0.00063
Na4 -0.00022 -0.00082 -0.00041
Na5 0.00169 0.00096 0.00219
Na6 -0.00003 -0.00100 -0.00013
Na7 -0.03620 -0.00468 -0.00104
Si1 0.00011 -0.00621 0.00492
Si2 -0.00214 0.00641 -0.00601
Si3 -0.00068 0.00089 0.01213
Si4 -0.01096 0.00583 0.00609
Si5 0.00223 -0.01040 -0.01225
Si6 -0.00769 -0.00369 -0.01323
K1 0.00843 0.00151 0.00001
K2 0.00049 0.00169 -0.00138
K3 0.00063 -0.00029 -0.00055

Na7 moved by -0.01500 0.00000 -0.00003; energy -51448.620798
Li1 0.00034 0.00076 0.00039
Li2 0.00013 0.00032 -0.00026
Li3 0.00098 -0.00190 -0.00287
Li4 0.00236 0.00102 0.00054
Li5 -0.00052 0.00010 0.00031
Li6 -0.00079 0.00022 0.00024
Li7 -0.00069 -0.00060 -0.00068
Li8 0.00152 0.00036 0.00030
O1 -0.00903 -0.00157 0.00218
O2 -0.00950 0.00007 0.00058
O3 -0.00352 -0.00176 -0.00071
F1 0.00194 -0.00040 0.00230
F2 0.00054 0.00233 0.00064
F3 0.00148 -0.00065 0.00119
F4 -0.00142 -0.00082 -0.00167
F5 0.00180 -0.00008 -0.00125
F6 0.00116 0.00079 0.00015
F7 0.00038 -0.00034 0.00056
F8 -0.00545 0.00006 -0.00350
F9 -0.00015 0.00061 0.00061
F10 -0.00904 -0.00009 0.00185
F11 0.00097 -0.00150 0.00071
F12 -0.00075 0.00088 0.00026
F13 -0.00123 0.00115 0.00114
F14 0.00262 -0.00209 -0.00029
F15 0.00199 0.00085 0.00253
F16 0.00016 0.00114 -0.00006
F17 -0.00048 -0.00076 0.00046
F18 -0.00019 0.00017 -0.00236
F19 0.00038 0.00010 0.00008
F20 -0.00011 -0.00050 0.00049
F21 0.00114 0.00011 -0.00016
F22 -0.00044 -0.00044 0.00003
F23 -0.00081 0.00046 -0.00092
F24 -0.00013 0.00068 0.00034
F25 -0.00153 0.00023 0.00115
F26 -0.00196 0.00051 -0.00044
F27 -0.00072 -0.00113 -0.00090
F28 0.00168 -0.00095 -0.00217
F29 -0.00656 -0.00082 -0.00272
F30 -0.00100 0.00168 0.00030
F31 -0.00089 -0.00040 -0.00070
F32 -0.00167 -0.00062 0.00313
F33 -0.00081 -0.00319 -0.00202
F34 -0.00418 -0.00251 -0.00115
F35 -0.00128 -0.00083 0.00222
F36 -0.00085 -0.00020 0.00001
Na1 0.00028 0.00018 -0.00084
Na2 -0.00050 0.00089 0.00016
Na3 -0.00290 -0.00111 0.00213
Na4 0.00008 -0.00058 0.00017
Na5 -0.00160 -0.00066 -0.00332
Na6 0.00080 -0.00056 -0.00009
Na7 0.03766 0.00498 0.00187
Si1 0.00209 0.01128 -0.00740
Si2 0.00129 -0.00749 0.00165
Si3 0.00241 -0.00315 -0.00915
Si4 0.01228 -0.00775 -0.00577
Si5 -0.00426 0.01076 0.00720
Si6 0.00579 0.00280 0.01441
K1 -0.00917 -0.00055 -0.00003
K2 0.00012 0.00098 -0.00001
K3 -0.00051 -0.00057 -0.00090

Na7 moved by -0.00223 0.01483 -0.00003; energy -51448.620690
Li1 -0.00030 0.00090 0.00223
Li2 -0.00013 0.00117 -0.00058
Li3 0.00250 0.00420 0.00581
Li4 0.00034 0.00320 -0.00279
Li5 0.00036 0.00069 0.00103
Li6 -0.00083 0.00194 0.00077
Li7 0.00058 0.00218 -0.00094
Li8 0.00112 0.00011 -0.00146
O1 0.00089 0.00612 -0.00117
O2 -0.00448 0.00481 -0.00284
O3 0.00077 -0.00422 0.00379
F1 0.00173 0.00003 0.00264
F2 -0.00141 -0.00317 -0.00010
F3 0.00129 0.00060 0.00135
F4 0.00035 -0.00040 -0.00274
F5 0.00049 0.00137 -0.00062
F6 -0.00224 -0.00343 -0.00031
F7 0.00213 -0.00126 -0.00123
F8 -0.00165 0.00378 -0.00220
F9 -0.00040 0.00055 -0.00083
F10 0.00164 0.00398 -0.00117
F11 0.00117 -0.00147 0.00117
F12 -0.00110 -0.00180 0.00097
F13 -0.00159 -0.00078 -0.00353
F14 0.00189 0.00108 -0.00077
F15 0.00083 0.00333 -0.00170
F16 -0.00150 -0.00073 0.00313
F17 0.00029 -0.00137 0.00176
F18 0.00086 0.00220 -0.00110
F19 0.00000 -0.00134 0.00000
F20 -0.00027 -0.00045 -0.00033
F21 0.00028 -0.00159 0.00028
F22 0.00028 -0.00130 0.00070
F23 -0.00088 -0.00083 0.00158
F24 -0.00070 -0.00072 -0.00109
F25 -0.00138 0.00139 0.00136
F26 0.00051 -0.00391 0.00042
F27 0.00046 0.00078 -0.00206
F28 0.00125 -0.00036 -0.00207
F29 -0.00402 0.00368 -0.00278
F30 0.00034 -0.00328 -0.00087
F31 -0.00004 -0.00057 -0.00221
F32 0.00163 0.00423 0.00570
F33 0.00026 0.00558 -0.00015
F34 0.00324 0.00574 0.00242
F35 -0.00058 -0.00026 0.00318
F36 0.00019 -0.00316 -0.00147
Na1 -0.00090 0.00284 -0.00070
Na2 -0.00155 0.00267 0.00017
Na3 0.00089 -0.00055 -0.00113
Na4 -0.00006 -0.00034 0.00137
Na5 0.00016 -0.00249 -0.00013
Na6 0.00027 0.00066 -0.00004
Na7 0.00110 -0.05292 -0.00806
Si1 -0.00269 0.00841 -0.01102
Si2 0.00402 0.01495 -0.00826
Si3 0.00179 -0.01265 -0.00428
Si4 0.00612 0.02011 0.00965
Si5 -0.01081 -0.00534 0.01063
Si6 -0.00208 -0.00229 0.01342
K1 -0.00109 -0.00194 -0.00043
K2 0.00033 0.00079 -0.00178
K3 0.00021 0.00089 -0.00061

Na7 moved by 0.00223 -0.01483 0.00003; energy -51448.620681
Li1 -0.00041 0.00005 -0.00187
Li2 -0.00030 -0.00041 0.00001
Li3 -0.00338 -0.00240 -0.00598
Li4 0.00059 -0.00308 0.00394
Li5 0.00025 -0.00074 -0.00027
Li6 -0.00087 -0.00151 -0.00012
Li7 -0.00064 -0.00224 -0.00064
Li8 0.00054 0.00081 0.00156
O1 -0.00129 -0.00707 0.00116
O2 0.00193 -0.00794 0.00343
O3 -0.00046 0.00369 -0.00245
F1 -0.00127 -0.00003 -0.00137
F2 0.00165 0.00340 0.00059
F3 -0.00087 -0.00094 -0.00154
F4 0.00036 0.00106 0.00180
F5 -0.00051 -0.00063 0.00121
F6 0.00194 0.00248 0.00023
F7 -0.00152 0.00215 0.00335
F8 0.00169 -0.00335 0.00284
F9 0.00072 0.00018 0.00083
F10 -0.00214 -0.00402 0.00005
F11 -0.00107 0.00160 -0.00013
F12 0.00003 0.00340 -0.00016
F13 0.00178 0.00150 0.00336
F14 -0.00223 -0.00170 0.00203
F15 0.00057 -0.00273 -0.00009
F16 0.00129 0.00091 -0.00154
F17 -0.00072 0.00049 -0.00085
F18 0.00002 -0.00269 0.00098
F19 0.00019 0.00182 0.00028
F20 0.00005 -0.00049 0.00098
F21 0.00032 0.00183 -0.00060
F22 -0.00028 0.00110 -0.00056
F23 0.00031 0.00066 -0.00242
F24 0.00021 0.00125 0.00111
F25 0.00015 -0.00093 -0.00149
F26 -0.00013 0.00411 -0.00101
F27 0.00002 -0.00113 0.00389
F28 -0.00069 0.00057 0.00167
F29 0.00356 -0.00496 0.00294
F30 -0.00077 0.00420 0.00109
F31 -0.00008 -0.00008 0.00139
F32 -0.00230 -0.00446 -0.00701
F33 -0.00056 -0.00699 0.00137
F34 -0.00251 -0.00627 -0.00183
F35 0.00079 -0.00042 -0.00206
F36 -0.00028 0.00442 0.00170
Na1 0.00069 -0.00409 -0.00097
Na2 0.00159 -0.00364 -0.00018
Na3 -0.00071 0.00082 0.00261
Na4 -0.00008 -0.00106 -0.00160
Na5 -0.00007 0.00280 -0.00096
Na6 0.00050 -0.00221 -0.00019
Na7 -0.00035 0.05377 0.00934
Si1 0.00480 -0.00338 0.00849
Si2 -0.00474 -0.01592 0.00384
Si3 0.00004 0.01049 0.00716
Si4 -0.00497 -0.02227 -0.00952
Si5 0.00892 0.00587 -0.01562
Si6 0.00009 0.00130 -0.01229
K1 0.00032 0.00281 0.00045
K2 0.00028 0.00186 0.00039
K3 -0.00008 -0.00175 -0.00085

Na7 moved by -0.00005 -0.00699 0.01327; energy -51448.620825
Li1 -0.00028 0.00186 0.00137
Li2 -0.00029 -0.00027 0.00075
Li3 0.00045 0.00435 -0.00327
Li4 0.00028 -0.00478 0.00228
Li5 0.00019 0.00079 0.00054
Li6 -0.00081 -0.00035 -0.00008
Li7 -0.00029 -0.00109 -0.00143
Li8 0.00033 -0.00116 0.00316
O1 -0.00291 -0.00449 0.00644
O2 -0.00096 -0.00641 -0.00214
O3 0.00097 0.00432 -0.00039
F1 -0.00157 0.00105 -0.00199
F2 0.00059 0.00136 0.00104
F3 -0.00155 0.00034 -0.00253
F4 0.00076 -0.00264 -0.00026
F5 0.00127 -0.00112 -0.00113
F6 0.00108 0.00113 0.00082
F7 0.00040 -0.00057 0.00080
F8 0.00112 -0.00202 0.00401
F9 -0.00113 -0.00049 -0.00272
F10 -0.00270 -0.00140 0.00432
F11 -0.00157 0.00257 0.00061
F12 0.00007 0.00236 0.00031
F13 -0.00004 -0.00044 0.00107
F14 0.00121 -0.00227 0.00296
F15 -0.00216 -0.00193 -0.00047
F16 0.00074 0.00147 0.00003
F17 -0.00062 0.00147 -0.00177
F18 0.00187 -0.00053 -0.00189
F19 0.00028 0.00061 0.00050
F20 -0.00012 -0.00118 -0.00091
F21 0.00022 0.00138 0.00028
F22 -0.00025 0.00094 -0.00093
F23 0.00040 0.00193 -0.00223
F24 -0.00041 -0.00051 0.00026
F25 0.00007 0.00164 -0.00398
F26 0.00004 0.00135 0.00204
F27 -0.00018 -0.00230 -0.00065
F28 0.00093 -0.00110 -0.00086
F29 0.00486 -0.00266 0.00649
F30 -0.00061 0.00252 0.00180
F31 0.00067 -0.00177 -0.00324
F32 -0.00358 0.00009 -0.00485
F33 0.00212 -0.00619 0.00067
F34 -0.00181 -0.00460 0.00294
F35 0.00059 0.00116 -0.00301
F36 -0.00047 0.00073 0.00057
Na1 0.00032 -0.00199 -0.00211
Na2 0.00043 -0.00146 -0.00152
Na3 -0.00106 -0.00132 0.00096
Na4 0.00005 0.00086 0.00129
Na5 0.00187 0.00223 0.00176
Na6 0.00024 -0.00143 0.00173
Na7 0.00167 0.01741 -0.02935
Si1 0.00539 -0.01062 0.00965
Si2 -0.00397 -0.01033 -0.00283
Si3 0.01055 0.00183 0.01749
Si4 0.00335 -0.00285 -0.00941
Si5 -0.00605 0.01502 -0.00038
Si6 -0.00945 0.00929 0.00784
K1 -0.00098 0.00112 -0.00330
K2 0.00003 0.00016 0.00226
K3 0.00021 -0.00114 0.00055

Na7 moved by 0.00005 0.00699 -0.01327; energy -51448.620820
Li1 -0.00043 -0.00092 -0.00101
Li2 -0.00015 0.00102 -0.00134
Li3 -0.00140 -0.00258 0.00299
Li4 0.00065 0.00485 -0.00117
Li5 0.00042 -0.00084 0.00021
Li6 -0.00089 0.00078 0.00072
Li7 0.00024 0.00103 -0.00015
Li8 0.00132 0.00208 -0.00305
O1 0.00232 0.00436 -0.00596
O2 -0.00154 0.00325 0.00300
O3 -0.00068 -0.00488 0.00167
F1 0.00203 -0.00106 0.00326
F2 -0.00035 -0.00114 -0.00055
F3 0.00196 -0.00069 0.00233
F4 -0.00005 0.00327 -0.00065
F5 -0.00130 0.00187 0.00172
F6 -0.00137 -0.00208 -0.00091
F7 0.00022 0.00145 0.00130
F8 -0.00091 0.00236 -0.00344
F9 0.00145 0.00121 0.00271
F10 0.00246 0.00172 -0.00540
F11 0.00168 -0.00246 0.00041
F12 -0.00114 -0.00077 0.00049
F13 0.00021 0.00116 -0.00128
F14 -0.00153 0.00167 -0.00173
F15 0.00353 0.00250 -0.00132
F16 -0.00094 -0.00130 0.00153
F17 0.00019 -0.00236 0.00267
F18 -0.00097 0.00002 0.00176
F19 -0.00009 -0.00012 -0.00021
F20 -0.00011 0.00024 0.00157
F21 0.00038 -0.00114 -0.00058
F22 0.00025 -0.00112 0.00108
F23 -0.00096 -0.00208 0.00140
F24 -0.00008 0.00104 -0.00022
F25 -0.00130 -0.00117 0.00383
F26 0.00034 -0.00118 -0.00261
F27 0.00067 0.00198 0.00246
F28 -0.00038 0.00131 0.00047
F29 -0.00575 0.00174 -0.00674
F30 0.00019 -0.00158 -0.00159
F31 -0.00078 0.00111 0.00240
F32 0.00292 -0.00031 0.00363
F33 -0.00223 0.00489 0.00027
F34 0.00214 0.00338 -0.00229
F35 -0.00038 -0.00187 0.00413
F36 0.00038 0.00052 -0.00036
Na1 -0.00052 0.00073 0.00045
Na2 -0.00042 0.00051 0.00152
Na3 0.00123 0.00156 0.00050
Na4 -0.00019 -0.00226 -0.00152
Na5 -0.00181 -0.00195 -0.00286
Na6 0.00052 -0.00011 -0.00194
Na7 -0.00057 -0.01754 0.03021
Si1 -0.00333 0.01576 -0.01216
Si2 0.00321 0.00930 -0.00147
Si3 -0.00859 -0.00396 -0.01442
Si4 -0.00210 0.00101 0.00973
Si5 0.00414 -0.01468 -0.00446
Si6 0.00739 -0.01009 -0.00675
K1 0.00022 -0.00025 0.00333
K2 0.00059 0.00250 -0.00366
K3 -0.00008 0.00029 -0.00199

Si1 moved by 0.01500 0.00000 0.00003; energy -51448.616938
Li1 -0.00171 -0.00047 0.00007
Li2 -0.00320 -0.00223 -0.00358
Li3 0.00077 0.00018 0.00358
Li4 0.00013 0.00029 -0.00101
Li5 0.00087 0.00006 0.00010
Li6 0.00093 0.00124 0.00308
Li7 0.00245 -0.00102 -0.00160
Li8 -0.01346 0.00766 -0.00498
O1 0.00037 0.00120 -0.00010
O2 -0.00007 -0.00203 0.00005
O3 0.14616 0.06393 0.05995
F1 0.08230 0.01628 0.02025
F2 0.00074 0.00276 0.00084
F3 -0.00374 0.00118 -0.00156
F4 0.00178 0.00130 -0.00122
F5 -0.00648 -0.00371 0.00200
F6 -0.01130 -0.00065 -0.00199
F7 -0.00052 -0.00201 0.00131
F8 0.00252 -0.00002 0.00129
F9 -0.00192 -0.00042 -0.00017
F10 0.00084 0.00067 -0.00025
F11 0.10512 -0.03126 -0.04482
F12 -0.01383 -0.00944 -0.00001
F13 0.00166 0.00036 0.00069
F14 -0.00264 -0.00132 0.00031
F15 -0.00108 0.00046 -0.00035
F16 -0.02538 0.00398 0.00554
F17 0.05286 -0.01103 0.00661
F18 0.00183 0.00062 -0.00120
F19 0.00038 0.00158 0.00206
F20 0.00321 -0.00032 -0.00019
F21 -0.00129 -0.00104 -0.00132
F22 -0.00117 0.00030 0.00105
F23 0.00408 -0.00063 0.00180
F24 -0.00181 0.00007 -0.00150
F25 -0.00382 -0.00420 0.00539
F26 0.00174 -0.00012 0.00031
F27 -0.00160 0.00139 0.00074
F28 0.00105 0.00034 -0.00020
F29 0.05227 -0.00447 0.00444
F30 -0.00557 -0.00809 -0.01668
F31 0.00123 0.00023 -0.00045
F32 -0.00152 -0.00044 -0.00014
F33 -0.00565 0.00398 0.00054
F34 -0.01065 0.00732 -0.01157
F35 0.09631 -0.03586 -0.05173
F36 0.00460 -0.00038 0.00067
Na1 -0.01396 -0.00400 -0.00339
Na2 0.00061 0.00273 0.00055
Na3 -0.00015 0.00049 0.00204
Na4 0.00085 -0.00012 0.00035
Na5 -0.00949 0.01124 -0.00072
Na6 -0.00197 0.01099 -0.00739
Na7 -0.00067 -0.00362 0.00309
Si1 -0.55356 -0.02053 0.01078
Si2 0.08113 0.01570 0.03539
Si3 0.00912 0.00157 -0.00154
Si4 -0.00501 -0.00293 -0.00104
Si5 0.00880 -0.00178 -0.00413
Si6 -0.00619 -0.00278 0.00054
K1 0.01154 0.00906 -0.01172
K2 0.02063 0.00006 -0.00120
K3 0.01039 -0.01233 0.00232

Si1 moved by -0.01500 0.00000 -0.00003; energy -51448.616903
Li1 0.00100 0.00141 0.00028
Li2 0.00276 0.00301 0.00302
Li3 -0.00172 0.00161 -0.00379
Li4 0.00078 -0.00015 0.00211
Li5 -0.00025 -0.00011 0.00066
Li6 -0.00264 -0.00080 -0.00243
Li7 -0.00249 0.00098 0.00004
Li8 0.01503 -0.00675 0.00521
O1 -0.00093 -0.00133 0.00058
O2 -0.00244 -0.00114 0.00048
O3 -0.13616 -0.05668 -0.05171
F1 -0.08958 -0.02094 -0.02369
F2 -0.00052 -0.00253 -0.00035
F3 0.00417 -0.00153 0.00138
F4 -0.00107 -0.00067 0.00030
F5 0.00644 0.00447 -0.00139
F6 0.01097 -0.00034 0.00186
F7 0.00113 0.00290 0.00081
F8 -0.00231 0.00035 -0.00074
F9 0.00224 0.00114 0.00016
F10 -0.00102 -0.00029 -0.00080
F11 -0.11112 0.03552 0.05211
F12 0.01286 0.01108 0.00076
F13 -0.00148 0.00036 -0.00087
F14 0.00230 0.00074 0.00093
F15 0.00247 0.00015 -0.00147
F16 0.02522 -0.00390 -0.00409
F17 -0.05306 0.00943 -0.00506
F18 -0.00094 -0.00108 0.00104
F19 -0.00020 -0.00110 -0.00178
F20 -0.00344 -0.00064 0.00083
F21 0.00189 0.00127 0.00101
F22 0.00120 -0.00049 -0.00090
F23 -0.00466 0.00046 -0.00266
F24 0.00133 0.00045 0.00152
F25 0.00262 0.00466 -0.00549
F26 -0.00137 0.00030 -0.00091
F27 0.00211 -0.00171 0.00110
F28 -0.00050 -0.00013 -0.00020
F29 -0.05270 0.00446 -0.00496
F30 0.00516 0.00903 0.01697
F31 -0.00133 -0.00087 -0.00039
F32 0.00081 0.00034 -0.00120
F33 0.00534 -0.00524 0.00068
F34 0.01086 -0.00880 0.01213
F35 -0.09288 0.03218 0.04780
F36 -0.00469 0.00168 -0.00045
Na1 0.01376 0.00274 0.00173
Na2 -0.00060 -0.00369 -0.00054
Na3 0.00036 -0.00024 -0.00056
Na4 -0.00100 -0.00128 -0.00058
Na5 0.00967 -0.01092 -0.00036
Na6 0.00264 -0.01247 0.00713
Na7 0.00129 0.00428 -0.00265
Si1 0.55631 0.01996 -0.01687
Si2 -0.08162 -0.01614 -0.03914
Si3 -0.00729 -0.00379 0.00445
Si4 0.00624 0.00095 0.00134
Si5 -0.01073 0.00209 -0.00083
Si6 0.00414 0.00184 0.00061
K1 -0.01230 -0.00825 0.01188
K2 -0.02001 0.00254 -0.00031
K3 -0.01025 0.01160 -0.00381

Si1 moved by -0.00223 0.01483 -0.00003; energy -51448.616922
Li1 -0.00140 0.00768 0.00107
Li2 -0.00037 0.00279 0.00743
Li3 -0.00056 -0.00028 0.00064
Li4 -0.00003 -0.00027 0.00263
Li5 0.00062 0.00160 0.00366
Li6 -0.00086 0.00182 0.00434
Li7 -0.00048 0.00228 0.00266
Li8 0.00986 -0.02079 -0.01120
O1 -0.00112 -0.01128 0.00138
O2 -0.00134 -0.00176 0.00430
O3 0.04414 0.08992 0.03219
F1 0.00488 0.06299 0.00775
F2 0.00011 -0.00634 -0.00165
F3 0.00105 0.00125 0.00181
F4 0.00069 0.00028 0.00016
F5 -0.00278 -0.00428 0.00014
F6 0.00131 0.00133 -0.00254
F7 0.00092 -0.00738 0.00034
F8 0.00040 0.00122 0.01006
F9 0.00094 -0.00001 0.00333
F10 0.00119 -0.00748 -0.00003
F11 -0.05347 0.07754 0.03732
F12 -0.00332 -0.00293 -0.00163
F13 0.00192 -0.00812 0.00120
F14 -0.00068 -0.00391 0.00211
F15 -0.00002 0.00030 0.00108
F16 -0.00924 0.00829 0.00544
F17 -0.02085 0.09718 -0.03551
F18 -0.00039 -0.00443 0.00803
F19 0.00053 -0.00107 -0.00512
F20 -0.00023 -0.00685 -0.00542
F21 0.00017 -0.00151 -0.00222
F22 0.00120 -0.00117 -0.00454
F23 -0.00131 0.00352 -0.00426
F24 -0.00073 -0.00071 -0.00251
F25 -0.00345 0.00405 0.00333
F26 0.00027 -0.00447 -0.00248
F27 0.00133 -0.00518 0.00045
F28 0.00099 -0.00188 0.00160
F29 -0.01541 0.12177 -0.04920
F30 -0.00224 -0.00287 -0.00848
F31 -0.00052 -0.00484 0.00377
F32 0.00012 0.00080 0.00165
F33 0.00439 -0.00522 0.00200
F34 -0.00234 0.01368 -0.00818
F35 -0.04512 0.08231 0.04190
F36 0.00235 -0.01455 -0.00568
Na1 -0.00002 0.00558 0.01495
Na2 0.00055 0.00444 0.00117
Na3 0.00048 -0.00047 -0.00140
Na4 0.00038 0.00323 0.00101
Na5 0.01072 0.02705 0.00749
Na6 0.01385 0.01419 -0.00518
Na7 -0.00813 0.00550 -0.01253
Si1 0.06378 -0.55303 -0.03561
Si2 0.02307 -0.00923 0.01602
Si3 0.00098 -0.00210 -0.00684
Si4 -0.00309 0.02942 0.00511
Si5 -0.00246 0.01974 -0.00480
Si6 -0.00148 0.00486 -0.01497
K1 0.00711 -0.00838 -0.00570
K2 -0.00324 -0.00334 0.00204
K3 -0.01381 0.00944 -0.00393

Si1 moved by 0.00223 -0.01483 0.00003; energy -51448.616830
Li1 0.00070 -0.00674 -0.00074
Li2 -0.00005 -0.00199 -0.00802
Li3 -0.00038 0.00208 -0.00089
Li4 0.00095 0.00041 -0.00150
Li5 -0.00001 -0.00165 -0.00293
Li6 -0.00085 -0.00138 -0.00369
Li7 0.00041 -0.00235 -0.00423
Li8 -0.00820 0.02158 0.01136
O1 0.00049 0.01112 -0.00091
O2 -0.00121 -0.00141 -0.00376
O3 -0.04186 -0.09011 -0.02975
F1 -0.00496 -0.06318 -0.00676
F2 0.00016 0.00658 0.00211
F3 -0.00064 -0.00157 -0.00201
F4 0.00001 0.00035 -0.00107
F5 0.00275 0.00500 0.00047
F6 -0.00163 -0.00227 0.00247
F7 -0.00033 0.00826 0.00178
F8 -0.00019 -0.00090 -0.00954
F9 -0.00062 0.00076 -0.00332
F10 -0.00137 0.00788 -0.00104
F11 0.05058 -0.07642 -0.03357
F12 0.00228 0.00464 0.00240
F13 -0.00174 0.00884 -0.00139
F14 0.00034 0.00329 -0.00087
F15 0.00140 0.00030 -0.00288
F16 0.00906 -0.00813 -0.00386
F17 0.01879 -0.09060 0.02963
F18 0.00128 0.00396 -0.00817
F19 -0.00034 0.00156 0.00541
F20 0.00001 0.00592 0.00613
F21 0.00043 0.00175 0.00190
F22 -0.00120 0.00096 0.00467
F23 0.00074 -0.00370 0.00340
F24 0.00024 0.00123 0.00255
F25 0.00222 -0.00354 -0.00348
F26 0.00010 0.00464 0.00183
F27 -0.00087 0.00486 0.00139
F28 -0.00043 0.00209 -0.00199
F29 0.01595 -0.13480 0.05843
F30 0.00181 0.00386 0.00877
F31 0.00041 0.00419 -0.00456
F32 -0.00084 -0.00091 -0.00302
F33 -0.00475 0.00386 -0.00078
F34 0.00255 -0.01522 0.00884
F35 0.04790 -0.08413 -0.04406
F36 -0.00242 0.01569 0.00582
Na1 -0.00019 -0.00688 -0.01646
Na2 -0.00052 -0.00541 -0.00115
Na3 -0.00030 0.00072 0.00290
Na4 -0.00051 -0.00463 -0.00126
Na5 -0.01087 -0.02712 -0.00872
Na6 -0.01290 -0.01563 0.00485
Na7 0.00884 -0.00485 0.01307
Si1 -0.06169 0.56244 0.03083
Si2 -0.02376 0.00815 -0.02039
Si3 0.00089 -0.00017 0.00978
Si4 0.00427 -0.03133 -0.00467
Si5 0.00064 -0.01930 -0.00015
Si6 -0.00053 -0.00578 0.01606
K1 -0.00785 0.00935 0.00568
K2 0.00387 0.00604 -0.00343
K3 0.01379 -0.01027 0.00243

Si1 moved by -0.00005 -0.00699 0.01327; energy -51448.616953
Li1 0.00016 -0.00189 -0.00118
Li2 -0.00025 0.00588 0.00409
Li3 0.00011 0.00059 0.00504
Li4 -0.00117 0.00093 0.00551
Li5 0.00044 0.00021 0.00293
Li6 -0.00111 0.00229 0.00302
Li7 -0.00025 0.00269 0.00144
Li8 -0.00785 -0.00052 0.03808
O1 -0.00162 0.00597 0.00172
O2 -0.00232 0.00337 -0.00814
O3 0.01921 -0.01455 0.06305
F1 0.01088 -0.02151 0.05716
F2 -0.00047 0.00048 0.00175
F3 -0.00111 0.00213 -0.00426
F4 0.00001 0.00119 -0.00493
F5 -0.00063 -0.00009 0.00372
F6 0.00113 -0.00342 -0.00009
F7 0.00007 0.00310 0.00374
F8 -0.00167 0.00223 -0.01610
F9 0.00044 0.00343 -0.00215
F10 -0.00133 0.00621 -0.00184
F11 -0.03063 -0.00885 0.07240
F12 -0.00567 -0.00652 0.00334
F13 -0.00025 0.00399 0.00254
F14 0.00124 0.00240 0.00204
F15 0.00253 0.00345 -0.00641
F16 -0.00404 0.00037 0.00797
F17 0.01057 -0.06627 0.08158
F18 0.00168 0.01001 -0.01152
F19 0.00038 -0.00264 -0.00374
F20 -0.00088 -0.00322 0.00108
F21 0.00001 -0.00128 -0.00274
F22 0.00161 -0.00283 -0.00310
F23 0.00033 -0.00367 -0.01013
F24 -0.00038 -0.00031 -0.00216
F25 0.00835 0.00619 -0.00957
F26 -0.00033 0.00089 -0.00155
F27 0.00098 0.00045 0.00443
F28 0.00017 0.00193 -0.00458
F29 0.01040 -0.11299 0.11056
F30 -0.00047 -0.00190 -0.00075
F31 0.00072 0.00499 -0.00522
F32 -0.00033 0.00059 -0.00597
F33 -0.00317 0.00263 0.00532
F34 -0.00305 -0.00594 -0.00043
F35 -0.03231 -0.00201 0.08636
F36 -0.00090 0.00587 0.00656
Na1 0.00037 0.01124 0.00504
Na2 -0.00020 -0.00052 0.00042
Na3 0.00099 -0.00096 0.00747
Na4 -0.00044 -0.00225 0.00010
Na5 -0.00480 -0.00626 -0.01708
Na6 -0.01314 -0.01478 -0.00700
Na7 0.00988 -0.00976 0.01283
Si1 0.02620 0.24040 -0.49287
Si2 0.01593 0.01430 -0.00170
Si3 -0.00287 -0.01400 0.01990
Si4 0.00443 -0.01412 -0.00472
Si5 0.00097 -0.00791 -0.01308
Si6 -0.00043 -0.01369 0.02791
K1 -0.01527 -0.00386 0.00639
K2 -0.00240 0.00508 -0.00325
K3 0.01136 -0.00697 -0.00935

Si1 moved by 0.00005 0.00699 -0.01327; energy -51448.617018
Li1 -0.00087 0.00286 0.00155
Li2 -0.00018 -0.00513 -0.00464
Li3 -0.00103 0.00123 -0.00528
Li4 0.00211 -0.00082 -0.00442
Li5 0.00017 -0.00023 -0.00217
Li6 -0.00059 -0.00186 -0.00238
Li7 0.00020 -0.00277 -0.00304
Li8 0.00966 0.00146 -0.03861
O1 0.00101 -0.00612 -0.00121
O2 -0.00025 -0.00655 0.00866
O3 -0.02045 0.01323 -0.06293
F1 -0.00984 0.02180 -0.05544
F2 0.00072 -0.00021 -0.00126
F3 0.00154 -0.00247 0.00407
F4 0.00068 -0.00060 0.00400
F5 0.00058 0.00081 -0.00311
F6 -0.00145 0.00245 0.00004
F7 0.00053 -0.00222 -0.00163
F8 0.00187 -0.00190 0.01651
F9 -0.00015 -0.00271 0.00212
F10 0.00113 -0.00578 0.00081
F11 0.02983 0.00972 -0.07108
F12 0.00467 0.00822 -0.00255
F13 0.00043 -0.00327 -0.00272
F14 -0.00156 -0.00300 -0.00077
F15 -0.00115 -0.00285 0.00460
F16 0.00390 -0.00021 -0.00639
F17 -0.01347 0.07693 -0.09035
F18 -0.00080 -0.01055 0.01139
F19 -0.00019 0.00312 0.00403
F20 0.00065 0.00225 -0.00045
F21 0.00060 0.00154 0.00243
F22 -0.00162 0.00264 0.00323
F23 -0.00092 0.00356 0.00936
F24 -0.00011 0.00082 0.00218
F25 -0.00968 -0.00574 0.00949
F26 0.00069 -0.00070 0.00095
F27 -0.00050 -0.00080 -0.00261
F28 0.00041 -0.00175 0.00415
F29 -0.00947 0.09714 -0.10080
F30 0.00005 0.00285 0.00107
F31 -0.00082 -0.00566 0.00437
F32 -0.00039 -0.00068 0.00463
F33 0.00285 -0.00399 -0.00407
F34 0.00323 0.00436 0.00115
F35 0.03416 -0.00020 -0.08670
F36 0.00081 -0.00458 -0.00638
Na1 -0.00058 -0.01242 -0.00676
Na2 0.00022 -0.00046 -0.00042
Na3 -0.00082 0.00119 -0.00601
Na4 0.00031 0.00087 -0.00032
Na5 0.00486 0.00662 0.01587
Na6 0.01402 0.01338 0.00685
Na7 -0.00913 0.01032 -0.01233
Si1 -0.02268 -0.23149 0.49329
Si2 -0.01668 -0.01523 -0.00291
Si3 0.00480 0.01179 -0.01699
Si4 -0.00319 0.01208 0.00499
Si5 -0.00284 0.00837 0.00808
Si6 -0.00155 0.01289 -0.02668
K1 0.01436 0.00475 -0.00639
K2 0.00303 -0.00243 0.00191
K3 -0.01128 0.00610 0.00797

Si2 moved by 0.01500 0.00000 0.00003; energy -51448.616485
Li1 0.00046 0.00031 0.00020
Li2 0.00159 0.00194 0.00173
Li3 -0.01098 0.00177 -0.00243
Li4 0.00063 -0.00066 0.00020
Li5 0.00254 -0.00053 0.00617
Li6 -0.00936 -0.00219 -0.00659
Li7 0.00734 0.01852 0.01054
Li8 0.00112 0.00020 0.00487
O1 0.00181 0.00216 -0.00059
O2 0.00116 -0.00253 0.00088
O3 0.19064 0.02292 0.07936
F1 -0.00890 -0.00194 -0.00106
F2 -0.00856 -0.00691 0.00243
F3 0.00098 -0.00025 0.00080
F4 -0.00110 -0.00207 0.00260
F5 -0.00007 0.00083 0.00042
F6 0.11511 0.00858 0.04071
F7 0.00204 -0.00069 0.00163
F8 -0.00215 -0.00064 0.00118
F9 0.00180 0.00080 0.00116
F10 -0.00119 -0.00156 -0.00099
F11 -0.02990 0.00263 0.00673
F12 0.05194 0.01464 -0.00580
F13 -0.00184 0.00003 0.00014
F14 0.00081 0.00068 0.00106
F15 0.00285 0.00159 -0.00200
F16 0.10449 -0.04237 -0.06548
F17 -0.01490 0.00358 -0.01286
F18 -0.00003 0.00034 -0.00087
F19 -0.00934 -0.00252 -0.00524
F20 -0.00112 -0.00137 -0.00120
F21 0.00594 -0.00183 -0.00209
F22 0.00026 0.00137 0.00279
F23 -0.00130 -0.00098 -0.00227
F24 0.00608 -0.00049 -0.00413
F25 0.00245 0.00110 -0.00165
F26 -0.00339 0.00293 -0.00088
F27 0.00142 0.00002 0.00155
F28 -0.00245 0.00100 -0.00023
F29 -0.01140 -0.01749 0.00183
F30 0.05874 -0.00835 -0.01498
F31 -0.00045 0.00014 -0.00083
F32 0.00082 0.00037 -0.00068
F33 0.00296 0.00290 0.00041
F34 0.05047 0.00720 -0.00310
F35 -0.00042 -0.01340 -0.01720
F36 -0.00581 0.00847 0.00114
Na1 0.02683 -0.00782 -0.01026
Na2 -0.00633 -0.00427 0.00194
Na3 0.00105 0.00073 0.00146
Na4 -0.00152 -0.00098 -0.00046
Na5 0.00242 0.00232 0.00020
Na6 -0.00614 -0.01064 0.00831
Na7 -0.00135 0.00450 -0.00164
Si1 0.08215 0.03842 0.03608
Si2 -0.61148 -0.00148 -0.03583
Si3 -0.00567 -0.00294 0.00141
Si4 0.01269 -0.00285 -0.00160
Si5 -0.00532 -0.00251 -0.00286
Si6 0.00213 0.00154 -0.00078
K1 0.01118 -0.01554 0.00317
K2 -0.00339 -0.00216 -0.00659
K3 0.01077 0.00541 -0.00997

Si2 moved by -0.01500 0.00000 -0.00003; energy -51448.616464
Li1 -0.00116 0.00063 0.00015
Li2 -0.00201 -0.00118 -0.00230
Li3 0.01005 0.00005 0.00205
Li4 0.00031 0.00079 0.00091
Li5 -0.00195 0.00048 -0.00540
Li6 0.00764 0.00261 0.00719
Li7 -0.00737 -0.01846 -0.01200
Li8 0.00054 0.00072 -0.00480
O1 -0.00245 -0.00234 0.00108
O2 -0.00374 -0.00066 -0.00031
O3 -0.20952 -0.02695 -0.09018
F1 0.00938 0.00196 0.00239
F2 0.00878 0.00709 -0.00194
F3 -0.00055 -0.00009 -0.00099
F4 0.00177 0.00269 -0.00353
F5 0.00005 -0.00008 0.00018
F6 -0.10424 -0.00743 -0.03331
F7 -0.00146 0.00163 0.00048
F8 0.00234 0.00098 -0.00070
F9 -0.00148 -0.00007 -0.00118
F10 0.00100 0.00196 -0.00007
F11 0.02987 -0.00243 -0.00553
F12 -0.05334 -0.01411 0.00708
F13 0.00203 0.00067 -0.00032
F14 -0.00112 -0.00127 0.00020
F15 -0.00144 -0.00100 0.00019
F16 -0.10154 0.03939 0.06157
F17 0.01441 -0.00441 0.01372
F18 0.00091 -0.00082 0.00074
F19 0.00955 0.00300 0.00549
F20 0.00090 0.00043 0.00185
F21 -0.00529 0.00208 0.00179
F22 -0.00028 -0.00155 -0.00262
F23 0.00072 0.00081 0.00145
F24 -0.00653 0.00102 0.00417
F25 -0.00370 -0.00063 0.00151
F26 0.00373 -0.00277 0.00025
F27 -0.00094 -0.00036 0.00027
F28 0.00300 -0.00079 -0.00019
F29 0.01125 0.01613 -0.00129
F30 -0.06005 0.01040 0.01700
F31 0.00033 -0.00079 0.00000
F32 -0.00153 -0.00049 -0.00067
F33 -0.00325 -0.00429 0.00079
F34 -0.05005 -0.00734 0.00293
F35 0.00065 0.01274 0.01839
F36 0.00572 -0.00728 -0.00093
Na1 -0.02727 0.00674 0.00881
Na2 0.00638 0.00324 -0.00195
Na3 -0.00088 -0.00048 0.00002
Na4 0.00138 -0.00042 0.00023
Na5 -0.00236 -0.00204 -0.00132
Na6 0.00703 0.00913 -0.00856
Na7 0.00209 -0.00380 0.00211
Si1 -0.08060 -0.03365 -0.03933
Si2 0.61726 0.00351 0.04053
Si3 0.00752 0.00073 0.00152
Si4 -0.01141 0.00097 0.00193
Si5 0.00344 0.00294 -0.00209
Si6 -0.00408 -0.00244 0.00195
K1 -0.01194 0.01625 -0.00311
K2 0.00400 0.00482 0.00520
K3 -0.01068 -0.00621 0.00841

Si2 moved by -0.00223 0.01483 -0.00003; energy -51448.617070
Li1 -0.00007 0.00152 -0.00131
Li2 -0.00080 0.00068 0.00217
Li3 0.00215 -0.01075 -0.02236
Li4 -0.00009 0.00347 0.00333
Li5 0.00013 -0.00237 0.00029
Li6 0.00162 0.00198 0.01484
Li7 0.00869 -0.00220 0.00611
Li8 0.00100 0.00025 0.00103
O1 -0.00228 -0.01180 0.00124
O2 -0.00354 -0.00425 0.00967
O3 -0.00337 0.05872 0.00214
F1 0.00230 0.00113 -0.00119
F2 -0.00459 -0.00379 -0.00008
F3 0.00053 -0.00088 0.00078
F4 0.00012 0.00553 0.00065
F5 0.00095 -0.00521 -0.00094
F6 -0.00535 0.05583 0.00117
F7 0.00350 -0.01279 0.00308
F8 -0.00062 0.00033 0.00517
F9 0.00081 0.00219 0.00722
F10 0.00050 -0.00549 -0.00173
F11 0.00239 0.00410 0.00107
F12 0.00934 0.14174 -0.03607
F13 0.00006 -0.00327 0.00147
F14 0.00074 -0.00850 0.00078
F15 0.00046 -0.00440 0.00661
F16 -0.05320 0.08584 0.05163
F17 -0.00131 0.00377 -0.00213
F18 -0.00052 -0.00153 0.00173
F19 0.00087 0.00253 -0.00184
F20 -0.00010 -0.00098 -0.00048
F21 -0.00338 -0.00591 -0.00816
F22 0.00122 -0.00237 -0.00598
F23 -0.00043 -0.00157 -0.00258
F24 -0.00208 0.00650 -0.00104
F25 -0.00079 0.00048 0.00144
F26 0.00271 -0.00527 -0.00059
F27 0.00018 -0.00487 -0.00011
F28 0.00029 0.00115 0.00195
F29 -0.00168 0.00406 -0.00428
F30 -0.02146 0.06472 0.02173
F31 0.00022 0.00030 0.00420
F32 -0.00077 -0.00456 -0.00114
F33 0.00185 -0.01711 -0.00491
F34 -0.00134 0.11186 -0.03023
F35 -0.00153 0.00300 0.00092
F36 0.00426 -0.00376 0.00132
Na1 -0.01189 -0.00749 -0.00001
Na2 -0.00434 0.02359 0.00597
Na3 0.00044 0.00435 0.00206
Na4 -0.00028 0.00014 -0.00237
Na5 -0.00010 0.00399 0.00079
Na6 -0.00978 -0.00144 -0.01834
Na7 0.00745 0.01615 -0.00173
Si1 0.00463 -0.00905 0.00638
Si2 0.08661 -0.52796 0.00547
Si3 0.00071 0.00493 -0.01072
Si4 0.00091 0.01865 -0.00124
Si5 -0.00504 0.03477 0.00133
Si6 0.00298 -0.00515 -0.01233
K1 -0.01767 0.00928 -0.00398
K2 0.00018 0.00499 0.00983
K3 0.00742 -0.00786 -0.00773

Si2 moved by 0.00223 -0.01483 0.00003; energy -51448.617097
Li1 -0.00065 -0.00058 0.00165
Li2 0.00037 0.00008 -0.00276
Li3 -0.00309 0.01264 0.02219
Li4 0.00101 -0.00334 -0.00221
Li5 0.00046 0.00233 0.00043
Li6 -0.00334 -0.00159 -0.01419
Li7 -0.00869 0.00203 -0.00766
Li8 0.00066 0.00067 -0.00090
O1 0.00172 0.01168 -0.00075
O2 0.00101 0.00107 -0.00914
O3 0.00648 -0.05881 0.00074
F1 -0.00184 -0.00118 0.00247
F2 0.00482 0.00406 0.00056
F3 -0.00011 0.00054 -0.00100
F4 0.00058 -0.00492 -0.00155
F5 -0.00101 0.00595 0.00158
F6 0.00357 -0.05705 -0.00216
F7 -0.00291 0.01367 -0.00093
F8 0.00083 -0.00002 -0.00467
F9 -0.00050 -0.00145 -0.00723
F10 -0.00068 0.00590 0.00068
F11 -0.00238 -0.00403 -0.00004
F12 -0.00757 -0.12646 0.03027
F13 0.00014 0.00399 -0.00164
F14 -0.00109 0.00790 0.00047
F15 0.00093 0.00501 -0.00844
F16 0.05587 -0.08661 -0.05375
F17 0.00082 -0.00462 0.00295
F18 0.00141 0.00105 -0.00187
F19 -0.00066 -0.00201 0.00216
F20 -0.00012 0.00004 0.00115
F21 0.00395 0.00616 0.00778
F22 -0.00122 0.00220 0.00614
F23 -0.00015 0.00141 0.00174
F24 0.00159 -0.00598 0.00112
F25 -0.00043 0.00000 -0.00160
F26 -0.00232 0.00545 -0.00004
F27 0.00032 0.00455 0.00198
F28 0.00027 -0.00095 -0.00235
F29 0.00152 -0.00566 0.00483
F30 0.01930 -0.06208 -0.01844
F31 -0.00032 -0.00095 -0.00502
F32 0.00006 0.00444 -0.00024
F33 -0.00218 0.01591 0.00621
F34 0.00017 -0.12470 0.03835
F35 0.00174 -0.00378 0.00014
F36 -0.00429 0.00504 -0.00110
Na1 0.01164 0.00614 -0.00163
Na2 0.00432 -0.02426 -0.00588
Na3 -0.00025 -0.00409 -0.00056
Na4 0.00015 -0.00154 0.00211
Na5 0.00019 -0.00368 -0.00191
Na6 0.01049 -0.00017 0.01795
Na7 -0.00683 -0.01556 0.00224
Si1 -0.00246 0.01436 -0.00883
Si2 -0.09128 0.52358 -0.01089
Si3 0.00114 -0.00718 0.01373
Si4 0.00025 -0.02065 0.00155
Si5 0.00317 -0.03446 -0.00637
Si6 -0.00500 0.00428 0.01347
K1 0.01713 -0.00842 0.00404
K2 0.00044 -0.00228 -0.01125
K3 -0.00730 0.00693 0.00629

Si2 moved by -0.00005 -0.00699 0.01327; energy -51448.616811
Li1 -0.00044 -0.00059 0.00384
Li2 -0.00042 0.00291 0.00297
Li3 -0.00247 -0.00862 0.03375
Li4 -0.00037 0.00132 0.00134
Li5 0.00380 0.00026 0.00555
Li6 -0.00066 0.01006 0.01103
Li7 0.00326 0.01138 -0.00473
Li8 0.00169 0.00051 0.00559
O1 -0.00125 0.00465 0.00344
O2 -0.00048 0.00667 -0.01140
O3 0.05991 -0.01821 0.08529
F1 0.00056 -0.00311 0.00130
F2 0.00234 0.00090 0.00535
F3 -0.00025 0.00192 -0.00545
F4 0.00488 0.00443 -0.00752
F5 -0.00013 0.00191 -0.00006
F6 0.03124 -0.02218 0.06451
F7 -0.00284 0.01159 -0.00012
F8 0.00215 0.00264 -0.00222
F9 -0.00087 0.00157 -0.00978
F10 -0.00022 0.00254 0.00185
F11 -0.01200 -0.00128 0.00799
F12 -0.01450 -0.08821 0.07614
F13 0.00039 0.00291 0.00026
F14 0.00036 0.00351 0.00315
F15 0.00051 0.00733 -0.00913
F16 -0.04031 0.00435 0.09544
F17 -0.00204 -0.00153 -0.00267
F18 0.00175 0.00326 -0.00380
F19 -0.00221 -0.00310 -0.00202
F20 -0.00072 -0.00139 -0.00322
F21 -0.00163 -0.00667 0.00174
F22 0.00125 -0.00422 -0.00469
F23 -0.00038 -0.00148 -0.00272
F24 -0.00324 -0.00202 -0.01170
F25 0.00029 0.00326 -0.00890
F26 0.00247 -0.00166 0.00465
F27 -0.00089 0.00144 -0.00044
F28 0.00071 0.00166 -0.00398
F29 -0.00166 -0.01385 0.00828
F30 -0.01140 -0.01246 0.06514
F31 -0.00063 0.00151 -0.00864
F32 -0.00031 0.00271 -0.00307
F33 -0.00193 0.00233 0.00704
F34 -0.00752 -0.10193 0.08731
F35 -0.00161 -0.00644 -0.00520
F36 -0.00432 0.00689 0.00401
Na1 -0.00447 0.00290 -0.01202
Na2 0.00412 -0.00602 -0.01328
Na3 0.00040 -0.00048 0.00156
Na4 -0.00017 -0.00283 0.00698
Na5 0.00011 0.00090 -0.00050
Na6 0.01414 -0.01314 0.02034
Na7 -0.00629 -0.01340 -0.00252
Si1 0.02629 0.02662 0.00436
Si2 -0.03038 0.25033 -0.51082
Si3 0.00181 -0.01428 0.02592
Si4 0.00052 -0.01066 -0.01124
Si5 0.00276 -0.01502 -0.00710
Si6 -0.00777 -0.01086 0.01774
K1 0.01170 -0.00525 -0.00926
K2 -0.00042 0.00863 0.00726
K3 -0.01236 -0.00493 0.00704

Si2 moved by 0.00005 0.00699 -0.01327; energy -51448.616884
Li1 -0.00027 0.00155 -0.00347
Li2 -0.00001 -0.00214 -0.00356
Li3 0.00148 0.01020 -0.03352
Li4 0.00130 -0.00121 -0.00025
Li5 -0.00315 -0.00028 -0.00480
Li6 -0.00108 -0.00955 -0.01043
Li7 -0.00334 -0.01148 0.00310
Li8 -0.00005 0.00038 -0.00549
O1 0.00066 -0.00480 -0.00295
O2 -0.00204 -0.00980 0.01193
O3 -0.06116 0.01701 -0.08395
F1 -0.00009 0.00309 -0.00004
F2 -0.00208 -0.00063 -0.00489
F3 0.00066 -0.00224 0.00526
F4 -0.00414 -0.00380 0.00657
F5 0.00010 -0.00118 0.00065
F6 -0.03005 0.02167 -0.06403
F7 0.00344 -0.01072 0.00221
F8 -0.00192 -0.00231 0.00276
F9 0.00117 -0.00084 0.00979
F10 0.00003 -0.00212 -0.00289
F11 0.01204 0.00138 -0.00695
F12 0.01553 0.10083 -0.07970
F13 -0.00021 -0.00219 -0.00046
F14 -0.00069 -0.00412 -0.00190
F15 0.00087 -0.00669 0.00732
F16 0.04217 -0.00608 -0.09555
F17 0.00162 0.00071 0.00351
F18 -0.00085 -0.00373 0.00367
F19 0.00240 0.00358 0.00236
F20 0.00049 0.00043 0.00387
F21 0.00224 0.00694 -0.00202
F22 -0.00125 0.00403 0.00486
F23 -0.00019 0.00133 0.00190
F24 0.00272 0.00248 0.01165
F25 -0.00152 -0.00276 0.00881
F26 -0.00212 0.00186 -0.00526
F27 0.00137 -0.00179 0.00225
F28 -0.00014 -0.00145 0.00358
F29 0.00148 0.01231 -0.00774
F30 0.00989 0.01468 -0.06313
F31 0.00054 -0.00217 0.00780
F32 -0.00040 -0.00278 0.00174
F33 0.00162 -0.00370 -0.00580
F34 0.00641 0.08776 -0.07945
F35 0.00184 0.00573 0.00625
F36 0.00425 -0.00563 -0.00384
Na1 0.00430 -0.00416 0.01032
Na2 -0.00411 0.00504 0.01335
Na3 -0.00021 0.00071 -0.00009
Na4 0.00003 0.00145 -0.00719
Na5 -0.00003 -0.00058 -0.00060
Na6 -0.01363 0.01183 -0.02083
Na7 0.00694 0.01400 0.00295
Si1 -0.02428 -0.02163 -0.00677
Si2 0.02822 -0.24877 0.50282
Si3 0.00007 0.01197 -0.02303
Si4 0.00071 0.00864 0.01160
Si5 -0.00467 0.01552 0.00218
Si6 0.00569 0.00992 -0.01660
K1 -0.01242 0.00618 0.00918
K2 0.00104 -0.00599 -0.00863
K3 0.01259 0.00407 -0.00849

Si3 moved by 0.01500 0.00000 0.00003; energy -51448.616877
Li1 0.00320 -0.00087 -0.00062
Li2 0.00077 0.00151 -0.00035
Li3 -0.02021 -0.00429 0.00417
Li4 -0.00030 0.00996 0.00493
Li5 0.00304 0.00451 0.00099
Li6 -0.00336 -0.00166 0.00016
Li7 0.00128 -0.00030 -0.00083
Li8 0.01911 0.00948 -0.00460
O1 0.00124 -0.00008 -0.00129
O2 0.13703 -0.05497 0.02949
O3 0.00081 -0.00017 0.00262
F1 -0.00338 -0.00032 -0.00067
F2 -0.00145 -0.00095 -0.00028
F3 0.11845 -0.04613 0.02477
F4 -0.00961 0.01749 -0.00053
F5 0.00074 0.00071 0.00048
F6 0.00130 -0.00080 0.00054
F7 0.00215 0.00039 0.00115
F8 -0.01724 0.00202 -0.00748
F9 0.05540 0.00946 0.01186
F10 -0.00157 -0.00109 -0.00186
F11 -0.00202 -0.00011 0.00095
F12 0.00123 0.00132 0.00019
F13 -0.00104 -0.00001 -0.00073
F14 0.00162 0.00069 0.00283
F15 0.10612 0.04030 -0.05291
F16 0.00223 -0.00014 -0.00024
F17 -0.00560 -0.00154 0.00323
F18 -0.02343 -0.00776 0.00236
F19 -0.00178 -0.00026 -0.00020
F20 -0.00174 -0.00122 0.00031
F21 0.00054 0.00358 0.00213
F22 0.00278 -0.00055 0.00041
F23 -0.00760 -0.00463 -0.00163
F24 0.00455 -0.00144 0.00007
F25 0.06927 0.02152 -0.02510
F26 -0.00040 -0.00053 -0.00175
F27 0.00135 0.00087 0.00216
F28 -0.01399 0.00075 0.00040
F29 -0.00183 -0.00049 -0.00030
F30 0.00131 0.00127 -0.00044
F31 -0.00977 0.00700 0.01147
F32 0.05301 0.01295 0.01050
F33 0.00136 -0.00019 0.00077
F34 0.00498 0.00036 -0.00141
F35 -0.00249 -0.00255 0.00404
F36 -0.00113 0.00080 0.00054
Na1 0.00099 -0.00115 0.00009
Na2 -0.00186 -0.00077 -0.00019
Na3 0.01694 -0.00729 -0.00698
Na4 -0.00655 -0.00304 -0.00385
Na5 0.00126 0.00034 -0.00050
Na6 -0.00124 -0.00499 -0.00967
Na7 -0.00117 0.00098 0.01139
Si1 0.00930 0.00378 -0.00483
Si2 -0.00699 -0.00175 -0.00183
Si3 -0.56150 0.02727 -0.00078
Si4 0.00349 0.00040 0.00279
Si5 -0.00671 -0.00123 -0.00450
Si6 0.08842 -0.02950 -0.00576
K1 0.00338 0.00328 -0.00700
K2 -0.00706 -0.00172 0.00211
K3 0.00417 0.00146 0.00918

Si3 moved by -0.01500 0.00000 -0.00003; energy -51448.616844
Li1 -0.00391 0.00186 0.00101
Li2 -0.00119 -0.00075 -0.00023
Li3 0.01938 0.00608 -0.00439
Li4 0.00134 -0.00982 -0.00386
Li5 -0.00246 -0.00453 -0.00024
Li6 0.00165 0.00210 0.00049
Li7 -0.00134 0.00023 -0.00076
Li8 -0.01749 -0.00873 0.00484
O1 -0.00187 -0.00008 0.00176
O2 -0.15099 0.06040 -0.03379
O3 -0.00053 -0.00036 -0.00132
F1 0.00384 0.00032 0.00194
F2 0.00169 0.00119 0.00077
F3 -0.10867 0.03851 -0.02103
F4 0.01028 -0.01680 -0.00034
F5 -0.00077 0.00004 0.00012
F6 -0.00160 -0.00015 -0.00061
F7 -0.00157 0.00052 0.00098
F8 0.01735 -0.00176 0.00799
F9 -0.05539 -0.00923 -0.01246
F10 0.00136 0.00151 0.00084
F11 0.00212 0.00022 0.00008
F12 -0.00230 0.00027 0.00063
F13 0.00122 0.00073 0.00054
F14 -0.00193 -0.00129 -0.00158
F15 -0.10099 -0.03567 0.04603
F16 -0.00243 0.00030 0.00183
F17 0.00515 0.00069 -0.00238
F18 0.02432 0.00720 -0.00249
F19 0.00197 0.00074 0.00049
F20 0.00152 0.00026 0.00033
F21 0.00009 -0.00332 -0.00243
F22 -0.00279 0.00033 -0.00026
F23 0.00700 0.00454 0.00081
F24 -0.00504 0.00199 -0.00005
F25 -0.07281 -0.02363 0.02813
F26 0.00074 0.00069 0.00113
F27 -0.00088 -0.00121 -0.00035
F28 0.01452 -0.00064 -0.00080
F29 0.00165 -0.00099 0.00082
F30 -0.00173 -0.00035 0.00066
F31 0.00967 -0.00775 -0.01239
F32 -0.05335 -0.01234 -0.01113
F33 -0.00166 -0.00118 0.00045
F34 -0.00479 -0.00183 0.00206
F35 0.00267 0.00185 -0.00291
F36 0.00103 0.00047 -0.00034
Na1 -0.00119 -0.00010 -0.00176
Na2 0.00186 -0.00017 0.00021
Na3 -0.01669 0.00738 0.00835
Na4 0.00647 0.00162 0.00363
Na5 -0.00119 -0.00004 -0.00060
Na6 0.00208 0.00344 0.00949
Na7 0.00192 -0.00033 -0.01100
Si1 -0.00711 0.00127 0.00237
Si2 0.00620 0.00072 -0.00258
Si3 0.56423 -0.03281 0.00668
Si4 -0.00220 -0.00240 -0.00247
Si5 0.00483 0.00165 -0.00043
Si6 -0.09084 0.02939 0.00658
K1 -0.00416 -0.00238 0.00698
K2 0.00765 0.00440 -0.00351
K3 -0.00410 -0.00231 -0.01058

Si3 moved by -0.00223 0.01483 -0.00003; energy -51448.616803
Li1 -0.00119 0.00472 0.00404
Li2 0.00178 0.00751 -0.00082
Li3 -0.00383 0.02519 -0.01632
Li4 0.01316 0.02029 0.00652
Li5 0.00389 0.00778 -0.00022
Li6 -0.00264 0.01042 0.00028
Li7 -0.00068 0.00470 0.00004
Li8 0.01177 -0.00098 -0.00237
O1 0.00041 -0.00001 -0.00711
O2 -0.08309 0.10583 -0.03144
O3 0.00211 -0.00005 0.00633
F1 0.00139 -0.00078 0.00429
F2 -0.00066 -0.00078 -0.00179
F3 -0.05920 0.08756 -0.01916
F4 0.00538 -0.01155 0.00065
F5 0.00017 -0.00290 -0.00093
F6 -0.00046 -0.00283 0.00200
F7 0.00247 -0.00458 -0.00472
F8 0.01251 -0.00004 0.00949
F9 0.00516 0.08565 0.03708
F10 -0.00110 0.00131 -0.00322
F11 -0.00095 0.00011 0.00338
F12 -0.00016 0.00150 -0.00024
F13 -0.00127 -0.00003 -0.00402
F14 0.00006 0.00043 -0.00327
F15 0.03066 0.08251 -0.03508
F16 -0.00128 0.00084 0.00683
F17 -0.00205 0.00133 0.00432
F18 0.01584 0.02132 -0.00772
F19 -0.00070 -0.00541 0.00077
F20 -0.00120 -0.00576 -0.00050
F21 0.00338 -0.00823 -0.00373
F22 -0.00083 -0.01221 0.00015
F23 -0.00499 -0.00444 -0.00068
F24 -0.00114 -0.01341 0.00168
F25 0.00951 0.07153 -0.02181
F26 -0.00295 -0.00281 -0.00723
F27 0.00031 -0.00295 -0.00199
F28 -0.00109 0.00036 -0.00101
F29 -0.00013 -0.00199 0.00428
F30 0.00064 -0.00335 0.00102
F31 0.00847 -0.00230 -0.01222
F32 -0.00149 0.09243 0.03919
F33 0.00009 -0.00056 0.00146
F34 -0.00036 -0.00742 0.00960
F35 -0.00287 -0.00134 0.00615
F36 0.00034 -0.00038 -0.00317
Na1 -0.00013 0.00288 -0.00186
Na2 -0.00139 0.00354 0.00690
Na3 -0.01147 -0.00262 0.00847
Na4 -0.00424 0.01585 0.00848
Na5 0.00033 0.00231 -0.00029
Na6 -0.00328 -0.01069 0.00371
Na7 0.00257 -0.01104 -0.00416
Si1 0.00255 0.00181 -0.01545
Si2 -0.00122 0.00546 -0.01397
Si3 0.11514 -0.55799 0.03780
Si4 0.00537 0.00011 0.01357
Si5 -0.00361 0.00545 0.00749
Si6 -0.05666 0.00391 0.00986
K1 0.00072 -0.00017 -0.00705
K2 -0.00069 0.01336 -0.01175
K3 0.00264 -0.00843 -0.00063

Si3 moved by 0.00223 -0.01483 0.00003; energy -51448.616833
Li1 0.00046 -0.00379 -0.00367
Li2 -0.00224 -0.00675 0.00025
Li3 0.00281 -0.02308 0.01574
Li4 -0.01240 -0.02027 -0.00556
Li5 -0.00323 -0.00783 0.00098
Li6 0.00094 -0.00999 0.00034
Li7 0.00065 -0.00476 -0.00164
Li8 -0.01011 0.00196 0.00249
O1 -0.00101 -0.00015 0.00759
O2 0.07261 -0.10460 0.02883
O3 -0.00180 -0.00047 -0.00500
F1 -0.00094 0.00076 -0.00302
F2 0.00090 0.00101 0.00229
F3 0.06648 -0.09201 0.02165
F4 -0.00459 0.01226 -0.00155
F5 -0.00020 0.00365 0.00149
F6 0.00015 0.00188 -0.00205
F7 -0.00187 0.00548 0.00683
F8 -0.01236 0.00039 -0.00903
F9 -0.00363 -0.08155 -0.03241
F10 0.00092 -0.00092 0.00217
F11 0.00105 -0.00001 -0.00234
F12 -0.00091 0.00010 0.00108
F13 0.00145 0.00076 0.00383
F14 -0.00039 -0.00105 0.00451
F15 -0.02762 -0.08139 0.03162
F16 0.00108 -0.00068 -0.00525
F17 0.00161 -0.00223 -0.00340
F18 -0.01490 -0.02178 0.00757
F19 0.00089 0.00589 -0.00047
F20 0.00097 0.00482 0.00114
F21 -0.00282 0.00849 0.00347
F22 0.00087 0.01209 0.00000
F23 0.00445 0.00424 -0.00015
F24 0.00062 0.01383 -0.00164
F25 -0.01225 -0.07215 0.02343
F26 0.00333 0.00296 0.00665
F27 0.00018 0.00262 0.00378
F28 0.00167 -0.00012 0.00061
F29 -0.00004 0.00052 -0.00377
F30 -0.00107 0.00428 -0.00076
F31 -0.00852 0.00167 0.01135
F32 -0.00076 -0.09772 -0.04641
F33 -0.00039 -0.00081 -0.00027
F34 0.00056 0.00594 -0.00891
F35 0.00309 0.00061 -0.00503
F36 -0.00043 0.00166 0.00339
Na1 -0.00008 -0.00414 0.00017
Na2 0.00139 -0.00448 -0.00692
Na3 0.01174 0.00292 -0.00702
Na4 0.00408 -0.01713 -0.00857
Na5 -0.00025 -0.00200 -0.00080
Na6 0.00406 0.00909 -0.00396
Na7 -0.00187 0.01169 0.00461
Si1 -0.00039 0.00332 0.01295
Si2 0.00041 -0.00648 0.00948
Si3 -0.11146 0.55747 -0.03292
Si4 -0.00413 -0.00207 -0.01328
Si5 0.00171 -0.00503 -0.01236
Si6 0.05411 -0.00482 -0.00886
K1 -0.00148 0.00103 0.00708
K2 0.00131 -0.01074 0.01047
K3 -0.00253 0.00756 -0.00086

Si3 moved by -0.00005 -0.00699 0.01327; energy -51448.616779
Li1 0.00033 0.00004 -0.00214
Li2 -0.00087 -0.00383 -0.00220
Li3 0.00760 -0.02573 0.00515
Li4 0.00247 0.00171 -0.01251
Li5 -0.00137 -0.00528 -0.00352
Li6 -0.00003 -0.00390 -0.00091
Li7 -0.00006 -0.00192 -0.00026
Li8 -0.01792 -0.00484 -0.00350
O1 -0.00077 -0.00339 -0.00439
O2 0.04900 -0.06752 0.07894
O3 -0.00161 0.00207 -0.00952
F1 0.00010 0.00237 -0.00340
F2 -0.00071 -0.00157 -0.00158
F3 0.04530 -0.05545 0.06670
F4 -0.00469 0.01259 0.00125
F5 0.00062 0.00127 -0.00244
F6 -0.00060 0.00290 -0.00415
F7 0.00210 -0.00429 -0.00252
F8 -0.00579 0.00173 -0.00236
F9 0.00922 -0.00499 0.07242
F10 -0.00022 -0.00311 -0.00265
F11 0.00164 0.00182 -0.00455
F12 -0.00009 0.00213 -0.00538
F13 -0.00108 -0.00110 -0.00209
F14 -0.00140 -0.00266 -0.00515
F15 -0.06755 -0.07454 0.10510
F16 0.00121 0.00188 -0.00874
F17 0.00278 0.00162 -0.00591
F18 -0.00965 -0.01725 0.01186
F19 0.00044 0.00356 0.00053
F20 -0.00019 0.00185 0.00199
F21 0.00101 0.00092 0.00241
F22 0.00007 0.00488 0.00455
F23 0.00211 0.00326 0.00616
F24 -0.00005 0.00826 0.00425
F25 -0.03722 -0.06256 0.09316
F26 -0.00093 -0.00198 -0.00147
F27 0.00075 0.00029 -0.00019
F28 0.00166 0.00046 0.00658
F29 0.00011 0.00336 -0.00605
F30 -0.00057 0.00297 -0.00313
F31 -0.00119 -0.00054 0.01810
F32 0.00097 -0.00846 0.06603
F33 -0.00023 -0.00027 -0.00418
F34 -0.00101 0.01066 -0.01183
F35 0.00425 0.00351 -0.00678
F36 0.00035 -0.00248 -0.00241
Na1 -0.00011 -0.00212 0.00177
Na2 -0.00092 0.00272 0.00251
Na3 0.00045 0.00593 -0.00909
Na4 -0.00310 0.00184 -0.00725
Na5 -0.00011 -0.00114 0.00156
Na6 -0.00865 0.00850 0.01354
Na7 0.00871 0.00194 0.01544
Si1 -0.00291 -0.00500 0.02001
Si2 0.00036 -0.01408 0.02202
Si3 -0.01386 0.28922 -0.49810
Si4 0.00277 0.00756 0.00712
Si5 -0.00213 0.00449 0.00976
Si6 0.03589 -0.00354 -0.02846
K1 -0.00544 -0.00450 0.01370
K2 0.00315 -0.01346 0.00659
K3 0.00742 0.00314 0.00957

Si3 moved by 0.00005 0.00699 -0.01327; energy -51448.616721
Li1 -0.00105 0.00090 0.00249
Li2 0.00043 0.00460 0.00162
Li3 -0.00865 0.02789 -0.00538
Li4 -0.00152 -0.00148 0.01357
Li5 0.00198 0.00522 0.00429
Li6 -0.00168 0.00436 0.00156
Li7 0.00000 0.00188 -0.00130
Li8 0.01946 0.00572 0.00357
O1 0.00018 0.00327 0.00487
O2 -0.05603 0.06698 -0.07926
O3 0.00195 -0.00259 0.01083
F1 0.00036 -0.00238 0.00469
F2 0.00094 0.00180 0.00206
F3 -0.04113 0.05277 -0.06603
F4 0.00541 -0.01187 -0.00220
F5 -0.00066 -0.00050 0.00304
F6 0.00027 -0.00388 0.00406
F7 -0.00150 0.00519 0.00466
F8 0.00596 -0.00140 0.00279
F9 -0.00860 0.00685 -0.07153
F10 0.00004 0.00352 0.00158
F11 -0.00154 -0.00171 0.00558
F12 -0.00097 -0.00055 0.00617
F13 0.00126 0.00183 0.00191
F14 0.00107 0.00207 0.00640
F15 0.07822 0.08222 -0.11524
F16 -0.00141 -0.00172 0.01029
F17 -0.00321 -0.00250 0.00683
F18 0.01059 0.01676 -0.01198
F19 -0.00025 -0.00308 -0.00026
F20 -0.00003 -0.00278 -0.00133
F21 -0.00039 -0.00073 -0.00273
F22 -0.00007 -0.00508 -0.00437
F23 -0.00268 -0.00345 -0.00696
F24 -0.00044 -0.00775 -0.00426
F25 0.02889 0.05647 -0.08554
F26 0.00128 0.00213 0.00083
F27 -0.00026 -0.00061 0.00203
F28 -0.00108 -0.00025 -0.00700
F29 -0.00028 -0.00483 0.00656
F30 0.00017 -0.00208 0.00333
F31 0.00110 -0.00013 -0.01893
F32 -0.00174 0.00797 -0.06734
F33 -0.00007 -0.00105 0.00541
F34 0.00123 -0.01225 0.01255
F35 -0.00403 -0.00422 0.00791
F36 -0.00043 0.00374 0.00262
Na1 -0.00010 0.00088 -0.00342
Na2 0.00092 -0.00366 -0.00247
Na3 -0.00030 -0.00568 0.01059
Na4 0.00299 -0.00329 0.00701
Na5 0.00018 0.00143 -0.00267
Na6 0.00933 -0.00995 -0.01369
Na7 -0.00817 -0.00133 -0.01512
Si1 0.00504 0.01008 -0.02252
Si2 -0.00118 0.01318 -0.02640
Si3 0.01444 -0.29343 0.50076
Si4 -0.00153 -0.00955 -0.00677
Si5 0.00023 -0.00414 -0.01473
Si6 -0.03811 0.00269 0.02962
K1 0.00474 0.00540 -0.01372
K2 -0.00251 0.01602 -0.00798
K3 -0.00724 -0.00394 -0.01101

Si4 moved by 0.01500 0.00000 0.00003; energy -51448.616760
Li1 -0.01248 -0.00042 0.00500
Li2 -0.00357 -0.00073 0.00011
Li3 0.00012 0.00116 0.00021
Li4 -0.00313 0.00323 0.01104
Li5 0.00108 0.00069 0.00066
Li6 0.00288 0.00013 0.00062
Li7 0.00829 0.01133 -0.01635
Li8 -0.00030 0.00019 -0.00133
O1 0.16858 0.09218 -0.02324
O2 0.00069 -0.00257 0.00039
O3 -0.00041 0.00312 0.00087
F1 0.00032 0.00068 0.00025
F2 0.09091 0.02894 -0.00683
F3 -0.00205 -0.00014 -0.00126
F4 0.00157 0.00096 0.00034
F5 -0.00737 -0.00141 0.00329
F6 -0.00622 -0.00516 -0.00096
F7 -0.01549 0.00562 0.01128
F8 0.00127 0.00226 0.00205
F9 -0.00150 0.00026 -0.00053
F10 0.08510 -0.04091 -0.03345
F11 0.00279 -0.00075 -0.00070
F12 -0.00761 0.00063 -0.00018
F13 0.07178 -0.00958 0.02926
F14 -0.02169 -0.00301 -0.00413
F15 -0.00052 -0.00082 -0.00136
F16 -0.00170 -0.00180 0.00013
F17 0.00169 0.00144 0.00143
F18 0.00167 0.00096 0.00144
F19 0.00426 -0.00128 0.00366
F20 0.00144 0.00225 -0.00310
F21 -0.00980 -0.00052 0.00388
F22 -0.00074 0.00090 -0.00264
F23 0.00400 -0.00127 0.00125
F24 -0.00194 -0.00008 0.00052
F25 -0.00058 -0.00018 -0.00064
F26 0.06012 -0.01332 0.02500
F27 0.00275 -0.00304 0.01961
F28 0.00192 -0.00036 -0.00050
F29 0.00219 0.00193 -0.00101
F30 -0.00429 0.00343 0.00053
F31 0.00218 0.00020 0.00341
F32 -0.00149 -0.00457 -0.00686
F33 -0.00954 -0.01657 0.00510
F34 -0.00135 -0.00236 -0.00012
F35 0.00133 -0.00010 0.00071
F36 0.07040 -0.03412 -0.02248
Na1 -0.01107 -0.00571 0.00058
Na2 0.03284 -0.00749 0.00699
Na3 0.00604 -0.00205 -0.00762
Na4 0.00270 -0.00116 -0.00299
Na5 0.00217 -0.00972 0.00473
Na6 0.00518 -0.00623 -0.00571
Na7 -0.01131 0.00423 0.00530
Si1 -0.00456 -0.00199 0.00064
Si2 0.01162 0.00159 -0.00116
Si3 0.00376 0.00416 0.00671
Si4 -0.57754 -0.03619 0.02693
Si5 0.06709 0.03294 -0.04186
Si6 -0.00718 -0.00293 -0.00465
K1 0.00324 0.00092 0.00107
K2 0.00160 0.00312 -0.00164
K3 -0.00030 0.00903 0.00826

Si4 moved by -0.01500 0.00000 -0.00003; energy -51448.616761
Li1 0.01173 0.00133 -0.00460
Li2 0.00314 0.00150 -0.00071
Li3 -0.00106 0.00062 -0.00045
Li4 0.00400 -0.00311 -0.00998
Li5 -0.00046 -0.00073 0.00011
Li6 -0.00461 0.00029 0.00004
Li7 -0.00835 -0.01150 0.01484
Li8 0.00195 0.00073 0.00143
O1 -0.15697 -0.08127 0.02106
O2 -0.00321 -0.00060 0.00015
O3 0.00076 -0.00364 0.00045
F1 0.00013 -0.00070 0.00102
F2 -0.09820 -0.03544 0.00935
F3 0.00248 -0.00021 0.00106
F4 -0.00086 -0.00033 -0.00126
F5 0.00733 0.00211 -0.00266
F6 0.00590 0.00421 0.00088
F7 0.01607 -0.00476 -0.00905
F8 -0.00106 -0.00192 -0.00153
F9 0.00182 0.00049 0.00053
F10 -0.08696 0.04465 0.03502
F11 -0.00270 0.00084 0.00173
F12 0.00655 0.00105 0.00098
F13 -0.07266 0.01109 -0.03218
F14 0.02148 0.00229 0.00545
F15 0.00190 0.00142 -0.00046
F16 0.00151 0.00199 0.00145
F17 -0.00212 -0.00235 -0.00053
F18 -0.00078 -0.00144 -0.00157
F19 -0.00411 0.00176 -0.00337
F20 -0.00167 -0.00317 0.00373
F21 0.01042 0.00080 -0.00426
F22 0.00077 -0.00110 0.00282
F23 -0.00460 0.00110 -0.00205
F24 0.00145 0.00061 -0.00049
F25 -0.00064 0.00065 0.00051
F26 -0.05907 0.01266 -0.02377
F27 -0.00223 0.00267 -0.01770
F28 -0.00135 0.00057 0.00009
F29 -0.00238 -0.00339 0.00151
F30 0.00389 -0.00248 -0.00032
F31 -0.00226 -0.00085 -0.00426
F32 0.00080 0.00445 0.00548
F33 0.00927 0.01528 -0.00390
F34 0.00156 0.00088 0.00077
F35 -0.00112 -0.00060 0.00040
F36 -0.07000 0.03354 0.02148
Na1 0.01084 0.00452 -0.00226
Na2 -0.03245 0.00638 -0.00679
Na3 -0.00582 0.00233 0.00914
Na4 -0.00283 -0.00024 0.00271
Na5 -0.00204 0.01004 -0.00586
Na6 -0.00446 0.00462 0.00546
Na7 0.01192 -0.00356 -0.00484
Si1 0.00671 0.00711 -0.00312
Si2 -0.01247 -0.00271 -0.00322
Si3 -0.00192 -0.00639 -0.00377
Si4 0.57483 0.02802 -0.02654
Si5 -0.06861 -0.03178 0.03657
Si6 0.00514 0.00201 0.00579
K1 -0.00398 -0.00001 -0.00105
K2 -0.00099 -0.00045 0.00024
K3 0.00049 -0.00992 -0.00975

Si4 moved by -0.00223 0.01483 -0.00003; energy -51448.616707
Li1 0.00289 -0.00561 -0.00726
Li2 0.00056 0.00086 -0.00609
Li3 -0.00031 0.00408 -0.00105
Li4 0.00182 -0.01000 -0.00619
Li5 0.00059 0.00176 -0.00364
Li6 -0.00245 0.00103 -0.00361
Li7 0.00834 0.00343 -0.01193
Li8 0.00057 0.00112 0.00293
O1 0.06322 0.11568 -0.01112
O2 -0.00198 -0.00374 -0.00390
O3 0.00156 -0.01286 -0.00092
F1 -0.00020 -0.00568 0.00075
F2 0.02177 0.07379 -0.00525
F3 -0.00020 -0.00010 -0.00252
F4 -0.00016 -0.00240 -0.00031
F5 -0.00089 0.00030 0.00381
F6 -0.00217 -0.00590 0.00027
F7 -0.00598 0.01868 0.00989
F8 -0.00029 -0.00453 -0.00455
F9 -0.00048 0.00090 -0.00283
F10 -0.06237 0.11977 0.05097
F11 0.00155 -0.01030 -0.00171
F12 0.00032 -0.00263 -0.00037
F13 -0.02195 0.05966 -0.01805
F14 -0.00764 -0.00165 0.00114
F15 0.00124 -0.00047 -0.00278
F16 0.00112 -0.00457 -0.00045
F17 0.00040 -0.00758 -0.00265
F18 0.00021 -0.00080 -0.00369
F19 -0.00189 -0.00408 0.00883
F20 0.00019 -0.00218 0.00696
F21 -0.00004 0.00510 0.00314
F22 0.00100 -0.00064 0.00592
F23 -0.00247 0.00442 -0.00049
F24 -0.00026 -0.00107 0.00274
F25 0.00034 0.00051 -0.00303
F26 -0.01807 0.06411 -0.02368
F27 -0.00228 -0.00071 0.01323
F28 0.00002 -0.00043 -0.00098
F29 0.00085 -0.01576 0.00514
F30 0.00322 -0.00444 0.00146
F31 -0.00001 0.00131 -0.00598
F32 -0.00160 0.00188 -0.00512
F33 -0.00341 -0.00906 0.00300
F34 -0.00020 -0.00876 0.00240
F35 0.00068 -0.00534 0.00026
F36 -0.04281 0.12033 0.04230
Na1 -0.00342 0.02281 -0.01320
Na2 -0.01058 -0.01537 -0.00048
Na3 -0.00554 -0.00447 0.01006
Na4 -0.00020 -0.00276 -0.00243
Na5 -0.00568 0.00980 -0.01155
Na6 -0.00882 0.00190 0.01049
Na7 0.00882 0.02208 0.00914
Si1 0.00001 0.03332 -0.00038
Si2 -0.00404 0.01856 -0.00291
Si3 0.00187 -0.00062 0.01092
Si4 0.05382 -0.58010 -0.02157
Si5 0.03291 0.00619 -0.03387
Si6 0.00084 0.00583 0.01171
K1 -0.00163 0.00887 0.00019
K2 0.00038 0.00433 -0.00237
K3 0.00874 0.00215 0.01124

Si4 moved by 0.00223 -0.01483 0.00003; energy -51448.616722
Li1 -0.00363 0.00652 0.00770
Li2 -0.00099 -0.00008 0.00550
Li3 -0.00062 -0.00229 0.00083
Li4 -0.00091 0.01012 0.00723
Li5 0.00002 -0.00181 0.00442
Li6 0.00074 -0.00057 0.00426
Li7 -0.00844 -0.00343 0.01036
Li8 0.00109 -0.00021 -0.00286
O1 -0.05924 -0.11355 0.01086
O2 -0.00057 0.00058 0.00441
O3 -0.00131 0.01234 0.00224
F1 0.00068 0.00568 0.00056
F2 -0.02457 -0.07562 0.00649
F3 0.00063 -0.00024 0.00233
F4 0.00087 0.00302 -0.00063
F5 0.00086 0.00046 -0.00322
F6 0.00186 0.00492 -0.00035
F7 0.00656 -0.01782 -0.00776
F8 0.00050 0.00486 0.00502
F9 0.00079 -0.00017 0.00281
F10 0.05570 -0.11163 -0.04502
F11 -0.00145 0.01046 0.00278
F12 -0.00142 0.00419 0.00118
F13 0.02189 -0.05907 0.01732
F14 0.00740 0.00109 0.00013
F15 0.00015 0.00108 0.00096
F16 -0.00132 0.00473 0.00203
F17 -0.00084 0.00669 0.00358
F18 0.00068 0.00032 0.00356
F19 0.00209 0.00455 -0.00860
F20 -0.00042 0.00127 -0.00633
F21 0.00063 -0.00488 -0.00342
F22 -0.00099 0.00042 -0.00574
F23 0.00189 -0.00459 -0.00029
F24 -0.00023 0.00159 -0.00272
F25 -0.00157 -0.00004 0.00291
F26 0.01942 -0.06453 0.02497
F27 0.00277 0.00041 -0.01141
F28 0.00055 0.00063 0.00055
F29 -0.00102 0.01418 -0.00458
F30 -0.00368 0.00536 -0.00126
F31 -0.00009 -0.00198 0.00512
F32 0.00089 -0.00194 0.00378
F33 0.00307 0.00777 -0.00176
F34 0.00040 0.00727 -0.00177
F35 -0.00048 0.00464 0.00089
F36 0.04883 -0.12951 -0.04948
Na1 0.00327 -0.02437 0.01176
Na2 0.01062 0.01448 0.00052
Na3 0.00572 0.00470 -0.00859
Na4 0.00006 0.00137 0.00221
Na5 0.00568 -0.00950 0.01031
Na6 0.00964 -0.00347 -0.01078
Na7 -0.00801 -0.02116 -0.00852
Si1 0.00217 -0.02820 -0.00224
Si2 0.00331 -0.01954 -0.00147
Si3 0.00000 -0.00164 -0.00798
Si4 -0.05478 0.58128 0.02075
Si5 -0.03455 -0.00579 0.02883
Si6 -0.00286 -0.00673 -0.01049
K1 0.00086 -0.00800 -0.00016
K2 0.00024 -0.00167 0.00095
K3 -0.00868 -0.00297 -0.01274

Si4 moved by -0.00005 -0.00699 0.01327; energy -51448.617198
Li1 -0.00729 -0.00116 0.02657
Li2 -0.00202 -0.00538 0.01069
Li3 -0.00052 -0.00085 0.00125
Li4 0.00638 0.00829 0.02570
Li5 0.00026 -0.00296 0.00781
Li6 0.00195 -0.00453 0.00494
Li7 -0.01109 -0.00999 0.00616
Li8 0.00067 0.00306 0.00454
O1 -0.05918 -0.07231 0.06501
O2 0.00004 -0.00450 -0.00234
O3 0.00202 0.00286 0.00484
F1 0.00043 0.00323 0.00058
F2 -0.02939 -0.04585 0.05363
F3 -0.00004 -0.00211 -0.00228
F4 0.00134 0.00262 -0.00397
F5 0.00036 0.00323 -0.00087
F6 0.00237 0.00415 0.00225
F7 0.00641 -0.00556 -0.00179
F8 0.00032 -0.00042 -0.00061
F9 -0.00058 -0.00314 -0.00341
F10 -0.01084 -0.01242 0.05828
F11 -0.00149 0.00403 0.00422
F12 0.00074 0.00080 0.00523
F13 0.03517 -0.03918 0.09633
F14 0.01123 0.00145 0.00700
F15 0.00000 -0.00153 -0.00117
F16 -0.00069 0.00218 0.00305
F17 0.00036 -0.00126 0.00082
F18 0.00008 -0.00450 -0.00171
F19 0.00380 0.00974 -0.00967
F20 -0.00074 0.00650 -0.01331
F21 0.00205 0.00010 -0.00323
F22 -0.00300 0.00412 -0.01141
F23 0.00318 -0.00236 -0.01187
F24 -0.00057 0.00277 -0.00416
F25 -0.00091 -0.00191 -0.00226
F26 0.02572 -0.05144 0.10489
F27 0.00760 0.00444 -0.00512
F28 0.00133 -0.00100 -0.00490
F29 -0.00079 0.00567 0.00052
F30 -0.00452 0.00769 0.00403
F31 0.00152 -0.00409 -0.00858
F32 -0.00380 -0.00936 -0.00439
F33 0.00284 0.00733 0.00065
F34 0.00052 0.00378 0.00113
F35 0.00047 0.00199 -0.00091
F36 -0.00330 -0.01849 0.05242
Na1 0.00340 -0.02375 -0.00379
Na2 0.00975 0.00722 -0.01310
Na3 -0.00375 0.00602 0.00368
Na4 -0.00058 -0.00023 0.00589
Na5 0.00751 -0.01685 0.00384
Na6 -0.00161 0.00442 -0.00045
Na7 0.00246 -0.00083 -0.00893
Si1 0.00096 -0.00737 -0.00444
Si2 -0.00108 -0.01114 -0.01417
Si3 0.00259 0.01064 0.01010
Si4 0.04170 0.26021 -0.44918
Si5 -0.03919 -0.02023 0.00763
Si6 -0.00323 0.00385 0.01236
K1 -0.00113 -0.00286 -0.00245
K2 0.00064 -0.00146 0.00368
K3 0.00301 0.00864 -0.00536

Si4 moved by 0.00005 0.00699 -0.01327; energy -51448.617187
Li1 0.00658 0.00209 -0.02651
Li2 0.00160 0.00614 -0.01125
Li3 -0.00041 0.00263 -0.00150
Li4 -0.00533 -0.00811 -0.02438
Li5 0.00032 0.00288 -0.00705
Li6 -0.00364 0.00496 -0.00431
Li7 0.01090 0.00988 -0.00779
Li8 0.00098 -0.00211 -0.00441
O1 0.06090 0.07360 -0.06399
O2 -0.00259 0.00134 0.00289
O3 -0.00171 -0.00342 -0.00353
F1 0.00003 -0.00326 0.00068
F2 0.02738 0.04439 -0.05289
F3 0.00046 0.00177 0.00209
F4 -0.00064 -0.00196 0.00306
F5 -0.00040 -0.00248 0.00143
F6 -0.00267 -0.00511 -0.00230
F7 -0.00579 0.00647 0.00383
F8 -0.00010 0.00077 0.00116
F9 0.00089 0.00387 0.00339
F10 0.01132 0.01201 -0.06024
F11 0.00159 -0.00393 -0.00318
F12 -0.00181 0.00076 -0.00441
F13 -0.04191 0.04322 -0.10874
F14 -0.01147 -0.00203 -0.00575
F15 0.00138 0.00214 -0.00063
F16 0.00050 -0.00202 -0.00148
F17 -0.00079 0.00034 0.00006
F18 0.00081 0.00402 0.00158
F19 -0.00357 -0.00917 0.00991
F20 0.00055 -0.00744 0.01398
F21 -0.00143 0.00012 0.00296
F22 0.00297 -0.00431 0.01156
F23 -0.00372 0.00215 0.01095
F24 0.00009 -0.00223 0.00419
F25 -0.00033 0.00238 0.00212
F26 -0.01881 0.04624 -0.09335
F27 -0.00725 -0.00480 0.00688
F28 -0.00077 0.00123 0.00451
F29 0.00061 -0.00717 -0.00004
F30 0.00407 -0.00674 -0.00378
F31 -0.00165 0.00347 0.00776
F32 0.00306 0.00921 0.00304
F33 -0.00315 -0.00862 0.00050
F34 -0.00031 -0.00525 -0.00047
F35 -0.00025 -0.00272 0.00200
F36 0.00245 0.02104 -0.05124
Na1 -0.00356 0.02226 0.00205
Na2 -0.00970 -0.00815 0.01299
Na3 0.00392 -0.00573 -0.00225
Na4 0.00046 -0.00119 -0.00612
Na5 -0.00756 0.01728 -0.00497
Na6 0.00235 -0.00597 0.00028
Na7 -0.00181 0.00143 0.00937
Si1 0.00120 0.01255 0.00199
Si2 0.00028 0.01014 0.00971
Si3 -0.00071 -0.01285 -0.00715
Si4 -0.04039 -0.26030 0.44891
Si5 0.03769 0.02069 -0.01226
Si6 0.00122 -0.00482 -0.01129
K1 0.00037 0.00372 0.00246
K2 -0.00002 0.00414 -0.00506
K3 -0.00286 -0.00949 0.00397

Si5 moved by 0.01500 0.00000 0.00003; energy -51448.617024
Li1 0.01334 0.00836 0.01115
Li2 0.00225 -0.00055 0.00121
Li3 -0.00227 0.00042 -0.00101
Li4 -0.00031 -0.00045 -0.00336
Li5 0.00315 0.00007 -0.00023
Li6 -0.00358 0.00030 -0.00065
Li7 0.00244 -0.00011 -0.00120
Li8 0.00135 0.00022 -0.00009
O1 0.14173 0.04107 -0.06967
O2 0.00118 -0.00175 0.00112
O3 0.00145 0.00056 0.00088
F1 -0.00630 -0.00538 -0.00084
F2 -0.00709 -0.00297 0.00144
F3 0.00093 0.00007 0.00023
F4 0.00082 -0.00077 -0.00202
F5 0.08232 0.01376 -0.02398
F6 0.00026 -0.00051 -0.00018
F7 0.05977 -0.02529 -0.00608
F8 -0.00147 0.00000 -0.00039
F9 0.00082 0.00272 0.00230
F10 -0.01796 0.00282 0.00701
F11 -0.00142 -0.00138 0.00001
F12 0.00019 0.00483 -0.00109
F13 -0.01978 -0.00290 -0.00653
F14 0.10220 -0.00145 0.05412
F15 0.00263 0.00052 -0.00223
F16 0.00119 0.00138 0.00032
F17 -0.00148 -0.00187 0.00057
F18 -0.00021 -0.00103 -0.00054
F19 -0.00164 -0.00063 0.00043
F20 -0.01069 0.00061 -0.00098
F21 0.00037 0.00233 -0.00169
F22 0.00261 0.00108 -0.00032
F23 -0.00196 0.00016 0.00074
F24 0.00035 0.00109 0.00326
F25 0.00042 0.00072 0.00052
F26 -0.00370 -0.01259 0.01358
F27 0.07555 -0.00482 0.03553
F28 -0.00118 -0.00020 -0.00112
F29 -0.00510 0.00218 -0.00096
F30 0.00142 0.00048 -0.00027
F31 0.00140 -0.00444 -0.00353
F32 0.00290 0.00177 0.00208
F33 0.05895 -0.03631 -0.00567
F34 0.00138 0.00097 0.00079
F35 -0.00266 0.00231 0.00095
F36 -0.00188 -0.01577 -0.00474
Na1 0.00040 0.00209 -0.00123
Na2 -0.01529 -0.00938 0.00688
Na3 0.00401 -0.00056 0.00395
Na4 -0.01405 -0.00523 -0.01124
Na5 0.02737 0.00214 -0.00160
Na6 -0.00437 -0.00247 -0.00001
Na7 0.00361 -0.00910 -0.01046
Si1 0.01086 0.00250 0.00086
Si2 -0.00477 -0.00533 -0.00056
Si3 -0.00483 -0.00466 -0.00172
Si4 0.06827 0.04296 -0.01943
Si5 -0.54003 0.00014 0.02788
Si6 0.00048 0.00245 0.00486
K1 0.00039 0.01122 0.00470
K2 -0.00839 0.00394 -0.00166
K3 0.00347 -0.00038 -0.00013

Si5 moved by -0.01500 0.00000 -0.00003; energy -51448.617049
Li1 -0.01405 -0.00746 -0.01096
Li2 -0.00266 0.00132 -0.00179
Li3 0.00133 0.00137 0.00077
Li4 0.00125 0.00058 0.00447
Li5 -0.00256 -0.00013 0.00098
Li6 0.00187 0.00013 0.00130
Li7 -0.00250 0.00004 -0.00036
Li8 0.00031 0.00070 0.00019
O1 -0.15225 -0.04656 0.07922
O2 -0.00373 -0.00143 -0.00059
O3 -0.00119 -0.00110 0.00042
F1 0.00676 0.00533 0.00213
F2 0.00733 0.00325 -0.00099
F3 -0.00050 -0.00041 -0.00043
F4 -0.00013 0.00139 0.00109
F5 -0.07621 -0.01032 0.01923
F6 -0.00056 -0.00044 0.00011
F7 -0.05941 0.02603 0.00816
F8 0.00168 0.00032 0.00090
F9 -0.00050 -0.00199 -0.00233
F10 0.01767 -0.00234 -0.00810
F11 0.00152 0.00148 0.00102
F12 -0.00125 -0.00325 0.00191
F13 0.01996 0.00374 0.00630
F14 -0.09676 0.00069 -0.04583
F15 -0.00125 0.00008 0.00042
F16 -0.00138 -0.00118 0.00126
F17 0.00103 0.00098 0.00033
F18 0.00109 0.00054 0.00041
F19 0.00183 0.00112 -0.00015
F20 0.01044 -0.00156 0.00170
F21 0.00025 -0.00210 0.00138
F22 -0.00262 -0.00127 0.00046
F23 0.00138 -0.00033 -0.00157
F24 -0.00083 -0.00056 -0.00324
F25 -0.00165 -0.00025 -0.00065
F26 0.00407 0.01270 -0.01414
F27 -0.07786 0.00459 -0.03835
F28 0.00173 0.00042 0.00071
F29 0.00492 -0.00375 0.00148
F30 -0.00184 0.00045 0.00049
F31 -0.00153 0.00378 0.00269
F32 -0.00363 -0.00188 -0.00343
F33 -0.05842 0.03365 0.00664
F34 -0.00119 -0.00242 -0.00013
F35 0.00285 -0.00303 0.00018
F36 0.00176 0.01714 0.00494
Na1 -0.00060 -0.00336 -0.00042
Na2 0.01525 0.00848 -0.00696
Na3 -0.00385 0.00081 -0.00247
Na4 0.01382 0.00384 0.01108
Na5 -0.02720 -0.00172 0.00039
Na6 0.00516 0.00095 -0.00021
Na7 -0.00288 0.00986 0.01101
Si1 -0.00866 0.00269 -0.00336
Si2 0.00399 0.00426 -0.00385
Si3 0.00670 0.00243 0.00466
Si4 -0.06735 -0.04546 0.02038
Si5 0.53889 0.00459 -0.03915
Si6 -0.00246 -0.00334 -0.00370
K1 -0.00120 -0.01030 -0.00466
K2 0.00898 -0.00133 0.00031
K3 -0.00337 -0.00051 -0.00134

Si5 moved by -0.00223 0.01483 -0.00003; energy -51448.616436
Li1 0.00075 -0.00634 0.00395
Li2 -0.00111 0.00002 -0.00293
Li3 -0.00095 0.00173 0.00400
Li4 0.00029 0.00055 -0.00327
Li5 0.00016 -0.00096 0.00055
Li6 -0.00019 0.00061 -0.00218
Li7 -0.00024 0.00267 -0.00292
Li8 0.00061 0.00334 -0.00199
O1 0.02404 0.07430 -0.02231
O2 -0.00141 -0.00193 -0.00446
O3 -0.00036 -0.01073 -0.00027
F1 -0.00200 -0.00352 0.00115
F2 -0.00077 -0.00096 0.00266
F3 0.00120 -0.00302 0.00021
F4 0.00044 0.00140 -0.00256
F5 -0.00174 0.05744 -0.00361
F6 -0.00025 -0.00627 -0.00031
F7 -0.03221 0.12359 0.01990
F8 -0.00084 0.00036 -0.00341
F9 0.00095 -0.00581 -0.00869
F10 -0.00689 0.00346 0.00475
F11 0.00017 -0.00440 0.00009
F12 0.00043 -0.01678 0.00559
F13 -0.00254 0.00296 -0.00368
F14 -0.01731 0.05772 -0.01045
F15 0.00209 0.00130 -0.00518
F16 0.00184 -0.01256 -0.00205
F17 0.00043 -0.00693 0.00194
F18 0.00001 -0.00145 -0.00129
F19 0.00013 -0.00071 0.00127
F20 0.00023 0.00261 0.00136
F21 0.00081 -0.00124 0.00405
F22 0.00079 0.00008 0.00475
F23 -0.00006 -0.00081 0.00223
F24 0.00007 0.00152 -0.00088
F25 -0.00129 -0.00333 0.00036
F26 -0.00043 -0.00022 0.00320
F27 -0.01126 0.05364 -0.00580
F28 -0.00074 0.00076 -0.00246
F29 0.00360 -0.00439 -0.00025
F30 0.00005 -0.00465 0.00053
F31 -0.00409 -0.00116 -0.00971
F32 0.00008 0.00141 0.00053
F33 -0.04767 0.23961 0.03528
F34 0.00151 -0.01047 -0.00372
F35 0.00420 -0.00606 0.00180
F36 -0.00730 -0.00165 0.00422
Na1 0.00020 0.00351 -0.00183
Na2 -0.00306 0.01459 -0.02796
Na3 0.00006 -0.00051 -0.00147
Na4 -0.00169 -0.01010 0.02032
Na5 0.00066 -0.00709 0.00017
Na6 0.00488 0.01710 0.00455
Na7 -0.01066 -0.00546 0.01466
Si1 -0.00232 0.02179 -0.00051
Si2 -0.00246 0.03439 -0.00144
Si3 0.00036 0.00442 0.00935
Si4 0.02253 0.00341 -0.01393
Si5 0.07728 -0.61694 -0.00959
Si6 0.00109 0.00069 0.01380
K1 0.00983 0.00486 0.01037
K2 0.00264 0.01376 -0.01685
K3 -0.00269 0.00682 0.00033

Si5 moved by 0.00223 -0.01483 0.00003; energy -51448.616470
Li1 -0.00142 0.00738 -0.00355
Li2 0.00068 0.00072 0.00236
Li3 0.00001 0.00007 -0.00421
Li4 0.00064 -0.00041 0.00436
Li5 0.00045 0.00093 0.00024
Li6 -0.00151 -0.00018 0.00286
Li7 0.00020 -0.00272 0.00137
Li8 0.00104 -0.00242 0.00207
O1 -0.02376 -0.07351 0.02218
O2 -0.00113 -0.00124 0.00500
O3 0.00069 0.01022 0.00156
F1 0.00246 0.00354 0.00013
F2 0.00100 0.00116 -0.00218
F3 -0.00077 0.00267 -0.00039
F4 0.00026 -0.00079 0.00163
F5 0.00123 -0.05695 0.00462
F6 -0.00007 0.00531 0.00020
F7 0.03817 -0.13958 -0.02279
F8 0.00105 -0.00004 0.00392
F9 -0.00064 0.00655 0.00870
F10 0.00663 -0.00305 -0.00574
F11 -0.00007 0.00451 0.00095
F12 -0.00150 0.01845 -0.00481
F13 0.00266 -0.00231 0.00347
F14 0.01598 -0.05811 0.01067
F15 -0.00071 -0.00069 0.00338
F16 -0.00202 0.01271 0.00360
F17 -0.00085 0.00604 -0.00103
F18 0.00088 0.00097 0.00117
F19 0.00006 0.00119 -0.00101
F20 -0.00047 -0.00354 -0.00074
F21 -0.00021 0.00146 -0.00438
F22 -0.00078 -0.00025 -0.00460
F23 -0.00052 0.00065 -0.00304
F24 -0.00056 -0.00101 0.00087
F25 0.00006 0.00380 -0.00046
F26 0.00082 0.00031 -0.00377
F27 0.01254 -0.05411 0.00866
F28 0.00131 -0.00057 0.00205
F29 -0.00375 0.00293 0.00075
F30 -0.00047 0.00558 -0.00035
F31 0.00402 0.00048 0.00892
F32 -0.00080 -0.00150 -0.00184
F33 0.04210 -0.21570 -0.02829
F34 -0.00130 0.00898 0.00435
F35 -0.00395 0.00535 -0.00067
F36 0.00731 0.00283 -0.00408
Na1 -0.00041 -0.00477 0.00019
Na2 0.00314 -0.01571 0.02845
Na3 0.00012 0.00076 0.00291
Na4 0.00154 0.00888 -0.02063
Na5 -0.00063 0.00733 -0.00127
Na6 -0.00413 -0.01878 -0.00484
Na7 0.01126 0.00607 -0.01409
Si1 0.00441 -0.01671 -0.00198
Si2 0.00163 -0.03544 -0.00286
Si3 0.00151 -0.00668 -0.00649
Si4 -0.02147 -0.00510 0.01427
Si5 -0.07936 0.60825 0.00363
Si6 -0.00312 -0.00157 -0.01268
K1 -0.01052 -0.00398 -0.01029
K2 -0.00199 -0.01102 0.01529
K3 0.00283 -0.00767 -0.00179

Si5 moved by -0.00005 -0.00699 0.01327; energy -51448.616706
Li1 0.01381 0.01518 0.00025
Li2 0.00195 -0.00347 0.00696
Li3 -0.00087 0.00351 0.00250
Li4 0.00028 -0.00346 0.00937
Li5 -0.00050 0.00173 0.00524
Li6 -0.00188 -0.00308 0.00794
Li7 0.00020 -0.00437 0.00281
Li8 0.00107 -0.00154 0.00252
O1 -0.09156 -0.06782 0.12433
O2 0.00154 -0.00645 -0.00319
O3 0.00090 0.00476 0.00363
F1 0.00491 0.00582 0.00420
F2 0.00258 0.00438 0.00048
F3 -0.00074 0.00116 -0.00387
F4 -0.00040 -0.00413 -0.00408
F5 -0.02291 -0.03432 0.06839
F6 0.00002 0.00163 -0.00031
F7 0.00493 -0.03896 0.04782
F8 -0.00059 -0.00267 -0.00291
F9 0.00033 -0.00141 -0.00012
F10 0.01119 -0.00003 -0.00822
F11 -0.00058 0.00245 0.00320
F12 -0.00078 0.00786 0.00070
F13 0.01287 -0.00060 0.02163
F14 0.04945 -0.03036 0.09866
F15 0.00128 -0.00229 -0.00385
F16 -0.00160 0.00499 0.00468
F17 -0.00050 0.00394 0.00093
F18 -0.00007 -0.00229 -0.00188
F19 0.00013 0.00245 -0.00478
F20 -0.00333 -0.00181 -0.00477
F21 -0.00040 0.00572 -0.00757
F22 -0.00124 0.00472 -0.00970
F23 -0.00061 0.00244 -0.00551
F24 0.00098 -0.00136 -0.00684
F25 0.00018 0.00166 -0.00336
F26 0.00286 0.00941 -0.01114
F27 0.03114 -0.03206 0.09527
F28 0.00039 -0.00277 -0.00234
F29 -0.00043 -0.00232 0.00518
F30 -0.00042 0.00373 -0.00130
F31 -0.00024 -0.00745 -0.00280
F32 -0.00018 -0.00404 -0.01040
F33 0.00994 -0.07566 0.03995
F34 -0.00015 0.00046 0.00228
F35 -0.00300 0.00512 0.00330
F36 0.00401 0.01604 0.00677
Na1 -0.00025 -0.00514 0.00130
Na2 0.00630 -0.03142 0.01899
Na3 0.00173 -0.00048 0.00899
Na4 -0.00704 0.02190 0.01624
Na5 -0.00591 0.00280 -0.01267
Na6 0.00003 -0.00446 -0.00495
Na7 -0.00336 0.01424 0.00172
Si1 0.00052 -0.00885 -0.01350
Si2 0.00055 -0.01328 -0.00552
Si3 -0.00021 0.00521 0.01478
Si4 -0.04965 -0.03956 0.00058
Si5 0.03469 0.28772 -0.50535
Si6 -0.00096 0.01064 0.01004
K1 -0.00064 0.00839 -0.00488
K2 0.00007 -0.01881 0.00791
K3 0.00000 -0.00338 -0.00379

Si5 moved by 0.00005 0.00699 -0.01327; energy -51448.616780
Li1 -0.01456 -0.01427 0.00011
Li2 -0.00241 0.00422 -0.00754
Li3 -0.00006 -0.00174 -0.00276
Li4 0.00062 0.00360 -0.00826
Li5 0.00112 -0.00179 -0.00447
Li6 0.00019 0.00350 -0.00731
Li7 -0.00024 0.00430 -0.00440
Li8 0.00058 0.00247 -0.00241
O1 0.08146 0.06392 -0.11781
O2 -0.00407 0.00326 0.00372
O3 -0.00060 -0.00527 -0.00233
F1 -0.00446 -0.00582 -0.00295
F2 -0.00234 -0.00415 0.00003
F3 0.00116 -0.00153 0.00367
F4 0.00111 0.00478 0.00316
F5 0.02843 0.03728 -0.07224
F6 -0.00032 -0.00257 0.00024
F7 -0.00455 0.04068 -0.04566
F8 0.00081 0.00300 0.00345
F9 -0.00002 0.00212 0.00007
F10 -0.01145 0.00045 0.00725
F11 0.00068 -0.00233 -0.00217
F12 -0.00029 -0.00626 0.00014
F13 -0.01263 0.00133 -0.02181
F14 -0.04391 0.02991 -0.09180
F15 0.00009 0.00287 0.00204
F16 0.00141 -0.00480 -0.00313
F17 0.00006 -0.00483 -0.00003
F18 0.00096 0.00179 0.00174
F19 0.00006 -0.00196 0.00506
F20 0.00311 0.00088 0.00540
F21 0.00097 -0.00546 0.00725
F22 0.00127 -0.00492 0.00988
F23 0.00005 -0.00262 0.00469
F24 -0.00149 0.00191 0.00689
F25 -0.00140 -0.00121 0.00321
F26 -0.00240 -0.00924 0.01058
F27 -0.03656 0.03165 -0.10136
F28 0.00017 0.00298 0.00193
F29 0.00024 0.00088 -0.00469
F30 -0.00001 -0.00277 0.00154
F31 0.00013 0.00680 0.00192
F32 -0.00053 0.00388 0.00897
F33 -0.01019 0.07385 -0.03814
F34 0.00035 -0.00189 -0.00161
F35 0.00324 -0.00584 -0.00222
F36 -0.00408 -0.01473 -0.00651
Na1 0.00004 0.00386 -0.00298
Na2 -0.00610 0.02984 -0.01863
Na3 -0.00153 0.00075 -0.00753
Na4 0.00698 -0.02356 -0.01659
Na5 0.00601 -0.00251 0.01160
Na6 0.00075 0.00296 0.00473
Na7 0.00401 -0.01348 -0.00133
Si1 0.00164 0.01391 0.01109
Si2 -0.00135 0.01217 0.00110
Si3 0.00208 -0.00733 -0.01177
Si4 0.05033 0.03743 -0.00022
Si5 -0.03216 -0.28554 0.50019
Si6 -0.00108 -0.01155 -0.00888
K1 -0.00014 -0.00754 0.00484
K2 0.00058 0.02169 -0.00935
K3 0.00011 0.00253 0.00234

Si6 moved by 0.01500 0.00000 0.00003; energy -51448.616629
Li1 -0.01500 -0.00624 -0.01406
Li2 -0.00402 -0.00165 0.00047
Li3 0.02228 0.01922 -0.01321
Li4 -0.00301 -0.00388 0.00048
Li5 0.01587 -0.01990 0.00413
Li6 0.00120 0.00268 -0.00007
Li7 0.00185 -0.00056 0.00017
Li8 -0.00908 0.00317 -0.00304
O1 0.00168 0.00070 0.00091
O2 0.18468 -0.05216 -0.02672
O3 0.00369 0.00067 0.00260
F1 0.00007 0.00000 0.00059
F2 0.00055 0.00003 0.00035
F3 -0.01043 0.00183 -0.00164
F4 0.05908 0.02938 -0.00588
F5 -0.00157 -0.00037 0.00022
F6 -0.00359 -0.00118 -0.00096
F7 0.00002 -0.00123 -0.00073
F8 0.06580 0.00367 0.04366
F9 -0.01935 -0.00183 -0.01496
F10 0.00221 -0.00097 -0.00111
F11 0.00084 0.00054 -0.00028
F12 -0.00138 0.00106 0.00027
F13 0.00179 0.00007 0.00294
F14 -0.00154 -0.00101 0.00012
F15 -0.02823 -0.00312 0.00509
F16 -0.00136 -0.00011 0.00145
F17 0.00229 -0.00142 0.00325
F18 0.06709 0.03886 -0.00898
F19 0.00152 0.00584 -0.00262
F20 0.00001 0.01035 0.00485
F21 -0.00176 -0.00033 -0.00032
F22 0.00147 -0.00089 -0.00040
F23 0.00351 -0.00217 -0.00093
F24 -0.01095 -0.00352 -0.00098
F25 -0.00052 0.01548 -0.01294
F26 0.00179 0.00056 0.00041
F27 0.00173 -0.00150 -0.00004
F28 0.12017 -0.02302 -0.01439
F29 0.00145 0.00020 -0.00182
F30 -0.00104 -0.00092 0.00224
F31 0.05360 -0.00217 0.00679
F32 -0.01069 0.01828 0.00509
F33 -0.00080 -0.00062 0.00095
F34 -0.00243 -0.00585 0.00763
F35 0.00191 0.00033 0.00003
F36 0.00150 0.00055 -0.00045
Na1 -0.00322 -0.00184 -0.00095
Na2 0.00076 -0.00068 -0.00038
Na3 0.00448 0.00797 0.00374
Na4 0.00939 0.00979 0.01015
Na5 0.00068 -0.00041 -0.00181
Na6 -0.00110 -0.00288 0.00600
Na7 -0.00645 -0.00177 -0.01044
Si1 -0.00409 0.00125 -0.00123
Si2 0.00268 0.00398 -0.00741
Si3 0.09090 -0.04391 0.02111
Si4 -0.00555 -0.00003 -0.00185
Si5 0.00051 0.00259 -0.00114
Si6 -0.59415 0.00627 0.01511
K1 0.00676 0.00095 0.00555
K2 0.00160 0.00061 0.00018
K3 0.00374 0.00125 -0.00487

Si6 moved by -0.01500 0.00000 -0.00003; energy -51448.616699
Li1 0.01445 0.00718 0.01444
Li2 0.00361 0.00241 -0.00106
Li3 -0.02301 -0.01709 0.01272
Li4 0.00391 0.00399 0.00062
Li5 -0.01535 0.02003 -0.00335
Li6 -0.00295 -0.00224 0.00071
Li7 -0.00189 0.00051 -0.00175
Li8 0.01067 -0.00221 0.00312
O1 -0.00226 -0.00085 -0.00041
O2 -0.16649 0.04103 0.02308
O3 -0.00335 -0.00119 -0.00129
F1 0.00038 -0.00002 0.00068
F2 -0.00032 0.00020 0.00014
F3 0.01084 -0.00210 0.00143
F4 -0.05850 -0.02829 0.00490
F5 0.00155 0.00112 0.00037
F6 0.00328 0.00021 0.00089
F7 0.00061 0.00213 0.00285
F8 -0.06513 -0.00340 -0.04360
F9 0.01958 0.00261 0.01482
F10 -0.00239 0.00135 0.00004
F11 -0.00075 -0.00042 0.00131
F12 0.00033 0.00054 0.00053
F13 -0.00162 0.00066 -0.00312
F14 0.00121 0.00041 0.00114
F15 0.02990 0.00385 -0.00694
F16 0.00116 0.00028 0.00013
F17 -0.00272 0.00051 -0.00232
F18 -0.06601 -0.04045 0.00910
F19 -0.00137 -0.00539 0.00291
F20 -0.00026 -0.01132 -0.00422
F21 0.00236 0.00056 0.00002
F22 -0.00146 0.00073 0.00055
F23 -0.00407 0.00196 0.00010
F24 0.01048 0.00396 0.00101
F25 -0.00068 -0.01486 0.01270
F26 -0.00141 -0.00038 -0.00101
F27 -0.00122 0.00120 0.00189
F28 -0.13394 0.02985 0.01814
F29 -0.00163 -0.00166 0.00229
F30 0.00065 0.00184 -0.00204
F31 -0.05387 0.00144 -0.00816
F32 0.00994 -0.01834 -0.00643
F33 0.00051 -0.00073 0.00028
F34 0.00265 0.00432 -0.00692
F35 -0.00169 -0.00103 0.00108
F36 -0.00160 0.00073 0.00068
Na1 0.00303 0.00055 -0.00069
Na2 -0.00075 -0.00028 0.00038
Na3 -0.00423 -0.00775 -0.00227
Na4 -0.00955 -0.01104 -0.01024
Na5 -0.00059 0.00072 0.00071
Na6 0.00179 0.00135 -0.00622
Na7 0.00704 0.00243 0.01081
Si1 0.00624 0.00384 -0.00124
Si2 -0.00355 -0.00495 0.00299
Si3 -0.08824 0.04103 -0.01825
Si4 0.00679 -0.00196 0.00214
Si5 -0.00245 -0.00218 -0.00385
Si6 0.58420 -0.00528 -0.01271
K1 -0.00747 -0.00005 -0.00560
K2 -0.00099 0.00203 -0.00156
K3 -0.00357 -0.00212 0.00346

Si6 moved by -0.00223 0.01483 -0.00003; energy -51448.616852
Li1 -0.00299 0.00584 0.02347
Li2 -0.00281 0.01380 0.00063
Li3 0.01803 -0.01788 -0.00752
Li4 -0.00237 0.00963 0.00216
Li5 -0.01246 0.00935 -0.00050
Li6 0.00383 0.00971 -0.00194
Li7 -0.00157 0.00441 -0.00296
Li8 -0.00530 0.02181 -0.01362
O1 0.00096 -0.00084 -0.00447
O2 -0.06958 0.08420 0.00957
O3 0.00299 0.00131 0.00702
F1 -0.00067 -0.00257 0.00198
F2 -0.00011 -0.00179 0.00029
F3 -0.00298 0.00028 0.00081
F4 0.01246 0.14407 -0.01729
F5 -0.00019 -0.00080 -0.00250
F6 0.00045 0.00046 0.00310
F7 -0.00024 0.00101 -0.00128
F8 -0.00423 0.05478 0.00909
F9 0.00847 0.00910 0.01140
F10 0.00184 -0.00406 -0.00644
F11 -0.00097 0.00066 0.00467
F12 -0.00113 0.00030 0.00332
F13 -0.00035 0.00065 -0.00549
F14 -0.00105 -0.00062 -0.00232
F15 0.01377 0.00597 -0.00512
F16 -0.00053 0.00062 0.00316
F17 0.00056 -0.00540 0.01196
F18 0.03271 0.13776 -0.02481
F19 0.00545 -0.01037 0.00458
F20 0.00416 -0.00944 -0.00572
F21 -0.00088 -0.00595 -0.00050
F22 0.00023 -0.01154 -0.00057
F23 0.00235 -0.01578 -0.00154
F24 -0.00627 -0.00044 0.00071
F25 0.00687 -0.00400 0.00574
F26 0.00094 -0.00318 -0.00087
F27 -0.00293 -0.00170 -0.00705
F28 -0.05559 0.06762 0.00981
F29 -0.00005 -0.00046 0.00031
F30 -0.00402 -0.00068 0.00852
F31 -0.00851 0.05366 0.00523
F32 0.00341 -0.00528 -0.00435
F33 -0.00007 -0.00208 -0.00152
F34 -0.00065 0.00392 0.00145
F35 0.00084 -0.00336 0.00289
F36 -0.00006 0.00103 -0.00028
Na1 -0.00156 0.00411 -0.01015
Na2 0.00022 0.00195 0.00081
Na3 0.00836 0.01303 0.00961
Na4 0.01028 -0.00479 0.00971
Na5 -0.00045 0.00262 0.00281
Na6 -0.00047 -0.00562 -0.00628
Na7 -0.00187 -0.00159 0.01140
Si1 -0.00041 0.00770 -0.01348
Si2 0.00114 -0.00563 -0.01540
Si3 -0.04128 0.00531 -0.00504
Si4 -0.00090 0.00476 0.00833
Si5 0.00168 0.00140 0.01056
Si6 0.09232 -0.55626 -0.01048
K1 -0.00064 -0.00311 0.00004
K2 0.00047 0.00662 -0.00132
K3 0.00118 -0.00428 -0.00444

Si6 moved by 0.00223 -0.01483 0.00003; energy -51448.616864
Li1 0.00224 -0.00499 -0.02289
Li2 0.00237 -0.01300 -0.00119
Li3 -0.01889 0.01957 0.00724
Li4 0.00332 -0.00951 -0.00108
Li5 0.01290 -0.00943 0.00128
Li6 -0.00552 -0.00929 0.00257
Li7 0.00150 -0.00447 0.00136
Li8 0.00693 -0.02109 0.01387
O1 -0.00157 0.00069 0.00498
O2 0.07044 -0.08786 -0.00974
O3 -0.00269 -0.00182 -0.00573
F1 0.00113 0.00256 -0.00072
F2 0.00034 0.00203 0.00022
F3 0.00340 -0.00067 -0.00100
F4 -0.00651 -0.12908 0.01361
F5 0.00016 0.00155 0.00308
F6 -0.00074 -0.00140 -0.00317
F7 0.00085 -0.00008 0.00342
F8 0.00506 -0.05411 -0.00651
F9 -0.00814 -0.00840 -0.01138
F10 -0.00203 0.00447 0.00543
F11 0.00107 -0.00054 -0.00365
F12 0.00006 0.00130 -0.00250
F13 0.00052 0.00009 0.00532
F14 0.00072 0.00001 0.00358
F15 -0.01228 -0.00539 0.00327
F16 0.00033 -0.00045 -0.00159
F17 -0.00099 0.00452 -0.01112
F18 -0.03808 -0.15290 0.02859
F19 -0.00519 0.01079 -0.00425
F20 -0.00432 0.00849 0.00631
F21 0.00149 0.00619 0.00021
F22 -0.00025 0.01133 0.00073
F23 -0.00291 0.01566 0.00070
F24 0.00578 0.00101 -0.00068
F25 -0.00822 0.00441 -0.00586
F26 -0.00057 0.00335 0.00030
F27 0.00339 0.00139 0.00883
F28 0.05224 -0.06625 -0.00911
F29 -0.00013 -0.00101 0.00015
F30 0.00358 0.00162 -0.00828
F31 0.00818 -0.05443 -0.00701
F32 -0.00418 0.00510 0.00300
F33 -0.00023 0.00070 0.00273
F34 0.00087 -0.00536 -0.00082
F35 -0.00062 0.00267 -0.00181
F36 -0.00004 0.00025 0.00053
Na1 0.00136 -0.00535 0.00842
Na2 -0.00021 -0.00291 -0.00083
Na3 -0.00827 -0.01284 -0.00818
Na4 -0.01037 0.00330 -0.00989
Na5 0.00052 -0.00232 -0.00389
Na6 0.00122 0.00413 0.00604
Na7 0.00254 0.00234 -0.01098
Si1 0.00256 -0.00264 0.01109
Si2 -0.00194 0.00455 0.01098
Si3 0.04357 -0.00726 0.00792
Si4 0.00217 -0.00677 -0.00813
Si5 -0.00355 -0.00101 -0.01548
Si6 -0.09353 0.55502 0.00873
K1 -0.00009 0.00398 0.00001
K2 0.00016 -0.00395 -0.00005
K3 -0.00105 0.00344 0.00296

Si6 moved by -0.00005 -0.00699 0.01327; energy -51448.617047
Li1 -0.01026 0.02076 0.00022
Li2 0.00195 -0.00548 -0.00337
Li3 -0.02279 0.00229 0.00045
Li4 0.00250 -0.00326 -0.00153
Li5 0.00370 -0.00009 -0.00605
Li6 -0.00408 -0.00580 0.00015
Li7 0.00063 -0.00343 0.00046
Li8 0.00598 -0.01810 0.00653
O1 0.00043 -0.00350 -0.00357
O2 -0.00025 -0.03462 0.05831
O3 -0.00187 0.00335 -0.00881
F1 0.00032 0.00291 -0.00349
F2 0.00123 0.00043 -0.00270
F3 0.00391 -0.00044 0.00314
F4 -0.01028 -0.07501 0.05849
F5 -0.00117 -0.00161 -0.00023
F6 -0.00030 0.00189 -0.00263
F7 -0.00146 -0.00495 -0.00432
F8 0.03600 -0.01571 0.15406
F9 -0.00088 0.00082 0.00794
F10 0.00154 -0.00477 -0.00311
F11 0.00128 0.00274 -0.00718
F12 -0.00006 0.00445 -0.00440
F13 0.00104 -0.00194 -0.00498
F14 -0.00190 -0.00302 -0.00188
F15 -0.00266 -0.00348 0.00485
F16 0.00054 0.00157 -0.00344
F17 -0.00074 0.01057 -0.01216
F18 -0.03171 -0.09961 0.06596
F19 -0.00404 0.00737 0.00099
F20 0.00007 -0.00209 0.00434
F21 0.00110 0.00317 0.00034
F22 -0.00052 0.00615 0.00195
F23 -0.00239 0.00931 0.00221
F24 0.00566 0.00146 0.00362
F25 -0.00825 -0.00043 0.00617
F26 0.00000 0.00084 -0.00245
F27 -0.00155 -0.00653 -0.00196
F28 -0.00339 -0.02283 0.04953
F29 0.00022 0.00273 -0.00902
F30 0.00234 0.00360 -0.00553
F31 0.00840 -0.02290 0.08541
F32 0.00014 -0.00217 0.00226
F33 -0.00036 -0.00372 -0.00223
F34 0.00357 0.00253 -0.00555
F35 -0.00022 0.00266 -0.00366
F36 0.00142 -0.00115 -0.00711
Na1 0.00088 -0.00966 0.00707
Na2 0.00031 -0.00146 0.00219
Na3 -0.00326 -0.00220 -0.00894
Na4 0.00557 0.00989 -0.00958
Na5 -0.00010 0.00198 0.00162
Na6 0.00911 -0.00766 0.01526
Na7 -0.01034 0.01103 0.00806
Si1 0.00209 -0.01371 0.02453
Si2 -0.00255 -0.01012 0.01539
Si3 0.00900 0.00662 -0.02213
Si4 -0.00286 0.00550 0.01311
Si5 0.00146 0.01190 0.00730
Si6 0.01367 0.25461 -0.47429
K1 0.00849 0.00148 0.00765
K2 0.00038 -0.00093 0.00024
K3 -0.00487 -0.00225 0.00644

Si6 moved by 0.00005 0.00699 -0.01327; energy -51448.617011
Li1 0.00949 -0.01973 0.00002
Li2 -0.00238 0.00623 0.00280
Li3 0.02205 -0.00050 -0.00055
Li4 -0.00157 0.00342 0.00263
Li5 -0.00307 -0.00003 0.00687
Li6 0.00237 0.00623 0.00052
Li7 -0.00069 0.00338 -0.00202
Li8 -0.00434 0.01885 -0.00648
O1 -0.00103 0.00334 0.00406
O2 -0.00476 0.03230 -0.05727
O3 0.00214 -0.00387 0.01011
F1 0.00016 -0.00288 0.00478
F2 -0.00099 -0.00020 0.00319
F3 -0.00350 0.00008 -0.00330
F4 0.01298 0.08128 -0.05994
F5 0.00114 0.00237 0.00084
F6 -0.00001 -0.00286 0.00254
F7 0.00207 0.00582 0.00645
F8 -0.04077 0.01354 -0.16764
F9 0.00120 -0.00011 -0.00785
F10 -0.00172 0.00517 0.00204
F11 -0.00117 -0.00263 0.00822
F12 -0.00102 -0.00287 0.00520
F13 -0.00085 0.00264 0.00480
F14 0.00157 0.00242 0.00312
F15 0.00411 0.00408 -0.00671
F16 -0.00075 -0.00139 0.00502
F17 0.00031 -0.01135 0.01298
F18 0.02963 0.09180 -0.06516
F19 0.00426 -0.00692 -0.00076
F20 -0.00031 0.00121 -0.00366
F21 -0.00050 -0.00295 -0.00066
F22 0.00051 -0.00632 -0.00180
F23 0.00183 -0.00951 -0.00301
F24 -0.00615 -0.00090 -0.00361
F25 0.00692 0.00087 -0.00618
F26 0.00037 -0.00069 0.00183
F27 0.00205 0.00620 0.00381
F28 0.00555 0.02239 -0.05041
F29 -0.00039 -0.00419 0.00955
F30 -0.00278 -0.00270 0.00573
F31 -0.00650 0.02386 -0.07695
F32 -0.00083 0.00196 -0.00363
F33 0.00005 0.00238 0.00346
F34 -0.00342 -0.00401 0.00621
F35 0.00041 -0.00332 0.00479
F36 -0.00150 0.00239 0.00730
Na1 -0.00110 0.00849 -0.00875
Na2 -0.00029 0.00052 -0.00217
Na3 0.00345 0.00247 0.01042
Na4 -0.00570 -0.01128 0.00928
Na5 0.00018 -0.00170 -0.00274
Na6 -0.00825 0.00611 -0.01534
Na7 0.01108 -0.01048 -0.00763
Si1 0.00009 0.01868 -0.02701
Si2 0.00181 0.00913 -0.01979
Si3 -0.00709 -0.00869 0.02480
Si4 0.00409 -0.00743 -0.01277
Si5 -0.00335 -0.01147 -0.01226
Si6 -0.01118 -0.25305 0.47986
K1 -0.00929 -0.00063 -0.00764
K2 0.00024 0.00358 -0.00165
K3 0.00495 0.00140 -0.00789

K1 moved by 0.01500 0.00000 0.00003; energy -51448.620689
Li1 0.00018 0.00076 0.00061
Li2 0.00013 0.00047 -0.00026
Li3 0.00310 -0.00061 -0.00406
Li4 0.00116 0.00033 0.00051
Li5 -0.00118 0.00018 0.00041
Li6 -0.00055 -0.00008 0.00000
Li7 -0.00116 -0.00071 -0.00115
Li8 0.00148 0.00040 -0.00019
O1 -0.00358 -0.00265 0.00091
O2 -0.00645 -0.00086 0.00043
O3 -0.00713 -0.00180 -0.00147
F1 0.00157 -0.00026 0.00389
F2 0.00052 0.00062 0.00027
F3 0.00085 -0.00094 0.00071
F4 -0.00153 -0.00088 -0.00147
F5 0.00194 -0.00006 -0.00114
F6 0.00270 0.00047 0.00039
F7 0.00017 -0.00011 0.00065
F8 0.00501 -0.00051 0.00090
F9 -0.00019 0.00042 0.00064
F10 -0.00202 0.00270 0.00034
F11 0.00433 0.00601 -0.00181
F12 -0.00138 0.00187 -0.00001
F13 -0.00049 0.00073 -0.00001
F14 0.00207 -0.00025 0.00100
F15 0.00240 0.00026 -0.00303
F16 0.00087 0.00114 0.00034
F17 -0.00117 -0.00136 0.00133
F18 -0.00011 0.00072 -0.00176
F19 0.00090 -0.00065 -0.00021
F20 -0.00009 -0.00038 0.00045
F21 0.00072 0.00042 0.00008
F22 -0.00051 -0.00024 -0.00003
F23 -0.00060 0.00010 -0.00030
F24 -0.00021 0.00100 0.00100
F25 -0.00127 0.00014 0.00024
F26 -0.00055 0.00002 -0.00023
F27 -0.00069 -0.00124 -0.00055
F28 0.00129 -0.00067 -0.00223
F29 0.00049 -0.00292 0.00209
F30 -0.00185 0.00217 0.00049
F31 -0.00075 -0.00045 -0.00092
F32 -0.00131 -0.00080 0.00025
F33 0.00348 -0.00268 0.00111
F34 0.00459 0.00068 -0.00161
F35 -0.00189 -0.00071 0.00216
F36 -0.00044 -0.00004 -0.00005
Na1 0.00148 0.00231 -0.00040
Na2 0.00013 -0.00011 -0.00008
Na3 -0.00123 -0.00108 0.00134
Na4 0.00021 -0.00052 0.00004
Na5 0.00006 -0.00243 -0.00386
Na6 0.00114 -0.00060 0.00010
Na7 0.00914 0.00092 -0.00010
Si1 0.01299 0.01193 -0.01310
Si2 0.01117 -0.01625 0.00307
Si3 0.00474 0.00055 -0.00337
Si4 0.00424 -0.00172 -0.00107
Si5 -0.00009 0.01063 0.00274
Si6 0.00610 0.00036 0.01114
K1 -0.05193 -0.00468 0.00442
K2 0.00006 0.00114 0.00114
K3 -0.00122 -0.00028 -0.00077

K1 moved by -0.01500 0.00000 -0.00003; energy -51448.620700
Li1 -0.00089 0.00018 -0.00025
Li2 -0.00057 0.00029 -0.00032
Li3 -0.00403 0.00242 0.00388
Li4 -0.00024 -0.00020 0.00059
Li5 0.00179 -0.00024 0.00033
Li6 -0.00115 0.00052 0.00064
Li7 0.00111 0.00064 -0.00042
Li8 0.00018 0.00052 0.00029
O1 0.00296 0.00252 -0.00041
O2 0.00389 -0.00231 0.00008
O3 0.00744 0.00124 0.00280
F1 -0.00105 0.00026 -0.00260
F2 -0.00028 -0.00037 0.00022
F3 -0.00043 0.00059 -0.00089
F4 0.00223 0.00150 0.00054
F5 -0.00199 0.00080 0.00172
F6 -0.00307 -0.00140 -0.00049
F7 0.00042 0.00099 0.00146
F8 -0.00430 0.00080 0.00005
F9 0.00049 0.00031 -0.00065
F10 0.00184 -0.00227 -0.00138
F11 -0.00408 -0.00564 0.00267
F12 0.00030 -0.00028 0.00081
F13 0.00067 -0.00001 -0.00016
F14 -0.00244 -0.00036 0.00021
F15 -0.00107 0.00030 0.00139
F16 -0.00118 -0.00089 0.00118
F17 0.00075 0.00048 -0.00043
F18 0.00101 -0.00119 0.00161
F19 -0.00070 0.00114 0.00049
F20 -0.00013 -0.00056 0.00021
F21 -0.00012 -0.00018 -0.00038
F22 0.00051 0.00004 0.00018
F23 0.00002 -0.00026 -0.00053
F24 -0.00029 -0.00047 -0.00098
F25 0.00003 0.00033 -0.00037
F26 0.00092 0.00016 -0.00038
F27 0.00117 0.00091 0.00237
F28 -0.00070 0.00086 0.00181
F29 -0.00025 0.00142 -0.00172
F30 0.00142 -0.00127 -0.00027
F31 0.00064 -0.00020 0.00007
F32 0.00058 0.00069 -0.00161
F33 -0.00412 0.00118 -0.00013
F34 -0.00512 -0.00193 0.00236
F35 0.00210 0.00001 -0.00102
F36 0.00035 0.00131 0.00026
Na1 -0.00170 -0.00354 -0.00127
Na2 -0.00011 -0.00084 0.00008
Na3 0.00140 0.00134 0.00013
Na4 -0.00034 -0.00088 -0.00027
Na5 -0.00003 0.00272 0.00274
Na6 -0.00038 -0.00095 -0.00033
Na7 -0.00847 -0.00030 0.00057
Si1 -0.01085 -0.00671 0.01045
Si2 -0.01194 0.01546 -0.00752
Si3 -0.00279 -0.00276 0.00630
Si4 -0.00300 -0.00029 0.00136
Si5 -0.00168 -0.01025 -0.00768
Si6 -0.00811 -0.00126 -0.00991
K1 0.05133 0.00492 -0.00431
K2 0.00057 0.00153 -0.00253
K3 0.00134 -0.00059 -0.00068

K1 moved by -0.00223 0.01483 -0.00003; energy -51448.620761
Li1 -0.00016 0.00077 0.00103
Li2 0.00006 0.00093 0.00060
Li3 -0.00242 -0.00079 0.00285
Li4 0.00065 0.00115 0.00001
Li5 0.00062 0.00011 0.00342
Li6 -0.00117 0.00145 0.00132
Li7 0.00014 0.00412 0.00026
Li8 0.00090 0.00061 -0.00105
O1 -0.00298 -0.00245 -0.00036
O2 -0.00171 -0.00027 0.00068
O3 0.00104 0.00015 0.00211
F1 -0.00005 0.00303 0.00205
F2 -0.00084 -0.00298 0.00057
F3 0.00018 -0.00044 0.00125
F4 0.00072 0.00180 -0.00093
F5 -0.00061 0.00023 -0.00313
F6 0.00141 0.00245 0.00097
F7 -0.00014 -0.00235 -0.00072
F8 -0.00055 0.00250 0.00039
F9 0.00017 0.00048 0.00098
F10 0.00219 -0.00322 -0.00123
F11 0.00396 0.01263 -0.00204
F12 0.00069 -0.00277 0.00194
F13 0.00020 -0.00110 -0.00085
F14 -0.00225 0.00564 -0.00137
F15 0.00010 0.00232 -0.00130
F16 0.00015 0.00206 0.00120
F17 -0.00070 -0.00094 0.00276
F18 0.00083 0.00002 0.00095
F19 -0.00083 -0.00208 -0.00216
F20 -0.00013 -0.00035 -0.00103
F21 0.00049 -0.00254 -0.00006
F22 -0.00001 -0.00065 -0.00014
F23 -0.00016 -0.00096 0.00012
F24 0.00054 -0.00004 -0.00224
F25 -0.00105 0.00002 0.00111
F26 0.00039 -0.00190 0.00030
F27 -0.00067 -0.00039 -0.00045
F28 -0.00043 0.00122 -0.00035
F29 -0.00116 0.00500 -0.00079
F30 0.00194 -0.00128 -0.00106
F31 -0.00024 -0.00027 -0.00050
F32 -0.00109 -0.00010 0.00103
F33 -0.00096 0.00271 0.00012
F34 -0.00131 0.00355 -0.00029
F35 -0.00012 0.00077 0.00104
F36 -0.00001 -0.00163 -0.00011
Na1 0.00222 0.00254 -0.00014
Na2 0.00038 0.00326 -0.00030
Na3 -0.00088 0.00317 -0.00260
Na4 -0.00012 -0.00049 0.00115
Na5 -0.00239 -0.00015 0.00362
Na6 0.00026 0.00060 -0.00093
Na7 0.00006 -0.00195 -0.00012
Si1 0.00789 -0.00648 -0.00826
Si2 -0.01798 0.00833 -0.00603
Si3 0.00321 -0.00150 -0.00348
Si4 0.00056 0.00761 0.00113
Si5 0.00948 0.00470 0.00883
Si6 -0.00160 -0.00405 -0.00171
K1 0.00277 -0.04347 0.00616
K2 0.00016 -0.00027 -0.00165
K3 0.00018 0.00185 -0.00262

K1 moved by 0.00223 -0.01483 0.00003; energy -51448.620749
Li1 -0.00054 0.00017 -0.00068
Li2 -0.00049 -0.00017 -0.00117
Li3 0.00148 0.00254 -0.00309
Li4 0.00028 -0.00101 0.00110
Li5 -0.00001 -0.00018 -0.00265
Li6 -0.00054 -0.00102 -0.00067
Li7 -0.00019 -0.00415 -0.00183
Li8 0.00076 0.00031 0.00115
O1 0.00238 0.00228 0.00087
O2 -0.00084 -0.00291 -0.00012
O3 -0.00071 -0.00064 -0.00080
F1 0.00053 -0.00301 -0.00078
F2 0.00107 0.00322 -0.00007
F3 0.00025 0.00008 -0.00144
F4 0.00000 -0.00115 0.00001
F5 0.00059 0.00049 0.00375
F6 -0.00191 -0.00283 -0.00099
F7 0.00074 0.00324 0.00284
F8 0.00077 -0.00216 0.00016
F9 0.00014 0.00026 -0.00097
F10 -0.00241 0.00364 0.00019
F11 -0.00347 -0.01204 0.00275
F12 -0.00173 0.00436 -0.00112
F13 -0.00002 0.00182 0.00068
F14 0.00174 -0.00697 0.00244
F15 0.00126 -0.00173 -0.00049
F16 -0.00046 -0.00174 0.00026
F17 0.00027 0.00007 -0.00186
F18 0.00005 -0.00053 -0.00106
F19 0.00100 0.00255 0.00241
F20 -0.00010 -0.00059 0.00168
F21 0.00012 0.00278 -0.00026
F22 0.00001 0.00046 0.00028
F23 -0.00042 0.00079 -0.00095
F24 -0.00102 0.00059 0.00226
F25 -0.00018 0.00045 -0.00124
F26 -0.00003 0.00208 -0.00090
F27 0.00116 0.00005 0.00228
F28 0.00099 -0.00100 -0.00004
F29 0.00099 -0.00645 0.00127
F30 -0.00234 0.00222 0.00127
F31 0.00013 -0.00038 -0.00032
F32 0.00038 -0.00004 -0.00240
F33 0.00068 -0.00412 0.00109
F34 0.00140 -0.00494 0.00093
F35 0.00034 -0.00147 0.00007
F36 -0.00009 0.00290 0.00033
Na1 -0.00239 -0.00379 -0.00152
Na2 -0.00038 -0.00423 0.00030
Na3 0.00108 -0.00293 0.00412
Na4 -0.00002 -0.00092 -0.00139
Na5 0.00248 0.00049 -0.00475
Na6 0.00050 -0.00216 0.00070
Na7 0.00064 0.00267 0.00057
Si1 -0.00575 0.01145 0.00580
Si2 0.01689 -0.00935 0.00157
Si3 -0.00131 -0.00065 0.00636
Si4 0.00072 -0.00961 -0.00085
Si5 -0.01149 -0.00423 -0.01387
Si6 -0.00046 0.00314 0.00275
K1 -0.00306 0.04374 -0.00543
K2 0.00046 0.00293 0.00027
K3 -0.00006 -0.00271 0.00114

K1 moved by -0.00005 -0.00699 0.01327; energy -51448.620748
Li1 -0.00023 0.00151 0.00139
Li2 -0.00024 0.00064 0.00038
Li3 -0.00283 0.00409 -0.00097
Li4 0.00011 -0.00129 0.00091
Li5 0.00031 0.00284 0.00150
Li6 -0.00103 0.00036 -0.00009
Li7 -0.00014 -0.00135 -0.00210
Li8 0.00053 -0.00096 0.00253
O1 -0.00036 -0.00052 0.00194
O2 0.00076 -0.00193 -0.00178
O3 0.00127 0.00102 0.00173
F1 0.00358 0.00045 -0.00243
F2 0.00051 0.00165 0.00067
F3 -0.00012 0.00230 -0.00326
F4 -0.00060 -0.00192 -0.00096
F5 -0.00101 -0.00227 0.00042
F6 -0.00054 -0.00100 0.00273
F7 0.00030 0.00052 0.00164
F8 0.00338 -0.00138 0.00344
F9 0.00050 0.00015 -0.00342
F10 -0.00158 0.00221 0.00122
F11 -0.00469 -0.01009 0.00560
F12 -0.00104 0.00359 0.00064
F13 0.00021 0.00053 0.00035
F14 0.00140 -0.00280 0.00435
F15 -0.00043 -0.00082 0.00613
F16 -0.00156 0.00030 0.00477
F17 0.00082 0.00204 -0.00236
F18 -0.00009 0.00117 -0.00235
F19 0.00013 -0.00049 0.00115
F20 0.00007 -0.00183 -0.00072
F21 0.00031 0.00159 0.00006
F22 -0.00015 -0.00011 -0.00073
F23 -0.00037 0.00086 -0.00152
F24 0.00023 -0.00167 -0.00014
F25 0.00033 0.00173 -0.00242
F26 0.00016 0.00091 0.00029
F27 -0.00040 -0.00129 0.00037
F28 -0.00083 -0.00098 -0.00273
F29 0.00079 -0.00341 0.00294
F30 -0.00095 0.00106 0.00194
F31 -0.00051 -0.00071 -0.00261
F32 0.00139 0.00250 -0.00158
F33 0.00167 -0.00347 0.00342
F34 -0.00044 -0.00412 0.00504
F35 0.00158 -0.00033 -0.00094
F36 -0.00013 0.00187 0.00037
Na1 -0.00096 -0.00185 -0.00315
Na2 -0.00018 -0.00222 -0.00079
Na3 0.00142 -0.00432 0.00293
Na4 -0.00009 0.00047 0.00111
Na5 -0.00158 0.00378 0.00046
Na6 0.00031 -0.00207 0.00144
Na7 -0.00014 0.00100 -0.00313
Si1 -0.01336 -0.00057 0.00580
Si2 0.00975 -0.00672 -0.01160
Si3 -0.00666 -0.00828 0.01405
Si4 0.00134 -0.00469 -0.00253
Si5 -0.00179 0.00725 -0.00780
Si6 0.00368 0.00197 0.00890
K1 0.00587 0.02670 -0.03592
K2 0.00188 0.00151 0.00369
K3 0.00025 -0.00313 0.00167

K1 moved by 0.00005 0.00699 -0.01327; energy -51448.620755
Li1 -0.00048 -0.00056 -0.00102
Li2 -0.00020 0.00012 -0.00097
Li3 0.00188 -0.00228 0.00070
Li4 0.00081 0.00141 0.00018
Li5 0.00030 -0.00287 -0.00075
Li6 -0.00068 0.00007 0.00073
Li7 0.00009 0.00128 0.00052
Li8 0.00114 0.00187 -0.00243
O1 -0.00027 0.00034 -0.00144
O2 -0.00326 -0.00126 0.00233
O3 -0.00097 -0.00152 -0.00045
F1 -0.00314 -0.00042 0.00364
F2 -0.00027 -0.00141 -0.00018
F3 0.00055 -0.00264 0.00305
F4 0.00130 0.00254 0.00005
F5 0.00099 0.00303 0.00014
F6 0.00021 0.00009 -0.00283
F7 0.00030 0.00035 0.00046
F8 -0.00288 0.00172 -0.00271
F9 -0.00018 0.00058 0.00340
F10 0.00139 -0.00182 -0.00225
F11 0.00525 0.01082 -0.00484
F12 -0.00002 -0.00199 0.00015
F13 -0.00004 0.00019 -0.00054
F14 -0.00176 0.00215 -0.00314
F15 0.00139 0.00122 -0.00707
F16 0.00117 0.00011 -0.00347
F17 -0.00127 -0.00293 0.00325
F18 0.00096 -0.00166 0.00221
F19 0.00005 0.00099 -0.00085
F20 -0.00030 0.00089 0.00137
F21 0.00029 -0.00133 -0.00036
F22 0.00016 -0.00008 0.00089
F23 -0.00021 -0.00102 0.00070
F24 -0.00072 0.00219 0.00018
F25 -0.00155 -0.00126 0.00228
F26 0.00021 -0.00073 -0.00088
F27 0.00088 0.00094 0.00143
F28 0.00137 0.00117 0.00231
F29 -0.00093 0.00199 -0.00249
F30 0.00053 -0.00011 -0.00172
F31 0.00040 0.00005 0.00176
F32 -0.00209 -0.00259 0.00023
F33 -0.00204 0.00206 -0.00226
F34 0.00068 0.00267 -0.00442
F35 -0.00139 -0.00036 0.00204
F36 0.00003 -0.00060 -0.00016
Na1 0.00076 0.00058 0.00149
Na2 0.00019 0.00127 0.00079
Na3 -0.00121 0.00451 -0.00144
Na4 -0.00005 -0.00186 -0.00134
Na5 0.00165 -0.00349 -0.00152
Na6 0.00045 0.00052 -0.00165
Na7 0.00082 -0.00030 0.00354
Si1 0.01570 0.00564 -0.00824
Si2 -0.01060 0.00566 0.00735
Si3 0.00843 0.00603 -0.01103
Si4 -0.00009 0.00273 0.00282
Si5 -0.00006 -0.00673 0.00296
Si6 -0.00564 -0.00284 -0.00779
K1 -0.00682 -0.02654 0.03545
K2 -0.00129 0.00113 -0.00511
K3 -0.00013 0.00229 -0.00312

K2 moved by 0.01500 0.00000 0.00003; energy -51448.620866
Li1 0.00054 0.00120 0.00023
Li2 0.00369 0.00208 0.00195
Li3 -0.00093 0.00073 -0.00026
Li4 0.00142 -0.00068 0.00402
Li5 0.00094 -0.00025 0.00021
Li6 -0.00343 -0.00008 -0.00042
Li7 0.00040 -0.00016 -0.00097
Li8 0.00605 -0.00145 0.00115
O1 -0.00027 -0.00061 0.00074
O2 -0.00134 -0.00074 -0.00035
O3 -0.00022 0.00133 0.00321
F1 -0.00425 -0.00207 -0.00111
F2 -0.00026 -0.00008 0.00014
F3 0.00436 -0.00114 0.00037
F4 0.00024 -0.00002 -0.00056
F5 0.00519 -0.00089 -0.00030
F6 0.00022 -0.00053 -0.00008
F7 0.00132 0.00111 0.00103
F8 -0.00025 0.00008 0.00007
F9 0.00131 0.00078 -0.00002
F10 -0.00045 0.00026 -0.00058
F11 -0.00126 -0.00105 -0.00096
F12 0.00009 0.00094 0.00043
F13 -0.00042 0.00032 -0.00018
F14 0.00069 -0.00023 0.00002
F15 0.00123 0.00002 -0.00065
F16 0.00128 -0.00056 -0.00043
F17 -0.00374 -0.00018 0.00069
F18 -0.00029 -0.00041 -0.00009
F19 -0.00071 0.00001 -0.00007
F20 -0.00269 -0.00064 0.00042
F21 0.00077 0.00045 0.00139
F22 0.00586 0.00226 0.00505
F23 -0.00401 0.00016 -0.00134
F24 0.00019 0.00111 0.00073
F25 0.00272 0.00210 -0.00186
F26 -0.00016 0.00014 -0.00094
F27 0.00244 -0.00192 0.00250
F28 -0.00007 0.00007 -0.00019
F29 -0.00306 -0.00072 0.00042
F30 0.00032 0.00060 0.00033
F31 -0.00027 -0.00042 -0.00053
F32 0.00083 0.00071 -0.00115
F33 0.00280 -0.00090 -0.00100
F34 0.00063 -0.00067 0.00048
F35 0.00366 0.00097 0.00238
F36 -0.00031 0.00057 -0.00003
Na1 0.00040 -0.00042 -0.00052
Na2 -0.00047 -0.00062 0.00005
Na3 0.00120 0.00082 -0.00073
Na4 -0.00131 -0.00135 -0.00039
Na5 0.00407 -0.00155 0.00050
Na6 0.00065 -0.00204 -0.00061
Na7 0.00053 0.00039 -0.00005
Si1 0.02140 0.00206 -0.00444
Si2 -0.00406 -0.00120 -0.00338
Si3 -0.00640 -0.00328 0.00354
Si4 0.00193 -0.00073 0.00068
Si5 -0.00963 0.00126 -0.00227
Si6 0.00030 -0.00009 0.00084
K1 -0.00064 0.00026 0.00171
K2 -0.02896 0.00326 -0.00887
K3 0.00001 0.00160 -0.00003

K2 moved by -0.01500 0.00000 -0.00003; energy -51448.620853
Li1 -0.00123 -0.00027 0.00013
Li2 -0.00412 -0.00135 -0.00259
Li3 0.00000 0.00106 0.00002
Li4 -0.00045 0.00081 -0.00293
Li5 -0.00034 0.00019 0.00054
Li6 0.00171 0.00054 0.00110
Li7 -0.00046 0.00010 -0.00061
Li8 -0.00441 0.00243 -0.00109
O1 -0.00035 0.00044 -0.00024
O2 -0.00121 -0.00243 0.00088
O3 0.00047 -0.00189 -0.00196
F1 0.00513 0.00208 0.00254
F2 0.00050 0.00033 0.00035
F3 -0.00394 0.00085 -0.00060
F4 0.00045 0.00065 -0.00036
F5 -0.00519 0.00154 0.00094
F6 -0.00052 -0.00042 0.00001
F7 -0.00072 -0.00022 0.00109
F8 0.00046 0.00024 0.00045
F9 -0.00100 -0.00004 0.00000
F10 0.00026 0.00015 -0.00047
F11 0.00136 0.00113 0.00196
F12 -0.00116 0.00067 0.00038
F13 0.00059 0.00041 0.00000
F14 -0.00101 -0.00038 0.00124
F15 0.00015 0.00060 -0.00117
F16 -0.00149 0.00067 0.00192
F17 0.00330 -0.00074 0.00020
F18 0.00118 -0.00008 -0.00003
F19 0.00090 0.00048 0.00036
F20 0.00246 -0.00026 0.00024
F21 -0.00015 -0.00021 -0.00170
F22 -0.00592 -0.00256 -0.00513
F23 0.00343 -0.00034 0.00057
F24 -0.00066 -0.00059 -0.00070
F25 -0.00404 -0.00155 0.00170
F26 0.00052 0.00004 0.00033
F27 -0.00199 0.00156 -0.00067
F28 0.00063 0.00014 -0.00021
F29 0.00287 -0.00075 0.00005
F30 -0.00074 0.00032 -0.00013
F31 0.00016 -0.00023 -0.00031
F32 -0.00155 -0.00081 -0.00021
F33 -0.00309 -0.00049 0.00223
F34 -0.00044 -0.00080 0.00017
F35 -0.00445 -0.00156 -0.00102
F36 0.00022 0.00070 0.00024
Na1 -0.00060 -0.00083 -0.00114
Na2 0.00049 -0.00034 -0.00004
Na3 -0.00104 -0.00057 0.00219
Na4 0.00117 -0.00003 0.00016
Na5 -0.00399 0.00179 -0.00158
Na6 0.00013 0.00050 0.00039
Na7 0.00016 0.00028 0.00051
Si1 -0.01925 0.00313 0.00213
Si2 0.00335 0.00014 -0.00105
Si3 0.00831 0.00100 -0.00058
Si4 -0.00067 -0.00126 -0.00037
Si5 0.00775 -0.00073 -0.00272
Si6 -0.00230 -0.00079 0.00030
K1 -0.00014 0.00063 -0.00169
K2 0.03026 -0.00062 0.00736
K3 0.00008 -0.00246 -0.00142

K2 moved by -0.00223 0.01483 -0.00003; energy -51448.620790
Li1 0.00088 0.00300 0.00080
Li2 0.00131 -0.00086 0.00099
Li3 -0.00038 0.00237 0.00064
Li4 0.00003 -0.00284 -0.00095
Li5 -0.00031 0.00120 0.00140
Li6 -0.00112 0.00101 0.00520
Li7 -0.00002 0.00020 0.00008
Li8 -0.00203 -0.00039 -0.00092
O1 -0.00223 -0.00221 0.00294
O2 0.00036 -0.00454 0.00171
O3 0.00221 -0.00025 -0.00166
F1 0.00148 0.00345 0.00094
F2 -0.00023 -0.00067 0.00009
F3 0.00123 0.00056 0.00121
F4 0.00011 -0.00167 -0.00098
F5 -0.00421 0.00588 0.00040
F6 -0.00069 -0.00116 -0.00205
F7 0.00049 -0.00360 0.00195
F8 0.00034 -0.00038 0.00060
F9 0.00025 -0.00346 -0.00024
F10 -0.00048 0.00023 0.00028
F11 0.00009 0.00089 0.00016
F12 -0.00006 -0.00104 -0.00090
F13 -0.00003 -0.00089 0.00063
F14 0.00044 -0.00136 0.00374
F15 0.00044 -0.00155 0.00084
F16 0.00111 0.00668 0.00920
F17 0.00016 0.00037 -0.00042
F18 0.00034 -0.00164 0.00051
F19 0.00000 0.00013 -0.00091
F20 0.00012 -0.00118 -0.00046
F21 0.00070 0.00117 -0.00108
F22 0.00110 0.00529 0.00330
F23 0.00008 0.00195 0.00033
F24 0.00051 -0.00224 -0.00233
F25 -0.00113 -0.00040 0.00242
F26 -0.00006 -0.00017 -0.00008
F27 -0.00180 -0.00371 0.00323
F28 0.00035 -0.00116 -0.00039
F29 0.00022 0.00112 -0.00023
F30 0.00010 -0.00030 -0.00176
F31 0.00004 -0.00228 -0.00119
F32 0.00048 0.00036 0.00272
F33 -0.00070 0.00234 0.00094
F34 0.00041 0.00030 -0.00107
F35 -0.00133 0.00209 0.00045
F36 -0.00002 -0.00096 -0.00031
Na1 -0.00016 -0.00006 0.00016
Na2 -0.00006 0.00038 -0.00029
Na3 0.00095 -0.00083 -0.00104
Na4 -0.00040 0.00496 0.00133
Na5 -0.00257 -0.00027 -0.00213
Na6 -0.00106 0.00261 0.00112
Na7 0.00067 -0.00015 -0.00130
Si1 -0.00318 -0.00230 0.00084
Si2 -0.00331 0.00268 0.00777
Si3 -0.00098 0.01082 -0.00929
Si4 0.00219 0.00223 -0.00132
Si5 0.00296 0.01282 -0.01830
Si6 -0.00191 0.00467 0.00073
K1 -0.00054 -0.00115 -0.00091
K2 0.00660 -0.03958 -0.00834
K3 0.00210 0.00343 0.00115

K2 moved by 0.00223 -0.01483 0.00003; energy -51448.620751
Li1 -0.00160 -0.00206 -0.00044
Li2 -0.00172 0.00165 -0.00157
Li3 -0.00056 -0.00058 -0.00089
Li4 0.00090 0.00295 0.00208
Li5 0.00093 -0.00124 -0.00065
Li6 -0.00060 -0.00054 -0.00458
Li7 -0.00004 -0.00026 -0.00165
Li8 0.00366 0.00127 0.00102
O1 0.00164 0.00205 -0.00246
O2 -0.00289 0.00136 -0.00116
O3 -0.00189 -0.00024 0.00296
F1 -0.00101 -0.00345 0.00035
F2 0.00047 0.00091 0.00039
F3 -0.00076 -0.00065 -0.00156
F4 0.00059 0.00230 0.00007
F5 0.00449 -0.00583 0.00051
F6 0.00039 0.00021 0.00198
F7 0.00011 0.00449 0.00015
F8 -0.00013 0.00070 -0.00008
F9 0.00006 0.00418 0.00025
F10 0.00030 0.00017 -0.00133
F11 0.00001 -0.00076 0.00088
F12 -0.00100 0.00265 0.00169
F13 0.00021 0.00161 -0.00083
F14 -0.00077 0.00075 -0.00250
F15 0.00094 0.00216 -0.00264
F16 -0.00130 -0.00636 -0.00716
F17 -0.00060 -0.00121 0.00131
F18 0.00056 0.00117 -0.00064
F19 0.00018 0.00035 0.00119
F20 -0.00035 0.00022 0.00112
F21 -0.00008 -0.00094 0.00075
F22 -0.00116 -0.00549 -0.00326
F23 -0.00065 -0.00210 -0.00116
F24 -0.00100 0.00277 0.00238
F25 -0.00025 0.00112 -0.00264
F26 0.00042 0.00035 -0.00054
F27 0.00230 0.00333 -0.00142
F28 0.00021 0.00137 -0.00001
F29 -0.00039 -0.00261 0.00077
F30 -0.00051 0.00122 0.00198
F31 -0.00015 0.00163 0.00035
F32 -0.00119 -0.00045 -0.00405
F33 0.00039 -0.00380 0.00036
F34 -0.00021 -0.00178 0.00172
F35 0.00151 -0.00279 0.00069
F36 -0.00007 0.00224 0.00051
Na1 -0.00004 -0.00119 -0.00183
Na2 0.00008 -0.00134 0.00031
Na3 -0.00076 0.00106 0.00253
Na4 0.00027 -0.00641 -0.00158
Na5 0.00267 0.00060 0.00104
Na6 0.00179 -0.00415 -0.00133
Na7 0.00001 0.00083 0.00174
Si1 0.00533 0.00729 -0.00340
Si2 0.00252 -0.00375 -0.01215
Si3 0.00285 -0.01301 0.01211
Si4 -0.00096 -0.00423 0.00165
Si5 -0.00491 -0.01245 0.01358
Si6 -0.00012 -0.00559 0.00039
K1 -0.00022 0.00205 0.00090
K2 -0.00611 0.04249 0.00631
K3 -0.00195 -0.00428 -0.00257

K2 moved by -0.00005 -0.00699 0.01327; energy -51448.620709
Li1 -0.00125 -0.00079 -0.00126
Li2 0.00201 0.00255 -0.00142
Li3 -0.00049 0.00063 0.00123
Li4 0.00405 -0.00010 0.00598
Li5 0.00021 0.00004 -0.00007
Li6 -0.00180 0.00445 0.00370
Li7 -0.00052 0.00119 0.00068
Li8 0.00309 0.00035 -0.00208
O1 0.00261 0.00401 -0.00281
O2 -0.00280 0.00106 -0.00112
O3 0.00178 -0.00204 0.00047
F1 -0.00049 -0.00198 0.00255
F2 0.00029 0.00036 -0.00060
F3 -0.00183 0.00150 0.00029
F4 0.00011 0.00037 -0.00045
F5 0.00213 -0.00328 0.00374
F6 -0.00061 -0.00191 -0.00190
F7 0.00028 0.00334 0.00090
F8 -0.00047 0.00047 -0.00140
F9 -0.00003 0.00378 0.00135
F10 0.00034 0.00059 -0.00195
F11 -0.00016 -0.00096 0.00035
F12 -0.00034 -0.00091 -0.00002
F13 0.00030 0.00120 -0.00045
F14 -0.00158 0.00222 -0.00251
F15 0.00122 0.00289 -0.00342
F16 0.00117 0.00426 0.00963
F17 -0.00022 -0.00226 0.00263
F18 0.00076 0.00144 -0.00035
F19 -0.00028 -0.00075 -0.00049
F20 -0.00025 -0.00070 0.00222
F21 0.00172 -0.00109 -0.00404
F22 0.00269 0.00060 0.00820
F23 -0.00143 -0.00036 -0.00078
F24 0.00014 -0.00072 0.00028
F25 -0.00144 0.00189 0.00063
F26 -0.00039 0.00081 -0.00309
F27 0.00244 0.00319 0.00264
F28 0.00034 0.00068 -0.00011
F29 0.00015 -0.00138 0.00004
F30 0.00028 -0.00107 -0.00189
F31 -0.00010 0.00086 0.00091
F32 -0.00142 0.00204 -0.00394
F33 -0.00137 -0.00010 0.00594
F34 0.00074 -0.00148 -0.00187
F35 -0.00222 -0.00151 0.00385
F36 0.00026 0.00124 -0.00023
Na1 0.00000 0.00015 0.00049
Na2 0.00010 -0.00100 0.00236
Na3 -0.00188 -0.00111 0.00379
Na4 0.00012 -0.00264 -0.00258
Na5 0.00197 -0.00080 -0.00096
Na6 0.00079 -0.00161 -0.00212
Na7 -0.00045 -0.00049 0.00337
Si1 0.00121 0.00721 -0.00338
Si2 -0.00400 0.00669 0.00565
Si3 0.00483 -0.01606 0.00862
Si4 -0.00107 -0.00416 0.00433
Si5 -0.00304 -0.02044 0.00602
Si6 0.00008 -0.00333 0.00119
K1 0.00134 0.00062 0.00440
K2 -0.00748 0.01306 -0.04803
K3 -0.00031 -0.00070 -0.00318

K2 moved by 0.00005 0.00699 -0.01327; energy -51448.620750
Li1 0.00053 0.00174 0.00161
Li2 -0.00243 -0.00178 0.00086
Li3 -0.00045 0.00118 -0.00147
Li4 -0.00319 0.00021 -0.00492
Li5 0.00040 -0.00008 0.00084
Li6 0.00009 -0.00405 -0.00304
Li7 0.00047 -0.00126 -0.00226
Li8 -0.00143 0.00054 0.00222
O1 -0.00319 -0.00413 0.00331
O2 0.00027 -0.00424 0.00165
O3 -0.00147 0.00152 0.00087
F1 0.00099 0.00198 -0.00123
F2 -0.00005 -0.00011 0.00110
F3 0.00234 -0.00154 -0.00070
F4 0.00059 0.00025 -0.00048
F5 -0.00202 0.00363 -0.00296
F6 0.00031 0.00095 0.00183
F7 0.00032 -0.00244 0.00122
F8 0.00068 -0.00015 0.00191
F9 0.00035 -0.00306 -0.00138
F10 -0.00052 -0.00018 0.00091
F11 0.00026 0.00108 0.00071
F12 -0.00072 0.00253 0.00083
F13 -0.00012 -0.00047 0.00028
F14 0.00124 -0.00280 0.00376
F15 0.00017 -0.00230 0.00161
F16 -0.00139 -0.00381 -0.00775
F17 -0.00022 0.00140 -0.00173
F18 0.00013 -0.00192 0.00021
F19 0.00046 0.00123 0.00076
F20 0.00003 -0.00026 -0.00157
F21 -0.00113 0.00136 0.00375
F22 -0.00290 -0.00102 -0.00840
F23 0.00087 0.00021 -0.00006
F24 -0.00063 0.00123 -0.00026
F25 0.00015 -0.00128 -0.00085
F26 0.00076 -0.00063 0.00248
F27 -0.00194 -0.00354 -0.00075
F28 0.00023 -0.00047 -0.00030
F29 -0.00032 -0.00012 0.00050
F30 -0.00070 0.00200 0.00211
F31 -0.00001 -0.00152 -0.00175
F32 0.00072 -0.00219 0.00260
F33 0.00090 -0.00163 -0.00402
F34 -0.00053 -0.00002 0.00252
F35 0.00243 0.00084 -0.00273
F36 -0.00035 0.00005 0.00045
Na1 -0.00021 -0.00141 -0.00215
Na2 -0.00009 0.00003 -0.00237
Na3 0.00210 0.00137 -0.00232
Na4 -0.00025 0.00126 0.00233
Na5 -0.00188 0.00112 -0.00017
Na6 -0.00002 0.00004 0.00190
Na7 0.00111 0.00117 -0.00291
Si1 0.00095 -0.00216 0.00078
Si2 0.00320 -0.00770 -0.01009
Si3 -0.00301 0.01396 -0.00567
Si4 0.00229 0.00213 -0.00404
Si5 0.00114 0.02061 -0.01094
Si6 -0.00211 0.00245 -0.00004
K1 -0.00207 0.00030 -0.00436
K2 0.00829 -0.00995 0.04600
K3 0.00043 -0.00019 0.00173

K3 moved by 0.01500 0.00000 0.00003; energy -51448.620680
Li1 0.00026 0.00336 -0.00102
Li2 0.00003 0.00029 -0.00041
Li3 0.00009 0.00081 -0.00002
Li4 0.00109 0.00040 0.00100
Li5 -0.00061 -0.00010 0.00028
Li6 -0.00060 0.00008 0.00007
Li7 -0.00152 -0.00058 -0.00126
Li8 0.00364 -0.00093 -0.00239
O1 -0.00290 -0.00207 0.00046
O2 -0.00469 -0.00103 -0.00051
O3 -0.00829 -0.00183 -0.00214
F1 0.00161 0.00297 0.00084
F2 0.00331 0.00076 -0.00005
F3 0.00181 -0.00153 -0.00173
F4 -0.00036 -0.00002 0.00011
F5 0.00018 0.00109 0.00027
F6 0.00136 -0.00127 0.00243
F7 -0.00255 0.00367 0.00197
F8 -0.00031 0.00002 0.00058
F9 0.00397 -0.00286 0.00112
F10 0.00001 -0.00029 -0.00107
F11 0.00063 0.00151 -0.00057
F12 0.00557 -0.00217 -0.00226
F13 0.00165 -0.00103 -0.00058
F14 -0.00034 0.00021 0.00098
F15 0.00107 0.00049 -0.00260
F16 0.00021 -0.00080 0.00207
F17 0.01551 -0.00749 -0.00472
F18 -0.00063 -0.00093 0.00219
F19 0.00059 0.00034 -0.00002
F20 0.00028 -0.00061 0.00064
F21 0.00064 0.00038 0.00026
F22 -0.00053 -0.00021 -0.00010
F23 -0.00065 0.00026 0.00001
F24 -0.00019 0.00070 -0.00004
F25 -0.00347 -0.00109 -0.00125
F26 -0.00027 -0.00044 -0.00205
F27 -0.00094 -0.00020 0.00056
F28 0.00091 -0.00069 0.00089
F29 -0.00091 0.00003 -0.00020
F30 -0.00187 0.00004 0.00148
F31 -0.00270 -0.00134 0.00213
F32 -0.00088 -0.00045 -0.00149
F33 -0.00060 -0.00132 0.00071
F34 -0.00088 -0.00126 0.00078
F35 -0.00210 0.00126 0.00080
F36 0.00068 -0.00247 -0.00242
Na1 0.00110 -0.00105 0.00179
Na2 0.00183 -0.00153 -0.00116
Na3 -0.00086 -0.00008 0.00048
Na4 0.00169 -0.00217 0.00068
Na5 -0.00056 -0.00024 -0.00066
Na6 0.01241 -0.00067 0.00016
Na7 0.00091 0.00057 0.00052
Si1 0.01139 -0.00994 0.00506
Si2 0.01034 0.00847 -0.01143
Si3 0.00511 0.00214 0.01149
Si4 0.00015 0.00782 0.00810
Si5 0.00248 -0.00203 -0.00372
Si6 0.00263 0.00122 -0.00410
K1 -0.00166 0.00037 0.00018
K2 0.00028 0.00338 -0.00004
K3 -0.05368 0.01005 -0.00112

K3 moved by -0.01500 0.00000 -0.00003; energy -51448.620680
Li1 -0.00100 -0.00241 0.00138
Li2 -0.00047 0.00047 -0.00017
Li3 -0.00102 0.00098 -0.00022
Li4 -0.00016 -0.00026 0.00010
Li5 0.00122 0.00005 0.00049
Li6 -0.00110 0.00036 0.00058
Li7 0.00148 0.00053 -0.00033
Li8 -0.00198 0.00182 0.00246
O1 0.00232 0.00191 0.00003
O2 0.00213 -0.00214 0.00105
O3 0.00859 0.00135 0.00341
F1 -0.00112 -0.00297 0.00044
F2 -0.00303 -0.00051 0.00053
F3 -0.00143 0.00120 0.00151
F4 0.00107 0.00065 -0.00102
F5 -0.00022 -0.00035 0.00033
F6 -0.00169 0.00031 -0.00252
F7 0.00316 -0.00283 0.00013
F8 0.00052 0.00030 -0.00006
F9 -0.00393 0.00372 -0.00149
F10 -0.00019 0.00071 0.00003
F11 -0.00046 -0.00146 0.00162
F12 -0.00727 0.00377 0.00356
F13 -0.00142 0.00178 0.00043
F14 0.00001 -0.00083 0.00026
F15 0.00031 0.00012 0.00078
F16 -0.00051 0.00090 -0.00042
F17 -0.01484 0.00586 0.00537
F18 0.00154 0.00045 -0.00230
F19 -0.00040 0.00014 0.00031
F20 -0.00050 -0.00032 0.00001
F21 -0.00004 -0.00014 -0.00057
F22 0.00053 0.00001 0.00025
F23 0.00008 -0.00042 -0.00082
F24 -0.00030 -0.00018 0.00007
F25 0.00222 0.00157 0.00116
F26 0.00065 0.00061 0.00143
F27 0.00144 -0.00014 0.00127
F28 -0.00031 0.00090 -0.00132
F29 0.00074 -0.00150 0.00071
F30 0.00145 0.00089 -0.00127
F31 0.00260 0.00067 -0.00292
F32 0.00015 0.00034 0.00014
F33 0.00030 -0.00005 0.00051
F34 0.00107 -0.00021 -0.00014
F35 0.00231 -0.00195 0.00031
F36 -0.00051 0.00378 0.00271
Na1 -0.00132 -0.00021 -0.00343
Na2 -0.00182 0.00059 0.00118
Na3 0.00104 0.00032 0.00100
Na4 -0.00181 0.00078 -0.00093
Na5 0.00064 0.00052 -0.00045
Na6 -0.01167 -0.00087 -0.00039
Na7 -0.00023 0.00010 -0.00007
Si1 -0.00924 0.01485 -0.00748
Si2 -0.01111 -0.00958 0.00715
Si3 -0.00316 -0.00437 -0.00859
Si4 0.00094 -0.00976 -0.00778
Si5 -0.00438 0.00251 -0.00121
Si6 -0.00468 -0.00211 0.00518
K1 0.00090 0.00052 -0.00017
K2 0.00035 -0.00071 -0.00135
K3 0.05343 -0.01010 -0.00050

K3 moved by -0.00223 0.01483 -0.00003; energy -51448.620854
Li1 0.00277 0.00344 -0.00235
Li2 -0.00002 0.00146 -0.00028
Li3 -0.00045 0.00089 -0.00141
Li4 0.00053 0.00027 0.00167
Li5 0.00025 0.00080 -0.00113
Li6 -0.00103 0.00041 0.00027
Li7 -0.00051 -0.00170 0.00021
Li8 -0.00104 0.00081 0.00276
O1 -0.00191 -0.00191 -0.00097
O2 -0.00053 -0.00070 0.00136
O3 0.00303 0.00159 0.00312
F1 0.00228 -0.00443 0.00100
F2 -0.00048 0.00310 0.00092
F3 -0.00216 0.00292 -0.00199
F4 -0.00008 0.00011 0.00039
F5 0.00007 -0.00199 0.00047
F6 -0.00085 0.00115 0.00176
F7 0.00252 -0.00223 0.00026
F8 0.00023 0.00043 0.00132
F9 -0.00175 0.00551 0.00023
F10 -0.00007 -0.00141 -0.00269
F11 0.00085 0.00072 0.00093
F12 -0.00131 0.00599 0.00051
F13 -0.00267 0.00007 -0.00323
F14 -0.00011 -0.00194 0.00005
F15 0.00034 0.00112 -0.00011
F16 -0.00161 0.00378 0.00309
F17 -0.01122 0.00659 0.00293
F18 0.00109 0.00217 -0.00106
F19 0.00002 0.00049 0.00063
F20 -0.00041 -0.00292 0.00147
F21 0.00062 0.00021 -0.00121
F22 -0.00021 -0.00073 -0.00062
F23 0.00008 -0.00063 -0.00180
F24 0.00004 -0.00028 0.00110
F25 -0.00008 0.00228 -0.00130
F26 -0.00094 0.00036 -0.00197
F27 -0.00007 -0.00169 0.00117
F28 -0.00155 0.00082 0.00215
F29 0.00116 -0.00351 0.00163
F30 -0.00027 0.00167 0.00081
F31 -0.00069 0.00087 0.00121
F32 -0.00092 -0.00009 -0.00183
F33 -0.00010 -0.00331 0.00055
F34 -0.00033 -0.00160 0.00221
F35 0.00169 -0.00187 0.00001
F36 -0.00178 0.00375 -0.00013
Na1 -0.00054 -0.00281 -0.00237
Na2 -0.00076 -0.00085 0.00164
Na3 -0.00025 0.00042 0.00252
Na4 -0.00159 0.00076 -0.00174
Na5 -0.00026 0.00453 -0.00058
Na6 -0.00193 -0.00484 -0.00026
Na7 0.00039 0.00165 0.00009
Si1 -0.01218 0.01246 -0.00522
Si2 0.00379 -0.00834 -0.00929
Si3 0.00219 -0.00930 -0.00010
Si4 0.01004 0.00161 0.01127
Si5 -0.00141 0.00780 -0.00175
Si6 0.00013 -0.00432 -0.00267
K1 -0.00003 0.00275 -0.00183
K2 0.00230 0.00518 0.00111
K3 0.01756 -0.02756 -0.00299

K3 moved by 0.00223 -0.01483 0.00003; energy -51448.620864
Li1 -0.00344 -0.00250 0.00267
Li2 -0.00041 -0.00069 -0.00032
Li3 -0.00049 0.00090 0.00117
Li4 0.00040 -0.00012 -0.00057
Li5 0.00036 -0.00085 0.00188
Li6 -0.00068 0.00003 0.00036
Li7 0.00046 0.00164 -0.00180
Li8 0.00271 0.00013 -0.00267
O1 0.00132 0.00177 0.00145
O2 -0.00202 -0.00246 -0.00084
O3 -0.00276 -0.00214 -0.00182
F1 -0.00186 0.00445 0.00026
F2 0.00075 -0.00279 -0.00033
F3 0.00257 -0.00329 0.00175
F4 0.00078 0.00052 -0.00131
F5 -0.00008 0.00274 0.00012
F6 0.00055 -0.00213 -0.00184
F7 -0.00189 0.00313 0.00185
F8 -0.00002 -0.00010 -0.00081
F9 0.00197 -0.00478 -0.00036
F10 -0.00012 0.00182 0.00163
F11 -0.00063 -0.00079 0.00024
F12 0.00028 -0.00444 0.00029
F13 0.00290 0.00088 0.00308
F14 -0.00021 0.00133 0.00119
F15 0.00105 -0.00051 -0.00172
F16 0.00128 -0.00383 -0.00141
F17 0.01140 -0.00771 -0.00213
F18 -0.00020 -0.00266 0.00091
F19 0.00016 -0.00001 -0.00034
F20 0.00018 0.00197 -0.00080
F21 -0.00002 0.00003 0.00091
F22 0.00022 0.00054 0.00078
F23 -0.00066 0.00046 0.00098
F24 -0.00053 0.00081 -0.00106
F25 -0.00116 -0.00182 0.00116
F26 0.00131 -0.00018 0.00138
F27 0.00056 0.00137 0.00066
F28 0.00210 -0.00059 -0.00256
F29 -0.00135 0.00203 -0.00114
F30 -0.00015 -0.00074 -0.00058
F31 0.00059 -0.00150 -0.00205
F32 0.00020 -0.00002 0.00046
F33 -0.00020 0.00194 0.00066
F34 0.00054 0.00012 -0.00157
F35 -0.00149 0.00115 0.00111
F36 0.00169 -0.00243 0.00036
Na1 0.00033 0.00157 0.00070
Na2 0.00077 -0.00013 -0.00163
Na3 0.00043 -0.00016 -0.00104
Na4 0.00144 -0.00216 0.00149
Na5 0.00034 -0.00422 -0.00052
Na6 0.00271 0.00327 0.00003
Na7 0.00029 -0.00097 0.00036
Si1 0.01455 -0.00737 0.00279
Si2 -0.00457 0.00741 0.00487
Si3 -0.00028 0.00709 0.00312
Si4 -0.00873 -0.00370 -0.01088
Si5 -0.00052 -0.00737 -0.00317
Si6 -0.00215 0.00339 0.00384
K1 -0.00073 -0.00187 0.00186
K2 -0.00172 -0.00253 -0.00253
K3 -0.01829 0.02709 0.00133

K3 moved by -0.00005 -0.00699 0.01327; energy -51448.620874
Li1 -0.00277 -0.00349 -0.00042
Li2 -0.00026 0.00008 0.00041
Li3 -0.00057 -0.00055 0.00235
Li4 0.00074 0.00119 0.00147
Li5 0.00053 -0.00243 0.00257
Li6 -0.00093 0.00004 0.00172
Li7 -0.00034 0.00105 0.00322
Li8 0.00052 0.00234 -0.00132
O1 -0.00051 -0.00072 0.00111
O2 -0.00243 -0.00111 -0.00245
O3 0.00053 0.00054 0.00161
F1 -0.00045 0.00189 0.00272
F2 -0.00178 -0.00182 0.00525
F3 -0.00122 -0.00257 -0.00211
F4 0.00131 0.00201 -0.00194
F5 -0.00027 0.00128 0.00101
F6 0.00213 0.00102 -0.00337
F7 -0.00050 0.00102 0.00294
F8 -0.00010 0.00045 -0.00276
F9 0.00307 -0.00376 0.00343
F10 -0.00026 -0.00157 -0.00067
F11 -0.00175 0.00089 0.00450
F12 -0.00472 -0.00009 0.00490
F13 0.00123 -0.00093 0.00479
F14 -0.00003 -0.00004 0.00098
F15 0.00085 0.00099 -0.00419
F16 0.00038 -0.00083 0.00187
F17 0.00105 -0.00306 0.00377
F18 0.00214 -0.00077 -0.00184
F19 -0.00023 0.00073 -0.00237
F20 0.00014 0.00173 -0.00002
F21 0.00075 -0.00098 -0.00171
F22 0.00009 -0.00020 -0.00034
F23 -0.00020 -0.00116 -0.00078
F24 -0.00045 0.00174 -0.00183
F25 -0.00283 -0.00210 0.00062
F26 -0.00092 -0.00096 -0.00138
F27 0.00069 0.00064 0.00196
F28 0.00300 0.00150 -0.00372
F29 -0.00091 0.00169 0.00001
F30 0.00092 0.00024 -0.00190
F31 0.00158 0.00037 -0.00095
F32 -0.00132 -0.00143 -0.00245
F33 -0.00023 0.00065 0.00111
F34 0.00116 0.00160 -0.00192
F35 -0.00046 -0.00002 0.00214
F36 -0.00058 -0.00169 0.00218
Na1 0.00221 -0.00060 0.00265
Na2 -0.00069 0.00127 0.00047
Na3 -0.00042 0.00183 0.00258
Na4 0.00133 -0.00318 0.00002
Na5 0.00009 -0.00165 -0.00143
Na6 0.00094 0.00103 -0.00429
Na7 0.00043 -0.00017 0.00160
Si1 0.00938 -0.00365 -0.00981
Si2 -0.01138 -0.00494 0.00559
Si3 0.00871 0.00391 0.01255
Si4 0.00417 0.00900 -0.00406
Si5 -0.00045 -0.00219 -0.00523
Si6 -0.00547 -0.00262 0.00755
K1 -0.00049 -0.00233 0.00237
K2 -0.00002 0.00113 -0.00313
K3 -0.00431 0.00973 -0.02570

K3 moved by 0.00005 0.00699 -0.01327; energy -51448.620889
Li1 0.00209 0.00446 0.00082
Li2 -0.00017 0.00070 -0.00099
Li3 -0.00037 0.00234 -0.00259
Li4 0.00018 -0.00106 -0.00037
Li5 0.00008 0.00241 -0.00182
Li6 -0.00078 0.00040 -0.00108
Li7 0.00029 -0.00108 -0.00478
Li8 0.00113 -0.00142 0.00145
O1 -0.00008 0.00059 -0.00061
O2 -0.00011 -0.00205 0.00297
O3 -0.00023 -0.00108 -0.00027
F1 0.00091 -0.00191 -0.00142
F2 0.00206 0.00220 -0.00452
F3 0.00162 0.00225 0.00186
F4 -0.00062 -0.00138 0.00102
F5 0.00024 -0.00053 -0.00042
F6 -0.00238 -0.00196 0.00327
F7 0.00110 -0.00012 -0.00083
F8 0.00030 -0.00012 0.00329
F9 -0.00317 0.00463 -0.00385
F10 0.00007 0.00199 -0.00036
F11 0.00201 -0.00104 -0.00321
F12 0.00342 0.00168 -0.00397
F13 -0.00104 0.00170 -0.00496
F14 -0.00030 -0.00056 0.00028
F15 0.00054 -0.00038 0.00239
F16 -0.00071 0.00082 -0.00018
F17 -0.00157 0.00219 -0.00284
F18 -0.00127 0.00031 0.00170
F19 0.00041 -0.00026 0.00265
F20 -0.00037 -0.00270 0.00067
F21 -0.00015 0.00121 0.00140
F22 -0.00009 0.00000 0.00049
F23 -0.00038 0.00098 -0.00005
F24 -0.00003 -0.00122 0.00186
F25 0.00161 0.00259 -0.00077
F26 0.00130 0.00114 0.00080
F27 -0.00020 -0.00097 -0.00015
F28 -0.00249 -0.00129 0.00333
F29 0.00072 -0.00317 0.00051
F30 -0.00132 0.00067 0.00213
F31 -0.00170 -0.00101 0.00008
F32 0.00061 0.00133 0.00110
F33 -0.00006 -0.00200 0.00011
F34 -0.00094 -0.00307 0.00258
F35 0.00068 -0.00069 -0.00102
F36 0.00051 0.00299 -0.00192
Na1 -0.00238 -0.00065 -0.00431
Na2 0.00070 -0.00223 -0.00048
Na3 0.00061 -0.00160 -0.00111
Na4 -0.00149 0.00179 -0.00024
Na5 -0.00001 0.00194 0.00033
Na6 -0.00018 -0.00259 0.00409
Na7 0.00025 0.00084 -0.00116
Si1 -0.00718 0.00878 0.00719
Si2 0.01041 0.00392 -0.01003
Si3 -0.00693 -0.00622 -0.00964
Si4 -0.00295 -0.01105 0.00425
Si5 -0.00145 0.00259 0.00029
Si6 0.00353 0.00170 -0.00642
K1 -0.00026 0.00320 -0.00236
K2 0.00064 0.00156 0.00174
K3 0.00520 -0.01053 0.02402
```

The force constants are Φ(iα, jβ) = −ΔF(jβ)/Δu(iα), with the forces at rest taken off. In the first cell the force on Li1 changes by -0.07513 eV/Å along its shift, so its spring that way is 0.07513/0.015 = 5.009 eV/Å² from this one sense. The two senses are averaged, and symmetry supplies the other atoms.

An exact Φ is symmetric, and each row sums to zero over the atoms, since moving the whole crystal costs nothing. The raw one is asymmetric by 0.00071 eV/Å² in root mean square and 0.032 at most, and its sums miss zero by up to 0.0077. Both faults were taken out. That repair, weighted by the masses and applied to a mode's eigenvector, measures the mode's noise, which is taken as no less than the root-mean-square asymmetry divided by the mode's mean mass, weighted by the squared displacements. For the lowest mode its size is 0.000118 eV/Å²/amu, which is worth 521.47 × √0.000118 = 5.7 cm⁻¹. A mode whose frequency is under its own noise can't be told from zero.

Each site's own block of Φ gives the springs that hold it when all other atoms stand still, and the frequencies at which it would rattle alone:

| Site | Atoms | Principal springs (eV/Å²) | Lone frequencies (cm⁻¹) |
| --- | --- | --- | --- |
| Li1 | 1 | 2.76 3.64 6.59 | 329 378 508 |
| Li2 | 1 | 3.14 4.28 7.30 | 351 409 535 |
| Li3 | 1 | 1.29 5.61 7.57 | 225 469 545 |
| Li4 | 1 | 4.76 5.52 7.39 | 432 465 538 |
| Li5 | 1 | 3.91 5.87 6.63 | 392 479 510 |
| Li6 | 1 | 3.38 5.52 6.46 | 364 465 503 |
| Li7 | 1 | 3.60 4.80 8.60 | 376 434 581 |
| Li8 | 1 | 2.43 4.56 9.35 | 309 423 605 |
| O1 | 1 | 9.70 13.44 48.87 | 406 478 911 |
| O2 | 1 | 10.37 14.88 45.17 | 420 503 876 |
| O3 | 1 | 9.39 11.39 50.79 | 399 440 929 |
| F1 | 1 | 6.04 7.86 16.28 | 294 335 483 |
| F2 | 1 | 6.06 7.43 18.23 | 295 326 511 |
| F3 | 1 | 5.95 6.49 18.32 | 292 305 512 |
| F4 | 1 | 5.16 7.61 18.52 | 272 330 515 |
| F5 | 1 | 6.90 7.30 16.61 | 314 323 488 |
| F6 | 1 | 6.71 8.05 19.25 | 310 339 525 |
| F7 | 1 | 6.22 8.42 18.56 | 298 347 515 |
| F8 | 1 | 4.98 6.29 21.89 | 267 300 560 |
| F9 | 1 | 5.20 7.37 17.20 | 273 325 496 |
| F10 | 1 | 4.44 7.32 19.17 | 252 324 524 |
| F11 | 1 | 5.69 9.68 20.13 | 285 372 537 |
| F12 | 1 | 7.38 8.01 19.61 | 325 339 530 |
| F13 | 1 | 6.14 6.19 17.58 | 296 298 502 |
| F14 | 1 | 5.54 7.24 17.85 | 282 322 505 |
| F15 | 1 | 4.96 6.31 21.05 | 267 301 549 |
| F16 | 1 | 5.43 6.81 22.95 | 279 312 573 |
| F17 | 1 | 7.59 9.90 17.25 | 330 376 497 |
| F18 | 1 | 5.70 6.91 20.65 | 286 314 544 |
| F19 | 1 | 4.41 6.59 9.75 | 251 307 374 |
| F20 | 1 | 3.80 6.35 9.03 | 233 302 360 |
| F21 | 1 | 4.34 5.93 6.42 | 249 291 303 |
| F22 | 1 | 3.45 4.44 7.92 | 222 252 337 |
| F23 | 1 | 4.00 5.83 8.50 | 239 289 349 |
| F24 | 1 | 4.66 5.98 7.72 | 258 293 333 |
| F25 | 1 | 5.81 7.08 18.84 | 288 318 519 |
| F26 | 1 | 6.64 7.94 18.66 | 308 337 517 |
| F27 | 1 | 6.35 7.18 18.62 | 301 321 516 |
| F28 | 1 | 6.26 7.00 19.28 | 299 316 525 |
| F29 | 1 | 5.54 7.05 19.56 | 282 318 529 |
| F30 | 1 | 5.37 9.91 16.27 | 277 377 483 |
| F31 | 1 | 6.43 8.08 16.68 | 303 340 489 |
| F32 | 1 | 5.73 6.88 18.67 | 286 314 517 |
| F33 | 1 | 5.85 6.80 24.46 | 289 312 592 |
| F34 | 1 | 6.14 8.93 18.74 | 296 357 518 |
| F35 | 1 | 6.02 6.12 20.35 | 294 296 540 |
| F36 | 1 | 5.80 6.69 21.03 | 288 310 549 |
| Na1 | 1 | 1.63 5.46 6.11 | 139 254 269 |
| Na2 | 1 | 2.54 3.19 5.93 | 173 194 265 |
| Na3 | 1 | 1.22 2.59 3.87 | 120 175 214 |
| Na4 | 1 | 2.06 3.55 7.87 | 156 205 305 |
| Na5 | 1 | 2.69 3.33 6.24 | 178 198 272 |
| Na6 | 1 | 3.00 3.80 6.08 | 188 212 268 |
| Na7 | 1 | 2.27 2.41 3.99 | 164 169 217 |
| Si1 | 1 | 34.68 38.20 40.22 | 579 608 624 |
| Si2 | 1 | 35.44 36.75 42.37 | 586 597 641 |
| Si3 | 1 | 34.07 36.91 40.27 | 574 598 624 |
| Si4 | 1 | 33.13 38.09 41.14 | 566 607 631 |
| Si5 | 1 | 34.43 39.49 41.33 | 577 618 633 |
| Si6 | 1 | 35.82 37.41 39.70 | 589 602 620 |
| K1 | 1 | 2.21 2.90 3.78 | 124 142 162 |
| K2 | 1 | 1.75 2.64 4.19 | 110 135 171 |
| K3 | 1 | 1.47 2.00 3.79 | 101 118 162 |

#### The modes

Dividing Φ by the square roots of the two masses gives the dynamical matrix, whose eigenvalues are the squared frequencies. Three are the crystal's rigid translations, which leaves 186 optical modes. The matrix was first split by the point group's representations, so that each mode has a label however close two frequencies lie. By symmetry the optical modes are 186A, allowed in both Raman and infrared spectra.

For the highest mode the eigenvalue is 3.7373 eV/Å²/amu, and 521.47 × √3.7373 = 1008.1 cm⁻¹. These are transverse frequencies, without the field of a long polar wave. The number of atoms that take part is the inverse of the sum of the squares of their shares of the kinetic energy.

| Mode | cm⁻¹ | THz | Symmetry | Allowed in | Atoms taking part | Kinetic energy and motion |
| --- | --- | --- | --- | --- | --- | --- |
| 1 | 48.6 | 1.46 | A | Raman and infrared | 19.6 | F 69% |
| 2 | 51.2 | 1.53 | A | Raman and infrared | 23.2 | F 76% |
| 3 | 54.5 | 1.63 | A | Raman and infrared | 39.9 | F 61%, Na 18% |
| 4 | 57.4 | 1.72 | A | Raman and infrared | 27.1 | F 64%, Na 16% |
| 5 | 60.9 | 1.83 | A | Raman and infrared | 25.7 | F 66%, Na 16% |
| 6 | 65.1 | 1.95 | A | Raman and infrared | 24.0 | F 67%, Na 20% |
| 7 | 72.6 | 2.18 | A | Raman and infrared | 25.1 | F 58%, K 18% |
| 8 | 74.3 | 2.23 | A | Raman and infrared | 25.9 | F 55%, Na 17% |
| 9 | 76.5 | 2.29 | A | Raman and infrared | 19.2 | F 52%, K 25% |
| 10 | 78.5 | 2.35 | A | Raman and infrared | 8.2 | F 44%, K 40% |
| 11 | 82.3 | 2.47 | A | Raman and infrared | 27.9 | F 57%, Na 17% |
| 12 | 83.8 | 2.51 | A | Raman and infrared | 41.5 | F 61% |
| 13 | 86.7 | 2.60 | A | Raman and infrared | 22.7 | F 57%, Na 21% |
| 14 | 92.3 | 2.77 | A | Raman and infrared | 31.8 | F 66% |
| 15 | 93.6 | 2.81 | A | Raman and infrared | 26.1 | F 60%, K 16% |
| 16 | 97.9 | 2.94 | A | Raman and infrared | 8.5 | K 41%, F 37% |
| 17 | 100.8 | 3.02 | A | Raman and infrared | 35.5 | F 59% |
| 18 | 102.1 | 3.06 | A | Raman and infrared | 21.1 | F 54%, K 19%, Na 16% |
| 19 | 103.4 | 3.10 | A | Raman and infrared | 13.2 | F 48%, Na 34% |
| 20 | 105.1 | 3.15 | A | Raman and infrared | 14.1 | F 49%, K 32% |
| 21 | 106.9 | 3.20 | A | Raman and infrared | 13.7 | F 43%, K 37% |
| 22 | 111.8 | 3.35 | A | Raman and infrared | 38.8 | F 61%, Na 16% |
| 23 | 112.8 | 3.38 | A | Raman and infrared | 19.0 | F 51%, K 23%, Na 17% |
| 24 | 116.3 | 3.49 | A | Raman and infrared | 27.7 | F 63%, K 16% |
| 25 | 120.5 | 3.61 | A | Raman and infrared | 21.0 | F 61%, K 19% |
| 26 | 121.1 | 3.63 | A | Raman and infrared | 14.6 | F 40%, K 33%, Na 21% |
| 27 | 125.1 | 3.75 | A | Raman and infrared | 19.5 | F 45%, K 28%, Na 16% |
| 28 | 127.1 | 3.81 | A | Raman and infrared | 20.1 | F 54%, Na 26% |
| 29 | 127.8 | 3.83 | A | Raman and infrared | 25.2 | F 51%, K 20%, Na 16% |
| 30 | 131.5 | 3.94 | A | Raman and infrared | 25.3 | F 43%, K 23%, Na 21% |
| 31 | 133.0 | 3.99 | A | Raman and infrared | 28.4 | F 57%, K 16% |
| 32 | 135.0 | 4.05 | A | Raman and infrared | 5.4 | K 45%, F 34%, Na 15% |
| 33 | 140.1 | 4.20 | A | Raman and infrared | 30.5 | F 49%, Na 24% |
| 34 | 143.8 | 4.31 | A | Raman and infrared | 20.8 | F 41%, Na 27%, K 23% |
| 35 | 145.1 | 4.35 | A | Raman and infrared | 7.5 | F 38%, K 36%, Na 18% |
| 36 | 147.8 | 4.43 | A | Raman and infrared | 16.8 | Na 40%, F 39% |
| 37 | 149.4 | 4.48 | A | Raman and infrared | 17.9 | F 45%, Na 30%, K 15% |
| 38 | 152.6 | 4.57 | A | Raman and infrared | 18.6 | F 41%, Na 25%, K 24% |
| 39 | 154.3 | 4.63 | A | Raman and infrared | 19.7 | F 48%, Na 29% |
| 40 | 158.9 | 4.76 | A | Raman and infrared | 22.7 | F 49%, Na 25% |
| 41 | 160.3 | 4.81 | A | Raman and infrared | 13.3 | F 43%, Na 37% |
| 42 | 163.0 | 4.89 | A | Raman and infrared | 14.7 | F 49%, Na 39% |
| 43 | 166.0 | 4.98 | A | Raman and infrared | 15.7 | F 41%, Na 34%, K 17% |
| 44 | 167.3 | 5.02 | A | Raman and infrared | 13.5 | Na 40%, F 38% |
| 45 | 171.4 | 5.14 | A | Raman and infrared | 21.9 | F 48%, Na 30% |
| 46 | 174.8 | 5.24 | A | Raman and infrared | 24.4 | F 62%, Na 19% |
| 47 | 177.5 | 5.32 | A | Raman and infrared | 11.5 | Na 46%, F 35% |
| 48 | 181.9 | 5.45 | A | Raman and infrared | 21.7 | F 52%, Na 34% |
| 49 | 183.4 | 5.50 | A | Raman and infrared | 25.1 | F 45%, Na 35% |
| 50 | 187.6 | 5.63 | A | Raman and infrared | 15.6 | F 40%, Na 36%, Li 16% |
| 51 | 190.5 | 5.71 | A | Raman and infrared | 16.5 | F 53%, Na 37% |
| 52 | 194.2 | 5.82 | A | Raman and infrared | 20.5 | F 50%, Na 27% |
| 53 | 197.9 | 5.93 | A | Raman and infrared | 19.7 | F 50%, Na 34% |
| 54 | 201.0 | 6.03 | A | Raman and infrared | 20.7 | F 48%, Na 38% |
| 55 | 202.0 | 6.06 | A | Raman and infrared | 27.7 | F 62%, Na 28% |
| 56 | 203.3 | 6.10 | A | Raman and infrared | 15.0 | Na 47%, F 45% |
| 57 | 207.5 | 6.22 | A | Raman and infrared | 9.9 | Na 46%, F 42% |
| 58 | 211.1 | 6.33 | A | Raman and infrared | 25.7 | F 63%, Na 23% |
| 59 | 213.0 | 6.39 | A | Raman and infrared | 20.4 | F 57%, Na 33% |
| 60 | 214.0 | 6.42 | A | Raman and infrared | 32.6 | F 67%, Na 22% |
| 61 | 217.4 | 6.52 | A | Raman and infrared | 18.9 | F 56%, Na 33% |
| 62 | 218.7 | 6.56 | A | Raman and infrared | 21.5 | F 66%, Na 24% |
| 63 | 223.7 | 6.71 | A | Raman and infrared | 14.6 | F 65%, Na 18% |
| 64 | 224.3 | 6.72 | A | Raman and infrared | 21.0 | F 65%, Na 23% |
| 65 | 228.1 | 6.84 | A | Raman and infrared | 20.6 | F 55%, Na 32% |
| 66 | 233.4 | 7.00 | A | Raman and infrared | 24.1 | F 59%, Na 25% |
| 67 | 235.1 | 7.05 | A | Raman and infrared | 22.1 | F 59%, Na 28% |
| 68 | 237.5 | 7.12 | A | Raman and infrared | 25.8 | F 57%, Na 28% |
| 69 | 238.8 | 7.16 | A | Raman and infrared | 23.8 | F 73% |
| 70 | 245.3 | 7.35 | A | Raman and infrared | 27.4 | F 80% |
| 71 | 249.0 | 7.47 | A | Raman and infrared | 29.1 | F 64%, Na 20% |
| 72 | 251.1 | 7.53 | A | Raman and infrared | 22.0 | F 59%, Na 23% |
| 73 | 255.5 | 7.66 | A | Raman and infrared | 14.1 | F 64%, Li 22% |
| 74 | 261.6 | 7.84 | A | Raman and infrared | 29.4 | F 70% |
| 75 | 263.1 | 7.89 | A | Raman and infrared | 26.1 | F 68%, Na 15% |
| 76 | 270.5 | 8.11 | A | Raman and infrared | 18.7 | F 74% |
| 77 | 272.7 | 8.17 | A | Raman and infrared | 25.1 | F 65%, Na 21% |
| 78 | 276.0 | 8.27 | A | Raman and infrared | 23.3 | F 69%, Na 20%; bends Si₂OF₁₀ groups |
| 79 | 279.2 | 8.37 | A | Raman and infrared | 30.5 | F 74%; bends Si₂OF₁₀ groups |
| 80 | 285.4 | 8.56 | A | Raman and infrared | 15.4 | F 85%; bends Si₂OF₁₀ groups |
| 81 | 287.2 | 8.61 | A | Raman and infrared | 24.2 | F 76%; bends Si₂OF₁₀ groups |
| 82 | 291.3 | 8.73 | A | Raman and infrared | 22.0 | F 78%; bends Si₂OF₁₀ groups |
| 83 | 295.7 | 8.87 | A | Raman and infrared | 14.7 | F 80%; bends Si₂OF₁₀ groups |
| 84 | 297.6 | 8.92 | A | Raman and infrared | 17.4 | F 76%; bends Si₂OF₁₀ groups |
| 85 | 299.1 | 8.97 | A | Raman and infrared | 12.9 | F 94%; bends Si₂OF₁₀ groups |
| 86 | 301.8 | 9.05 | A | Raman and infrared | 24.9 | F 63%, Li 17%, Na 17% |
| 87 | 303.7 | 9.10 | A | Raman and infrared | 21.0 | F 79%; bends Si₂OF₁₀ groups |
| 88 | 308.0 | 9.23 | A | Raman and infrared | 5.4 | F 54%, Na 39% |
| 89 | 313.1 | 9.39 | A | Raman and infrared | 17.4 | F 76%, Na 17%; bends Si₂OF₁₀ groups |
| 90 | 317.8 | 9.53 | A | Raman and infrared | 28.3 | F 67%, Na 19% |
| 91 | 320.4 | 9.60 | A | Raman and infrared | 19.6 | F 72%, Na 16%; bends Si₂OF₁₀ groups |
| 92 | 328.2 | 9.84 | A | Raman and infrared | 10.7 | F 52%, Li 29%, Na 15% |
| 93 | 332.6 | 9.97 | A | Raman and infrared | 18.8 | F 68%, Li 17% |
| 94 | 337.0 | 10.10 | A | Raman and infrared | 10.7 | F 70%, Li 24% |
| 95 | 344.4 | 10.32 | A | Raman and infrared | 15.0 | F 57%, Li 25% |
| 96 | 347.6 | 10.42 | A | Raman and infrared | 21.5 | F 73%; bends Si₂OF₁₀ groups |
| 97 | 351.4 | 10.53 | A | Raman and infrared | 27.4 | F 78%; bends Si₂OF₁₀ groups |
| 98 | 353.9 | 10.61 | A | Raman and infrared | 18.2 | F 70%, Li 23%; bends Si₂OF₁₀ groups |
| 99 | 357.9 | 10.73 | A | Raman and infrared | 18.3 | F 59%, Li 36% |
| 100 | 361.3 | 10.83 | A | Raman and infrared | 21.9 | F 65%, Li 25%; bends Si₂OF₁₀ groups |
| 101 | 362.6 | 10.87 | A | Raman and infrared | 22.1 | F 73%; bends Si₂OF₁₀ groups |
| 102 | 366.9 | 11.00 | A | Raman and infrared | 20.4 | F 64%, Li 28%; bends Si₂OF₁₀ groups |
| 103 | 369.5 | 11.08 | A | Raman and infrared | 13.9 | F 57%, Li 39% |
| 104 | 372.0 | 11.15 | A | Raman and infrared | 24.6 | F 70%, Li 24% |
| 105 | 374.5 | 11.23 | A | Raman and infrared | 17.7 | F 76%, Li 18%; bends Si₂OF₁₀ groups |
| 106 | 377.5 | 11.32 | A | Raman and infrared | 20.8 | F 70%, Li 25% |
| 107 | 383.4 | 11.49 | A | Raman and infrared | 20.9 | F 77%, Li 17%; bends Si₂OF₁₀ groups |
| 108 | 387.1 | 11.60 | A | Raman and infrared | 19.2 | F 85%; bends Si₂OF₁₀ groups |
| 109 | 388.4 | 11.64 | A | Raman and infrared | 22.8 | F 70%, Li 25%; bends Si₂OF₁₀ groups |
| 110 | 395.6 | 11.86 | A | Raman and infrared | 16.3 | F 73%, Li 23%; bends Si₂OF₁₀ groups |
| 111 | 396.9 | 11.90 | A | Raman and infrared | 13.6 | F 73%, Li 22%; bends Si₂OF₁₀ groups |
| 112 | 404.5 | 12.13 | A | Raman and infrared | 12.6 | F 77%, Li 18%; bends Si₂OF₁₀ groups |
| 113 | 409.0 | 12.26 | A | Raman and infrared | 21.7 | F 67%, Li 28%; bends Si₂OF₁₀ groups |
| 114 | 416.0 | 12.47 | A | Raman and infrared | 14.4 | F 53%, Li 40% |
| 115 | 422.5 | 12.66 | A | Raman and infrared | 19.5 | F 78%; bends Si₂OF₁₀ groups |
| 116 | 428.4 | 12.84 | A | Raman and infrared | 6.7 | Li 48%, F 42% |
| 117 | 435.3 | 13.05 | A | Raman and infrared | 16.1 | F 82%; bends Si₂OF₁₀ groups |
| 118 | 438.9 | 13.16 | A | Raman and infrared | 28.1 | F 69%, Li 21% |
| 119 | 440.4 | 13.20 | A | Raman and infrared | 19.6 | F 81% |
| 120 | 443.6 | 13.30 | A | Raman and infrared | 17.2 | F 76%; bends Si₂OF₁₀ groups |
| 121 | 448.4 | 13.44 | A | Raman and infrared | 15.7 | F 85% |
| 122 | 449.1 | 13.46 | A | Raman and infrared | 28.1 | F 77%; bends Si₂OF₁₀ groups |
| 123 | 450.4 | 13.50 | A | Raman and infrared | 20.0 | F 82% |
| 124 | 451.9 | 13.55 | A | Raman and infrared | 15.7 | F 83%; bends Si₂OF₁₀ groups |
| 125 | 454.9 | 13.64 | A | Raman and infrared | 14.3 | F 82%; bends Si₂OF₁₀ groups |
| 126 | 456.6 | 13.69 | A | Raman and infrared | 20.1 | F 69%, Li 16%; bends Si₂OF₁₀ groups |
| 127 | 458.1 | 13.73 | A | Raman and infrared | 25.2 | F 81% |
| 128 | 461.3 | 13.83 | A | Raman and infrared | 30.5 | F 74%, Li 16% |
| 129 | 462.3 | 13.86 | A | Raman and infrared | 24.6 | F 81%; bends Si₂OF₁₀ groups |
| 130 | 465.8 | 13.97 | A | Raman and infrared | 27.0 | F 79% |
| 131 | 468.5 | 14.05 | A | Raman and infrared | 24.0 | F 73%, Li 20% |
| 132 | 472.1 | 14.15 | A | Raman and infrared | 24.3 | F 79% |
| 133 | 474.4 | 14.22 | A | Raman and infrared | 27.7 | F 79% |
| 134 | 479.1 | 14.36 | A | Raman and infrared | 20.1 | F 81% |
| 135 | 482.5 | 14.47 | A | Raman and infrared | 24.5 | F 61%, Li 30% |
| 136 | 483.2 | 14.49 | A | Raman and infrared | 28.9 | F 71%, Li 15% |
| 137 | 484.5 | 14.52 | A | Raman and infrared | 19.3 | F 65%, Li 24% |
| 138 | 487.2 | 14.60 | A | Raman and infrared | 23.1 | F 80%; bends Si₂OF₁₀ groups |
| 139 | 489.2 | 14.67 | A | Raman and infrared | 25.6 | F 73%, Li 18% |
| 140 | 493.0 | 14.78 | A | Raman and infrared | 17.9 | F 46%, Li 45% |
| 141 | 493.5 | 14.79 | A | Raman and infrared | 25.1 | F 60%, Li 22% |
| 142 | 498.0 | 14.93 | A | Raman and infrared | 22.7 | F 64%, Li 30% |
| 143 | 500.6 | 15.01 | A | Raman and infrared | 20.5 | F 52%, Li 40% |
| 144 | 502.9 | 15.08 | A | Raman and infrared | 24.8 | F 65%, Li 19% |
| 145 | 504.6 | 15.13 | A | Raman and infrared | 17.2 | F 66%, Li 19% |
| 146 | 508.2 | 15.24 | A | Raman and infrared | 27.6 | F 49%, Li 26%, O 16% |
| 147 | 515.2 | 15.44 | A | Raman and infrared | 18.6 | F 44%, O 23%, Li 18% |
| 148 | 520.9 | 15.62 | A | Raman and infrared | 10.7 | F 50%, O 27%; bends Si₂OF₁₀ groups |
| 149 | 523.4 | 15.69 | A | Raman and infrared | 26.4 | F 46%, Li 29% |
| 150 | 528.9 | 15.86 | A | Raman and infrared | 29.6 | F 40%, Li 28%, Si 21% |
| 151 | 532.8 | 15.97 | A | Raman and infrared | 14.9 | F 45%, O 34%; bends Si₂OF₁₀ groups |
| 152 | 534.7 | 16.03 | A | Raman and infrared | 15.5 | F 45%, O 27%, Li 19%; bends Si₂OF₁₀ groups |
| 153 | 542.2 | 16.25 | A | Raman and infrared | 15.1 | F 45%, Li 32%, O 17% |
| 154 | 547.5 | 16.41 | A | Raman and infrared | 14.9 | F 38%, Li 38% |
| 155 | 549.5 | 16.47 | A | Raman and infrared | 26.4 | F 44%, Li 36% |
| 156 | 560.6 | 16.81 | A | Raman and infrared | 11.1 | Li 53%, F 39% |
| 157 | 563.7 | 16.90 | A | Raman and infrared | 9.1 | F 37%, Li 30%, O 27% |
| 158 | 569.4 | 17.07 | A | Raman and infrared | 7.8 | Li 68%, F 24% |
| 159 | 591.9 | 17.75 | A | Raman and infrared | 3.8 | Li 66%, F 27% |
| 160 | 602.2 | 18.05 | A | Raman and infrared | 9.2 | Li 55%, F 33% |
| 161 | 605.4 | 18.15 | A | Raman and infrared | 17.6 | F 70%; stretches Si–F |
| 162 | 612.8 | 18.37 | A | Raman and infrared | 26.2 | F 63%, Li 18%; stretches Si–F |
| 163 | 616.4 | 18.48 | A | Raman and infrared | 16.1 | F 74%; stretches Si–F |
| 164 | 620.0 | 18.59 | A | Raman and infrared | 15.6 | F 78%; stretches Si–F |
| 165 | 623.0 | 18.68 | A | Raman and infrared | 6.5 | F 44%, Li 42% |
| 166 | 626.8 | 18.79 | A | Raman and infrared | 9.6 | F 54%, Li 33%; stretches Si–F |
| 167 | 635.8 | 19.06 | A | Raman and infrared | 11.4 | F 48%, Li 29%, Si 21%; stretches Si–F |
| 168 | 641.5 | 19.23 | A | Raman and infrared | 10.9 | Li 38%, F 37%, Si 24% |
| 169 | 661.3 | 19.83 | A | Raman and infrared | 6.6 | Si 53%, F 29%, Li 17%; stretches Si–F out of phase |
| 170 | 675.1 | 20.24 | A | Raman and infrared | 5.4 | Si 63%, F 35%; stretches Si–F out of phase |
| 171 | 683.7 | 20.50 | A | Raman and infrared | 9.3 | Si 49%, F 31%, Li 19%; stretches Si–F out of phase |
| 172 | 684.2 | 20.51 | A | Raman and infrared | 6.6 | Si 60%, F 35%; stretches Si–F out of phase |
| 173 | 696.7 | 20.89 | A | Raman and infrared | 13.5 | Si 60%, F 35%; stretches Si–F out of phase |
| 174 | 704.7 | 21.13 | A | Raman and infrared | 7.5 | Si 58%, F 38%; stretches Si–F out of phase |
| 175 | 711.6 | 21.33 | A | Raman and infrared | 10.7 | Si 62%, F 34%; stretches Si–F out of phase |
| 176 | 712.8 | 21.37 | A | Raman and infrared | 9.0 | Si 62%, F 33%; stretches Si–F out of phase |
| 177 | 730.3 | 21.89 | A | Raman and infrared | 8.5 | Si 64%, F 32%; stretches Si–F out of phase |
| 178 | 736.2 | 22.07 | A | Raman and infrared | 8.3 | Si 60%, F 35%; stretches Si–F out of phase |
| 179 | 753.1 | 22.58 | A | Raman and infrared | 10.4 | Si 65%, F 31% |
| 180 | 754.2 | 22.61 | A | Raman and infrared | 10.1 | Si 64%, F 31%; stretches Si–F out of phase |
| 181 | 762.1 | 22.85 | A | Raman and infrared | 11.2 | Si 61%, F 35%; stretches Si–F out of phase |
| 182 | 771.5 | 23.13 | A | Raman and infrared | 11.5 | Si 65%, F 30% |
| 183 | 801.9 | 24.04 | A | Raman and infrared | 9.3 | Si 62%, F 32%; stretches Si–F out of phase |
| 184 | 949.5 | 28.46 | A | Raman and infrared | 1.5 | O 81%; stretches Si–O out of phase |
| 185 | 989.3 | 29.66 | A | Raman and infrared | 1.5 | O 82%; stretches Si–O out of phase |
| 186 | 1008.1 | 30.22 | A | Raman and infrared | 1.5 | O 81%; stretches Si–O out of phase |

The eigenvectors of the lowest and highest modes follow, weighted by mass and of unit length, with one partner of any degenerate set:

| Atom | 49 cm⁻¹ (A) | 51 cm⁻¹ (A) | 54 cm⁻¹ (A) | 989 cm⁻¹ (A) | 1008 cm⁻¹ (A) |
| --- | --- | --- | --- | --- | --- |
| Li1 | -0.006 -0.024 -0.031 | -0.036 -0.007 0.067 | 0.018 0.060 -0.010 | 0.015 0.013 -0.006 | 0.000 -0.004 -0.001 |
| Li2 | -0.001 -0.013 -0.005 | -0.044 -0.012 0.084 | -0.051 0.089 0.043 | 0.002 -0.005 0.011 | 0.001 -0.006 -0.013 |
| Li3 | -0.137 0.187 -0.053 | -0.093 0.074 -0.040 | 0.009 0.055 -0.003 | 0.002 0.000 -0.001 | 0.005 0.010 -0.022 |
| Li4 | -0.050 0.014 0.003 | -0.045 -0.082 -0.010 | -0.041 0.056 0.004 | 0.008 0.005 0.025 | 0.003 -0.004 -0.010 |
| Li5 | 0.010 -0.013 -0.017 | -0.036 -0.018 0.009 | -0.030 0.078 0.039 | -0.005 -0.002 0.006 | -0.005 0.000 -0.012 |
| Li6 | -0.023 0.025 0.033 | -0.006 0.034 -0.009 | -0.051 0.037 -0.004 | 0.002 -0.006 0.007 | 0.003 -0.011 -0.023 |
| Li7 | -0.023 -0.021 0.011 | -0.002 0.029 0.026 | -0.026 0.031 0.001 | -0.014 -0.014 0.015 | -0.012 -0.015 -0.012 |
| Li8 | 0.006 0.024 -0.010 | 0.042 0.010 0.029 | -0.049 0.064 -0.041 | 0.003 -0.001 0.002 | 0.007 0.001 -0.030 |
| O1 | 0.004 0.007 -0.040 | 0.057 -0.041 0.033 | -0.005 -0.060 0.000 | -0.694 -0.452 0.347 | 0.066 0.048 -0.036 |
| O2 | 0.125 0.191 0.045 | 0.045 0.077 0.012 | -0.016 0.137 0.038 | -0.007 -0.001 0.000 | 0.003 -0.010 0.006 |
| O3 | -0.046 -0.014 0.029 | 0.045 -0.009 -0.033 | 0.108 -0.052 -0.101 | -0.084 -0.021 -0.045 | -0.737 -0.274 -0.433 |
| F1 | 0.006 -0.024 -0.054 | -0.006 -0.022 0.072 | 0.036 -0.090 0.082 | 0.005 0.006 0.002 | -0.001 -0.002 -0.005 |
| F2 | -0.011 0.029 0.042 | 0.016 0.003 0.048 | -0.034 -0.019 -0.034 | -0.010 -0.007 0.003 | 0.007 0.007 -0.004 |
| F3 | -0.063 -0.165 -0.030 | -0.046 -0.049 0.078 | -0.092 -0.030 -0.102 | 0.001 0.000 0.000 | 0.003 -0.003 0.003 |
| F4 | 0.025 0.147 0.273 | -0.093 0.002 -0.241 | -0.024 0.142 0.045 | -0.002 -0.003 -0.001 | -0.003 -0.005 0.004 |
| F5 | -0.003 -0.054 -0.089 | -0.080 0.031 -0.100 | 0.064 -0.064 0.103 | -0.003 -0.004 0.003 | 0.004 0.005 -0.002 |
| F6 | -0.025 -0.047 0.009 | 0.045 0.074 -0.062 | 0.031 0.005 0.015 | 0.002 0.006 0.000 | -0.015 -0.004 -0.012 |
| F7 | 0.005 -0.037 -0.012 | -0.014 0.012 -0.081 | -0.017 -0.060 -0.003 | 0.023 -0.047 -0.024 | -0.004 0.010 0.001 |
| F8 | 0.187 0.281 -0.021 | 0.042 -0.186 -0.078 | 0.027 0.172 -0.027 | 0.000 -0.002 -0.001 | -0.001 -0.002 -0.001 |
| F9 | 0.214 -0.021 -0.018 | 0.168 0.143 -0.123 | 0.020 -0.009 0.010 | 0.001 -0.003 -0.001 | 0.000 -0.002 0.000 |
| F10 | 0.012 0.041 -0.015 | 0.109 -0.044 0.130 | -0.059 0.014 -0.134 | 0.066 -0.027 -0.039 | -0.007 0.006 0.003 |
| F11 | -0.046 -0.041 -0.034 | 0.068 -0.031 0.075 | 0.131 -0.068 0.053 | 0.007 0.007 0.001 | 0.085 -0.012 -0.037 |
| F12 | -0.108 0.021 0.157 | 0.001 0.024 -0.074 | 0.100 -0.067 -0.103 | 0.006 0.011 0.000 | 0.036 0.056 -0.014 |
| F13 | -0.018 -0.011 -0.002 | -0.017 0.061 0.097 | 0.073 -0.135 -0.085 | 0.029 -0.007 0.045 | -0.004 0.004 -0.008 |
| F14 | 0.006 0.022 -0.070 | 0.074 0.001 -0.110 | 0.002 -0.144 0.079 | 0.068 0.005 0.030 | -0.007 0.002 -0.005 |
| F15 | 0.147 -0.184 -0.042 | 0.034 -0.245 -0.133 | -0.032 0.051 -0.012 | -0.001 -0.002 0.002 | -0.003 -0.005 0.005 |
| F16 | -0.048 0.070 -0.045 | 0.059 0.020 -0.031 | 0.137 -0.089 0.035 | 0.002 0.005 0.002 | 0.051 -0.028 -0.037 |
| F17 | -0.029 0.003 -0.010 | -0.037 -0.017 0.029 | -0.011 -0.066 -0.009 | 0.003 0.002 0.007 | 0.035 -0.030 0.058 |
| F18 | 0.114 0.005 -0.196 | 0.071 0.000 0.040 | -0.055 0.122 -0.061 | -0.001 -0.004 0.000 | -0.002 -0.008 0.004 |
| F19 | 0.023 -0.018 -0.039 | -0.059 0.047 0.094 | -0.063 0.118 0.072 | 0.001 0.006 -0.008 | 0.005 0.001 0.008 |
| F20 | -0.004 -0.019 -0.023 | -0.104 -0.093 0.065 | -0.021 0.095 0.069 | 0.001 -0.001 -0.003 | 0.000 0.004 0.006 |
| F21 | -0.042 -0.018 -0.017 | -0.016 0.064 0.021 | -0.082 0.032 -0.040 | 0.005 0.001 -0.004 | 0.000 0.007 0.006 |
| F22 | -0.030 0.070 0.002 | -0.051 -0.088 0.045 | -0.072 0.099 0.002 | -0.003 0.003 -0.007 | -0.003 0.004 0.007 |
| F23 | -0.060 -0.018 0.035 | -0.011 -0.011 0.082 | -0.103 0.117 -0.050 | 0.000 0.000 -0.006 | -0.001 0.004 0.009 |
| F24 | 0.024 0.064 0.010 | -0.052 0.026 -0.062 | -0.048 0.104 0.032 | 0.001 0.001 -0.004 | 0.001 0.000 0.009 |
| F25 | -0.035 0.141 0.027 | -0.008 0.229 0.203 | -0.073 0.056 -0.049 | -0.002 0.000 0.000 | -0.006 -0.006 0.006 |
| F26 | 0.010 0.041 -0.005 | 0.081 -0.113 -0.021 | -0.097 0.017 0.054 | -0.005 0.045 -0.062 | -0.002 -0.001 0.004 |
| F27 | 0.002 -0.067 -0.061 | -0.085 0.014 0.027 | 0.058 0.037 0.032 | -0.019 -0.003 -0.046 | 0.000 0.003 0.003 |
| F28 | 0.036 -0.023 0.025 | -0.036 -0.049 -0.182 | -0.034 0.126 -0.031 | 0.000 -0.001 0.000 | 0.001 -0.002 0.002 |
| F29 | -0.015 -0.032 -0.043 | 0.080 -0.027 -0.012 | 0.147 -0.058 -0.005 | 0.000 0.008 -0.001 | 0.006 0.041 -0.020 |
| F30 | -0.055 -0.215 0.136 | 0.048 0.029 -0.042 | 0.018 0.041 -0.099 | -0.003 0.008 0.007 | -0.001 0.027 0.056 |
| F31 | -0.014 -0.112 0.069 | -0.041 0.141 -0.084 | -0.066 0.068 0.018 | -0.003 -0.003 -0.001 | -0.001 -0.002 0.003 |
| F32 | -0.177 0.054 0.008 | -0.181 -0.094 0.193 | -0.157 0.137 -0.080 | -0.004 -0.007 -0.004 | 0.000 0.001 0.003 |
| F33 | 0.010 -0.007 -0.111 | -0.009 -0.008 0.013 | 0.070 -0.063 0.110 | 0.015 0.074 -0.010 | -0.003 -0.006 -0.002 |
| F34 | 0.039 -0.099 -0.064 | 0.069 0.034 -0.029 | 0.023 0.015 0.011 | 0.000 0.003 0.003 | 0.009 -0.042 0.031 |
| F35 | 0.019 0.036 -0.014 | -0.014 0.006 -0.040 | 0.009 -0.059 -0.076 | -0.006 0.009 0.007 | -0.012 0.027 0.034 |
| F36 | -0.031 -0.010 0.021 | -0.043 0.007 -0.059 | 0.050 -0.104 0.110 | -0.011 0.040 0.027 | 0.000 -0.006 -0.007 |
| Na1 | -0.045 0.086 -0.132 | 0.019 -0.138 0.201 | -0.021 -0.092 0.155 | 0.003 -0.010 0.003 | 0.005 0.004 0.006 |
| Na2 | -0.025 0.111 0.031 | 0.080 0.016 -0.051 | -0.114 -0.202 -0.074 | 0.004 0.006 -0.005 | 0.002 -0.009 0.000 |
| Na3 | -0.076 -0.039 0.084 | 0.002 0.063 0.107 | -0.128 0.063 -0.106 | -0.005 0.002 0.003 | -0.001 -0.001 -0.003 |
| Na4 | 0.062 -0.132 -0.034 | -0.053 0.050 -0.070 | 0.025 -0.015 0.029 | -0.001 0.007 0.009 | 0.001 -0.001 -0.003 |
| Na5 | -0.033 -0.033 -0.039 | -0.121 -0.030 0.071 | 0.047 -0.104 0.172 | -0.008 0.003 -0.003 | -0.001 -0.011 0.000 |
| Na6 | -0.008 -0.043 0.070 | -0.079 0.064 -0.034 | -0.023 -0.025 -0.030 | 0.006 0.002 -0.003 | 0.008 0.005 0.006 |
| Na7 | 0.038 -0.002 -0.008 | 0.092 -0.027 0.010 | 0.071 -0.043 0.055 | 0.008 0.006 -0.004 | 0.004 0.002 0.004 |
| Si1 | -0.026 -0.025 -0.030 | 0.030 -0.019 0.019 | 0.090 -0.086 -0.018 | 0.020 -0.007 0.003 | 0.156 0.123 0.123 |
| Si2 | -0.050 -0.054 0.031 | 0.055 0.034 -0.060 | 0.089 -0.040 -0.060 | 0.032 -0.015 0.011 | 0.245 0.056 0.160 |
| Si3 | 0.054 0.038 -0.010 | 0.007 0.025 0.040 | -0.066 0.073 -0.029 | 0.004 0.007 0.002 | 0.001 0.013 -0.013 |
| Si4 | -0.008 0.033 -0.009 | 0.043 -0.031 0.052 | -0.015 -0.067 -0.011 | 0.210 0.174 -0.055 | -0.022 -0.027 0.014 |
| Si5 | 0.000 -0.019 -0.089 | -0.015 0.001 -0.042 | 0.038 -0.075 0.068 | 0.181 0.101 -0.148 | -0.015 -0.020 0.021 |
| Si6 | 0.096 0.087 0.041 | -0.007 -0.004 -0.097 | -0.037 0.159 -0.007 | 0.006 0.008 0.002 | 0.004 0.014 -0.007 |
| K1 | 0.045 -0.045 0.058 | 0.015 -0.006 -0.020 | 0.057 -0.056 -0.033 | -0.005 -0.004 -0.003 | -0.007 0.003 0.005 |
| K2 | 0.025 0.012 -0.031 | -0.025 0.065 -0.030 | 0.007 -0.114 0.053 | 0.000 -0.006 0.005 | 0.000 0.001 0.000 |
| K3 | -0.064 -0.035 0.200 | -0.016 -0.017 0.048 | 0.099 -0.001 -0.052 | -0.004 -0.003 -0.004 | -0.008 0.004 0.005 |

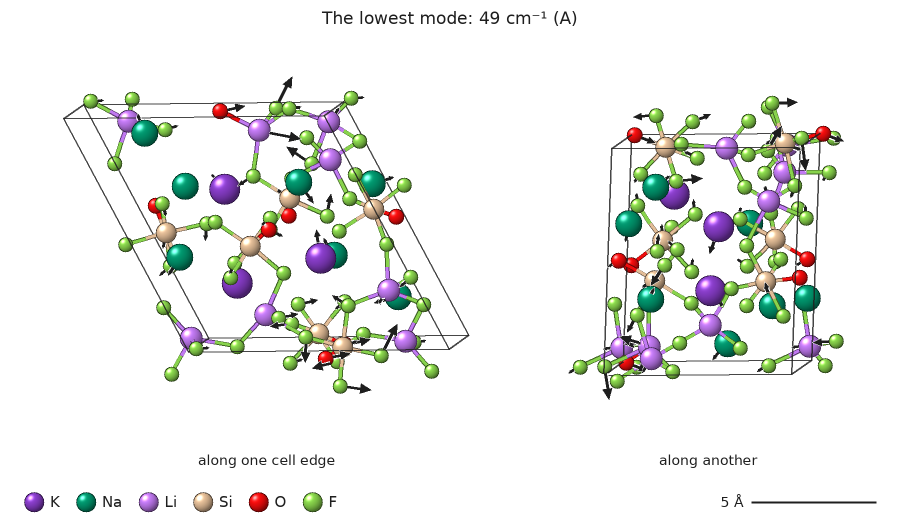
The lowest mode of ordering F1-1 (P1), at 49 cm⁻¹ (A). Its kinetic energy and motion: F 69%. The arrows give the atoms' displacements, much enlarged and seen along two edges of the cell. Those under 15% of the largest are left out.

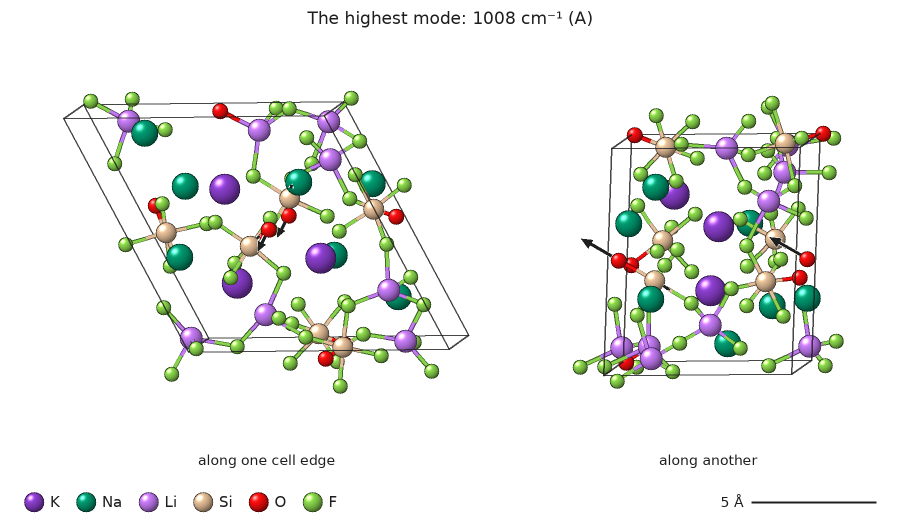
The highest mode of ordering F1-1 (P1), at 1008 cm⁻¹ (A). Its kinetic energy and motion: O 81%; stretches Si–O out of phase. The arrows give the atoms' displacements, much enlarged and seen along two edges of the cell. Those under 15% of the largest are left out.

#### Convergence and error bars

To test the settings, a mode was frozen in, by 0.03 Å for the atom that moves most, in both senses. The table has its normal coordinate Q in Å √amu, and the returned forces projected on it, in eV/(Å √amu). The frequency is 521.47 times the root of (F₋ − F₊)/2Q.

| Mode | k-mesh | Cutoff (eV) | Q | F₊ | F₋ | cm⁻¹ |
| --- | --- | --- | --- | --- | --- | --- |
| 51 cm⁻¹ (A) | 3×3×3 | 500 | 0.42708 | -0.004390 | 0.003983 | 51.63 |
| 51 cm⁻¹ (A) | 5×4×4 | 500 | 0.42708 | -0.004390 | 0.003984 | 51.63 |
| 51 cm⁻¹ (A) | 3×3×3 | 650 | 0.42708 | -0.004451 | 0.004063 | 52.06 |
| 1008 cm⁻¹ (A) | 3×3×3 | 500 | 0.13374 | -0.507828 | 0.497193 | 1010.82 |
| 1008 cm⁻¹ (A) | 5×4×4 | 500 | 0.13374 | -0.507830 | 0.497194 | 1010.82 |
| 1008 cm⁻¹ (A) | 3×3×3 | 650 | 0.13374 | -0.507838 | 0.496835 | 1010.64 |

So the mode at 51 cm⁻¹ (A) moves by 0.00 for the finer mesh, 0.43 for the higher cutoff, 0.45 for freezing the mode in place of single atoms and 0.29 for the noise in the force constants, which add in quadrature to ±0.7 cm⁻¹.

So the mode at 1008 cm⁻¹ (A) moves by 0.00 for the finer mesh, 0.18 for the higher cutoff, 2.71 for freezing the mode in place of single atoms and 0.09 for the noise in the force constants, which add in quadrature to ±2.8 cm⁻¹.

The error bars are numerical, and rounded up. They leave out the functional's own error, which is usually the larger, and all effects of temperature.

#### Against the learned potential

The search kept no frequencies for this cell, so they can't be compared.

### Ordering F1-6 (P1)

#### The relaxed cell

Frequencies are curvatures of the energy at its minimum, and a low one moves a lot with a small error in the structure. So the cell and the atoms were relaxed again with the settings that give the forces: r²SCAN+rVV10 in our DFT code, with projector-augmented waves up to 500 eV and a mesh of 3×3×3 k-points through Γ. All the runs here are without spin polarisation or spin–orbit coupling. Our DFT code's steps follow, between which the energy can also shift slightly as the basis follows the cell. The aim was forces under 0.004 eV/Å and stresses under 0.01 GPa.

| Step | Energy above the lowest (meV/atom) | Largest force component (eV/Å) | Pressure (GPa) |
| --- | --- | --- | --- |
| 1 | 0.068 | 0.0525 | -0.029 |
| 2 | 0.020 | 0.0406 | -0.008 |
| 3 | 0.007 | 0.0200 | 0.004 |
| 4 | 0.000 | 0.0035 | 0.000 |

The volume went from 11.718 to 11.737 Å³ per atom. The total energy at rest is -816.6425 eV per atom, which compares only with runs of the same build and settings. The space group is P1 and the point group 1. The gap on this mesh is 6.50 eV. The primitive cell that it returned, averaged over that symmetry, has these vectors, as rows in Å. They fix the Cartesian axes x, y and z of every tensor below:

```
 7.6160   0.0049   0.0032
-1.5444  10.3376   0.0000
-0.0608  -5.0500   9.3908
```

| Atom | Fractional coordinates in the primitive cell |
| --- | --- |
| Li1 | 0.82959 0.01061 0.04131 |
| Li2 | 0.20224 0.62646 0.89605 |
| Li3 | 0.98453 0.11983 0.90799 |
| Li4 | 0.87031 0.76252 0.73521 |
| Li5 | 0.59007 0.79686 0.99881 |
| Li6 | 0.24461 0.91795 0.92577 |
| Li7 | 0.55667 0.88410 0.77947 |
| Li8 | 0.85363 0.35138 0.14854 |
| O1 | 0.03173 0.07429 0.57530 |
| O2 | 0.06867 0.49402 0.95856 |
| O3 | 0.02935 0.54443 0.50022 |
| F1 | 0.60827 0.35666 0.38577 |
| F2 | 0.64089 0.90111 0.62020 |
| F3 | 0.39400 0.38818 0.09348 |
| F4 | 0.98303 0.70897 0.96588 |
| F5 | 0.36088 0.07967 0.35592 |
| F6 | 0.41070 0.69965 0.71415 |
| F7 | 0.22162 0.90127 0.41812 |
| F8 | 0.78731 0.47250 0.83200 |
| F9 | 0.30704 0.62068 0.16037 |
| F10 | 0.79182 0.14824 0.73036 |
| F11 | 0.73489 0.59024 0.57499 |
| F12 | 0.27451 0.73726 0.53786 |
| F13 | 0.71464 0.01478 0.47334 |
| F14 | 0.35803 0.14130 0.60289 |
| F15 | 0.37145 0.46455 0.91387 |
| F16 | 0.33273 0.49810 0.48904 |
| F17 | 0.80257 0.51112 0.32457 |
| F18 | 0.77254 0.44579 0.04398 |
| F19 | 0.72146 0.84171 0.87298 |
| F20 | 0.69112 0.96435 0.15862 |
| F21 | 0.40582 0.01462 0.85664 |
| F22 | 0.07308 0.03215 0.00828 |
| F23 | 0.78838 0.16549 0.00812 |
| F24 | 0.34839 0.80383 0.99187 |
| F25 | 0.09754 0.42052 0.15051 |
| F26 | 0.93933 0.95065 0.71588 |
| F27 | 0.05094 0.01316 0.31758 |
| F28 | 0.69999 0.66221 0.04493 |
| F29 | 0.82175 0.36165 0.54829 |
| F30 | 0.11876 0.75839 0.74071 |
| F31 | 0.96243 0.68223 0.17603 |
| F32 | 0.16274 0.26089 0.90656 |
| F33 | 0.18227 0.25201 0.50601 |
| F34 | 0.17410 0.52191 0.69934 |
| F35 | 0.89114 0.29666 0.30843 |
| F36 | 0.85921 0.82065 0.45811 |
| Na1 | 0.80186 0.85749 0.26198 |
| Na2 | 0.24003 0.97427 0.67100 |
| Na3 | 0.57189 0.23274 0.91261 |
| Na4 | 0.22564 0.83666 0.18368 |
| Na5 | 0.65797 0.14132 0.36255 |
| Na6 | 0.06553 0.66397 0.35739 |
| Na7 | 0.99463 0.32439 0.70296 |
| Si1 | 0.82555 0.44768 0.44679 |
| Si2 | 0.21542 0.61895 0.60685 |
| Si3 | 0.23033 0.44296 0.02762 |
| Si4 | 0.83490 0.99008 0.59317 |
| Si5 | 0.19305 0.07941 0.46872 |
| Si6 | 0.88112 0.57124 0.99959 |
| K1 | 0.50093 0.42537 0.66520 |
| K2 | 0.23033 0.25088 0.25420 |
| K3 | 0.53063 0.63525 0.37088 |

#### Displaced cells and force constants

Each atom that symmetry doesn't relate to an earlier one was moved by 0.015 Å, in as many directions as its site's symmetry needs, and in both senses unless symmetry turns one into the other. That takes 378 cells, where there would be 378 without symmetry. Our DFT code returned these energies in eV (at zero smearing) and forces along x, y and z in eV/Å, with the shifts in Å:

```
at rest; energy -51448.478553
Li1 0.00136 0.00266 0.00105
Li2 0.00160 -0.00042 -0.00102
Li3 -0.00016 0.00139 0.00269
Li4 -0.00080 0.00060 -0.00003
Li5 -0.00110 -0.00092 0.00026
Li6 -0.00040 -0.00071 0.00057
Li7 -0.00053 -0.00027 0.00002
Li8 0.00132 -0.00034 -0.00056
O1 0.00105 0.00068 -0.00033
O2 -0.00125 -0.00014 -0.00120
O3 0.00320 0.00056 -0.00040
F1 0.00007 0.00070 0.00006
F2 -0.00040 0.00026 0.00034
F3 0.00032 -0.00074 -0.00010
F4 -0.00042 -0.00079 0.00092
F5 -0.00149 -0.00035 0.00103
F6 -0.00099 -0.00108 -0.00004
F7 -0.00065 0.00029 0.00035
F8 -0.00058 0.00110 -0.00014
F9 0.00020 -0.00018 0.00098
F10 -0.00123 -0.00079 -0.00011
F11 0.00090 -0.00065 0.00026
F12 -0.00035 -0.00024 -0.00167
F13 -0.00014 -0.00052 0.00029
F14 0.00070 0.00002 0.00003
F15 0.00145 0.00025 -0.00172
F16 -0.00047 -0.00051 -0.00052
F17 -0.00099 -0.00007 0.00031
F18 -0.00020 0.00059 -0.00083
F19 0.00018 0.00062 0.00022
F20 0.00005 0.00011 -0.00021
F21 -0.00038 0.00015 0.00003
F22 0.00090 -0.00167 0.00033
F23 -0.00037 0.00005 -0.00051
F24 0.00038 -0.00019 -0.00061
F25 -0.00036 0.00049 -0.00165
F26 -0.00008 -0.00048 -0.00114
F27 0.00051 0.00001 -0.00020
F28 -0.00020 0.00022 0.00023
F29 -0.00017 0.00028 0.00087
F30 -0.00015 -0.00120 0.00007
F31 0.00093 -0.00029 -0.00026
F32 -0.00031 -0.00045 -0.00017
F33 -0.00004 -0.00075 -0.00027
F34 0.00013 -0.00058 0.00025
F35 0.00065 0.00014 0.00061
F36 -0.00024 -0.00001 -0.00054
Na1 -0.00035 0.00025 0.00011
Na2 0.00031 -0.00091 -0.00046
Na3 0.00136 0.00026 0.00060
Na4 -0.00055 0.00034 -0.00028
Na5 0.00084 -0.00064 -0.00033
Na6 0.00084 0.00027 -0.00034
Na7 0.00077 0.00069 0.00038
Si1 -0.00121 -0.00001 -0.00062
Si2 -0.00061 0.00327 0.00032
Si3 0.00149 0.00010 0.00251
Si4 0.00097 0.00174 -0.00185
Si5 -0.00215 0.00078 0.00082
Si6 -0.00348 -0.00103 0.00227
K1 0.00041 0.00023 -0.00057
K2 -0.00061 -0.00071 -0.00053
K3 0.00041 -0.00130 0.00044

Li1 moved by 0.01500 0.00001 0.00001; energy -51448.478002
Li1 -0.07524 -0.02574 0.01495
Li2 0.00272 -0.00057 -0.00105
Li3 -0.00415 0.01211 -0.00391
Li4 -0.00395 -0.00061 -0.00187
Li5 0.00266 0.01036 0.00333
Li6 0.00758 -0.00268 -0.00212
Li7 0.00210 -0.00042 0.00503
Li8 -0.00070 -0.00171 -0.00169
O1 0.00171 0.00079 -0.00062
O2 -0.00122 0.00023 -0.00127
O3 0.00390 0.00090 0.00011
F1 0.00009 0.00117 0.00059
F2 0.00024 0.00059 -0.00007
F3 -0.00039 -0.00117 -0.00018
F4 0.00030 0.00261 0.00125
F5 -0.00329 -0.00034 0.00126
F6 -0.00243 -0.00147 -0.00089
F7 -0.00113 0.00061 0.00018
F8 0.00009 0.00146 -0.00002
F9 -0.00014 -0.00066 0.00078
F10 -0.00049 -0.00084 -0.00054
F11 0.00134 -0.00072 -0.00004
F12 -0.00074 -0.00029 -0.00154
F13 0.00056 -0.00098 0.00126
F14 0.00034 0.00002 -0.00006
F15 0.00099 -0.00031 -0.00160
F16 -0.00060 -0.00088 -0.00115
F17 -0.00069 0.00005 0.00053
F18 0.00020 0.00137 -0.00084
F19 0.01203 0.00271 0.00162
F20 0.01939 0.01055 -0.01065
F21 -0.00517 0.00058 -0.00049
F22 0.02841 0.00249 -0.00272
F23 0.01328 -0.00726 0.00032
F24 -0.00398 -0.00048 -0.00113
F25 0.00006 -0.00023 -0.00168
F26 0.00174 -0.00114 0.00093
F27 -0.00007 0.00109 -0.00288
F28 0.00177 -0.00114 -0.00033
F29 0.00016 0.00045 0.00102
F30 -0.00149 -0.00007 0.00215
F31 0.00154 0.00022 -0.00047
F32 -0.00057 -0.00243 -0.00018
F33 -0.00033 -0.00066 -0.00082
F34 -0.00021 -0.00049 0.00032
F35 0.00263 0.00032 0.00077
F36 0.00027 -0.00006 -0.00015
Na1 -0.00297 0.00058 -0.00004
Na2 0.00121 -0.00061 -0.00128
Na3 0.00286 -0.00134 0.00133
Na4 0.00171 -0.00086 0.00032
Na5 0.00124 -0.00092 -0.00418
Na6 0.00069 0.00025 -0.00032
Na7 0.00041 0.00069 0.00029
Si1 -0.00294 -0.00056 -0.00110
Si2 0.00138 0.00287 -0.00030
Si3 0.00244 0.00257 0.00324
Si4 -0.00241 0.00272 -0.00314
Si5 0.00029 0.00026 0.00291
Si6 -0.00729 -0.00413 0.00309
K1 0.00076 0.00053 -0.00040
K2 0.00267 0.00179 0.00368
K3 0.00070 -0.00106 0.00051

Li1 moved by -0.01500 -0.00001 -0.00001; energy -51448.477977
Li1 0.07487 0.03105 -0.01285
Li2 0.00048 -0.00029 -0.00100
Li3 0.00369 -0.00932 0.00928
Li4 0.00230 0.00181 0.00182
Li5 -0.00478 -0.01235 -0.00282
Li6 -0.00834 0.00125 0.00322
Li7 -0.00311 -0.00013 -0.00504
Li8 0.00334 0.00099 0.00055
O1 0.00041 0.00058 -0.00004
O2 -0.00127 -0.00050 -0.00113
O3 0.00251 0.00024 -0.00091
F1 0.00003 0.00022 -0.00047
F2 -0.00105 -0.00006 0.00075
F3 0.00103 -0.00032 -0.00002
F4 -0.00113 -0.00416 0.00059
F5 0.00030 -0.00036 0.00079
F6 0.00044 -0.00069 0.00081
F7 -0.00017 -0.00003 0.00051
F8 -0.00124 0.00075 -0.00026
F9 0.00054 0.00030 0.00118
F10 -0.00196 -0.00075 0.00031
F11 0.00048 -0.00059 0.00054
F12 0.00004 -0.00018 -0.00180
F13 -0.00085 -0.00007 -0.00067
F14 0.00106 0.00001 0.00011
F15 0.00190 0.00081 -0.00183
F16 -0.00035 -0.00015 0.00011
F17 -0.00129 -0.00019 0.00010
F18 -0.00059 -0.00017 -0.00083
F19 -0.01166 -0.00153 -0.00128
F20 -0.01979 -0.01119 0.01108
F21 0.00442 -0.00031 0.00059
F22 -0.02320 -0.00504 0.00274
F23 -0.01394 0.00755 -0.00137
F24 0.00473 0.00013 -0.00008
F25 -0.00076 0.00121 -0.00162
F26 -0.00188 0.00019 -0.00322
F27 0.00111 -0.00106 0.00245
F28 -0.00216 0.00156 0.00079
F29 -0.00049 0.00012 0.00073
F30 0.00119 -0.00231 -0.00199
F31 0.00033 -0.00080 -0.00006
F32 -0.00004 0.00152 -0.00015
F33 0.00026 -0.00084 0.00027
F34 0.00048 -0.00067 0.00019
F35 -0.00134 -0.00003 0.00049
F36 -0.00073 0.00004 -0.00093
Na1 0.00225 -0.00005 0.00024
Na2 -0.00059 -0.00121 0.00035
Na3 -0.00011 0.00187 -0.00014
Na4 -0.00281 0.00152 -0.00086
Na5 0.00046 -0.00037 0.00353
Na6 0.00099 0.00028 -0.00036
Na7 0.00113 0.00070 0.00047
Si1 0.00053 0.00053 -0.00016
Si2 -0.00259 0.00366 0.00092
Si3 0.00052 -0.00237 0.00180
Si4 0.00432 0.00074 -0.00054
Si5 -0.00460 0.00128 -0.00125
Si6 0.00029 0.00204 0.00145
K1 0.00006 -0.00008 -0.00074
K2 -0.00388 -0.00316 -0.00469
K3 0.00012 -0.00155 0.00038

Li1 moved by -0.00222 0.01484 0.00000; energy -51448.477953
Li1 -0.01441 -0.08604 0.01831
Li2 0.00083 0.00083 -0.00022
Li3 0.01110 0.00834 -0.00814
Li4 -0.00247 -0.00060 0.00409
Li5 0.00935 0.00719 0.00318
Li6 -0.00123 -0.00340 0.00102
Li7 0.00033 -0.00467 -0.00092
Li8 0.00132 0.00772 0.00426
O1 0.00031 0.00018 0.00157
O2 0.00001 -0.00389 -0.00091
O3 0.00228 -0.00037 -0.00248
F1 0.00078 0.00081 -0.00123
F2 -0.00029 0.00095 0.00102
F3 0.00065 -0.00200 -0.00015
F4 0.00121 -0.00583 0.00012
F5 -0.00157 0.00022 0.00184
F6 -0.00204 -0.00111 -0.00122
F7 -0.00050 -0.00008 0.00111
F8 -0.00058 -0.00091 -0.00093
F9 -0.00008 -0.00201 0.00062
F10 -0.00177 -0.00103 0.00306
F11 0.00139 -0.00133 -0.00155
F12 -0.00047 -0.00015 -0.00209
F13 0.00030 -0.00103 0.00235
F14 0.00088 -0.00011 0.00080
F15 0.00113 -0.00121 -0.00143
F16 -0.00046 -0.00073 -0.00138
F17 -0.00057 -0.00116 -0.00113
F18 -0.00042 -0.00472 -0.00048
F19 0.00083 0.01447 0.00371
F20 0.00777 0.02019 -0.00943
F21 0.00114 0.00203 0.00138
F22 -0.00273 0.00983 -0.00004
F23 -0.00814 0.02990 -0.00491
F24 -0.00101 0.00001 -0.00130
F25 -0.00203 -0.00227 -0.00160
F26 -0.00023 0.00065 0.00073
F27 0.00234 0.00019 0.00297
F28 0.00098 -0.00401 -0.00002
F29 0.00008 0.00080 -0.00052
F30 0.00039 -0.00085 -0.00107
F31 0.00147 -0.00248 0.00019
F32 -0.00148 -0.00258 -0.00001
F33 -0.00013 -0.00012 0.00022
F34 0.00005 -0.00071 -0.00046
F35 0.00155 -0.00100 -0.00493
F36 -0.00018 -0.00030 0.00031
Na1 -0.00049 0.00432 -0.00421
Na2 0.00031 -0.00116 -0.00134
Na3 -0.00165 0.00316 -0.00147
Na4 -0.00126 0.00126 -0.00116
Na5 0.00090 -0.00354 -0.00108
Na6 0.00087 0.00137 -0.00018
Na7 0.00090 0.00151 0.00016
Si1 -0.00320 0.00254 0.00641
Si2 0.00043 0.00366 0.00361
Si3 0.00250 0.00679 0.00161
Si4 0.00118 0.00161 -0.00733
Si5 -0.00317 0.00061 -0.00366
Si6 -0.00492 0.01202 0.00240
K1 0.00050 0.00083 0.00005
K2 0.00100 -0.00202 0.00116
K3 0.00031 -0.00049 0.00075

Li1 moved by 0.00222 -0.01484 0.00000; energy -51448.477897
Li1 0.01943 0.08821 -0.01564
Li2 0.00239 -0.00167 -0.00182
Li3 -0.01125 -0.00556 0.01337
Li4 0.00085 0.00183 -0.00414
Li5 -0.01176 -0.00906 -0.00270
Li6 0.00042 0.00200 0.00013
Li7 -0.00135 0.00412 0.00100
Li8 0.00131 -0.00831 -0.00533
O1 0.00180 0.00119 -0.00222
O2 -0.00253 0.00363 -0.00148
O3 0.00411 0.00149 0.00166
F1 -0.00063 0.00059 0.00135
F2 -0.00052 -0.00041 -0.00035
F3 -0.00002 0.00052 -0.00005
F4 -0.00210 0.00432 0.00174
F5 -0.00143 -0.00092 0.00024
F6 0.00005 -0.00106 0.00113
F7 -0.00080 0.00065 -0.00042
F8 -0.00057 0.00312 0.00067
F9 0.00047 0.00165 0.00134
F10 -0.00069 -0.00054 -0.00326
F11 0.00042 0.00002 0.00205
F12 -0.00024 -0.00032 -0.00126
F13 -0.00058 -0.00002 -0.00176
F14 0.00052 0.00015 -0.00075
F15 0.00176 0.00171 -0.00200
F16 -0.00049 -0.00030 0.00034
F17 -0.00140 0.00102 0.00173
F18 0.00002 0.00590 -0.00118
F19 -0.00066 -0.01340 -0.00368
F20 -0.00837 -0.02038 0.00966
F21 -0.00188 -0.00172 -0.00133
F22 0.00431 -0.01315 0.00073
F23 0.00631 -0.02627 0.00319
F24 0.00175 -0.00043 0.00009
F25 0.00130 0.00324 -0.00170
F26 0.00006 -0.00158 -0.00302
F27 -0.00132 -0.00019 -0.00338
F28 -0.00137 0.00447 0.00048
F29 -0.00041 -0.00023 0.00227
F30 -0.00068 -0.00156 0.00119
F31 0.00039 0.00191 -0.00073
F32 0.00085 0.00168 -0.00032
F33 0.00006 -0.00138 -0.00076
F34 0.00022 -0.00046 0.00096
F35 -0.00025 0.00128 0.00612
F36 -0.00029 0.00027 -0.00141
Na1 -0.00024 -0.00383 0.00451
Na2 0.00031 -0.00067 0.00043
Na3 0.00435 -0.00264 0.00264
Na4 0.00018 -0.00057 0.00061
Na5 0.00079 0.00225 0.00040
Na6 0.00081 -0.00083 -0.00050
Na7 0.00066 -0.00013 0.00059
Si1 0.00077 -0.00255 -0.00762
Si2 -0.00164 0.00290 -0.00295
Si3 0.00050 -0.00660 0.00342
Si4 0.00076 0.00184 0.00364
Si5 -0.00113 0.00095 0.00528
Si6 -0.00202 -0.01417 0.00212
K1 0.00031 -0.00037 -0.00120
K2 -0.00222 0.00057 -0.00223
K3 0.00050 -0.00212 0.00014

Li1 moved by -0.00009 -0.00710 0.01321; energy -51448.477861
Li1 0.02867 0.06398 -0.06992
Li2 0.00175 -0.00053 -0.00169
Li3 -0.01085 -0.01298 0.00922
Li4 -0.00295 0.00363 0.00461
Li5 -0.00396 -0.00282 -0.00962
Li6 -0.00159 0.00125 -0.00043
Li7 0.00403 0.00067 0.00444
Li8 0.00097 -0.00157 -0.00502
O1 0.00241 0.00288 -0.00378
O2 -0.00164 0.00138 -0.00076
O3 0.00244 -0.00093 -0.00209
F1 0.00050 -0.00064 -0.00073
F2 -0.00047 0.00139 -0.00206
F3 0.00020 -0.00014 0.00050
F4 -0.00101 -0.00005 0.00269
F5 -0.00102 -0.00031 -0.00041
F6 -0.00224 -0.00212 -0.00112
F7 -0.00099 0.00159 -0.00084
F8 -0.00060 0.00170 0.00040
F9 0.00042 0.00102 0.00161
F10 -0.00104 0.00043 -0.00262
F11 0.00138 -0.00198 -0.00152
F12 -0.00050 -0.00028 -0.00255
F13 -0.00096 0.00138 -0.00312
F14 0.00037 0.00049 -0.00140
F15 0.00165 0.00102 -0.00161
F16 -0.00038 -0.00107 -0.00124
F17 -0.00067 -0.00119 0.00058
F18 -0.00009 0.00352 -0.00056
F19 0.00190 -0.00129 0.01649
F20 -0.01759 -0.02304 0.02824
F21 -0.00213 0.00008 -0.00046
F22 -0.00005 -0.00828 0.01106
F23 0.00173 -0.01372 0.01144
F24 0.00151 -0.00062 0.00186
F25 0.00010 0.00136 -0.00074
F26 0.00017 0.00177 -0.00599
F27 -0.00279 0.00129 -0.00486
F28 -0.00151 0.00289 0.00208
F29 -0.00003 -0.00046 -0.00028
F30 0.00076 -0.00245 -0.00114
F31 0.00057 0.00113 0.00056
F32 0.00065 0.00175 0.00034
F33 -0.00016 -0.00113 -0.00176
F34 -0.00006 -0.00140 0.00007
F35 0.00164 -0.00438 -0.00179
F36 -0.00022 0.00061 -0.00262
Na1 0.00036 -0.00606 0.00369
Na2 -0.00005 -0.00160 0.00107
Na3 0.00324 -0.00214 0.00115
Na4 -0.00038 -0.00092 -0.00088
Na5 -0.00216 0.00038 0.00543
Na6 0.00092 -0.00022 -0.00001
Na7 0.00068 0.00012 0.00133
Si1 -0.00288 0.00537 0.00418
Si2 0.00011 0.00560 0.00352
Si3 0.00090 -0.00383 0.00072
Si4 0.00156 -0.00400 0.00803
Si5 -0.00061 -0.00115 0.00894
Si6 -0.00192 -0.00615 -0.00035
K1 0.00046 0.00086 0.00019
K2 0.00099 0.00162 -0.00149
K3 0.00035 -0.00164 0.00104

Li1 moved by 0.00009 0.00710 -0.01321; energy -51448.477879
Li1 -0.02353 -0.05766 0.07102
Li2 0.00146 -0.00031 -0.00034
Li3 0.01078 0.01605 -0.00384
Li4 0.00135 -0.00249 -0.00468
Li5 0.00180 0.00107 0.01010
Li6 0.00077 -0.00266 0.00159
Li7 -0.00513 -0.00125 -0.00441
Li8 0.00167 0.00085 0.00388
O1 -0.00031 -0.00152 0.00312
O2 -0.00085 -0.00166 -0.00164
O3 0.00395 0.00205 0.00127
F1 -0.00035 0.00203 0.00086
F2 -0.00033 -0.00086 0.00275
F3 0.00043 -0.00134 -0.00070
F4 0.00016 -0.00156 -0.00084
F5 -0.00199 -0.00040 0.00248
F6 0.00026 -0.00005 0.00103
F7 -0.00032 -0.00101 0.00152
F8 -0.00056 0.00049 -0.00069
F9 -0.00002 -0.00137 0.00036
F10 -0.00141 -0.00203 0.00239
F11 0.00044 0.00067 0.00203
F12 -0.00021 -0.00019 -0.00080
F13 0.00068 -0.00242 0.00370
F14 0.00103 -0.00046 0.00145
F15 0.00125 -0.00051 -0.00182
F16 -0.00057 0.00004 0.00020
F17 -0.00130 0.00105 0.00004
F18 -0.00031 -0.00233 -0.00110
F19 -0.00179 0.00209 -0.01669
F20 0.01566 0.02129 -0.02684
F21 0.00139 0.00022 0.00050
F22 0.00189 0.00496 -0.01040
F23 -0.00282 0.01496 -0.01258
F24 -0.00075 0.00022 -0.00307
F25 -0.00081 -0.00038 -0.00256
F26 -0.00035 -0.00273 0.00376
F27 0.00376 -0.00125 0.00440
F28 0.00110 -0.00245 -0.00161
F29 -0.00030 0.00101 0.00202
F30 -0.00106 0.00006 0.00126
F31 0.00130 -0.00170 -0.00106
F32 -0.00127 -0.00266 -0.00069
F33 0.00008 -0.00038 0.00121
F34 0.00033 0.00023 0.00043
F35 -0.00034 0.00461 0.00302
F36 -0.00025 -0.00062 0.00154
Na1 -0.00109 0.00648 -0.00343
Na2 0.00069 -0.00022 -0.00198
Na3 -0.00053 0.00265 0.00006
Na4 -0.00072 0.00159 0.00030
Na5 0.00379 -0.00165 -0.00604
Na6 0.00076 0.00075 -0.00068
Na7 0.00087 0.00127 -0.00056
Si1 0.00044 -0.00536 -0.00541
Si2 -0.00132 0.00094 -0.00286
Si3 0.00207 0.00402 0.00432
Si4 0.00035 0.00749 -0.01176
Si5 -0.00364 0.00271 -0.00726
Si6 -0.00502 0.00409 0.00486
K1 0.00035 -0.00040 -0.00132
K2 -0.00221 -0.00302 0.00039
K3 0.00046 -0.00098 -0.00016

Li2 moved by 0.01500 0.00001 0.00001; energy -51448.478212
Li1 0.00248 0.00205 0.00089
Li2 -0.04667 -0.03364 -0.00275
Li3 -0.00025 0.00137 0.00275
Li4 0.00117 -0.00136 0.00151
Li5 0.00685 0.00223 0.00313
Li6 -0.00492 -0.00080 -0.00043
Li7 0.00065 0.00125 -0.00026
Li8 0.00153 0.00031 -0.00083
O1 0.00160 0.00079 -0.00041
O2 0.01574 -0.00077 -0.00119
O3 0.00380 0.00040 -0.00084
F1 -0.00055 0.00049 -0.00001
F2 -0.00099 -0.00019 0.00047
F3 0.00037 0.00110 -0.00179
F4 0.00656 -0.00707 0.00192
F5 -0.00104 -0.00027 0.00077
F6 0.00118 -0.00323 0.00412
F7 -0.00022 0.00043 0.00052
F8 -0.00498 -0.00191 -0.00169
F9 0.00316 0.00164 0.00002
F10 -0.00135 -0.00132 -0.00048
F11 0.00014 -0.00063 0.00002
F12 0.00087 -0.00061 -0.00137
F13 -0.00037 -0.00051 0.00020
F14 0.00107 0.00042 0.00051
F15 0.00499 0.01074 -0.00608
F16 0.00031 -0.00014 0.00014
F17 -0.00124 -0.00036 0.00056
F18 -0.00176 -0.00108 -0.00017
F19 -0.00293 0.00072 0.00013
F20 -0.00177 -0.00009 -0.00064
F21 -0.00002 -0.00071 0.00036
F22 0.00153 -0.00053 0.00062
F23 -0.00074 -0.00031 -0.00054
F24 0.01858 0.01366 0.00925
F25 0.00085 -0.00077 -0.00009
F26 -0.00028 -0.00024 -0.00125
F27 0.00100 0.00036 0.00056
F28 -0.00740 0.00034 0.00148
F29 -0.00068 0.00046 0.00012
F30 0.00302 0.00026 -0.00271
F31 0.00013 -0.00212 0.00387
F32 0.00263 -0.00057 -0.00073
F33 0.00048 -0.00054 -0.00007
F34 0.00515 0.00051 0.00068
F35 0.00058 -0.00001 0.00046
F36 -0.00049 0.00012 -0.00017
Na1 0.00102 -0.00008 -0.00090
Na2 -0.00017 -0.00119 -0.00055
Na3 0.00257 0.00014 0.00066
Na4 -0.00570 -0.00048 -0.00139
Na5 0.00125 -0.00052 -0.00005
Na6 0.00021 0.00043 -0.00089
Na7 -0.00055 0.00383 0.00344
Si1 -0.00014 0.00002 0.00020
Si2 -0.01058 0.00345 -0.00113
Si3 -0.01883 -0.00638 0.00726
Si4 0.00157 0.00194 -0.00153
Si5 -0.00398 0.00007 -0.00003
Si6 0.02121 0.02200 -0.01118
K1 0.00439 -0.00103 -0.00435
K2 -0.00108 -0.00072 -0.00059
K3 0.00093 -0.00125 0.00047

Li2 moved by -0.01500 -0.00001 -0.00001; energy -51448.478156
Li1 0.00023 0.00329 0.00122
Li2 0.05160 0.03216 -0.00097
Li3 -0.00006 0.00141 0.00264
Li4 -0.00276 0.00259 -0.00160
Li5 -0.00900 -0.00398 -0.00254
Li6 0.00414 -0.00069 0.00156
Li7 -0.00171 -0.00178 0.00031
Li8 0.00112 -0.00099 -0.00028
O1 0.00050 0.00057 -0.00024
O2 -0.01841 0.00029 -0.00111
O3 0.00255 0.00074 -0.00001
F1 0.00069 0.00091 0.00015
F2 0.00018 0.00072 0.00022
F3 0.00026 -0.00258 0.00158
F4 -0.00905 0.00589 0.00052
F5 -0.00194 -0.00044 0.00130
F6 -0.00309 0.00105 -0.00415
F7 -0.00108 0.00015 0.00017
F8 0.00383 0.00416 0.00140
F9 -0.00274 -0.00201 0.00194
F10 -0.00112 -0.00026 0.00026
F11 0.00166 -0.00068 0.00051
F12 -0.00157 0.00014 -0.00198
F13 0.00008 -0.00053 0.00038
F14 0.00034 -0.00038 -0.00046
F15 -0.00192 -0.01025 0.00262
F16 -0.00123 -0.00088 -0.00120
F17 -0.00074 0.00022 0.00006
F18 0.00133 0.00227 -0.00150
F19 0.00330 0.00049 0.00030
F20 0.00187 0.00031 0.00020
F21 -0.00073 0.00101 -0.00031
F22 0.00026 -0.00281 0.00004
F23 0.00000 0.00040 -0.00049
F24 -0.01770 -0.01337 -0.01000
F25 -0.00156 0.00173 -0.00320
F26 0.00011 -0.00071 -0.00103
F27 0.00002 -0.00034 -0.00097
F28 0.00697 0.00010 -0.00105
F29 0.00033 0.00010 0.00164
F30 -0.00336 -0.00263 0.00284
F31 0.00172 0.00156 -0.00443
F32 -0.00324 -0.00032 0.00039
F33 -0.00055 -0.00097 -0.00049
F34 -0.00487 -0.00159 0.00011
F35 0.00072 0.00028 0.00076
F36 0.00002 -0.00014 -0.00092
Na1 -0.00172 0.00059 0.00114
Na2 0.00080 -0.00063 -0.00037
Na3 0.00015 0.00036 0.00053
Na4 0.00462 0.00113 0.00074
Na5 0.00042 -0.00077 -0.00060
Na6 0.00148 0.00010 0.00021
Na7 0.00215 -0.00243 -0.00268
Si1 -0.00225 -0.00002 -0.00145
Si2 0.00929 0.00290 0.00193
Si3 0.02167 0.00669 -0.00223
Si4 0.00037 0.00153 -0.00216
Si5 -0.00033 0.00149 0.00166
Si6 -0.02833 -0.02444 0.01601
K1 -0.00358 0.00146 0.00313
K2 -0.00013 -0.00070 -0.00047
K3 -0.00012 -0.00136 0.00042

Li2 moved by -0.00222 0.01484 0.00000; energy -51448.478047
Li1 0.00105 0.00398 0.00162
Li2 -0.02365 -0.07099 -0.01545
Li3 0.00008 0.00431 0.00271
Li4 -0.00319 0.00133 -0.00166
Li5 0.00302 -0.00328 0.00103
Li6 -0.00094 0.01103 0.00164
Li7 0.00075 0.00181 -0.00094
Li8 0.00187 0.00123 -0.00133
O1 0.00083 -0.00043 -0.00126
O2 -0.00188 0.02027 -0.00292
O3 0.00391 0.00235 0.00180
F1 0.00007 0.00071 0.00006
F2 -0.00089 -0.00070 0.00080
F3 0.00151 -0.00367 0.00244
F4 -0.00368 0.01504 0.00159
F5 -0.00103 -0.00045 -0.00044
F6 -0.00202 -0.00043 0.00413
F7 -0.00058 0.00032 0.00002
F8 -0.00248 0.00410 -0.00037
F9 0.00145 0.00117 0.00675
F10 -0.00120 -0.00226 -0.00107
F11 0.00096 0.00012 0.00131
F12 -0.00086 -0.00118 0.00094
F13 -0.00035 -0.00068 -0.00015
F14 0.00052 -0.00056 -0.00123
F15 0.00699 -0.00725 0.00121
F16 -0.00062 0.00064 0.00057
F17 -0.00086 -0.00058 0.00141
F18 -0.00283 -0.00032 0.00050
F19 -0.00036 -0.00004 0.00051
F20 -0.00109 -0.00013 -0.00159
F21 -0.00095 -0.00333 0.00040
F22 0.00238 -0.00485 -0.00054
F23 -0.00045 -0.00191 -0.00066
F24 0.01068 0.02886 0.01307
F25 -0.00110 -0.00248 0.00141
F26 0.00058 -0.00235 -0.00052
F27 0.00044 0.00003 -0.00152
F28 0.00131 0.00301 0.00001
F29 -0.00012 0.00124 0.00022
F30 0.00049 -0.00282 0.00801
F31 -0.00056 0.00323 0.00154
F32 -0.00081 -0.00577 -0.00096
F33 0.00006 -0.00108 -0.00136
F34 0.00040 0.00824 0.00021
F35 0.00076 -0.00007 0.00080
F36 -0.00033 -0.00023 -0.00011
Na1 -0.00034 -0.00073 0.00066
Na2 0.00017 0.00134 -0.00077
Na3 0.00069 0.00285 0.00099
Na4 -0.00077 -0.00379 0.00497
Na5 0.00095 -0.00030 0.00066
Na6 0.00109 0.00025 -0.00214
Na7 0.00410 0.00354 0.00631
Si1 -0.00215 -0.00132 -0.00218
Si2 0.00100 -0.00458 -0.01590
Si3 -0.00069 0.02496 -0.01633
Si4 0.00126 0.00491 -0.00171
Si5 -0.00232 0.00146 0.00459
Si6 0.01148 -0.02114 -0.00244
K1 -0.00144 -0.00193 0.00226
K2 -0.00069 0.00067 -0.00026
K3 0.00023 -0.00125 -0.00123

Li2 moved by 0.00222 -0.01484 0.00000; energy -51448.478063
Li1 0.00166 0.00134 0.00050
Li2 0.02687 0.07071 0.01099
Li3 -0.00041 -0.00153 0.00268
Li4 0.00155 -0.00014 0.00158
Li5 -0.00525 0.00141 -0.00051
Li6 0.00018 -0.01224 -0.00045
Li7 -0.00179 -0.00235 0.00099
Li8 0.00077 -0.00191 0.00023
O1 0.00127 0.00179 0.00063
O2 -0.00145 -0.02226 0.00117
O3 0.00247 -0.00119 -0.00262
F1 0.00007 0.00070 0.00007
F2 0.00009 0.00122 -0.00011
F3 -0.00088 0.00220 -0.00267
F4 0.00258 -0.01661 0.00038
F5 -0.00196 -0.00026 0.00252
F6 0.00003 -0.00168 -0.00418
F7 -0.00072 0.00026 0.00068
F8 0.00132 -0.00192 0.00010
F9 -0.00105 -0.00156 -0.00483
F10 -0.00126 0.00068 0.00085
F11 0.00084 -0.00142 -0.00079
F12 0.00014 0.00071 -0.00427
F13 0.00007 -0.00037 0.00074
F14 0.00089 0.00059 0.00130
F15 -0.00415 0.00770 -0.00467
F16 -0.00031 -0.00165 -0.00163
F17 -0.00112 0.00044 -0.00079
F18 0.00241 0.00149 -0.00216
F19 0.00073 0.00129 -0.00008
F20 0.00118 0.00037 0.00117
F21 0.00017 0.00361 -0.00034
F22 -0.00056 0.00150 0.00118
F23 -0.00028 0.00200 -0.00037
F24 -0.00883 -0.02787 -0.01310
F25 0.00040 0.00344 -0.00470
F26 -0.00073 0.00138 -0.00175
F27 0.00058 -0.00001 0.00112
F28 -0.00173 -0.00259 0.00046
F29 -0.00022 -0.00067 0.00152
F30 -0.00077 0.00042 -0.00771
F31 0.00243 -0.00384 -0.00206
F32 0.00022 0.00488 0.00061
F33 -0.00013 -0.00044 0.00082
F34 -0.00013 -0.00932 0.00056
F35 0.00054 0.00034 0.00043
F36 -0.00014 0.00021 -0.00097
Na1 -0.00036 0.00123 -0.00044
Na2 0.00046 -0.00316 -0.00016
Na3 0.00204 -0.00234 0.00020
Na4 -0.00033 0.00441 -0.00559
Na5 0.00072 -0.00098 -0.00131
Na6 0.00058 0.00029 0.00146
Na7 -0.00260 -0.00214 -0.00561
Si1 -0.00027 0.00130 0.00095
Si2 -0.00215 0.01082 0.01650
Si3 0.00356 -0.02508 0.02168
Si4 0.00066 -0.00143 -0.00200
Si5 -0.00199 0.00010 -0.00298
Si6 -0.01833 0.01926 0.00692
K1 0.00224 0.00241 -0.00341
K2 -0.00052 -0.00208 -0.00079
K3 0.00058 -0.00136 0.00212

Li2 moved by -0.00009 -0.00710 0.01321; energy -51448.477912
Li1 0.00139 0.00278 0.00050
Li2 0.01715 0.02515 -0.08210
Li3 -0.00039 -0.00028 0.00200
Li4 0.00187 -0.00047 -0.00072
Li5 -0.00060 0.00117 -0.00206
Li6 -0.00083 -0.00437 -0.00425
Li7 -0.00184 -0.00254 -0.00115
Li8 0.00079 -0.00179 0.00078
O1 0.00100 0.00032 -0.00048
O2 -0.00423 -0.01336 0.01047
O3 -0.00084 0.00143 -0.00674
F1 -0.00005 0.00061 -0.00093
F2 0.00020 0.00129 -0.00008
F3 -0.00095 0.00174 -0.00097
F4 0.00154 -0.00605 0.00694
F5 -0.00123 -0.00114 0.00010
F6 0.00310 0.00376 -0.00206
F7 -0.00048 -0.00011 -0.00110
F8 0.00167 0.00028 0.00403
F9 -0.00150 0.00388 -0.00351
F10 -0.00135 0.00000 0.00072
F11 0.00044 -0.00072 -0.00070
F12 0.00005 0.00251 -0.00466
F13 -0.00022 -0.00046 -0.00013
F14 0.00085 -0.00054 0.00013
F15 -0.00343 0.00359 0.00286
F16 0.00153 0.00005 -0.00516
F17 -0.00165 0.00111 -0.00198
F18 0.00203 0.00230 -0.00143
F19 0.00065 0.00064 0.00201
F20 -0.00007 -0.00081 -0.00026
F21 -0.00001 0.00200 0.00122
F22 0.00055 -0.00115 0.00135
F23 -0.00023 0.00108 -0.00037
F24 0.00167 -0.00318 0.00918
F25 0.00070 0.00368 -0.00405
F26 -0.00075 0.00099 -0.00128
F27 0.00037 -0.00092 -0.00157
F28 0.00001 -0.00035 0.00068
F29 -0.00112 -0.00062 0.00013
F30 -0.00288 0.00481 -0.00273
F31 0.00302 -0.00068 -0.00258
F32 -0.00074 0.00357 0.00126
F33 0.00051 -0.00334 -0.00180
F34 0.00130 0.00298 0.03391
F35 0.00063 -0.00028 -0.00108
F36 -0.00016 0.00018 -0.00162
Na1 -0.00066 0.00102 0.00134
Na2 0.00039 -0.00296 -0.00040
Na3 0.00165 -0.00124 -0.00019
Na4 -0.00154 0.00665 0.00992
Na5 0.00097 0.00012 0.00038
Na6 0.00049 -0.00115 0.00280
Na7 0.00224 0.00526 -0.00219
Si1 0.00251 0.00089 0.00516
Si2 -0.00243 -0.01414 0.02832
Si3 0.00693 -0.02584 0.00826
Si4 0.00110 -0.00021 -0.00102
Si5 -0.00281 0.00444 0.00338
Si6 -0.02354 -0.00141 0.00059
K1 -0.00283 0.00325 -0.00120
K2 -0.00066 -0.00084 0.00105
K3 0.00056 -0.00249 0.00312

Li2 moved by 0.00009 0.00710 -0.01321; energy -51448.477924
Li1 0.00132 0.00253 0.00160
Li2 -0.01305 -0.02396 0.08343
Li3 0.00008 0.00305 0.00340
Li4 -0.00350 0.00167 0.00067
Li5 -0.00166 -0.00303 0.00257
Li6 0.00005 0.00290 0.00548
Li7 0.00080 0.00202 0.00123
Li8 0.00185 0.00111 -0.00190
O1 0.00110 0.00103 -0.00017
O2 0.00111 0.01182 -0.01249
O3 0.00725 -0.00029 0.00596
F1 0.00019 0.00080 0.00106
F2 -0.00101 -0.00078 0.00076
F3 0.00157 -0.00321 0.00079
F4 -0.00234 0.00436 -0.00508
F5 -0.00176 0.00043 0.00198
F6 -0.00514 -0.00597 0.00201
F7 -0.00082 0.00067 0.00178
F8 -0.00284 0.00190 -0.00432
F9 0.00187 -0.00412 0.00544
F10 -0.00110 -0.00160 -0.00095
F11 0.00137 -0.00058 0.00122
F12 -0.00076 -0.00300 0.00133
F13 -0.00007 -0.00059 0.00071
F14 0.00055 0.00057 -0.00008
F15 0.00629 -0.00315 -0.00618
F16 -0.00248 -0.00106 0.00414
F17 -0.00033 -0.00125 0.00260
F18 -0.00245 -0.00113 -0.00022
F19 -0.00029 0.00061 -0.00160
F20 0.00018 0.00104 -0.00015
F21 -0.00076 -0.00171 -0.00118
F22 0.00125 -0.00217 -0.00069
F23 -0.00051 -0.00099 -0.00066
F24 -0.00102 0.00265 -0.01056
F25 -0.00140 -0.00269 0.00079
F26 0.00059 -0.00196 -0.00101
F27 0.00066 0.00093 0.00117
F28 -0.00043 0.00076 -0.00019
F29 0.00079 0.00120 0.00161
F30 0.00264 -0.00730 0.00290
F31 -0.00112 0.00009 0.00210
F32 0.00013 -0.00449 -0.00159
F33 -0.00058 0.00185 0.00126
F34 -0.00110 -0.00449 -0.03678
F35 0.00067 0.00056 0.00231
F36 -0.00031 -0.00021 0.00053
Na1 -0.00005 -0.00051 -0.00113
Na2 0.00024 0.00116 -0.00051
Na3 0.00108 0.00176 0.00138
Na4 0.00042 -0.00583 -0.01038
Na5 0.00070 -0.00140 -0.00104
Na6 0.00117 0.00168 -0.00348
Na7 -0.00068 -0.00385 0.00301
Si1 -0.00496 -0.00094 -0.00643
Si2 0.00123 0.02073 -0.02810
Si3 -0.00397 0.02569 -0.00339
Si4 0.00083 0.00371 -0.00266
Si5 -0.00150 -0.00287 -0.00174
Si6 0.01654 -0.00055 0.00377
K1 0.00364 -0.00282 0.00009
K2 -0.00055 -0.00058 -0.00212
K3 0.00026 -0.00012 -0.00223

Li3 moved by 0.01500 0.00001 0.00001; energy -51448.477962
Li1 -0.00250 0.01337 -0.00549
Li2 0.00150 -0.00019 -0.00116
Li3 -0.07826 -0.01650 0.02294
Li4 -0.00296 0.00116 0.00023
Li5 -0.00012 0.00017 0.00001
Li6 0.00347 -0.00523 0.00042
Li7 0.00344 0.00166 0.00152
Li8 0.00017 -0.00480 -0.00682
O1 0.00455 0.00125 -0.00023
O2 0.00310 -0.00293 -0.00173
O3 0.00425 0.00111 0.00044
F1 -0.00048 0.00067 0.00032
F2 -0.00055 -0.00091 -0.00116
F3 -0.00233 -0.00168 -0.00256
F4 0.00039 -0.00052 0.00101
F5 -0.00188 -0.00031 0.00105
F6 -0.00190 -0.00121 -0.00022
F7 -0.00052 0.00026 0.00040
F8 -0.00006 0.00185 0.00015
F9 0.00030 -0.00091 0.00027
F10 -0.00062 0.00063 -0.00797
F11 0.00106 -0.00078 0.00018
F12 -0.00058 -0.00003 -0.00137
F13 0.00006 -0.00045 -0.00148
F14 0.00046 -0.00023 0.00083
F15 -0.00007 -0.00257 -0.00149
F16 -0.00051 -0.00063 -0.00074
F17 -0.00092 0.00023 0.00103
F18 0.00024 0.00410 -0.00061
F19 0.00018 -0.00348 -0.00038
F20 -0.00003 -0.00138 0.00059
F21 -0.00770 0.00103 0.00046
F22 0.01677 -0.00935 0.00481
F23 0.03410 0.00128 -0.01574
F24 -0.00070 0.00013 -0.00069
F25 0.00287 0.00042 -0.00426
F26 0.00720 -0.00102 0.00022
F27 0.00074 0.00021 -0.00053
F28 -0.00032 0.00051 0.00027
F29 -0.00011 0.00048 0.00108
F30 -0.00041 -0.00007 0.00152
F31 0.00162 0.00003 -0.00042
F32 0.01759 0.01307 -0.00438
F33 0.00013 -0.00065 -0.00031
F34 0.00011 -0.00060 0.00057
F35 0.00121 0.00041 0.00252
F36 0.00034 -0.00007 -0.00084
Na1 -0.00078 0.00034 0.00027
Na2 0.00378 -0.00199 -0.00693
Na3 0.00953 -0.00175 0.00094
Na4 -0.00037 0.00005 0.00009
Na5 0.00127 -0.00048 -0.00070
Na6 0.00032 0.00023 -0.00022
Na7 -0.00134 0.00012 -0.00013
Si1 -0.00163 -0.00080 -0.00232
Si2 0.00002 0.00262 -0.00097
Si3 0.00136 0.01433 0.01311
Si4 -0.00627 0.00502 0.00894
Si5 -0.00268 0.00065 0.00027
Si6 -0.00741 -0.00428 0.00258
K1 0.00115 0.00048 -0.00078
K2 -0.00039 -0.00086 0.00267
K3 0.00103 -0.00108 0.00095

Li3 moved by -0.01500 -0.00001 -0.00001; energy -51448.477956
Li1 0.00534 -0.00806 0.00762
Li2 0.00170 -0.00066 -0.00088
Li3 0.08007 0.01850 -0.02016
Li4 0.00138 0.00008 -0.00029
Li5 -0.00207 -0.00203 0.00052
Li6 -0.00429 0.00372 0.00075
Li7 -0.00449 -0.00225 -0.00151
Li8 0.00251 0.00412 0.00573
O1 -0.00243 0.00015 -0.00045
O2 -0.00560 0.00266 -0.00067
O3 0.00215 0.00001 -0.00125
F1 0.00061 0.00073 -0.00020
F2 -0.00030 0.00143 0.00186
F3 0.00299 0.00017 0.00236
F4 -0.00124 -0.00107 0.00083
F5 -0.00110 -0.00039 0.00102
F6 -0.00006 -0.00094 0.00015
F7 -0.00077 0.00031 0.00030
F8 -0.00110 0.00034 -0.00043
F9 0.00011 0.00056 0.00170
F10 -0.00192 -0.00222 0.00783
F11 0.00075 -0.00053 0.00034
F12 -0.00012 -0.00044 -0.00198
F13 -0.00035 -0.00059 0.00207
F14 0.00096 0.00026 -0.00077
F15 0.00299 0.00309 -0.00195
F16 -0.00043 -0.00039 -0.00029
F17 -0.00106 -0.00037 -0.00041
F18 -0.00065 -0.00294 -0.00107
F19 0.00015 0.00475 0.00082
F20 0.00011 0.00161 -0.00102
F21 0.00689 -0.00069 -0.00038
F22 -0.01480 0.00554 -0.00381
F23 -0.03787 -0.00127 0.01682
F24 0.00147 -0.00051 -0.00053
F25 -0.00357 0.00058 0.00097
F26 -0.00740 0.00014 -0.00247
F27 0.00029 -0.00019 0.00013
F28 -0.00009 -0.00008 0.00019
F29 -0.00022 0.00008 0.00066
F30 0.00014 -0.00232 -0.00139
F31 0.00024 -0.00062 -0.00010
F32 -0.01752 -0.01263 0.00409
F33 -0.00020 -0.00084 -0.00023
F34 0.00016 -0.00056 -0.00007
F35 0.00008 -0.00014 -0.00129
F36 -0.00082 0.00004 -0.00028
Na1 0.00008 0.00017 -0.00004
Na2 -0.00316 0.00016 0.00590
Na3 -0.00686 0.00232 0.00027
Na4 -0.00074 0.00062 -0.00065
Na5 0.00041 -0.00080 0.00005
Na6 0.00135 0.00030 -0.00047
Na7 0.00290 0.00126 0.00090
Si1 -0.00079 0.00079 0.00107
Si2 -0.00126 0.00391 0.00161
Si3 0.00154 -0.01414 -0.00811
Si4 0.00839 -0.00166 -0.01257
Si5 -0.00166 0.00090 0.00136
Si6 0.00048 0.00224 0.00196
K1 -0.00034 -0.00002 -0.00037
K2 -0.00084 -0.00056 -0.00372
K3 -0.00021 -0.00153 -0.00006

Li3 moved by -0.00222 0.01484 0.00000; energy -51448.478037
Li1 0.01245 0.00961 -0.00953
Li2 0.00160 0.00246 -0.00130
Li3 -0.00713 -0.07181 0.00514
Li4 -0.00008 0.00519 0.00410
Li5 -0.00047 0.00115 -0.00061
Li6 -0.00652 0.00300 0.00156
Li7 0.00103 -0.00104 0.00122
Li8 -0.00183 -0.00159 0.00460
O1 0.00035 0.00326 0.00213
O2 0.00094 -0.00691 -0.00231
O3 0.00278 -0.00019 -0.00184
F1 0.00020 0.00078 0.00000
F2 -0.00141 0.00256 -0.00038
F3 -0.00276 -0.00039 -0.00321
F4 -0.00032 -0.00509 0.00120
F5 -0.00157 -0.00063 0.00208
F6 -0.00117 -0.00191 -0.00088
F7 -0.00078 0.00043 0.00072
F8 0.00009 -0.00068 0.00007
F9 -0.00057 -0.00201 -0.00055
F10 0.00030 0.00304 0.00795
F11 0.00104 -0.00153 -0.00094
F12 0.00001 -0.00009 -0.00286
F13 0.00012 0.00004 0.00212
F14 0.00082 0.00011 0.00128
F15 -0.00041 -0.00298 -0.00136
F16 -0.00033 -0.00074 -0.00082
F17 -0.00089 0.00047 -0.00102
F18 0.00074 -0.00137 -0.00157
F19 -0.00388 -0.00327 -0.00036
F20 -0.00105 -0.00080 0.00136
F21 0.00215 0.00261 -0.00076
F22 -0.00575 0.01959 -0.00642
F23 -0.00698 0.01165 0.00277
F24 0.00099 -0.00245 -0.00045
F25 -0.00080 -0.00098 -0.00626
F26 -0.00373 0.01112 -0.00092
F27 0.00081 -0.00062 0.00161
F28 0.00029 -0.00165 0.00014
F29 -0.00010 -0.00060 0.00141
F30 0.00186 -0.00374 -0.00288
F31 0.00132 -0.00183 -0.00131
F32 0.01461 0.02118 -0.00287
F33 -0.00009 -0.00094 0.00059
F34 0.00012 -0.00262 0.00070
F35 0.00029 0.00087 0.00058
F36 -0.00049 0.00063 -0.00252
Na1 -0.00027 0.00115 -0.00027
Na2 -0.00130 -0.00428 0.00123
Na3 -0.00049 -0.00160 0.00079
Na4 -0.00085 0.00231 -0.00082
Na5 0.00086 -0.00064 -0.00126
Na6 0.00054 0.00071 0.00128
Na7 0.00061 0.00427 -0.00290
Si1 -0.00105 0.00057 0.00079
Si2 -0.00192 0.00678 0.00407
Si3 0.00997 0.01689 0.01412
Si4 0.00669 -0.01434 -0.00453
Si5 -0.00195 0.00149 -0.00337
Si6 -0.00668 0.00850 0.00353
K1 0.00044 0.00153 -0.00126
K2 -0.00113 -0.00331 -0.00249
K3 0.00061 -0.00121 0.00169

Li3 moved by 0.00222 -0.01484 0.00000; energy -51448.477991
Li1 -0.00991 -0.00429 0.01182
Li2 0.00161 -0.00330 -0.00074
Li3 0.00400 0.07512 -0.00103
Li4 -0.00154 -0.00402 -0.00425
Li5 -0.00174 -0.00300 0.00115
Li6 0.00578 -0.00444 -0.00040
Li7 -0.00208 0.00054 -0.00118
Li8 0.00444 0.00084 -0.00569
O1 0.00175 -0.00187 -0.00279
O2 -0.00347 0.00660 -0.00011
O3 0.00362 0.00132 0.00105
F1 -0.00006 0.00062 0.00014
F2 0.00059 -0.00203 0.00105
F3 0.00339 -0.00109 0.00301
F4 -0.00053 0.00351 0.00064
F5 -0.00142 -0.00008 -0.00001
F6 -0.00081 -0.00025 0.00081
F7 -0.00052 0.00014 -0.00004
F8 -0.00124 0.00288 -0.00035
F9 0.00096 0.00166 0.00251
F10 -0.00275 -0.00454 -0.00813
F11 0.00077 0.00023 0.00146
F12 -0.00071 -0.00039 -0.00049
F13 -0.00041 -0.00108 -0.00153
F14 0.00059 -0.00008 -0.00123
F15 0.00331 0.00352 -0.00207
F16 -0.00062 -0.00029 -0.00021
F17 -0.00108 -0.00060 0.00164
F18 -0.00112 0.00255 -0.00011
F19 0.00431 0.00454 0.00081
F20 0.00115 0.00102 -0.00180
F21 -0.00293 -0.00234 0.00081
F22 0.00867 -0.02477 0.00843
F23 0.00649 -0.01163 -0.00390
F24 -0.00023 0.00205 -0.00077
F25 0.00007 0.00197 0.00293
F26 0.00356 -0.01214 -0.00164
F27 0.00022 0.00064 -0.00202
F28 -0.00069 0.00209 0.00032
F29 -0.00023 0.00116 0.00034
F30 -0.00217 0.00135 0.00305
F31 0.00054 0.00124 0.00077
F32 -0.01381 -0.02066 0.00260
F33 0.00001 -0.00055 -0.00113
F34 0.00015 0.00146 -0.00019
F35 0.00101 -0.00060 0.00067
F36 0.00001 -0.00065 0.00140
Na1 -0.00043 -0.00065 0.00050
Na2 0.00189 0.00248 -0.00213
Na3 0.00320 0.00208 0.00041
Na4 -0.00025 -0.00163 0.00027
Na5 0.00082 -0.00065 0.00061
Na6 0.00113 -0.00018 -0.00195
Na7 0.00094 -0.00285 0.00361
Si1 -0.00138 -0.00060 -0.00207
Si2 0.00071 -0.00024 -0.00346
Si3 -0.00683 -0.01668 -0.00907
Si4 -0.00468 0.01770 0.00096
Si5 -0.00236 0.00005 0.00501
Si6 -0.00031 -0.01053 0.00103
K1 0.00037 -0.00108 0.00011
K2 -0.00009 0.00191 0.00140
K3 0.00020 -0.00140 -0.00080

Li3 moved by -0.00009 -0.00710 0.01321; energy -51448.478003
Li1 -0.00961 -0.01206 0.00756
Li2 0.00166 -0.00180 -0.00156
Li3 0.02732 0.04464 -0.06128
Li4 -0.00064 0.00339 -0.00315
Li5 -0.00143 -0.00230 0.00003
Li6 0.00370 -0.00286 -0.00322
Li7 -0.00006 0.00106 -0.00272
Li8 -0.00149 0.00503 0.00301
O1 0.00475 0.00415 -0.00762
O2 -0.00257 0.00246 0.00096
O3 0.00289 -0.00028 -0.00152
F1 0.00010 0.00048 -0.00106
F2 -0.00384 -0.00219 -0.00089
F3 0.00173 -0.00192 0.00253
F4 -0.00032 0.00177 0.00113
F5 -0.00103 0.00070 -0.00082
F6 -0.00073 -0.00116 0.00052
F7 0.00018 0.00018 -0.00143
F8 -0.00070 0.00222 0.00101
F9 0.00003 -0.00069 0.00140
F10 -0.00664 0.00109 -0.00568
F11 0.00101 -0.00129 -0.00028
F12 -0.00036 -0.00157 -0.00157
F13 -0.00144 0.00019 -0.00309
F14 0.00134 0.00098 -0.00125
F15 0.00225 0.00176 -0.00114
F16 -0.00031 -0.00095 -0.00127
F17 -0.00060 -0.00116 -0.00053
F18 -0.00050 -0.00088 0.00018
F19 0.00169 0.00224 0.00380
F20 0.00127 0.00235 -0.00189
F21 -0.00054 -0.00151 0.00330
F22 0.00576 -0.01848 0.01779
F23 -0.01254 -0.00628 0.01569
F24 -0.00023 0.00141 -0.00013
F25 -0.00269 -0.00363 0.00036
F26 -0.00118 -0.00023 0.00789
F27 0.00021 0.00138 -0.00381
F28 -0.00035 0.00090 0.00039
F29 -0.00022 0.00139 -0.00059
F30 -0.00001 -0.00162 0.00173
F31 0.00072 -0.00008 -0.00054
F32 -0.00900 -0.01079 0.00765
F33 0.00047 0.00120 -0.00180
F34 0.00020 0.00016 0.00005
F35 0.00186 -0.00086 -0.00277
F36 -0.00052 -0.00121 -0.00392
Na1 -0.00031 -0.00069 0.00195
Na2 -0.00464 0.00147 0.00150
Na3 0.00149 0.00193 -0.00285
Na4 -0.00037 -0.00107 0.00092
Na5 0.00070 -0.00184 0.00168
Na6 0.00050 0.00141 0.00081
Na7 0.00072 -0.00385 0.00171
Si1 -0.00217 0.00168 0.00436
Si2 -0.00061 0.00422 0.00028
Si3 0.00142 -0.00243 -0.00967
Si4 0.00863 0.00274 0.02209
Si5 -0.00617 -0.00383 0.00959
Si6 -0.00192 -0.00376 0.00015
K1 0.00037 -0.00083 -0.00027
K2 0.00196 -0.00012 0.00502
K3 0.00067 -0.00026 0.00133

Li3 moved by 0.00009 0.00710 -0.01321; energy -51448.477960
Li1 0.01210 0.01713 -0.00541
Li2 0.00154 0.00095 -0.00048
Li3 -0.02805 -0.03952 0.06598
Li4 -0.00096 -0.00217 0.00310
Li5 -0.00077 0.00045 0.00048
Li6 -0.00450 0.00146 0.00434
Li7 -0.00097 -0.00158 0.00279
Li8 0.00410 -0.00568 -0.00416
O1 -0.00267 -0.00279 0.00705
O2 0.00005 -0.00271 -0.00337
O3 0.00350 0.00139 0.00070
F1 0.00004 0.00092 0.00119
F2 0.00304 0.00274 0.00157
F3 -0.00109 0.00043 -0.00271
F4 -0.00053 -0.00334 0.00072
F5 -0.00197 -0.00140 0.00289
F6 -0.00125 -0.00100 -0.00061
F7 -0.00149 0.00041 0.00213
F8 -0.00046 -0.00002 -0.00130
F9 0.00037 0.00034 0.00057
F10 0.00427 -0.00267 0.00548
F11 0.00080 -0.00003 0.00079
F12 -0.00035 0.00110 -0.00178
F13 0.00117 -0.00123 0.00370
F14 0.00005 -0.00095 0.00130
F15 0.00066 -0.00122 -0.00230
F16 -0.00063 -0.00008 0.00023
F17 -0.00137 0.00101 0.00116
F18 0.00010 0.00208 -0.00185
F19 -0.00133 -0.00103 -0.00335
F20 -0.00117 -0.00211 0.00147
F21 -0.00021 0.00179 -0.00325
F22 -0.00292 0.01329 -0.01599
F23 0.01110 0.00640 -0.01644
F24 0.00098 -0.00180 -0.00108
F25 0.00196 0.00458 -0.00362
F26 0.00097 -0.00110 -0.01102
F27 0.00081 -0.00136 0.00342
F28 -0.00006 -0.00046 0.00007
F29 -0.00011 -0.00083 0.00233
F30 -0.00028 -0.00079 -0.00160
F31 0.00115 -0.00050 0.00003
F32 0.00867 0.01017 -0.00776
F33 -0.00055 -0.00271 0.00126
F34 0.00007 -0.00133 0.00045
F35 -0.00054 0.00111 0.00399
F36 0.00005 0.00121 0.00282
Na1 -0.00040 0.00119 -0.00173
Na2 0.00530 -0.00333 -0.00240
Na3 0.00124 -0.00144 0.00407
Na4 -0.00074 0.00173 -0.00148
Na5 0.00097 0.00056 -0.00233
Na6 0.00118 -0.00089 -0.00150
Na7 0.00083 0.00529 -0.00095
Si1 -0.00027 -0.00166 -0.00559
Si2 -0.00061 0.00234 0.00039
Si3 0.00153 0.00249 0.01459
Si4 -0.00679 0.00053 -0.02602
Si5 0.00193 0.00540 -0.00800
Si6 -0.00503 0.00167 0.00439
K1 0.00044 0.00129 -0.00086
K2 -0.00313 -0.00128 -0.00604
K3 0.00015 -0.00235 -0.00044

Li4 moved by 0.01500 0.00001 0.00001; energy -51448.477875
Li1 -0.00176 0.00052 -0.00257
Li2 0.00356 -0.00254 0.00092
Li3 -0.00234 0.00179 0.00307
Li4 -0.08989 0.00076 0.02098
Li5 0.00213 0.00163 -0.00344
Li6 0.00469 0.00144 0.00601
Li7 0.01192 -0.00551 -0.00126
Li8 0.00086 -0.00059 -0.00092
O1 0.00166 0.00047 -0.00004
O2 -0.00123 0.00068 -0.00152
O3 0.00737 0.00538 0.00766
F1 -0.00033 -0.00053 -0.00141
F2 0.00041 0.00526 -0.00180
F3 0.00001 -0.00076 -0.00021
F4 0.00167 0.00180 -0.00118
F5 -0.00192 -0.00050 0.00115
F6 -0.01115 -0.00171 -0.00201
F7 -0.00065 -0.00032 0.00049
F8 0.00060 0.00104 0.00030
F9 -0.00011 -0.00022 0.00091
F10 -0.00009 -0.00050 0.00010
F11 0.01230 0.00008 0.00124
F12 -0.00418 -0.00142 0.00159
F13 0.00035 0.00021 -0.00013
F14 0.00033 -0.00023 -0.00007
F15 0.00093 0.00015 -0.00163
F16 -0.00274 -0.00014 -0.00006
F17 0.00083 0.00007 -0.00054
F18 0.00014 0.00071 -0.00082
F19 0.02762 -0.00113 -0.01910
F20 -0.00023 -0.00006 0.00216
F21 -0.00407 -0.00054 -0.00042
F22 0.00301 -0.00321 -0.00254
F23 0.00026 0.00165 0.00044
F24 -0.00275 0.00000 -0.00161
F25 -0.00033 0.00054 -0.00149
F26 0.00705 -0.00125 -0.00004
F27 0.00075 0.00002 -0.00011
F28 0.00125 -0.00074 0.00059
F29 0.00179 -0.00036 0.00082
F30 0.02654 0.00122 0.00675
F31 0.00145 0.00001 -0.00067
F32 -0.00038 -0.00067 -0.00027
F33 -0.00032 -0.00037 -0.00008
F34 -0.00280 0.00314 0.00076
F35 0.00167 0.00100 0.00160
F36 0.00143 0.00002 -0.00076
Na1 -0.00091 0.00046 -0.00005
Na2 0.00235 0.00290 -0.00123
Na3 0.00192 -0.00005 0.00052
Na4 -0.00019 0.00031 0.00015
Na5 0.00082 -0.00072 -0.00055
Na6 0.00040 0.00088 -0.00191
Na7 0.00024 -0.00020 0.00030
Si1 -0.01536 0.00088 0.00248
Si2 0.02474 -0.00717 -0.01549
Si3 0.00248 0.00017 0.00278
Si4 -0.00669 -0.00177 -0.00236
Si5 -0.00178 0.00111 0.00062
Si6 -0.00739 -0.00315 0.00257
K1 0.00226 0.00245 -0.00013
K2 -0.00019 -0.00077 -0.00046
K3 0.00184 -0.00145 0.00194

Li4 moved by -0.01500 -0.00001 -0.00001; energy -51448.477910
Li1 0.00448 0.00480 0.00464
Li2 -0.00036 0.00166 -0.00293
Li3 0.00201 0.00095 0.00229
Li4 0.08616 0.00058 -0.02303
Li5 -0.00431 -0.00347 0.00399
Li6 -0.00546 -0.00284 -0.00480
Li7 -0.01313 0.00511 0.00139
Li8 0.00178 -0.00009 -0.00019
O1 0.00046 0.00093 -0.00063
O2 -0.00125 -0.00096 -0.00088
O3 -0.00089 -0.00421 -0.00838
F1 0.00045 0.00192 0.00152
F2 -0.00126 -0.00481 0.00251
F3 0.00062 -0.00072 0.00001
F4 -0.00249 -0.00339 0.00303
F5 -0.00107 -0.00021 0.00092
F6 0.00924 -0.00043 0.00195
F7 -0.00064 0.00089 0.00020
F8 -0.00176 0.00115 -0.00057
F9 0.00051 -0.00014 0.00105
F10 -0.00239 -0.00108 -0.00033
F11 -0.01049 -0.00159 -0.00103
F12 0.00346 0.00093 -0.00489
F13 -0.00065 -0.00126 0.00073
F14 0.00107 0.00027 0.00012
F15 0.00196 0.00036 -0.00181
F16 0.00179 -0.00087 -0.00095
F17 -0.00280 -0.00021 0.00115
F18 -0.00054 0.00047 -0.00085
F19 -0.02879 0.00256 0.02155
F20 0.00031 0.00029 -0.00257
F21 0.00330 0.00081 0.00046
F22 -0.00116 -0.00013 0.00321
F23 -0.00100 -0.00155 -0.00147
F24 0.00349 -0.00038 0.00037
F25 -0.00038 0.00044 -0.00180
F26 -0.00722 0.00029 -0.00226
F27 0.00028 0.00001 -0.00030
F28 -0.00165 0.00118 -0.00013
F29 -0.00210 0.00092 0.00092
F30 -0.02332 -0.00376 -0.00653
F31 0.00042 -0.00060 0.00015
F32 -0.00023 -0.00023 -0.00006
F33 0.00025 -0.00112 -0.00047
F34 0.00306 -0.00424 -0.00025
F35 -0.00036 -0.00073 -0.00037
F36 -0.00191 -0.00003 -0.00034
Na1 0.00021 0.00004 0.00028
Na2 -0.00174 -0.00467 0.00030
Na3 0.00081 0.00057 0.00068
Na4 -0.00093 0.00037 -0.00070
Na5 0.00085 -0.00056 -0.00010
Na6 0.00126 -0.00034 0.00122
Na7 0.00130 0.00158 0.00046
Si1 0.01279 -0.00084 -0.00362
Si2 -0.02580 0.01358 0.01592
Si3 0.00049 0.00002 0.00225
Si4 0.00876 0.00518 -0.00127
Si5 -0.00255 0.00043 0.00102
Si6 0.00042 0.00111 0.00194
K1 -0.00143 -0.00202 -0.00102
K2 -0.00102 -0.00064 -0.00060
K3 -0.00101 -0.00116 -0.00107

Li4 moved by -0.00222 0.01484 0.00000; energy -51448.478318
Li1 0.00061 0.00156 0.00425
Li2 -0.00063 0.00034 -0.00228
Li3 0.00070 0.00603 0.00831
Li4 0.01230 -0.03071 -0.01691
Li5 -0.00069 -0.00274 -0.00042
Li6 0.00025 -0.00377 0.00016
Li7 -0.00762 -0.00234 0.00171
Li8 0.00117 0.00054 0.00082
O1 -0.00228 -0.00527 0.00360
O2 0.00073 -0.00287 -0.00036
O3 0.00714 0.00198 -0.00462
F1 -0.00094 -0.00070 -0.00212
F2 0.00387 -0.00193 0.00333
F3 0.00020 -0.00125 -0.00044
F4 0.00053 -0.00387 0.00547
F5 -0.00177 -0.00100 0.00128
F6 0.00025 0.00079 0.00045
F7 -0.00128 0.00030 0.00132
F8 -0.00036 -0.00194 0.00184
F9 0.00043 -0.00022 0.00150
F10 0.00095 -0.00553 -0.00093
F11 0.00431 0.00670 0.00209
F12 0.00057 0.00283 -0.00224
F13 0.00067 -0.00256 0.00208
F14 0.00011 -0.00128 0.00019
F15 0.00121 -0.00084 -0.00125
F16 0.00027 -0.00007 -0.00104
F17 -0.00099 0.00121 -0.00231
F18 -0.00038 -0.00091 -0.00021
F19 -0.00540 0.00979 0.00464
F20 0.00025 0.00059 -0.00050
F21 0.00003 0.00093 -0.00059
F22 -0.00098 -0.00063 -0.00336
F23 0.00057 -0.00121 -0.00299
F24 0.00129 0.00086 0.00004
F25 -0.00010 -0.00007 -0.00212
F26 0.00218 -0.00037 0.00328
F27 0.00033 -0.00050 0.00088
F28 -0.00131 0.00012 0.00174
F29 0.00017 -0.00219 -0.00076
F30 -0.00528 0.00448 0.00027
F31 0.00099 -0.00084 0.00188
F32 -0.00087 -0.00319 -0.00185
F33 -0.00028 -0.00306 -0.00039
F34 0.00197 -0.00057 -0.00004
F35 0.00109 -0.00075 -0.00144
F36 -0.00018 -0.00018 0.00460
Na1 -0.00024 0.00021 -0.00165
Na2 0.00371 -0.00045 -0.00126
Na3 0.00088 0.00178 0.00151
Na4 -0.00090 -0.00005 -0.00148
Na5 0.00081 0.00081 0.00008
Na6 0.00135 -0.00141 -0.00124
Na7 0.00008 0.00414 0.00074
Si1 -0.00366 0.00558 0.01449
Si2 -0.01026 -0.00189 0.00307
Si3 0.00072 0.00394 0.00304
Si4 -0.00638 0.02131 -0.01765
Si5 0.00087 0.00492 -0.00212
Si6 -0.00347 0.00590 -0.00445
K1 0.00281 0.00299 -0.00005
K2 -0.00049 -0.00004 0.00070
K3 0.00028 -0.00325 -0.00028

Li4 moved by 0.00222 -0.01484 0.00000; energy -51448.478303
Li1 0.00209 0.00372 -0.00218
Li2 0.00386 -0.00116 0.00025
Li3 -0.00100 -0.00322 -0.00285
Li4 -0.01390 0.03066 0.01762
Li5 -0.00150 0.00094 0.00091
Li6 -0.00107 0.00232 0.00094
Li7 0.00654 0.00172 -0.00163
Li8 0.00147 -0.00122 -0.00192
O1 0.00436 0.00661 -0.00422
O2 -0.00324 0.00260 -0.00206
O3 -0.00075 -0.00092 0.00380
F1 0.00107 0.00207 0.00223
F2 -0.00461 0.00245 -0.00261
F3 0.00043 -0.00024 0.00023
F4 -0.00140 0.00228 -0.00369
F5 -0.00122 0.00029 0.00080
F6 -0.00221 -0.00297 -0.00054
F7 -0.00002 0.00028 -0.00062
F8 -0.00080 0.00418 -0.00216
F9 -0.00003 -0.00014 0.00046
F10 -0.00340 0.00393 0.00071
F11 -0.00266 -0.00819 -0.00202
F12 -0.00126 -0.00327 -0.00114
F13 -0.00096 0.00150 -0.00148
F14 0.00129 0.00131 -0.00013
F15 0.00168 0.00134 -0.00218
F16 -0.00121 -0.00097 0.00000
F17 -0.00098 -0.00134 0.00290
F18 -0.00002 0.00210 -0.00147
F19 0.00595 -0.00864 -0.00439
F20 -0.00016 -0.00037 0.00011
F21 -0.00079 -0.00061 0.00065
F22 0.00278 -0.00267 0.00402
F23 -0.00130 0.00131 0.00194
F24 -0.00054 -0.00126 -0.00124
F25 -0.00061 0.00105 -0.00118
F26 -0.00219 0.00074 -0.00564
F27 0.00069 0.00051 -0.00127
F28 0.00092 0.00030 -0.00130
F29 -0.00049 0.00272 0.00254
F30 0.00490 -0.00680 -0.00020
F31 0.00087 0.00026 -0.00242
F32 0.00025 0.00228 0.00150
F33 0.00020 0.00155 -0.00015
F34 -0.00173 -0.00065 0.00056
F35 0.00021 0.00101 0.00266
F36 -0.00029 0.00017 -0.00564
Na1 -0.00046 0.00030 0.00187
Na2 -0.00305 -0.00140 0.00034
Na3 0.00184 -0.00128 -0.00031
Na4 -0.00020 0.00073 0.00092
Na5 0.00086 -0.00209 -0.00074
Na6 0.00033 0.00193 0.00057
Na7 0.00149 -0.00276 0.00002
Si1 0.00116 -0.00546 -0.01575
Si2 0.00900 0.00860 -0.00232
Si3 0.00227 -0.00375 0.00202
Si4 0.00827 -0.01765 0.01380
Si5 -0.00515 -0.00335 0.00372
Si6 -0.00348 -0.00799 0.00908
K1 -0.00202 -0.00253 -0.00111
K2 -0.00072 -0.00137 -0.00176
K3 0.00054 0.00063 0.00118

Li4 moved by -0.00009 -0.00710 0.01321; energy -51448.478246
Li1 0.00030 0.00679 0.00627
Li2 0.00391 -0.00186 -0.00193
Li3 -0.00017 0.00288 -0.00113
Li4 0.01998 0.00249 -0.04465
Li5 -0.00450 -0.00250 0.00366
Li6 0.00231 0.00120 -0.00029
Li7 -0.00061 0.00278 -0.00589
Li8 0.00113 -0.00008 0.00101
O1 0.00305 0.00430 -0.00190
O2 -0.00349 0.00315 -0.00180
O3 0.00800 -0.00333 -0.00115
F1 -0.00079 -0.00114 -0.00160
F2 -0.00347 0.00281 0.00061
F3 0.00024 -0.00053 -0.00057
F4 -0.00208 0.00633 -0.00370
F5 -0.00128 -0.00012 0.00014
F6 -0.00003 -0.00139 0.00249
F7 -0.00029 0.00105 -0.00059
F8 -0.00037 0.00411 0.00040
F9 -0.00012 0.00019 -0.00015
F10 -0.00258 0.00214 0.00137
F11 0.00548 -0.00143 0.00892
F12 0.00037 -0.00121 -0.00028
F13 -0.00097 0.00137 -0.00092
F14 0.00113 0.00061 0.00007
F15 0.00144 0.00101 -0.00177
F16 0.00019 -0.00111 0.00031
F17 -0.00077 -0.00054 -0.00212
F18 -0.00006 0.00212 -0.00178
F19 -0.01996 -0.00176 0.02779
F20 0.00078 -0.00009 -0.00342
F21 -0.00009 -0.00109 0.00166
F22 -0.00106 -0.00584 -0.00158
F23 -0.00020 -0.00195 -0.00061
F24 0.00030 -0.00004 -0.00091
F25 -0.00019 0.00093 -0.00266
F26 -0.00117 0.00006 0.00312
F27 0.00021 0.00038 -0.00217
F28 0.00040 0.00213 -0.00160
F29 0.00026 -0.00230 0.00178
F30 0.00142 -0.00269 0.00648
F31 0.00061 0.00115 -0.00371
F32 -0.00027 0.00056 0.00069
F33 0.00031 -0.00019 -0.00059
F34 -0.00014 -0.00146 0.00269
F35 0.00099 -0.00125 -0.00101
F36 -0.00089 0.00340 -0.00345
Na1 -0.00037 -0.00072 0.00316
Na2 -0.00205 -0.00202 -0.00162
Na3 0.00139 0.00011 -0.00013
Na4 0.00001 -0.00007 0.00196
Na5 0.00087 -0.00035 0.00088
Na6 -0.00066 -0.00032 0.00286
Na7 0.00104 -0.00066 -0.00099
Si1 -0.00347 0.01095 0.00829
Si2 -0.00608 0.00625 -0.00922
Si3 0.00259 -0.00246 0.00413
Si4 0.00529 -0.01450 0.00238
Si5 -0.00382 -0.00164 0.00405
Si6 -0.00363 -0.01296 0.00766
K1 -0.00017 -0.00022 -0.00291
K2 -0.00047 0.00005 0.00094
K3 0.00213 -0.00133 0.00304

Li4 moved by 0.00009 0.00710 -0.01321; energy -51448.478257
Li1 0.00238 -0.00142 -0.00416
Li2 -0.00067 0.00102 -0.00014
Li3 -0.00015 -0.00014 0.00649
Li4 -0.01973 -0.00190 0.04393
Li5 0.00226 0.00068 -0.00314
Li6 -0.00309 -0.00261 0.00137
Li7 -0.00038 -0.00337 0.00594
Li8 0.00151 -0.00062 -0.00212
O1 -0.00095 -0.00293 0.00122
O2 0.00096 -0.00339 -0.00060
O3 -0.00163 0.00450 0.00029
F1 0.00092 0.00252 0.00169
F2 0.00270 -0.00230 0.00004
F3 0.00039 -0.00095 0.00037
F4 0.00119 -0.00779 0.00547
F5 -0.00171 -0.00059 0.00192
F6 -0.00192 -0.00079 -0.00258
F7 -0.00102 -0.00048 0.00127
F8 -0.00079 -0.00188 -0.00066
F9 0.00052 -0.00054 0.00212
F10 0.00011 -0.00372 -0.00160
F11 -0.00383 -0.00021 -0.00876
F12 -0.00107 0.00077 -0.00311
F13 0.00069 -0.00244 0.00150
F14 0.00027 -0.00058 -0.00003
F15 0.00145 -0.00050 -0.00166
F16 -0.00114 0.00008 -0.00136
F17 -0.00120 0.00043 0.00271
F18 -0.00034 -0.00092 0.00011
F19 0.01888 0.00336 -0.02628
F20 -0.00067 0.00031 0.00301
F21 -0.00067 0.00140 -0.00159
F22 0.00285 0.00246 0.00226
F23 -0.00053 0.00206 -0.00040
F24 0.00044 -0.00037 -0.00029
F25 -0.00053 0.00005 -0.00063
F26 0.00104 -0.00052 -0.00550
F27 0.00081 -0.00037 0.00175
F28 -0.00078 -0.00168 0.00205
F29 -0.00059 0.00285 -0.00004
F30 -0.00188 0.00030 -0.00644
F31 0.00125 -0.00171 0.00317
F32 -0.00035 -0.00145 -0.00102
F33 -0.00038 -0.00132 0.00004
F34 0.00041 0.00025 -0.00218
F35 0.00032 0.00152 0.00223
F36 0.00044 -0.00350 0.00237
Na1 -0.00034 0.00123 -0.00293
Na2 0.00268 0.00018 0.00072
Na3 0.00133 0.00039 0.00132
Na4 -0.00110 0.00075 -0.00250
Na5 0.00081 -0.00092 -0.00152
Na6 0.00236 0.00084 -0.00356
Na7 0.00051 0.00205 0.00174
Si1 0.00096 -0.01097 -0.00941
Si2 0.00477 0.00035 0.01007
Si3 0.00040 0.00263 0.00090
Si4 -0.00335 0.01811 -0.00594
Si5 -0.00047 0.00321 -0.00239
Si6 -0.00335 0.01073 -0.00310
K1 0.00098 0.00070 0.00176
K2 -0.00074 -0.00146 -0.00199
K3 -0.00134 -0.00130 -0.00215

Li5 moved by 0.01500 0.00001 0.00001; energy -51448.477911
Li1 0.00503 0.01397 0.00385
Li2 0.00950 0.00491 0.00249
Li3 0.00081 0.00217 0.00274
Li4 0.00241 0.00150 -0.00338
Li5 -0.08370 -0.01490 -0.00494
Li6 0.00563 -0.00588 0.00301
Li7 -0.00563 -0.00153 0.00129
Li8 0.00169 -0.00041 -0.00018
O1 0.00020 0.00027 -0.00016
O2 -0.00521 0.00001 -0.00124
O3 0.00181 0.00028 -0.00127
F1 0.00055 0.00088 0.00022
F2 0.00019 0.00013 0.00062
F3 0.00080 -0.00133 0.00014
F4 -0.00735 -0.00048 0.00131
F5 -0.00208 -0.00016 0.00237
F6 -0.00111 -0.00048 -0.00348
F7 -0.00125 0.00040 0.00081
F8 -0.00204 0.00284 0.00163
F9 -0.00052 -0.00281 0.00121
F10 -0.00128 -0.00083 0.00001
F11 0.00066 -0.00025 0.00139
F12 -0.00073 0.00019 -0.00242
F13 -0.00009 -0.00048 -0.00014
F14 0.00064 -0.00002 0.00023
F15 0.00141 -0.00225 -0.00161
F16 -0.00041 -0.00083 -0.00153
F17 -0.00111 0.00009 0.00007
F18 -0.00136 0.00320 -0.00093
F19 0.01586 0.00771 -0.00678
F20 0.01293 0.00474 0.00558
F21 0.00008 0.00271 -0.00130
F22 -0.00276 -0.00190 0.00019
F23 -0.00008 -0.00118 -0.00078
F24 0.03471 -0.00164 -0.00043
F25 -0.00114 -0.00005 -0.00160
F26 -0.00069 -0.00120 -0.00056
F27 -0.00091 -0.00013 -0.00073
F28 0.00317 -0.00147 0.00144
F29 -0.00032 0.00017 0.00104
F30 -0.00232 -0.00090 -0.00102
F31 -0.00196 0.00038 -0.00170
F32 -0.00088 -0.00090 -0.00020
F33 -0.00038 -0.00097 -0.00029
F34 -0.00085 -0.00094 -0.00114
F35 0.00050 -0.00025 0.00023
F36 -0.00037 -0.00003 -0.00083
Na1 0.00062 -0.00099 0.00612
Na2 0.00080 -0.00122 -0.00017
Na3 0.00040 -0.00032 0.00040
Na4 0.00533 0.00200 -0.00456
Na5 -0.00028 -0.00060 -0.00019
Na6 0.00165 0.00023 -0.00016
Na7 0.00164 0.00090 0.00031
Si1 -0.00027 0.00002 -0.00074
Si2 0.00272 0.00326 0.00490
Si3 0.00411 0.00387 0.00278
Si4 0.00130 0.00252 -0.00207
Si5 0.00019 0.00105 0.00016
Si6 0.01153 -0.01085 0.00076
K1 -0.00142 0.00036 -0.00052
K2 0.00002 -0.00102 -0.00073
K3 -0.00049 -0.00144 0.00054

Li5 moved by -0.01500 -0.00001 -0.00001; energy -51448.477923
Li1 -0.00240 -0.00850 -0.00172
Li2 -0.00635 -0.00581 -0.00458
Li3 -0.00114 0.00060 0.00264
Li4 -0.00403 -0.00028 0.00330
Li5 0.08576 0.01256 0.00598
Li6 -0.00647 0.00451 -0.00190
Li7 0.00462 0.00097 -0.00120
Li8 0.00095 -0.00028 -0.00094
O1 0.00191 0.00110 -0.00049
O2 0.00271 -0.00025 -0.00116
O3 0.00459 0.00085 0.00047
F1 -0.00041 0.00052 -0.00009
F2 -0.00100 0.00040 0.00006
F3 -0.00017 -0.00015 -0.00035
F4 0.00648 -0.00102 0.00053
F5 -0.00092 -0.00055 -0.00031
F6 -0.00090 -0.00169 0.00342
F7 -0.00005 0.00017 -0.00012
F8 0.00090 -0.00062 -0.00191
F9 0.00091 0.00248 0.00074
F10 -0.00117 -0.00075 -0.00023
F11 0.00115 -0.00106 -0.00088
F12 0.00002 -0.00066 -0.00093
F13 -0.00019 -0.00057 0.00073
F14 0.00076 0.00005 -0.00018
F15 0.00147 0.00276 -0.00182
F16 -0.00053 -0.00020 0.00050
F17 -0.00086 -0.00023 0.00055
F18 0.00097 -0.00203 -0.00074
F19 -0.01519 -0.00589 0.00662
F20 -0.01294 -0.00447 -0.00596
F21 -0.00086 -0.00243 0.00137
F22 0.00458 -0.00146 0.00048
F23 -0.00064 0.00128 -0.00025
F24 -0.03846 0.00154 -0.00094
F25 0.00043 0.00103 -0.00169
F26 0.00054 0.00026 -0.00172
F27 0.00194 0.00015 0.00032
F28 -0.00323 0.00141 -0.00087
F29 -0.00001 0.00040 0.00071
F30 0.00203 -0.00150 0.00118
F31 0.00386 -0.00095 0.00118
F32 0.00026 0.00000 -0.00013
F33 0.00031 -0.00053 -0.00025
F34 0.00112 -0.00023 0.00166
F35 0.00080 0.00053 0.00100
F36 -0.00010 0.00001 -0.00025
Na1 -0.00137 0.00149 -0.00586
Na2 -0.00018 -0.00060 -0.00075
Na3 0.00233 0.00084 0.00080
Na4 -0.00648 -0.00134 0.00407
Na5 0.00197 -0.00069 -0.00048
Na6 0.00002 0.00030 -0.00052
Na7 -0.00009 0.00048 0.00044
Si1 -0.00217 -0.00004 -0.00051
Si2 -0.00392 0.00328 -0.00429
Si3 -0.00111 -0.00371 0.00225
Si4 0.00062 0.00094 -0.00162
Si5 -0.00450 0.00050 0.00149
Si6 -0.01859 0.00863 0.00383
K1 0.00224 0.00011 -0.00060
K2 -0.00124 -0.00038 -0.00032
K3 0.00131 -0.00116 0.00035

Li5 moved by -0.00222 0.01484 0.00000; energy -51448.478084
Li1 0.01213 0.01082 0.00382
Li2 0.00351 -0.00307 -0.00017
Li3 0.00079 0.00350 0.00235
Li4 0.00124 -0.00100 -0.00208
Li5 -0.00322 -0.06264 0.00033
Li6 -0.00385 -0.00094 -0.00049
Li7 -0.00197 0.00362 -0.00756
Li8 0.00128 0.00227 -0.00054
O1 0.00071 0.00024 -0.00025
O2 -0.00069 -0.00104 -0.00141
O3 0.00323 0.00069 -0.00020
F1 -0.00002 0.00014 -0.00052
F2 -0.00091 -0.00063 0.00164
F3 0.00047 -0.00286 0.00050
F4 0.00434 0.00315 -0.00048
F5 -0.00050 0.00011 -0.00020
F6 0.00050 0.00112 0.00183
F7 -0.00072 0.00109 0.00074
F8 0.00184 -0.00072 -0.00370
F9 -0.00120 -0.00161 0.00192
F10 -0.00114 -0.00200 -0.00039
F11 0.00074 0.00005 0.00089
F12 -0.00031 -0.00031 -0.00077
F13 -0.00043 -0.00014 0.00007
F14 0.00055 -0.00033 -0.00053
F15 -0.00129 -0.00351 -0.00145
F16 -0.00059 -0.00015 -0.00013
F17 -0.00081 -0.00123 0.00114
F18 0.00111 -0.00482 -0.00038
F19 0.00399 0.01741 -0.00571
F20 0.00323 0.01881 0.01129
F21 0.00162 -0.00275 0.00185
F22 -0.00025 -0.00243 0.00006
F23 -0.00123 -0.00414 -0.00082
F24 -0.00614 0.01103 -0.00041
F25 -0.00094 -0.00123 -0.00111
F26 -0.00025 -0.00174 0.00016
F27 0.00018 0.00073 -0.00064
F28 0.00242 0.00944 -0.00275
F29 -0.00010 0.00062 -0.00023
F30 -0.00017 -0.00023 0.00091
F31 0.00494 -0.00056 0.00302
F32 -0.00103 -0.00316 -0.00091
F33 -0.00001 -0.00111 -0.00090
F34 0.00025 0.00111 -0.00066
F35 0.00079 -0.00101 -0.00041
F36 -0.00050 0.00036 0.00091
Na1 -0.00183 -0.00389 -0.00483
Na2 0.00002 -0.00027 -0.00124
Na3 0.00111 0.00365 0.00094
Na4 -0.00077 -0.00269 -0.00064
Na5 0.00069 -0.00010 0.00251
Na6 0.00077 0.00066 -0.00174
Na7 0.00049 0.00133 0.00166
Si1 -0.00131 0.00110 0.00017
Si2 -0.00169 0.00050 -0.00152
Si3 0.00519 0.00777 0.00083
Si4 0.00181 0.00341 -0.00377
Si5 -0.00238 0.00005 0.00240
Si6 -0.02451 0.00739 0.00573
K1 0.00092 0.00041 0.00331
K2 -0.00071 0.00040 0.00015
K3 0.00051 -0.00057 -0.00155

Li5 moved by 0.00222 -0.01484 0.00000; energy -51448.478101
Li1 -0.00922 -0.00547 -0.00167
Li2 -0.00029 0.00229 -0.00185
Li3 -0.00110 -0.00074 0.00303
Li4 -0.00285 0.00219 0.00204
Li5 -0.00116 0.06165 -0.00025
Li6 0.00302 -0.00053 0.00163
Li7 0.00093 -0.00415 0.00750
Li8 0.00137 -0.00296 -0.00056
O1 0.00139 0.00113 -0.00039
O2 -0.00179 0.00074 -0.00099
O3 0.00316 0.00043 -0.00062
F1 0.00016 0.00127 0.00064
F2 0.00010 0.00115 -0.00096
F3 0.00017 0.00138 -0.00071
F4 -0.00523 -0.00479 0.00233
F5 -0.00249 -0.00081 0.00228
F6 -0.00250 -0.00327 -0.00194
F7 -0.00058 -0.00052 -0.00004
F8 -0.00303 0.00293 0.00344
F9 0.00162 0.00124 0.00002
F10 -0.00132 0.00043 0.00018
F11 0.00107 -0.00136 -0.00039
F12 -0.00040 -0.00015 -0.00258
F13 0.00015 -0.00091 0.00052
F14 0.00085 0.00037 0.00059
F15 0.00423 0.00406 -0.00199
F16 -0.00035 -0.00088 -0.00092
F17 -0.00117 0.00110 -0.00053
F18 -0.00152 0.00599 -0.00129
F19 -0.00312 -0.01576 0.00557
F20 -0.00284 -0.01834 -0.01101
F21 -0.00235 0.00303 -0.00175
F22 0.00205 -0.00089 0.00060
F23 0.00047 0.00422 -0.00020
F24 0.00693 -0.01150 -0.00080
F25 0.00023 0.00221 -0.00219
F26 0.00009 0.00080 -0.00244
F27 0.00085 -0.00071 0.00024
F28 -0.00179 -0.01045 0.00361
F29 -0.00024 -0.00006 0.00197
F30 -0.00012 -0.00217 -0.00078
F31 -0.00309 -0.00003 -0.00356
F32 0.00043 0.00227 0.00058
F33 -0.00006 -0.00039 0.00036
F34 0.00001 -0.00229 0.00116
F35 0.00051 0.00128 0.00164
F36 0.00003 -0.00039 -0.00200
Na1 0.00110 0.00446 0.00503
Na2 0.00061 -0.00156 0.00032
Na3 0.00161 -0.00314 0.00025
Na4 -0.00030 0.00339 0.00006
Na5 0.00099 -0.00120 -0.00317
Na6 0.00090 -0.00013 0.00106
Na7 0.00106 0.00006 -0.00092
Si1 -0.00111 -0.00111 -0.00140
Si2 0.00050 0.00605 0.00221
Si3 -0.00229 -0.00761 0.00424
Si4 0.00013 0.00005 0.00007
Si5 -0.00193 0.00150 -0.00080
Si6 0.01772 -0.00947 -0.00118
K1 -0.00012 0.00006 -0.00448
K2 -0.00050 -0.00182 -0.00120
K3 0.00030 -0.00204 0.00245

Li5 moved by -0.00009 -0.00710 0.01321; energy -51448.478023
Li1 -0.00135 0.00088 -0.00867
Li2 0.00260 0.00152 -0.00340
Li3 -0.00091 -0.00051 0.00219
Li4 -0.00528 0.00022 0.00401
Li5 -0.00025 0.02847 -0.06533
Li6 0.00166 -0.00069 -0.00097
Li7 0.00230 -0.00860 0.00711
Li8 0.00139 -0.00134 -0.00073
O1 0.00134 0.00143 -0.00182
O2 -0.00139 0.00007 0.00024
O3 0.00257 -0.00002 -0.00211
F1 0.00000 -0.00005 -0.00088
F2 0.00050 0.00247 -0.00188
F3 0.00021 0.00046 0.00017
F4 -0.00269 -0.00380 0.00364
F5 -0.00044 -0.00084 -0.00032
F6 -0.00673 -0.00210 -0.00529
F7 -0.00042 0.00050 -0.00083
F8 -0.00100 0.00126 0.00382
F9 0.00181 0.00266 0.00175
F10 -0.00118 0.00021 -0.00062
F11 0.00194 -0.00194 -0.00274
F12 -0.00100 0.00115 -0.00385
F13 -0.00087 0.00049 -0.00233
F14 0.00049 0.00000 -0.00085
F15 0.00185 0.00084 -0.00009
F16 -0.00042 -0.00132 -0.00275
F17 -0.00107 0.00049 -0.00100
F18 -0.00111 0.00407 -0.00052
F19 -0.00902 -0.01522 0.02095
F20 0.00380 0.00266 0.02380
F21 -0.00235 0.00299 -0.00002
F22 0.00180 -0.00120 0.00235
F23 -0.00019 0.00230 0.00143
F24 0.00261 -0.00539 0.00825
F25 0.00010 0.00164 -0.00168
F26 0.00029 0.00181 -0.00303
F27 -0.00039 -0.00038 -0.00157
F28 -0.00347 -0.00452 0.00896
F29 -0.00005 -0.00072 0.00050
F30 -0.00072 -0.00147 -0.00041
F31 -0.00153 0.00046 -0.00105
F32 -0.00009 0.00087 0.00048
F33 0.00010 -0.00156 -0.00110
F34 -0.00107 -0.00254 0.00032
F35 0.00060 -0.00077 -0.00013
F36 -0.00020 0.00045 -0.00255
Na1 0.00618 -0.00112 0.00823
Na2 0.00061 -0.00208 0.00053
Na3 0.00140 -0.00164 -0.00007
Na4 -0.00424 0.00089 0.00009
Na5 0.00058 0.00149 0.00227
Na6 0.00092 -0.00062 0.00112
Na7 0.00090 0.00100 0.00014
Si1 -0.00186 0.00238 0.00381
Si2 0.00537 0.00556 0.00706
Si3 -0.00007 -0.00474 -0.00044
Si4 0.00078 -0.00280 0.00383
Si5 -0.00268 0.00128 0.00479
Si6 0.00920 -0.00514 -0.00570
K1 0.00034 0.00337 0.00058
K2 -0.00062 -0.00032 -0.00060
K3 0.00027 -0.00281 0.00295

Li5 moved by 0.00009 0.00710 -0.01321; energy -51448.477994
Li1 0.00402 0.00435 0.01082
Li2 0.00064 -0.00234 0.00140
Li3 0.00060 0.00328 0.00321
Li4 0.00371 0.00099 -0.00408
Li5 -0.00466 -0.03224 0.06676
Li6 -0.00245 -0.00077 0.00216
Li7 -0.00336 0.00822 -0.00717
Li8 0.00125 0.00065 -0.00039
O1 0.00076 -0.00008 0.00116
O2 -0.00111 -0.00037 -0.00263
O3 0.00383 0.00115 0.00130
F1 0.00013 0.00146 0.00102
F2 -0.00131 -0.00196 0.00257
F3 0.00042 -0.00194 -0.00037
F4 0.00184 0.00220 -0.00180
F5 -0.00255 0.00013 0.00240
F6 0.00485 -0.00003 0.00529
F7 -0.00087 0.00006 0.00153
F8 -0.00017 0.00093 -0.00410
F9 -0.00138 -0.00299 0.00024
F10 -0.00128 -0.00180 0.00039
F11 -0.00015 0.00065 0.00327
F12 0.00031 -0.00163 0.00051
F13 0.00058 -0.00155 0.00290
F14 0.00091 0.00003 0.00091
F15 0.00104 -0.00037 -0.00333
F16 -0.00052 0.00030 0.00173
F17 -0.00090 -0.00062 0.00162
F18 0.00071 -0.00291 -0.00115
F19 0.01098 0.01821 -0.02228
F20 -0.00341 -0.00182 -0.02360
F21 0.00161 -0.00271 0.00007
F22 0.00000 -0.00213 -0.00169
F23 -0.00055 -0.00220 -0.00247
F24 -0.00164 0.00500 -0.00944
F25 -0.00081 -0.00066 -0.00161
F26 -0.00045 -0.00276 0.00074
F27 0.00142 0.00039 0.00118
F28 0.00346 0.00443 -0.00840
F29 -0.00028 0.00130 0.00125
F30 0.00045 -0.00092 0.00052
F31 0.00340 -0.00105 0.00055
F32 -0.00053 -0.00178 -0.00082
F33 -0.00017 0.00007 0.00056
F34 0.00135 0.00140 0.00017
F35 0.00070 0.00106 0.00137
F36 -0.00028 -0.00047 0.00146
Na1 -0.00674 0.00162 -0.00791
Na2 0.00001 0.00026 -0.00144
Na3 0.00133 0.00216 0.00127
Na4 0.00309 -0.00020 -0.00068
Na5 0.00110 -0.00276 -0.00293
Na6 0.00075 0.00115 -0.00181
Na7 0.00065 0.00039 0.00063
Si1 -0.00056 -0.00242 -0.00507
Si2 -0.00669 0.00094 -0.00645
Si3 0.00303 0.00494 0.00541
Si4 0.00117 0.00629 -0.00750
Si5 -0.00163 0.00029 -0.00317
Si6 -0.01618 0.00313 0.01022
K1 0.00047 -0.00294 -0.00171
K2 -0.00059 -0.00110 -0.00047
K3 0.00055 0.00019 -0.00206

Li6 moved by 0.01500 0.00001 0.00001; energy -51448.477978
Li1 0.00930 0.00303 -0.00003
Li2 -0.00292 -0.00162 -0.00222
Li3 0.00372 -0.00422 0.00435
Li4 0.00427 0.00201 0.00379
Li5 0.00495 -0.00354 0.00127
Li6 -0.07606 0.00661 0.01469
Li7 0.00930 0.00093 -0.00664
Li8 0.00211 -0.00066 -0.00052
O1 0.00148 0.00122 -0.00057
O2 0.00016 -0.00071 -0.00109
O3 0.00305 -0.00019 -0.00195
F1 -0.00036 0.00048 -0.00013
F2 -0.00272 -0.00050 0.00117
F3 0.00108 -0.00077 -0.00029
F4 -0.00117 -0.00597 0.00191
F5 -0.00059 -0.00044 0.00057
F6 0.00185 0.00177 0.00516
F7 -0.00015 0.00016 0.00040
F8 -0.00122 0.00033 -0.00054
F9 0.00066 0.00076 0.00093
F10 -0.00226 -0.00051 -0.00005
F11 0.00021 -0.00080 0.00005
F12 0.00155 0.00042 -0.00183
F13 -0.00054 -0.00058 0.00027
F14 0.00131 -0.00026 0.00055
F15 0.00198 0.00114 -0.00186
F16 0.00005 0.00015 0.00094
F17 -0.00135 0.00006 0.00017
F18 -0.00053 0.00031 -0.00090
F19 -0.00679 0.00048 0.00034
F20 -0.00339 -0.00009 -0.00110
F21 0.02056 0.01302 -0.00614
F22 0.02962 -0.01168 -0.01023
F23 -0.00464 0.00063 -0.00084
F24 0.01476 -0.00686 0.00295
F25 0.00002 0.00128 -0.00166
F26 -0.00245 0.00165 -0.00418
F27 0.00106 -0.00041 0.00103
F28 -0.00203 0.00043 0.00055
F29 -0.00043 0.00004 0.00095
F30 0.01000 -0.00255 -0.00130
F31 0.00089 -0.00086 0.00039
F32 0.00077 0.00109 -0.00026
F33 0.00039 -0.00085 0.00000
F34 0.00197 -0.00127 0.00056
F35 -0.00002 0.00022 0.00094
F36 -0.00078 0.00013 -0.00089
Na1 0.00056 0.00040 -0.00011
Na2 -0.00345 -0.00181 -0.00040
Na3 0.00270 0.00294 0.00107
Na4 -0.00366 0.00073 -0.00002
Na5 0.00143 -0.00037 0.00031
Na6 0.00056 0.00006 -0.00023
Na7 0.00070 0.00076 0.00043
Si1 0.00050 0.00037 -0.00054
Si2 -0.01280 0.00458 0.00080
Si3 -0.00101 -0.00226 0.00208
Si4 0.00489 0.00017 0.00011
Si5 -0.00473 0.00106 -0.00022
Si6 -0.00132 0.00372 0.00121
K1 0.00082 -0.00017 -0.00095
K2 -0.00260 -0.00160 -0.00244
K3 0.00065 -0.00145 0.00022

Li6 moved by -0.01500 -0.00001 -0.00001; energy -51448.477983
Li1 -0.00662 0.00233 0.00218
Li2 0.00614 0.00085 0.00019
Li3 -0.00404 0.00705 0.00105
Li4 -0.00588 -0.00084 -0.00395
Li5 -0.00714 0.00161 -0.00071
Li6 0.07655 -0.01000 -0.01444
Li7 -0.01026 -0.00138 0.00653
Li8 0.00054 -0.00001 -0.00059
O1 0.00061 0.00013 -0.00007
O2 -0.00268 0.00044 -0.00131
O3 0.00333 0.00130 0.00111
F1 0.00050 0.00092 0.00026
F2 0.00193 0.00102 -0.00048
F3 -0.00045 -0.00071 0.00009
F4 0.00031 0.00445 -0.00008
F5 -0.00240 -0.00027 0.00150
F6 -0.00377 -0.00389 -0.00518
F7 -0.00115 0.00041 0.00029
F8 0.00006 0.00188 0.00027
F9 -0.00026 -0.00112 0.00104
F10 -0.00019 -0.00108 -0.00017
F11 0.00159 -0.00050 0.00047
F12 -0.00224 -0.00090 -0.00153
F13 0.00025 -0.00046 0.00031
F14 0.00009 0.00030 -0.00050
F15 0.00092 -0.00064 -0.00158
F16 -0.00099 -0.00118 -0.00197
F17 -0.00063 -0.00019 0.00044
F18 0.00013 0.00087 -0.00077
F19 0.00715 0.00077 0.00011
F20 0.00349 0.00034 0.00065
F21 -0.02062 -0.01158 0.00563
F22 -0.03013 0.00973 0.01227
F23 0.00390 -0.00056 -0.00020
F24 -0.01363 0.00575 -0.00387
F25 -0.00074 -0.00030 -0.00163
F26 0.00229 -0.00263 0.00194
F27 -0.00004 0.00043 -0.00144
F28 0.00163 0.00001 -0.00009
F29 0.00010 0.00052 0.00080
F30 -0.01035 0.00007 0.00124
F31 0.00097 0.00028 -0.00092
F32 -0.00140 -0.00199 -0.00007
F33 -0.00047 -0.00065 -0.00055
F34 -0.00168 0.00010 -0.00006
F35 0.00132 0.00005 0.00028
F36 0.00031 -0.00015 -0.00019
Na1 -0.00126 0.00010 0.00035
Na2 0.00410 -0.00005 -0.00047
Na3 0.00001 -0.00243 0.00012
Na4 0.00257 -0.00002 -0.00057
Na5 0.00024 -0.00092 -0.00095
Na6 0.00112 0.00047 -0.00045
Na7 0.00085 0.00063 0.00033
Si1 -0.00291 -0.00037 -0.00070
Si2 0.01147 0.00201 -0.00008
Si3 0.00399 0.00246 0.00295
Si4 -0.00297 0.00333 -0.00382
Si5 0.00044 0.00049 0.00185
Si6 -0.00563 -0.00582 0.00333
K1 -0.00001 0.00062 -0.00020
K2 0.00140 0.00018 0.00136
K3 0.00016 -0.00116 0.00066

Li6 moved by -0.00222 0.01484 0.00000; energy -51448.477938
Li1 -0.00175 -0.00038 0.00179
Li2 0.00222 0.01128 0.00131
Li3 -0.00520 0.00528 0.00165
Li4 0.00059 -0.00233 0.00009
Li5 -0.00711 -0.00151 -0.00039
Li6 0.01836 -0.07932 0.00851
Li7 0.00076 -0.00684 -0.00072
Li8 0.00118 0.00102 0.00043
O1 0.00077 -0.00028 0.00118
O2 -0.00028 -0.00474 -0.00091
O3 0.00213 -0.00001 -0.00289
F1 -0.00019 0.00049 -0.00074
F2 -0.00083 0.00055 0.00172
F3 0.00101 -0.00348 -0.00059
F4 -0.00443 -0.00625 0.00206
F5 -0.00183 0.00017 0.00201
F6 0.00027 0.00003 -0.00392
F7 -0.00090 0.00065 0.00159
F8 -0.00117 -0.00051 -0.00099
F9 0.00033 -0.00279 0.00108
F10 -0.00141 -0.00156 0.00064
F11 0.00086 -0.00070 -0.00045
F12 0.00006 0.00202 -0.00283
F13 0.00013 -0.00085 0.00125
F14 0.00100 -0.00088 0.00126
F15 0.00137 -0.00276 -0.00132
F16 -0.00011 -0.00098 -0.00264
F17 -0.00116 -0.00031 -0.00028
F18 -0.00081 -0.00167 -0.00063
F19 0.00177 0.00396 0.00008
F20 0.00210 0.00229 0.00066
F21 0.00893 0.02533 -0.00649
F22 -0.01345 0.01523 0.00665
F23 -0.00001 -0.00086 -0.00140
F24 -0.00719 0.02004 -0.00571
F25 -0.00013 -0.00138 -0.00197
F26 0.00153 -0.00053 0.00156
F27 0.00030 0.00053 0.00057
F28 -0.00039 -0.00105 0.00081
F29 -0.00033 0.00007 0.00022
F30 -0.00023 0.00517 -0.00004
F31 0.00077 -0.00155 0.00104
F32 0.00020 -0.00531 -0.00150
F33 -0.00002 -0.00133 -0.00048
F34 0.00001 -0.00156 -0.00216
F35 0.00110 -0.00039 -0.00077
F36 -0.00046 0.00036 0.00081
Na1 -0.00045 0.00003 -0.00113
Na2 -0.00023 0.00084 -0.00815
Na3 0.00337 0.00436 0.00082
Na4 0.00071 0.00238 -0.00630
Na5 0.00071 -0.00107 -0.00047
Na6 0.00096 0.00044 -0.00059
Na7 0.00080 0.00243 0.00068
Si1 -0.00032 0.00137 0.00238
Si2 -0.00088 0.00315 0.01243
Si3 0.00012 0.01058 0.00357
Si4 0.00051 0.00333 -0.00612
Si5 -0.00170 0.00143 -0.00220
Si6 -0.00138 0.00814 0.00095
K1 -0.00002 0.00146 0.00033
K2 -0.00086 0.00002 0.00419
K3 0.00024 -0.00117 0.00048

Li6 moved by 0.00222 -0.01484 0.00000; energy -51448.477952
Li1 0.00448 0.00571 0.00031
Li2 0.00100 -0.01234 -0.00338
Li3 0.00480 -0.00251 0.00376
Li4 -0.00215 0.00354 -0.00014
Li5 0.00494 -0.00032 0.00092
Li6 -0.02070 0.07873 -0.00805
Li7 -0.00187 0.00631 0.00080
Li8 0.00146 -0.00171 -0.00154
O1 0.00134 0.00164 -0.00183
O2 -0.00221 0.00447 -0.00150
O3 0.00426 0.00111 0.00205
F1 0.00033 0.00091 0.00087
F2 0.00004 -0.00002 -0.00105
F3 -0.00038 0.00198 0.00037
F4 0.00365 0.00471 -0.00024
F5 -0.00116 -0.00088 0.00007
F6 -0.00224 -0.00222 0.00387
F7 -0.00040 -0.00007 -0.00090
F8 0.00002 0.00272 0.00072
F9 0.00007 0.00243 0.00088
F10 -0.00104 -0.00002 -0.00086
F11 0.00094 -0.00061 0.00096
F12 -0.00076 -0.00249 -0.00053
F13 -0.00041 -0.00019 -0.00067
F14 0.00040 0.00092 -0.00120
F15 0.00152 0.00326 -0.00210
F16 -0.00084 -0.00005 0.00161
F17 -0.00082 0.00017 0.00089
F18 0.00041 0.00287 -0.00104
F19 -0.00142 -0.00274 0.00035
F20 -0.00201 -0.00207 -0.00108
F21 -0.00855 -0.02389 0.00587
F22 0.01428 -0.01827 -0.00547
F23 -0.00073 0.00097 0.00037
F24 0.00934 -0.02249 0.00541
F25 -0.00058 0.00236 -0.00134
F26 -0.00168 -0.00041 -0.00383
F27 0.00073 -0.00052 -0.00097
F28 0.00000 0.00149 -0.00036
F29 -0.00001 0.00050 0.00153
F30 -0.00005 -0.00765 0.00004
F31 0.00110 0.00097 -0.00159
F32 -0.00081 0.00438 0.00115
F33 -0.00005 -0.00017 -0.00006
F34 0.00027 0.00036 0.00270
F35 0.00020 0.00067 0.00200
F36 -0.00001 -0.00038 -0.00190
Na1 -0.00026 0.00048 0.00136
Na2 0.00087 -0.00268 0.00716
Na3 -0.00062 -0.00385 0.00037
Na4 -0.00182 -0.00170 0.00579
Na5 0.00097 -0.00021 -0.00019
Na6 0.00071 0.00009 -0.00008
Na7 0.00075 -0.00104 0.00007
Si1 -0.00210 -0.00137 -0.00361
Si2 -0.00042 0.00351 -0.01176
Si3 0.00285 -0.01037 0.00150
Si4 0.00141 0.00013 0.00243
Si5 -0.00260 0.00013 0.00382
Si6 -0.00562 -0.01026 0.00360
K1 0.00084 -0.00100 -0.00148
K2 -0.00035 -0.00146 -0.00524
K3 0.00058 -0.00144 0.00041

Li6 moved by -0.00009 -0.00710 0.01321; energy -51448.478019
Li1 -0.00009 0.00415 -0.00023
Li2 0.00079 -0.00516 -0.00651
Li3 0.00179 0.00079 -0.00023
Li4 0.00292 0.00226 -0.00097
Li5 0.00349 -0.00106 -0.00139
Li6 0.00794 0.04582 -0.05685
Li7 -0.00738 0.00191 0.00033
Li8 0.00109 -0.00039 -0.00054
O1 0.00162 0.00241 -0.00250
O2 -0.00179 0.00254 -0.00065
O3 0.00136 -0.00195 -0.00410
F1 -0.00040 -0.00008 -0.00067
F2 0.00065 0.00115 -0.00113
F3 -0.00008 0.00003 0.00044
F4 0.00238 0.00374 0.00215
F5 -0.00075 0.00016 -0.00236
F6 0.00158 -0.00489 -0.00033
F7 -0.00063 0.00157 -0.00155
F8 0.00000 0.00218 0.00132
F9 0.00010 0.00166 0.00071
F10 -0.00109 0.00035 -0.00027
F11 0.00059 -0.00147 -0.00048
F12 0.00049 -0.00074 -0.00483
F13 -0.00054 0.00043 -0.00115
F14 0.00031 0.00114 -0.00188
F15 0.00131 0.00178 -0.00127
F16 0.00020 -0.00188 -0.00203
F17 -0.00126 -0.00017 -0.00049
F18 0.00020 0.00188 -0.00079
F19 0.00028 -0.00101 0.00306
F20 -0.00164 -0.00048 -0.00100
F21 -0.01067 -0.01837 0.01563
F22 -0.00413 -0.00462 0.01273
F23 0.00100 -0.00048 0.00087
F24 0.00590 -0.01364 0.01309
F25 -0.00029 0.00092 -0.00164
F26 -0.00238 0.00146 -0.00255
F27 0.00067 0.00049 -0.00327
F28 -0.00029 0.00141 0.00021
F29 -0.00046 -0.00046 0.00068
F30 0.00275 -0.00591 0.00386
F31 0.00116 0.00095 -0.00111
F32 -0.00082 0.00176 0.00138
F33 0.00027 -0.00091 -0.00158
F34 0.00063 -0.00427 0.00154
F35 0.00081 -0.00091 -0.00045
F36 -0.00011 0.00033 -0.00209
Na1 -0.00053 -0.00061 0.00166
Na2 0.00124 -0.00796 0.00777
Na3 0.00009 -0.00244 -0.00085
Na4 -0.00123 -0.00621 0.00660
Na5 0.00149 -0.00019 0.00124
Na6 0.00101 -0.00037 0.00147
Na7 0.00084 0.00034 0.00004
Si1 0.00085 0.00297 0.00241
Si2 -0.00560 0.01516 0.01185
Si3 0.00210 -0.00482 0.00090
Si4 0.00116 -0.00261 0.00266
Si5 -0.00303 -0.00171 0.00837
Si6 -0.00500 -0.00776 0.00166
K1 0.00026 0.00063 -0.00102
K2 -0.00140 0.00267 0.00224
K3 0.00018 -0.00142 0.00187

Li6 moved by 0.00009 0.00710 -0.01321; energy -51448.477991
Li1 0.00284 0.00120 0.00231
Li2 0.00243 0.00435 0.00444
Li3 -0.00211 0.00195 0.00567
Li4 -0.00452 -0.00107 0.00094
Li5 -0.00569 -0.00078 0.00190
Li6 -0.01068 -0.04716 0.05882
Li7 0.00636 -0.00246 -0.00023
Li8 0.00156 -0.00030 -0.00058
O1 0.00050 -0.00105 0.00184
O2 -0.00071 -0.00281 -0.00175
O3 0.00504 0.00307 0.00328
F1 0.00054 0.00148 0.00080
F2 -0.00145 -0.00062 0.00181
F3 0.00071 -0.00150 -0.00064
F4 -0.00320 -0.00530 -0.00028
F5 -0.00224 -0.00086 0.00439
F6 -0.00357 0.00275 0.00023
F7 -0.00066 -0.00099 0.00223
F8 -0.00116 0.00002 -0.00160
F9 0.00030 -0.00201 0.00127
F10 -0.00136 -0.00194 0.00004
F11 0.00122 0.00016 0.00099
F12 -0.00119 0.00030 0.00148
F13 0.00025 -0.00147 0.00173
F14 0.00109 -0.00111 0.00192
F15 0.00158 -0.00128 -0.00216
F16 -0.00114 0.00086 0.00099
F17 -0.00072 0.00003 0.00111
F18 -0.00060 -0.00070 -0.00088
F19 0.00007 0.00224 -0.00263
F20 0.00172 0.00071 0.00059
F21 0.01108 0.01999 -0.01605
F22 0.00601 0.00130 -0.01219
F23 -0.00175 0.00059 -0.00190
F24 -0.00431 0.01201 -0.01392
F25 -0.00043 0.00007 -0.00165
F26 0.00225 -0.00242 0.00027
F27 0.00036 -0.00047 0.00285
F28 -0.00010 -0.00098 0.00025
F29 0.00012 0.00102 0.00107
F30 -0.00322 0.00327 -0.00430
F31 0.00071 -0.00152 0.00059
F32 0.00020 -0.00266 -0.00173
F33 -0.00034 -0.00060 0.00103
F34 -0.00036 0.00310 -0.00105
F35 0.00048 0.00118 0.00168
F36 -0.00035 -0.00035 0.00100
Na1 -0.00018 0.00111 -0.00144
Na2 -0.00061 0.00628 -0.00884
Na3 0.00263 0.00294 0.00205
Na4 0.00013 0.00675 -0.00707
Na5 0.00020 -0.00109 -0.00189
Na6 0.00066 0.00089 -0.00216
Na7 0.00071 0.00105 0.00072
Si1 -0.00328 -0.00298 -0.00366
Si2 0.00435 -0.00869 -0.01117
Si3 0.00088 0.00499 0.00413
Si4 0.00074 0.00609 -0.00634
Si5 -0.00129 0.00327 -0.00669
Si6 -0.00197 0.00567 0.00286
K1 0.00055 -0.00017 -0.00012
K2 0.00018 -0.00405 -0.00332
K3 0.00064 -0.00120 -0.00099

Li7 moved by 0.01500 0.00001 0.00001; energy -51448.477798
Li1 0.00395 0.00389 0.00695
Li2 0.00279 0.00103 -0.00172
Li3 0.00381 0.00357 0.00442
Li4 0.01181 -0.00476 -0.00294
Li5 -0.00623 -0.00314 0.00222
Li6 0.00933 0.00207 -0.00560
Li7 -0.09997 0.02411 0.00254
Li8 0.00145 0.00029 0.00007
O1 -0.00154 -0.00101 0.00071
O2 -0.00229 0.00004 -0.00111
O3 -0.00026 -0.00075 -0.00187
F1 0.00069 0.00113 0.00057
F2 0.00663 0.00336 -0.00537
F3 -0.00003 -0.00015 0.00022
F4 -0.00182 -0.00031 0.00081
F5 -0.00139 -0.00032 0.00096
F6 0.00723 0.00691 0.00272
F7 -0.00128 0.00096 0.00010
F8 -0.00080 0.00140 -0.00017
F9 0.00011 -0.00018 0.00104
F10 -0.00121 -0.00330 -0.00025
F11 -0.00053 0.00182 0.00325
F12 -0.00230 -0.00148 -0.00542
F13 -0.00024 -0.00204 0.00152
F14 0.00011 0.00058 -0.00082
F15 0.00138 0.00026 -0.00160
F16 -0.00023 -0.00207 -0.00315
F17 -0.00137 0.00003 0.00051
F18 -0.00018 0.00061 -0.00083
F19 0.03050 -0.01434 0.01342
F20 0.00124 0.00040 -0.00232
F21 0.03134 -0.01545 -0.01191
F22 -0.00368 -0.00208 0.00020
F23 0.00036 -0.00303 -0.00376
F24 0.00081 -0.00328 0.00216
F25 -0.00092 0.00030 -0.00164
F26 -0.00447 -0.00345 0.00093
F27 -0.00007 -0.00008 -0.00024
F28 -0.00049 0.00109 -0.00010
F29 -0.00059 0.00037 0.00096
F30 -0.00508 -0.00243 -0.00050
F31 0.00049 -0.00014 -0.00029
F32 -0.00147 -0.00016 -0.00004
F33 -0.00040 -0.00131 -0.00041
F34 -0.00135 -0.00268 0.00017
F35 0.00040 -0.00017 0.00007
F36 -0.00129 -0.00012 0.00112
Na1 -0.00012 0.00011 0.00008
Na2 0.00731 -0.00533 0.00321
Na3 -0.00203 -0.00188 0.00000
Na4 -0.00009 0.00055 -0.00072
Na5 0.00038 -0.00033 -0.00025
Na6 0.00201 -0.00001 0.00019
Na7 0.00148 0.00145 0.00045
Si1 0.00195 -0.00090 -0.00219
Si2 0.00993 0.01278 0.00911
Si3 0.00291 -0.00048 0.00223
Si4 0.00693 0.01172 -0.00972
Si5 0.00037 0.00091 0.00111
Si6 -0.00175 -0.00230 0.00245
K1 -0.00098 0.00026 -0.00073
K2 -0.00005 -0.00053 -0.00079
K3 -0.00133 -0.00193 0.00002

Li7 moved by -0.01500 -0.00001 -0.00001; energy -51448.477812
Li1 -0.00126 0.00142 -0.00481
Li2 0.00043 -0.00189 -0.00032
Li3 -0.00411 -0.00076 0.00100
Li4 -0.01324 0.00582 0.00285
Li5 0.00402 0.00133 -0.00174
Li6 -0.01023 -0.00350 0.00687
Li7 0.09943 -0.02447 -0.00480
Li8 0.00119 -0.00097 -0.00119
O1 0.00365 0.00235 -0.00134
O2 -0.00020 -0.00031 -0.00129
O3 0.00665 0.00190 0.00108
F1 -0.00055 0.00027 -0.00043
F2 -0.00737 -0.00266 0.00584
F3 0.00066 -0.00133 -0.00043
F4 0.00098 -0.00126 0.00103
F5 -0.00160 -0.00038 0.00111
F6 -0.00939 -0.00957 -0.00302
F7 -0.00002 -0.00040 0.00060
F8 -0.00036 0.00080 -0.00011
F9 0.00029 -0.00017 0.00092
F10 -0.00121 0.00173 0.00004
F11 0.00234 -0.00311 -0.00271
F12 0.00158 0.00105 0.00211
F13 -0.00004 0.00103 -0.00096
F14 0.00128 -0.00055 0.00087
F15 0.00151 0.00024 -0.00183
F16 -0.00073 0.00104 0.00209
F17 -0.00060 -0.00017 0.00011
F18 -0.00022 0.00057 -0.00083
F19 -0.02846 0.01413 -0.01163
F20 -0.00114 -0.00017 0.00191
F21 -0.03412 0.01745 0.01328
F22 0.00548 -0.00126 0.00044
F23 -0.00106 0.00311 0.00272
F24 -0.00009 0.00291 -0.00338
F25 0.00020 0.00067 -0.00165
F26 0.00430 0.00241 -0.00313
F27 0.00110 0.00010 -0.00017
F28 0.00009 -0.00066 0.00056
F29 0.00026 0.00020 0.00078
F30 0.00477 0.00009 0.00067
F31 0.00137 -0.00045 -0.00023
F32 0.00085 -0.00076 -0.00030
F33 0.00032 -0.00019 -0.00013
F34 0.00158 0.00150 0.00034
F35 0.00090 0.00044 0.00116
F36 0.00085 0.00009 -0.00221
Na1 -0.00059 0.00039 0.00015
Na2 -0.00673 0.00360 -0.00418
Na3 0.00476 0.00235 0.00118
Na4 -0.00102 0.00012 0.00016
Na5 0.00129 -0.00096 -0.00040
Na6 -0.00034 0.00054 -0.00089
Na7 0.00007 -0.00006 0.00031
Si1 -0.00439 0.00087 0.00093
Si2 -0.01102 -0.00638 -0.00850
Si3 0.00007 0.00069 0.00281
Si4 -0.00521 -0.00821 0.00591
Si5 -0.00467 0.00065 0.00052
Si6 -0.00522 0.00023 0.00208
K1 0.00179 0.00021 -0.00041
K2 -0.00115 -0.00088 -0.00026
K3 0.00214 -0.00068 0.00089

Li7 moved by -0.00222 0.01484 0.00000; energy -51448.477875
Li1 0.00082 -0.00194 -0.00113
Li2 0.00292 0.00167 -0.00222
Li3 0.00120 0.00055 0.00366
Li4 -0.00789 -0.00140 0.00231
Li5 -0.00156 0.00311 -0.00745
Li6 -0.00067 -0.00752 0.00049
Li7 0.03888 -0.08515 0.00626
Li8 0.00160 0.00060 0.00111
O1 -0.00050 -0.00052 0.00123
O2 -0.00091 -0.00217 -0.00089
O3 0.00267 0.00075 -0.00206
F1 0.00003 0.00004 -0.00111
F2 -0.00022 0.01013 -0.00793
F3 0.00092 -0.00190 -0.00069
F4 -0.00027 -0.00233 0.00166
F5 -0.00163 -0.00082 0.00175
F6 0.00097 0.02032 0.00265
F7 -0.00066 0.00048 0.00137
F8 -0.00028 -0.00039 0.00002
F9 0.00021 -0.00092 0.00105
F10 -0.00397 -0.00332 0.00121
F11 0.00303 -0.00229 -0.00335
F12 -0.00129 0.00517 -0.00389
F13 -0.00030 -0.00228 0.00271
F14 0.00162 -0.00169 0.00151
F15 0.00116 -0.00155 -0.00112
F16 -0.00087 -0.00185 -0.00502
F17 -0.00100 0.00041 -0.00114
F18 -0.00058 -0.00136 -0.00091
F19 -0.01666 0.02103 -0.00985
F20 0.00007 0.00083 0.00247
F21 -0.02252 0.02621 0.01081
F22 0.00260 0.00063 -0.00006
F23 -0.00352 0.00013 -0.00452
F24 -0.00261 -0.00027 0.00284
F25 -0.00029 -0.00008 -0.00223
F26 -0.00252 0.00217 -0.00203
F27 0.00059 -0.00034 0.00066
F28 0.00067 -0.00134 0.00104
F29 0.00010 -0.00108 0.00056
F30 -0.00316 0.00176 0.00086
F31 0.00110 -0.00079 0.00049
F32 -0.00018 -0.00239 -0.00127
F33 0.00007 -0.00248 -0.00028
F34 -0.00270 -0.00415 0.00015
F35 0.00083 -0.00021 -0.00059
F36 -0.00255 0.00104 0.00209
Na1 -0.00041 0.00050 -0.00146
Na2 -0.00531 -0.00081 -0.00366
Na3 0.00047 0.00826 0.00485
Na4 -0.00027 0.00047 -0.00155
Na5 0.00083 0.00005 -0.00074
Na6 0.00107 -0.00049 -0.00027
Na7 0.00126 0.00301 0.00034
Si1 -0.00276 0.00265 0.00450
Si2 0.01532 0.00270 0.01281
Si3 0.00108 0.00452 0.00317
Si4 0.01324 0.00645 -0.00964
Si5 -0.00248 0.00370 -0.00253
Si6 -0.00425 0.00390 0.00092
K1 -0.00005 0.00433 0.00014
K2 -0.00072 -0.00049 0.00081
K3 0.00011 -0.00314 0.00117

Li7 moved by 0.00222 -0.01484 0.00000; energy -51448.477876
Li1 0.00187 0.00726 0.00320
Li2 0.00027 -0.00251 0.00019
Li3 -0.00150 0.00220 0.00172
Li4 0.00631 0.00266 -0.00236
Li5 -0.00061 -0.00495 0.00806
Li6 -0.00007 0.00612 0.00061
Li7 -0.03868 0.08573 -0.00669
Li8 0.00104 -0.00129 -0.00221
O1 0.00260 0.00190 -0.00188
O2 -0.00158 0.00189 -0.00152
O3 0.00371 0.00036 0.00125
F1 0.00011 0.00136 0.00125
F2 -0.00031 -0.00937 0.00808
F3 -0.00028 0.00041 0.00048
F4 -0.00057 0.00074 0.00018
F5 -0.00136 0.00012 0.00032
F6 -0.00398 -0.02409 -0.00347
F7 -0.00064 0.00010 -0.00067
F8 -0.00089 0.00259 -0.00031
F9 0.00020 0.00056 0.00091
F10 0.00147 0.00175 -0.00138
F11 -0.00125 0.00099 0.00389
F12 0.00057 -0.00567 0.00054
F13 0.00002 0.00127 -0.00214
F14 -0.00020 0.00172 -0.00144
F15 0.00174 0.00206 -0.00232
F16 -0.00006 0.00082 0.00399
F17 -0.00097 -0.00056 0.00176
F18 0.00018 0.00253 -0.00076
F19 0.01824 -0.02038 0.01114
F20 0.00002 -0.00061 -0.00288
F21 0.02011 -0.02510 -0.00987
F22 -0.00080 -0.00397 0.00073
F23 0.00276 -0.00001 0.00347
F24 0.00339 -0.00015 -0.00407
F25 -0.00043 0.00106 -0.00107
F26 0.00238 -0.00310 -0.00025
F27 0.00044 0.00036 -0.00106
F28 -0.00108 0.00177 -0.00058
F29 -0.00044 0.00165 0.00119
F30 0.00289 -0.00418 -0.00073
F31 0.00076 0.00020 -0.00102
F32 -0.00044 0.00149 0.00094
F33 -0.00014 0.00098 -0.00026
F34 0.00296 0.00297 0.00036
F35 0.00047 0.00048 0.00182
F36 0.00209 -0.00106 -0.00319
Na1 -0.00029 0.00000 0.00169
Na2 0.00588 -0.00104 0.00272
Na3 0.00222 -0.00764 -0.00357
Na4 -0.00084 0.00020 0.00100
Na5 0.00085 -0.00133 0.00008
Na6 0.00061 0.00102 -0.00040
Na7 0.00030 -0.00162 0.00042
Si1 0.00035 -0.00267 -0.00577
Si2 -0.01657 0.00389 -0.01218
Si3 0.00189 -0.00433 0.00187
Si4 -0.01132 -0.00312 0.00589
Si5 -0.00184 -0.00216 0.00414
Si6 -0.00270 -0.00595 0.00363
K1 0.00086 -0.00390 -0.00129
K2 -0.00049 -0.00092 -0.00188
K3 0.00070 0.00055 -0.00026

Li7 moved by -0.00009 -0.00710 0.01321; energy -51448.477985
Li1 0.00587 0.00459 0.00599
Li2 0.00062 -0.00244 -0.00208
Li3 0.00022 0.00288 0.00003
Li4 0.00045 0.00330 -0.00613
Li5 0.00066 -0.00931 0.00750
Li6 -0.00683 0.00083 0.00046
Li7 -0.00990 0.04467 -0.06173
Li8 0.00139 0.00062 0.00050
O1 0.00318 0.00255 -0.00113
O2 -0.00147 0.00102 -0.00128
O3 0.00263 -0.00088 -0.00014
F1 -0.00003 0.00021 -0.00041
F2 -0.00126 -0.00940 0.02185
F3 0.00033 -0.00087 -0.00046
F4 -0.00044 0.00109 0.00054
F5 -0.00105 0.00032 -0.00039
F6 0.00010 -0.00583 0.00486
F7 -0.00089 0.00131 -0.00079
F8 -0.00065 0.00217 0.00066
F9 0.00003 0.00018 -0.00010
F10 0.00074 0.00369 0.00267
F11 0.00145 -0.00208 0.00093
F12 -0.00301 -0.00491 -0.00147
F13 0.00034 0.00377 -0.00340
F14 0.00019 0.00128 -0.00052
F15 0.00159 0.00109 -0.00179
F16 -0.00050 -0.00131 0.00097
F17 -0.00058 -0.00094 -0.00016
F18 -0.00021 0.00089 -0.00098
F19 0.01885 -0.01759 0.02260
F20 -0.00080 0.00110 -0.00479
F21 -0.00491 -0.00278 0.01186
F22 -0.00002 -0.00307 0.00014
F23 -0.00184 -0.00399 -0.00079
F24 0.00449 0.00405 -0.00314
F25 -0.00050 0.00032 -0.00204
F26 0.00470 -0.00189 0.00292
F27 0.00024 0.00062 -0.00187
F28 -0.00121 0.00194 -0.00053
F29 -0.00020 0.00031 0.00076
F30 -0.00015 -0.00183 0.00259
F31 0.00065 0.00011 -0.00186
F32 -0.00017 -0.00018 0.00051
F33 0.00004 0.00016 -0.00073
F34 0.00044 -0.00036 0.00125
F35 0.00084 -0.00052 -0.00046
F36 0.00369 -0.00018 -0.00427
Na1 -0.00027 -0.00088 0.00284
Na2 0.00504 -0.00253 -0.00175
Na3 0.00177 0.00059 -0.00244
Na4 -0.00114 -0.00056 0.00192
Na5 0.00092 -0.00131 0.00161
Na6 0.00086 0.00076 0.00111
Na7 0.00041 -0.00065 -0.00027
Si1 -0.00156 0.00195 0.00088
Si2 -0.00054 0.01010 -0.00696
Si3 0.00155 -0.00090 0.00320
Si4 -0.01958 -0.01348 0.00245
Si5 -0.00253 -0.00261 0.00459
Si6 -0.00241 -0.00473 0.00312
K1 0.00043 -0.00099 -0.00180
K2 -0.00061 -0.00019 0.00059
K3 0.00042 0.00080 0.00478

Li7 moved by 0.00009 0.00710 -0.01321; energy -51448.477971
Li1 -0.00310 0.00076 -0.00388
Li2 0.00257 0.00158 0.00001
Li3 -0.00055 -0.00012 0.00536
Li4 -0.00211 -0.00208 0.00609
Li5 -0.00278 0.00730 -0.00688
Li6 0.00598 -0.00219 0.00062
Li7 0.00547 -0.04600 0.06361
Li8 0.00125 -0.00131 -0.00162
O1 -0.00109 -0.00119 0.00047
O2 -0.00103 -0.00129 -0.00112
O3 0.00376 0.00201 -0.00068
F1 0.00017 0.00119 0.00053
F2 0.00165 0.01160 -0.02358
F3 0.00030 -0.00060 0.00027
F4 -0.00040 -0.00267 0.00131
F5 -0.00194 -0.00103 0.00245
F6 -0.00202 0.00384 -0.00496
F7 -0.00040 -0.00074 0.00148
F8 -0.00051 0.00003 -0.00094
F9 0.00037 -0.00052 0.00207
F10 -0.00321 -0.00531 -0.00293
F11 0.00037 0.00077 -0.00044
F12 0.00234 0.00451 -0.00190
F13 -0.00063 -0.00481 0.00398
F14 0.00122 -0.00126 0.00056
F15 0.00130 -0.00057 -0.00164
F16 -0.00045 0.00028 -0.00205
F17 -0.00140 0.00081 0.00077
F18 -0.00019 0.00030 -0.00069
F19 -0.01681 0.01783 -0.02138
F20 0.00086 -0.00087 0.00434
F21 0.00437 0.00299 -0.01201
F22 0.00182 -0.00028 0.00054
F23 0.00111 0.00406 -0.00020
F24 -0.00364 -0.00437 0.00191
F25 -0.00022 0.00066 -0.00125
F26 -0.00490 0.00096 -0.00525
F27 0.00079 -0.00060 0.00146
F28 0.00080 -0.00150 0.00100
F29 -0.00013 0.00025 0.00098
F30 -0.00018 -0.00057 -0.00246
F31 0.00122 -0.00069 0.00135
F32 -0.00045 -0.00071 -0.00084
F33 -0.00011 -0.00167 0.00018
F34 -0.00020 -0.00084 -0.00074
F35 0.00046 0.00079 0.00168
F36 -0.00418 0.00015 0.00319
Na1 -0.00043 0.00138 -0.00262
Na2 -0.00446 0.00070 0.00088
Na3 0.00095 -0.00013 0.00363
Na4 0.00002 0.00123 -0.00247
Na5 0.00076 0.00004 -0.00225
Na6 0.00082 -0.00023 -0.00180
Na7 0.00114 0.00205 0.00103
Si1 -0.00088 -0.00196 -0.00209
Si2 -0.00055 -0.00357 0.00777
Si3 0.00142 0.00106 0.00181
Si4 0.02166 0.01704 -0.00616
Si5 -0.00179 0.00419 -0.00294
Si6 -0.00454 0.00265 0.00139
K1 0.00037 0.00146 0.00065
K2 -0.00060 -0.00121 -0.00166
K3 0.00040 -0.00344 -0.00392

Li8 moved by 0.01500 0.00001 0.00001; energy -51448.478102
Li1 -0.00068 0.00240 0.00049
Li2 0.00180 0.00017 -0.00130
Li3 -0.00137 -0.00197 -0.00230
Li4 -0.00126 0.00038 -0.00037
Li5 -0.00072 -0.00091 0.00035
Li6 0.00039 -0.00074 0.00029
Li7 -0.00039 0.00004 0.00027
Li8 -0.06188 -0.00844 -0.00339
O1 0.00157 0.00102 -0.00022
O2 0.00315 -0.00442 0.00183
O3 0.00585 0.00027 -0.00089
F1 0.00091 -0.00091 0.00299
F2 -0.00032 0.00036 0.00036
F3 -0.00864 0.00116 -0.00039
F4 0.00048 -0.00104 0.00092
F5 -0.00202 -0.00043 0.00101
F6 -0.00134 -0.00122 -0.00024
F7 -0.00062 0.00004 0.00013
F8 0.00047 0.00225 -0.00159
F9 -0.00270 -0.00383 0.00077
F10 -0.00057 -0.00084 -0.00051
F11 0.00124 -0.00057 0.00198
F12 -0.00063 -0.00028 -0.00200
F13 -0.00006 -0.00042 0.00029
F14 0.00042 0.00000 -0.00005
F15 0.00005 -0.00032 -0.00108
F16 -0.00099 -0.00057 -0.00101
F17 0.00770 -0.00497 -0.00306
F18 0.00997 0.00144 0.00116
F19 0.00043 0.00049 0.00020
F20 0.00045 -0.00028 -0.00010
F21 -0.00135 -0.00035 -0.00048
F22 0.00073 0.00013 0.00156
F23 0.01066 0.00397 0.00365
F24 0.00001 -0.00053 -0.00054
F25 0.02348 0.00596 0.00383
F26 0.00038 -0.00039 -0.00076
F27 0.00053 0.00026 -0.00036
F28 -0.00073 0.00204 0.00026
F29 0.00100 0.00012 0.00049
F30 -0.00020 -0.00126 0.00000
F31 0.00321 0.00017 0.00060
F32 -0.00278 -0.00072 0.00346
F33 -0.00019 -0.00048 -0.00050
F34 0.00003 -0.00080 0.00041
F35 0.00866 -0.00148 -0.00154
F36 0.00000 0.00059 -0.00010
Na1 -0.00063 -0.00019 -0.00004
Na2 0.00063 -0.00107 -0.00059
Na3 0.00568 0.00050 0.00832
Na4 -0.00060 0.00082 -0.00017
Na5 0.00030 0.00024 -0.00085
Na6 -0.00119 0.00298 0.00289
Na7 0.00014 0.00084 -0.00006
Si1 -0.01277 0.00658 -0.00711
Si2 0.00005 0.00346 0.00134
Si3 0.02052 0.01308 -0.01140
Si4 -0.00007 0.00125 -0.00215
Si5 -0.00174 0.00060 0.00113
Si6 -0.01378 -0.00812 0.00396
K1 0.00101 0.00040 -0.00079
K2 0.00472 -0.00374 0.00166
K3 0.00348 -0.00260 -0.00062

Li8 moved by -0.01500 -0.00001 -0.00001; energy -51448.478079
Li1 0.00336 0.00298 0.00163
Li2 0.00140 -0.00101 -0.00074
Li3 0.00098 0.00471 0.00765
Li4 -0.00034 0.00081 0.00030
Li5 -0.00147 -0.00093 0.00018
Li6 -0.00118 -0.00069 0.00084
Li7 -0.00065 -0.00057 -0.00022
Li8 0.06129 0.00583 0.00219
O1 0.00054 0.00035 -0.00043
O2 -0.00559 0.00410 -0.00420
O3 0.00059 0.00087 0.00011
F1 -0.00083 0.00230 -0.00291
F2 -0.00049 0.00016 0.00032
F3 0.00934 -0.00270 0.00021
F4 -0.00132 -0.00054 0.00092
F5 -0.00097 -0.00027 0.00106
F6 -0.00064 -0.00095 0.00016
F7 -0.00068 0.00054 0.00056
F8 -0.00162 -0.00004 0.00129
F9 0.00310 0.00345 0.00119
F10 -0.00188 -0.00074 0.00027
F11 0.00055 -0.00074 -0.00145
F12 -0.00007 -0.00019 -0.00135
F13 -0.00023 -0.00062 0.00029
F14 0.00098 0.00004 0.00010
F15 0.00285 0.00080 -0.00233
F16 0.00006 -0.00046 -0.00005
F17 -0.00965 0.00491 0.00391
F18 -0.01036 0.00000 -0.00298
F19 -0.00007 0.00073 0.00023
F20 -0.00037 0.00050 -0.00032
F21 0.00058 0.00065 0.00055
F22 0.00110 -0.00345 -0.00088
F23 -0.01122 -0.00365 -0.00446
F24 0.00074 0.00014 -0.00067
F25 -0.02131 -0.00367 -0.00716
F26 -0.00053 -0.00057 -0.00152
F27 0.00051 -0.00024 -0.00004
F28 0.00031 -0.00159 0.00021
F29 -0.00135 0.00045 0.00128
F30 -0.00009 -0.00114 0.00014
F31 -0.00133 -0.00074 -0.00113
F32 0.00217 -0.00018 -0.00374
F33 0.00012 -0.00102 -0.00005
F34 0.00024 -0.00037 0.00010
F35 -0.00734 0.00174 0.00283
F36 -0.00047 -0.00061 -0.00098
Na1 -0.00007 0.00070 0.00026
Na2 0.00000 -0.00076 -0.00033
Na3 -0.00294 0.00001 -0.00725
Na4 -0.00052 -0.00015 -0.00039
Na5 0.00140 -0.00152 0.00020
Na6 0.00282 -0.00245 -0.00357
Na7 0.00140 0.00055 0.00081
Si1 0.01046 -0.00655 0.00566
Si2 -0.00130 0.00308 -0.00069
Si3 -0.01749 -0.01269 0.01632
Si4 0.00199 0.00222 -0.00154
Si5 -0.00258 0.00095 0.00051
Si6 0.00675 0.00596 0.00062
K1 -0.00019 0.00006 -0.00035
K2 -0.00590 0.00226 -0.00267
K3 -0.00265 0.00002 0.00154

Li8 moved by -0.00222 0.01484 0.00000; energy -51448.478045
Li1 0.00031 0.01048 0.00393
Li2 0.00222 0.00115 -0.00171
Li3 -0.00440 0.00003 0.00840
Li4 -0.00098 0.00147 0.00077
Li5 -0.00122 0.00168 0.00053
Li6 -0.00083 0.00061 0.00126
Li7 0.00008 0.00073 0.00163
Li8 0.00393 -0.06731 -0.02724
O1 0.00115 0.00023 -0.00044
O2 -0.00613 -0.00190 0.00154
O3 0.00274 0.00422 0.00009
F1 -0.00125 0.00407 0.00208
F2 -0.00026 0.00015 -0.00062
F3 0.00020 0.00076 0.00035
F4 -0.00102 -0.00366 0.00186
F5 -0.00195 -0.00125 0.00159
F6 -0.00120 -0.00140 -0.00032
F7 -0.00059 -0.00110 -0.00020
F8 -0.00039 -0.00121 0.00430
F9 -0.00049 -0.00061 0.00058
F10 -0.00130 0.00033 -0.00077
F11 0.00110 0.00055 -0.00118
F12 -0.00014 0.00025 -0.00248
F13 0.00015 -0.00136 0.00035
F14 0.00082 -0.00020 0.00038
F15 0.00094 0.00048 -0.00088
F16 -0.00056 0.00011 -0.00019
F17 -0.00549 0.01482 0.00272
F18 -0.00779 0.00920 -0.00428
F19 0.00019 -0.00168 -0.00102
F20 -0.00048 -0.00400 -0.00029
F21 -0.00128 0.00023 -0.00115
F22 0.00401 -0.00396 -0.00133
F23 0.00179 0.02877 0.02050
F24 0.00004 -0.00188 -0.00075
F25 0.00380 0.00803 -0.00076
F26 -0.00014 -0.00029 -0.00286
F27 0.00088 -0.00135 0.00008
F28 0.00213 -0.00438 0.00051
F29 -0.00097 -0.00006 0.00476
F30 0.00008 -0.00172 -0.00025
F31 -0.00036 -0.00486 -0.00087
F32 0.00020 0.00284 0.00154
F33 0.00026 -0.00127 0.00043
F34 -0.00003 -0.00118 0.00094
F35 -0.00339 0.00939 0.00908
F36 0.00020 -0.00139 -0.00252
Na1 -0.00102 0.00307 0.00091
Na2 0.00032 -0.00105 0.00022
Na3 0.00167 -0.00572 -0.00053
Na4 0.00009 0.00250 0.00007
Na5 0.00230 0.00188 -0.00236
Na6 0.00383 0.00265 0.00480
Na7 0.00095 0.00041 -0.00154
Si1 0.00693 -0.02250 -0.00997
Si2 -0.00098 0.00326 0.00037
Si3 0.00752 -0.00262 -0.00127
Si4 0.00051 0.00264 0.00114
Si5 -0.00250 0.00351 -0.00025
Si6 0.00120 0.02167 -0.00838
K1 0.00025 0.00044 -0.00198
K2 -0.00434 -0.00136 -0.00193
K3 -0.00138 -0.00124 0.00266

Li8 moved by 0.00222 -0.01484 0.00000; energy -51448.478060
Li1 0.00240 -0.00524 -0.00190
Li2 0.00099 -0.00200 -0.00033
Li3 0.00407 0.00279 -0.00303
Li4 -0.00062 -0.00028 -0.00084
Li5 -0.00098 -0.00353 -0.00001
Li6 0.00004 -0.00203 -0.00014
Li7 -0.00113 -0.00125 -0.00158
Li8 -0.00031 0.06690 0.02817
O1 0.00095 0.00114 -0.00022
O2 0.00357 0.00165 -0.00393
O3 0.00367 -0.00310 -0.00088
F1 0.00140 -0.00269 -0.00194
F2 -0.00055 0.00038 0.00129
F3 0.00046 -0.00224 -0.00056
F4 0.00017 0.00208 -0.00001
F5 -0.00104 0.00054 0.00047
F6 -0.00077 -0.00077 0.00025
F7 -0.00071 0.00167 0.00088
F8 -0.00077 0.00341 -0.00456
F9 0.00090 0.00030 0.00139
F10 -0.00116 -0.00192 0.00054
F11 0.00070 -0.00186 0.00171
F12 -0.00057 -0.00072 -0.00086
F13 -0.00044 0.00032 0.00023
F14 0.00058 0.00023 -0.00033
F15 0.00195 0.00004 -0.00256
F16 -0.00039 -0.00114 -0.00084
F17 0.00339 -0.01489 -0.00172
F18 0.00675 -0.00669 0.00172
F19 0.00018 0.00290 0.00146
F20 0.00058 0.00426 -0.00013
F21 0.00052 0.00005 0.00121
F22 -0.00223 0.00063 0.00202
F23 -0.00284 -0.02989 -0.02332
F24 0.00072 0.00150 -0.00046
F25 -0.00453 -0.00710 -0.00258
F26 -0.00002 -0.00067 0.00058
F27 0.00014 0.00137 -0.00050
F28 -0.00253 0.00482 -0.00004
F29 0.00065 0.00062 -0.00302
F30 -0.00037 -0.00068 0.00039
F31 0.00221 0.00422 0.00036
F32 -0.00081 -0.00374 -0.00190
F33 -0.00033 -0.00023 -0.00098
F34 0.00030 0.00001 -0.00043
F35 0.00482 -0.00963 -0.00743
F36 -0.00067 0.00137 0.00142
Na1 0.00032 -0.00256 -0.00067
Na2 0.00031 -0.00077 -0.00114
Na3 0.00110 0.00622 0.00179
Na4 -0.00119 -0.00182 -0.00062
Na5 -0.00063 -0.00318 0.00173
Na6 -0.00211 -0.00214 -0.00543
Na7 0.00060 0.00097 0.00230
Si1 -0.00937 0.02263 0.00858
Si2 -0.00025 0.00328 0.00025
Si3 -0.00459 0.00267 0.00640
Si4 0.00142 0.00083 -0.00480
Si5 -0.00180 -0.00195 0.00192
Si6 -0.00816 -0.02360 0.01274
K1 0.00056 0.00002 0.00083
K2 0.00315 -0.00003 0.00088
K3 0.00219 -0.00139 -0.00177

Li8 moved by -0.00009 -0.00710 0.01321; energy -51448.478068
Li1 0.00102 0.00307 -0.00255
Li2 0.00106 -0.00195 0.00028
Li3 -0.00357 0.00603 0.00593
Li4 -0.00100 0.00138 0.00181
Li5 -0.00074 -0.00211 -0.00001
Li6 -0.00022 -0.00046 0.00075
Li7 -0.00027 0.00080 0.00115
Li8 0.00312 0.00703 -0.06928
O1 0.00177 0.00125 -0.00200
O2 0.00337 0.00351 -0.00256
O3 -0.00215 -0.00265 -0.00765
F1 0.00459 0.00210 -0.00311
F2 -0.00058 -0.00051 -0.00062
F3 0.00039 -0.00142 0.00141
F4 -0.00003 0.00147 0.00048
F5 -0.00101 0.00072 0.00075
F6 -0.00137 -0.00144 -0.00116
F7 -0.00059 0.00061 0.00038
F8 -0.00096 0.00372 -0.00465
F9 0.00110 0.00069 0.00274
F10 -0.00050 -0.00198 -0.00331
F11 0.00208 -0.00173 -0.00344
F12 -0.00115 -0.00171 -0.00221
F13 -0.00040 0.00002 -0.00084
F14 0.00032 0.00055 -0.00112
F15 0.00225 0.00090 -0.00235
F16 -0.00091 -0.00089 -0.00156
F17 -0.00361 0.00017 0.01161
F18 0.00665 -0.00170 0.00669
F19 0.00022 -0.00001 -0.00046
F20 0.00023 0.00216 0.00160
F21 -0.00108 -0.00113 -0.00054
F22 0.00154 -0.00254 0.00192
F23 0.00137 0.00425 0.01797
F24 0.00053 0.00054 -0.00061
F25 -0.00419 -0.00360 0.00464
F26 0.00019 -0.00125 -0.00234
F27 0.00032 0.00122 -0.00019
F28 -0.00231 0.00472 0.00064
F29 0.00046 0.00270 -0.00457
F30 -0.00020 -0.00210 -0.00215
F31 0.00233 0.00272 0.00334
F32 0.00164 -0.00055 -0.00080
F33 -0.00052 0.00069 -0.00103
F34 -0.00025 0.00084 -0.00217
F35 0.00211 -0.00241 -0.00130
F36 -0.00007 -0.00126 -0.00120
Na1 -0.00007 -0.00101 -0.00118
Na2 0.00033 -0.00019 0.00055
Na3 0.00761 0.00283 0.00551
Na4 -0.00091 -0.00091 -0.00125
Na5 -0.00077 -0.00467 0.00048
Na6 0.00244 0.00390 -0.00232
Na7 0.00052 -0.00057 0.00358
Si1 -0.00827 0.00202 0.03646
Si2 0.00374 0.00487 0.00715
Si3 -0.00685 -0.00217 0.00016
Si4 0.00008 0.00368 0.00330
Si5 -0.00213 -0.00231 0.00298
Si6 -0.00814 -0.02449 0.00752
K1 0.00024 -0.00090 0.00208
K2 0.00230 -0.00107 -0.00254
K3 -0.00120 0.00066 -0.00079

Li8 moved by 0.00009 0.00710 -0.01321; energy -51448.478082
Li1 0.00169 0.00231 0.00463
Li2 0.00215 0.00111 -0.00231
Li3 0.00326 -0.00331 -0.00050
Li4 -0.00060 -0.00017 -0.00186
Li5 -0.00146 0.00027 0.00053
Li6 -0.00058 -0.00095 0.00039
Li7 -0.00078 -0.00132 -0.00109
Li8 0.00057 -0.00828 0.06701
O1 0.00033 0.00013 0.00135
O2 -0.00593 -0.00381 0.00013
O3 0.00852 0.00373 0.00680
F1 -0.00441 -0.00071 0.00321
F2 -0.00023 0.00104 0.00130
F3 0.00026 -0.00005 -0.00164
F4 -0.00081 -0.00306 0.00135
F5 -0.00197 -0.00142 0.00132
F6 -0.00061 -0.00073 0.00108
F7 -0.00071 -0.00003 0.00032
F8 -0.00019 -0.00153 0.00435
F9 -0.00069 -0.00101 -0.00078
F10 -0.00196 0.00041 0.00310
F11 -0.00027 0.00041 0.00396
F12 0.00044 0.00123 -0.00114
F13 0.00011 -0.00105 0.00143
F14 0.00108 -0.00051 0.00117
F15 0.00064 -0.00039 -0.00110
F16 -0.00004 -0.00015 0.00052
F17 0.00140 -0.00004 -0.01038
F18 -0.00770 0.00420 -0.00914
F19 0.00014 0.00123 0.00089
F20 -0.00013 -0.00193 -0.00201
F21 0.00031 0.00142 0.00059
F22 0.00028 -0.00082 -0.00126
F23 -0.00214 -0.00442 -0.01898
F24 0.00023 -0.00094 -0.00060
F25 0.00338 0.00455 -0.00794
F26 -0.00035 0.00030 0.00005
F27 0.00070 -0.00120 -0.00021
F28 0.00191 -0.00429 -0.00018
F29 -0.00079 -0.00213 0.00630
F30 -0.00009 -0.00031 0.00227
F31 -0.00048 -0.00330 -0.00389
F32 -0.00228 -0.00036 0.00043
F33 0.00044 -0.00218 0.00048
F34 0.00051 -0.00201 0.00267
F35 -0.00062 0.00192 0.00340
F36 -0.00040 0.00125 0.00012
Na1 -0.00064 0.00151 0.00140
Na2 0.00030 -0.00164 -0.00147
Na3 -0.00496 -0.00238 -0.00431
Na4 -0.00020 0.00158 0.00069
Na5 0.00243 0.00336 -0.00113
Na6 -0.00077 -0.00339 0.00158
Na7 0.00104 0.00196 -0.00282
Si1 0.00570 -0.00190 -0.03721
Si2 -0.00493 0.00170 -0.00648
Si3 0.00985 0.00226 0.00506
Si4 0.00186 -0.00024 -0.00699
Si5 -0.00217 0.00384 -0.00135
Si6 0.00116 0.02258 -0.00297
K1 0.00057 0.00136 -0.00322
K2 -0.00351 -0.00032 0.00144
K3 0.00202 -0.00327 0.00165

O1 moved by 0.01500 0.00001 0.00001; energy -51448.474832
Li1 0.00200 0.00201 0.00224
Li2 0.00215 -0.00056 -0.00115
Li3 0.00331 0.00120 0.00684
Li4 -0.00020 -0.00268 0.00048
Li5 -0.00196 -0.00140 0.00034
Li6 0.00004 -0.00093 0.00108
Li7 -0.00312 -0.00221 0.00137
Li8 0.00183 -0.00016 0.00035
O1 -0.49640 -0.21012 0.15877
O2 -0.00315 -0.00048 -0.00190
O3 0.00099 0.00086 -0.00058
F1 0.00157 0.00159 0.00041
F2 0.00632 0.00764 -0.00109
F3 0.00083 -0.00103 0.00006
F4 -0.00099 -0.00111 0.00051
F5 0.00410 0.00305 -0.00591
F6 -0.00016 -0.00020 0.00067
F7 0.02787 -0.02154 -0.03533
F8 -0.00032 -0.00010 -0.00082
F9 0.00036 -0.00129 -0.00005
F10 0.04316 0.00253 -0.03843
F11 0.00086 0.00067 0.00076
F12 0.00005 -0.00238 -0.00080
F13 0.05069 0.00356 0.02581
F14 0.06589 0.01924 0.00575
F15 0.00094 0.00025 -0.00055
F16 -0.00052 0.00104 -0.00028
F17 -0.00137 0.00136 0.00029
F18 -0.00051 -0.00039 -0.00138
F19 0.00087 0.00212 -0.00086
F20 0.00024 -0.00037 0.00054
F21 0.00175 -0.00040 0.00073
F22 -0.00037 -0.00114 -0.00152
F23 -0.00032 0.00078 -0.00332
F24 0.00083 0.00003 -0.00130
F25 -0.00103 0.00035 -0.00173
F26 -0.00623 0.02064 -0.01437
F27 -0.00900 0.00150 -0.01055
F28 -0.00022 0.00012 0.00033
F29 -0.00002 -0.00175 0.00173
F30 -0.00168 -0.00024 0.00069
F31 -0.00059 -0.00111 -0.00080
F32 -0.00233 -0.00094 0.00129
F33 0.00344 0.03037 -0.01160
F34 -0.00062 0.00088 0.00082
F35 -0.00011 0.00046 0.00057
F36 0.00059 0.02376 0.01305
Na1 0.00240 0.00088 -0.00521
Na2 0.00523 0.00426 -0.00440
Na3 -0.00314 0.00084 0.00170
Na4 -0.00091 0.00077 0.00385
Na5 -0.00314 0.00256 -0.00216
Na6 0.00444 0.00260 -0.00033
Na7 0.00987 0.00231 -0.00216
Si1 -0.00026 -0.00110 -0.00195
Si2 0.00154 0.00164 -0.00175
Si3 0.00358 0.00095 0.00208
Si4 0.15970 0.07189 -0.01797
Si5 0.13817 0.04670 -0.06577
Si6 -0.00158 0.00096 0.00398
K1 -0.00285 -0.00303 -0.00210
K2 -0.00031 -0.00267 0.00172
K3 -0.00232 -0.00291 -0.00069

O1 moved by -0.01500 -0.00001 -0.00001; energy -51448.474777
Li1 0.00070 0.00332 -0.00014
Li2 0.00106 -0.00028 -0.00089
Li3 -0.00367 0.00158 -0.00143
Li4 -0.00141 0.00386 -0.00055
Li5 -0.00024 -0.00045 0.00019
Li6 -0.00083 -0.00049 0.00005
Li7 0.00206 0.00170 -0.00134
Li8 0.00080 -0.00052 -0.00147
O1 0.50312 0.21779 -0.15288
O2 0.00067 0.00020 -0.00052
O3 0.00541 0.00026 -0.00022
F1 -0.00143 -0.00018 -0.00028
F2 -0.00713 -0.00720 0.00179
F3 -0.00021 -0.00046 -0.00027
F4 0.00015 -0.00046 0.00134
F5 -0.00715 -0.00372 0.00794
F6 -0.00182 -0.00197 -0.00075
F7 -0.02875 0.02161 0.03522
F8 -0.00082 0.00231 0.00055
F9 0.00003 0.00092 0.00200
F10 -0.04681 -0.00414 0.03953
F11 0.00095 -0.00197 -0.00025
F12 -0.00077 0.00189 -0.00255
F13 -0.05264 -0.00475 -0.02615
F14 -0.06230 -0.01851 -0.00541
F15 0.00194 0.00025 -0.00288
F16 -0.00043 -0.00208 -0.00076
F17 -0.00061 -0.00150 0.00033
F18 0.00012 0.00158 -0.00028
F19 -0.00050 -0.00088 0.00129
F20 -0.00013 0.00061 -0.00098
F21 -0.00253 0.00068 -0.00065
F22 0.00218 -0.00220 0.00219
F23 -0.00040 -0.00070 0.00231
F24 -0.00008 -0.00042 0.00009
F25 0.00032 0.00062 -0.00157
F26 0.00643 -0.02139 0.01192
F27 0.00985 -0.00160 0.01072
F28 -0.00018 0.00032 0.00013
F29 -0.00030 0.00232 0.00001
F30 0.00137 -0.00216 -0.00055
F31 0.00246 0.00053 0.00028
F32 0.00169 0.00001 -0.00169
F33 -0.00389 -0.03179 0.01100
F34 0.00088 -0.00206 -0.00032
F35 0.00142 -0.00020 0.00066
F36 -0.00075 -0.02378 -0.01410
Na1 -0.00317 -0.00039 0.00545
Na2 -0.00418 -0.00638 0.00363
Na3 0.00588 -0.00033 -0.00055
Na4 -0.00016 -0.00011 -0.00441
Na5 0.00479 -0.00390 0.00154
Na6 -0.00275 -0.00207 -0.00036
Na7 -0.00835 -0.00088 0.00297
Si1 -0.00219 0.00108 0.00072
Si2 -0.00273 0.00494 0.00238
Si3 -0.00058 -0.00070 0.00300
Si4 -0.17207 -0.08020 0.01661
Si5 -0.13297 -0.03945 0.05814
Si6 -0.00542 -0.00305 0.00053
K1 0.00367 0.00345 0.00095
K2 -0.00089 0.00128 -0.00278
K3 0.00313 0.00032 0.00158

O1 moved by -0.00222 0.01484 0.00000; energy -51448.476771
Li1 0.00136 0.00228 0.00307
Li2 0.00163 -0.00150 -0.00199
Li3 -0.00013 0.00404 0.00739
Li4 -0.00111 -0.00487 0.00073
Li5 -0.00138 -0.00136 0.00082
Li6 0.00007 -0.00155 0.00196
Li7 -0.00180 -0.00143 0.00113
Li8 0.00158 -0.00077 -0.00027
O1 -0.13462 -0.26067 0.04782
O2 -0.00147 0.00009 0.00125
O3 0.00292 0.00466 -0.00017
F1 0.00036 0.00245 -0.00033
F2 0.00478 -0.00038 -0.00058
F3 0.00047 -0.00060 0.00024
F4 -0.00056 -0.00030 0.00124
F5 0.00199 -0.00376 -0.00184
F6 -0.00071 0.00100 0.00020
F7 -0.02244 -0.00072 0.02055
F8 -0.00079 0.00150 0.00165
F9 0.00040 0.00044 0.00265
F10 -0.00204 -0.01252 0.00209
F11 0.00052 0.00242 0.00108
F12 -0.00093 0.00311 -0.00172
F13 -0.00459 -0.01253 -0.00152
F14 0.01465 -0.00823 0.00217
F15 0.00122 -0.00005 -0.00026
F16 -0.00076 0.00290 -0.00014
F17 -0.00138 0.00279 0.00034
F18 -0.00039 0.00029 -0.00008
F19 0.00134 0.00252 -0.00157
F20 -0.00020 -0.00029 -0.00140
F21 -0.00091 0.00008 -0.00142
F22 0.00029 -0.00121 -0.00263
F23 0.00001 -0.00049 -0.00190
F24 0.00046 0.00020 -0.00094
F25 -0.00051 0.00075 -0.00129
F26 0.01632 0.03405 -0.03166
F27 0.00404 -0.00583 -0.01877
F28 -0.00023 0.00031 0.00102
F29 -0.00171 0.00444 -0.00045
F30 -0.00177 0.00184 0.00053
F31 0.00074 -0.00045 0.00225
F32 -0.00052 -0.00255 0.00037
F33 0.02971 0.04393 -0.01933
F34 0.00010 0.00365 0.00051
F35 0.00002 0.00204 -0.00005
F36 0.02332 0.03267 0.02291
Na1 -0.00031 0.00413 -0.00184
Na2 0.00281 0.00434 0.00025
Na3 0.00106 0.00137 0.00052
Na4 -0.00106 0.00226 -0.00082
Na5 0.00180 -0.00033 0.00118
Na6 0.00279 -0.00286 -0.00311
Na7 -0.00002 0.01078 0.00126
Si1 -0.00001 -0.00994 0.00058
Si2 0.00102 -0.00795 -0.00058
Si3 0.00119 0.00077 -0.00075
Si4 0.05202 0.10116 -0.00861
Si5 0.01771 0.07406 -0.01898
Si6 -0.00281 -0.00198 -0.00244
K1 -0.00162 -0.00189 -0.00217
K2 -0.00098 -0.00281 0.00262
K3 -0.00108 -0.00337 -0.00077

O1 moved by 0.00222 -0.01484 0.00000; energy -51448.476750
Li1 0.00135 0.00306 -0.00099
Li2 0.00157 0.00065 -0.00006
Li3 -0.00018 -0.00130 -0.00203
Li4 -0.00049 0.00611 -0.00081
Li5 -0.00081 -0.00049 -0.00031
Li6 -0.00088 0.00013 -0.00083
Li7 0.00076 0.00090 -0.00109
Li8 0.00106 0.00009 -0.00083
O1 0.14029 0.26359 -0.04950
O2 -0.00102 -0.00037 -0.00364
O3 0.00348 -0.00354 -0.00065
F1 -0.00023 -0.00106 0.00045
F2 -0.00562 0.00094 0.00126
F3 0.00016 -0.00088 -0.00044
F4 -0.00029 -0.00128 0.00061
F5 -0.00499 0.00301 0.00392
F6 -0.00126 -0.00316 -0.00028
F7 0.02125 0.00150 -0.01996
F8 -0.00038 0.00069 -0.00192
F9 0.00000 -0.00078 -0.00068
F10 -0.00027 0.01105 -0.00242
F11 0.00128 -0.00374 -0.00057
F12 0.00023 -0.00357 -0.00164
F13 0.00462 0.01152 0.00220
F14 -0.01343 0.00803 -0.00211
F15 0.00168 0.00055 -0.00317
F16 -0.00018 -0.00392 -0.00090
F17 -0.00060 -0.00294 0.00027
F18 -0.00001 0.00089 -0.00159
F19 -0.00100 -0.00130 0.00203
F20 0.00029 0.00052 0.00099
F21 0.00015 0.00022 0.00148
F22 0.00152 -0.00213 0.00332
F23 -0.00075 0.00059 0.00087
F24 0.00029 -0.00059 -0.00026
F25 -0.00020 0.00023 -0.00201
F26 -0.01693 -0.03601 0.03040
F27 -0.00303 0.00564 0.01846
F28 -0.00018 0.00013 -0.00055
F29 0.00136 -0.00386 0.00219
F30 0.00149 -0.00425 -0.00040
F31 0.00114 -0.00012 -0.00276
F32 -0.00010 0.00164 -0.00072
F33 -0.02894 -0.04409 0.01826
F34 0.00017 -0.00481 -0.00001
F35 0.00128 -0.00178 0.00126
F36 -0.02448 -0.03357 -0.02479
Na1 -0.00041 -0.00366 0.00204
Na2 -0.00184 -0.00650 -0.00093
Na3 0.00166 -0.00086 0.00070
Na4 -0.00004 -0.00159 0.00022
Na5 -0.00010 -0.00092 -0.00183
Na6 -0.00114 0.00337 0.00245
Na7 0.00121 -0.00841 0.00018
Si1 -0.00241 0.00994 -0.00179
Si2 -0.00225 0.01447 0.00123
Si3 0.00177 -0.00057 0.00578
Si4 -0.05445 -0.09901 0.00575
Si5 -0.02123 -0.07272 0.02022
Si6 -0.00414 -0.00009 0.00695
K1 0.00242 0.00237 0.00102
K2 -0.00023 0.00142 -0.00367
K3 0.00191 0.00075 0.00166

O1 moved by -0.00009 -0.00710 0.01321; energy -51448.476102
Li1 0.00105 0.00454 -0.00257
Li2 0.00147 -0.00074 -0.00116
Li3 -0.00033 0.00232 -0.00604
Li4 -0.00043 0.00701 -0.00009
Li5 -0.00075 -0.00059 -0.00145
Li6 -0.00089 0.00102 -0.00160
Li7 0.00118 0.00196 -0.00058
Li8 0.00125 -0.00024 -0.00248
O1 0.23864 0.20530 -0.25716
O2 -0.00191 0.00244 0.00026
O3 0.00350 -0.00168 -0.00161
F1 -0.00060 -0.00078 -0.00021
F2 -0.00563 -0.00183 -0.00349
F3 0.00099 -0.00035 0.00168
F4 -0.00036 -0.00006 0.00214
F5 -0.00809 -0.00143 0.00274
F6 -0.00133 -0.00254 -0.00082
F7 -0.01739 0.01539 0.00593
F8 -0.00084 0.00234 0.00017
F9 0.00020 0.00146 0.00254
F10 -0.04094 0.00281 0.01903
F11 0.00119 -0.00272 -0.00122
F12 -0.00004 -0.00098 -0.00333
F13 0.01373 0.00724 -0.00580
F14 -0.00691 0.00442 -0.01098
F15 0.00210 0.00181 -0.00183
F16 -0.00014 -0.00292 -0.00148
F17 -0.00083 -0.00124 0.00050
F18 0.00003 0.00211 0.00002
F19 -0.00126 -0.00203 0.00269
F20 0.00099 -0.00029 0.00239
F21 -0.00002 -0.00116 0.00145
F22 0.00180 -0.00385 0.00514
F23 -0.00099 -0.00067 0.00311
F24 0.00012 -0.00049 0.00104
F25 -0.00068 0.00069 0.00039
F26 -0.01751 -0.05407 0.02804
F27 -0.00916 -0.01132 0.05037
F28 -0.00029 0.00094 0.00118
F29 0.00057 -0.00138 0.00023
F30 0.00193 -0.00421 -0.00108
F31 0.00155 0.00174 0.00192
F32 0.00186 0.00423 0.00721
F33 -0.02149 -0.03719 0.00501
F34 0.00057 -0.00262 -0.00092
F35 0.00141 -0.00177 0.00093
F36 -0.00125 0.00236 -0.01378
Na1 -0.00407 -0.00405 -0.00226
Na2 -0.00337 -0.00366 0.00542
Na3 0.00306 -0.00057 -0.00145
Na4 0.00158 -0.00206 -0.00442
Na5 0.00024 0.00047 -0.00051
Na6 -0.00031 -0.00130 0.00063
Na7 -0.00197 -0.00390 0.00687
Si1 -0.00204 0.00569 0.00115
Si2 -0.00262 0.00970 0.00468
Si3 0.00004 -0.00703 -0.00433
Si4 -0.05351 -0.06078 0.06015
Si5 -0.07340 -0.06364 0.11031
Si6 -0.00319 -0.00508 -0.00167
K1 0.00221 0.00120 0.00180
K2 -0.00010 0.00320 -0.00403
K3 0.00123 -0.00107 0.00126

O1 moved by 0.00009 0.00710 -0.01321; energy -51448.476086
Li1 0.00168 0.00078 0.00468
Li2 0.00173 -0.00009 -0.00087
Li3 0.00003 0.00044 0.01141
Li4 -0.00116 -0.00579 0.00005
Li5 -0.00144 -0.00125 0.00198
Li6 0.00008 -0.00244 0.00275
Li7 -0.00223 -0.00250 0.00064
Li8 0.00139 -0.00045 0.00136
O1 -0.24394 -0.20614 0.26291
O2 -0.00059 -0.00273 -0.00267
O3 0.00288 0.00282 0.00080
F1 0.00075 0.00219 0.00035
F2 0.00485 0.00241 0.00411
F3 -0.00035 -0.00113 -0.00188
F4 -0.00049 -0.00154 -0.00031
F5 0.00519 0.00072 -0.00066
F6 -0.00064 0.00038 0.00074
F7 0.01613 -0.01502 -0.00506
F8 -0.00032 -0.00015 -0.00046
F9 0.00020 -0.00181 -0.00057
F10 0.03782 -0.00417 -0.01912
F11 0.00061 0.00142 0.00173
F12 -0.00067 0.00052 -0.00003
F13 -0.01365 -0.00834 0.00669
F14 0.00814 -0.00453 0.01117
F15 0.00079 -0.00130 -0.00160
F16 -0.00080 0.00191 0.00044
F17 -0.00116 0.00113 0.00012
F18 -0.00043 -0.00093 -0.00169
F19 0.00161 0.00326 -0.00225
F20 -0.00092 0.00050 -0.00281
F21 -0.00073 0.00145 -0.00139
F22 0.00001 0.00053 -0.00449
F23 0.00024 0.00077 -0.00415
F24 0.00065 0.00009 -0.00226
F25 -0.00004 0.00029 -0.00368
F26 0.01684 0.05145 -0.02952
F27 0.01048 0.01176 -0.05279
F28 -0.00011 -0.00051 -0.00072
F29 -0.00090 0.00192 0.00153
F30 -0.00221 0.00180 0.00120
F31 0.00031 -0.00234 -0.00243
F32 -0.00245 -0.00510 -0.00747
F33 0.02191 0.03671 -0.00554
F34 -0.00031 0.00145 0.00143
F35 -0.00012 0.00206 0.00031
F36 0.00095 -0.00193 0.01289
Na1 0.00343 0.00461 0.00243
Na2 0.00430 0.00157 -0.00621
Na3 -0.00035 0.00108 0.00266
Na4 -0.00272 0.00278 0.00387
Na5 0.00143 -0.00171 -0.00018
Na6 0.00201 0.00181 -0.00133
Na7 0.00357 0.00530 -0.00615
Si1 -0.00038 -0.00573 -0.00241
Si2 0.00140 -0.00318 -0.00402
Si3 0.00293 0.00719 0.00936
Si4 0.05252 0.06274 -0.06442
Si5 0.07889 0.06900 -0.11430
Si6 -0.00375 0.00305 0.00621
K1 -0.00142 -0.00074 -0.00296
K2 -0.00113 -0.00466 0.00298
K3 -0.00044 -0.00157 -0.00038

O2 moved by 0.01500 0.00001 0.00001; energy -51448.474441
Li1 0.00137 0.00395 0.00130
Li2 0.01871 0.00215 -0.00274
Li3 0.00417 0.00424 0.00278
Li4 -0.00079 0.00260 -0.00148
Li5 -0.00505 -0.00098 0.00006
Li6 0.00102 0.00048 0.00061
Li7 -0.00157 -0.00008 -0.00013
Li8 0.00564 -0.00458 0.00246
O1 -0.00086 0.00018 -0.00135
O2 -0.54603 0.19506 -0.02062
O3 0.00122 0.00026 -0.00057
F1 0.00108 0.00094 0.00055
F2 0.00022 0.00083 0.00044
F3 0.00721 -0.00704 0.00486
F4 0.00643 -0.04071 -0.00236
F5 -0.00160 -0.00030 0.00075
F6 -0.00072 -0.00066 -0.00005
F7 -0.00177 0.00062 0.00010
F8 0.04952 -0.01132 0.02826
F9 0.02163 0.00416 0.03966
F10 -0.00240 0.00133 0.00151
F11 0.00114 -0.00095 0.00096
F12 -0.00089 -0.00065 -0.00107
F13 -0.00007 -0.00043 0.00033
F14 0.00066 -0.00014 -0.00146
F15 0.08380 -0.00635 -0.01781
F16 -0.00062 -0.00056 -0.00020
F17 -0.00124 0.00115 -0.00148
F18 0.04293 0.02269 -0.02013
F19 0.00169 -0.00087 0.00069
F20 0.00134 -0.00064 -0.00069
F21 0.00079 -0.00082 -0.00022
F22 -0.00017 -0.00453 0.00054
F23 -0.00172 0.00168 -0.00034
F24 -0.00070 0.00357 -0.00035
F25 -0.00994 -0.00649 0.00597
F26 -0.00104 -0.00082 -0.00183
F27 -0.00049 -0.00075 -0.00178
F28 0.01064 -0.00462 -0.00297
F29 -0.00029 -0.00073 0.00298
F30 -0.00162 -0.00140 0.00117
F31 0.00678 -0.01204 -0.02907
F32 0.00533 -0.03718 -0.00696
F33 -0.00045 -0.00100 -0.00090
F34 -0.00179 0.00207 -0.00208
F35 -0.00016 0.00007 0.00121
F36 0.00010 -0.00047 -0.00217
Na1 -0.00255 0.00177 0.00247
Na2 0.00015 0.00036 0.00084
Na3 -0.00482 -0.00143 -0.00048
Na4 0.00457 -0.00218 -0.00072
Na5 0.00029 -0.00072 -0.00050
Na6 0.00461 -0.00096 0.00005
Na7 0.00937 -0.00117 -0.00039
Si1 -0.00019 0.00036 -0.00202
Si2 0.00171 0.00173 0.00003
Si3 0.14983 -0.05772 0.04096
Si4 0.00292 0.00119 -0.00177
Si5 0.00015 0.00104 0.00400
Si6 0.15024 -0.04206 -0.01702
K1 -0.00482 -0.00101 0.00081
K2 -0.00045 0.00093 -0.00156
K3 -0.00256 -0.00097 -0.00104

O2 moved by -0.01500 -0.00001 -0.00001; energy -51448.474441
Li1 0.00133 0.00137 0.00081
Li2 -0.01543 -0.00251 0.00059
Li3 -0.00451 -0.00151 0.00260
Li4 -0.00082 -0.00141 0.00141
Li5 0.00287 -0.00091 0.00046
Li6 -0.00181 -0.00190 0.00053
Li7 0.00052 -0.00045 0.00018
Li8 -0.00310 0.00392 -0.00359
O1 0.00296 0.00120 0.00071
O2 0.55096 -0.19546 0.00734
O3 0.00521 0.00087 -0.00023
F1 -0.00094 0.00046 -0.00042
F2 -0.00103 -0.00030 0.00025
F3 -0.00664 0.00551 -0.00503
F4 -0.00692 0.03951 0.00427
F5 -0.00139 -0.00041 0.00131
F6 -0.00128 -0.00151 -0.00003
F7 0.00047 -0.00005 0.00060
F8 -0.05219 0.01395 -0.02966
F9 -0.02106 -0.00444 -0.03702
F10 -0.00004 -0.00292 -0.00173
F11 0.00068 -0.00035 -0.00046
F12 0.00018 0.00017 -0.00228
F13 -0.00022 -0.00062 0.00026
F14 0.00073 0.00016 0.00151
F15 -0.07799 0.00668 0.01370
F16 -0.00034 -0.00047 -0.00083
F17 -0.00071 -0.00130 0.00212
F18 -0.04464 -0.02227 0.01914
F19 -0.00132 0.00211 -0.00025
F20 -0.00125 0.00088 0.00027
F21 -0.00156 0.00111 0.00028
F22 0.00198 0.00120 0.00012
F23 0.00102 -0.00160 -0.00069
F24 0.00142 -0.00398 -0.00088
F25 0.00911 0.00785 -0.00971
F26 0.00089 -0.00013 -0.00044
F27 0.00152 0.00077 0.00138
F28 -0.01107 0.00514 0.00348
F29 -0.00003 0.00130 -0.00125
F30 0.00133 -0.00101 -0.00104
F31 -0.00470 0.01156 0.02875
F32 -0.00626 0.03611 0.00662
F33 0.00036 -0.00049 0.00036
F34 0.00202 -0.00333 0.00267
F35 0.00147 0.00020 0.00000
F36 -0.00056 0.00045 0.00109
Na1 0.00184 -0.00128 -0.00227
Na2 0.00048 -0.00218 -0.00177
Na3 0.00756 0.00201 0.00169
Na4 -0.00566 0.00288 0.00020
Na5 0.00138 -0.00057 -0.00015
Na6 -0.00294 0.00150 -0.00072
Na7 -0.00788 0.00256 0.00115
Si1 -0.00229 -0.00037 0.00079
Si2 -0.00291 0.00488 0.00057
Si3 -0.13577 0.04912 -0.02948
Si4 -0.00102 0.00227 -0.00194
Si5 -0.00442 0.00050 -0.00237
Si6 -0.17600 0.04816 0.02653
K1 0.00567 0.00144 -0.00190
K2 -0.00075 -0.00235 0.00051
K3 0.00339 -0.00164 0.00191

O2 moved by -0.00222 0.01484 0.00000; energy -51448.475932
Li1 0.00172 -0.00124 0.00073
Li2 -0.00100 0.02124 -0.00384
Li3 -0.00353 -0.00618 0.00172
Li4 0.00001 -0.00232 0.00246
Li5 -0.00038 -0.00177 0.00007
Li6 -0.00118 -0.00558 0.00105
Li7 -0.00020 -0.00229 0.00028
Li8 -0.00350 -0.00214 0.00179
O1 0.00099 0.00094 0.00282
O2 0.27122 -0.31257 0.03653
O3 0.00260 0.00082 -0.00361
F1 -0.00014 0.00088 -0.00092
F2 -0.00022 0.00107 0.00080
F3 -0.00548 -0.00068 -0.00370
F4 -0.03789 0.06483 0.00367
F5 -0.00148 0.00011 0.00197
F6 -0.00047 -0.00015 -0.00111
F7 -0.00050 0.00076 0.00184
F8 -0.02477 -0.00516 -0.01305
F9 0.00133 -0.01244 -0.00089
F10 -0.00043 0.00008 0.00233
F11 0.00097 -0.00068 -0.00133
F12 -0.00005 0.00053 -0.00278
F13 0.00022 -0.00058 0.00168
F14 0.00070 -0.00026 0.00185
F15 -0.01997 -0.01141 0.00282
F16 0.00016 -0.00037 -0.00269
F17 -0.00054 -0.00026 -0.00134
F18 0.01415 -0.00643 -0.00448
F19 -0.00123 0.00363 -0.00061
F20 -0.00040 0.00189 0.00088
F21 -0.00124 0.00328 0.00040
F22 0.00093 0.00405 0.00017
F23 0.00131 0.00308 -0.00061
F24 0.00449 0.00339 0.00030
F25 -0.00495 0.02297 -0.03505
F26 0.00037 0.00128 0.00004
F27 0.00105 0.00082 0.00220
F28 -0.00705 -0.00169 0.00242
F29 -0.00018 0.00053 -0.00080
F30 0.00068 0.00053 -0.00237
F31 -0.01147 -0.00104 0.02547
F32 -0.03056 0.04927 0.01173
F33 0.00003 -0.00113 0.00010
F34 0.00246 0.00212 -0.00558
F35 0.00158 0.00082 -0.00136
F36 -0.00052 0.00055 0.00126
Na1 0.00145 -0.00055 -0.00285
Na2 0.00092 -0.00310 -0.00261
Na3 0.00300 0.00006 -0.00034
Na4 -0.00401 -0.00180 -0.00640
Na5 0.00090 -0.00118 -0.00061
Na6 -0.00079 0.00326 0.00039
Na7 -0.00180 0.00778 0.00058
Si1 -0.00156 -0.00034 0.00490
Si2 -0.00197 -0.00036 0.00814
Si3 -0.06890 0.09898 -0.02763
Si4 0.00016 -0.00100 -0.00687
Si5 -0.00236 0.00076 -0.00482
Si6 -0.07604 0.08701 0.01192
K1 0.00185 0.00172 -0.00013
K2 0.00010 -0.00371 0.00141
K3 0.00131 -0.00053 0.00174

O2 moved by 0.00222 -0.01484 0.00000; energy -51448.475925
Li1 0.00101 0.00656 0.00137
Li2 0.00509 -0.02044 0.00116
Li3 0.00327 0.00900 0.00368
Li4 -0.00160 0.00351 -0.00250
Li5 -0.00181 -0.00005 0.00045
Li6 0.00036 0.00415 0.00010
Li7 -0.00086 0.00176 -0.00022
Li8 0.00621 0.00141 -0.00289
O1 0.00111 0.00043 -0.00348
O2 -0.27709 0.31300 -0.04315
O3 0.00379 0.00030 0.00280
F1 0.00028 0.00053 0.00106
F2 -0.00059 -0.00055 -0.00012
F3 0.00618 -0.00076 0.00354
F4 0.03569 -0.06393 -0.00179
F5 -0.00150 -0.00082 0.00011
F6 -0.00151 -0.00202 0.00103
F7 -0.00080 -0.00020 -0.00116
F8 0.02361 0.00705 0.01276
F9 -0.00123 0.01210 0.00252
F10 -0.00204 -0.00165 -0.00256
F11 0.00084 -0.00064 0.00183
F12 -0.00066 -0.00100 -0.00058
F13 -0.00051 -0.00046 -0.00110
F14 0.00070 0.00030 -0.00180
F15 0.02278 0.01225 -0.00625
F16 -0.00110 -0.00066 0.00166
F17 -0.00144 0.00014 0.00194
F18 -0.01418 0.00793 0.00266
F19 0.00157 -0.00240 0.00104
F20 0.00049 -0.00167 -0.00129
F21 0.00050 -0.00300 -0.00034
F22 0.00087 -0.00739 0.00051
F23 -0.00207 -0.00297 -0.00041
F24 -0.00370 -0.00378 -0.00151
F25 0.00432 -0.02245 0.03269
F26 -0.00054 -0.00223 -0.00234
F27 -0.00002 -0.00081 -0.00260
F28 0.00665 0.00206 -0.00196
F29 -0.00015 0.00002 0.00257
F30 -0.00096 -0.00294 0.00247
F31 0.01329 0.00020 -0.02587
F32 0.03110 -0.05201 -0.01264
F33 -0.00010 -0.00036 -0.00063
F34 -0.00218 -0.00333 0.00608
F35 -0.00030 -0.00054 0.00261
F36 0.00005 -0.00058 -0.00236
Na1 -0.00215 0.00108 0.00307
Na2 -0.00030 0.00129 0.00172
Na3 -0.00031 0.00040 0.00151
Na4 0.00288 0.00250 0.00580
Na5 0.00078 -0.00011 -0.00005
Na6 0.00247 -0.00275 -0.00105
Na7 0.00337 -0.00640 0.00014
Si1 -0.00085 0.00032 -0.00615
Si2 0.00074 0.00694 -0.00748
Si3 0.07967 -0.10230 0.03635
Si4 0.00179 0.00445 0.00321
Si5 -0.00195 0.00079 0.00646
Si6 0.06381 -0.08815 -0.00620
K1 -0.00104 -0.00126 -0.00103
K2 -0.00132 0.00231 -0.00249
K3 -0.00050 -0.00209 -0.00084

O2 moved by -0.00009 -0.00710 0.01321; energy -51448.476561
Li1 0.00112 0.00468 0.00176
Li2 0.00207 -0.01176 0.01064
Li3 0.00067 0.00375 0.00477
Li4 -0.00147 0.00256 -0.00134
Li5 -0.00118 -0.00069 0.00170
Li6 -0.00004 0.00181 0.00103
Li7 -0.00053 0.00098 -0.00001
Li8 0.00600 0.00366 -0.00170
O1 0.00061 0.00268 0.00083
O2 -0.10681 0.16962 -0.21029
O3 0.00458 -0.00121 0.00447
F1 0.00017 -0.00014 0.00170
F2 -0.00042 0.00054 0.00106
F3 0.00482 -0.00205 -0.00203
F4 0.01701 -0.03314 -0.01190
F5 -0.00161 0.00002 0.00165
F6 -0.00204 -0.00315 0.00075
F7 -0.00106 0.00214 0.00188
F8 0.03607 -0.00185 0.00983
F9 0.02610 0.00803 0.02123
F10 -0.00125 0.00117 0.00024
F11 0.00084 -0.00134 0.00223
F12 -0.00060 -0.00163 0.00034
F13 -0.00009 0.00012 0.00099
F14 0.00085 0.00102 0.00058
F15 -0.01019 0.00785 -0.01054
F16 -0.00144 -0.00158 0.00276
F17 -0.00145 -0.00178 0.00340
F18 -0.02344 -0.00168 -0.00288
F19 0.00082 -0.00110 0.00003
F20 0.00011 -0.00020 -0.00103
F21 -0.00025 -0.00121 -0.00049
F22 0.00110 -0.00437 -0.00045
F23 -0.00122 -0.00226 -0.00185
F24 -0.00189 -0.00221 -0.00336
F25 0.00857 -0.03728 0.03287
F26 -0.00019 -0.00066 -0.00115
F27 0.00055 0.00080 0.00043
F28 0.00124 0.00214 -0.00508
F29 0.00036 -0.00152 0.00412
F30 -0.00015 -0.00335 0.00145
F31 -0.01775 0.01944 0.01929
F32 0.00719 -0.00833 -0.01202
F33 -0.00061 0.00044 0.00159
F34 -0.00321 -0.01041 0.01022
F35 -0.00034 -0.00106 0.00322
F36 -0.00057 0.00108 0.00133
Na1 0.00012 -0.00154 0.00057
Na2 0.00026 -0.00049 -0.00033
Na3 0.00100 -0.00004 0.00309
Na4 0.00003 -0.00323 0.00231
Na5 0.00077 -0.00063 -0.00119
Na6 0.00182 -0.00034 -0.00563
Na7 0.00191 -0.00393 0.00171
Si1 -0.00134 0.00417 -0.00963
Si2 0.00036 0.01329 -0.01026
Si3 0.06211 -0.07038 0.08833
Si4 0.00121 -0.00140 -0.00462
Si5 -0.00100 -0.00322 -0.00256
Si6 -0.00652 -0.03223 0.06325
K1 0.00020 0.00024 -0.00256
K2 -0.00150 0.00212 -0.00236
K3 -0.00059 -0.00088 -0.00235

O2 moved by 0.00009 0.00710 -0.01321; energy -51448.476599
Li1 0.00160 0.00066 0.00035
Li2 0.00184 0.01221 -0.01301
Li3 -0.00098 -0.00098 0.00064
Li4 -0.00013 -0.00135 0.00125
Li5 -0.00103 -0.00114 -0.00118
Li6 -0.00075 -0.00322 0.00010
Li7 -0.00053 -0.00152 0.00005
Li8 -0.00328 -0.00436 0.00062
O1 0.00149 -0.00133 -0.00148
O2 0.09643 -0.16736 0.20711
O3 0.00179 0.00234 -0.00528
F1 -0.00004 0.00154 -0.00157
F2 -0.00038 -0.00001 -0.00038
F3 -0.00413 0.00056 0.00180
F4 -0.01791 0.03175 0.01408
F5 -0.00138 -0.00073 0.00042
F6 0.00008 0.00101 -0.00082
F7 -0.00024 -0.00157 -0.00120
F8 -0.03779 0.00399 -0.01021
F9 -0.02516 -0.00808 -0.01888
F10 -0.00121 -0.00275 -0.00044
F11 0.00097 0.00004 -0.00171
F12 -0.00010 0.00117 -0.00369
F13 -0.00020 -0.00117 -0.00041
F14 0.00056 -0.00099 -0.00053
F15 0.01304 -0.00727 0.00710
F16 0.00051 0.00056 -0.00380
F17 -0.00054 0.00165 -0.00279
F18 0.02297 0.00297 0.00104
F19 -0.00045 0.00233 0.00042
F20 -0.00002 0.00042 0.00059
F21 -0.00051 0.00150 0.00055
F22 0.00070 0.00101 0.00111
F23 0.00046 0.00235 0.00081
F24 0.00264 0.00182 0.00217
F25 -0.00900 0.03681 -0.03485
F26 0.00003 -0.00030 -0.00113
F27 0.00047 -0.00079 -0.00085
F28 -0.00158 -0.00173 0.00553
F29 -0.00070 0.00208 -0.00236
F30 -0.00015 0.00097 -0.00130
F31 0.01938 -0.01969 -0.01972
F32 -0.00786 0.00747 0.01154
F33 0.00054 -0.00196 -0.00214
F34 0.00356 0.00942 -0.00989
F35 0.00162 0.00132 -0.00199
F36 0.00010 -0.00111 -0.00243
Na1 -0.00084 0.00207 -0.00032
Na2 0.00036 -0.00133 -0.00059
Na3 0.00170 0.00052 -0.00190
Na4 -0.00110 0.00394 -0.00283
Na5 0.00091 -0.00065 0.00055
Na6 -0.00011 0.00083 0.00494
Na7 -0.00043 0.00516 -0.00164
Si1 -0.00105 -0.00419 0.00838
Si2 -0.00158 -0.00683 0.01090
Si3 -0.05305 0.06752 -0.08231
Si4 0.00073 0.00487 0.00092
Si5 -0.00330 0.00480 0.00421
Si6 0.00071 0.02988 -0.05944
K1 0.00059 0.00022 0.00140
K2 0.00027 -0.00350 0.00129
K3 0.00138 -0.00174 0.00323

O3 moved by 0.01500 0.00001 0.00001; energy -51448.473864
Li1 0.00205 0.00184 -0.00025
Li2 0.00223 0.00040 -0.00516
Li3 0.00089 0.00112 0.00222
Li4 0.00326 0.00519 0.00794
Li5 -0.00248 -0.00110 -0.00056
Li6 -0.00052 -0.00180 -0.00209
Li7 -0.00398 -0.00132 -0.00122
Li8 0.00393 -0.00041 -0.00665
O1 -0.00116 0.00007 -0.00032
O2 -0.00324 -0.00104 -0.00011
O3 -0.62762 -0.16826 -0.26745
F1 0.01065 0.00556 0.00336
F2 0.00218 0.00089 -0.00019
F3 0.00115 -0.00113 0.00005
F4 -0.00181 -0.00182 0.00165
F5 -0.00020 0.00029 0.00047
F6 0.00695 0.00079 0.00749
F7 -0.00179 0.00282 -0.00028
F8 -0.00123 0.00091 -0.00151
F9 0.00018 -0.00054 0.00028
F10 -0.00151 -0.00013 0.00006
F11 0.07192 -0.00293 -0.02281
F12 0.03023 0.04423 0.00841
F13 -0.00014 0.00033 -0.00021
F14 0.00112 0.00042 0.00012
F15 0.00171 -0.00059 -0.00103
F16 0.07789 -0.01325 -0.00169
F17 0.03355 -0.01184 0.04292
F18 -0.00091 -0.00111 0.00105
F19 0.00147 0.00020 -0.00065
F20 0.00050 0.00134 0.00074
F21 0.00056 0.00164 0.00175
F22 -0.00052 -0.00109 0.00123
F23 -0.00061 0.00058 0.00167
F24 0.00100 -0.00009 0.00131
F25 -0.00248 -0.00029 -0.00204
F26 -0.00119 -0.00055 -0.00178
F27 -0.00057 0.00019 -0.00097
F28 0.00007 -0.00039 0.00031
F29 0.01057 0.02877 -0.00405
F30 -0.00929 0.00475 0.01543
F31 0.00002 -0.00120 0.00048
F32 -0.00056 -0.00053 0.00011
F33 -0.00048 -0.00371 -0.00113
F34 0.00643 -0.01695 0.02669
F35 -0.00142 0.01591 0.01822
F36 0.00006 -0.00273 -0.00188
Na1 -0.00023 0.00039 -0.00013
Na2 0.00188 -0.00451 -0.00194
Na3 0.00035 -0.00027 -0.00036
Na4 -0.00022 0.00022 -0.00041
Na5 -0.00105 -0.00407 -0.00158
Na6 0.01055 0.00207 0.00280
Na7 0.00446 0.00158 0.00189
Si1 0.19479 0.07751 0.05520
Si2 0.19632 0.03464 0.11258
Si3 0.00209 0.00178 0.00192
Si4 0.00118 0.00214 0.00099
Si5 -0.00089 0.00087 0.00193
Si6 0.00013 0.00230 0.00142
K1 -0.00689 0.00068 -0.00027
K2 -0.00017 0.00211 0.00348
K3 -0.00927 -0.00079 0.00262

O3 moved by -0.01500 -0.00001 -0.00001; energy -51448.473748
Li1 0.00066 0.00349 0.00235
Li2 0.00099 -0.00126 0.00314
Li3 -0.00122 0.00165 0.00317
Li4 -0.00500 -0.00402 -0.00800
Li5 0.00029 -0.00075 0.00107
Li6 -0.00025 0.00040 0.00327
Li7 0.00294 0.00077 0.00124
Li8 -0.00134 -0.00025 0.00553
O1 0.00326 0.00129 -0.00033
O2 0.00075 0.00076 -0.00229
O3 0.63798 0.17683 0.26130
F1 -0.01050 -0.00423 -0.00328
F2 -0.00296 -0.00034 0.00088
F3 -0.00054 -0.00035 -0.00026
F4 0.00097 0.00025 0.00018
F5 -0.00280 -0.00100 0.00160
F6 -0.00897 -0.00294 -0.00750
F7 0.00049 -0.00226 0.00096
F8 0.00009 0.00129 0.00124
F9 0.00021 0.00018 0.00168
F10 -0.00094 -0.00146 -0.00028
F11 -0.07262 0.00176 0.02431
F12 -0.03055 -0.04360 -0.01154
F13 -0.00014 -0.00138 0.00079
F14 0.00028 -0.00039 -0.00007
F15 0.00117 0.00109 -0.00240
F16 -0.07615 0.01167 0.00055
F17 -0.03616 0.01212 -0.04353
F18 0.00052 0.00230 -0.00273
F19 -0.00110 0.00104 0.00111
F20 -0.00041 -0.00110 -0.00117
F21 -0.00134 -0.00136 -0.00168
F22 0.00233 -0.00226 -0.00058
F23 -0.00011 -0.00050 -0.00270
F24 -0.00027 -0.00029 -0.00253
F25 0.00174 0.00125 -0.00121
F26 0.00106 -0.00042 -0.00050
F27 0.00160 -0.00017 0.00056
F28 -0.00046 0.00083 0.00015
F29 -0.01077 -0.02849 0.00583
F30 0.00874 -0.00739 -0.01581
F31 0.00185 0.00061 -0.00099
F32 -0.00006 -0.00037 -0.00043
F33 0.00039 0.00221 0.00059
F34 -0.00639 0.01575 -0.02608
F35 0.00304 -0.01555 -0.01685
F36 -0.00050 0.00269 0.00079
Na1 -0.00048 0.00011 0.00036
Na2 -0.00123 0.00271 0.00101
Na3 0.00237 0.00079 0.00156
Na4 -0.00088 0.00045 -0.00014
Na5 0.00271 0.00279 0.00094
Na6 -0.00889 -0.00158 -0.00346
Na7 -0.00292 -0.00021 -0.00113
Si1 -0.21545 -0.08887 -0.06457
Si2 -0.18303 -0.02471 -0.09824
Si3 0.00093 -0.00156 0.00309
Si4 0.00069 0.00134 -0.00469
Si5 -0.00339 0.00069 -0.00029
Si6 -0.00713 -0.00439 0.00311
K1 0.00771 -0.00017 -0.00092
K2 -0.00098 -0.00353 -0.00452
K3 0.01010 -0.00187 -0.00169

O3 moved by -0.00222 0.01484 0.00000; energy -51448.477271
Li1 0.00158 0.00190 -0.00089
Li2 0.00134 0.00120 0.00151
Li3 0.00023 0.00075 0.00146
Li4 0.00334 0.00210 -0.00442
Li5 -0.00118 -0.00081 -0.00023
Li6 -0.00111 -0.00121 -0.00220
Li7 -0.00132 -0.00011 -0.00143
Li8 0.00064 0.00328 -0.00130
O1 0.00167 0.00492 -0.00062
O2 -0.00125 0.00021 -0.00324
O3 -0.07230 -0.18394 -0.03182
F1 0.00318 -0.00266 0.00133
F2 0.00015 0.00175 0.00081
F3 0.00041 -0.00111 -0.00040
F4 -0.00054 -0.00159 0.00043
F5 -0.00134 0.00152 0.00124
F6 0.00046 -0.00597 0.00090
F7 -0.00115 0.00451 0.00030
F8 -0.00073 0.00102 -0.00268
F9 0.00025 -0.00060 -0.00089
F10 -0.00158 0.00113 0.00033
F11 -0.01146 -0.01394 0.00314
F12 0.03610 0.02515 0.00744
F13 -0.00096 0.00233 -0.00021
F14 0.00057 0.00217 -0.00019
F15 0.00167 0.00088 -0.00303
F16 -0.01901 -0.01163 -0.00124
F17 -0.01534 -0.00811 -0.01502
F18 -0.00011 0.00079 -0.00191
F19 -0.00021 0.00033 0.00142
F20 0.00027 0.00144 0.00087
F21 0.00029 0.00102 0.00158
F22 0.00036 -0.00103 0.00236
F23 -0.00025 -0.00012 0.00132
F24 0.00079 -0.00086 -0.00014
F25 -0.00030 -0.00064 -0.00283
F26 -0.00101 0.00199 -0.00036
F27 0.00016 0.00200 -0.00013
F28 -0.00036 0.00023 -0.00053
F29 0.02638 0.02792 -0.00443
F30 0.00626 0.00026 0.02624
F31 0.00049 0.00012 -0.00254
F32 -0.00028 0.00009 -0.00022
F33 -0.00167 0.00359 0.00009
F34 -0.01512 0.00409 -0.02550
F35 0.01458 0.01223 0.02725
F36 -0.00251 0.00420 0.00010
Na1 -0.00003 -0.00139 0.00066
Na2 0.00022 -0.00503 -0.00232
Na3 0.00113 -0.00028 0.00043
Na4 -0.00066 -0.00070 0.00009
Na5 -0.00100 -0.00381 -0.00186
Na6 0.00155 0.00898 -0.00113
Na7 0.00147 -0.00308 0.00328
Si1 0.04431 0.08208 0.01605
Si2 0.00117 0.06060 0.00399
Si3 0.00129 -0.00015 0.00566
Si4 0.00263 -0.00767 -0.00324
Si5 -0.00097 -0.00992 0.00045
Si6 -0.00302 -0.00030 0.00749
K1 0.00017 0.00067 0.00077
K2 0.00176 -0.00084 -0.00379
K3 -0.00022 0.00016 0.00183

O3 moved by 0.00222 -0.01484 0.00000; energy -51448.477275
Li1 0.00113 0.00343 0.00301
Li2 0.00187 -0.00204 -0.00352
Li3 -0.00055 0.00202 0.00392
Li4 -0.00493 -0.00085 0.00435
Li5 -0.00102 -0.00103 0.00076
Li6 0.00032 -0.00020 0.00336
Li7 0.00028 -0.00041 0.00148
Li8 0.00201 -0.00398 0.00018
O1 0.00044 -0.00355 -0.00003
O2 -0.00124 -0.00049 0.00083
O3 0.08146 0.18410 0.03319
F1 -0.00307 0.00410 -0.00120
F2 -0.00097 -0.00124 -0.00012
F3 0.00022 -0.00038 0.00020
F4 -0.00031 0.00002 0.00140
F5 -0.00165 -0.00221 0.00082
F6 -0.00245 0.00378 -0.00100
F7 -0.00014 -0.00393 0.00039
F8 -0.00043 0.00119 0.00240
F9 0.00016 0.00024 0.00285
F10 -0.00088 -0.00272 -0.00055
F11 0.01351 0.01257 -0.00264
F12 -0.03598 -0.02507 -0.01064
F13 0.00066 -0.00337 0.00080
F14 0.00084 -0.00213 0.00025
F15 0.00122 -0.00037 -0.00041
F16 0.01791 0.01074 0.00019
F17 0.01335 0.00792 0.01559
F18 -0.00029 0.00038 0.00024
F19 0.00057 0.00090 -0.00099
F20 -0.00018 -0.00121 -0.00130
F21 -0.00105 -0.00074 -0.00152
F22 0.00145 -0.00231 -0.00170
F23 -0.00049 0.00021 -0.00235
F24 -0.00003 0.00047 -0.00109
F25 -0.00042 0.00162 -0.00046
F26 0.00085 -0.00294 -0.00190
F27 0.00087 -0.00198 -0.00028
F28 -0.00005 0.00021 0.00099
F29 -0.02745 -0.02813 0.00641
F30 -0.00653 -0.00279 -0.02590
F31 0.00137 -0.00070 0.00199
F32 -0.00034 -0.00099 -0.00011
F33 0.00162 -0.00510 -0.00062
F34 0.01556 -0.00524 0.02633
F35 -0.01351 -0.01215 -0.02658
F36 0.00200 -0.00418 -0.00118
Na1 -0.00067 0.00189 -0.00042
Na2 0.00039 0.00321 0.00138
Na3 0.00160 0.00080 0.00076
Na4 -0.00045 0.00137 -0.00063
Na5 0.00269 0.00253 0.00122
Na6 0.00020 -0.00755 -0.00024
Na7 0.00006 0.00447 -0.00254
Si1 -0.04841 -0.08142 -0.01796
Si2 -0.00364 -0.05421 -0.00441
Si3 0.00167 0.00035 -0.00062
Si4 -0.00068 0.01113 -0.00049
Si5 -0.00335 0.01147 0.00119
Si6 -0.00393 -0.00176 -0.00294
K1 0.00066 -0.00025 -0.00190
K2 -0.00299 -0.00060 0.00273
K3 0.00103 -0.00274 -0.00095

O3 moved by -0.00009 -0.00710 0.01321; energy -51448.476901
Li1 0.00165 0.00131 -0.00055
Li2 0.00132 0.00065 -0.00725
Li3 0.00032 0.00054 0.00158
Li4 0.00399 -0.00315 -0.00063
Li5 -0.00172 -0.00089 -0.00111
Li6 -0.00139 -0.00279 -0.00289
Li7 -0.00118 -0.00193 0.00018
Li8 0.00102 -0.00169 -0.00677
O1 0.00076 -0.00111 -0.00129
O2 -0.00125 -0.00312 0.00302
O3 -0.14711 0.03642 -0.23070
F1 0.00236 0.00410 -0.00400
F2 -0.00015 0.00034 -0.00083
F3 0.00002 -0.00124 0.00153
F4 -0.00143 -0.00256 0.00352
F5 -0.00125 -0.00070 0.00038
F6 0.00319 0.00244 -0.00081
F7 -0.00063 -0.00177 -0.00050
F8 -0.00071 0.00006 0.00252
F9 -0.00022 -0.00129 0.00298
F10 -0.00127 -0.00134 -0.00012
F11 -0.01323 0.00521 -0.01022
F12 -0.01084 -0.00573 -0.01489
F13 0.00021 -0.00166 -0.00019
F14 0.00054 -0.00097 -0.00055
F15 0.00119 -0.00160 0.00079
F16 0.00272 0.00519 -0.01202
F17 0.04043 -0.00526 0.03076
F18 -0.00057 -0.00166 0.00202
F19 -0.00008 0.00154 0.00129
F20 0.00043 0.00090 0.00064
F21 0.00052 0.00182 0.00057
F22 0.00007 -0.00015 0.00224
F23 -0.00031 0.00114 0.00163
F24 0.00125 -0.00005 0.00170
F25 -0.00320 -0.00155 0.00488
F26 -0.00097 0.00064 -0.00239
F27 0.00026 -0.00049 -0.00086
F28 -0.00016 -0.00059 0.00171
F29 -0.01776 -0.01997 -0.00512
F30 0.00806 0.02041 0.02778
F31 0.00123 -0.00195 0.00307
F32 -0.00056 -0.00057 0.00168
F33 0.00064 -0.00304 -0.00222
F34 0.02824 -0.02180 0.03609
F35 0.00875 0.02173 0.01103
F36 0.00124 -0.00327 -0.00306
Na1 -0.00058 0.00130 -0.00037
Na2 0.00014 -0.00171 0.00112
Na3 0.00104 0.00020 -0.00075
Na4 -0.00036 0.00132 -0.00154
Na5 0.00046 -0.00134 0.00171
Na6 0.00205 -0.00373 0.00649
Na7 0.00134 0.00537 -0.00081
Si1 0.01380 -0.01975 0.05675
Si2 0.07809 -0.00916 0.10844
Si3 0.00397 0.00549 -0.00707
Si4 0.00059 0.00469 0.00265
Si5 -0.00264 0.00558 0.00375
Si6 -0.00237 0.00423 -0.00638
K1 -0.00075 0.00129 -0.00008
K2 0.00161 -0.00353 -0.00062
K3 -0.00090 -0.00069 0.00213

O3 moved by 0.00009 0.00710 -0.01321; energy -51448.476920
Li1 0.00107 0.00401 0.00265
Li2 0.00189 -0.00150 0.00516
Li3 -0.00063 0.00224 0.00381
Li4 -0.00555 0.00435 0.00063
Li5 -0.00048 -0.00096 0.00163
Li6 0.00059 0.00136 0.00402
Li7 0.00012 0.00140 -0.00012
Li8 0.00164 0.00104 0.00565
O1 0.00134 0.00247 0.00063
O2 -0.00126 0.00283 -0.00541
O3 0.14751 -0.03878 0.22801
F1 -0.00218 -0.00269 0.00417
F2 -0.00066 0.00017 0.00151
F3 0.00062 -0.00025 -0.00173
F4 0.00057 0.00099 -0.00167
F5 -0.00173 0.00000 0.00169
F6 -0.00512 -0.00457 0.00071
F7 -0.00066 0.00235 0.00120
F8 -0.00046 0.00214 -0.00282
F9 0.00064 0.00094 -0.00102
F10 -0.00119 -0.00025 -0.00010
F11 0.01539 -0.00647 0.01052
F12 0.01007 0.00522 0.01153
F13 -0.00050 0.00063 0.00077
F14 0.00086 0.00100 0.00060
F15 0.00172 0.00209 -0.00421
F16 -0.00391 -0.00620 0.01085
F17 -0.04349 0.00529 -0.03087
F18 0.00016 0.00284 -0.00369
F19 0.00045 -0.00031 -0.00087
F20 -0.00034 -0.00066 -0.00106
F21 -0.00127 -0.00152 -0.00051
F22 0.00173 -0.00318 -0.00157
F23 -0.00043 -0.00105 -0.00265
F24 -0.00049 -0.00032 -0.00290
F25 0.00250 0.00253 -0.00825
F26 0.00080 -0.00160 0.00011
F27 0.00077 0.00051 0.00045
F28 -0.00025 0.00103 -0.00125
F29 0.01726 0.02039 0.00671
F30 -0.00825 -0.02227 -0.02712
F31 0.00063 0.00137 -0.00360
F32 -0.00006 -0.00035 -0.00203
F33 -0.00071 0.00155 0.00166
F34 -0.02700 0.01982 -0.03440
F35 -0.00743 -0.02165 -0.00970
F36 -0.00173 0.00325 0.00198
Na1 -0.00012 -0.00081 0.00059
Na2 0.00048 -0.00011 -0.00203
Na3 0.00168 0.00031 0.00194
Na4 -0.00075 -0.00066 0.00098
Na5 0.00121 0.00002 -0.00237
Na6 -0.00031 0.00546 -0.00792
Na7 0.00024 -0.00395 0.00160
Si1 -0.01496 0.02040 -0.05750
Si2 -0.07462 0.01769 -0.10618
Si3 -0.00103 -0.00528 0.01211
Si4 0.00136 -0.00121 -0.00634
Si5 -0.00166 -0.00405 -0.00211
Si6 -0.00455 -0.00630 0.01093
K1 0.00151 -0.00086 -0.00103
K2 -0.00282 0.00213 -0.00047
K3 0.00170 -0.00190 -0.00127

F1 moved by 0.01500 0.00001 0.00001; energy -51448.476815
Li1 0.00140 0.00339 0.00192
Li2 0.00099 -0.00051 -0.00121
Li3 -0.00070 0.00144 0.00276
Li4 -0.00118 -0.00046 -0.00157
Li5 -0.00062 -0.00094 0.00018
Li6 -0.00083 -0.00104 -0.00014
Li7 0.00009 -0.00021 -0.00005
Li8 0.00223 -0.00155 0.00390
O1 0.00255 0.00120 -0.00080
O2 -0.00025 -0.00020 -0.00111
O3 0.01373 0.00531 0.00480
F1 -0.23410 -0.03900 -0.04364
F2 -0.00092 0.00020 0.00031
F3 0.00183 -0.00218 0.00126
F4 -0.00021 -0.00056 0.00110
F5 0.00191 0.00470 0.00018
F6 -0.00093 -0.00185 -0.00134
F7 0.00010 0.00163 0.00012
F8 -0.00103 0.00113 0.00096
F9 0.00087 -0.00023 0.00112
F10 -0.00122 -0.00113 -0.00024
F11 -0.00269 0.00955 0.01222
F12 0.00152 -0.00063 -0.00186
F13 -0.00051 -0.00070 0.00008
F14 0.00111 0.00080 -0.00077
F15 0.00198 0.00008 -0.00184
F16 0.01463 -0.00777 -0.00963
F17 0.01137 0.03221 -0.00905
F18 -0.00044 0.00090 -0.00147
F19 -0.00027 0.00072 0.00071
F20 -0.00115 -0.00023 -0.00026
F21 -0.00050 0.00024 0.00049
F22 0.00202 -0.00151 0.00093
F23 -0.00117 -0.00018 -0.00179
F24 0.00045 0.00011 -0.00028
F25 0.00192 0.00113 -0.00279
F26 0.00001 -0.00014 -0.00103
F27 0.00227 0.00026 0.00013
F28 -0.00072 0.00053 0.00038
F29 0.02862 -0.01704 0.03702
F30 0.00079 -0.00067 0.00105
F31 0.00115 0.00032 -0.00068
F32 0.00040 -0.00044 -0.00005
F33 0.00253 -0.00017 -0.00109
F34 0.00238 -0.00034 0.00001
F35 0.06034 -0.00433 -0.02095
F36 -0.00059 0.00098 -0.00005
Na1 -0.00016 0.00008 0.00017
Na2 -0.00005 -0.00128 -0.00043
Na3 0.00223 0.00051 0.00016
Na4 -0.00111 -0.00054 -0.00083
Na5 0.01050 -0.00981 0.00012
Na6 -0.00116 -0.00144 -0.00048
Na7 -0.00121 0.00207 -0.00104
Si1 0.11122 0.02381 0.02524
Si2 -0.01309 0.00531 0.00279
Si3 -0.00249 0.00078 0.00237
Si4 0.00102 0.00129 -0.00200
Si5 -0.00817 -0.00282 0.00356
Si6 -0.00379 -0.00186 0.00202
K1 0.00297 -0.00016 0.00257
K2 -0.00830 -0.00111 -0.00284
K3 0.00230 0.00249 0.00070

F1 moved by -0.01500 -0.00001 -0.00001; energy -51448.476881
Li1 0.00134 0.00195 0.00019
Li2 0.00222 -0.00033 -0.00083
Li3 0.00039 0.00133 0.00264
Li4 -0.00039 0.00168 0.00154
Li5 -0.00158 -0.00091 0.00034
Li6 0.00003 -0.00038 0.00129
Li7 -0.00115 -0.00032 0.00010
Li8 0.00049 0.00087 -0.00503
O1 -0.00046 0.00014 0.00015
O2 -0.00226 -0.00008 -0.00129
O3 -0.00742 -0.00416 -0.00559
F1 0.22060 0.03528 0.03886
F2 0.00012 0.00032 0.00037
F3 -0.00119 0.00071 -0.00148
F4 -0.00064 -0.00102 0.00074
F5 -0.00489 -0.00546 0.00189
F6 -0.00102 -0.00030 0.00130
F7 -0.00140 -0.00106 0.00057
F8 -0.00013 0.00108 -0.00123
F9 -0.00046 -0.00012 0.00085
F10 -0.00124 -0.00046 0.00001
F11 0.00425 -0.01114 -0.01207
F12 -0.00223 0.00019 -0.00148
F13 0.00021 -0.00034 0.00050
F14 0.00030 -0.00077 0.00083
F15 0.00092 0.00042 -0.00159
F16 -0.01602 0.00698 0.00888
F17 -0.01345 -0.03192 0.00956
F18 0.00004 0.00028 -0.00019
F19 0.00063 0.00051 -0.00029
F20 0.00122 0.00047 -0.00014
F21 -0.00026 0.00005 -0.00043
F22 -0.00023 -0.00184 -0.00029
F23 0.00041 0.00028 0.00076
F24 0.00031 -0.00050 -0.00093
F25 -0.00264 -0.00013 -0.00052
F26 -0.00018 -0.00082 -0.00126
F27 -0.00125 -0.00026 -0.00053
F28 0.00031 -0.00009 0.00008
F29 -0.02852 0.01716 -0.03434
F30 -0.00110 -0.00173 -0.00092
F31 0.00070 -0.00090 0.00015
F32 -0.00102 -0.00046 -0.00029
F33 -0.00261 -0.00136 0.00056
F34 -0.00213 -0.00083 0.00051
F35 -0.05679 0.00435 0.02125
F36 0.00011 -0.00101 -0.00103
Na1 -0.00054 0.00042 0.00005
Na2 0.00067 -0.00055 -0.00049
Na3 0.00049 0.00000 0.00103
Na4 -0.00001 0.00122 0.00028
Na5 -0.00891 0.00835 -0.00079
Na6 0.00286 0.00197 -0.00020
Na7 0.00277 -0.00069 0.00180
Si1 -0.10162 -0.01821 -0.02140
Si2 0.01195 0.00118 -0.00224
Si3 0.00547 -0.00062 0.00269
Si4 0.00093 0.00219 -0.00168
Si5 0.00386 0.00443 -0.00195
Si6 -0.00315 -0.00020 0.00251
K1 -0.00222 0.00060 -0.00367
K2 0.00695 -0.00032 0.00175
K3 -0.00155 -0.00509 0.00018

F1 moved by -0.00222 0.01484 0.00000; energy -51448.477596
Li1 0.00182 0.00273 -0.00048
Li2 0.00149 -0.00043 -0.00110
Li3 -0.00010 0.00145 0.00248
Li4 -0.00195 -0.00080 -0.00270
Li5 -0.00099 -0.00146 -0.00086
Li6 -0.00055 -0.00090 -0.00033
Li7 -0.00019 -0.00087 -0.00083
Li8 -0.00039 0.00300 0.00203
O1 0.00170 0.00250 -0.00089
O2 -0.00116 0.00008 -0.00205
O3 0.00645 -0.00282 0.00123
F1 -0.00419 -0.13007 -0.01126
F2 -0.00021 0.00185 0.00056
F3 -0.00040 -0.00068 -0.00116
F4 -0.00039 -0.00060 0.00086
F5 0.00289 0.00398 0.00038
F6 -0.00133 -0.00134 0.00075
F7 -0.00038 0.00265 0.00030
F8 -0.00077 0.00106 -0.00160
F9 -0.00007 0.00030 0.00032
F10 -0.00129 0.00000 -0.00047
F11 0.01521 0.01662 0.03470
F12 -0.00065 0.00032 -0.00114
F13 -0.00132 0.00216 -0.00095
F14 0.00114 0.00095 -0.00094
F15 0.00172 0.00057 -0.00252
F16 -0.00601 -0.00033 0.00280
F17 0.03550 0.03811 -0.01463
F18 0.00005 0.00152 -0.00241
F19 -0.00015 0.00099 0.00194
F20 -0.00089 0.00176 0.00219
F21 -0.00041 0.00033 0.00047
F22 0.00093 -0.00172 0.00113
F23 -0.00041 -0.00084 -0.00014
F24 0.00055 0.00021 0.00019
F25 0.00026 0.00008 -0.00251
F26 0.00003 0.00061 -0.00092
F27 0.00126 0.00088 -0.00007
F28 -0.00049 0.00089 -0.00002
F29 -0.02503 -0.00081 -0.02312
F30 0.00017 -0.00108 0.00085
F31 0.00115 0.00077 -0.00104
F32 -0.00045 -0.00073 -0.00086
F33 0.00054 -0.00076 -0.00094
F34 -0.00013 -0.00228 0.00112
F35 -0.01548 -0.01020 0.00594
F36 -0.00045 0.00267 0.00060
Na1 0.00005 -0.00183 -0.00003
Na2 0.00022 -0.00187 -0.00044
Na3 0.00135 0.00052 0.00130
Na4 -0.00096 -0.00107 -0.00098
Na5 -0.00654 0.02112 0.00096
Na6 -0.00103 -0.00165 -0.00052
Na7 0.00157 0.00027 0.00195
Si1 0.00323 0.06082 0.00357
Si2 -0.00026 0.00444 -0.00318
Si3 0.00183 -0.00051 0.00496
Si4 0.00153 -0.00410 -0.00147
Si5 -0.00615 -0.00364 0.00378
Si6 -0.00346 -0.00268 0.00497
K1 -0.00026 0.00315 0.00069
K2 -0.00141 0.00192 -0.00112
K3 0.00358 -0.00511 0.00069

F1 moved by 0.00222 -0.01484 0.00000; energy -51448.477569
Li1 0.00089 0.00258 0.00258
Li2 0.00172 -0.00041 -0.00092
Li3 -0.00021 0.00132 0.00291
Li4 0.00036 0.00201 0.00265
Li5 -0.00120 -0.00039 0.00139
Li6 -0.00024 -0.00052 0.00147
Li7 -0.00086 0.00034 0.00088
Li8 0.00304 -0.00364 -0.00317
O1 0.00040 -0.00113 0.00025
O2 -0.00134 -0.00036 -0.00036
O3 -0.00011 0.00389 -0.00206
F1 0.00179 0.13241 0.01102
F2 -0.00059 -0.00133 0.00013
F3 0.00103 -0.00081 0.00095
F4 -0.00046 -0.00098 0.00098
F5 -0.00596 -0.00477 0.00169
F6 -0.00065 -0.00083 -0.00083
F7 -0.00093 -0.00209 0.00040
F8 -0.00039 0.00114 0.00131
F9 0.00046 -0.00067 0.00163
F10 -0.00117 -0.00158 0.00025
F11 -0.01313 -0.01783 -0.03354
F12 -0.00007 -0.00081 -0.00221
F13 0.00105 -0.00322 0.00155
F14 0.00025 -0.00092 0.00100
F15 0.00117 -0.00006 -0.00092
F16 0.00498 -0.00071 -0.00380
F17 -0.03637 -0.03730 0.01477
F18 -0.00045 -0.00035 0.00073
F19 0.00052 0.00024 -0.00151
F20 0.00100 -0.00153 -0.00265
F21 -0.00035 -0.00004 -0.00041
F22 0.00087 -0.00162 -0.00047
F23 -0.00032 0.00093 -0.00087
F24 0.00020 -0.00060 -0.00141
F25 -0.00099 0.00088 -0.00078
F26 -0.00019 -0.00157 -0.00136
F27 -0.00025 -0.00086 -0.00034
F28 0.00010 -0.00045 0.00047
F29 0.02479 0.00168 0.02500
F30 -0.00046 -0.00132 -0.00073
F31 0.00072 -0.00135 0.00051
F32 -0.00017 -0.00017 0.00053
F33 -0.00064 -0.00072 0.00040
F34 0.00039 0.00111 -0.00062
F35 0.01641 0.01066 -0.00460
F36 -0.00002 -0.00270 -0.00168
Na1 -0.00077 0.00233 0.00026
Na2 0.00041 0.00005 -0.00048
Na3 0.00137 -0.00001 -0.00011
Na4 -0.00014 0.00175 0.00043
Na5 0.00907 -0.02484 -0.00189
Na6 0.00271 0.00219 -0.00017
Na7 0.00000 0.00110 -0.00117
Si1 -0.00493 -0.06081 -0.00457
Si2 -0.00091 0.00213 0.00385
Si3 0.00115 0.00071 0.00008
Si4 0.00039 0.00758 -0.00225
Si5 0.00191 0.00520 -0.00219
Si6 -0.00349 0.00062 -0.00041
K1 0.00105 -0.00272 -0.00183
K2 0.00025 -0.00335 0.00007
K3 -0.00278 0.00259 0.00019

F1 moved by -0.00009 -0.00710 0.01321; energy -51448.477776
Li1 0.00160 0.00150 0.00034
Li2 0.00164 -0.00043 -0.00197
Li3 0.00009 0.00132 0.00166
Li4 -0.00150 -0.00076 -0.00142
Li5 -0.00105 -0.00116 -0.00041
Li6 -0.00046 -0.00133 -0.00007
Li7 -0.00029 -0.00096 -0.00055
Li8 0.00465 0.00034 -0.00413
O1 0.00092 -0.00053 -0.00046
O2 -0.00095 -0.00106 0.00039
O3 0.00371 0.00336 -0.00484
F1 -0.01808 0.05090 -0.09014
F2 -0.00050 0.00007 0.00014
F3 0.00198 -0.00234 0.00170
F4 -0.00030 -0.00087 0.00170
F5 -0.00253 -0.00141 -0.00041
F6 -0.00142 -0.00032 -0.00018
F7 -0.00069 -0.00059 -0.00016
F8 0.00010 0.00073 0.00299
F9 0.00044 -0.00099 0.00147
F10 -0.00118 -0.00149 0.00048
F11 0.00859 0.02131 0.01148
F12 -0.00006 0.00042 -0.00231
F13 0.00031 -0.00186 0.00028
F14 0.00010 -0.00098 -0.00019
F15 0.00078 -0.00093 0.00017
F16 -0.00169 0.00115 -0.00223
F17 -0.02930 -0.03564 0.00234
F18 -0.00068 -0.00139 0.00104
F19 0.00004 0.00137 0.00123
F20 0.00003 0.00096 -0.00065
F21 -0.00030 0.00050 0.00092
F22 0.00085 -0.00105 0.00101
F23 -0.00135 0.00062 0.00145
F24 0.00037 0.00011 -0.00016
F25 -0.00098 -0.00030 -0.00057
F26 -0.00003 -0.00048 -0.00089
F27 0.00012 -0.00012 -0.00104
F28 -0.00021 -0.00012 0.00112
F29 0.04497 -0.01295 0.03116
F30 -0.00002 -0.00070 0.00012
F31 0.00077 -0.00116 0.00053
F32 -0.00008 -0.00061 0.00096
F33 -0.00002 -0.00137 -0.00122
F34 0.00038 0.00063 0.00009
F35 -0.01740 0.00667 -0.00403
F36 -0.00004 -0.00134 -0.00180
Na1 -0.00041 0.00096 0.00047
Na2 0.00029 -0.00064 -0.00075
Na3 0.00136 0.00090 -0.00154
Na4 -0.00052 0.00066 -0.00008
Na5 0.00444 -0.01020 0.00306
Na6 0.00217 0.00154 0.00074
Na7 -0.00074 0.00230 -0.00165
Si1 0.00754 -0.02415 0.05188
Si2 -0.00077 0.00069 0.00208
Si3 0.00045 0.00346 -0.00166
Si4 0.00048 0.00427 -0.00153
Si5 -0.00096 0.00326 0.00273
Si6 -0.00368 0.00136 -0.00279
K1 0.00218 -0.00013 0.00029
K2 -0.00181 -0.00229 0.00092
K3 -0.00145 0.00140 0.00294

F1 moved by 0.00009 0.00710 -0.01321; energy -51448.477788
Li1 0.00111 0.00383 0.00175
Li2 0.00157 -0.00042 -0.00007
Li3 -0.00040 0.00145 0.00373
Li4 -0.00009 0.00198 0.00138
Li5 -0.00115 -0.00069 0.00094
Li6 -0.00034 -0.00009 0.00122
Li7 -0.00076 0.00044 0.00060
Li8 -0.00206 -0.00102 0.00299
O1 0.00118 0.00189 -0.00020
O2 -0.00156 0.00078 -0.00279
O3 0.00262 -0.00226 0.00399
F1 0.01675 -0.04977 0.08935
F2 -0.00031 0.00045 0.00054
F3 -0.00138 0.00088 -0.00192
F4 -0.00055 -0.00071 0.00014
F5 -0.00047 0.00069 0.00248
F6 -0.00056 -0.00184 0.00010
F7 -0.00061 0.00115 0.00085
F8 -0.00125 0.00147 -0.00327
F9 -0.00004 0.00065 0.00050
F10 -0.00128 -0.00010 -0.00070
F11 -0.00679 -0.02248 -0.01119
F12 -0.00066 -0.00090 -0.00104
F13 -0.00060 0.00082 0.00030
F14 0.00129 0.00101 0.00024
F15 0.00210 0.00144 -0.00359
F16 0.00076 -0.00217 0.00117
F17 0.02793 0.03617 -0.00152
F18 0.00029 0.00258 -0.00269
F19 0.00032 -0.00014 -0.00081
F20 0.00007 -0.00072 0.00023
F21 -0.00047 -0.00022 -0.00086
F22 0.00095 -0.00230 -0.00035
F23 0.00063 -0.00054 -0.00248
F24 0.00039 -0.00049 -0.00105
F25 0.00024 0.00126 -0.00271
F26 -0.00013 -0.00048 -0.00139
F27 0.00090 0.00015 0.00063
F28 -0.00019 0.00056 -0.00066
F29 -0.04397 0.01320 -0.02872
F30 -0.00028 -0.00170 0.00000
F31 0.00110 0.00058 -0.00105
F32 -0.00054 -0.00030 -0.00130
F33 -0.00006 -0.00013 0.00067
F34 -0.00012 -0.00178 0.00040
F35 0.01836 -0.00647 0.00554
F36 -0.00043 0.00131 0.00071
Na1 -0.00029 -0.00045 -0.00024
Na2 0.00034 -0.00117 -0.00017
Na3 0.00135 -0.00039 0.00275
Na4 -0.00058 0.00001 -0.00047
Na5 -0.00272 0.00873 -0.00386
Na6 -0.00049 -0.00100 -0.00143
Na7 0.00229 -0.00092 0.00242
Si1 -0.00997 0.02426 -0.05327
Si2 -0.00040 0.00584 -0.00140
Si3 0.00257 -0.00327 0.00669
Si4 0.00145 -0.00078 -0.00216
Si5 -0.00332 -0.00170 -0.00108
Si6 -0.00328 -0.00344 0.00732
K1 -0.00150 0.00049 -0.00108
K2 0.00065 0.00088 -0.00199
K3 0.00224 -0.00399 -0.00209

F2 moved by 0.01500 0.00001 0.00001; energy -51448.477009
Li1 0.00200 0.00288 0.00110
Li2 0.00102 -0.00100 -0.00065
Li3 -0.00026 0.00035 -0.00177
Li4 0.00009 0.00501 -0.00114
Li5 -0.00051 -0.00135 0.00107
Li6 -0.00272 -0.00148 0.00131
Li7 0.00641 0.00077 -0.00088
Li8 0.00141 -0.00018 -0.00067
O1 0.00775 0.00696 -0.00287
O2 -0.00063 0.00014 -0.00107
O3 0.00574 0.00150 0.00041
F1 -0.00045 0.00082 0.00002
F2 -0.20725 -0.09143 0.03057
F3 0.00087 -0.00090 0.00036
F4 -0.00023 -0.00040 0.00058
F5 -0.00111 -0.00038 0.00116
F6 0.00196 0.00319 -0.00060
F7 0.00224 -0.00070 0.00038
F8 -0.00075 0.00155 0.00002
F9 0.00070 -0.00012 0.00160
F10 -0.00311 0.01776 0.00875
F11 0.00023 -0.00119 0.00025
F12 0.00678 0.00517 -0.00021
F13 -0.00661 0.00689 -0.00499
F14 0.00350 -0.00105 0.00121
F15 0.00176 0.00048 -0.00171
F16 -0.00023 0.00105 0.00030
F17 -0.00135 -0.00096 0.00047
F18 -0.00045 0.00037 -0.00081
F19 -0.00267 0.00039 -0.00004
F20 -0.00040 0.00040 -0.00095
F21 0.00571 0.00056 -0.00767
F22 0.00204 -0.00209 0.00145
F23 -0.00169 -0.00038 0.00000
F24 0.00070 0.00042 -0.00140
F25 -0.00005 0.00051 -0.00135
F26 0.05709 0.00207 0.02628
F27 0.00143 0.00054 -0.00098
F28 -0.00062 0.00039 -0.00006
F29 -0.00024 0.00115 0.00063
F30 0.00298 -0.00215 -0.00097
F31 0.00122 -0.00045 -0.00195
F32 0.00073 0.00041 0.00088
F33 0.00105 0.00054 -0.00036
F34 0.00122 0.00068 0.00001
F35 0.00068 0.00032 0.00078
F36 0.03615 0.00153 -0.04005
Na1 0.00064 -0.00068 0.00229
Na2 -0.01010 0.00041 0.00031
Na3 0.00266 0.00257 0.00194
Na4 -0.00127 0.00031 -0.00006
Na5 0.00149 -0.00132 0.00004
Na6 -0.00240 0.00189 -0.00010
Na7 0.00016 -0.00111 0.00023
Si1 -0.00136 -0.00018 -0.00119
Si2 -0.00828 -0.00353 0.00075
Si3 -0.00021 -0.00062 0.00093
Si4 0.10632 0.04935 -0.01371
Si5 -0.01015 -0.00067 0.00224
Si6 -0.00316 -0.00134 0.00334
K1 0.00087 -0.00054 -0.00053
K2 -0.00100 -0.00117 -0.00062
K3 0.00358 -0.00188 -0.00231

F2 moved by -0.01500 -0.00001 -0.00001; energy -51448.477075
Li1 0.00072 0.00245 0.00102
Li2 0.00219 0.00016 -0.00139
Li3 -0.00001 0.00240 0.00714
Li4 -0.00159 -0.00382 0.00110
Li5 -0.00170 -0.00051 -0.00054
Li6 0.00193 0.00008 -0.00020
Li7 -0.00759 -0.00141 0.00110
Li8 0.00124 -0.00050 -0.00044
O1 -0.00570 -0.00556 0.00221
O2 -0.00188 -0.00042 -0.00134
O3 0.00060 -0.00041 -0.00123
F1 0.00059 0.00059 0.00012
F2 0.19567 0.08480 -0.02824
F3 -0.00023 -0.00059 -0.00056
F4 -0.00063 -0.00118 0.00126
F5 -0.00186 -0.00032 0.00089
F6 -0.00392 -0.00540 0.00056
F7 -0.00355 0.00130 0.00029
F8 -0.00041 0.00064 -0.00031
F9 -0.00030 -0.00024 0.00036
F10 0.00037 -0.01952 -0.00908
F11 0.00155 -0.00008 0.00029
F12 -0.00767 -0.00581 -0.00320
F13 0.00616 -0.00831 0.00587
F14 -0.00211 0.00112 -0.00117
F15 0.00114 0.00002 -0.00172
F16 -0.00071 -0.00210 -0.00135
F17 -0.00063 0.00081 0.00015
F18 0.00005 0.00080 -0.00086
F19 0.00302 0.00088 0.00041
F20 0.00049 -0.00017 0.00053
F21 -0.00651 -0.00029 0.00790
F22 -0.00025 -0.00125 -0.00077
F23 0.00095 0.00047 -0.00105
F24 0.00006 -0.00081 0.00020
F25 -0.00067 0.00046 -0.00195
F26 -0.05511 -0.00297 -0.02738
F27 -0.00041 -0.00051 0.00057
F28 0.00021 0.00005 0.00052
F29 -0.00010 -0.00059 0.00112
F30 -0.00328 -0.00028 0.00111
F31 0.00064 -0.00014 0.00141
F32 -0.00135 -0.00130 -0.00120
F33 -0.00113 -0.00203 -0.00019
F34 -0.00095 -0.00186 0.00049
F35 0.00062 -0.00006 0.00045
F36 -0.03572 -0.00154 0.03768
Na1 -0.00132 0.00117 -0.00208
Na2 0.01081 -0.00226 -0.00124
Na3 0.00003 -0.00207 -0.00075
Na4 0.00016 0.00036 -0.00049
Na5 0.00018 0.00005 -0.00070
Na6 0.00409 -0.00135 -0.00056
Na7 0.00142 0.00252 0.00053
Si1 -0.00102 0.00017 -0.00008
Si2 0.00708 0.01021 -0.00012
Si3 0.00319 0.00080 0.00410
Si4 -0.09597 -0.03803 0.00809
Si5 0.00589 0.00217 -0.00057
Si6 -0.00377 -0.00072 0.00122
K1 -0.00008 0.00098 -0.00062
K2 -0.00021 -0.00025 -0.00045
K3 -0.00281 -0.00072 0.00319

F2 moved by -0.00222 0.01484 0.00000; energy -51448.477545
Li1 0.00157 0.00335 0.00270
Li2 0.00124 -0.00136 -0.00047
Li3 -0.00130 0.00368 0.00174
Li4 0.00401 -0.00151 0.00223
Li5 -0.00132 -0.00177 0.00213
Li6 -0.00080 -0.00043 0.00154
Li7 0.00129 0.00966 -0.00587
Li8 0.00141 -0.00046 -0.00146
O1 0.00740 0.00016 -0.00205
O2 -0.00078 0.00071 -0.00042
O3 0.00343 0.00201 0.00042
F1 0.00009 0.00226 0.00070
F2 -0.05948 -0.14558 0.02018
F3 0.00064 -0.00069 0.00081
F4 -0.00034 0.00017 0.00061
F5 -0.00187 0.00006 0.00041
F6 0.00307 0.00278 -0.00043
F7 -0.00021 -0.00146 -0.00052
F8 -0.00064 0.00250 0.00066
F9 0.00063 -0.00031 0.00170
F10 0.02248 0.04058 0.02552
F11 -0.00174 0.00415 0.00289
F12 0.00291 0.00052 -0.00060
F13 0.01246 0.03394 -0.03189
F14 0.00000 0.00067 -0.00047
F15 0.00151 0.00067 -0.00146
F16 -0.00015 0.00090 0.00022
F17 -0.00160 0.00034 0.00137
F18 -0.00024 0.00091 -0.00008
F19 -0.00103 0.00267 -0.00533
F20 0.00008 0.00054 -0.00260
F21 0.00017 -0.00284 -0.00060
F22 0.00090 -0.00212 -0.00024
F23 -0.00043 -0.00137 0.00035
F24 0.00070 0.00013 -0.00173
F25 -0.00034 0.00046 -0.00095
F26 -0.00825 -0.01233 -0.00473
F27 0.00115 0.00019 -0.00122
F28 -0.00047 0.00063 0.00011
F29 -0.00054 0.00356 0.00036
F30 0.00059 -0.00119 -0.00046
F31 0.00094 -0.00037 -0.00019
F32 0.00045 -0.00018 0.00093
F33 0.00008 0.00093 -0.00049
F34 0.00101 0.00157 -0.00021
F35 0.00050 0.00119 0.00104
F36 -0.00568 -0.01136 0.00580
Na1 -0.00130 0.00182 0.00244
Na2 0.00019 0.00197 -0.00086
Na3 0.00318 0.00086 -0.00206
Na4 -0.00060 0.00060 0.00052
Na5 0.00166 -0.00363 0.00133
Na6 0.00063 0.00111 -0.00114
Na7 -0.00093 -0.00262 0.00017
Si1 0.00110 -0.00628 -0.00406
Si2 -0.00562 -0.00135 -0.00094
Si3 0.00041 -0.00052 0.00010
Si4 0.02457 0.07854 -0.00855
Si5 -0.00371 -0.00037 0.00413
Si6 -0.00353 -0.00326 0.00103
K1 0.00075 -0.00244 -0.00051
K2 -0.00076 -0.00152 -0.00060
K3 0.00036 0.00062 -0.00094

F2 moved by 0.00222 -0.01484 0.00000; energy -51448.477552
Li1 0.00113 0.00196 -0.00060
Li2 0.00197 0.00052 -0.00158
Li3 0.00098 -0.00088 0.00369
Li4 -0.00570 0.00269 -0.00234
Li5 -0.00087 -0.00007 -0.00162
Li6 0.00001 -0.00101 -0.00040
Li7 -0.00258 -0.01041 0.00637
Li8 0.00123 -0.00022 0.00036
O1 -0.00530 0.00114 0.00140
O2 -0.00171 -0.00099 -0.00197
O3 0.00297 -0.00088 -0.00124
F1 0.00005 -0.00087 -0.00058
F2 0.05501 0.14219 -0.01919
F3 -0.00001 -0.00080 -0.00102
F4 -0.00051 -0.00175 0.00124
F5 -0.00113 -0.00078 0.00167
F6 -0.00513 -0.00501 0.00038
F7 -0.00109 0.00202 0.00122
F8 -0.00052 -0.00030 -0.00093
F9 -0.00023 -0.00004 0.00027
F10 -0.02417 -0.04100 -0.02484
F11 0.00361 -0.00557 -0.00243
F12 -0.00366 -0.00096 -0.00277
F13 -0.01236 -0.03405 0.03143
F14 0.00139 -0.00065 0.00052
F15 0.00139 -0.00017 -0.00197
F16 -0.00080 -0.00194 -0.00127
F17 -0.00037 -0.00046 -0.00077
F18 -0.00015 0.00026 -0.00159
F19 0.00141 -0.00144 0.00585
F20 0.00001 -0.00031 0.00218
F21 -0.00090 0.00317 0.00062
F22 0.00091 -0.00120 0.00088
F23 -0.00030 0.00145 -0.00139
F24 0.00004 -0.00052 0.00053
F25 -0.00038 0.00051 -0.00234
F26 0.00760 0.01148 0.00224
F27 -0.00012 -0.00018 0.00082
F28 0.00007 -0.00020 0.00036
F29 0.00022 -0.00301 0.00138
F30 -0.00090 -0.00118 0.00061
F31 0.00092 -0.00022 -0.00030
F32 -0.00106 -0.00074 -0.00128
F33 -0.00016 -0.00245 -0.00006
F34 -0.00076 -0.00274 0.00071
F35 0.00080 -0.00092 0.00018
F36 0.00477 0.01143 -0.00651
Na1 0.00059 -0.00129 -0.00224
Na2 0.00044 -0.00380 -0.00006
Na3 -0.00046 -0.00032 0.00327
Na4 -0.00051 0.00007 -0.00109
Na5 0.00002 0.00235 -0.00198
Na6 0.00107 -0.00061 0.00045
Na7 0.00247 0.00401 0.00059
Si1 -0.00359 0.00629 0.00289
Si2 0.00449 0.00788 0.00161
Si3 0.00256 0.00074 0.00493
Si4 -0.01885 -0.07302 0.00413
Si5 -0.00058 0.00198 -0.00252
Si6 -0.00343 0.00119 0.00347
K1 0.00007 0.00291 -0.00064
K2 -0.00045 0.00011 -0.00045
K3 0.00042 -0.00331 0.00173

F2 moved by -0.00009 -0.00710 0.01321; energy -51448.477421
Li1 0.00083 0.00286 -0.00187
Li2 0.00193 0.00050 -0.00151
Li3 -0.00094 -0.00047 0.00184
Li4 -0.00513 0.00362 0.00052
Li5 -0.00078 0.00072 -0.00229
Li6 0.00072 0.00055 -0.00070
Li7 -0.00751 -0.01383 0.02262
Li8 0.00129 -0.00115 -0.00153
O1 -0.00379 -0.00060 -0.00363
O2 -0.00144 -0.00016 -0.00064
O3 0.00242 0.00014 -0.00185
F1 0.00007 0.00013 -0.00034
F2 0.06723 0.09675 -0.11917
F3 0.00019 -0.00018 0.00049
F4 -0.00055 -0.00190 0.00178
F5 -0.00111 -0.00109 0.00140
F6 -0.00495 -0.00512 -0.00141
F7 -0.00117 0.00014 0.00029
F8 -0.00053 0.00072 -0.00015
F9 0.00039 0.00042 0.00199
F10 -0.00163 0.00311 -0.01099
F11 0.00229 -0.00280 -0.00243
F12 -0.00172 0.00020 -0.00431
F13 -0.01297 -0.04661 0.02829
F14 0.00036 -0.00031 -0.00105
F15 0.00135 0.00021 -0.00145
F16 -0.00032 -0.00112 -0.00208
F17 -0.00131 0.00122 -0.00016
F18 -0.00005 0.00122 -0.00047
F19 0.00213 -0.00409 0.00633
F20 0.00003 -0.00103 0.00320
F21 -0.00637 0.00093 0.00478
F22 0.00097 -0.00174 0.00180
F23 0.00026 0.00156 0.00137
F24 -0.00002 -0.00127 0.00081
F25 -0.00033 0.00093 -0.00127
F26 0.02340 0.00662 -0.00206
F27 -0.00035 -0.00076 0.00049
F28 -0.00009 -0.00016 0.00135
F29 -0.00005 -0.00167 0.00082
F30 -0.00050 -0.00206 -0.00083
F31 0.00080 -0.00001 0.00206
F32 -0.00040 0.00049 0.00000
F33 -0.00025 -0.00210 -0.00047
F34 -0.00065 -0.00224 -0.00003
F35 0.00044 -0.00017 0.00094
F36 -0.03691 0.00456 0.02037
Na1 0.00069 0.00075 -0.00450
Na2 0.00200 -0.00307 0.00241
Na3 0.00145 -0.00271 -0.00022
Na4 -0.00046 0.00068 -0.00184
Na5 -0.00009 0.00262 -0.00209
Na6 0.00254 -0.00157 -0.00062
Na7 0.00117 0.00179 0.00149
Si1 -0.00169 0.00179 0.00216
Si2 0.00364 0.00642 0.00591
Si3 0.00161 -0.00147 0.00094
Si4 -0.02172 -0.04249 0.05214
Si5 -0.00005 0.00374 0.00084
Si6 -0.00353 -0.00040 -0.00042
K1 0.00020 0.00187 0.00007
K2 -0.00059 -0.00035 -0.00138
K3 -0.00057 -0.00248 0.00426

F2 moved by 0.00009 0.00710 -0.01321; energy -51448.477416
Li1 0.00186 0.00245 0.00395
Li2 0.00128 -0.00133 -0.00053
Li3 0.00061 0.00322 0.00361
Li4 0.00345 -0.00244 -0.00056
Li5 -0.00140 -0.00254 0.00279
Li6 -0.00148 -0.00197 0.00184
Li7 0.00533 0.01172 -0.02030
Li8 0.00135 0.00045 0.00042
O1 0.00585 0.00191 0.00304
O2 -0.00106 -0.00014 -0.00177
O3 0.00398 0.00099 0.00104
F1 0.00007 0.00128 0.00047
F2 -0.07023 -0.09735 0.11904
F3 0.00044 -0.00130 -0.00070
F4 -0.00029 0.00031 0.00007
F5 -0.00189 0.00038 0.00068
F6 0.00290 0.00288 0.00132
F7 -0.00013 0.00043 0.00042
F8 -0.00062 0.00147 -0.00014
F9 0.00001 -0.00077 -0.00003
F10 -0.00104 -0.00524 0.01050
F11 -0.00048 0.00149 0.00292
F12 0.00102 -0.00064 0.00093
F13 0.01314 0.04736 -0.02867
F14 0.00104 0.00034 0.00111
F15 0.00154 0.00028 -0.00198
F16 -0.00063 0.00009 0.00103
F17 -0.00067 -0.00135 0.00078
F18 -0.00035 -0.00004 -0.00120
F19 -0.00171 0.00522 -0.00576
F20 0.00006 0.00126 -0.00362
F21 0.00549 -0.00061 -0.00465
F22 0.00083 -0.00159 -0.00114
F23 -0.00098 -0.00144 -0.00239
F24 0.00076 0.00087 -0.00201
F25 -0.00039 0.00005 -0.00202
F26 -0.02374 -0.00743 -0.00055
F27 0.00138 0.00077 -0.00088
F28 -0.00030 0.00058 -0.00089
F29 -0.00028 0.00223 0.00093
F30 0.00018 -0.00033 0.00096
F31 0.00107 -0.00058 -0.00258
F32 -0.00023 -0.00140 -0.00035
F33 0.00017 0.00059 -0.00007
F34 0.00091 0.00105 0.00053
F35 0.00086 0.00045 0.00029
F36 0.03713 -0.00481 -0.02161
Na1 -0.00141 -0.00022 0.00472
Na2 -0.00134 0.00123 -0.00332
Na3 0.00125 0.00319 0.00144
Na4 -0.00064 0.00000 0.00127
Na5 0.00178 -0.00392 0.00143
Na6 -0.00085 0.00209 -0.00007
Na7 0.00039 -0.00036 -0.00074
Si1 -0.00075 -0.00182 -0.00340
Si2 -0.00478 0.00012 -0.00520
Si3 0.00137 0.00168 0.00411
Si4 0.02640 0.04778 -0.05578
Si5 -0.00423 -0.00215 0.00073
Si6 -0.00344 -0.00162 0.00496
K1 0.00061 -0.00140 -0.00121
K2 -0.00062 -0.00106 0.00031
K3 0.00136 -0.00025 -0.00347

F3 moved by 0.01500 0.00001 0.00001; energy -51448.477048
Li1 0.00064 0.00291 0.00104
Li2 0.00164 0.00080 -0.00180
Li3 -0.00283 -0.00212 0.00240
Li4 -0.00110 0.00044 -0.00021
Li5 -0.00060 -0.00070 0.00027
Li6 0.00036 0.00010 0.00056
Li7 -0.00087 0.00029 0.00034
Li8 -0.00768 -0.00179 -0.00134
O1 0.00158 0.00092 0.00056
O2 0.00573 -0.00499 0.00129
O3 0.00406 0.00078 -0.00061
F1 0.00158 0.00020 0.00173
F2 0.00014 0.00067 0.00043
F3 -0.19921 0.06583 -0.04354
F4 0.00067 -0.00167 0.00101
F5 -0.00188 -0.00082 0.00119
F6 -0.00125 -0.00137 0.00001
F7 -0.00057 -0.00026 -0.00011
F8 0.00094 0.00168 -0.00047
F9 0.00454 -0.02575 -0.00610
F10 0.00006 -0.00067 -0.00027
F11 0.00131 -0.00056 0.00089
F12 -0.00084 -0.00009 -0.00187
F13 0.00010 -0.00043 0.00037
F14 0.00020 -0.00007 0.00001
F15 -0.00593 -0.00332 0.00227
F16 -0.00122 -0.00055 -0.00003
F17 0.00181 -0.00021 0.00112
F18 0.01032 0.00659 -0.00253
F19 0.00045 0.00043 0.00019
F20 0.00016 -0.00025 -0.00013
F21 -0.00133 -0.00158 -0.00161
F22 0.00062 -0.00086 0.00013
F23 0.00376 -0.00028 -0.00081
F24 0.00009 -0.00133 -0.00029
F25 0.06204 -0.00109 -0.01654
F26 0.00051 -0.00004 -0.00062
F27 0.00060 -0.00022 -0.00007
F28 0.00023 0.00142 -0.00002
F29 0.00047 -0.00002 0.00127
F30 -0.00029 -0.00139 0.00006
F31 0.00317 -0.00022 0.00015
F32 0.02288 0.00671 0.03466
F33 -0.00018 -0.00094 -0.00008
F34 -0.00004 -0.00122 0.00086
F35 0.00204 0.00034 -0.00001
F36 0.00031 0.00043 -0.00024
Na1 -0.00075 -0.00010 -0.00002
Na2 0.00129 -0.00156 -0.00055
Na3 0.00213 0.00047 0.00364
Na4 -0.00104 0.00199 -0.00005
Na5 0.00057 -0.00001 -0.00062
Na6 -0.00069 0.00113 0.00206
Na7 -0.00026 0.00142 -0.00087
Si1 -0.00550 0.00045 -0.00224
Si2 0.00047 0.00367 -0.00004
Si3 0.10607 -0.03763 0.02802
Si4 -0.00112 0.00073 -0.00252
Si5 -0.00149 0.00180 0.00030
Si6 -0.01406 -0.00536 0.00383
K1 0.00097 0.00042 -0.00100
K2 0.00363 0.00020 -0.00137
K3 0.00250 -0.00327 -0.00209

F3 moved by -0.01500 -0.00001 -0.00001; energy -51448.476985
Li1 0.00206 0.00244 0.00106
Li2 0.00153 -0.00163 -0.00024
Li3 0.00248 0.00489 0.00300
Li4 -0.00050 0.00076 0.00014
Li5 -0.00158 -0.00114 0.00026
Li6 -0.00116 -0.00152 0.00057
Li7 -0.00018 -0.00082 -0.00029
Li8 0.01029 0.00115 0.00021
O1 0.00054 0.00045 -0.00122
O2 -0.00813 0.00474 -0.00372
O3 0.00237 0.00034 -0.00017
F1 -0.00145 0.00119 -0.00158
F2 -0.00095 -0.00015 0.00025
F3 0.21058 -0.07385 0.04811
F4 -0.00150 0.00011 0.00083
F5 -0.00111 0.00012 0.00087
F6 -0.00072 -0.00080 -0.00008
F7 -0.00072 0.00083 0.00079
F8 -0.00210 0.00053 0.00017
F9 -0.00390 0.02548 0.00806
F10 -0.00251 -0.00091 0.00003
F11 0.00049 -0.00075 -0.00036
F12 0.00014 -0.00039 -0.00148
F13 -0.00039 -0.00062 0.00021
F14 0.00120 0.00011 0.00004
F15 0.00895 0.00341 -0.00528
F16 0.00028 -0.00048 -0.00102
F17 -0.00378 0.00006 -0.00045
F18 -0.01047 -0.00523 0.00078
F19 -0.00009 0.00080 0.00024
F20 -0.00007 0.00048 -0.00029
F21 0.00054 0.00187 0.00168
F22 0.00121 -0.00247 0.00054
F23 -0.00446 0.00033 -0.00024
F24 0.00067 0.00093 -0.00092
F25 -0.06537 0.00215 0.01400
F26 -0.00066 -0.00092 -0.00166
F27 0.00043 0.00024 -0.00034
F28 -0.00065 -0.00096 0.00047
F29 -0.00080 0.00058 0.00048
F30 0.00000 -0.00101 0.00007
F31 -0.00128 -0.00033 -0.00066
F32 -0.02378 -0.00777 -0.03586
F33 0.00011 -0.00055 -0.00047
F34 0.00032 0.00004 -0.00035
F35 -0.00073 -0.00009 0.00125
F36 -0.00078 -0.00045 -0.00084
Na1 0.00005 0.00059 0.00024
Na2 -0.00066 -0.00026 -0.00038
Na3 0.00090 -0.00007 -0.00270
Na4 -0.00008 -0.00130 -0.00051
Na5 0.00111 -0.00126 -0.00003
Na6 0.00234 -0.00063 -0.00277
Na7 0.00179 -0.00004 0.00163
Si1 0.00305 -0.00043 0.00092
Si2 -0.00172 0.00288 0.00067
Si3 -0.11186 0.04481 -0.02779
Si4 0.00304 0.00274 -0.00116
Si5 -0.00283 -0.00026 0.00134
Si6 0.00705 0.00314 0.00076
K1 -0.00014 0.00004 -0.00016
K2 -0.00486 -0.00168 0.00036
K3 -0.00163 0.00066 0.00300

F3 moved by -0.00222 0.01484 0.00000; energy -51448.477344
Li1 0.00104 0.00131 0.00101
Li2 0.00342 -0.00326 0.00046
Li3 -0.00069 0.00208 0.00154
Li4 -0.00077 0.00012 -0.00004
Li5 -0.00176 -0.00316 0.00042
Li6 -0.00053 -0.00355 -0.00003
Li7 0.00010 -0.00142 -0.00074
Li8 0.00452 0.00163 -0.00024
O1 0.00069 0.00074 0.00005
O2 -0.00848 -0.00034 -0.00355
O3 0.00269 0.00011 -0.00116
F1 -0.00157 0.00063 -0.00206
F2 -0.00063 0.00024 0.00097
F3 0.10315 -0.14785 0.03651
F4 -0.00065 0.00070 0.00053
F5 -0.00132 0.00109 0.00056
F6 -0.00094 -0.00045 -0.00034
F7 -0.00124 0.00187 0.00156
F8 -0.00118 0.00085 -0.00093
F9 -0.02965 0.04896 0.01827
F10 -0.00160 -0.00109 0.00050
F11 0.00095 -0.00099 -0.00052
F12 -0.00041 -0.00072 -0.00107
F13 -0.00006 -0.00038 0.00068
F14 0.00074 -0.00005 -0.00003
F15 -0.00561 0.02599 -0.03678
F16 0.00006 -0.00113 -0.00210
F17 -0.00189 -0.00115 -0.00021
F18 -0.00190 -0.00338 -0.00017
F19 0.00024 0.00176 0.00028
F20 0.00021 0.00175 -0.00016
F21 -0.00078 0.00280 0.00298
F22 0.00217 0.00014 0.00129
F23 -0.00235 0.00016 -0.00003
F24 0.00013 0.00299 -0.00108
F25 -0.01033 -0.01011 0.00056
F26 0.00006 -0.00059 -0.00047
F27 0.00044 0.00106 -0.00027
F28 0.00111 0.00029 0.00002
F29 -0.00052 0.00075 -0.00025
F30 -0.00031 -0.00047 0.00027
F31 -0.00066 -0.00034 -0.00006
F32 0.00546 -0.01051 0.00489
F33 -0.00005 -0.00015 -0.00127
F34 -0.00010 0.00091 -0.00142
F35 0.00072 -0.00034 -0.00012
F36 -0.00041 0.00010 0.00016
Na1 -0.00064 -0.00073 -0.00056
Na2 -0.00010 -0.00083 -0.00189
Na3 0.00278 0.00411 -0.00239
Na4 0.00086 -0.00345 -0.00091
Na5 0.00110 -0.00175 0.00020
Na6 0.00248 0.00132 -0.00234
Na7 0.00134 0.00133 0.00158
Si1 0.00100 0.00143 0.00268
Si2 -0.00092 0.00262 0.00217
Si3 -0.05529 0.08691 -0.02130
Si4 0.00133 0.00195 -0.00365
Si5 -0.00181 -0.00204 0.00112
Si6 0.00008 0.00041 0.00249
K1 -0.00035 -0.00040 0.00191
K2 -0.00254 -0.00099 0.00179
K3 -0.00095 0.00264 0.00073

F3 moved by 0.00222 -0.01484 0.00000; energy -51448.477399
Li1 0.00168 0.00402 0.00110
Li2 -0.00021 0.00243 -0.00249
Li3 0.00035 0.00062 0.00387
Li4 -0.00083 0.00108 -0.00002
Li5 -0.00045 0.00132 0.00011
Li6 -0.00026 0.00215 0.00119
Li7 -0.00117 0.00089 0.00080
Li8 -0.00194 -0.00237 -0.00087
O1 0.00141 0.00062 -0.00067
O2 0.00598 -0.00001 0.00115
O3 0.00370 0.00102 0.00034
F1 0.00174 0.00079 0.00222
F2 -0.00017 0.00029 -0.00029
F3 -0.09562 0.14101 -0.03378
F4 -0.00020 -0.00230 0.00131
F5 -0.00167 -0.00180 0.00152
F6 -0.00104 -0.00171 0.00026
F7 -0.00007 -0.00129 -0.00086
F8 0.00002 0.00134 0.00066
F9 0.02891 -0.04750 -0.01556
F10 -0.00085 -0.00049 -0.00071
F11 0.00086 -0.00031 0.00103
F12 -0.00030 0.00025 -0.00229
F13 -0.00022 -0.00067 -0.00009
F14 0.00066 0.00008 0.00010
F15 0.00839 -0.02499 0.03239
F16 -0.00100 0.00011 0.00107
F17 -0.00008 0.00104 0.00081
F18 0.00146 0.00453 -0.00148
F19 0.00012 -0.00053 0.00015
F20 -0.00011 -0.00153 -0.00027
F21 0.00003 -0.00253 -0.00298
F22 -0.00039 -0.00348 -0.00065
F23 0.00165 -0.00004 -0.00101
F24 0.00063 -0.00338 -0.00014
F25 0.01014 0.01099 -0.00399
F26 -0.00022 -0.00035 -0.00180
F27 0.00058 -0.00105 -0.00013
F28 -0.00152 0.00012 0.00044
F29 0.00019 -0.00018 0.00201
F30 0.00002 -0.00193 -0.00015
F31 0.00250 -0.00026 -0.00048
F32 -0.00567 0.00980 -0.00476
F33 -0.00003 -0.00136 0.00075
F34 0.00036 -0.00208 0.00192
F35 0.00058 0.00062 0.00135
F36 -0.00006 -0.00012 -0.00125
Na1 -0.00006 0.00124 0.00079
Na2 0.00074 -0.00100 0.00096
Na3 0.00002 -0.00368 0.00353
Na4 -0.00195 0.00412 0.00036
Na5 0.00056 0.00047 -0.00086
Na6 -0.00080 -0.00076 0.00167
Na7 0.00020 0.00007 -0.00084
Si1 -0.00346 -0.00149 -0.00393
Si2 -0.00029 0.00392 -0.00151
Si3 0.05171 -0.08342 0.02319
Si4 0.00059 0.00152 -0.00006
Si5 -0.00248 0.00362 0.00046
Si6 -0.00702 -0.00238 0.00204
K1 0.00116 0.00086 -0.00306
K2 0.00129 -0.00060 -0.00276
K3 0.00178 -0.00524 0.00023

F3 moved by -0.00009 -0.00710 0.01321; energy -51448.477493
Li1 0.00149 0.00324 0.00165
Li2 -0.00074 0.00289 -0.00146
Li3 -0.00187 -0.00180 0.00421
Li4 -0.00089 0.00053 -0.00066
Li5 -0.00061 0.00071 0.00076
Li6 -0.00056 0.00014 0.00116
Li7 -0.00052 -0.00024 -0.00026
Li8 0.00016 -0.00084 0.00108
O1 0.00132 0.00095 0.00139
O2 0.00604 -0.00228 -0.00351
O3 0.00351 0.00052 0.00147
F1 0.00197 0.00002 0.00239
F2 0.00008 0.00112 0.00110
F3 -0.06919 0.08649 -0.11376
F4 -0.00013 -0.00224 0.00075
F5 -0.00174 -0.00156 0.00205
F6 -0.00083 -0.00144 0.00122
F7 -0.00070 0.00032 0.00062
F8 -0.00047 0.00078 0.00011
F9 0.00571 -0.00538 -0.01147
F10 -0.00094 0.00008 0.00091
F11 0.00094 -0.00060 0.00179
F12 -0.00085 0.00022 -0.00069
F13 0.00011 -0.00036 0.00085
F14 0.00115 0.00007 0.00189
F15 0.01308 -0.04271 0.03550
F16 -0.00161 -0.00049 0.00264
F17 0.00033 0.00007 0.00120
F18 -0.00035 0.00260 -0.00299
F19 0.00009 0.00012 0.00029
F20 0.00003 -0.00084 -0.00068
F21 -0.00065 0.00087 -0.00095
F22 0.00028 -0.00196 -0.00149
F23 0.00061 0.00029 -0.00222
F24 0.00066 -0.00217 -0.00105
F25 -0.01665 0.00612 -0.00803
F26 0.00029 0.00026 -0.00052
F27 0.00043 -0.00079 0.00034
F28 -0.00111 0.00000 -0.00068
F29 0.00023 -0.00088 0.00251
F30 -0.00015 -0.00137 0.00083
F31 0.00133 -0.00028 -0.00200
F32 0.03028 0.01159 0.02183
F33 0.00002 -0.00178 0.00126
F34 0.00044 -0.00273 0.00276
F35 0.00054 -0.00014 0.00117
F36 0.00018 0.00097 0.00017
Na1 -0.00047 0.00030 0.00069
Na2 0.00071 -0.00229 -0.00150
Na3 0.00021 -0.00188 0.00693
Na4 -0.00088 0.00162 0.00056
Na5 0.00058 0.00052 -0.00088
Na6 0.00092 -0.00122 -0.00009
Na7 -0.00047 0.00137 -0.00184
Si1 -0.00377 0.00085 -0.00540
Si2 0.00055 0.00438 -0.00559
Si3 0.03798 -0.05184 0.07133
Si4 -0.00023 -0.00071 -0.00457
Si5 -0.00218 0.00260 -0.00302
Si6 -0.00596 -0.00046 0.00558
K1 0.00141 0.00194 -0.00422
K2 0.00072 0.00102 -0.00050
K3 0.00003 -0.00414 -0.00093

F3 moved by 0.00009 0.00710 -0.01321; energy -51448.477463
Li1 0.00122 0.00208 0.00046
Li2 0.00397 -0.00375 -0.00060
Li3 0.00154 0.00454 0.00117
Li4 -0.00071 0.00067 0.00059
Li5 -0.00159 -0.00255 -0.00025
Li6 -0.00024 -0.00157 -0.00001
Li7 -0.00053 -0.00030 0.00030
Li8 0.00242 0.00012 -0.00217
O1 0.00078 0.00040 -0.00203
O2 -0.00854 0.00196 0.00117
O3 0.00288 0.00062 -0.00228
F1 -0.00179 0.00138 -0.00223
F2 -0.00088 -0.00059 -0.00041
F3 0.07527 -0.09169 0.11675
F4 -0.00071 0.00064 0.00110
F5 -0.00125 0.00084 0.00002
F6 -0.00115 -0.00071 -0.00128
F7 -0.00059 0.00024 0.00007
F8 -0.00068 0.00142 -0.00037
F9 -0.00510 0.00454 0.01338
F10 -0.00152 -0.00166 -0.00112
F11 0.00088 -0.00069 -0.00127
F12 0.00014 -0.00067 -0.00266
F13 -0.00040 -0.00069 -0.00026
F14 0.00025 -0.00005 -0.00184
F15 -0.01059 0.04497 -0.04038
F16 0.00064 -0.00053 -0.00364
F17 -0.00228 -0.00019 -0.00059
F18 -0.00008 -0.00144 0.00134
F19 0.00027 0.00112 0.00015
F20 0.00007 0.00106 0.00025
F21 -0.00012 -0.00055 0.00102
F22 0.00152 -0.00137 0.00213
F23 -0.00134 -0.00018 0.00118
F24 0.00009 0.00178 -0.00015
F25 0.01640 -0.00504 0.00445
F26 -0.00045 -0.00121 -0.00175
F27 0.00060 0.00079 -0.00074
F28 0.00071 0.00042 0.00115
F29 -0.00055 0.00144 -0.00075
F30 -0.00014 -0.00102 -0.00069
F31 0.00055 -0.00032 0.00148
F32 -0.03143 -0.01281 -0.02236
F33 -0.00010 0.00026 -0.00180
F34 -0.00019 0.00157 -0.00225
F35 0.00076 0.00042 0.00005
F36 -0.00065 -0.00099 -0.00125
Na1 -0.00023 0.00021 -0.00046
Na2 -0.00008 0.00046 0.00056
Na3 0.00270 0.00227 -0.00585
Na4 -0.00024 -0.00090 -0.00111
Na5 0.00109 -0.00179 0.00023
Na6 0.00074 0.00175 -0.00055
Na7 0.00202 0.00003 0.00258
Si1 0.00128 -0.00089 0.00415
Si2 -0.00173 0.00212 0.00620
Si3 -0.04027 0.05507 -0.06778
Si4 0.00216 0.00417 0.00086
Si5 -0.00212 -0.00099 0.00464
Si6 -0.00101 -0.00154 -0.00109
K1 -0.00061 -0.00148 0.00307
K2 -0.00200 -0.00264 -0.00041
K3 0.00082 0.00153 0.00193

F4 moved by 0.01500 0.00001 0.00001; energy -51448.477583
Li1 0.00207 0.00444 0.00135
Li2 0.01021 -0.00264 -0.00013
Li3 0.00066 0.00160 0.00295
Li4 0.00128 0.00189 -0.00119
Li5 -0.00803 0.00287 -0.00031
Li6 -0.00114 -0.00495 0.00149
Li7 -0.00193 -0.00033 -0.00003
Li8 0.00222 -0.00082 -0.00036
O1 0.00048 0.00046 -0.00037
O2 0.00522 -0.03633 -0.00085
O3 0.00180 0.00024 -0.00173
F1 0.00029 0.00077 0.00025
F2 -0.00020 0.00038 0.00026
F3 0.00140 -0.00081 0.00019
F4 -0.12888 -0.03894 0.02096
F5 -0.00141 -0.00025 0.00158
F6 0.00032 -0.00068 -0.00059
F7 -0.00086 0.00027 0.00063
F8 0.00426 0.02394 0.01425
F9 0.00167 -0.00048 0.00211
F10 -0.00174 -0.00023 0.00008
F11 0.00060 -0.00075 0.00076
F12 -0.00003 0.00011 -0.00244
F13 -0.00026 -0.00050 -0.00006
F14 0.00094 0.00011 0.00023
F15 0.00458 0.00007 -0.00189
F16 0.00003 -0.00049 -0.00119
F17 -0.00134 0.00033 -0.00013
F18 -0.00276 0.00440 -0.00165
F19 0.00367 -0.00374 0.00200
F20 0.00173 -0.00175 -0.00100
F21 0.00036 0.00099 -0.00028
F22 -0.00070 -0.00032 0.00057
F23 -0.00083 0.00008 -0.00055
F24 0.01741 0.00501 0.00053
F25 -0.00061 -0.00070 0.00021
F26 -0.00069 -0.00031 -0.00140
F27 -0.00021 -0.00015 0.00000
F28 0.04770 0.02353 -0.02107
F29 -0.00057 -0.00025 0.00161
F30 0.00024 0.00080 -0.00404
F31 -0.00885 0.00239 -0.00457
F32 0.00120 -0.00277 -0.00089
F33 0.00000 -0.00101 -0.00032
F34 0.00128 -0.00029 -0.00318
F35 0.00031 -0.00002 0.00066
F36 -0.00041 -0.00009 -0.00117
Na1 0.00018 0.00148 0.00386
Na2 0.00027 -0.00133 -0.00011
Na3 0.00063 -0.00094 0.00054
Na4 -0.00054 0.00061 -0.00548
Na5 0.00050 -0.00049 -0.00032
Na6 0.00151 -0.00001 -0.00006
Na7 0.00278 0.00109 0.00095
Si1 0.00035 0.00050 -0.00087
Si2 -0.00211 0.00200 0.00542
Si3 -0.00737 0.00348 -0.00151
Si4 0.00190 0.00151 -0.00120
Si5 -0.00174 0.00101 0.00012
Si6 0.05576 0.01827 -0.00104
K1 -0.00176 0.00044 -0.00177
K2 -0.00061 -0.00090 -0.00087
K3 -0.00033 -0.00176 0.00108

F4 moved by -0.01500 -0.00001 -0.00001; energy -51448.477596
Li1 0.00063 0.00089 0.00076
Li2 -0.00539 0.00136 -0.00247
Li3 -0.00098 0.00115 0.00244
Li4 -0.00288 -0.00068 0.00111
Li5 0.00580 -0.00474 0.00083
Li6 0.00034 0.00346 -0.00033
Li7 0.00087 -0.00022 0.00009
Li8 0.00042 0.00012 -0.00075
O1 0.00162 0.00090 -0.00028
O2 -0.00813 0.03596 -0.00165
O3 0.00458 0.00088 0.00090
F1 -0.00014 0.00063 -0.00012
F2 -0.00060 0.00015 0.00042
F3 -0.00077 -0.00067 -0.00040
F4 0.12789 0.04026 -0.01907
F5 -0.00159 -0.00046 0.00050
F6 -0.00229 -0.00148 0.00049
F7 -0.00045 0.00030 0.00006
F8 -0.00526 -0.02194 -0.01468
F9 -0.00131 0.00009 -0.00017
F10 -0.00072 -0.00135 -0.00029
F11 0.00121 -0.00056 -0.00025
F12 -0.00068 -0.00058 -0.00093
F13 -0.00003 -0.00055 0.00064
F14 0.00046 -0.00007 -0.00018
F15 -0.00172 0.00040 -0.00153
F16 -0.00097 -0.00054 0.00014
F17 -0.00064 -0.00045 0.00073
F18 0.00241 -0.00319 -0.00002
F19 -0.00334 0.00506 -0.00161
F20 -0.00161 0.00199 0.00059
F21 -0.00112 -0.00068 0.00033
F22 0.00248 -0.00299 0.00010
F23 0.00009 0.00003 -0.00048
F24 -0.01616 -0.00521 -0.00172
F25 -0.00012 0.00169 -0.00353
F26 0.00053 -0.00063 -0.00089
F27 0.00123 0.00016 -0.00041
F28 -0.04980 -0.02407 0.02238
F29 0.00023 0.00081 0.00014
F30 -0.00055 -0.00318 0.00412
F31 0.01079 -0.00267 0.00361
F32 -0.00184 0.00191 0.00057
F33 -0.00007 -0.00049 -0.00022
F34 -0.00102 -0.00089 0.00364
F35 0.00099 0.00029 0.00057
F36 -0.00006 0.00006 0.00007
Na1 -0.00093 -0.00096 -0.00364
Na2 0.00036 -0.00050 -0.00080
Na3 0.00208 0.00143 0.00065
Na4 -0.00045 0.00010 0.00496
Na5 0.00117 -0.00080 -0.00034
Na6 0.00018 0.00053 -0.00059
Na7 -0.00121 0.00030 -0.00021
Si1 -0.00278 -0.00051 -0.00037
Si2 0.00090 0.00454 -0.00471
Si3 0.01052 -0.00330 0.00662
Si4 0.00003 0.00195 -0.00248
Si5 -0.00255 0.00055 0.00151
Si6 -0.06286 -0.02210 0.00591
K1 0.00256 0.00002 0.00063
K2 -0.00060 -0.00052 -0.00020
K3 0.00114 -0.00085 -0.00019

F4 moved by -0.00222 0.01484 0.00000; energy -51448.476749
Li1 0.00463 -0.00220 -0.00060
Li2 -0.00577 0.01473 0.00083
Li3 0.00000 -0.00291 0.00325
Li4 0.00147 -0.00228 0.00667
Li5 0.00020 0.00255 -0.00087
Li6 -0.00549 -0.00635 0.00213
Li7 0.00016 -0.00172 0.00137
Li8 0.00094 -0.00319 0.00038
O1 0.00082 0.00116 0.00074
O2 -0.04130 0.06250 -0.00652
O3 0.00238 -0.00035 -0.00272
F1 0.00027 0.00092 0.00007
F2 -0.00005 0.00126 -0.00034
F3 -0.00072 0.00064 -0.00103
F4 -0.01841 -0.24269 0.03420
F5 -0.00150 -0.00042 0.00227
F6 -0.00074 -0.00202 -0.00143
F7 -0.00066 -0.00059 0.00038
F8 0.01725 0.01977 0.01654
F9 -0.00223 -0.00189 -0.00249
F10 -0.00166 0.00125 0.00122
F11 0.00092 -0.00152 -0.00140
F12 0.00031 0.00047 -0.00374
F13 0.00004 -0.00058 0.00083
F14 0.00098 0.00020 0.00094
F15 -0.00251 -0.00030 -0.00060
F16 -0.00016 -0.00091 -0.00115
F17 -0.00102 0.00125 -0.00142
F18 0.00295 0.00464 -0.00283
F19 -0.00650 0.00478 -0.00244
F20 -0.00167 -0.00017 0.00196
F21 0.00016 0.00240 -0.00044
F22 0.00106 0.00721 0.00108
F23 -0.00091 0.00326 -0.00022
F24 0.00900 -0.00248 0.00019
F25 -0.00052 0.00440 -0.00581
F26 -0.00078 0.00170 -0.00251
F27 0.00117 -0.00041 0.00271
F28 0.01232 -0.00565 -0.00415
F29 -0.00027 -0.00082 0.00202
F30 0.00466 0.00047 -0.00893
F31 0.00416 0.00965 -0.02771
F32 -0.00312 0.00753 0.00214
F33 -0.00004 -0.00046 0.00069
F34 0.00018 -0.00386 0.00077
F35 0.00031 0.00085 0.00080
F36 0.00010 -0.00032 -0.00198
Na1 0.00042 0.00382 -0.00161
Na2 0.00024 -0.00255 -0.00003
Na3 0.00101 -0.00251 0.00023
Na4 -0.00289 0.00563 -0.00428
Na5 0.00089 -0.00100 -0.00151
Na6 0.00137 -0.00023 0.00238
Na7 0.00166 0.00041 -0.00347
Si1 -0.00057 0.00053 0.00118
Si2 -0.00366 0.00813 0.00761
Si3 0.01975 -0.00914 0.01325
Si4 0.00143 -0.00115 -0.00136
Si5 -0.00303 0.00162 -0.00340
Si6 0.01388 0.12935 -0.01038
K1 -0.00049 0.00184 -0.00209
K2 -0.00081 -0.00264 -0.00134
K3 0.00026 -0.00151 0.00200

F4 moved by 0.00222 -0.01484 0.00000; energy -51448.476695
Li1 -0.00186 0.00748 0.00267
Li2 0.00936 -0.01558 -0.00303
Li3 -0.00030 0.00567 0.00216
Li4 -0.00305 0.00349 -0.00666
Li5 -0.00237 -0.00434 0.00138
Li6 0.00459 0.00491 -0.00097
Li7 -0.00120 0.00119 -0.00131
Li8 0.00171 0.00249 -0.00150
O1 0.00129 0.00021 -0.00140
O2 0.04013 -0.06509 0.00414
O3 0.00402 0.00147 0.00192
F1 -0.00013 0.00049 0.00006
F2 -0.00076 -0.00074 0.00101
F3 0.00136 -0.00211 0.00084
F4 0.02185 0.25710 -0.03514
F5 -0.00149 -0.00029 -0.00020
F6 -0.00124 -0.00017 0.00135
F7 -0.00064 0.00115 0.00030
F8 -0.01881 -0.01781 -0.01717
F9 0.00265 0.00158 0.00448
F10 -0.00080 -0.00282 -0.00145
F11 0.00089 0.00020 0.00191
F12 -0.00101 -0.00094 0.00038
F13 -0.00032 -0.00046 -0.00026
F14 0.00042 -0.00016 -0.00089
F15 0.00545 0.00085 -0.00284
F16 -0.00079 -0.00013 0.00013
F17 -0.00095 -0.00138 0.00203
F18 -0.00337 -0.00342 0.00118
F19 0.00669 -0.00348 0.00281
F20 0.00173 0.00037 -0.00236
F21 -0.00092 -0.00211 0.00049
F22 0.00076 -0.01036 -0.00039
F23 0.00016 -0.00315 -0.00080
F24 -0.00831 0.00196 -0.00140
F25 -0.00021 -0.00344 0.00257
F26 0.00061 -0.00264 0.00021
F27 -0.00014 0.00042 -0.00310
F28 -0.01231 0.00632 0.00446
F29 -0.00006 0.00139 -0.00027
F30 -0.00487 -0.00288 0.00893
F31 -0.00238 -0.01018 0.02756
F32 0.00254 -0.00850 -0.00250
F33 -0.00003 -0.00103 -0.00123
F34 0.00006 0.00266 -0.00020
F35 0.00098 -0.00058 0.00044
F36 -0.00056 0.00029 0.00088
Na1 -0.00113 -0.00327 0.00187
Na2 0.00038 0.00073 -0.00088
Na3 0.00171 0.00300 0.00096
Na4 0.00182 -0.00489 0.00380
Na5 0.00079 -0.00028 0.00086
Na6 0.00031 0.00075 -0.00305
Na7 -0.00011 0.00094 0.00423
Si1 -0.00186 -0.00055 -0.00244
Si2 0.00244 -0.00149 -0.00698
Si3 -0.01691 0.00925 -0.00833
Si4 0.00051 0.00461 -0.00229
Si5 -0.00129 -0.00006 0.00505
Si6 -0.02656 -0.14523 0.01795
K1 0.00130 -0.00139 0.00093
K2 -0.00041 0.00122 0.00026
K3 0.00055 -0.00111 -0.00111

F4 moved by -0.00009 -0.00710 0.01321; energy -51448.477355
Li1 0.00004 0.00417 0.00320
Li2 0.00526 -0.00685 0.00427
Li3 -0.00022 0.00367 0.00276
Li4 -0.00386 0.00564 -0.00566
Li5 -0.00085 -0.00405 0.00291
Li6 0.00292 0.00344 0.00158
Li7 -0.00084 0.00108 -0.00065
Li8 0.00143 0.00189 -0.00100
O1 0.00084 0.00071 0.00051
O2 0.01476 -0.02586 -0.01078
O3 0.00433 0.00067 0.00320
F1 0.00011 0.00056 0.00081
F2 -0.00089 -0.00054 0.00135
F3 0.00081 -0.00172 -0.00004
F4 0.03795 0.15913 -0.09786
F5 -0.00115 0.00030 0.00106
F6 -0.00207 -0.00121 0.00079
F7 -0.00031 0.00122 0.00176
F8 0.00437 0.01350 -0.00266
F9 0.00161 -0.00058 0.00132
F10 -0.00129 -0.00130 -0.00019
F11 0.00107 -0.00036 0.00253
F12 -0.00117 -0.00170 0.00082
F13 -0.00031 -0.00034 0.00093
F14 0.00090 0.00035 0.00031
F15 0.00317 0.00086 -0.00332
F16 -0.00115 -0.00056 0.00097
F17 -0.00090 -0.00206 0.00255
F18 -0.00212 -0.00342 -0.00278
F19 0.00543 -0.00297 0.00015
F20 -0.00019 0.00158 -0.00148
F21 -0.00081 -0.00146 -0.00004
F22 0.00105 -0.00574 -0.00135
F23 -0.00010 -0.00176 -0.00103
F24 -0.00442 0.00115 -0.00414
F25 0.00000 -0.00145 -0.00076
F26 0.00054 -0.00229 0.00023
F27 0.00097 0.00137 0.00088
F28 -0.02714 -0.00609 0.00088
F29 0.00004 0.00081 0.00156
F30 -0.00577 -0.00587 0.00961
F31 -0.00338 -0.03808 0.04848
F32 0.00102 -0.00437 -0.00144
F33 -0.00009 0.00025 0.00027
F34 -0.00251 0.00077 0.00336
F35 0.00078 -0.00006 0.00136
F36 -0.00087 0.00042 0.00216
Na1 0.00205 -0.00276 -0.00245
Na2 0.00034 0.00063 -0.00123
Na3 0.00147 0.00147 0.00138
Na4 -0.00274 -0.00360 0.00166
Na5 0.00087 -0.00117 -0.00047
Na6 -0.00050 0.00236 -0.00406
Na7 0.00126 -0.00132 0.00125
Si1 -0.00231 0.00053 -0.00595
Si2 0.00405 0.00321 -0.00995
Si3 -0.00667 0.00547 0.00042
Si4 0.00133 0.00301 -0.00546
Si5 -0.00270 -0.00179 -0.00132
Si6 -0.02403 -0.08714 0.06108
K1 0.00013 -0.00102 -0.00048
K2 -0.00057 -0.00021 -0.00047
K3 0.00089 -0.00041 -0.00134

F4 moved by 0.00009 0.00710 -0.01321; energy -51448.477348
Li1 0.00267 0.00116 -0.00113
Li2 -0.00204 0.00609 -0.00641
Li3 -0.00010 -0.00093 0.00263
Li4 0.00233 -0.00453 0.00567
Li5 -0.00135 0.00223 -0.00241
Li6 -0.00377 -0.00490 -0.00049
Li7 -0.00021 -0.00162 0.00069
Li8 0.00121 -0.00257 -0.00009
O1 0.00126 0.00068 -0.00116
O2 -0.01737 0.02570 0.00804
O3 0.00205 0.00043 -0.00405
F1 0.00002 0.00083 -0.00068
F2 0.00008 0.00108 -0.00067
F3 -0.00018 0.00025 -0.00018
F4 -0.03618 -0.15310 0.09744
F5 -0.00183 -0.00101 0.00100
F6 0.00012 -0.00096 -0.00086
F7 -0.00099 -0.00063 -0.00107
F8 -0.00532 -0.01101 0.00270
F9 -0.00122 0.00022 0.00060
F10 -0.00118 -0.00026 -0.00002
F11 0.00073 -0.00096 -0.00204
F12 0.00048 0.00124 -0.00420
F13 0.00002 -0.00069 -0.00035
F14 0.00051 -0.00031 -0.00025
F15 -0.00030 -0.00035 -0.00010
F16 0.00021 -0.00048 -0.00201
F17 -0.00108 0.00191 -0.00194
F18 0.00172 0.00462 0.00106
F19 -0.00518 0.00426 0.00031
F20 0.00028 -0.00136 0.00106
F21 0.00006 0.00177 0.00011
F22 0.00075 0.00244 0.00205
F23 -0.00064 0.00186 0.00001
F24 0.00511 -0.00161 0.00298
F25 -0.00071 0.00246 -0.00258
F26 -0.00071 0.00137 -0.00251
F27 0.00005 -0.00135 -0.00131
F28 0.02652 0.00656 -0.00062
F29 -0.00038 -0.00027 0.00019
F30 0.00568 0.00366 -0.00978
F31 0.00504 0.03585 -0.04680
F32 -0.00165 0.00352 0.00113
F33 0.00001 -0.00176 -0.00082
F34 0.00284 -0.00198 -0.00290
F35 0.00052 0.00032 -0.00014
F36 0.00038 -0.00042 -0.00323
Na1 -0.00274 0.00324 0.00271
Na2 0.00028 -0.00248 0.00031
Na3 0.00125 -0.00098 -0.00019
Na4 0.00174 0.00428 -0.00205
Na5 0.00081 -0.00011 -0.00018
Na6 0.00215 -0.00182 0.00337
Na7 0.00030 0.00271 -0.00053
Si1 -0.00010 -0.00048 0.00474
Si2 -0.00537 0.00339 0.01071
Si3 0.00977 -0.00537 0.00471
Si4 0.00062 0.00039 0.00175
Si5 -0.00161 0.00332 0.00297
Si6 0.01452 0.07846 -0.05614
K1 0.00066 0.00150 -0.00069
K2 -0.00064 -0.00119 -0.00059
K3 -0.00007 -0.00220 0.00224

F5 moved by 0.01500 0.00001 0.00001; energy -51448.477079
Li1 -0.00045 0.00232 0.00143
Li2 0.00205 0.00011 -0.00043
Li3 -0.00055 0.00125 0.00315
Li4 -0.00123 0.00026 0.00003
Li5 -0.00167 0.00001 0.00197
Li6 0.00050 -0.00092 0.00130
Li7 -0.00041 -0.00039 0.00047
Li8 0.00079 -0.00089 -0.00030
O1 0.00672 0.00505 -0.00546
O2 -0.00135 -0.00015 -0.00133
O3 0.00451 0.00092 0.00007
F1 0.00347 0.00571 0.00160
F2 -0.00003 -0.00006 0.00062
F3 -0.00007 -0.00062 -0.00032
F4 -0.00033 -0.00078 0.00131
F5 -0.19387 -0.04028 0.05049
F6 -0.00155 -0.00123 -0.00057
F7 -0.00158 0.02217 -0.00577
F8 -0.00028 0.00106 -0.00005
F9 -0.00029 -0.00052 0.00093
F10 0.00015 -0.00079 -0.00020
F11 0.00130 0.00022 0.00116
F12 -0.00064 0.00080 -0.00212
F13 0.00558 -0.00347 0.00353
F14 -0.00835 0.00030 -0.00234
F15 0.00125 0.00007 -0.00196
F16 -0.00112 -0.00097 -0.00030
F17 -0.00013 0.00117 0.00003
F18 0.00010 0.00093 -0.00079
F19 0.00062 0.00074 -0.00058
F20 0.00649 -0.00059 -0.00349
F21 -0.00074 0.00051 -0.00068
F22 0.00083 -0.00185 0.00079
F23 0.00021 0.00051 -0.00105
F24 -0.00065 -0.00105 -0.00228
F25 -0.00031 0.00048 -0.00167
F26 0.00050 0.00056 -0.00197
F27 0.06847 0.01903 0.01029
F28 0.00073 -0.00037 0.00021
F29 0.00189 0.00081 0.00198
F30 -0.00010 -0.00129 -0.00020
F31 0.00143 0.00063 0.00107
F32 -0.00042 -0.00057 -0.00068
F33 0.02414 -0.01826 -0.02959
F34 0.00014 -0.00209 -0.00035
F35 0.00260 0.00039 0.00054
F36 0.00146 0.00031 -0.00062
Na1 -0.00528 -0.00034 -0.00061
Na2 0.00095 -0.00157 0.00077
Na3 0.00151 -0.00005 0.00102
Na4 0.00664 0.00347 0.00017
Na5 0.01761 0.00443 -0.00110
Na6 0.00051 -0.00126 -0.00077
Na7 -0.00121 0.00091 0.00198
Si1 -0.00734 -0.00349 -0.00266
Si2 -0.00049 0.00428 0.00057
Si3 0.00224 0.00039 0.00342
Si4 -0.00758 0.00113 -0.00318
Si5 0.06995 0.00881 -0.01571
Si6 -0.00502 -0.00134 0.00096
K1 0.00240 -0.00015 -0.00215
K2 0.00448 -0.00282 -0.00066
K3 0.00073 -0.00142 0.00026

F5 moved by -0.01500 -0.00001 -0.00001; energy -51448.477091
Li1 0.00314 0.00299 0.00071
Li2 0.00115 -0.00096 -0.00161
Li3 0.00023 0.00152 0.00224
Li4 -0.00038 0.00094 -0.00009
Li5 -0.00051 -0.00184 -0.00141
Li6 -0.00130 -0.00051 -0.00018
Li7 -0.00063 -0.00015 -0.00042
Li8 0.00184 0.00020 -0.00080
O1 -0.00453 -0.00369 0.00484
O2 -0.00114 -0.00014 -0.00107
O3 0.00191 0.00022 -0.00087
F1 -0.00333 -0.00426 -0.00146
F2 -0.00078 0.00057 0.00007
F3 0.00070 -0.00086 0.00011
F4 -0.00051 -0.00080 0.00053
F5 0.19748 0.04184 -0.05352
F6 -0.00043 -0.00093 0.00049
F7 0.00058 -0.02142 0.00642
F8 -0.00088 0.00114 -0.00023
F9 0.00069 0.00017 0.00104
F10 -0.00260 -0.00079 -0.00001
F11 0.00050 -0.00152 -0.00064
F12 -0.00007 -0.00125 -0.00123
F13 -0.00579 0.00235 -0.00286
F14 0.00980 -0.00012 0.00181
F15 0.00165 0.00043 -0.00147
F16 0.00018 -0.00006 -0.00075
F17 -0.00184 -0.00130 0.00058
F18 -0.00049 0.00025 -0.00088
F19 -0.00026 0.00049 0.00100
F20 -0.00634 0.00082 0.00297
F21 -0.00003 -0.00021 0.00074
F22 0.00100 -0.00148 -0.00011
F23 -0.00094 -0.00041 0.00001
F24 0.00139 0.00067 0.00107
F25 -0.00040 0.00049 -0.00162
F26 -0.00065 -0.00151 -0.00031
F27 -0.07031 -0.01985 -0.01126
F28 -0.00113 0.00079 0.00024
F29 -0.00221 -0.00022 -0.00022
F30 -0.00019 -0.00111 0.00034
F31 0.00046 -0.00122 -0.00159
F32 -0.00019 -0.00034 0.00034
F33 -0.02460 0.01726 0.02980
F34 0.00013 0.00093 0.00086
F35 -0.00129 -0.00010 0.00069
F36 -0.00191 -0.00035 -0.00046
Na1 0.00455 0.00089 0.00085
Na2 -0.00034 -0.00028 -0.00166
Na3 0.00123 0.00056 0.00019
Na4 -0.00773 -0.00287 -0.00080
Na5 -0.01378 -0.00507 0.00048
Na6 0.00115 0.00177 0.00008
Na7 0.00275 0.00049 -0.00123
Si1 0.00489 0.00340 0.00140
Si2 -0.00075 0.00224 0.00009
Si3 0.00072 -0.00018 0.00161
Si4 0.00944 0.00240 -0.00059
Si5 -0.08023 -0.01026 0.02292
Si6 -0.00197 -0.00072 0.00358
K1 -0.00157 0.00062 0.00101
K2 -0.00573 0.00156 -0.00046
K3 0.00009 -0.00118 0.00063

F5 moved by -0.00222 0.01484 0.00000; energy -51448.477779
Li1 0.00163 0.00329 0.00135
Li2 0.00162 -0.00058 -0.00203
Li3 -0.00006 0.00114 0.00367
Li4 -0.00088 -0.00002 -0.00014
Li5 -0.00083 -0.00057 -0.00027
Li6 -0.00061 -0.00017 0.00131
Li7 -0.00051 -0.00071 0.00047
Li8 0.00132 -0.00117 0.00012
O1 0.00360 -0.00282 -0.00232
O2 -0.00118 0.00034 -0.00051
O3 0.00364 0.00247 0.00019
F1 0.00464 0.00514 0.00146
F2 -0.00049 0.00073 -0.00030
F3 -0.00010 0.00062 -0.00069
F4 -0.00034 -0.00084 0.00157
F5 -0.01223 -0.10579 0.01660
F6 -0.00104 -0.00012 0.00027
F7 0.02471 0.04839 -0.01698
F8 -0.00038 0.00111 0.00058
F9 0.00016 0.00195 0.00270
F10 -0.00095 -0.00110 -0.00109
F11 0.00101 0.00064 0.00132
F12 -0.00062 0.00328 -0.00268
F13 -0.00137 -0.00068 -0.00065
F14 0.00335 -0.00557 -0.01627
F15 0.00125 0.00033 -0.00131
F16 -0.00129 0.00161 0.00088
F17 -0.00052 0.00195 -0.00023
F18 -0.00002 0.00126 -0.00077
F19 0.00009 0.00064 0.00020
F20 -0.00007 -0.00167 0.00008
F21 -0.00035 0.00044 -0.00102
F22 0.00035 -0.00223 -0.00109
F23 -0.00037 0.00018 -0.00129
F24 0.00028 -0.00097 0.00044
F25 -0.00028 0.00212 -0.00231
F26 -0.00012 -0.00010 -0.00194
F27 0.00825 -0.01022 0.00055
F28 -0.00019 0.00032 0.00078
F29 0.00029 0.00026 0.00174
F30 -0.00008 -0.00051 0.00014
F31 0.00174 0.00047 0.00140
F32 -0.00033 -0.00040 -0.00082
F33 -0.02676 0.00354 0.02395
F34 -0.00005 0.00037 0.00114
F35 0.00071 0.00066 0.00058
F36 0.00068 0.00044 -0.00102
Na1 -0.00045 0.00048 -0.00067
Na2 0.00003 -0.00202 0.00254
Na3 0.00140 0.00006 0.00154
Na4 0.00014 0.00602 -0.00106
Na5 0.00169 0.00369 -0.00041
Na6 -0.00025 -0.00332 -0.00111
Na7 0.00145 0.00184 -0.00088
Si1 -0.00490 -0.00438 -0.00281
Si2 -0.00008 -0.00236 -0.00100
Si3 0.00159 -0.00298 0.00217
Si4 0.00046 0.00105 0.00109
Si5 -0.00351 0.05747 -0.00293
Si6 -0.00402 -0.00217 -0.00032
K1 -0.00028 0.00014 -0.00367
K2 -0.00171 0.00296 -0.00043
K3 0.00104 -0.00366 0.00031

F5 moved by 0.00222 -0.01484 0.00000; energy -51448.477779
Li1 0.00108 0.00205 0.00075
Li2 0.00158 -0.00026 0.00000
Li3 -0.00026 0.00163 0.00173
Li4 -0.00072 0.00122 0.00007
Li5 -0.00138 -0.00128 0.00079
Li6 -0.00018 -0.00125 -0.00016
Li7 -0.00054 0.00018 -0.00043
Li8 0.00132 0.00048 -0.00122
O1 -0.00145 0.00424 0.00164
O2 -0.00132 -0.00061 -0.00190
O3 0.00276 -0.00135 -0.00099
F1 -0.00440 -0.00364 -0.00130
F2 -0.00032 -0.00020 0.00099
F3 0.00073 -0.00209 0.00047
F4 -0.00051 -0.00074 0.00027
F5 0.01098 0.10625 -0.01514
F6 -0.00094 -0.00204 -0.00034
F7 -0.02698 -0.04951 0.01833
F8 -0.00079 0.00109 -0.00086
F9 0.00024 -0.00231 -0.00075
F10 -0.00150 -0.00048 0.00086
F11 0.00080 -0.00193 -0.00079
F12 -0.00008 -0.00375 -0.00066
F13 0.00110 -0.00035 0.00124
F14 -0.00193 0.00585 0.01605
F15 0.00165 0.00017 -0.00214
F16 0.00033 -0.00264 -0.00189
F17 -0.00144 -0.00207 0.00084
F18 -0.00038 -0.00007 -0.00090
F19 0.00027 0.00059 0.00023
F20 0.00018 0.00189 -0.00050
F21 -0.00041 -0.00014 0.00107
F22 0.00145 -0.00112 0.00175
F23 -0.00036 -0.00009 0.00025
F24 0.00048 0.00059 -0.00166
F25 -0.00044 -0.00112 -0.00100
F26 -0.00004 -0.00084 -0.00035
F27 -0.00666 0.01045 -0.00087
F28 -0.00021 0.00012 -0.00032
F29 -0.00061 0.00028 0.00002
F30 -0.00021 -0.00189 0.00000
F31 0.00012 -0.00104 -0.00192
F32 -0.00028 -0.00051 0.00046
F33 0.02633 -0.00516 -0.02415
F34 0.00032 -0.00155 -0.00063
F35 0.00060 -0.00040 0.00065
F36 -0.00116 -0.00045 -0.00006
Na1 -0.00028 0.00000 0.00089
Na2 0.00059 0.00017 -0.00347
Na3 0.00132 0.00045 -0.00032
Na4 -0.00140 -0.00566 0.00013
Na5 -0.00016 -0.00500 -0.00027
Na6 0.00194 0.00385 0.00043
Na7 0.00008 -0.00044 0.00165
Si1 0.00241 0.00436 0.00152
Si2 -0.00113 0.00891 0.00160
Si3 0.00138 0.00316 0.00291
Si4 0.00145 0.00236 -0.00477
Si5 -0.00138 -0.05596 0.00497
Si6 -0.00294 0.00009 0.00485
K1 0.00110 0.00034 0.00251
K2 0.00026 -0.00391 -0.00084
K3 -0.00023 0.00104 0.00058

F5 moved by -0.00009 -0.00710 0.01321; energy -51448.477435
Li1 0.00157 0.00314 -0.00017
Li2 0.00133 -0.00173 -0.00224
Li3 -0.00016 0.00245 0.00085
Li4 -0.00063 0.00115 -0.00075
Li5 -0.00001 -0.00209 -0.00147
Li6 -0.00077 -0.00015 -0.00276
Li7 -0.00061 0.00059 -0.00130
Li8 0.00134 0.00059 -0.00092
O1 -0.00669 -0.00142 0.00078
O2 -0.00153 0.00043 -0.00048
O3 0.00239 -0.00027 -0.00132
F1 -0.00310 -0.00248 -0.00252
F2 -0.00027 -0.00047 0.00068
F3 0.00068 -0.00180 0.00099
F4 0.00000 0.00040 0.00125
F5 0.06788 0.07615 -0.13043
F6 -0.00066 -0.00126 0.00069
F7 -0.01877 -0.03963 0.00309
F8 -0.00028 0.00168 0.00079
F9 0.00034 -0.00006 0.00063
F10 -0.00169 -0.00105 0.00099
F11 0.00078 -0.00131 -0.00072
F12 -0.00012 -0.00290 -0.00090
F13 -0.00044 -0.00012 -0.00133
F14 -0.00606 -0.01396 0.05798
F15 0.00107 0.00060 -0.00044
F16 0.00015 -0.00105 -0.00191
F17 -0.00139 -0.00147 0.00025
F18 -0.00027 0.00042 -0.00049
F19 -0.00001 0.00042 0.00162
F20 -0.00389 0.00122 0.00128
F21 -0.00035 -0.00149 0.00248
F22 0.00212 -0.00239 0.00269
F23 -0.00043 -0.00088 0.00067
F24 0.00017 0.00183 0.00282
F25 -0.00032 -0.00065 -0.00081
F26 -0.00020 -0.00193 0.00034
F27 0.00448 0.00656 -0.01134
F28 -0.00078 0.00111 0.00050
F29 -0.00103 0.00121 -0.00070
F30 -0.00036 -0.00137 0.00096
F31 0.00063 -0.00005 -0.00131
F32 -0.00062 -0.00028 0.00170
F33 -0.01613 0.01229 0.00402
F34 0.00006 0.00056 0.00056
F35 0.00059 -0.00068 -0.00055
F36 -0.00129 -0.00116 -0.00124
Na1 0.00076 -0.00094 0.00176
Na2 0.00110 0.00284 -0.00337
Na3 0.00078 0.00106 -0.00190
Na4 -0.00245 -0.00444 0.00349
Na5 0.00214 -0.00222 0.00418
Na6 0.00156 0.00275 0.00101
Na7 0.00208 -0.00041 -0.00079
Si1 0.00229 0.00245 0.00364
Si2 -0.00070 0.00469 0.00014
Si3 0.00168 0.00075 -0.00089
Si4 0.00447 0.00519 -0.00268
Si5 -0.02525 -0.03310 0.06839
Si6 -0.00310 -0.00286 0.00157
K1 -0.00073 -0.00293 -0.00049
K2 -0.00146 -0.00133 0.00236
K3 0.00003 0.00002 0.00124

F5 moved by 0.00009 0.00710 -0.01321; energy -51448.477437
Li1 0.00114 0.00220 0.00226
Li2 0.00188 0.00090 0.00021
Li3 -0.00015 0.00032 0.00455
Li4 -0.00097 0.00005 0.00069
Li5 -0.00221 0.00025 0.00199
Li6 -0.00002 -0.00127 0.00395
Li7 -0.00045 -0.00111 0.00136
Li8 0.00130 -0.00128 -0.00020
O1 0.00877 0.00281 -0.00149
O2 -0.00098 -0.00070 -0.00192
O3 0.00400 0.00138 0.00052
F1 0.00325 0.00388 0.00268
F2 -0.00053 0.00101 -0.00002
F3 -0.00005 0.00033 -0.00120
F4 -0.00085 -0.00199 0.00060
F5 -0.06482 -0.07363 0.12639
F6 -0.00131 -0.00091 -0.00077
F7 0.01708 0.03935 -0.00253
F8 -0.00088 0.00053 -0.00108
F9 0.00006 -0.00028 0.00135
F10 -0.00076 -0.00053 -0.00123
F11 0.00103 0.00000 0.00124
F12 -0.00058 0.00243 -0.00246
F13 0.00013 -0.00089 0.00188
F14 0.00726 0.01349 -0.05553
F15 0.00183 -0.00009 -0.00299
F16 -0.00109 0.00002 0.00088
F17 -0.00058 0.00133 0.00037
F18 -0.00013 0.00077 -0.00117
F19 0.00038 0.00081 -0.00119
F20 0.00403 -0.00102 -0.00168
F21 -0.00041 0.00177 -0.00243
F22 -0.00035 -0.00095 -0.00204
F23 -0.00030 0.00098 -0.00171
F24 0.00059 -0.00226 -0.00407
F25 -0.00041 0.00164 -0.00249
F26 0.00003 0.00099 -0.00263
F27 -0.00278 -0.00640 0.01111
F28 0.00038 -0.00067 -0.00003
F29 0.00070 -0.00067 0.00245
F30 0.00007 -0.00104 -0.00084
F31 0.00124 -0.00052 0.00080
F32 -0.00001 -0.00062 -0.00204
F33 0.01618 -0.01377 -0.00487
F34 0.00021 -0.00174 -0.00007
F35 0.00070 0.00095 0.00180
F36 0.00081 0.00115 0.00015
Na1 -0.00147 0.00142 -0.00156
Na2 -0.00046 -0.00464 0.00247
Na3 0.00193 -0.00056 0.00309
Na4 0.00134 0.00510 -0.00413
Na5 -0.00058 0.00095 -0.00489
Na6 0.00012 -0.00223 -0.00169
Na7 -0.00054 0.00179 0.00157
Si1 -0.00472 -0.00243 -0.00492
Si2 -0.00051 0.00188 0.00052
Si3 0.00130 -0.00060 0.00591
Si4 -0.00253 -0.00177 -0.00093
Si5 0.01496 0.03239 -0.06251
Si6 -0.00385 0.00079 0.00295
K1 0.00154 0.00339 -0.00061
K2 0.00012 0.00020 -0.00355
K3 0.00078 -0.00265 -0.00036

F6 moved by 0.01500 0.00001 0.00001; energy -51448.476913
Li1 -0.00008 0.00138 -0.00108
Li2 0.00370 -0.00116 0.00330
Li3 -0.00108 0.00106 0.00281
Li4 -0.01100 0.00031 0.00083
Li5 -0.00117 0.00059 -0.00553
Li6 0.00235 0.00099 0.00443
Li7 0.00791 0.00372 0.00340
Li8 0.00097 -0.00061 -0.00114
O1 0.00189 0.00109 -0.00050
O2 -0.00096 0.00043 -0.00209
O3 0.01120 0.00322 0.00578
F1 0.00010 0.00036 -0.00061
F2 0.00253 0.00487 -0.00164
F3 0.00005 -0.00073 0.00008
F4 0.00089 -0.00035 -0.00007
F5 -0.00205 -0.00048 0.00133
F6 -0.21577 -0.04190 -0.09058
F7 -0.00037 -0.00120 0.00052
F8 0.00067 0.00094 0.00001
F9 -0.00014 -0.00030 0.00129
F10 -0.00048 -0.00004 0.00006
F11 0.00886 -0.00343 -0.00519
F12 0.00661 -0.01743 0.02309
F13 0.00021 0.00014 -0.00020
F14 0.00001 -0.00035 -0.00048
F15 0.00054 -0.00007 -0.00146
F16 -0.00918 0.00230 0.00700
F17 0.00040 -0.00012 0.00038
F18 0.00017 0.00059 -0.00072
F19 0.01465 0.00627 0.01081
F20 0.00005 0.00012 0.00143
F21 -0.00385 0.00014 -0.00052
F22 0.00212 -0.00186 -0.00019
F23 0.00003 0.00113 0.00022
F24 -0.00388 -0.00028 -0.00237
F25 -0.00043 0.00059 -0.00125
F26 0.00243 -0.00133 -0.00103
F27 0.00086 0.00005 0.00022
F28 0.00101 -0.00064 0.00066
F29 0.00172 0.00038 0.00093
F30 0.06040 -0.01438 -0.00631
F31 0.00147 -0.00037 -0.00013
F32 -0.00045 -0.00029 -0.00010
F33 -0.00072 0.00052 0.00037
F34 0.02495 0.03859 0.00312
F35 0.00131 0.00091 0.00164
F36 0.00100 -0.00020 -0.00111
Na1 -0.00077 0.00044 -0.00019
Na2 0.00110 0.00163 0.00031
Na3 0.00161 -0.00023 0.00035
Na4 -0.00028 0.00060 -0.00054
Na5 0.00073 -0.00086 -0.00055
Na6 -0.00043 0.00084 -0.00199
Na7 -0.00048 -0.00158 0.00056
Si1 -0.01078 0.00028 0.00110
Si2 0.10540 0.01725 0.04575
Si3 0.00292 -0.00007 0.00204
Si4 -0.00436 -0.00074 -0.00104
Si5 -0.00164 0.00069 0.00089
Si6 -0.00678 -0.00096 0.00239
K1 0.00267 0.00242 0.00030
K2 -0.00034 -0.00115 -0.00132
K3 0.00189 -0.00160 0.00255

F6 moved by -0.01500 -0.00001 -0.00001; energy -51448.476886
Li1 0.00279 0.00393 0.00315
Li2 -0.00057 0.00027 -0.00532
Li3 0.00076 0.00170 0.00257
Li4 0.00938 0.00087 -0.00089
Li5 -0.00096 -0.00242 0.00601
Li6 -0.00326 -0.00238 -0.00326
Li7 -0.00872 -0.00378 -0.00314
Li8 0.00167 -0.00007 0.00003
O1 0.00023 0.00028 -0.00017
O2 -0.00152 -0.00071 -0.00030
O3 -0.00472 -0.00210 -0.00663
F1 0.00001 0.00103 0.00072
F2 -0.00335 -0.00430 0.00231
F3 0.00058 -0.00076 -0.00028
F4 -0.00172 -0.00124 0.00192
F5 -0.00094 -0.00022 0.00074
F6 0.22511 0.04163 0.09789
F7 -0.00092 0.00176 0.00017
F8 -0.00182 0.00126 -0.00028
F9 0.00055 -0.00005 0.00068
F10 -0.00198 -0.00154 -0.00028
F11 -0.00688 0.00206 0.00555
F12 -0.00709 0.01711 -0.02664
F13 -0.00050 -0.00118 0.00078
F14 0.00139 0.00038 0.00053
F15 0.00236 0.00058 -0.00197
F16 0.00839 -0.00306 -0.00741
F17 -0.00237 -0.00002 0.00021
F18 -0.00057 0.00058 -0.00095
F19 -0.01395 -0.00484 -0.01001
F20 0.00003 0.00011 -0.00184
F21 0.00310 0.00005 0.00053
F22 -0.00029 -0.00146 0.00088
F23 -0.00077 -0.00102 -0.00124
F24 0.00468 -0.00008 0.00101
F25 -0.00028 0.00039 -0.00204
F26 -0.00260 0.00041 -0.00126
F27 0.00018 -0.00003 -0.00062
F28 -0.00141 0.00107 -0.00020
F29 -0.00205 0.00017 0.00080
F30 -0.06328 0.01263 0.00678
F31 0.00040 -0.00021 -0.00039
F32 -0.00016 -0.00061 -0.00023
F33 0.00065 -0.00201 -0.00093
F34 -0.02504 -0.04078 -0.00271
F35 -0.00001 -0.00065 -0.00042
F36 -0.00147 0.00018 0.00001
Na1 0.00007 0.00006 0.00042
Na2 -0.00051 -0.00344 -0.00123
Na3 0.00112 0.00076 0.00084
Na4 -0.00084 0.00007 -0.00001
Na5 0.00096 -0.00043 -0.00010
Na6 0.00208 -0.00031 0.00130
Na7 0.00202 0.00297 0.00020
Si1 0.00831 -0.00024 -0.00225
Si2 -0.11609 -0.01319 -0.05341
Si3 0.00003 0.00027 0.00298
Si4 0.00629 0.00417 -0.00262
Si5 -0.00268 0.00086 0.00076
Si6 -0.00020 -0.00108 0.00212
K1 -0.00180 -0.00202 -0.00144
K2 -0.00088 -0.00027 0.00024
K3 -0.00103 -0.00100 -0.00166

F6 moved by -0.00222 0.01484 0.00000; energy -51448.477620
Li1 0.00118 0.00277 0.00015
Li2 -0.00082 -0.00002 0.00397
Li3 -0.00016 0.00059 0.00213
Li4 0.00004 0.00243 0.00047
Li5 -0.00049 0.00114 0.00117
Li6 0.00201 0.00061 -0.00343
Li7 0.00691 0.02332 0.00714
Li8 0.00124 -0.00064 -0.00105
O1 0.00181 0.00283 -0.00075
O2 -0.00087 0.00078 -0.00286
O3 0.00391 -0.00441 0.00018
F1 -0.00071 0.00038 0.00081
F2 0.00344 0.00414 -0.00141
F3 0.00007 -0.00016 -0.00021
F4 -0.00022 -0.00171 0.00046
F5 -0.00156 0.00060 0.00129
F6 -0.00976 -0.12642 -0.01925
F7 -0.00108 0.00240 -0.00004
F8 -0.00096 0.00133 -0.00142
F9 0.00011 -0.00038 -0.00022
F10 -0.00091 0.00091 0.00032
F11 -0.00037 -0.00210 0.00064
F12 -0.02326 0.01353 -0.03807
F13 -0.00010 0.00079 -0.00047
F14 0.00076 0.00199 0.00003
F15 0.00204 0.00186 -0.00348
F16 0.00596 0.00160 0.03267
F17 -0.00088 -0.00087 0.00085
F18 0.00005 0.00127 -0.00123
F19 0.00212 -0.00197 0.00174
F20 -0.00003 -0.00012 0.00019
F21 -0.00191 0.00862 0.00582
F22 0.00046 -0.00158 0.00162
F23 0.00010 0.00067 0.00035
F24 0.00131 -0.00422 -0.00281
F25 -0.00034 0.00068 -0.00175
F26 0.00008 0.00044 -0.00125
F27 0.00059 0.00079 -0.00006
F28 -0.00036 0.00006 -0.00041
F29 -0.00018 -0.00018 0.00191
F30 -0.02360 -0.00717 0.00163
F31 0.00086 -0.00040 -0.00117
F32 -0.00026 0.00107 0.00029
F33 -0.00010 0.00191 0.00082
F34 0.04010 0.03144 0.00377
F35 0.00044 0.00000 0.00126
F36 0.00025 0.00020 -0.00148
Na1 -0.00042 0.00016 0.00061
Na2 0.00246 -0.00449 -0.00009
Na3 0.00108 -0.00188 0.00003
Na4 -0.00058 0.00031 0.00023
Na5 0.00103 -0.00144 -0.00091
Na6 0.00189 0.00094 0.00137
Na7 -0.00033 -0.00222 0.00047
Si1 -0.00032 0.00222 -0.00273
Si2 -0.00519 0.05906 0.00224
Si3 0.00119 -0.00256 0.00466
Si4 -0.00247 -0.00332 -0.00012
Si5 -0.00204 -0.00504 0.00023
Si6 -0.00377 -0.00079 0.00521
K1 0.00170 0.00104 0.00006
K2 -0.00081 -0.00126 -0.00237
K3 -0.00046 0.00058 0.00227

F6 moved by 0.00222 -0.01484 0.00000; energy -51448.477652
Li1 0.00152 0.00256 0.00195
Li2 0.00405 -0.00086 -0.00600
Li3 -0.00016 0.00219 0.00326
Li4 -0.00170 -0.00123 -0.00052
Li5 -0.00171 -0.00298 -0.00067
Li6 -0.00277 -0.00198 0.00459
Li7 -0.00692 -0.02241 -0.00633
Li8 0.00140 -0.00005 -0.00007
O1 0.00030 -0.00147 0.00009
O2 -0.00163 -0.00105 0.00047
O3 0.00257 0.00557 -0.00094
F1 0.00084 0.00103 -0.00069
F2 -0.00418 -0.00356 0.00206
F3 0.00056 -0.00133 0.00002
F4 -0.00062 0.00015 0.00137
F5 -0.00143 -0.00131 0.00077
F6 0.00753 0.12325 0.01908
F7 -0.00022 -0.00184 0.00073
F8 -0.00019 0.00088 0.00115
F9 0.00029 0.00002 0.00219
F10 -0.00154 -0.00249 -0.00055
F11 0.00220 0.00080 -0.00014
F12 0.02214 -0.01394 0.03399
F13 -0.00019 -0.00183 0.00105
F14 0.00062 -0.00197 0.00001
F15 0.00084 -0.00136 0.00006
F16 -0.00695 -0.00231 -0.03382
F17 -0.00109 0.00072 -0.00022
F18 -0.00045 -0.00009 -0.00043
F19 -0.00174 0.00319 -0.00131
F20 0.00013 0.00035 -0.00061
F21 0.00110 -0.00811 -0.00560
F22 0.00135 -0.00176 -0.00095
F23 -0.00082 -0.00057 -0.00137
F24 -0.00057 0.00386 0.00153
F25 -0.00038 0.00030 -0.00153
F26 -0.00022 -0.00141 -0.00103
F27 0.00043 -0.00077 -0.00035
F28 -0.00003 0.00037 0.00088
F29 -0.00014 0.00077 -0.00017
F30 0.02347 0.00451 -0.00152
F31 0.00101 -0.00018 0.00065
F32 -0.00036 -0.00197 -0.00062
F33 0.00002 -0.00340 -0.00137
F34 -0.04092 -0.03317 -0.00337
F35 0.00086 0.00028 -0.00003
F36 -0.00071 -0.00024 0.00038
Na1 -0.00029 0.00035 -0.00039
Na2 -0.00181 0.00268 -0.00081
Na3 0.00164 0.00238 0.00115
Na4 -0.00053 0.00037 -0.00079
Na5 0.00065 0.00015 0.00026
Na6 -0.00022 -0.00040 -0.00207
Na7 0.00187 0.00360 0.00029
Si1 -0.00216 -0.00228 0.00148
Si2 0.00431 -0.05245 -0.00129
Si3 0.00179 0.00276 0.00033
Si4 0.00435 0.00679 -0.00356
Si5 -0.00226 0.00659 0.00143
Si6 -0.00321 -0.00129 -0.00070
K1 -0.00071 -0.00100 -0.00128
K2 -0.00040 -0.00017 0.00128
K3 0.00129 -0.00316 -0.00140

F6 moved by -0.00009 -0.00710 0.01321; energy -51448.477514
Li1 0.00080 0.00155 -0.00006
Li2 0.00630 0.00370 -0.00345
Li3 -0.00025 0.00102 0.00311
Li4 -0.00221 -0.00008 0.00229
Li5 -0.00445 -0.00081 -0.00442
Li6 0.00281 -0.00426 0.00048
Li7 -0.00198 -0.00854 0.00318
Li8 0.00121 -0.00046 -0.00155
O1 0.00125 -0.00007 -0.00072
O2 -0.00146 -0.00158 -0.00007
O3 0.00887 0.00458 -0.00085
F1 -0.00072 0.00141 -0.00011
F2 -0.00295 -0.00236 -0.00027
F3 0.00049 -0.00129 0.00105
F4 -0.00110 -0.00169 0.00133
F5 -0.00189 -0.00060 0.00173
F6 -0.06088 0.03281 -0.14012
F7 -0.00002 -0.00250 0.00099
F8 -0.00037 0.00049 -0.00013
F9 0.00028 -0.00091 0.00282
F10 -0.00123 -0.00165 -0.00092
F11 0.00060 0.00016 -0.00097
F12 0.03318 -0.02968 0.03800
F13 -0.00010 -0.00134 0.00069
F14 0.00036 -0.00087 -0.00045
F15 0.00090 -0.00156 -0.00046
F16 0.00743 0.02504 0.03531
F17 -0.00094 0.00019 0.00094
F18 -0.00031 -0.00019 -0.00021
F19 0.00792 0.00507 0.00269
F20 0.00077 0.00060 0.00142
F21 -0.00086 0.00248 -0.00217
F22 0.00088 -0.00065 0.00074
F23 -0.00029 0.00077 -0.00017
F24 -0.00534 -0.00092 0.01754
F25 -0.00048 -0.00003 -0.00029
F26 -0.00025 -0.00021 -0.00232
F27 0.00085 -0.00025 0.00062
F28 0.00066 -0.00077 0.00108
F29 0.00004 0.00164 -0.00023
F30 -0.00131 0.00372 -0.00883
F31 0.00124 -0.00074 0.00131
F32 -0.00042 -0.00105 -0.00004
F33 0.00002 -0.00048 -0.00085
F34 -0.01938 -0.01680 -0.01226
F35 0.00076 0.00099 0.00136
F36 -0.00024 -0.00077 -0.00058
Na1 -0.00051 0.00078 -0.00113
Na2 -0.00069 0.00146 0.00193
Na3 0.00131 0.00040 0.00069
Na4 0.00016 0.00113 -0.00257
Na5 0.00079 -0.00098 -0.00084
Na6 -0.00114 0.00088 -0.00307
Na7 0.00116 0.00184 0.00106
Si1 -0.00322 -0.00323 -0.00038
Si2 0.03301 -0.01553 0.07246
Si3 0.00200 0.00305 -0.00137
Si4 0.00248 0.00443 -0.00050
Si5 -0.00231 0.00332 0.00063
Si6 -0.00386 0.00162 0.00001
K1 0.00018 0.00024 0.00250
K2 -0.00080 -0.00217 -0.00241
K3 0.00311 -0.00025 -0.00314

F6 moved by 0.00009 0.00710 -0.01321; energy -51448.477488
Li1 0.00191 0.00377 0.00217
Li2 -0.00299 -0.00449 0.00144
Li3 -0.00007 0.00175 0.00229
Li4 0.00056 0.00127 -0.00234
Li5 0.00220 -0.00105 0.00488
Li6 -0.00358 0.00281 0.00072
Li7 0.00086 0.00773 -0.00306
Li8 0.00143 -0.00022 0.00043
O1 0.00085 0.00144 0.00008
O2 -0.00104 0.00130 -0.00234
O3 -0.00246 -0.00346 0.00010
F1 0.00087 0.00000 0.00024
F2 0.00216 0.00290 0.00096
F3 0.00014 -0.00020 -0.00125
F4 0.00025 0.00011 0.00050
F5 -0.00110 -0.00010 0.00035
F6 0.06285 -0.03421 0.14300
F7 -0.00129 0.00310 -0.00029
F8 -0.00078 0.00171 -0.00016
F9 0.00011 0.00054 -0.00085
F10 -0.00123 0.00006 0.00070
F11 0.00120 -0.00146 0.00150
F12 -0.03522 0.03042 -0.04276
F13 -0.00019 0.00029 -0.00010
F14 0.00104 0.00090 0.00051
F15 0.00198 0.00204 -0.00297
F16 -0.00853 -0.02679 -0.03693
F17 -0.00104 -0.00033 -0.00031
F18 -0.00009 0.00136 -0.00145
F19 -0.00743 -0.00374 -0.00226
F20 -0.00067 -0.00036 -0.00184
F21 0.00009 -0.00223 0.00219
F22 0.00092 -0.00268 -0.00009
F23 -0.00045 -0.00068 -0.00086
F24 0.00587 0.00054 -0.01810
F25 -0.00024 0.00100 -0.00301
F26 0.00009 -0.00076 0.00005
F27 0.00018 0.00028 -0.00102
F28 -0.00104 0.00119 -0.00062
F29 -0.00037 -0.00107 0.00198
F30 0.00157 -0.00621 0.00889
F31 0.00063 0.00015 -0.00183
F32 -0.00020 0.00013 -0.00030
F33 -0.00010 -0.00100 0.00032
F34 0.01970 0.01585 0.01247
F35 0.00054 -0.00072 -0.00013
F36 -0.00024 0.00075 -0.00050
Na1 -0.00020 -0.00027 0.00134
Na2 0.00132 -0.00326 -0.00288
Na3 0.00141 0.00012 0.00051
Na4 -0.00125 -0.00045 0.00200
Na5 0.00088 -0.00031 0.00018
Na6 0.00283 -0.00034 0.00239
Na7 0.00038 -0.00047 -0.00030
Si1 0.00078 0.00319 -0.00090
Si2 -0.03719 0.02091 -0.07317
Si3 0.00099 -0.00282 0.00640
Si4 -0.00054 -0.00093 -0.00322
Si5 -0.00198 -0.00180 0.00098
Si6 -0.00311 -0.00367 0.00454
K1 0.00065 0.00019 -0.00362
K2 -0.00041 0.00075 0.00134
K3 -0.00231 -0.00234 0.00402

F7 moved by 0.01500 0.00001 0.00001; energy -51448.477775
Li1 0.00088 0.00274 0.00071
Li2 0.00203 -0.00029 -0.00075
Li3 -0.00003 0.00127 0.00359
Li4 -0.00081 -0.00003 0.00004
Li5 -0.00170 -0.00108 0.00043
Li6 0.00010 -0.00089 0.00049
Li7 -0.00115 -0.00036 -0.00031
Li8 0.00135 -0.00027 -0.00046
O1 0.02916 -0.01692 -0.02840
O2 -0.00237 -0.00016 -0.00168
O3 0.00206 -0.00012 -0.00076
F1 0.00081 0.00109 0.00024
F2 0.00250 0.00114 0.00025
F3 0.00039 -0.00133 -0.00048
F4 -0.00063 -0.00083 0.00129
F5 -0.00272 0.02562 -0.00537
F6 -0.00072 -0.00148 0.00047
F7 -0.10293 0.03815 0.01466
F8 -0.00042 0.00099 -0.00021
F9 -0.00025 -0.00265 -0.00225
F10 0.00287 -0.00023 -0.00253
F11 0.00107 -0.00050 0.00038
F12 -0.00159 -0.00663 0.00143
F13 0.00460 -0.00077 0.00221
F14 -0.00290 0.01364 0.01457
F15 0.00131 0.00007 -0.00216
F16 -0.00051 -0.00129 -0.00055
F17 -0.00070 0.00021 0.00020
F18 0.00001 0.00085 -0.00072
F19 0.00056 0.00084 0.00021
F20 0.00169 0.00036 -0.00013
F21 -0.00039 0.00015 0.00045
F22 0.00052 -0.00180 0.00053
F23 -0.00012 0.00008 -0.00081
F24 0.00024 0.00003 -0.00117
F25 -0.00087 0.00002 -0.00189
F26 0.00036 0.00174 -0.00285
F27 0.01528 -0.02851 0.01396
F28 0.00052 0.00010 0.00037
F29 0.00026 -0.00031 0.00109
F30 -0.00092 -0.00121 0.00066
F31 0.00156 0.00100 0.00292
F32 -0.00088 -0.00098 -0.00106
F33 -0.00350 -0.00287 -0.00056
F34 -0.00013 -0.00107 0.00033
F35 0.00097 -0.00036 0.00040
F36 0.00730 0.00282 -0.00197
Na1 -0.00405 -0.00047 -0.00144
Na2 0.00439 -0.00105 -0.00231
Na3 0.00073 0.00026 0.00051
Na4 0.00326 -0.00040 0.00014
Na5 -0.00176 -0.00133 -0.00036
Na6 0.00563 0.00346 0.00056
Na7 0.00065 0.00254 0.00138
Si1 -0.00187 0.00042 -0.00050
Si2 0.00106 0.00669 -0.00115
Si3 0.00323 0.00265 0.00555
Si4 -0.01553 -0.00655 0.00065
Si5 0.05722 -0.02483 -0.00760
Si6 -0.00380 -0.00135 0.00054
K1 0.00027 -0.00024 -0.00082
K2 0.00045 -0.00013 -0.00043
K3 -0.00215 0.00046 0.00053

F7 moved by -0.01500 -0.00001 -0.00001; energy -51448.477789
Li1 0.00183 0.00258 0.00140
Li2 0.00118 -0.00056 -0.00128
Li3 -0.00029 0.00150 0.00180
Li4 -0.00079 0.00123 -0.00011
Li5 -0.00050 -0.00077 0.00010
Li6 -0.00090 -0.00054 0.00064
Li7 0.00010 -0.00016 0.00035
Li8 0.00129 -0.00041 -0.00065
O1 -0.02745 0.01879 0.02848
O2 -0.00013 -0.00012 -0.00072
O3 0.00433 0.00123 -0.00005
F1 -0.00068 0.00030 -0.00011
F2 -0.00329 -0.00061 0.00045
F3 0.00025 -0.00017 0.00027
F4 -0.00022 -0.00075 0.00056
F5 -0.00055 -0.02634 0.00746
F6 -0.00126 -0.00069 -0.00055
F7 0.10266 -0.03939 -0.01470
F8 -0.00074 0.00121 -0.00007
F9 0.00064 0.00226 0.00416
F10 -0.00533 -0.00135 0.00232
F11 0.00074 -0.00082 0.00013
F12 0.00084 0.00612 -0.00475
F13 -0.00485 -0.00025 -0.00160
F14 0.00410 -0.01372 -0.01463
F15 0.00159 0.00043 -0.00129
F16 -0.00044 0.00025 -0.00049
F17 -0.00127 -0.00036 0.00042
F18 -0.00041 0.00033 -0.00095
F19 -0.00020 0.00039 0.00022
F20 -0.00160 -0.00012 -0.00030
F21 -0.00038 0.00015 -0.00039
F22 0.00129 -0.00154 0.00014
F23 -0.00061 0.00001 -0.00022
F24 0.00050 -0.00041 -0.00004
F25 0.00015 0.00095 -0.00141
F26 -0.00051 -0.00269 0.00057
F27 -0.01442 0.02919 -0.01472
F28 -0.00092 0.00033 0.00009
F29 -0.00059 0.00088 0.00065
F30 0.00062 -0.00119 -0.00052
F31 0.00030 -0.00159 -0.00348
F32 0.00027 0.00008 0.00072
F33 0.00345 0.00134 0.00001
F34 0.00040 -0.00010 0.00017
F35 0.00033 0.00063 0.00083
F36 -0.00800 -0.00292 0.00095
Na1 0.00333 0.00095 0.00168
Na2 -0.00374 -0.00080 0.00136
Na3 0.00200 0.00024 0.00070
Na4 -0.00435 0.00100 -0.00058
Na5 0.00345 0.00003 -0.00029
Na6 -0.00389 -0.00301 -0.00127
Na7 0.00089 -0.00115 -0.00061
Si1 -0.00056 -0.00040 -0.00074
Si2 -0.00227 -0.00012 0.00178
Si3 -0.00025 -0.00243 -0.00047
Si4 0.01738 0.00997 -0.00438
Si5 -0.06129 0.02749 0.00957
Si6 -0.00316 -0.00072 0.00400
K1 0.00055 0.00071 -0.00031
K2 -0.00167 -0.00126 -0.00064
K3 0.00294 -0.00303 0.00036

F7 moved by -0.00222 0.01484 0.00000; energy -51448.476556
Li1 0.00174 0.00233 0.00240
Li2 0.00168 -0.00039 -0.00147
Li3 -0.00020 0.00154 0.00251
Li4 -0.00140 0.00061 0.00077
Li5 -0.00090 -0.00007 0.00092
Li6 -0.00060 -0.00034 0.00219
Li7 0.00023 0.00003 0.00138
Li8 0.00107 -0.00177 -0.00097
O1 -0.02447 -0.00106 0.01854
O2 -0.00076 0.00039 0.00124
O3 0.00586 0.00524 -0.00018
F1 0.00130 0.00322 0.00046
F2 -0.00181 -0.00174 -0.00083
F3 -0.00023 0.00084 0.00079
F4 -0.00040 -0.00166 0.00144
F5 0.02065 0.04877 -0.01447
F6 -0.00247 0.00087 -0.00222
F7 0.05580 -0.26425 -0.03469
F8 -0.00010 0.00136 0.00113
F9 -0.00067 0.00374 0.00804
F10 -0.00416 -0.00222 0.00207
F11 0.00127 0.00066 0.00025
F12 -0.00347 0.02092 -0.01242
F13 -0.00178 -0.00354 -0.00033
F14 0.01024 0.01553 0.02641
F15 0.00062 0.00061 0.00057
F16 -0.00165 0.00326 0.00021
F17 -0.00053 0.00234 0.00010
F18 0.00021 0.00129 0.00007
F19 -0.00001 0.00044 -0.00063
F20 -0.00042 -0.00078 -0.00182
F21 -0.00056 -0.00054 -0.00122
F22 0.00091 -0.00137 -0.00117
F23 -0.00044 0.00049 -0.00048
F24 0.00033 -0.00123 -0.00133
F25 -0.00023 0.00223 -0.00036
F26 -0.00007 -0.00364 -0.00099
F27 -0.02833 0.02555 -0.01821
F28 0.00045 -0.00048 0.00099
F29 0.00016 0.00261 0.00077
F30 0.00108 -0.00039 -0.00211
F31 0.00387 -0.00044 0.00508
F32 -0.00028 0.00047 0.00159
F33 -0.00194 0.00464 0.00229
F34 0.00001 0.00155 -0.00007
F35 0.00036 0.00239 0.00127
F36 0.00458 -0.00440 -0.00420
Na1 0.00050 0.00463 0.00057
Na2 -0.00081 0.00476 0.00413
Na3 0.00132 0.00039 -0.00055
Na4 -0.00141 0.00959 -0.00682
Na5 -0.00136 -0.00138 -0.00024
Na6 -0.00091 0.00173 -0.00078
Na7 0.00166 -0.00109 -0.00166
Si1 -0.00406 -0.00784 -0.00148
Si2 -0.00193 -0.01088 0.00575
Si3 0.00147 -0.00524 -0.00538
Si4 0.00962 0.01993 0.00142
Si5 -0.03730 0.13441 0.02681
Si6 -0.00523 -0.00098 -0.00360
K1 -0.00015 -0.00250 -0.00194
K2 -0.00004 -0.00486 0.00063
K3 0.00396 -0.00420 -0.00012

F7 moved by 0.00222 -0.01484 0.00000; energy -51448.476629
Li1 0.00097 0.00299 -0.00029
Li2 0.00153 -0.00045 -0.00058
Li3 -0.00011 0.00123 0.00289
Li4 -0.00019 0.00058 -0.00084
Li5 -0.00130 -0.00177 -0.00041
Li6 -0.00020 -0.00108 -0.00106
Li7 -0.00129 -0.00058 -0.00134
Li8 0.00157 0.00109 -0.00013
O1 0.02658 0.00226 -0.01911
O2 -0.00175 -0.00066 -0.00364
O3 0.00050 -0.00415 -0.00063
F1 -0.00115 -0.00181 -0.00032
F2 0.00102 0.00229 0.00151
F3 0.00087 -0.00233 -0.00101
F4 -0.00044 0.00008 0.00041
F5 -0.02276 -0.04789 0.01595
F6 0.00053 -0.00305 0.00219
F7 -0.05178 0.24843 0.03061
F8 -0.00106 0.00084 -0.00141
F9 0.00109 -0.00410 -0.00616
F10 0.00173 0.00064 -0.00232
F11 0.00053 -0.00197 0.00028
F12 0.00292 -0.02203 0.00945
F13 0.00150 0.00250 0.00092
F14 -0.00864 -0.01543 -0.02591
F15 0.00228 -0.00011 -0.00401
F16 0.00072 -0.00432 -0.00125
F17 -0.00145 -0.00248 0.00051
F18 -0.00061 -0.00010 -0.00174
F19 0.00037 0.00080 0.00106
F20 0.00050 0.00100 0.00140
F21 -0.00020 0.00084 0.00128
F22 0.00089 -0.00196 0.00183
F23 -0.00030 -0.00040 -0.00056
F24 0.00042 0.00084 0.00014
F25 -0.00049 -0.00126 -0.00295
F26 -0.00009 0.00271 -0.00131
F27 0.02848 -0.02489 0.01722
F28 -0.00085 0.00092 -0.00052
F29 -0.00049 -0.00206 0.00098
F30 -0.00140 -0.00201 0.00228
F31 -0.00200 -0.00010 -0.00558
F32 -0.00034 -0.00138 -0.00194
F33 0.00185 -0.00616 -0.00280
F34 0.00025 -0.00273 0.00059
F35 0.00094 -0.00213 -0.00005
F36 -0.00502 0.00443 0.00311
Na1 -0.00123 -0.00412 -0.00037
Na2 0.00144 -0.00665 -0.00498
Na3 0.00140 0.00012 0.00176
Na4 0.00032 -0.00900 0.00623
Na5 0.00303 0.00012 -0.00042
Na6 0.00226 -0.00209 -0.00014
Na7 -0.00011 0.00251 0.00243
Si1 0.00165 0.00786 0.00023
Si2 0.00074 0.01754 -0.00519
Si3 0.00151 0.00544 0.01047
Si4 -0.00781 -0.01659 -0.00506
Si5 0.02770 -0.11700 -0.01989
Si6 -0.00174 -0.00110 0.00810
K1 0.00096 0.00297 0.00079
K2 -0.00117 0.00344 -0.00168
K3 -0.00320 0.00159 0.00101

F7 moved by -0.00009 -0.00710 0.01321; energy -51448.477595
Li1 0.00106 0.00348 -0.00039
Li2 0.00169 -0.00071 -0.00240
Li3 -0.00010 0.00166 0.00113
Li4 -0.00038 0.00153 -0.00088
Li5 -0.00074 -0.00091 -0.00103
Li6 -0.00029 0.00024 -0.00150
Li7 -0.00107 0.00047 -0.00127
Li8 0.00125 -0.00017 -0.00061
O1 -0.01992 0.01630 0.00521
O2 -0.00162 0.00091 -0.00010
O3 0.00144 -0.00177 -0.00141
F1 -0.00077 -0.00061 -0.00068
F2 0.00010 0.00040 0.00043
F3 0.00018 -0.00044 0.00031
F4 -0.00017 -0.00030 0.00210
F5 -0.01695 -0.04154 0.00276
F6 -0.00013 -0.00232 0.00146
F7 -0.00548 0.09212 -0.09528
F8 -0.00036 0.00156 0.00071
F9 -0.00020 0.00222 0.00219
F10 -0.00264 -0.00052 0.00134
F11 0.00077 -0.00134 -0.00016
F12 0.00253 -0.01641 0.00364
F13 -0.00190 0.00083 -0.00243
F14 0.00604 0.02084 0.00787
F15 0.00120 0.00068 -0.00094
F16 0.00032 -0.00257 -0.00141
F17 -0.00115 -0.00081 -0.00017
F18 0.00012 0.00147 -0.00043
F19 0.00019 0.00009 0.00147
F20 0.00011 -0.00005 0.00089
F21 0.00006 -0.00058 0.00218
F22 0.00100 -0.00257 0.00214
F23 -0.00027 -0.00028 0.00034
F24 -0.00023 -0.00052 0.00186
F25 -0.00022 0.00071 -0.00159
F26 -0.00077 -0.00099 -0.00003
F27 0.02778 -0.02783 0.00686
F28 0.00000 0.00061 0.00086
F29 -0.00046 -0.00012 0.00033
F30 -0.00074 -0.00222 0.00145
F31 0.00291 0.00212 0.00258
F32 -0.00035 0.00040 0.00105
F33 0.00090 -0.00091 -0.00498
F34 0.00009 -0.00142 0.00067
F35 0.00092 -0.00109 -0.00021
F36 -0.00353 -0.00024 -0.00216
Na1 -0.00234 -0.00175 0.00107
Na2 0.00018 -0.00143 0.00096
Na3 0.00114 -0.00006 -0.00065
Na4 -0.00066 -0.00732 0.01718
Na5 0.00254 -0.00009 0.00114
Na6 0.00081 -0.00169 0.00320
Na7 0.00088 -0.00056 0.00013
Si1 0.00042 0.00305 0.00194
Si2 0.00047 0.01178 -0.00224
Si3 0.00160 -0.00263 -0.00009
Si4 0.00743 0.00291 -0.00089
Si5 0.00251 -0.03942 0.04680
Si6 -0.00425 -0.00341 -0.00143
K1 0.00029 -0.00002 -0.00010
K2 -0.00098 0.00205 -0.00083
K3 -0.00038 -0.00071 0.00210

F7 moved by 0.00009 0.00710 -0.01321; energy -51448.477581
Li1 0.00165 0.00185 0.00249
Li2 0.00152 -0.00012 0.00037
Li3 -0.00021 0.00110 0.00427
Li4 -0.00121 -0.00033 0.00081
Li5 -0.00146 -0.00094 0.00155
Li6 -0.00050 -0.00166 0.00263
Li7 0.00000 -0.00101 0.00131
Li8 0.00139 -0.00051 -0.00050
O1 0.02212 -0.01481 -0.00610
O2 -0.00087 -0.00119 -0.00231
O3 0.00492 0.00287 0.00059
F1 0.00091 0.00201 0.00081
F2 -0.00089 0.00014 0.00025
F3 0.00045 -0.00105 -0.00052
F4 -0.00068 -0.00129 -0.00026
F5 0.01437 0.04174 -0.00057
F6 -0.00183 0.00014 -0.00151
F7 0.00425 -0.09310 0.09719
F8 -0.00081 0.00064 -0.00100
F9 0.00060 -0.00258 -0.00023
F10 0.00023 -0.00105 -0.00159
F11 0.00104 0.00003 0.00068
F12 -0.00311 0.01545 -0.00684
F13 0.00162 -0.00187 0.00303
F14 -0.00465 -0.02075 -0.00805
F15 0.00170 -0.00018 -0.00251
F16 -0.00126 0.00151 0.00036
F17 -0.00083 0.00067 0.00079
F18 -0.00052 -0.00029 -0.00123
F19 0.00017 0.00114 -0.00103
F20 -0.00002 0.00028 -0.00131
F21 -0.00081 0.00088 -0.00210
F22 0.00080 -0.00076 -0.00147
F23 -0.00046 0.00038 -0.00138
F24 0.00099 0.00013 -0.00308
F25 -0.00050 0.00027 -0.00171
F26 0.00060 0.00008 -0.00227
F27 -0.02747 0.02847 -0.00736
F28 -0.00041 -0.00017 -0.00040
F29 0.00012 0.00067 0.00143
F30 0.00043 -0.00018 -0.00130
F31 -0.00106 -0.00272 -0.00311
F32 -0.00027 -0.00130 -0.00140
F33 -0.00097 -0.00064 0.00445
F34 0.00018 0.00024 -0.00016
F35 0.00038 0.00135 0.00144
F36 0.00305 0.00026 0.00106
Na1 0.00163 0.00225 -0.00086
Na2 0.00046 -0.00060 -0.00104
Na3 0.00158 0.00056 0.00185
Na4 -0.00031 0.00842 -0.01982
Na5 -0.00086 -0.00118 -0.00180
Na6 0.00089 0.00223 -0.00388
Na7 0.00066 0.00198 0.00064
Si1 -0.00283 -0.00304 -0.00318
Si2 -0.00166 -0.00511 0.00285
Si3 0.00137 0.00283 0.00515
Si4 -0.00562 0.00038 -0.00278
Si5 -0.00688 0.04110 -0.04478
Si6 -0.00270 0.00136 0.00598
K1 0.00052 0.00050 -0.00104
K2 -0.00024 -0.00346 -0.00023
K3 0.00117 -0.00190 -0.00121

F8 moved by 0.01500 0.00001 0.00001; energy -51448.477585
Li1 0.00202 0.00276 0.00108
Li2 -0.00278 -0.00302 0.00012
Li3 0.00037 0.00213 0.00296
Li4 0.00038 0.00100 0.00042
Li5 -0.00258 0.00132 0.00097
Li6 -0.00103 -0.00141 0.00085
Li7 -0.00075 0.00000 0.00009
Li8 0.00238 -0.00001 -0.00078
O1 0.00130 0.00051 -0.00071
O2 0.05026 -0.01722 0.03253
O3 0.00253 0.00032 -0.00069
F1 -0.00037 0.00045 0.00069
F2 -0.00057 0.00018 0.00035
F3 0.00185 -0.00112 -0.00017
F4 0.00425 0.01826 0.01671
F5 -0.00119 -0.00010 0.00151
F6 0.00025 -0.00128 0.00009
F7 -0.00050 0.00080 0.00087
F8 -0.12866 0.00307 -0.07635
F9 0.00428 0.00079 0.00509
F10 -0.00234 -0.00095 -0.00036
F11 0.00013 -0.00123 0.00116
F12 -0.00010 -0.00046 -0.00160
F13 -0.00045 -0.00029 0.00019
F14 0.00181 0.00085 0.00087
F15 0.00991 0.00134 -0.00572
F16 0.00046 -0.00111 -0.00039
F17 -0.00137 -0.00039 0.00070
F18 -0.00930 0.00344 -0.00531
F19 -0.00035 -0.00042 -0.00009
F20 -0.00002 -0.00065 -0.00039
F21 0.00002 0.00037 -0.00016
F22 0.00072 -0.00130 0.00037
F23 -0.00096 -0.00014 -0.00059
F24 0.00235 0.00040 -0.00072
F25 -0.00056 -0.00248 0.00119
F26 -0.00038 -0.00048 -0.00133
F27 0.00057 0.00026 0.00027
F28 0.00315 -0.01173 -0.02728
F29 -0.00201 0.00003 0.00042
F30 0.00020 -0.00087 -0.00061
F31 -0.00213 0.00008 0.00249
F32 0.00152 -0.00302 -0.00118
F33 0.00087 -0.00041 -0.00006
F34 0.00231 0.00097 -0.00170
F35 0.00024 -0.00004 0.00105
F36 -0.00051 0.00003 -0.00045
Na1 0.00065 0.00048 0.00064
Na2 -0.00003 -0.00112 -0.00028
Na3 0.00106 -0.00271 0.00186
Na4 -0.00140 -0.00064 -0.00176
Na5 0.00108 -0.00079 -0.00086
Na6 0.00114 0.00038 -0.00126
Na7 0.01021 -0.00199 -0.00114
Si1 0.00106 0.00081 -0.00236
Si2 -0.00293 0.00234 0.00212
Si3 -0.01545 0.00961 -0.00034
Si4 0.00207 0.00164 -0.00156
Si5 -0.00396 -0.00038 -0.00054
Si6 0.06529 0.00534 0.05575
K1 0.00685 -0.00045 0.00433
K2 -0.00093 -0.00048 -0.00114
K3 -0.00003 -0.00117 0.00016

F8 moved by -0.01500 -0.00001 -0.00001; energy -51448.477608
Li1 0.00069 0.00258 0.00102
Li2 0.00603 0.00214 -0.00218
Li3 -0.00067 0.00064 0.00242
Li4 -0.00198 0.00021 -0.00050
Li5 0.00036 -0.00316 -0.00048
Li6 0.00025 0.00000 0.00029
Li7 -0.00031 -0.00054 -0.00005
Li8 0.00029 -0.00071 -0.00030
O1 0.00079 0.00084 0.00005
O2 -0.05145 0.01655 -0.03386
O3 0.00385 0.00081 -0.00013
F1 0.00052 0.00096 -0.00057
F2 -0.00023 0.00035 0.00034
F3 -0.00120 -0.00037 -0.00002
F4 -0.00527 -0.01966 -0.01476
F5 -0.00180 -0.00061 0.00055
F6 -0.00224 -0.00087 -0.00017
F7 -0.00081 -0.00023 -0.00019
F8 0.12627 -0.00095 0.07407
F9 -0.00385 -0.00112 -0.00306
F10 -0.00012 -0.00062 0.00016
F11 0.00169 -0.00007 -0.00065
F12 -0.00061 0.00000 -0.00175
F13 0.00017 -0.00076 0.00039
F14 -0.00042 -0.00083 -0.00084
F15 -0.00707 -0.00086 0.00233
F16 -0.00142 0.00010 -0.00066
F17 -0.00060 0.00027 -0.00012
F18 0.00892 -0.00194 0.00320
F19 0.00072 0.00165 0.00054
F20 0.00012 0.00086 -0.00004
F21 -0.00078 -0.00008 0.00022
F22 0.00108 -0.00204 0.00029
F23 0.00022 0.00024 -0.00044
F24 -0.00161 -0.00078 -0.00049
F25 -0.00019 0.00342 -0.00445
F26 0.00022 -0.00047 -0.00095
F27 0.00044 -0.00025 -0.00069
F28 -0.00329 0.01218 0.02783
F29 0.00169 0.00053 0.00136
F30 -0.00051 -0.00152 0.00076
F31 0.00395 -0.00067 -0.00305
F32 -0.00215 0.00209 0.00084
F33 -0.00096 -0.00110 -0.00050
F34 -0.00205 -0.00211 0.00220
F35 0.00106 0.00031 0.00017
F36 0.00004 -0.00006 -0.00065
Na1 -0.00135 0.00004 -0.00038
Na2 0.00066 -0.00070 -0.00064
Na3 0.00163 0.00323 -0.00070
Na4 0.00031 0.00131 0.00122
Na5 0.00059 -0.00049 0.00023
Na6 0.00055 0.00015 0.00059
Na7 -0.00806 0.00304 0.00141
Si1 -0.00351 -0.00085 0.00115
Si2 0.00176 0.00416 -0.00148
Si3 0.01844 -0.00935 0.00532
Si4 -0.00013 0.00184 -0.00214
Si5 -0.00031 0.00197 0.00222
Si6 -0.07249 -0.00718 -0.04914
K1 -0.00655 0.00099 -0.00596
K2 -0.00028 -0.00093 0.00009
K3 0.00083 -0.00144 0.00074

F8 moved by -0.00222 0.01484 0.00000; energy -51448.477952
Li1 0.00161 0.00069 0.00067
Li2 -0.00074 0.00254 -0.00074
Li3 0.00051 -0.00039 0.00302
Li4 -0.00103 -0.00254 0.00162
Li5 0.00083 -0.00281 -0.00051
Li6 -0.00107 -0.00233 0.00080
Li7 -0.00019 -0.00175 0.00044
Li8 0.00230 -0.00254 0.00129
O1 -0.00017 0.00093 0.00124
O2 -0.02134 -0.00547 -0.01379
O3 0.00311 0.00049 -0.00160
F1 0.00016 0.00071 -0.00046
F2 0.00007 0.00174 0.00071
F3 0.00066 -0.00084 -0.00053
F4 0.02180 0.01877 0.02471
F5 -0.00158 -0.00039 0.00161
F6 -0.00133 -0.00085 -0.00064
F7 -0.00078 0.00045 0.00091
F8 0.02022 -0.07916 -0.01240
F9 -0.00138 -0.00154 -0.00130
F10 -0.00334 0.00496 0.00397
F11 0.00119 -0.00060 -0.00192
F12 -0.00022 0.00032 -0.00222
F13 0.00005 -0.00040 0.00173
F14 0.00100 -0.00021 0.00079
F15 -0.00018 -0.00095 -0.00102
F16 -0.00043 -0.00050 -0.00107
F17 -0.00105 0.00061 -0.00162
F18 0.00050 0.01251 -0.03406
F19 -0.00065 0.00330 0.00010
F20 -0.00027 0.00137 0.00078
F21 -0.00009 0.00152 -0.00003
F22 0.00084 0.00009 0.00038
F23 -0.00080 0.00232 -0.00083
F24 0.00118 0.00002 -0.00046
F25 -0.00081 0.00097 -0.00265
F26 -0.00079 0.00123 -0.00133
F27 0.00079 0.00005 0.00098
F28 -0.01081 0.00236 0.02820
F29 0.00022 -0.00171 -0.00020
F30 0.00057 -0.00066 -0.00103
F31 0.00200 -0.00412 0.00052
F32 -0.00084 0.00008 -0.00023
F33 -0.00031 -0.00120 0.00008
F34 0.00061 -0.00129 -0.00019
F35 0.00065 0.00040 0.00011
F36 -0.00032 0.00041 -0.00005
Na1 -0.00047 0.00015 -0.00205
Na2 0.00028 -0.00172 -0.00061
Na3 -0.00110 -0.00360 0.00130
Na4 -0.00142 0.00099 -0.00176
Na5 0.00082 -0.00064 -0.00095
Na6 0.00088 0.00051 0.00020
Na7 -0.00208 0.00539 0.00099
Si1 -0.00182 0.00037 0.00303
Si2 -0.00111 0.00307 0.00290
Si3 0.00600 -0.00175 0.00498
Si4 0.00273 -0.00257 -0.00641
Si5 -0.00187 0.00141 -0.00198
Si6 -0.00887 0.05187 0.00865
K1 -0.00220 0.00247 -0.00263
K2 -0.00059 -0.00125 -0.00033
K3 0.00037 -0.00119 0.00095

F8 moved by 0.00222 -0.01484 0.00000; energy -51448.477916
Li1 0.00110 0.00464 0.00143
Li2 0.00396 -0.00335 -0.00131
Li3 -0.00084 0.00316 0.00236
Li4 -0.00058 0.00371 -0.00168
Li5 -0.00303 0.00099 0.00101
Li6 0.00027 0.00091 0.00033
Li7 -0.00086 0.00122 -0.00040
Li8 0.00034 0.00184 -0.00239
O1 0.00229 0.00043 -0.00190
O2 0.01865 0.00548 0.01130
O3 0.00329 0.00064 0.00078
F1 -0.00002 0.00070 0.00058
F2 -0.00088 -0.00123 -0.00004
F3 -0.00003 -0.00063 0.00033
F4 -0.02213 -0.01998 -0.02233
F5 -0.00141 -0.00032 0.00046
F6 -0.00065 -0.00131 0.00056
F7 -0.00052 0.00011 -0.00023
F8 -0.02152 0.08144 0.01222
F9 0.00176 0.00117 0.00323
F10 0.00093 -0.00670 -0.00428
F11 0.00062 -0.00070 0.00240
F12 -0.00049 -0.00079 -0.00113
F13 -0.00034 -0.00065 -0.00116
F14 0.00039 0.00024 -0.00074
F15 0.00304 0.00146 -0.00238
F16 -0.00052 -0.00053 0.00003
F17 -0.00092 -0.00075 0.00222
F18 -0.00098 -0.01134 0.03299
F19 0.00101 -0.00205 0.00035
F20 0.00037 -0.00115 -0.00121
F21 -0.00068 -0.00123 0.00009
F22 0.00097 -0.00343 0.00029
F23 0.00007 -0.00222 -0.00019
F24 -0.00042 -0.00042 -0.00074
F25 0.00009 0.00003 -0.00067
F26 0.00065 -0.00220 -0.00095
F27 0.00024 -0.00003 -0.00139
F28 0.01034 -0.00214 -0.02753
F29 -0.00055 0.00228 0.00195
F30 -0.00086 -0.00174 0.00117
F31 -0.00015 0.00352 -0.00109
F32 0.00022 -0.00094 -0.00008
F33 0.00024 -0.00029 -0.00063
F34 -0.00034 0.00011 0.00070
F35 0.00065 -0.00013 0.00111
F36 -0.00015 -0.00043 -0.00105
Na1 -0.00023 0.00036 0.00230
Na2 0.00035 -0.00010 -0.00031
Na3 0.00384 0.00412 -0.00014
Na4 0.00031 -0.00030 0.00121
Na5 0.00086 -0.00064 0.00031
Na6 0.00080 0.00002 -0.00087
Na7 0.00382 -0.00406 -0.00042
Si1 -0.00063 -0.00040 -0.00422
Si2 -0.00011 0.00348 -0.00225
Si3 -0.00292 0.00184 0.00008
Si4 -0.00084 0.00608 0.00279
Si5 -0.00243 0.00015 0.00364
Si6 0.00155 -0.05418 -0.00518
K1 0.00306 -0.00207 0.00149
K2 -0.00062 -0.00017 -0.00073
K3 0.00045 -0.00142 -0.00005

F8 moved by -0.00009 -0.00710 0.01321; energy -51448.476696
Li1 0.00128 0.00291 0.00141
Li2 0.00173 -0.00204 0.00268
Li3 -0.00027 0.00240 0.00380
Li4 -0.00041 0.00388 0.00065
Li5 -0.00036 -0.00312 0.00296
Li6 -0.00038 -0.00069 0.00145
Li7 -0.00070 0.00056 0.00069
Li8 -0.00052 0.00445 -0.00390
O1 0.00101 0.00207 0.00008
O2 0.03003 -0.00383 0.00828
O3 0.00210 -0.00181 0.00153
F1 0.00101 -0.00043 0.00277
F2 -0.00047 0.00030 0.00056
F3 -0.00025 -0.00141 -0.00006
F4 0.00130 0.00522 -0.00519
F5 -0.00140 0.00029 0.00201
F6 -0.00079 -0.00229 -0.00035
F7 -0.00067 0.00129 0.00148
F8 -0.06958 0.01765 -0.27368
F9 0.00173 0.00022 0.00336
F10 -0.00154 0.00062 -0.00116
F11 0.00083 -0.00289 0.00304
F12 -0.00063 -0.00138 -0.00107
F13 -0.00034 0.00042 0.00097
F14 0.00139 0.00125 0.00052
F15 0.00483 0.00083 -0.00508
F16 -0.00032 -0.00155 0.00059
F17 -0.00082 -0.00262 0.00465
F18 0.00100 -0.03264 0.04867
F19 0.00053 -0.00049 -0.00162
F20 -0.00019 0.00184 0.00049
F21 -0.00043 -0.00046 -0.00072
F22 0.00107 -0.00193 0.00013
F23 0.00010 -0.00242 -0.00109
F24 0.00046 0.00068 -0.00155
F25 0.00041 -0.00120 -0.00009
F26 -0.00022 -0.00052 -0.00141
F27 0.00097 0.00084 0.00114
F28 -0.01433 0.02010 0.02414
F29 -0.00180 -0.00426 0.01655
F30 -0.00035 -0.00219 -0.00066
F31 0.00334 0.00245 0.00390
F32 0.00028 -0.00258 -0.00182
F33 -0.00002 0.00066 0.00092
F34 -0.00104 -0.00189 -0.00002
F35 -0.00016 -0.00084 0.00410
F36 -0.00041 0.00054 0.00083
Na1 -0.00049 -0.00156 -0.00251
Na2 0.00027 -0.00081 -0.00008
Na3 0.00281 0.00244 0.00386
Na4 -0.00094 -0.00122 -0.00120
Na5 0.00067 -0.00188 -0.00272
Na6 0.00042 0.00083 -0.00285
Na7 0.00263 -0.00173 0.00428
Si1 -0.00041 0.00968 -0.01331
Si2 0.00023 0.00759 -0.00076
Si3 -0.00573 0.00680 0.00184
Si4 0.00149 -0.00050 -0.00299
Si5 -0.00264 -0.00266 -0.00243
Si6 0.04177 -0.01140 0.17426
K1 0.00276 -0.00088 0.00392
K2 -0.00071 -0.00012 -0.00210
K3 0.00071 -0.00043 -0.00206

F8 moved by 0.00009 0.00710 -0.01321; energy -51448.476776
Li1 0.00142 0.00243 0.00070
Li2 0.00152 0.00121 -0.00476
Li3 -0.00006 0.00036 0.00160
Li4 -0.00120 -0.00273 -0.00074
Li5 -0.00185 0.00129 -0.00243
Li6 -0.00041 -0.00072 -0.00032
Li7 -0.00035 -0.00110 -0.00065
Li8 0.00312 -0.00510 0.00279
O1 0.00108 -0.00072 -0.00072
O2 -0.03233 0.00371 -0.01078
O3 0.00433 0.00297 -0.00234
F1 -0.00090 0.00184 -0.00267
F2 -0.00033 0.00024 0.00013
F3 0.00087 -0.00006 -0.00016
F4 -0.00239 -0.00714 0.00674
F5 -0.00160 -0.00101 0.00006
F6 -0.00119 0.00014 0.00028
F7 -0.00063 -0.00071 -0.00080
F8 0.06327 -0.01717 0.25860
F9 -0.00135 -0.00057 -0.00143
F10 -0.00094 -0.00215 0.00099
F11 0.00098 0.00162 -0.00256
F12 -0.00008 0.00093 -0.00228
F13 0.00005 -0.00147 -0.00037
F14 0.00001 -0.00123 -0.00046
F15 -0.00192 -0.00032 0.00164
F16 -0.00063 0.00053 -0.00162
F17 -0.00115 0.00249 -0.00402
F18 -0.00144 0.03238 -0.04826
F19 -0.00017 0.00173 0.00207
F20 0.00028 -0.00162 -0.00093
F21 -0.00033 0.00076 0.00078
F22 0.00074 -0.00142 0.00053
F23 -0.00083 0.00249 0.00004
F24 0.00028 -0.00109 0.00034
F25 -0.00110 0.00221 -0.00324
F26 0.00005 -0.00042 -0.00086
F27 0.00006 -0.00083 -0.00155
F28 0.01369 -0.01925 -0.02346
F29 0.00156 0.00489 -0.01535
F30 0.00005 -0.00020 0.00081
F31 -0.00146 -0.00299 -0.00446
F32 -0.00091 0.00170 0.00148
F33 -0.00006 -0.00218 -0.00147
F34 0.00132 0.00073 0.00054
F35 0.00148 0.00112 -0.00292
F36 -0.00007 -0.00055 -0.00191
Na1 -0.00022 0.00206 0.00275
Na2 0.00036 -0.00102 -0.00085
Na3 -0.00009 -0.00198 -0.00262
Na4 -0.00015 0.00190 0.00067
Na5 0.00102 0.00062 0.00208
Na6 0.00125 -0.00031 0.00217
Na7 -0.00102 0.00310 -0.00360
Si1 -0.00205 -0.00978 0.01216
Si2 -0.00146 -0.00108 0.00136
Si3 0.00878 -0.00670 0.00327
Si4 0.00045 0.00394 -0.00076
Si5 -0.00166 0.00425 0.00407
Si6 -0.04315 0.01221 -0.15603
K1 -0.00226 0.00137 -0.00528
K2 -0.00050 -0.00129 0.00105
K3 0.00011 -0.00219 0.00295

F9 moved by 0.01500 0.00001 0.00001; energy -51448.477816
Li1 0.00101 0.00233 0.00112
Li2 0.00454 0.00130 -0.00200
Li3 -0.00007 0.00062 0.00209
Li4 -0.00111 0.00078 -0.00030
Li5 -0.00181 -0.00246 0.00125
Li6 0.00006 -0.00052 0.00057
Li7 -0.00062 -0.00028 -0.00018
Li8 -0.00159 -0.00148 -0.00016
O1 0.00122 0.00092 -0.00019
O2 0.02002 0.00427 0.03012
O3 0.00319 0.00060 -0.00087
F1 0.00073 0.00053 0.00025
F2 0.00010 0.00077 0.00084
F3 0.00444 -0.02978 -0.00953
F4 0.00108 -0.00304 0.00132
F5 -0.00199 -0.00046 0.00113
F6 -0.00133 -0.00123 -0.00002
F7 -0.00110 -0.00066 -0.00062
F8 0.00349 0.00011 0.00111
F9 -0.09823 -0.00817 -0.02409
F10 -0.00100 -0.00019 0.00050
F11 0.00154 -0.00103 0.00042
F12 -0.00120 -0.00036 -0.00154
F13 0.00034 -0.00031 0.00085
F14 0.00041 -0.00014 -0.00031
F15 -0.00089 -0.00270 -0.02033
F16 -0.00126 -0.00091 0.00001
F17 0.00056 -0.00016 -0.00026
F18 0.00336 0.00188 -0.00134
F19 0.00054 0.00071 0.00019
F20 0.00065 0.00091 -0.00031
F21 -0.00045 -0.00007 -0.00016
F22 0.00063 -0.00159 0.00041
F23 0.00055 0.00077 -0.00022
F24 -0.00133 0.00034 -0.00111
F25 0.01062 0.03136 0.00133
F26 0.00009 -0.00033 -0.00094
F27 0.00052 -0.00032 -0.00056
F28 0.00576 -0.00052 -0.00106
F29 0.00019 0.00009 0.00111
F30 -0.00041 -0.00143 0.00019
F31 0.01280 -0.00275 0.00098
F32 -0.00375 0.00065 0.00045
F33 -0.00028 -0.00078 -0.00025
F34 -0.00056 -0.00127 0.00091
F35 0.00123 0.00039 0.00006
F36 0.00071 0.00014 -0.00060
Na1 -0.00303 -0.00026 0.00007
Na2 0.00061 -0.00096 -0.00039
Na3 -0.00017 0.00058 0.00144
Na4 0.00518 -0.00426 -0.00044
Na5 0.00064 -0.00097 -0.00052
Na6 0.00030 -0.00028 0.00354
Na7 0.00110 0.00032 -0.00137
Si1 -0.00326 0.00047 -0.00016
Si2 0.00118 0.00413 -0.00027
Si3 0.05570 0.01092 0.01610
Si4 -0.00036 0.00076 -0.00303
Si5 -0.00138 0.00152 0.00139
Si6 -0.02194 0.00426 0.00220
K1 0.00004 0.00016 -0.00019
K2 0.00061 -0.00063 -0.00051
K3 0.00323 -0.00223 0.00190

F9 moved by -0.01500 -0.00001 -0.00001; energy -51448.477807
Li1 0.00170 0.00299 0.00099
Li2 -0.00136 -0.00211 -0.00006
Li3 -0.00026 0.00214 0.00329
Li4 -0.00049 0.00042 0.00023
Li5 -0.00038 0.00060 -0.00071
Li6 -0.00086 -0.00091 0.00057
Li7 -0.00043 -0.00026 0.00022
Li8 0.00421 0.00079 -0.00094
O1 0.00089 0.00045 -0.00045
O2 -0.02268 -0.00468 -0.03320
O3 0.00321 0.00052 0.00006
F1 -0.00060 0.00087 -0.00012
F2 -0.00090 -0.00024 -0.00015
F3 -0.00401 0.02808 0.00926
F4 -0.00190 0.00146 0.00051
F5 -0.00101 -0.00024 0.00094
F6 -0.00064 -0.00094 -0.00005
F7 -0.00021 0.00124 0.00132
F8 -0.00464 0.00208 -0.00139
F9 0.09925 0.00856 0.02654
F10 -0.00145 -0.00139 -0.00071
F11 0.00028 -0.00029 0.00009
F12 0.00049 -0.00012 -0.00180
F13 -0.00063 -0.00073 -0.00025
F14 0.00099 0.00018 0.00037
F15 0.00361 0.00322 0.01701
F16 0.00031 -0.00013 -0.00104
F17 -0.00252 0.00001 0.00087
F18 -0.00375 -0.00073 -0.00034
F19 -0.00018 0.00053 0.00024
F20 -0.00056 -0.00066 -0.00012
F21 -0.00032 0.00037 0.00023
F22 0.00118 -0.00174 0.00026
F23 -0.00129 -0.00068 -0.00081
F24 0.00208 -0.00075 -0.00011
F25 -0.01132 -0.03092 -0.00465
F26 -0.00025 -0.00062 -0.00133
F27 0.00051 0.00035 0.00016
F28 -0.00610 0.00097 0.00146
F29 -0.00052 0.00048 0.00064
F30 0.00012 -0.00097 -0.00006
F31 -0.01137 0.00225 -0.00156
F32 0.00316 -0.00152 -0.00075
F33 0.00021 -0.00071 -0.00029
F34 0.00083 0.00009 -0.00039
F35 0.00008 -0.00012 0.00116
F36 -0.00117 -0.00016 -0.00047
Na1 0.00230 0.00074 0.00014
Na2 0.00001 -0.00087 -0.00054
Na3 0.00292 -0.00008 -0.00026
Na4 -0.00627 0.00513 -0.00006
Na5 0.00104 -0.00032 -0.00014
Na6 0.00129 0.00081 -0.00415
Na7 0.00044 0.00107 0.00212
Si1 0.00082 -0.00047 -0.00108
Si2 -0.00239 0.00243 0.00090
Si3 -0.05245 -0.01087 -0.01120
Si4 0.00227 0.00269 -0.00071
Si5 -0.00293 0.00001 0.00022
Si6 0.01486 -0.00624 0.00246
K1 0.00078 0.00030 -0.00097
K2 -0.00182 -0.00080 -0.00054
K3 -0.00229 -0.00045 -0.00080

F9 moved by -0.00222 0.01484 0.00000; energy -51448.477283
Li1 0.00094 0.00081 0.00137
Li2 0.00298 0.00100 0.00454
Li3 -0.00090 -0.00045 0.00116
Li4 -0.00079 0.00053 0.00040
Li5 -0.00363 -0.00251 0.00231
Li6 0.00047 -0.00322 0.00132
Li7 -0.00052 -0.00100 0.00006
Li8 -0.00185 -0.00117 -0.00021
O1 -0.00007 0.00110 0.00173
O2 0.00009 -0.01244 -0.00287
O3 0.00285 0.00009 -0.00185
F1 -0.00009 0.00121 -0.00062
F2 -0.00042 0.00006 0.00087
F3 -0.02514 0.04707 0.01907
F4 -0.00093 -0.00227 -0.00055
F5 -0.00177 0.00175 0.00228
F6 -0.00106 -0.00128 -0.00099
F7 -0.00303 0.00400 0.00512
F8 -0.00021 0.00002 -0.00051
F9 0.00756 -0.16900 -0.06816
F10 -0.00150 -0.00051 0.00123
F11 0.00102 -0.00086 -0.00043
F12 -0.00035 -0.00148 -0.00156
F13 0.00043 -0.00056 0.00156
F14 0.00114 0.00083 0.00190
F15 0.00042 -0.00687 0.00802
F16 -0.00020 -0.00086 -0.00178
F17 -0.00071 -0.00034 -0.00091
F18 -0.00102 -0.00286 -0.00054
F19 0.00061 0.00142 -0.00035
F20 0.00128 0.00218 -0.00041
F21 -0.00057 0.00197 0.00078
F22 0.00073 0.00059 0.00054
F23 0.00008 0.00176 0.00032
F24 0.00028 0.00584 -0.00564
F25 0.02952 0.03477 0.00237
F26 0.00006 -0.00040 -0.00031
F27 -0.00027 0.00143 0.00078
F28 0.00121 -0.00144 -0.00144
F29 -0.00023 0.00079 0.00038
F30 -0.00033 -0.00123 -0.00063
F31 -0.00537 -0.00276 -0.00306
F32 0.00187 0.00078 0.00480
F33 -0.00032 0.00046 0.00023
F34 0.00013 -0.00086 -0.00030
F35 0.00130 0.00099 -0.00058
F36 -0.00052 -0.00045 0.00016
Na1 -0.00124 -0.00016 -0.00060
Na2 0.00040 -0.00111 -0.00216
Na3 0.00348 -0.00045 -0.00211
Na4 -0.00278 0.00932 0.00063
Na5 0.00040 -0.00238 -0.00080
Na6 0.00193 0.00558 -0.00054
Na7 0.00051 0.00082 -0.00037
Si1 -0.00138 -0.00043 0.00230
Si2 -0.00023 0.00505 0.00298
Si3 0.00086 0.08243 0.03308
Si4 0.00108 0.00218 -0.00521
Si5 0.00002 -0.00501 -0.00448
Si6 -0.00364 0.00793 0.00846
K1 0.00051 0.00046 -0.00080
K2 -0.00055 -0.00462 0.00144
K3 -0.00263 0.00388 -0.00136

F9 moved by 0.00222 -0.01484 0.00000; energy -51448.477263
Li1 0.00177 0.00451 0.00075
Li2 0.00026 -0.00177 -0.00651
Li3 0.00058 0.00321 0.00424
Li4 -0.00081 0.00068 -0.00045
Li5 0.00139 0.00067 -0.00176
Li6 -0.00125 0.00178 -0.00016
Li7 -0.00054 0.00047 0.00000
Li8 0.00449 0.00047 -0.00090
O1 0.00216 0.00027 -0.00236
O2 -0.00213 0.01215 0.00086
O3 0.00356 0.00104 0.00104
F1 0.00023 0.00021 0.00076
F2 -0.00039 0.00046 -0.00019
F3 0.02688 -0.05037 -0.02004
F4 0.00007 0.00062 0.00238
F5 -0.00123 -0.00244 -0.00018
F6 -0.00091 -0.00089 0.00089
F7 0.00170 -0.00340 -0.00435
F8 -0.00089 0.00215 0.00026
F9 -0.00534 0.17412 0.07574
F10 -0.00096 -0.00107 -0.00144
F11 0.00079 -0.00044 0.00094
F12 -0.00035 0.00101 -0.00181
F13 -0.00071 -0.00049 -0.00096
F14 0.00027 -0.00078 -0.00182
F15 0.00235 0.00750 -0.01110
F16 -0.00075 -0.00016 0.00074
F17 -0.00127 0.00022 0.00153
F18 0.00065 0.00407 -0.00115
F19 -0.00024 -0.00019 0.00077
F20 -0.00117 -0.00194 -0.00002
F21 -0.00020 -0.00167 -0.00073
F22 0.00107 -0.00392 0.00011
F23 -0.00081 -0.00166 -0.00135
F24 0.00047 -0.00611 0.00430
F25 -0.03119 -0.03470 -0.00575
F26 -0.00022 -0.00056 -0.00197
F27 0.00128 -0.00140 -0.00116
F28 -0.00160 0.00184 0.00189
F29 -0.00010 -0.00023 0.00138
F30 0.00004 -0.00118 0.00075
F31 0.00720 0.00211 0.00250
F32 -0.00250 -0.00163 -0.00515
F33 0.00024 -0.00195 -0.00076
F34 0.00014 -0.00033 0.00082
F35 0.00000 -0.00071 0.00182
F36 0.00005 0.00042 -0.00126
Na1 0.00053 0.00068 0.00082
Na2 0.00023 -0.00071 0.00124
Na3 -0.00077 0.00094 0.00332
Na4 0.00107 -0.00730 -0.00102
Na5 0.00127 0.00108 0.00013
Na6 -0.00030 -0.00503 -0.00010
Na7 0.00104 0.00055 0.00109
Si1 -0.00105 0.00039 -0.00356
Si2 -0.00099 0.00150 -0.00230
Si3 0.00056 -0.08673 -0.03393
Si4 0.00085 0.00131 0.00150
Si5 -0.00429 0.00651 0.00603
Si6 -0.00350 -0.00984 -0.00380
K1 0.00031 0.00000 -0.00037
K2 -0.00066 0.00320 -0.00252
K3 0.00353 -0.00647 0.00236

F9 moved by -0.00009 -0.00710 0.01321; energy -51448.477839
Li1 0.00141 0.00323 0.00134
Li2 -0.00011 0.00382 -0.00535
Li3 -0.00044 0.00086 0.00309
Li4 -0.00084 0.00108 -0.00111
Li5 0.00036 0.00084 0.00044
Li6 -0.00089 0.00055 -0.00002
Li7 -0.00047 0.00016 -0.00103
Li8 0.00286 -0.00025 0.00081
O1 0.00067 0.00182 0.00097
O2 0.03010 0.00878 0.01932
O3 0.00275 -0.00098 0.00137
F1 0.00021 -0.00010 0.00056
F2 0.00011 0.00105 0.00146
F3 0.00611 -0.00750 -0.01361
F4 0.00071 -0.00289 0.00037
F5 -0.00138 0.00019 0.00090
F6 -0.00066 -0.00201 0.00170
F7 -0.00232 0.00452 0.00253
F8 0.00254 0.00020 0.00158
F9 -0.01741 0.01601 -0.10044
F10 -0.00134 0.00036 0.00103
F11 0.00099 -0.00138 0.00138
F12 -0.00105 -0.00189 0.00145
F13 0.00007 0.00013 0.00074
F14 0.00119 0.00101 0.00150
F15 -0.00976 0.01237 0.03271
F16 -0.00093 -0.00183 0.00139
F17 -0.00046 -0.00116 0.00043
F18 0.00180 0.00290 -0.00335
F19 0.00003 -0.00011 0.00075
F20 -0.00022 -0.00036 -0.00105
F21 -0.00047 -0.00004 0.00049
F22 0.00108 -0.00228 -0.00005
F23 -0.00064 -0.00009 -0.00119
F24 0.00039 -0.00549 0.00072
F25 -0.01508 -0.01816 -0.01343
F26 0.00011 -0.00027 -0.00038
F27 0.00014 0.00041 -0.00071
F28 -0.00113 0.00021 -0.00118
F29 -0.00021 -0.00077 0.00201
F30 -0.00039 -0.00178 0.00166
F31 0.00023 0.00011 -0.00572
F32 -0.00005 0.00375 -0.00149
F33 -0.00004 -0.00054 0.00041
F34 0.00013 -0.00285 0.00293
F35 0.00048 -0.00065 0.00084
F36 -0.00007 0.00113 0.00036
Na1 -0.00079 -0.00042 0.00142
Na2 0.00054 -0.00165 -0.00184
Na3 0.00155 -0.00120 0.00123
Na4 0.00165 -0.00566 0.00370
Na5 0.00083 -0.00058 -0.00029
Na6 0.00623 0.00016 -0.00243
Na7 0.00037 0.00002 -0.00236
Si1 -0.00102 0.00316 -0.00294
Si2 0.00016 0.00841 -0.00678
Si3 0.00584 -0.01218 0.06683
Si4 0.00044 -0.00095 -0.00491
Si5 -0.00135 -0.00346 -0.00119
Si6 -0.01484 0.00297 0.01180
K1 0.00091 0.00130 -0.00330
K2 -0.00074 0.00102 -0.00036
K3 0.00201 -0.00294 0.00430

F9 moved by 0.00009 0.00710 -0.01321; energy -51448.477807
Li1 0.00130 0.00209 0.00077
Li2 0.00334 -0.00466 0.00334
Li3 0.00012 0.00190 0.00228
Li4 -0.00076 0.00012 0.00103
Li5 -0.00257 -0.00268 0.00008
Li6 0.00010 -0.00198 0.00115
Li7 -0.00058 -0.00069 0.00106
Li8 -0.00025 -0.00044 -0.00191
O1 0.00143 -0.00044 -0.00161
O2 -0.03309 -0.00936 -0.02197
O3 0.00363 0.00208 -0.00219
F1 -0.00007 0.00149 -0.00044
F2 -0.00091 -0.00051 -0.00076
F3 -0.00566 0.00646 0.01341
F4 -0.00155 0.00129 0.00147
F5 -0.00161 -0.00088 0.00116
F6 -0.00132 -0.00016 -0.00176
F7 0.00100 -0.00389 -0.00181
F8 -0.00369 0.00200 -0.00184
F9 0.01807 -0.01482 0.10405
F10 -0.00111 -0.00193 -0.00124
F11 0.00083 0.00007 -0.00086
F12 0.00033 0.00140 -0.00475
F13 -0.00036 -0.00117 -0.00015
F14 0.00021 -0.00097 -0.00144
F15 0.01306 -0.01230 -0.03711
F16 -0.00002 0.00078 -0.00242
F17 -0.00149 0.00101 0.00017
F18 -0.00221 -0.00173 0.00169
F19 0.00033 0.00135 -0.00031
F20 0.00032 0.00059 0.00062
F21 -0.00030 0.00035 -0.00041
F22 0.00072 -0.00105 0.00072
F23 -0.00009 0.00019 0.00017
F24 0.00037 0.00519 -0.00196
F25 0.01438 0.01925 0.00989
F26 -0.00026 -0.00068 -0.00188
F27 0.00088 -0.00039 0.00029
F28 0.00073 0.00022 0.00164
F29 -0.00012 0.00133 -0.00026
F30 0.00009 -0.00062 -0.00151
F31 0.00171 -0.00071 0.00518
F32 -0.00056 -0.00464 0.00121
F33 -0.00004 -0.00095 -0.00096
F34 0.00013 0.00167 -0.00241
F35 0.00083 0.00091 0.00036
F36 -0.00040 -0.00114 -0.00144
Na1 0.00008 0.00093 -0.00118
Na2 0.00010 -0.00018 0.00090
Na3 0.00119 0.00171 -0.00007
Na4 -0.00280 0.00641 -0.00415
Na5 0.00085 -0.00071 -0.00035
Na6 -0.00455 0.00036 0.00184
Na7 0.00118 0.00137 0.00310
Si1 -0.00141 -0.00314 0.00173
Si2 -0.00135 -0.00181 0.00737
Si3 -0.00320 0.01099 -0.06261
Si4 0.00148 0.00439 0.00119
Si5 -0.00294 0.00496 0.00282
Si6 0.00783 -0.00501 -0.00731
K1 -0.00011 -0.00084 0.00215
K2 -0.00047 -0.00244 -0.00067
K3 -0.00088 0.00021 -0.00305

F10 moved by 0.01500 0.00001 0.00001; energy -51448.477645
Li1 0.00209 0.00223 0.00103
Li2 0.00149 -0.00042 -0.00115
Li3 0.00051 0.00303 -0.00259
Li4 0.00035 0.00296 -0.00028
Li5 -0.00116 -0.00085 0.00036
Li6 -0.00143 -0.00105 0.00053
Li7 -0.00054 -0.00301 0.00081
Li8 0.00198 -0.00031 0.00029
O1 0.04653 0.00651 -0.04220
O2 -0.00243 0.00050 -0.00089
O3 0.00292 0.00017 -0.00067
F1 0.00009 0.00064 0.00009
F2 -0.00200 0.02367 0.01256
F3 0.00160 -0.00093 0.00014
F4 -0.00093 -0.00129 0.00058
F5 -0.00011 0.00013 0.00077
F6 -0.00023 -0.00064 0.00020
F7 0.00347 -0.00210 -0.00254
F8 -0.00168 -0.00121 -0.00173
F9 0.00043 -0.00041 0.00073
F10 -0.12004 0.02607 0.06356
F11 0.00057 -0.00086 0.00022
F12 0.00040 -0.00041 -0.00158
F13 -0.00675 0.00011 0.01229
F14 0.00720 0.00087 0.00314
F15 0.00237 0.00055 -0.00194
F16 -0.00022 -0.00034 -0.00043
F17 -0.00119 -0.00017 -0.00001
F18 -0.00103 -0.00071 -0.00197
F19 -0.00081 0.00059 0.00043
F20 -0.00019 0.00016 -0.00027
F21 0.00224 0.00216 -0.00063
F22 0.00108 -0.00185 0.00103
F23 -0.00299 0.00124 -0.00214
F24 0.00062 -0.00007 -0.00077
F25 -0.00059 0.00053 -0.00134
F26 0.01229 -0.03023 -0.00430
F27 0.00044 0.00118 -0.00431
F28 -0.00008 -0.00029 -0.00026
F29 -0.00071 -0.00025 0.00127
F30 0.00100 -0.00210 -0.00002
F31 0.00044 -0.00076 -0.00104
F32 0.00259 0.00149 0.00314
F33 0.00168 0.00197 -0.00075
F34 0.00039 -0.00031 0.00032
F35 0.00037 0.00018 0.00047
F36 -0.00333 -0.00192 -0.00259
Na1 0.00072 0.00044 0.00067
Na2 -0.00446 -0.00042 -0.00150
Na3 0.00074 0.00033 0.00349
Na4 -0.00096 0.00050 0.00046
Na5 0.00093 -0.00029 -0.00106
Na6 0.00071 0.00103 0.00026
Na7 0.00838 0.00429 -0.00203
Si1 -0.00042 0.00071 -0.00067
Si2 -0.00215 0.00333 0.00058
Si3 -0.00010 -0.00208 0.00056
Si4 0.06888 -0.02498 -0.03946
Si5 -0.01714 -0.00733 0.00772
Si6 -0.00043 0.00148 0.00492
K1 -0.00103 0.00141 -0.00126
K2 -0.00085 -0.00119 -0.00023
K3 0.00036 -0.00155 0.00003

F10 moved by -0.01500 -0.00001 -0.00001; energy -51448.477689
Li1 0.00062 0.00310 0.00107
Li2 0.00172 -0.00043 -0.00088
Li3 -0.00078 -0.00027 0.00803
Li4 -0.00194 -0.00178 0.00022
Li5 -0.00104 -0.00101 0.00017
Li6 0.00064 -0.00037 0.00061
Li7 -0.00054 0.00249 -0.00072
Li8 0.00066 -0.00037 -0.00141
O1 -0.04344 -0.00513 0.04038
O2 -0.00007 -0.00078 -0.00152
O3 0.00348 0.00096 -0.00014
F1 0.00006 0.00076 0.00004
F2 0.00149 -0.02303 -0.01186
F3 -0.00097 -0.00055 -0.00033
F4 0.00009 -0.00028 0.00126
F5 -0.00286 -0.00083 0.00128
F6 -0.00174 -0.00151 -0.00028
F7 -0.00474 0.00263 0.00320
F8 0.00054 0.00343 0.00146
F9 -0.00003 0.00007 0.00125
F10 0.11612 -0.02633 -0.06141
F11 0.00123 -0.00043 0.00030
F12 -0.00110 -0.00005 -0.00177
F13 0.00659 -0.00114 -0.01131
F14 -0.00584 -0.00083 -0.00313
F15 0.00051 -0.00003 -0.00148
F16 -0.00073 -0.00068 -0.00061
F17 -0.00078 0.00003 0.00064
F18 0.00065 0.00191 0.00032
F19 0.00117 0.00065 -0.00001
F20 0.00029 0.00006 -0.00014
F21 -0.00302 -0.00191 0.00069
F22 0.00072 -0.00149 -0.00037
F23 0.00229 -0.00115 0.00107
F24 0.00014 -0.00032 -0.00044
F25 -0.00014 0.00045 -0.00195
F26 -0.01237 0.02871 0.00197
F27 0.00057 -0.00115 0.00386
F28 -0.00033 0.00074 0.00073
F29 0.00038 0.00081 0.00047
F30 -0.00129 -0.00029 0.00015
F31 0.00143 0.00019 0.00053
F32 -0.00317 -0.00238 -0.00343
F33 -0.00177 -0.00344 0.00021
F34 -0.00012 -0.00085 0.00018
F35 0.00093 0.00009 0.00076
F36 0.00281 0.00192 0.00153
Na1 -0.00141 0.00006 -0.00048
Na2 0.00511 -0.00138 0.00059
Na3 0.00178 0.00019 -0.00211
Na4 -0.00015 0.00018 -0.00101
Na5 0.00073 -0.00097 0.00041
Na6 0.00097 -0.00050 -0.00095
Na7 -0.00670 -0.00252 0.00275
Si1 -0.00200 -0.00072 -0.00058
Si2 0.00093 0.00319 0.00007
Si3 0.00310 0.00226 0.00445
Si4 -0.06703 0.02715 0.03405
Si5 0.01287 0.00887 -0.00606
Si6 -0.00655 -0.00358 -0.00041
K1 0.00185 -0.00099 0.00013
K2 -0.00036 -0.00023 -0.00084
K3 0.00045 -0.00107 0.00084

F10 moved by -0.00222 0.01484 0.00000; energy -51448.477299
Li1 0.00120 0.00247 0.00230
Li2 0.00109 -0.00198 -0.00094
Li3 0.00119 0.00511 0.00778
Li4 -0.00068 -0.00443 0.00077
Li5 -0.00112 -0.00216 0.00071
Li6 0.00003 -0.00139 0.00147
Li7 -0.00301 -0.00278 0.00337
Li8 0.00117 0.00078 -0.00142
O1 -0.00257 -0.01149 0.00384
O2 0.00105 0.00094 0.00162
O3 0.00390 0.00265 0.00011
F1 -0.00027 0.00145 -0.00033
F2 0.01790 0.03980 0.02631
F3 0.00024 -0.00100 0.00069
F4 0.00021 0.00141 0.00154
F5 -0.00170 -0.00074 0.00061
F6 -0.00036 0.00067 -0.00006
F7 -0.00072 -0.00069 0.00037
F8 -0.00059 0.00734 0.00483
F9 0.00077 0.00023 0.00252
F10 0.04064 -0.16140 -0.09418
F11 0.00032 0.00174 0.00111
F12 0.00027 0.00118 -0.00124
F13 0.00059 -0.00948 -0.00165
F14 -0.00139 -0.00111 -0.00148
F15 0.00130 0.00024 -0.00113
F16 -0.00053 0.00049 -0.00047
F17 -0.00116 0.00045 0.00098
F18 -0.00013 0.00108 0.00166
F19 0.00066 0.00270 -0.00165
F20 0.00015 0.00035 -0.00059
F21 0.00005 -0.00095 -0.00130
F22 0.00047 -0.00154 -0.00131
F23 0.00043 -0.00187 -0.00421
F24 0.00053 0.00067 -0.00087
F25 -0.00034 -0.00010 -0.00074
F26 -0.03014 0.03436 0.00370
F27 0.00038 -0.00047 0.00037
F28 -0.00112 0.00157 0.00169
F29 -0.00035 0.00388 -0.00152
F30 -0.00149 0.00119 0.00031
F31 0.00103 0.00042 0.00162
F32 0.00035 -0.00237 -0.00009
F33 -0.00014 -0.00194 -0.00089
F34 0.00064 0.00188 -0.00052
F35 0.00088 0.00050 0.00000
F36 -0.00191 -0.00038 0.00424
Na1 -0.00033 0.00050 -0.00101
Na2 0.00215 0.00103 -0.00052
Na3 0.00379 0.00460 -0.00182
Na4 -0.00063 -0.00002 -0.00073
Na5 0.00099 -0.00035 0.00131
Na6 0.00121 -0.00019 -0.00185
Na7 0.00136 0.00588 0.00068
Si1 -0.00098 -0.00538 0.00033
Si2 -0.00106 -0.00248 -0.00032
Si3 -0.00048 0.00182 -0.00091
Si4 -0.03151 0.09546 0.05362
Si5 0.00084 0.00416 0.00153
Si6 -0.00496 -0.00683 -0.00640
K1 0.00229 -0.00223 0.00049
K2 -0.00056 -0.00055 -0.00029
K3 0.00005 -0.00259 -0.00201

F10 moved by 0.00222 -0.01484 0.00000; energy -51448.477292
Li1 0.00151 0.00284 -0.00020
Li2 0.00210 0.00112 -0.00111
Li3 -0.00143 -0.00241 -0.00234
Li4 -0.00091 0.00564 -0.00085
Li5 -0.00107 0.00030 -0.00020
Li6 -0.00084 -0.00004 -0.00034
Li7 0.00196 0.00222 -0.00335
Li8 0.00147 -0.00144 0.00032
O1 0.00412 0.01281 -0.00409
O2 -0.00350 -0.00122 -0.00398
O3 0.00250 -0.00152 -0.00093
F1 0.00040 -0.00005 0.00044
F2 -0.01943 -0.04039 -0.02653
F3 0.00039 -0.00049 -0.00089
F4 -0.00104 -0.00297 0.00032
F5 -0.00129 0.00003 0.00146
F6 -0.00162 -0.00282 -0.00002
F7 -0.00062 0.00131 0.00036
F8 -0.00058 -0.00496 -0.00499
F9 -0.00036 -0.00058 -0.00054
F10 -0.04640 0.16455 0.10066
F11 0.00148 -0.00304 -0.00061
F12 -0.00097 -0.00164 -0.00212
F13 -0.00082 0.00844 0.00273
F14 0.00274 0.00112 0.00151
F15 0.00159 0.00025 -0.00230
F16 -0.00041 -0.00152 -0.00058
F17 -0.00081 -0.00059 -0.00037
F18 -0.00027 0.00010 -0.00328
F19 -0.00031 -0.00145 0.00210
F20 -0.00006 -0.00012 0.00018
F21 -0.00079 0.00126 0.00136
F22 0.00133 -0.00179 0.00198
F23 -0.00117 0.00199 0.00314
F24 0.00023 -0.00105 -0.00033
F25 -0.00038 0.00107 -0.00255
F26 0.03118 -0.03659 -0.00613
F27 0.00064 0.00048 -0.00073
F28 0.00070 -0.00112 -0.00120
F29 0.00001 -0.00328 0.00323
F30 0.00121 -0.00359 -0.00018
F31 0.00084 -0.00100 -0.00212
F32 -0.00099 0.00143 -0.00027
F33 0.00006 0.00039 0.00034
F34 -0.00036 -0.00304 0.00101
F35 0.00043 -0.00024 0.00121
F36 0.00143 0.00041 -0.00533
Na1 -0.00037 -0.00001 0.00120
Na2 -0.00153 -0.00289 -0.00039
Na3 -0.00107 -0.00402 0.00302
Na4 -0.00048 0.00069 0.00015
Na5 0.00069 -0.00090 -0.00195
Na6 0.00046 0.00071 0.00116
Na7 0.00063 -0.00382 0.00002
Si1 -0.00145 0.00535 -0.00151
Si2 -0.00017 0.00900 0.00099
Si3 0.00343 -0.00156 0.00593
Si4 0.03620 -0.09525 -0.06383
Si5 -0.00500 -0.00247 0.00001
Si6 -0.00203 0.00472 0.01079
K1 -0.00144 0.00267 -0.00162
K2 -0.00065 -0.00085 -0.00077
K3 0.00077 -0.00003 0.00290

F10 moved by -0.00009 -0.00710 0.01321; energy -51448.477653
Li1 0.00099 0.00556 -0.00056
Li2 0.00153 -0.00059 -0.00070
Li3 -0.00784 0.00561 -0.00163
Li4 -0.00076 0.00211 0.00072
Li5 -0.00097 -0.00057 -0.00059
Li6 -0.00048 0.00032 0.00036
Li7 0.00053 0.00228 0.00180
Li8 0.00100 -0.00152 -0.00377
O1 -0.03489 0.00282 0.01810
O2 -0.00082 0.00169 -0.00094
O3 0.00304 0.00002 -0.00041
F1 0.00012 0.00001 0.00066
F2 -0.00127 0.00313 -0.01114
F3 0.00011 -0.00009 0.00080
F4 -0.00052 -0.00059 0.00122
F5 -0.00159 -0.00109 0.00190
F6 -0.00120 -0.00153 -0.00064
F7 -0.00308 0.00258 0.00290
F8 -0.00072 0.00197 -0.00150
F9 0.00045 0.00092 0.00209
F10 0.04134 -0.00217 -0.13720
F11 0.00103 -0.00129 -0.00013
F12 -0.00032 0.00025 -0.00231
F13 0.00471 0.00719 0.04429
F14 -0.00189 -0.00081 -0.00162
F15 0.00174 0.00115 -0.00210
F16 -0.00042 -0.00078 -0.00063
F17 -0.00111 -0.00001 0.00121
F18 0.00018 0.00353 0.00025
F19 -0.00003 -0.00102 0.00026
F20 -0.00010 -0.00124 0.00231
F21 -0.00203 -0.00133 -0.00059
F22 0.00206 -0.00314 0.00149
F23 -0.00043 -0.00548 0.01227
F24 0.00043 -0.00054 -0.00010
F25 0.00002 0.00116 -0.00071
F26 0.01352 -0.01505 -0.01220
F27 0.00014 -0.00078 0.00242
F28 -0.00055 0.00098 0.00082
F29 0.00001 -0.00227 0.00176
F30 0.00049 -0.00216 -0.00071
F31 0.00111 0.00073 0.00140
F32 0.00249 0.00161 0.00098
F33 -0.00083 -0.00307 0.00015
F34 0.00008 -0.00132 -0.00014
F35 0.00045 -0.00035 0.00238
F36 -0.00125 0.00443 -0.00079
Na1 0.00051 -0.00085 -0.00315
Na2 0.00050 -0.00247 0.00228
Na3 0.00389 -0.00158 0.00148
Na4 -0.00056 0.00000 -0.00183
Na5 0.00003 0.00250 -0.00279
Na6 0.00101 -0.00089 -0.00104
Na7 -0.00285 -0.00360 0.00595
Si1 -0.00104 0.00269 -0.00290
Si2 -0.00089 0.00436 0.00214
Si3 0.00030 -0.00398 0.00015
Si4 -0.01714 0.00264 0.08474
Si5 0.00555 0.00685 -0.00580
Si6 -0.00358 -0.00576 0.00110
K1 0.00027 0.00111 0.00052
K2 -0.00079 0.00022 -0.00209
K3 0.00023 -0.00244 -0.00011

F10 moved by 0.00009 0.00710 -0.01321; energy -51448.477638
Li1 0.00171 -0.00020 0.00267
Li2 0.00168 -0.00026 -0.00133
Li3 0.00743 -0.00279 0.00706
Li4 -0.00084 -0.00095 -0.00077
Li5 -0.00122 -0.00127 0.00112
Li6 -0.00032 -0.00173 0.00079
Li7 -0.00159 -0.00280 -0.00168
Li8 0.00164 0.00082 0.00262
O1 0.03744 -0.00168 -0.01876
O2 -0.00167 -0.00195 -0.00147
O3 0.00337 0.00112 -0.00038
F1 0.00002 0.00140 -0.00052
F2 0.00065 -0.00209 0.01204
F3 0.00051 -0.00139 -0.00100
F4 -0.00033 -0.00099 0.00062
F5 -0.00141 0.00038 0.00018
F6 -0.00078 -0.00062 0.00056
F7 0.00177 -0.00201 -0.00220
F8 -0.00044 0.00022 0.00120
F9 -0.00005 -0.00127 -0.00012
F10 -0.04535 0.00274 0.13959
F11 0.00077 0.00000 0.00066
F12 -0.00038 -0.00071 -0.00103
F13 -0.00528 -0.00857 -0.04526
F14 0.00330 0.00084 0.00168
F15 0.00116 -0.00064 -0.00134
F16 -0.00052 -0.00024 -0.00040
F17 -0.00087 -0.00012 -0.00057
F18 -0.00057 -0.00230 -0.00190
F19 0.00039 0.00225 0.00015
F20 0.00019 0.00146 -0.00273
F21 0.00125 0.00160 0.00063
F22 -0.00023 -0.00021 -0.00084
F23 -0.00032 0.00539 -0.01288
F24 0.00032 0.00015 -0.00112
F25 -0.00073 -0.00018 -0.00258
F26 -0.01373 0.01424 0.00972
F27 0.00089 0.00079 -0.00279
F28 0.00015 -0.00053 -0.00036
F29 -0.00034 0.00284 -0.00001
F30 -0.00079 -0.00023 0.00084
F31 0.00076 -0.00131 -0.00191
F32 -0.00307 -0.00250 -0.00132
F33 0.00075 0.00155 -0.00068
F34 0.00019 0.00016 0.00064
F35 0.00085 0.00063 -0.00112
F36 0.00077 -0.00445 -0.00024
Na1 -0.00123 0.00136 0.00337
Na2 0.00014 0.00065 -0.00319
Na3 -0.00130 0.00209 -0.00013
Na4 -0.00054 0.00067 0.00127
Na5 0.00165 -0.00380 0.00213
Na6 0.00067 0.00141 0.00034
Na7 0.00459 0.00524 -0.00513
Si1 -0.00138 -0.00273 0.00161
Si2 -0.00034 0.00215 -0.00150
Si3 0.00266 0.00415 0.00488
Si4 0.02029 -0.00154 -0.09022
Si5 -0.00978 -0.00526 0.00737
Si6 -0.00338 0.00364 0.00346
K1 0.00054 -0.00066 -0.00166
K2 -0.00043 -0.00163 0.00102
K3 0.00059 -0.00018 0.00097

F11 moved by 0.01500 0.00001 0.00001; energy -51448.477383
Li1 0.00178 0.00322 0.00188
Li2 0.00085 -0.00047 -0.00158
Li3 0.00000 0.00155 0.00290
Li4 0.01054 0.00592 0.00829
Li5 -0.00134 -0.00113 0.00133
Li6 -0.00108 -0.00086 0.00013
Li7 -0.00196 0.00166 0.00165
Li8 0.00168 -0.00009 0.00090
O1 0.00100 0.00029 -0.00021
O2 -0.00103 -0.00004 -0.00122
O3 0.07667 -0.00134 -0.01765
F1 -0.00327 0.01462 0.01634
F2 -0.00105 -0.00252 0.00040
F3 0.00073 -0.00064 -0.00001
F4 -0.00073 -0.00083 0.00110
F5 -0.00109 -0.00018 0.00099
F6 0.00679 -0.00119 -0.00035
F7 -0.00049 0.00069 0.00041
F8 -0.00136 0.00127 -0.00015
F9 0.00083 0.00003 0.00119
F10 -0.00156 -0.00142 -0.00030
F11 -0.15748 0.03256 0.06168
F12 0.00375 0.00276 -0.00050
F13 -0.00037 -0.00125 0.00056
F14 0.00122 0.00039 0.00046
F15 0.00204 0.00054 -0.00224
F16 0.01237 -0.00140 0.00011
F17 -0.00488 0.00106 -0.00973
F18 -0.00036 0.00092 -0.00129
F19 -0.00060 -0.00068 -0.00293
F20 -0.00013 -0.00007 -0.00077
F21 0.00025 -0.00004 -0.00009
F22 0.00075 -0.00173 0.00023
F23 -0.00061 -0.00037 -0.00112
F24 0.00099 -0.00016 -0.00085
F25 0.00041 0.00096 -0.00284
F26 -0.00100 -0.00039 -0.00119
F27 0.00065 -0.00014 -0.00022
F28 -0.00073 0.00054 0.00009
F29 0.00076 -0.01860 -0.00281
F30 0.00197 0.00038 0.00331
F31 0.00073 -0.00004 -0.00058
F32 -0.00006 -0.00043 -0.00037
F33 0.00089 -0.00128 -0.00015
F34 0.00312 -0.00182 0.00305
F35 -0.00098 -0.00209 -0.00270
F36 -0.00137 0.00021 -0.00022
Na1 -0.00003 0.00041 0.00015
Na2 -0.00009 -0.00151 -0.00071
Na3 0.00147 0.00033 0.00082
Na4 -0.00079 0.00026 -0.00020
Na5 0.00204 -0.00047 0.00026
Na6 0.00061 -0.00246 0.00120
Na7 0.00025 0.00176 -0.00060
Si1 0.08037 -0.02803 -0.04021
Si2 -0.02788 -0.00052 -0.01734
Si3 -0.00037 -0.00084 0.00343
Si4 0.00373 0.00410 -0.00236
Si5 -0.00336 0.00101 0.00042
Si6 -0.00244 -0.00154 0.00277
K1 0.00160 -0.00014 -0.00078
K2 -0.00216 -0.00025 -0.00008
K3 -0.00026 -0.00035 -0.00164

F11 moved by -0.01500 -0.00001 -0.00001; energy -51448.477375
Li1 0.00093 0.00211 0.00022
Li2 0.00236 -0.00037 -0.00047
Li3 -0.00031 0.00123 0.00249
Li4 -0.01224 -0.00453 -0.00806
Li5 -0.00086 -0.00072 -0.00082
Li6 0.00030 -0.00057 0.00100
Li7 0.00091 -0.00223 -0.00164
Li8 0.00099 -0.00060 -0.00204
O1 0.00109 0.00107 -0.00044
O2 -0.00149 -0.00024 -0.00118
O3 -0.06788 0.00233 0.01590
F1 0.00368 -0.01303 -0.01600
F2 0.00027 0.00308 0.00028
F3 -0.00009 -0.00085 -0.00020
F4 -0.00012 -0.00076 0.00074
F5 -0.00189 -0.00052 0.00108
F6 -0.00894 -0.00095 0.00036
F7 -0.00081 -0.00011 0.00028
F8 0.00020 0.00094 -0.00014
F9 -0.00043 -0.00039 0.00077
F10 -0.00090 -0.00016 0.00008
F11 0.15551 -0.03110 -0.05684
F12 -0.00446 -0.00317 -0.00284
F13 0.00008 0.00022 0.00001
F14 0.00018 -0.00036 -0.00041
F15 0.00085 -0.00004 -0.00118
F16 -0.01331 0.00033 -0.00117
F17 0.00273 -0.00123 0.01055
F18 -0.00004 0.00025 -0.00037
F19 0.00100 0.00192 0.00339
F20 0.00022 0.00031 0.00035
F21 -0.00102 0.00034 0.00016
F22 0.00105 -0.00160 0.00043
F23 -0.00013 0.00046 0.00010
F24 -0.00024 -0.00023 -0.00035
F25 -0.00114 0.00001 -0.00046
F26 0.00084 -0.00058 -0.00109
F27 0.00037 0.00016 -0.00019
F28 0.00034 -0.00010 0.00037
F29 -0.00126 0.01911 0.00454
F30 -0.00231 -0.00276 -0.00314
F31 0.00113 -0.00055 0.00006
F32 -0.00056 -0.00047 0.00004
F33 -0.00097 -0.00023 -0.00040
F34 -0.00288 0.00062 -0.00252
F35 0.00222 0.00236 0.00394
F36 0.00091 -0.00026 -0.00087
Na1 -0.00068 0.00010 0.00007
Na2 0.00073 -0.00032 -0.00021
Na3 0.00124 0.00018 0.00037
Na4 -0.00031 0.00041 -0.00036
Na5 -0.00036 -0.00085 -0.00092
Na6 0.00111 0.00298 -0.00188
Na7 0.00132 -0.00037 0.00137
Si1 -0.08077 0.02527 0.03494
Si2 0.02674 0.00703 0.01780
Si3 0.00336 0.00105 0.00160
Si4 -0.00183 -0.00063 -0.00132
Si5 -0.00094 0.00054 0.00123
Si6 -0.00450 -0.00051 0.00177
K1 -0.00091 0.00046 -0.00029
K2 0.00094 -0.00114 -0.00097
K3 0.00098 -0.00221 0.00250

F11 moved by -0.00222 0.01484 0.00000; energy -51448.477532
Li1 0.00123 0.00190 -0.00093
Li2 0.00174 0.00035 -0.00060
Li3 -0.00031 0.00046 0.00146
Li4 -0.00160 0.00748 0.00231
Li5 -0.00066 -0.00013 -0.00094
Li6 -0.00044 -0.00075 -0.00031
Li7 0.00215 -0.00183 -0.00251
Li8 0.00136 0.00083 -0.00134
O1 0.00237 0.00402 -0.00090
O2 -0.00158 -0.00022 -0.00201
O3 -0.01009 -0.01271 0.00132
F1 0.01066 0.01737 0.03211
F2 -0.00087 0.00551 0.00050
F3 0.00035 -0.00108 -0.00024
F4 -0.00047 -0.00166 0.00076
F5 -0.00069 0.00104 0.00107
F6 -0.00488 -0.00294 -0.00010
F7 -0.00051 0.00157 0.00029
F8 -0.00104 0.00105 -0.00269
F9 -0.00026 -0.00047 -0.00001
F10 -0.00139 0.00167 0.00047
F11 0.05412 -0.12801 -0.07844
F12 -0.00193 -0.00216 -0.00250
F13 -0.00084 0.00261 -0.00062
F14 0.00104 0.00131 -0.00012
F15 0.00182 0.00047 -0.00251
F16 -0.00199 -0.00223 -0.00147
F17 0.00274 -0.00665 -0.00828
F18 -0.00014 0.00076 -0.00142
F19 -0.00076 0.00098 0.00558
F20 -0.00020 0.00089 0.00128
F21 -0.00083 0.00073 0.00082
F22 0.00121 -0.00131 0.00162
F23 -0.00055 0.00057 0.00083
F24 0.00014 -0.00049 -0.00003
F25 -0.00054 0.00004 -0.00140
F26 0.00076 0.00295 -0.00036
F27 0.00072 0.00095 -0.00012
F28 0.00010 -0.00021 -0.00030
F29 -0.02162 0.04035 0.00926
F30 0.00109 -0.00279 -0.00114
F31 0.00105 -0.00039 -0.00093
F32 -0.00020 0.00012 0.00009
F33 -0.00037 0.00075 -0.00019
F34 -0.00087 -0.00249 -0.00040
F35 -0.00189 -0.00110 0.00464
F36 0.00046 0.00459 -0.00170
Na1 -0.00037 -0.00088 0.00062
Na2 -0.00007 -0.00193 -0.00041
Na3 0.00144 -0.00041 0.00029
Na4 -0.00058 -0.00008 -0.00047
Na5 0.00058 -0.00439 -0.00247
Na6 -0.00048 0.00098 0.00072
Na7 0.00249 -0.00126 0.00259
Si1 -0.03290 0.07529 0.03082
Si2 0.00558 0.01012 0.00768
Si3 0.00166 0.00016 0.00339
Si4 -0.00028 -0.01056 -0.00150
Si5 -0.00352 -0.00401 0.00141
Si6 -0.00302 0.00023 0.00561
K1 0.00055 0.00551 0.00022
K2 -0.00116 -0.00058 -0.00168
K3 0.00238 0.00021 0.00328

F11 moved by 0.00222 -0.01484 0.00000; energy -51448.477535
Li1 0.00148 0.00342 0.00302
Li2 0.00147 -0.00120 -0.00143
Li3 -0.00002 0.00230 0.00390
Li4 0.00012 -0.00612 -0.00206
Li5 -0.00154 -0.00171 0.00147
Li6 -0.00035 -0.00066 0.00145
Li7 -0.00315 0.00130 0.00251
Li8 0.00130 -0.00153 0.00019
O1 -0.00024 -0.00264 0.00025
O2 -0.00092 -0.00006 -0.00039
O3 0.01587 0.01395 -0.00209
F1 -0.01079 -0.01605 -0.03260
F2 0.00004 -0.00488 0.00020
F3 0.00028 -0.00041 0.00004
F4 -0.00038 0.00008 0.00107
F5 -0.00229 -0.00174 0.00099
F6 0.00287 0.00074 0.00001
F7 -0.00078 -0.00100 0.00040
F8 -0.00012 0.00116 0.00241
F9 0.00065 0.00011 0.00197
F10 -0.00106 -0.00324 -0.00067
F11 -0.05533 0.13033 0.08331
F12 0.00119 0.00164 -0.00086
F13 0.00055 -0.00364 0.00119
F14 0.00036 -0.00127 0.00017
F15 0.00107 0.00003 -0.00092
F16 0.00100 0.00121 0.00043
F17 -0.00480 0.00639 0.00923
F18 -0.00026 0.00041 -0.00023
F19 0.00112 0.00023 -0.00509
F20 0.00029 -0.00065 -0.00171
F21 0.00006 -0.00044 -0.00075
F22 0.00060 -0.00203 -0.00095
F23 -0.00019 -0.00047 -0.00184
F24 0.00061 0.00010 -0.00118
F25 -0.00019 0.00093 -0.00188
F26 -0.00090 -0.00386 -0.00189
F27 0.00031 -0.00093 -0.00029
F28 -0.00050 0.00065 0.00075
F29 0.02220 -0.04149 -0.00782
F30 -0.00138 0.00035 0.00124
F31 0.00082 -0.00020 0.00040
F32 -0.00042 -0.00101 -0.00041
F33 0.00030 -0.00223 -0.00036
F34 0.00112 0.00136 0.00086
F35 0.00319 0.00143 -0.00341
F36 -0.00091 -0.00453 0.00056
Na1 -0.00034 0.00139 -0.00038
Na2 0.00069 0.00011 -0.00051
Na3 0.00128 0.00092 0.00089
Na4 -0.00053 0.00076 -0.00008
Na5 0.00111 0.00309 0.00184
Na6 0.00216 -0.00039 -0.00139
Na7 -0.00096 0.00263 -0.00186
Si1 0.03360 -0.07735 -0.03638
Si2 -0.00662 -0.00348 -0.00681
Si3 0.00132 0.00004 0.00162
Si4 0.00217 0.01392 -0.00220
Si5 -0.00082 0.00553 0.00024
Si6 -0.00394 -0.00229 -0.00107
K1 0.00005 -0.00533 -0.00125
K2 -0.00005 -0.00085 0.00060
K3 -0.00162 -0.00272 -0.00244

F11 moved by -0.00009 -0.00710 0.01321; energy -51448.477784
Li1 0.00113 0.00134 -0.00074
Li2 0.00138 0.00011 -0.00165
Li3 -0.00017 0.00073 0.00215
Li4 -0.00021 -0.00096 0.00834
Li5 -0.00028 -0.00057 -0.00187
Li6 -0.00051 -0.00134 -0.00006
Li7 0.00095 -0.00251 0.00029
Li8 0.00279 -0.00197 -0.00456
O1 0.00088 -0.00008 -0.00110
O2 -0.00048 -0.00143 0.00046
O3 -0.01708 0.00651 -0.01062
F1 0.00585 0.02354 0.01205
F2 -0.00015 0.00035 -0.00114
F3 0.00082 -0.00120 0.00116
F4 0.00007 -0.00178 0.00252
F5 -0.00112 0.00003 0.00061
F6 -0.00448 -0.00055 -0.00146
F7 -0.00062 -0.00035 -0.00005
F8 0.00051 -0.00070 0.00293
F9 0.00052 -0.00064 0.00225
F10 -0.00116 -0.00116 -0.00036
F11 0.03827 -0.00474 -0.11906
F12 -0.00069 -0.00033 -0.00361
F13 0.00009 -0.00126 -0.00012
F14 0.00020 -0.00068 -0.00072
F15 0.00082 -0.00065 -0.00030
F16 -0.00192 0.00012 -0.00270
F17 -0.01578 -0.00246 0.03966
F18 -0.00046 -0.00144 0.00176
F19 -0.00125 0.00423 0.00544
F20 -0.00010 0.00053 0.00110
F21 -0.00054 0.00087 0.00025
F22 0.00117 -0.00085 0.00123
F23 -0.00058 0.00120 0.00093
F24 0.00012 -0.00021 0.00021
F25 -0.00146 -0.00012 0.00002
F26 -0.00021 0.00069 -0.00236
F27 0.00057 -0.00010 -0.00029
F28 -0.00013 -0.00056 0.00176
F29 0.00831 -0.01471 -0.01023
F30 0.00155 -0.00103 -0.00206
F31 0.00094 -0.00134 0.00154
F32 -0.00026 -0.00051 0.00060
F33 -0.00010 -0.00095 -0.00105
F34 -0.00031 0.00024 -0.00179
F35 -0.00143 0.00378 0.00046
F36 -0.00017 -0.00322 -0.00203
Na1 -0.00036 0.00112 -0.00061
Na2 0.00030 -0.00098 0.00011
Na3 0.00132 0.00036 -0.00042
Na4 -0.00061 0.00069 -0.00099
Na5 0.00145 -0.00183 0.00074
Na6 0.00307 0.00242 -0.00034
Na7 -0.00015 0.00180 0.00019
Si1 -0.01726 -0.00961 0.06885
Si2 0.00359 0.00417 0.01296
Si3 0.00158 0.00232 -0.00179
Si4 0.00063 0.00375 0.00232
Si5 -0.00214 0.00188 0.00256
Si6 -0.00455 0.00323 -0.00495
K1 0.00079 -0.00100 0.00228
K2 -0.00106 -0.00162 -0.00101
K3 -0.00202 -0.00044 0.00231

F11 moved by 0.00009 0.00710 -0.01321; energy -51448.477761
Li1 0.00158 0.00397 0.00282
Li2 0.00182 -0.00096 -0.00038
Li3 -0.00015 0.00204 0.00324
Li4 -0.00129 0.00239 -0.00814
Li5 -0.00190 -0.00128 0.00237
Li6 -0.00029 -0.00009 0.00120
Li7 -0.00199 0.00195 -0.00023
Li8 -0.00016 0.00132 0.00346
O1 0.00123 0.00145 0.00044
O2 -0.00200 0.00114 -0.00286
O3 0.02301 -0.00549 0.01002
F1 -0.00574 -0.02229 -0.01170
F2 -0.00065 0.00016 0.00181
F3 -0.00018 -0.00029 -0.00136
F4 -0.00090 0.00019 -0.00067
F5 -0.00187 -0.00073 0.00146
F6 0.00246 -0.00161 0.00135
F7 -0.00068 0.00093 0.00074
F8 -0.00165 0.00287 -0.00319
F9 -0.00012 0.00029 -0.00028
F10 -0.00130 -0.00043 0.00013
F11 -0.03783 0.00482 0.12191
F12 -0.00004 -0.00018 0.00024
F13 -0.00038 0.00022 0.00071
F14 0.00119 0.00071 0.00076
F15 0.00207 0.00115 -0.00313
F16 0.00093 -0.00114 0.00165
F17 0.01438 0.00244 -0.04064
F18 0.00006 0.00262 -0.00344
F19 0.00159 -0.00291 -0.00492
F20 0.00019 -0.00029 -0.00151
F21 -0.00023 -0.00057 -0.00019
F22 0.00064 -0.00248 -0.00056
F23 -0.00015 -0.00111 -0.00195
F24 0.00063 -0.00018 -0.00142
F25 0.00075 0.00109 -0.00330
F26 0.00005 -0.00164 0.00006
F27 0.00045 0.00013 -0.00011
F28 -0.00028 0.00099 -0.00129
F29 -0.00867 0.01542 0.01183
F30 -0.00183 -0.00137 0.00215
F31 0.00093 0.00076 -0.00205
F32 -0.00036 -0.00040 -0.00094
F33 0.00001 -0.00053 0.00050
F34 0.00057 -0.00139 0.00225
F35 0.00273 -0.00352 0.00083
F36 -0.00030 0.00323 0.00095
Na1 -0.00034 -0.00062 0.00082
Na2 0.00033 -0.00083 -0.00102
Na3 0.00141 0.00016 0.00162
Na4 -0.00050 -0.00002 0.00042
Na5 0.00022 0.00051 -0.00141
Na6 -0.00142 -0.00187 -0.00038
Na7 0.00171 -0.00042 0.00060
Si1 0.01626 0.00795 -0.07151
Si2 -0.00464 0.00241 -0.01205
Si3 0.00139 -0.00210 0.00681
Si4 0.00131 -0.00027 -0.00601
Si5 -0.00216 -0.00035 -0.00092
Si6 -0.00244 -0.00529 0.00944
K1 -0.00013 0.00125 -0.00333
K2 -0.00016 0.00020 -0.00008
K3 0.00272 -0.00203 -0.00161

F12 moved by 0.01500 0.00001 0.00001; energy -51448.477675
Li1 0.00097 0.00249 0.00079
Li2 0.00282 -0.00075 -0.00071
Li3 -0.00040 0.00172 0.00286
Li4 -0.00463 0.00097 0.00095
Li5 -0.00147 -0.00093 -0.00048
Li6 0.00149 -0.00001 0.00192
Li7 -0.00245 -0.00147 -0.00371
Li8 0.00104 -0.00016 -0.00136
O1 0.00147 0.00017 -0.00025
O2 -0.00178 0.00009 -0.00137
O3 0.03345 0.04110 0.00988
F1 0.00194 0.00069 0.00042
F2 0.00691 0.00472 0.00122
F3 -0.00018 -0.00087 -0.00074
F4 -0.00010 -0.00007 0.00037
F5 -0.00178 -0.00066 0.00112
F6 0.00576 -0.02313 0.02716
F7 -0.00186 -0.00311 0.00169
F8 -0.00033 0.00128 -0.00036
F9 -0.00065 -0.00031 0.00011
F10 -0.00048 -0.00004 0.00033
F11 0.00502 -0.00163 -0.00061
F12 -0.11661 -0.02028 -0.00110
F13 0.00055 0.00018 -0.00004
F14 0.00023 -0.00008 -0.00025
F15 0.00123 0.00019 -0.00186
F16 -0.00175 -0.02329 -0.00435
F17 0.00222 -0.00132 0.00211
F18 0.00005 0.00066 -0.00079
F19 0.00179 0.00070 0.00070
F20 0.00026 0.00041 -0.00004
F21 -0.00175 0.00056 0.00118
F22 0.00094 -0.00207 -0.00025
F23 -0.00007 0.00007 -0.00012
F24 -0.00068 -0.00003 -0.00003
F25 -0.00113 0.00021 -0.00109
F26 0.00241 -0.00178 -0.00078
F27 0.00051 -0.00006 -0.00018
F28 0.00044 0.00017 0.00006
F29 0.00244 0.00380 0.00001
F30 0.00833 0.01095 -0.02641
F31 0.00123 -0.00037 0.00023
F32 -0.00061 -0.00063 -0.00030
F33 -0.00055 -0.00108 -0.00027
F34 -0.00345 0.00024 -0.00064
F35 0.00165 0.00198 0.00359
F36 0.00243 -0.00085 -0.00081
Na1 -0.00103 -0.00006 0.00021
Na2 0.00474 -0.00521 -0.00396
Na3 0.00123 0.00007 0.00042
Na4 -0.00007 0.00022 -0.00032
Na5 0.00042 -0.00121 -0.00045
Na6 0.01306 0.00110 0.00923
Na7 0.00095 0.00016 0.00076
Si1 -0.01684 -0.00314 -0.00589
Si2 0.05300 0.01952 -0.00705
Si3 0.00337 0.00074 0.00334
Si4 -0.00603 0.00039 -0.00143
Si5 -0.00150 0.00201 0.00121
Si6 -0.00434 -0.00189 0.00232
K1 -0.00050 0.00134 -0.00069
K2 0.00035 -0.00026 -0.00016
K3 0.00819 -0.00200 -0.00533

F12 moved by -0.01500 -0.00001 -0.00001; energy -51448.477686
Li1 0.00174 0.00284 0.00132
Li2 0.00038 -0.00010 -0.00130
Li3 0.00007 0.00106 0.00252
Li4 0.00301 0.00025 -0.00103
Li5 -0.00072 -0.00092 0.00102
Li6 -0.00229 -0.00141 -0.00076
Li7 0.00142 0.00098 0.00372
Li8 0.00160 -0.00051 0.00025
O1 0.00065 0.00121 -0.00040
O2 -0.00072 -0.00037 -0.00104
O3 -0.02733 -0.04089 -0.01085
F1 -0.00181 0.00071 -0.00028
F2 -0.00754 -0.00409 -0.00049
F3 0.00080 -0.00062 0.00053
F4 -0.00075 -0.00150 0.00146
F5 -0.00121 -0.00004 0.00094
F6 -0.00794 0.02074 -0.02696
F7 0.00057 0.00369 -0.00100
F8 -0.00083 0.00093 0.00008
F9 0.00104 -0.00005 0.00183
F10 -0.00198 -0.00152 -0.00054
F11 -0.00320 0.00031 0.00113
F12 0.11588 0.02093 -0.00140
F13 -0.00083 -0.00121 0.00062
F14 0.00117 0.00012 0.00030
F15 0.00167 0.00032 -0.00158
F16 0.00059 0.02231 0.00332
F17 -0.00417 0.00116 -0.00148
F18 -0.00045 0.00053 -0.00088
F19 -0.00144 0.00053 -0.00028
F20 -0.00017 -0.00017 -0.00039
F21 0.00097 -0.00028 -0.00112
F22 0.00087 -0.00128 0.00091
F23 -0.00067 0.00002 -0.00091
F24 0.00144 -0.00035 -0.00120
F25 0.00042 0.00076 -0.00220
F26 -0.00255 0.00082 -0.00147
F27 0.00052 0.00009 -0.00023
F28 -0.00084 0.00027 0.00039
F29 -0.00278 -0.00324 0.00174
F30 -0.00855 -0.01353 0.02694
F31 0.00064 -0.00021 -0.00077
F32 -0.00001 -0.00027 -0.00003
F33 0.00048 -0.00039 -0.00028
F34 0.00374 -0.00136 0.00112
F35 -0.00035 -0.00171 -0.00237
F36 -0.00290 0.00085 -0.00028
Na1 0.00032 0.00055 0.00003
Na2 -0.00402 0.00345 0.00304
Na3 0.00150 0.00045 0.00077
Na4 -0.00104 0.00044 -0.00023
Na5 0.00126 -0.00008 -0.00020
Na6 -0.01187 -0.00047 -0.01075
Na7 0.00059 0.00122 0.00000
Si1 0.01438 0.00312 0.00460
Si2 -0.05393 -0.01302 0.00771
Si3 -0.00039 -0.00054 0.00172
Si4 0.00791 0.00301 -0.00228
Si5 -0.00280 -0.00050 0.00043
Si6 -0.00262 -0.00019 0.00224
K1 0.00133 -0.00091 -0.00044
K2 -0.00156 -0.00116 -0.00092
K3 -0.00679 -0.00064 0.00568

F12 moved by -0.00222 0.01484 0.00000; energy -51448.476668
Li1 0.00136 0.00277 0.00108
Li2 0.00105 -0.00138 0.00149
Li3 0.00008 0.00152 0.00126
Li4 -0.00142 0.00343 0.00025
Li5 -0.00063 -0.00094 0.00193
Li6 -0.00002 0.00155 0.00107
Li7 -0.00148 0.00516 -0.00189
Li8 0.00132 0.00011 -0.00183
O1 -0.00114 0.00378 0.00044
O2 -0.00157 0.00053 -0.00237
O3 0.04183 0.02597 0.00915
F1 -0.00060 0.00121 0.00102
F2 0.00396 0.00114 0.00156
F3 0.00054 -0.00118 0.00025
F4 -0.00013 -0.00014 -0.00024
F5 -0.00043 0.00338 -0.00001
F6 -0.01891 0.01331 -0.03155
F7 -0.00689 0.02164 -0.00692
F8 -0.00084 0.00159 -0.00112
F9 0.00021 -0.00143 -0.00141
F10 -0.00152 0.00048 0.00111
F11 0.00323 -0.00196 -0.00046
F12 -0.00200 -0.25204 0.05259
F13 -0.00022 0.00075 -0.00017
F14 0.00079 0.00383 0.00056
F15 0.00183 0.00111 -0.00273
F16 -0.01769 0.04730 0.00875
F17 0.00067 -0.00257 0.00301
F18 -0.00024 0.00050 -0.00097
F19 -0.00068 -0.00094 -0.00058
F20 0.00004 0.00064 -0.00084
F21 0.00039 -0.00139 0.00385
F22 0.00083 -0.00210 0.00087
F23 -0.00021 -0.00007 0.00049
F24 0.00075 -0.00036 -0.00289
F25 -0.00081 -0.00044 -0.00098
F26 -0.00062 -0.00122 0.00051
F27 -0.00110 0.00276 -0.00161
F28 -0.00033 0.00039 -0.00062
F29 0.00143 0.00437 0.00007
F30 0.00845 -0.00602 -0.01105
F31 0.00023 -0.00056 -0.00244
F32 -0.00031 0.00051 0.00088
F33 -0.00036 0.00394 0.00006
F34 0.00178 0.00355 -0.00372
F35 0.00105 0.00193 0.00363
F36 -0.00138 -0.00022 -0.00116
Na1 -0.00001 -0.00014 0.00144
Na2 -0.00333 0.01194 0.00543
Na3 0.00105 -0.00053 -0.00058
Na4 -0.00059 -0.00064 0.00255
Na5 0.00045 -0.00282 -0.00041
Na6 0.00140 0.00592 -0.00016
Na7 0.00070 -0.00191 0.00065
Si1 -0.01170 -0.00275 -0.00758
Si2 0.00252 0.12754 -0.02592
Si3 0.00175 0.00058 0.00360
Si4 0.00137 -0.00119 -0.00311
Si5 0.00183 -0.01663 -0.00036
Si6 -0.00303 -0.00162 0.00582
K1 0.00168 -0.00330 0.00076
K2 -0.00064 -0.00258 -0.00331
K3 -0.00387 0.00407 0.00288

F12 moved by 0.00222 -0.01484 0.00000; energy -51448.476606
Li1 0.00135 0.00256 0.00103
Li2 0.00216 0.00052 -0.00352
Li3 -0.00040 0.00126 0.00412
Li4 -0.00022 -0.00222 -0.00032
Li5 -0.00157 -0.00090 -0.00140
Li6 -0.00076 -0.00295 0.00010
Li7 0.00045 -0.00567 0.00197
Li8 0.00132 -0.00080 0.00071
O1 0.00320 -0.00242 -0.00108
O2 -0.00092 -0.00081 -0.00002
O3 -0.03602 -0.02510 -0.01003
F1 0.00077 0.00020 -0.00089
F2 -0.00476 -0.00066 -0.00087
F3 0.00010 -0.00030 -0.00044
F4 -0.00071 -0.00143 0.00207
F5 -0.00254 -0.00405 0.00206
F6 0.01727 -0.01554 0.03211
F7 0.00539 -0.02043 0.00726
F8 -0.00031 0.00061 0.00085
F9 0.00019 0.00106 0.00339
F10 -0.00094 -0.00207 -0.00132
F11 -0.00143 0.00068 0.00098
F12 0.00421 0.26564 -0.06279
F13 -0.00007 -0.00180 0.00076
F14 0.00062 -0.00377 -0.00050
F15 0.00107 -0.00061 -0.00069
F16 0.01753 -0.05033 -0.01024
F17 -0.00265 0.00246 -0.00240
F18 -0.00016 0.00067 -0.00069
F19 0.00104 0.00218 0.00101
F20 0.00005 -0.00041 0.00041
F21 -0.00115 0.00165 -0.00377
F22 0.00098 -0.00125 -0.00022
F23 -0.00053 0.00016 -0.00152
F24 0.00000 -0.00003 0.00167
F25 0.00009 0.00142 -0.00229
F26 0.00044 0.00025 -0.00278
F27 0.00209 -0.00272 0.00118
F28 -0.00008 0.00005 0.00108
F29 -0.00176 -0.00379 0.00167
F30 -0.00858 0.00384 0.01090
F31 0.00163 -0.00003 0.00191
F32 -0.00031 -0.00141 -0.00120
F33 0.00028 -0.00543 -0.00060
F34 -0.00154 -0.00469 0.00424
F35 0.00025 -0.00164 -0.00239
F36 0.00089 0.00017 0.00006
Na1 -0.00068 0.00066 -0.00120
Na2 0.00351 -0.01259 -0.00542
Na3 0.00167 0.00104 0.00177
Na4 -0.00052 0.00132 -0.00307
Na5 0.00122 0.00153 -0.00024
Na6 0.00030 -0.00537 -0.00048
Na7 0.00086 0.00329 0.00010
Si1 0.00917 0.00266 0.00631
Si2 -0.00665 -0.13475 0.03288
Si3 0.00122 -0.00039 0.00137
Si4 0.00061 0.00472 -0.00059
Si5 -0.00608 0.01805 0.00197
Si6 -0.00392 -0.00045 -0.00129
K1 -0.00089 0.00375 -0.00193
K2 -0.00056 0.00116 0.00227
K3 0.00468 -0.00664 -0.00199

F12 moved by -0.00009 -0.00710 0.01321; energy -51448.476889
Li1 0.00150 0.00227 -0.00001
Li2 0.00204 0.00243 -0.00396
Li3 0.00001 0.00029 0.00293
Li4 0.00264 -0.00085 0.00118
Li5 -0.00195 -0.00021 -0.00228
Li6 -0.00086 -0.00290 -0.00348
Li7 -0.00321 -0.00525 0.00013
Li8 0.00106 -0.00133 -0.00083
O1 0.00282 -0.00069 -0.00228
O2 -0.00052 -0.00138 0.00090
O3 -0.00874 -0.00521 -0.01389
F1 0.00009 0.00091 -0.00081
F2 -0.00176 0.00063 -0.00228
F3 0.00008 -0.00001 0.00104
F4 -0.00125 -0.00310 0.00298
F5 -0.00237 -0.00305 0.00178
F6 0.02969 -0.03574 0.03884
F7 0.00502 -0.01859 0.00382
F8 -0.00041 0.00037 0.00069
F9 0.00038 0.00055 0.00534
F10 -0.00106 -0.00106 -0.00115
F11 0.00053 -0.00053 -0.00157
F12 0.01135 0.18235 -0.15402
F13 -0.00027 -0.00131 -0.00008
F14 0.00029 -0.00207 -0.00144
F15 0.00098 -0.00069 -0.00002
F16 0.00398 -0.00961 -0.01168
F17 -0.00251 0.00269 -0.00158
F18 -0.00016 0.00049 -0.00008
F19 0.00129 0.00179 0.00164
F20 0.00012 -0.00034 0.00109
F21 0.00020 0.00340 0.00072
F22 0.00038 -0.00053 0.00171
F23 -0.00033 0.00089 -0.00032
F24 0.00038 -0.00109 0.00298
F25 -0.00003 0.00139 -0.00022
F26 -0.00115 0.00158 -0.00331
F27 0.00196 -0.00206 0.00092
F28 -0.00014 -0.00050 0.00150
F29 -0.00063 -0.00085 0.00063
F30 -0.02981 -0.01737 0.03655
F31 0.00188 -0.00078 0.00281
F32 -0.00028 -0.00020 0.00026
F33 0.00025 -0.00307 -0.00091
F34 -0.00131 -0.00622 0.00050
F35 0.00024 -0.00035 -0.00091
F36 0.00066 -0.00086 -0.00205
Na1 -0.00048 0.00125 -0.00113
Na2 -0.00148 0.00063 0.00668
Na3 0.00132 -0.00035 0.00061
Na4 -0.00064 0.00212 -0.00341
Na5 0.00113 0.00043 -0.00047
Na6 0.00746 -0.00270 0.01016
Na7 0.00095 0.00245 0.00050
Si1 0.00341 -0.00041 0.00471
Si2 -0.01282 -0.09230 0.07537
Si3 0.00107 -0.00095 -0.00373
Si4 0.00110 0.00217 0.00323
Si5 -0.00542 0.01327 0.00404
Si6 -0.00374 0.00187 -0.00270
K1 -0.00059 0.00307 -0.00018
K2 -0.00067 -0.00096 -0.00020
K3 -0.00178 -0.00370 0.00478

F12 moved by 0.00009 0.00710 -0.01321; energy -51448.476977
Li1 0.00121 0.00305 0.00211
Li2 0.00117 -0.00326 0.00193
Li3 -0.00033 0.00249 0.00247
Li4 -0.00423 0.00204 -0.00120
Li5 -0.00025 -0.00165 0.00280
Li6 0.00005 0.00145 0.00462
Li7 0.00220 0.00468 -0.00002
Li8 0.00159 0.00066 -0.00029
O1 -0.00074 0.00205 0.00166
O2 -0.00198 0.00109 -0.00332
O3 0.01561 0.00679 0.01312
F1 0.00005 0.00049 0.00095
F2 0.00088 -0.00016 0.00298
F3 0.00056 -0.00149 -0.00125
F4 0.00040 0.00151 -0.00114
F5 -0.00061 0.00238 0.00029
F6 -0.03041 0.03236 -0.03757
F7 -0.00650 0.01970 -0.00323
F8 -0.00076 0.00182 -0.00099
F9 0.00003 -0.00092 -0.00343
F10 -0.00140 -0.00054 0.00092
F11 0.00132 -0.00079 0.00206
F12 -0.00970 -0.17141 0.14600
F13 -0.00001 0.00026 0.00068
F14 0.00112 0.00210 0.00152
F15 0.00192 0.00119 -0.00343
F16 -0.00505 0.00894 0.01059
F17 0.00057 -0.00286 0.00224
F18 -0.00024 0.00068 -0.00159
F19 -0.00092 -0.00053 -0.00120
F20 -0.00003 0.00058 -0.00151
F21 -0.00097 -0.00310 -0.00069
F22 0.00142 -0.00280 -0.00104
F23 -0.00041 -0.00080 -0.00071
F24 0.00038 0.00072 -0.00419
F25 -0.00069 -0.00043 -0.00308
F26 0.00100 -0.00254 0.00102
F27 -0.00095 0.00211 -0.00132
F28 -0.00027 0.00094 -0.00104
F29 0.00033 0.00147 0.00110
F30 0.02841 0.01448 -0.03517
F31 -0.00003 0.00019 -0.00335
F32 -0.00034 -0.00072 -0.00061
F33 -0.00033 0.00160 0.00037
F34 0.00157 0.00505 -0.00004
F35 0.00107 0.00064 0.00218
F36 -0.00114 0.00083 0.00099
Na1 -0.00022 -0.00075 0.00135
Na2 0.00213 -0.00246 -0.00773
Na3 0.00140 0.00087 0.00059
Na4 -0.00047 -0.00147 0.00287
Na5 0.00054 -0.00173 -0.00019
Na6 -0.00662 0.00325 -0.01168
Na7 0.00060 -0.00106 0.00028
Si1 -0.00604 0.00037 -0.00606
Si2 0.00963 0.08795 -0.07133
Si3 0.00191 0.00121 0.00882
Si4 0.00086 0.00135 -0.00697
Si5 0.00115 -0.01183 -0.00249
Si6 -0.00320 -0.00391 0.00727
K1 0.00140 -0.00262 -0.00094
K2 -0.00054 -0.00046 -0.00089
K3 0.00280 0.00107 -0.00404

F13 moved by 0.01500 0.00001 0.00001; energy -51448.477407
Li1 0.00206 0.00322 0.00042
Li2 0.00138 -0.00067 -0.00124
Li3 0.00006 0.00168 0.00138
Li4 -0.00030 0.00149 -0.00048
Li5 -0.00105 -0.00121 -0.00071
Li6 -0.00080 -0.00050 0.00023
Li7 -0.00064 -0.00045 0.00050
Li8 0.00141 -0.00003 -0.00067
O1 0.05348 0.00377 0.01762
O2 -0.00118 0.00024 -0.00093
O3 0.00319 -0.00026 -0.00044
F1 -0.00029 -0.00054 -0.00009
F2 -0.00669 0.01203 -0.00842
F3 0.00056 -0.00063 0.00025
F4 -0.00054 -0.00063 0.00082
F5 0.00415 -0.00073 0.00052
F6 -0.00063 -0.00098 0.00007
F7 0.00406 -0.00068 -0.00215
F8 -0.00089 0.00125 -0.00028
F9 0.00068 0.00046 0.00157
F10 -0.00796 -0.00109 0.00520
F11 0.00068 -0.00138 0.00013
F12 0.00034 -0.00021 -0.00180
F13 -0.15335 0.07285 -0.06740
F14 0.01072 0.00127 -0.00038
F15 0.00171 0.00056 -0.00158
F16 -0.00015 -0.00044 -0.00063
F17 -0.00126 -0.00126 0.00024
F18 -0.00037 0.00068 -0.00091
F19 -0.00028 0.00041 0.00071
F20 -0.00153 -0.00074 0.00269
F21 0.00016 0.00000 0.00004
F22 0.00094 -0.00191 0.00077
F23 -0.00068 -0.00036 0.00005
F24 0.00082 -0.00012 -0.00007
F25 -0.00025 0.00056 -0.00142
F26 -0.00128 -0.00318 0.00189
F27 0.00379 0.00141 -0.00346
F28 -0.00092 0.00068 0.00038
F29 -0.00104 -0.00095 0.00063
F30 0.00028 -0.00154 0.00005
F31 0.00087 -0.00031 -0.00127
F32 0.00005 0.00020 0.00108
F33 0.00228 0.00173 -0.00149
F34 0.00031 -0.00036 0.00027
F35 0.00024 -0.00055 0.00065
F36 0.01436 -0.03184 -0.00165
Na1 0.00857 -0.00418 -0.00874
Na2 -0.00292 0.00008 -0.00074
Na3 0.00158 0.00031 0.00079
Na4 -0.00238 0.00001 -0.00067
Na5 0.00358 -0.00320 0.00200
Na6 -0.00086 0.00118 0.00060
Na7 0.00205 -0.00145 -0.00046
Si1 -0.00001 0.00327 -0.00059
Si2 -0.00174 0.00325 0.00051
Si3 0.00059 -0.00138 0.00085
Si4 0.09240 -0.03697 0.04833
Si5 -0.02515 -0.00742 0.01464
Si6 -0.00231 -0.00159 0.00306
K1 -0.00043 0.00090 0.00003
K2 -0.00110 -0.00061 -0.00054
K3 0.00149 -0.00303 0.00028

F13 moved by -0.01500 -0.00001 -0.00001; energy -51448.477432
Li1 0.00065 0.00211 0.00169
Li2 0.00182 -0.00018 -0.00080
Li3 -0.00035 0.00109 0.00402
Li4 -0.00129 -0.00030 0.00042
Li5 -0.00115 -0.00064 0.00124
Li6 0.00000 -0.00093 0.00091
Li7 -0.00044 -0.00010 -0.00042
Li8 0.00123 -0.00065 -0.00044
O1 -0.04985 -0.00235 -0.01744
O2 -0.00133 -0.00052 -0.00147
O3 0.00319 0.00138 -0.00037
F1 0.00044 0.00196 0.00022
F2 0.00608 -0.01117 0.00886
F3 0.00007 -0.00086 -0.00045
F4 -0.00031 -0.00095 0.00102
F5 -0.00722 0.00007 0.00152
F6 -0.00133 -0.00117 -0.00014
F7 -0.00539 0.00123 0.00282
F8 -0.00027 0.00095 0.00000
F9 -0.00029 -0.00083 0.00038
F10 0.00536 -0.00051 -0.00579
F11 0.00113 0.00008 0.00039
F12 -0.00104 -0.00027 -0.00154
F13 0.14892 -0.07011 0.06344
F14 -0.00936 -0.00120 0.00047
F15 0.00118 -0.00006 -0.00184
F16 -0.00080 -0.00059 -0.00040
F17 -0.00071 0.00112 0.00038
F18 -0.00003 0.00050 -0.00076
F19 0.00064 0.00083 -0.00028
F20 0.00165 0.00097 -0.00311
F21 -0.00090 0.00029 0.00002
F22 0.00086 -0.00142 -0.00011
F23 -0.00006 0.00046 -0.00110
F24 -0.00007 -0.00027 -0.00115
F25 -0.00047 0.00042 -0.00187
F26 0.00107 0.00223 -0.00417
F27 -0.00277 -0.00137 0.00301
F28 0.00051 -0.00024 0.00008
F29 0.00072 0.00150 0.00112
F30 -0.00057 -0.00086 0.00008
F31 0.00099 -0.00027 0.00075
F32 -0.00067 -0.00110 -0.00141
F33 -0.00238 -0.00319 0.00094
F34 -0.00004 -0.00079 0.00023
F35 0.00106 0.00082 0.00058
F36 -0.01475 0.03114 0.00052
Na1 -0.00931 0.00460 0.00868
Na2 0.00356 -0.00186 -0.00021
Na3 0.00112 0.00021 0.00041
Na4 0.00130 0.00067 0.00014
Na5 -0.00190 0.00198 -0.00269
Na6 0.00255 -0.00064 -0.00128
Na7 -0.00046 0.00286 0.00122
Si1 -0.00243 -0.00328 -0.00067
Si2 0.00052 0.00328 0.00013
Si3 0.00240 0.00158 0.00419
Si4 -0.08793 0.03694 -0.04742
Si5 0.02095 0.00889 -0.01286
Si6 -0.00464 -0.00047 0.00147
K1 0.00123 -0.00047 -0.00119
K2 -0.00010 -0.00081 -0.00051
K3 -0.00069 0.00042 0.00059

F13 moved by -0.00222 0.01484 0.00000; energy -51448.477210
Li1 0.00080 0.00201 0.00297
Li2 0.00164 -0.00054 -0.00099
Li3 -0.00012 0.00190 0.00401
Li4 -0.00015 -0.00146 0.00114
Li5 -0.00106 -0.00048 0.00176
Li6 -0.00040 -0.00108 0.00150
Li7 -0.00203 -0.00224 0.00368
Li8 0.00140 -0.00121 -0.00037
O1 -0.00275 -0.01119 -0.00033
O2 -0.00116 -0.00024 -0.00054
O3 0.00406 0.00367 -0.00007
F1 -0.00007 0.00356 0.00001
F2 0.00789 0.03322 -0.03170
F3 0.00037 -0.00060 0.00011
F4 -0.00038 -0.00088 0.00110
F5 -0.00525 -0.00090 0.00120
F6 -0.00038 0.00031 -0.00020
F7 -0.00161 -0.00262 0.00060
F8 -0.00030 0.00123 0.00103
F9 0.00034 -0.00028 0.00162
F10 0.00034 -0.00964 0.00292
F11 0.00020 0.00248 0.00106
F12 0.00024 0.00115 -0.00179
F13 0.09094 -0.16625 0.08411
F14 -0.00261 -0.00131 0.00080
F15 0.00118 0.00006 -0.00124
F16 -0.00058 0.00068 -0.00030
F17 -0.00128 0.00282 0.00040
F18 -0.00018 0.00048 -0.00035
F19 0.00019 0.00167 -0.00192
F20 0.00061 -0.00005 -0.00550
F21 0.00042 0.00001 -0.00134
F22 0.00097 -0.00140 -0.00084
F23 -0.00030 0.00022 -0.00149
F24 0.00010 -0.00027 -0.00145
F25 -0.00034 0.00080 -0.00155
F26 -0.00289 -0.00119 -0.00516
F27 0.00202 -0.00169 0.00024
F28 0.00009 -0.00024 0.00064
F29 0.00024 0.00701 0.00065
F30 -0.00030 -0.00036 -0.00010
F31 0.00075 -0.00057 0.00146
F32 -0.00041 -0.00083 -0.00032
F33 -0.00051 -0.00131 0.00063
F34 0.00036 0.00057 0.00017
F35 0.00100 0.00257 0.00022
F36 -0.03761 0.04053 0.00054
Na1 -0.00582 0.00827 0.00617
Na2 0.00077 0.00037 -0.00015
Na3 0.00128 0.00095 0.00065
Na4 0.00008 0.00165 0.00020
Na5 -0.00480 0.01685 -0.00974
Na6 0.00310 -0.00102 -0.00197
Na7 -0.00133 0.00041 -0.00246
Si1 -0.00140 -0.01147 0.00017
Si2 -0.00156 -0.00099 0.00015
Si3 0.00153 0.00037 0.00168
Si4 -0.04397 0.08780 -0.04353
Si5 0.00306 0.00733 -0.00414
Si6 -0.00415 -0.00085 -0.00053
K1 0.00158 -0.00155 -0.00179
K2 -0.00055 -0.00183 0.00004
K3 -0.00142 -0.00433 -0.00175

F13 moved by 0.00222 -0.01484 0.00000; energy -51448.477206
Li1 0.00191 0.00331 -0.00086
Li2 0.00156 -0.00030 -0.00105
Li3 -0.00019 0.00085 0.00141
Li4 -0.00145 0.00265 -0.00122
Li5 -0.00113 -0.00136 -0.00124
Li6 -0.00040 -0.00034 -0.00036
Li7 0.00098 0.00170 -0.00365
Li8 0.00124 0.00052 -0.00072
O1 0.00428 0.01254 -0.00043
O2 -0.00133 -0.00004 -0.00187
O3 0.00237 -0.00253 -0.00073
F1 0.00019 -0.00213 0.00011
F2 -0.00903 -0.03358 0.03339
F3 0.00026 -0.00088 -0.00032
F4 -0.00047 -0.00071 0.00074
F5 0.00219 0.00017 0.00087
F6 -0.00159 -0.00247 0.00013
F7 0.00030 0.00321 0.00012
F8 -0.00086 0.00096 -0.00130
F9 0.00006 -0.00007 0.00035
F10 -0.00287 0.00802 -0.00362
F11 0.00159 -0.00377 -0.00054
F12 -0.00094 -0.00160 -0.00156
F13 -0.09529 0.16845 -0.08771
F14 0.00392 0.00129 -0.00074
F15 0.00171 0.00044 -0.00219
F16 -0.00036 -0.00171 -0.00074
F17 -0.00070 -0.00296 0.00021
F18 -0.00022 0.00069 -0.00132
F19 0.00017 -0.00044 0.00236
F20 -0.00051 0.00025 0.00504
F21 -0.00119 0.00029 0.00140
F22 0.00084 -0.00194 0.00150
F23 -0.00043 -0.00012 0.00043
F24 0.00066 -0.00012 0.00024
F25 -0.00037 0.00018 -0.00176
F26 0.00273 0.00030 0.00288
F27 -0.00101 0.00167 -0.00062
F28 -0.00050 0.00068 -0.00017
F29 -0.00056 -0.00632 0.00110
F30 0.00001 -0.00203 0.00024
F31 0.00111 -0.00001 -0.00199
F32 -0.00022 -0.00008 -0.00004
F33 0.00043 -0.00024 -0.00116
F34 -0.00009 -0.00174 0.00034
F35 0.00032 -0.00229 0.00099
F36 0.03861 -0.04207 -0.00174
Na1 0.00515 -0.00766 -0.00606
Na2 -0.00013 -0.00222 -0.00076
Na3 0.00143 -0.00044 0.00057
Na4 -0.00119 -0.00097 -0.00077
Na5 0.00589 -0.01656 0.00805
Na6 -0.00144 0.00154 0.00130
Na7 0.00285 0.00102 0.00318
Si1 -0.00105 0.01136 -0.00138
Si2 0.00032 0.00752 0.00047
Si3 0.00144 -0.00017 0.00337
Si4 0.05002 -0.08694 0.04501
Si5 -0.00717 -0.00562 0.00558
Si6 -0.00281 -0.00121 0.00505
K1 -0.00075 0.00200 0.00062
K2 -0.00066 0.00042 -0.00109
K3 0.00225 0.00169 0.00265

F13 moved by -0.00009 -0.00710 0.01321; energy -51448.476712
Li1 0.00240 0.00488 -0.00216
Li2 0.00152 -0.00075 -0.00165
Li3 -0.00176 0.00251 -0.00048
Li4 -0.00154 0.00304 -0.00095
Li5 -0.00150 -0.00136 -0.00312
Li6 -0.00038 0.00030 -0.00083
Li7 0.00130 0.00302 -0.00420
Li8 0.00127 0.00010 -0.00174
O1 0.02148 0.00790 -0.00695
O2 -0.00126 0.00112 -0.00018
O3 0.00235 -0.00137 -0.00132
F1 -0.00002 -0.00170 -0.00051
F2 -0.00892 -0.04639 0.02995
F3 0.00034 -0.00046 0.00051
F4 -0.00074 -0.00033 0.00171
F5 0.00264 -0.00049 -0.00080
F6 -0.00175 -0.00250 0.00003
F7 0.00112 0.00144 -0.00244
F8 -0.00078 0.00229 0.00066
F9 0.00058 0.00101 0.00172
F10 0.00906 0.00318 0.04325
F11 0.00150 -0.00286 -0.00095
F12 -0.00098 -0.00135 -0.00224
F13 -0.09504 0.14564 -0.20379
F14 0.00295 0.00182 -0.00215
F15 0.00163 0.00091 -0.00143
F16 -0.00025 -0.00130 -0.00115
F17 -0.00095 -0.00160 0.00015
F18 -0.00017 0.00195 -0.00018
F19 0.00007 -0.00116 0.00344
F20 -0.00032 -0.00289 0.00927
F21 -0.00167 -0.00069 0.00194
F22 0.00085 -0.00269 0.00217
F23 -0.00047 -0.00134 0.00260
F24 0.00108 -0.00026 0.00106
F25 -0.00036 0.00059 -0.00104
F26 0.00434 -0.00320 0.00119
F27 -0.00426 0.00059 -0.00300
F28 -0.00142 0.00186 0.00200
F29 -0.00056 -0.00298 -0.00026
F30 0.00006 -0.00217 0.00008
F31 0.00031 0.00109 0.00027
F32 0.00050 0.00078 0.00130
F33 0.00068 0.00027 -0.00261
F34 -0.00004 -0.00116 0.00016
F35 0.00035 -0.00220 0.00050
F36 0.01312 -0.01265 -0.01100
Na1 -0.00219 -0.00156 0.01121
Na2 0.00008 -0.00092 -0.00009
Na3 0.00322 -0.00042 -0.00191
Na4 -0.00151 -0.00084 -0.00138
Na5 0.00493 -0.01252 0.00995
Na6 0.00002 0.00040 0.00092
Na7 0.00036 -0.00230 0.00207
Si1 -0.00077 0.00734 0.00143
Si2 0.00044 0.00646 0.00170
Si3 0.00080 -0.00257 -0.00025
Si4 0.05789 -0.07224 0.11035
Si5 -0.00825 -0.00605 0.01759
Si6 -0.00171 -0.00485 -0.00082
K1 -0.00003 0.00059 0.00051
K2 -0.00067 0.00068 -0.00111
K3 0.00092 -0.00153 0.00303

F13 moved by 0.00009 0.00710 -0.01321; energy -51448.476753
Li1 0.00029 0.00043 0.00429
Li2 0.00169 -0.00008 -0.00038
Li3 0.00143 0.00027 0.00587
Li4 -0.00008 -0.00185 0.00090
Li5 -0.00069 -0.00047 0.00368
Li6 -0.00041 -0.00173 0.00198
Li7 -0.00233 -0.00354 0.00424
Li8 0.00137 -0.00079 0.00062
O1 -0.01974 -0.00652 0.00608
O2 -0.00122 -0.00140 -0.00223
O3 0.00404 0.00250 0.00051
F1 0.00016 0.00312 0.00066
F2 0.00775 0.04520 -0.02834
F3 0.00029 -0.00102 -0.00072
F4 -0.00010 -0.00126 0.00013
F5 -0.00568 -0.00022 0.00291
F6 -0.00024 0.00033 -0.00011
F7 -0.00243 -0.00087 0.00318
F8 -0.00038 -0.00009 -0.00095
F9 -0.00018 -0.00137 0.00025
F10 -0.01118 -0.00452 -0.04204
F11 0.00031 0.00156 0.00146
F12 0.00027 0.00089 -0.00112
F13 0.08634 -0.13957 0.19524
F14 -0.00157 -0.00182 0.00221
F15 0.00126 -0.00041 -0.00201
F16 -0.00070 0.00027 0.00011
F17 -0.00103 0.00149 0.00048
F18 -0.00023 -0.00076 -0.00148
F19 0.00030 0.00239 -0.00302
F20 0.00042 0.00318 -0.00988
F21 0.00089 0.00099 -0.00189
F22 0.00096 -0.00065 -0.00152
F23 -0.00026 0.00143 -0.00363
F24 -0.00034 -0.00013 -0.00228
F25 -0.00036 0.00039 -0.00226
F26 -0.00446 0.00226 -0.00351
F27 0.00537 -0.00058 0.00264
F28 0.00103 -0.00144 -0.00155
F29 0.00023 0.00353 0.00203
F30 -0.00035 -0.00022 0.00005
F31 0.00157 -0.00168 -0.00078
F32 -0.00111 -0.00169 -0.00165
F33 -0.00076 -0.00180 0.00210
F34 0.00030 -0.00002 0.00034
F35 0.00095 0.00249 0.00074
F36 -0.01372 0.01292 0.00974
Na1 0.00191 0.00177 -0.01184
Na2 0.00056 -0.00094 -0.00080
Na3 -0.00048 0.00092 0.00311
Na4 0.00041 0.00153 0.00081
Na5 -0.00380 0.01271 -0.01134
Na6 0.00167 0.00011 -0.00163
Na7 0.00119 0.00371 -0.00127
Si1 -0.00168 -0.00739 -0.00271
Si2 -0.00165 0.00008 -0.00103
Si3 0.00217 0.00277 0.00529
Si4 -0.04704 0.06849 -0.10501
Si5 0.00405 0.00774 -0.01623
Si6 -0.00527 0.00280 0.00536
K1 0.00084 -0.00011 -0.00165
K2 -0.00055 -0.00210 0.00004
K3 -0.00012 -0.00111 -0.00214

F14 moved by 0.01500 0.00001 0.00001; energy -51448.477266
Li1 0.00099 0.00279 0.00074
Li2 0.00197 -0.00055 -0.00092
Li3 -0.00042 0.00147 0.00346
Li4 -0.00117 -0.00005 0.00010
Li5 -0.00116 -0.00108 -0.00007
Li6 0.00022 -0.00032 0.00034
Li7 -0.00111 0.00057 -0.00012
Li8 0.00104 -0.00027 -0.00095
O1 0.06412 0.02411 0.00416
O2 -0.00127 -0.00015 -0.00103
O3 0.00363 0.00049 -0.00062
F1 0.00047 0.00121 -0.00034
F2 0.00240 -0.00004 -0.00018
F3 -0.00019 -0.00078 0.00039
F4 -0.00018 -0.00047 0.00132
F5 -0.01063 0.00088 -0.00560
F6 -0.00168 -0.00111 -0.00045
F7 -0.00403 0.00942 0.01138
F8 0.00054 0.00158 0.00092
F9 -0.00009 0.00022 0.00175
F10 0.00531 -0.00192 -0.00360
F11 0.00142 -0.00023 -0.00008
F12 -0.00082 -0.00021 -0.00214
F13 0.00991 -0.00234 0.00191
F14 -0.17097 -0.00432 -0.08929
F15 0.00006 0.00037 -0.00046
F16 -0.00098 -0.00106 -0.00098
F17 -0.00070 0.00021 0.00033
F18 0.00024 0.00090 -0.00027
F19 0.00056 0.00076 0.00028
F20 0.00053 0.00006 -0.00006
F21 -0.00098 -0.00177 0.00116
F22 0.00072 -0.00176 0.00062
F23 0.00022 -0.00016 -0.00028
F24 0.00015 -0.00026 -0.00033
F25 -0.00048 0.00039 -0.00140
F26 0.00122 0.00208 -0.00340
F27 0.00074 -0.00002 0.00443
F28 -0.00001 0.00044 0.00077
F29 0.00135 0.00080 0.00034
F30 -0.00045 -0.00126 -0.00014
F31 0.00130 0.00016 0.00086
F32 -0.00106 -0.00086 -0.00093
F33 0.01700 -0.02723 0.01749
F34 -0.00026 -0.00130 -0.00034
F35 0.00138 -0.00018 0.00051
F36 0.00214 0.00316 0.00108
Na1 -0.00163 -0.00004 -0.00082
Na2 0.00785 0.00646 -0.00040
Na3 -0.00026 0.00125 -0.00369
Na4 0.00023 0.00042 -0.00134
Na5 -0.00160 -0.00160 0.00260
Na6 0.00094 -0.00087 -0.00075
Na7 -0.00210 0.00250 0.00288
Si1 -0.00340 -0.00074 0.00045
Si2 0.00046 0.00446 0.00139
Si3 0.00352 0.00070 0.00114
Si4 -0.02143 -0.00848 0.00318
Si5 0.09848 -0.00137 0.05616
Si6 -0.00505 -0.00210 -0.00029
K1 0.00254 -0.00173 0.00042
K2 0.00008 0.00017 -0.00184
K3 0.00028 -0.00130 0.00058

F14 moved by -0.01500 -0.00001 -0.00001; energy -51448.477207
Li1 0.00171 0.00254 0.00136
Li2 0.00123 -0.00029 -0.00112
Li3 0.00008 0.00131 0.00191
Li4 -0.00043 0.00126 -0.00017
Li5 -0.00103 -0.00076 0.00059
Li6 -0.00101 -0.00111 0.00079
Li7 0.00007 -0.00109 0.00015
Li8 0.00160 -0.00042 -0.00017
O1 -0.06408 -0.02343 -0.00513
O2 -0.00120 -0.00014 -0.00136
O3 0.00278 0.00064 -0.00019
F1 -0.00034 0.00019 0.00046
F2 -0.00321 0.00053 0.00087
F3 0.00081 -0.00070 -0.00060
F4 -0.00067 -0.00111 0.00053
F5 0.00752 -0.00174 0.00820
F6 -0.00030 -0.00105 0.00037
F7 0.00297 -0.00865 -0.01047
F8 -0.00169 0.00063 -0.00117
F9 0.00049 -0.00057 0.00021
F10 -0.00774 0.00032 0.00342
F11 0.00039 -0.00108 0.00059
F12 0.00011 -0.00025 -0.00121
F13 -0.01017 0.00126 -0.00141
F14 0.17998 0.00428 0.09715
F15 0.00283 0.00013 -0.00298
F16 0.00003 0.00003 -0.00005
F17 -0.00127 -0.00035 0.00029
F18 -0.00063 0.00029 -0.00138
F19 -0.00020 0.00047 0.00016
F20 -0.00045 0.00017 -0.00037
F21 0.00020 0.00206 -0.00109
F22 0.00109 -0.00158 0.00005
F23 -0.00095 0.00025 -0.00073
F24 0.00060 -0.00012 -0.00087
F25 -0.00023 0.00059 -0.00190
F26 -0.00135 -0.00307 0.00115
F27 0.00034 0.00005 -0.00484
F28 -0.00039 0.00000 -0.00030
F29 -0.00167 -0.00020 0.00140
F30 0.00016 -0.00114 0.00027
F31 0.00058 -0.00074 -0.00138
F32 0.00047 -0.00004 0.00058
F33 -0.01724 0.02634 -0.01843
F34 0.00053 0.00012 0.00084
F35 -0.00007 0.00046 0.00071
F36 -0.00259 -0.00325 -0.00221
Na1 0.00091 0.00054 0.00107
Na2 -0.00712 -0.00840 -0.00049
Na3 0.00301 -0.00073 0.00482
Na4 -0.00134 0.00024 0.00075
Na5 0.00330 0.00029 -0.00318
Na6 0.00072 0.00138 0.00007
Na7 0.00359 -0.00114 -0.00213
Si1 0.00097 0.00070 -0.00166
Si2 -0.00168 0.00207 -0.00074
Si3 -0.00056 -0.00049 0.00392
Si4 0.02328 0.01211 -0.00692
Si5 -0.10843 0.00315 -0.06230
Si6 -0.00194 0.00001 0.00478
K1 -0.00168 0.00218 -0.00155
K2 -0.00131 -0.00156 0.00077
K3 0.00054 -0.00130 0.00031

F14 moved by -0.00222 0.01484 0.00000; energy -51448.477732
Li1 0.00142 0.00252 0.00155
Li2 0.00195 -0.00092 -0.00194
Li3 -0.00036 0.00143 0.00369
Li4 -0.00099 -0.00064 -0.00010
Li5 -0.00112 -0.00126 0.00010
Li6 -0.00076 -0.00171 0.00135
Li7 0.00012 -0.00201 0.00060
Li8 0.00134 -0.00057 -0.00002
O1 0.01053 -0.00803 0.00127
O2 -0.00139 -0.00044 -0.00026
O3 0.00353 0.00278 -0.00029
F1 0.00078 0.00167 -0.00043
F2 -0.00187 0.00081 0.00031
F3 0.00030 -0.00082 -0.00015
F4 -0.00037 -0.00064 0.00133
F5 0.00007 -0.00634 -0.01626
F6 -0.00125 0.00085 0.00006
F7 0.01324 0.01638 0.03129
F8 0.00009 0.00093 0.00106
F9 0.00008 0.00055 0.00241
F10 -0.00132 -0.00161 -0.00106
F11 0.00120 0.00064 0.00025
F12 -0.00038 0.00354 -0.00192
F13 -0.00038 -0.00137 0.00150
F14 0.02291 -0.10708 0.02397
F15 0.00061 -0.00040 0.00032
F16 -0.00106 0.00195 -0.00036
F17 -0.00098 0.00102 -0.00012
F18 -0.00023 0.00035 -0.00055
F19 0.00012 0.00138 0.00003
F20 0.00020 -0.00020 -0.00044
F21 -0.00088 0.00210 -0.00247
F22 0.00100 -0.00149 -0.00065
F23 -0.00057 0.00006 -0.00129
F24 0.00029 0.00015 -0.00056
F25 -0.00025 0.00079 -0.00183
F26 0.00028 -0.00030 -0.00145
F27 0.00006 -0.00422 -0.00090
F28 -0.00002 0.00022 0.00079
F29 -0.00010 0.00106 0.00054
F30 -0.00024 0.00039 0.00028
F31 0.00143 -0.00004 0.00116
F32 -0.00028 -0.00184 -0.00100
F33 -0.03558 0.02546 -0.02431
F34 -0.00041 0.00158 0.00069
F35 0.00045 0.00077 0.00004
F36 -0.00006 0.00013 -0.00028
Na1 -0.00046 0.00080 -0.00070
Na2 0.00475 0.01460 -0.00331
Na3 0.00205 0.00157 0.00251
Na4 -0.00032 0.00188 -0.00180
Na5 -0.00039 0.00064 0.00042
Na6 0.00007 -0.00207 -0.00115
Na7 0.00309 0.00218 -0.00134
Si1 -0.00194 -0.00358 0.00033
Si2 0.00017 -0.00501 0.00016
Si3 0.00233 0.00143 0.00085
Si4 0.00169 0.00155 -0.00178
Si5 -0.01863 0.05855 -0.01107
Si6 -0.00399 -0.00114 -0.00052
K1 -0.00001 0.00588 -0.00041
K2 -0.00052 -0.00189 0.00193
K3 0.00088 -0.00287 -0.00003

F14 moved by 0.00222 -0.01484 0.00000; energy -51448.477731
Li1 0.00130 0.00281 0.00054
Li2 0.00126 0.00007 -0.00011
Li3 0.00005 0.00134 0.00170
Li4 -0.00061 0.00183 0.00003
Li5 -0.00107 -0.00060 0.00041
Li6 -0.00003 0.00029 -0.00023
Li7 -0.00118 0.00148 -0.00056
Li8 0.00130 -0.00011 -0.00110
O1 -0.00787 0.00967 -0.00191
O2 -0.00111 0.00016 -0.00214
O3 0.00286 -0.00166 -0.00053
F1 -0.00065 -0.00028 0.00055
F2 0.00111 -0.00028 0.00036
F3 0.00033 -0.00067 -0.00005
F4 -0.00047 -0.00093 0.00051
F5 -0.00305 0.00540 0.01861
F6 -0.00073 -0.00301 -0.00014
F7 -0.01482 -0.01595 -0.03121
F8 -0.00124 0.00127 -0.00132
F9 0.00032 -0.00089 -0.00043
F10 -0.00108 0.00003 0.00080
F11 0.00061 -0.00194 0.00025
F12 -0.00033 -0.00402 -0.00144
F13 0.00015 0.00034 -0.00090
F14 -0.02052 0.10784 -0.02387
F15 0.00227 0.00090 -0.00373
F16 0.00011 -0.00297 -0.00069
F17 -0.00100 -0.00116 0.00073
F18 -0.00017 0.00083 -0.00111
F19 0.00024 -0.00015 0.00041
F20 -0.00011 0.00043 0.00003
F21 0.00012 -0.00183 0.00257
F22 0.00080 -0.00185 0.00132
F23 -0.00016 0.00003 0.00026
F24 0.00046 -0.00054 -0.00064
F25 -0.00046 0.00018 -0.00147
F26 -0.00044 -0.00062 -0.00086
F27 0.00100 0.00423 0.00053
F28 -0.00038 0.00022 -0.00032
F29 -0.00023 -0.00050 0.00120
F30 -0.00006 -0.00279 -0.00014
F31 0.00044 -0.00054 -0.00168
F32 -0.00034 0.00093 0.00066
F33 0.03443 -0.02625 0.02304
F34 0.00067 -0.00275 -0.00019
F35 0.00085 -0.00050 0.00118
F36 -0.00039 -0.00011 -0.00079
Na1 -0.00024 -0.00031 0.00091
Na2 -0.00470 -0.01797 0.00296
Na3 0.00065 -0.00106 -0.00134
Na4 -0.00079 -0.00123 0.00121
Na5 0.00209 -0.00190 -0.00106
Na6 0.00161 0.00259 0.00047
Na7 -0.00155 -0.00076 0.00212
Si1 -0.00049 0.00358 -0.00154
Si2 -0.00137 0.01156 0.00049
Si3 0.00066 -0.00122 0.00417
Si4 0.00006 0.00175 -0.00183
Si5 0.01455 -0.05728 0.01292
Si6 -0.00297 -0.00094 0.00502
K1 0.00098 -0.00484 -0.00057
K2 -0.00070 0.00050 -0.00298
K3 -0.00007 0.00025 0.00093

F14 moved by -0.00009 -0.00710 0.01321; energy -51448.477230
Li1 0.00128 0.00341 -0.00023
Li2 0.00184 -0.00124 -0.00105
Li3 0.00067 0.00259 0.00155
Li4 -0.00076 0.00137 0.00011
Li5 -0.00090 -0.00122 -0.00077
Li6 0.00020 0.00091 -0.00106
Li7 -0.00155 0.00172 -0.00013
Li8 0.00127 0.00007 -0.00177
O1 -0.00299 0.00588 -0.01109
O2 -0.00250 0.00144 -0.00035
O3 0.00308 -0.00068 -0.00112
F1 -0.00101 -0.00077 -0.00041
F2 0.00116 -0.00025 -0.00085
F3 0.00034 -0.00076 0.00173
F4 -0.00029 -0.00004 0.00143
F5 -0.00331 -0.01208 0.05756
F6 -0.00125 -0.00207 -0.00057
F7 0.00576 0.01709 0.00631
F8 -0.00023 0.00194 0.00012
F9 -0.00002 0.00107 0.00259
F10 0.00113 -0.00124 -0.00157
F11 0.00111 -0.00137 -0.00049
F12 -0.00054 -0.00161 -0.00278
F13 -0.00114 0.00066 -0.00224
F14 -0.07481 0.06098 -0.16666
F15 0.00041 0.00199 0.00036
F16 -0.00027 -0.00208 -0.00141
F17 -0.00099 -0.00086 0.00071
F18 0.00018 0.00132 -0.00015
F19 0.00034 0.00001 0.00083
F20 -0.00069 0.00023 0.00122
F21 0.00024 -0.00406 0.00308
F22 0.00086 -0.00264 0.00218
F23 0.00003 -0.00060 0.00077
F24 0.00021 -0.00004 0.00093
F25 -0.00088 0.00031 0.00001
F26 -0.00044 -0.00060 -0.00198
F27 0.00514 0.00220 0.00140
F28 -0.00021 0.00084 0.00081
F29 0.00019 -0.00003 0.00010
F30 -0.00015 -0.00236 -0.00045
F31 0.00134 0.00060 0.00111
F32 -0.00230 0.00095 0.00370
F33 0.02950 -0.02453 0.00977
F34 0.00013 -0.00138 -0.00087
F35 0.00097 -0.00080 0.00085
F36 0.00049 -0.00018 -0.00185
Na1 -0.00084 -0.00084 0.00005
Na2 -0.00207 -0.01145 0.00657
Na3 -0.00199 0.00076 -0.00506
Na4 -0.00114 -0.00229 -0.00338
Na5 0.00425 -0.00006 0.00006
Na6 0.00058 -0.00065 -0.00028
Na7 0.00067 -0.00114 0.00300
Si1 -0.00090 0.00287 0.00065
Si2 -0.00069 0.00739 0.00285
Si3 0.00353 -0.00345 -0.00458
Si4 -0.00205 0.00114 0.00372
Si5 0.04364 -0.02984 0.09759
Si6 -0.00361 -0.00365 -0.00012
K1 0.00075 -0.00426 0.00226
K2 -0.00136 0.00246 -0.00336
K3 0.00046 -0.00095 0.00066

F14 moved by 0.00009 0.00710 -0.01321; energy -51448.477196
Li1 0.00143 0.00193 0.00233
Li2 0.00137 0.00040 -0.00098
Li3 -0.00097 0.00019 0.00385
Li4 -0.00084 -0.00017 -0.00017
Li5 -0.00130 -0.00062 0.00130
Li6 -0.00098 -0.00231 0.00220
Li7 0.00047 -0.00223 0.00019
Li8 0.00138 -0.00075 0.00064
O1 0.00578 -0.00424 0.01039
O2 -0.00002 -0.00170 -0.00205
O3 0.00331 0.00180 0.00031
F1 0.00115 0.00217 0.00055
F2 -0.00193 0.00079 0.00150
F3 0.00029 -0.00072 -0.00191
F4 -0.00056 -0.00154 0.00041
F5 0.00047 0.01184 -0.05790
F6 -0.00072 -0.00010 0.00049
F7 -0.00701 -0.01648 -0.00531
F8 -0.00093 0.00026 -0.00041
F9 0.00042 -0.00141 -0.00061
F10 -0.00351 -0.00035 0.00127
F11 0.00070 0.00006 0.00100
F12 -0.00016 0.00114 -0.00059
F13 0.00089 -0.00169 0.00285
F14 0.08323 -0.06067 0.17460
F15 0.00247 -0.00145 -0.00378
F16 -0.00067 0.00105 0.00038
F17 -0.00099 0.00073 -0.00008
F18 -0.00057 -0.00013 -0.00151
F19 0.00003 0.00122 -0.00040
F20 0.00079 -0.00001 -0.00164
F21 -0.00099 0.00428 -0.00298
F22 0.00094 -0.00071 -0.00151
F23 -0.00076 0.00069 -0.00180
F24 0.00055 -0.00036 -0.00215
F25 0.00015 0.00067 -0.00329
F26 0.00027 -0.00032 -0.00034
F27 -0.00413 -0.00221 -0.00175
F28 -0.00019 -0.00040 -0.00035
F29 -0.00053 0.00058 0.00165
F30 -0.00014 -0.00004 0.00057
F31 0.00053 -0.00118 -0.00161
F32 0.00163 -0.00183 -0.00397
F33 -0.03028 0.02352 -0.01034
F34 0.00014 0.00021 0.00137
F35 0.00032 0.00107 0.00039
F36 -0.00094 0.00020 0.00077
Na1 0.00013 0.00134 0.00015
Na2 0.00240 0.00861 -0.00725
Na3 0.00464 -0.00025 0.00618
Na4 0.00004 0.00300 0.00280
Na5 -0.00259 -0.00121 -0.00077
Na6 0.00109 0.00115 -0.00041
Na7 0.00087 0.00255 -0.00221
Si1 -0.00152 -0.00287 -0.00191
Si2 -0.00053 -0.00083 -0.00218
Si3 -0.00053 0.00358 0.00954
Si4 0.00381 0.00214 -0.00727
Si5 -0.05472 0.03096 -0.10202
Si6 -0.00334 0.00156 0.00463
K1 0.00007 0.00474 -0.00334
K2 0.00016 -0.00389 0.00228
K3 0.00035 -0.00167 0.00022

F15 moved by 0.01500 0.00001 0.00001; energy -51448.477208
Li1 0.00090 0.00227 0.00107
Li2 0.00495 0.00579 -0.00320
Li3 -0.00170 -0.00073 0.00245
Li4 -0.00131 0.00028 -0.00021
Li5 -0.00111 -0.00373 -0.00078
Li6 0.00013 -0.00071 0.00042
Li7 -0.00058 -0.00057 0.00002
Li8 -0.00009 -0.00105 -0.00005
O1 0.00056 0.00037 0.00025
O2 0.07825 -0.00960 -0.01865
O3 0.00348 0.00083 -0.00056
F1 0.00060 0.00106 -0.00050
F2 -0.00009 0.00037 0.00029
F3 -0.00721 -0.00874 0.00869
F4 0.00274 -0.00431 0.00100
F5 -0.00169 -0.00058 0.00048
F6 -0.00190 -0.00061 -0.00040
F7 -0.00078 -0.00057 -0.00041
F8 0.00793 0.00076 0.00353
F9 -0.00194 -0.00151 -0.01276
F10 -0.00029 -0.00081 0.00021
F11 0.00150 -0.00018 -0.00020
F12 -0.00057 0.00012 -0.00202
F13 0.00012 -0.00075 0.00038
F14 -0.00069 -0.00103 -0.00171
F15 -0.17957 -0.06239 0.07924
F16 -0.00114 -0.00005 -0.00078
F17 -0.00058 0.00035 -0.00019
F18 0.00777 0.00318 -0.00152
F19 0.00069 0.00135 0.00028
F20 0.00017 0.00057 0.00001
F21 -0.00092 -0.00018 0.00015
F22 0.00090 -0.00100 0.00009
F23 0.00074 0.00048 -0.00051
F24 -0.00136 -0.00034 -0.00018
F25 -0.00025 0.00329 -0.00514
F26 0.00027 -0.00029 -0.00068
F27 0.00041 -0.00031 -0.00049
F28 0.00860 0.00257 0.00364
F29 0.00059 0.00050 0.00055
F30 -0.00044 -0.00123 0.00028
F31 0.00415 -0.00224 -0.00352
F32 0.00810 0.02500 -0.00045
F33 -0.00074 -0.00101 -0.00062
F34 -0.00070 -0.00210 0.00195
F35 0.00103 0.00036 0.00013
F36 0.00002 -0.00013 -0.00073
Na1 -0.00103 0.00031 -0.00034
Na2 0.00101 -0.00071 -0.00077
Na3 -0.00148 0.00536 -0.00023
Na4 -0.00016 0.00193 0.00045
Na5 0.00057 -0.00051 0.00005
Na6 0.00039 0.00013 0.00094
Na7 -0.00054 0.00068 -0.00294
Si1 -0.00290 -0.00104 0.00082
Si2 0.00140 0.00328 0.00018
Si3 0.10350 0.03820 -0.05128
Si4 -0.00012 0.00201 -0.00242
Si5 0.00010 0.00237 0.00264
Si6 -0.03238 0.00834 0.00403
K1 0.00184 -0.00036 -0.00054
K2 -0.00008 -0.00098 0.00008
K3 0.00089 -0.00166 0.00052

F15 moved by -0.01500 -0.00001 -0.00001; energy -51448.477130
Li1 0.00181 0.00305 0.00103
Li2 -0.00197 -0.00649 0.00117
Li3 0.00136 0.00349 0.00293
Li4 -0.00029 0.00091 0.00015
Li5 -0.00105 0.00186 0.00130
Li6 -0.00093 -0.00071 0.00072
Li7 -0.00046 0.00004 0.00002
Li8 0.00271 0.00039 -0.00108
O1 0.00156 0.00099 -0.00090
O2 -0.08355 0.00948 0.01694
O3 0.00293 0.00029 -0.00025
F1 -0.00046 0.00035 0.00061
F2 -0.00071 0.00015 0.00039
F3 0.00767 0.00763 -0.00925
F4 -0.00356 0.00280 0.00084
F5 -0.00130 -0.00012 0.00159
F6 -0.00008 -0.00155 0.00033
F7 -0.00051 0.00114 0.00109
F8 -0.00904 0.00148 -0.00386
F9 0.00256 0.00111 0.01452
F10 -0.00215 -0.00079 -0.00044
F11 0.00031 -0.00112 0.00071
F12 -0.00013 -0.00059 -0.00133
F13 -0.00041 -0.00030 0.00020
F14 0.00208 0.00106 0.00176
F15 0.18941 0.06690 -0.08883
F16 0.00019 -0.00098 -0.00026
F17 -0.00139 -0.00050 0.00081
F18 -0.00820 -0.00208 -0.00007
F19 -0.00034 -0.00010 0.00015
F20 -0.00009 -0.00033 -0.00043
F21 0.00014 0.00047 -0.00008
F22 0.00092 -0.00233 0.00058
F23 -0.00146 -0.00040 -0.00051
F24 0.00212 -0.00009 -0.00104
F25 -0.00040 -0.00232 0.00185
F26 -0.00043 -0.00067 -0.00159
F27 0.00063 0.00034 0.00009
F28 -0.00887 -0.00200 -0.00306
F29 -0.00091 0.00007 0.00117
F30 0.00016 -0.00117 -0.00015
F31 -0.00227 0.00168 0.00309
F32 -0.00863 -0.02622 0.00012
F33 0.00067 -0.00048 0.00008
F34 0.00098 0.00090 -0.00142
F35 0.00028 -0.00009 0.00109
F36 -0.00050 0.00011 -0.00036
Na1 0.00033 0.00019 0.00055
Na2 -0.00038 -0.00112 -0.00015
Na3 0.00424 -0.00478 0.00141
Na4 -0.00098 -0.00124 -0.00100
Na5 0.00111 -0.00078 -0.00070
Na6 0.00126 0.00040 -0.00162
Na7 0.00202 0.00071 0.00370
Si1 0.00046 0.00102 -0.00204
Si2 -0.00262 0.00329 0.00045
Si3 -0.10480 -0.04243 0.06227
Si4 0.00203 0.00147 -0.00126
Si5 -0.00440 -0.00082 -0.00101
Si6 0.02535 -0.01052 0.00042
K1 -0.00096 0.00083 -0.00068
K2 -0.00114 -0.00045 -0.00113
K3 -0.00005 -0.00095 0.00039

F15 moved by -0.00222 0.01484 0.00000; energy -51448.477775
Li1 0.00087 0.00118 0.00107
Li2 0.01151 -0.00719 -0.00004
Li3 -0.00273 -0.00197 0.00241
Li4 -0.00082 -0.00046 0.00025
Li5 -0.00359 -0.00468 -0.00117
Li6 0.00041 -0.00361 0.00076
Li7 -0.00051 -0.00203 -0.00001
Li8 0.00097 -0.00011 0.00017
O1 0.00113 0.00043 0.00118
O2 -0.01933 -0.01167 0.00294
O3 0.00232 0.00103 -0.00220
F1 -0.00018 0.00094 -0.00103
F2 -0.00022 0.00070 0.00055
F3 -0.00188 0.02519 -0.03672
F4 -0.00106 -0.00089 0.00127
F5 -0.00165 -0.00027 0.00154
F6 -0.00118 0.00042 -0.00118
F7 -0.00080 0.00074 0.00111
F8 -0.00072 0.00010 -0.00058
F9 -0.00233 -0.00769 0.01258
F10 -0.00108 -0.00075 0.00087
F11 0.00111 -0.00046 -0.00054
F12 -0.00039 0.00057 -0.00223
F13 0.00013 -0.00064 0.00094
F14 0.00102 -0.00046 0.00188
F15 -0.03409 -0.10964 0.05010
F16 -0.00012 -0.00026 -0.00230
F17 -0.00125 0.00006 -0.00063
F18 -0.00298 -0.00302 0.00007
F19 0.00082 0.00223 0.00007
F20 0.00057 0.00123 0.00041
F21 -0.00097 0.00283 0.00054
F22 0.00096 0.00079 0.00012
F23 -0.00003 0.00108 -0.00083
F24 -0.00152 0.00630 0.00128
F25 0.00305 -0.00161 -0.00409
F26 0.00031 0.00037 -0.00032
F27 0.00053 0.00011 0.00032
F28 0.00432 -0.00036 0.00220
F29 -0.00010 0.00036 0.00008
F30 -0.00080 0.00016 -0.00013
F31 0.00120 -0.00087 0.00100
F32 0.02901 0.03244 -0.00082
F33 -0.00002 -0.00167 -0.00064
F34 -0.00203 0.00293 -0.00438
F35 0.00091 0.00019 -0.00030
F36 -0.00027 0.00021 -0.00002
Na1 -0.00056 0.00008 -0.00093
Na2 0.00056 -0.00246 -0.00204
Na3 0.00594 -0.00213 -0.00050
Na4 0.00035 -0.00031 -0.00222
Na5 0.00082 -0.00081 -0.00032
Na6 0.00093 0.00077 -0.00028
Na7 0.00076 0.00344 0.00041
Si1 -0.00071 -0.00015 0.00251
Si2 0.00026 -0.00132 0.00536
Si3 0.01817 0.07567 -0.02468
Si4 0.00020 0.00095 -0.00419
Si5 -0.00236 0.00181 -0.00171
Si6 -0.00249 0.00265 0.00047
K1 0.00017 0.00241 -0.00056
K2 -0.00109 -0.00243 0.00136
K3 0.00048 -0.00038 0.00179

F15 moved by 0.00222 -0.01484 0.00000; energy -51448.477766
Li1 0.00184 0.00415 0.00103
Li2 -0.00824 0.00647 -0.00202
Li3 0.00242 0.00474 0.00298
Li4 -0.00078 0.00166 -0.00031
Li5 0.00134 0.00279 0.00166
Li6 -0.00119 0.00216 0.00038
Li7 -0.00055 0.00148 0.00006
Li8 0.00167 -0.00060 -0.00128
O1 0.00098 0.00093 -0.00183
O2 0.01744 0.01110 -0.00545
O3 0.00406 0.00010 0.00136
F1 0.00032 0.00046 0.00116
F2 -0.00058 -0.00017 0.00012
F3 0.00259 -0.02721 0.03755
F4 0.00020 -0.00075 0.00058
F5 -0.00135 -0.00044 0.00054
F6 -0.00080 -0.00256 0.00108
F7 -0.00049 -0.00018 -0.00043
F8 -0.00039 0.00207 0.00033
F9 0.00285 0.00717 -0.01091
F10 -0.00138 -0.00083 -0.00109
F11 0.00071 -0.00085 0.00105
F12 -0.00032 -0.00103 -0.00114
F13 -0.00041 -0.00041 -0.00036
F14 0.00038 0.00049 -0.00182
F15 0.03911 0.11218 -0.05593
F16 -0.00082 -0.00077 0.00125
F17 -0.00073 -0.00019 0.00124
F18 0.00261 0.00422 -0.00175
F19 -0.00044 -0.00099 0.00036
F20 -0.00047 -0.00100 -0.00082
F21 0.00021 -0.00252 -0.00049
F22 0.00084 -0.00412 0.00055
F23 -0.00071 -0.00098 -0.00019
F24 0.00222 -0.00654 -0.00244
F25 -0.00375 0.00263 0.00077
F26 -0.00047 -0.00132 -0.00197
F27 0.00050 -0.00010 -0.00072
F28 -0.00465 0.00075 -0.00171
F29 -0.00023 0.00020 0.00167
F30 0.00050 -0.00255 0.00026
F31 0.00070 0.00025 -0.00155
F32 -0.03052 -0.03423 0.00046
F33 -0.00005 0.00016 0.00009
F34 0.00224 -0.00406 0.00480
F35 0.00039 0.00008 0.00153
F36 -0.00020 -0.00023 -0.00108
Na1 -0.00015 0.00044 0.00115
Na2 0.00007 0.00064 0.00113
Na3 -0.00322 0.00260 0.00169
Na4 -0.00145 0.00102 0.00164
Na5 0.00086 -0.00047 -0.00033
Na6 0.00073 -0.00025 -0.00038
Na7 0.00078 -0.00205 0.00031
Si1 -0.00172 0.00013 -0.00373
Si2 -0.00145 0.00781 -0.00464
Si3 -0.01713 -0.07595 0.03156
Si4 0.00173 0.00250 0.00052
Si5 -0.00195 -0.00024 0.00333
Si6 -0.00465 -0.00457 0.00409
K1 0.00063 -0.00195 -0.00058
K2 -0.00012 0.00101 -0.00243
K3 0.00035 -0.00224 -0.00088

F15 moved by -0.00009 -0.00710 0.01321; energy -51448.476919
Li1 0.00172 0.00367 0.00129
Li2 -0.00722 0.00448 0.00420
Li3 0.00138 0.00348 0.00362
Li4 -0.00067 0.00155 0.00001
Li5 0.00018 0.00135 0.00276
Li6 -0.00094 0.00100 0.00111
Li7 -0.00043 0.00114 0.00026
Li8 0.00214 0.00041 -0.00110
O1 0.00207 0.00227 -0.00041
O2 -0.01208 0.00795 -0.00980
O3 0.00418 -0.00075 0.00237
F1 0.00005 -0.00016 0.00211
F2 -0.00051 0.00028 0.00063
F3 0.00544 -0.04382 0.03938
F4 -0.00052 0.00046 -0.00033
F5 -0.00162 -0.00004 0.00229
F6 -0.00060 -0.00336 0.00096
F7 -0.00095 0.00211 0.00188
F8 -0.00466 0.00166 -0.00350
F9 -0.01506 0.00971 0.03488
F10 -0.00158 -0.00031 -0.00071
F11 0.00030 -0.00155 0.00167
F12 -0.00045 -0.00156 -0.00019
F13 -0.00018 -0.00002 0.00050
F14 0.00176 0.00227 0.00241
F15 0.11151 0.12023 -0.18226
F16 -0.00061 -0.00177 0.00218
F17 -0.00064 -0.00108 0.00213
F18 0.00001 0.00241 -0.00208
F19 -0.00040 -0.00070 -0.00024
F20 -0.00015 -0.00019 -0.00056
F21 0.00002 -0.00121 -0.00101
F22 0.00077 -0.00329 0.00004
F23 -0.00064 -0.00098 -0.00091
F24 0.00176 -0.00297 -0.00330
F25 -0.00575 -0.00136 0.00022
F26 -0.00026 -0.00070 -0.00169
F27 0.00069 0.00051 0.00058
F28 -0.00143 0.00157 -0.00232
F29 -0.00069 -0.00051 0.00242
F30 0.00066 -0.00282 -0.00003
F31 -0.00050 0.00055 -0.00121
F32 -0.01361 -0.01591 -0.00788
F33 0.00053 0.00047 0.00176
F34 0.00358 -0.00664 0.00552
F35 0.00018 -0.00026 0.00211
F36 -0.00019 0.00060 0.00010
Na1 -0.00046 -0.00043 0.00017
Na2 -0.00004 -0.00109 0.00018
Na3 -0.00029 -0.00056 0.00463
Na4 0.00002 -0.00223 0.00038
Na5 0.00108 -0.00076 -0.00135
Na6 0.00234 0.00029 -0.00259
Na7 -0.00219 -0.00150 0.00030
Si1 -0.00101 0.00229 -0.00633
Si2 -0.00202 0.01113 -0.00627
Si3 -0.06285 -0.07516 0.11311
Si4 0.00088 0.00021 -0.00170
Si5 -0.00388 -0.00361 -0.00381
Si6 0.00316 -0.00621 0.00729
K1 -0.00038 -0.00100 0.00270
K2 -0.00004 0.00185 -0.00315
K3 -0.00103 -0.00128 -0.00338

F15 moved by 0.00009 0.00710 -0.01321; energy -51448.477025
Li1 0.00099 0.00165 0.00081
Li2 0.01044 -0.00521 -0.00638
Li3 -0.00172 -0.00075 0.00177
Li4 -0.00093 -0.00036 -0.00009
Li5 -0.00238 -0.00317 -0.00227
Li6 0.00015 -0.00242 0.00002
Li7 -0.00063 -0.00169 -0.00022
Li8 0.00049 -0.00112 0.00002
O1 0.00001 -0.00092 -0.00023
O2 0.01040 -0.00834 0.00720
O3 0.00219 0.00189 -0.00321
F1 0.00011 0.00157 -0.00200
F2 -0.00029 0.00026 0.00006
F3 -0.00452 0.04064 -0.03815
F4 -0.00033 -0.00210 0.00219
F5 -0.00137 -0.00067 -0.00023
F6 -0.00138 0.00123 -0.00103
F7 -0.00035 -0.00154 -0.00119
F8 0.00356 0.00051 0.00330
F9 0.01505 -0.00971 -0.03207
F10 -0.00088 -0.00126 0.00051
F11 0.00152 0.00026 -0.00116
F12 -0.00026 0.00111 -0.00317
F13 -0.00011 -0.00103 0.00009
F14 -0.00036 -0.00227 -0.00235
F15 -0.09996 -0.11254 0.16985
F16 -0.00034 0.00076 -0.00323
F17 -0.00133 0.00096 -0.00154
F18 -0.00037 -0.00119 0.00038
F19 0.00077 0.00194 0.00069
F20 0.00024 0.00041 0.00012
F21 -0.00079 0.00153 0.00107
F22 0.00103 -0.00004 0.00061
F23 -0.00009 0.00109 -0.00013
F24 -0.00101 0.00256 0.00211
F25 0.00500 0.00236 -0.00356
F26 0.00010 -0.00025 -0.00057
F27 0.00032 -0.00050 -0.00100
F28 0.00097 -0.00118 0.00277
F29 0.00037 0.00107 -0.00068
F30 -0.00097 0.00044 0.00018
F31 0.00236 -0.00116 0.00062
F32 0.01305 0.01520 0.00738
F33 -0.00061 -0.00200 -0.00232
F34 -0.00342 0.00560 -0.00512
F35 0.00112 0.00053 -0.00090
F36 -0.00028 -0.00062 -0.00119
Na1 -0.00024 0.00094 0.00008
Na2 0.00067 -0.00075 -0.00111
Na3 0.00305 0.00099 -0.00343
Na4 -0.00112 0.00292 -0.00092
Na5 0.00059 -0.00051 0.00072
Na6 -0.00065 0.00023 0.00192
Na7 0.00377 0.00292 0.00040
Si1 -0.00145 -0.00233 0.00514
Si2 0.00084 -0.00470 0.00695
Si3 0.05628 0.06901 -0.10004
Si4 0.00105 0.00325 -0.00202
Si5 -0.00041 0.00523 0.00547
Si6 -0.01025 0.00429 -0.00275
K1 0.00150 0.00169 -0.00451
K2 -0.00115 -0.00325 0.00210
K3 0.00183 -0.00135 0.00427

F16 moved by 0.01500 0.00001 0.00001; energy -51448.477074
Li1 0.00123 0.00266 0.00116
Li2 0.00237 -0.00047 0.00125
Li3 -0.00020 0.00153 0.00295
Li4 -0.00307 0.00099 0.00090
Li5 -0.00103 -0.00104 0.00026
Li6 0.00011 -0.00026 0.00157
Li7 -0.00026 -0.00062 -0.00020
Li8 0.00079 -0.00050 -0.00113
O1 0.00102 0.00039 -0.00011
O2 -0.00138 0.00048 -0.00197
O3 0.07890 -0.00633 0.00008
F1 0.01561 -0.00267 -0.00309
F2 -0.00017 0.00063 0.00072
F3 -0.00044 -0.00032 -0.00116
F4 0.00008 -0.00039 0.00036
F5 -0.00215 -0.00127 0.00125
F6 -0.00988 0.00401 0.01153
F7 -0.00068 -0.00092 0.00060
F8 0.00037 0.00129 0.00014
F9 -0.00059 -0.00002 0.00054
F10 -0.00097 -0.00082 -0.00006
F11 0.01381 -0.00023 -0.00101
F12 -0.00140 -0.01822 -0.00622
F13 0.00018 -0.00059 0.00051
F14 0.00019 -0.00065 -0.00012
F15 0.00078 0.00051 -0.00173
F16 -0.19562 0.05772 0.08553
F17 0.00401 -0.00024 0.00378
F18 0.00015 0.00071 -0.00081
F19 0.00053 0.00070 0.00016
F20 0.00023 0.00009 -0.00041
F21 -0.00078 -0.00009 -0.00043
F22 0.00086 -0.00204 -0.00043
F23 -0.00016 0.00003 -0.00056
F24 -0.00014 -0.00036 -0.00097
F25 -0.00116 0.00052 -0.00117
F26 0.00053 -0.00110 -0.00106
F27 0.00037 -0.00025 -0.00008
F28 0.00026 0.00027 0.00008
F29 0.00361 0.00295 0.00137
F30 -0.00025 -0.00351 -0.00411
F31 0.00118 -0.00033 -0.00020
F32 -0.00069 -0.00050 -0.00039
F33 -0.00160 0.00093 0.00026
F34 0.00583 0.00624 -0.01971
F35 0.00321 0.00220 0.00275
F36 0.00080 -0.00031 -0.00019
Na1 -0.00078 0.00004 0.00018
Na2 0.00038 0.00049 0.00010
Na3 0.00118 0.00045 0.00082
Na4 -0.00031 0.00050 -0.00008
Na5 -0.00023 0.00012 -0.00025
Na6 0.00063 0.00250 -0.00270
Na7 0.00034 -0.00084 0.00051
Si1 -0.03103 -0.01427 -0.01086
Si2 0.10959 -0.03466 -0.06309
Si3 0.00404 -0.00046 0.00357
Si4 -0.00047 0.00216 -0.00249
Si5 -0.00070 0.00250 0.00033
Si6 -0.00502 -0.00181 0.00249
K1 0.00282 -0.00118 -0.00016
K2 0.00172 0.00183 0.00342
K3 0.00338 0.00195 -0.00218

F16 moved by -0.01500 -0.00001 -0.00001; energy -51448.477053
Li1 0.00148 0.00267 0.00095
Li2 0.00083 -0.00039 -0.00327
Li3 -0.00012 0.00125 0.00244
Li4 0.00146 0.00018 -0.00101
Li5 -0.00115 -0.00082 0.00028
Li6 -0.00092 -0.00115 -0.00042
Li7 -0.00075 0.00013 0.00026
Li8 0.00184 -0.00018 0.00004
O1 0.00110 0.00099 -0.00054
O2 -0.00111 -0.00076 -0.00043
O3 -0.07514 0.00802 -0.00074
F1 -0.01502 0.00387 0.00302
F2 -0.00065 -0.00011 -0.00003
F3 0.00106 -0.00117 0.00095
F4 -0.00092 -0.00118 0.00148
F5 -0.00086 0.00056 0.00083
F6 0.00769 -0.00645 -0.01217
F7 -0.00061 0.00148 0.00010
F8 -0.00152 0.00091 -0.00041
F9 0.00099 -0.00034 0.00142
F10 -0.00148 -0.00077 -0.00016
F11 -0.01188 -0.00104 0.00162
F12 0.00094 0.01765 0.00286
F13 -0.00047 -0.00046 0.00007
F14 0.00120 0.00068 0.00016
F15 0.00211 0.00000 -0.00170
F16 0.20169 -0.06316 -0.09349
F17 -0.00600 0.00013 -0.00324
F18 -0.00054 0.00047 -0.00086
F19 -0.00019 0.00054 0.00028
F20 -0.00014 0.00013 -0.00003
F21 0.00002 0.00037 0.00048
F22 0.00095 -0.00130 0.00110
F23 -0.00057 0.00006 -0.00048
F24 0.00090 -0.00002 -0.00027
F25 0.00045 0.00045 -0.00212
F26 -0.00068 0.00015 -0.00121
F27 0.00067 0.00028 -0.00032
F28 -0.00066 0.00017 0.00038
F29 -0.00392 -0.00244 0.00040
F30 0.00001 0.00112 0.00426
F31 0.00069 -0.00025 -0.00033
F32 0.00007 -0.00041 0.00006
F33 0.00154 -0.00236 -0.00080
F34 -0.00549 -0.00747 0.02045
F35 -0.00185 -0.00196 -0.00157
F36 -0.00127 0.00030 -0.00089
Na1 0.00007 0.00045 0.00005
Na2 0.00023 -0.00229 -0.00102
Na3 0.00154 0.00007 0.00038
Na4 -0.00080 0.00017 -0.00047
Na5 0.00190 -0.00137 -0.00039
Na6 0.00099 -0.00198 0.00201
Na7 0.00119 0.00223 0.00025
Si1 0.02853 0.01442 0.00974
Si2 -0.11605 0.04544 0.07092
Si3 -0.00106 0.00067 0.00145
Si4 0.00239 0.00130 -0.00123
Si5 -0.00359 -0.00099 0.00130
Si6 -0.00195 -0.00027 0.00204
K1 -0.00189 0.00150 -0.00086
K2 -0.00286 -0.00322 -0.00444
K3 -0.00245 -0.00437 0.00294

F16 moved by -0.00222 0.01484 0.00000; energy -51448.477344
Li1 0.00102 0.00240 0.00028
Li2 0.00185 0.00078 -0.00005
Li3 -0.00027 0.00112 0.00204
Li4 -0.00011 0.00105 -0.00056
Li5 -0.00142 -0.00059 -0.00047
Li6 0.00018 -0.00113 -0.00130
Li7 -0.00210 -0.00176 -0.00168
Li8 0.00134 0.00029 -0.00056
O1 0.00258 0.00434 -0.00109
O2 -0.00127 -0.00009 -0.00222
O3 -0.02030 -0.01151 -0.00113
F1 -0.00940 0.00031 0.00183
F2 0.00112 0.00185 0.00050
F3 0.00039 -0.00143 -0.00026
F4 -0.00047 -0.00123 0.00074
F5 -0.00184 0.00184 0.00150
F6 0.00297 0.00033 0.02861
F7 -0.00141 0.00414 -0.00002
F8 -0.00131 0.00100 -0.00139
F9 -0.00007 -0.00061 -0.00064
F10 -0.00110 0.00024 0.00014
F11 -0.00183 -0.00255 0.00015
F12 -0.02324 0.04889 0.01317
F13 -0.00012 0.00069 0.00003
F14 0.00024 0.00249 -0.00043
F15 0.00200 0.00054 -0.00295
F16 0.09045 -0.14933 -0.08898
F17 -0.00184 -0.00183 -0.00041
F18 -0.00015 0.00066 -0.00126
F19 0.00101 0.00058 0.00116
F20 0.00008 0.00053 0.00035
F21 -0.00042 0.00126 0.00161
F22 0.00120 -0.00106 0.00220
F23 -0.00024 0.00015 0.00000
F24 0.00004 -0.00060 0.00059
F25 -0.00028 -0.00022 -0.00217
F26 -0.00019 0.00061 -0.00096
F27 0.00088 0.00187 0.00050
F28 -0.00009 0.00010 -0.00021
F29 -0.00156 -0.00177 0.00081
F30 -0.00263 -0.00266 0.00328
F31 0.00083 -0.00019 -0.00102
F32 -0.00020 -0.00016 -0.00019
F33 0.00260 0.01300 -0.00036
F34 0.00951 -0.00287 -0.01329
F35 -0.00001 -0.00151 -0.00011
F36 -0.00010 0.00127 -0.00026
Na1 -0.00064 -0.00065 0.00034
Na2 0.00130 -0.00415 -0.00205
Na3 0.00141 -0.00036 0.00044
Na4 -0.00037 -0.00056 -0.00031
Na5 0.00163 -0.00180 -0.00073
Na6 0.00324 -0.00052 0.00258
Na7 -0.00020 -0.00020 0.00132
Si1 0.00840 0.01025 0.00427
Si2 -0.05908 0.08612 0.05202
Si3 0.00106 0.00067 0.00484
Si4 -0.00083 -0.00309 -0.00190
Si5 -0.00117 -0.01151 -0.00034
Si6 -0.00340 -0.00049 0.00457
K1 -0.00057 0.00422 -0.00152
K2 -0.00060 0.00371 0.00316
K3 0.00338 0.00919 -0.00218

F16 moved by 0.00222 -0.01484 0.00000; energy -51448.477370
Li1 0.00170 0.00293 0.00184
Li2 0.00135 -0.00163 -0.00194
Li3 -0.00005 0.00165 0.00335
Li4 -0.00149 0.00017 0.00051
Li5 -0.00077 -0.00126 0.00101
Li6 -0.00098 -0.00027 0.00246
Li7 0.00105 0.00127 0.00174
Li8 0.00130 -0.00098 -0.00056
O1 -0.00051 -0.00302 0.00046
O2 -0.00123 -0.00018 -0.00019
O3 0.02707 0.01243 0.00037
F1 0.00972 0.00113 -0.00174
F2 -0.00192 -0.00134 0.00018
F3 0.00024 -0.00005 0.00006
F4 -0.00037 -0.00034 0.00109
F5 -0.00114 -0.00255 0.00056
F6 -0.00490 -0.00282 -0.02865
F7 0.00011 -0.00356 0.00069
F8 0.00016 0.00121 0.00112
F9 0.00047 0.00025 0.00260
F10 -0.00136 -0.00183 -0.00036
F11 0.00367 0.00127 0.00035
F12 0.02161 -0.04730 -0.01591
F13 -0.00017 -0.00174 0.00056
F14 0.00117 -0.00247 0.00049
F15 0.00088 -0.00003 -0.00047
F16 -0.08800 0.14633 0.08407
F17 -0.00010 0.00170 0.00107
F18 -0.00025 0.00052 -0.00041
F19 -0.00066 0.00065 -0.00074
F20 0.00001 -0.00030 -0.00078
F21 -0.00034 -0.00099 -0.00155
F22 0.00060 -0.00229 -0.00155
F23 -0.00049 -0.00006 -0.00103
F24 0.00071 0.00021 -0.00183
F25 -0.00044 0.00119 -0.00111
F26 0.00002 -0.00158 -0.00131
F27 0.00013 -0.00187 -0.00093
F28 -0.00031 0.00033 0.00067
F29 0.00125 0.00237 0.00094
F30 0.00235 0.00020 -0.00316
F31 0.00104 -0.00040 0.00048
F32 -0.00041 -0.00074 -0.00014
F33 -0.00283 -0.01497 -0.00016
F34 -0.00917 0.00189 0.01363
F35 0.00133 0.00181 0.00136
F36 -0.00038 -0.00131 -0.00084
Na1 -0.00006 0.00116 -0.00010
Na2 -0.00067 0.00233 0.00110
Na3 0.00131 0.00087 0.00075
Na4 -0.00074 0.00124 -0.00023
Na5 0.00003 0.00051 0.00008
Na6 -0.00154 0.00109 -0.00326
Na7 0.00175 0.00156 -0.00058
Si1 -0.01103 -0.01046 -0.00564
Si2 0.05446 -0.07882 -0.04771
Si3 0.00193 -0.00048 0.00018
Si4 0.00279 0.00660 -0.00181
Si5 -0.00314 0.01315 0.00200
Si6 -0.00357 -0.00159 -0.00003
K1 0.00160 -0.00402 0.00063
K2 -0.00065 -0.00521 -0.00445
K3 -0.00225 -0.01142 0.00279

F16 moved by -0.00009 -0.00710 0.01321; energy -51448.477589
Li1 0.00098 0.00195 0.00024
Li2 0.00201 0.00006 -0.00572
Li3 -0.00030 0.00120 0.00208
Li4 -0.00057 -0.00004 0.00079
Li5 -0.00184 -0.00086 -0.00151
Li6 0.00057 -0.00223 -0.00101
Li7 -0.00209 -0.00386 0.00002
Li8 0.00093 -0.00041 -0.00144
O1 0.00053 -0.00069 -0.00073
O2 -0.00096 -0.00210 0.00160
O3 0.00804 0.00604 -0.01190
F1 -0.00467 0.00286 -0.00136
F2 -0.00043 0.00024 -0.00090
F3 0.00077 -0.00179 0.00246
F4 -0.00102 -0.00126 0.00218
F5 -0.00108 -0.00007 0.00008
F6 0.00418 0.02868 0.03822
F7 -0.00031 -0.00083 -0.00004
F8 -0.00018 0.00067 0.00129
F9 0.00084 -0.00103 0.00313
F10 -0.00123 -0.00123 -0.00032
F11 0.00184 -0.00053 -0.00218
F12 0.00713 -0.01409 -0.01511
F13 -0.00028 -0.00092 -0.00013
F14 0.00055 -0.00104 -0.00060
F15 0.00100 -0.00152 0.00071
F16 0.05170 -0.00044 -0.14591
F17 -0.00250 0.00049 -0.00071
F18 -0.00053 -0.00035 0.00016
F19 0.00157 0.00152 0.00114
F20 0.00018 0.00041 0.00051
F21 -0.00070 0.00182 0.00059
F22 0.00117 -0.00065 0.00199
F23 -0.00020 0.00046 0.00020
F24 0.00012 0.00006 0.00190
F25 0.00022 -0.00062 0.00084
F26 -0.00028 -0.00023 -0.00157
F27 0.00046 -0.00018 -0.00092
F28 -0.00033 -0.00018 0.00126
F29 -0.00072 0.00161 -0.00123
F30 -0.00305 0.00206 -0.00061
F31 0.00102 -0.00070 0.00100
F32 -0.00015 -0.00084 0.00098
F33 -0.00077 -0.00665 -0.00254
F34 -0.02443 -0.01052 0.03241
F35 0.00064 0.00044 -0.00012
F36 -0.00070 -0.00106 -0.00166
Na1 -0.00004 0.00091 -0.00038
Na2 0.00028 -0.00076 0.00043
Na3 0.00149 0.00037 -0.00031
Na4 -0.00062 0.00069 -0.00120
Na5 0.00096 -0.00116 0.00017
Na6 -0.00128 0.00196 -0.00056
Na7 0.00203 0.00327 0.00047
Si1 0.00156 -0.00093 0.00483
Si2 -0.03723 -0.00068 0.08497
Si3 0.00045 0.00431 -0.00504
Si4 0.00151 0.00335 0.00027
Si5 -0.00296 0.00444 0.00385
Si6 -0.00276 0.00109 -0.00190
K1 0.00207 -0.00375 0.00625
K2 -0.00047 0.00121 0.00537
K3 -0.00224 -0.00786 0.00525

F16 moved by 0.00009 0.00710 -0.01321; energy -51448.477605
Li1 0.00174 0.00338 0.00187
Li2 0.00119 -0.00092 0.00367
Li3 -0.00002 0.00158 0.00332
Li4 -0.00104 0.00125 -0.00083
Li5 -0.00035 -0.00099 0.00204
Li6 -0.00137 0.00082 0.00217
Li7 0.00105 0.00335 0.00005
Li8 0.00172 -0.00027 0.00031
O1 0.00158 0.00205 0.00008
O2 -0.00155 0.00183 -0.00400
O3 -0.00091 -0.00495 0.01118
F1 0.00483 -0.00147 0.00155
F2 -0.00039 0.00028 0.00159
F3 -0.00014 0.00031 -0.00269
F4 0.00017 -0.00031 -0.00034
F5 -0.00191 -0.00064 0.00199
F6 -0.00601 -0.03011 -0.03773
F7 -0.00099 0.00139 0.00074
F8 -0.00098 0.00154 -0.00157
F9 -0.00045 0.00069 -0.00118
F10 -0.00123 -0.00036 0.00009
F11 0.00003 -0.00077 0.00268
F12 -0.00776 0.01331 0.01188
F13 0.00000 -0.00012 0.00072
F14 0.00085 0.00107 0.00064
F15 0.00190 0.00203 -0.00415
F16 -0.05104 -0.00225 0.14179
F17 0.00057 -0.00066 0.00139
F18 0.00013 0.00153 -0.00182
F19 -0.00121 -0.00029 -0.00072
F20 -0.00009 -0.00017 -0.00094
F21 -0.00006 -0.00154 -0.00054
F22 0.00063 -0.00270 -0.00134
F23 -0.00053 -0.00038 -0.00123
F24 0.00064 -0.00044 -0.00313
F25 -0.00096 0.00160 -0.00416
F26 0.00012 -0.00073 -0.00072
F27 0.00057 0.00019 0.00053
F28 -0.00007 0.00062 -0.00080
F29 0.00041 -0.00100 0.00297
F30 0.00277 -0.00446 0.00068
F31 0.00085 0.00012 -0.00151
F32 -0.00047 -0.00007 -0.00134
F33 0.00067 0.00512 0.00198
F34 0.02382 0.00900 -0.03084
F35 0.00066 -0.00014 0.00139
F36 0.00025 0.00103 0.00059
Na1 -0.00067 -0.00042 0.00060
Na2 0.00034 -0.00103 -0.00133
Na3 0.00123 0.00015 0.00151
Na4 -0.00049 -0.00002 0.00064
Na5 0.00071 -0.00013 -0.00082
Na6 0.00298 -0.00143 -0.00017
Na7 -0.00048 -0.00188 0.00031
Si1 -0.00420 0.00074 -0.00623
Si2 0.03369 0.00910 -0.08291
Si3 0.00254 -0.00413 0.01013
Si4 0.00041 0.00014 -0.00397
Si5 -0.00134 -0.00289 -0.00223
Si6 -0.00419 -0.00317 0.00643
K1 -0.00089 0.00378 -0.00701
K2 -0.00076 -0.00279 -0.00662
K3 0.00341 0.00577 -0.00463

F17 moved by 0.01500 0.00001 0.00001; energy -51448.477515
Li1 0.00166 0.00312 0.00165
Li2 0.00135 -0.00033 -0.00171
Li3 -0.00009 0.00149 0.00319
Li4 0.00102 0.00088 0.00038
Li5 -0.00123 -0.00077 0.00025
Li6 -0.00075 -0.00093 0.00014
Li7 -0.00091 -0.00033 0.00044
Li8 0.00996 -0.00353 -0.00515
O1 0.00067 0.00023 -0.00038
O2 -0.00152 0.00028 -0.00150
O3 0.03828 -0.00892 0.04295
F1 0.01251 0.03861 -0.01173
F2 -0.00075 -0.00041 -0.00038
F3 0.00311 -0.00124 0.00112
F4 -0.00078 -0.00087 0.00097
F5 -0.00064 0.00025 0.00090
F6 0.00040 -0.00077 0.00020
F7 -0.00036 0.00081 0.00044
F8 -0.00097 0.00098 -0.00002
F9 0.00173 0.00033 0.00183
F10 -0.00143 -0.00100 -0.00036
F11 -0.00283 0.00259 -0.01521
F12 0.00282 0.00191 -0.00222
F13 -0.00042 -0.00085 0.00016
F14 0.00099 0.00007 0.00005
F15 0.00185 0.00005 -0.00143
F16 0.00453 -0.00066 -0.00230
F17 -0.13733 0.02227 -0.01364
F18 -0.00215 -0.00039 0.00049
F19 0.00012 0.00043 -0.00021
F20 -0.00041 -0.00034 -0.00021
F21 -0.00009 0.00041 0.00013
F22 0.00106 -0.00174 0.00020
F23 -0.00136 -0.00024 -0.00139
F24 0.00064 -0.00021 -0.00034
F25 0.00621 0.00204 -0.00769
F26 -0.00062 -0.00033 -0.00154
F27 0.00082 -0.00026 -0.00002
F28 -0.00071 0.00002 0.00047
F29 -0.00400 -0.00059 0.00118
F30 0.00011 0.00067 0.00304
F31 0.00019 0.00045 -0.00113
F32 0.00039 -0.00045 -0.00071
F33 0.00058 -0.00133 -0.00031
F34 0.00248 -0.00302 0.00364
F35 0.00387 -0.03040 -0.00013
F36 -0.00173 -0.00085 -0.00125
Na1 0.00030 0.00107 -0.00016
Na2 0.00010 -0.00138 -0.00048
Na3 0.00150 0.00004 -0.00004
Na4 -0.00092 0.00025 -0.00041
Na5 0.00264 -0.00126 -0.00077
Na6 0.01352 0.00653 0.00247
Na7 0.00103 0.00129 0.00024
Si1 0.05133 -0.01266 0.00837
Si2 -0.01512 -0.00120 -0.00580
Si3 -0.00393 -0.00208 0.00416
Si4 0.00237 0.00302 -0.00065
Si5 -0.00330 0.00100 0.00076
Si6 -0.00109 -0.00012 0.00265
K1 -0.00048 -0.00026 0.00049
K2 -0.00372 -0.00052 -0.00052
K3 0.01937 -0.01072 -0.00309

F17 moved by -0.01500 -0.00001 -0.00001; energy -51448.477543
Li1 0.00106 0.00220 0.00044
Li2 0.00185 -0.00052 -0.00032
Li3 -0.00023 0.00128 0.00220
Li4 -0.00261 0.00034 -0.00042
Li5 -0.00098 -0.00109 0.00028
Li6 -0.00004 -0.00049 0.00099
Li7 -0.00015 -0.00019 -0.00040
Li8 -0.00740 0.00283 0.00383
O1 0.00143 0.00113 -0.00027
O2 -0.00099 -0.00055 -0.00091
O3 -0.03143 0.00970 -0.04279
F1 -0.01230 -0.03779 0.01204
F2 -0.00004 0.00094 0.00108
F3 -0.00248 -0.00025 -0.00134
F4 -0.00007 -0.00070 0.00087
F5 -0.00235 -0.00094 0.00117
F6 -0.00237 -0.00140 -0.00027
F7 -0.00094 -0.00021 0.00026
F8 -0.00020 0.00122 -0.00027
F9 -0.00135 -0.00069 0.00010
F10 -0.00102 -0.00058 0.00014
F11 0.00478 -0.00387 0.01556
F12 -0.00356 -0.00241 -0.00109
F13 0.00013 -0.00019 0.00043
F14 0.00041 -0.00003 -0.00001
F15 0.00104 0.00045 -0.00201
F16 -0.00549 -0.00039 0.00127
F17 0.13569 -0.02281 0.01292
F18 0.00177 0.00156 -0.00215
F19 0.00024 0.00080 0.00064
F20 0.00050 0.00059 -0.00020
F21 -0.00067 -0.00012 -0.00006
F22 0.00074 -0.00160 0.00047
F23 0.00063 0.00033 0.00038
F24 0.00011 -0.00017 -0.00088
F25 -0.00679 -0.00106 0.00425
F26 0.00046 -0.00063 -0.00073
F27 0.00020 0.00029 -0.00038
F28 0.00032 0.00042 -0.00002
F29 0.00366 0.00119 0.00053
F30 -0.00042 -0.00306 -0.00289
F31 0.00167 -0.00102 0.00059
F32 -0.00101 -0.00047 0.00036
F33 -0.00065 -0.00016 -0.00024
F34 -0.00221 0.00184 -0.00312
F35 -0.00280 0.03047 0.00134
F36 0.00128 0.00080 0.00016
Na1 -0.00102 -0.00059 0.00039
Na2 0.00053 -0.00045 -0.00045
Na3 0.00122 0.00048 0.00124
Na4 -0.00018 0.00041 -0.00014
Na5 -0.00097 -0.00007 0.00012
Na6 -0.01101 -0.00516 -0.00298
Na7 0.00052 0.00009 0.00054
Si1 -0.05404 0.01257 -0.00947
Si2 0.01395 0.00778 0.00648
Si3 0.00692 0.00227 0.00093
Si4 -0.00046 0.00044 -0.00305
Si5 -0.00100 0.00051 0.00087
Si6 -0.00586 -0.00195 0.00193
K1 0.00127 0.00070 -0.00162
K2 0.00252 -0.00088 -0.00055
K3 -0.01995 0.00893 0.00426

F17 moved by -0.00222 0.01484 0.00000; energy -51448.476951
Li1 0.00144 0.00152 -0.00086
Li2 0.00135 -0.00099 0.00012
Li3 0.00013 0.00195 0.00171
Li4 -0.00092 0.00187 0.00008
Li5 -0.00092 -0.00209 0.00028
Li6 -0.00022 -0.00090 0.00040
Li7 -0.00037 0.00025 -0.00075
Li8 -0.00476 0.01424 0.00753
O1 0.00253 0.00384 0.00003
O2 0.00000 -0.00022 -0.00309
O3 -0.01397 -0.00776 -0.01813
F1 0.02946 0.03709 -0.01526
F2 -0.00123 0.00062 0.00205
F3 -0.00023 -0.00179 -0.00074
F4 0.00001 0.00060 -0.00058
F5 -0.00040 0.00175 0.00067
F6 -0.00124 -0.00193 -0.00021
F7 -0.00041 0.00267 0.00083
F8 -0.00085 0.00175 -0.00270
F9 -0.00011 -0.00056 -0.00053
F10 -0.00130 -0.00025 0.00027
F11 0.00265 -0.00744 -0.00383
F12 -0.00206 -0.00327 0.00007
F13 -0.00129 0.00225 0.00003
F14 0.00094 0.00114 -0.00026
F15 0.00181 0.00046 -0.00281
F16 -0.00142 -0.00229 -0.00057
F17 0.04069 -0.20833 0.06603
F18 0.00046 0.00179 -0.00841
F19 0.00019 0.00069 0.00042
F20 0.00020 0.00263 0.00075
F21 -0.00048 -0.00017 0.00055
F22 0.00055 -0.00144 0.00147
F23 -0.00016 -0.00089 0.00189
F24 0.00050 0.00054 -0.00077
F25 -0.00011 -0.00214 -0.00164
F26 0.00048 -0.00061 0.00068
F27 0.00047 0.00199 -0.00037
F28 -0.00096 0.00166 -0.00114
F29 -0.00083 0.00264 -0.00437
F30 -0.00034 -0.00259 -0.00153
F31 0.00253 0.00370 -0.00513
F32 -0.00042 -0.00116 -0.00062
F33 -0.00026 0.00114 -0.00085
F34 -0.00059 0.00020 -0.00154
F35 -0.02791 0.05514 0.00257
F36 -0.00163 0.01100 0.00805
Na1 0.00016 -0.00383 0.00065
Na2 0.00007 -0.00096 -0.00112
Na3 0.00144 0.00142 0.00088
Na4 -0.00113 -0.00155 -0.00022
Na5 0.00000 -0.00566 -0.00001
Na6 0.00375 0.00670 -0.00079
Na7 0.00106 -0.00040 0.00193
Si1 -0.01855 0.09536 -0.03614
Si2 0.00547 0.00895 0.00358
Si3 0.00140 0.00224 0.00501
Si4 0.00246 -0.00507 -0.00852
Si5 -0.00343 -0.00574 0.00222
Si6 -0.00462 -0.00524 0.01173
K1 -0.00030 -0.00036 0.00185
K2 0.00059 -0.00008 -0.00203
K3 -0.00944 0.00602 0.00124

F17 moved by 0.00222 -0.01484 0.00000; energy -51448.476902
Li1 0.00128 0.00380 0.00299
Li2 0.00185 0.00014 -0.00214
Li3 -0.00044 0.00082 0.00367
Li4 -0.00067 -0.00064 -0.00011
Li5 -0.00128 0.00024 0.00026
Li6 -0.00058 -0.00052 0.00075
Li7 -0.00068 -0.00077 0.00079
Li8 0.00760 -0.01495 -0.00917
O1 -0.00041 -0.00245 -0.00066
O2 -0.00249 -0.00007 0.00067
O3 0.02000 0.00906 0.01706
F1 -0.03028 -0.03651 0.01582
F2 0.00041 -0.00011 -0.00134
F3 0.00087 0.00029 0.00054
F4 -0.00086 -0.00217 0.00240
F5 -0.00259 -0.00245 0.00140
F6 -0.00073 -0.00024 0.00013
F7 -0.00088 -0.00209 -0.00013
F8 -0.00031 0.00045 0.00241
F9 0.00051 0.00018 0.00248
F10 -0.00116 -0.00132 -0.00047
F11 -0.00075 0.00622 0.00395
F12 0.00133 0.00276 -0.00340
F13 0.00099 -0.00328 0.00056
F14 0.00047 -0.00110 0.00032
F15 0.00109 0.00004 -0.00063
F16 0.00043 0.00126 -0.00045
F17 -0.04450 0.21737 -0.07245
F18 -0.00086 -0.00070 0.00672
F19 0.00017 0.00054 0.00000
F20 -0.00012 -0.00240 -0.00119
F21 -0.00029 0.00046 -0.00049
F22 0.00125 -0.00190 -0.00082
F23 -0.00059 0.00101 -0.00289
F24 0.00026 -0.00093 -0.00045
F25 -0.00068 0.00309 -0.00159
F26 -0.00063 -0.00036 -0.00293
F27 0.00057 -0.00197 -0.00003
F28 0.00056 -0.00123 0.00158
F29 0.00049 -0.00203 0.00614
F30 0.00005 0.00017 0.00163
F31 -0.00061 -0.00420 0.00449
F32 -0.00020 0.00026 0.00030
F33 0.00019 -0.00262 0.00031
F34 0.00083 -0.00133 0.00199
F35 0.03052 -0.05720 -0.00151
F36 0.00114 -0.01070 -0.00889
Na1 -0.00086 0.00430 -0.00041
Na2 0.00055 -0.00086 0.00019
Na3 0.00128 -0.00091 0.00030
Na4 0.00002 0.00222 -0.00033
Na5 0.00169 0.00437 -0.00064
Na6 -0.00169 -0.00590 0.00016
Na7 0.00049 0.00178 -0.00118
Si1 0.01774 -0.10242 0.04243
Si2 -0.00652 -0.00232 -0.00283
Si3 0.00159 -0.00199 0.00000
Si4 -0.00049 0.00849 0.00471
Si5 -0.00090 0.00726 -0.00060
Si6 -0.00233 0.00322 -0.00708
K1 0.00111 0.00079 -0.00299
K2 -0.00182 -0.00136 0.00097
K3 0.00979 -0.00851 -0.00026

F17 moved by -0.00009 -0.00710 0.01321; energy -51448.476732
Li1 0.00148 0.00192 0.00152
Li2 0.00196 0.00085 -0.00325
Li3 0.00034 0.00003 0.00170
Li4 -0.00163 -0.00247 -0.00384
Li5 -0.00138 0.00033 -0.00067
Li6 -0.00058 -0.00114 -0.00041
Li7 -0.00039 -0.00178 -0.00078
Li8 0.00070 -0.00576 0.00721
O1 0.00036 -0.00077 -0.00029
O2 -0.00339 -0.00183 0.00189
O3 0.04716 -0.00271 0.03177
F1 -0.02360 -0.03443 0.00251
F2 0.00016 0.00111 -0.00037
F3 0.00106 -0.00056 0.00083
F4 -0.00098 -0.00303 0.00301
F5 -0.00233 -0.00192 0.00088
F6 -0.00090 -0.00021 0.00091
F7 -0.00088 -0.00109 -0.00048
F8 -0.00006 -0.00085 0.00450
F9 -0.00026 -0.00120 0.00115
F10 -0.00147 -0.00048 0.00091
F11 -0.00878 -0.00686 0.03920
F12 0.00180 0.00370 -0.00295
F13 0.00036 -0.00175 0.00030
F14 0.00058 -0.00090 0.00035
F15 0.00080 -0.00074 0.00013
F16 0.00269 0.00014 -0.00150
F17 -0.02428 0.16666 -0.18956
F18 -0.00175 -0.00763 0.01515
F19 -0.00007 0.00144 0.00215
F20 0.00018 -0.00117 -0.00084
F21 -0.00008 0.00128 0.00069
F22 0.00061 -0.00100 0.00025
F23 -0.00091 0.00385 0.00108
F24 0.00030 -0.00091 0.00024
F25 -0.00658 0.00078 0.00198
F26 -0.00047 0.00068 -0.00150
F27 0.00020 -0.00128 -0.00083
F28 0.00107 -0.00247 0.00168
F29 0.00086 -0.00510 0.00344
F30 0.00031 0.00086 0.00340
F31 -0.00098 -0.00567 0.00335
F32 -0.00046 0.00046 0.00170
F33 0.00010 -0.00257 -0.00040
F34 0.00165 -0.00347 0.00461
F35 0.01179 -0.01808 -0.01072
F36 0.00028 -0.00223 -0.00488
Na1 -0.00092 0.00343 0.00082
Na2 0.00037 -0.00177 -0.00064
Na3 0.00033 -0.00128 -0.00205
Na4 0.00013 0.00216 -0.00002
Na5 0.00069 0.00264 0.00067
Na6 0.00262 -0.00162 0.00541
Na7 0.00060 0.00231 -0.00187
Si1 0.01109 -0.08430 0.09905
Si2 -0.01196 -0.00360 -0.00812
Si3 0.00423 0.00247 -0.00311
Si4 0.00041 0.00278 0.00029
Si5 -0.00122 0.00541 0.00109
Si6 -0.00052 0.01120 -0.00979
K1 0.00156 0.00261 -0.00348
K2 -0.00048 -0.00165 0.00214
K3 -0.00162 -0.00273 0.00442

F17 moved by 0.00009 0.00710 -0.01321; energy -51448.476799
Li1 0.00123 0.00340 0.00057
Li2 0.00124 -0.00170 0.00122
Li3 -0.00066 0.00275 0.00369
Li4 0.00001 0.00364 0.00377
Li5 -0.00081 -0.00219 0.00119
Li6 -0.00022 -0.00029 0.00154
Li7 -0.00065 0.00123 0.00084
Li8 0.00226 0.00469 -0.00907
O1 0.00174 0.00212 -0.00038
O2 0.00093 0.00156 -0.00430
O3 -0.03990 0.00370 -0.03211
F1 0.02326 0.03526 -0.00256
F2 -0.00096 -0.00059 0.00103
F3 -0.00043 -0.00093 -0.00102
F4 0.00014 0.00147 -0.00118
F5 -0.00066 0.00121 0.00119
F6 -0.00108 -0.00195 -0.00099
F7 -0.00042 0.00166 0.00117
F8 -0.00110 0.00307 -0.00482
F9 0.00067 0.00085 0.00084
F10 -0.00099 -0.00112 -0.00115
F11 0.01016 0.00535 -0.03724
F12 -0.00250 -0.00415 -0.00042
F13 -0.00064 0.00070 0.00028
F14 0.00081 0.00093 -0.00031
F15 0.00209 0.00124 -0.00356
F16 -0.00361 -0.00117 0.00044
F17 0.01905 -0.15368 0.17977
F18 0.00136 0.00899 -0.01739
F19 0.00043 -0.00019 -0.00170
F20 -0.00009 0.00141 0.00043
F21 -0.00068 -0.00099 -0.00063
F22 0.00120 -0.00233 0.00042
F23 0.00018 -0.00379 -0.00210
F24 0.00046 0.00053 -0.00145
F25 0.00591 0.00016 -0.00526
F26 0.00031 -0.00164 -0.00079
F27 0.00083 0.00131 0.00043
F28 -0.00149 0.00294 -0.00122
F29 -0.00118 0.00564 -0.00173
F30 -0.00060 -0.00325 -0.00328
F31 0.00291 0.00521 -0.00392
F32 -0.00016 -0.00137 -0.00204
F33 -0.00018 0.00108 -0.00015
F34 -0.00138 0.00230 -0.00411
F35 -0.01055 0.01861 0.01173
F36 -0.00074 0.00211 0.00374
Na1 0.00022 -0.00295 -0.00062
Na2 0.00026 -0.00005 -0.00027
Na3 0.00240 0.00181 0.00326
Na4 -0.00124 -0.00149 -0.00055
Na5 0.00097 -0.00394 -0.00132
Na6 -0.00095 0.00217 -0.00611
Na7 0.00094 -0.00092 0.00264
Si1 -0.01079 0.07223 -0.08996
Si2 0.01079 0.01012 0.00883
Si3 -0.00128 -0.00225 0.00811
Si4 0.00151 0.00074 -0.00391
Si5 -0.00307 -0.00386 0.00055
Si6 -0.00649 -0.01340 0.01438
K1 -0.00073 -0.00215 0.00235
K2 -0.00072 0.00023 -0.00321
K3 0.00257 0.00005 -0.00358

F18 moved by 0.01500 0.00001 0.00001; energy -51448.477627
Li1 0.00175 0.00250 0.00109
Li2 0.00007 -0.00332 -0.00004
Li3 0.00029 0.00239 0.00290
Li4 -0.00046 0.00047 0.00005
Li5 -0.00228 0.00024 -0.00016
Li6 -0.00072 -0.00137 0.00066
Li7 -0.00051 -0.00065 -0.00020
Li8 0.01144 -0.00628 0.00459
O1 0.00073 0.00044 -0.00020
O2 0.04314 0.02111 -0.01636
O3 0.00247 0.00055 -0.00083
F1 -0.00017 0.00092 -0.00037
F2 -0.00065 0.00018 0.00047
F3 0.01059 -0.00092 -0.00025
F4 -0.00303 0.00202 0.00023
F5 -0.00120 -0.00013 0.00107
F6 -0.00062 -0.00078 0.00000
F7 -0.00045 0.00073 0.00095
F8 -0.00971 0.00034 0.00105
F9 0.00375 -0.00048 0.00313
F10 -0.00207 -0.00084 0.00028
F11 0.00074 -0.00062 -0.00002
F12 -0.00011 -0.00024 -0.00163
F13 -0.00032 -0.00053 0.00032
F14 0.00113 0.00005 0.00047
F15 0.00944 -0.00137 -0.00234
F16 -0.00013 -0.00041 -0.00084
F17 -0.00294 0.00032 -0.00129
F18 -0.12329 -0.06534 0.00625
F19 -0.00004 0.00053 0.00044
F20 0.00006 -0.00039 -0.00059
F21 0.00019 0.00121 0.00044
F22 0.00080 -0.00150 0.00031
F23 -0.00330 -0.00037 -0.00023
F24 0.00138 0.00065 -0.00055
F25 0.00851 -0.00288 0.00147
F26 -0.00029 -0.00050 -0.00108
F27 0.00051 0.00047 0.00016
F28 0.00164 -0.02553 0.00021
F29 -0.00046 0.00041 0.00067
F30 -0.00010 -0.00085 -0.00006
F31 0.00476 0.01987 0.01213
F32 0.00209 -0.00284 -0.00049
F33 0.00014 -0.00077 -0.00034
F34 0.00051 0.00056 -0.00097
F35 0.00019 0.00014 0.00072
F36 -0.00071 -0.00010 -0.00023
Na1 0.00126 0.00038 0.00074
Na2 -0.00005 -0.00093 -0.00075
Na3 0.00544 0.00328 0.00263
Na4 -0.00165 -0.00101 -0.00089
Na5 0.00088 -0.00077 -0.00016
Na6 0.00083 0.00075 -0.00219
Na7 0.00147 0.00116 0.00235
Si1 0.00023 -0.00083 0.00065
Si2 -0.00118 0.00217 0.00121
Si3 -0.02205 0.01129 -0.00355
Si4 0.00206 0.00184 -0.00245
Si5 -0.00279 0.00025 0.00001
Si6 0.06489 0.04665 -0.00971
K1 -0.00013 0.00050 -0.00099
K2 -0.00128 -0.00080 -0.00037
K3 -0.00082 -0.00091 0.00248

F18 moved by -0.01500 -0.00001 -0.00001; energy -51448.477639
Li1 0.00096 0.00283 0.00101
Li2 0.00316 0.00245 -0.00200
Li3 -0.00059 0.00039 0.00250
Li4 -0.00114 0.00074 -0.00012
Li5 0.00005 -0.00206 0.00068
Li6 -0.00007 -0.00004 0.00048
Li7 -0.00055 0.00012 0.00024
Li8 -0.00890 0.00536 -0.00555
O1 0.00136 0.00092 -0.00046
O2 -0.04443 -0.02063 0.01336
O3 0.00391 0.00058 0.00002
F1 0.00032 0.00048 0.00051
F2 -0.00015 0.00035 0.00021
F3 -0.01021 -0.00062 0.00007
F4 0.00214 -0.00361 0.00161
F5 -0.00179 -0.00058 0.00099
F6 -0.00136 -0.00139 -0.00008
F7 -0.00086 -0.00016 -0.00027
F8 0.00851 0.00158 -0.00094
F9 -0.00336 0.00016 -0.00113
F10 -0.00039 -0.00073 -0.00050
F11 0.00107 -0.00069 0.00054
F12 -0.00060 -0.00023 -0.00172
F13 0.00003 -0.00051 0.00026
F14 0.00027 -0.00002 -0.00043
F15 -0.00654 0.00190 -0.00112
F16 -0.00082 -0.00062 -0.00019
F17 0.00098 -0.00043 0.00186
F18 0.12177 0.06406 -0.00718
F19 0.00041 0.00069 -0.00001
F20 0.00004 0.00061 0.00016
F21 -0.00095 -0.00093 -0.00038
F22 0.00099 -0.00185 0.00035
F23 0.00257 0.00050 -0.00080
F24 -0.00062 -0.00103 -0.00066
F25 -0.00901 0.00377 -0.00464
F26 0.00013 -0.00045 -0.00121
F27 0.00051 -0.00046 -0.00057
F28 -0.00182 0.02599 0.00025
F29 0.00013 0.00015 0.00110
F30 -0.00019 -0.00155 0.00020
F31 -0.00304 -0.02026 -0.01253
F32 -0.00273 0.00191 0.00014
F33 -0.00022 -0.00072 -0.00020
F34 -0.00025 -0.00172 0.00146
F35 0.00111 0.00013 0.00051
F36 0.00024 0.00007 -0.00087
Na1 -0.00197 0.00013 -0.00049
Na2 0.00068 -0.00089 -0.00016
Na3 -0.00287 -0.00307 -0.00165
Na4 0.00056 0.00168 0.00033
Na5 0.00079 -0.00051 -0.00049
Na6 0.00086 -0.00022 0.00152
Na7 0.00012 0.00022 -0.00160
Si1 -0.00266 0.00082 -0.00190
Si2 -0.00003 0.00436 -0.00057
Si3 0.02512 -0.01110 0.00857
Si4 -0.00012 0.00163 -0.00124
Si5 -0.00150 0.00131 0.00164
Si6 -0.07177 -0.04633 0.01361
K1 0.00091 -0.00005 -0.00015
K2 0.00008 -0.00059 -0.00071
K3 0.00163 -0.00171 -0.00163

F18 moved by -0.00222 0.01484 0.00000; energy -51448.476658
Li1 0.00205 -0.00249 0.00154
Li2 0.00018 -0.00112 0.00013
Li3 0.00323 -0.00020 0.00027
Li4 -0.00074 -0.00087 0.00087
Li5 0.00168 -0.00612 0.00157
Li6 -0.00062 -0.00292 0.00076
Li7 -0.00050 -0.00215 -0.00065
Li8 0.00083 0.00792 0.00014
O1 0.00012 0.00027 0.00111
O2 0.01430 -0.00721 -0.00350
O3 0.00162 0.00052 -0.00291
F1 0.00041 0.00165 -0.00157
F2 -0.00058 0.00057 0.00118
F3 0.00464 -0.00377 0.00057
F4 0.00373 0.00337 -0.00101
F5 -0.00120 0.00033 0.00122
F6 -0.00104 -0.00045 -0.00055
F7 -0.00042 0.00095 0.00164
F8 0.00348 0.01348 -0.03035
F9 0.00096 -0.00341 0.00150
F10 -0.00240 -0.00048 0.00325
F11 0.00126 -0.00043 -0.00186
F12 -0.00033 -0.00031 -0.00184
F13 -0.00003 -0.00061 0.00176
F14 0.00094 -0.00018 0.00068
F15 0.00285 -0.00273 -0.00132
F16 -0.00041 -0.00044 -0.00148
F17 -0.00167 0.00102 -0.00822
F18 -0.04918 -0.26552 0.05144
F19 -0.00004 0.00409 -0.00025
F20 -0.00032 0.00442 0.00054
F21 0.00076 0.00224 0.00105
F22 -0.00039 0.00079 0.00042
F23 -0.00553 0.01850 0.00189
F24 0.00021 0.00155 -0.00096
F25 -0.00722 -0.00282 -0.00183
F26 -0.00036 -0.00002 -0.00003
F27 0.00098 0.00116 0.00109
F28 -0.02274 0.05625 0.00001
F29 -0.00014 0.00142 -0.00165
F30 0.00000 -0.00049 -0.00068
F31 0.02149 0.02250 0.02006
F32 -0.00042 -0.00341 0.00058
F33 -0.00004 -0.00057 -0.00034
F34 0.00042 0.00055 -0.00126
F35 0.00044 0.00150 -0.00242
F36 -0.00064 -0.00018 0.00107
Na1 0.00041 -0.00206 -0.00402
Na2 0.00005 -0.00105 -0.00145
Na3 0.00164 0.00628 0.00031
Na4 -0.00221 -0.00130 -0.00117
Na5 0.00080 -0.00193 -0.00008
Na6 0.00081 0.00345 -0.00118
Na7 0.00007 0.00283 0.00134
Si1 -0.00062 -0.00353 0.00831
Si2 -0.00008 0.00209 0.00346
Si3 -0.00181 0.01702 -0.00519
Si4 0.00249 0.00090 -0.00702
Si5 -0.00257 -0.00025 -0.00163
Si6 0.03037 0.14259 -0.02636
K1 0.00157 0.00037 0.00146
K2 -0.00040 -0.00204 0.00059
K3 -0.00022 0.00061 0.00097

F18 moved by 0.00222 -0.01484 0.00000; energy -51448.476701
Li1 0.00064 0.00785 0.00056
Li2 0.00303 0.00033 -0.00217
Li3 -0.00360 0.00296 0.00516
Li4 -0.00087 0.00208 -0.00092
Li5 -0.00384 0.00426 -0.00103
Li6 -0.00017 0.00150 0.00038
Li7 -0.00054 0.00163 0.00071
Li8 0.00244 -0.00991 -0.00040
O1 0.00199 0.00110 -0.00176
O2 -0.01724 0.00667 0.00119
O3 0.00478 0.00061 0.00210
F1 -0.00027 -0.00024 0.00171
F2 -0.00023 -0.00004 -0.00051
F3 -0.00398 0.00234 -0.00078
F4 -0.00453 -0.00498 0.00283
F5 -0.00179 -0.00103 0.00085
F6 -0.00094 -0.00172 0.00047
F7 -0.00087 -0.00038 -0.00095
F8 -0.00455 -0.01134 0.02965
F9 -0.00057 0.00304 0.00042
F10 -0.00005 -0.00109 -0.00349
F11 0.00055 -0.00088 0.00237
F12 -0.00038 -0.00016 -0.00152
F13 -0.00026 -0.00043 -0.00117
F14 0.00047 0.00022 -0.00062
F15 0.00000 0.00324 -0.00210
F16 -0.00054 -0.00059 0.00045
F17 -0.00031 -0.00107 0.00881
F18 0.04245 0.25338 -0.04969
F19 0.00040 -0.00287 0.00066
F20 0.00041 -0.00418 -0.00094
F21 -0.00154 -0.00196 -0.00100
F22 0.00222 -0.00414 0.00024
F23 0.00495 -0.01897 -0.00299
F24 0.00053 -0.00196 -0.00026
F25 0.00656 0.00387 -0.00146
F26 0.00020 -0.00093 -0.00227
F27 0.00006 -0.00114 -0.00149
F28 0.02134 -0.05359 0.00045
F29 -0.00019 -0.00086 0.00341
F30 -0.00029 -0.00192 0.00080
F31 -0.01911 -0.02271 -0.02010
F32 -0.00018 0.00256 -0.00090
F33 -0.00004 -0.00092 -0.00019
F34 -0.00016 -0.00174 0.00178
F35 0.00085 -0.00122 0.00370
F36 0.00017 0.00015 -0.00217
Na1 -0.00112 0.00258 0.00422
Na2 0.00058 -0.00078 0.00053
Na3 0.00076 -0.00617 0.00057
Na4 0.00110 0.00199 0.00062
Na5 0.00088 0.00065 -0.00059
Na6 0.00087 -0.00291 0.00052
Na7 0.00148 -0.00146 -0.00062
Si1 -0.00180 0.00347 -0.00959
Si2 -0.00114 0.00448 -0.00281
Si3 0.00487 -0.01702 0.01033
Si4 -0.00057 0.00256 0.00335
Si5 -0.00174 0.00180 0.00325
Si6 -0.03074 -0.13143 0.02678
K1 -0.00076 0.00010 -0.00262
K2 -0.00081 0.00062 -0.00166
K3 0.00102 -0.00322 -0.00005

F18 moved by -0.00009 -0.00710 0.01321; energy -51448.477123
Li1 0.00098 0.00547 0.00125
Li2 0.00299 0.00143 -0.00157
Li3 -0.00163 0.00144 0.00454
Li4 -0.00084 0.00187 -0.00112
Li5 -0.00242 0.00188 0.00019
Li6 -0.00032 0.00058 0.00061
Li7 -0.00054 0.00060 0.00018
Li8 0.00307 -0.00719 0.00593
O1 0.00104 0.00150 0.00015
O2 -0.02939 -0.00420 -0.00402
O3 0.00570 -0.00012 0.00334
F1 -0.00065 -0.00127 0.00195
F2 -0.00027 0.00080 0.00066
F3 -0.00401 0.00111 -0.00241
F4 -0.00292 -0.00491 -0.00102
F5 -0.00162 -0.00063 0.00132
F6 -0.00089 -0.00175 0.00065
F7 -0.00067 0.00075 0.00052
F8 -0.00547 -0.03443 0.04520
F9 -0.00089 0.00161 -0.00186
F10 -0.00161 0.00112 0.00043
F11 0.00033 -0.00135 0.00359
F12 -0.00034 -0.00031 -0.00091
F13 -0.00025 -0.00005 0.00046
F14 0.00104 0.00043 0.00054
F15 -0.00049 0.00252 -0.00271
F16 -0.00051 -0.00093 0.00076
F17 0.00068 -0.00727 0.01756
F18 0.03479 0.17176 -0.12174
F19 0.00039 -0.00149 0.00030
F20 0.00012 -0.00209 -0.00091
F21 -0.00080 -0.00049 -0.00059
F22 0.00161 -0.00306 -0.00010
F23 0.00248 -0.00836 -0.00431
F24 0.00027 -0.00149 -0.00085
F25 0.00721 0.00261 -0.00376
F26 -0.00014 -0.00018 -0.00126
F27 0.00046 -0.00011 -0.00018
F28 0.00990 -0.02364 -0.00812
F29 -0.00020 -0.00174 0.00449
F30 -0.00028 -0.00171 0.00107
F31 0.00451 0.01057 -0.00408
F32 -0.00083 0.00206 -0.00156
F33 0.00000 -0.00074 0.00040
F34 -0.00023 -0.00242 0.00227
F35 0.00123 -0.00217 0.00305
F36 -0.00034 0.00126 0.00028
Na1 0.00003 -0.00027 0.00185
Na2 0.00036 -0.00121 -0.00041
Na3 0.00468 0.00117 0.00760
Na4 -0.00048 0.00059 0.00094
Na5 0.00091 0.00032 -0.00102
Na6 -0.00104 -0.00182 -0.00197
Na7 0.00306 -0.00091 -0.00245
Si1 -0.00260 0.00886 -0.01301
Si2 -0.00150 0.00536 -0.00434
Si3 0.00733 -0.01573 0.01632
Si4 0.00140 -0.00113 -0.00338
Si5 -0.00216 0.00026 -0.00038
Si6 -0.03064 -0.09144 0.06818
K1 -0.00162 0.00100 -0.00344
K2 -0.00076 0.00051 -0.00117
K3 0.00268 -0.00271 -0.00188

F18 moved by 0.00009 0.00710 -0.01321; energy -51448.477128
Li1 0.00173 -0.00013 0.00086
Li2 0.00022 -0.00224 -0.00049
Li3 0.00131 0.00131 0.00086
Li4 -0.00076 -0.00069 0.00104
Li5 0.00021 -0.00370 0.00032
Li6 -0.00048 -0.00199 0.00052
Li7 -0.00051 -0.00113 -0.00014
Li8 0.00020 0.00525 -0.00630
O1 0.00107 -0.00014 -0.00080
O2 0.02697 0.00386 0.00181
O3 0.00075 0.00125 -0.00410
F1 0.00076 0.00264 -0.00181
F2 -0.00053 -0.00027 0.00003
F3 0.00462 -0.00257 0.00217
F4 0.00208 0.00331 0.00292
F5 -0.00138 -0.00008 0.00075
F6 -0.00108 -0.00041 -0.00071
F7 -0.00063 -0.00018 0.00016
F8 0.00446 0.03820 -0.04755
F9 0.00128 -0.00195 0.00381
F10 -0.00085 -0.00269 -0.00063
F11 0.00146 0.00005 -0.00303
F12 -0.00036 -0.00015 -0.00243
F13 -0.00003 -0.00099 0.00012
F14 0.00036 -0.00040 -0.00048
F15 0.00337 -0.00201 -0.00072
F16 -0.00044 -0.00010 -0.00179
F17 -0.00260 0.00692 -0.01634
F18 -0.03963 -0.17832 0.12173
F19 -0.00003 0.00272 0.00014
F20 -0.00002 0.00229 0.00047
F21 0.00004 0.00079 0.00065
F22 0.00020 -0.00028 0.00076
F23 -0.00318 0.00843 0.00320
F24 0.00049 0.00109 -0.00036
F25 -0.00784 -0.00161 0.00042
F26 -0.00002 -0.00077 -0.00102
F27 0.00056 0.00012 -0.00024
F28 -0.01035 0.02409 0.00883
F29 -0.00013 0.00230 -0.00275
F30 -0.00001 -0.00068 -0.00092
F31 -0.00287 -0.01147 0.00324
F32 0.00021 -0.00294 0.00122
F33 -0.00007 -0.00077 -0.00095
F34 0.00050 0.00124 -0.00174
F35 0.00009 0.00240 -0.00181
F36 -0.00013 -0.00127 -0.00137
Na1 -0.00076 0.00080 -0.00159
Na2 0.00027 -0.00062 -0.00051
Na3 -0.00193 -0.00068 -0.00628
Na4 -0.00061 0.00011 -0.00149
Na5 0.00077 -0.00158 0.00037
Na6 0.00269 0.00230 0.00130
Na7 -0.00153 0.00232 0.00318
Si1 0.00013 -0.00877 0.01166
Si2 0.00026 0.00117 0.00494
Si3 -0.00428 0.01580 -0.01118
Si4 0.00053 0.00458 -0.00033
Si5 -0.00214 0.00133 0.00203
Si6 0.02730 0.09739 -0.06475
K1 0.00246 -0.00053 0.00229
K2 -0.00045 -0.00192 0.00012
K3 -0.00183 0.00007 0.00276

F19 moved by 0.01500 0.00001 0.00001; energy -51448.477776
Li1 0.01320 0.00525 0.00467
Li2 -0.00151 -0.00143 -0.00105
Li3 -0.00012 -0.00276 0.00218
Li4 0.02813 -0.00101 -0.02374
Li5 0.01427 0.00470 -0.00747
Li6 -0.00737 -0.00014 0.00094
Li7 0.02815 -0.01280 0.01264
Li8 0.00158 -0.00030 -0.00048
O1 0.00173 0.00197 -0.00126
O2 0.00025 -0.00134 -0.00111
O3 0.00447 0.00036 -0.00081
F1 -0.00038 0.00030 -0.00031
F2 -0.00324 -0.00141 0.00162
F3 0.00059 -0.00064 -0.00015
F4 0.00310 -0.00699 0.00369
F5 -0.00106 -0.00038 0.00080
F6 0.01319 0.00296 0.01084
F7 -0.00027 0.00016 0.00029
F8 -0.00113 0.00018 -0.00025
F9 0.00056 0.00030 0.00107
F10 -0.00222 -0.00045 -0.00017
F11 0.00009 -0.00171 -0.00190
F12 0.00126 -0.00086 -0.00076
F13 -0.00060 -0.00058 0.00013
F14 0.00109 0.00002 0.00021
F15 0.00196 0.00097 -0.00200
F16 -0.00011 0.00038 0.00153
F17 -0.00105 -0.00007 0.00002
F18 -0.00043 0.00033 -0.00073
F19 -0.10364 0.00240 0.01222
F20 -0.00404 0.00070 -0.00479
F21 0.00478 -0.00364 0.00022
F22 0.00859 0.00343 0.00565
F23 -0.00366 -0.00024 -0.00061
F24 0.00726 0.00247 -0.00317
F25 -0.00018 0.00067 -0.00153
F26 0.00048 0.00623 -0.00697
F27 0.00073 -0.00003 0.00009
F28 -0.00257 0.00056 0.00068
F29 -0.00019 -0.00003 0.00070
F30 0.00621 -0.00253 -0.00235
F31 0.00078 -0.00085 0.00051
F32 0.00029 0.00012 -0.00010
F33 0.00026 -0.00047 -0.00018
F34 0.00214 0.00042 0.00020
F35 0.00044 0.00003 0.00058
F36 -0.00092 0.00020 -0.00118
Na1 0.00051 0.00011 -0.00009
Na2 -0.00169 -0.00091 -0.00063
Na3 0.00170 0.00163 0.00087
Na4 -0.00207 0.00019 -0.00009
Na5 0.00102 -0.00034 0.00026
Na6 0.00042 0.00025 -0.00032
Na7 0.00051 0.00064 0.00052
Si1 -0.00151 0.00114 0.00107
Si2 -0.01202 0.00298 -0.00251
Si3 -0.00030 -0.00093 0.00216
Si4 0.00645 -0.00068 0.00154
Si5 -0.00383 0.00047 0.00095
Si6 -0.00116 0.00433 0.00034
K1 0.00129 -0.00082 -0.00117
K2 -0.00123 -0.00101 -0.00129
K3 0.00090 -0.00137 0.00003

F19 moved by -0.01500 -0.00001 -0.00001; energy -51448.477768
Li1 -0.01049 0.00019 -0.00241
Li2 0.00472 0.00061 -0.00099
Li3 -0.00015 0.00552 0.00321
Li4 -0.02827 0.00203 0.02162
Li5 -0.01678 -0.00714 0.00863
Li6 0.00658 -0.00129 0.00018
Li7 -0.03081 0.01368 -0.01399
Li8 0.00107 -0.00038 -0.00062
O1 0.00036 -0.00060 0.00061
O2 -0.00275 0.00105 -0.00129
O3 0.00190 0.00075 -0.00002
F1 0.00052 0.00111 0.00045
F2 0.00245 0.00191 -0.00091
F3 0.00005 -0.00084 -0.00005
F4 -0.00391 0.00530 -0.00180
F5 -0.00193 -0.00033 0.00127
F6 -0.01542 -0.00522 -0.01119
F7 -0.00103 0.00042 0.00040
F8 -0.00005 0.00202 -0.00004
F9 -0.00016 -0.00066 0.00089
F10 -0.00024 -0.00114 -0.00005
F11 0.00169 0.00042 0.00246
F12 -0.00196 0.00040 -0.00261
F13 0.00031 -0.00046 0.00046
F14 0.00032 0.00002 -0.00016
F15 0.00094 -0.00046 -0.00144
F16 -0.00083 -0.00142 -0.00259
F17 -0.00093 -0.00007 0.00060
F18 0.00002 0.00085 -0.00093
F19 0.10456 -0.00183 -0.00885
F20 0.00419 -0.00046 0.00423
F21 -0.00557 0.00399 -0.00017
F22 -0.00669 -0.00666 -0.00486
F23 0.00292 0.00026 -0.00046
F24 -0.00657 -0.00293 0.00202
F25 -0.00055 0.00030 -0.00176
F26 -0.00066 -0.00712 0.00463
F27 0.00029 0.00005 -0.00049
F28 0.00214 -0.00009 -0.00024
F29 -0.00014 0.00060 0.00105
F30 -0.00648 0.00013 0.00244
F31 0.00108 0.00026 -0.00103
F32 -0.00091 -0.00102 -0.00023
F33 -0.00034 -0.00103 -0.00036
F34 -0.00187 -0.00161 0.00029
F35 0.00086 0.00024 0.00064
F36 0.00044 -0.00023 0.00009
Na1 -0.00120 0.00039 0.00033
Na2 0.00232 -0.00093 -0.00027
Na3 0.00101 -0.00112 0.00032
Na4 0.00096 0.00048 -0.00048
Na5 0.00065 -0.00094 -0.00090
Na6 0.00127 0.00028 -0.00036
Na7 0.00104 0.00075 0.00024
Si1 -0.00088 -0.00116 -0.00232
Si2 0.01081 0.00360 0.00324
Si3 0.00327 0.00113 0.00287
Si4 -0.00448 0.00417 -0.00523
Si5 -0.00048 0.00108 0.00069
Si6 -0.00571 -0.00637 0.00419
K1 -0.00050 0.00126 0.00001
K2 0.00002 -0.00040 0.00022
K3 -0.00009 -0.00124 0.00086

F19 moved by -0.00222 0.01484 0.00000; energy -51448.478062
Li1 0.00179 0.01662 0.00655
Li2 0.00217 -0.00093 -0.00135
Li3 -0.00426 -0.00251 0.00215
Li4 -0.00687 0.00983 0.00530
Li5 0.00305 0.01559 -0.00748
Li6 0.00049 0.00254 0.00047
Li7 -0.01963 0.02056 -0.01238
Li8 0.00117 -0.00266 -0.00251
O1 0.00243 0.00262 -0.00201
O2 -0.00294 0.00283 -0.00164
O3 0.00259 0.00025 0.00051
F1 0.00023 0.00115 0.00118
F2 -0.00023 0.00252 -0.00401
F3 0.00009 0.00036 -0.00006
F4 -0.00524 0.00358 -0.00168
F5 -0.00143 -0.00031 0.00087
F6 0.00244 -0.00342 0.00240
F7 -0.00048 0.00016 -0.00032
F8 -0.00152 0.00375 -0.00002
F9 0.00023 0.00057 0.00059
F10 -0.00111 0.00123 -0.00084
F11 -0.00027 -0.00030 0.00468
F12 -0.00051 -0.00170 -0.00134
F13 -0.00028 0.00051 -0.00113
F14 0.00079 0.00080 -0.00026
F15 0.00208 0.00186 -0.00223
F16 -0.00045 -0.00067 0.00019
F17 -0.00116 -0.00003 0.00130
F18 -0.00024 0.00410 -0.00134
F19 0.01849 -0.06410 0.01110
F20 0.00110 -0.00476 -0.00185
F21 -0.00484 0.00105 -0.00030
F22 0.00457 -0.00339 0.00245
F23 0.00064 0.01031 0.00669
F24 0.00195 -0.00261 -0.00115
F25 0.00002 0.00178 -0.00162
F26 0.00426 0.00419 -0.00741
F27 0.00045 -0.00008 -0.00091
F28 -0.00200 0.00484 -0.00315
F29 -0.00050 0.00070 0.00183
F30 -0.00072 -0.00286 0.00033
F31 0.00004 0.00068 -0.00212
F32 0.00016 0.00188 0.00060
F33 0.00013 0.00008 -0.00015
F34 0.00008 -0.00085 0.00095
F35 0.00033 0.00052 0.00224
F36 0.00036 -0.00044 -0.00270
Na1 -0.00025 0.00055 0.00246
Na2 0.00033 -0.00096 0.00062
Na3 0.00258 -0.00315 0.00038
Na4 -0.00029 0.00079 0.00089
Na5 0.00095 -0.00073 -0.00063
Na6 0.00082 0.00036 0.00015
Na7 0.00103 -0.00093 -0.00009
Si1 0.00069 -0.00171 -0.00546
Si2 -0.00087 0.00546 -0.00191
Si3 0.00140 -0.00507 0.00315
Si4 -0.00066 -0.00398 0.00547
Si5 -0.00303 -0.00062 0.00249
Si6 0.00121 -0.01159 0.00558
K1 -0.00100 -0.00242 -0.00290
K2 -0.00084 -0.00088 -0.00162
K3 0.00036 -0.00083 0.00104

F19 moved by 0.00222 -0.01484 0.00000; energy -51448.478049
Li1 0.00111 -0.01113 -0.00397
Li2 0.00102 0.00007 -0.00069
Li3 0.00389 0.00529 0.00324
Li4 0.00512 -0.00851 -0.00523
Li5 -0.00579 -0.01784 0.00865
Li6 -0.00128 -0.00395 0.00066
Li7 0.01725 -0.02056 0.01150
Li8 0.00147 0.00197 0.00138
O1 -0.00033 -0.00126 0.00135
O2 0.00046 -0.00311 -0.00075
O3 0.00381 0.00088 -0.00131
F1 -0.00010 0.00025 -0.00105
F2 -0.00058 -0.00200 0.00465
F3 0.00054 -0.00185 -0.00014
F4 0.00450 -0.00519 0.00357
F5 -0.00155 -0.00040 0.00119
F6 -0.00432 0.00131 -0.00241
F7 -0.00082 0.00042 0.00100
F8 0.00038 -0.00157 -0.00026
F9 0.00017 -0.00092 0.00138
F10 -0.00134 -0.00281 0.00060
F11 0.00207 -0.00098 -0.00417
F12 -0.00020 0.00121 -0.00200
F13 -0.00001 -0.00155 0.00170
F14 0.00061 -0.00077 0.00031
F15 0.00081 -0.00136 -0.00120
F16 -0.00050 -0.00035 -0.00121
F17 -0.00081 -0.00012 -0.00067
F18 -0.00015 -0.00292 -0.00032
F19 -0.01651 0.06474 -0.01103
F20 -0.00098 0.00502 0.00127
F21 0.00404 -0.00077 0.00036
F22 -0.00279 0.00000 -0.00180
F23 -0.00135 -0.01001 -0.00754
F24 -0.00117 0.00226 -0.00008
F25 -0.00073 -0.00080 -0.00167
F26 -0.00433 -0.00512 0.00506
F27 0.00058 0.00010 0.00050
F28 0.00161 -0.00448 0.00369
F29 0.00017 -0.00012 -0.00009
F30 0.00041 0.00047 -0.00019
F31 0.00183 -0.00126 0.00161
F32 -0.00077 -0.00279 -0.00094
F33 -0.00020 -0.00158 -0.00040
F34 0.00020 -0.00030 -0.00045
F35 0.00097 -0.00026 -0.00100
F36 -0.00083 0.00042 0.00162
Na1 -0.00045 -0.00007 -0.00224
Na2 0.00030 -0.00086 -0.00154
Na3 0.00016 0.00365 0.00082
Na4 -0.00082 -0.00012 -0.00145
Na5 0.00072 -0.00055 -0.00001
Na6 0.00086 0.00018 -0.00084
Na7 0.00051 0.00232 0.00086
Si1 -0.00312 0.00169 0.00420
Si2 -0.00037 0.00106 0.00251
Si3 0.00157 0.00528 0.00186
Si4 0.00257 0.00746 -0.00914
Si5 -0.00128 0.00216 -0.00083
Si6 -0.00823 0.00955 -0.00108
K1 0.00183 0.00288 0.00179
K2 -0.00037 -0.00052 0.00056
K3 0.00045 -0.00177 -0.00016

F19 moved by -0.00009 -0.00710 0.01321; energy -51448.477639
Li1 0.00167 -0.00047 0.01705
Li2 0.00149 0.00014 0.00108
Li3 0.00127 0.00299 0.00623
Li4 -0.01730 -0.00250 0.02631
Li5 -0.01111 -0.01613 0.02402
Li6 -0.00019 -0.00242 0.00337
Li7 0.01624 -0.01633 0.02226
Li8 0.00136 -0.00033 -0.00089
O1 -0.00060 -0.00208 0.00207
O2 -0.00014 -0.00214 -0.00155
O3 0.00262 0.00169 0.00079
F1 0.00046 0.00212 0.00144
F2 -0.00048 -0.00565 0.00562
F3 0.00038 -0.00123 -0.00003
F4 0.00325 -0.00452 0.00075
F5 -0.00226 -0.00049 0.00247
F6 0.00547 0.00246 0.00200
F7 -0.00076 -0.00039 0.00151
F8 -0.00036 -0.00025 -0.00213
F9 0.00013 -0.00107 0.00142
F10 -0.00101 -0.00341 -0.00058
F11 -0.00125 0.00358 0.00578
F12 0.00003 -0.00014 -0.00082
F13 0.00040 -0.00285 0.00323
F14 0.00068 -0.00052 0.00068
F15 0.00116 -0.00070 -0.00198
F16 -0.00057 0.00033 0.00037
F17 -0.00127 0.00003 0.00185
F18 0.00004 -0.00146 -0.00072
F19 0.00991 0.04284 -0.11529
F20 -0.00375 0.00052 0.02104
F21 0.00183 -0.00032 -0.00288
F22 0.00265 0.00113 -0.00210
F23 -0.00029 0.00049 -0.00422
F24 -0.00392 -0.00031 -0.00195
F25 -0.00044 0.00001 -0.00134
F26 -0.00534 -0.00924 0.00444
F27 0.00144 -0.00023 0.00209
F28 0.00266 -0.00553 0.00169
F29 -0.00038 0.00166 0.00111
F30 -0.00142 -0.00021 -0.00083
F31 0.00200 -0.00135 0.00132
F32 -0.00048 -0.00173 -0.00107
F33 -0.00030 -0.00080 0.00053
F34 0.00068 0.00128 -0.00080
F35 0.00042 0.00151 0.00191
F36 -0.00092 -0.00064 0.00235
Na1 -0.00149 0.00237 -0.00377
Na2 0.00071 0.00006 -0.00071
Na3 0.00106 0.00157 0.00181
Na4 -0.00019 0.00093 -0.00169
Na5 0.00123 -0.00164 -0.00308
Na6 0.00102 0.00067 -0.00192
Na7 0.00075 0.00131 0.00099
Si1 0.00110 -0.00498 -0.00662
Si2 -0.00239 -0.00022 -0.00152
Si3 0.00142 0.00314 0.00265
Si4 0.00278 0.01312 -0.01040
Si5 -0.00110 0.00243 -0.00405
Si6 -0.00843 0.00738 0.00337
K1 0.00045 -0.00068 0.00074
K2 -0.00076 -0.00157 -0.00127
K3 0.00002 -0.00112 -0.00212

F19 moved by 0.00009 0.00710 -0.01321; energy -51448.477647
Li1 0.00127 0.00625 -0.01430
Li2 0.00172 -0.00099 -0.00311
Li3 -0.00157 -0.00018 -0.00087
Li4 0.01708 0.00334 -0.02741
Li5 0.00735 0.01262 -0.02174
Li6 -0.00060 0.00099 -0.00223
Li7 -0.01896 0.01673 -0.02298
Li8 0.00128 -0.00033 -0.00021
O1 0.00272 0.00346 -0.00273
O2 -0.00236 0.00186 -0.00086
O3 0.00379 -0.00056 -0.00159
F1 -0.00032 -0.00072 -0.00132
F2 -0.00036 0.00628 -0.00503
F3 0.00025 -0.00027 -0.00018
F4 -0.00406 0.00294 0.00106
F5 -0.00074 -0.00021 -0.00040
F6 -0.00743 -0.00464 -0.00201
F7 -0.00053 0.00097 -0.00082
F8 -0.00080 0.00246 0.00183
F9 0.00027 0.00071 0.00053
F10 -0.00145 0.00185 0.00038
F11 0.00309 -0.00493 -0.00530
F12 -0.00074 -0.00035 -0.00251
F13 -0.00068 0.00182 -0.00264
F14 0.00072 0.00056 -0.00062
F15 0.00174 0.00120 -0.00146
F16 -0.00038 -0.00136 -0.00140
F17 -0.00070 -0.00018 -0.00123
F18 -0.00044 0.00262 -0.00095
F19 -0.00791 -0.04103 0.11484
F20 0.00371 -0.00025 -0.02092
F21 -0.00258 0.00059 0.00298
F22 -0.00091 -0.00449 0.00271
F23 -0.00044 -0.00049 0.00315
F24 0.00467 -0.00006 0.00070
F25 -0.00028 0.00096 -0.00196
F26 0.00534 0.00845 -0.00679
F27 -0.00041 0.00025 -0.00250
F28 -0.00304 0.00589 -0.00121
F29 0.00005 -0.00109 0.00064
F30 0.00113 -0.00219 0.00099
F31 -0.00013 0.00076 -0.00185
F32 -0.00013 0.00082 0.00074
F33 0.00023 -0.00069 -0.00107
F34 -0.00041 -0.00244 0.00131
F35 0.00088 -0.00124 -0.00069
F36 0.00046 0.00062 -0.00345
Na1 0.00077 -0.00185 0.00399
Na2 -0.00009 -0.00188 -0.00023
Na3 0.00166 -0.00104 -0.00062
Na4 -0.00092 -0.00026 0.00114
Na5 0.00045 0.00034 0.00242
Na6 0.00065 -0.00013 0.00123
Na7 0.00080 0.00007 -0.00023
Si1 -0.00354 0.00497 0.00538
Si2 0.00114 0.00676 0.00211
Si3 0.00156 -0.00292 0.00239
Si4 -0.00090 -0.00973 0.00672
Si5 -0.00322 -0.00090 0.00568
Si6 0.00143 -0.00943 0.00121
K1 0.00036 0.00111 -0.00189
K2 -0.00044 0.00015 0.00022
K3 0.00080 -0.00148 0.00301

F20 moved by 0.01500 0.00001 0.00001; energy -51448.478143
Li1 0.02117 0.01419 -0.01215
Li2 -0.00022 -0.00184 -0.00193
Li3 -0.00022 0.00026 0.00348
Li4 -0.00106 0.00076 0.00087
Li5 0.01187 0.00405 0.00709
Li6 -0.00384 0.00085 -0.00050
Li7 0.00065 -0.00005 -0.00081
Li8 0.00173 -0.00082 -0.00060
O1 0.00123 0.00045 0.00066
O2 0.00004 -0.00040 -0.00126
O3 0.00365 0.00086 0.00019
F1 -0.00111 -0.00043 -0.00057
F2 -0.00085 0.00023 0.00030
F3 0.00044 -0.00056 -0.00003
F4 0.00124 -0.00228 -0.00013
F5 0.00490 0.00048 -0.00294
F6 -0.00097 -0.00116 0.00074
F7 0.00100 0.00005 0.00032
F8 -0.00066 0.00077 -0.00058
F9 0.00080 0.00115 0.00139
F10 -0.00147 -0.00072 -0.00024
F11 0.00073 -0.00093 -0.00006
F12 -0.00013 -0.00021 -0.00157
F13 -0.00174 -0.00019 0.00002
F14 0.00120 0.00024 -0.00068
F15 0.00158 0.00080 -0.00164
F16 -0.00029 -0.00045 -0.00032
F17 -0.00145 0.00003 0.00051
F18 -0.00019 0.00023 -0.00095
F19 -0.00396 0.00105 -0.00374
F20 -0.05473 0.00138 0.00587
F21 0.00010 -0.00072 0.00095
F22 0.00500 0.00014 -0.00179
F23 -0.00239 0.00135 -0.00082
F24 0.00846 0.00341 0.00675
F25 0.00014 0.00098 -0.00171
F26 -0.00018 -0.00038 -0.00144
F27 0.00817 -0.00082 0.00616
F28 -0.00227 -0.00273 -0.00104
F29 -0.00069 0.00013 0.00096
F30 0.00060 -0.00137 0.00022
F31 0.00161 -0.00134 -0.00071
F32 0.00004 -0.00003 -0.00013
F33 0.00134 -0.00058 0.00001
F34 0.00044 -0.00051 0.00059
F35 -0.00057 0.00229 0.00251
F36 -0.00045 -0.00014 0.00001
Na1 0.01338 -0.01511 0.00923
Na2 -0.00015 -0.00092 -0.00043
Na3 0.00179 0.00062 0.00054
Na4 -0.00686 -0.00125 0.00044
Na5 0.00759 -0.00416 -0.00978
Na6 0.00035 0.00034 -0.00047
Na7 0.00068 0.00055 0.00029
Si1 0.00129 -0.00016 -0.00193
Si2 -0.00185 0.00323 -0.00069
Si3 -0.00002 -0.00162 0.00175
Si4 0.00244 0.00140 -0.00201
Si5 -0.01111 -0.00032 -0.00141
Si6 -0.00443 0.00225 0.00397
K1 0.00059 0.00029 -0.00039
K2 -0.00327 -0.00105 -0.00093
K3 0.00080 -0.00148 0.00059

F20 moved by -0.01500 -0.00001 -0.00001; energy -51448.478145
Li1 -0.01802 -0.00800 0.01338
Li2 0.00342 0.00101 -0.00010
Li3 -0.00008 0.00251 0.00192
Li4 -0.00052 0.00044 -0.00094
Li5 -0.01399 -0.00598 -0.00669
Li6 0.00304 -0.00228 0.00167
Li7 -0.00173 -0.00047 0.00084
Li8 0.00092 0.00014 -0.00051
O1 0.00085 0.00090 -0.00129
O2 -0.00255 0.00011 -0.00114
O3 0.00274 0.00026 -0.00101
F1 0.00126 0.00183 0.00070
F2 0.00005 0.00029 0.00038
F3 0.00020 -0.00092 -0.00018
F4 -0.00210 0.00066 0.00196
F5 -0.00793 -0.00119 0.00507
F6 -0.00099 -0.00100 -0.00081
F7 -0.00229 0.00050 0.00039
F8 -0.00051 0.00143 0.00031
F9 -0.00040 -0.00151 0.00057
F10 -0.00099 -0.00087 0.00001
F11 0.00108 -0.00038 0.00057
F12 -0.00057 -0.00026 -0.00178
F13 0.00144 -0.00084 0.00052
F14 0.00021 -0.00021 0.00075
F15 0.00132 -0.00030 -0.00179
F16 -0.00066 -0.00058 -0.00071
F17 -0.00053 -0.00017 0.00011
F18 -0.00021 0.00096 -0.00071
F19 0.00427 0.00018 0.00431
F20 0.05421 -0.00128 -0.00576
F21 -0.00085 0.00102 -0.00090
F22 -0.00319 -0.00344 0.00242
F23 0.00163 -0.00128 -0.00019
F24 -0.00782 -0.00389 -0.00813
F25 -0.00087 0.00000 -0.00158
F26 0.00001 -0.00058 -0.00084
F27 -0.00705 0.00081 -0.00645
F28 0.00178 0.00324 0.00153
F29 0.00036 0.00044 0.00078
F30 -0.00089 -0.00103 -0.00010
F31 0.00024 0.00075 0.00018
F32 -0.00066 -0.00087 -0.00021
F33 -0.00142 -0.00090 -0.00054
F34 -0.00017 -0.00065 -0.00009
F35 0.00186 -0.00203 -0.00129
F36 -0.00003 0.00012 -0.00110
Na1 -0.01397 0.01498 -0.00861
Na2 0.00078 -0.00090 -0.00050
Na3 0.00092 -0.00011 0.00065
Na4 0.00578 0.00197 -0.00101
Na5 -0.00578 0.00289 0.00915
Na6 0.00133 0.00020 -0.00022
Na7 0.00088 0.00084 0.00047
Si1 -0.00372 0.00016 0.00070
Si2 0.00063 0.00331 0.00135
Si3 0.00299 0.00182 0.00329
Si4 -0.00047 0.00206 -0.00166
Si5 0.00682 0.00189 0.00295
Si6 -0.00244 -0.00430 0.00055
K1 0.00022 0.00016 -0.00075
K2 0.00206 -0.00039 -0.00014
K3 0.00001 -0.00113 0.00029

F20 moved by -0.00222 0.01484 0.00000; energy -51448.477881
Li1 0.00954 0.02312 -0.01045
Li2 0.00168 -0.00050 -0.00208
Li3 -0.00163 0.00043 0.00447
Li4 -0.00093 0.00102 -0.00016
Li5 0.00137 0.01748 0.01177
Li6 -0.00010 0.00121 0.00121
Li7 -0.00043 0.00047 0.00166
Li8 0.00087 -0.00447 -0.00050
O1 0.00054 0.00024 -0.00118
O2 -0.00219 0.00157 -0.00065
O3 0.00434 0.00203 0.00121
F1 -0.00011 0.00246 0.00197
F2 -0.00005 0.00073 -0.00069
F3 -0.00007 0.00082 -0.00033
F4 -0.00251 -0.00110 0.00242
F5 -0.00313 -0.00236 0.00186
F6 -0.00098 -0.00130 0.00026
F7 -0.00065 -0.00053 -0.00030
F8 -0.00131 0.00230 0.00246
F9 0.00089 0.00180 0.00157
F10 -0.00114 -0.00056 -0.00148
F11 0.00074 0.00013 0.00117
F12 -0.00010 0.00033 -0.00190
F13 -0.00075 -0.00083 -0.00324
F14 0.00057 -0.00034 0.00009
F15 0.00187 0.00136 -0.00143
F16 -0.00052 -0.00011 0.00000
F17 -0.00138 0.00237 0.00015
F18 -0.00069 0.00486 -0.00100
F19 0.00135 -0.00427 -0.00125
F20 0.00856 -0.08904 -0.00513
F21 -0.00109 0.00016 -0.00149
F22 0.00328 -0.00262 -0.00082
F23 0.00159 0.00591 -0.00459
F24 0.00270 -0.00350 0.00098
F25 0.00042 0.00241 -0.00218
F26 -0.00028 -0.00021 -0.00236
F27 -0.00127 -0.00192 -0.00170
F28 -0.00789 0.01354 0.00751
F29 0.00002 0.00008 0.00284
F30 -0.00004 -0.00147 0.00042
F31 -0.00119 0.00139 -0.00031
F32 -0.00002 0.00095 -0.00011
F33 -0.00009 -0.00157 -0.00011
F34 0.00018 -0.00100 0.00108
F35 0.00127 0.00519 0.00513
F36 -0.00057 0.00046 -0.00246
Na1 -0.01574 0.03070 -0.01393
Na2 0.00045 -0.00110 0.00029
Na3 0.00197 -0.00186 0.00148
Na4 -0.00141 0.00157 0.00013
Na5 -0.00388 0.01080 0.01513
Na6 0.00101 -0.00107 0.00032
Na7 0.00080 0.00068 -0.00029
Si1 -0.00080 -0.00575 -0.00689
Si2 -0.00152 0.00288 -0.00130
Si3 0.00090 -0.00536 0.00246
Si4 0.00190 0.00094 0.00317
Si5 -0.00025 0.00366 0.00161
Si6 0.00579 -0.00882 -0.00251
K1 0.00047 0.00030 -0.00205
K2 -0.00075 -0.00125 -0.00126
K3 0.00031 -0.00335 0.00133

F20 moved by 0.00222 -0.01484 0.00000; energy -51448.477866
Li1 -0.00615 -0.01738 0.01184
Li2 0.00152 -0.00036 0.00004
Li3 0.00130 0.00235 0.00093
Li4 -0.00066 0.00017 0.00008
Li5 -0.00388 -0.01955 -0.01200
Li6 -0.00069 -0.00262 -0.00008
Li7 -0.00063 -0.00099 -0.00162
Li8 0.00176 0.00376 -0.00061
O1 0.00156 0.00113 0.00051
O2 -0.00030 -0.00184 -0.00176
O3 0.00207 -0.00090 -0.00200
F1 0.00024 -0.00106 -0.00182
F2 -0.00075 -0.00021 0.00137
F3 0.00069 -0.00230 0.00012
F4 0.00168 -0.00045 -0.00058
F5 0.00016 0.00165 0.00019
F6 -0.00099 -0.00085 -0.00033
F7 -0.00065 0.00112 0.00098
F8 0.00016 -0.00010 -0.00277
F9 -0.00049 -0.00215 0.00040
F10 -0.00131 -0.00102 0.00124
F11 0.00107 -0.00143 -0.00064
F12 -0.00061 -0.00080 -0.00145
F13 0.00046 -0.00019 0.00380
F14 0.00083 0.00037 -0.00005
F15 0.00102 -0.00085 -0.00201
F16 -0.00042 -0.00092 -0.00103
F17 -0.00060 -0.00250 0.00048
F18 0.00030 -0.00370 -0.00066
F19 -0.00101 0.00547 0.00186
F20 -0.01031 0.09129 0.00430
F21 0.00032 0.00012 0.00154
F22 -0.00148 -0.00075 0.00149
F23 -0.00228 -0.00576 0.00348
F24 -0.00190 0.00316 -0.00216
F25 -0.00113 -0.00144 -0.00111
F26 0.00012 -0.00075 0.00009
F27 0.00226 0.00196 0.00125
F28 0.00763 -0.01345 -0.00725
F29 -0.00035 0.00047 -0.00108
F30 -0.00025 -0.00092 -0.00027
F31 0.00307 -0.00196 -0.00021
F32 -0.00059 -0.00186 -0.00023
F33 0.00002 0.00006 -0.00045
F34 0.00009 -0.00016 -0.00058
F35 0.00005 -0.00486 -0.00384
F36 0.00009 -0.00047 0.00139
Na1 0.01646 -0.03216 0.01560
Na2 0.00018 -0.00072 -0.00121
Na3 0.00076 0.00237 -0.00027
Na4 0.00029 -0.00092 -0.00068
Na5 0.00544 -0.01211 -0.01528
Na6 0.00066 0.00159 -0.00102
Na7 0.00075 0.00071 0.00106
Si1 -0.00162 0.00572 0.00558
Si2 0.00029 0.00365 0.00191
Si3 0.00208 0.00555 0.00258
Si4 0.00004 0.00252 -0.00685
Si5 -0.00404 -0.00212 0.00009
Si6 -0.01285 0.00674 0.00708
K1 0.00035 0.00015 0.00091
K2 -0.00046 -0.00014 0.00020
K3 0.00051 0.00074 -0.00046

F20 moved by -0.00009 -0.00710 0.01321; energy -51448.477620
Li1 -0.01252 -0.01688 0.02861
Li2 0.00133 -0.00157 -0.00120
Li3 0.00125 0.00344 0.00092
Li4 0.00136 0.00042 -0.00322
Li5 0.00158 0.00019 0.02321
Li6 -0.00105 -0.00108 -0.00011
Li7 -0.00251 0.00147 -0.00413
Li8 0.00160 0.00161 0.00119
O1 0.00197 -0.00005 0.00209
O2 -0.00132 -0.00003 -0.00179
O3 0.00346 0.00093 0.00022
F1 0.00019 0.00209 -0.00009
F2 -0.00118 -0.00219 0.00305
F3 0.00056 -0.00145 -0.00043
F4 -0.00025 0.00130 -0.00001
F5 -0.00405 0.00038 0.00231
F6 0.00044 -0.00040 0.00171
F7 -0.00070 -0.00072 0.00099
F8 -0.00038 0.00142 -0.00018
F9 -0.00026 -0.00141 -0.00027
F10 -0.00131 -0.00125 0.00289
F11 0.00050 0.00025 0.00182
F12 -0.00034 -0.00105 -0.00056
F13 0.00284 -0.00474 0.00935
F14 0.00086 -0.00001 0.00138
F15 0.00143 0.00026 -0.00189
F16 -0.00063 -0.00024 0.00020
F17 -0.00077 -0.00039 0.00020
F18 -0.00030 -0.00081 -0.00110
F19 -0.00398 0.00091 0.02088
F20 0.00353 0.03964 -0.11942
F21 0.00078 -0.00117 0.00178
F22 -0.00272 -0.00265 0.00009
F23 -0.00156 -0.00639 0.00081
F24 0.00394 0.00320 -0.00131
F25 -0.00074 -0.00032 -0.00202
F26 0.00010 -0.00243 0.00156
F27 0.00403 0.00028 0.00131
F28 0.00111 -0.00022 -0.00366
F29 0.00002 0.00221 0.00111
F30 -0.00051 -0.00075 0.00137
F31 0.00149 -0.00132 -0.00249
F32 -0.00053 -0.00128 0.00000
F33 -0.00024 0.00056 0.00072
F34 0.00035 0.00028 0.00073
F35 0.00106 0.00085 -0.00117
F36 0.00058 -0.00173 0.00131
Na1 0.01436 -0.02653 0.01954
Na2 0.00019 0.00010 -0.00211
Na3 0.00082 0.00201 -0.00037
Na4 0.00073 0.00041 0.00242
Na5 -0.00596 0.00588 0.02697
Na6 0.00057 0.00136 -0.00038
Na7 0.00062 0.00016 -0.00080
Si1 -0.00178 -0.00277 -0.00079
Si2 -0.00141 0.00230 -0.00331
Si3 0.00187 0.00234 0.00400
Si4 -0.00249 0.00859 -0.01298
Si5 -0.00227 0.00068 -0.00420
Si6 -0.00467 -0.00159 0.00570
K1 0.00046 -0.00109 -0.00167
K2 -0.00034 -0.00129 0.00129
K3 0.00068 0.00038 -0.00002

F20 moved by 0.00009 0.00710 -0.01321; energy -51448.477623
Li1 0.01717 0.02409 -0.02830
Li2 0.00187 0.00072 -0.00085
Li3 -0.00158 -0.00067 0.00446
Li4 -0.00298 0.00078 0.00317
Li5 -0.00405 -0.00268 -0.02331
Li6 0.00025 -0.00033 0.00123
Li7 0.00149 -0.00200 0.00420
Li8 0.00104 -0.00229 -0.00231
O1 0.00017 0.00142 -0.00274
O2 -0.00118 -0.00024 -0.00061
O3 0.00293 0.00019 -0.00104
F1 -0.00005 -0.00069 0.00020
F2 0.00038 0.00270 -0.00236
F3 0.00007 -0.00004 0.00023
F4 -0.00061 -0.00287 0.00186
F5 0.00105 -0.00107 -0.00025
F6 -0.00243 -0.00177 -0.00178
F7 -0.00060 0.00130 -0.00031
F8 -0.00078 0.00079 -0.00008
F9 0.00066 0.00106 0.00223
F10 -0.00115 -0.00032 -0.00309
F11 0.00131 -0.00156 -0.00132
F12 -0.00037 0.00057 -0.00279
F13 -0.00309 0.00363 -0.00861
F14 0.00054 0.00005 -0.00133
F15 0.00147 0.00025 -0.00154
F16 -0.00032 -0.00080 -0.00124
F17 -0.00120 0.00024 0.00041
F18 -0.00011 0.00201 -0.00056
F19 0.00448 0.00028 -0.02100
F20 -0.00615 -0.03965 0.11979
F21 -0.00156 0.00147 -0.00171
F22 0.00455 -0.00071 0.00060
F23 0.00084 0.00655 -0.00184
F24 -0.00316 -0.00360 0.00016
F25 0.00002 0.00130 -0.00128
F26 -0.00025 0.00148 -0.00384
F27 -0.00299 -0.00025 -0.00175
F28 -0.00157 0.00077 0.00415
F29 -0.00035 -0.00164 0.00063
F30 0.00022 -0.00166 -0.00124
F31 0.00037 0.00074 0.00195
F32 -0.00008 0.00038 -0.00033
F33 0.00017 -0.00205 -0.00128
F34 -0.00008 -0.00145 -0.00022
F35 0.00024 -0.00062 0.00237
F36 -0.00104 0.00169 -0.00240
Na1 -0.01381 0.02521 -0.01847
Na2 0.00044 -0.00192 0.00119
Na3 0.00191 -0.00151 0.00155
Na4 -0.00184 0.00025 -0.00296
Na5 0.00723 -0.00640 -0.02648
Na6 0.00110 -0.00083 -0.00029
Na7 0.00092 0.00121 0.00155
Si1 -0.00067 0.00278 -0.00040
Si2 0.00020 0.00426 0.00396
Si3 0.00110 -0.00216 0.00102
Si4 0.00435 -0.00509 0.00924
Si5 -0.00204 0.00085 0.00589
Si6 -0.00221 -0.00053 -0.00119
K1 0.00035 0.00154 0.00053
K2 -0.00087 -0.00011 -0.00235
K3 0.00014 -0.00297 0.00092

F21 moved by 0.01500 0.00001 0.00001; energy -51448.477849
Li1 -0.00343 0.00349 -0.00055
Li2 0.00195 -0.00094 -0.00086
Li3 -0.00744 0.00285 0.00325
Li4 -0.00449 0.00048 0.00021
Li5 -0.00062 0.00115 -0.00086
Li6 0.01986 0.01065 -0.00495
Li7 0.03319 -0.01781 -0.01468
Li8 0.00036 -0.00140 -0.00193
O1 0.00320 0.00047 -0.00003
O2 -0.00007 -0.00084 -0.00142
O3 0.00415 0.00138 0.00106
F1 -0.00005 0.00065 0.00013
F2 0.00571 0.00171 -0.00561
F3 -0.00061 -0.00130 -0.00071
F4 0.00032 -0.00014 0.00078
F5 -0.00185 -0.00037 0.00106
F6 -0.00447 -0.00308 -0.00167
F7 -0.00065 0.00010 0.00074
F8 -0.00018 0.00146 0.00000
F9 0.00014 -0.00037 0.00078
F10 0.00141 0.00004 -0.00152
F11 0.00154 -0.00101 -0.00011
F12 -0.00170 0.00035 -0.00070
F13 0.00038 0.00037 -0.00068
F14 0.00012 -0.00058 0.00041
F15 0.00092 -0.00042 -0.00162
F16 -0.00087 -0.00061 -0.00093
F17 -0.00070 -0.00012 0.00062
F18 0.00037 0.00184 -0.00064
F19 0.00537 -0.00312 0.00076
F20 0.00051 -0.00053 0.00078
F21 -0.09357 -0.00082 0.00760
F22 0.01097 0.00054 -0.00557
F23 0.00736 0.00225 0.00382
F24 -0.00241 0.00022 -0.00065
F25 0.00039 0.00046 -0.00221
F26 0.00449 -0.00136 0.00067
F27 0.00070 0.00015 -0.00038
F28 0.00008 0.00014 0.00028
F29 0.00006 0.00047 0.00087
F30 0.00133 0.00564 0.00487
F31 0.00132 -0.00007 -0.00032
F32 0.00152 -0.00467 -0.00222
F33 -0.00003 -0.00076 -0.00032
F34 -0.00069 -0.00002 0.00045
F35 0.00108 0.00028 0.00121
F36 0.00139 -0.00006 -0.00117
Na1 -0.00079 0.00022 0.00024
Na2 0.01488 -0.00496 0.01438
Na3 0.00999 0.00660 0.00216
Na4 -0.00030 -0.00010 0.00001
Na5 0.00100 -0.00076 -0.00057
Na6 0.00050 0.00027 -0.00066
Na7 -0.00002 0.00046 0.00026
Si1 -0.00274 -0.00031 -0.00110
Si2 0.00517 0.00016 -0.00280
Si3 0.00163 0.00379 0.00527
Si4 -0.00895 -0.00006 0.00014
Si5 -0.00225 0.00134 0.00028
Si6 -0.00563 -0.00263 0.00242
K1 0.00080 0.00051 -0.00043
K2 -0.00055 -0.00027 0.00122
K3 0.00084 -0.00089 0.00114

F21 moved by -0.01500 -0.00001 -0.00001; energy -51448.477866
Li1 0.00615 0.00186 0.00263
Li2 0.00124 0.00009 -0.00118
Li3 0.00715 -0.00011 0.00213
Li4 0.00288 0.00074 -0.00026
Li5 -0.00155 -0.00299 0.00138
Li6 -0.02132 -0.01321 0.00665
Li7 -0.03227 0.01549 0.01335
Li8 0.00229 0.00071 0.00080
O1 -0.00107 0.00091 -0.00063
O2 -0.00242 0.00056 -0.00098
O3 0.00225 -0.00026 -0.00187
F1 0.00018 0.00075 -0.00001
F2 -0.00650 -0.00119 0.00620
F3 0.00126 -0.00020 0.00050
F4 -0.00116 -0.00145 0.00106
F5 -0.00114 -0.00033 0.00101
F6 0.00248 0.00098 0.00164
F7 -0.00064 0.00047 -0.00004
F8 -0.00098 0.00074 -0.00028
F9 0.00027 0.00002 0.00118
F10 -0.00386 -0.00160 0.00129
F11 0.00027 -0.00030 0.00061
F12 0.00101 -0.00080 -0.00263
F13 -0.00067 -0.00141 0.00125
F14 0.00130 0.00061 -0.00033
F15 0.00198 0.00093 -0.00181
F16 -0.00007 -0.00041 -0.00010
F17 -0.00128 -0.00002 -0.00001
F18 -0.00077 -0.00066 -0.00103
F19 -0.00498 0.00430 -0.00033
F20 -0.00043 0.00075 -0.00120
F21 0.09182 0.00347 -0.00603
F22 -0.00929 -0.00395 0.00637
F23 -0.00802 -0.00210 -0.00475
F24 0.00318 -0.00055 -0.00058
F25 -0.00109 0.00053 -0.00108
F26 -0.00466 0.00042 -0.00298
F27 0.00033 -0.00013 -0.00002
F28 -0.00049 0.00030 0.00018
F29 -0.00039 0.00010 0.00088
F30 -0.00162 -0.00813 -0.00479
F31 0.00055 -0.00052 -0.00021
F32 -0.00214 0.00383 0.00191
F33 -0.00003 -0.00074 -0.00022
F34 0.00097 -0.00114 0.00005
F35 0.00021 -0.00001 0.00003
F36 -0.00186 0.00003 0.00006
Na1 0.00009 0.00028 -0.00001
Na2 -0.01460 0.00340 -0.01619
Na3 -0.00720 -0.00573 -0.00087
Na4 -0.00081 0.00078 -0.00056
Na5 0.00068 -0.00053 -0.00008
Na6 0.00117 0.00026 -0.00002
Na7 0.00156 0.00092 0.00050
Si1 0.00031 0.00029 -0.00014
Si2 -0.00646 0.00634 0.00343
Si3 0.00129 -0.00361 -0.00026
Si4 0.01088 0.00349 -0.00377
Si5 -0.00210 0.00021 0.00134
Si6 -0.00132 0.00057 0.00211
K1 0.00002 -0.00006 -0.00071
K2 -0.00068 -0.00115 -0.00228
K3 -0.00002 -0.00172 -0.00025

F21 moved by -0.00222 0.01484 0.00000; energy -51448.477879
Li1 0.00250 0.00448 0.00226
Li2 0.00071 -0.00394 -0.00090
Li3 0.00177 0.00379 0.00216
Li4 -0.00092 0.00128 -0.00111
Li5 0.00136 -0.00374 0.00229
Li6 0.00813 0.02340 -0.00548
Li7 -0.02081 0.02504 0.01078
Li8 0.00097 -0.00016 -0.00178
O1 0.00020 0.00056 -0.00192
O2 -0.00239 0.00297 -0.00108
O3 0.00454 0.00155 0.00186
F1 0.00018 0.00090 0.00056
F2 -0.00092 -0.00291 0.00052
F3 -0.00125 0.00175 0.00208
F4 0.00029 0.00150 0.00041
F5 -0.00109 0.00000 -0.00062
F6 -0.00042 0.00750 0.00727
F7 -0.00065 -0.00038 -0.00091
F8 -0.00041 0.00246 -0.00009
F9 -0.00001 0.00164 0.00176
F10 0.00040 -0.00173 -0.00197
F11 0.00062 -0.00004 0.00142
F12 0.00026 -0.00176 0.00106
F13 -0.00037 -0.00082 -0.00059
F14 -0.00111 0.00179 -0.00384
F15 0.00120 0.00298 -0.00186
F16 -0.00064 0.00059 0.00200
F17 -0.00077 -0.00034 0.00139
F18 0.00078 0.00267 -0.00036
F19 -0.00434 0.00152 -0.00021
F20 -0.00088 0.00011 -0.00191
F21 0.01066 -0.08929 -0.00309
F22 0.00176 -0.00567 0.00005
F23 0.00138 -0.00275 0.00042
F24 0.00142 0.00723 -0.00436
F25 -0.00133 0.00085 -0.00022
F26 -0.00054 -0.00261 -0.00113
F27 0.00032 0.00018 -0.00127
F28 -0.00071 0.00168 0.00008
F29 -0.00005 0.00116 0.00083
F30 0.00422 0.00251 0.00405
F31 0.00091 0.00056 -0.00024
F32 -0.00377 0.00384 0.00247
F33 -0.00049 0.00049 -0.00073
F34 0.00102 0.00218 0.00049
F35 0.00065 0.00026 0.00125
F36 -0.00033 -0.00070 -0.00086
Na1 -0.00013 -0.00009 0.00082
Na2 -0.00585 0.00739 -0.00900
Na3 0.00679 0.01890 0.00357
Na4 -0.00121 -0.00064 0.00144
Na5 0.00076 -0.00075 0.00051
Na6 0.00067 0.00060 -0.00105
Na7 0.00088 -0.00099 0.00089
Si1 -0.00208 -0.00156 -0.00312
Si2 -0.00540 -0.00193 -0.01036
Si3 0.00467 -0.00826 -0.00149
Si4 0.00139 0.00601 0.00082
Si5 -0.00011 -0.00067 0.00652
Si6 -0.00361 -0.00699 0.00237
K1 0.00074 -0.00244 -0.00042
K2 -0.00035 0.00015 -0.00150
K3 0.00066 -0.00117 -0.00091

F21 moved by 0.00222 -0.01484 0.00000; energy -51448.477869
Li1 0.00020 0.00083 -0.00015
Li2 0.00251 0.00310 -0.00114
Li3 -0.00208 -0.00098 0.00323
Li4 -0.00068 -0.00010 0.00104
Li5 -0.00358 0.00190 -0.00178
Li6 -0.01010 -0.02592 0.00731
Li7 0.02142 -0.02633 -0.01166
Li8 0.00167 -0.00050 0.00067
O1 0.00189 0.00079 0.00127
O2 -0.00012 -0.00324 -0.00131
O3 0.00185 -0.00041 -0.00267
F1 -0.00004 0.00050 -0.00044
F2 0.00005 0.00342 0.00021
F3 0.00188 -0.00323 -0.00226
F4 -0.00114 -0.00307 0.00143
F5 -0.00190 -0.00070 0.00268
F6 -0.00152 -0.00984 -0.00751
F7 -0.00065 0.00095 0.00160
F8 -0.00074 -0.00026 -0.00019
F9 0.00041 -0.00200 0.00022
F10 -0.00285 0.00012 0.00174
F11 0.00119 -0.00126 -0.00091
F12 -0.00097 0.00132 -0.00440
F13 0.00008 -0.00024 0.00118
F14 0.00250 -0.00175 0.00386
F15 0.00169 -0.00247 -0.00157
F16 -0.00031 -0.00162 -0.00306
F17 -0.00121 0.00020 -0.00077
F18 -0.00117 -0.00148 -0.00130
F19 0.00474 -0.00027 0.00064
F20 0.00097 0.00014 0.00148
F21 -0.01256 0.09023 0.00320
F22 0.00011 0.00236 0.00057
F23 -0.00215 0.00280 -0.00147
F24 -0.00070 -0.00771 0.00321
F25 0.00060 0.00012 -0.00306
F26 0.00038 0.00164 -0.00114
F27 0.00071 -0.00016 0.00086
F28 0.00031 -0.00124 0.00039
F29 -0.00029 -0.00059 0.00091
F30 -0.00458 -0.00490 -0.00393
F31 0.00095 -0.00114 -0.00028
F32 0.00308 -0.00470 -0.00278
F33 0.00041 -0.00199 0.00018
F34 -0.00076 -0.00335 0.00000
F35 0.00065 0.00001 -0.00004
F36 -0.00015 0.00068 -0.00021
Na1 -0.00057 0.00059 -0.00060
Na2 0.00638 -0.00929 0.00791
Na3 -0.00324 -0.01690 -0.00193
Na4 0.00011 0.00131 -0.00201
Na5 0.00092 -0.00053 -0.00115
Na6 0.00101 -0.00007 0.00036
Na7 0.00067 0.00237 -0.00012
Si1 -0.00035 0.00154 0.00189
Si2 0.00425 0.00842 0.01105
Si3 -0.00166 0.00843 0.00647
Si4 0.00058 -0.00247 -0.00453
Si5 -0.00417 0.00224 -0.00485
Si6 -0.00334 0.00491 0.00215
K1 0.00007 0.00289 -0.00071
K2 -0.00086 -0.00155 0.00046
K3 0.00015 -0.00145 0.00179

F21 moved by -0.00009 -0.00710 0.01321; energy -51448.478012
Li1 0.00069 0.00286 0.00074
Li2 0.00230 0.00167 0.00032
Li3 -0.00016 -0.00051 0.00584
Li4 -0.00085 -0.00034 0.00175
Li5 -0.00351 0.00170 0.00010
Li6 -0.01213 -0.02039 0.01673
Li7 -0.00412 -0.00368 0.01175
Li8 0.00111 -0.00146 -0.00103
O1 0.00189 -0.00045 0.00120
O2 -0.00102 -0.00128 -0.00160
O3 0.00399 0.00164 -0.00018
F1 0.00043 0.00106 0.00096
F2 -0.00745 0.00008 0.00452
F3 -0.00031 0.00054 -0.00078
F4 -0.00109 -0.00239 0.00085
F5 -0.00229 -0.00154 0.00373
F6 -0.00145 -0.00003 -0.00292
F7 -0.00028 -0.00044 0.00248
F8 -0.00086 0.00034 -0.00097
F9 0.00014 -0.00039 0.00143
F10 -0.00279 -0.00169 -0.00040
F11 0.00088 -0.00024 0.00032
F12 0.00046 0.00398 -0.00044
F13 -0.00007 -0.00167 0.00205
F14 0.00259 -0.00287 0.00373
F15 0.00170 -0.00053 -0.00244
F16 -0.00076 0.00032 -0.00040
F17 -0.00103 0.00054 0.00068
F18 -0.00035 0.00046 -0.00117
F19 0.00212 0.00021 -0.00271
F20 0.00128 -0.00105 0.00162
F21 0.00862 0.04180 -0.05908
F22 -0.00579 -0.00124 0.00093
F23 0.00168 0.00272 -0.00163
F24 -0.00013 -0.00833 0.00051
F25 -0.00029 0.00093 -0.00192
F26 -0.00035 0.00061 -0.00272
F27 0.00089 -0.00074 0.00181
F28 0.00025 -0.00066 0.00027
F29 -0.00004 -0.00008 0.00140
F30 0.00025 -0.00023 -0.00286
F31 0.00104 -0.00062 0.00050
F32 0.00059 -0.00150 -0.00259
F33 0.00035 -0.00211 0.00081
F34 0.00014 -0.00071 -0.00037
F35 0.00045 0.00069 0.00171
F36 -0.00121 0.00045 0.00113
Na1 -0.00053 0.00096 -0.00142
Na2 0.01443 -0.01000 0.02561
Na3 -0.00005 -0.00562 0.00547
Na4 0.00014 0.00186 -0.00253
Na5 0.00065 0.00008 -0.00235
Na6 0.00057 -0.00034 -0.00157
Na7 0.00076 0.00186 0.00071
Si1 -0.00174 -0.00119 -0.00271
Si2 -0.00132 -0.00170 0.00371
Si3 0.00187 0.00091 0.00520
Si4 0.00557 0.00396 -0.00431
Si5 -0.00424 0.00489 -0.00694
Si6 -0.00343 0.00158 0.00266
K1 0.00046 0.00145 -0.00037
K2 0.00056 -0.00169 -0.00375
K3 0.00067 -0.00235 -0.00104

F21 moved by 0.00009 0.00710 -0.01321; energy -51448.478010
Li1 0.00201 0.00246 0.00139
Li2 0.00091 -0.00251 -0.00234
Li3 -0.00017 0.00329 -0.00045
Li4 -0.00076 0.00153 -0.00182
Li5 0.00129 -0.00354 0.00044
Li6 0.01012 0.01761 -0.01514
Li7 0.00285 0.00328 -0.01149
Li8 0.00153 0.00078 -0.00007
O1 0.00019 0.00181 -0.00184
O2 -0.00148 0.00099 -0.00080
O3 0.00241 -0.00051 -0.00062
F1 -0.00029 0.00034 -0.00082
F2 0.00674 0.00041 -0.00388
F3 0.00095 -0.00203 0.00057
F4 0.00024 0.00080 0.00098
F5 -0.00070 0.00083 -0.00166
F6 -0.00052 -0.00206 0.00289
F7 -0.00102 0.00101 -0.00180
F8 -0.00030 0.00186 0.00069
F9 0.00027 0.00003 0.00053
F10 0.00033 0.00010 0.00020
F11 0.00092 -0.00106 0.00020
F12 -0.00117 -0.00449 -0.00291
F13 -0.00022 0.00062 -0.00147
F14 -0.00121 0.00293 -0.00371
F15 0.00119 0.00103 -0.00099
F16 -0.00018 -0.00134 -0.00062
F17 -0.00094 -0.00068 -0.00007
F18 -0.00005 0.00071 -0.00050
F19 -0.00177 0.00104 0.00311
F20 -0.00117 0.00128 -0.00204
F21 -0.00644 -0.04071 0.06041
F22 0.00754 -0.00208 -0.00031
F23 -0.00244 -0.00263 0.00056
F24 0.00087 0.00783 -0.00173
F25 -0.00043 0.00004 -0.00138
F26 0.00020 -0.00158 0.00046
F27 0.00013 0.00076 -0.00222
F28 -0.00065 0.00109 0.00019
F29 -0.00029 0.00066 0.00035
F30 -0.00050 -0.00210 0.00303
F31 0.00083 0.00003 -0.00103
F32 -0.00119 0.00057 0.00225
F33 -0.00043 0.00062 -0.00136
F34 0.00014 -0.00043 0.00087
F35 0.00085 -0.00041 -0.00048
F36 0.00074 -0.00048 -0.00222
Na1 -0.00017 -0.00045 0.00165
Na2 -0.01532 0.00866 -0.02839
Na3 0.00277 0.00611 -0.00422
Na4 -0.00124 -0.00117 0.00197
Na5 0.00102 -0.00138 0.00169
Na6 0.00111 0.00088 0.00088
Na7 0.00079 -0.00048 0.00004
Si1 -0.00070 0.00116 0.00145
Si2 0.00009 0.00820 -0.00316
Si3 0.00109 -0.00067 -0.00016
Si4 -0.00365 -0.00047 0.00059
Si5 -0.00002 -0.00335 0.00859
Si6 -0.00352 -0.00363 0.00188
K1 0.00035 -0.00102 -0.00077
K2 -0.00175 0.00026 0.00267
K3 0.00014 -0.00025 0.00193

F22 moved by 0.01500 0.00001 0.00001; energy -51448.477782
Li1 0.02549 0.00262 0.00054
Li2 0.00224 0.00116 -0.00055
Li3 0.01553 -0.00329 0.00491
Li4 0.00126 -0.00100 -0.00311
Li5 -0.00477 -0.00262 0.00034
Li6 0.03062 -0.01096 -0.01085
Li7 -0.00511 0.00078 -0.00048
Li8 0.00112 0.00277 0.00183
O1 -0.00022 -0.00013 0.00025
O2 -0.00233 -0.00027 -0.00105
O3 0.00178 -0.00019 -0.00176
F1 0.00119 0.00090 0.00013
F2 0.00076 0.00043 0.00051
F3 0.00001 0.00051 -0.00013
F4 -0.00201 -0.00085 0.00104
F5 -0.00159 -0.00092 0.00213
F6 0.00021 -0.00135 -0.00021
F7 -0.00104 0.00024 0.00043
F8 -0.00076 0.00101 -0.00001
F9 -0.00008 -0.00040 0.00107
F10 -0.00104 -0.00120 0.00097
F11 0.00076 -0.00037 0.00071
F12 -0.00032 -0.00031 -0.00230
F13 -0.00010 -0.00045 0.00027
F14 0.00051 0.00009 0.00002
F15 0.00143 0.00030 -0.00184
F16 -0.00052 -0.00022 -0.00005
F17 -0.00082 -0.00040 -0.00020
F18 -0.00029 -0.00073 -0.00075
F19 0.00779 0.00543 0.00486
F20 0.00414 0.00311 -0.00267
F21 0.00981 0.00251 -0.00629
F22 -0.10342 0.01952 0.01149
F23 0.01634 -0.01187 -0.00033
F24 0.00443 -0.00490 -0.00088
F25 -0.00185 -0.00030 -0.00164
F26 -0.00056 -0.00179 0.00264
F27 -0.00089 -0.00011 -0.00039
F28 -0.00036 0.00065 0.00030
F29 -0.00011 0.00024 0.00048
F30 -0.00080 -0.00299 -0.00304
F31 0.00046 -0.00045 -0.00036
F32 -0.00230 0.00073 -0.00030
F33 -0.00046 -0.00119 0.00006
F34 0.00006 -0.00108 0.00002
F35 0.00096 -0.00105 -0.00189
F36 -0.00024 0.00001 -0.00010
Na1 -0.00013 -0.00070 0.00081
Na2 0.00124 -0.00184 0.00201
Na3 -0.00190 -0.00043 -0.00007
Na4 -0.00023 0.00277 -0.00183
Na5 -0.00048 -0.00067 0.00047
Na6 0.00128 0.00036 -0.00013
Na7 0.00124 0.00103 0.00033
Si1 -0.00155 0.00106 0.00148
Si2 -0.00073 0.00464 0.00274
Si3 0.00399 -0.00063 0.00210
Si4 0.00040 0.00282 -0.00451
Si5 0.00010 0.00177 0.00007
Si6 -0.00176 -0.00028 0.00192
K1 -0.00015 0.00009 -0.00075
K2 0.00377 0.00002 0.00119
K3 -0.00014 -0.00154 0.00037

F22 moved by -0.01500 -0.00001 -0.00001; energy -51448.477747
Li1 -0.02612 0.00201 0.00211
Li2 0.00098 -0.00200 -0.00148
Li3 -0.01603 0.00653 0.00017
Li4 -0.00291 0.00217 0.00302
Li5 0.00257 0.00080 0.00018
Li6 -0.02912 0.00816 0.01058
Li7 0.00405 -0.00130 0.00056
Li8 0.00149 -0.00348 -0.00296
O1 0.00233 0.00149 -0.00090
O2 -0.00017 -0.00002 -0.00136
O3 0.00462 0.00132 0.00096
F1 -0.00105 0.00050 0.00000
F2 -0.00154 0.00010 0.00016
F3 0.00060 -0.00199 -0.00007
F4 0.00117 -0.00069 0.00080
F5 -0.00142 0.00022 -0.00006
F6 -0.00220 -0.00082 0.00011
F7 -0.00026 0.00034 0.00026
F8 -0.00039 0.00120 -0.00027
F9 0.00048 0.00003 0.00090
F10 -0.00140 -0.00039 -0.00120
F11 0.00106 -0.00094 -0.00020
F12 -0.00039 -0.00017 -0.00105
F13 -0.00018 -0.00059 0.00031
F14 0.00088 -0.00006 0.00003
F15 0.00145 0.00019 -0.00159
F16 -0.00042 -0.00081 -0.00099
F17 -0.00115 0.00026 0.00082
F18 -0.00010 0.00193 -0.00091
F19 -0.00749 -0.00428 -0.00451
F20 -0.00405 -0.00292 0.00229
F21 -0.01045 -0.00218 0.00620
F22 0.10678 -0.02145 -0.00961
F23 -0.01742 0.01227 -0.00070
F24 -0.00367 0.00445 -0.00034
F25 0.00113 0.00126 -0.00166
F26 0.00046 0.00082 -0.00487
F27 0.00191 0.00013 -0.00003
F28 -0.00003 -0.00022 0.00016
F29 -0.00022 0.00032 0.00127
F30 0.00046 0.00061 0.00322
F31 0.00141 -0.00013 -0.00017
F32 0.00167 -0.00171 -0.00003
F33 0.00038 -0.00031 -0.00061
F34 0.00021 -0.00008 0.00048
F35 0.00035 0.00133 0.00313
F36 -0.00022 -0.00004 -0.00097
Na1 -0.00059 0.00121 -0.00059
Na2 -0.00058 0.00002 -0.00294
Na3 0.00463 0.00091 0.00127
Na4 -0.00085 -0.00209 0.00127
Na5 0.00215 -0.00061 -0.00114
Na6 0.00040 0.00017 -0.00055
Na7 0.00030 0.00036 0.00042
Si1 -0.00089 -0.00108 -0.00273
Si2 -0.00045 0.00190 -0.00210
Si3 -0.00099 0.00089 0.00296
Si4 0.00148 0.00068 0.00079
Si5 -0.00438 -0.00022 0.00158
Si6 -0.00523 -0.00182 0.00263
K1 0.00096 0.00037 -0.00039
K2 -0.00498 -0.00140 -0.00216
K3 0.00095 -0.00107 0.00052

F22 moved by -0.00222 0.01484 0.00000; energy -51448.478012
Li1 0.00131 0.01468 0.00023
Li2 0.00263 -0.00366 -0.00212
Li3 -0.01045 0.02408 -0.00489
Li4 -0.00263 0.00161 -0.00383
Li5 -0.00078 -0.00149 0.00034
Li6 -0.01490 0.01574 0.00666
Li7 -0.00026 0.00182 -0.00027
Li8 0.00313 -0.00283 -0.00296
O1 0.00176 0.00133 -0.00258
O2 -0.00393 0.00518 -0.00141
O3 0.00398 0.00140 0.00189
F1 0.00006 0.00064 0.00074
F2 -0.00099 -0.00029 -0.00005
F3 0.00116 0.00099 0.00061
F4 0.00111 0.00814 0.00114
F5 -0.00166 -0.00085 -0.00025
F6 -0.00136 -0.00098 0.00115
F7 -0.00072 0.00057 -0.00054
F8 -0.00019 0.00292 0.00052
F9 0.00032 0.00213 0.00150
F10 -0.00144 -0.00064 -0.00187
F11 0.00086 -0.00035 0.00129
F12 -0.00075 -0.00071 -0.00057
F13 -0.00039 -0.00030 -0.00073
F14 0.00064 0.00017 -0.00097
F15 0.00211 0.00280 -0.00215
F16 -0.00083 0.00000 0.00086
F17 -0.00108 0.00019 0.00125
F18 -0.00002 0.00327 -0.00106
F19 0.00405 -0.00102 0.00221
F20 0.00122 -0.00098 -0.00129
F21 0.00031 -0.00389 -0.00052
F22 0.03681 -0.06586 0.00063
F23 -0.01460 0.00394 -0.00082
F24 -0.00389 0.00312 0.00007
F25 -0.00018 0.00386 -0.00073
F26 -0.00103 -0.00156 -0.00466
F27 -0.00006 0.00036 -0.00406
F28 0.00036 0.00186 -0.00008
F29 -0.00015 0.00025 0.00153
F30 -0.00242 0.00053 0.00606
F31 0.00086 0.00165 -0.00087
F32 0.00116 0.00908 -0.00102
F33 -0.00001 -0.00129 -0.00065
F34 -0.00013 0.00035 0.00106
F35 -0.00011 0.00028 0.00272
F36 -0.00021 -0.00003 -0.00142
Na1 -0.00112 -0.00092 0.00163
Na2 -0.00051 0.00035 0.00118
Na3 0.00157 -0.00056 0.00154
Na4 0.00119 -0.00344 0.00277
Na5 0.00096 0.00021 0.00015
Na6 0.00090 -0.00054 -0.00081
Na7 0.00103 -0.00058 0.00090
Si1 -0.00113 -0.00119 -0.00428
Si2 0.00140 0.00119 -0.00585
Si3 0.00052 -0.01244 0.00039
Si4 0.00176 0.00140 0.00256
Si5 -0.00159 0.00075 0.00613
Si6 -0.00435 -0.01238 0.00316
K1 0.00035 -0.00040 -0.00086
K2 -0.00012 0.00422 0.00140
K3 0.00037 -0.00181 -0.00011

F22 moved by 0.00222 -0.01484 0.00000; energy -51448.478074
Li1 0.00152 -0.00932 0.00187
Li2 0.00056 0.00282 0.00010
Li3 0.00899 -0.01953 0.00893
Li4 0.00103 -0.00045 0.00375
Li5 -0.00143 -0.00039 0.00018
Li6 0.01510 -0.01742 -0.00605
Li7 -0.00080 -0.00235 0.00031
Li8 -0.00047 0.00216 0.00183
O1 0.00034 0.00002 0.00193
O2 0.00143 -0.00545 -0.00098
O3 0.00241 -0.00028 -0.00270
F1 0.00008 0.00076 -0.00062
F2 0.00018 0.00081 0.00074
F3 -0.00051 -0.00249 -0.00080
F4 -0.00199 -0.00986 0.00069
F5 -0.00132 0.00015 0.00232
F6 -0.00061 -0.00118 -0.00123
F7 -0.00058 0.00001 0.00123
F8 -0.00098 -0.00073 -0.00081
F9 0.00009 -0.00248 0.00047
F10 -0.00102 -0.00096 0.00164
F11 0.00095 -0.00096 -0.00077
F12 0.00004 0.00024 -0.00278
F13 0.00010 -0.00075 0.00131
F14 0.00076 -0.00014 0.00102
F15 0.00079 -0.00229 -0.00128
F16 -0.00011 -0.00104 -0.00190
F17 -0.00089 -0.00034 -0.00063
F18 -0.00038 -0.00210 -0.00060
F19 -0.00367 0.00231 -0.00176
F20 -0.00111 0.00125 0.00085
F21 -0.00114 0.00417 0.00062
F22 -0.03485 0.06090 0.00196
F23 0.01366 -0.00386 -0.00023
F24 0.00471 -0.00352 -0.00130
F25 -0.00054 -0.00287 -0.00254
F26 0.00090 0.00056 0.00244
F27 0.00109 -0.00033 0.00366
F28 -0.00078 -0.00142 0.00055
F29 -0.00018 0.00032 0.00021
F30 0.00214 -0.00291 -0.00596
F31 0.00100 -0.00224 0.00036
F32 -0.00176 -0.00983 0.00063
F33 -0.00007 -0.00021 0.00010
F34 0.00040 -0.00151 -0.00057
F35 0.00141 -0.00002 -0.00150
F36 -0.00026 0.00000 0.00034
Na1 0.00043 0.00142 -0.00141
Na2 0.00114 -0.00216 -0.00211
Na3 0.00116 0.00110 -0.00034
Na4 -0.00232 0.00413 -0.00337
Na5 0.00071 -0.00150 -0.00079
Na6 0.00078 0.00107 0.00011
Na7 0.00052 0.00197 -0.00013
Si1 -0.00129 0.00119 0.00304
Si2 -0.00263 0.00534 0.00650
Si3 0.00241 0.01258 0.00459
Si4 0.00016 0.00212 -0.00627
Si5 -0.00271 0.00079 -0.00449
Si6 -0.00256 0.01036 0.00136
K1 0.00047 0.00085 -0.00027
K2 -0.00105 -0.00562 -0.00237
K3 0.00044 -0.00080 0.00098

F22 moved by -0.00009 -0.00710 0.01321; energy -51448.478153
Li1 -0.00302 -0.00381 0.01183
Li2 0.00131 0.00027 0.00010
Li3 0.00652 -0.01379 0.01894
Li4 -0.00261 -0.00342 -0.00191
Li5 -0.00110 -0.00080 0.00210
Li6 -0.00544 -0.00402 0.01292
Li7 -0.00041 -0.00171 -0.00021
Li8 0.00154 -0.00071 0.00130
O1 -0.00082 -0.00246 0.00396
O2 0.00030 -0.00279 -0.00195
O3 0.00373 0.00215 0.00155
F1 0.00052 0.00151 0.00084
F2 0.00075 0.00015 0.00181
F3 -0.00024 -0.00084 -0.00180
F4 -0.00083 -0.00439 -0.00054
F5 -0.00101 -0.00127 0.00329
F6 -0.00137 -0.00003 0.00040
F7 -0.00040 -0.00116 0.00187
F8 -0.00072 0.00028 -0.00064
F9 0.00023 -0.00106 0.00045
F10 -0.00054 -0.00220 0.00108
F11 0.00085 0.00031 0.00124
F12 -0.00068 0.00040 -0.00056
F13 0.00036 -0.00162 0.00210
F14 0.00100 -0.00090 0.00190
F15 0.00092 -0.00119 -0.00190
F16 -0.00098 0.00079 0.00129
F17 -0.00108 0.00083 0.00034
F18 -0.00030 -0.00052 -0.00112
F19 0.00240 0.00364 -0.00206
F20 -0.00269 -0.00088 -0.00050
F21 -0.00673 0.00086 0.00084
F22 0.00163 0.02687 -0.04697
F23 0.00430 -0.00086 -0.00540
F24 0.00216 -0.00111 -0.00323
F25 -0.00010 0.00058 -0.00347
F26 0.00500 -0.00454 0.00951
F27 0.00162 -0.00246 0.00597
F28 -0.00031 -0.00069 -0.00015
F29 -0.00015 0.00046 0.00171
F30 -0.00267 0.00300 0.00401
F31 0.00089 -0.00147 -0.00055
F32 -0.00145 -0.00857 -0.00197
F33 -0.00013 -0.00133 0.00181
F34 -0.00009 0.00046 0.00050
F35 -0.00079 0.00212 0.00224
F36 -0.00019 -0.00020 0.00196
Na1 0.00059 0.00244 -0.00124
Na2 0.00238 0.00045 -0.00503
Na3 0.00171 0.00152 0.00119
Na4 -0.00240 0.00448 -0.00138
Na5 0.00104 -0.00057 -0.00167
Na6 0.00092 0.00038 -0.00100
Na7 0.00069 0.00173 -0.00052
Si1 -0.00099 -0.00349 -0.00410
Si2 0.00185 -0.00103 -0.00451
Si3 0.00198 0.00639 0.00833
Si4 -0.00209 0.00820 -0.01119
Si5 -0.00296 0.00477 -0.00930
Si6 -0.00356 0.00389 0.00344
K1 0.00035 0.00023 -0.00127
K2 0.00093 -0.00141 0.00544
K3 0.00028 -0.00174 -0.00010

F22 moved by 0.00009 0.00710 -0.01321; energy -51448.478113
Li1 0.00562 0.00913 -0.00975
Li2 0.00189 -0.00113 -0.00215
Li3 -0.00798 0.01842 -0.01464
Li4 0.00101 0.00464 0.00180
Li5 -0.00110 -0.00107 -0.00156
Li6 0.00456 0.00258 -0.01164
Li7 -0.00064 0.00118 0.00023
Li8 0.00109 0.00004 -0.00239
O1 0.00293 0.00383 -0.00460
O2 -0.00281 0.00253 -0.00045
O3 0.00267 -0.00102 -0.00235
F1 -0.00038 -0.00010 -0.00072
F2 -0.00158 0.00036 -0.00112
F3 0.00088 -0.00066 0.00160
F4 -0.00001 0.00284 0.00236
F5 -0.00197 0.00057 -0.00122
F6 -0.00060 -0.00212 -0.00046
F7 -0.00088 0.00172 -0.00118
F8 -0.00044 0.00192 0.00037
F9 0.00017 0.00070 0.00150
F10 -0.00194 0.00063 -0.00130
F11 0.00096 -0.00162 -0.00072
F12 -0.00003 -0.00088 -0.00278
F13 -0.00065 0.00058 -0.00151
F14 0.00041 0.00094 -0.00184
F15 0.00198 0.00170 -0.00153
F16 0.00003 -0.00181 -0.00232
F17 -0.00090 -0.00097 0.00027
F18 -0.00010 0.00169 -0.00055
F19 -0.00199 -0.00238 0.00253
F20 0.00276 0.00112 0.00004
F21 0.00603 -0.00060 -0.00074
F22 0.00132 -0.03228 0.04836
F23 -0.00493 0.00087 0.00441
F24 -0.00141 0.00075 0.00200
F25 -0.00062 0.00038 0.00017
F26 -0.00528 0.00365 -0.01201
F27 -0.00058 0.00245 -0.00630
F28 -0.00009 0.00113 0.00061
F29 -0.00018 0.00011 0.00004
F30 0.00238 -0.00542 -0.00386
F31 0.00098 0.00088 0.00001
F32 0.00084 0.00775 0.00166
F33 0.00006 -0.00015 -0.00235
F34 0.00036 -0.00162 0.00001
F35 0.00209 -0.00184 -0.00102
F36 -0.00029 0.00017 -0.00307
Na1 -0.00128 -0.00192 0.00147
Na2 -0.00179 -0.00227 0.00414
Na3 0.00101 -0.00100 -0.00002
Na4 0.00127 -0.00378 0.00084
Na5 0.00064 -0.00073 0.00102
Na6 0.00076 0.00016 0.00033
Na7 0.00087 -0.00036 0.00127
Si1 -0.00143 0.00347 0.00286
Si2 -0.00306 0.00756 0.00512
Si3 0.00099 -0.00620 -0.00334
Si4 0.00409 -0.00476 0.00753
Si5 -0.00139 -0.00322 0.01089
Si6 -0.00339 -0.00597 0.00110
K1 0.00046 0.00021 0.00012
K2 -0.00201 0.00018 -0.00617
K3 0.00053 -0.00087 0.00099

F23 moved by 0.01500 0.00001 0.00001; energy -51448.477912
Li1 0.01494 -0.00267 0.00091
Li2 0.00123 -0.00056 -0.00094
Li3 0.03731 -0.00003 -0.01232
Li4 -0.00016 0.00164 0.00071
Li5 -0.00083 -0.00175 0.00003
Li6 -0.00467 -0.00097 0.00196
Li7 0.00016 -0.00333 -0.00331
Li8 0.01218 0.00355 0.00355
O1 0.00108 0.00106 -0.00082
O2 -0.00263 0.00137 -0.00135
O3 0.00294 0.00064 -0.00030
F1 -0.00071 0.00054 -0.00115
F2 -0.00172 0.00000 0.00089
F3 0.00442 -0.00214 0.00028
F4 -0.00089 -0.00140 0.00090
F5 -0.00092 -0.00027 0.00101
F6 -0.00058 -0.00056 0.00034
F7 -0.00040 0.00025 0.00044
F8 -0.00117 0.00057 0.00010
F9 0.00112 0.00042 0.00100
F10 -0.00387 -0.00039 0.00007
F11 0.00066 -0.00087 -0.00010
F12 -0.00005 -0.00003 -0.00151
F13 -0.00045 -0.00051 0.00018
F14 0.00129 -0.00010 0.00041
F15 0.00255 0.00077 -0.00175
F16 -0.00027 -0.00036 -0.00024
F17 -0.00198 -0.00001 -0.00029
F18 -0.00311 -0.00517 -0.00072
F19 -0.00311 0.00118 0.00058
F20 -0.00195 0.00179 -0.00071
F21 0.00726 0.00305 0.00395
F22 0.01796 -0.01359 -0.00066
F23 -0.08546 0.01712 0.00740
F24 0.00138 0.00025 -0.00068
F25 0.00304 0.00565 0.00029
F26 -0.00096 -0.00038 -0.00466
F27 0.00071 -0.00026 0.00025
F28 -0.00025 -0.00035 0.00028
F29 -0.00062 0.00024 0.00104
F30 0.00074 -0.00141 -0.00048
F31 0.00023 -0.00072 -0.00051
F32 0.00389 0.00364 -0.00025
F33 0.00022 -0.00079 -0.00011
F34 0.00033 -0.00050 0.00019
F35 -0.00209 0.00076 0.00318
F36 -0.00064 -0.00010 -0.00107
Na1 0.00006 0.00040 0.00019
Na2 -0.00144 -0.00081 -0.00056
Na3 0.01084 -0.00290 0.00273
Na4 -0.00102 0.00057 -0.00048
Na5 0.00131 -0.00121 0.00070
Na6 0.00113 -0.00002 -0.00070
Na7 0.00118 0.00028 0.00076
Si1 0.00174 -0.00058 -0.00003
Si2 -0.00182 0.00296 0.00016
Si3 -0.00554 -0.00570 0.00180
Si4 0.00444 0.00046 0.00021
Si5 -0.00371 0.00083 0.00037
Si6 0.00039 0.00206 0.00141
K1 0.00017 0.00031 -0.00062
K2 -0.00395 -0.00080 -0.00267
K3 0.00000 -0.00104 0.00071

F23 moved by -0.01500 -0.00001 -0.00001; energy -51448.477934
Li1 -0.01228 0.00780 0.00122
Li2 0.00197 -0.00028 -0.00110
Li3 -0.03466 0.00283 0.01563
Li4 -0.00142 -0.00044 -0.00078
Li5 -0.00139 -0.00011 0.00050
Li6 0.00387 -0.00042 -0.00081
Li7 -0.00126 0.00281 0.00335
Li8 -0.00971 -0.00445 -0.00490
O1 0.00101 0.00030 0.00017
O2 0.00011 -0.00164 -0.00105
O3 0.00344 0.00047 -0.00053
F1 0.00087 0.00087 0.00129
F2 0.00092 0.00053 -0.00021
F3 -0.00380 0.00068 -0.00047
F4 0.00003 -0.00019 0.00094
F5 -0.00207 -0.00043 0.00106
F6 -0.00139 -0.00161 -0.00042
F7 -0.00090 0.00032 0.00025
F8 0.00000 0.00162 -0.00038
F9 -0.00072 -0.00076 0.00097
F10 0.00141 -0.00121 -0.00021
F11 0.00115 -0.00043 0.00062
F12 -0.00066 -0.00045 -0.00184
F13 0.00017 -0.00054 0.00041
F14 0.00011 0.00014 -0.00037
F15 0.00035 -0.00024 -0.00169
F16 -0.00068 -0.00067 -0.00079
F17 0.00001 -0.00014 0.00089
F18 0.00274 0.00627 -0.00095
F19 0.00348 0.00013 -0.00011
F20 0.00207 -0.00152 0.00027
F21 -0.00811 -0.00281 -0.00399
F22 -0.01581 0.00994 0.00130
F23 0.08258 -0.01707 -0.00552
F24 -0.00061 -0.00065 -0.00053
F25 -0.00375 -0.00461 -0.00353
F26 0.00077 -0.00058 0.00237
F27 0.00031 0.00028 -0.00066
F28 -0.00015 0.00079 0.00018
F29 0.00030 0.00032 0.00070
F30 -0.00104 -0.00101 0.00060
F31 0.00163 0.00013 -0.00001
F32 -0.00448 -0.00449 -0.00009
F33 -0.00030 -0.00070 -0.00043
F34 -0.00006 -0.00067 0.00031
F35 0.00337 -0.00050 -0.00204
F36 0.00016 0.00007 -0.00002
Na1 -0.00076 0.00009 0.00003
Na2 0.00207 -0.00101 -0.00034
Na3 -0.00900 0.00406 -0.00205
Na4 -0.00009 0.00011 -0.00008
Na5 0.00035 -0.00008 -0.00135
Na6 0.00056 0.00055 0.00001
Na7 0.00038 0.00111 0.00000
Si1 -0.00420 0.00059 -0.00116
Si2 0.00061 0.00360 0.00050
Si3 0.00855 0.00582 0.00321
Si4 -0.00248 0.00298 -0.00394
Si5 -0.00058 0.00072 0.00127
Si6 -0.00731 -0.00408 0.00311
K1 0.00063 0.00014 -0.00053
K2 0.00275 -0.00061 0.00157
K3 0.00080 -0.00158 0.00017

F23 moved by -0.00222 0.01484 0.00000; energy -51448.477749
Li1 -0.00743 0.02868 -0.00028
Li2 0.00130 -0.00241 -0.00094
Li3 -0.00433 0.01344 0.00406
Li4 0.00068 -0.00058 -0.00292
Li5 -0.00234 -0.00515 0.00047
Li6 0.00082 -0.00151 -0.00067
Li7 -0.00366 -0.00022 -0.00423
Li8 0.00362 0.02956 0.02072
O1 0.00177 0.00019 -0.00128
O2 0.00060 0.00290 -0.00199
O3 0.00376 0.00046 0.00076
F1 -0.00004 -0.00020 0.00039
F2 -0.00063 -0.00117 0.00116
F3 -0.00060 -0.00048 0.00013
F4 -0.00033 0.00251 0.00062
F5 -0.00112 -0.00016 0.00011
F6 0.00001 -0.00038 0.00114
F7 -0.00065 0.00075 0.00021
F8 -0.00068 0.00342 -0.00174
F9 0.00078 0.00154 0.00181
F10 0.00035 -0.00262 -0.00716
F11 0.00053 -0.00017 0.00184
F12 -0.00038 -0.00038 -0.00081
F13 -0.00050 -0.00042 -0.00118
F14 0.00041 0.00001 -0.00077
F15 0.00172 0.00126 -0.00228
F16 -0.00052 -0.00043 -0.00003
F17 -0.00112 -0.00109 0.00416
F18 -0.00023 0.02037 -0.00021
F19 0.00041 0.01056 0.00609
F20 0.00163 0.00588 -0.00412
F21 0.00065 -0.00272 0.00116
F22 -0.01343 0.00219 0.00057
F23 0.02864 -0.10382 -0.02078
F24 0.00113 0.00168 -0.00040
F25 0.00350 0.00257 -0.00006
F26 0.00002 -0.00274 0.00172
F27 -0.00006 0.00056 -0.00146
F28 -0.00213 0.00459 0.00034
F29 -0.00011 0.00049 0.00042
F30 -0.00073 -0.00037 0.00142
F31 0.00164 0.00234 0.00102
F32 0.00132 -0.00160 -0.00148
F33 -0.00002 -0.00084 -0.00085
F34 0.00037 0.00042 0.00013
F35 0.00148 -0.00301 -0.00115
F36 -0.00035 0.00025 0.00036
Na1 0.00018 -0.00181 0.00060
Na2 0.00062 0.00003 -0.00085
Na3 -0.00401 0.01013 -0.00102
Na4 -0.00081 -0.00139 0.00006
Na5 0.00034 -0.00036 0.00197
Na6 0.00053 -0.00047 -0.00188
Na7 0.00018 -0.00010 0.00188
Si1 -0.00215 0.00290 -0.00344
Si2 -0.00117 0.00162 -0.00245
Si3 -0.00190 -0.00345 0.00389
Si4 -0.00093 0.00722 -0.00055
Si5 -0.00188 0.00001 0.00355
Si6 -0.00646 -0.01739 0.00483
K1 0.00062 -0.00072 -0.00008
K2 0.00017 0.00147 0.00053
K3 0.00079 -0.00174 -0.00103

F23 moved by 0.00222 -0.01484 0.00000; energy -51448.477737
Li1 0.01131 -0.02684 0.00301
Li2 0.00190 0.00156 -0.00109
Li3 0.00379 -0.01064 0.00144
Li4 -0.00230 0.00177 0.00288
Li5 0.00017 0.00333 0.00005
Li6 -0.00162 0.00006 0.00181
Li7 0.00262 -0.00036 0.00428
Li8 -0.00064 -0.02904 -0.01998
O1 0.00032 0.00117 0.00065
O2 -0.00305 -0.00320 -0.00041
O3 0.00263 0.00065 -0.00158
F1 0.00018 0.00159 -0.00028
F2 -0.00017 0.00170 -0.00046
F3 0.00122 -0.00101 -0.00034
F4 -0.00051 -0.00409 0.00122
F5 -0.00187 -0.00054 0.00196
F6 -0.00200 -0.00178 -0.00123
F7 -0.00065 -0.00017 0.00049
F8 -0.00048 -0.00122 0.00143
F9 -0.00038 -0.00191 0.00016
F10 -0.00280 0.00100 0.00695
F11 0.00128 -0.00114 -0.00135
F12 -0.00033 -0.00009 -0.00254
F13 0.00022 -0.00063 0.00178
F14 0.00099 0.00002 0.00082
F15 0.00117 -0.00077 -0.00115
F16 -0.00043 -0.00060 -0.00101
F17 -0.00085 0.00093 -0.00352
F18 -0.00022 -0.01866 -0.00139
F19 -0.00005 -0.00952 -0.00579
F20 -0.00156 -0.00570 0.00376
F21 -0.00138 0.00305 -0.00108
F22 0.01543 -0.00552 0.00010
F23 -0.03016 0.10563 0.01748
F24 -0.00039 -0.00206 -0.00081
F25 -0.00420 -0.00163 -0.00322
F26 -0.00019 0.00180 -0.00398
F27 0.00110 -0.00054 0.00107
F28 0.00172 -0.00413 0.00012
F29 -0.00022 0.00008 0.00130
F30 0.00044 -0.00203 -0.00130
F31 0.00025 -0.00291 -0.00152
F32 -0.00195 0.00066 0.00114
F33 -0.00006 -0.00066 0.00031
F34 -0.00010 -0.00159 0.00037
F35 -0.00018 0.00328 0.00228
F36 -0.00012 -0.00027 -0.00143
Na1 -0.00089 0.00232 -0.00040
Na2 0.00001 -0.00185 -0.00009
Na3 0.00611 -0.00928 0.00189
Na4 -0.00030 0.00206 -0.00062
Na5 0.00134 -0.00095 -0.00263
Na6 0.00114 0.00101 0.00119
Na7 0.00136 0.00149 -0.00112
Si1 -0.00031 -0.00286 0.00225
Si2 -0.00004 0.00492 0.00312
Si3 0.00487 0.00372 0.00115
Si4 0.00286 -0.00375 -0.00323
Si5 -0.00242 0.00154 -0.00195
Si6 -0.00058 0.01524 -0.00025
K1 0.00020 0.00118 -0.00105
K2 -0.00137 -0.00289 -0.00158
K3 0.00003 -0.00086 0.00191

F23 moved by -0.00009 -0.00710 0.01321; energy -51448.478012
Li1 0.00573 -0.01431 0.01200
Li2 0.00175 0.00040 -0.00099
Li3 -0.01486 -0.00350 0.01942
Li4 -0.00072 -0.00099 0.00008
Li5 -0.00075 0.00086 0.00197
Li6 -0.00093 -0.00115 0.00199
Li7 -0.00193 -0.00404 -0.00016
Li8 0.00303 0.00554 0.01867
O1 -0.00176 -0.00072 0.00291
O2 -0.00187 -0.00178 -0.00216
O3 0.00487 0.00253 0.00222
F1 -0.00095 0.00131 0.00204
F2 0.00026 0.00180 0.00224
F3 0.00019 -0.00036 -0.00172
F4 -0.00046 -0.00207 0.00068
F5 -0.00219 -0.00120 0.00226
F6 -0.00086 -0.00059 0.00018
F7 -0.00093 0.00006 0.00126
F8 -0.00055 -0.00026 -0.00011
F9 0.00011 -0.00028 0.00033
F10 -0.00318 -0.00338 0.01375
F11 0.00056 0.00024 0.00156
F12 -0.00002 0.00076 -0.00139
F13 0.00055 -0.00136 0.00369
F14 0.00099 -0.00064 0.00131
F15 0.00123 -0.00056 -0.00198
F16 -0.00050 -0.00011 0.00018
F17 -0.00163 0.00243 0.00117
F18 0.00027 -0.00612 -0.00366
F19 0.00025 0.00213 -0.00292
F20 -0.00085 -0.00646 0.00108
F21 0.00232 0.00271 -0.00110
F22 0.00664 -0.00282 -0.00475
F23 -0.00266 0.03291 -0.06359
F24 -0.00008 -0.00088 -0.00133
F25 0.00087 0.00234 -0.00424
F26 -0.00190 0.00133 0.00172
F27 0.00105 -0.00094 0.00143
F28 0.00070 -0.00158 -0.00032
F29 -0.00041 -0.00091 0.00371
F30 -0.00020 -0.00049 0.00046
F31 0.00071 -0.00111 -0.00112
F32 -0.00290 -0.00262 -0.00190
F33 -0.00003 -0.00184 0.00074
F34 0.00024 -0.00102 0.00094
F35 0.00112 0.00321 0.01439
F36 -0.00053 0.00067 0.00111
Na1 -0.00078 0.00170 -0.00080
Na2 0.00056 -0.00151 -0.00121
Na3 0.00577 -0.00558 0.00831
Na4 -0.00031 0.00122 -0.00035
Na5 0.00182 0.00168 -0.00369
Na6 0.00070 -0.00070 -0.00047
Na7 0.00151 0.00299 -0.00106
Si1 0.00129 -0.00561 -0.01076
Si2 -0.00189 0.00185 -0.00206
Si3 0.00256 0.00188 0.00817
Si4 0.00412 -0.00143 -0.01451
Si5 -0.00108 0.00370 -0.00426
Si6 -0.00300 0.00514 0.00345
K1 0.00041 0.00105 -0.00161
K2 -0.00223 -0.00115 -0.00123
K3 0.00064 -0.00229 0.00008

F23 moved by 0.00009 0.00710 -0.01321; energy -51448.478025
Li1 -0.00264 0.01842 -0.00987
Li2 0.00146 -0.00125 -0.00105
Li3 0.01540 0.00615 -0.01430
Li4 -0.00088 0.00219 -0.00016
Li5 -0.00145 -0.00271 -0.00143
Li6 0.00014 -0.00028 -0.00086
Li7 0.00087 0.00352 0.00017
Li8 -0.00036 -0.00586 -0.01975
O1 0.00390 0.00208 -0.00358
O2 -0.00063 0.00150 -0.00022
O3 0.00154 -0.00139 -0.00301
F1 0.00107 0.00011 -0.00191
F2 -0.00108 -0.00130 -0.00157
F3 0.00045 -0.00113 0.00152
F4 -0.00038 0.00049 0.00116
F5 -0.00080 0.00050 -0.00019
F6 -0.00111 -0.00157 -0.00025
F7 -0.00037 0.00050 -0.00057
F8 -0.00061 0.00246 -0.00015
F9 0.00029 -0.00009 0.00163
F10 0.00076 0.00192 -0.01437
F11 0.00125 -0.00154 -0.00104
F12 -0.00069 -0.00124 -0.00195
F13 -0.00084 0.00031 -0.00314
F14 0.00041 0.00067 -0.00126
F15 0.00166 0.00106 -0.00144
F16 -0.00045 -0.00092 -0.00122
F17 -0.00034 -0.00255 -0.00058
F18 -0.00069 0.00726 0.00205
F19 0.00011 -0.00082 0.00338
F20 0.00093 0.00661 -0.00151
F21 -0.00307 -0.00242 0.00120
F22 -0.00493 -0.00045 0.00538
F23 0.00122 -0.03236 0.06306
F24 0.00084 0.00049 0.00012
F25 -0.00162 -0.00141 0.00093
F26 0.00177 -0.00232 -0.00400
F27 -0.00001 0.00095 -0.00184
F28 -0.00110 0.00201 0.00078
F29 0.00007 0.00148 -0.00194
F30 -0.00009 -0.00190 -0.00031
F31 0.00115 0.00051 0.00058
F32 0.00230 0.00170 0.00159
F33 -0.00005 0.00035 -0.00128
F34 0.00003 -0.00015 -0.00043
F35 0.00023 -0.00288 -0.01285
F36 0.00006 -0.00070 -0.00221
Na1 0.00007 -0.00118 0.00103
Na2 0.00006 -0.00031 0.00028
Na3 -0.00362 0.00642 -0.00732
Na4 -0.00080 -0.00055 -0.00020
Na5 -0.00013 -0.00295 0.00302
Na6 0.00097 0.00123 -0.00020
Na7 0.00003 -0.00162 0.00181
Si1 -0.00368 0.00551 0.00947
Si2 0.00066 0.00468 0.00268
Si3 0.00043 -0.00163 -0.00318
Si4 -0.00224 0.00500 0.01090
Si5 -0.00325 -0.00215 0.00591
Si6 -0.00394 -0.00716 0.00106
K1 0.00041 -0.00061 0.00046
K2 0.00101 -0.00027 0.00019
K3 0.00018 -0.00032 0.00082

F24 moved by 0.01500 0.00001 0.00001; energy -51448.477744
Li1 -0.00301 0.00060 0.00120
Li2 0.01968 0.01180 0.00716
Li3 -0.00125 0.00183 0.00225
Li4 -0.00393 0.00105 0.00013
Li5 0.03770 -0.00220 0.00240
Li6 0.01365 -0.00656 0.00297
Li7 -0.00005 -0.00324 0.00306
Li8 0.00096 -0.00074 -0.00060
O1 0.00151 0.00084 -0.00054
O2 -0.00228 0.00384 -0.00164
O3 0.00384 0.00107 0.00086
F1 0.00014 0.00089 0.00015
F2 -0.00009 0.00064 0.00010
F3 0.00002 -0.00104 0.00006
F4 0.01614 0.01033 0.00164
F5 -0.00251 -0.00061 0.00065
F6 -0.00530 -0.00078 -0.00622
F7 -0.00077 0.00022 -0.00038
F8 0.00140 0.00219 0.00056
F9 -0.00150 -0.00050 0.00079
F10 -0.00099 -0.00060 0.00005
F11 0.00152 -0.00080 -0.00011
F12 -0.00141 -0.00002 -0.00156
F13 0.00030 -0.00074 0.00099
F14 0.00047 -0.00010 -0.00023
F15 -0.00030 -0.00188 -0.00132
F16 -0.00099 -0.00093 -0.00103
F17 -0.00072 0.00009 0.00031
F18 0.00081 0.00057 -0.00096
F19 0.00714 0.00326 -0.00325
F20 0.00824 0.00369 0.00584
F21 -0.00318 0.00078 -0.00020
F22 0.00496 -0.00539 0.00037
F23 0.00063 0.00097 -0.00054
F24 -0.10882 -0.01503 -0.00312
F25 -0.00053 0.00070 -0.00203
F26 0.00071 -0.00053 -0.00100
F27 0.00124 -0.00024 -0.00135
F28 0.00723 -0.00268 -0.00061
F29 0.00016 0.00040 0.00111
F30 0.00015 -0.00201 0.00635
F31 0.00267 0.00091 -0.00110
F32 -0.00095 -0.00053 -0.00004
F33 -0.00020 -0.00074 -0.00040
F34 -0.00125 -0.00072 0.00206
F35 0.00098 0.00066 0.00099
F36 0.00018 -0.00013 -0.00056
Na1 -0.00293 0.00110 -0.00084
Na2 0.00067 -0.00044 -0.00070
Na3 0.00144 0.00007 0.00066
Na4 0.01237 0.00549 -0.01519
Na5 0.00108 -0.00137 -0.00193
Na6 0.00082 0.00004 -0.00014
Na7 0.00065 0.00018 -0.00013
Si1 -0.00263 -0.00061 -0.00111
Si2 0.00611 0.00330 -0.00297
Si3 0.00605 -0.00005 0.00276
Si4 -0.00061 0.00166 -0.00241
Si5 -0.00161 0.00117 0.00243
Si6 -0.01431 -0.00921 0.00502
K1 0.00035 0.00115 0.00061
K2 -0.00045 0.00008 0.00031
K3 0.00050 -0.00107 0.00041

F24 moved by -0.01500 -0.00001 -0.00001; energy -51448.477751
Li1 0.00570 0.00469 0.00089
Li2 -0.01660 -0.01337 -0.00968
Li3 0.00092 0.00093 0.00314
Li4 0.00231 0.00014 -0.00017
Li5 -0.03547 0.00010 -0.00168
Li6 -0.01474 0.00586 -0.00212
Li7 -0.00095 0.00269 -0.00299
Li8 0.00168 0.00005 -0.00051
O1 0.00061 0.00053 -0.00011
O2 -0.00016 -0.00413 -0.00076
O3 0.00257 0.00005 -0.00166
F1 0.00000 0.00051 -0.00003
F2 -0.00073 -0.00012 0.00058
F3 0.00061 -0.00044 -0.00026
F4 -0.01742 -0.01218 0.00014
F5 -0.00047 -0.00010 0.00140
F6 0.00327 -0.00139 0.00622
F7 -0.00052 0.00035 0.00107
F8 -0.00256 -0.00002 -0.00086
F9 0.00191 0.00020 0.00117
F10 -0.00147 -0.00098 -0.00027
F11 0.00029 -0.00051 0.00062
F12 0.00071 -0.00046 -0.00178
F13 -0.00059 -0.00031 -0.00040
F14 0.00093 0.00014 0.00028
F15 0.00318 0.00241 -0.00211
F16 0.00004 -0.00010 0.00001
F17 -0.00125 -0.00023 0.00031
F18 -0.00120 0.00059 -0.00071
F19 -0.00670 -0.00196 0.00361
F20 -0.00805 -0.00339 -0.00614
F21 0.00241 -0.00053 0.00028
F22 -0.00314 0.00209 0.00029
F23 -0.00137 -0.00087 -0.00049
F24 0.10592 0.01522 0.00180
F25 -0.00018 0.00028 -0.00126
F26 -0.00087 -0.00042 -0.00129
F27 -0.00020 0.00026 0.00096
F28 -0.00762 0.00306 0.00109
F29 -0.00049 0.00017 0.00063
F30 -0.00043 -0.00037 -0.00627
F31 -0.00078 -0.00151 0.00060
F32 0.00034 -0.00037 -0.00029
F33 0.00013 -0.00075 -0.00015
F34 0.00154 -0.00045 -0.00154
F35 0.00033 -0.00038 0.00024
F36 -0.00065 0.00011 -0.00052
Na1 0.00222 -0.00059 0.00103
Na2 -0.00005 -0.00138 -0.00022
Na3 0.00130 0.00045 0.00054
Na4 -0.01356 -0.00505 0.01531
Na5 0.00061 0.00008 0.00127
Na6 0.00084 0.00049 -0.00055
Na7 0.00089 0.00121 0.00089
Si1 0.00019 0.00059 -0.00013
Si2 -0.00739 0.00325 0.00355
Si3 -0.00311 0.00020 0.00225
Si4 0.00254 0.00181 -0.00128
Si5 -0.00273 0.00038 -0.00078
Si6 0.00728 0.00731 -0.00050
K1 0.00048 -0.00070 -0.00175
K2 -0.00078 -0.00149 -0.00137
K3 0.00032 -0.00154 0.00047

F24 moved by -0.00222 0.01484 0.00000; energy -51448.477998
Li1 0.00171 0.00316 0.00064
Li2 0.01168 0.02741 0.01029
Li3 0.00032 -0.00088 0.00338
Li4 -0.00015 0.00162 0.00071
Li5 -0.00809 0.01033 0.00005
Li6 -0.00946 0.02155 -0.00381
Li7 -0.00367 -0.00032 0.00401
Li8 0.00104 -0.00202 -0.00066
O1 0.00121 0.00109 -0.00039
O2 0.00261 0.00342 -0.00115
O3 0.00320 -0.00016 -0.00078
F1 0.00036 0.00113 0.00064
F2 0.00016 0.00062 -0.00060
F3 -0.00076 0.00232 -0.00072
F4 0.00220 -0.00386 0.00161
F5 -0.00219 -0.00123 0.00289
F6 -0.00045 -0.00520 -0.00206
F7 -0.00041 -0.00071 -0.00045
F8 -0.00029 0.00125 0.00092
F9 0.00098 0.00589 -0.00169
F10 -0.00114 0.00006 -0.00005
F11 0.00085 -0.00092 0.00015
F12 -0.00004 -0.00042 -0.00278
F13 -0.00014 -0.00055 0.00008
F14 0.00066 0.00037 0.00042
F15 0.00158 0.00692 -0.00144
F16 -0.00057 -0.00087 -0.00038
F17 -0.00104 0.00064 -0.00010
F18 0.00048 0.00248 -0.00125
F19 0.00182 -0.00182 -0.00049
F20 0.00243 -0.00323 0.00122
F21 0.00041 0.00763 -0.00501
F22 -0.00436 0.00152 0.00067
F23 -0.00007 0.00184 -0.00024
F24 0.00266 -0.07429 0.00464
F25 0.00054 0.00300 -0.00240
F26 -0.00060 0.00028 -0.00216
F27 0.00047 -0.00074 0.00045
F28 -0.00312 0.00088 0.00002
F29 -0.00013 0.00002 0.00160
F30 -0.00085 -0.00339 -0.00434
F31 0.00122 -0.00046 -0.00153
F32 0.00011 0.00316 0.00076
F33 -0.00024 -0.00026 0.00052
F34 0.00059 -0.00324 0.00365
F35 0.00040 0.00068 0.00121
F36 -0.00008 -0.00023 -0.00150
Na1 0.00017 0.00166 0.00115
Na2 0.00095 -0.00199 0.00129
Na3 0.00115 -0.00289 0.00025
Na4 0.00261 0.00875 -0.00727
Na5 0.00034 -0.00056 -0.00156
Na6 0.00039 -0.00009 0.00107
Na7 0.00038 -0.00024 -0.00099
Si1 -0.00116 -0.00066 -0.00141
Si2 -0.00162 0.00957 0.00192
Si3 -0.00099 -0.01372 0.00350
Si4 0.00072 0.00035 -0.00015
Si5 -0.00154 0.00191 -0.00080
Si6 -0.00547 -0.00171 0.00236
K1 0.00119 0.00002 -0.00313
K2 0.00014 -0.00289 -0.00262
K3 0.00080 -0.00185 0.00185

F24 moved by 0.00222 -0.01484 0.00000; energy -51448.478012
Li1 0.00103 0.00220 0.00145
Li2 -0.00967 -0.02959 -0.01352
Li3 -0.00063 0.00366 0.00202
Li4 -0.00145 -0.00042 -0.00078
Li5 0.00585 -0.01207 0.00046
Li6 0.00726 -0.02094 0.00399
Li7 0.00259 -0.00016 -0.00395
Li8 0.00160 0.00134 -0.00046
O1 0.00090 0.00028 -0.00027
O2 -0.00517 -0.00369 -0.00126
O3 0.00319 0.00129 -0.00002
F1 -0.00022 0.00028 -0.00050
F2 -0.00096 -0.00010 0.00128
F3 0.00140 -0.00381 0.00053
F4 -0.00295 0.00239 0.00024
F5 -0.00079 0.00051 -0.00083
F6 -0.00152 0.00300 0.00211
F7 -0.00089 0.00128 0.00113
F8 -0.00087 0.00097 -0.00119
F9 -0.00059 -0.00632 0.00373
F10 -0.00131 -0.00165 -0.00018
F11 0.00096 -0.00039 0.00038
F12 -0.00066 -0.00007 -0.00056
F13 -0.00015 -0.00049 0.00049
F14 0.00073 -0.00034 -0.00038
F15 0.00132 -0.00652 -0.00200
F16 -0.00038 -0.00015 -0.00064
F17 -0.00093 -0.00078 0.00073
F18 -0.00088 -0.00129 -0.00042
F19 -0.00149 0.00302 0.00093
F20 -0.00239 0.00340 -0.00168
F21 -0.00117 -0.00722 0.00497
F22 0.00609 -0.00484 0.00000
F23 -0.00067 -0.00176 -0.00079
F24 0.00077 0.07301 -0.00369
F25 -0.00127 -0.00203 -0.00089
F26 0.00043 -0.00124 -0.00012
F27 0.00056 0.00075 -0.00086
F28 0.00274 -0.00042 0.00044
F29 -0.00020 0.00054 0.00015
F30 0.00057 0.00096 0.00449
F31 0.00065 -0.00010 0.00101
F32 -0.00074 -0.00407 -0.00110
F33 0.00017 -0.00124 -0.00107
F34 -0.00031 0.00210 -0.00316
F35 0.00090 -0.00042 0.00002
F36 -0.00039 0.00021 0.00041
Na1 -0.00087 -0.00117 -0.00092
Na2 -0.00031 0.00017 -0.00219
Na3 0.00156 0.00339 0.00094
Na4 -0.00372 -0.00793 0.00667
Na5 0.00133 -0.00072 0.00092
Na6 0.00129 0.00062 -0.00176
Na7 0.00118 0.00162 0.00176
Si1 -0.00127 0.00064 0.00015
Si2 0.00035 -0.00304 -0.00135
Si3 0.00402 0.01397 0.00150
Si4 0.00121 0.00312 -0.00352
Si5 -0.00277 -0.00035 0.00248
Si6 -0.00147 -0.00047 0.00217
K1 -0.00039 0.00042 0.00200
K2 -0.00134 0.00147 0.00153
K3 0.00001 -0.00076 -0.00097

F24 moved by -0.00009 -0.00710 0.01321; energy -51448.477882
Li1 0.00107 0.00191 0.00333
Li2 0.00364 -0.00203 0.00961
Li3 -0.00038 0.00257 0.00294
Li4 -0.00174 0.00052 -0.00049
Li5 -0.00046 -0.00598 0.00916
Li6 0.00511 -0.01430 0.01318
Li7 0.00336 0.00343 -0.00277
Li8 0.00154 0.00037 -0.00057
O1 0.00033 0.00008 0.00115
O2 -0.00280 -0.00129 -0.00352
O3 0.00483 0.00154 0.00235
F1 0.00021 0.00124 0.00064
F2 -0.00139 -0.00105 0.00162
F3 0.00114 -0.00257 -0.00047
F4 -0.00190 0.00074 -0.00257
F5 -0.00256 0.00081 0.00399
F6 -0.00235 -0.00130 0.01781
F7 -0.00125 0.00004 0.00286
F8 -0.00097 0.00106 -0.00159
F9 -0.00049 -0.00762 0.00122
F10 -0.00143 -0.00147 0.00021
F11 0.00066 -0.00004 0.00141
F12 0.00009 -0.00212 0.00138
F13 0.00029 -0.00117 0.00165
F14 0.00097 -0.00007 0.00144
F15 0.00190 -0.00107 -0.00367
F16 -0.00070 0.00071 0.00251
F17 -0.00074 -0.00053 0.00129
F18 -0.00055 -0.00061 -0.00104
F19 -0.00342 0.00075 -0.00095
F20 0.00482 0.00382 -0.00080
F21 -0.00058 -0.00679 0.00174
F22 0.00286 -0.00234 -0.00213
F23 -0.00065 -0.00072 -0.00128
F24 0.00725 0.03927 -0.08017
F25 -0.00121 -0.00119 -0.00151
F26 0.00040 -0.00188 -0.00021
F27 -0.00017 0.00070 0.00147
F28 0.00168 -0.00048 -0.00105
F29 0.00002 0.00110 0.00108
F30 0.00383 -0.00183 0.00638
F31 -0.00011 -0.00123 -0.00084
F32 -0.00030 -0.00208 -0.00091
F33 -0.00052 0.00046 0.00084
F34 0.00135 0.00249 0.00110
F35 0.00070 0.00073 0.00126
F36 -0.00044 -0.00039 0.00064
Na1 -0.00114 0.00050 -0.00099
Na2 -0.00032 0.00108 -0.00220
Na3 0.00166 0.00205 0.00117
Na4 -0.01755 -0.01300 0.03388
Na5 0.00016 -0.00201 -0.00159
Na6 0.00121 0.00158 -0.00218
Na7 0.00064 0.00007 0.00075
Si1 -0.00240 -0.00177 -0.00359
Si2 -0.00585 -0.00035 -0.01289
Si3 0.00248 0.00849 0.00715
Si4 0.00159 0.00483 -0.00527
Si5 0.00000 -0.00046 -0.00518
Si6 -0.00245 0.00025 0.00598
K1 0.00110 -0.00173 -0.00070
K2 -0.00043 -0.00148 -0.00040
K3 0.00024 -0.00013 -0.00164

F24 moved by 0.00009 0.00710 -0.01321; energy -51448.477901
Li1 0.00165 0.00343 -0.00123
Li2 -0.00030 0.00137 -0.01144
Li3 0.00006 0.00020 0.00244
Li4 0.00015 0.00069 0.00041
Li5 -0.00199 0.00416 -0.00865
Li6 -0.00672 0.01408 -0.01238
Li7 -0.00445 -0.00398 0.00282
Li8 0.00110 -0.00105 -0.00054
O1 0.00177 0.00128 -0.00180
O2 0.00029 0.00104 0.00109
O3 0.00155 -0.00043 -0.00317
F1 -0.00007 0.00016 -0.00051
F2 0.00060 0.00158 -0.00094
F3 -0.00050 0.00108 0.00025
F4 0.00115 -0.00224 0.00440
F5 -0.00043 -0.00149 -0.00192
F6 0.00050 -0.00087 -0.01844
F7 -0.00005 0.00054 -0.00215
F8 -0.00018 0.00115 0.00132
F9 0.00088 0.00716 0.00075
F10 -0.00102 -0.00011 -0.00043
F11 0.00115 -0.00127 -0.00089
F12 -0.00080 0.00165 -0.00474
F13 -0.00058 0.00013 -0.00106
F14 0.00043 0.00011 -0.00138
F15 0.00100 0.00161 0.00022
F16 -0.00025 -0.00176 -0.00357
F17 -0.00123 0.00039 -0.00068
F18 0.00016 0.00180 -0.00063
F19 0.00380 0.00047 0.00141
F20 -0.00473 -0.00357 0.00033
F21 -0.00019 0.00717 -0.00169
F22 -0.00105 -0.00102 0.00282
F23 -0.00008 0.00080 0.00025
F24 -0.00403 -0.04037 0.07717
F25 0.00049 0.00216 -0.00180
F26 -0.00056 0.00092 -0.00207
F27 0.00119 -0.00067 -0.00188
F28 -0.00208 0.00094 0.00149
F29 -0.00035 -0.00053 0.00067
F30 -0.00422 -0.00055 -0.00634
F31 0.00196 0.00064 0.00028
F32 -0.00032 0.00119 0.00058
F33 0.00044 -0.00195 -0.00138
F34 -0.00109 -0.00369 -0.00057
F35 0.00059 -0.00046 -0.00003
F36 -0.00003 0.00037 -0.00173
Na1 0.00044 0.00000 0.00123
Na2 0.00095 -0.00291 0.00128
Na3 0.00106 -0.00155 0.00002
Na4 0.01479 0.01287 -0.03190
Na5 0.00151 0.00072 0.00094
Na6 0.00048 -0.00105 0.00150
Na7 0.00090 0.00131 0.00000
Si1 -0.00002 0.00177 0.00235
Si2 0.00469 0.00697 0.01358
Si3 0.00049 -0.00830 -0.00203
Si4 0.00034 -0.00137 0.00156
Si5 -0.00429 0.00198 0.00680
Si6 -0.00451 -0.00239 -0.00140
K1 -0.00029 0.00218 -0.00047
K2 -0.00078 0.00007 -0.00064
K3 0.00056 -0.00247 0.00253

F25 moved by 0.01500 0.00001 0.00001; energy -51448.477177
Li1 0.00176 0.00105 0.00070
Li2 0.00282 -0.00098 -0.00013
Li3 0.00303 0.00141 0.00009
Li4 -0.00078 0.00086 0.00029
Li5 -0.00188 -0.00163 0.00039
Li6 -0.00002 -0.00043 0.00080
Li7 -0.00108 -0.00028 -0.00015
Li8 0.02235 0.00662 -0.00064
O1 0.00038 0.00043 -0.00082
O2 -0.01067 -0.00644 0.00558
O3 0.00112 0.00031 -0.00378
F1 0.00234 0.00166 -0.00008
F2 -0.00009 0.00033 0.00041
F3 0.06535 -0.00162 -0.01933
F4 -0.00065 -0.00101 0.00121
F5 -0.00145 -0.00026 0.00113
F6 -0.00106 -0.00107 -0.00017
F7 -0.00116 0.00034 0.00053
F8 -0.00074 0.00062 0.00046
F9 0.01115 0.03242 0.00171
F10 -0.00145 -0.00080 0.00030
F11 0.00168 -0.00071 -0.00101
F12 -0.00113 -0.00080 -0.00161
F13 -0.00003 -0.00049 0.00031
F14 0.00058 0.00010 -0.00051
F15 0.00149 0.00371 -0.00597
F16 -0.00128 -0.00055 0.00012
F17 0.00543 0.00117 -0.00597
F18 0.00844 -0.00496 0.00463
F19 0.00037 0.00102 0.00035
F20 0.00055 0.00097 -0.00018
F21 0.00035 -0.00072 -0.00035
F22 -0.00058 -0.00170 0.00060
F23 0.00303 0.00441 0.00326
F24 0.00020 0.00069 -0.00110
F25 -0.18341 -0.05414 0.05885
F26 -0.00038 -0.00080 -0.00121
F27 0.00010 0.00003 -0.00046
F28 0.00175 -0.00089 0.00022
F29 0.00025 0.00100 -0.00029
F30 -0.00048 -0.00157 -0.00059
F31 0.00133 -0.00416 0.00085
F32 -0.00350 -0.00377 -0.01653
F33 -0.00037 -0.00054 -0.00031
F34 -0.00047 -0.00012 -0.00035
F35 0.00303 0.00378 -0.00378
F36 0.00017 -0.00073 -0.00113
Na1 -0.00105 0.00036 0.00020
Na2 0.00036 -0.00020 0.00020
Na3 -0.00284 0.00109 0.00164
Na4 0.00108 -0.00087 -0.00047
Na5 0.00010 -0.00157 -0.00015
Na6 0.00420 0.00338 0.00186
Na7 0.00159 0.00012 0.00077
Si1 -0.00442 -0.00296 0.00768
Si2 0.00272 0.00369 0.00194
Si3 0.07302 0.02058 -0.02413
Si4 0.00125 0.00244 -0.00150
Si5 -0.00119 0.00033 0.00152
Si6 -0.00289 0.00641 -0.00316
K1 -0.00023 -0.00029 0.00015
K2 0.00418 -0.00282 -0.00045
K3 -0.00239 -0.00134 -0.00240

F25 moved by -0.01500 -0.00001 -0.00001; energy -51448.477197
Li1 0.00094 0.00430 0.00141
Li2 0.00041 0.00017 -0.00191
Li3 -0.00340 0.00133 0.00529
Li4 -0.00083 0.00034 -0.00037
Li5 -0.00031 -0.00022 0.00014
Li6 -0.00077 -0.00099 0.00034
Li7 0.00004 -0.00025 0.00020
Li8 -0.02243 -0.00854 -0.00045
O1 0.00173 0.00094 0.00018
O2 0.00838 0.00578 -0.00764
O3 0.00533 0.00083 0.00300
F1 -0.00222 -0.00028 0.00023
F2 -0.00071 0.00020 0.00027
F3 -0.06206 0.00007 0.01830
F4 -0.00016 -0.00062 0.00062
F5 -0.00154 -0.00045 0.00093
F6 -0.00092 -0.00109 0.00009
F7 -0.00013 0.00023 0.00016
F8 -0.00037 0.00159 -0.00074
F9 -0.01079 -0.03228 0.00027
F10 -0.00100 -0.00078 -0.00053
F11 0.00013 -0.00059 0.00156
F12 0.00042 0.00033 -0.00174
F13 -0.00025 -0.00056 0.00027
F14 0.00082 -0.00007 0.00056
F15 0.00134 -0.00319 0.00253
F16 0.00033 -0.00048 -0.00117
F17 -0.00757 -0.00134 0.00678
F18 -0.00909 0.00636 -0.00650
F19 0.00000 0.00021 0.00009
F20 -0.00046 -0.00075 -0.00025
F21 -0.00113 0.00100 0.00040
F22 0.00240 -0.00163 0.00006
F23 -0.00376 -0.00440 -0.00435
F24 0.00055 -0.00109 -0.00012
F25 0.18083 0.05336 -0.05791
F26 0.00023 -0.00015 -0.00106
F27 0.00093 -0.00001 0.00006
F28 -0.00215 0.00136 0.00024
F29 -0.00058 -0.00044 0.00206
F30 0.00018 -0.00083 0.00073
F31 0.00056 0.00364 -0.00141
F32 0.00267 0.00290 0.01635
F33 0.00030 -0.00096 -0.00024
F34 0.00074 -0.00106 0.00088
F35 -0.00175 -0.00359 0.00508
F36 -0.00064 0.00072 0.00005
Na1 0.00035 0.00014 0.00003
Na2 0.00027 -0.00163 -0.00113
Na3 0.00557 -0.00056 -0.00040
Na4 -0.00219 0.00156 -0.00007
Na5 0.00158 0.00030 -0.00050
Na6 -0.00259 -0.00286 -0.00252
Na7 -0.00006 0.00127 -0.00005
Si1 0.00196 0.00301 -0.00908
Si2 -0.00396 0.00286 -0.00131
Si3 -0.06736 -0.01743 0.02514
Si4 0.00066 0.00102 -0.00220
Si5 -0.00312 0.00122 0.00011
Si6 -0.00438 -0.00858 0.00785
K1 0.00105 0.00075 -0.00130
K2 -0.00537 0.00128 -0.00056
K3 0.00324 -0.00128 0.00327

F25 moved by -0.00222 0.01484 0.00000; energy -51448.477678
Li1 0.00059 0.00005 0.00055
Li2 0.00019 -0.00348 0.00072
Li3 -0.00072 -0.00013 -0.00230
Li4 -0.00076 0.00001 0.00012
Li5 -0.00152 -0.00262 0.00056
Li6 0.00032 -0.00250 0.00008
Li7 -0.00062 -0.00086 -0.00046
Li8 0.00278 0.00682 -0.00062
O1 0.00102 0.00096 0.00012
O2 -0.00697 0.02258 -0.03255
O3 0.00275 -0.00063 -0.00287
F1 0.00035 0.00026 -0.00095
F2 -0.00042 0.00023 0.00082
F3 -0.01091 -0.01134 0.00318
F4 -0.00157 0.00297 0.00069
F5 -0.00150 0.00124 0.00061
F6 -0.00088 -0.00087 -0.00048
F7 -0.00104 0.00195 0.00147
F8 -0.00347 0.00120 -0.00214
F9 0.02986 0.03486 0.00124
F10 -0.00116 -0.00137 0.00028
F11 0.00126 -0.00101 -0.00043
F12 -0.00051 -0.00112 -0.00119
F13 -0.00009 -0.00021 0.00058
F14 0.00062 0.00029 0.00007
F15 0.00421 -0.00199 -0.00407
F16 -0.00031 -0.00120 -0.00223
F17 -0.00040 -0.00262 0.00031
F18 -0.00478 -0.00243 -0.00136
F19 0.00034 0.00187 0.00037
F20 0.00045 0.00198 -0.00005
F21 -0.00053 0.00064 0.00078
F22 0.00035 0.00157 0.00213
F23 0.00416 0.00225 0.00258
F24 0.00061 0.00222 -0.00105
F25 -0.02759 -0.12285 0.04180
F26 0.00020 -0.00054 -0.00013
F27 0.00046 0.00136 -0.00011
F28 -0.00085 0.00076 -0.00010
F29 -0.00001 0.00097 -0.00107
F30 -0.00039 -0.00077 -0.00027
F31 -0.00267 0.00381 0.00032
F32 -0.00463 -0.00739 0.01397
F33 -0.00005 0.00010 -0.00117
F34 0.00049 0.00106 -0.00188
F35 0.00500 0.00207 -0.00490
F36 -0.00048 0.00026 0.00049
Na1 -0.00017 -0.00113 -0.00076
Na2 0.00045 -0.00104 -0.00138
Na3 0.00141 0.00188 -0.00009
Na4 0.00007 -0.00341 -0.00127
Na5 0.00054 -0.00191 0.00009
Na6 0.00109 0.00447 -0.00155
Na7 0.00067 0.00179 0.00266
Si1 -0.00401 0.00331 0.00552
Si2 -0.00008 0.00346 0.00364
Si3 0.01066 0.06692 -0.01777
Si4 0.00072 0.00173 -0.00372
Si5 -0.00187 -0.00266 0.00086
Si6 0.01046 -0.00412 0.00227
K1 0.00044 -0.00002 0.00086
K2 -0.00130 0.00180 -0.00005
K3 -0.00036 0.00064 -0.00070

F25 moved by 0.00222 -0.01484 0.00000; energy -51448.477671
Li1 0.00214 0.00529 0.00157
Li2 0.00301 0.00265 -0.00276
Li3 0.00039 0.00286 0.00775
Li4 -0.00084 0.00119 -0.00018
Li5 -0.00068 0.00078 -0.00003
Li6 -0.00113 0.00108 0.00107
Li7 -0.00042 0.00033 0.00051
Li8 -0.00009 -0.00749 -0.00046
O1 0.00109 0.00040 -0.00075
O2 0.00440 -0.02253 0.02940
O3 0.00365 0.00178 0.00206
F1 -0.00022 0.00116 0.00108
F2 -0.00038 0.00029 -0.00013
F3 0.01110 0.00999 -0.00328
F4 0.00073 -0.00457 0.00115
F5 -0.00148 -0.00197 0.00147
F6 -0.00110 -0.00128 0.00041
F7 -0.00026 -0.00139 -0.00077
F8 0.00230 0.00099 0.00187
F9 -0.02846 -0.03425 0.00078
F10 -0.00130 -0.00021 -0.00049
F11 0.00055 -0.00029 0.00094
F12 -0.00020 0.00065 -0.00217
F13 -0.00019 -0.00084 0.00001
F14 0.00079 -0.00026 0.00000
F15 -0.00132 0.00244 0.00065
F16 -0.00063 0.00019 0.00121
F17 -0.00155 0.00252 0.00027
F18 0.00437 0.00357 -0.00030
F19 0.00002 -0.00064 0.00005
F20 -0.00036 -0.00176 -0.00038
F21 -0.00024 -0.00033 -0.00072
F22 0.00146 -0.00494 -0.00151
F23 -0.00498 -0.00216 -0.00365
F24 0.00015 -0.00261 -0.00017
F25 0.02475 0.12171 -0.04337
F26 -0.00036 -0.00040 -0.00215
F27 0.00056 -0.00135 -0.00028
F28 0.00046 -0.00034 0.00056
F29 -0.00033 -0.00040 0.00283
F30 0.00010 -0.00162 0.00041
F31 0.00445 -0.00427 -0.00087
F32 0.00393 0.00667 -0.01406
F33 -0.00003 -0.00161 0.00064
F34 -0.00022 -0.00222 0.00239
F35 -0.00380 -0.00185 0.00623
F36 0.00001 -0.00029 -0.00158
Na1 -0.00053 0.00165 0.00099
Na2 0.00018 -0.00079 0.00045
Na3 0.00133 -0.00139 0.00126
Na4 -0.00118 0.00409 0.00071
Na5 0.00114 0.00063 -0.00075
Na6 0.00053 -0.00381 0.00108
Na7 0.00087 -0.00039 -0.00192
Si1 0.00162 -0.00340 -0.00680
Si2 -0.00113 0.00307 -0.00301
Si3 -0.00598 -0.06594 0.02095
Si4 0.00120 0.00174 0.00001
Si5 -0.00243 0.00425 0.00072
Si6 -0.01743 0.00217 0.00225
K1 0.00037 0.00048 -0.00202
K2 0.00032 -0.00364 -0.00082
K3 0.00118 -0.00324 0.00161

F25 moved by -0.00009 -0.00710 0.01321; energy -51448.477153
Li1 0.00167 0.00407 0.00226
Li2 0.00354 0.00401 -0.00277
Li3 -0.00243 -0.00236 0.00484
Li4 -0.00068 0.00046 -0.00136
Li5 -0.00080 0.00043 0.00034
Li6 -0.00079 -0.00016 0.00064
Li7 -0.00043 -0.00050 -0.00041
Li8 0.00379 -0.00282 0.00669
O1 0.00104 0.00087 0.00170
O2 0.00897 -0.03894 0.03080
O3 0.00319 0.00004 0.00705
F1 -0.00124 -0.00007 0.00113
F2 -0.00015 0.00093 0.00084
F3 -0.01295 0.00443 -0.00642
F4 0.00178 -0.00604 0.00007
F5 -0.00152 -0.00172 0.00176
F6 -0.00068 -0.00122 0.00153
F7 -0.00064 0.00060 0.00045
F8 0.00328 0.00057 0.00209
F9 -0.01197 -0.01526 -0.00858
F10 -0.00098 0.00033 0.00108
F11 -0.00038 -0.00041 0.00237
F12 0.00027 0.00090 -0.00013
F13 0.00002 -0.00055 0.00083
F14 0.00097 -0.00026 0.00164
F15 -0.00294 -0.00158 0.00021
F16 -0.00006 -0.00059 0.00255
F17 -0.00706 0.00028 0.00393
F18 0.00402 0.00266 -0.00291
F19 0.00019 0.00003 0.00047
F20 -0.00025 -0.00133 -0.00093
F21 -0.00086 0.00118 0.00007
F22 0.00129 -0.00240 -0.00195
F23 -0.00111 0.00035 -0.00397
F24 -0.00005 -0.00214 -0.00060
F25 0.07404 0.10571 -0.15072
F26 0.00016 0.00042 -0.00049
F27 0.00046 -0.00104 0.00008
F28 0.00019 -0.00042 -0.00055
F29 -0.00068 -0.00182 0.00377
F30 -0.00013 -0.00089 0.00228
F31 0.00214 -0.00081 -0.00531
F32 -0.01318 0.00945 0.03148
F33 0.00007 -0.00218 0.00108
F34 0.00001 -0.00368 0.00420
F35 -0.00495 -0.00495 0.00644
F36 -0.00052 0.00127 0.00013
Na1 -0.00031 0.00077 0.00103
Na2 0.00073 -0.00255 -0.00198
Na3 0.00272 -0.00135 0.00081
Na4 -0.00092 0.00238 0.00142
Na5 0.00134 0.00109 -0.00069
Na6 0.00146 -0.00619 -0.00089
Na7 -0.00005 0.00110 -0.00405
Si1 0.00540 0.00258 -0.01112
Si2 -0.00332 0.00414 -0.01012
Si3 -0.02608 -0.05056 0.08441
Si4 0.00044 -0.00080 -0.00485
Si5 -0.00187 0.00318 -0.00255
Si6 -0.02203 0.00440 0.01135
K1 0.00061 0.00147 -0.00308
K2 -0.00145 -0.00085 0.00137
K3 -0.00042 -0.00352 0.00124

F25 moved by 0.00009 0.00710 -0.01321; energy -51448.477150
Li1 0.00105 0.00124 -0.00014
Li2 -0.00036 -0.00487 0.00071
Li3 0.00214 0.00509 0.00047
Li4 -0.00091 0.00073 0.00129
Li5 -0.00140 -0.00227 0.00018
Li6 -0.00001 -0.00127 0.00050
Li7 -0.00062 -0.00004 0.00045
Li8 -0.00109 0.00212 -0.00770
O1 0.00105 0.00048 -0.00235
O2 -0.01176 0.03999 -0.03434
O3 0.00317 0.00108 -0.00776
F1 0.00137 0.00148 -0.00100
F2 -0.00065 -0.00041 -0.00016
F3 0.01313 -0.00595 0.00643
F4 -0.00266 0.00450 0.00180
F5 -0.00147 0.00100 0.00031
F6 -0.00128 -0.00093 -0.00159
F7 -0.00066 -0.00004 0.00023
F8 -0.00448 0.00162 -0.00236
F9 0.01235 0.01475 0.01073
F10 -0.00148 -0.00192 -0.00128
F11 0.00217 -0.00089 -0.00185
F12 -0.00097 -0.00135 -0.00322
F13 -0.00031 -0.00050 -0.00025
F14 0.00044 0.00028 -0.00158
F15 0.00587 0.00207 -0.00361
F16 -0.00087 -0.00044 -0.00357
F17 0.00499 -0.00038 -0.00333
F18 -0.00441 -0.00156 0.00131
F19 0.00017 0.00122 -0.00003
F20 0.00034 0.00156 0.00049
F21 0.00011 -0.00087 0.00000
F22 0.00051 -0.00091 0.00260
F23 0.00043 -0.00018 0.00296
F24 0.00081 0.00175 -0.00061
F25 -0.08186 -0.11093 0.15611
F26 -0.00033 -0.00137 -0.00178
F27 0.00057 0.00105 -0.00049
F28 -0.00059 0.00083 0.00102
F29 0.00033 0.00237 -0.00201
F30 -0.00016 -0.00149 -0.00212
F31 -0.00026 0.00017 0.00482
F32 0.01297 -0.01075 -0.03266
F33 -0.00014 0.00066 -0.00162
F34 0.00027 0.00252 -0.00369
F35 0.00610 0.00507 -0.00512
F36 0.00004 -0.00129 -0.00123
Na1 -0.00040 -0.00026 -0.00079
Na2 -0.00010 0.00073 0.00105
Na3 0.00000 0.00185 0.00034
Na4 -0.00020 -0.00168 -0.00198
Na5 0.00034 -0.00237 0.00005
Na6 0.00020 0.00674 0.00035
Na7 0.00161 0.00030 0.00481
Si1 -0.00772 -0.00262 0.00985
Si2 0.00207 0.00236 0.01069
Si3 0.03637 0.05656 -0.08689
Si4 0.00150 0.00427 0.00115
Si5 -0.00244 -0.00158 0.00419
Si6 0.01523 -0.00632 -0.00704
K1 0.00019 -0.00101 0.00193
K2 0.00038 -0.00083 -0.00231
K3 0.00122 0.00089 -0.00032

F26 moved by 0.01500 0.00001 0.00001; energy -51448.477508
Li1 0.00317 0.00279 0.00144
Li2 0.00141 0.00021 -0.00144
Li3 0.00719 -0.00124 0.00007
Li4 0.00639 0.00387 0.00052
Li5 -0.00172 -0.00119 0.00054
Li6 -0.00277 0.00058 -0.00141
Li7 -0.00493 -0.00339 0.00374
Li8 0.00177 -0.00033 -0.00024
O1 -0.00546 0.01641 -0.01123
O2 -0.00222 0.00018 -0.00116
O3 0.00206 -0.00055 -0.00203
F1 0.00017 0.00083 0.00019
F2 0.05460 0.00060 0.02707
F3 0.00090 -0.00051 0.00044
F4 -0.00103 -0.00159 0.00120
F5 -0.00092 -0.00031 0.00093
F6 0.00154 -0.00056 0.00007
F7 -0.00023 0.00038 -0.00039
F8 -0.00088 0.00033 -0.00071
F9 0.00037 -0.00001 0.00128
F10 0.01106 -0.02965 -0.00022
F11 -0.00002 0.00006 0.00049
F12 0.00213 -0.00042 -0.00298
F13 -0.00129 -0.00354 0.00366
F14 0.00196 0.00058 -0.00008
F15 0.00180 0.00070 -0.00168
F16 0.00013 -0.00054 -0.00075
F17 -0.00153 0.00042 0.00013
F18 -0.00041 0.00027 -0.00107
F19 0.00076 0.00503 -0.00346
F20 -0.00005 -0.00011 -0.00014
F21 0.00422 0.00036 -0.00012
F22 0.00037 -0.00273 0.00563
F23 -0.00123 0.00002 -0.00262
F24 0.00117 -0.00060 -0.00027
F25 -0.00066 0.00073 -0.00124
F26 -0.13883 0.02942 -0.04148
F27 0.00038 -0.00006 -0.00119
F28 -0.00034 0.00014 0.00027
F29 -0.00052 -0.00027 0.00114
F30 0.00737 -0.01221 -0.00124
F31 0.00058 -0.00044 0.00018
F32 -0.00014 0.00281 0.00219
F33 0.00059 0.00006 -0.00043
F34 0.00077 -0.00192 0.00005
F35 0.00023 0.00006 0.00048
F36 -0.00649 -0.00022 0.00763
Na1 0.00026 0.00080 -0.00077
Na2 0.00794 0.00095 -0.00110
Na3 -0.00085 0.00025 0.00211
Na4 -0.00074 0.00067 -0.00045
Na5 0.00066 0.00003 -0.00081
Na6 0.00143 0.00018 0.00071
Na7 0.00264 0.00168 0.00005
Si1 0.00105 0.00024 -0.00057
Si2 -0.00609 0.00682 0.00515
Si3 0.00124 -0.00254 0.00049
Si4 0.05998 -0.00961 0.01072
Si5 -0.00558 -0.00071 0.00327
Si6 -0.00197 0.00029 0.00250
K1 -0.00026 0.00034 -0.00066
K2 -0.00082 -0.00097 -0.00109
K3 -0.00041 -0.00282 -0.00128

F26 moved by -0.01500 -0.00001 -0.00001; energy -51448.477501
Li1 -0.00045 0.00253 0.00069
Li2 0.00180 -0.00105 -0.00060
Li3 -0.00741 0.00394 0.00519
Li4 -0.00788 -0.00268 -0.00058
Li5 -0.00048 -0.00066 -0.00001
Li6 0.00196 -0.00197 0.00250
Li7 0.00383 0.00288 -0.00372
Li8 0.00087 -0.00035 -0.00087
O1 0.00720 -0.01533 0.01082
O2 -0.00029 -0.00045 -0.00124
O3 0.00431 0.00166 0.00119
F1 -0.00003 0.00058 -0.00006
F2 -0.05761 -0.00011 -0.02759
F3 -0.00027 -0.00097 -0.00065
F4 0.00018 0.00000 0.00065
F5 -0.00208 -0.00040 0.00114
F6 -0.00349 -0.00162 -0.00014
F7 -0.00110 0.00023 0.00108
F8 -0.00028 0.00187 0.00043
F9 0.00003 -0.00035 0.00068
F10 -0.01359 0.02861 0.00003
F11 0.00183 -0.00135 0.00003
F12 -0.00283 -0.00009 -0.00039
F13 0.00105 0.00250 -0.00308
F14 -0.00060 -0.00053 0.00011
F15 0.00110 -0.00020 -0.00175
F16 -0.00107 -0.00051 -0.00029
F17 -0.00045 -0.00055 0.00049
F18 0.00001 0.00091 -0.00060
F19 -0.00037 -0.00382 0.00391
F20 0.00015 0.00034 -0.00029
F21 -0.00493 -0.00008 0.00022
F22 0.00139 -0.00062 -0.00490
F23 0.00050 0.00007 0.00158
F24 -0.00041 0.00020 -0.00093
F25 -0.00006 0.00025 -0.00205
F26 0.14062 -0.03284 0.04265
F27 0.00064 0.00007 0.00083
F28 -0.00006 0.00030 0.00019
F29 0.00019 0.00083 0.00061
F30 -0.00754 0.00953 0.00137
F31 0.00128 -0.00014 -0.00069
F32 -0.00049 -0.00369 -0.00251
F33 -0.00070 -0.00161 -0.00010
F34 -0.00050 0.00073 0.00045
F35 0.00107 0.00021 0.00075
F36 0.00615 0.00019 -0.00840
Na1 -0.00098 -0.00028 0.00098
Na2 -0.00592 -0.00247 -0.00008
Na3 0.00355 0.00025 -0.00092
Na4 -0.00036 0.00000 -0.00011
Na5 0.00101 -0.00131 0.00015
Na6 0.00027 0.00034 -0.00138
Na7 -0.00109 -0.00027 0.00072
Si1 -0.00346 -0.00025 -0.00067
Si2 0.00486 -0.00018 -0.00445
Si3 0.00174 0.00272 0.00453
Si4 -0.05928 0.01532 -0.01692
Si5 0.00148 0.00225 -0.00171
Si6 -0.00498 -0.00236 0.00202
K1 0.00107 0.00012 -0.00048
K2 -0.00039 -0.00044 0.00002
K3 0.00120 0.00021 0.00218

F26 moved by -0.00222 0.01484 0.00000; energy -51448.477312
Li1 0.00043 0.00365 0.00406
Li2 0.00186 -0.00234 -0.00029
Li3 -0.00181 0.01329 0.00995
Li4 -0.00267 -0.00115 -0.00010
Li5 -0.00173 -0.00226 0.00203
Li6 0.00206 -0.00066 0.00318
Li7 -0.00278 0.00236 -0.00095
Li8 0.00134 -0.00014 -0.00136
O1 0.02299 0.03686 -0.03775
O2 -0.00144 0.00150 -0.00049
O3 0.00330 0.00317 0.00239
F1 0.00039 0.00182 0.00065
F2 -0.00592 -0.01134 -0.00190
F3 0.00067 -0.00083 0.00062
F4 -0.00018 0.00151 0.00002
F5 -0.00055 0.00016 -0.00030
F6 -0.00220 -0.00035 0.00068
F7 0.00148 -0.00258 -0.00166
F8 -0.00054 0.00293 0.00082
F9 0.00032 -0.00010 0.00123
F10 -0.03283 0.03526 0.00003
F11 0.00112 0.00264 0.00334
F12 -0.00199 -0.00112 0.00031
F13 -0.00264 -0.00125 -0.00391
F14 0.00306 0.00046 0.00019
F15 0.00158 0.00105 -0.00150
F16 -0.00118 0.00049 0.00032
F17 -0.00076 -0.00023 0.00158
F18 -0.00020 0.00109 -0.00022
F19 0.00664 0.00558 -0.00604
F20 0.00016 0.00044 -0.00226
F21 -0.00193 -0.00213 0.00006
F22 -0.00031 -0.00274 -0.00572
F23 -0.00013 -0.00221 0.00062
F24 0.00021 0.00062 -0.00182
F25 -0.00063 0.00033 -0.00077
F26 0.05317 -0.15956 0.06083
F27 0.00084 0.00082 -0.00557
F28 -0.00043 0.00112 -0.00001
F29 -0.00040 0.00322 0.00025
F30 -0.01270 0.01196 0.00170
F31 0.00078 -0.00011 -0.00067
F32 0.00084 0.00102 0.00260
F33 0.00218 0.00470 -0.00147
F34 -0.00045 0.00305 0.00027
F35 0.00071 0.00103 0.00107
F36 0.00179 -0.00852 0.00226
Na1 -0.00005 0.00081 0.00184
Na2 0.00272 0.00550 -0.00240
Na3 0.00308 0.00124 -0.00168
Na4 -0.00075 0.00024 0.00115
Na5 0.00108 -0.00191 0.00090
Na6 0.00111 0.00133 -0.00209
Na7 0.00006 -0.00405 -0.00058
Si1 -0.00151 -0.00592 -0.00455
Si2 0.00599 -0.00344 -0.00754
Si3 0.00103 -0.00162 -0.00028
Si4 -0.02370 0.07678 -0.02414
Si5 -0.01721 -0.00225 0.01230
Si6 -0.00342 -0.00529 0.00157
K1 0.00027 -0.00222 -0.00074
K2 -0.00051 -0.00118 0.00026
K3 0.00022 -0.00044 -0.00028

F26 moved by 0.00222 -0.01484 0.00000; energy -51448.477346
Li1 0.00228 0.00165 -0.00197
Li2 0.00134 0.00151 -0.00176
Li3 0.00152 -0.01055 -0.00418
Li4 0.00095 0.00116 0.00016
Li5 -0.00046 0.00042 -0.00152
Li6 -0.00288 -0.00079 -0.00207
Li7 0.00173 -0.00296 0.00103
Li8 0.00130 -0.00054 0.00025
O1 -0.02045 -0.03472 0.03620
O2 -0.00104 -0.00180 -0.00190
O3 0.00310 -0.00207 -0.00325
F1 -0.00025 -0.00043 -0.00054
F2 0.00564 0.01183 0.00277
F3 -0.00004 -0.00065 -0.00082
F4 -0.00067 -0.00311 0.00184
F5 -0.00243 -0.00087 0.00237
F6 0.00026 -0.00180 -0.00076
F7 -0.00278 0.00314 0.00236
F8 -0.00062 -0.00073 -0.00109
F9 0.00009 -0.00025 0.00074
F10 0.02917 -0.03559 -0.00019
F11 0.00067 -0.00399 -0.00288
F12 0.00131 0.00069 -0.00368
F13 0.00236 0.00015 0.00449
F14 -0.00166 -0.00045 -0.00013
F15 0.00131 -0.00056 -0.00192
F16 0.00024 -0.00152 -0.00137
F17 -0.00122 0.00011 -0.00098
F18 -0.00020 0.00009 -0.00144
F19 -0.00639 -0.00438 0.00658
F20 -0.00007 -0.00021 0.00185
F21 0.00117 0.00245 -0.00001
F22 0.00212 -0.00055 0.00640
F23 -0.00058 0.00229 -0.00168
F24 0.00055 -0.00100 0.00062
F25 -0.00008 0.00064 -0.00254
F26 -0.04990 0.15495 -0.05877
F27 0.00019 -0.00080 0.00514
F28 0.00002 -0.00069 0.00048
F29 0.00007 -0.00267 0.00148
F30 0.01282 -0.01477 -0.00156
F31 0.00108 -0.00048 0.00017
F32 -0.00146 -0.00196 -0.00295
F33 -0.00225 -0.00619 0.00093
F34 0.00073 -0.00425 0.00023
F35 0.00059 -0.00076 0.00014
F36 -0.00219 0.00852 -0.00288
Na1 -0.00065 -0.00029 -0.00164
Na2 -0.00213 -0.00740 0.00148
Na3 -0.00035 -0.00071 0.00286
Na4 -0.00036 0.00044 -0.00172
Na5 0.00059 0.00064 -0.00155
Na6 0.00058 -0.00083 0.00141
Na7 0.00147 0.00544 0.00134
Si1 -0.00092 0.00594 0.00339
Si2 -0.00732 0.01001 0.00832
Si3 0.00194 0.00186 0.00532
Si4 0.02223 -0.06989 0.01575
Si5 0.01290 0.00387 -0.01070
Si6 -0.00354 0.00325 0.00291
K1 0.00055 0.00269 -0.00041
K2 -0.00070 -0.00023 -0.00131
K3 0.00059 -0.00219 0.00116

F26 moved by -0.00009 -0.00710 0.01321; energy -51448.477067
Li1 0.00351 0.00412 -0.00426
Li2 0.00139 0.00098 -0.00119
Li3 0.00127 -0.00345 0.00965
Li4 0.00047 0.00483 0.00658
Li5 -0.00023 0.00098 -0.00183
Li6 -0.00412 0.00116 -0.00088
Li7 0.00268 -0.00184 0.00405
Li8 0.00161 -0.00193 -0.00219
O1 -0.02020 -0.04627 0.03077
O2 -0.00169 0.00001 -0.00103
O3 0.00267 0.00000 -0.00256
F1 0.00001 0.00036 0.00014
F2 0.02180 0.00617 -0.00086
F3 0.00056 -0.00005 0.00048
F4 -0.00072 -0.00309 0.00204
F5 -0.00272 -0.00142 0.00273
F6 -0.00049 -0.00154 -0.00162
F7 -0.00320 0.00156 0.00244
F8 -0.00074 0.00008 -0.00094
F9 0.00030 0.00054 0.00200
F10 0.00996 -0.01169 -0.00893
F11 0.00082 -0.00161 -0.00210
F12 0.00055 0.00174 -0.00388
F13 0.00380 -0.00314 0.00272
F14 -0.00252 -0.00082 -0.00116
F15 0.00176 0.00062 -0.00195
F16 -0.00011 -0.00082 -0.00124
F17 -0.00141 0.00153 0.00019
F18 -0.00013 0.00138 -0.00069
F19 -0.00819 -0.00853 0.00575
F20 -0.00027 -0.00115 0.00287
F21 0.00162 0.00148 -0.00144
F22 0.00488 -0.00374 0.01232
F23 -0.00353 0.00323 0.00307
F24 0.00053 -0.00144 0.00040
F25 -0.00027 0.00144 -0.00098
F26 -0.04839 0.11638 -0.15982
F27 0.00014 -0.00150 0.00557
F28 0.00004 -0.00057 0.00122
F29 0.00008 -0.00155 0.00132
F30 0.00854 -0.01033 -0.00473
F31 0.00085 -0.00010 0.00277
F32 0.00067 0.00324 0.00030
F33 -0.00284 -0.00716 0.00128
F34 0.00053 -0.00312 -0.00043
F35 0.00025 0.00009 0.00171
F36 0.00870 0.00183 0.03878
Na1 -0.00111 0.00161 -0.00397
Na2 -0.00523 -0.00611 0.00645
Na3 0.00109 -0.00136 0.00233
Na4 -0.00021 0.00095 -0.00264
Na5 0.00055 0.00099 -0.00199
Na6 0.00270 -0.00222 -0.00137
Na7 0.00060 0.00358 0.00282
Si1 -0.00067 0.00118 0.00045
Si2 -0.00468 0.00641 0.00916
Si3 0.00096 -0.00366 0.00064
Si4 0.01690 -0.04403 0.06668
Si5 0.01527 0.00669 -0.01165
Si6 -0.00328 0.00108 -0.00008
K1 0.00069 0.00194 0.00029
K2 -0.00102 -0.00040 -0.00310
K3 -0.00092 -0.00344 -0.00042

F26 moved by 0.00009 0.00710 -0.01321; energy -51448.477038
Li1 -0.00076 0.00121 0.00632
Li2 0.00181 -0.00182 -0.00084
Li3 -0.00156 0.00658 -0.00343
Li4 -0.00212 -0.00403 -0.00652
Li5 -0.00195 -0.00281 0.00235
Li6 0.00328 -0.00257 0.00203
Li7 -0.00372 0.00127 -0.00395
Li8 0.00103 0.00123 0.00107
O1 0.02277 0.04916 -0.03216
O2 -0.00080 -0.00030 -0.00138
O3 0.00372 0.00114 0.00176
F1 0.00013 0.00104 0.00000
F2 -0.02240 -0.00572 0.00182
F3 0.00007 -0.00143 -0.00069
F4 -0.00013 0.00149 -0.00020
F5 -0.00026 0.00071 -0.00065
F6 -0.00149 -0.00061 0.00153
F7 0.00192 -0.00101 -0.00174
F8 -0.00042 0.00210 0.00065
F9 0.00010 -0.00089 -0.00004
F10 -0.01231 0.00985 0.00885
F11 0.00099 0.00032 0.00262
F12 -0.00126 -0.00218 0.00054
F13 -0.00412 0.00209 -0.00210
F14 0.00395 0.00083 0.00124
F15 0.00114 -0.00013 -0.00148
F16 -0.00084 -0.00020 0.00021
F17 -0.00056 -0.00167 0.00043
F18 -0.00027 -0.00020 -0.00098
F19 0.00835 0.00955 -0.00523
F20 0.00035 0.00138 -0.00328
F21 -0.00238 -0.00117 0.00146
F22 -0.00297 0.00038 -0.01137
F23 0.00276 -0.00309 -0.00407
F24 0.00023 0.00105 -0.00162
F25 -0.00044 -0.00046 -0.00232
F26 0.05374 -0.12494 0.16536
F27 0.00089 0.00151 -0.00599
F28 -0.00044 0.00100 -0.00077
F29 -0.00041 0.00212 0.00043
F30 -0.00877 0.00789 0.00476
F31 0.00102 -0.00049 -0.00330
F32 -0.00130 -0.00417 -0.00068
F33 0.00280 0.00572 -0.00183
F34 -0.00026 0.00196 0.00093
F35 0.00105 0.00019 -0.00047
F36 -0.00950 -0.00203 -0.04128
Na1 0.00041 -0.00111 0.00420
Na2 0.00595 0.00428 -0.00732
Na3 0.00163 0.00187 -0.00111
Na4 -0.00091 -0.00027 0.00207
Na5 0.00113 -0.00228 0.00132
Na6 -0.00104 0.00276 0.00066
Na7 0.00096 -0.00217 -0.00208
Si1 -0.00176 -0.00122 -0.00174
Si2 0.00347 0.00007 -0.00849
Si3 0.00201 0.00388 0.00442
Si4 -0.02089 0.05430 -0.07771
Si5 -0.01969 -0.00509 0.01329
Si6 -0.00368 -0.00311 0.00465
K1 0.00012 -0.00148 -0.00143
K2 -0.00020 -0.00102 0.00203
K3 0.00175 0.00083 0.00128

F27 moved by 0.01500 0.00001 0.00001; energy -51448.477147
Li1 0.00076 0.00441 -0.00170
Li2 0.00209 -0.00042 -0.00118
Li3 0.00006 0.00172 0.00254
Li4 -0.00057 0.00045 -0.00045
Li5 -0.00252 -0.00146 -0.00106
Li6 0.00015 -0.00084 0.00068
Li7 -0.00111 -0.00028 -0.00030
Li8 0.00133 0.00003 -0.00056
O1 -0.00827 0.00293 -0.01058
O2 -0.00226 0.00025 -0.00095
O3 0.00212 0.00004 -0.00098
F1 0.00183 0.00174 0.00019
F2 0.00052 0.00104 -0.00021
F3 0.00040 -0.00080 -0.00023
F4 -0.00114 -0.00023 0.00174
F5 0.06935 0.01796 0.01553
F6 -0.00065 -0.00095 0.00042
F7 0.01426 -0.02648 0.01771
F8 -0.00051 0.00139 0.00053
F9 0.00020 -0.00096 0.00014
F10 -0.00127 -0.00093 -0.00061
F11 0.00104 -0.00042 0.00045
F12 -0.00036 -0.00185 -0.00089
F13 0.00311 0.00145 -0.00398
F14 0.00087 -0.00043 0.00506
F15 0.00133 0.00025 -0.00151
F16 -0.00062 -0.00016 -0.00038
F17 -0.00068 -0.00007 -0.00005
F18 -0.00020 0.00106 -0.00064
F19 0.00041 0.00059 0.00124
F20 0.00758 -0.00053 0.00341
F21 -0.00020 -0.00002 0.00037
F22 -0.00049 -0.00246 0.00115
F23 -0.00017 -0.00051 -0.00022
F24 0.00108 -0.00013 -0.00134
F25 -0.00077 0.00038 -0.00178
F26 -0.00020 -0.00014 -0.00141
F27 -0.18865 -0.01150 -0.09264
F28 -0.00035 0.00121 0.00141
F29 0.00031 -0.00025 0.00058
F30 -0.00063 -0.00111 0.00051
F31 -0.00047 0.00148 0.00063
F32 -0.00063 -0.00061 -0.00017
F33 -0.00473 0.00711 0.01123
F34 -0.00020 -0.00003 0.00067
F35 0.00157 -0.00201 -0.00045
F36 -0.00081 0.00123 -0.00215
Na1 0.01828 0.01346 0.00616
Na2 0.00112 -0.00026 -0.00242
Na3 0.00086 0.00033 0.00024
Na4 0.00965 -0.00323 -0.00128
Na5 -0.00751 0.00053 0.00090
Na6 0.00252 0.00138 0.00043
Na7 0.00170 0.00121 0.00040
Si1 -0.00304 0.00109 0.00095
Si2 0.00064 0.00350 -0.00065
Si3 0.00247 0.00063 0.00316
Si4 0.00141 -0.00081 0.00403
Si5 0.08074 -0.00194 0.04887
Si6 -0.00212 -0.00332 -0.00025
K1 -0.00047 -0.00078 -0.00180
K2 0.00244 -0.00128 0.00082
K3 -0.00068 -0.00156 0.00066

F27 moved by -0.01500 -0.00001 -0.00001; energy -51448.477154
Li1 0.00194 0.00089 0.00385
Li2 0.00112 -0.00042 -0.00086
Li3 -0.00039 0.00105 0.00286
Li4 -0.00104 0.00074 0.00039
Li5 0.00033 -0.00037 0.00162
Li6 -0.00094 -0.00058 0.00046
Li7 0.00006 -0.00026 0.00035
Li8 0.00131 -0.00073 -0.00054
O1 0.01059 -0.00138 0.00948
O2 -0.00024 -0.00054 -0.00145
O3 0.00429 0.00109 0.00018
F1 -0.00169 -0.00031 -0.00005
F2 -0.00132 -0.00052 0.00091
F3 0.00023 -0.00069 0.00002
F4 0.00030 -0.00135 0.00011
F5 -0.06943 -0.01784 -0.01286
F6 -0.00133 -0.00121 -0.00050
F7 -0.01543 0.02649 -0.01669
F8 -0.00064 0.00081 -0.00082
F9 0.00019 0.00061 0.00182
F10 -0.00114 -0.00065 0.00039
F11 0.00076 -0.00088 0.00007
F12 -0.00035 0.00138 -0.00246
F13 -0.00345 -0.00260 0.00474
F14 0.00047 0.00046 -0.00499
F15 0.00156 0.00025 -0.00193
F16 -0.00032 -0.00088 -0.00065
F17 -0.00130 -0.00006 0.00067
F18 -0.00019 0.00012 -0.00103
F19 -0.00004 0.00065 -0.00083
F20 -0.00764 0.00077 -0.00397
F21 -0.00057 0.00032 -0.00031
F22 0.00231 -0.00088 -0.00048
F23 -0.00056 0.00061 -0.00082
F24 -0.00035 -0.00026 0.00012
F25 0.00006 0.00060 -0.00152
F26 0.00006 -0.00076 -0.00089
F27 0.18515 0.01324 0.08740
F28 -0.00003 -0.00080 -0.00097
F29 -0.00063 0.00083 0.00118
F30 0.00034 -0.00129 -0.00038
F31 0.00237 -0.00203 -0.00112
F32 0.00001 -0.00031 -0.00018
F33 0.00442 -0.00879 -0.01199
F34 0.00048 -0.00115 -0.00017
F35 -0.00027 0.00232 0.00168
F36 0.00037 -0.00125 0.00110
Na1 -0.02026 -0.01417 -0.00645
Na2 -0.00047 -0.00158 0.00150
Na3 0.00186 0.00018 0.00096
Na4 -0.01029 0.00350 0.00031
Na5 0.00924 -0.00187 -0.00158
Na6 -0.00085 -0.00086 -0.00112
Na7 -0.00018 0.00020 0.00037
Si1 0.00059 -0.00116 -0.00222
Si2 -0.00186 0.00305 0.00130
Si3 0.00051 -0.00042 0.00189
Si4 0.00023 0.00421 -0.00785
Si5 -0.08238 0.00321 -0.04173
Si6 -0.00489 0.00127 0.00478
K1 0.00130 0.00123 0.00065
K2 -0.00364 -0.00009 -0.00189
K3 0.00150 -0.00104 0.00022

F27 moved by -0.00222 0.01484 0.00000; energy -51448.477820
Li1 0.00251 0.00275 0.00309
Li2 0.00187 -0.00035 -0.00199
Li3 0.00001 0.00073 0.00395
Li4 -0.00083 0.00011 0.00018
Li5 -0.00103 -0.00014 0.00041
Li6 -0.00090 -0.00023 0.00134
Li7 -0.00053 -0.00063 0.00056
Li8 0.00157 -0.00172 0.00010
O1 0.00401 -0.00502 -0.01487
O2 -0.00185 0.00051 0.00002
O3 0.00354 0.00266 0.00021
F1 0.00006 0.00145 0.00039
F2 -0.00001 0.00042 -0.00029
F3 0.00008 0.00029 -0.00043
F4 -0.00047 -0.00131 0.00208
F5 0.00720 -0.01057 0.00228
F6 -0.00100 -0.00031 0.00002
F7 -0.03088 0.02480 -0.02237
F8 -0.00034 0.00113 0.00074
F9 -0.00013 0.00130 0.00228
F10 -0.00005 -0.00107 -0.00108
F11 0.00073 0.00023 0.00060
F12 -0.00043 0.00273 -0.00266
F13 0.00076 -0.00229 0.00081
F14 0.00063 -0.00414 -0.00053
F15 0.00114 0.00031 -0.00115
F16 -0.00071 0.00126 0.00024
F17 -0.00131 0.00188 -0.00005
F18 0.00026 0.00173 -0.00034
F19 0.00011 0.00053 -0.00026
F20 -0.00190 -0.00186 -0.00157
F21 -0.00027 0.00036 -0.00077
F22 0.00100 -0.00122 -0.00239
F23 -0.00067 0.00064 -0.00135
F24 0.00003 -0.00098 -0.00015
F25 -0.00027 0.00187 -0.00207
F26 -0.00012 0.00031 -0.00237
F27 0.01578 -0.09627 0.00997
F28 0.00054 -0.00009 0.00113
F29 -0.00066 0.00087 0.00160
F30 -0.00012 -0.00062 0.00001
F31 0.00224 0.00403 0.00484
F32 -0.00047 -0.00020 -0.00065
F33 0.01355 0.01433 0.03202
F34 -0.00011 0.00056 0.00111
F35 -0.00111 0.00304 0.00152
F36 0.00135 0.00078 -0.00245
Na1 0.01209 0.01365 0.00393
Na2 0.00061 -0.00145 0.00210
Na3 0.00126 0.00000 0.00100
Na4 -0.00426 0.00715 0.00036
Na5 0.00293 0.00027 -0.00088
Na6 0.00057 -0.00350 -0.00044
Na7 0.00163 0.00197 -0.00140
Si1 0.00021 -0.00495 -0.00275
Si2 -0.00062 -0.00173 -0.00021
Si3 0.00215 -0.00251 0.00189
Si4 -0.00401 0.00144 0.00131
Si5 -0.01866 0.05578 -0.01260
Si6 -0.00478 -0.00227 -0.00364
K1 -0.00053 0.00011 -0.00176
K2 -0.00208 -0.00350 0.00104
K3 0.00056 -0.00290 0.00039

F27 moved by 0.00222 -0.01484 0.00000; energy -51448.477819
Li1 0.00022 0.00257 -0.00096
Li2 0.00133 -0.00049 -0.00004
Li3 -0.00032 0.00203 0.00147
Li4 -0.00077 0.00108 -0.00024
Li5 -0.00116 -0.00171 0.00012
Li6 0.00010 -0.00119 -0.00020
Li7 -0.00052 0.00009 -0.00051
Li8 0.00108 0.00104 -0.00120
O1 -0.00185 0.00662 0.01397
O2 -0.00064 -0.00079 -0.00244
O3 0.00286 -0.00153 -0.00101
F1 0.00007 -0.00006 -0.00025
F2 -0.00078 0.00012 0.00097
F3 0.00056 -0.00177 0.00022
F4 -0.00037 -0.00027 -0.00025
F5 -0.01075 0.00965 -0.00030
F6 -0.00097 -0.00185 -0.00010
F7 0.03060 -0.02494 0.02378
F8 -0.00082 0.00107 -0.00103
F9 0.00054 -0.00165 -0.00032
F10 -0.00238 -0.00051 0.00083
F11 0.00107 -0.00154 -0.00008
F12 -0.00028 -0.00320 -0.00068
F13 -0.00102 0.00126 -0.00022
F14 0.00075 0.00419 0.00055
F15 0.00175 0.00020 -0.00229
F16 -0.00023 -0.00229 -0.00127
F17 -0.00068 -0.00201 0.00067
F18 -0.00066 -0.00056 -0.00134
F19 0.00025 0.00071 0.00069
F20 0.00195 0.00208 0.00114
F21 -0.00049 -0.00006 0.00082
F22 0.00082 -0.00211 0.00302
F23 -0.00007 -0.00055 0.00031
F24 0.00073 0.00060 -0.00106
F25 -0.00044 -0.00089 -0.00123
F26 -0.00003 -0.00121 0.00007
F27 -0.01511 0.09674 -0.01054
F28 -0.00095 0.00052 -0.00068
F29 0.00032 -0.00032 0.00015
F30 -0.00018 -0.00177 0.00013
F31 -0.00040 -0.00472 -0.00546
F32 -0.00015 -0.00071 0.00029
F33 -0.01335 -0.01565 -0.03194
F34 0.00038 -0.00173 -0.00060
F35 0.00237 -0.00272 -0.00027
F36 -0.00183 -0.00079 0.00141
Na1 -0.01333 -0.01327 -0.00390
Na2 0.00004 -0.00039 -0.00302
Na3 0.00147 0.00051 0.00021
Na4 0.00350 -0.00667 -0.00123
Na5 -0.00119 -0.00153 0.00021
Na6 0.00111 0.00404 -0.00026
Na7 -0.00009 -0.00055 0.00218
Si1 -0.00261 0.00492 0.00146
Si2 -0.00060 0.00828 0.00084
Si3 0.00082 0.00270 0.00317
Si4 0.00579 0.00188 -0.00501
Si5 0.01421 -0.05387 0.01403
Si6 -0.00216 0.00022 0.00822
K1 0.00134 0.00036 0.00062
K2 0.00089 0.00222 -0.00213
K3 0.00025 0.00029 0.00049

F27 moved by -0.00009 -0.00710 0.01321; energy -51448.477217
Li1 -0.00146 0.00495 -0.00300
Li2 0.00210 -0.00153 -0.00248
Li3 -0.00054 0.00324 -0.00065
Li4 -0.00072 0.00182 -0.00153
Li5 -0.00148 -0.00171 -0.00133
Li6 0.00087 -0.00008 -0.00239
Li7 -0.00051 0.00067 -0.00146
Li8 0.00106 0.00052 -0.00074
O1 -0.00912 -0.01488 0.05009
O2 -0.00227 0.00145 -0.00013
O3 0.00244 -0.00043 -0.00133
F1 0.00023 0.00042 -0.00084
F2 -0.00134 -0.00087 0.00081
F3 0.00055 -0.00127 0.00058
F4 -0.00017 0.00201 0.00280
F5 -0.00195 0.00509 -0.01076
F6 -0.00064 -0.00128 0.00081
F7 0.02591 -0.02376 0.00983
F8 -0.00028 0.00217 0.00133
F9 0.00005 -0.00001 0.00036
F10 -0.00541 -0.00069 0.00294
F11 0.00096 -0.00102 0.00003
F12 -0.00030 -0.00277 -0.00081
F13 -0.00368 0.00015 -0.00252
F14 0.00481 0.00204 0.00147
F15 0.00135 0.00065 -0.00099
F16 -0.00024 -0.00074 -0.00126
F17 -0.00071 -0.00112 -0.00019
F18 -0.00009 0.00121 -0.00041
F19 0.00045 0.00007 0.00234
F20 0.00589 0.00061 0.00148
F21 -0.00060 -0.00092 0.00187
F22 0.00081 -0.00525 0.00579
F23 0.00016 -0.00125 0.00092
F24 -0.00052 0.00060 0.00113
F25 -0.00060 -0.00012 -0.00113
F26 -0.00095 -0.00579 0.00260
F27 -0.07520 0.04476 -0.18014
F28 -0.00010 0.00149 0.00085
F29 -0.00037 0.00104 -0.00030
F30 -0.00044 -0.00149 0.00133
F31 0.00074 0.00246 -0.00071
F32 -0.00012 0.00017 0.00220
F33 0.00656 0.01456 0.00637
F34 -0.00004 0.00032 0.00084
F35 0.00214 -0.00227 -0.00149
F36 -0.00205 -0.00320 -0.00270
Na1 -0.00528 -0.00568 0.00221
Na2 -0.00133 0.00157 -0.00344
Na3 0.00141 0.00052 -0.00098
Na4 0.00128 -0.00299 0.00409
Na5 -0.00120 -0.00105 0.00264
Na6 0.00141 0.00237 0.00158
Na7 0.00206 -0.00229 -0.00147
Si1 -0.00188 0.00209 0.00350
Si2 -0.00011 0.00467 -0.00081
Si3 0.00197 -0.00064 0.00009
Si4 0.01974 0.01433 -0.00215
Si5 0.03922 -0.02833 0.11383
Si6 -0.00356 -0.00663 -0.00065
K1 -0.00040 -0.00098 -0.00108
K2 0.00124 0.00347 0.00171
K3 0.00016 -0.00032 0.00145

F27 moved by 0.00009 0.00710 -0.01321; energy -51448.477268
Li1 0.00424 0.00036 0.00514
Li2 0.00109 0.00069 0.00045
Li3 0.00023 -0.00048 0.00605
Li4 -0.00088 -0.00061 0.00148
Li5 -0.00071 -0.00012 0.00185
Li6 -0.00170 -0.00134 0.00356
Li7 -0.00054 -0.00120 0.00152
Li8 0.00158 -0.00121 -0.00038
O1 0.01100 0.01585 -0.04896
O2 -0.00023 -0.00173 -0.00226
O3 0.00395 0.00155 0.00052
F1 -0.00010 0.00097 0.00097
F2 0.00054 0.00141 -0.00015
F3 0.00009 -0.00021 -0.00078
F4 -0.00068 -0.00363 -0.00097
F5 -0.00173 -0.00596 0.01276
F6 -0.00134 -0.00089 -0.00090
F7 -0.02653 0.02379 -0.00907
F8 -0.00088 0.00002 -0.00162
F9 0.00036 -0.00034 0.00161
F10 0.00290 -0.00088 -0.00317
F11 0.00085 -0.00029 0.00047
F12 -0.00041 0.00230 -0.00255
F13 0.00337 -0.00116 0.00303
F14 -0.00339 -0.00197 -0.00146
F15 0.00155 -0.00014 -0.00245
F16 -0.00070 -0.00029 0.00023
F17 -0.00127 0.00099 0.00081
F18 -0.00030 -0.00002 -0.00125
F19 -0.00010 0.00116 -0.00192
F20 -0.00589 -0.00040 -0.00187
F21 -0.00015 0.00121 -0.00182
F22 0.00100 0.00198 -0.00522
F23 -0.00090 0.00136 -0.00195
F24 0.00129 -0.00101 -0.00235
F25 -0.00012 0.00111 -0.00216
F26 0.00077 0.00479 -0.00489
F27 0.06952 -0.04414 0.16970
F28 -0.00031 -0.00106 -0.00038
F29 0.00004 -0.00049 0.00205
F30 0.00015 -0.00092 -0.00121
F31 0.00113 -0.00301 0.00026
F32 -0.00049 -0.00105 -0.00252
F33 -0.00666 -0.01605 -0.00719
F34 0.00032 -0.00150 -0.00035
F35 -0.00086 0.00255 0.00274
F36 0.00157 0.00317 0.00157
Na1 0.00475 0.00638 -0.00205
Na2 0.00193 -0.00338 0.00254
Na3 0.00131 -0.00002 0.00218
Na4 -0.00235 0.00364 -0.00473
Na5 0.00288 -0.00020 -0.00331
Na6 0.00028 -0.00186 -0.00226
Na7 -0.00052 0.00365 0.00226
Si1 -0.00054 -0.00209 -0.00476
Si2 -0.00112 0.00190 0.00148
Si3 0.00100 0.00079 0.00492
Si4 -0.01764 -0.01081 -0.00135
Si5 -0.03681 0.03004 -0.10355
Si6 -0.00338 0.00459 0.00512
K1 0.00122 0.00145 -0.00005
K2 -0.00245 -0.00482 -0.00285
K3 0.00064 -0.00230 -0.00056

F28 moved by 0.01500 0.00001 0.00001; energy -51448.476827
Li1 0.00333 0.00416 0.00038
Li2 -0.00557 0.00005 -0.00055
Li3 -0.00027 0.00187 0.00279
Li4 0.00066 -0.00031 0.00016
Li5 0.00190 0.00193 -0.00229
Li6 -0.00222 -0.00119 0.00020
Li7 -0.00082 0.00057 -0.00067
Li8 0.00081 0.00193 -0.00172
O1 0.00103 0.00065 -0.00044
O2 0.00958 -0.00546 -0.00239
O3 0.00345 0.00044 -0.00042
F1 -0.00044 0.00033 -0.00015
F2 -0.00081 -0.00007 0.00028
F3 0.00077 0.00064 -0.00038
F4 0.04911 0.01937 -0.01900
F5 -0.00057 -0.00020 0.00047
F6 0.00022 -0.00107 0.00094
F7 0.00007 0.00106 0.00100
F8 0.00251 -0.00910 -0.02146
F9 0.00610 0.00210 0.00120
F10 -0.00111 -0.00169 -0.00099
F11 0.00037 -0.00043 0.00046
F12 0.00028 -0.00027 -0.00161
F13 -0.00086 -0.00033 -0.00101
F14 0.00089 0.00023 0.00013
F15 0.01011 0.00602 0.00007
F16 -0.00001 -0.00034 -0.00057
F17 -0.00151 -0.00092 0.00129
F18 0.00141 -0.02133 -0.00117
F19 -0.00216 -0.00158 0.00228
F20 -0.00192 -0.00805 -0.00310
F21 -0.00009 -0.00032 0.00029
F22 0.00073 -0.00111 0.00051
F23 -0.00042 -0.00190 -0.00054
F24 0.00779 -0.00201 0.00057
F25 0.00158 0.00011 -0.00139
F26 -0.00022 -0.00072 -0.00100
F27 0.00035 0.00074 0.00030
F28 -0.23233 0.06320 0.02514
F29 -0.00040 0.00060 -0.00017
F30 0.00085 -0.00065 -0.00083
F31 0.04647 -0.01288 0.03301
F32 0.00146 -0.00043 -0.00036
F33 0.00030 -0.00076 -0.00037
F34 0.00139 -0.00019 -0.00033
F35 0.00064 -0.00055 0.00025
F36 -0.00123 0.00045 0.00007
Na1 0.00779 0.00096 0.00654
Na2 0.00008 -0.00098 -0.00060
Na3 0.00289 0.00084 0.00087
Na4 -0.00600 -0.00120 -0.00099
Na5 0.00081 0.00033 0.00110
Na6 -0.00046 0.00148 -0.00252
Na7 -0.00065 0.00147 0.00169
Si1 -0.00039 0.00060 -0.00031
Si2 -0.00348 0.00267 0.00058
Si3 -0.01227 -0.00286 0.00220
Si4 0.00217 0.00192 -0.00065
Si5 -0.00340 -0.00032 0.00063
Si6 0.11057 -0.03347 -0.01678
K1 0.00136 -0.00045 -0.00241
K2 -0.00094 -0.00061 -0.00048
K3 0.00062 -0.00284 0.00227

F28 moved by -0.01500 -0.00001 -0.00001; energy -51448.476905
Li1 -0.00061 0.00120 0.00172
Li2 0.00879 -0.00088 -0.00145
Li3 -0.00004 0.00091 0.00260
Li4 -0.00224 0.00151 -0.00023
Li5 -0.00450 -0.00332 0.00271
Li6 0.00143 -0.00026 0.00094
Li7 -0.00024 -0.00111 0.00071
Li8 0.00185 -0.00263 0.00062
O1 0.00106 0.00071 -0.00021
O2 -0.01213 0.00515 -0.00003
O3 0.00293 0.00067 -0.00040
F1 0.00058 0.00108 0.00028
F2 0.00001 0.00060 0.00041
F3 -0.00012 -0.00215 0.00018
F4 -0.04839 -0.02011 0.02009
F5 -0.00243 -0.00050 0.00160
F6 -0.00219 -0.00109 -0.00102
F7 -0.00137 -0.00047 -0.00030
F8 -0.00392 0.01130 0.02122
F9 -0.00576 -0.00251 0.00077
F10 -0.00135 0.00011 0.00077
F11 0.00144 -0.00087 0.00006
F12 -0.00099 -0.00020 -0.00174
F13 0.00057 -0.00071 0.00158
F14 0.00051 -0.00020 -0.00008
F15 -0.00735 -0.00566 -0.00360
F16 -0.00093 -0.00069 -0.00047
F17 -0.00047 0.00078 -0.00068
F18 -0.00205 0.02262 -0.00051
F19 0.00254 0.00277 -0.00182
F20 0.00212 0.00822 0.00264
F21 -0.00066 0.00062 -0.00023
F22 0.00106 -0.00222 0.00016
F23 -0.00032 0.00200 -0.00049
F24 -0.00707 0.00169 -0.00180
F25 -0.00232 0.00085 -0.00190
F26 0.00006 -0.00023 -0.00128
F27 0.00066 -0.00072 -0.00072
F28 0.21765 -0.05697 -0.02109
F29 0.00007 -0.00004 0.00193
F30 -0.00115 -0.00174 0.00095
F31 -0.04325 0.01184 -0.03231
F32 -0.00209 -0.00050 0.00003
F33 -0.00038 -0.00074 -0.00018
F34 -0.00112 -0.00098 0.00082
F35 0.00066 0.00081 0.00098
F36 0.00075 -0.00047 -0.00117
Na1 -0.00857 -0.00046 -0.00627
Na2 0.00055 -0.00084 -0.00032
Na3 -0.00019 -0.00034 0.00031
Na4 0.00492 0.00185 0.00040
Na5 0.00086 -0.00161 -0.00175
Na6 0.00216 -0.00094 0.00182
Na7 0.00222 -0.00009 -0.00093
Si1 -0.00203 -0.00061 -0.00093
Si2 0.00226 0.00388 0.00010
Si3 0.01531 0.00318 0.00283
Si4 -0.00023 0.00154 -0.00304
Si5 -0.00088 0.00186 0.00101
Si6 -0.10509 0.02488 0.01743
K1 -0.00058 0.00090 0.00127
K2 -0.00027 -0.00080 -0.00059
K3 0.00017 0.00024 -0.00138

F28 moved by -0.00222 0.01484 0.00000; energy -51448.477424
Li1 -0.00029 -0.00201 0.00176
Li2 0.00281 0.00233 -0.00020
Li3 0.00014 -0.00051 0.00247
Li4 -0.00198 0.00051 0.00195
Li5 -0.00347 0.00909 0.00066
Li6 0.00009 -0.00188 0.00130
Li7 0.00039 -0.00182 0.00131
Li8 0.00318 -0.00501 0.00234
O1 0.00096 0.00077 0.00055
O2 -0.00769 -0.00191 -0.00028
O3 0.00256 0.00050 -0.00135
F1 0.00045 0.00147 0.00011
F2 -0.00017 0.00075 0.00017
F3 0.00143 -0.00068 -0.00015
F4 0.01573 -0.00633 -0.00440
F5 -0.00221 -0.00036 0.00212
F6 -0.00202 -0.00137 -0.00145
F7 -0.00087 -0.00055 0.00030
F8 -0.01287 0.00321 0.02522
F9 -0.00141 -0.00226 0.00000
F10 -0.00176 0.00062 0.00154
F11 0.00130 -0.00107 -0.00085
F12 -0.00049 -0.00007 -0.00241
F13 0.00042 -0.00095 0.00213
F14 0.00088 0.00001 0.00072
F15 0.00242 -0.00082 -0.00055
F16 -0.00049 -0.00065 -0.00102
F17 -0.00111 0.00148 -0.00211
F18 -0.02544 0.05382 -0.00029
F19 0.00085 0.00569 -0.00401
F20 -0.00267 0.01457 0.00676
F21 -0.00051 0.00167 -0.00021
F22 0.00137 -0.00005 0.00020
F23 -0.00092 0.00461 -0.00023
F24 -0.00360 0.00030 -0.00149
F25 -0.00175 0.00094 -0.00219
F26 -0.00013 0.00046 -0.00156
F27 0.00153 -0.00026 0.00108
F28 0.09035 -0.13852 -0.02402
F29 -0.00013 -0.00006 0.00199
F30 -0.00008 -0.00140 -0.00092
F31 -0.02060 -0.00606 -0.01429
F32 -0.00059 0.00061 0.00055
F33 -0.00018 -0.00041 0.00034
F34 -0.00035 -0.00153 0.00014
F35 0.00044 0.00152 0.00092
F36 0.00028 -0.00076 -0.00105
Na1 -0.00243 0.00689 0.00238
Na2 0.00034 -0.00133 -0.00044
Na3 -0.00038 -0.00314 -0.00126
Na4 0.00136 0.00236 -0.00127
Na5 0.00118 -0.00206 -0.00260
Na6 0.00166 0.00019 0.00157
Na7 0.00212 0.00037 -0.00133
Si1 -0.00115 -0.00154 0.00073
Si2 0.00069 0.00446 0.00296
Si3 0.00459 0.00067 0.00319
Si4 0.00052 0.00091 -0.00374
Si5 -0.00224 0.00153 -0.00201
Si6 -0.03873 0.06420 0.00966
K1 -0.00052 0.00160 -0.00071
K2 -0.00058 -0.00196 -0.00056
K3 -0.00034 -0.00069 0.00186

F28 moved by 0.00222 -0.01484 0.00000; energy -51448.477405
Li1 0.00296 0.00730 0.00035
Li2 0.00045 -0.00317 -0.00185
Li3 -0.00048 0.00328 0.00293
Li4 0.00035 0.00070 -0.00200
Li5 0.00036 -0.00960 -0.00047
Li6 -0.00087 0.00047 -0.00016
Li7 -0.00143 0.00128 -0.00124
Li8 -0.00056 0.00434 -0.00349
O1 0.00115 0.00060 -0.00120
O2 0.00517 0.00171 -0.00212
O3 0.00384 0.00063 0.00055
F1 -0.00031 -0.00007 0.00003
F2 -0.00063 -0.00023 0.00051
F3 -0.00080 -0.00079 -0.00005
F4 -0.01694 0.00444 0.00638
F5 -0.00079 -0.00035 -0.00004
F6 0.00003 -0.00080 0.00136
F7 -0.00043 0.00111 0.00038
F8 0.01175 -0.00077 -0.02564
F9 0.00181 0.00192 0.00196
F10 -0.00070 -0.00219 -0.00177
F11 0.00051 -0.00024 0.00136
F12 -0.00021 -0.00040 -0.00095
F13 -0.00070 -0.00010 -0.00154
F14 0.00052 0.00002 -0.00066
F15 0.00048 0.00135 -0.00289
F16 -0.00045 -0.00038 -0.00001
F17 -0.00087 -0.00160 0.00274
F18 0.02612 -0.05491 -0.00139
F19 -0.00048 -0.00437 0.00436
F20 0.00266 -0.01394 -0.00697
F21 -0.00027 -0.00137 0.00027
F22 0.00045 -0.00329 0.00046
F23 0.00020 -0.00453 -0.00080
F24 0.00426 -0.00070 0.00025
F25 0.00105 0.00006 -0.00111
F26 -0.00002 -0.00141 -0.00073
F27 -0.00050 0.00027 -0.00148
F28 -0.09506 0.14066 0.02603
F29 -0.00020 0.00063 -0.00023
F30 -0.00022 -0.00101 0.00106
F31 0.02229 0.00576 0.01367
F32 -0.00002 -0.00149 -0.00088
F33 0.00010 -0.00109 -0.00087
F34 0.00061 0.00035 0.00037
F35 0.00086 -0.00124 0.00033
F36 -0.00074 0.00073 -0.00006
Na1 0.00173 -0.00632 -0.00197
Na2 0.00029 -0.00049 -0.00048
Na3 0.00313 0.00364 0.00248
Na4 -0.00242 -0.00166 0.00072
Na5 0.00050 0.00077 0.00192
Na6 0.00002 0.00032 -0.00224
Na7 -0.00056 0.00100 0.00207
Si1 -0.00128 0.00151 -0.00201
Si2 -0.00189 0.00209 -0.00232
Si3 -0.00163 -0.00055 0.00185
Si4 0.00140 0.00257 0.00007
Si5 -0.00206 0.00004 0.00363
Si6 0.03653 -0.06784 -0.00652
K1 0.00132 -0.00114 -0.00046
K2 -0.00063 0.00054 -0.00051
K3 0.00115 -0.00194 -0.00096

F28 moved by -0.00009 -0.00710 0.01321; energy -51448.477811
Li1 0.00148 0.00448 0.00244
Li2 0.00273 -0.00180 -0.00102
Li3 -0.00027 0.00218 0.00291
Li4 -0.00005 0.00212 -0.00206
Li5 0.00040 -0.00804 0.00743
Li6 -0.00020 0.00045 0.00053
Li7 -0.00122 0.00108 -0.00094
Li8 0.00049 0.00196 -0.00131
O1 0.00119 0.00136 0.00060
O2 -0.00188 0.00268 -0.00606
O3 0.00355 -0.00007 0.00117
F1 0.00006 0.00016 0.00085
F2 -0.00073 -0.00010 0.00146
F3 -0.00046 -0.00110 -0.00109
F4 -0.03098 -0.00643 0.00212
F5 -0.00124 0.00013 0.00109
F6 -0.00022 -0.00146 0.00113
F7 -0.00048 0.00132 0.00132
F8 -0.01908 0.02188 0.02422
F9 -0.00061 -0.00101 -0.00087
F10 -0.00142 -0.00017 0.00041
F11 0.00063 -0.00096 0.00203
F12 -0.00048 -0.00109 -0.00048
F13 -0.00022 0.00004 0.00150
F14 0.00107 0.00057 0.00057
F15 0.00327 0.00250 -0.00376
F16 -0.00063 -0.00088 0.00053
F17 -0.00067 -0.00192 0.00220
F18 0.01204 -0.02399 -0.00978
F19 0.00045 -0.00455 0.00189
F20 0.00035 0.00030 -0.00375
F21 -0.00031 -0.00067 0.00009
F22 0.00076 -0.00276 -0.00015
F23 -0.00005 -0.00187 -0.00114
F24 0.00092 -0.00059 -0.00172
F25 0.00015 0.00001 -0.00236
F26 0.00000 -0.00112 -0.00007
F27 0.00109 0.00104 0.00028
F28 -0.00738 0.04298 -0.08936
F29 -0.00029 -0.00031 0.00238
F30 -0.00052 -0.00163 0.00124
F31 0.04034 -0.00382 0.01291
F32 -0.00031 -0.00029 -0.00079
F33 0.00005 -0.00011 0.00025
F34 0.00001 -0.00083 0.00121
F35 0.00070 -0.00044 0.00118
F36 -0.00030 0.00061 0.00201
Na1 0.00265 0.00089 0.01046
Na2 0.00025 -0.00064 -0.00103
Na3 0.00183 0.00080 0.00207
Na4 -0.00120 -0.00162 0.00161
Na5 0.00096 -0.00120 -0.00052
Na6 -0.00021 0.00152 -0.00244
Na7 0.00209 -0.00053 -0.00036
Si1 -0.00126 0.00268 -0.00503
Si2 -0.00094 0.00461 -0.00369
Si3 0.00172 -0.00026 0.00861
Si4 0.00123 0.00086 -0.00617
Si5 -0.00283 -0.00156 -0.00104
Si6 -0.00604 -0.02495 0.05267
K1 -0.00119 -0.00061 -0.00332
K2 -0.00060 -0.00026 -0.00057
K3 0.00171 0.00055 -0.00247

F28 moved by 0.00009 0.00710 -0.01321; energy -51448.477808
Li1 0.00122 0.00084 -0.00035
Li2 0.00052 0.00096 -0.00102
Li3 -0.00005 0.00058 0.00247
Li4 -0.00157 -0.00092 0.00200
Li5 -0.00296 0.00665 -0.00690
Li6 -0.00059 -0.00187 0.00060
Li7 0.00018 -0.00163 0.00099
Li8 0.00216 -0.00266 0.00022
O1 0.00092 0.00001 -0.00125
O2 -0.00070 -0.00292 0.00366
O3 0.00284 0.00119 -0.00198
F1 0.00008 0.00124 -0.00072
F2 -0.00007 0.00063 -0.00078
F3 0.00110 -0.00039 0.00088
F4 0.03036 0.00482 -0.00008
F5 -0.00175 -0.00083 0.00098
F6 -0.00177 -0.00070 -0.00121
F7 -0.00082 -0.00074 -0.00063
F8 0.01823 -0.02014 -0.02476
F9 0.00098 0.00063 0.00282
F10 -0.00104 -0.00140 -0.00062
F11 0.00118 -0.00035 -0.00152
F12 -0.00023 0.00062 -0.00287
F13 -0.00006 -0.00108 -0.00090
F14 0.00033 -0.00053 -0.00052
F15 -0.00037 -0.00200 0.00034
F16 -0.00032 -0.00015 -0.00157
F17 -0.00130 0.00178 -0.00160
F18 -0.01235 0.02508 0.00785
F19 -0.00009 0.00590 -0.00149
F20 -0.00024 -0.00010 0.00332
F21 -0.00046 0.00097 -0.00003
F22 0.00105 -0.00058 0.00081
F23 -0.00069 0.00198 0.00011
F24 -0.00021 0.00021 0.00050
F25 -0.00088 0.00097 -0.00095
F26 -0.00015 0.00017 -0.00221
F27 -0.00006 -0.00102 -0.00069
F28 0.00624 -0.04301 0.08942
F29 -0.00004 0.00087 -0.00063
F30 0.00022 -0.00078 -0.00109
F31 -0.03780 0.00330 -0.01341
F32 -0.00031 -0.00060 0.00046
F33 -0.00012 -0.00139 -0.00080
F34 0.00024 -0.00034 -0.00070
F35 0.00060 0.00071 0.00004
F36 -0.00017 -0.00064 -0.00309
Na1 -0.00323 -0.00002 -0.00970
Na2 0.00038 -0.00118 0.00011
Na3 0.00088 -0.00031 -0.00089
Na4 0.00012 0.00230 -0.00215
Na5 0.00072 -0.00009 -0.00013
Na6 0.00189 -0.00099 0.00177
Na7 -0.00053 0.00191 0.00110
Si1 -0.00118 -0.00268 0.00379
Si2 -0.00025 0.00195 0.00433
Si3 0.00132 0.00045 -0.00353
Si4 0.00069 0.00259 0.00245
Si5 -0.00148 0.00310 0.00268
Si6 -0.00122 0.02295 -0.04795
K1 0.00200 0.00108 0.00218
K2 -0.00061 -0.00115 -0.00048
K3 -0.00089 -0.00313 0.00333

F29 moved by 0.01500 0.00001 0.00001; energy -51448.477786
Li1 0.00168 0.00296 0.00136
Li2 0.00110 -0.00045 -0.00213
Li3 -0.00010 0.00146 0.00266
Li4 0.00115 0.00123 0.00081
Li5 -0.00126 -0.00088 0.00041
Li6 -0.00066 -0.00091 0.00013
Li7 -0.00095 -0.00005 0.00009
Li8 0.00249 -0.00097 -0.00021
O1 0.00119 -0.00086 -0.00032
O2 -0.00138 -0.00018 -0.00061
O3 0.01381 0.02954 -0.00478
F1 0.02836 -0.01996 0.03894
F2 -0.00047 -0.00014 0.00026
F3 0.00095 -0.00101 0.00021
F4 -0.00082 -0.00096 0.00106
F5 0.00056 0.00040 0.00046
F6 0.00090 -0.00081 0.00034
F7 -0.00022 0.00067 0.00022
F8 -0.00243 0.00122 -0.00200
F9 0.00056 -0.00019 0.00093
F10 -0.00178 -0.00106 -0.00006
F11 0.00198 -0.02256 -0.00192
F12 0.00225 0.00176 -0.00113
F13 -0.00103 -0.00025 -0.00002
F14 0.00221 0.00029 0.00059
F15 0.00219 0.00042 -0.00221
F16 0.00329 -0.00136 -0.00160
F17 -0.00481 -0.00133 0.00079
F18 -0.00049 0.00057 -0.00088
F19 0.00016 0.00028 -0.00021
F20 -0.00048 0.00023 0.00005
F21 -0.00016 0.00030 0.00026
F22 0.00095 -0.00165 0.00037
F23 -0.00083 0.00003 -0.00079
F24 0.00070 -0.00011 -0.00035
F25 0.00005 0.00070 -0.00209
F26 -0.00044 -0.00077 -0.00102
F27 0.00098 -0.00042 -0.00067
F28 -0.00044 0.00022 0.00009
F29 -0.10199 0.02131 -0.02487
F30 -0.00018 -0.00010 0.00190
F31 0.00068 -0.00032 -0.00034
F32 0.00002 -0.00037 0.00002
F33 0.00508 -0.00351 -0.00114
F34 0.00506 0.00151 0.00268
F35 -0.00390 0.00567 -0.01787
F36 -0.00077 -0.00029 -0.00068
Na1 0.00001 0.00039 0.00026
Na2 0.00008 -0.00133 -0.00066
Na3 0.00149 0.00007 0.00048
Na4 -0.00082 0.00020 -0.00032
Na5 0.00567 -0.00103 0.00123
Na6 0.00126 -0.00065 0.00060
Na7 0.00717 -0.00258 0.00473
Si1 0.05140 -0.00808 0.00714
Si2 -0.01244 -0.00037 -0.00489
Si3 -0.00039 0.00002 0.00254
Si4 0.00293 0.00313 -0.00154
Si5 -0.00674 0.00337 0.00194
Si6 -0.00182 -0.00075 0.00263
K1 0.00329 -0.00078 -0.00100
K2 -0.00334 -0.00090 -0.00014
K3 -0.00066 0.00009 0.00027

F29 moved by -0.01500 -0.00001 -0.00001; energy -51448.477788
Li1 0.00103 0.00236 0.00073
Li2 0.00211 -0.00040 0.00007
Li3 -0.00022 0.00132 0.00272
Li4 -0.00274 -0.00001 -0.00085
Li5 -0.00094 -0.00098 0.00011
Li6 -0.00013 -0.00051 0.00101
Li7 -0.00010 -0.00048 -0.00005
Li8 0.00014 0.00031 -0.00094
O1 0.00091 0.00219 -0.00034
O2 -0.00112 -0.00011 -0.00177
O3 -0.00753 -0.02810 0.00387
F1 -0.02878 0.02191 -0.03990
F2 -0.00033 0.00065 0.00042
F3 -0.00032 -0.00048 -0.00041
F4 -0.00002 -0.00062 0.00078
F5 -0.00354 -0.00111 0.00159
F6 -0.00287 -0.00133 -0.00043
F7 -0.00107 -0.00011 0.00046
F8 0.00128 0.00099 0.00170
F9 -0.00015 -0.00016 0.00104
F10 -0.00068 -0.00054 -0.00016
F11 -0.00003 0.02136 0.00245
F12 -0.00297 -0.00225 -0.00223
F13 0.00074 -0.00080 0.00060
F14 -0.00081 -0.00028 -0.00054
F15 0.00069 0.00007 -0.00120
F16 -0.00426 0.00035 0.00055
F17 0.00285 0.00115 -0.00014
F18 0.00009 0.00060 -0.00077
F19 0.00021 0.00096 0.00064
F20 0.00057 0.00001 -0.00047
F21 -0.00061 -0.00001 -0.00020
F22 0.00085 -0.00169 0.00030
F23 0.00010 0.00006 -0.00022
F24 0.00005 -0.00027 -0.00086
F25 -0.00078 0.00026 -0.00118
F26 0.00028 -0.00020 -0.00126
F27 0.00004 0.00043 0.00025
F28 0.00003 0.00022 0.00037
F29 0.10227 -0.02063 0.02648
F30 -0.00013 -0.00230 -0.00178
F31 0.00118 -0.00027 -0.00017
F32 -0.00064 -0.00054 -0.00034
F33 -0.00503 0.00194 0.00056
F34 -0.00469 -0.00256 -0.00213
F35 0.00497 -0.00547 0.01931
F36 0.00030 0.00025 -0.00041
Na1 -0.00072 0.00012 -0.00003
Na2 0.00055 -0.00048 -0.00026
Na3 0.00123 0.00045 0.00070
Na4 -0.00029 0.00048 -0.00024
Na5 -0.00402 -0.00038 -0.00198
Na6 0.00042 0.00120 -0.00129
Na7 -0.00543 0.00368 -0.00363
Si1 -0.05363 0.00743 -0.00792
Si2 0.01133 0.00684 0.00566
Si3 0.00338 0.00021 0.00245
Si4 -0.00099 0.00040 -0.00214
Si5 0.00243 -0.00174 -0.00025
Si6 -0.00512 -0.00132 0.00187
K1 -0.00304 0.00124 0.00013
K2 0.00215 -0.00052 -0.00091
K3 0.00147 -0.00269 0.00061

F29 moved by -0.00222 0.01484 0.00000; energy -51448.476870
Li1 0.00146 0.00315 0.00046
Li2 0.00186 0.00057 -0.00134
Li3 0.00003 0.00053 0.00348
Li4 -0.00173 -0.00203 -0.00444
Li5 -0.00119 -0.00061 -0.00072
Li6 -0.00060 -0.00093 -0.00034
Li7 -0.00037 -0.00165 -0.00069
Li8 0.00098 -0.00059 0.00189
O1 -0.00095 0.00474 -0.00013
O2 -0.00223 -0.00002 -0.00325
O3 0.03021 0.02882 -0.00502
F1 -0.02105 -0.00013 -0.02261
F2 0.00046 0.00373 0.00001
F3 -0.00007 -0.00029 -0.00122
F4 -0.00089 -0.00195 0.00086
F5 -0.00129 -0.00039 0.00220
F6 -0.00117 -0.00159 0.00118
F7 -0.00130 0.00247 0.00112
F8 -0.00055 -0.00093 -0.00614
F9 -0.00004 0.00030 0.00007
F10 -0.00167 0.00273 -0.00109
F11 -0.01836 0.04155 0.00413
F12 0.00274 0.00407 -0.00056
F13 -0.00123 0.00586 0.00015
F14 0.00097 0.00083 0.00007
F15 0.00155 0.00034 -0.00247
F16 0.00165 -0.00207 0.00023
F17 -0.00130 0.00229 -0.00463
F18 -0.00003 0.00176 -0.00247
F19 -0.00013 0.00103 0.00203
F20 -0.00003 -0.00011 0.00179
F21 -0.00024 0.00102 0.00008
F22 0.00085 -0.00171 0.00051
F23 -0.00034 0.00025 -0.00169
F24 0.00044 -0.00045 0.00014
F25 0.00029 0.00124 -0.00350
F26 -0.00057 0.00242 -0.00168
F27 -0.00009 0.00059 0.00099
F28 0.00016 -0.00008 -0.00057
F29 0.03619 -0.22396 0.11346
F30 0.00051 -0.00029 0.00322
F31 0.00087 0.00020 -0.00097
F32 -0.00060 -0.00035 -0.00140
F33 -0.00366 -0.00054 0.00082
F34 0.00045 -0.00542 0.00311
F35 0.00419 -0.00710 -0.00821
F36 -0.00100 0.00385 0.00031
Na1 -0.00003 -0.00135 -0.00103
Na2 0.00049 -0.00314 -0.00038
Na3 0.00089 -0.00058 0.00213
Na4 -0.00047 -0.00016 -0.00086
Na5 -0.00064 0.00403 -0.00344
Na6 0.00061 -0.00285 0.00141
Na7 -0.00023 0.00520 -0.00052
Si1 -0.01329 0.14576 -0.06316
Si2 -0.01314 0.00604 -0.01394
Si3 0.00215 -0.00153 0.00662
Si4 0.00308 -0.01207 -0.00017
Si5 0.00107 -0.00309 -0.00242
Si6 -0.00241 -0.00031 0.00770
K1 -0.00268 0.00544 -0.00065
K2 -0.00010 0.00137 -0.00032
K3 0.00141 -0.00386 0.00189

F29 moved by 0.00222 -0.01484 0.00000; energy -51448.476927
Li1 0.00124 0.00216 0.00163
Li2 0.00135 -0.00141 -0.00068
Li3 -0.00035 0.00225 0.00189
Li4 0.00010 0.00325 0.00434
Li5 -0.00101 -0.00124 0.00125
Li6 -0.00020 -0.00049 0.00147
Li7 -0.00067 0.00112 0.00072
Li8 0.00166 -0.00006 -0.00303
O1 0.00312 -0.00341 -0.00053
O2 -0.00027 -0.00025 0.00085
O3 -0.02325 -0.02718 0.00398
F1 0.02118 0.00122 0.02266
F2 -0.00127 -0.00322 0.00068
F3 0.00071 -0.00120 0.00102
F4 0.00004 0.00037 0.00097
F5 -0.00170 -0.00030 -0.00014
F6 -0.00082 -0.00059 -0.00126
F7 0.00001 -0.00190 -0.00044
F8 -0.00061 0.00318 0.00577
F9 0.00044 -0.00066 0.00189
F10 -0.00078 -0.00435 0.00090
F11 0.01931 -0.04121 -0.00344
F12 -0.00344 -0.00454 -0.00278
F13 0.00094 -0.00702 0.00041
F14 0.00043 -0.00079 -0.00001
F15 0.00135 0.00017 -0.00097
F16 -0.00258 0.00102 -0.00127
F17 -0.00067 -0.00248 0.00521
F18 -0.00037 -0.00058 0.00080
F19 0.00049 0.00020 -0.00158
F20 0.00012 0.00036 -0.00223
F21 -0.00053 -0.00074 0.00000
F22 0.00095 -0.00163 0.00017
F23 -0.00040 -0.00016 0.00069
F24 0.00031 0.00006 -0.00136
F25 -0.00102 -0.00028 0.00021
F26 0.00042 -0.00339 -0.00059
F27 0.00113 -0.00056 -0.00141
F28 -0.00055 0.00051 0.00102
F29 -0.03568 0.21131 -0.10255
F30 -0.00080 -0.00213 -0.00309
F31 0.00099 -0.00079 0.00044
F32 -0.00001 -0.00055 0.00109
F33 0.00363 -0.00092 -0.00137
F34 -0.00023 0.00422 -0.00263
F35 -0.00302 0.00715 0.00993
F36 0.00054 -0.00389 -0.00141
Na1 -0.00068 0.00186 0.00128
Na2 0.00014 0.00132 -0.00055
Na3 0.00184 0.00109 -0.00096
Na4 -0.00063 0.00084 0.00032
Na5 0.00219 -0.00555 0.00256
Na6 0.00106 0.00339 -0.00208
Na7 0.00212 -0.00411 0.00166
Si1 0.01024 -0.13366 0.05243
Si2 0.01194 0.00061 0.01454
Si3 0.00082 0.00173 -0.00160
Si4 -0.00120 0.01565 -0.00356
Si5 -0.00544 0.00460 0.00410
Si6 -0.00453 -0.00175 -0.00311
K1 0.00347 -0.00504 -0.00049
K2 -0.00110 -0.00280 -0.00075
K3 -0.00059 0.00127 -0.00098

F29 moved by -0.00009 -0.00710 0.01321; energy -51448.476520
Li1 0.00141 0.00119 -0.00049
Li2 0.00084 -0.00158 -0.00188
Li3 -0.00007 0.00230 0.00113
Li4 -0.00055 0.00035 0.00214
Li5 -0.00090 -0.00204 -0.00017
Li6 -0.00022 -0.00117 0.00053
Li7 -0.00048 0.00012 0.00010
Li8 0.00105 0.00324 -0.00536
O1 0.00278 -0.00222 -0.00165
O2 0.00111 -0.00141 0.00235
O3 -0.01474 -0.02047 -0.00673
F1 0.03884 -0.01396 0.02874
F2 -0.00102 -0.00186 0.00018
F3 0.00080 -0.00189 0.00153
F4 0.00048 0.00091 0.00223
F5 -0.00078 0.00053 -0.00056
F6 -0.00099 0.00007 -0.00126
F7 -0.00017 -0.00085 -0.00060
F8 -0.00091 0.00106 0.01854
F9 0.00050 -0.00082 0.00234
F10 -0.00061 -0.00456 0.00014
F11 0.00665 -0.01179 -0.00857
F12 -0.00280 -0.00329 -0.00293
F13 0.00022 -0.00386 -0.00090
F14 -0.00002 -0.00075 -0.00102
F15 0.00107 -0.00055 -0.00017
F16 -0.00135 0.00030 -0.00288
F17 -0.00026 -0.00575 0.00274
F18 -0.00045 -0.00225 0.00236
F19 0.00017 0.00128 0.00006
F20 0.00020 0.00198 0.00001
F21 -0.00047 -0.00032 0.00050
F22 0.00058 -0.00112 0.00137
F23 -0.00020 -0.00042 0.00270
F24 0.00053 0.00060 -0.00041
F25 -0.00173 -0.00178 0.00114
F26 0.00042 -0.00237 -0.00073
F27 0.00050 0.00038 -0.00159
F28 -0.00129 0.00122 0.00259
F29 -0.03169 0.18817 -0.20441
F30 -0.00046 -0.00122 -0.00272
F31 0.00109 -0.00068 0.00137
F32 -0.00007 -0.00121 0.00124
F33 0.00152 -0.00055 -0.00258
F34 0.00243 0.00535 -0.00236
F35 -0.01434 -0.01311 0.04952
F36 0.00025 -0.00259 -0.00153
Na1 -0.00038 0.00039 0.00047
Na2 0.00017 0.00062 -0.00043
Na3 0.00177 0.00189 -0.00141
Na4 -0.00076 0.00012 -0.00049
Na5 0.00326 -0.00320 0.00923
Na6 0.00120 0.00306 -0.00137
Na7 0.00345 -0.00359 0.00586
Si1 0.00455 -0.11261 0.10561
Si2 0.00818 -0.00187 0.01530
Si3 0.00073 0.00445 -0.00391
Si4 -0.00057 0.01147 -0.00053
Si5 -0.00427 0.00203 0.00651
Si6 -0.00638 -0.00140 -0.01046
K1 0.00243 -0.00289 0.00255
K2 0.00005 -0.00217 -0.00110
K3 -0.00042 0.00123 0.00017

F29 moved by 0.00009 0.00710 -0.01321; energy -51448.476420
Li1 0.00131 0.00415 0.00261
Li2 0.00235 0.00072 -0.00015
Li3 -0.00025 0.00048 0.00426
Li4 -0.00104 0.00087 -0.00217
Li5 -0.00130 0.00018 0.00069
Li6 -0.00058 -0.00025 0.00061
Li7 -0.00057 -0.00064 -0.00005
Li8 0.00160 -0.00394 0.00426
O1 -0.00066 0.00357 0.00097
O2 -0.00358 0.00113 -0.00472
O3 0.02118 0.02169 0.00607
F1 -0.03988 0.01566 -0.02921
F2 0.00022 0.00237 0.00049
F3 -0.00017 0.00041 -0.00173
F4 -0.00132 -0.00246 -0.00038
F5 -0.00220 -0.00122 0.00263
F6 -0.00098 -0.00224 0.00117
F7 -0.00112 0.00143 0.00129
F8 -0.00032 0.00115 -0.01825
F9 -0.00009 0.00047 -0.00036
F10 -0.00183 0.00292 -0.00037
F11 -0.00475 0.01022 0.00917
F12 0.00208 0.00279 -0.00042
F13 -0.00052 0.00282 0.00146
F14 0.00141 0.00079 0.00105
F15 0.00183 0.00106 -0.00326
F16 0.00039 -0.00133 0.00185
F17 -0.00173 0.00563 -0.00209
F18 0.00005 0.00342 -0.00400
F19 0.00019 -0.00004 0.00036
F20 -0.00011 -0.00174 -0.00041
F21 -0.00029 0.00061 -0.00044
F22 0.00123 -0.00222 -0.00071
F23 -0.00054 0.00051 -0.00374
F24 0.00022 -0.00098 -0.00080
F25 0.00103 0.00276 -0.00443
F26 -0.00058 0.00140 -0.00156
F27 0.00053 -0.00035 0.00119
F28 0.00087 -0.00076 -0.00210
F29 0.03235 -0.20271 0.21644
F30 0.00017 -0.00118 0.00283
F31 0.00078 0.00011 -0.00187
F32 -0.00054 0.00030 -0.00157
F33 -0.00163 -0.00091 0.00202
F34 -0.00216 -0.00649 0.00282
F35 0.01632 0.01377 -0.05028
F36 -0.00072 0.00256 0.00044
Na1 -0.00032 0.00010 -0.00026
Na2 0.00045 -0.00243 -0.00048
Na3 0.00097 -0.00136 0.00261
Na4 -0.00035 0.00055 -0.00008
Na5 -0.00167 0.00177 -0.00999
Na6 0.00048 -0.00252 0.00066
Na7 -0.00122 0.00441 -0.00442
Si1 -0.00809 0.12787 -0.11600
Si2 -0.00931 0.00844 -0.01457
Si3 0.00222 -0.00425 0.00892
Si4 0.00249 -0.00794 -0.00309
Si5 -0.00004 -0.00053 -0.00484
Si6 -0.00062 -0.00071 0.01486
K1 -0.00167 0.00332 -0.00363
K2 -0.00127 0.00077 0.00001
K3 0.00123 -0.00383 0.00070

F30 moved by 0.01500 0.00001 0.00001; energy -51448.477243
Li1 0.00002 0.00300 0.00224
Li2 0.00480 0.00067 -0.00350
Li3 -0.00044 0.00336 0.00391
Li4 0.02244 -0.00074 0.00119
Li5 -0.00326 -0.00127 -0.00062
Li6 0.00973 0.00076 0.00490
Li7 -0.00542 -0.00408 -0.00204
Li8 0.00126 -0.00012 -0.00051
O1 -0.00046 -0.00118 0.00100
O2 -0.00271 0.00047 -0.00089
O3 -0.00566 0.00581 0.01180
F1 0.00102 0.00116 0.00046
F2 0.00271 0.00149 0.00062
F3 0.00017 -0.00093 -0.00021
F4 -0.00001 0.00407 -0.00294
F5 -0.00145 -0.00028 0.00083
F6 0.06215 -0.01599 -0.00930
F7 -0.00142 0.00142 0.00029
F8 -0.00022 0.00187 0.00006
F9 -0.00007 -0.00040 0.00058
F10 -0.00009 -0.00197 -0.00001
F11 0.00306 0.00088 0.00297
F12 0.00804 0.00970 -0.02952
F13 0.00028 -0.00061 0.00048
F14 0.00040 -0.00012 -0.00005
F15 0.00115 -0.00045 -0.00117
F16 -0.00063 -0.00305 -0.00519
F17 -0.00070 -0.00024 0.00076
F18 -0.00015 0.00074 -0.00090
F19 0.00649 0.00101 -0.00094
F20 0.00079 0.00033 -0.00050
F21 0.00108 0.00483 0.00299
F22 0.00029 -0.00405 -0.00380
F23 0.00052 -0.00041 -0.00081
F24 0.00065 -0.00087 0.00360
F25 -0.00069 0.00019 -0.00178
F26 0.00732 -0.01212 0.00237
F27 0.00003 -0.00003 -0.00056
F28 0.00080 0.00043 -0.00006
F29 -0.00018 0.00095 0.00086
F30 -0.17471 0.03673 0.04993
F31 0.00075 0.00031 -0.00107
F32 -0.00086 -0.00116 -0.00042
F33 -0.00027 -0.00192 -0.00085
F34 -0.00182 -0.02028 -0.00314
F35 0.00103 0.00057 0.00098
F36 0.00030 -0.00038 0.00056
Na1 -0.00064 0.00019 0.00031
Na2 0.00414 -0.00162 -0.00134
Na3 0.00077 -0.00010 0.00045
Na4 0.00028 0.00021 -0.00004
Na5 0.00051 -0.00070 -0.00025
Na6 0.00274 0.00047 -0.00001
Na7 0.00181 0.00161 0.00024
Si1 -0.00281 -0.00297 -0.00433
Si2 0.06567 -0.00864 -0.01904
Si3 0.00296 0.00136 0.00287
Si4 -0.00391 0.00602 -0.00701
Si5 -0.00026 0.00135 0.00072
Si6 -0.00414 -0.00528 0.00330
K1 -0.00175 0.00189 -0.00043
K2 -0.00005 -0.00029 0.00037
K3 -0.00155 -0.00148 0.00163

F30 moved by -0.01500 -0.00001 -0.00001; energy -51448.477252
Li1 0.00269 0.00231 -0.00018
Li2 -0.00159 -0.00157 0.00152
Li3 0.00011 -0.00062 0.00146
Li4 -0.02742 0.00211 -0.00136
Li5 0.00109 -0.00057 0.00111
Li6 -0.01061 -0.00210 -0.00353
Li7 0.00442 0.00350 0.00207
Li8 0.00137 -0.00056 -0.00062
O1 0.00259 0.00257 -0.00167
O2 0.00023 -0.00075 -0.00152
O3 0.01237 -0.00446 -0.01218
F1 -0.00087 0.00024 -0.00034
F2 -0.00354 -0.00095 0.00005
F3 0.00046 -0.00055 0.00001
F4 -0.00080 -0.00568 0.00481
F5 -0.00154 -0.00043 0.00124
F6 -0.06153 0.01315 0.00884
F7 0.00012 -0.00086 0.00040
F8 -0.00093 0.00032 -0.00033
F9 0.00047 0.00005 0.00138
F10 -0.00238 0.00041 -0.00021
F11 -0.00123 -0.00225 -0.00258
F12 -0.00885 -0.01003 0.02584
F13 -0.00057 -0.00042 0.00010
F14 0.00100 0.00015 0.00010
F15 0.00174 0.00095 -0.00227
F16 -0.00037 0.00202 0.00414
F17 -0.00123 0.00008 -0.00012
F18 -0.00024 0.00044 -0.00076
F19 -0.00620 0.00025 0.00146
F20 -0.00071 -0.00010 0.00009
F21 -0.00187 -0.00451 -0.00291
F22 0.00155 0.00074 0.00451
F23 -0.00126 0.00051 -0.00021
F24 0.00007 0.00049 -0.00481
F25 -0.00003 0.00079 -0.00150
F26 -0.00759 0.01144 -0.00470
F27 0.00100 0.00005 0.00016
F28 -0.00120 0.00000 0.00053
F29 -0.00013 -0.00036 0.00087
F30 0.17343 -0.03715 -0.04601
F31 0.00112 -0.00090 0.00056
F32 0.00025 0.00027 0.00009
F33 0.00019 0.00044 0.00032
F34 0.00185 0.01925 0.00365
F35 0.00030 -0.00026 0.00030
F36 -0.00077 0.00036 -0.00167
Na1 -0.00006 0.00032 -0.00008
Na2 -0.00352 -0.00013 0.00040
Na3 0.00196 0.00061 0.00074
Na4 -0.00140 0.00047 -0.00051
Na5 0.00116 -0.00059 -0.00040
Na6 -0.00108 0.00008 -0.00069
Na7 -0.00028 -0.00024 0.00052
Si1 0.00008 0.00293 0.00316
Si2 -0.06472 0.01290 0.01598
Si3 0.00001 -0.00117 0.00215
Si4 0.00586 -0.00262 0.00339
Si5 -0.00406 0.00019 0.00092
Si6 -0.00284 0.00325 0.00121
K1 0.00259 -0.00141 -0.00070
K2 -0.00115 -0.00113 -0.00144
K3 0.00238 -0.00113 -0.00073

F30 moved by -0.00222 0.01484 0.00000; energy -51448.477581
Li1 0.00267 0.00314 -0.00025
Li2 0.00257 -0.00202 0.00539
Li3 0.00100 -0.00130 0.00076
Li4 -0.00195 0.00682 0.00136
Li5 -0.00048 0.00014 0.00063
Li6 -0.00321 0.00534 -0.00185
Li7 -0.00104 0.00310 0.00112
Li8 0.00127 -0.00090 -0.00187
O1 0.00223 0.00416 -0.00220
O2 -0.00123 0.00148 -0.00275
O3 0.01054 0.00235 0.02313
F1 0.00046 0.00084 0.00068
F2 -0.00181 -0.00007 -0.00077
F3 0.00015 -0.00001 0.00010
F4 0.00148 0.00047 -0.00277
F5 -0.00159 0.00031 0.00124
F6 -0.02350 -0.00664 0.00258
F7 -0.00054 0.00092 -0.00036
F8 -0.00031 0.00158 -0.00096
F9 0.00001 -0.00020 0.00036
F10 -0.00230 0.00165 0.00000
F11 0.00215 -0.00222 -0.00067
F12 0.01047 -0.00494 -0.01696
F13 -0.00055 0.00028 -0.00042
F14 0.00069 0.00162 -0.00042
F15 0.00146 0.00170 -0.00290
F16 -0.00275 -0.00189 0.00286
F17 0.00082 -0.00115 0.00198
F18 0.00013 0.00134 -0.00099
F19 -0.00208 -0.00132 0.00049
F20 -0.00023 -0.00022 0.00018
F21 0.00627 0.00420 0.00326
F22 -0.00080 0.00014 0.00650
F23 -0.00070 0.00091 0.00076
F24 -0.00048 -0.00238 -0.00319
F25 -0.00068 0.00090 -0.00109
F26 -0.01215 0.01323 -0.00570
F27 0.00067 0.00061 -0.00016
F28 0.00020 0.00007 -0.00026
F29 0.00093 0.00129 0.00144
F30 0.06075 -0.12014 -0.05180
F31 0.00100 -0.00030 -0.00121
F32 -0.00017 0.00198 0.00091
F33 -0.00045 0.00241 0.00110
F34 -0.02099 0.04906 0.01100
F35 0.00108 0.00188 0.00308
F36 -0.00051 -0.00013 -0.00257
Na1 -0.00035 0.00037 0.00068
Na2 -0.00208 -0.00738 0.00274
Na3 0.00108 -0.00154 -0.00001
Na4 -0.00063 0.00079 0.00024
Na5 0.00072 -0.00153 -0.00079
Na6 0.00109 0.00197 0.00079
Na7 -0.00055 -0.00327 0.00053
Si1 -0.01045 -0.00257 -0.00397
Si2 -0.01927 0.06350 0.01875
Si3 0.00211 -0.00357 0.00295
Si4 0.00516 -0.00504 0.00561
Si5 -0.00270 -0.00446 0.00168
Si6 -0.00484 -0.00239 0.00475
K1 0.00226 -0.00117 -0.00068
K2 -0.00045 -0.00155 -0.00268
K3 0.00029 -0.00013 0.00065

F30 moved by 0.00222 -0.01484 0.00000; energy -51448.477601
Li1 0.00006 0.00220 0.00235
Li2 0.00065 0.00112 -0.00746
Li3 -0.00130 0.00405 0.00460
Li4 0.00048 -0.00562 -0.00139
Li5 -0.00171 -0.00199 -0.00010
Li6 0.00240 -0.00668 0.00305
Li7 0.00000 -0.00358 -0.00105
Li8 0.00137 0.00022 0.00074
O1 -0.00012 -0.00277 0.00151
O2 -0.00129 -0.00175 0.00036
O3 -0.00411 -0.00097 -0.02394
F1 -0.00031 0.00058 -0.00054
F2 0.00097 0.00057 0.00143
F3 0.00049 -0.00147 -0.00029
F4 -0.00235 -0.00202 0.00464
F5 -0.00139 -0.00102 0.00082
F6 0.02145 0.00472 -0.00265
F7 -0.00074 -0.00036 0.00104
F8 -0.00085 0.00063 0.00069
F9 0.00039 -0.00015 0.00161
F10 -0.00017 -0.00321 -0.00022
F11 -0.00032 0.00092 0.00119
F12 -0.01126 0.00421 0.01381
F13 0.00025 -0.00132 0.00099
F14 0.00072 -0.00158 0.00046
F15 0.00143 -0.00120 -0.00052
F16 0.00180 0.00091 -0.00390
F17 -0.00278 0.00101 -0.00134
F18 -0.00053 -0.00015 -0.00068
F19 0.00243 0.00253 -0.00007
F20 0.00032 0.00044 -0.00061
F21 -0.00691 -0.00386 -0.00313
F22 0.00258 -0.00347 -0.00573
F23 -0.00004 -0.00082 -0.00177
F24 0.00122 0.00201 0.00196
F25 -0.00004 0.00007 -0.00219
F26 0.01157 -0.01377 0.00331
F27 0.00036 -0.00059 -0.00025
F28 -0.00059 0.00037 0.00072
F29 -0.00125 -0.00069 0.00030
F30 -0.06394 0.12047 0.05520
F31 0.00086 -0.00028 0.00069
F32 -0.00045 -0.00286 -0.00123
F33 0.00039 -0.00391 -0.00167
F34 0.02223 -0.05249 -0.01100
F35 0.00023 -0.00158 -0.00182
F36 0.00003 0.00010 0.00146
Na1 -0.00035 0.00014 -0.00045
Na2 0.00270 0.00564 -0.00364
Na3 0.00164 0.00204 0.00120
Na4 -0.00048 -0.00011 -0.00079
Na5 0.00096 0.00023 0.00014
Na6 0.00057 -0.00142 -0.00149
Na7 0.00213 0.00467 0.00023
Si1 0.00789 0.00247 0.00268
Si2 0.02037 -0.05826 -0.02124
Si3 0.00087 0.00375 0.00204
Si4 -0.00315 0.00847 -0.00919
Si5 -0.00163 0.00602 0.00001
Si6 -0.00211 0.00027 -0.00022
K1 -0.00147 0.00160 -0.00046
K2 -0.00076 0.00013 0.00161
K3 0.00054 -0.00247 0.00022

F30 moved by -0.00009 -0.00710 0.01321; energy -51448.477680
Li1 0.00267 0.00167 0.00000
Li2 -0.00157 0.00693 -0.00315
Li3 0.00060 0.00006 0.00388
Li4 0.00385 -0.00121 0.00636
Li5 -0.00220 -0.00080 0.00002
Li6 -0.00086 -0.00378 0.00563
Li7 -0.00041 -0.00093 0.00254
Li8 0.00129 -0.00038 -0.00231
O1 0.00115 -0.00034 -0.00040
O2 -0.00017 -0.00298 -0.00019
O3 0.01406 0.02441 0.02837
F1 0.00068 0.00144 0.00026
F2 -0.00089 -0.00029 -0.00038
F3 0.00041 -0.00089 0.00068
F4 -0.00504 -0.01038 0.00821
F5 -0.00169 -0.00065 0.00187
F6 -0.00096 0.00334 -0.00917
F7 -0.00012 -0.00198 0.00106
F8 -0.00134 -0.00026 -0.00109
F9 0.00042 -0.00075 0.00258
F10 -0.00088 -0.00166 -0.00084
F11 0.00299 -0.00065 -0.00193
F12 -0.02912 -0.01185 0.03569
F13 0.00000 -0.00105 0.00055
F14 0.00055 -0.00058 -0.00018
F15 0.00166 -0.00053 -0.00138
F16 -0.00307 0.00266 -0.00118
F17 0.00075 -0.00056 0.00230
F18 -0.00048 -0.00046 -0.00012
F19 -0.00135 0.00142 -0.00081
F20 0.00026 0.00059 0.00111
F21 0.00059 0.00203 -0.00241
F22 -0.00101 0.00262 0.00432
F23 -0.00076 0.00081 -0.00010
F24 0.00640 -0.00221 0.00510
F25 -0.00076 -0.00008 0.00009
F26 0.00386 -0.00476 -0.00329
F27 0.00087 -0.00027 0.00109
F28 -0.00126 -0.00073 0.00111
F29 0.00093 0.00282 -0.00052
F30 0.02438 0.01280 -0.12541
F31 0.00112 -0.00166 0.00256
F32 -0.00020 -0.00069 -0.00017
F33 -0.00010 -0.00086 -0.00053
F34 0.00792 -0.01583 -0.01276
F35 0.00169 0.00327 0.00412
F36 0.00025 -0.00109 -0.00052
Na1 -0.00019 0.00073 -0.00144
Na2 0.00039 0.00230 0.00272
Na3 0.00126 0.00018 0.00078
Na4 -0.00071 0.00128 -0.00313
Na5 0.00060 -0.00125 -0.00103
Na6 -0.00056 0.00204 -0.00415
Na7 0.00112 0.00169 0.00149
Si1 -0.01491 -0.00724 -0.00223
Si2 -0.01136 -0.01009 0.06210
Si3 0.00072 0.00229 -0.00072
Si4 0.00026 0.00459 -0.00115
Si5 -0.00249 0.00328 -0.00045
Si6 -0.00092 0.00780 -0.00057
K1 0.00006 0.00005 0.00079
K2 -0.00027 -0.00205 -0.00247
K3 0.00178 -0.00121 -0.00115

F30 moved by 0.00009 0.00710 -0.01321; energy -51448.477653
Li1 0.00006 0.00365 0.00211
Li2 0.00472 -0.00767 0.00115
Li3 -0.00091 0.00270 0.00152
Li4 -0.00519 0.00237 -0.00629
Li5 -0.00001 -0.00105 0.00052
Li6 0.00024 0.00259 -0.00400
Li7 -0.00063 0.00043 -0.00247
Li8 0.00135 -0.00030 0.00119
O1 0.00095 0.00170 -0.00024
O2 -0.00231 0.00268 -0.00223
O3 -0.00776 -0.02376 -0.02951
F1 -0.00054 -0.00003 -0.00012
F2 0.00009 0.00081 0.00107
F3 0.00023 -0.00060 -0.00088
F4 0.00404 0.00854 -0.00614
F5 -0.00130 -0.00005 0.00021
F6 -0.00152 -0.00541 0.00915
F7 -0.00119 0.00256 -0.00036
F8 0.00017 0.00245 0.00078
F9 -0.00002 0.00038 -0.00062
F10 -0.00158 0.00007 0.00061
F11 -0.00118 -0.00065 0.00246
F12 0.02959 0.01185 -0.04040
F13 -0.00029 0.00000 0.00004
F14 0.00085 0.00062 0.00024
F15 0.00124 0.00104 -0.00207
F16 0.00211 -0.00370 0.00019
F17 -0.00271 0.00041 -0.00166
F18 0.00008 0.00163 -0.00154
F19 0.00168 -0.00019 0.00121
F20 -0.00017 -0.00035 -0.00153
F21 -0.00138 -0.00177 0.00243
F22 0.00280 -0.00589 -0.00361
F23 0.00002 -0.00071 -0.00093
F24 -0.00548 0.00179 -0.00618
F25 0.00004 0.00105 -0.00338
F26 -0.00405 0.00381 0.00106
F27 0.00016 0.00029 -0.00148
F28 0.00084 0.00116 -0.00065
F29 -0.00126 -0.00224 0.00227
F30 -0.02721 -0.01413 0.12801
F31 0.00075 0.00105 -0.00306
F32 -0.00041 -0.00021 -0.00017
F33 0.00002 -0.00062 0.00000
F34 -0.00770 0.01491 0.01308
F35 -0.00040 -0.00300 -0.00289
F36 -0.00072 0.00106 -0.00055
Na1 -0.00051 -0.00023 0.00165
Na2 0.00027 -0.00403 -0.00368
Na3 0.00146 0.00033 0.00042
Na4 -0.00040 -0.00060 0.00254
Na5 0.00108 -0.00005 0.00037
Na6 0.00226 -0.00149 0.00346
Na7 0.00041 -0.00032 -0.00072
Si1 0.01245 0.00717 0.00092
Si2 0.01181 0.01509 -0.06315
Si3 0.00224 -0.00207 0.00576
Si4 0.00166 -0.00110 -0.00257
Si5 -0.00181 -0.00176 0.00204
Si6 -0.00600 -0.00974 0.00511
K1 0.00076 0.00038 -0.00193
K2 -0.00094 0.00063 0.00139
K3 -0.00098 -0.00138 0.00202

F31 moved by 0.01500 0.00001 0.00001; energy -51448.477558
Li1 0.00196 0.00330 0.00099
Li2 0.00084 -0.00205 0.00045
Li3 0.00054 0.00188 0.00272
Li4 -0.00029 0.00074 -0.00032
Li5 -0.00401 0.00269 -0.00060
Li6 -0.00043 -0.00088 0.00073
Li7 -0.00097 -0.00016 -0.00025
Li8 0.00359 -0.00131 0.00055
O1 -0.00048 0.00026 0.00015
O2 0.00437 -0.01181 -0.02858
O3 0.00228 -0.00003 -0.00038
F1 0.00030 0.00095 0.00001
F2 -0.00011 0.00031 0.00022
F3 0.00255 -0.00202 -0.00034
F4 -0.01028 0.00092 -0.00273
F5 -0.00101 0.00055 0.00117
F6 -0.00045 -0.00108 0.00032
F7 -0.00001 0.00338 0.00429
F8 -0.00360 0.00173 0.00292
F9 0.01253 -0.00483 -0.00230
F10 -0.00172 -0.00077 0.00010
F11 0.00071 -0.00057 0.00031
F12 -0.00006 -0.00091 -0.00094
F13 -0.00020 -0.00071 -0.00052
F14 0.00106 0.00058 0.00079
F15 0.00463 0.00098 -0.00294
F16 -0.00023 -0.00059 -0.00045
F17 -0.00172 0.00140 -0.00112
F18 0.00377 0.02163 0.01469
F19 0.00004 -0.00031 0.00093
F20 0.00073 -0.00193 -0.00068
F21 0.00000 0.00018 0.00017
F22 0.00043 -0.00181 0.00020
F23 -0.00107 0.00065 -0.00045
F24 0.00209 0.00036 -0.00148
F25 0.00002 -0.00307 -0.00220
F26 -0.00043 -0.00068 -0.00134
F27 -0.00092 0.00114 0.00017
F28 0.04393 -0.01452 0.03616
F29 -0.00041 0.00019 0.00100
F30 -0.00033 -0.00116 0.00031
F31 -0.13337 0.01749 -0.04283
F32 0.00061 -0.00219 -0.00066
F33 -0.00009 -0.00052 -0.00012
F34 0.00029 -0.00005 -0.00014
F35 0.00022 0.00017 0.00053
F36 -0.00080 -0.00072 -0.00386
Na1 0.01861 -0.01343 -0.00596
Na2 0.00029 -0.00074 -0.00106
Na3 0.00026 -0.00083 -0.00023
Na4 0.00553 0.00317 0.00065
Na5 0.00041 -0.00043 0.00005
Na6 0.00676 -0.00522 0.00909
Na7 0.00166 0.00070 0.00111
Si1 0.00014 -0.00050 0.00020
Si2 -0.00089 0.00364 -0.00041
Si3 -0.00675 0.00771 0.00641
Si4 0.00213 0.00292 -0.00057
Si5 -0.00073 -0.00281 -0.00140
Si6 0.05108 0.00150 0.01826
K1 -0.00036 -0.00003 -0.00137
K2 -0.00073 -0.00057 -0.00057
K3 -0.00198 -0.00180 0.00115

F31 moved by -0.01500 -0.00001 -0.00001; energy -51448.477525
Li1 0.00075 0.00203 0.00112
Li2 0.00242 0.00121 -0.00248
Li3 -0.00085 0.00089 0.00266
Li4 -0.00132 0.00047 0.00024
Li5 0.00181 -0.00457 0.00113
Li6 -0.00035 -0.00053 0.00041
Li7 -0.00009 -0.00037 0.00029
Li8 -0.00094 0.00061 -0.00165
O1 0.00257 0.00111 -0.00078
O2 -0.00710 0.01148 0.02599
O3 0.00411 0.00114 -0.00042
F1 -0.00015 0.00045 0.00012
F2 -0.00069 0.00021 0.00047
F3 -0.00191 0.00051 0.00012
F4 0.00936 -0.00275 0.00499
F5 -0.00198 -0.00123 0.00090
F6 -0.00153 -0.00109 -0.00039
F7 -0.00127 -0.00275 -0.00352
F8 0.00248 0.00047 -0.00317
F9 -0.01166 0.00428 0.00413
F10 -0.00074 -0.00081 -0.00031
F11 0.00110 -0.00074 0.00020
F12 -0.00065 0.00042 -0.00240
F13 -0.00008 -0.00033 0.00112
F14 0.00034 -0.00054 -0.00073
F15 -0.00178 -0.00048 -0.00052
F16 -0.00072 -0.00044 -0.00058
F17 -0.00025 -0.00154 0.00172
F18 -0.00403 -0.02063 -0.01648
F19 0.00034 0.00154 -0.00049
F20 -0.00063 0.00217 0.00025
F21 -0.00077 0.00011 -0.00011
F22 0.00137 -0.00153 0.00046
F23 0.00033 -0.00055 -0.00058
F24 -0.00136 -0.00074 0.00025
F25 -0.00075 0.00400 -0.00113
F26 0.00027 -0.00027 -0.00093
F27 0.00193 -0.00112 -0.00059
F28 -0.04579 0.01548 -0.03705
F29 0.00008 0.00038 0.00075
F30 0.00003 -0.00125 -0.00016
F31 0.13632 -0.01922 0.04339
F32 -0.00124 0.00131 0.00033
F33 0.00001 -0.00097 -0.00043
F34 -0.00003 -0.00113 0.00066
F35 0.00108 0.00010 0.00070
F36 0.00034 0.00069 0.00278
Na1 -0.02005 0.01495 0.00679
Na2 0.00034 -0.00108 0.00012
Na3 0.00246 0.00133 0.00141
Na4 -0.00609 -0.00196 -0.00114
Na5 0.00127 -0.00087 -0.00070
Na6 -0.00515 0.00564 -0.00955
Na7 -0.00011 0.00068 -0.00037
Si1 -0.00256 0.00049 -0.00144
Si2 -0.00031 0.00292 0.00102
Si3 0.00989 -0.00749 -0.00119
Si4 -0.00020 0.00055 -0.00315
Si5 -0.00355 0.00430 0.00300
Si6 -0.05789 -0.00367 -0.01453
K1 0.00116 0.00048 0.00023
K2 -0.00048 -0.00084 -0.00049
K3 0.00279 -0.00079 -0.00028

F31 moved by -0.00222 0.01484 0.00000; energy -51448.477639
Li1 0.00177 0.00045 0.00152
Li2 -0.00010 0.00309 0.00007
Li3 0.00006 -0.00018 0.00213
Li4 -0.00057 0.00008 0.00134
Li5 -0.00002 -0.00161 0.00115
Li6 -0.00096 -0.00203 0.00121
Li7 -0.00031 -0.00075 0.00026
Li8 0.00144 -0.00467 0.00027
O1 0.00046 0.00046 0.00175
O2 -0.01378 -0.00067 0.02340
O3 0.00244 0.00092 -0.00212
F1 0.00064 0.00181 -0.00028
F2 -0.00060 0.00016 0.00063
F3 0.00004 -0.00058 -0.00007
F4 0.00358 0.00924 -0.03476
F5 -0.00065 0.00041 0.00177
F6 -0.00114 -0.00120 -0.00065
F7 0.00055 -0.00014 0.00252
F8 0.00025 -0.00275 0.00047
F9 -0.00405 -0.00230 0.00038
F10 -0.00163 -0.00015 0.00135
F11 0.00118 -0.00072 -0.00096
F12 -0.00047 -0.00042 -0.00247
F13 -0.00015 -0.00078 0.00183
F14 0.00109 0.00025 0.00109
F15 -0.00098 -0.00070 -0.00104
F16 -0.00055 -0.00040 -0.00093
F17 -0.00017 0.00373 -0.00338
F18 0.01876 0.02281 0.02282
F19 -0.00035 0.00164 -0.00059
F20 -0.00110 0.00194 -0.00050
F21 -0.00022 0.00102 0.00012
F22 0.00081 0.00027 0.00005
F23 -0.00069 0.00252 -0.00006
F24 0.00132 -0.00028 -0.00153
F25 -0.00421 0.00441 -0.00032
F26 -0.00018 -0.00028 -0.00080
F27 0.00247 0.00454 0.00538
F28 -0.01896 -0.00545 -0.01338
F29 -0.00016 0.00079 0.00068
F30 0.00048 -0.00113 -0.00144
F31 0.03945 -0.11690 -0.00514
F32 -0.00092 0.00126 0.00109
F33 0.00013 0.00043 0.00097
F34 0.00015 -0.00122 0.00007
F35 0.00036 0.00157 0.00036
F36 -0.00037 -0.00155 0.00052
Na1 -0.01753 0.01772 0.00826
Na2 0.00022 -0.00093 -0.00097
Na3 0.00048 -0.00135 -0.00092
Na4 0.00101 0.00626 -0.00026
Na5 0.00103 -0.00185 -0.00090
Na6 -0.00617 0.01217 -0.01459
Na7 0.00066 0.00068 -0.00132
Si1 -0.00103 -0.00356 0.00300
Si2 -0.00028 0.00393 0.00314
Si3 0.01021 -0.00110 0.00160
Si4 0.00170 0.00209 -0.00500
Si5 -0.00489 -0.00052 -0.00614
Si6 -0.00967 0.05231 0.00879
K1 0.00043 0.00042 -0.00071
K2 -0.00053 -0.00265 -0.00019
K3 0.00006 -0.00042 0.00147

F31 moved by 0.00222 -0.01484 0.00000; energy -51448.477655
Li1 0.00094 0.00488 0.00060
Li2 0.00331 -0.00392 -0.00212
Li3 -0.00038 0.00294 0.00326
Li4 -0.00102 0.00113 -0.00141
Li5 -0.00219 -0.00020 -0.00062
Li6 0.00016 0.00061 -0.00007
Li7 -0.00074 0.00022 -0.00022
Li8 0.00121 0.00400 -0.00136
O1 0.00163 0.00090 -0.00238
O2 0.01128 0.00063 -0.02591
O3 0.00396 0.00020 0.00133
F1 -0.00050 -0.00041 0.00041
F2 -0.00021 0.00037 0.00006
F3 0.00059 -0.00089 -0.00014
F4 -0.00435 -0.01080 0.03599
F5 -0.00233 -0.00111 0.00030
F6 -0.00083 -0.00096 0.00058
F7 -0.00183 0.00072 -0.00181
F8 -0.00140 0.00497 -0.00070
F9 0.00446 0.00197 0.00155
F10 -0.00083 -0.00142 -0.00156
F11 0.00062 -0.00058 0.00148
F12 -0.00023 -0.00006 -0.00087
F13 -0.00014 -0.00027 -0.00123
F14 0.00032 -0.00021 -0.00103
F15 0.00385 0.00121 -0.00238
F16 -0.00040 -0.00062 -0.00010
F17 -0.00184 -0.00394 0.00405
F18 -0.01973 -0.02208 -0.02508
F19 0.00071 -0.00042 0.00103
F20 0.00118 -0.00171 0.00006
F21 -0.00055 -0.00073 -0.00005
F22 0.00100 -0.00361 0.00060
F23 -0.00005 -0.00242 -0.00097
F24 -0.00056 -0.00012 0.00030
F25 0.00363 -0.00357 -0.00306
F26 0.00002 -0.00067 -0.00147
F27 -0.00141 -0.00440 -0.00566
F28 0.01870 0.00559 0.01392
F29 -0.00018 -0.00023 0.00107
F30 -0.00077 -0.00127 0.00158
F31 -0.03685 0.11583 0.00389
F32 0.00029 -0.00212 -0.00143
F33 -0.00020 -0.00191 -0.00149
F34 0.00012 0.00005 0.00044
F35 0.00094 -0.00130 0.00087
F36 -0.00010 0.00152 -0.00162
Na1 0.01565 -0.01642 -0.00732
Na2 0.00040 -0.00089 0.00004
Na3 0.00224 0.00185 0.00212
Na4 -0.00182 -0.00538 -0.00024
Na5 0.00065 0.00057 0.00024
Na6 0.00813 -0.01178 0.01461
Na7 0.00089 0.00070 0.00205
Si1 -0.00140 0.00356 -0.00428
Si2 -0.00094 0.00263 -0.00252
Si3 -0.00717 0.00116 0.00357
Si4 0.00024 0.00139 0.00127
Si5 0.00054 0.00206 0.00769
Si6 0.00277 -0.05419 -0.00395
K1 0.00038 0.00003 -0.00045
K2 -0.00069 0.00123 -0.00087
K3 0.00075 -0.00219 -0.00058

F31 moved by -0.00009 -0.00710 0.01321; energy -51448.476857
Li1 0.00094 0.00406 0.00185
Li2 0.00611 0.00019 -0.00283
Li3 -0.00046 0.00114 0.00217
Li4 -0.00130 0.00269 -0.00311
Li5 -0.00267 0.00189 0.00056
Li6 0.00044 0.00119 0.00007
Li7 -0.00062 0.00063 -0.00132
Li8 0.00186 0.00137 0.00238
O1 0.00098 0.00300 0.00199
O2 -0.02109 0.01995 0.01861
O3 0.00428 -0.00150 0.00274
F1 -0.00059 -0.00061 0.00062
F2 -0.00182 0.00014 0.00244
F3 0.00064 -0.00047 -0.00171
F4 -0.00508 -0.03014 0.05112
F5 -0.00077 0.00087 0.00050
F6 -0.00084 -0.00182 0.00138
F7 0.00157 0.00546 0.00467
F8 0.00169 0.00396 0.00414
F9 0.00240 -0.00109 -0.00518
F10 -0.00170 0.00047 0.00167
F11 0.00050 -0.00127 0.00229
F12 0.00014 -0.00197 0.00074
F13 -0.00103 0.00103 0.00089
F14 0.00147 0.00128 0.00158
F15 -0.00056 0.00136 -0.00249
F16 -0.00040 -0.00122 0.00057
F17 -0.00210 -0.00648 0.00349
F18 0.00124 0.00792 -0.00645
F19 0.00111 -0.00136 0.00131
F20 0.00015 -0.00072 -0.00232
F21 -0.00054 -0.00026 0.00076
F22 0.00090 -0.00314 -0.00011
F23 -0.00038 -0.00007 -0.00100
F24 -0.00095 -0.00144 -0.00132
F25 0.00250 -0.00047 -0.00697
F26 0.00037 -0.00087 0.00159
F27 0.00045 0.00246 -0.00087
F28 0.03387 -0.00419 0.01293
F29 -0.00023 -0.00060 0.00224
F30 -0.00114 -0.00219 0.00306
F31 -0.04409 0.04565 -0.23095
F32 -0.00139 0.00314 -0.00033
F33 0.00004 0.00031 0.00039
F34 -0.00042 -0.00212 0.00312
F35 0.00105 -0.00121 0.00042
F36 -0.00490 0.00387 0.01163
Na1 0.00255 -0.00268 0.00412
Na2 0.00004 -0.00092 -0.00251
Na3 0.00122 -0.00073 0.00036
Na4 -0.00496 -0.00549 0.00561
Na5 0.00088 -0.00091 0.00006
Na6 0.01114 -0.01408 0.02425
Na7 0.00100 -0.00067 -0.00258
Si1 -0.00126 0.00609 -0.00591
Si2 -0.00092 0.00707 -0.00730
Si3 0.00830 -0.00776 0.01870
Si4 0.00377 -0.00422 -0.01148
Si5 -0.00260 -0.00679 -0.00218
Si6 0.00972 -0.01720 0.10404
K1 -0.00003 0.00017 -0.00267
K2 -0.00074 -0.00036 0.00019
K3 0.00215 -0.00022 0.00032

F31 moved by 0.00009 0.00710 -0.01321; energy -51448.476823
Li1 0.00178 0.00127 0.00025
Li2 -0.00295 -0.00099 0.00077
Li3 0.00014 0.00162 0.00321
Li4 -0.00029 -0.00151 0.00304
Li5 0.00047 -0.00371 -0.00006
Li6 -0.00126 -0.00262 0.00105
Li7 -0.00043 -0.00116 0.00136
Li8 0.00079 -0.00206 -0.00344
O1 0.00114 -0.00160 -0.00264
O2 0.01877 -0.02056 -0.02113
O3 0.00212 0.00259 -0.00353
F1 0.00072 0.00199 -0.00049
F2 0.00100 0.00039 -0.00174
F3 0.00000 -0.00100 0.00151
F4 0.00442 0.03007 -0.05153
F5 -0.00223 -0.00157 0.00155
F6 -0.00113 -0.00035 -0.00144
F7 -0.00282 -0.00481 -0.00395
F8 -0.00286 -0.00180 -0.00440
F9 -0.00208 0.00079 0.00713
F10 -0.00076 -0.00204 -0.00188
F11 0.00130 -0.00005 -0.00177
F12 -0.00082 0.00149 -0.00408
F13 0.00073 -0.00205 -0.00032
F14 -0.00007 -0.00123 -0.00153
F15 0.00344 -0.00085 -0.00093
F16 -0.00054 0.00019 -0.00161
F17 0.00009 0.00621 -0.00282
F18 -0.00142 -0.00636 0.00507
F19 -0.00077 0.00260 -0.00086
F20 -0.00005 0.00092 0.00190
F21 -0.00022 0.00056 -0.00068
F22 0.00091 -0.00018 0.00079
F23 -0.00036 0.00019 -0.00003
F24 0.00172 0.00104 0.00013
F25 -0.00319 0.00145 0.00364
F26 -0.00053 -0.00008 -0.00385
F27 0.00056 -0.00248 0.00039
F28 -0.03483 0.00454 -0.01246
F29 -0.00011 0.00115 -0.00049
F30 0.00086 -0.00020 -0.00293
F31 0.04764 -0.04359 0.24031
F32 0.00078 -0.00403 -0.00001
F33 -0.00011 -0.00182 -0.00094
F34 0.00070 0.00094 -0.00261
F35 0.00025 0.00146 0.00079
F36 0.00430 -0.00381 -0.01243
Na1 -0.00310 0.00301 -0.00392
Na2 0.00059 -0.00092 0.00157
Na3 0.00149 0.00121 0.00081
Na4 0.00395 0.00620 -0.00609
Na5 0.00080 -0.00037 -0.00070
Na6 -0.00829 0.01319 -0.02277
Na7 0.00055 0.00207 0.00332
Si1 -0.00116 -0.00602 0.00465
Si2 -0.00034 -0.00049 0.00792
Si3 -0.00529 0.00785 -0.01367
Si4 -0.00180 0.00758 0.00772
Si5 -0.00168 0.00829 0.00388
Si6 -0.01967 0.01271 -0.10987
K1 0.00084 0.00029 0.00151
K2 -0.00047 -0.00104 -0.00124
K3 -0.00131 -0.00239 0.00059

F32 moved by 0.01500 0.00001 0.00001; energy -51448.477792
Li1 0.00108 0.00145 0.00148
Li2 0.00454 -0.00050 -0.00155
Li3 0.01712 0.01776 0.00189
Li4 -0.00087 0.00003 -0.00030
Li5 -0.00167 -0.00175 0.00006
Li6 0.00069 -0.00004 0.00036
Li7 -0.00168 -0.00030 0.00015
Li8 -0.00117 -0.00021 0.00171
O1 -0.00095 0.00018 0.00183
O2 0.00469 -0.03030 -0.00888
O3 0.00295 0.00056 -0.00070
F1 0.00078 0.00067 0.00031
F2 0.00063 0.00117 0.00074
F3 0.02383 0.00847 0.04051
F4 0.00110 -0.00344 0.00103
F5 -0.00161 -0.00039 0.00066
F6 -0.00114 -0.00105 -0.00015
F7 -0.00122 0.00023 0.00026
F8 0.00126 0.00084 0.00042
F9 -0.00327 0.00151 0.00215
F10 0.00162 0.00031 0.00361
F11 0.00115 -0.00051 0.00040
F12 -0.00065 -0.00028 -0.00167
F13 0.00022 -0.00056 0.00118
F14 -0.00007 -0.00007 -0.00226
F15 0.00980 0.03186 0.00006
F16 -0.00085 -0.00047 -0.00032
F17 -0.00029 -0.00007 0.00014
F18 0.00222 0.00084 -0.00128
F19 0.00078 0.00117 0.00032
F20 0.00040 0.00045 -0.00029
F21 0.00145 -0.00306 -0.00066
F22 -0.00107 -0.00048 -0.00034
F23 0.00379 0.00230 -0.00220
F24 -0.00027 0.00014 -0.00042
F25 -0.00333 -0.00431 -0.01911
F26 0.00009 0.00070 0.00061
F27 0.00020 -0.00020 -0.00011
F28 0.00158 0.00019 0.00023
F29 0.00017 0.00004 0.00101
F30 -0.00070 -0.00114 0.00022
F31 0.00187 -0.00077 -0.00175
F32 -0.10112 -0.03535 -0.02229
F33 -0.00063 -0.00100 -0.00038
F34 -0.00054 -0.00056 0.00029
F35 0.00094 0.00011 -0.00002
F36 -0.00004 0.00029 -0.00001
Na1 -0.00072 0.00011 -0.00001
Na2 0.00178 0.00040 0.00101
Na3 -0.00604 0.00153 0.00129
Na4 0.00013 0.00043 0.00002
Na5 0.00045 -0.00052 -0.00029
Na6 0.00112 0.00054 0.00017
Na7 0.00145 0.00300 -0.00220
Si1 -0.00244 0.00022 -0.00040
Si2 0.00071 0.00314 0.00024
Si3 0.05360 0.00650 0.00562
Si4 0.00033 -0.00014 -0.00696
Si5 0.00123 0.00170 0.00177
Si6 -0.01392 0.00117 0.00417
K1 -0.00044 -0.00060 0.00070
K2 0.00085 0.00010 -0.00093
K3 0.00000 -0.00193 -0.00109

F32 moved by -0.01500 -0.00001 -0.00001; energy -51448.477800
Li1 0.00162 0.00389 0.00062
Li2 -0.00133 -0.00032 -0.00050
Li3 -0.01799 -0.01623 0.00347
Li4 -0.00073 0.00119 0.00023
Li5 -0.00052 -0.00009 0.00046
Li6 -0.00148 -0.00137 0.00078
Li7 0.00063 -0.00022 -0.00010
Li8 0.00378 -0.00050 -0.00286
O1 0.00307 0.00120 -0.00250
O2 -0.00689 0.03021 0.00652
O3 0.00345 0.00057 -0.00012
F1 -0.00064 0.00074 -0.00018
F2 -0.00144 -0.00066 -0.00007
F3 -0.02284 -0.00974 -0.03970
F4 -0.00194 0.00181 0.00081
F5 -0.00138 -0.00031 0.00140
F6 -0.00084 -0.00112 0.00007
F7 -0.00007 0.00034 0.00041
F8 -0.00240 0.00136 -0.00067
F9 0.00365 -0.00189 -0.00022
F10 -0.00414 -0.00191 -0.00393
F11 0.00066 -0.00080 0.00011
F12 -0.00006 -0.00020 -0.00168
F13 -0.00051 -0.00048 -0.00061
F14 0.00146 0.00011 0.00229
F15 -0.00693 -0.03087 -0.00347
F16 -0.00009 -0.00056 -0.00072
F17 -0.00168 -0.00006 0.00047
F18 -0.00259 0.00037 -0.00039
F19 -0.00042 0.00005 0.00011
F20 -0.00031 -0.00023 -0.00014
F21 -0.00220 0.00330 0.00072
F22 0.00290 -0.00285 0.00102
F23 -0.00458 -0.00226 0.00121
F24 0.00102 -0.00054 -0.00080
F25 0.00283 0.00527 0.01571
F26 -0.00026 -0.00168 -0.00292
F27 0.00083 0.00022 -0.00030
F28 -0.00197 0.00024 0.00023
F29 -0.00050 0.00054 0.00074
F30 0.00041 -0.00127 -0.00009
F31 0.00001 0.00017 0.00120
F32 0.10060 0.03508 0.02129
F33 0.00056 -0.00049 -0.00017
F34 0.00080 -0.00061 0.00022
F35 0.00037 0.00017 0.00125
F36 -0.00043 -0.00032 -0.00110
Na1 0.00001 0.00039 0.00025
Na2 -0.00115 -0.00221 -0.00191
Na3 0.00874 -0.00103 -0.00012
Na4 -0.00124 0.00026 -0.00057
Na5 0.00123 -0.00077 -0.00036
Na6 0.00055 0.00001 -0.00083
Na7 0.00007 -0.00164 0.00293
Si1 0.00000 -0.00025 -0.00083
Si2 -0.00192 0.00343 0.00041
Si3 -0.05079 -0.00641 -0.00072
Si4 0.00158 0.00363 0.00335
Si5 -0.00553 -0.00016 -0.00010
Si6 0.00681 -0.00323 0.00038
K1 0.00125 0.00105 -0.00185
K2 -0.00205 -0.00153 -0.00012
K3 0.00082 -0.00067 0.00199

F32 moved by -0.00222 0.01484 0.00000; energy -51448.477066
Li1 -0.00054 0.00042 0.00214
Li2 0.00104 -0.00575 0.00072
Li3 0.00930 0.02099 0.00337
Li4 -0.00100 -0.00208 -0.00035
Li5 -0.00145 -0.00358 0.00028
Li6 0.00095 -0.00541 0.00061
Li7 -0.00006 -0.00216 -0.00071
Li8 0.00140 0.00288 0.00075
O1 0.00088 -0.00139 0.00344
O2 -0.03896 0.05038 0.01543
O3 0.00315 0.00109 -0.00022
F1 -0.00003 0.00043 -0.00030
F2 0.00028 0.00053 0.00156
F3 0.00381 -0.01123 0.00259
F4 -0.00298 0.00730 0.00058
F5 -0.00159 -0.00031 0.00130
F6 -0.00081 0.00045 0.00014
F7 -0.00109 0.00114 0.00177
F8 -0.00339 0.00126 -0.00258
F9 0.00179 0.00091 0.00627
F10 0.00027 -0.00255 0.00081
F11 0.00089 -0.00011 0.00047
F12 -0.00049 0.00070 -0.00090
F13 0.00045 -0.00079 0.00140
F14 0.00041 -0.00141 0.00115
F15 0.02594 0.03316 0.00071
F16 -0.00046 -0.00024 -0.00084
F17 -0.00108 -0.00077 0.00097
F18 -0.00291 -0.00281 0.00024
F19 0.00065 0.00295 0.00007
F20 0.00041 0.00153 -0.00034
F21 -0.00481 0.00423 0.00089
F22 0.00237 0.00769 -0.00350
F23 0.00303 -0.00079 -0.00294
F24 0.00040 0.00335 -0.00053
F25 -0.00312 -0.00641 0.00802
F26 0.00307 0.00131 0.00380
F27 0.00041 0.00027 0.00060
F28 -0.00043 0.00127 0.00098
F29 -0.00014 0.00043 0.00007
F30 -0.00077 0.00110 0.00100
F31 -0.00094 0.00121 0.00477
F32 -0.01996 -0.20423 -0.08661
F33 -0.00007 -0.00201 -0.00065
F34 0.00025 0.00193 -0.00185
F35 0.00096 -0.00057 -0.00024
F36 -0.00025 0.00077 0.00182
Na1 -0.00020 -0.00090 -0.00128
Na2 0.00276 -0.00357 -0.00672
Na3 0.00345 0.00438 0.00191
Na4 -0.00061 -0.00222 -0.00182
Na5 0.00079 -0.00044 -0.00009
Na6 0.00119 0.00004 -0.00251
Na7 0.00171 0.00330 0.00431
Si1 -0.00135 0.00065 -0.00006
Si2 -0.00033 -0.00141 0.00034
Si3 0.00577 0.10540 0.05012
Si4 -0.00292 0.00343 -0.00926
Si5 -0.00069 0.00258 -0.00231
Si6 0.01577 -0.00479 -0.00217
K1 -0.00009 -0.00010 0.00194
K2 -0.00016 0.00002 0.00256
K3 0.00006 -0.00138 -0.00111

F32 moved by 0.00222 -0.01484 0.00000; energy -51448.477116
Li1 0.00329 0.00491 -0.00005
Li2 0.00215 0.00491 -0.00274
Li3 -0.01092 -0.01962 0.00198
Li4 -0.00059 0.00329 0.00030
Li5 -0.00074 0.00174 0.00024
Li6 -0.00178 0.00403 0.00053
Li7 -0.00100 0.00163 0.00077
Li8 0.00120 -0.00359 -0.00186
O1 0.00123 0.00279 -0.00406
O2 0.03534 -0.04901 -0.01726
O3 0.00324 0.00003 -0.00062
F1 0.00016 0.00098 0.00042
F2 -0.00110 0.00000 -0.00089
F3 -0.00362 0.00962 -0.00329
F4 0.00210 -0.00882 0.00126
F5 -0.00140 -0.00039 0.00078
F6 -0.00117 -0.00262 -0.00023
F7 -0.00021 -0.00057 -0.00107
F8 0.00221 0.00092 0.00228
F9 -0.00137 -0.00132 -0.00429
F10 -0.00271 0.00100 -0.00099
F11 0.00092 -0.00120 0.00003
F12 -0.00021 -0.00118 -0.00247
F13 -0.00073 -0.00025 -0.00081
F14 0.00099 0.00146 -0.00108
F15 -0.02221 -0.03180 -0.00406
F16 -0.00048 -0.00079 -0.00022
F17 -0.00089 0.00064 -0.00038
F18 0.00249 0.00394 -0.00189
F19 -0.00030 -0.00172 0.00036
F20 -0.00032 -0.00130 -0.00008
F21 0.00414 -0.00399 -0.00085
F22 -0.00062 -0.01123 0.00426
F23 -0.00378 0.00094 0.00193
F24 0.00037 -0.00375 -0.00067
F25 0.00256 0.00722 -0.01168
F26 -0.00330 -0.00228 -0.00617
F27 0.00062 -0.00025 -0.00098
F28 0.00003 -0.00084 -0.00051
F29 -0.00020 0.00013 0.00167
F30 0.00049 -0.00351 -0.00089
F31 0.00279 -0.00180 -0.00524
F32 0.01961 0.19576 0.07917
F33 0.00000 0.00051 0.00011
F34 0.00002 -0.00310 0.00234
F35 0.00034 0.00085 0.00146
F36 -0.00022 -0.00079 -0.00292
Na1 -0.00049 0.00141 0.00150
Na2 -0.00216 0.00174 0.00587
Na3 -0.00071 -0.00391 -0.00074
Na4 -0.00050 0.00290 0.00124
Na5 0.00089 -0.00085 -0.00056
Na6 0.00048 0.00051 0.00185
Na7 -0.00021 -0.00183 -0.00361
Si1 -0.00108 -0.00067 -0.00115
Si2 -0.00089 0.00798 0.00037
Si3 -0.00112 -0.09832 -0.03788
Si4 0.00488 -0.00007 0.00560
Si5 -0.00362 -0.00104 0.00390
Si6 -0.02260 0.00282 0.00668
K1 0.00090 0.00057 -0.00307
K2 -0.00106 -0.00148 -0.00364
K3 0.00076 -0.00122 0.00203

F32 moved by -0.00009 -0.00710 0.01321; energy -51448.477835
Li1 0.00228 0.00397 0.00108
Li2 0.00115 0.00138 -0.00081
Li3 -0.01018 -0.01271 0.00834
Li4 -0.00078 0.00043 0.00019
Li5 -0.00092 -0.00025 0.00056
Li6 -0.00122 0.00031 0.00148
Li7 -0.00055 -0.00032 0.00052
Li8 0.00464 0.00010 -0.00086
O1 0.00258 0.00238 0.00537
O2 0.01020 -0.01183 -0.01487
O3 0.00347 0.00029 0.00137
F1 0.00017 0.00023 0.00102
F2 0.00010 0.00118 0.00051
F3 0.02807 0.01265 0.02264
F4 0.00004 -0.00251 0.00084
F5 -0.00189 -0.00100 0.00245
F6 -0.00100 -0.00141 0.00024
F7 -0.00117 0.00133 0.00166
F8 -0.00025 0.00084 -0.00077
F9 0.00023 0.00366 -0.00058
F10 0.00071 0.00048 0.00061
F11 0.00071 -0.00073 0.00101
F12 -0.00039 0.00022 -0.00113
F13 0.00064 -0.00035 0.00119
F14 0.00025 -0.00012 0.00302
F15 -0.01093 -0.01831 -0.01084
F16 -0.00064 -0.00070 0.00075
F17 -0.00147 -0.00021 0.00160
F18 0.00064 0.00281 -0.00237
F19 -0.00004 0.00015 -0.00025
F20 -0.00012 -0.00053 0.00005
F21 -0.00020 0.00049 -0.00165
F22 0.00022 -0.00708 0.00002
F23 -0.00239 -0.00089 -0.00160
F24 0.00053 -0.00108 -0.00095
F25 -0.01348 0.01465 0.03297
F26 0.00044 0.00134 -0.00167
F27 0.00059 -0.00052 0.00153
F28 -0.00040 0.00032 -0.00043
F29 -0.00005 -0.00085 0.00207
F30 -0.00002 -0.00139 0.00009
F31 0.00132 0.00008 -0.00216
F32 -0.00229 0.02097 -0.09756
F33 -0.00012 -0.00189 0.00116
F34 0.00021 -0.00217 0.00133
F35 -0.00003 -0.00041 0.00209
F36 0.00006 0.00146 0.00042
Na1 -0.00054 0.00012 -0.00039
Na2 0.00137 -0.00410 -0.00142
Na3 0.00164 -0.00074 0.00383
Na4 -0.00039 0.00036 -0.00036
Na5 0.00093 0.00013 -0.00115
Na6 0.00147 -0.00172 -0.00208
Na7 -0.00280 0.00443 -0.00290
Si1 -0.00071 0.00144 -0.00463
Si2 -0.00093 0.00446 -0.00237
Si3 0.00229 -0.00711 0.06311
Si4 -0.00249 -0.00312 -0.00386
Si5 -0.00078 0.00202 -0.00633
Si6 -0.00781 -0.00196 0.00575
K1 0.00124 0.00174 -0.00182
K2 -0.00121 0.00207 -0.00386
K3 -0.00011 -0.00236 -0.00121

F32 moved by 0.00009 0.00710 -0.01321; energy -51448.477835
Li1 0.00043 0.00136 0.00102
Li2 0.00206 -0.00220 -0.00125
Li3 0.00963 0.01531 -0.00326
Li4 -0.00081 0.00078 -0.00026
Li5 -0.00128 -0.00158 -0.00003
Li6 0.00042 -0.00173 -0.00034
Li7 -0.00050 -0.00021 -0.00048
Li8 -0.00199 -0.00079 -0.00023
O1 -0.00051 -0.00106 -0.00614
O2 -0.01250 0.01122 0.01254
O3 0.00292 0.00083 -0.00218
F1 -0.00003 0.00117 -0.00089
F2 -0.00091 -0.00067 0.00017
F3 -0.02688 -0.01381 -0.02261
F4 -0.00086 0.00087 0.00100
F5 -0.00109 0.00030 -0.00040
F6 -0.00097 -0.00075 -0.00031
F7 -0.00012 -0.00077 -0.00099
F8 -0.00088 0.00136 0.00052
F9 0.00017 -0.00403 0.00250
F10 -0.00320 -0.00207 -0.00083
F11 0.00110 -0.00057 -0.00050
F12 -0.00032 -0.00070 -0.00222
F13 -0.00094 -0.00069 -0.00062
F14 0.00118 0.00016 -0.00302
F15 0.01389 0.01880 0.00763
F16 -0.00030 -0.00033 -0.00178
F17 -0.00051 0.00007 -0.00099
F18 -0.00102 -0.00162 0.00069
F19 0.00039 0.00108 0.00069
F20 0.00021 0.00076 -0.00048
F21 -0.00057 -0.00019 0.00173
F22 0.00157 0.00366 0.00064
F23 0.00164 0.00099 0.00057
F24 0.00022 0.00068 -0.00027
F25 0.01235 -0.01324 -0.03531
F26 -0.00061 -0.00232 -0.00062
F27 0.00044 0.00054 -0.00196
F28 0.00000 0.00011 0.00088
F29 -0.00029 0.00142 -0.00032
F30 -0.00027 -0.00101 0.00005
F31 0.00055 -0.00066 0.00160
F32 0.00153 -0.02268 0.09633
F33 0.00005 0.00041 -0.00172
F34 0.00006 0.00100 -0.00081
F35 0.00133 0.00068 -0.00086
F36 -0.00054 -0.00150 -0.00153
Na1 -0.00016 0.00040 0.00063
Na2 -0.00076 0.00231 0.00050
Na3 0.00110 0.00124 -0.00266
Na4 -0.00072 0.00033 -0.00018
Na5 0.00075 -0.00142 0.00050
Na6 0.00020 0.00225 0.00140
Na7 0.00439 -0.00307 0.00363
Si1 -0.00171 -0.00146 0.00339
Si2 -0.00029 0.00209 0.00300
Si3 0.00075 0.00801 -0.05814
Si4 0.00448 0.00664 0.00018
Si5 -0.00355 -0.00048 0.00806
Si6 0.00069 -0.00008 -0.00117
K1 -0.00044 -0.00131 0.00066
K2 -0.00001 -0.00349 0.00279
K3 0.00093 -0.00025 0.00211

F33 moved by 0.01500 0.00001 0.00001; energy -51448.477773
Li1 0.00106 0.00253 0.00084
Li2 0.00212 -0.00025 -0.00031
Li3 0.00001 0.00136 0.00326
Li4 -0.00109 0.00030 0.00019
Li5 -0.00145 -0.00095 0.00039
Li6 0.00003 -0.00063 0.00096
Li7 -0.00089 -0.00022 0.00013
Li8 0.00117 -0.00007 -0.00095
O1 0.00490 0.03089 -0.00871
O2 -0.00165 -0.00013 -0.00184
O3 0.00276 -0.00114 -0.00057
F1 0.00263 0.00169 0.00062
F2 0.00070 0.00055 0.00026
F3 0.00017 -0.00077 -0.00005
F4 -0.00039 -0.00079 0.00087
F5 0.02311 -0.02385 -0.03003
F6 -0.00167 -0.00123 -0.00006
F7 -0.00414 -0.00212 0.00008
F8 0.00034 0.00096 -0.00017
F9 -0.00004 -0.00049 0.00081
F10 0.00051 -0.00064 -0.00093
F11 0.00183 -0.00084 0.00010
F12 -0.00087 -0.00062 -0.00156
F13 0.00221 -0.00065 0.00106
F14 0.01794 -0.03316 0.01662
F15 0.00074 0.00016 -0.00112
F16 -0.00204 0.00201 0.00000
F17 -0.00038 -0.00020 0.00039
F18 -0.00002 0.00062 -0.00077
F19 0.00048 0.00083 0.00004
F20 0.00143 0.00026 -0.00036
F21 -0.00038 -0.00030 0.00023
F22 0.00048 -0.00171 0.00020
F23 -0.00010 0.00011 -0.00047
F24 0.00021 -0.00043 -0.00127
F25 -0.00069 0.00043 -0.00157
F26 0.00057 0.00187 -0.00310
F27 -0.00396 0.01302 0.01432
F28 0.00014 0.00013 0.00028
F29 0.00482 -0.00260 0.00112
F30 -0.00038 -0.00165 -0.00025
F31 0.00088 -0.00013 -0.00008
F32 -0.00090 -0.00058 -0.00034
F33 -0.10403 0.05135 0.01898
F34 -0.00137 -0.00453 -0.00241
F35 0.00225 -0.00130 0.00159
F36 0.00073 0.00152 0.00070
Na1 -0.00142 -0.00024 -0.00058
Na2 0.00234 0.00060 -0.00075
Na3 0.00062 0.00041 -0.00014
Na4 0.00115 0.00151 0.00086
Na5 -0.00407 -0.00160 -0.00071
Na6 0.00136 0.00057 -0.00053
Na7 0.00302 0.00153 0.00140
Si1 -0.00635 0.00367 -0.00207
Si2 0.00287 0.00600 -0.00038
Si3 0.00309 0.00047 0.00256
Si4 -0.00854 -0.00249 -0.00140
Si5 0.05677 -0.03566 -0.00685
Si6 -0.00423 -0.00099 0.00227
K1 0.00338 -0.00023 0.00073
K2 0.00211 -0.00064 -0.00193
K3 0.00001 -0.00137 0.00039

F33 moved by -0.01500 -0.00001 -0.00001; energy -51448.477776
Li1 0.00165 0.00280 0.00127
Li2 0.00109 -0.00060 -0.00174
Li3 -0.00033 0.00141 0.00213
Li4 -0.00051 0.00088 -0.00027
Li5 -0.00075 -0.00090 0.00012
Li6 -0.00083 -0.00079 0.00017
Li7 -0.00016 -0.00032 -0.00009
Li8 0.00147 -0.00062 -0.00015
O1 -0.00243 -0.02954 0.00807
O2 -0.00084 -0.00015 -0.00055
O3 0.00364 0.00231 -0.00024
F1 -0.00251 -0.00028 -0.00051
F2 -0.00149 -0.00002 0.00042
F3 0.00046 -0.00072 -0.00015
F4 -0.00046 -0.00079 0.00098
F5 -0.02564 0.02253 0.03127
F6 -0.00030 -0.00092 -0.00001
F7 0.00281 0.00274 0.00062
F8 -0.00149 0.00124 -0.00009
F9 0.00044 0.00014 0.00116
F10 -0.00294 -0.00095 0.00068
F11 -0.00003 -0.00044 0.00042
F12 0.00016 0.00017 -0.00179
F13 -0.00246 -0.00040 -0.00047
F14 -0.01631 0.03248 -0.01616
F15 0.00215 0.00034 -0.00231
F16 0.00109 -0.00303 -0.00104
F17 -0.00160 0.00007 0.00022
F18 -0.00038 0.00057 -0.00089
F19 -0.00012 0.00041 0.00040
F20 -0.00133 -0.00003 -0.00007
F21 -0.00038 0.00060 -0.00017
F22 0.00133 -0.00163 0.00047
F23 -0.00063 -0.00002 -0.00056
F24 0.00054 0.00004 0.00006
F25 -0.00002 0.00055 -0.00173
F26 -0.00072 -0.00280 0.00080
F27 0.00521 -0.01285 -0.01458
F28 -0.00054 0.00031 0.00019
F29 -0.00529 0.00326 0.00063
F30 0.00008 -0.00074 0.00039
F31 0.00099 -0.00045 -0.00043
F32 0.00029 -0.00033 0.00000
F33 0.10356 -0.05178 -0.01983
F34 0.00168 0.00337 0.00293
F35 -0.00097 0.00160 -0.00040
F36 -0.00119 -0.00151 -0.00177
Na1 0.00070 0.00074 0.00079
Na2 -0.00170 -0.00244 -0.00016
Na3 0.00211 0.00010 0.00134
Na4 -0.00224 -0.00084 -0.00144
Na5 0.00576 0.00034 0.00008
Na6 0.00032 -0.00006 -0.00016
Na7 -0.00169 -0.00014 -0.00035
Si1 0.00395 -0.00378 0.00087
Si2 -0.00411 0.00047 0.00101
Si3 -0.00012 -0.00027 0.00247
Si4 0.01033 0.00591 -0.00227
Si5 -0.06178 0.03711 0.00848
Si6 -0.00273 -0.00109 0.00221
K1 -0.00230 0.00084 -0.00166
K2 -0.00336 -0.00076 0.00092
K3 0.00080 -0.00125 0.00050

F33 moved by -0.00222 0.01484 0.00000; energy -51448.475983
Li1 0.00149 0.00333 0.00100
Li2 0.00174 -0.00073 -0.00419
Li3 -0.00009 0.00120 0.00471
Li4 -0.00038 -0.00161 -0.00065
Li5 -0.00126 -0.00131 -0.00089
Li6 -0.00056 -0.00132 0.00001
Li7 -0.00103 -0.00209 0.00006
Li8 0.00161 -0.00086 0.00087
O1 0.03088 0.04426 -0.01404
O2 -0.00144 -0.00057 0.00001
O3 0.00030 0.00475 -0.00088
F1 0.00027 0.00061 -0.00068
F2 0.00070 0.00210 -0.00014
F3 0.00014 -0.00016 -0.00095
F4 -0.00068 -0.00055 0.00219
F5 -0.02257 0.00486 0.02091
F6 0.00037 0.00179 0.00181
F7 -0.00222 0.00574 0.00295
F8 -0.00037 0.00072 0.00124
F9 0.00020 0.00107 0.00188
F10 0.00119 -0.00157 -0.00298
F11 0.00025 0.00079 0.00080
F12 -0.00062 0.00447 -0.00182
F13 0.00194 -0.00067 0.00126
F14 -0.02789 0.02646 -0.01750
F15 0.00129 -0.00069 -0.00095
F16 0.00145 0.01358 0.00046
F17 -0.00166 0.00174 -0.00080
F18 -0.00025 0.00076 -0.00074
F19 0.00041 0.00145 0.00065
F20 0.00000 -0.00070 0.00085
F21 -0.00039 0.00145 -0.00086
F22 0.00053 -0.00227 -0.00063
F23 -0.00045 -0.00006 -0.00180
F24 0.00041 0.00033 0.00111
F25 -0.00010 0.00138 -0.00278
F26 0.00065 0.00474 -0.00507
F27 0.00895 0.01423 0.02341
F28 -0.00026 0.00057 0.00112
F29 -0.00363 0.00048 0.00092
F30 -0.00129 0.00186 0.00158
F31 0.00116 0.00089 0.00156
F32 -0.00047 -0.00173 -0.00214
F33 0.06378 -0.33195 -0.05169
F34 -0.00252 0.01240 0.01168
F35 -0.00130 0.00089 -0.00130
F36 0.00130 0.00451 0.00204
Na1 -0.00174 -0.00090 -0.00167
Na2 0.00101 -0.00505 0.00143
Na3 0.00148 0.00052 0.00250
Na4 0.00004 -0.00116 -0.00331
Na5 0.00275 0.00314 0.00015
Na6 0.00117 -0.00297 -0.00045
Na7 0.00300 0.00760 -0.00253
Si1 0.00400 -0.00439 0.00153
Si2 0.00210 -0.01369 -0.00401
Si3 0.00152 0.00039 0.00361
Si4 -0.01443 -0.00746 0.00086
Si5 -0.04394 0.20920 0.03258
Si6 -0.00322 -0.00195 -0.00151
K1 -0.00233 0.00348 -0.00246
K2 -0.00085 0.00274 0.00105
K3 -0.00025 -0.00400 0.00067

F33 moved by 0.00222 -0.01484 0.00000; energy -51448.475878
Li1 0.00123 0.00200 0.00109
Li2 0.00146 -0.00010 0.00214
Li3 -0.00022 0.00156 0.00068
Li4 -0.00121 0.00281 0.00057
Li5 -0.00093 -0.00053 0.00141
Li6 -0.00024 -0.00010 0.00112
Li7 -0.00003 0.00155 -0.00002
Li8 0.00103 0.00017 -0.00197
O1 -0.02948 -0.04401 0.01380
O2 -0.00106 0.00029 -0.00242
O3 0.00604 -0.00358 0.00006
F1 -0.00014 0.00077 0.00081
F2 -0.00151 -0.00157 0.00082
F3 0.00049 -0.00132 0.00074
F4 -0.00017 -0.00104 -0.00035
F5 0.01979 -0.00544 -0.01905
F6 -0.00233 -0.00394 -0.00186
F7 0.00093 -0.00516 -0.00228
F8 -0.00079 0.00148 -0.00153
F9 0.00020 -0.00142 0.00007
F10 -0.00366 0.00001 0.00277
F11 0.00155 -0.00210 -0.00029
F12 -0.00009 -0.00491 -0.00153
F13 -0.00224 -0.00036 -0.00069
F14 0.03018 -0.02703 0.01810
F15 0.00160 0.00119 -0.00250
F16 -0.00225 -0.01414 -0.00149
F17 -0.00032 -0.00189 0.00140
F18 -0.00015 0.00042 -0.00093
F19 -0.00005 -0.00022 -0.00021
F20 0.00009 0.00092 -0.00127
F21 -0.00037 -0.00116 0.00093
F22 0.00127 -0.00107 0.00130
F23 -0.00029 0.00015 0.00077
F24 0.00035 -0.00072 -0.00231
F25 -0.00061 -0.00040 -0.00052
F26 -0.00081 -0.00572 0.00282
F27 -0.00808 -0.01428 -0.02421
F28 -0.00014 -0.00014 -0.00066
F29 0.00327 0.00004 0.00084
F30 0.00099 -0.00425 -0.00144
F31 0.00071 -0.00147 -0.00208
F32 -0.00015 0.00083 0.00179
F33 -0.06956 0.35536 0.05649
F34 0.00270 -0.01331 -0.01076
F35 0.00257 -0.00063 0.00251
F36 -0.00178 -0.00454 -0.00315
Na1 0.00104 0.00139 0.00189
Na2 -0.00038 0.00322 -0.00236
Na3 0.00124 -0.00001 -0.00131
Na4 -0.00115 0.00182 0.00275
Na5 -0.00106 -0.00442 -0.00081
Na6 0.00051 0.00349 -0.00022
Na7 -0.00150 -0.00618 0.00333
Si1 -0.00635 0.00443 -0.00277
Si2 -0.00328 0.02015 0.00457
Si3 0.00145 -0.00021 0.00146
Si4 0.01638 0.01087 -0.00453
Si5 0.04507 -0.23167 -0.03691
Si6 -0.00374 -0.00011 0.00606
K1 0.00318 -0.00298 0.00133
K2 -0.00034 -0.00407 -0.00224
K3 0.00105 0.00138 0.00023

F33 moved by -0.00009 -0.00710 0.01321; energy -51448.477650
Li1 0.00084 0.00273 -0.00021
Li2 0.00168 -0.00123 -0.00159
Li3 -0.00024 0.00223 0.00057
Li4 -0.00081 0.00159 -0.00012
Li5 -0.00101 -0.00130 -0.00034
Li6 -0.00012 -0.00057 -0.00058
Li7 -0.00038 0.00058 -0.00047
Li8 0.00100 0.00048 -0.00164
O1 -0.02381 -0.04135 0.00234
O2 -0.00168 0.00031 0.00026
O3 0.00384 -0.00109 -0.00199
F1 -0.00095 -0.00004 -0.00095
F2 -0.00109 -0.00084 0.00027
F3 0.00058 -0.00188 0.00135
F4 -0.00035 -0.00006 0.00132
F5 -0.01943 0.01643 0.00765
F6 -0.00101 -0.00138 -0.00092
F7 0.00012 0.00012 -0.00441
F8 -0.00055 0.00164 0.00059
F9 0.00023 -0.00030 0.00149
F10 -0.00294 -0.00103 0.00140
F11 0.00126 -0.00124 -0.00071
F12 -0.00018 -0.00215 -0.00209
F13 -0.00239 0.00021 -0.00226
F14 0.02949 -0.02929 0.00740
F15 0.00127 0.00034 -0.00030
F16 -0.00076 -0.00730 -0.00327
F17 -0.00075 -0.00144 0.00042
F18 -0.00025 0.00044 -0.00025
F19 0.00013 0.00033 0.00089
F20 0.00020 0.00067 0.00040
F21 -0.00042 -0.00086 0.00130
F22 0.00140 -0.00168 0.00272
F23 -0.00021 -0.00040 0.00084
F24 0.00026 0.00027 0.00011
F25 -0.00049 -0.00074 -0.00020
F26 -0.00062 -0.00424 0.00187
F27 0.00698 0.02216 0.01038
F28 -0.00028 0.00058 0.00061
F29 0.00035 0.00125 -0.00100
F30 -0.00010 -0.00147 -0.00028
F31 0.00097 0.00025 0.00013
F32 -0.00028 -0.00018 0.00203
F33 -0.00695 0.11491 -0.07503
F34 -0.00045 0.00479 -0.00009
F35 0.00275 -0.00161 0.00043
F36 -0.00159 -0.00367 -0.00373
Na1 -0.00097 -0.00098 0.00113
Na2 -0.00023 0.00225 -0.00133
Na3 0.00118 0.00066 -0.00131
Na4 -0.00020 -0.00149 -0.00093
Na5 0.00132 -0.00176 0.00105
Na6 0.00055 0.00140 0.00017
Na7 -0.00013 -0.00338 0.00412
Si1 -0.00296 0.00284 0.00313
Si2 -0.00244 0.00583 0.00656
Si3 0.00153 0.00111 -0.00251
Si4 0.01324 0.00864 -0.00137
Si5 0.00868 -0.07307 0.03824
Si6 -0.00309 -0.00231 0.00030
K1 0.00143 -0.00174 0.00247
K2 -0.00210 -0.00291 0.00516
K3 0.00083 0.00003 0.00079

F33 moved by 0.00009 0.00710 -0.01321; energy -51448.477644
Li1 0.00188 0.00262 0.00231
Li2 0.00152 0.00038 -0.00045
Li3 -0.00007 0.00054 0.00483
Li4 -0.00079 -0.00040 0.00005
Li5 -0.00119 -0.00055 0.00085
Li6 -0.00069 -0.00084 0.00172
Li7 -0.00067 -0.00111 0.00051
Li8 0.00165 -0.00117 0.00053
O1 0.02553 0.04197 -0.00310
O2 -0.00082 -0.00058 -0.00266
O3 0.00254 0.00223 0.00120
F1 0.00109 0.00144 0.00109
F2 0.00028 0.00137 0.00041
F3 0.00005 0.00042 -0.00157
F4 -0.00050 -0.00152 0.00053
F5 0.01635 -0.01720 -0.00529
F6 -0.00096 -0.00078 0.00086
F7 -0.00142 0.00051 0.00509
F8 -0.00061 0.00056 -0.00087
F9 0.00017 -0.00004 0.00048
F10 0.00049 -0.00055 -0.00164
F11 0.00055 -0.00007 0.00123
F12 -0.00053 0.00170 -0.00125
F13 0.00210 -0.00124 0.00283
F14 -0.02735 0.02874 -0.00732
F15 0.00163 0.00017 -0.00314
F16 -0.00016 0.00640 0.00228
F17 -0.00123 0.00131 0.00020
F18 -0.00015 0.00075 -0.00142
F19 0.00023 0.00091 -0.00045
F20 -0.00012 -0.00045 -0.00081
F21 -0.00034 0.00115 -0.00125
F22 0.00039 -0.00168 -0.00208
F23 -0.00053 0.00049 -0.00188
F24 0.00049 -0.00066 -0.00131
F25 -0.00023 0.00173 -0.00311
F26 0.00047 0.00330 -0.00415
F27 -0.00595 -0.02221 -0.01057
F28 -0.00012 -0.00014 -0.00014
F29 -0.00068 -0.00071 0.00276
F30 -0.00019 -0.00092 0.00042
F31 0.00090 -0.00082 -0.00064
F32 -0.00034 -0.00072 -0.00238
F33 0.00660 -0.11493 0.07566
F34 0.00072 -0.00597 0.00057
F35 -0.00150 0.00190 0.00079
F36 0.00111 0.00364 0.00263
Na1 0.00025 0.00146 -0.00091
Na2 0.00086 -0.00409 0.00042
Na3 0.00154 -0.00015 0.00252
Na4 -0.00090 0.00213 0.00034
Na5 0.00038 0.00050 -0.00170
Na6 0.00113 -0.00089 -0.00085
Na7 0.00133 0.00475 -0.00300
Si1 0.00057 -0.00285 -0.00441
Si2 0.00124 0.00067 -0.00598
Si3 0.00145 -0.00096 0.00756
Si4 -0.01136 -0.00525 -0.00231
Si5 -0.01278 0.07405 -0.03765
Si6 -0.00386 0.00022 0.00422
K1 -0.00059 0.00224 -0.00362
K2 0.00104 0.00196 -0.00705
K3 -0.00002 -0.00266 0.00009

F34 moved by 0.01500 0.00001 0.00001; energy -51448.477839
Li1 0.00101 0.00253 0.00076
Li2 0.00659 0.00056 0.00076
Li3 -0.00019 0.00137 0.00276
Li4 -0.00374 0.00202 0.00041
Li5 -0.00208 -0.00095 -0.00113
Li6 0.00143 -0.00056 0.00123
Li7 -0.00199 -0.00335 -0.00128
Li8 0.00122 -0.00052 -0.00109
O1 0.00030 0.00053 0.00008
O2 -0.00315 0.00191 -0.00393
O3 0.00971 -0.01393 0.02307
F1 0.00232 0.00078 0.00039
F2 0.00068 0.00132 0.00003
F3 0.00014 -0.00101 0.00012
F4 0.00072 -0.00055 -0.00196
F5 -0.00149 -0.00053 0.00085
F6 0.02421 0.04419 0.00200
F7 -0.00092 0.00012 0.00020
F8 0.00159 0.00190 -0.00101
F9 -0.00049 -0.00029 0.00092
F10 -0.00097 -0.00026 0.00012
F11 0.00392 -0.00120 -0.00053
F12 -0.00396 0.00089 -0.00271
F13 0.00003 -0.00027 0.00024
F14 0.00030 -0.00060 -0.00031
F15 0.00061 -0.00204 0.00103
F16 0.00518 0.00983 -0.02247
F17 0.00137 -0.00044 0.00186
F18 0.00018 0.00093 -0.00105
F19 0.00219 0.00086 0.00098
F20 0.00035 0.00020 0.00008
F21 -0.00121 0.00092 0.00044
F22 0.00083 -0.00195 -0.00007
F23 -0.00017 0.00031 -0.00025
F24 -0.00102 0.00006 0.00090
F25 -0.00096 0.00075 -0.00165
F26 0.00056 -0.00099 -0.00096
F27 0.00017 -0.00028 -0.00057
F28 0.00105 -0.00008 -0.00005
F29 0.00466 0.00136 0.00402
F30 -0.00186 -0.02330 -0.00296
F31 0.00110 -0.00025 -0.00087
F32 -0.00098 -0.00044 -0.00007
F33 -0.00158 -0.00358 -0.00246
F34 -0.09538 -0.03179 0.00679
F35 0.00099 0.00108 0.00213
F36 0.00022 -0.00031 -0.00074
Na1 -0.00060 0.00033 0.00025
Na2 0.00110 -0.00050 -0.00060
Na3 0.00093 0.00011 0.00042
Na4 -0.00002 0.00059 -0.00009
Na5 0.00016 -0.00100 -0.00055
Na6 0.00153 0.00123 -0.00064
Na7 0.00510 0.00421 0.00015
Si1 -0.01208 -0.00191 -0.00532
Si2 0.05047 0.01309 -0.00434
Si3 0.00607 0.00033 0.00160
Si4 -0.00033 0.00114 -0.00205
Si5 -0.00091 0.00237 0.00132
Si6 -0.00604 -0.00282 0.00554
K1 0.00338 0.00036 -0.00139
K2 0.00020 -0.00042 0.00029
K3 -0.00056 -0.00200 0.00138

F34 moved by -0.01500 -0.00001 -0.00001; energy -51448.477839
Li1 0.00170 0.00280 0.00135
Li2 -0.00344 -0.00149 -0.00317
Li3 -0.00013 0.00141 0.00263
Li4 0.00211 -0.00085 -0.00047
Li5 -0.00011 -0.00091 0.00165
Li6 -0.00222 -0.00084 -0.00006
Li7 0.00094 0.00282 0.00133
Li8 0.00142 -0.00016 -0.00003
O1 0.00181 0.00082 -0.00074
O2 0.00066 -0.00220 0.00157
O3 -0.00311 0.01520 -0.02406
F1 -0.00219 0.00064 -0.00028
F2 -0.00149 -0.00080 0.00065
F3 0.00049 -0.00049 -0.00031
F4 -0.00158 -0.00101 0.00385
F5 -0.00150 -0.00017 0.00121
F6 -0.02578 -0.04524 -0.00200
F7 -0.00038 0.00044 0.00049
F8 -0.00277 0.00029 0.00078
F9 0.00090 -0.00007 0.00106
F10 -0.00148 -0.00134 -0.00035
F11 -0.00209 -0.00008 0.00103
F12 0.00323 -0.00140 -0.00062
F13 -0.00032 -0.00078 0.00034
F14 0.00109 0.00062 0.00036
F15 0.00229 0.00252 -0.00444
F16 -0.00614 -0.01074 0.02115
F17 -0.00332 0.00030 -0.00122
F18 -0.00058 0.00023 -0.00060
F19 -0.00183 0.00038 -0.00055
F20 -0.00026 0.00003 -0.00051
F21 0.00044 -0.00064 -0.00038
F22 0.00098 -0.00139 0.00073
F23 -0.00056 -0.00023 -0.00078
F24 0.00177 -0.00044 -0.00212
F25 0.00024 0.00022 -0.00163
F26 -0.00070 0.00001 -0.00132
F27 0.00085 0.00030 0.00016
F28 -0.00146 0.00052 0.00052
F29 -0.00509 -0.00079 -0.00242
F30 0.00181 0.02085 0.00310
F31 0.00077 -0.00033 0.00036
F32 0.00036 -0.00048 -0.00026
F33 0.00147 0.00213 0.00194
F34 0.09484 0.03035 -0.00567
F35 0.00032 -0.00079 -0.00090
F36 -0.00068 0.00028 -0.00035
Na1 -0.00011 0.00017 -0.00003
Na2 -0.00047 -0.00130 -0.00032
Na3 0.00179 0.00041 0.00078
Na4 -0.00109 0.00008 -0.00047
Na5 0.00151 -0.00028 -0.00008
Na6 0.00015 -0.00068 -0.00006
Na7 -0.00359 -0.00306 0.00063
Si1 0.00952 0.00174 0.00410
Si2 -0.05195 -0.00697 0.00517
Si3 -0.00310 -0.00011 0.00339
Si4 0.00225 0.00238 -0.00165
Si5 -0.00338 -0.00081 0.00034
Si6 -0.00092 0.00075 -0.00109
K1 -0.00197 -0.00012 0.00017
K2 -0.00141 -0.00100 -0.00136
K3 0.00137 -0.00060 -0.00050

F34 moved by -0.00222 0.01484 0.00000; energy -51448.476716
Li1 0.00150 0.00258 0.00012
Li2 0.00190 0.00826 0.00755
Li3 -0.00017 -0.00065 0.00242
Li4 0.00330 0.00100 -0.00072
Li5 -0.00130 0.00073 -0.00086
Li6 -0.00136 -0.00178 -0.00426
Li7 -0.00237 -0.00367 -0.00161
Li8 0.00113 -0.00094 0.00078
O1 0.00261 0.00514 -0.00028
O2 0.00168 0.00269 -0.01018
O3 -0.01394 0.00493 -0.02627
F1 -0.00003 -0.00096 0.00048
F2 0.00068 0.00244 -0.00020
F3 -0.00028 0.00069 -0.00179
F4 -0.00027 -0.00403 0.00114
F5 -0.00297 0.00041 0.00273
F6 0.03500 0.03070 0.00214
F7 -0.00109 0.00237 0.00054
F8 0.00062 0.00052 -0.00172
F9 -0.00037 -0.00052 -0.00174
F10 -0.00101 0.00162 0.00037
F11 -0.00074 -0.00268 0.00014
F12 0.00097 0.00382 -0.00558
F13 0.00004 0.00063 0.00029
F14 0.00006 0.00216 0.00028
F15 0.00011 0.00385 -0.00720
F16 0.00541 -0.00350 -0.00881
F17 -0.00373 0.00039 -0.00294
F18 0.00087 0.00185 -0.00214
F19 0.00089 0.00045 0.00214
F20 0.00006 -0.00031 0.00049
F21 0.00030 0.00288 0.00135
F22 0.00041 -0.00077 0.00203
F23 -0.00031 0.00102 -0.00049
F24 0.00044 -0.00294 0.00117
F25 0.00019 0.00215 -0.00420
F26 -0.00150 0.00305 -0.00218
F27 0.00111 0.00128 0.00152
F28 0.00001 -0.00062 -0.00048
F29 0.00113 -0.00437 0.00463
F30 -0.01990 0.05100 0.00908
F31 0.00144 -0.00085 -0.00219
F32 -0.00018 0.00206 -0.00059
F33 -0.00368 0.01181 0.01246
F34 -0.01711 -0.25164 0.06623
F35 0.00012 -0.00231 -0.00057
F36 -0.00018 0.00172 -0.00073
Na1 -0.00062 0.00004 0.00031
Na2 0.00038 -0.00524 0.00005
Na3 0.00151 -0.00163 0.00079
Na4 -0.00037 0.00080 -0.00028
Na5 0.00101 -0.00038 -0.00122
Na6 0.00100 -0.00174 0.00223
Na7 0.00187 0.00627 -0.00079
Si1 0.00968 0.01431 0.00080
Si2 0.00207 0.13274 -0.04934
Si3 0.00242 -0.00672 0.01164
Si4 -0.00060 -0.00613 -0.00093
Si5 -0.00042 -0.00940 -0.00303
Si6 -0.00854 0.00277 0.00787
K1 0.00183 0.00430 -0.00198
K2 -0.00072 0.00048 -0.00093
K3 -0.00013 -0.00207 0.00246

F34 moved by 0.00222 -0.01484 0.00000; energy -51448.476794
Li1 0.00122 0.00276 0.00198
Li2 0.00132 -0.00930 -0.00986
Li3 -0.00014 0.00343 0.00296
Li4 -0.00487 0.00025 0.00066
Li5 -0.00089 -0.00257 0.00139
Li6 0.00053 0.00039 0.00536
Li7 0.00133 0.00316 0.00165
Li8 0.00151 0.00026 -0.00190
O1 -0.00052 -0.00381 -0.00039
O2 -0.00424 -0.00295 0.00788
O3 0.02029 -0.00387 0.02521
F1 0.00016 0.00237 -0.00035
F2 -0.00150 -0.00193 0.00087
F3 0.00092 -0.00219 0.00161
F4 -0.00054 0.00247 0.00065
F5 0.00001 -0.00112 -0.00068
F6 -0.03607 -0.03242 -0.00216
F7 -0.00021 -0.00181 0.00014
F8 -0.00178 0.00170 0.00144
F9 0.00077 0.00018 0.00372
F10 -0.00146 -0.00322 -0.00059
F11 0.00256 0.00137 0.00037
F12 -0.00166 -0.00432 0.00220
F13 -0.00033 -0.00167 0.00028
F14 0.00135 -0.00213 -0.00024
F15 0.00283 -0.00337 0.00386
F16 -0.00649 0.00227 0.00803
F17 0.00177 -0.00053 0.00358
F18 -0.00127 -0.00067 0.00048
F19 -0.00053 0.00077 -0.00170
F20 0.00002 0.00054 -0.00093
F21 -0.00105 -0.00259 -0.00128
F22 0.00139 -0.00257 -0.00135
F23 -0.00043 -0.00093 -0.00053
F24 0.00030 0.00252 -0.00242
F25 -0.00091 -0.00118 0.00092
F26 0.00131 -0.00400 -0.00011
F27 -0.00009 -0.00127 -0.00196
F28 -0.00040 0.00106 0.00094
F29 -0.00145 0.00498 -0.00287
F30 0.01874 -0.05123 -0.00848
F31 0.00042 0.00028 0.00166
F32 -0.00043 -0.00297 0.00028
F33 0.00370 -0.01358 -0.01342
F34 0.01605 0.23803 -0.05765
F35 0.00118 0.00259 0.00181
F36 -0.00029 -0.00176 -0.00037
Na1 -0.00009 0.00046 -0.00008
Na2 0.00024 0.00341 -0.00097
Na3 0.00121 0.00214 0.00040
Na4 -0.00074 -0.00013 -0.00025
Na5 0.00066 -0.00091 0.00058
Na6 0.00068 0.00229 -0.00292
Na7 -0.00086 -0.00585 0.00158
Si1 -0.01218 -0.01438 -0.00211
Si2 -0.00151 -0.11462 0.04200
Si3 0.00056 0.00692 -0.00669
Si4 0.00257 0.00963 -0.00274
Si5 -0.00392 0.01102 0.00473
Si6 0.00159 -0.00493 -0.00332
K1 -0.00092 -0.00392 0.00083
K2 -0.00049 -0.00192 -0.00014
K3 0.00095 -0.00052 -0.00157

F34 moved by -0.00009 -0.00710 0.01321; energy -51448.476771
Li1 0.00137 0.00210 0.00101
Li2 0.00134 -0.00467 0.03158
Li3 0.00013 0.00282 0.00286
Li4 -0.00210 0.00011 0.00260
Li5 -0.00216 -0.00272 0.00044
Li6 0.00019 -0.00233 0.00300
Li7 0.00041 0.00152 0.00185
Li8 0.00156 0.00060 -0.00324
O1 0.00087 -0.00113 -0.00140
O2 -0.00466 -0.00722 0.01054
O3 0.03371 -0.01968 0.03449
F1 -0.00027 0.00223 0.00009
F2 -0.00122 -0.00131 0.00011
F3 0.00115 -0.00283 0.00245
F4 -0.00360 0.00075 0.00414
F5 -0.00132 0.00001 0.00093
F6 -0.01744 -0.01622 -0.01155
F7 -0.00035 -0.00098 0.00053
F8 -0.00305 0.00067 0.00003
F9 0.00110 -0.00041 0.00476
F10 -0.00129 -0.00267 -0.00112
F11 0.00391 0.00016 -0.00172
F12 -0.00148 -0.00592 -0.00141
F13 -0.00023 -0.00116 0.00017
F14 0.00052 -0.00064 -0.00103
F15 0.00369 -0.00522 0.00402
F16 -0.02105 -0.01433 0.02835
F17 0.00311 -0.00139 0.00551
F18 -0.00182 -0.00156 0.00100
F19 -0.00036 0.00129 -0.00150
F20 0.00031 0.00110 0.00032
F21 -0.00047 -0.00099 -0.00113
F22 0.00094 -0.00139 0.00016
F23 -0.00046 -0.00056 0.00007
F24 0.00204 0.00439 0.00102
F25 -0.00112 -0.00233 0.00247
F26 0.00037 -0.00215 -0.00134
F27 0.00063 0.00025 0.00004
F28 -0.00091 0.00047 0.00144
F29 0.00099 0.00530 -0.00217
F30 0.00630 -0.01480 -0.01176
F31 0.00032 -0.00024 0.00346
F32 -0.00028 -0.00354 0.00010
F33 -0.00053 0.00308 -0.00141
F34 0.02020 0.16820 -0.17779
F35 0.00130 0.00292 0.00325
F36 -0.00012 -0.00169 -0.00065
Na1 -0.00011 0.00023 -0.00112
Na2 0.00008 0.00159 0.00023
Na3 0.00113 0.00191 0.00048
Na4 -0.00060 -0.00042 -0.00257
Na5 0.00066 -0.00173 -0.00033
Na6 0.00078 0.00356 -0.00365
Na7 0.00119 -0.00040 0.00473
Si1 -0.01825 -0.01472 -0.00410
Si2 -0.00766 -0.08317 0.08587
Si3 -0.00110 0.01087 -0.00948
Si4 0.00170 0.00690 -0.00039
Si5 -0.00260 0.00186 0.00295
Si6 0.00562 0.00011 -0.00548
K1 -0.00185 -0.00275 0.00443
K2 -0.00047 -0.00249 -0.00320
K3 0.00123 0.00085 -0.00192

F34 moved by 0.00009 0.00710 -0.01321; energy -51448.476703
Li1 0.00134 0.00323 0.00110
Li2 0.00191 0.00412 -0.03035
Li3 -0.00045 -0.00002 0.00254
Li4 0.00047 0.00109 -0.00267
Li5 -0.00004 0.00085 0.00010
Li6 -0.00098 0.00091 -0.00182
Li7 -0.00144 -0.00201 -0.00178
Li8 0.00108 -0.00126 0.00213
O1 0.00125 0.00251 0.00074
O2 0.00206 0.00681 -0.01269
O3 -0.02819 0.02153 -0.03626
F1 0.00042 -0.00085 0.00006
F2 0.00041 0.00183 0.00058
F3 -0.00051 0.00132 -0.00264
F4 0.00271 -0.00229 -0.00228
F5 -0.00168 -0.00070 0.00116
F6 0.01526 0.01370 0.01168
F7 -0.00095 0.00157 0.00017
F8 0.00186 0.00154 -0.00034
F9 -0.00069 0.00007 -0.00276
F10 -0.00116 0.00107 0.00088
F11 -0.00212 -0.00148 0.00227
F12 0.00078 0.00547 -0.00189
F13 -0.00006 0.00012 0.00042
F14 0.00088 0.00069 0.00107
F15 -0.00071 0.00562 -0.00736
F16 0.02091 0.01374 -0.03034
F17 -0.00512 0.00125 -0.00492
F18 0.00140 0.00273 -0.00266
F19 0.00071 -0.00006 0.00191
F20 -0.00022 -0.00086 -0.00074
F21 -0.00030 0.00126 0.00117
F22 0.00087 -0.00196 0.00049
F23 -0.00027 0.00064 -0.00111
F24 -0.00127 -0.00472 -0.00224
F25 0.00040 0.00328 -0.00574
F26 -0.00052 0.00117 -0.00093
F27 0.00041 -0.00021 -0.00042
F28 0.00050 -0.00002 -0.00098
F29 -0.00127 -0.00476 0.00398
F30 -0.00649 0.01207 0.01201
F31 0.00154 -0.00033 -0.00396
F32 -0.00033 0.00260 -0.00045
F33 0.00042 -0.00447 0.00097
F34 -0.02126 -0.18298 0.18297
F35 -0.00001 -0.00268 -0.00202
F36 -0.00036 0.00167 -0.00042
Na1 -0.00059 0.00026 0.00134
Na2 0.00055 -0.00339 -0.00116
Na3 0.00159 -0.00138 0.00073
Na4 -0.00051 0.00107 0.00199
Na5 0.00102 0.00044 -0.00033
Na6 0.00089 -0.00304 0.00295
Na7 0.00023 0.00151 -0.00394
Si1 0.01588 0.01488 0.00276
Si2 0.00802 0.10275 -0.09208
Si3 0.00402 -0.01056 0.01443
Si4 0.00023 -0.00342 -0.00332
Si5 -0.00169 -0.00043 -0.00134
Si6 -0.01244 -0.00222 0.01001
K1 0.00265 0.00319 -0.00553
K2 -0.00074 0.00110 0.00213
K3 -0.00043 -0.00347 0.00279

F35 moved by 0.01500 0.00001 0.00001; energy -51448.477533
Li1 0.00336 0.00387 0.00283
Li2 0.00153 -0.00032 -0.00098
Li3 0.00042 0.00110 0.00392
Li4 0.00021 0.00120 0.00068
Li5 -0.00125 -0.00081 0.00027
Li6 -0.00107 -0.00035 0.00096
Li7 -0.00077 -0.00012 0.00032
Li8 0.00936 -0.00328 -0.00059
O1 0.00027 -0.00008 0.00014
O2 -0.00207 0.00069 -0.00188
O3 0.00078 0.01438 0.01614
F1 0.05747 -0.00652 -0.02333
F2 -0.00037 0.00012 0.00002
F3 0.00170 -0.00045 -0.00007
F4 -0.00077 -0.00118 0.00085
F5 0.00045 -0.00002 0.00117
F6 -0.00033 -0.00119 0.00004
F7 -0.00033 0.00003 0.00052
F8 -0.00099 0.00104 -0.00111
F9 0.00077 0.00057 0.00119
F10 -0.00151 -0.00060 -0.00024
F11 -0.00067 -0.00346 -0.00362
F12 0.00063 0.00031 -0.00184
F13 -0.00056 -0.00024 0.00010
F14 0.00143 -0.00008 0.00035
F15 0.00182 0.00058 -0.00208
F16 0.00202 -0.00080 -0.00065
F17 0.00247 -0.02898 -0.00259
F18 -0.00066 0.00031 -0.00034
F19 -0.00003 0.00027 -0.00024
F20 -0.00117 0.00056 0.00049
F21 0.00006 0.00021 -0.00017
F22 0.00120 -0.00240 -0.00171
F23 -0.00310 0.00047 0.00023
F24 0.00070 -0.00040 -0.00065
F25 0.00203 0.00533 -0.00535
F26 -0.00050 -0.00048 -0.00160
F27 0.00143 -0.00163 0.00064
F28 -0.00021 0.00000 0.00017
F29 -0.00448 0.00329 -0.01506
F30 0.00022 -0.00072 0.00149
F31 0.00050 -0.00065 0.00000
F32 -0.00003 -0.00009 -0.00075
F33 0.00158 -0.00248 0.00125
F34 0.00046 -0.00106 0.00073
F35 -0.13631 0.04100 0.05973
F36 -0.00048 -0.00088 -0.00124
Na1 0.00018 0.00096 0.00000
Na2 0.00019 -0.00104 -0.00026
Na3 0.00109 0.00004 0.00035
Na4 -0.00087 0.00071 -0.00028
Na5 0.00461 -0.00305 -0.00167
Na6 0.00246 -0.00027 -0.00027
Na7 0.00193 0.00028 0.00052
Si1 0.06554 -0.01740 -0.02830
Si2 -0.00617 0.00296 -0.00257
Si3 -0.00114 -0.00278 0.00510
Si4 0.00223 0.00224 -0.00079
Si5 -0.00490 0.00342 -0.00087
Si6 -0.00179 -0.00030 0.00259
K1 -0.00135 -0.00045 0.00123
K2 0.00443 -0.00154 -0.00335
K3 -0.00180 0.00026 0.00043

F35 moved by -0.01500 -0.00001 -0.00001; energy -51448.477503
Li1 -0.00061 0.00146 -0.00072
Li2 0.00168 -0.00053 -0.00105
Li3 -0.00072 0.00166 0.00149
Li4 -0.00182 0.00001 -0.00073
Li5 -0.00095 -0.00104 0.00026
Li6 0.00027 -0.00106 0.00021
Li7 -0.00028 -0.00041 -0.00027
Li8 -0.00664 0.00262 -0.00060
O1 0.00181 0.00143 -0.00078
O2 -0.00044 -0.00096 -0.00053
O3 0.00524 -0.01340 -0.01717
F1 -0.05967 0.00825 0.02448
F2 -0.00043 0.00041 0.00066
F3 -0.00107 -0.00101 -0.00014
F4 -0.00008 -0.00040 0.00098
F5 -0.00343 -0.00071 0.00091
F6 -0.00165 -0.00097 -0.00011
F7 -0.00097 0.00052 0.00018
F8 -0.00017 0.00116 0.00081
F9 -0.00037 -0.00092 0.00078
F10 -0.00095 -0.00098 0.00002
F11 0.00253 0.00215 0.00413
F12 -0.00137 -0.00081 -0.00151
F13 0.00027 -0.00081 0.00048
F14 -0.00002 0.00011 -0.00029
F15 0.00107 -0.00006 -0.00136
F16 -0.00304 -0.00019 -0.00034
F17 -0.00420 0.02900 0.00322
F18 0.00026 0.00086 -0.00132
F19 0.00039 0.00097 0.00067
F20 0.00126 -0.00032 -0.00090
F21 -0.00081 0.00008 0.00022
F22 0.00060 -0.00096 0.00232
F23 0.00236 -0.00038 -0.00121
F24 0.00005 0.00000 -0.00057
F25 -0.00274 -0.00428 0.00201
F26 0.00033 -0.00048 -0.00069
F27 -0.00041 0.00161 -0.00103
F28 -0.00019 0.00043 0.00029
F29 0.00439 -0.00266 0.01656
F30 -0.00051 -0.00170 -0.00141
F31 0.00136 0.00006 -0.00052
F32 -0.00059 -0.00081 0.00040
F33 -0.00164 0.00095 -0.00175
F34 -0.00021 -0.00008 -0.00025
F35 0.13968 -0.04263 -0.06169
F36 0.00001 0.00084 0.00014
Na1 -0.00087 -0.00044 0.00023
Na2 0.00044 -0.00077 -0.00065
Na3 0.00162 0.00047 0.00085
Na4 -0.00024 -0.00002 -0.00027
Na5 -0.00312 0.00153 0.00108
Na6 -0.00076 0.00082 -0.00044
Na7 -0.00036 0.00109 0.00024
Si1 -0.06876 0.01917 0.02984
Si2 0.00517 0.00355 0.00328
Si3 0.00412 0.00293 -0.00004
Si4 -0.00029 0.00124 -0.00289
Si5 0.00060 -0.00179 0.00245
Si6 -0.00515 -0.00175 0.00195
K1 0.00214 0.00090 -0.00240
K2 -0.00480 0.00005 0.00209
K3 0.00259 -0.00289 0.00045

F35 moved by -0.00222 0.01484 0.00000; energy -51448.477377
Li1 0.00124 0.00137 -0.00482
Li2 0.00147 -0.00066 -0.00161
Li3 0.00003 0.00220 0.00183
Li4 -0.00010 -0.00023 -0.00209
Li5 -0.00146 -0.00214 -0.00140
Li6 -0.00021 -0.00128 -0.00093
Li7 -0.00079 -0.00068 -0.00097
Li8 -0.00154 0.00959 0.00173
O1 0.00149 0.00275 -0.00148
O2 -0.00119 0.00041 -0.00208
O3 0.01914 0.01303 0.02959
F1 -0.01266 -0.00937 0.00494
F2 -0.00022 0.00137 0.00063
F3 0.00033 -0.00123 -0.00066
F4 -0.00052 -0.00004 0.00108
F5 -0.00153 0.00017 0.00041
F6 -0.00032 -0.00109 0.00090
F7 -0.00118 0.00250 0.00013
F8 -0.00069 0.00134 -0.00099
F9 0.00037 0.00060 0.00055
F10 -0.00114 -0.00044 -0.00043
F11 -0.00106 -0.00186 0.00405
F12 0.00131 0.00172 -0.00109
F13 -0.00076 0.00176 -0.00105
F14 0.00028 0.00062 -0.00075
F15 0.00162 0.00029 -0.00206
F16 0.00122 -0.00183 -0.00089
F17 -0.03232 0.05707 0.00784
F18 -0.00013 0.00199 -0.00274
F19 0.00011 0.00104 0.00202
F20 0.00232 0.00534 0.00336
F21 -0.00030 0.00028 0.00075
F22 -0.00031 -0.00159 0.00281
F23 0.00066 -0.00306 0.00119
F24 0.00084 0.00046 0.00040
F25 0.00294 0.00229 -0.00537
F26 -0.00009 0.00040 -0.00065
F27 -0.00173 0.00278 -0.00166
F28 -0.00087 0.00152 0.00027
F29 0.00605 -0.00633 -0.01542
F30 0.00021 0.00051 0.00433
F31 0.00103 0.00120 -0.00103
F32 -0.00037 -0.00121 -0.00108
F33 -0.00170 0.00005 -0.00216
F34 0.00101 -0.00282 0.00208
F35 0.06432 -0.14974 -0.06809
F36 -0.00074 0.00303 0.00096
Na1 -0.00007 -0.00321 0.00018
Na2 0.00034 -0.00198 -0.00075
Na3 0.00128 0.00093 0.00115
Na4 -0.00051 -0.00123 -0.00072
Na5 -0.00313 -0.00062 0.00162
Na6 -0.00142 -0.00340 -0.00013
Na7 0.00107 0.00097 0.00201
Si1 -0.03259 0.08273 0.04060
Si2 -0.01147 0.00465 -0.00711
Si3 0.00006 -0.00044 0.00563
Si4 0.00135 -0.00347 -0.00177
Si5 0.00063 -0.00402 0.00497
Si6 -0.00311 -0.00415 0.00434
K1 0.00026 0.00143 -0.00052
K2 0.00048 0.00256 0.00004
K3 0.00265 -0.00273 0.00014

F35 moved by 0.00222 -0.01484 0.00000; energy -51448.477402
Li1 0.00148 0.00395 0.00701
Li2 0.00173 -0.00018 -0.00041
Li3 -0.00034 0.00056 0.00356
Li4 -0.00151 0.00144 0.00204
Li5 -0.00073 0.00030 0.00195
Li6 -0.00059 -0.00014 0.00208
Li7 -0.00026 0.00015 0.00102
Li8 0.00403 -0.00981 -0.00337
O1 0.00061 -0.00139 0.00085
O2 -0.00130 -0.00069 -0.00033
O3 -0.01260 -0.01190 -0.03002
F1 0.01320 0.01059 -0.00492
F2 -0.00059 -0.00085 0.00006
F3 0.00030 -0.00026 0.00046
F4 -0.00032 -0.00154 0.00075
F5 -0.00144 -0.00086 0.00167
F6 -0.00166 -0.00107 -0.00098
F7 -0.00011 -0.00194 0.00057
F8 -0.00047 0.00085 0.00068
F9 0.00003 -0.00097 0.00140
F10 -0.00132 -0.00114 0.00023
F11 0.00288 0.00051 -0.00355
F12 -0.00204 -0.00222 -0.00226
F13 0.00048 -0.00281 0.00166
F14 0.00113 -0.00059 0.00081
F15 0.00128 0.00021 -0.00137
F16 -0.00216 0.00079 -0.00016
F17 0.02898 -0.05484 -0.00697
F18 -0.00027 -0.00082 0.00106
F19 0.00025 0.00019 -0.00160
F20 -0.00230 -0.00521 -0.00386
F21 -0.00046 0.00001 -0.00069
F22 0.00213 -0.00174 -0.00218
F23 -0.00140 0.00318 -0.00215
F24 -0.00009 -0.00085 -0.00163
F25 -0.00365 -0.00131 0.00206
F26 -0.00007 -0.00136 -0.00163
F27 0.00282 -0.00282 0.00129
F28 0.00047 -0.00110 0.00018
F29 -0.00630 0.00716 0.01678
F30 -0.00050 -0.00292 -0.00421
F31 0.00084 -0.00179 0.00049
F32 -0.00024 0.00031 0.00075
F33 0.00165 -0.00154 0.00165
F34 -0.00075 0.00165 -0.00159
F35 -0.05945 0.14531 0.06478
F36 0.00027 -0.00305 -0.00203
Na1 -0.00063 0.00374 0.00005
Na2 0.00029 0.00017 -0.00017
Na3 0.00144 -0.00041 0.00004
Na4 -0.00061 0.00191 0.00017
Na5 0.00465 -0.00094 -0.00225
Na6 0.00307 0.00395 -0.00057
Na7 0.00050 0.00039 -0.00125
Si1 0.02756 -0.08055 -0.03702
Si2 0.01032 0.00193 0.00785
Si3 0.00292 0.00066 -0.00062
Si4 0.00058 0.00695 -0.00198
Si5 -0.00500 0.00558 -0.00342
Si6 -0.00385 0.00211 0.00025
K1 0.00053 -0.00099 -0.00060
K2 -0.00174 -0.00400 -0.00111
K3 -0.00181 0.00014 0.00074

F35 moved by -0.00009 -0.00710 0.01321; energy -51448.477603
Li1 0.00139 -0.00168 -0.00129
Li2 0.00154 -0.00017 -0.00235
Li3 0.00137 0.00123 -0.00022
Li4 -0.00035 -0.00074 -0.00162
Li5 -0.00125 -0.00131 -0.00020
Li6 -0.00014 -0.00165 -0.00044
Li7 -0.00086 -0.00122 -0.00120
Li8 0.00003 0.00267 -0.00079
O1 0.00087 -0.00084 0.00018
O2 -0.00068 -0.00214 0.00097
O3 0.01113 0.01982 0.00849
F1 -0.01662 0.00799 -0.00448
F2 -0.00035 0.00014 0.00077
F3 -0.00034 -0.00127 0.00033
F4 -0.00031 -0.00095 0.00169
F5 -0.00169 -0.00066 0.00013
F6 -0.00046 -0.00036 0.00063
F7 -0.00060 -0.00020 -0.00009
F8 -0.00011 0.00060 0.00364
F9 -0.00040 -0.00174 0.00080
F10 -0.00138 -0.00154 0.00149
F11 -0.00095 0.00328 0.00020
F12 0.00138 0.00183 -0.00182
F13 0.00022 -0.00198 0.00065
F14 0.00076 -0.00078 0.00032
F15 0.00091 -0.00067 -0.00050
F16 0.00043 -0.00024 -0.00128
F17 0.01278 -0.02299 -0.01318
F18 -0.00011 -0.00275 0.00102
F19 0.00020 0.00187 0.00145
F20 0.00070 0.00180 -0.00146
F21 0.00006 0.00072 0.00114
F22 -0.00073 -0.00011 0.00174
F23 0.00161 0.00032 0.01147
F24 0.00046 0.00009 -0.00013
F25 -0.00595 -0.00619 0.00314
F26 -0.00016 -0.00051 -0.00005
F27 0.00060 -0.00055 -0.00133
F28 -0.00020 -0.00017 0.00090
F29 -0.01958 -0.00741 0.05500
F30 -0.00005 0.00015 0.00259
F31 0.00084 -0.00121 -0.00022
F32 -0.00085 -0.00095 0.00133
F33 0.00153 -0.00257 -0.00049
F34 0.00102 -0.00032 0.00150
F35 0.03630 0.01519 -0.13617
F36 -0.00017 -0.00086 -0.00121
Na1 -0.00040 0.00085 0.00092
Na2 0.00032 -0.00110 -0.00127
Na3 0.00031 0.00121 -0.00128
Na4 -0.00055 0.00066 0.00018
Na5 0.00076 -0.00045 0.00497
Na6 0.00167 0.00131 0.00208
Na7 -0.00106 0.00293 -0.00277
Si1 -0.01679 -0.01015 0.07445
Si2 -0.00775 0.00077 -0.00420
Si3 0.00496 0.00538 -0.00288
Si4 0.00080 0.00408 -0.00380
Si5 -0.00285 0.00410 0.00217
Si6 -0.00399 0.00254 -0.00229
K1 0.00232 0.00040 -0.00219
K2 0.00060 -0.00196 0.00294
K3 -0.00028 -0.00144 0.00196

F35 moved by 0.00009 0.00710 -0.01321; energy -51448.477594
Li1 0.00132 0.00707 0.00341
Li2 0.00166 -0.00068 0.00032
Li3 -0.00172 0.00155 0.00565
Li4 -0.00126 0.00194 0.00157
Li5 -0.00094 -0.00054 0.00073
Li6 -0.00065 0.00024 0.00159
Li7 -0.00019 0.00070 0.00127
Li8 0.00243 -0.00261 -0.00122
O1 0.00125 0.00221 -0.00085
O2 -0.00182 0.00189 -0.00338
O3 -0.00485 -0.01867 -0.00961
F1 0.01709 -0.00654 0.00434
F2 -0.00046 0.00037 -0.00010
F3 0.00100 -0.00022 -0.00052
F4 -0.00053 -0.00062 0.00015
F5 -0.00130 -0.00004 0.00194
F6 -0.00152 -0.00181 -0.00072
F7 -0.00069 0.00077 0.00078
F8 -0.00106 0.00161 -0.00391
F9 0.00082 0.00141 0.00118
F10 -0.00107 -0.00006 -0.00174
F11 0.00277 -0.00457 0.00027
F12 -0.00210 -0.00233 -0.00154
F13 -0.00050 0.00093 -0.00008
F14 0.00064 0.00082 -0.00027
F15 0.00198 0.00118 -0.00294
F16 -0.00138 -0.00079 0.00023
F17 -0.01476 0.02270 0.01408
F18 -0.00030 0.00397 -0.00268
F19 0.00016 -0.00065 -0.00103
F20 -0.00061 -0.00156 0.00106
F21 -0.00084 -0.00044 -0.00109
F22 0.00257 -0.00325 -0.00109
F23 -0.00242 -0.00024 -0.01282
F24 0.00030 -0.00047 -0.00108
F25 0.00537 0.00734 -0.00653
F26 0.00000 -0.00045 -0.00225
F27 0.00043 0.00057 0.00092
F28 -0.00021 0.00062 -0.00043
F29 0.01844 0.00765 -0.05110
F30 -0.00025 -0.00258 -0.00251
F31 0.00102 0.00064 -0.00028
F32 0.00025 0.00005 -0.00167
F33 -0.00159 0.00107 -0.00005
F34 -0.00075 -0.00081 -0.00103
F35 -0.03267 -0.01742 0.13478
F36 -0.00030 0.00082 0.00011
Na1 -0.00030 -0.00035 -0.00070
Na2 0.00031 -0.00071 0.00036
Na3 0.00243 -0.00071 0.00249
Na4 -0.00056 0.00001 -0.00075
Na5 0.00077 -0.00102 -0.00559
Na6 0.00002 -0.00076 -0.00279
Na7 0.00259 -0.00154 0.00353
Si1 0.01287 0.01222 -0.07367
Si2 0.00666 0.00578 0.00497
Si3 -0.00206 -0.00523 0.00794
Si4 0.00112 -0.00058 0.00016
Si5 -0.00146 -0.00256 -0.00051
Si6 -0.00296 -0.00465 0.00680
K1 -0.00148 0.00003 0.00107
K2 -0.00189 0.00055 -0.00403
K3 0.00107 -0.00115 -0.00108

F36 moved by 0.01500 0.00001 0.00001; energy -51448.477639
Li1 0.00185 0.00280 0.00115
Li2 0.00135 -0.00055 -0.00101
Li3 0.00042 0.00122 0.00231
Li4 0.00087 0.00089 -0.00061
Li5 -0.00124 -0.00122 0.00015
Li6 -0.00094 -0.00102 0.00054
Li7 -0.00160 -0.00277 0.00313
Li8 0.00156 0.00013 -0.00011
O1 0.00156 0.02495 0.01150
O2 -0.00092 -0.00038 -0.00171
O3 0.00347 -0.00169 0.00008
F1 -0.00028 0.00043 0.00014
F2 0.03506 0.00034 -0.04074
F3 0.00086 -0.00084 0.00032
F4 -0.00060 -0.00048 0.00037
F5 0.00019 0.00084 0.00049
F6 0.00025 -0.00042 0.00034
F7 0.00713 0.00640 -0.00013
F8 -0.00085 0.00098 -0.00040
F9 0.00114 -0.00032 0.00109
F10 -0.00428 -0.00295 -0.00245
F11 -0.00024 -0.00012 0.00061
F12 0.00233 -0.00100 -0.00103
F13 0.01437 -0.03648 -0.00389
F14 0.00305 0.00054 0.00114
F15 0.00171 0.00025 -0.00166
F16 0.00056 -0.00023 -0.00089
F17 -0.00250 -0.00169 0.00001
F18 -0.00068 0.00010 -0.00122
F19 -0.00049 0.00112 -0.00030
F20 -0.00017 -0.00025 0.00051
F21 0.00124 0.00030 -0.00098
F22 0.00089 -0.00165 0.00039
F23 -0.00077 -0.00014 -0.00095
F24 0.00080 0.00003 -0.00072
F25 0.00005 0.00030 -0.00207
F26 -0.00648 0.00059 0.00958
F27 -0.00009 0.00154 -0.00144
F28 -0.00119 0.00059 0.00035
F29 -0.00070 -0.00058 0.00096
F30 0.00038 -0.00139 0.00052
F31 0.00036 -0.00051 -0.00564
F32 -0.00011 -0.00045 0.00017
F33 0.00091 0.00094 -0.00087
F34 0.00058 -0.00046 0.00046
F35 0.00040 -0.00041 0.00039
F36 -0.12156 0.03423 0.04776
Na1 0.00453 -0.00195 0.00064
Na2 -0.00359 -0.00120 -0.00318
Na3 0.00101 0.00086 0.00136
Na4 -0.00166 -0.00025 0.00083
Na5 0.00030 0.00129 -0.00130
Na6 0.00796 -0.00248 -0.00294
Na7 0.00189 0.00058 0.00018
Si1 0.00156 0.00255 -0.00130
Si2 -0.00440 0.00421 -0.00116
Si3 0.00000 0.00020 0.00230
Si4 0.06046 -0.01578 -0.01862
Si5 -0.00783 -0.00747 0.00266
Si6 -0.00135 -0.00062 0.00537
K1 -0.00002 0.00012 -0.00053
K2 -0.00091 -0.00098 -0.00034
K3 0.00439 -0.00057 0.00035

F36 moved by -0.01500 -0.00001 -0.00001; energy -51448.477643
Li1 0.00085 0.00253 0.00096
Li2 0.00186 -0.00029 -0.00103
Li3 -0.00074 0.00156 0.00312
Li4 -0.00247 0.00027 0.00054
Li5 -0.00096 -0.00064 0.00037
Li6 0.00015 -0.00041 0.00060
Li7 0.00054 0.00224 -0.00310
Li8 0.00109 -0.00081 -0.00099
O1 0.00023 -0.02364 -0.01213
O2 -0.00158 0.00009 -0.00070
O3 0.00292 0.00278 -0.00088
F1 0.00042 0.00096 0.00000
F2 -0.03681 0.00019 0.04276
F3 -0.00023 -0.00065 -0.00054
F4 -0.00025 -0.00109 0.00146
F5 -0.00318 -0.00153 0.00158
F6 -0.00222 -0.00175 -0.00040
F7 -0.00817 -0.00558 0.00081
F8 -0.00031 0.00122 0.00012
F9 -0.00074 -0.00003 0.00085
F10 0.00186 0.00135 0.00219
F11 0.00204 -0.00117 -0.00009
F12 -0.00301 0.00050 -0.00230
F13 -0.01476 0.03616 0.00454
F14 -0.00168 -0.00050 -0.00107
F15 0.00119 0.00025 -0.00178
F16 -0.00150 -0.00082 -0.00014
F17 0.00051 0.00154 0.00062
F18 0.00028 0.00107 -0.00046
F19 0.00086 0.00012 0.00073
F20 0.00026 0.00048 -0.00093
F21 -0.00201 0.00000 0.00105
F22 0.00091 -0.00169 0.00026
F23 0.00004 0.00022 -0.00009
F24 -0.00004 -0.00041 -0.00050
F25 -0.00076 0.00067 -0.00124
F26 0.00617 -0.00154 -0.01217
F27 0.00110 -0.00151 0.00106
F28 0.00078 -0.00014 0.00011
F29 0.00037 0.00113 0.00079
F30 -0.00069 -0.00100 -0.00037
F31 0.00149 -0.00007 0.00505
F32 -0.00051 -0.00047 -0.00053
F33 -0.00100 -0.00248 0.00035
F34 -0.00031 -0.00071 0.00005
F35 0.00090 0.00067 0.00083
F36 0.12167 -0.03497 -0.05004
Na1 -0.00518 0.00243 -0.00043
Na2 0.00423 -0.00065 0.00221
Na3 0.00171 -0.00035 -0.00016
Na4 0.00055 0.00091 -0.00137
Na5 0.00137 -0.00257 0.00065
Na6 -0.00564 0.00254 0.00185
Na7 -0.00035 0.00084 0.00059
Si1 -0.00396 -0.00252 0.00004
Si2 0.00318 0.00238 0.00175
Si3 0.00297 0.00002 0.00278
Si4 -0.05831 0.01987 0.01575
Si5 0.00373 0.00895 -0.00121
Si6 -0.00559 -0.00144 -0.00079
K1 0.00084 0.00034 -0.00061
K2 -0.00030 -0.00042 -0.00072
K3 -0.00392 -0.00230 0.00039

F36 moved by -0.00222 0.01484 0.00000; energy -51448.477188
Li1 0.00123 0.00235 0.00158
Li2 0.00177 -0.00061 -0.00091
Li3 -0.00030 0.00205 0.00175
Li4 -0.00102 0.00036 0.00380
Li5 -0.00110 -0.00051 0.00099
Li6 -0.00018 -0.00028 0.00117
Li7 -0.00048 0.00112 -0.00005
Li8 0.00187 -0.00169 -0.00270
O1 0.02472 0.03406 0.02052
O2 -0.00175 0.00039 0.00037
O3 0.00051 0.00466 -0.00210
F1 0.00109 0.00356 0.00009
F2 -0.00395 -0.01094 0.00558
F3 0.00067 -0.00055 0.00103
F4 -0.00047 -0.00115 0.00131
F5 -0.00142 -0.00004 0.00008
F6 -0.00135 -0.00098 -0.00084
F7 0.00103 -0.00461 -0.00199
F8 -0.00049 0.00155 0.00075
F9 0.00021 -0.00056 0.00202
F10 -0.00268 -0.00118 0.00485
F11 0.00129 0.00382 -0.00092
F12 -0.00157 -0.00044 -0.00289
F13 -0.03419 0.04225 0.00615
F14 0.00353 0.00052 -0.00001
F15 0.00129 0.00046 -0.00093
F16 -0.00092 0.00069 -0.00097
F17 -0.00159 0.01073 0.00360
F18 -0.00021 0.00049 0.00055
F19 0.00049 0.00016 -0.00063
F20 -0.00005 0.00061 -0.00201
F21 -0.00066 -0.00057 0.00033
F22 0.00093 -0.00168 0.00010
F23 -0.00039 0.00031 0.00044
F24 0.00020 -0.00046 -0.00115
F25 -0.00113 0.00068 -0.00008
F26 0.00061 -0.00918 -0.00539
F27 0.00182 0.00075 -0.00307
F28 0.00040 -0.00051 0.00056
F29 -0.00035 0.00423 0.00003
F30 -0.00059 -0.00133 -0.00128
F31 0.00031 -0.00188 0.00398
F32 -0.00004 0.00036 0.00188
F33 0.00132 0.00375 -0.00172
F34 -0.00022 0.00109 -0.00075
F35 -0.00016 0.00311 0.00126
F36 0.05339 -0.17706 -0.09346
Na1 -0.00378 0.01039 -0.00360
Na2 0.00063 0.00264 0.00000
Na3 0.00162 0.00006 -0.00100
Na4 -0.00032 0.00172 0.00056
Na5 0.00159 -0.00450 0.00152
Na6 -0.00047 0.00433 0.00051
Na7 0.00125 -0.00245 -0.00154
Si1 -0.00028 -0.01421 0.00129
Si2 0.00297 0.00063 0.00469
Si3 0.00175 -0.00078 -0.00172
Si4 -0.02540 0.10012 0.04796
Si5 -0.01515 -0.00156 0.01327
Si6 -0.00393 -0.00069 -0.00226
K1 0.00002 -0.00184 -0.00066
K2 -0.00061 -0.00236 -0.00045
K3 -0.00147 0.00072 0.00058

F36 moved by 0.00222 -0.01484 0.00000; energy -51448.477220
Li1 0.00148 0.00298 0.00054
Li2 0.00144 -0.00024 -0.00113
Li3 -0.00002 0.00074 0.00368
Li4 -0.00057 0.00080 -0.00393
Li5 -0.00110 -0.00134 -0.00047
Li6 -0.00062 -0.00115 -0.00003
Li7 -0.00059 -0.00169 0.00013
Li8 0.00076 0.00102 0.00163
O1 -0.02205 -0.03203 -0.02052
O2 -0.00075 -0.00067 -0.00277
O3 0.00595 -0.00358 0.00132
F1 -0.00097 -0.00218 0.00003
F2 0.00362 0.01141 -0.00529
F3 -0.00004 -0.00093 -0.00124
F4 -0.00038 -0.00043 0.00054
F5 -0.00158 -0.00068 0.00198
F6 -0.00061 -0.00117 0.00077
F7 -0.00239 0.00514 0.00268
F8 -0.00067 0.00066 -0.00102
F9 0.00019 0.00022 -0.00006
F10 0.00022 -0.00046 -0.00506
F11 0.00049 -0.00522 0.00148
F12 0.00089 -0.00001 -0.00044
F13 0.03247 -0.04178 -0.00538
F14 -0.00212 -0.00051 0.00006
F15 0.00160 0.00005 -0.00250
F16 -0.00001 -0.00171 -0.00006
F17 -0.00038 -0.01120 -0.00314
F18 -0.00018 0.00070 -0.00222
F19 -0.00013 0.00110 0.00106
F20 0.00014 -0.00039 0.00158
F21 -0.00009 0.00087 -0.00028
F22 0.00087 -0.00165 0.00054
F23 -0.00034 -0.00023 -0.00149
F24 0.00056 0.00008 -0.00006
F25 0.00042 0.00030 -0.00324
F26 -0.00087 0.00824 0.00268
F27 -0.00080 -0.00074 0.00266
F28 -0.00080 0.00095 -0.00009
F29 0.00002 -0.00368 0.00172
F30 0.00030 -0.00105 0.00144
F31 0.00154 0.00133 -0.00444
F32 -0.00058 -0.00128 -0.00222
F33 -0.00140 -0.00525 0.00117
F34 0.00049 -0.00226 0.00127
F35 0.00147 -0.00287 -0.00005
F36 -0.05134 0.17083 0.08636
Na1 0.00294 -0.00963 0.00336
Na2 0.00001 -0.00446 -0.00092
Na3 0.00110 0.00047 0.00221
Na4 -0.00078 -0.00105 -0.00113
Na5 0.00008 0.00321 -0.00215
Na6 0.00258 -0.00405 -0.00144
Na7 0.00030 0.00384 0.00229
Si1 -0.00216 0.01434 -0.00255
Si2 -0.00426 0.00589 -0.00411
Si3 0.00121 0.00097 0.00677
Si4 0.02512 -0.09219 -0.04490
Si5 0.01088 0.00323 -0.01157
Si6 -0.00303 -0.00141 0.00675
K1 0.00079 0.00229 -0.00050
K2 -0.00060 0.00096 -0.00060
K3 0.00224 -0.00340 0.00027

F36 moved by -0.00009 -0.00710 0.01321; energy -51448.477683
Li1 0.00172 0.00362 -0.00084
Li2 0.00187 0.00011 -0.00191
Li3 -0.00038 -0.00071 -0.00115
Li4 -0.00101 0.00522 -0.00232
Li5 -0.00134 0.00015 -0.00140
Li6 -0.00078 0.00026 -0.00064
Li7 0.00100 0.00182 -0.00250
Li8 0.00143 -0.00142 -0.00113
O1 0.00162 0.00580 -0.01202
O2 -0.00246 0.00101 0.00069
O3 0.00330 -0.00085 -0.00194
F1 0.00003 0.00043 -0.00062
F2 -0.03592 0.00610 0.02199
F3 0.00037 -0.00016 0.00039
F4 -0.00093 -0.00199 0.00273
F5 -0.00173 -0.00103 0.00061
F6 -0.00140 -0.00208 -0.00021
F7 -0.00333 -0.00128 -0.00194
F8 -0.00051 0.00135 0.00107
F9 0.00007 0.00064 0.00171
F10 -0.00211 0.00354 -0.00047
F11 0.00108 -0.00384 -0.00120
F12 -0.00020 -0.00065 -0.00297
F13 0.01377 -0.01708 -0.01195
F14 0.00060 0.00017 -0.00110
F15 0.00134 0.00060 -0.00121
F16 -0.00003 -0.00081 -0.00123
F17 -0.00121 0.00226 -0.00157
F18 0.00012 0.00215 0.00015
F19 -0.00048 -0.00120 0.00248
F20 0.00059 -0.00172 0.00157
F21 -0.00091 0.00011 0.00143
F22 0.00128 -0.00239 0.00256
F23 -0.00079 0.00066 0.00110
F24 0.00041 -0.00093 0.00039
F25 -0.00053 0.00125 -0.00124
F26 0.00724 0.00709 0.04261
F27 -0.00148 -0.00237 -0.00189
F28 0.00013 0.00018 0.00241
F29 -0.00015 -0.00080 0.00069
F30 0.00101 -0.00277 -0.00019
F31 -0.00161 0.00099 0.01028
F32 0.00003 0.00133 0.00097
F33 0.00032 -0.00058 -0.00136
F34 0.00010 -0.00158 0.00050
F35 0.00045 -0.00002 0.00033
F36 0.02785 0.00585 -0.12787
Na1 0.00100 -0.00370 0.00636
Na2 -0.00155 -0.00247 0.00046
Na3 0.00163 -0.00098 -0.00044
Na4 0.00058 0.00120 -0.00128
Na5 0.00037 0.00100 -0.00036
Na6 0.00151 -0.00150 0.00309
Na7 0.00077 0.00026 0.00043
Si1 -0.00122 0.00179 0.00403
Si2 -0.00165 0.00615 0.00217
Si3 0.00205 -0.00298 0.00016
Si4 -0.00582 -0.00346 0.06795
Si5 -0.00168 0.00346 0.00824
Si6 -0.00361 -0.00277 -0.00651
K1 0.00041 0.00082 -0.00064
K2 -0.00062 -0.00037 -0.00083
K3 -0.00074 -0.00278 0.00342

F36 moved by 0.00009 0.00710 -0.01321; energy -51448.477697
Li1 0.00100 0.00170 0.00295
Li2 0.00133 -0.00095 -0.00012
Li3 0.00007 0.00346 0.00653
Li4 -0.00059 -0.00400 0.00225
Li5 -0.00085 -0.00201 0.00194
Li6 -0.00003 -0.00168 0.00178
Li7 -0.00205 -0.00236 0.00256
Li8 0.00122 0.00074 0.00001
O1 0.00023 -0.00489 0.01118
O2 -0.00002 -0.00131 -0.00312
O3 0.00309 0.00197 0.00112
F1 0.00011 0.00097 0.00075
F2 0.03441 -0.00534 -0.02113
F3 0.00027 -0.00133 -0.00060
F4 0.00009 0.00042 -0.00091
F5 -0.00125 0.00032 0.00148
F6 -0.00058 -0.00008 0.00013
F7 0.00204 0.00187 0.00269
F8 -0.00065 0.00084 -0.00137
F9 0.00033 -0.00100 0.00025
F10 -0.00033 -0.00511 0.00020
F11 0.00072 0.00249 0.00171
F12 -0.00051 0.00019 -0.00038
F13 -0.01401 0.01585 0.01274
F14 0.00076 -0.00014 0.00115
F15 0.00156 -0.00010 -0.00223
F16 -0.00092 -0.00022 0.00020
F17 -0.00077 -0.00238 0.00223
F18 -0.00053 -0.00099 -0.00183
F19 0.00083 0.00244 -0.00205
F20 -0.00051 0.00198 -0.00199
F21 0.00015 0.00019 -0.00137
F22 0.00054 -0.00095 -0.00188
F23 0.00005 -0.00056 -0.00213
F24 0.00034 0.00054 -0.00161
F25 -0.00018 -0.00028 -0.00206
F26 -0.00710 -0.00777 -0.04334
F27 0.00255 0.00244 0.00154
F28 -0.00054 0.00026 -0.00197
F29 -0.00018 0.00135 0.00106
F30 -0.00129 0.00036 0.00031
F31 0.00357 -0.00161 -0.01108
F32 -0.00064 -0.00224 -0.00132
F33 -0.00041 -0.00096 0.00085
F34 0.00017 0.00041 -0.00001
F35 0.00085 0.00028 0.00091
F36 -0.02696 -0.00830 0.12537
Na1 -0.00200 0.00501 -0.00726
Na2 0.00218 0.00062 -0.00135
Na3 0.00109 0.00149 0.00165
Na4 -0.00171 -0.00053 0.00071
Na5 0.00131 -0.00227 -0.00032
Na6 0.00010 0.00206 -0.00378
Na7 0.00077 0.00116 0.00036
Si1 -0.00121 -0.00179 -0.00528
Si2 0.00042 0.00040 -0.00150
Si3 0.00090 0.00320 0.00488
Si4 0.00714 0.00860 -0.07053
Si5 -0.00250 -0.00187 -0.00685
Si6 -0.00334 0.00075 0.01117
K1 0.00041 -0.00036 -0.00049
K2 -0.00059 -0.00104 -0.00024
K3 0.00159 0.00020 -0.00255

Na1 moved by 0.01500 0.00001 0.00001; energy -51448.477995
Li1 -0.00126 0.00213 0.00159
Li2 0.00297 -0.00021 -0.00125
Li3 -0.00060 0.00140 0.00275
Li4 -0.00136 0.00063 -0.00003
Li5 -0.00008 -0.00225 0.00686
Li6 0.00051 -0.00067 0.00039
Li7 -0.00029 -0.00029 0.00010
Li8 0.00104 -0.00106 -0.00062
O1 0.00386 0.00116 -0.00433
O2 -0.00343 0.00135 0.00013
O3 0.00333 0.00091 -0.00047
F1 0.00026 0.00114 0.00023
F2 0.00057 -0.00055 0.00111
F3 -0.00009 -0.00109 -0.00043
F4 0.00014 0.00008 0.00412
F5 -0.00639 -0.00118 0.00182
F6 -0.00141 -0.00121 -0.00029
F7 -0.00434 0.00060 -0.00179
F8 0.00043 0.00113 -0.00028
F9 -0.00245 -0.00145 -0.00020
F10 -0.00016 -0.00061 0.00098
F11 0.00123 -0.00062 0.00026
F12 -0.00102 0.00001 -0.00170
F13 0.00879 -0.00469 -0.00408
F14 -0.00057 -0.00029 -0.00071
F15 0.00076 -0.00006 -0.00201
F16 -0.00090 -0.00087 -0.00035
F17 -0.00033 0.00054 0.00000
F18 0.00142 0.00160 0.00017
F19 0.00103 0.00085 -0.00095
F20 0.01366 -0.01378 0.00802
F21 -0.00083 0.00030 -0.00009
F22 0.00114 -0.00242 0.00099
F23 0.00004 0.00065 -0.00068
F24 -0.00220 -0.00006 -0.00143
F25 -0.00105 0.00057 -0.00156
F26 0.00054 -0.00008 -0.00178
F27 0.02044 0.01639 0.00296
F28 0.00802 -0.00065 0.00316
F29 0.00020 0.00067 0.00105
F30 -0.00043 -0.00124 0.00023
F31 0.02070 -0.01469 -0.00471
F32 -0.00067 -0.00036 -0.00033
F33 -0.00109 -0.00232 -0.00181
F34 -0.00011 -0.00089 0.00036
F35 0.00118 0.00050 0.00076
F36 0.00461 -0.00268 -0.00024
Na1 -0.07440 0.02328 -0.00278
Na2 0.00099 -0.00119 0.00013
Na3 0.00139 0.00009 0.00059
Na4 0.00977 0.00059 -0.00209
Na5 0.00209 -0.00744 -0.00321
Na6 0.00305 -0.00332 0.00113
Na7 0.00020 0.00074 0.00039
Si1 -0.00232 -0.00113 -0.00057
Si2 0.00046 0.00354 0.00026
Si3 0.00487 0.00082 0.00411
Si4 -0.01096 0.00485 -0.00359
Si5 0.00980 0.00554 0.01221
Si6 -0.01253 -0.00613 -0.01024
K1 0.00075 0.00037 -0.00046
K2 0.00005 0.00042 -0.00068
K3 0.00091 0.00270 -0.00115

Na1 moved by -0.01500 -0.00001 -0.00001; energy -51448.478017
Li1 0.00396 0.00317 0.00054
Li2 0.00023 -0.00065 -0.00080
Li3 0.00027 0.00137 0.00264
Li4 -0.00025 0.00057 -0.00003
Li5 -0.00206 0.00043 -0.00638
Li6 -0.00131 -0.00074 0.00074
Li7 -0.00076 -0.00024 -0.00006
Li8 0.00159 0.00038 -0.00049
O1 -0.00170 0.00022 0.00366
O2 0.00096 -0.00163 -0.00253
O3 0.00308 0.00022 -0.00033
F1 -0.00013 0.00026 -0.00010
F2 -0.00139 0.00106 -0.00042
F3 0.00071 -0.00039 0.00023
F4 -0.00096 -0.00165 -0.00226
F5 0.00344 0.00045 0.00023
F6 -0.00057 -0.00095 0.00021
F7 0.00304 -0.00005 0.00242
F8 -0.00158 0.00107 -0.00001
F9 0.00287 0.00114 0.00221
F10 -0.00229 -0.00097 -0.00119
F11 0.00058 -0.00069 0.00025
F12 0.00032 -0.00047 -0.00165
F13 -0.00909 0.00373 0.00498
F14 0.00197 0.00031 0.00074
F15 0.00213 0.00056 -0.00141
F16 -0.00005 -0.00016 -0.00069
F17 -0.00165 -0.00069 0.00062
F18 -0.00181 -0.00043 -0.00184
F19 -0.00067 0.00039 0.00137
F20 -0.01369 0.01463 -0.00882
F21 0.00006 -0.00001 0.00015
F22 0.00068 -0.00092 -0.00033
F23 -0.00077 -0.00055 -0.00036
F24 0.00295 -0.00034 0.00025
F25 0.00035 0.00042 -0.00174
F26 -0.00070 -0.00087 -0.00049
F27 -0.01810 -0.01511 -0.00282
F28 -0.00835 0.00110 -0.00269
F29 -0.00053 -0.00010 0.00070
F30 0.00015 -0.00116 -0.00009
F31 -0.01796 0.01305 0.00355
F32 0.00006 -0.00054 0.00000
F33 0.00103 0.00082 0.00127
F34 0.00038 -0.00028 0.00015
F35 0.00012 -0.00022 0.00047
F36 -0.00510 0.00266 -0.00083
Na1 0.07147 -0.02385 0.00321
Na2 -0.00037 -0.00064 -0.00104
Na3 0.00134 0.00042 0.00061
Na4 -0.01079 0.00009 0.00147
Na5 -0.00036 0.00621 0.00257
Na6 -0.00139 0.00380 -0.00180
Na7 0.00134 0.00064 0.00036
Si1 -0.00011 0.00112 -0.00068
Si2 -0.00168 0.00299 0.00039
Si3 -0.00192 -0.00067 0.00087
Si4 0.01286 -0.00138 -0.00026
Si5 -0.01414 -0.00385 -0.01048
Si6 0.00545 0.00407 0.01482
K1 0.00007 0.00009 -0.00068
K2 -0.00127 -0.00183 -0.00038
K3 -0.00006 -0.00533 0.00205

Na1 moved by -0.00222 0.01484 0.00000; energy -51448.477865
Li1 0.00204 0.00687 -0.00387
Li2 0.00106 -0.00148 -0.00068
Li3 -0.00001 0.00230 0.00212
Li4 -0.00050 0.00058 -0.00113
Li5 -0.00246 -0.00510 -0.00459
Li6 -0.00038 -0.00093 -0.00048
Li7 -0.00070 -0.00003 -0.00113
Li8 0.00092 0.00251 -0.00049
O1 0.00127 0.00461 -0.00244
O2 0.00059 -0.00096 -0.00373
O3 0.00331 -0.00111 -0.00009
F1 -0.00012 -0.00147 -0.00030
F2 -0.00146 0.00179 0.00153
F3 0.00004 -0.00173 -0.00056
F4 0.00071 0.00280 -0.00091
F5 -0.00136 -0.00008 -0.00033
F6 -0.00074 -0.00113 0.00055
F7 -0.00080 0.00451 0.00070
F8 -0.00051 0.00102 -0.00219
F9 0.00010 -0.00049 0.00013
F10 -0.00120 -0.00053 -0.00135
F11 0.00101 -0.00177 0.00063
F12 -0.00055 -0.00072 -0.00079
F13 -0.00582 0.00739 0.00306
F14 0.00060 0.00058 -0.00082
F15 0.00161 0.00012 -0.00253
F16 -0.00061 -0.00139 -0.00030
F17 -0.00026 -0.00409 0.00181
F18 -0.00031 -0.00187 -0.00280
F19 -0.00008 0.00088 0.00291
F20 -0.01759 0.03243 -0.01564
F21 -0.00035 -0.00022 0.00066
F22 -0.00009 -0.00287 0.00198
F23 -0.00027 -0.00208 0.00003
F24 0.00159 0.00133 0.00063
F25 -0.00015 -0.00090 -0.00182
F26 0.00036 0.00009 0.00083
F27 0.01161 0.01330 0.00112
F28 -0.00071 0.00704 0.00384
F29 -0.00009 -0.00136 0.00015
F30 -0.00017 -0.00109 0.00063
F31 -0.01537 0.01630 0.00476
F32 -0.00039 -0.00164 -0.00093
F33 -0.00037 -0.00173 -0.00207
F34 0.00025 -0.00073 0.00011
F35 0.00127 -0.00330 -0.00054
F36 -0.00306 0.00992 -0.00005
Na1 0.03366 -0.08816 -0.00522
Na2 0.00006 -0.00147 -0.00089
Na3 0.00138 0.00145 0.00119
Na4 -0.00203 -0.00393 -0.00077
Na5 -0.00571 0.00782 0.00489
Na6 -0.00301 0.00317 -0.00242
Na7 0.00076 0.00113 0.00198
Si1 -0.00211 0.00785 -0.00056
Si2 -0.00073 0.00449 -0.00104
Si3 0.00080 0.00309 0.00470
Si4 0.00544 -0.01254 -0.00624
Si5 0.00267 -0.00436 0.00954
Si6 -0.00788 0.00094 0.02159
K1 0.00052 0.00065 0.00042
K2 0.00001 0.00170 -0.00055
K3 0.00419 0.00272 -0.00217

Na1 moved by 0.00222 -0.01484 0.00000; energy -51448.477862
Li1 0.00065 -0.00152 0.00593
Li2 0.00214 0.00064 -0.00135
Li3 -0.00031 0.00048 0.00326
Li4 -0.00110 0.00062 0.00107
Li5 0.00027 0.00322 0.00515
Li6 -0.00041 -0.00050 0.00162
Li7 -0.00035 -0.00050 0.00118
Li8 0.00173 -0.00320 -0.00064
O1 0.00085 -0.00323 0.00181
O2 -0.00308 0.00067 0.00133
O3 0.00306 0.00223 -0.00074
F1 0.00027 0.00287 0.00043
F2 0.00065 -0.00128 -0.00084
F3 0.00060 0.00024 0.00037
F4 -0.00154 -0.00439 0.00274
F5 -0.00160 -0.00061 0.00240
F6 -0.00124 -0.00103 -0.00063
F7 -0.00049 -0.00394 -0.00001
F8 -0.00065 0.00117 0.00190
F9 0.00030 0.00011 0.00183
F10 -0.00126 -0.00105 0.00114
F11 0.00080 0.00046 -0.00013
F12 -0.00015 0.00024 -0.00256
F13 0.00551 -0.00849 -0.00236
F14 0.00080 -0.00054 0.00087
F15 0.00128 0.00037 -0.00090
F16 -0.00033 0.00037 -0.00074
F17 -0.00172 0.00398 -0.00122
F18 -0.00009 0.00303 0.00116
F19 0.00045 0.00036 -0.00248
F20 0.01627 -0.03019 0.01375
F21 -0.00042 0.00051 -0.00059
F22 0.00188 -0.00047 -0.00130
F23 -0.00046 0.00218 -0.00105
F24 -0.00084 -0.00171 -0.00185
F25 -0.00058 0.00187 -0.00147
F26 -0.00052 -0.00105 -0.00310
F27 -0.01000 -0.01306 -0.00133
F28 0.00032 -0.00663 -0.00354
F29 -0.00024 0.00193 0.00158
F30 -0.00012 -0.00131 -0.00051
F31 0.01845 -0.01775 -0.00600
F32 -0.00022 0.00074 0.00060
F33 0.00029 0.00025 0.00153
F34 0.00002 -0.00043 0.00038
F35 0.00003 0.00355 0.00176
F36 0.00272 -0.01024 -0.00059
Na1 -0.03467 0.08750 0.00711
Na2 0.00056 -0.00034 -0.00003
Na3 0.00134 -0.00094 -0.00001
Na4 0.00089 0.00460 0.00023
Na5 0.00725 -0.00901 -0.00546
Na6 0.00475 -0.00265 0.00176
Na7 0.00079 0.00025 -0.00122
Si1 -0.00032 -0.00787 -0.00062
Si2 -0.00048 0.00206 0.00172
Si3 0.00216 -0.00287 0.00032
Si4 -0.00353 0.01608 0.00240
Si5 -0.00701 0.00586 -0.00795
Si6 0.00094 -0.00290 -0.01714
K1 0.00029 -0.00020 -0.00155
K2 -0.00121 -0.00312 -0.00052
K3 -0.00344 -0.00534 0.00309

Na1 moved by -0.00009 -0.00710 0.01321; energy -51448.477953
Li1 0.00108 -0.00317 0.00481
Li2 0.00086 0.00042 0.00026
Li3 -0.00006 0.00063 0.00464
Li4 -0.00104 -0.00099 0.00268
Li5 0.00469 -0.00242 0.00821
Li6 -0.00067 -0.00175 0.00202
Li7 -0.00050 -0.00179 0.00254
Li8 0.00140 -0.00096 -0.00151
O1 -0.00398 -0.00369 -0.00269
O2 0.00013 -0.00218 -0.00089
O3 0.00291 0.00179 -0.00080
F1 0.00020 0.00159 0.00052
F2 0.00196 0.00196 -0.00362
F3 0.00037 -0.00087 0.00038
F4 0.00229 -0.00360 -0.00157
F5 -0.00181 -0.00121 0.00287
F6 -0.00134 -0.00064 -0.00132
F7 -0.00167 -0.00155 0.00142
F8 -0.00023 -0.00073 -0.00278
F9 0.00042 -0.00058 0.00244
F10 -0.00081 -0.00184 -0.00334
F11 0.00086 0.00034 -0.00040
F12 -0.00012 0.00116 -0.00270
F13 -0.00598 0.00043 0.01353
F14 0.00001 -0.00107 -0.00002
F15 0.00103 -0.00065 -0.00179
F16 -0.00032 0.00014 -0.00102
F17 -0.00163 0.00226 0.00056
F18 0.00027 -0.00191 -0.00017
F19 0.00007 0.00253 -0.00375
F20 0.01435 -0.02485 0.01836
F21 -0.00025 0.00095 -0.00145
F22 0.00197 0.00040 -0.00108
F23 -0.00037 0.00147 -0.00144
F24 -0.00083 -0.00013 -0.00183
F25 -0.00033 0.00037 -0.00107
F26 -0.00111 0.00066 -0.00535
F27 -0.00066 -0.00327 0.00348
F28 0.00498 -0.00037 0.00957
F29 -0.00011 0.00004 0.00102
F30 0.00006 -0.00072 -0.00148
F31 0.00184 -0.00122 0.00478
F32 -0.00035 -0.00115 -0.00097
F33 -0.00040 -0.00183 0.00083
F34 0.00022 -0.00029 -0.00082
F35 0.00021 0.00180 0.00199
F36 0.00139 -0.00808 0.00506
Na1 -0.01272 0.03417 -0.07250
Na2 0.00096 -0.00133 0.00113
Na3 0.00132 0.00047 0.00165
Na4 -0.00211 0.00179 -0.00299
Na5 0.00170 -0.00002 -0.00541
Na6 0.00396 -0.00243 -0.00194
Na7 0.00072 0.00226 0.00172
Si1 -0.00057 -0.00362 -0.00156
Si2 -0.00059 0.00114 0.00380
Si3 0.00112 0.00211 0.00129
Si4 0.00139 0.00496 0.02776
Si5 0.00211 0.00826 -0.00567
Si6 -0.01311 0.01381 0.00586
K1 0.00062 0.00070 0.00058
K2 -0.00100 -0.00164 -0.00155
K3 -0.00289 -0.00596 -0.00028

Na1 moved by 0.00009 0.00710 -0.01321; energy -51448.477955
Li1 0.00160 0.00858 -0.00272
Li2 0.00235 -0.00127 -0.00229
Li3 -0.00026 0.00215 0.00076
Li4 -0.00055 0.00218 -0.00275
Li5 -0.00701 0.00059 -0.00777
Li6 -0.00011 0.00033 -0.00088
Li7 -0.00056 0.00125 -0.00249
Li8 0.00124 0.00029 0.00040
O1 0.00603 0.00500 0.00203
O2 -0.00262 0.00191 -0.00153
O3 0.00348 -0.00066 -0.00001
F1 -0.00006 -0.00018 -0.00039
F2 -0.00275 -0.00144 0.00428
F3 0.00027 -0.00062 -0.00059
F4 -0.00316 0.00208 0.00342
F5 -0.00116 0.00051 -0.00079
F6 -0.00063 -0.00152 0.00125
F7 0.00037 0.00211 -0.00070
F8 -0.00092 0.00294 0.00249
F9 -0.00002 0.00021 -0.00048
F10 -0.00164 0.00024 0.00312
F11 0.00094 -0.00163 0.00092
F12 -0.00058 -0.00163 -0.00065
F13 0.00533 -0.00122 -0.01214
F14 0.00138 0.00110 0.00008
F15 0.00187 0.00115 -0.00165
F16 -0.00062 -0.00116 -0.00002
F17 -0.00035 -0.00238 0.00006
F18 -0.00068 0.00307 -0.00151
F19 0.00031 -0.00131 0.00420
F20 -0.01550 0.02690 -0.01966
F21 -0.00051 -0.00066 0.00151
F22 -0.00018 -0.00376 0.00174
F23 -0.00036 -0.00139 0.00040
F24 0.00159 -0.00025 0.00060
F25 -0.00038 0.00060 -0.00222
F26 0.00095 -0.00161 0.00307
F27 0.00153 0.00313 -0.00387
F28 -0.00553 0.00049 -0.00968
F29 -0.00023 0.00054 0.00072
F30 -0.00035 -0.00168 0.00162
F31 -0.00015 0.00078 -0.00524
F32 -0.00026 0.00023 0.00063
F33 0.00033 0.00034 -0.00135
F34 0.00005 -0.00087 0.00132
F35 0.00109 -0.00152 -0.00076
F36 -0.00158 0.00724 -0.00501
Na1 0.01407 -0.03458 0.07188
Na2 -0.00033 -0.00049 -0.00205
Na3 0.00140 0.00005 -0.00045
Na4 0.00098 -0.00113 0.00247
Na5 0.00002 -0.00133 0.00474
Na6 -0.00226 0.00295 0.00123
Na7 0.00082 -0.00087 -0.00096
Si1 -0.00185 0.00357 0.00031
Si2 -0.00063 0.00539 -0.00316
Si3 0.00185 -0.00188 0.00376
Si4 0.00051 -0.00140 -0.03107
Si5 -0.00643 -0.00667 0.00715
Si6 0.00614 -0.01598 -0.00118
K1 0.00019 -0.00025 -0.00172
K2 -0.00021 0.00022 0.00049
K3 0.00367 0.00332 0.00114

Na2 moved by 0.01500 0.00001 0.00001; energy -51448.478189
Li1 0.00226 0.00280 0.00072
Li2 0.00112 -0.00063 -0.00106
Li3 0.00331 0.00029 -0.00347
Li4 0.00125 0.00429 -0.00070
Li5 -0.00061 -0.00115 0.00049
Li6 -0.00417 -0.00181 0.00097
Li7 0.00651 -0.00492 0.00303
Li8 0.00164 -0.00029 -0.00051
O1 0.00553 0.00385 -0.00307
O2 -0.00142 0.00046 -0.00094
O3 0.00474 0.00070 -0.00052
F1 -0.00029 0.00055 -0.00005
F2 -0.01090 -0.00143 0.00128
F3 0.00129 -0.00102 0.00021
F4 -0.00047 -0.00087 0.00092
F5 -0.00084 -0.00053 0.00182
F6 -0.00017 0.00120 0.00006
F7 0.00340 -0.00023 -0.00005
F8 -0.00092 0.00101 -0.00024
F9 0.00050 -0.00005 0.00130
F10 -0.00602 0.00034 0.00068
F11 0.00049 -0.00109 0.00001
F12 0.00400 -0.00307 -0.00521
F13 -0.00339 -0.00056 -0.00001
F14 0.00814 0.00597 0.00069
F15 0.00215 0.00060 -0.00192
F16 -0.00039 0.00048 -0.00002
F17 -0.00121 -0.00034 0.00022
F18 -0.00056 0.00027 -0.00095
F19 -0.00182 0.00035 0.00050
F20 -0.00041 0.00018 -0.00032
F21 0.01454 -0.00397 0.01531
F22 0.00180 -0.00237 0.00233
F23 -0.00212 0.00009 -0.00023
F24 0.00074 0.00049 -0.00096
F25 -0.00032 0.00063 -0.00110
F26 0.00615 0.00288 -0.00545
F27 0.00130 0.00042 -0.00183
F28 -0.00043 0.00021 0.00015
F29 -0.00040 0.00042 0.00079
F30 0.00367 -0.00306 -0.00083
F31 0.00091 -0.00039 -0.00062
F32 0.00114 0.00225 0.00250
F33 0.00197 0.00026 -0.00034
F34 0.00092 -0.00040 0.00009
F35 0.00053 0.00014 0.00062
F36 -0.00414 -0.00028 -0.00280
Na1 0.00033 0.00010 0.00076
Na2 -0.04853 0.00762 -0.02045
Na3 0.00394 0.00307 0.00446
Na4 -0.00109 0.00032 -0.00028
Na5 0.00141 -0.00050 -0.00042
Na6 -0.00066 0.00133 0.00114
Na7 0.00135 -0.00080 0.00008
Si1 -0.00075 0.00056 -0.00034
Si2 -0.00722 -0.00133 0.00210
Si3 -0.00044 -0.00212 0.00031
Si4 0.03099 -0.00250 0.00515
Si5 -0.01708 -0.00546 0.00535
Si6 -0.00257 -0.00066 0.00259
K1 0.00052 0.00062 -0.00058
K2 -0.00108 -0.00089 -0.00060
K3 0.00180 -0.00192 -0.00072

Na2 moved by -0.01500 -0.00001 -0.00001; energy -51448.478170
Li1 0.00045 0.00253 0.00140
Li2 0.00209 -0.00021 -0.00098
Li3 -0.00363 0.00249 0.00895
Li4 -0.00284 -0.00315 0.00065
Li5 -0.00159 -0.00070 0.00004
Li6 0.00338 0.00043 0.00013
Li7 -0.00753 0.00430 -0.00289
Li8 0.00101 -0.00039 -0.00060
O1 -0.00389 -0.00227 0.00229
O2 -0.00109 -0.00073 -0.00146
O3 0.00163 0.00041 -0.00030
F1 0.00043 0.00086 0.00018
F2 0.01000 0.00195 -0.00057
F3 -0.00066 -0.00047 -0.00041
F4 -0.00038 -0.00072 0.00092
F5 -0.00214 -0.00016 0.00023
F6 -0.00178 -0.00335 -0.00012
F7 -0.00473 0.00082 0.00077
F8 -0.00024 0.00118 -0.00004
F9 -0.00010 -0.00031 0.00066
F10 0.00355 -0.00196 -0.00091
F11 0.00131 -0.00020 0.00052
F12 -0.00476 0.00250 0.00183
F13 0.00309 -0.00051 0.00061
F14 -0.00682 -0.00583 -0.00068
F15 0.00075 -0.00010 -0.00151
F16 -0.00054 -0.00152 -0.00102
F17 -0.00077 0.00021 0.00040
F18 0.00016 0.00091 -0.00071
F19 0.00219 0.00091 -0.00009
F20 0.00051 0.00005 -0.00010
F21 -0.01494 0.00399 -0.01436
F22 -0.00002 -0.00097 -0.00167
F23 0.00139 0.00000 -0.00082
F24 0.00002 -0.00089 -0.00026
F25 -0.00041 0.00034 -0.00219
F26 -0.00771 -0.00410 0.00341
F27 -0.00029 -0.00039 0.00143
F28 0.00003 0.00022 0.00031
F29 0.00007 0.00014 0.00096
F30 -0.00400 0.00063 0.00097
F31 0.00095 -0.00020 0.00010
F32 -0.00179 -0.00315 -0.00283
F33 -0.00207 -0.00176 -0.00021
F34 -0.00065 -0.00077 0.00041
F35 0.00077 0.00013 0.00061
F36 0.00367 0.00025 0.00177
Na1 -0.00103 0.00041 -0.00055
Na2 0.05099 -0.00919 0.01840
Na3 -0.00124 -0.00254 -0.00322
Na4 -0.00002 0.00035 -0.00027
Na5 0.00026 -0.00078 -0.00024
Na6 0.00237 -0.00080 -0.00181
Na7 0.00021 0.00220 0.00068
Si1 -0.00166 -0.00058 -0.00091
Si2 0.00597 0.00799 -0.00146
Si3 0.00342 0.00231 0.00471
Si4 -0.02924 0.00619 -0.00900
Si5 0.01296 0.00688 -0.00362
Si6 -0.00438 -0.00139 0.00194
K1 0.00028 -0.00017 -0.00056
K2 -0.00013 -0.00053 -0.00047
K3 -0.00100 -0.00071 0.00159

Na2 moved by -0.00222 0.01484 0.00000; energy -51448.478035
Li1 0.00152 0.00245 0.00022
Li2 0.00140 0.00181 -0.00214
Li3 -0.00172 -0.00201 0.00438
Li4 0.00262 0.00109 -0.00059
Li5 -0.00148 -0.00029 -0.00076
Li6 -0.00070 0.00110 -0.00658
Li7 -0.00595 -0.00010 -0.00253
Li8 0.00112 -0.00051 0.00016
O1 0.00548 0.00662 0.00041
O2 0.00004 -0.00223 -0.00185
O3 -0.00059 -0.00410 -0.00379
F1 -0.00024 -0.00029 -0.00017
F2 0.00246 0.00359 -0.00055
F3 -0.00047 -0.00071 -0.00171
F4 -0.00082 -0.00248 0.00174
F5 -0.00223 -0.00151 0.00448
F6 0.00139 -0.00461 0.00089
F7 -0.00138 0.00607 0.00302
F8 -0.00074 0.00027 -0.00047
F9 0.00011 -0.00041 -0.00001
F10 -0.00004 0.00108 -0.00089
F11 0.00038 -0.00170 -0.00039
F12 -0.00509 0.01121 0.00636
F13 0.00129 0.00092 0.00112
F14 0.00719 0.01729 -0.00224
F15 0.00155 -0.00132 -0.00270
F16 0.00089 -0.00370 -0.00206
F17 -0.00141 -0.00015 -0.00071
F18 -0.00017 0.00050 -0.00123
F19 0.00048 0.00060 0.00124
F20 0.00010 -0.00009 0.00084
F21 -0.00665 0.00850 -0.00843
F22 -0.00016 -0.00046 0.00217
F23 -0.00001 0.00100 -0.00071
F24 0.00079 -0.00131 0.00114
F25 0.00034 0.00045 -0.00358
F26 0.00061 0.00573 -0.00273
F27 0.00104 -0.00048 0.00259
F28 -0.00024 -0.00021 0.00031
F29 -0.00055 -0.00203 0.00136
F30 -0.00144 -0.00757 0.00020
F31 0.00110 -0.00027 -0.00021
F32 0.00078 -0.00330 -0.00549
F33 0.00117 -0.00480 0.00121
F34 0.00041 -0.00487 0.00078
F35 0.00053 -0.00096 -0.00019
F36 0.00006 0.00354 -0.00006
Na1 -0.00073 -0.00033 -0.00078
Na2 0.01558 -0.06657 0.02184
Na3 0.00358 -0.00111 0.00344
Na4 -0.00040 0.00020 -0.00177
Na5 0.00141 0.00042 -0.00128
Na6 0.00224 -0.00081 0.00353
Na7 -0.00078 0.00376 0.00080
Si1 0.00206 0.00477 0.00177
Si2 -0.00313 0.02661 0.00565
Si3 0.00118 0.00464 0.00915
Si4 -0.00977 -0.01253 -0.00074
Si5 -0.00925 0.01561 -0.02717
Si6 -0.00392 0.00154 0.00262
K1 0.00076 0.00391 -0.00059
K2 -0.00071 0.00013 -0.00070
K3 -0.00102 -0.00150 0.00242

Na2 moved by 0.00222 -0.01484 0.00000; energy -51448.478067
Li1 0.00120 0.00289 0.00188
Li2 0.00181 -0.00267 0.00012
Li3 0.00143 0.00475 0.00098
Li4 -0.00426 0.00013 0.00053
Li5 -0.00072 -0.00156 0.00129
Li6 -0.00009 -0.00248 0.00779
Li7 0.00495 -0.00038 0.00261
Li8 0.00152 -0.00017 -0.00128
O1 -0.00365 -0.00489 -0.00126
O2 -0.00253 0.00196 -0.00056
O3 0.00700 0.00524 0.00302
F1 0.00038 0.00170 0.00030
F2 -0.00327 -0.00308 0.00122
F3 0.00110 -0.00077 0.00150
F4 -0.00002 0.00090 0.00009
F5 -0.00076 0.00081 -0.00240
F6 -0.00339 0.00248 -0.00096
F7 0.00007 -0.00545 -0.00229
F8 -0.00042 0.00193 0.00019
F9 0.00029 0.00004 0.00196
F10 -0.00241 -0.00264 0.00066
F11 0.00144 0.00039 0.00090
F12 0.00481 -0.01286 -0.01061
F13 -0.00158 -0.00196 -0.00054
F14 -0.00529 -0.01573 0.00171
F15 0.00135 0.00182 -0.00074
F16 -0.00184 0.00266 0.00104
F17 -0.00056 0.00000 0.00134
F18 -0.00023 0.00069 -0.00044
F19 -0.00012 0.00062 -0.00081
F20 -0.00001 0.00031 -0.00126
F21 0.00598 -0.00812 0.00864
F22 0.00196 -0.00290 -0.00149
F23 -0.00072 -0.00090 -0.00031
F24 -0.00004 0.00092 -0.00237
F25 -0.00106 0.00053 0.00028
F26 -0.00071 -0.00663 0.00041
F27 -0.00002 0.00051 -0.00299
F28 -0.00016 0.00065 0.00015
F29 0.00022 0.00260 0.00039
F30 0.00116 0.00511 -0.00005
F31 0.00076 -0.00031 -0.00033
F32 -0.00138 0.00243 0.00513
F33 -0.00124 0.00331 -0.00174
F34 -0.00015 0.00372 -0.00028
F35 0.00077 0.00124 0.00143
F36 -0.00054 -0.00356 -0.00104
Na1 0.00002 0.00083 0.00102
Na2 -0.01580 0.06397 -0.02081
Na3 -0.00085 0.00158 -0.00225
Na4 -0.00071 0.00047 0.00123
Na5 0.00026 -0.00171 0.00063
Na6 -0.00057 0.00137 -0.00422
Na7 0.00230 -0.00237 -0.00005
Si1 -0.00452 -0.00480 -0.00304
Si2 0.00198 -0.02028 -0.00518
Si3 0.00179 -0.00443 -0.00407
Si4 0.01173 0.01588 -0.00290
Si5 0.00488 -0.01393 0.02840
Si6 -0.00305 -0.00361 0.00193
K1 0.00007 -0.00345 -0.00056
K2 -0.00051 -0.00155 -0.00037
K3 0.00183 -0.00110 -0.00153

Na2 moved by -0.00009 -0.00710 0.01321; energy -51448.477942
Li1 0.00048 0.00187 0.00252
Li2 0.00166 -0.00176 -0.00058
Li3 -0.00535 0.00376 0.00461
Li4 -0.00328 -0.00072 -0.00133
Li5 -0.00069 -0.00187 0.00137
Li6 0.00009 -0.00836 0.00869
Li7 0.00482 -0.00232 -0.00154
Li8 0.00128 0.00033 0.00042
O1 -0.00511 -0.00219 0.00518
O2 -0.00070 -0.00094 -0.00172
O3 0.00359 0.00093 0.00181
F1 0.00027 0.00121 -0.00009
F2 -0.00028 -0.00146 0.00342
F3 0.00055 -0.00202 -0.00108
F4 0.00008 0.00046 -0.00001
F5 -0.00013 0.00304 -0.00206
F6 -0.00152 0.00086 0.00216
F7 -0.00223 0.00148 0.00175
F8 -0.00032 0.00140 0.00035
F9 0.00029 -0.00158 -0.00074
F10 -0.00235 -0.00196 0.00282
F11 0.00096 -0.00011 0.00115
F12 -0.00143 -0.00140 0.00412
F13 -0.00082 -0.00097 0.00039
F14 -0.00270 -0.01067 0.00621
F15 0.00107 -0.00047 -0.00137
F16 -0.00063 -0.00041 0.00035
F17 -0.00078 -0.00060 0.00030
F18 -0.00045 -0.00026 -0.00108
F19 0.00003 0.00157 -0.00003
F20 0.00009 0.00088 -0.00199
F21 0.01575 -0.00931 0.02805
F22 0.00354 -0.00040 -0.00433
F23 -0.00049 -0.00077 -0.00137
F24 -0.00006 0.00181 -0.00234
F25 -0.00011 -0.00023 -0.00267
F26 -0.00140 -0.00549 0.00585
F27 -0.00152 0.00223 -0.00333
F28 -0.00029 0.00042 -0.00037
F29 -0.00014 0.00142 0.00070
F30 -0.00059 0.00469 0.00479
F31 0.00034 -0.00081 -0.00258
F32 0.00035 -0.00471 -0.00168
F33 -0.00103 0.00276 -0.00097
F34 -0.00018 0.00190 0.00094
F35 0.00089 0.00043 0.00006
F36 -0.00245 -0.00163 0.00030
Na1 0.00029 0.00024 0.00193
Na2 -0.02120 0.04545 -0.06812
Na3 0.00373 0.00387 0.00067
Na4 -0.00072 -0.00032 0.00351
Na5 0.00017 -0.00199 0.00088
Na6 0.00188 0.00436 0.00202
Na7 0.00136 -0.00061 -0.00130
Si1 -0.00205 -0.00142 -0.00107
Si2 0.00283 -0.00153 -0.01166
Si3 0.00150 0.00551 0.00586
Si4 0.00866 0.01090 -0.01279
Si5 0.00867 -0.02988 0.01967
Si6 -0.00379 -0.00136 0.00435
K1 0.00012 -0.00188 -0.00152
K2 -0.00051 -0.00146 0.00178
K3 -0.00010 0.00020 0.00080

Na2 moved by 0.00009 0.00710 -0.01321; energy -51448.477940
Li1 0.00221 0.00346 -0.00042
Li2 0.00155 0.00091 -0.00146
Li3 0.00498 -0.00095 0.00076
Li4 0.00167 0.00193 0.00125
Li5 -0.00150 0.00002 -0.00085
Li6 -0.00084 0.00681 -0.00741
Li7 -0.00585 0.00181 0.00156
Li8 0.00136 -0.00101 -0.00153
O1 0.00706 0.00379 -0.00602
O2 -0.00180 0.00067 -0.00067
O3 0.00279 0.00017 -0.00262
F1 -0.00014 0.00019 0.00022
F2 -0.00051 0.00199 -0.00275
F3 0.00009 0.00053 0.00088
F4 -0.00092 -0.00203 0.00186
F5 -0.00287 -0.00377 0.00412
F6 -0.00046 -0.00302 -0.00221
F7 0.00093 -0.00071 -0.00185
F8 -0.00083 0.00081 -0.00063
F9 0.00011 0.00123 0.00271
F10 -0.00011 0.00039 -0.00304
F11 0.00084 -0.00120 -0.00064
F12 0.00069 0.00098 -0.00736
F13 0.00052 -0.00007 0.00018
F14 0.00434 0.01160 -0.00640
F15 0.00182 0.00098 -0.00206
F16 -0.00030 -0.00064 -0.00139
F17 -0.00119 0.00046 0.00031
F18 0.00005 0.00144 -0.00058
F19 0.00033 -0.00035 0.00047
F20 0.00001 -0.00065 0.00157
F21 -0.01499 0.00909 -0.02610
F22 -0.00169 -0.00292 0.00494
F23 -0.00023 0.00085 0.00035
F24 0.00081 -0.00219 0.00113
F25 -0.00061 0.00121 -0.00062
F26 0.00118 0.00456 -0.00816
F27 0.00256 -0.00223 0.00292
F28 -0.00011 0.00002 0.00084
F29 -0.00019 -0.00086 0.00105
F30 0.00029 -0.00712 -0.00456
F31 0.00153 0.00024 0.00206
F32 -0.00097 0.00380 0.00137
F33 0.00096 -0.00426 0.00041
F34 0.00045 -0.00306 -0.00043
F35 0.00041 -0.00016 0.00116
F36 0.00199 0.00162 -0.00141
Na1 -0.00100 0.00026 -0.00170
Na2 0.02044 -0.04865 0.06666
Na3 -0.00101 -0.00336 0.00050
Na4 -0.00039 0.00099 -0.00408
Na5 0.00151 0.00071 -0.00152
Na6 -0.00021 -0.00386 -0.00269
Na7 0.00019 0.00199 0.00205
Si1 -0.00037 0.00142 -0.00016
Si2 -0.00402 0.00815 0.01221
Si3 0.00147 -0.00532 -0.00086
Si4 -0.00669 -0.00751 0.00921
Si5 -0.01319 0.03206 -0.01831
Si6 -0.00317 -0.00073 0.00017
K1 0.00069 0.00233 0.00038
K2 -0.00070 0.00006 -0.00282
K3 0.00092 -0.00281 0.00010

Na3 moved by 0.01500 0.00001 0.00001; energy -51448.478279
Li1 0.00284 -0.00014 0.00169
Li2 0.00281 -0.00092 -0.00096
Li3 0.00805 0.00071 0.00255
Li4 -0.00025 0.00019 -0.00021
Li5 -0.00207 -0.00132 0.00008
Li6 0.00096 0.00151 0.00032
Li7 -0.00394 -0.00163 -0.00027
Li8 0.00562 0.00059 0.00716
O1 -0.00346 -0.00029 0.00107
O2 -0.00742 0.00058 -0.00124
O3 0.00219 0.00017 -0.00099
F1 0.00094 0.00082 0.00014
F2 0.00093 0.00231 0.00155
F3 0.00078 0.00081 -0.00058
F4 -0.00114 -0.00125 0.00080
F5 -0.00136 -0.00029 0.00041
F6 -0.00075 -0.00133 -0.00023
F7 -0.00129 0.00015 0.00002
F8 -0.00085 -0.00144 0.00014
F9 -0.00135 0.00173 0.00220
F10 -0.00162 0.00159 0.00400
F11 0.00102 -0.00056 0.00026
F12 -0.00049 -0.00057 -0.00190
F13 0.00009 -0.00057 0.00237
F14 -0.00095 0.00048 -0.00350
F15 -0.00143 0.00443 -0.00137
F16 -0.00065 -0.00049 -0.00036
F17 -0.00085 0.00004 -0.00081
F18 0.00405 0.00182 0.00365
F19 0.00053 0.00189 0.00057
F20 0.00048 0.00079 -0.00046
F21 0.00818 0.00633 0.00186
F22 -0.00236 -0.00194 0.00056
F23 0.01000 -0.00390 0.00318
F24 0.00045 -0.00040 -0.00037
F25 -0.00457 -0.00010 -0.00046
F26 -0.00228 0.00094 -0.00070
F27 0.00001 -0.00017 -0.00025
F28 0.00134 -0.00132 -0.00005
F29 -0.00003 -0.00018 0.00108
F30 -0.00075 -0.00157 -0.00025
F31 -0.00016 -0.00134 -0.00099
F32 -0.00767 0.00052 0.00061
F33 -0.00078 -0.00074 -0.00048
F34 -0.00030 -0.00050 0.00004
F35 0.00039 0.00002 -0.00065
F36 -0.00059 0.00020 -0.00012
Na1 -0.00033 0.00027 0.00008
Na2 0.00292 0.00170 0.00364
Na3 -0.03795 -0.00816 -0.01341
Na4 -0.00011 0.00030 -0.00033
Na5 0.00021 -0.00061 -0.00026
Na6 0.00166 0.00030 -0.00022
Na7 0.00353 0.00198 -0.00015
Si1 -0.00150 0.00038 0.00057
Si2 0.00043 0.00375 0.00090
Si3 0.01921 -0.00969 -0.00268
Si4 0.00661 -0.00342 -0.01116
Si5 0.00188 0.00138 0.00303
Si6 0.00175 0.00863 0.00324
K1 -0.00091 -0.00078 0.00014
K2 0.00072 0.00024 -0.00193
K3 -0.00053 -0.00181 -0.00054

Na3 moved by -0.01500 -0.00001 -0.00001; energy -51448.478244
Li1 -0.00014 0.00547 0.00042
Li2 0.00039 0.00009 -0.00108
Li3 -0.00834 0.00199 0.00285
Li4 -0.00135 0.00100 0.00014
Li5 -0.00013 -0.00053 0.00044
Li6 -0.00173 -0.00293 0.00081
Li7 0.00286 0.00114 0.00034
Li8 -0.00300 -0.00127 -0.00818
O1 0.00556 0.00166 -0.00170
O2 0.00496 -0.00091 -0.00118
O3 0.00421 0.00095 0.00018
F1 -0.00080 0.00058 -0.00001
F2 -0.00170 -0.00177 -0.00088
F3 -0.00046 -0.00216 0.00065
F4 0.00031 -0.00033 0.00104
F5 -0.00164 -0.00041 0.00166
F6 -0.00123 -0.00084 0.00014
F7 -0.00002 0.00042 0.00067
F8 -0.00028 0.00364 -0.00042
F9 0.00174 -0.00209 -0.00025
F10 -0.00058 -0.00317 -0.00443
F11 0.00079 -0.00075 0.00026
F12 -0.00022 0.00010 -0.00145
F13 -0.00037 -0.00048 -0.00178
F14 0.00233 -0.00045 0.00355
F15 0.00429 -0.00397 -0.00206
F16 -0.00029 -0.00054 -0.00068
F17 -0.00112 -0.00018 0.00143
F18 -0.00427 -0.00032 -0.00507
F19 -0.00016 -0.00065 -0.00013
F20 -0.00038 -0.00056 0.00004
F21 -0.00901 -0.00639 -0.00189
F22 0.00417 -0.00138 0.00010
F23 -0.00983 0.00336 -0.00372
F24 0.00030 0.00000 -0.00084
F25 0.00384 0.00107 -0.00286
F26 0.00212 -0.00188 -0.00156
F27 0.00101 0.00019 -0.00015
F28 -0.00174 0.00177 0.00051
F29 -0.00030 0.00075 0.00067
F30 0.00045 -0.00083 0.00039
F31 0.00204 0.00077 0.00047
F32 0.00711 -0.00148 -0.00099
F33 0.00070 -0.00076 -0.00006
F34 0.00057 -0.00067 0.00047
F35 0.00092 0.00025 0.00188
F36 0.00012 -0.00022 -0.00096
Na1 -0.00038 0.00023 0.00014
Na2 -0.00227 -0.00356 -0.00460
Na3 0.03967 0.00924 0.01374
Na4 -0.00100 0.00038 -0.00023
Na5 0.00146 -0.00068 -0.00039
Na6 0.00002 0.00024 -0.00046
Na7 -0.00199 -0.00057 0.00089
Si1 -0.00094 -0.00039 -0.00181
Si2 -0.00164 0.00280 -0.00025
Si3 -0.01625 0.01006 0.00788
Si4 -0.00470 0.00686 0.00740
Si5 -0.00616 0.00018 -0.00140
Si6 -0.00878 -0.01070 0.00132
K1 0.00173 0.00123 -0.00128
K2 -0.00192 -0.00166 0.00088
K3 0.00135 -0.00080 0.00142

Na3 moved by -0.00222 0.01484 0.00000; energy -51448.478218
Li1 -0.00044 0.00575 -0.00030
Li2 0.00131 0.00223 -0.00133
Li3 -0.00338 -0.00065 0.00345
Li4 -0.00118 0.00214 0.00063
Li5 -0.00153 0.00244 -0.00006
Li6 0.00205 0.00346 0.00001
Li7 -0.00213 0.00752 0.00453
Li8 0.00091 -0.00641 -0.00198
O1 0.00230 0.00202 -0.00082
O2 -0.00203 -0.00066 -0.00176
O3 0.00283 0.00000 -0.00071
F1 0.00019 0.00099 0.00095
F2 0.00169 0.00088 -0.00262
F3 0.00044 0.00300 -0.00019
F4 -0.00149 -0.00365 0.00073
F5 -0.00181 -0.00060 0.00190
F6 -0.00150 -0.00325 -0.00104
F7 -0.00054 0.00044 0.00011
F8 -0.00350 -0.00283 -0.00003
F9 0.00076 -0.00110 -0.00118
F10 -0.00108 0.00316 -0.00049
F11 0.00096 -0.00132 0.00002
F12 -0.00052 -0.00100 -0.00276
F13 -0.00013 0.00018 -0.00040
F14 0.00191 0.00142 0.00189
F15 0.00692 -0.00197 -0.00349
F16 -0.00025 -0.00110 -0.00072
F17 -0.00123 0.00105 -0.00065
F18 0.00250 0.00732 0.00335
F19 0.00148 -0.00276 -0.00008
F20 0.00034 -0.00205 0.00068
F21 0.00405 0.01726 0.00310
F22 0.00073 -0.00256 0.00121
F23 -0.00497 0.00959 -0.00268
F24 0.00018 -0.00334 -0.00033
F25 0.00108 0.00234 -0.00267
F26 0.00025 0.00028 -0.00249
F27 0.00067 -0.00021 -0.00003
F28 0.00015 -0.00286 -0.00088
F29 -0.00037 -0.00051 0.00221
F30 -0.00041 -0.00299 -0.00096
F31 0.00003 -0.00188 -0.00220
F32 0.00204 0.00376 0.00095
F33 0.00022 -0.00046 0.00037
F34 0.00005 -0.00250 0.00110
F35 0.00047 0.00079 0.00222
F36 0.00042 -0.00016 -0.00205
Na1 -0.00052 0.00142 0.00099
Na2 0.00271 -0.00222 0.00252
Na3 -0.00152 -0.04509 -0.00943
Na4 -0.00033 0.00177 -0.00010
Na5 0.00095 -0.00048 -0.00160
Na6 0.00090 0.00024 0.00102
Na7 0.00142 -0.00002 -0.00133
Si1 -0.00073 -0.00044 -0.00203
Si2 -0.00006 0.00758 0.00200
Si3 -0.00917 -0.00364 0.00829
Si4 -0.00258 -0.00206 0.00259
Si5 -0.00359 -0.00008 -0.00091
Si6 0.00444 0.01134 0.00679
K1 -0.00049 0.00327 -0.00392
K2 -0.00031 -0.00164 -0.00191
K3 0.00033 -0.00104 0.00257

Na3 moved by 0.00222 -0.01484 0.00000; energy -51448.478209
Li1 0.00318 -0.00041 0.00242
Li2 0.00188 -0.00307 -0.00071
Li3 0.00307 0.00345 0.00195
Li4 -0.00041 -0.00094 -0.00070
Li5 -0.00067 -0.00429 0.00059
Li6 -0.00286 -0.00489 0.00111
Li7 0.00106 -0.00816 -0.00456
Li8 0.00168 0.00573 0.00081
O1 -0.00018 -0.00066 0.00015
O2 -0.00046 0.00041 -0.00066
O3 0.00357 0.00112 -0.00009
F1 -0.00006 0.00041 -0.00081
F2 -0.00252 -0.00039 0.00333
F3 0.00009 -0.00443 0.00005
F4 0.00063 0.00207 0.00110
F5 -0.00117 -0.00010 0.00015
F6 -0.00046 0.00109 0.00097
F7 -0.00075 0.00013 0.00057
F8 0.00228 0.00501 -0.00026
F9 -0.00036 0.00076 0.00314
F10 -0.00136 -0.00478 0.00024
F11 0.00084 0.00001 0.00051
F12 -0.00018 0.00052 -0.00058
F13 -0.00016 -0.00123 0.00097
F14 -0.00052 -0.00137 -0.00186
F15 -0.00396 0.00250 0.00003
F16 -0.00069 0.00007 -0.00031
F17 -0.00075 -0.00119 0.00128
F18 -0.00254 -0.00575 -0.00469
F19 -0.00114 0.00401 0.00052
F20 -0.00026 0.00228 -0.00112
F21 -0.00560 -0.01848 -0.00348
F22 0.00109 -0.00079 -0.00054
F23 0.00485 -0.00986 0.00197
F24 0.00058 0.00295 -0.00089
F25 -0.00180 -0.00135 -0.00062
F26 -0.00041 -0.00125 0.00021
F27 0.00036 0.00023 -0.00039
F28 -0.00057 0.00329 0.00133
F29 0.00004 0.00108 -0.00046
F30 0.00011 0.00059 0.00110
F31 0.00184 0.00132 0.00167
F32 -0.00266 -0.00462 -0.00128
F33 -0.00030 -0.00103 -0.00091
F34 0.00022 0.00133 -0.00059
F35 0.00083 -0.00052 -0.00099
F36 -0.00089 0.00013 0.00096
Na1 -0.00018 -0.00091 -0.00075
Na2 -0.00207 0.00043 -0.00342
Na3 0.00418 0.04712 0.01038
Na4 -0.00079 -0.00109 -0.00045
Na5 0.00073 -0.00081 0.00096
Na6 0.00078 0.00029 -0.00170
Na7 0.00013 0.00139 0.00209
Si1 -0.00169 0.00044 0.00076
Si2 -0.00117 -0.00102 -0.00137
Si3 0.01208 0.00369 -0.00318
Si4 0.00450 0.00561 -0.00623
Si5 -0.00071 0.00161 0.00259
Si6 -0.01130 -0.01344 -0.00214
K1 0.00129 -0.00280 0.00274
K2 -0.00090 0.00024 0.00085
K3 0.00049 -0.00158 -0.00169

Na3 moved by -0.00009 -0.00710 0.01321; energy -51448.478371
Li1 0.00277 -0.00033 0.00127
Li2 0.00170 -0.00130 -0.00146
Li3 0.00104 0.00264 -0.00099
Li4 -0.00073 0.00070 -0.00063
Li5 -0.00099 -0.00223 -0.00009
Li6 -0.00125 -0.00261 -0.00046
Li7 -0.00003 -0.00022 -0.00318
Li8 0.00808 0.00251 0.00447
O1 0.00180 0.00019 -0.00222
O2 -0.00135 -0.00090 0.00103
O3 0.00260 0.00058 -0.00171
F1 -0.00045 0.00112 -0.00221
F2 -0.00032 -0.00239 -0.00034
F3 0.00290 -0.00481 0.00530
F4 0.00009 0.00029 0.00163
F5 -0.00099 0.00065 -0.00135
F6 -0.00097 -0.00056 0.00025
F7 -0.00073 -0.00081 -0.00132
F8 0.00194 0.00397 0.00344
F9 0.00080 -0.00217 0.00135
F10 0.00130 -0.00466 -0.00050
F11 0.00106 -0.00059 -0.00078
F12 -0.00041 -0.00092 -0.00170
F13 -0.00001 -0.00079 -0.00202
F14 -0.00347 0.00047 -0.00560
F15 -0.00166 -0.00007 0.00253
F16 -0.00037 -0.00035 -0.00140
F17 -0.00145 -0.00045 -0.00171
F18 0.00015 -0.00246 0.00391
F19 -0.00023 0.00198 0.00146
F20 -0.00019 0.00187 -0.00117
F21 -0.00201 -0.00624 0.00457
F22 0.00065 -0.00048 0.00091
F23 0.00361 -0.00549 0.00775
F24 0.00052 0.00103 -0.00034
F25 0.00017 -0.00082 -0.00125
F26 0.00127 -0.00277 0.00022
F27 0.00016 0.00044 -0.00170
F28 -0.00025 0.00019 0.00139
F29 -0.00018 0.00205 -0.00106
F30 -0.00010 -0.00087 0.00046
F31 0.00073 -0.00090 -0.00029
F32 -0.00026 -0.00126 0.00318
F33 -0.00075 0.00071 -0.00162
F34 0.00005 0.00048 -0.00019
F35 0.00053 0.00029 -0.00169
F36 0.00015 -0.00128 -0.00161
Na1 -0.00028 0.00022 0.00103
Na2 0.00235 0.00255 -0.00043
Na3 -0.00658 0.01248 -0.02132
Na4 -0.00072 0.00014 0.00034
Na5 0.00074 -0.00217 0.00199
Na6 0.00091 0.00127 0.00041
Na7 -0.00072 -0.00086 0.00071
Si1 -0.00032 -0.00131 0.00545
Si2 -0.00029 0.00255 0.00111
Si3 -0.00193 0.00831 -0.00746
Si4 -0.00421 0.00937 0.00476
Si5 0.00112 -0.00049 0.00881
Si6 -0.00479 0.00019 -0.00580
K1 0.00133 -0.00378 0.00157
K2 -0.00189 -0.00196 0.00209
K3 0.00022 0.00013 0.00226

Na3 moved by 0.00009 0.00710 -0.01321; energy -51448.478360
Li1 -0.00004 0.00566 0.00082
Li2 0.00150 0.00045 -0.00057
Li3 -0.00138 0.00015 0.00639
Li4 -0.00087 0.00051 0.00057
Li5 -0.00120 0.00037 0.00061
Li6 0.00046 0.00120 0.00158
Li7 -0.00103 -0.00026 0.00325
Li8 -0.00534 -0.00314 -0.00559
O1 0.00033 0.00119 0.00156
O2 -0.00114 0.00064 -0.00344
O3 0.00378 0.00053 0.00090
F1 0.00057 0.00027 0.00232
F2 -0.00048 0.00293 0.00101
F3 -0.00243 0.00340 -0.00534
F4 -0.00094 -0.00186 0.00021
F5 -0.00200 -0.00135 0.00343
F6 -0.00100 -0.00161 -0.00033
F7 -0.00056 0.00140 0.00203
F8 -0.00312 -0.00179 -0.00378
F9 -0.00040 0.00183 0.00063
F10 -0.00358 0.00308 0.00008
F11 0.00074 -0.00073 0.00128
F12 -0.00029 0.00044 -0.00165
F13 -0.00029 -0.00024 0.00260
F14 0.00494 -0.00043 0.00571
F15 0.00455 0.00060 -0.00599
F16 -0.00057 -0.00069 0.00036
F17 -0.00053 0.00029 0.00232
F18 -0.00056 0.00364 -0.00564
F19 0.00060 -0.00075 -0.00103
F20 0.00027 -0.00163 0.00075
F21 0.00125 0.00655 -0.00456
F22 0.00116 -0.00287 -0.00023
F23 -0.00378 0.00523 -0.00855
F24 0.00023 -0.00141 -0.00087
F25 -0.00090 0.00179 -0.00202
F26 -0.00143 0.00182 -0.00251
F27 0.00087 -0.00041 0.00130
F28 -0.00016 0.00027 -0.00093
F29 -0.00016 -0.00150 0.00281
F30 -0.00019 -0.00153 -0.00033
F31 0.00114 0.00033 -0.00022
F32 -0.00038 0.00037 -0.00351
F33 0.00069 -0.00221 0.00108
F34 0.00022 -0.00165 0.00068
F35 0.00076 -0.00002 0.00292
F36 -0.00063 0.00127 0.00052
Na1 -0.00042 0.00028 -0.00081
Na2 -0.00172 -0.00439 -0.00045
Na3 0.00863 -0.01178 0.02241
Na4 -0.00039 0.00052 -0.00091
Na5 0.00095 0.00088 -0.00264
Na6 0.00076 -0.00074 -0.00110
Na7 0.00228 0.00225 0.00006
Si1 -0.00208 0.00133 -0.00667
Si2 -0.00093 0.00401 -0.00043
Si3 0.00495 -0.00818 0.01245
Si4 0.00616 -0.00594 -0.00842
Si5 -0.00550 0.00202 -0.00722
Si6 -0.00219 -0.00237 0.01041
K1 -0.00054 0.00428 -0.00272
K2 0.00065 0.00056 -0.00315
K3 0.00059 -0.00273 -0.00138

Na4 moved by 0.01500 0.00001 0.00001; energy -51448.478251
Li1 0.00362 0.00229 0.00104
Li2 -0.00356 -0.00140 -0.00265
Li3 0.00003 0.00111 0.00276
Li4 -0.00043 0.00030 0.00044
Li5 0.00482 -0.00027 -0.00357
Li6 -0.00351 0.00008 0.00023
Li7 -0.00006 0.00009 -0.00044
Li8 0.00128 0.00030 -0.00061
O1 0.00066 0.00011 0.00180
O2 0.00384 -0.00287 -0.00200
O3 0.00352 0.00051 -0.00021
F1 -0.00048 0.00021 -0.00017
F2 -0.00112 0.00011 0.00036
F3 -0.00016 0.00060 0.00026
F4 -0.00053 -0.00318 -0.00293
F5 0.00569 0.00153 -0.00004
F6 -0.00071 -0.00106 0.00077
F7 0.00315 0.00001 -0.00004
F8 -0.00144 0.00010 -0.00113
F9 0.00594 -0.00137 0.00294
F10 -0.00163 -0.00093 -0.00020
F11 0.00066 -0.00071 0.00017
F12 0.00013 -0.00020 -0.00174
F13 -0.00199 -0.00015 -0.00063
F14 0.00149 0.00037 -0.00044
F15 0.00186 0.00122 -0.00055
F16 -0.00022 -0.00029 -0.00047
F17 -0.00136 -0.00071 0.00074
F18 -0.00131 -0.00125 -0.00176
F19 -0.00133 0.00066 0.00065
F20 -0.00629 -0.00172 0.00025
F21 -0.00013 -0.00048 0.00048
F22 0.00120 0.00015 -0.00076
F23 -0.00083 -0.00028 -0.00041
F24 0.01340 0.00506 -0.01642
F25 0.00127 0.00136 -0.00157
F26 -0.00027 -0.00071 -0.00087
F27 0.01024 -0.00224 0.00081
F28 -0.00568 0.00133 0.00005
F29 -0.00043 0.00032 0.00066
F30 0.00069 -0.00114 -0.00008
F31 0.00645 0.00175 -0.00406
F32 0.00038 -0.00041 0.00005
F33 0.00165 0.00010 0.00059
F34 0.00067 -0.00032 0.00034
F35 0.00033 0.00013 0.00062
F36 -0.00135 0.00006 0.00078
Na1 0.00988 0.00030 -0.00151
Na2 -0.00022 -0.00084 -0.00061
Na3 0.00181 0.00056 0.00057
Na4 -0.03955 -0.00564 0.03056
Na5 0.00312 0.00111 0.00133
Na6 -0.00101 0.00287 -0.00205
Na7 0.00066 0.00068 0.00047
Si1 -0.00042 0.00058 -0.00073
Si2 -0.00218 0.00286 -0.00013
Si3 -0.00423 -0.00505 -0.00318
Si4 0.00409 0.00145 -0.00259
Si5 -0.01556 -0.00278 -0.00910
Si6 0.00473 0.00977 0.01392
K1 0.00069 0.00020 -0.00059
K2 -0.00179 -0.00160 -0.00064
K3 0.00181 -0.00252 0.00134

Na4 moved by -0.01500 -0.00001 -0.00001; energy -51448.478262
Li1 -0.00090 0.00307 0.00105
Li2 0.00676 0.00059 0.00070
Li3 -0.00034 0.00166 0.00263
Li4 -0.00117 0.00090 -0.00051
Li5 -0.00699 -0.00155 0.00399
Li6 0.00272 -0.00154 0.00094
Li7 -0.00100 -0.00063 0.00048
Li8 0.00136 -0.00098 -0.00050
O1 0.00141 0.00125 -0.00245
O2 -0.00638 0.00258 -0.00041
O3 0.00287 0.00061 -0.00060
F1 0.00062 0.00120 0.00030
F2 0.00032 0.00042 0.00032
F3 0.00080 -0.00210 -0.00047
F4 -0.00044 0.00159 0.00472
F5 -0.00868 -0.00218 0.00217
F6 -0.00126 -0.00110 -0.00085
F7 -0.00446 0.00062 0.00061
F8 0.00027 0.00211 0.00086
F9 -0.00550 0.00078 -0.00103
F10 -0.00083 -0.00066 -0.00003
F11 0.00114 -0.00059 0.00035
F12 -0.00084 -0.00028 -0.00160
F13 0.00169 -0.00089 0.00118
F14 -0.00008 -0.00033 0.00052
F15 0.00104 -0.00071 -0.00289
F16 -0.00072 -0.00074 -0.00057
F17 -0.00062 0.00057 -0.00013
F18 0.00090 0.00244 0.00009
F19 0.00169 0.00057 -0.00020
F20 0.00635 0.00189 -0.00065
F21 -0.00063 0.00078 -0.00042
F22 0.00058 -0.00349 0.00143
F23 0.00009 0.00037 -0.00061
F24 -0.01253 -0.00522 0.01455
F25 -0.00200 -0.00039 -0.00172
F26 0.00011 -0.00025 -0.00142
F27 -0.00968 0.00261 -0.00083
F28 0.00524 -0.00086 0.00044
F29 0.00010 0.00024 0.00109
F30 -0.00099 -0.00125 0.00021
F31 -0.00517 -0.00286 0.00350
F32 -0.00099 -0.00050 -0.00038
F33 -0.00174 -0.00160 -0.00113
F34 -0.00041 -0.00085 0.00015
F35 0.00096 0.00013 0.00060
F36 0.00087 -0.00008 -0.00188
Na1 -0.01067 0.00019 0.00181
Na2 0.00085 -0.00098 -0.00032
Na3 0.00091 -0.00005 0.00062
Na4 0.03955 0.00651 -0.03064
Na5 -0.00145 -0.00236 -0.00195
Na6 0.00272 -0.00232 0.00136
Na7 0.00089 0.00071 0.00029
Si1 -0.00201 -0.00059 -0.00051
Si2 0.00097 0.00368 0.00078
Si3 0.00719 0.00529 0.00825
Si4 -0.00214 0.00202 -0.00107
Si5 0.01141 0.00426 0.01062
Si6 -0.01163 -0.01196 -0.00949
K1 0.00011 0.00025 -0.00056
K2 0.00058 0.00017 -0.00042
K3 -0.00101 -0.00011 -0.00045

Na4 moved by -0.00222 0.01484 0.00000; energy -51448.478228
Li1 -0.00017 0.00345 0.00004
Li2 0.00156 -0.00446 0.00399
Li3 -0.00047 0.00336 0.00214
Li4 -0.00089 0.00025 -0.00077
Li5 -0.00034 -0.00381 -0.00005
Li6 0.00045 0.00126 -0.00556
Li7 -0.00038 -0.00015 -0.00083
Li8 0.00180 0.00180 -0.00075
O1 0.00154 0.00276 -0.00228
O2 -0.00448 -0.00227 -0.00646
O3 0.00304 -0.00048 0.00011
F1 -0.00072 -0.00077 -0.00037
F2 -0.00032 0.00054 0.00086
F3 0.00202 -0.00449 -0.00063
F4 -0.00019 0.00484 -0.00010
F5 0.00063 0.00583 -0.00059
F6 -0.00077 -0.00107 0.00073
F7 -0.00191 0.00956 -0.00350
F8 -0.00142 0.00174 -0.00148
F9 -0.00499 0.00690 -0.00211
F10 -0.00101 -0.00110 -0.00065
F11 0.00086 -0.00108 0.00043
F12 -0.00053 -0.00124 -0.00019
F13 -0.00020 0.00068 -0.00023
F14 0.00067 0.00154 -0.00202
F15 0.00295 -0.00032 -0.00499
F16 -0.00034 -0.00143 -0.00061
F17 -0.00101 -0.00187 0.00128
F18 -0.00137 -0.00099 -0.00143
F19 0.00026 0.00105 0.00105
F20 -0.00061 0.00141 0.00034
F21 -0.00086 -0.00080 0.00111
F22 0.00328 -0.00538 0.00333
F23 -0.00006 -0.00160 -0.00044
F24 0.00367 0.00810 -0.00787
F25 -0.00180 -0.00356 -0.00150
F26 0.00028 -0.00049 -0.00052
F27 -0.00445 0.00688 -0.00047
F28 -0.00091 0.00184 -0.00099
F29 -0.00026 -0.00024 0.00038
F30 -0.00040 -0.00077 0.00137
F31 0.00245 0.00545 -0.00293
F32 -0.00032 -0.00300 -0.00154
F33 0.00088 -0.00218 -0.00313
F34 0.00031 -0.00012 -0.00033
F35 0.00106 -0.00138 0.00016
F36 -0.00065 0.00127 0.00093
Na1 -0.00160 -0.00398 -0.00028
Na2 0.00038 -0.00106 -0.00126
Na3 0.00125 0.00164 0.00115
Na4 -0.00073 -0.04407 -0.00255
Na5 0.00257 0.00007 0.00106
Na6 0.00376 0.00469 -0.00534
Na7 0.00062 0.00097 0.00220
Si1 -0.00068 0.00373 -0.00047
Si2 -0.00068 0.00423 -0.00154
Si3 0.00067 0.01637 0.01398
Si4 0.00013 -0.00046 -0.00225
Si5 -0.00432 -0.00941 0.02133
Si6 0.00462 -0.00369 0.01193
K1 0.00058 0.00042 0.00083
K2 -0.00137 0.00506 0.00029
K3 -0.00118 0.00035 -0.00173

Na4 moved by 0.00222 -0.01484 0.00000; energy -51448.478209
Li1 0.00286 0.00186 0.00207
Li2 0.00163 0.00369 -0.00597
Li3 0.00015 -0.00058 0.00324
Li4 -0.00071 0.00094 0.00071
Li5 -0.00190 0.00196 0.00059
Li6 -0.00122 -0.00270 0.00663
Li7 -0.00067 -0.00039 0.00087
Li8 0.00083 -0.00248 -0.00036
O1 0.00055 -0.00139 0.00165
O2 0.00204 0.00198 0.00411
O3 0.00336 0.00160 -0.00093
F1 0.00086 0.00217 0.00049
F2 -0.00049 -0.00002 -0.00017
F3 -0.00139 0.00299 0.00043
F4 -0.00069 -0.00647 0.00191
F5 -0.00350 -0.00621 0.00301
F6 -0.00121 -0.00109 -0.00082
F7 0.00060 -0.00891 0.00419
F8 0.00026 0.00044 0.00120
F9 0.00602 -0.00865 0.00391
F10 -0.00145 -0.00048 0.00043
F11 0.00095 -0.00023 0.00008
F12 -0.00017 0.00076 -0.00317
F13 -0.00008 -0.00173 0.00082
F14 0.00073 -0.00149 0.00209
F15 -0.00007 0.00082 0.00158
F16 -0.00060 0.00039 -0.00044
F17 -0.00096 0.00173 -0.00066
F18 0.00097 0.00216 -0.00024
F19 0.00010 0.00020 -0.00062
F20 0.00071 -0.00115 -0.00077
F21 0.00009 0.00110 -0.00104
F22 -0.00144 0.00201 -0.00262
F23 -0.00066 0.00169 -0.00058
F24 -0.00292 -0.00863 0.00670
F25 0.00108 0.00455 -0.00179
F26 -0.00044 -0.00046 -0.00175
F27 0.00515 -0.00665 0.00037
F28 0.00050 -0.00141 0.00145
F29 -0.00007 0.00081 0.00136
F30 0.00011 -0.00162 -0.00124
F31 -0.00089 -0.00627 0.00238
F32 -0.00029 0.00210 0.00122
F33 -0.00095 0.00070 0.00259
F34 -0.00004 -0.00105 0.00082
F35 0.00024 0.00165 0.00106
F36 0.00017 -0.00130 -0.00201
Na1 0.00093 0.00449 0.00050
Na2 0.00025 -0.00076 0.00032
Na3 0.00147 -0.00112 0.00004
Na4 -0.00045 0.04606 0.00140
Na5 -0.00089 -0.00137 -0.00170
Na6 -0.00213 -0.00419 0.00472
Na7 0.00092 0.00042 -0.00145
Si1 -0.00175 -0.00375 -0.00075
Si2 -0.00053 0.00231 0.00222
Si3 0.00234 -0.01629 -0.00903
Si4 0.00180 0.00395 -0.00147
Si5 0.00003 0.01080 -0.01972
Si6 -0.01162 0.00176 -0.00738
K1 0.00023 0.00003 -0.00197
K2 0.00015 -0.00643 -0.00132
K3 0.00201 -0.00296 0.00263

Na4 moved by -0.00009 -0.00710 0.01321; energy -51448.477880
Li1 0.00242 0.00160 0.00058
Li2 0.00108 0.00611 0.00927
Li3 0.00030 0.00003 0.00392
Li4 -0.00042 -0.00023 0.00197
Li5 -0.00572 -0.00048 0.00060
Li6 -0.00030 -0.00702 0.00742
Li7 -0.00102 -0.00155 0.00201
Li8 0.00119 -0.00109 -0.00126
O1 0.00449 -0.00020 -0.00362
O2 -0.00049 -0.00441 0.00099
O3 0.00313 0.00137 -0.00176
F1 0.00000 0.00074 0.00011
F2 -0.00020 0.00088 -0.00106
F3 -0.00025 0.00040 0.00067
F4 -0.00515 -0.00757 0.00115
F5 -0.00262 -0.00386 0.00555
F6 -0.00135 -0.00066 -0.00254
F7 -0.00011 -0.01010 0.01868
F8 -0.00142 -0.00065 -0.00119
F9 0.00224 -0.00316 0.00655
F10 -0.00065 -0.00093 -0.00155
F11 0.00101 -0.00061 -0.00061
F12 -0.00035 0.00274 -0.00419
F13 -0.00033 -0.00075 -0.00028
F14 -0.00026 -0.00223 -0.00284
F15 0.00133 -0.00117 -0.00045
F16 -0.00039 -0.00010 -0.00140
F17 -0.00107 0.00087 0.00009
F18 -0.00009 0.00060 0.00026
F19 0.00043 0.00148 -0.00106
F20 0.00149 0.00011 0.00242
F21 0.00007 0.00222 -0.00192
F22 -0.00160 0.00247 -0.00077
F23 -0.00065 0.00113 -0.00049
F24 -0.01484 -0.01241 0.03116
F25 0.00003 0.00145 -0.00051
F26 -0.00039 0.00080 -0.00313
F27 0.00137 -0.00245 0.00468
F28 -0.00006 -0.00162 0.00217
F29 -0.00013 0.00000 0.00064
F30 0.00012 -0.00091 -0.00311
F31 0.00045 -0.00318 0.00719
F32 -0.00009 -0.00056 -0.00032
F33 0.00041 -0.00267 -0.00096
F34 0.00018 -0.00081 -0.00175
F35 0.00047 0.00047 0.00108
F36 0.00102 0.00026 -0.00186
Na1 -0.00209 0.00160 -0.00269
Na2 0.00031 -0.00218 0.00301
Na3 0.00134 -0.00027 0.00104
Na4 0.02879 0.02449 -0.08793
Na5 0.00133 0.00042 -0.00172
Na6 -0.00201 -0.00684 0.00178
Na7 0.00055 0.00184 0.00154
Si1 -0.00112 -0.00085 0.00021
Si2 -0.00083 0.00073 0.00728
Si3 -0.00020 -0.00117 -0.00510
Si4 -0.00106 0.00015 0.00317
Si5 -0.00990 0.02190 0.01661
Si6 -0.00021 0.00999 -0.00634
K1 0.00046 0.00129 0.00062
K2 -0.00043 -0.00202 -0.00270
K3 0.00166 -0.00326 0.00085

Na4 moved by 0.00009 0.00710 -0.01321; energy -51448.477888
Li1 0.00027 0.00372 0.00154
Li2 0.00215 -0.00706 -0.01142
Li3 -0.00062 0.00275 0.00147
Li4 -0.00119 0.00142 -0.00204
Li5 0.00353 -0.00138 -0.00006
Li6 -0.00047 0.00569 -0.00640
Li7 -0.00003 0.00101 -0.00196
Li8 0.00145 0.00041 0.00014
O1 -0.00238 0.00154 0.00298
O2 -0.00202 0.00413 -0.00342
O3 0.00327 -0.00024 0.00096
F1 0.00014 0.00066 0.00003
F2 -0.00060 -0.00036 0.00174
F3 0.00089 -0.00190 -0.00088
F4 0.00427 0.00604 0.00056
F5 -0.00039 0.00313 -0.00345
F6 -0.00064 -0.00149 0.00245
F7 -0.00135 0.01024 -0.01587
F8 0.00026 0.00286 0.00090
F9 -0.00180 0.00269 -0.00464
F10 -0.00180 -0.00066 0.00133
F11 0.00080 -0.00069 0.00113
F12 -0.00036 -0.00320 0.00083
F13 0.00004 -0.00030 0.00087
F14 0.00166 0.00224 0.00290
F15 0.00156 0.00167 -0.00299
F16 -0.00056 -0.00092 0.00037
F17 -0.00090 -0.00101 0.00053
F18 -0.00031 0.00056 -0.00194
F19 -0.00006 -0.00024 0.00149
F20 -0.00139 0.00014 -0.00286
F21 -0.00084 -0.00193 0.00199
F22 0.00344 -0.00585 0.00144
F23 -0.00008 -0.00104 -0.00055
F24 0.01722 0.01283 -0.03495
F25 -0.00075 -0.00049 -0.00278
F26 0.00023 -0.00176 0.00086
F27 -0.00031 0.00246 -0.00505
F28 -0.00034 0.00206 -0.00173
F29 -0.00020 0.00057 0.00111
F30 -0.00041 -0.00148 0.00326
F31 0.00136 0.00256 -0.00775
F32 -0.00053 -0.00035 -0.00002
F33 -0.00049 0.00118 0.00043
F34 0.00009 -0.00035 0.00225
F35 0.00083 -0.00019 0.00015
F36 -0.00148 -0.00029 0.00077
Na1 0.00140 -0.00109 0.00289
Na2 0.00031 0.00037 -0.00392
Na3 0.00139 0.00079 0.00016
Na4 -0.03138 -0.02417 0.08804
Na5 0.00033 -0.00172 0.00106
Na6 0.00364 0.00727 -0.00245
Na7 0.00100 -0.00046 -0.00078
Si1 -0.00132 0.00082 -0.00146
Si2 -0.00037 0.00577 -0.00664
Si3 0.00317 0.00144 0.01018
Si4 0.00298 0.00335 -0.00686
Si5 0.00552 -0.02010 -0.01493
Si6 -0.00671 -0.01207 0.01099
K1 0.00035 -0.00084 -0.00176
K2 -0.00078 0.00059 0.00165
K3 -0.00083 0.00064 0.00002

Na5 moved by 0.01500 0.00001 0.00001; energy -51448.478236
Li1 0.00173 0.00277 -0.00226
Li2 0.00202 -0.00024 -0.00077
Li3 0.00027 0.00147 0.00259
Li4 -0.00082 0.00057 -0.00001
Li5 -0.00222 -0.00124 -0.00019
Li6 0.00020 -0.00076 0.00128
Li7 -0.00098 -0.00035 0.00007
Li8 0.00077 0.00105 -0.00162
O1 -0.00289 0.00107 -0.00084
O2 -0.00179 -0.00016 -0.00129
O3 0.00133 -0.00158 -0.00200
F1 0.00980 -0.00564 0.00074
F2 0.00025 0.00117 -0.00021
F3 0.00005 -0.00051 -0.00027
F4 -0.00075 -0.00079 0.00096
F5 0.01308 0.00259 0.00444
F6 -0.00111 -0.00091 0.00000
F7 -0.00325 -0.00231 0.00085
F8 -0.00033 0.00112 -0.00033
F9 0.00000 -0.00064 0.00072
F10 -0.00112 -0.00062 -0.00093
F11 0.00210 -0.00074 0.00092
F12 -0.00077 -0.00069 -0.00159
F13 0.00258 -0.00555 0.00261
F14 -0.00175 -0.00158 0.00301
F15 0.00117 0.00019 -0.00147
F16 -0.00153 0.00013 -0.00004
F17 0.00083 -0.00065 -0.00015
F18 -0.00015 0.00055 -0.00078
F19 0.00037 0.00076 0.00073
F20 0.00666 -0.00359 -0.00963
F21 -0.00023 0.00009 -0.00021
F22 -0.00041 -0.00174 0.00052
F23 0.00011 -0.00039 0.00036
F24 0.00061 -0.00066 -0.00162
F25 -0.00109 0.00008 -0.00131
F26 -0.00025 -0.00025 -0.00135
F27 -0.00790 0.00086 -0.00214
F28 -0.00022 0.00056 0.00055
F29 0.00470 -0.00036 0.00339
F30 -0.00047 -0.00137 -0.00030
F31 0.00051 -0.00016 -0.00014
F32 -0.00069 -0.00056 -0.00013
F33 -0.00496 0.00045 0.00085
F34 -0.00054 -0.00051 0.00008
F35 0.00462 -0.00311 -0.00121
F36 -0.00076 0.00067 -0.00071
Na1 0.00084 -0.00613 -0.00236
Na2 0.00089 -0.00025 -0.00086
Na3 0.00074 0.00027 0.00048
Na4 0.00174 0.00241 0.00142
Na5 -0.04263 0.01118 0.00556
Na6 0.00138 0.00085 -0.00035
Na7 0.00218 0.00073 0.00234
Si1 -0.01314 0.01210 0.00260
Si2 0.00229 0.00346 0.00079
Si3 0.00287 0.00054 0.00250
Si4 0.00285 -0.00211 0.00184
Si5 0.02086 0.00569 -0.00409
Si6 -0.00289 -0.00123 0.00206
K1 0.00031 -0.00166 -0.00378
K2 0.00484 -0.00247 0.00034
K3 0.00000 -0.00178 0.00034

Na5 moved by -0.01500 -0.00001 -0.00001; energy -51448.478199
Li1 0.00094 0.00255 0.00436
Li2 0.00118 -0.00060 -0.00127
Li3 -0.00060 0.00130 0.00279
Li4 -0.00079 0.00062 -0.00006
Li5 0.00003 -0.00059 0.00074
Li6 -0.00099 -0.00067 -0.00015
Li7 -0.00007 -0.00018 -0.00002
Li8 0.00186 -0.00174 0.00051
O1 0.00504 0.00034 0.00016
O2 -0.00070 -0.00012 -0.00111
O3 0.00509 0.00272 0.00119
F1 -0.00961 0.00719 -0.00060
F2 -0.00106 -0.00067 0.00091
F3 0.00059 -0.00098 0.00007
F4 -0.00009 -0.00079 0.00089
F5 -0.01830 -0.00398 -0.00238
F6 -0.00087 -0.00126 -0.00008
F7 0.00195 0.00291 -0.00017
F8 -0.00082 0.00109 0.00005
F9 0.00040 0.00029 0.00125
F10 -0.00132 -0.00096 0.00072
F11 -0.00030 -0.00055 -0.00039
F12 0.00007 0.00022 -0.00176
F13 -0.00291 0.00441 -0.00195
F14 0.00315 0.00164 -0.00300
F15 0.00172 0.00031 -0.00197
F16 0.00059 -0.00117 -0.00101
F17 -0.00279 0.00052 0.00077
F18 -0.00024 0.00063 -0.00089
F19 0.00000 0.00047 -0.00030
F20 -0.00671 0.00381 0.00919
F21 -0.00054 0.00020 0.00027
F22 0.00222 -0.00160 0.00016
F23 -0.00084 0.00048 -0.00140
F24 0.00013 0.00027 0.00041
F25 0.00038 0.00090 -0.00199
F26 0.00010 -0.00070 -0.00093
F27 0.00885 -0.00080 0.00171
F28 -0.00018 -0.00013 -0.00009
F29 -0.00499 0.00105 -0.00153
F30 0.00018 -0.00103 0.00044
F31 0.00137 -0.00042 -0.00037
F32 0.00008 -0.00035 -0.00021
F33 0.00488 -0.00194 -0.00143
F34 0.00081 -0.00066 0.00042
F35 -0.00311 0.00360 0.00237
F36 0.00031 -0.00070 -0.00038
Na1 -0.00161 0.00659 0.00257
Na2 -0.00026 -0.00158 -0.00006
Na3 0.00199 0.00024 0.00072
Na4 -0.00284 -0.00176 -0.00200
Na5 0.04677 -0.01209 -0.00624
Na6 0.00029 -0.00033 -0.00034
Na7 -0.00065 0.00066 -0.00156
Si1 0.01056 -0.01223 -0.00384
Si2 -0.00352 0.00310 -0.00014
Si3 0.00010 -0.00033 0.00253
Si4 -0.00104 0.00559 -0.00558
Si5 -0.02521 -0.00425 0.00580
Si6 -0.00409 -0.00083 0.00246
K1 0.00054 0.00212 0.00265
K2 -0.00608 0.00111 -0.00142
K3 0.00082 -0.00082 0.00055

Na5 moved by -0.00222 0.01484 0.00000; energy -51448.477845
Li1 0.00102 -0.00030 0.00112
Li2 0.00166 -0.00009 -0.00001
Li3 -0.00006 0.00140 0.00137
Li4 -0.00088 0.00204 0.00106
Li5 -0.00089 -0.00031 0.00302
Li6 -0.00021 -0.00109 0.00077
Li7 -0.00014 0.00048 -0.00034
Li8 0.00228 0.00212 -0.00348
O1 0.00482 0.00140 0.00141
O2 -0.00124 -0.00068 -0.00147
O3 0.00008 -0.00279 -0.00294
F1 -0.01077 0.02450 0.00106
F2 -0.00118 -0.00297 0.00243
F3 0.00098 -0.00180 0.00068
F4 -0.00022 -0.00113 0.00014
F5 0.00091 0.00424 0.00151
F6 -0.00118 -0.00193 -0.00087
F7 -0.00093 -0.00019 0.00043
F8 -0.00076 0.00108 -0.00152
F9 -0.00009 -0.00188 0.00014
F10 -0.00091 -0.00049 0.00372
F11 0.00092 -0.00435 -0.00316
F12 -0.00085 -0.00243 -0.00170
F13 -0.00281 0.01572 -0.00491
F14 0.00012 0.00138 0.00084
F15 0.00162 0.00011 -0.00197
F16 0.00042 -0.00166 -0.00173
F17 -0.00185 -0.00510 0.00132
F18 -0.00034 -0.00072 -0.00048
F19 0.00045 0.00055 -0.00100
F20 -0.00439 0.01160 0.01368
F21 -0.00052 0.00003 0.00081
F22 0.00107 -0.00081 0.00085
F23 -0.00100 0.00033 0.00207
F24 -0.00038 -0.00016 -0.00202
F25 -0.00118 -0.00086 -0.00052
F26 0.00060 -0.00169 0.00010
F27 0.00292 0.00095 0.00020
F28 0.00076 -0.00111 -0.00111
F29 -0.00117 0.00521 0.00032
F30 -0.00015 -0.00206 -0.00103
F31 0.00121 -0.00149 -0.00121
F32 -0.00013 -0.00021 0.00082
F33 -0.00028 0.00272 0.00025
F34 -0.00012 -0.00038 -0.00084
F35 -0.00214 0.00057 0.00108
F36 0.00175 -0.00369 -0.00060
Na1 -0.00722 0.00855 0.00510
Na2 0.00037 0.00008 -0.00133
Na3 0.00149 0.00042 -0.00101
Na4 0.00082 0.00101 0.00121
Na5 0.01879 -0.09206 -0.02202
Na6 0.00101 0.00268 -0.00026
Na7 0.00105 -0.00174 0.00041
Si1 0.01324 0.02842 0.01246
Si2 0.00097 0.00680 0.00420
Si3 0.00137 0.00253 0.00143
Si4 -0.00776 0.01217 -0.01429
Si5 -0.00277 -0.00444 -0.00107
Si6 -0.00413 0.00173 0.00486
K1 -0.00160 -0.00091 0.00319
K2 -0.00247 -0.00182 -0.00177
K3 -0.00013 0.00261 0.00063

Na5 moved by 0.00222 -0.01484 0.00000; energy -51448.477875
Li1 0.00167 0.00561 0.00102
Li2 0.00154 -0.00075 -0.00203
Li3 -0.00025 0.00137 0.00402
Li4 -0.00072 -0.00084 -0.00112
Li5 -0.00131 -0.00151 -0.00249
Li6 -0.00058 -0.00033 0.00038
Li7 -0.00091 -0.00102 0.00039
Li8 0.00038 -0.00279 0.00235
O1 -0.00274 -0.00005 -0.00207
O2 -0.00125 0.00040 -0.00093
O3 0.00630 0.00392 0.00212
F1 0.01012 -0.02067 -0.00062
F2 0.00037 0.00348 -0.00175
F3 -0.00034 0.00031 -0.00088
F4 -0.00063 -0.00046 0.00170
F5 -0.00383 -0.00489 0.00059
F6 -0.00079 -0.00023 0.00079
F7 -0.00036 0.00073 0.00026
F8 -0.00040 0.00112 0.00125
F9 0.00049 0.00153 0.00183
F10 -0.00155 -0.00110 -0.00396
F11 0.00089 0.00304 0.00366
F12 0.00014 0.00196 -0.00166
F13 0.00316 -0.01840 0.00658
F14 0.00127 -0.00136 -0.00077
F15 0.00127 0.00039 -0.00146
F16 -0.00136 0.00063 0.00069
F17 -0.00014 0.00494 -0.00070
F18 -0.00006 0.00189 -0.00118
F19 -0.00009 0.00068 0.00141
F20 0.00459 -0.01136 -0.01460
F21 -0.00024 0.00027 -0.00076
F22 0.00074 -0.00253 -0.00019
F23 0.00026 -0.00022 -0.00309
F24 0.00113 -0.00024 0.00080
F25 0.00046 0.00184 -0.00277
F26 -0.00077 0.00073 -0.00238
F27 -0.00193 -0.00096 -0.00060
F28 -0.00117 0.00154 0.00158
F29 0.00090 -0.00448 0.00154
F30 -0.00014 -0.00034 0.00116
F31 0.00065 0.00090 0.00070
F32 -0.00049 -0.00069 -0.00115
F33 0.00020 -0.00421 -0.00078
F34 0.00039 -0.00078 0.00133
F35 0.00353 -0.00007 0.00013
F36 -0.00223 0.00366 -0.00051
Na1 0.00665 -0.00814 -0.00497
Na2 0.00026 -0.00190 0.00041
Na3 0.00123 0.00009 0.00220
Na4 -0.00194 -0.00032 -0.00177
Na5 -0.01764 0.08932 0.02023
Na6 0.00067 -0.00214 -0.00043
Na7 0.00049 0.00313 0.00034
Si1 -0.01544 -0.02805 -0.01348
Si2 -0.00219 -0.00027 -0.00354
Si3 0.00160 -0.00234 0.00358
Si4 0.00971 -0.00873 0.01065
Si5 -0.00146 0.00607 0.00266
Si6 -0.00282 -0.00379 -0.00035
K1 0.00241 0.00134 -0.00433
K2 0.00124 0.00039 0.00070
K3 0.00094 -0.00522 0.00026

Na5 moved by -0.00009 -0.00710 0.01321; energy -51448.478148
Li1 -0.00189 0.00288 0.00635
Li2 0.00178 0.00032 -0.00032
Li3 -0.00056 0.00049 0.00487
Li4 -0.00095 0.00024 0.00082
Li5 -0.00099 0.00136 0.00296
Li6 0.00002 -0.00058 0.00197
Li7 -0.00061 -0.00098 0.00193
Li8 0.00045 -0.00350 0.00072
O1 -0.00210 0.00140 -0.00069
O2 -0.00136 -0.00015 -0.00208
O3 0.00373 0.00080 0.00214
F1 0.00470 -0.00818 0.00385
F2 0.00024 0.00326 -0.00155
F3 -0.00024 0.00017 -0.00079
F4 -0.00049 -0.00169 0.00058
F5 -0.00449 -0.00294 0.00500
F6 -0.00108 -0.00123 -0.00045
F7 -0.00035 0.00077 0.00179
F8 -0.00099 0.00047 -0.00221
F9 0.00019 0.00023 0.00120
F10 -0.00205 0.00042 -0.00362
F11 0.00132 -0.00071 0.00194
F12 -0.00019 0.00076 -0.00186
F13 0.00344 -0.01668 0.00980
F14 0.00374 0.00052 0.00042
F15 0.00172 0.00037 -0.00262
F16 -0.00076 -0.00036 0.00034
F17 -0.00110 0.00261 0.00096
F18 0.00000 0.00146 -0.00157
F19 0.00055 0.00045 -0.00210
F20 -0.00646 0.00681 0.02643
F21 -0.00054 0.00092 -0.00196
F22 0.00163 -0.00155 -0.00099
F23 0.00079 0.00212 -0.00397
F24 -0.00069 -0.00149 -0.00184
F25 0.00024 0.00156 -0.00238
F26 -0.00082 0.00111 -0.00282
F27 0.00108 -0.00084 0.00257
F28 0.00060 -0.00101 -0.00032
F29 0.00141 -0.00438 0.00933
F30 -0.00005 -0.00117 -0.00029
F31 0.00116 -0.00019 0.00032
F32 -0.00034 -0.00035 -0.00135
F33 0.00010 -0.00213 0.00099
F34 0.00010 -0.00152 0.00034
F35 0.00057 0.00187 0.00658
F36 -0.00201 0.00320 0.00028
Na1 0.00031 0.00100 -0.00493
Na2 0.00016 -0.00230 0.00072
Na3 0.00140 -0.00095 0.00308
Na4 0.00006 0.00131 -0.00172
Na5 0.00014 0.02478 -0.04802
Na6 0.00079 -0.00096 -0.00106
Na7 0.00264 0.00194 0.00291
Si1 -0.00442 -0.00298 -0.01949
Si2 -0.00096 0.00326 -0.00021
Si3 0.00151 -0.00148 0.00491
Si4 0.00919 -0.01026 0.00776
Si5 -0.00472 0.00245 -0.00630
Si6 -0.00408 -0.00015 0.00451
K1 -0.00164 0.00374 0.00132
K2 0.00049 -0.00108 -0.00163
K3 0.00056 -0.00318 -0.00049

Na5 moved by 0.00009 0.00710 -0.01321; energy -51448.478151
Li1 0.00465 0.00240 -0.00429
Li2 0.00142 -0.00116 -0.00172
Li3 0.00026 0.00228 0.00052
Li4 -0.00064 0.00095 -0.00089
Li5 -0.00120 -0.00321 -0.00242
Li6 -0.00082 -0.00086 -0.00083
Li7 -0.00044 0.00044 -0.00189
Li8 0.00221 0.00284 -0.00181
O1 0.00418 -0.00004 0.00007
O2 -0.00114 -0.00013 -0.00032
O3 0.00268 0.00034 -0.00294
F1 -0.00461 0.00979 -0.00360
F2 -0.00105 -0.00273 0.00225
F3 0.00088 -0.00167 0.00058
F4 -0.00036 0.00010 0.00126
F5 0.00157 0.00226 -0.00292
F6 -0.00089 -0.00093 0.00038
F7 -0.00095 -0.00022 -0.00108
F8 -0.00017 0.00172 0.00192
F9 0.00021 -0.00059 0.00076
F10 -0.00043 -0.00198 0.00340
F11 0.00048 -0.00058 -0.00140
F12 -0.00051 -0.00123 -0.00148
F13 -0.00314 0.01412 -0.00848
F14 -0.00228 -0.00049 -0.00033
F15 0.00118 0.00013 -0.00081
F16 -0.00019 -0.00066 -0.00136
F17 -0.00086 -0.00273 -0.00036
F18 -0.00040 -0.00029 -0.00010
F19 -0.00019 0.00080 0.00253
F20 0.00698 -0.00736 -0.02803
F21 -0.00022 -0.00062 0.00203
F22 0.00017 -0.00178 0.00165
F23 -0.00155 -0.00206 0.00297
F24 0.00144 0.00112 0.00062
F25 -0.00096 -0.00059 -0.00093
F26 0.00066 -0.00206 0.00055
F27 -0.00006 0.00084 -0.00296
F28 -0.00099 0.00143 0.00077
F29 -0.00166 0.00507 -0.00747
F30 -0.00024 -0.00122 0.00044
F31 0.00071 -0.00040 -0.00085
F32 -0.00028 -0.00056 0.00102
F33 -0.00018 0.00063 -0.00150
F34 0.00017 0.00035 0.00017
F35 0.00086 -0.00143 -0.00543
F36 0.00154 -0.00323 -0.00136
Na1 -0.00105 -0.00043 0.00516
Na2 0.00046 0.00047 -0.00165
Na3 0.00131 0.00147 -0.00188
Na4 -0.00116 -0.00062 0.00118
Na5 0.00026 -0.02418 0.04766
Na6 0.00088 0.00149 0.00038
Na7 -0.00107 -0.00053 -0.00215
Si1 0.00190 0.00278 0.01827
Si2 -0.00026 0.00326 0.00083
Si3 0.00146 0.00170 0.00014
Si4 -0.00721 0.01364 -0.01150
Si5 0.00044 -0.00083 0.00777
Si6 -0.00288 -0.00189 0.00004
K1 0.00244 -0.00326 -0.00248
K2 -0.00170 -0.00034 0.00060
K3 0.00026 0.00056 0.00137

Na6 moved by 0.01500 0.00001 0.00001; energy -51448.478148
Li1 0.00121 0.00267 0.00115
Li2 0.00096 -0.00026 -0.00132
Li3 -0.00067 0.00101 0.00210
Li4 -0.00122 0.00105 -0.00150
Li5 -0.00028 -0.00087 0.00039
Li6 -0.00068 -0.00063 0.00081
Li7 0.00065 0.00014 0.00028
Li8 -0.00067 0.00237 0.00272
O1 0.00463 0.00320 -0.00026
O2 0.00254 -0.00122 -0.00067
O3 0.01291 0.00273 0.00212
F1 -0.00194 -0.00149 0.00039
F2 -0.00365 -0.00045 0.00186
F3 -0.00119 0.00069 0.00077
F4 0.00024 -0.00015 -0.00024
F5 -0.00182 -0.00150 0.00122
F6 -0.00224 -0.00020 -0.00182
F7 0.00412 -0.00055 -0.00013
F8 -0.00029 0.00118 -0.00056
F9 -0.00024 0.00089 0.00766
F10 -0.00136 -0.00044 0.00027
F11 0.00064 -0.00201 0.00206
F12 0.01238 0.00214 0.00814
F13 -0.00185 0.00151 0.00044
F14 0.00082 -0.00074 -0.00067
F15 0.00102 0.00029 0.00000
F16 -0.00064 0.00188 -0.00166
F17 0.01083 0.00411 0.00480
F18 -0.00022 0.00055 -0.00296
F19 -0.00025 0.00054 0.00038
F20 -0.00045 0.00021 -0.00046
F21 -0.00072 -0.00007 -0.00039
F22 0.00134 -0.00154 0.00049
F23 -0.00008 -0.00022 -0.00081
F24 0.00037 -0.00065 -0.00044
F25 0.00306 0.00128 -0.00052
F26 0.00049 -0.00013 0.00116
F27 0.00219 -0.00001 0.00044
F28 -0.00152 0.00085 -0.00063
F29 0.00025 0.00011 0.00120
F30 0.00176 -0.00065 -0.00122
F31 0.00690 -0.00656 0.00725
F32 -0.00002 -0.00005 0.00077
F33 0.00049 -0.00034 -0.00038
F34 0.00083 -0.00032 0.00034
F35 0.00225 -0.00189 0.00047
F36 0.00623 -0.00032 0.00020
Na1 0.00188 -0.00332 0.00171
Na2 -0.00121 0.00028 0.00136
Na3 0.00218 0.00044 0.00079
Na4 -0.00244 0.00303 -0.00205
Na5 0.00138 -0.00038 -0.00023
Na6 -0.05467 -0.00047 -0.02748
Na7 0.00037 0.00047 0.00011
Si1 -0.00416 0.01367 -0.00918
Si2 -0.00622 -0.00847 0.00894
Si3 0.00025 -0.00404 -0.00837
Si4 0.00481 -0.00657 -0.01133
Si5 -0.00716 0.00493 0.00267
Si6 -0.00502 -0.00189 0.01039
K1 0.00118 0.00025 -0.00067
K2 -0.00059 -0.00210 -0.00072
K3 0.01234 -0.00200 0.00077

Na6 moved by -0.01500 -0.00001 -0.00001; energy -51448.478118
Li1 0.00151 0.00266 0.00096
Li2 0.00223 -0.00059 -0.00072
Li3 0.00036 0.00177 0.00329
Li4 -0.00036 0.00015 0.00145
Li5 -0.00192 -0.00098 0.00013
Li6 -0.00012 -0.00080 0.00033
Li7 -0.00170 -0.00068 -0.00023
Li8 0.00335 -0.00305 -0.00382
O1 -0.00256 -0.00185 -0.00039
O2 -0.00502 0.00094 -0.00174
O3 -0.00653 -0.00154 -0.00299
F1 0.00207 0.00289 -0.00026
F2 0.00284 0.00096 -0.00119
F3 0.00184 -0.00217 -0.00095
F4 -0.00109 -0.00143 0.00207
F5 -0.00116 0.00081 0.00084
F6 0.00027 -0.00197 0.00175
F7 -0.00542 0.00124 0.00086
F8 -0.00087 0.00102 0.00028
F9 0.00075 -0.00122 -0.00571
F10 -0.00110 -0.00115 -0.00050
F11 0.00114 0.00073 -0.00156
F12 -0.01254 -0.00270 -0.01062
F13 0.00156 -0.00257 0.00014
F14 0.00059 0.00078 0.00073
F15 0.00188 0.00022 -0.00343
F16 -0.00028 -0.00290 0.00059
F17 -0.01370 -0.00507 -0.00435
F18 -0.00019 0.00061 0.00131
F19 0.00060 0.00070 0.00005
F20 0.00053 0.00001 0.00004
F21 -0.00004 0.00037 0.00046
F22 0.00046 -0.00180 0.00017
F23 -0.00066 0.00031 -0.00022
F24 0.00039 0.00026 -0.00078
F25 -0.00373 -0.00031 -0.00283
F26 -0.00067 -0.00083 -0.00346
F27 -0.00117 0.00004 -0.00084
F28 0.00109 -0.00042 0.00110
F29 -0.00059 0.00045 0.00055
F30 -0.00205 -0.00175 0.00137
F31 -0.00500 0.00611 -0.00803
F32 -0.00059 -0.00086 -0.00111
F33 -0.00056 -0.00116 -0.00016
F34 -0.00055 -0.00085 0.00017
F35 -0.00097 0.00216 0.00075
F36 -0.00734 0.00071 -0.00095
Na1 -0.00257 0.00387 -0.00151
Na2 0.00182 -0.00211 -0.00230
Na3 0.00054 0.00007 0.00041
Na4 0.00129 -0.00237 0.00150
Na5 0.00029 -0.00090 -0.00042
Na6 0.05728 0.00112 0.02597
Na7 0.00118 0.00092 0.00065
Si1 0.00185 -0.01375 0.00795
Si2 0.00488 0.01504 -0.00829
Si3 0.00262 0.00418 0.01337
Si4 -0.00287 0.01010 0.00770
Si5 0.00287 -0.00344 -0.00106
Si6 -0.00187 -0.00015 -0.00580
K1 -0.00037 0.00020 -0.00047
K2 -0.00063 0.00068 -0.00034
K3 -0.01148 -0.00064 0.00014

Na6 moved by -0.00222 0.01484 0.00000; energy -51448.478072
Li1 0.00136 0.00376 0.00108
Li2 0.00186 -0.00045 -0.00256
Li3 -0.00012 0.00188 0.00431
Li4 -0.00013 -0.00105 -0.00132
Li5 -0.00125 -0.00055 -0.00054
Li6 -0.00056 -0.00058 -0.00010
Li7 -0.00097 -0.00112 0.00011
Li8 0.00428 0.00206 0.00455
O1 0.00285 -0.00246 -0.00357
O2 -0.00303 0.00284 -0.00043
O3 0.00352 0.00833 -0.00101
F1 -0.00132 -0.00116 0.00026
F2 0.00168 0.00147 -0.00134
F3 0.00141 0.00021 -0.00126
F4 -0.00078 -0.00141 0.00315
F5 -0.00295 -0.00399 0.00174
F6 -0.00023 -0.00047 0.00132
F7 0.00201 0.00324 -0.00036
F8 -0.00051 0.00135 0.00069
F9 -0.00026 0.00489 0.00267
F10 -0.00044 -0.00118 -0.00164
F11 -0.00175 -0.00017 0.00253
F12 -0.00147 0.00516 -0.00334
F13 0.00101 -0.00196 -0.00018
F14 -0.00043 -0.00237 -0.00224
F15 0.00138 0.00074 -0.00168
F16 0.00177 -0.00135 0.00129
F17 0.00282 0.00631 0.00139
F18 0.00028 0.00384 -0.00108
F19 0.00023 0.00072 0.00069
F20 0.00019 -0.00122 0.00035
F21 -0.00033 0.00051 -0.00041
F22 0.00093 -0.00248 0.00002
F23 -0.00069 -0.00070 -0.00198
F24 0.00016 -0.00052 0.00064
F25 0.00225 0.00489 -0.00666
F26 -0.00024 0.00055 -0.00371
F27 0.00137 -0.00360 0.00015
F28 0.00118 0.00024 0.00184
F29 -0.00114 -0.00295 0.00220
F30 -0.00024 0.00044 0.00317
F31 -0.00548 0.01193 -0.01110
F32 -0.00009 -0.00071 -0.00264
F33 0.00020 -0.00400 -0.00069
F34 0.00098 -0.00250 0.00294
F35 -0.00011 -0.00332 -0.00023
F36 -0.00390 0.00398 -0.00049
Na1 -0.00423 0.00317 -0.00190
Na2 0.00159 -0.00203 0.00340
Na3 0.00127 0.00022 0.00170
Na4 0.00231 0.00477 -0.00537
Na5 0.00134 0.00182 -0.00037
Na6 0.00885 -0.06367 0.02428
Na7 0.00059 0.00226 0.00049
Si1 0.01154 0.01495 -0.00639
Si2 -0.01000 0.00360 -0.01634
Si3 -0.00265 -0.00877 0.00966
Si4 -0.00500 0.00497 0.00760
Si5 -0.00282 0.01810 0.00589
Si6 -0.00523 -0.00587 -0.00829
K1 0.00048 0.00166 -0.00124
K2 -0.00192 0.00300 0.00021
K3 -0.00154 -0.00511 0.00024

Na6 moved by 0.00222 -0.01484 0.00000; energy -51448.478069
Li1 0.00135 0.00157 0.00102
Li2 0.00134 -0.00040 0.00052
Li3 -0.00020 0.00089 0.00108
Li4 -0.00147 0.00225 0.00125
Li5 -0.00094 -0.00131 0.00107
Li6 -0.00023 -0.00084 0.00123
Li7 -0.00008 0.00059 -0.00007
Li8 -0.00168 -0.00273 -0.00571
O1 -0.00072 0.00382 0.00289
O2 0.00053 -0.00313 -0.00199
O3 0.00279 -0.00812 0.00085
F1 0.00146 0.00254 -0.00014
F2 -0.00248 -0.00093 0.00203
F3 -0.00078 -0.00171 0.00106
F4 -0.00006 -0.00016 -0.00132
F5 -0.00005 0.00328 0.00032
F6 -0.00173 -0.00171 -0.00139
F7 -0.00300 -0.00180 0.00129
F8 -0.00065 0.00086 -0.00098
F9 0.00068 -0.00525 -0.00075
F10 -0.00201 -0.00040 0.00141
F11 0.00356 -0.00114 -0.00202
F12 0.00066 -0.00564 -0.00009
F13 -0.00130 0.00093 0.00076
F14 0.00183 0.00240 0.00228
F15 0.00152 -0.00024 -0.00176
F16 -0.00272 0.00031 -0.00237
F17 -0.00510 -0.00667 -0.00079
F18 -0.00068 -0.00267 -0.00059
F19 0.00013 0.00052 -0.00025
F20 -0.00010 0.00145 -0.00077
F21 -0.00043 -0.00022 0.00048
F22 0.00087 -0.00086 0.00066
F23 -0.00005 0.00079 0.00095
F24 0.00060 0.00013 -0.00184
F25 -0.00292 -0.00408 0.00321
F26 0.00008 -0.00149 0.00142
F27 -0.00035 0.00359 -0.00056
F28 -0.00159 0.00020 -0.00138
F29 0.00081 0.00351 -0.00046
F30 -0.00006 -0.00285 -0.00303
F31 0.00703 -0.01228 0.00980
F32 -0.00053 -0.00020 0.00230
F33 -0.00028 0.00249 0.00014
F34 -0.00071 0.00132 -0.00244
F35 0.00144 0.00360 0.00144
F36 0.00307 -0.00381 -0.00040
Na1 0.00347 -0.00265 0.00210
Na2 -0.00096 0.00018 -0.00431
Na3 0.00145 0.00030 -0.00050
Na4 -0.00337 -0.00407 0.00474
Na5 0.00033 -0.00310 -0.00028
Na6 -0.00615 0.06409 -0.02511
Na7 0.00096 -0.00087 0.00028
Si1 -0.01412 -0.01500 0.00526
Si2 0.00878 0.00303 0.01710
Si3 0.00561 0.00905 -0.00458
Si4 0.00687 -0.00155 -0.01127
Si5 -0.00143 -0.01646 -0.00419
Si6 -0.00171 0.00379 0.01288
K1 0.00033 -0.00120 0.00010
K2 0.00073 -0.00443 -0.00128
K3 0.00234 0.00252 0.00065

Na6 moved by -0.00009 -0.00710 0.01321; energy -51448.477901
Li1 0.00138 0.00229 0.00145
Li2 0.00104 -0.00210 0.00198
Li3 -0.00003 0.00264 0.00390
Li4 -0.00248 0.00034 0.00336
Li5 -0.00093 -0.00233 0.00145
Li6 -0.00020 -0.00099 0.00258
Li7 0.00007 0.00025 0.00149
Li8 0.00289 0.00329 -0.00249
O1 -0.00006 -0.00047 0.00087
O2 -0.00035 -0.00078 -0.00651
O3 0.00503 -0.00407 0.00746
F1 0.00076 0.00157 0.00094
F2 -0.00095 -0.00094 0.00040
F3 0.00204 -0.00277 -0.00016
F4 -0.00006 0.00191 -0.00246
F5 -0.00114 0.00074 0.00162
F6 -0.00270 -0.00013 -0.00258
F7 -0.00141 -0.00100 0.00424
F8 -0.00145 0.00133 -0.00283
F9 0.00386 -0.00235 -0.00233
F10 -0.00106 -0.00189 -0.00077
F11 0.00356 0.00037 -0.00032
F12 0.00837 -0.00159 0.01053
F13 0.00026 -0.00131 0.00107
F14 0.00088 0.00045 0.00081
F15 0.00264 0.00023 -0.00400
F16 -0.00362 0.00199 -0.00028
F17 -0.00138 -0.00358 0.00520
F18 -0.00205 -0.00196 -0.00273
F19 0.00021 0.00102 -0.00136
F20 -0.00010 0.00133 -0.00020
F21 -0.00066 -0.00068 -0.00131
F22 0.00104 -0.00168 -0.00040
F23 -0.00055 -0.00099 -0.00069
F24 0.00066 0.00128 -0.00236
F25 0.00009 -0.00261 -0.00051
F26 0.00089 -0.00242 -0.00185
F27 0.00065 0.00176 0.00151
F28 -0.00268 0.00157 -0.00184
F29 0.00110 0.00352 0.00010
F30 0.00004 -0.00096 -0.00456
F31 0.01109 -0.01669 0.02027
F32 0.00000 -0.00223 -0.00180
F33 -0.00035 0.00065 0.00038
F34 -0.00058 0.00257 -0.00313
F35 0.00098 0.00215 0.00358
F36 -0.00119 -0.00128 0.00315
Na1 0.00260 -0.00254 -0.00151
Na2 0.00112 0.00318 0.00187
Na3 0.00145 0.00149 0.00147
Na4 -0.00325 -0.00664 0.00184
Na5 0.00055 -0.00177 -0.00099
Na6 -0.02193 0.04932 -0.07166
Na7 0.00084 0.00002 0.00208
Si1 -0.01408 -0.01360 -0.00587
Si2 0.01117 -0.01147 0.01927
Si3 -0.00421 0.00750 0.01321
Si4 -0.00021 0.00729 -0.00221
Si5 -0.00136 -0.00364 -0.00402
Si6 0.00264 -0.00240 0.02069
K1 0.00052 -0.00118 0.00088
K2 -0.00034 -0.00131 -0.00240
K3 0.00079 0.00043 -0.00352

Na6 moved by 0.00009 0.00710 -0.01321; energy -51448.477910
Li1 0.00133 0.00305 0.00066
Li2 0.00217 0.00126 -0.00402
Li3 -0.00029 0.00014 0.00149
Li4 0.00086 0.00086 -0.00341
Li5 -0.00127 0.00049 -0.00092
Li6 -0.00059 -0.00043 -0.00143
Li7 -0.00112 -0.00077 -0.00145
Li8 -0.00024 -0.00396 0.00142
O1 0.00217 0.00185 -0.00150
O2 -0.00216 0.00052 0.00414
O3 0.00136 0.00411 -0.00750
F1 -0.00063 -0.00018 -0.00080
F2 0.00013 0.00146 0.00030
F3 -0.00140 0.00130 -0.00005
F4 -0.00077 -0.00349 0.00429
F5 -0.00184 -0.00143 0.00043
F6 0.00072 -0.00204 0.00251
F7 0.00010 0.00161 -0.00353
F8 0.00029 0.00087 0.00256
F9 -0.00345 0.00204 0.00422
F10 -0.00140 0.00031 0.00056
F11 -0.00173 -0.00166 0.00085
F12 -0.00834 0.00104 -0.01311
F13 -0.00055 0.00028 -0.00049
F14 0.00053 -0.00040 -0.00075
F15 0.00025 0.00027 0.00057
F16 0.00266 -0.00301 -0.00075
F17 -0.00051 0.00347 -0.00454
F18 0.00167 0.00316 0.00107
F19 0.00015 0.00021 0.00179
F20 0.00019 -0.00110 -0.00024
F21 -0.00011 0.00097 0.00137
F22 0.00077 -0.00167 0.00106
F23 -0.00019 0.00108 -0.00034
F24 0.00009 -0.00167 0.00115
F25 -0.00078 0.00358 -0.00289
F26 -0.00103 0.00144 -0.00041
F27 0.00037 -0.00174 -0.00193
F28 0.00227 -0.00113 0.00229
F29 -0.00143 -0.00296 0.00164
F30 -0.00035 -0.00143 0.00468
F31 -0.01044 0.01752 -0.02303
F32 -0.00062 0.00133 0.00146
F33 0.00028 -0.00214 -0.00092
F34 0.00085 -0.00373 0.00365
F35 0.00033 -0.00188 -0.00233
F36 0.00074 0.00126 -0.00425
Na1 -0.00332 0.00304 0.00176
Na2 -0.00048 -0.00497 -0.00280
Na3 0.00127 -0.00098 -0.00028
Na4 0.00219 0.00741 -0.00241
Na5 0.00112 0.00048 0.00034
Na6 0.02382 -0.04897 0.07173
Na7 0.00071 0.00136 -0.00133
Si1 0.01158 0.01353 0.00453
Si2 -0.01220 0.01781 -0.01846
Si3 0.00723 -0.00742 -0.00820
Si4 0.00215 -0.00385 -0.00158
Si5 -0.00293 0.00510 0.00566
Si6 -0.00968 0.00039 -0.01624
K1 0.00029 0.00163 -0.00203
K2 -0.00088 -0.00010 0.00134
K3 0.00001 -0.00303 0.00440

Na7 moved by 0.01500 0.00001 0.00001; energy -51448.478258
Li1 0.00099 0.00273 0.00098
Li2 0.00023 0.00277 0.00235
Li3 -0.00228 0.00091 0.00235
Li4 -0.00133 -0.00019 -0.00016
Li5 -0.00024 -0.00108 0.00033
Li6 -0.00047 -0.00070 0.00065
Li7 0.00018 0.00033 -0.00007
Li8 0.00069 -0.00026 -0.00081
O1 0.01018 0.00140 -0.00304
O2 0.00738 -0.00146 -0.00053
O3 0.00688 0.00183 0.00093
F1 -0.00193 0.00119 -0.00141
F2 -0.00104 -0.00156 -0.00020
F3 -0.00070 -0.00031 -0.00130
F4 0.00156 0.00040 0.00212
F5 -0.00347 0.00004 0.00273
F6 -0.00223 -0.00238 -0.00030
F7 -0.00076 0.00117 0.00094
F8 0.00822 -0.00034 0.00135
F9 0.00054 -0.00040 0.00040
F10 0.00621 0.00052 -0.00346
F11 0.00037 0.00101 0.00010
F12 -0.00017 -0.00029 -0.00150
F13 0.00110 -0.00244 -0.00121
F14 -0.00213 0.00196 0.00096
F15 0.00018 0.00006 -0.00526
F16 -0.00090 -0.00157 0.00033
F17 -0.00073 0.00026 0.00029
F18 0.00046 -0.00002 0.00144
F19 -0.00009 0.00084 0.00031
F20 -0.00005 0.00013 -0.00038
F21 -0.00117 0.00014 0.00001
F22 0.00137 -0.00134 0.00041
F23 0.00003 -0.00049 0.00004
F24 0.00026 -0.00062 -0.00098
F25 0.00047 0.00051 -0.00257
F26 0.00178 -0.00092 -0.00156
F27 0.00145 0.00103 0.00180
F28 -0.00164 0.00136 0.00232
F29 0.00600 0.00020 0.00324
F30 0.00090 -0.00240 -0.00017
F31 0.00181 -0.00028 0.00001
F32 0.00041 0.00062 -0.00366
F33 0.00245 0.00190 0.00018
F34 0.00452 0.00159 0.00190
F35 0.00179 0.00060 -0.00120
F36 0.00088 0.00063 -0.00020
Na1 -0.00092 0.00016 0.00000
Na2 0.00088 -0.00239 -0.00058
Na3 0.00412 0.00131 -0.00051
Na4 -0.00067 0.00017 -0.00062
Na5 0.00226 -0.00015 0.00205
Na6 0.00043 0.00002 -0.00041
Na7 -0.03999 -0.00228 0.00695
Si1 -0.00231 -0.00868 0.00551
Si2 -0.00209 0.01034 -0.00351
Si3 -0.00032 0.00129 0.01209
Si4 -0.00993 0.00871 0.00469
Si5 0.00193 -0.01077 -0.01026
Si6 -0.01080 -0.00416 -0.01275
K1 0.00892 0.00096 -0.00037
K2 -0.00061 -0.00024 -0.00135
K3 0.00100 -0.00117 0.00061

Na7 moved by -0.01500 -0.00001 -0.00001; energy -51448.478231
Li1 0.00172 0.00260 0.00112
Li2 0.00293 -0.00361 -0.00439
Li3 0.00196 0.00188 0.00303
Li4 -0.00027 0.00139 0.00010
Li5 -0.00196 -0.00076 0.00020
Li6 -0.00033 -0.00073 0.00048
Li7 -0.00123 -0.00086 0.00012
Li8 0.00196 -0.00042 -0.00030
O1 -0.00804 -0.00010 0.00233
O2 -0.00988 0.00118 -0.00186
O3 -0.00050 -0.00070 -0.00174
F1 0.00205 0.00020 0.00153
F2 0.00022 0.00207 0.00088
F3 0.00134 -0.00117 0.00109
F4 -0.00243 -0.00198 -0.00028
F5 0.00049 -0.00075 -0.00065
F6 0.00027 0.00022 0.00023
F7 -0.00052 -0.00059 -0.00024
F8 -0.01005 0.00289 -0.00116
F9 -0.00012 0.00004 0.00156
F10 -0.00887 -0.00247 0.00328
F11 0.00143 -0.00232 0.00042
F12 -0.00053 -0.00018 -0.00185
F13 -0.00141 0.00142 0.00179
F14 0.00355 -0.00188 -0.00085
F15 0.00274 0.00045 0.00175
F16 -0.00004 0.00054 -0.00137
F17 -0.00125 -0.00040 0.00033
F18 -0.00088 0.00120 -0.00311
F19 0.00045 0.00039 0.00013
F20 0.00014 0.00010 -0.00005
F21 0.00041 0.00016 0.00005
F22 0.00043 -0.00200 0.00025
F23 -0.00077 0.00058 -0.00107
F24 0.00050 0.00023 -0.00023
F25 -0.00118 0.00046 -0.00071
F26 -0.00195 -0.00004 -0.00071
F27 -0.00042 -0.00100 -0.00222
F28 0.00123 -0.00093 -0.00186
F29 -0.00660 0.00068 -0.00187
F30 -0.00119 0.00001 0.00030
F31 0.00004 -0.00030 -0.00052
F32 -0.00097 -0.00153 0.00333
F33 -0.00226 -0.00337 -0.00102
F34 -0.00417 -0.00246 -0.00142
F35 -0.00050 -0.00033 0.00243
F36 -0.00136 -0.00066 -0.00090
Na1 0.00022 0.00035 0.00023
Na2 -0.00026 0.00055 -0.00034
Na3 -0.00139 -0.00082 0.00172
Na4 -0.00044 0.00050 0.00006
Na5 -0.00057 -0.00113 -0.00272
Na6 0.00124 0.00052 -0.00028
Na7 0.04229 0.00310 -0.00588
Si1 -0.00009 0.00866 -0.00675
Si2 0.00083 -0.00383 0.00418
Si3 0.00315 -0.00111 -0.00701
Si4 0.01196 -0.00516 -0.00834
Si5 -0.00636 0.01224 0.01177
Si6 0.00397 0.00210 0.01731
K1 -0.00810 -0.00044 -0.00079
K2 -0.00060 -0.00117 0.00029
K3 -0.00019 -0.00144 0.00028

Na7 moved by -0.00222 0.01484 0.00000; energy -51448.478103
Li1 0.00140 0.00347 0.00086
Li2 0.00492 0.00241 0.00543
Li3 -0.00041 0.00492 -0.00050
Li4 -0.00161 0.00404 0.00024
Li5 -0.00102 -0.00024 0.00096
Li6 -0.00033 0.00103 0.00110
Li7 0.00011 0.00207 -0.00017
Li8 0.00155 -0.00061 -0.00208
O1 0.00141 0.00990 -0.00010
O2 -0.00437 0.00688 -0.00274
O3 0.00354 -0.00327 0.00270
F1 0.00173 0.00043 0.00198
F2 -0.00210 -0.00306 -0.00031
F3 0.00118 -0.00007 0.00122
F4 -0.00032 -0.00116 -0.00164
F5 -0.00099 0.00076 0.00018
F6 -0.00305 -0.00413 -0.00046
F7 0.00120 -0.00137 -0.00198
F8 -0.00454 0.00574 -0.00061
F9 -0.00022 -0.00007 0.00036
F10 0.00084 0.00403 -0.00166
F11 0.00204 -0.00268 0.00057
F12 -0.00090 -0.00291 -0.00117
F13 -0.00245 -0.00087 -0.00319
F14 0.00291 0.00146 -0.00123
F15 0.00163 0.00302 -0.00219
F16 -0.00194 -0.00146 0.00165
F17 -0.00043 -0.00112 0.00160
F18 0.00016 0.00289 -0.00179
F19 0.00017 -0.00105 0.00002
F20 -0.00008 0.00008 -0.00080
F21 -0.00049 -0.00157 0.00042
F22 0.00117 -0.00294 0.00083
F23 -0.00084 -0.00073 0.00152
F24 -0.00011 -0.00114 -0.00180
F25 -0.00105 0.00148 -0.00052
F26 0.00062 -0.00501 -0.00031
F27 0.00087 0.00119 -0.00311
F28 0.00078 -0.00014 -0.00155
F29 -0.00436 0.00465 -0.00196
F30 0.00061 -0.00486 -0.00083
F31 0.00081 -0.00030 -0.00184
F32 0.00188 0.00227 0.00613
F33 0.00042 0.00585 -0.00113
F34 0.00336 0.00620 0.00248
F35 0.00008 0.00030 0.00351
F36 -0.00053 -0.00328 -0.00280
Na1 -0.00022 0.00071 0.00213
Na2 -0.00125 0.00215 -0.00038
Na3 0.00221 -0.00041 -0.00125
Na4 -0.00056 0.00063 0.00121
Na5 0.00067 -0.00314 -0.00059
Na6 0.00068 0.00184 -0.00027
Na7 0.00430 -0.06051 -0.01359
Si1 -0.00519 0.00713 -0.01026
Si2 0.00386 0.01887 -0.00548
Si3 0.00216 -0.00962 -0.00309
Si4 0.00734 0.02399 0.00912
Si5 -0.01270 -0.00514 0.01425
Si6 -0.00430 -0.00423 0.01511
K1 -0.00048 -0.00190 -0.00091
K2 -0.00048 -0.00130 -0.00167
K3 0.00055 0.00003 0.00041

Na7 moved by 0.00222 -0.01484 0.00000; energy -51448.478082
Li1 0.00131 0.00185 0.00125
Li2 -0.00166 -0.00326 -0.00740
Li3 0.00009 -0.00218 0.00593
Li4 0.00000 -0.00284 -0.00031
Li5 -0.00118 -0.00161 -0.00043
Li6 -0.00047 -0.00245 0.00005
Li7 -0.00116 -0.00261 0.00021
Li8 0.00109 -0.00006 0.00097
O1 0.00097 -0.00954 -0.00116
O2 0.00188 -0.00714 0.00037
O3 0.00286 0.00438 -0.00347
F1 -0.00159 0.00099 -0.00186
F2 0.00130 0.00358 0.00099
F3 -0.00056 -0.00142 -0.00143
F4 -0.00052 -0.00040 0.00346
F5 -0.00199 -0.00147 0.00188
F6 0.00107 0.00197 0.00038
F7 -0.00249 0.00194 0.00267
F8 0.00313 -0.00344 0.00053
F9 0.00063 -0.00029 0.00162
F10 -0.00368 -0.00624 0.00147
F11 -0.00023 0.00138 -0.00005
F12 0.00019 0.00243 -0.00217
F13 0.00218 -0.00019 0.00380
F14 -0.00153 -0.00145 0.00129
F15 0.00128 -0.00252 -0.00122
F16 0.00098 0.00044 -0.00268
F17 -0.00154 0.00098 -0.00097
F18 -0.00057 -0.00172 0.00013
F19 0.00020 0.00229 0.00041
F20 0.00018 0.00015 0.00037
F21 -0.00028 0.00186 -0.00036
F22 0.00064 -0.00039 -0.00018
F23 0.00011 0.00082 -0.00256
F24 0.00086 0.00075 0.00058
F25 0.00034 -0.00052 -0.00277
F26 -0.00077 0.00406 -0.00196
F27 0.00015 -0.00118 0.00271
F28 -0.00119 0.00059 0.00202
F29 0.00370 -0.00381 0.00331
F30 -0.00092 0.00246 0.00096
F31 0.00105 -0.00027 0.00133
F32 -0.00250 -0.00324 -0.00649
F33 -0.00052 -0.00740 0.00062
F34 -0.00255 -0.00640 -0.00202
F35 0.00122 -0.00002 -0.00229
F36 0.00006 0.00324 0.00172
Na1 -0.00048 -0.00021 -0.00191
Na2 0.00189 -0.00398 -0.00055
Na3 0.00051 0.00094 0.00245
Na4 -0.00055 0.00004 -0.00177
Na5 0.00101 0.00186 -0.00005
Na6 0.00100 -0.00130 -0.00043
Na7 -0.00262 0.06254 0.01530
Si1 0.00271 -0.00719 0.00896
Si2 -0.00499 -0.01227 0.00610
Si3 0.00077 0.00993 0.00807
Si4 -0.00550 -0.02074 -0.01299
Si5 0.00840 0.00679 -0.01266
Si6 -0.00264 0.00205 -0.01061
K1 0.00128 0.00232 -0.00023
K2 -0.00073 -0.00011 0.00062
K3 0.00026 -0.00264 0.00047

Na7 moved by -0.00009 -0.00710 0.01321; energy -51448.478244
Li1 0.00128 0.00206 0.00198
Li2 0.00281 0.00367 -0.00388
Li3 -0.00033 -0.00327 0.00399
Li4 -0.00044 -0.00068 -0.00135
Li5 -0.00126 -0.00010 0.00029
Li6 -0.00038 -0.00127 0.00012
Li7 -0.00083 -0.00146 -0.00055
Li8 0.00087 -0.00199 0.00244
O1 -0.00202 -0.00386 0.00621
O2 -0.00105 -0.00325 0.00156
O3 0.00408 0.00507 -0.00169
F1 -0.00183 0.00200 -0.00215
F2 0.00032 0.00178 0.00170
F3 -0.00113 -0.00019 -0.00237
F4 -0.00011 -0.00405 0.00115
F5 -0.00017 -0.00183 -0.00035
F6 0.00026 0.00059 0.00092
F7 -0.00064 -0.00068 0.00025
F8 -0.00056 -0.00050 0.00424
F9 -0.00115 -0.00110 -0.00188
F10 -0.00509 -0.00353 0.00641
F11 -0.00046 0.00204 0.00090
F12 0.00023 0.00134 -0.00166
F13 0.00012 -0.00283 0.00233
F14 0.00207 -0.00204 0.00252
F15 -0.00147 -0.00147 -0.00148
F16 0.00037 0.00088 -0.00108
F17 -0.00140 0.00177 -0.00183
F18 0.00132 0.00065 -0.00274
F19 0.00033 0.00099 0.00070
F20 0.00004 -0.00048 -0.00142
F21 -0.00038 0.00140 0.00042
F22 0.00070 -0.00063 -0.00056
F23 0.00017 0.00185 -0.00222
F24 0.00017 -0.00100 -0.00033
F25 0.00027 0.00209 -0.00542
F26 -0.00084 0.00082 0.00047
F27 0.00028 -0.00222 -0.00169
F28 0.00059 -0.00103 -0.00051
F29 0.00463 -0.00186 0.00654
F30 -0.00072 0.00076 0.00168
F31 0.00157 -0.00169 -0.00322
F32 -0.00369 0.00133 -0.00449
F33 0.00049 -0.00659 0.00213
F34 -0.00176 -0.00472 0.00280
F35 0.00096 0.00149 -0.00299
F36 -0.00036 -0.00025 -0.00039
Na1 -0.00036 0.00146 0.00126
Na2 0.00076 -0.00192 -0.00199
Na3 0.00028 -0.00109 0.00103
Na4 -0.00046 0.00184 0.00108
Na5 0.00251 0.00080 0.00231
Na6 0.00071 -0.00040 0.00136
Na7 0.00815 0.01790 -0.03690
Si1 0.00305 -0.01324 0.00935
Si2 -0.00399 -0.00653 -0.00057
Si3 0.01085 0.00092 0.01764
Si4 0.00340 -0.00048 -0.01454
Si5 -0.00764 0.01644 0.00245
Si6 -0.01264 0.00948 0.01165
K1 -0.00014 0.00095 -0.00386
K2 -0.00099 -0.00197 0.00260
K3 0.00056 -0.00210 0.00169

Na7 moved by 0.00009 0.00710 -0.01321; energy -51448.478242
Li1 0.00143 0.00326 0.00012
Li2 0.00037 -0.00454 0.00180
Li3 0.00001 0.00598 0.00140
Li4 -0.00116 0.00187 0.00129
Li5 -0.00094 -0.00175 0.00023
Li6 -0.00042 -0.00016 0.00101
Li7 -0.00022 0.00093 0.00059
Li8 0.00177 0.00131 -0.00354
O1 0.00412 0.00528 -0.00684
O2 -0.00136 0.00306 -0.00327
O3 0.00231 -0.00399 0.00086
F1 0.00197 -0.00060 0.00226
F2 -0.00113 -0.00127 -0.00102
F3 0.00175 -0.00131 0.00216
F4 -0.00073 0.00247 0.00071
F5 -0.00282 0.00113 0.00242
F6 -0.00222 -0.00274 -0.00100
F7 -0.00065 0.00125 0.00043
F8 -0.00060 0.00273 -0.00447
F9 0.00156 0.00073 0.00385
F10 0.00244 0.00166 -0.00663
F11 0.00228 -0.00335 -0.00040
F12 -0.00094 -0.00182 -0.00169
F13 -0.00042 0.00179 -0.00177
F14 -0.00066 0.00208 -0.00248
F15 0.00435 0.00194 -0.00193
F16 -0.00132 -0.00191 0.00003
F17 -0.00057 -0.00192 0.00244
F18 -0.00171 0.00050 0.00107
F19 0.00003 0.00025 -0.00026
F20 0.00005 0.00071 0.00100
F21 -0.00039 -0.00111 -0.00035
F22 0.00110 -0.00270 0.00123
F23 -0.00089 -0.00175 0.00119
F24 0.00058 0.00061 -0.00088
F25 -0.00099 -0.00113 0.00211
F26 0.00069 -0.00179 -0.00273
F27 0.00074 0.00226 0.00127
F28 -0.00100 0.00147 0.00099
F29 -0.00564 0.00301 -0.00546
F30 0.00042 -0.00315 -0.00155
F31 0.00029 0.00110 0.00270
F32 0.00303 -0.00225 0.00415
F33 -0.00024 0.00515 -0.00307
F34 0.00215 0.00380 -0.00229
F35 0.00035 -0.00123 0.00422
F36 -0.00011 0.00020 -0.00071
Na1 -0.00034 -0.00096 -0.00103
Na2 -0.00013 0.00011 0.00106
Na3 0.00243 0.00160 0.00015
Na4 -0.00065 -0.00117 -0.00163
Na5 -0.00086 -0.00210 -0.00297
Na6 0.00097 0.00094 -0.00204
Na7 -0.00616 -0.01740 0.03778
Si1 -0.00557 0.01329 -0.01061
Si2 0.00281 0.01307 0.00130
Si3 -0.00780 -0.00060 -0.01247
Si4 -0.00143 0.00410 0.01087
Si5 0.00333 -0.01498 -0.00070
Si6 0.00564 -0.01142 -0.00714
K1 0.00095 -0.00052 0.00274
K2 -0.00021 0.00055 -0.00366
K3 0.00025 -0.00050 -0.00080

Si1 moved by 0.01500 0.00001 0.00001; energy -51448.474120
Li1 -0.00038 0.00041 -0.00204
Li2 0.00265 -0.00122 0.00282
Li3 -0.00059 0.00149 0.00168
Li4 -0.01489 -0.00394 -0.00507
Li5 -0.00014 -0.00088 -0.00043
Li6 0.00131 0.00045 0.00356
Li7 0.00266 -0.00135 -0.00093
Li8 -0.01034 0.00614 -0.00499
O1 0.00204 0.00205 -0.00053
O2 -0.00018 -0.00034 -0.00147
O3 0.21748 0.08360 0.06305
F1 0.10039 0.01817 0.01913
F2 -0.00058 0.00260 0.00107
F3 -0.00396 0.00087 -0.00212
F4 0.00115 0.00010 0.00015
F5 -0.00761 -0.00496 0.00250
F6 -0.01054 -0.00160 -0.00267
F7 -0.00129 -0.00270 0.00059
F8 0.00170 0.00085 0.00068
F9 -0.00184 -0.00065 0.00094
F10 -0.00043 -0.00044 0.00028
F11 0.08048 -0.02101 -0.02815
F12 -0.01591 -0.01308 -0.00335
F13 0.00107 -0.00053 0.00082
F14 -0.00149 -0.00103 -0.00021
F15 -0.00023 0.00051 -0.00135
F16 -0.03023 0.00481 0.00539
F17 0.05183 -0.01087 0.00776
F18 0.00125 0.00141 -0.00195
F19 -0.00014 0.00250 0.00386
F20 0.00254 0.00089 -0.00041
F21 -0.00191 -0.00097 -0.00117
F22 0.00059 -0.00164 0.00059
F23 0.00260 -0.00044 0.00204
F24 -0.00103 -0.00035 -0.00206
F25 -0.00353 -0.00283 0.00401
F26 0.00218 -0.00044 -0.00048
F27 -0.00129 0.00117 -0.00034
F28 0.00062 0.00041 0.00030
F29 0.05223 -0.00289 0.00564
F30 -0.00158 -0.01071 -0.02060
F31 0.00229 0.00011 -0.00011
F32 -0.00153 -0.00077 0.00022
F33 -0.00519 0.00376 0.00009
F34 -0.01068 0.00888 -0.01419
F35 0.06815 -0.02079 -0.02764
F36 0.00252 0.00136 0.00021
Na1 -0.00146 -0.00081 0.00026
Na2 0.00076 0.00249 0.00042
Na3 0.00109 0.00070 0.00184
Na4 0.00024 0.00099 0.00019
Na5 -0.01094 0.01212 0.00287
Na6 -0.00221 0.01284 -0.00823
Na7 -0.00038 -0.00347 0.00303
Si1 -0.59073 -0.06903 -0.03653
Si2 0.08542 0.01978 0.04653
Si3 0.01006 0.00180 -0.00009
Si4 -0.00367 -0.00129 -0.00373
Si5 0.00662 -0.00002 -0.00102
Si6 -0.00873 -0.00308 0.00213
K1 0.01202 0.00848 -0.01335
K2 0.01763 -0.00292 -0.00265
K3 0.01397 -0.01457 0.00327

Si1 moved by -0.01500 -0.00001 -0.00001; energy -51448.474184
Li1 0.00308 0.00493 0.00417
Li2 0.00054 0.00037 -0.00482
Li3 0.00025 0.00128 0.00372
Li4 0.01325 0.00512 0.00499
Li5 -0.00204 -0.00096 0.00097
Li6 -0.00211 -0.00186 -0.00240
Li7 -0.00368 0.00083 0.00098
Li8 0.01290 -0.00683 0.00402
O1 0.00011 -0.00066 -0.00013
O2 -0.00228 0.00006 -0.00093
O3 -0.19277 -0.07183 -0.05593
F1 -0.11246 -0.02210 -0.02387
F2 -0.00024 -0.00208 -0.00039
F3 0.00460 -0.00237 0.00194
F4 -0.00198 -0.00168 0.00169
F5 0.00462 0.00427 -0.00042
F6 0.00854 -0.00061 0.00254
F7 0.00001 0.00328 0.00011
F8 -0.00287 0.00136 -0.00093
F9 0.00225 0.00029 0.00103
F10 -0.00202 -0.00115 -0.00050
F11 -0.08066 0.02202 0.03199
F12 0.01529 0.01269 -0.00003
F13 -0.00136 -0.00053 -0.00024
F14 0.00288 0.00109 0.00025
F15 0.00313 0.00000 -0.00209
F16 0.02936 -0.00595 -0.00656
F17 -0.05354 0.00994 -0.00643
F18 -0.00164 -0.00021 0.00026
F19 0.00049 -0.00126 -0.00341
F20 -0.00247 -0.00068 -0.00002
F21 0.00114 0.00125 0.00123
F22 0.00124 -0.00170 0.00007
F23 -0.00334 0.00053 -0.00311
F24 0.00179 -0.00004 0.00083
F25 0.00284 0.00380 -0.00727
F26 -0.00233 -0.00051 -0.00179
F27 0.00234 -0.00113 -0.00004
F28 -0.00103 0.00003 0.00017
F29 -0.05280 0.00507 -0.00500
F30 0.00128 0.00827 0.02069
F31 -0.00041 -0.00067 -0.00043
F32 0.00092 -0.00013 -0.00055
F33 0.00511 -0.00516 -0.00063
F34 0.01092 -0.01001 0.01457
F35 -0.06616 0.01979 0.02694
F36 -0.00300 -0.00135 -0.00128
Na1 0.00076 0.00132 -0.00003
Na2 -0.00014 -0.00431 -0.00134
Na3 0.00165 -0.00019 -0.00064
Na4 -0.00135 -0.00032 -0.00075
Na5 0.01276 -0.01338 -0.00349
Na6 0.00379 -0.01222 0.00749
Na7 0.00185 0.00485 -0.00227
Si1 0.58282 0.06110 0.03080
Si2 -0.08601 -0.01260 -0.04524
Si3 -0.00712 -0.00160 0.00509
Si4 0.00558 0.00476 0.00002
Si5 -0.01096 0.00145 0.00264
Si6 0.00173 0.00098 0.00241
K1 -0.01121 -0.00813 0.01236
K2 -0.01882 0.00144 0.00149
K3 -0.01316 0.01213 -0.00244

Si1 moved by -0.00222 0.01484 0.00000; energy -51448.474380
Li1 0.00107 0.00548 0.00886
Li2 0.00146 -0.00161 -0.00126
Li3 -0.00089 0.00184 0.00498
Li4 0.00212 0.00689 0.01610
Li5 -0.00122 0.00018 0.00365
Li6 -0.00029 0.00054 0.00424
Li7 -0.00187 0.00241 0.00372
Li8 0.00955 -0.02294 -0.00924
O1 -0.00018 -0.00962 0.00067
O2 -0.00104 -0.00038 0.00339
O3 0.05513 0.08269 0.01938
F1 0.00522 0.06179 0.00430
F2 -0.00053 -0.00639 -0.00115
F3 0.00138 0.00055 0.00199
F4 -0.00016 -0.00031 0.00194
F5 -0.00400 -0.00456 0.00092
F6 0.00068 0.00129 -0.00202
F7 -0.00015 -0.00706 -0.00045
F8 -0.00010 0.00164 0.01094
F9 0.00097 -0.00044 0.00436
F10 -0.00063 -0.00611 0.00004
F11 -0.03881 0.07593 0.03552
F12 -0.00113 -0.00145 -0.00360
F13 0.00293 -0.01144 0.00261
F14 0.00031 -0.00352 0.00129
F15 0.00067 -0.00008 0.00066
F16 -0.01024 0.00693 0.00200
F17 -0.02209 0.10210 -0.03996
F18 -0.00123 -0.00314 0.00727
F19 0.00137 -0.00118 -0.00671
F20 -0.00048 -0.00576 -0.00637
F21 -0.00045 -0.00128 -0.00197
F22 0.00202 -0.00271 -0.00417
F23 -0.00139 0.00291 -0.00566
F24 0.00000 -0.00091 -0.00277
F25 -0.00284 0.00391 0.00198
F26 -0.00017 -0.00638 -0.00308
F27 0.00189 -0.00493 -0.00038
F28 0.00027 -0.00124 0.00247
F29 -0.01531 0.13329 -0.05583
F30 -0.00285 -0.00272 -0.00655
F31 0.00024 -0.00398 0.00458
F32 0.00010 0.00029 0.00177
F33 0.00438 -0.00527 0.00082
F34 -0.00008 0.01206 -0.00667
F35 -0.02632 0.08096 0.03241
F36 0.00188 -0.01417 -0.00612
Na1 -0.00130 0.00810 0.00017
Na2 0.00081 0.00345 0.00045
Na3 0.00179 -0.00019 -0.00126
Na4 -0.00009 0.00406 0.00076
Na5 0.01446 0.02729 0.01208
Na6 0.01494 0.01548 -0.00524
Na7 -0.00762 0.00718 -0.01175
Si1 0.02211 -0.55844 -0.00224
Si2 0.01679 -0.00712 0.01677
Si3 0.00133 -0.00028 -0.00600
Si4 -0.00199 0.03119 0.00211
Si5 -0.00354 0.01948 -0.00137
Si6 -0.00420 0.00294 -0.01507
K1 0.00869 -0.00786 -0.00702
K2 -0.00581 -0.00528 0.00229
K3 -0.01567 0.00602 -0.00350

Si1 moved by 0.00222 -0.01484 0.00000; energy -51448.474344
Li1 0.00164 -0.00012 -0.00676
Li2 0.00174 0.00077 -0.00079
Li3 0.00057 0.00093 0.00044
Li4 -0.00372 -0.00575 -0.01609
Li5 -0.00098 -0.00203 -0.00315
Li6 -0.00051 -0.00197 -0.00310
Li7 0.00082 -0.00297 -0.00366
Li8 -0.00691 0.02217 0.00817
O1 0.00225 0.01098 -0.00135
O2 -0.00145 0.00011 -0.00578
O3 -0.04840 -0.08242 -0.02019
F1 -0.00467 -0.06010 -0.00401
F2 -0.00025 0.00693 0.00180
F3 -0.00076 -0.00202 -0.00220
F4 -0.00069 -0.00128 -0.00008
F5 0.00101 0.00383 0.00116
F6 -0.00266 -0.00344 0.00195
F7 -0.00116 0.00763 0.00115
F8 -0.00106 0.00055 -0.01122
F9 -0.00056 0.00009 -0.00238
F10 -0.00182 0.00451 -0.00029
F11 0.03784 -0.07520 -0.03120
F12 0.00044 0.00108 0.00023
F13 -0.00321 0.01042 -0.00205
F14 0.00108 0.00354 -0.00125
F15 0.00222 0.00058 -0.00409
F16 0.00935 -0.00796 -0.00304
F17 0.01856 -0.09504 0.03357
F18 0.00083 0.00434 -0.00894
F19 -0.00101 0.00243 0.00717
F20 0.00057 0.00599 0.00600
F21 -0.00031 0.00158 0.00202
F22 -0.00021 -0.00064 0.00482
F23 0.00065 -0.00282 0.00459
F24 0.00076 0.00052 0.00157
F25 0.00213 -0.00290 -0.00528
F26 0.00001 0.00543 0.00075
F27 -0.00088 0.00495 -0.00001
F28 -0.00068 0.00168 -0.00199
F29 0.01568 -0.14502 0.06679
F30 0.00255 0.00038 0.00674
F31 0.00162 0.00340 -0.00506
F32 -0.00072 -0.00119 -0.00212
F33 -0.00451 0.00377 -0.00137
F34 0.00035 -0.01329 0.00721
F35 0.02985 -0.08292 -0.03524
F36 -0.00234 0.01403 0.00499
Na1 0.00060 -0.00760 0.00002
Na2 -0.00017 -0.00528 -0.00135
Na3 0.00093 0.00070 0.00247
Na4 -0.00101 -0.00339 -0.00134
Na5 -0.01306 -0.02900 -0.01297
Na6 -0.01306 -0.01482 0.00445
Na7 0.00920 -0.00581 0.01261
Si1 -0.02381 0.56465 -0.00097
Si2 -0.01793 0.01358 -0.01611
Si3 0.00165 0.00044 0.01104
Si4 0.00389 -0.02767 -0.00564
Si5 -0.00070 -0.01793 0.00299
Si6 -0.00276 -0.00502 0.01956
K1 -0.00786 0.00840 0.00584
K2 0.00462 0.00391 -0.00335
K3 0.01631 -0.00861 0.00433

Si1 moved by -0.00009 -0.00710 0.01321; energy -51448.474431
Li1 0.00121 0.00768 0.00569
Li2 0.00232 -0.00106 0.00391
Li3 -0.00127 0.00220 0.00721
Li4 0.00154 0.01182 0.00894
Li5 -0.00122 -0.00076 0.00350
Li6 -0.00051 0.00128 0.00305
Li7 -0.00150 0.00289 0.00214
Li8 -0.00729 0.00084 0.03558
O1 0.00038 0.00639 0.00146
O2 -0.00268 0.00473 -0.00985
O3 0.01393 -0.02255 0.05481
F1 0.01060 -0.02311 0.05301
F2 -0.00080 0.00012 0.00207
F3 -0.00126 0.00125 -0.00427
F4 -0.00090 0.00048 -0.00401
F5 -0.00163 -0.00020 0.00407
F6 0.00042 -0.00383 0.00051
F7 -0.00074 0.00328 0.00287
F8 -0.00253 0.00387 -0.01669
F9 0.00039 0.00265 -0.00153
F10 -0.00161 0.00255 -0.00203
F11 -0.02055 -0.00969 0.07049
F12 -0.00337 -0.00547 0.00103
F13 -0.00167 0.00540 0.00158
F14 0.00199 0.00276 0.00125
F15 0.00320 0.00336 -0.00702
F16 -0.00255 -0.00144 0.00495
F17 0.01130 -0.07427 0.08843
F18 0.00130 0.01043 -0.01257
F19 0.00114 -0.00274 -0.00490
F20 -0.00105 -0.00287 -0.00053
F21 -0.00065 -0.00137 -0.00223
F22 0.00225 -0.00415 -0.00262
F23 0.00039 -0.00371 -0.00967
F24 0.00024 -0.00061 -0.00284
F25 0.00841 0.00569 -0.01069
F26 -0.00017 -0.00117 -0.00107
F27 0.00139 0.00061 0.00314
F28 -0.00021 0.00215 -0.00458
F29 0.01046 -0.12421 0.11831
F30 -0.00204 -0.00318 0.00142
F31 0.00188 0.00478 -0.00606
F32 -0.00023 -0.00026 -0.00485
F33 -0.00307 0.00279 0.00388
F34 -0.00310 -0.00675 0.00162
F35 -0.01618 -0.00754 0.07615
F36 -0.00205 0.00824 0.00756
Na1 0.00024 -0.00338 -0.00084
Na2 0.00030 -0.00109 -0.00024
Na3 0.00222 -0.00066 0.00687
Na4 -0.00093 -0.00137 0.00008
Na5 -0.00201 -0.00306 -0.01903
Na6 -0.01310 -0.01418 -0.00602
Na7 0.01033 -0.00991 0.01188
Si1 0.00475 0.27106 -0.47758
Si2 0.01242 0.01806 -0.00464
Si3 -0.00179 -0.01149 0.02096
Si4 0.00442 -0.01001 -0.00821
Si5 -0.00103 -0.00814 -0.00881
Si6 -0.00260 -0.01448 0.03122
K1 -0.01590 -0.00440 0.00559
K2 -0.00447 0.00314 -0.00342
K3 0.01315 -0.00725 -0.00838

Si1 moved by 0.00009 0.00710 -0.01321; energy -51448.474445
Li1 0.00151 -0.00236 -0.00355
Li2 0.00090 0.00024 -0.00595
Li3 0.00096 0.00055 -0.00183
Li4 -0.00316 -0.01055 -0.00906
Li5 -0.00098 -0.00106 -0.00297
Li6 -0.00028 -0.00270 -0.00192
Li7 0.00046 -0.00344 -0.00212
Li8 0.01007 -0.00157 -0.03726
O1 0.00172 -0.00502 -0.00209
O2 0.00015 -0.00501 0.00744
O3 -0.01034 0.02239 -0.05683
F1 -0.00928 0.02497 -0.05235
F2 0.00001 0.00043 -0.00139
F3 0.00189 -0.00273 0.00406
F4 0.00004 -0.00209 0.00583
F5 -0.00139 -0.00053 -0.00199
F6 -0.00240 0.00166 -0.00055
F7 -0.00056 -0.00272 -0.00218
F8 0.00136 -0.00165 0.01631
F9 0.00000 -0.00302 0.00348
F10 -0.00085 -0.00411 0.00183
F11 0.02133 0.00949 -0.06895
F12 0.00273 0.00510 -0.00438
F13 0.00138 -0.00645 -0.00099
F14 -0.00058 -0.00272 -0.00118
F15 -0.00031 -0.00285 0.00358
F16 0.00168 0.00040 -0.00596
F17 -0.01589 0.08630 -0.09846
F18 -0.00170 -0.00930 0.01092
F19 -0.00077 0.00397 0.00536
F20 0.00114 0.00307 0.00008
F21 -0.00011 0.00167 0.00230
F22 -0.00045 0.00082 0.00327
F23 -0.00114 0.00387 0.00868
F24 0.00051 0.00020 0.00162
F25 -0.00922 -0.00473 0.00745
F26 0.00000 0.00024 -0.00120
F27 -0.00036 -0.00061 -0.00354
F28 -0.00018 -0.00174 0.00502
F29 -0.00964 0.10947 -0.10702
F30 0.00175 0.00079 -0.00119
F31 -0.00002 -0.00539 0.00553
F32 -0.00040 -0.00063 0.00454
F33 0.00299 -0.00429 -0.00439
F34 0.00333 0.00548 -0.00103
F35 0.01853 0.00642 -0.07648
F36 0.00159 -0.00829 -0.00869
Na1 -0.00095 0.00391 0.00108
Na2 0.00033 -0.00075 -0.00068
Na3 0.00049 0.00115 -0.00570
Na4 -0.00017 0.00207 -0.00063
Na5 0.00368 0.00190 0.01830
Na6 0.01491 0.01487 0.00542
Na7 -0.00871 0.01118 -0.01108
Si1 -0.00429 -0.26706 0.47909
Si2 -0.01360 -0.01141 0.00506
Si3 0.00483 0.01170 -0.01597
Si4 -0.00250 0.01345 0.00452
Si5 -0.00326 0.00972 0.01039
Si6 -0.00432 0.01250 -0.02660
K1 0.01655 0.00485 -0.00674
K2 0.00326 -0.00456 0.00242
K3 -0.01238 0.00462 0.00935

Si2 moved by 0.01500 0.00001 0.00001; energy -51448.473893
Li1 0.00334 0.00401 0.00261
Li2 -0.00833 -0.00031 -0.00317
Li3 0.00049 0.00016 0.00204
Li4 0.02439 -0.00530 -0.00914
Li5 0.00221 -0.00154 0.00681
Li6 -0.01253 -0.00275 -0.00625
Li7 0.00996 0.01748 0.00967
Li8 0.00200 -0.00061 0.00422
O1 0.00317 0.00264 -0.00153
O2 0.00104 -0.00117 -0.00061
O3 0.18571 0.02973 0.09791
F1 -0.01243 -0.00082 -0.00103
F2 -0.00809 -0.00603 0.00171
F3 0.00141 -0.00090 0.00112
F4 -0.00194 -0.00409 0.00448
F5 -0.00135 0.00020 0.00122
F6 0.11455 0.01186 0.05088
F7 0.00100 -0.00080 0.00097
F8 -0.00294 0.00025 0.00033
F9 0.00199 0.00047 0.00220
F10 -0.00277 -0.00148 -0.00080
F11 -0.02642 0.00148 0.00595
F12 0.05295 0.01185 -0.00705
F13 -0.00128 -0.00165 0.00088
F14 0.00178 0.00096 0.00045
F15 0.00346 0.00141 -0.00270
F16 0.11493 -0.04296 -0.06516
F17 -0.01558 0.00386 -0.01063
F18 -0.00078 0.00104 -0.00160
F19 -0.01122 -0.00134 -0.00294
F20 -0.00119 -0.00098 -0.00172
F21 0.00545 -0.00387 -0.00289
F22 0.00075 0.00035 0.00420
F23 -0.00159 -0.00072 -0.00238
F24 0.00714 -0.00017 -0.00654
F25 0.00298 0.00152 -0.00413
F26 -0.00557 0.00541 -0.00263
F27 0.00175 0.00018 0.00047
F28 -0.00307 0.00109 0.00029
F29 -0.01204 -0.01413 0.00296
F30 0.06396 -0.01055 -0.01668
F31 0.00063 0.00000 -0.00043
F32 0.00101 0.00002 -0.00027
F33 0.00346 0.00247 -0.00061
F34 0.05149 0.00957 -0.00360
F35 -0.00500 -0.01175 -0.01399
F36 -0.00403 0.00306 -0.00008
Na1 0.00072 0.00029 0.00015
Na2 -0.00627 -0.00449 0.00146
Na3 0.00239 0.00098 0.00136
Na4 -0.00213 0.00002 -0.00071
Na5 0.00374 0.00138 0.00038
Na6 -0.00466 -0.01004 0.00732
Na7 -0.00065 0.00497 -0.00119
Si1 0.08426 0.03018 0.03061
Si2 -0.62039 -0.00609 -0.06212
Si3 -0.00575 -0.00188 0.00251
Si4 0.01181 0.00060 -0.00091
Si5 -0.00663 -0.00180 0.00041
Si6 0.00016 0.00191 0.00096
K1 0.01301 -0.01556 0.00337
K2 -0.00649 -0.00322 -0.00565
K3 0.01190 0.00571 -0.01070

Si2 moved by -0.01500 -0.00001 -0.00001; energy -51448.473900
Li1 -0.00062 0.00132 -0.00049
Li2 0.01154 -0.00050 0.00101
Li3 -0.00079 0.00262 0.00336
Li4 -0.02613 0.00664 0.00929
Li5 -0.00442 -0.00031 -0.00627
Li6 0.01172 0.00132 0.00737
Li7 -0.01098 -0.01790 -0.00951
Li8 0.00065 -0.00007 -0.00535
O1 -0.00110 -0.00129 0.00089
O2 -0.00357 0.00088 -0.00176
O3 -0.19364 -0.03194 -0.11142
F1 0.01259 0.00226 0.00122
F2 0.00727 0.00649 -0.00102
F3 -0.00077 -0.00059 -0.00132
F4 0.00107 0.00251 -0.00264
F5 -0.00162 -0.00090 0.00085
F6 -0.10695 -0.01174 -0.04316
F7 -0.00232 0.00142 -0.00029
F8 0.00176 0.00196 -0.00065
F9 -0.00158 -0.00083 -0.00024
F10 0.00030 -0.00011 0.00057
F11 0.02822 -0.00271 -0.00531
F12 -0.05398 -0.01341 0.00415
F13 0.00099 0.00059 -0.00029
F14 -0.00037 -0.00091 -0.00039
F15 -0.00055 -0.00091 -0.00073
F16 -0.11071 0.03804 0.05748
F17 0.01350 -0.00393 0.01122
F18 0.00037 0.00014 -0.00007
F19 0.01161 0.00257 0.00333
F20 0.00129 0.00122 0.00130
F21 -0.00618 0.00416 0.00296
F22 0.00104 -0.00368 -0.00353
F23 0.00085 0.00080 0.00135
F24 -0.00636 -0.00021 0.00534
F25 -0.00371 -0.00055 0.00084
F26 0.00539 -0.00640 0.00033
F27 -0.00074 -0.00016 -0.00088
F28 0.00267 -0.00066 0.00017
F29 0.01172 0.01479 -0.00118
F30 -0.06644 0.00997 0.01979
F31 0.00122 -0.00058 -0.00009
F32 -0.00162 -0.00093 -0.00007
F33 -0.00352 -0.00399 0.00005
F34 -0.05094 -0.00940 0.00333
F35 0.00630 0.01198 0.01521
F36 0.00355 -0.00312 -0.00101
Na1 -0.00142 0.00022 0.00007
Na2 0.00692 0.00261 -0.00240
Na3 0.00032 -0.00047 -0.00016
Na4 0.00102 0.00065 0.00016
Na5 -0.00207 -0.00268 -0.00105
Na6 0.00645 0.01062 -0.00803
Na7 0.00226 -0.00356 0.00197
Si1 -0.08716 -0.03054 -0.03272
Si2 0.62141 0.01552 0.07231
Si3 0.00870 0.00209 0.00252
Si4 -0.00983 0.00295 -0.00278
Si5 0.00233 0.00334 0.00122
Si6 -0.00705 -0.00398 0.00360
K1 -0.01218 0.01582 -0.00447
K2 0.00528 0.00181 0.00459
K3 -0.01111 -0.00825 0.01146

Si2 moved by -0.00222 0.01484 0.00000; energy -51448.474636
Li1 0.00067 0.00278 0.00360
Li2 0.00335 -0.00806 -0.02436
Li3 -0.00090 0.00498 0.00570
Li4 -0.01479 -0.00534 0.00093
Li5 -0.00160 -0.00360 0.00038
Li6 0.00265 -0.00043 0.01499
Li7 0.00743 -0.00212 0.00679
Li8 0.00141 -0.00028 0.00054
O1 -0.00087 -0.01105 0.00091
O2 -0.00315 -0.00387 0.00791
O3 0.00585 0.05813 0.00346
F1 0.00397 0.00237 -0.00186
F2 -0.00607 -0.00444 0.00060
F3 0.00055 -0.00131 0.00066
F4 -0.00146 0.00431 0.00278
F5 -0.00052 -0.00592 -0.00034
F6 -0.00308 0.05499 0.00330
F7 0.00248 -0.01326 0.00240
F8 -0.00114 0.00088 0.00446
F9 0.00077 0.00163 0.00757
F10 -0.00092 -0.00642 -0.00185
F11 0.00116 0.00528 0.00376
F12 0.00921 0.13849 -0.03329
F13 0.00002 -0.00461 0.00150
F14 0.00172 -0.00822 0.00023
F15 0.00115 -0.00448 0.00485
F16 -0.05534 0.08164 0.04242
F17 -0.00331 0.00435 -0.00317
F18 -0.00120 -0.00083 0.00089
F19 0.00158 0.00308 -0.00207
F20 0.00019 -0.00011 -0.00129
F21 -0.00431 -0.00489 -0.00818
F22 0.00228 -0.00383 -0.00606
F23 -0.00050 -0.00154 -0.00275
F24 -0.00060 0.00611 -0.00042
F25 -0.00044 0.00060 -0.00016
F26 0.00422 -0.00755 -0.00069
F27 0.00056 -0.00498 -0.00140
F28 -0.00038 0.00118 0.00230
F29 -0.00197 0.00454 -0.00404
F30 -0.02143 0.06028 0.02176
F31 0.00133 0.00037 0.00440
F32 -0.00064 -0.00525 -0.00138
F33 0.00218 -0.01765 -0.00615
F34 0.00164 0.11723 -0.03242
F35 0.00119 0.00316 0.00063
F36 0.00124 -0.00296 0.00129
Na1 -0.00024 0.00150 -0.00162
Na2 -0.00335 0.02251 0.00607
Na3 0.00168 0.00452 0.00203
Na4 -0.00072 0.00128 -0.00258
Na5 0.00059 0.00263 0.00148
Na6 -0.01000 0.00032 -0.01887
Na7 0.00795 0.01664 -0.00139
Si1 0.00213 -0.01235 0.00710
Si2 0.07902 -0.52012 0.00936
Si3 0.00093 0.00673 -0.00830
Si4 0.00225 0.02072 -0.00525
Si5 -0.00660 0.03602 0.00501
Si6 0.00060 -0.00452 -0.01052
K1 -0.01679 0.00853 -0.00481
K2 0.00001 0.00232 0.00984
K3 0.00829 -0.00999 -0.00671

Si2 moved by 0.00222 -0.01484 0.00000; energy -51448.474549
Li1 0.00204 0.00254 -0.00151
Li2 -0.00016 0.00729 0.02242
Li3 0.00058 -0.00222 -0.00028
Li4 0.01319 0.00645 -0.00099
Li5 -0.00061 0.00176 0.00011
Li6 -0.00346 -0.00106 -0.01384
Li7 -0.00843 0.00147 -0.00672
Li8 0.00124 -0.00040 -0.00163
O1 0.00302 0.01245 -0.00157
O2 0.00066 0.00358 -0.01032
O3 0.00332 -0.05634 -0.00230
F1 -0.00382 -0.00101 0.00199
F2 0.00525 0.00498 0.00008
F3 0.00009 -0.00017 -0.00089
F4 0.00061 -0.00592 -0.00092
F5 -0.00250 0.00521 0.00245
F6 -0.00034 -0.05753 -0.00446
F7 -0.00378 0.01383 -0.00168
F8 -0.00003 0.00131 -0.00476
F9 -0.00038 -0.00198 -0.00561
F10 -0.00153 0.00484 0.00162
F11 0.00057 -0.00659 -0.00322
F12 -0.00714 -0.12488 0.02374
F13 -0.00029 0.00357 -0.00091
F14 -0.00034 0.00827 -0.00017
F15 0.00176 0.00499 -0.00831
F16 0.05730 -0.08343 -0.04657
F17 0.00128 -0.00444 0.00371
F18 0.00080 0.00201 -0.00257
F19 -0.00119 -0.00181 0.00254
F20 -0.00010 0.00034 0.00088
F21 0.00351 0.00519 0.00817
F22 -0.00048 0.00052 0.00674
F23 -0.00024 0.00163 0.00170
F24 0.00135 -0.00651 -0.00074
F25 -0.00027 0.00039 -0.00317
F26 -0.00434 0.00661 -0.00162
F27 0.00048 0.00501 0.00104
F28 -0.00003 -0.00075 -0.00184
F29 0.00165 -0.00410 0.00584
F30 0.01922 -0.06133 -0.01901
F31 0.00054 -0.00095 -0.00491
F32 0.00003 0.00433 0.00102
F33 -0.00228 0.01633 0.00568
F34 -0.00301 -0.13030 0.04058
F35 0.00011 -0.00297 0.00054
F36 -0.00169 0.00295 -0.00236
Na1 -0.00047 -0.00100 0.00182
Na2 0.00395 -0.02406 -0.00691
Na3 0.00105 -0.00401 -0.00081
Na4 -0.00038 -0.00061 0.00199
Na5 0.00110 -0.00389 -0.00214
Na6 0.01160 0.00018 0.01799
Na7 -0.00647 -0.01533 0.00221
Si1 -0.00457 0.01254 -0.00828
Si2 -0.08359 0.52354 -0.01072
Si3 0.00203 -0.00654 0.01339
Si4 -0.00039 -0.01727 0.00155
Si5 0.00232 -0.03461 -0.00347
Si6 -0.00756 0.00249 0.01506
K1 0.01782 -0.00811 0.00372
K2 -0.00121 -0.00369 -0.01094
K3 -0.00748 0.00730 0.00761

Si2 moved by -0.00009 -0.00710 0.01321; energy -51448.474179
Li1 0.00099 0.00535 0.00442
Li2 0.00015 -0.01151 0.03087
Li3 -0.00099 0.00292 0.00295
Li4 -0.00984 0.00422 -0.00937
Li5 0.00295 -0.00063 0.00590
Li6 -0.00058 0.01017 0.01150
Li7 0.00261 0.01151 -0.00467
Li8 0.00211 -0.00017 0.00548
O1 0.00000 0.00508 0.00292
O2 -0.00075 0.00866 -0.01247
O3 0.07890 -0.01230 0.10685
F1 0.00140 -0.00279 0.00131
F2 0.00328 0.00193 0.00508
F3 -0.00020 0.00114 -0.00560
F4 0.00467 0.00418 -0.00670
F5 -0.00177 0.00114 0.00088
F6 0.03579 -0.02048 0.07248
F7 -0.00357 0.01152 -0.00073
F8 0.00146 0.00380 -0.00206
F9 -0.00073 0.00119 -0.00810
F10 -0.00104 0.00141 0.00230
F11 -0.01264 0.00049 0.01279
F12 -0.01391 -0.08611 0.06922
F13 0.00003 0.00140 0.00096
F14 0.00106 0.00388 0.00242
F15 0.00132 0.00688 -0.00902
F16 -0.04036 -0.00204 0.08509
F17 -0.00419 -0.00039 -0.00466
F18 0.00111 0.00415 -0.00467
F19 -0.00213 -0.00275 -0.00150
F20 -0.00083 -0.00126 -0.00406
F21 -0.00168 -0.00706 0.00226
F22 0.00239 -0.00596 -0.00447
F23 -0.00035 -0.00163 -0.00302
F24 -0.00256 -0.00222 -0.01297
F25 0.00086 0.00354 -0.01084
F26 0.00251 -0.00395 0.00414
F27 -0.00046 0.00179 -0.00115
F28 0.00032 0.00207 -0.00349
F29 -0.00302 -0.01408 0.01082
F30 -0.01141 -0.01353 0.06325
F31 0.00014 0.00179 -0.00879
F32 -0.00032 0.00180 -0.00227
F33 -0.00198 0.00322 0.00676
F34 -0.00986 -0.10842 0.08831
F35 -0.00174 -0.00749 -0.00672
F36 -0.00192 0.00488 0.00236
Na1 -0.00055 -0.00158 0.00375
Na2 0.00414 -0.00675 -0.01289
Na3 0.00163 -0.00027 0.00148
Na4 -0.00076 -0.00182 0.00688
Na5 0.00114 0.00116 0.00013
Na6 0.01391 -0.01262 0.01929
Na7 -0.00596 -0.01298 -0.00265
Si1 0.03091 0.02425 -0.00019
Si2 -0.05036 0.25590 -0.52429
Si3 0.00245 -0.01252 0.02609
Si4 -0.00128 -0.00567 -0.01291
Si5 0.00193 -0.01524 -0.00449
Si6 -0.01035 -0.01312 0.01936
K1 0.01245 -0.00513 -0.00983
K2 -0.00136 0.00675 0.00697
K3 -0.01328 -0.00560 0.00935

Si2 moved by 0.00009 0.00710 -0.01321; energy -51448.474240
Li1 0.00172 -0.00002 -0.00233
Li2 0.00301 0.01042 -0.03251
Li3 0.00068 -0.00018 0.00242
Li4 0.00829 -0.00301 0.00925
Li5 -0.00511 -0.00119 -0.00540
Li6 -0.00025 -0.01150 -0.01040
Li7 -0.00369 -0.01208 0.00468
Li8 0.00052 -0.00054 -0.00659
O1 0.00210 -0.00371 -0.00359
O2 -0.00173 -0.00890 0.01007
O3 -0.07618 0.01203 -0.10913
F1 -0.00123 0.00418 -0.00120
F2 -0.00407 -0.00138 -0.00442
F3 0.00082 -0.00261 0.00541
F4 -0.00547 -0.00575 0.00851
F5 -0.00122 -0.00186 0.00118
F6 -0.03567 0.01902 -0.07151
F7 0.00227 -0.01097 0.00140
F8 -0.00260 -0.00159 0.00180
F9 0.00113 -0.00154 0.01010
F10 -0.00142 -0.00298 -0.00251
F11 0.01443 -0.00179 -0.01226
F12 0.01511 0.09614 -0.07637
F13 -0.00032 -0.00245 -0.00039
F14 0.00034 -0.00385 -0.00237
F15 0.00157 -0.00634 0.00559
F16 0.04101 -0.00033 -0.08706
F17 0.00221 0.00032 0.00519
F18 -0.00150 -0.00296 0.00301
F19 0.00251 0.00398 0.00199
F20 0.00091 0.00148 0.00363
F21 0.00093 0.00738 -0.00216
F22 -0.00058 0.00262 0.00516
F23 -0.00038 0.00174 0.00200
F24 0.00327 0.00176 0.01167
F25 -0.00158 -0.00255 0.00760
F26 -0.00269 0.00303 -0.00644
F27 0.00149 -0.00178 0.00073
F28 -0.00071 -0.00163 0.00396
F29 0.00270 0.01460 -0.00903
F30 0.00999 0.01217 -0.06173
F31 0.00173 -0.00238 0.00827
F32 -0.00030 -0.00267 0.00196
F33 0.00190 -0.00473 -0.00728
F34 0.00860 0.09417 -0.08066
F35 0.00305 0.00773 0.00788
F36 0.00147 -0.00492 -0.00348
Na1 -0.00016 0.00210 -0.00351
Na2 -0.00351 0.00490 0.01202
Na3 0.00109 0.00076 -0.00029
Na4 -0.00036 0.00251 -0.00741
Na5 0.00053 -0.00243 -0.00077
Na6 -0.01247 0.01339 -0.02022
Na7 0.00748 0.01430 0.00339
Si1 -0.03357 -0.02437 -0.00103
Si2 0.05019 -0.24570 0.52161
Si3 0.00054 0.01264 -0.02111
Si4 0.00321 0.00911 0.00928
Si5 -0.00625 0.01685 0.00616
Si6 0.00333 0.01101 -0.01484
K1 -0.01161 0.00562 0.00860
K2 0.00016 -0.00819 -0.00800
K3 0.01424 0.00300 -0.00847

Si3 moved by 0.01500 0.00001 0.00001; energy -51448.474406
Li1 0.00232 0.00382 0.00102
Li2 -0.01860 -0.00559 0.00226
Li3 -0.00018 0.00988 0.00718
Li4 0.00020 -0.00003 0.00087
Li5 0.00150 0.00326 0.00076
Li6 -0.00290 -0.00245 0.00031
Li7 0.00089 -0.00047 0.00000
Li8 0.02030 0.00853 -0.00503
O1 0.00312 0.00070 -0.00196
O2 0.13606 -0.04993 0.03344
O3 0.00376 0.00046 0.00238
F1 -0.00390 0.00045 -0.00130
F2 -0.00210 -0.00108 -0.00025
F3 0.11371 -0.04184 0.02700
F4 -0.00939 0.01643 0.00080
F5 -0.00073 -0.00013 0.00137
F6 0.00046 -0.00117 0.00050
F7 0.00108 0.00052 0.00062
F8 -0.01758 0.00305 -0.00743
F9 0.05415 0.00780 0.01063
F10 -0.00284 -0.00299 -0.00264
F11 -0.00096 -0.00076 0.00029
F12 0.00153 0.00031 -0.00184
F13 -0.00105 -0.00061 -0.00054
F14 0.00275 0.00117 0.00296
F15 0.10770 0.03571 -0.05329
F16 0.00208 -0.00057 -0.00171
F17 -0.00642 -0.00096 0.00289
F18 -0.02378 -0.00634 0.00190
F19 -0.00160 0.00026 -0.00006
F20 -0.00146 -0.00071 -0.00023
F21 -0.00020 0.00337 0.00221
F22 0.00338 -0.00228 0.00060
F23 -0.00743 -0.00440 -0.00176
F24 0.00496 -0.00204 -0.00045
F25 0.06854 0.01817 -0.02467
F26 -0.00034 -0.00098 -0.00202
F27 0.00149 0.00082 0.00078
F28 -0.01401 0.00126 0.00096
F29 -0.00205 0.00067 0.00023
F30 0.00133 -0.00035 -0.00033
F31 -0.00739 0.00720 0.01142
F32 0.05206 0.01137 0.00760
F33 0.00157 -0.00047 -0.00007
F34 0.00471 0.00104 -0.00175
F35 -0.00199 -0.00171 0.00359
F36 -0.00172 0.00003 0.00011
Na1 0.00304 0.00009 -0.00036
Na2 -0.00163 -0.00150 -0.00076
Na3 0.01913 -0.00792 -0.00760
Na4 -0.00624 -0.00135 -0.00313
Na5 0.00222 -0.00055 -0.00024
Na6 -0.00031 -0.00409 -0.00915
Na7 -0.00093 0.00112 0.01117
Si1 0.00739 0.00110 -0.00371
Si2 -0.00783 0.00164 0.00047
Si3 -0.55430 0.03026 -0.00571
Si4 0.00307 0.00386 0.00137
Si5 -0.00820 -0.00064 -0.00161
Si6 0.08448 -0.03199 -0.00350
K1 0.00418 0.00347 -0.00711
K2 -0.00871 -0.00240 0.00137
K3 0.00354 0.00057 0.01118

Si3 moved by -0.01500 -0.00001 -0.00001; energy -51448.474357
Li1 0.00041 0.00150 0.00109
Li2 0.02190 0.00474 -0.00426
Li3 -0.00002 -0.00712 -0.00181
Li4 -0.00179 0.00123 -0.00094
Li5 -0.00373 -0.00509 -0.00024
Li6 0.00210 0.00104 0.00084
Li7 -0.00195 -0.00007 0.00004
Li8 -0.01770 -0.00937 0.00406
O1 -0.00104 0.00066 0.00129
O2 -0.14954 0.05761 -0.04148
O3 0.00260 0.00066 -0.00319
F1 0.00405 0.00096 0.00143
F2 0.00130 0.00161 0.00094
F3 -0.10422 0.03378 -0.02270
F4 0.00852 -0.01797 0.00109
F5 -0.00226 -0.00057 0.00069
F6 -0.00243 -0.00099 -0.00058
F7 -0.00240 0.00006 0.00008
F8 0.01630 -0.00091 0.00714
F9 -0.05401 -0.00876 -0.00928
F10 0.00035 0.00143 0.00246
F11 0.00277 -0.00055 0.00022
F12 -0.00223 -0.00079 -0.00150
F13 0.00076 -0.00043 0.00113
F14 -0.00133 -0.00113 -0.00291
F15 -0.10060 -0.03124 0.04448
F16 -0.00302 -0.00046 0.00068
F17 0.00443 0.00085 -0.00233
F18 0.02338 0.00744 -0.00356
F19 0.00196 0.00097 0.00050
F20 0.00156 0.00093 -0.00020
F21 -0.00054 -0.00307 -0.00214
F22 -0.00159 -0.00109 0.00007
F23 0.00667 0.00457 0.00073
F24 -0.00420 0.00168 -0.00078
F25 -0.07184 -0.01972 0.02479
F26 0.00016 0.00002 -0.00027
F27 -0.00047 -0.00081 -0.00120
F28 0.01358 -0.00092 -0.00049
F29 0.00172 -0.00011 0.00152
F30 -0.00162 -0.00205 0.00047
F31 0.00925 -0.00788 -0.01203
F32 -0.05233 -0.01130 -0.00706
F33 -0.00164 -0.00103 -0.00048
F34 -0.00446 -0.00220 0.00226
F35 0.00327 0.00197 -0.00237
F36 0.00125 -0.00007 -0.00122
Na1 -0.00376 0.00045 0.00062
Na2 0.00224 -0.00031 -0.00014
Na3 -0.01633 0.00826 0.00868
Na4 0.00519 0.00201 0.00258
Na5 -0.00055 -0.00073 -0.00041
Na6 0.00206 0.00462 0.00851
Na7 0.00254 0.00025 -0.01047
Si1 -0.00979 -0.00114 0.00249
Si2 0.00662 0.00491 0.00015
Si3 0.55805 -0.03357 0.01394
Si4 -0.00109 -0.00039 -0.00507
Si5 0.00391 0.00218 0.00327
Si6 -0.09186 0.03071 0.00764
K1 -0.00339 -0.00301 0.00594
K2 0.00749 0.00101 -0.00244
K3 -0.00277 -0.00317 -0.01024

Si3 moved by -0.00222 0.01484 0.00000; energy -51448.474371
Li1 0.00364 0.00955 0.00046
Li2 -0.00192 0.02457 -0.01772
Li3 0.01385 0.01898 0.00945
Li4 -0.00088 0.00454 -0.00097
Li5 0.00228 0.00671 -0.00079
Li6 -0.00237 0.00967 0.00052
Li7 -0.00131 0.00410 0.00124
Li8 0.01126 -0.00238 -0.00267
O1 0.00156 0.00146 -0.00766
O2 -0.07862 0.10234 -0.03629
O3 0.00477 0.00057 0.00526
F1 0.00134 0.00023 0.00377
F2 -0.00086 -0.00028 -0.00173
F3 -0.05360 0.08225 -0.02014
F4 0.00430 -0.01200 0.00238
F5 -0.00132 -0.00341 0.00010
F6 -0.00137 -0.00375 0.00175
F7 0.00161 -0.00471 -0.00542
F8 0.01126 0.00043 0.00834
F9 0.00360 0.08702 0.03560
F10 -0.00314 0.00090 -0.00358
F11 0.00025 -0.00072 0.00269
F12 0.00000 0.00026 -0.00253
F13 -0.00147 -0.00046 -0.00257
F14 0.00099 0.00125 -0.00360
F15 0.02646 0.07717 -0.03173
F16 -0.00141 -0.00002 0.00466
F17 -0.00235 0.00185 0.00354
F18 0.01437 0.02029 -0.00883
F19 -0.00057 -0.00466 0.00080
F20 -0.00143 -0.00547 -0.00077
F21 0.00324 -0.00812 -0.00355
F22 -0.00019 -0.01417 0.00058
F23 -0.00501 -0.00374 -0.00079
F24 -0.00043 -0.01384 0.00135
F25 0.00747 0.06659 -0.02008
F26 -0.00264 -0.00254 -0.00640
F27 0.00089 -0.00264 -0.00252
F28 -0.00114 0.00024 -0.00020
F29 0.00002 -0.00142 0.00496
F30 0.00089 -0.00479 0.00073
F31 0.00971 -0.00140 -0.01073
F32 -0.00243 0.09727 0.04226
F33 0.00009 -0.00044 0.00104
F34 -0.00032 -0.00762 0.00896
F35 -0.00178 -0.00058 0.00559
F36 0.00008 -0.00088 -0.00457
Na1 -0.00013 0.00336 0.00410
Na2 -0.00160 0.00339 0.00790
Na3 -0.01098 -0.00364 0.00823
Na4 -0.00485 0.01620 0.00708
Na5 0.00106 0.00185 -0.00077
Na6 -0.00304 -0.00863 0.00419
Na7 0.00224 -0.00898 -0.00552
Si1 -0.00080 -0.00026 -0.01324
Si2 -0.00150 0.00986 -0.01048
Si3 0.11626 -0.54589 0.03824
Si4 0.00519 0.00220 0.01032
Si5 -0.00509 0.00522 0.00977
Si6 -0.05788 0.00491 0.01018
K1 0.00152 0.00066 -0.00756
K2 -0.00064 0.01138 -0.01254
K3 0.00280 -0.00976 -0.00006

Si3 moved by 0.00222 -0.01484 0.00000; energy -51448.474365
Li1 -0.00096 -0.00422 0.00165
Li2 0.00504 -0.02507 0.01533
Li3 -0.01430 -0.01629 -0.00419
Li4 -0.00072 -0.00335 0.00088
Li5 -0.00444 -0.00856 0.00131
Li6 0.00157 -0.01110 0.00059
Li7 0.00027 -0.00463 -0.00122
Li8 -0.00861 0.00176 0.00159
O1 0.00054 -0.00011 0.00699
O2 0.06922 -0.09905 0.03057
O3 0.00164 0.00054 -0.00603
F1 -0.00121 0.00116 -0.00365
F2 0.00005 0.00080 0.00243
F3 0.06014 -0.08708 0.02274
F4 -0.00507 0.01048 -0.00052
F5 -0.00166 0.00271 0.00194
F6 -0.00061 0.00159 -0.00180
F7 -0.00291 0.00529 0.00610
F8 -0.01249 0.00180 -0.00867
F9 -0.00187 -0.08293 -0.02837
F10 0.00068 -0.00249 0.00335
F11 0.00156 -0.00058 -0.00216
F12 -0.00071 -0.00074 -0.00079
F13 0.00119 -0.00059 0.00314
F14 0.00041 -0.00123 0.00363
F15 -0.02237 -0.07648 0.02713
F16 0.00046 -0.00101 -0.00569
F17 0.00036 -0.00200 -0.00290
F18 -0.01472 -0.01909 0.00716
F19 0.00093 0.00589 -0.00035
F20 0.00152 0.00570 0.00033
F21 -0.00404 0.00843 0.00366
F22 0.00203 0.01090 0.00010
F23 0.00430 0.00380 -0.00025
F24 0.00116 0.01335 -0.00255
F25 -0.00927 -0.06629 0.01806
F26 0.00248 0.00157 0.00414
F27 0.00013 0.00266 0.00209
F28 0.00075 0.00023 0.00068
F29 -0.00035 0.00198 -0.00322
F30 -0.00118 0.00240 -0.00056
F31 -0.00778 0.00085 0.01018
F32 0.00034 -0.10501 -0.04939
F33 -0.00016 -0.00106 -0.00161
F34 0.00059 0.00644 -0.00841
F35 0.00309 0.00082 -0.00436
F36 -0.00055 0.00086 0.00349
Na1 -0.00059 -0.00287 -0.00386
Na2 0.00222 -0.00520 -0.00885
Na3 0.01379 0.00422 -0.00706
Na4 0.00372 -0.01543 -0.00751
Na5 0.00062 -0.00313 0.00013
Na6 0.00474 0.00912 -0.00489
Na7 -0.00067 0.01035 0.00628
Si1 -0.00163 0.00028 0.01198
Si2 0.00028 -0.00331 0.01103
Si3 -0.11171 0.54834 -0.03083
Si4 -0.00326 0.00129 -0.01402
Si5 0.00079 -0.00367 -0.00806
Si6 0.05041 -0.00703 -0.00581
K1 -0.00071 -0.00024 0.00644
K2 -0.00058 -0.01283 0.01160
K3 -0.00201 0.00715 0.00091

Si3 moved by -0.00009 -0.00710 0.01321; energy -51448.474316
Li1 0.00081 -0.00143 -0.00084
Li2 0.00895 -0.02802 0.00374
Li3 0.00247 0.00406 -0.00669
Li4 -0.00061 -0.00075 0.00223
Li5 -0.00267 -0.00639 -0.00299
Li6 0.00035 -0.00467 -0.00054
Li7 -0.00051 -0.00179 0.00042
Li8 -0.01714 -0.00529 -0.00454
O1 0.00026 -0.00264 -0.00514
O2 0.05146 -0.06655 0.08384
O3 0.00191 0.00328 -0.01145
F1 -0.00038 0.00310 -0.00462
F2 -0.00145 -0.00174 -0.00149
F3 0.04596 -0.05588 0.07006
F4 -0.00556 0.01239 0.00293
F5 -0.00084 0.00090 -0.00205
F6 -0.00134 0.00206 -0.00382
F7 0.00079 -0.00399 -0.00309
F8 -0.00749 0.00309 -0.00346
F9 0.00680 -0.00966 0.06684
F10 -0.00190 -0.00474 -0.00243
F11 0.00217 0.00029 -0.00472
F12 0.00005 0.00057 -0.00693
F13 -0.00091 -0.00152 -0.00158
F14 -0.00081 -0.00231 -0.00642
F15 -0.06375 -0.06849 0.10084
F16 0.00072 0.00146 -0.00931
F17 0.00150 0.00152 -0.00571
F18 -0.01067 -0.01602 0.01237
F19 0.00036 0.00369 0.00037
F20 0.00019 0.00270 0.00146
F21 0.00031 0.00066 0.00257
F22 0.00087 0.00244 0.00502
F23 0.00178 0.00331 0.00600
F24 0.00063 0.00737 0.00352
F25 -0.03504 -0.05626 0.08776
F26 -0.00062 -0.00222 -0.00195
F27 0.00082 0.00074 -0.00184
F28 0.00103 0.00069 0.00675
F29 -0.00007 0.00474 -0.00548
F30 -0.00043 0.00090 -0.00321
F31 0.00073 -0.00072 0.01985
F32 -0.00085 -0.01011 0.05954
F33 -0.00018 0.00006 -0.00543
F34 -0.00079 0.01065 -0.01135
F35 0.00428 0.00373 -0.00571
F36 -0.00048 -0.00341 -0.00308
Na1 0.00069 0.00093 -0.00182
Na2 -0.00058 0.00268 0.00193
Na3 0.00127 0.00717 -0.01004
Na4 -0.00309 0.00236 -0.00612
Na5 0.00061 -0.00281 0.00175
Na6 -0.00682 0.00980 0.01147
Na7 0.00856 0.00155 0.01543
Si1 -0.00438 -0.00789 0.01983
Si2 0.00036 -0.00935 0.02388
Si3 -0.01926 0.28834 -0.48877
Si4 0.00348 0.01034 0.00562
Si5 -0.00257 0.00411 0.01436
Si6 0.03601 -0.00685 -0.03008
K1 -0.00410 -0.00565 0.01260
K2 0.00134 -0.01699 0.00796
K3 0.00763 0.00256 0.01185

Si3 moved by 0.00009 0.00710 -0.01321; energy -51448.474248
Li1 0.00189 0.00677 0.00294
Li2 -0.00586 0.02756 -0.00576
Li3 -0.00274 -0.00120 0.01207
Li4 -0.00100 0.00196 -0.00228
Li5 0.00048 0.00453 0.00353
Li6 -0.00115 0.00328 0.00168
Li7 -0.00054 0.00128 -0.00036
Li8 0.01967 0.00457 0.00341
O1 0.00186 0.00404 0.00448
O2 -0.05940 0.06936 -0.08784
O3 0.00452 -0.00216 0.01064
F1 0.00051 -0.00170 0.00476
F2 0.00064 0.00226 0.00216
F3 -0.04088 0.05169 -0.06875
F4 0.00474 -0.01389 -0.00111
F5 -0.00215 -0.00158 0.00413
F6 -0.00065 -0.00425 0.00373
F7 -0.00209 0.00458 0.00380
F8 0.00628 -0.00088 0.00309
F9 -0.00627 0.00982 -0.06463
F10 -0.00056 0.00316 0.00218
F11 -0.00036 -0.00160 0.00523
F12 -0.00075 -0.00107 0.00357
F13 0.00062 0.00048 0.00217
F14 0.00221 0.00237 0.00648
F15 0.07575 0.07533 -0.11237
F16 -0.00166 -0.00250 0.00824
F17 -0.00347 -0.00166 0.00635
F18 0.01033 0.01720 -0.01402
F19 -0.00001 -0.00247 0.00005
F20 -0.00010 -0.00246 -0.00188
F21 -0.00106 -0.00041 -0.00252
F22 0.00094 -0.00580 -0.00432
F23 -0.00251 -0.00324 -0.00701
F24 0.00012 -0.00778 -0.00477
F25 0.02728 0.05136 -0.08328
F26 0.00045 0.00125 -0.00036
F27 0.00021 -0.00070 0.00144
F28 -0.00142 -0.00025 -0.00630
F29 -0.00026 -0.00417 0.00723
F30 0.00015 -0.00333 0.00333
F31 0.00116 0.00011 -0.02038
F32 0.00031 0.00940 -0.05933
F33 0.00010 -0.00152 0.00490
F34 0.00106 -0.01192 0.01192
F35 -0.00297 -0.00346 0.00695
F36 0.00001 0.00339 0.00199
Na1 -0.00141 -0.00044 0.00204
Na2 0.00119 -0.00448 -0.00281
Na3 0.00141 -0.00666 0.01126
Na4 0.00201 -0.00174 0.00556
Na5 0.00107 0.00151 -0.00241
Na6 0.00844 -0.00919 -0.01210
Na7 -0.00714 -0.00021 -0.01479
Si1 0.00191 0.00788 -0.02110
Si2 -0.00159 0.01602 -0.02321
Si3 0.02137 -0.29014 0.49351
Si4 -0.00155 -0.00687 -0.00926
Si5 -0.00173 -0.00264 -0.01276
Si6 -0.04319 0.00486 0.03463
K1 0.00497 0.00611 -0.01376
K2 -0.00254 0.01545 -0.00899
K3 -0.00675 -0.00511 -0.01094

Si4 moved by 0.01500 0.00001 0.00001; energy -51448.474286
Li1 -0.00201 0.00238 0.00156
Li2 0.00220 -0.00003 -0.00065
Li3 -0.00754 0.00603 0.01389
Li4 -0.00853 -0.00793 0.00021
Li5 -0.00075 -0.00002 0.00053
Li6 0.00352 -0.00059 0.00090
Li7 0.00555 0.01300 -0.01616
Li8 0.00029 -0.00095 -0.00190
O1 0.17408 0.08500 -0.01843
O2 0.00074 -0.00067 -0.00121
O3 0.00346 0.00227 0.00009
F1 0.00010 0.00127 -0.00017
F2 0.09645 0.03375 -0.00551
F3 -0.00177 -0.00068 -0.00145
F4 0.00052 -0.00018 0.00165
F5 -0.01001 -0.00214 0.00402
F6 -0.00631 -0.00532 -0.00064
F7 -0.01713 0.00663 0.01113
F8 0.00052 0.00307 0.00151
F9 -0.00111 -0.00026 0.00034
F10 0.06680 -0.02445 -0.03332
F11 0.00369 -0.00150 -0.00055
F12 -0.00732 -0.00086 -0.00194
F13 0.08873 -0.03296 0.04002
F14 -0.02158 -0.00255 -0.00476
F15 0.00038 -0.00068 -0.00233
F16 -0.00190 -0.00256 -0.00100
F17 0.00043 0.00161 0.00061
F18 0.00089 0.00230 0.00059
F19 0.00563 -0.00020 0.00191
F20 0.00150 0.00128 -0.00347
F21 -0.01030 -0.00090 0.00459
F22 0.00038 -0.00094 -0.00277
F23 0.00309 -0.00135 0.00238
F24 -0.00120 -0.00067 -0.00016
F25 -0.00006 0.00029 -0.00236
F26 0.06018 -0.01558 0.01389
F27 0.00111 -0.00488 0.01847
F28 0.00100 -0.00005 0.00039
F29 0.00180 0.00273 0.00047
F30 -0.00501 0.00228 0.00110
F31 0.00211 0.00063 0.00338
F32 -0.00092 -0.00450 -0.00632
F33 -0.00946 -0.01771 0.00450
F34 -0.00115 -0.00238 0.00012
F35 0.00191 0.00071 0.00075
F36 0.05900 -0.01652 -0.01635
Na1 -0.01227 0.00298 0.00208
Na2 0.03056 -0.00736 0.00510
Na3 0.00704 -0.00247 -0.00669
Na4 0.00256 -0.00005 -0.00278
Na5 0.00280 -0.00917 0.00439
Na6 0.00465 -0.00518 -0.00459
Na7 -0.01022 0.00556 0.00567
Si1 -0.00585 -0.00364 0.00131
Si2 0.01019 0.00620 -0.00056
Si3 0.00355 0.00469 0.00787
Si4 -0.57068 -0.04430 0.01557
Si5 0.07008 0.03375 -0.03922
Si6 -0.00882 -0.00426 -0.00301
K1 0.00381 0.00069 -0.00005
K2 0.00040 0.00125 -0.00149
K3 0.00013 0.00620 0.00889

Si4 moved by -0.01500 -0.00001 -0.00001; energy -51448.474282
Li1 0.00472 0.00296 0.00054
Li2 0.00100 -0.00082 -0.00138
Li3 0.00713 -0.00326 -0.00854
Li4 0.00691 0.00918 -0.00029
Li5 -0.00143 -0.00182 0.00000
Li6 -0.00434 -0.00085 0.00024
Li7 -0.00660 -0.01365 0.01628
Li8 0.00235 0.00027 0.00078
O1 -0.15768 -0.07256 0.01534
O2 -0.00321 0.00039 -0.00119
O3 0.00297 -0.00113 -0.00089
F1 0.00002 0.00012 0.00030
F2 -0.10584 -0.04059 0.00799
F3 0.00239 -0.00081 0.00124
F4 -0.00135 -0.00139 0.00019
F5 0.00700 0.00139 -0.00191
F6 0.00433 0.00317 0.00056
F7 0.01580 -0.00609 -0.01032
F8 -0.00168 -0.00086 -0.00179
F9 0.00152 -0.00009 0.00164
F10 -0.06911 0.02349 0.03398
F11 -0.00188 0.00016 0.00106
F12 0.00661 0.00047 -0.00142
F13 -0.09161 0.03505 -0.04351
F14 0.02314 0.00248 0.00489
F15 0.00252 0.00118 -0.00111
F16 0.00096 0.00154 -0.00003
F17 -0.00240 -0.00178 0.00001
F18 -0.00129 -0.00111 -0.00225
F19 -0.00530 0.00143 -0.00147
F20 -0.00141 -0.00104 0.00303
F21 0.00954 0.00124 -0.00460
F22 0.00146 -0.00240 0.00346
F23 -0.00384 0.00143 -0.00338
F24 0.00195 0.00029 -0.00105
F25 -0.00065 0.00069 -0.00094
F26 -0.05909 0.01293 -0.01428
F27 -0.00006 0.00485 -0.01877
F28 -0.00141 0.00049 0.00006
F29 -0.00213 -0.00216 0.00127
F30 0.00475 -0.00467 -0.00098
F31 -0.00022 -0.00120 -0.00392
F32 0.00033 0.00357 0.00595
F33 0.00940 0.01627 -0.00506
F34 0.00142 0.00122 0.00038
F35 -0.00061 -0.00044 0.00048
F36 -0.05978 0.01660 0.01535
Na1 0.01156 -0.00251 -0.00176
Na2 -0.02967 0.00540 -0.00586
Na3 -0.00427 0.00301 0.00794
Na4 -0.00367 0.00072 0.00218
Na5 -0.00109 0.00791 -0.00507
Na6 -0.00302 0.00566 0.00386
Na7 0.01167 -0.00419 -0.00490
Si1 0.00340 0.00365 -0.00255
Si2 -0.01145 0.00027 0.00123
Si3 -0.00061 -0.00448 -0.00282
Si4 0.56767 0.04156 -0.01754
Si5 -0.07393 -0.03148 0.04053
Si6 0.00184 0.00218 0.00755
K1 -0.00298 -0.00022 -0.00108
K2 -0.00162 -0.00265 0.00043
K3 0.00074 -0.00884 -0.00803

Si4 moved by -0.00222 0.01484 0.00000; energy -51448.474521
Li1 0.00284 0.00274 -0.00545
Li2 0.00172 0.00272 -0.00154
Li3 0.00423 -0.01481 -0.00607
Li4 -0.00308 0.02076 -0.00812
Li5 -0.00037 0.00074 -0.00390
Li6 -0.00254 0.00065 -0.00364
Li7 0.00840 0.00405 -0.01128
Li8 0.00099 0.00058 0.00227
O1 0.05315 0.10093 -0.00705
O2 -0.00208 -0.00286 -0.00625
O3 0.00354 -0.00903 -0.00218
F1 -0.00037 -0.00529 -0.00023
F2 0.02625 0.07610 -0.00459
F3 -0.00036 -0.00069 -0.00261
F4 -0.00078 -0.00379 0.00071
F5 -0.00087 -0.00082 0.00410
F6 -0.00262 -0.00589 0.00013
F7 -0.00641 0.01637 0.00929
F8 -0.00084 -0.00353 -0.00524
F9 -0.00056 0.00012 -0.00177
F10 -0.03841 0.09589 0.05923
F11 0.00284 -0.01238 -0.00373
F12 -0.00063 -0.00331 -0.00288
F13 -0.05193 0.08773 -0.04333
F14 -0.00612 -0.00121 -0.00075
F15 0.00188 -0.00034 -0.00373
F16 0.00016 -0.00499 -0.00121
F17 0.00008 -0.00692 -0.00210
F18 -0.00026 -0.00047 -0.00469
F19 -0.00302 -0.00534 0.00948
F20 -0.00050 -0.00089 0.00749
F21 -0.00068 0.00427 0.00398
F22 0.00204 -0.00198 0.00798
F23 -0.00213 0.00554 -0.00169
F24 0.00053 -0.00152 0.00205
F25 0.00030 0.00061 -0.00432
F26 -0.01975 0.07133 -0.01792
F27 -0.00207 0.00016 0.01082
F28 -0.00019 -0.00054 -0.00120
F29 0.00091 -0.01378 0.00452
F30 0.00484 -0.00783 -0.00016
F31 0.00194 0.00010 -0.00715
F32 -0.00208 0.00163 -0.00395
F33 -0.00282 -0.00799 0.00154
F34 -0.00029 -0.00830 0.00177
F35 0.00096 -0.00509 0.00047
F36 -0.02569 0.09369 0.04213
Na1 0.00450 -0.01402 -0.00399
Na2 -0.00840 -0.01479 0.00106
Na3 -0.00455 -0.00395 0.00777
Na4 -0.00129 -0.00185 -0.00291
Na5 -0.00329 0.01050 -0.00920
Na6 -0.00796 0.00310 0.00755
Na7 0.00931 0.02351 0.00976
Si1 -0.00353 0.02952 0.00140
Si2 -0.00335 0.02168 0.00228
Si3 0.00328 0.00018 0.01182
Si4 0.04351 -0.53810 -0.02143
Si5 0.02677 0.00638 -0.02612
Si6 -0.00223 0.00679 0.01535
K1 -0.00074 0.00803 0.00001
K2 -0.00052 0.00241 -0.00246
K3 0.00823 0.00358 0.00993

Si4 moved by 0.00222 -0.01484 0.00000; energy -51448.474462
Li1 -0.00012 0.00260 0.00755
Li2 0.00149 -0.00356 -0.00047
Li3 -0.00457 0.01762 0.01141
Li4 0.00154 -0.01970 0.00822
Li5 -0.00183 -0.00259 0.00444
Li6 0.00175 -0.00205 0.00478
Li7 -0.00952 -0.00452 0.01135
Li8 0.00165 -0.00126 -0.00341
O1 -0.04787 -0.09843 0.00601
O2 -0.00043 0.00260 0.00382
O3 0.00280 0.01015 0.00138
F1 0.00053 0.00670 0.00039
F2 -0.03004 -0.07738 0.00583
F3 0.00100 -0.00080 0.00241
F4 -0.00007 0.00222 0.00112
F5 -0.00212 0.00015 -0.00203
F6 0.00065 0.00370 -0.00021
F7 0.00510 -0.01583 -0.00860
F8 -0.00032 0.00572 0.00490
F9 0.00096 -0.00048 0.00373
F10 0.03345 -0.09420 -0.05358
F11 -0.00104 0.01115 0.00428
F12 -0.00011 0.00279 -0.00047
F13 0.04790 -0.08615 0.03931
F14 0.00763 0.00129 0.00083
F15 0.00102 0.00086 0.00029
F16 -0.00111 0.00396 0.00017
F17 -0.00206 0.00676 0.00276
F18 -0.00014 0.00166 0.00302
F19 0.00340 0.00658 -0.00911
F20 0.00059 0.00114 -0.00793
F21 -0.00010 -0.00401 -0.00389
F22 -0.00024 -0.00137 -0.00729
F23 0.00139 -0.00547 0.00070
F24 0.00022 0.00113 -0.00328
F25 -0.00102 0.00036 0.00104
F26 0.02264 -0.07587 0.01983
F27 0.00308 -0.00010 -0.01124
F28 -0.00021 0.00098 0.00164
F29 -0.00123 0.01426 -0.00272
F30 -0.00516 0.00542 0.00027
F31 -0.00007 -0.00069 0.00660
F32 0.00147 -0.00250 0.00363
F33 0.00270 0.00656 -0.00207
F34 0.00055 0.00712 -0.00128
F35 0.00033 0.00536 0.00080
F36 0.02732 -0.09826 -0.04947
Na1 -0.00521 0.01450 0.00428
Na2 0.00908 0.01302 -0.00196
Na3 0.00728 0.00443 -0.00658
Na4 0.00019 0.00252 0.00237
Na5 0.00491 -0.01179 0.00846
Na6 0.00967 -0.00256 -0.00829
Na7 -0.00760 -0.02184 -0.00879
Si1 0.00113 -0.02952 -0.00281
Si2 0.00220 -0.01509 -0.00161
Si3 -0.00030 -0.00001 -0.00679
Si4 -0.04101 0.54415 0.01817
Si5 -0.03085 -0.00491 0.02768
Si6 -0.00473 -0.00886 -0.01073
K1 0.00153 -0.00759 -0.00114
K2 -0.00069 -0.00383 0.00138
K3 -0.00747 -0.00616 -0.00909

Si4 moved by -0.00009 -0.00710 0.01321; energy -51448.474445
Li1 -0.00023 -0.00241 0.01131
Li2 0.00178 -0.00179 0.00012
Li3 0.00784 0.00780 0.02974
Li4 0.00046 -0.02259 0.00045
Li5 -0.00168 -0.00354 0.00697
Li6 0.00207 -0.00492 0.00515
Li7 -0.01224 -0.01131 0.00665
Li8 0.00128 0.00188 0.00474
O1 -0.05029 -0.06138 0.06189
O2 -0.00092 -0.00327 -0.00396
O3 0.00550 0.00416 0.00447
F1 0.00014 0.00384 0.00072
F2 -0.03212 -0.04703 0.05345
F3 0.00021 -0.00247 -0.00243
F4 0.00024 0.00112 -0.00237
F5 -0.00229 0.00246 -0.00025
F6 0.00091 0.00317 0.00219
F7 0.00558 -0.00469 -0.00210
F8 -0.00028 -0.00088 -0.00112
F9 -0.00035 -0.00346 -0.00240
F10 -0.02213 0.00379 0.08889
F11 -0.00070 0.00529 0.00654
F12 0.00067 0.00019 0.00345
F13 0.05478 -0.06910 0.10242
F14 0.01020 0.00151 0.00668
F15 0.00082 -0.00156 -0.00172
F16 -0.00122 0.00166 0.00190
F17 -0.00054 -0.00268 0.00047
F18 -0.00078 -0.00373 -0.00315
F19 0.00429 0.01053 -0.00918
F20 0.00005 0.00495 -0.01237
F21 0.00225 0.00088 -0.00321
F22 -0.00195 0.00201 -0.01053
F23 0.00206 -0.00104 -0.01211
F24 -0.00007 0.00191 -0.00456
F25 -0.00039 -0.00118 -0.00418
F26 0.02057 -0.05401 0.07432
F27 0.00686 0.00391 -0.00538
F28 0.00075 -0.00092 -0.00422
F29 -0.00056 0.00834 0.00128
F30 -0.00677 0.00762 0.00395
F31 0.00150 -0.00316 -0.00825
F32 -0.00396 -0.00845 -0.00385
F33 0.00239 0.00652 0.00026
F34 0.00026 0.00403 0.00142
F35 0.00133 0.00281 -0.00118
F36 -0.00715 -0.00614 0.06860
Na1 -0.00324 0.00276 0.02895
Na2 0.00846 0.00814 -0.01158
Na3 -0.00442 0.00520 0.00570
Na4 -0.00110 0.00096 0.00595
Na5 0.00588 -0.01589 0.00747
Na6 -0.00363 0.00648 -0.00032
Na7 0.00329 0.00013 -0.01137
Si1 -0.00140 -0.01062 -0.00642
Si2 0.00073 -0.00865 -0.01322
Si3 0.00330 0.01098 0.01117
Si4 0.04064 0.24857 -0.48512
Si5 -0.03549 -0.01806 0.00844
Si6 -0.00468 0.00450 0.01454
K1 -0.00008 -0.00341 -0.00382
K2 -0.00036 -0.00389 0.00389
K3 0.00388 0.00424 -0.00369

Si4 moved by 0.00009 0.00710 -0.01321; energy -51448.474514
Li1 0.00295 0.00773 -0.00918
Li2 0.00143 0.00093 -0.00216
Li3 -0.00800 -0.00496 -0.02405
Li4 -0.00200 0.02362 -0.00052
Li5 -0.00054 0.00167 -0.00644
Li6 -0.00285 0.00349 -0.00403
Li7 0.01102 0.01072 -0.00665
Li8 0.00136 -0.00253 -0.00583
O1 0.05384 0.06343 -0.06200
O2 -0.00157 0.00300 0.00158
O3 0.00089 -0.00307 -0.00527
F1 0.00000 -0.00246 -0.00059
F2 0.02946 0.04629 -0.05276
F3 0.00042 0.00097 0.00222
F4 -0.00109 -0.00267 0.00421
F5 -0.00071 -0.00315 0.00228
F6 -0.00287 -0.00534 -0.00223
F7 -0.00687 0.00527 0.00272
F8 -0.00088 0.00311 0.00087
F9 0.00075 0.00310 0.00436
F10 0.01879 -0.00367 -0.08781
F11 0.00250 -0.00660 -0.00600
F12 -0.00139 -0.00070 -0.00679
F13 -0.06370 0.07531 -0.11105
F14 -0.00870 -0.00144 -0.00661
F15 0.00208 0.00207 -0.00171
F16 0.00028 -0.00270 -0.00293
F17 -0.00142 0.00249 0.00014
F18 0.00038 0.00491 0.00149
F19 -0.00390 -0.00920 0.00958
F20 0.00006 -0.00472 0.01196
F21 -0.00299 -0.00060 0.00331
F22 0.00372 -0.00534 0.01119
F23 -0.00277 0.00108 0.01099
F24 0.00084 -0.00229 0.00336
F25 -0.00033 0.00214 0.00088
F26 -0.01504 0.04626 -0.06902
F27 -0.00597 -0.00390 0.00490
F28 -0.00117 0.00139 0.00470
F29 0.00024 -0.00780 0.00045
F30 0.00645 -0.01001 -0.00380
F31 0.00036 0.00260 0.00773
F32 0.00332 0.00750 0.00352
F33 -0.00247 -0.00795 -0.00087
F34 0.00001 -0.00519 -0.00091
F35 -0.00003 -0.00257 0.00238
F36 0.00697 0.00518 -0.07028
Na1 0.00253 -0.00234 -0.02916
Na2 -0.00778 -0.00993 0.01058
Na3 0.00713 -0.00464 -0.00454
Na4 0.00001 -0.00031 -0.00650
Na5 -0.00429 0.01471 -0.00815
Na6 0.00529 -0.00594 -0.00033
Na7 -0.00176 0.00117 0.01214
Si1 -0.00104 0.01069 0.00519
Si2 -0.00193 0.01522 0.01381
Si3 -0.00032 -0.01075 -0.00613
Si4 -0.03511 -0.24565 0.48202
Si5 0.03154 0.01959 -0.00651
Si6 -0.00226 -0.00663 -0.01006
K1 0.00089 0.00384 0.00268
K2 -0.00084 0.00250 -0.00494
K3 -0.00304 -0.00682 0.00462

Si5 moved by 0.01500 0.00001 0.00001; energy -51448.474555
Li1 0.00381 0.00200 0.00243
Li2 -0.00022 -0.00086 -0.00200
Li3 -0.00066 0.00152 -0.00183
Li4 -0.00041 0.00370 -0.00026
Li5 0.00124 -0.00081 -0.00026
Li6 -0.00298 -0.00064 -0.00039
Li7 0.00199 -0.00021 -0.00034
Li8 0.00174 -0.00063 -0.00069
O1 0.13196 0.03810 -0.06023
O2 0.00103 -0.00001 0.00018
O3 0.00443 0.00194 -0.00021
F1 -0.00594 -0.00429 -0.00130
F2 -0.00842 -0.00249 0.00115
F3 0.00099 -0.00031 0.00010
F4 -0.00002 -0.00162 -0.00014
F5 0.07662 0.01124 -0.01836
F6 -0.00046 -0.00089 -0.00012
F7 0.05850 -0.02363 -0.00678
F8 -0.00241 0.00111 -0.00071
F9 0.00098 0.00211 0.00311
F10 -0.01630 -0.00005 0.00888
F11 -0.00030 -0.00220 -0.00057
F12 0.00030 0.00383 -0.00318
F13 -0.02321 0.00128 -0.00595
F14 0.10699 -0.00138 0.05949
F15 0.00370 0.00039 -0.00360
F16 0.00097 0.00070 -0.00078
F17 -0.00214 -0.00152 0.00058
F18 -0.00085 0.00007 -0.00113
F19 -0.00150 -0.00052 0.00080
F20 -0.00893 0.00069 -0.00006
F21 -0.00045 0.00219 -0.00127
F22 0.00314 -0.00076 -0.00007
F23 -0.00194 0.00008 0.00072
F24 0.00094 0.00051 0.00221
F25 0.00060 0.00092 -0.00108
F26 -0.00361 -0.01625 0.01021
F27 0.08076 -0.00427 0.03874
F28 -0.00146 -0.00005 -0.00069
F29 -0.00475 0.00285 -0.00016
F30 0.00175 -0.00146 -0.00044
F31 0.00233 -0.00283 -0.00215
F32 0.00306 0.00153 0.00249
F33 0.05964 -0.03718 -0.00715
F34 0.00136 0.00138 0.00080
F35 -0.00211 0.00256 0.00112
F36 -0.00602 -0.01398 -0.00765
Na1 0.01161 0.00690 0.00856
Na2 -0.01474 -0.01028 0.00674
Na3 0.00537 -0.00059 0.00393
Na4 -0.01409 -0.00387 -0.01133
Na5 0.02391 0.00219 -0.00168
Na6 -0.00415 -0.00116 -0.00027
Na7 0.00494 -0.00931 -0.01115
Si1 0.00760 -0.00007 0.00062
Si2 -0.00507 -0.00189 0.00215
Si3 -0.00457 -0.00377 -0.00007
Si4 0.07280 0.04135 -0.01766
Si5 -0.53083 0.00809 0.00710
Si6 -0.00191 0.00105 0.00528
K1 0.00140 0.01100 0.00412
K2 -0.00959 -0.00005 -0.00064
K3 0.00348 -0.00128 0.00088

Si5 moved by -0.01500 -0.00001 -0.00001; energy -51448.474618
Li1 -0.00108 0.00333 -0.00033
Li2 0.00343 0.00001 -0.00004
Li3 0.00036 0.00125 0.00723
Li4 -0.00118 -0.00251 0.00020
Li5 -0.00345 -0.00105 0.00077
Li6 0.00218 -0.00078 0.00154
Li7 -0.00305 -0.00033 0.00041
Li8 0.00090 -0.00005 -0.00043
O1 -0.13919 -0.04197 0.06789
O2 -0.00354 -0.00027 -0.00259
O3 0.00192 -0.00083 -0.00061
F1 0.00608 0.00566 0.00144
F2 0.00762 0.00306 -0.00051
F3 -0.00035 -0.00118 -0.00031
F4 -0.00084 0.00003 0.00198
F5 -0.07356 -0.00917 0.01535
F6 -0.00150 -0.00126 0.00005
F7 -0.06001 0.02403 0.00743
F8 0.00124 0.00109 0.00042
F9 -0.00057 -0.00247 -0.00116
F10 0.01372 -0.00148 -0.00909
F11 0.00211 0.00089 0.00108
F12 -0.00100 -0.00433 -0.00015
F13 0.02288 -0.00219 0.00645
F14 -0.09992 0.00121 -0.05219
F15 -0.00081 0.00012 0.00018
F16 -0.00191 -0.00170 -0.00026
F17 0.00015 0.00138 0.00004
F18 0.00045 0.00110 -0.00054
F19 0.00185 0.00176 -0.00037
F20 0.00901 -0.00047 -0.00031
F21 -0.00030 -0.00190 0.00132
F22 -0.00134 -0.00257 0.00072
F23 0.00120 0.00001 -0.00176
F24 -0.00017 -0.00090 -0.00342
F25 -0.00133 0.00006 -0.00221
F26 0.00345 0.01524 -0.01249
F27 -0.08238 0.00455 -0.04385
F28 0.00105 0.00050 0.00116
F29 0.00442 -0.00236 0.00191
F30 -0.00205 -0.00094 0.00058
F31 -0.00049 0.00224 0.00161
F32 -0.00369 -0.00244 -0.00282
F33 -0.05891 0.03459 0.00638
F34 -0.00111 -0.00252 -0.00028
F35 0.00339 -0.00231 0.00012
F36 0.00553 0.01406 0.00657
Na1 -0.01233 -0.00647 -0.00849
Na2 0.01530 0.00851 -0.00775
Na3 -0.00267 0.00111 -0.00273
Na4 0.01289 0.00454 0.01083
Na5 -0.02216 -0.00336 0.00092
Na6 0.00587 0.00172 -0.00042
Na7 -0.00334 0.01079 0.01203
Si1 -0.00998 0.00015 -0.00189
Si2 0.00388 0.00841 -0.00151
Si3 0.00755 0.00397 0.00510
Si4 -0.07117 -0.03841 0.01464
Si5 0.52679 -0.00271 -0.01149
Si6 -0.00501 -0.00310 -0.00073
K1 -0.00064 -0.01051 -0.00523
K2 0.00837 -0.00141 -0.00037
K3 -0.00269 -0.00135 0.00000

Si5 moved by -0.00222 0.01484 0.00000; energy -51448.473980
Li1 0.00050 0.00251 -0.00145
Li2 0.00116 0.00022 0.00355
Li3 -0.00021 0.00208 -0.00145
Li4 -0.00053 0.00433 -0.00046
Li5 -0.00117 -0.00162 0.00054
Li6 0.00026 -0.00003 -0.00169
Li7 -0.00077 0.00268 -0.00215
Li8 0.00108 0.00241 -0.00255
O1 0.02382 0.07490 -0.02234
O2 -0.00132 -0.00013 -0.00589
O3 0.00313 -0.01032 -0.00077
F1 -0.00263 -0.00351 0.00037
F2 -0.00063 -0.00074 0.00277
F3 0.00124 -0.00349 0.00046
F4 -0.00025 0.00020 -0.00133
F5 -0.00340 0.05617 -0.00177
F6 -0.00115 -0.00694 -0.00030
F7 -0.03286 0.11754 0.01894
F8 -0.00147 0.00156 -0.00370
F9 0.00084 -0.00616 -0.00708
F10 -0.00707 0.00122 0.00649
F11 0.00132 -0.00516 -0.00092
F12 0.00079 -0.01796 0.00342
F13 -0.00483 0.00447 -0.00376
F14 -0.01736 0.05791 -0.01197
F15 0.00269 0.00150 -0.00571
F16 0.00105 -0.01277 -0.00286
F17 -0.00056 -0.00632 0.00201
F18 -0.00062 -0.00044 -0.00198
F19 0.00013 -0.00065 0.00122
F20 0.00028 0.00276 0.00112
F21 0.00018 -0.00154 0.00410
F22 0.00156 -0.00167 0.00495
F23 -0.00008 -0.00072 0.00219
F24 0.00068 0.00088 -0.00176
F25 -0.00094 -0.00310 -0.00094
F26 -0.00101 -0.00147 0.00203
F27 -0.01371 0.05502 -0.00929
F28 -0.00109 0.00084 -0.00194
F29 0.00306 -0.00356 0.00061
F30 0.00016 -0.00632 0.00019
F31 -0.00277 -0.00174 -0.00943
F32 0.00011 0.00121 0.00192
F33 -0.04781 0.23186 0.03636
F34 0.00154 -0.01085 -0.00390
F35 0.00365 -0.00464 0.00193
F36 -0.00746 -0.00160 0.00148
Na1 0.00253 -0.00511 0.00490
Na2 -0.00353 0.01425 -0.02865
Na3 0.00136 -0.00037 -0.00172
Na4 -0.00205 -0.00958 0.01918
Na5 0.00233 -0.00561 -0.00069
Na6 0.00570 0.01831 0.00436
Na7 -0.01127 -0.00552 0.01561
Si1 -0.00328 0.01860 -0.00085
Si2 -0.00253 0.03896 0.00085
Si3 0.00098 0.00489 0.00892
Si4 0.02251 0.00645 -0.01474
Si5 0.08223 -0.60699 -0.00466
Si6 -0.00144 -0.00023 0.01513
K1 0.01068 0.00424 0.00940
K2 0.00022 0.01266 -0.01757
K3 -0.00206 0.00633 0.00133

Si5 moved by 0.00222 -0.01484 0.00000; energy -51448.473992
Li1 0.00222 0.00280 0.00357
Li2 0.00204 -0.00106 -0.00556
Li3 -0.00011 0.00071 0.00682
Li4 -0.00108 -0.00313 0.00041
Li5 -0.00102 -0.00022 0.00001
Li6 -0.00106 -0.00139 0.00286
Li7 -0.00027 -0.00320 0.00221
Li8 0.00155 -0.00309 0.00142
O1 -0.02112 -0.07278 0.02131
O2 -0.00118 -0.00014 0.00349
O3 0.00330 0.01145 -0.00004
F1 0.00276 0.00493 -0.00023
F2 -0.00019 0.00122 -0.00210
F3 -0.00060 0.00200 -0.00064
F4 -0.00059 -0.00179 0.00316
F5 0.00007 -0.05706 0.00414
F6 -0.00084 0.00477 0.00019
F7 0.03676 -0.13320 -0.02337
F8 0.00031 0.00065 0.00342
F9 -0.00044 0.00581 0.00907
F10 0.00454 -0.00280 -0.00663
F11 0.00050 0.00386 0.00143
F12 -0.00151 0.01756 -0.00679
F13 0.00449 -0.00556 0.00433
F14 0.01772 -0.05764 0.01091
F15 0.00020 -0.00098 0.00228
F16 -0.00199 0.01172 0.00179
F17 -0.00140 0.00618 -0.00138
F18 0.00023 0.00162 0.00033
F19 0.00023 0.00188 -0.00081
F20 -0.00019 -0.00252 -0.00158
F21 -0.00096 0.00181 -0.00406
F22 0.00026 -0.00165 -0.00429
F23 -0.00065 0.00081 -0.00321
F24 0.00007 -0.00128 0.00052
F25 0.00022 0.00407 -0.00233
F26 0.00087 0.00043 -0.00430
F27 0.01554 -0.05517 0.00995
F28 0.00070 -0.00042 0.00240
F29 -0.00336 0.00414 0.00113
F30 -0.00044 0.00391 -0.00009
F31 0.00466 0.00114 0.00895
F32 -0.00073 -0.00210 -0.00221
F33 0.04219 -0.20887 -0.03104
F34 -0.00126 0.00967 0.00439
F35 -0.00231 0.00491 -0.00068
F36 0.00707 0.00147 -0.00263
Na1 -0.00322 0.00570 -0.00466
Na2 0.00423 -0.01624 0.02822
Na3 0.00136 0.00089 0.00288
Na4 0.00093 0.01042 -0.01980
Na5 -0.00070 0.00425 0.00004
Na6 -0.00404 -0.01791 -0.00511
Na7 0.01273 0.00684 -0.01472
Si1 0.00079 -0.01863 -0.00040
Si2 0.00128 -0.03243 -0.00011
Si3 0.00199 -0.00472 -0.00397
Si4 -0.02073 -0.00270 0.01110
Si5 -0.08605 0.59968 0.00525
Si6 -0.00554 -0.00182 -0.01062
K1 -0.00979 -0.00381 -0.01047
K2 -0.00141 -0.01399 0.01632
K3 0.00288 -0.00893 -0.00046

Si5 moved by -0.00009 -0.00710 0.01321; energy -51448.474212
Li1 0.00340 -0.00093 0.00827
Li2 0.00120 0.00256 0.00118
Li3 -0.00059 -0.00275 0.01177
Li4 -0.00114 -0.00406 0.00199
Li5 -0.00183 0.00074 0.00487
Li6 -0.00143 -0.00387 0.00773
Li7 -0.00033 -0.00461 0.00328
Li8 0.00167 -0.00255 0.00208
O1 -0.07921 -0.06531 0.11615
O2 0.00143 -0.00477 -0.00490
O3 0.00412 0.00549 0.00259
F1 0.00423 0.00612 0.00356
F2 0.00155 0.00408 0.00088
F3 -0.00064 0.00075 -0.00410
F4 -0.00114 -0.00505 -0.00215
F5 -0.02079 -0.03317 0.06370
F6 -0.00089 0.00119 -0.00037
F7 0.00372 -0.03779 0.04712
F8 -0.00122 -0.00180 -0.00308
F9 0.00036 -0.00211 0.00019
F10 0.00874 -0.00022 -0.00958
F11 0.00044 0.00210 0.00287
F12 -0.00061 0.00697 -0.00125
F13 0.01599 -0.00557 0.01834
F14 0.05640 -0.03034 0.10278
F15 0.00228 -0.00237 -0.00536
F16 -0.00174 0.00416 0.00304
F17 -0.00115 0.00428 0.00041
F18 -0.00066 -0.00116 -0.00270
F19 0.00045 0.00281 -0.00437
F20 -0.00130 -0.00080 -0.00573
F21 -0.00113 0.00580 -0.00692
F22 -0.00023 0.00289 -0.00944
F23 -0.00077 0.00279 -0.00571
F24 0.00160 -0.00200 -0.00692
F25 0.00047 0.00231 -0.00531
F26 0.00287 0.01175 -0.01027
F27 0.03803 -0.03186 0.10273
F28 0.00016 -0.00260 -0.00189
F29 -0.00039 -0.00081 0.00526
F30 -0.00052 0.00202 -0.00080
F31 0.00067 -0.00585 -0.00225
F32 0.00006 -0.00406 -0.01000
F33 0.01017 -0.07375 0.03837
F34 -0.00020 0.00082 0.00253
F35 -0.00202 0.00575 0.00315
F36 0.00539 0.01313 0.01268
Na1 0.00734 0.01159 -0.00417
Na2 0.00739 -0.03196 0.01881
Na3 0.00301 -0.00063 0.00879
Na4 -0.00747 0.02230 0.01602
Na5 -0.00598 -0.00081 -0.00835
Na6 0.00054 -0.00354 -0.00490
Na7 -0.00352 0.01500 0.00116
Si1 -0.00252 -0.01111 -0.01136
Si2 0.00029 -0.00974 -0.00338
Si3 0.00003 0.00577 0.01731
Si4 -0.05026 -0.03277 -0.00285
Si5 0.00861 0.28678 -0.50349
Si6 -0.00382 0.00972 0.01131
K1 0.00009 0.00784 -0.00599
K2 0.00039 -0.02203 0.00880
K3 0.00032 -0.00462 -0.00209

Si5 moved by 0.00009 0.00710 -0.01321; energy -51448.474204
Li1 -0.00072 0.00624 -0.00616
Li2 0.00200 -0.00341 -0.00323
Li3 0.00024 0.00553 -0.00637
Li4 -0.00047 0.00523 -0.00207
Li5 -0.00036 -0.00259 -0.00434
Li6 0.00064 0.00243 -0.00661
Li7 -0.00071 0.00407 -0.00324
Li8 0.00097 0.00188 -0.00318
O1 0.07223 0.06277 -0.11092
O2 -0.00390 0.00446 0.00250
O3 0.00227 -0.00435 -0.00341
F1 -0.00411 -0.00472 -0.00345
F2 -0.00235 -0.00357 -0.00018
F3 0.00126 -0.00226 0.00388
F4 0.00030 0.00348 0.00399
F5 0.02310 0.03475 -0.06587
F6 -0.00108 -0.00333 0.00030
F7 -0.00527 0.03923 -0.04634
F8 0.00007 0.00400 0.00283
F9 0.00004 0.00172 0.00173
F10 -0.01125 -0.00135 0.00947
F11 0.00137 -0.00339 -0.00236
F12 -0.00010 -0.00744 -0.00207
F13 -0.01621 0.00453 -0.01775
F14 -0.04883 0.03057 -0.09682
F15 0.00060 0.00285 0.00194
F16 0.00079 -0.00517 -0.00410
F17 -0.00082 -0.00443 0.00020
F18 0.00026 0.00234 0.00103
F19 -0.00008 -0.00156 0.00481
F20 0.00139 0.00104 0.00528
F21 0.00034 -0.00548 0.00697
F22 0.00206 -0.00623 0.01014
F23 0.00005 -0.00271 0.00467
F24 -0.00086 0.00164 0.00572
F25 -0.00118 -0.00136 0.00200
F26 -0.00295 -0.01271 0.00803
F27 -0.04331 0.03202 -0.11172
F28 -0.00056 0.00303 0.00234
F29 0.00005 0.00142 -0.00353
F30 0.00022 -0.00439 0.00096
F31 0.00119 0.00527 0.00169
F32 -0.00067 0.00311 0.00960
F33 -0.01019 0.07175 -0.03839
F34 0.00046 -0.00193 -0.00200
F35 0.00335 -0.00549 -0.00196
F36 -0.00584 -0.01312 -0.01372
Na1 -0.00806 -0.01112 0.00442
Na2 -0.00655 0.02951 -0.01937
Na3 -0.00027 0.00117 -0.00761
Na4 0.00645 -0.02187 -0.01669
Na5 0.00769 -0.00049 0.00773
Na6 0.00116 0.00412 0.00421
Na7 0.00504 -0.01353 -0.00046
Si1 0.00009 0.01107 0.01018
Si2 -0.00149 0.01620 0.00401
Si3 0.00295 -0.00545 -0.01220
Si4 0.05164 0.03610 -0.00078
Si5 -0.00860 -0.28364 0.50521
Si6 -0.00316 -0.01179 -0.00676
K1 0.00069 -0.00743 0.00481
K2 -0.00160 0.02086 -0.00992
K3 0.00048 0.00203 0.00298

Si6 moved by 0.01500 0.00001 0.00001; energy -51448.474199
Li1 -0.00243 0.00064 0.00169
Li2 0.02650 0.01852 -0.01366
Li3 -0.00412 -0.00243 0.00239
Li4 -0.00470 0.00001 -0.00052
Li5 0.01393 -0.01994 0.00451
Li6 0.00173 0.00175 0.00018
Li7 0.00121 -0.00078 0.00096
Li8 -0.00898 0.00289 -0.00421
O1 0.00298 0.00164 0.00052
O2 0.17132 -0.05055 -0.03143
O3 0.00684 0.00157 0.00140
F1 -0.00026 0.00067 -0.00019
F2 -0.00010 0.00025 0.00028
F3 -0.01025 0.00131 -0.00191
F4 0.05886 0.02883 -0.00489
F5 -0.00302 -0.00113 0.00103
F6 -0.00428 -0.00186 -0.00089
F7 -0.00095 -0.00153 -0.00151
F8 0.06850 0.00611 0.05075
F9 -0.01822 -0.00297 -0.01357
F10 0.00184 -0.00184 -0.00077
F11 0.00193 -0.00003 -0.00060
F12 -0.00120 0.00009 -0.00181
F13 0.00102 -0.00103 0.00204
F14 -0.00085 -0.00073 -0.00053
F15 -0.02728 -0.00290 0.00397
F16 -0.00201 -0.00066 0.00021
F17 0.00140 -0.00088 0.00330
F18 0.06812 0.04088 -0.01099
F19 0.00244 0.00572 -0.00261
F20 -0.00096 0.00937 0.00336
F21 -0.00254 -0.00032 -0.00018
F22 0.00265 -0.00230 -0.00009
F23 0.00350 -0.00238 -0.00125
F24 -0.01041 -0.00388 -0.00146
F25 0.00040 0.01477 -0.01521
F26 0.00143 -0.00019 -0.00074
F27 0.00191 -0.00110 -0.00089
F28 0.10126 -0.01862 -0.01179
F29 0.00149 0.00161 -0.00170
F30 -0.00078 -0.00268 0.00215
F31 0.05530 0.00157 0.01765
F32 -0.01069 0.01740 0.00455
F33 -0.00078 -0.00059 0.00024
F34 -0.00242 -0.00611 0.00756
F35 0.00234 0.00076 0.00037
F36 0.00188 -0.00014 -0.00075
Na1 -0.00928 -0.00553 -0.01396
Na2 0.00122 -0.00122 -0.00097
Na3 0.00666 0.00899 0.00385
Na4 0.00761 0.00983 0.00860
Na5 0.00144 -0.00121 -0.00130
Na6 -0.00077 -0.00175 0.00556
Na7 -0.00667 -0.00125 -0.01111
Si1 -0.00645 -0.00152 -0.00049
Si2 0.00297 0.00795 -0.00492
Si3 0.09003 -0.04182 0.02564
Si4 -0.00437 0.00222 -0.00299
Si5 -0.00062 0.00307 0.00169
Si6 -0.57830 -0.00498 0.00186
K1 0.00823 0.00023 0.00582
K2 0.00037 -0.00167 0.00046
K3 0.00431 0.00000 -0.00268

Si6 moved by -0.01500 -0.00001 -0.00001; energy -51448.474340
Li1 0.00516 0.00468 0.00041
Li2 -0.02304 -0.01900 0.01136
Li3 0.00377 0.00518 0.00300
Li4 0.00312 0.00116 0.00048
Li5 -0.01620 0.01825 -0.00396
Li6 -0.00257 -0.00318 0.00095
Li7 -0.00226 0.00026 -0.00092
Li8 0.01156 -0.00352 0.00307
O1 -0.00086 -0.00027 -0.00116
O2 -0.15493 0.04227 0.02459
O3 -0.00042 -0.00044 -0.00220
F1 0.00038 0.00073 0.00031
F2 -0.00071 0.00027 0.00040
F3 0.01087 -0.00272 0.00169
F4 -0.05976 -0.02975 0.00662
F5 0.00003 0.00042 0.00104
F6 0.00230 -0.00032 0.00083
F7 -0.00032 0.00210 0.00221
F8 -0.06929 -0.00401 -0.05197
F9 0.01856 0.00265 0.01541
F10 -0.00428 0.00023 0.00053
F11 -0.00013 -0.00127 0.00111
F12 0.00051 -0.00056 -0.00154
F13 -0.00131 -0.00002 -0.00147
F14 0.00226 0.00077 0.00060
F15 0.03045 0.00353 -0.00743
F16 0.00106 -0.00037 -0.00124
F17 -0.00338 0.00072 -0.00265
F18 -0.06854 -0.04127 0.00973
F19 -0.00212 -0.00450 0.00305
F20 0.00104 -0.00916 -0.00380
F21 0.00177 0.00061 0.00024
F22 -0.00083 -0.00100 0.00076
F23 -0.00421 0.00243 0.00021
F24 0.01118 0.00340 0.00025
F25 -0.00108 -0.01365 0.01179
F26 -0.00158 -0.00076 -0.00153
F27 -0.00086 0.00114 0.00051
F28 -0.11439 0.02534 0.01593
F29 -0.00182 -0.00103 0.00341
F30 0.00053 0.00028 -0.00204
F31 -0.05368 -0.00220 -0.01844
F32 0.01006 -0.01828 -0.00487
F33 0.00071 -0.00089 -0.00078
F34 0.00270 0.00489 -0.00699
F35 -0.00102 -0.00049 0.00085
F36 -0.00236 0.00013 -0.00031
Na1 0.00870 0.00605 0.01422
Na2 -0.00059 -0.00061 0.00004
Na3 -0.00387 -0.00851 -0.00267
Na4 -0.00875 -0.00904 -0.00905
Na5 0.00024 -0.00007 0.00066
Na6 0.00238 0.00230 -0.00624
Na7 0.00811 0.00263 0.01180
Si1 0.00401 0.00151 -0.00075
Si2 -0.00424 -0.00135 0.00555
Si3 -0.08629 0.04133 -0.02067
Si4 0.00629 0.00125 -0.00071
Si5 -0.00372 -0.00155 -0.00009
Si6 0.56401 0.00557 0.00482
K1 -0.00738 0.00023 -0.00702
K2 -0.00158 0.00023 -0.00152
K3 -0.00347 -0.00262 0.00361

Si6 moved by -0.00222 0.01484 0.00000; energy -51448.474409
Li1 -0.00115 0.01562 0.00199
Li2 0.02095 -0.02002 -0.00853
Li3 -0.00279 0.01097 0.00452
Li4 -0.00232 0.00732 -0.00975
Li5 -0.01304 0.00888 -0.00130
Li6 0.00400 0.00883 -0.00156
Li7 -0.00204 0.00455 -0.00173
Li8 -0.00415 0.02069 -0.01480
O1 0.00275 -0.00011 -0.00534
O2 -0.06788 0.08720 0.01084
O3 0.00596 0.00164 0.00592
F1 -0.00070 -0.00106 0.00183
F2 -0.00075 -0.00201 -0.00017
F3 -0.00234 -0.00029 0.00116
F4 0.01347 0.14214 -0.01722
F5 -0.00157 -0.00141 -0.00165
F6 -0.00044 -0.00070 0.00320
F7 -0.00091 0.00058 -0.00204
F8 -0.00426 0.05449 0.00907
F9 0.00811 0.00988 0.01285
F10 0.00082 -0.00603 -0.00815
F11 0.00024 0.00045 0.00581
F12 -0.00107 -0.00100 0.00121
F13 -0.00087 -0.00035 -0.00420
F14 -0.00011 -0.00013 -0.00296
F15 0.01509 0.00572 -0.00572
F16 -0.00101 -0.00005 0.00199
F17 -0.00043 -0.00405 0.01146
F18 0.03255 0.13173 -0.02571
F19 0.00517 -0.00995 0.00488
F20 0.00347 -0.00855 -0.00526
F21 -0.00163 -0.00597 -0.00034
F22 0.00140 -0.01284 -0.00011
F23 0.00212 -0.01543 -0.00201
F24 -0.00621 -0.00148 -0.00004
F25 0.00688 -0.00368 0.00532
F26 0.00101 -0.00460 -0.00101
F27 -0.00196 -0.00140 -0.00728
F28 -0.04696 0.06593 0.00896
F29 -0.00013 0.00086 0.00124
F30 -0.00428 -0.00293 0.00853
F31 -0.00477 0.05294 0.00844
F32 0.00338 -0.00660 -0.00378
F33 0.00012 -0.00168 -0.00227
F34 -0.00125 0.00384 0.00239
F35 0.00113 -0.00298 0.00305
F36 -0.00015 0.00044 -0.00223
Na1 -0.00410 0.00223 0.01959
Na2 0.00054 0.00176 0.00067
Na3 0.01008 0.01276 0.00902
Na4 0.00900 -0.00222 0.01030
Na5 0.00055 0.00217 0.00228
Na6 0.00021 -0.00436 -0.00547
Na7 -0.00125 -0.00258 0.01184
Si1 -0.00245 0.00388 -0.01379
Si2 0.00179 -0.00051 -0.01410
Si3 -0.04232 0.00771 -0.00700
Si4 -0.00143 0.00900 0.00844
Si5 -0.00032 0.00152 0.01338
Si6 0.07577 -0.54710 -0.00849
K1 -0.00027 -0.00369 -0.00144
K2 -0.00075 0.00448 -0.00141
K3 0.00139 -0.00434 -0.00330

Si6 moved by 0.00222 -0.01484 0.00000; energy -51448.474430
Li1 0.00385 -0.01026 0.00013
Li2 -0.01768 0.01906 0.00647
Li3 0.00250 -0.00822 0.00084
Li4 0.00074 -0.00610 0.00961
Li5 0.01069 -0.01075 0.00185
Li6 -0.00479 -0.01026 0.00269
Li7 0.00097 -0.00508 0.00175
Li8 0.00675 -0.02156 0.01385
O1 -0.00066 0.00147 0.00472
O2 0.06938 -0.08835 -0.01418
O3 0.00043 -0.00051 -0.00674
F1 0.00084 0.00247 -0.00172
F2 -0.00006 0.00253 0.00088
F3 0.00295 -0.00123 -0.00136
F4 -0.00895 -0.12975 0.01610
F5 -0.00141 0.00071 0.00371
F6 -0.00152 -0.00144 -0.00326
F7 -0.00038 0.00002 0.00275
F8 0.00380 -0.05191 -0.00721
F9 -0.00769 -0.01027 -0.01086
F10 -0.00329 0.00446 0.00800
F11 0.00157 -0.00174 -0.00528
F12 0.00036 0.00052 -0.00454
F13 0.00058 -0.00069 0.00480
F14 0.00151 0.00016 0.00301
F15 -0.01209 -0.00523 0.00225
F16 0.00006 -0.00097 -0.00303
F17 -0.00153 0.00390 -0.01088
F18 -0.03925 -0.14390 0.02809
F19 -0.00475 0.01112 -0.00439
F20 -0.00332 0.00878 0.00479
F21 0.00088 0.00626 0.00041
F22 0.00038 0.00948 0.00078
F23 -0.00284 0.01558 0.00097
F24 0.00694 0.00113 -0.00118
F25 -0.00772 0.00460 -0.00861
F26 -0.00117 0.00363 -0.00124
F27 0.00297 0.00144 0.00684
F28 0.04252 -0.06399 -0.00736
F29 -0.00020 -0.00027 0.00045
F30 0.00397 0.00055 -0.00838
F31 0.00630 -0.05376 -0.01024
F32 -0.00404 0.00563 0.00344
F33 -0.00020 0.00018 0.00171
F34 0.00153 -0.00496 -0.00190
F35 0.00018 0.00325 -0.00186
F36 -0.00034 -0.00044 0.00120
Na1 0.00336 -0.00181 -0.01922
Na2 0.00009 -0.00358 -0.00161
Na3 -0.00746 -0.01229 -0.00787
Na4 -0.01007 0.00281 -0.01080
Na5 0.00112 -0.00346 -0.00290
Na6 0.00145 0.00495 0.00476
Na7 0.00278 0.00405 -0.01110
Si1 0.00001 -0.00393 0.01261
Si2 -0.00299 0.00701 0.01472
Si3 0.04574 -0.00725 0.01196
Si4 0.00339 -0.00556 -0.01225
Si5 -0.00396 0.00000 -0.01173
Si6 -0.08241 0.54393 0.01069
K1 0.00111 0.00412 0.00034
K2 -0.00045 -0.00589 0.00038
K3 -0.00057 0.00175 0.00417

Si6 moved by -0.00009 -0.00710 0.01321; energy -51448.474321
Li1 0.00357 -0.00315 -0.00191
Li2 -0.02141 0.00154 -0.00126
Li3 0.00169 -0.00176 0.00034
Li4 0.00051 -0.00851 0.00680
Li5 0.00208 -0.00132 -0.00570
Li6 -0.00360 -0.00679 0.00032
Li7 0.00022 -0.00371 0.00102
Li8 0.00618 -0.01997 0.00688
O1 0.00161 -0.00297 -0.00404
O2 -0.00115 -0.03300 0.05925
O3 0.00083 0.00450 -0.00980
F1 0.00026 0.00393 -0.00455
F2 0.00067 0.00039 -0.00260
F3 0.00373 -0.00073 0.00301
F4 -0.01226 -0.07809 0.06055
F5 -0.00249 -0.00225 0.00029
F6 -0.00089 0.00144 -0.00237
F7 -0.00202 -0.00515 -0.00500
F8 0.03956 -0.01294 0.15765
F9 -0.00230 0.00065 0.00895
F10 -0.00009 -0.00551 -0.00130
F11 0.00159 0.00181 -0.00788
F12 0.00008 0.00326 -0.00632
F13 0.00082 -0.00295 -0.00205
F14 -0.00102 -0.00265 -0.00240
F15 -0.00123 -0.00350 0.00403
F16 0.00010 0.00136 -0.00482
F17 -0.00111 0.01037 -0.01286
F18 -0.03457 -0.09748 0.06633
F19 -0.00405 0.00797 0.00072
F20 0.00000 -0.00046 0.00321
F21 0.00052 0.00322 0.00067
F22 0.00021 0.00449 0.00215
F23 -0.00260 0.00980 0.00261
F24 0.00678 0.00117 0.00312
F25 -0.00883 0.00065 0.00489
F26 -0.00050 0.00089 -0.00390
F27 -0.00062 -0.00483 -0.00267
F28 -0.00136 -0.02459 0.05005
F29 0.00003 0.00479 -0.00915
F30 0.00279 0.00208 -0.00572
F31 0.01528 -0.01711 0.11032
F32 0.00040 -0.00263 0.00269
F33 -0.00003 -0.00367 -0.00313
F34 0.00388 0.00315 -0.00614
F35 0.00057 0.00346 -0.00408
F36 0.00228 -0.00384 -0.01049
Na1 -0.00895 0.01537 0.00370
Na2 0.00042 -0.00181 0.00132
Na3 -0.00240 -0.00230 -0.00959
Na4 0.00457 0.01096 -0.00918
Na5 0.00075 0.00033 0.00197
Na6 0.00843 -0.00571 0.01574
Na7 -0.01091 0.01183 0.01014
Si1 -0.00035 -0.01725 0.02630
Si2 -0.00316 -0.00682 0.01850
Si3 0.01096 0.00618 -0.02381
Si4 -0.00215 0.00916 0.01145
Si5 -0.00051 0.01208 0.01016
Si6 0.00310 0.25266 -0.50737
K1 0.00969 0.00030 0.00727
K2 -0.00030 -0.00318 0.00073
K3 -0.00345 -0.00304 0.00701

Si6 moved by 0.00009 0.00710 -0.01321; energy -51448.474239
Li1 -0.00085 0.00846 0.00403
Li2 0.02481 -0.00240 -0.00063
Li3 -0.00200 0.00455 0.00505
Li4 -0.00211 0.00980 -0.00687
Li5 -0.00427 -0.00059 0.00629
Li6 0.00280 0.00536 0.00085
Li7 -0.00128 0.00319 -0.00096
Li8 -0.00356 0.01911 -0.00803
O1 0.00049 0.00433 0.00339
O2 -0.00368 0.03360 -0.06110
O3 0.00553 -0.00338 0.00898
F1 -0.00010 -0.00250 0.00469
F2 -0.00148 0.00011 0.00327
F3 -0.00311 -0.00077 -0.00318
F4 0.01365 0.08256 -0.05941
F5 -0.00050 0.00156 0.00179
F6 -0.00110 -0.00362 0.00228
F7 0.00072 0.00571 0.00570
F8 -0.04613 0.01256 -0.17163
F9 0.00271 -0.00102 -0.00688
F10 -0.00236 0.00391 0.00105
F11 0.00023 -0.00312 0.00842
F12 -0.00080 -0.00375 0.00297
F13 -0.00111 0.00190 0.00264
F14 0.00242 0.00269 0.00244
F15 0.00420 0.00400 -0.00750
F16 -0.00105 -0.00239 0.00379
F17 -0.00085 -0.01041 0.01340
F18 0.03079 0.09104 -0.06671
F19 0.00444 -0.00677 -0.00033
F20 0.00008 0.00075 -0.00362
F21 -0.00129 -0.00294 -0.00062
F22 0.00159 -0.00781 -0.00149
F23 0.00187 -0.00972 -0.00363
F24 -0.00602 -0.00153 -0.00436
F25 0.00799 0.00030 -0.00806
F26 0.00035 -0.00187 0.00161
F27 0.00165 0.00486 0.00229
F28 0.00236 0.02439 -0.05001
F29 -0.00035 -0.00420 0.01093
F30 -0.00310 -0.00451 0.00584
F31 -0.01054 0.01853 -0.10049
F32 -0.00098 0.00162 -0.00302
F33 -0.00005 0.00220 0.00259
F34 -0.00367 -0.00432 0.00666
F35 0.00072 -0.00316 0.00532
F36 -0.00275 0.00377 0.00936
Na1 0.00821 -0.01477 -0.00354
Na2 0.00021 0.00000 -0.00223
Na3 0.00512 0.00283 0.01078
Na4 -0.00566 -0.01028 0.00857
Na5 0.00092 -0.00164 -0.00264
Na6 -0.00666 0.00625 -0.01628
Na7 0.01254 -0.01059 -0.00943
Si1 -0.00207 0.01714 -0.02754
Si2 0.00201 0.01342 -0.01785
Si3 -0.00793 -0.00579 0.02855
Si4 0.00406 -0.00562 -0.01509
Si5 -0.00379 -0.01055 -0.00854
Si6 -0.00574 -0.25270 0.51455
K1 -0.00892 0.00011 -0.00842
K2 -0.00091 0.00175 -0.00181
K3 0.00422 0.00045 -0.00612

K1 moved by 0.01500 0.00001 0.00001; energy -51448.478161
Li1 0.00170 0.00281 0.00119
Li2 0.00559 -0.00168 -0.00532
Li3 0.00059 0.00154 0.00275
Li4 0.00104 0.00333 0.00079
Li5 -0.00293 -0.00068 0.00031
Li6 0.00002 -0.00108 0.00021
Li7 -0.00191 -0.00093 -0.00031
Li8 0.00192 -0.00041 -0.00078
O1 -0.00222 -0.00184 0.00036
O2 -0.00650 0.00055 -0.00110
O3 -0.00410 -0.00079 -0.00244
F1 0.00270 0.00043 0.00202
F2 0.00007 0.00068 0.00034
F3 0.00087 -0.00143 0.00069
F4 -0.00258 -0.00202 -0.00007
F5 0.00048 -0.00076 -0.00047
F6 0.00121 0.00049 0.00054
F7 -0.00080 -0.00030 -0.00011
F8 0.00642 -0.00062 0.00212
F9 -0.00018 -0.00013 0.00159
F10 -0.00267 0.00088 0.00062
F11 0.00222 -0.00015 0.00099
F12 -0.00128 0.00092 -0.00218
F13 -0.00097 0.00053 0.00036
F14 0.00279 -0.00018 0.00031
F15 0.00282 0.00020 -0.00271
F16 0.00182 -0.00119 0.00072
F17 -0.00185 -0.00091 0.00115
F18 -0.00072 0.00169 -0.00257
F19 0.00108 -0.00068 -0.00042
F20 0.00023 0.00020 -0.00010
F21 0.00001 0.00054 0.00031
F22 0.00034 -0.00182 0.00019
F23 -0.00060 0.00022 -0.00042
F24 0.00031 0.00060 0.00061
F25 -0.00100 0.00043 -0.00145
F26 -0.00075 -0.00072 -0.00095
F27 -0.00038 -0.00107 -0.00171
F28 0.00079 -0.00058 -0.00201
F29 0.00330 -0.00236 0.00169
F30 -0.00232 0.00035 0.00049
F31 0.00017 -0.00038 -0.00081
F32 -0.00116 -0.00108 0.00044
F33 0.00265 -0.00316 -0.00047
F34 0.00249 0.00129 -0.00129
F35 -0.00110 -0.00026 0.00256
F36 -0.00067 -0.00047 -0.00079
Na1 -0.00001 0.00041 0.00045
Na2 0.00044 -0.00054 -0.00058
Na3 0.00003 -0.00083 0.00105
Na4 -0.00026 0.00056 -0.00009
Na5 0.00071 -0.00269 -0.00374
Na6 0.00161 0.00046 -0.00010
Na7 0.00928 0.00104 0.00003
Si1 0.01039 0.01015 -0.01364
Si2 0.01200 -0.01222 0.00562
Si3 0.00531 0.00179 -0.00170
Si4 0.00436 0.00109 -0.00273
Si5 -0.00107 0.01125 0.00614
Si6 0.00433 -0.00057 0.01319
K1 -0.05272 0.00241 -0.00067
K2 -0.00042 -0.00096 0.00141
K3 -0.00104 -0.00131 0.00052

K1 moved by -0.01500 -0.00001 -0.00001; energy -51448.478150
Li1 0.00101 0.00252 0.00091
Li2 -0.00238 0.00086 0.00334
Li3 -0.00090 0.00124 0.00265
Li4 -0.00265 -0.00211 -0.00085
Li5 0.00073 -0.00119 0.00019
Li6 -0.00081 -0.00034 0.00093
Li7 0.00086 0.00039 0.00036
Li8 0.00072 -0.00028 -0.00034
O1 0.00430 0.00322 -0.00100
O2 0.00398 -0.00081 -0.00133
O3 0.01049 0.00188 0.00165
F1 -0.00249 0.00098 -0.00190
F2 -0.00087 -0.00015 0.00034
F3 -0.00024 -0.00007 -0.00088
F4 0.00173 0.00044 0.00189
F5 -0.00349 0.00005 0.00252
F6 -0.00326 -0.00262 -0.00063
F7 -0.00051 0.00086 0.00079
F8 -0.00698 0.00271 -0.00189
F9 0.00057 -0.00022 0.00039
F10 0.00021 -0.00245 -0.00084
F11 -0.00029 -0.00103 -0.00055
F12 0.00056 -0.00140 -0.00117
F13 0.00069 -0.00157 0.00023
F14 -0.00143 0.00019 -0.00029
F15 0.00001 0.00025 -0.00057
F16 -0.00289 0.00030 -0.00187
F17 -0.00011 0.00077 -0.00053
F18 0.00032 -0.00050 0.00089
F19 -0.00071 0.00193 0.00086
F20 -0.00014 0.00003 -0.00032
F21 -0.00077 -0.00025 -0.00024
F22 0.00146 -0.00153 0.00048
F23 -0.00014 -0.00013 -0.00061
F24 0.00043 -0.00098 -0.00182
F25 0.00028 0.00055 -0.00185
F26 0.00059 -0.00024 -0.00133
F27 0.00140 0.00109 0.00131
F28 -0.00116 0.00100 0.00246
F29 -0.00303 0.00291 -0.00017
F30 0.00202 -0.00277 -0.00036
F31 0.00169 -0.00021 0.00028
F32 0.00053 0.00017 -0.00078
F33 -0.00304 0.00156 -0.00027
F34 -0.00285 -0.00229 0.00186
F35 0.00240 0.00053 -0.00131
F36 0.00020 0.00044 -0.00029
Na1 -0.00069 0.00009 -0.00022
Na2 0.00020 -0.00128 -0.00034
Na3 0.00267 0.00136 0.00013
Na4 -0.00084 0.00011 -0.00046
Na5 0.00093 0.00140 0.00308
Na6 0.00007 0.00008 -0.00058
Na7 -0.00774 0.00029 0.00075
Si1 -0.01284 -0.01003 0.01221
Si2 -0.01318 0.01901 -0.00505
Si3 -0.00226 -0.00158 0.00672
Si4 -0.00244 0.00236 -0.00097
Si5 -0.00311 -0.00976 -0.00449
Si6 -0.01128 -0.00150 -0.00855
K1 0.05331 -0.00239 -0.00040
K2 -0.00078 -0.00046 -0.00247
K3 0.00185 -0.00131 0.00037

K1 moved by -0.00222 0.01484 0.00000; energy -51448.478279
Li1 0.00161 0.00329 0.00210
Li2 -0.00022 -0.00261 0.00176
Li3 -0.00002 0.00271 0.00222
Li4 0.00115 0.00328 0.00101
Li5 -0.00070 -0.00078 0.00391
Li6 -0.00085 0.00051 0.00170
Li7 -0.00030 0.00396 0.00092
Li8 0.00140 -0.00009 -0.00166
O1 -0.00167 -0.00156 -0.00075
O2 -0.00169 0.00106 -0.00050
O3 0.00470 0.00129 0.00139
F1 -0.00069 0.00363 0.00097
F2 -0.00123 -0.00259 0.00068
F3 0.00043 -0.00125 0.00138
F4 0.00011 0.00105 0.00054
F5 -0.00216 -0.00046 -0.00237
F6 0.00079 0.00025 0.00067
F7 -0.00109 -0.00243 -0.00139
F8 -0.00226 0.00353 -0.00051
F9 0.00019 0.00003 0.00222
F10 0.00016 -0.00330 -0.00044
F11 0.00051 0.00481 0.00172
F12 0.00090 -0.00377 -0.00020
F13 0.00065 -0.00235 -0.00021
F14 -0.00163 0.00479 -0.00242
F15 0.00063 0.00234 -0.00192
F16 -0.00226 0.00364 -0.00295
F17 -0.00134 -0.00059 0.00251
F18 0.00015 0.00059 0.00039
F19 -0.00099 -0.00200 -0.00223
F20 0.00008 0.00019 -0.00166
F21 -0.00015 -0.00254 -0.00004
F22 0.00084 -0.00230 0.00001
F23 -0.00025 -0.00092 -0.00010
F24 0.00131 -0.00037 -0.00302
F25 -0.00078 0.00017 -0.00046
F26 0.00013 -0.00288 -0.00056
F27 -0.00035 -0.00011 -0.00149
F28 -0.00101 0.00161 0.00030
F29 -0.00163 0.00579 -0.00003
F30 0.00182 -0.00256 -0.00078
F31 0.00079 -0.00012 -0.00016
F32 -0.00100 -0.00083 0.00120
F33 -0.00098 0.00273 -0.00080
F34 -0.00006 0.00334 -0.00063
F35 0.00024 0.00130 0.00112
F36 -0.00028 -0.00202 -0.00096
Na1 -0.00026 0.00067 0.00083
Na2 0.00068 0.00277 -0.00079
Na3 0.00057 0.00330 -0.00243
Na4 -0.00063 0.00049 0.00099
Na5 -0.00102 -0.00173 0.00334
Na6 0.00075 0.00167 -0.00119
Na7 0.00022 -0.00135 0.00019
Si1 0.00527 -0.00847 -0.00755
Si2 -0.01813 0.01158 -0.00341
Si3 0.00415 0.00081 -0.00297
Si4 0.00093 0.00970 -0.00156
Si5 0.00827 0.00486 0.01165
Si6 -0.00465 -0.00501 -0.00138
K1 0.01099 -0.03544 0.00707
K2 -0.00080 -0.00223 -0.00142
K3 0.00056 0.00101 -0.00178

K1 moved by 0.00222 -0.01484 0.00000; energy -51448.478277
Li1 0.00111 0.00204 0.00002
Li2 0.00342 0.00173 -0.00380
Li3 -0.00029 0.00007 0.00318
Li4 -0.00272 -0.00209 -0.00107
Li5 -0.00149 -0.00109 -0.00337
Li6 0.00005 -0.00194 -0.00055
Li7 -0.00075 -0.00447 -0.00086
Li8 0.00124 -0.00059 0.00056
O1 0.00378 0.00291 0.00011
O2 -0.00081 -0.00135 -0.00188
O3 0.00171 -0.00014 -0.00220
F1 0.00083 -0.00220 -0.00084
F2 0.00041 0.00311 0.00001
F3 0.00021 -0.00025 -0.00158
F4 -0.00095 -0.00261 0.00131
F5 -0.00082 -0.00027 0.00446
F6 -0.00293 -0.00199 -0.00069
F7 -0.00020 0.00300 0.00209
F8 0.00114 -0.00130 0.00028
F9 0.00021 -0.00039 -0.00023
F10 -0.00264 0.00173 0.00022
F11 0.00148 -0.00582 -0.00131
F12 -0.00159 0.00329 -0.00314
F13 -0.00095 0.00131 0.00081
F14 0.00285 -0.00541 0.00234
F15 0.00222 -0.00185 -0.00146
F16 0.00109 -0.00442 0.00168
F17 -0.00064 0.00046 -0.00189
F18 -0.00055 0.00057 -0.00204
F19 0.00133 0.00323 0.00263
F20 0.00001 0.00004 0.00123
F21 -0.00060 0.00283 0.00009
F22 0.00096 -0.00104 0.00065
F23 -0.00048 0.00100 -0.00094
F24 -0.00054 -0.00001 0.00179
F25 0.00006 0.00080 -0.00284
F26 -0.00029 0.00193 -0.00172
F27 0.00138 0.00012 0.00109
F28 0.00061 -0.00116 0.00019
F29 0.00130 -0.00518 0.00175
F30 -0.00209 0.00017 0.00092
F31 0.00107 -0.00046 -0.00035
F32 0.00038 -0.00010 -0.00155
F33 0.00092 -0.00427 0.00025
F34 0.00025 -0.00442 0.00112
F35 0.00107 -0.00103 0.00009
F36 -0.00019 0.00200 -0.00012
Na1 -0.00044 -0.00017 -0.00062
Na2 -0.00006 -0.00460 -0.00013
Na3 0.00217 -0.00279 0.00367
Na4 -0.00048 0.00017 -0.00156
Na5 0.00269 0.00048 -0.00399
Na6 0.00092 -0.00114 0.00049
Na7 0.00134 0.00278 0.00058
Si1 -0.00773 0.00832 0.00633
Si2 0.01664 -0.00504 0.00399
Si3 -0.00115 -0.00055 0.00796
Si4 0.00104 -0.00624 -0.00215
Si5 -0.01268 -0.00327 -0.01011
Si6 -0.00235 0.00294 0.00582
K1 -0.00946 0.03549 -0.00772
K2 -0.00040 0.00081 0.00037
K3 0.00026 -0.00361 0.00263

K1 moved by -0.00009 -0.00710 0.01321; energy -51448.478213
Li1 0.00136 0.00293 0.00161
Li2 -0.00113 0.00276 -0.00161
Li3 -0.00046 0.00010 0.00286
Li4 -0.00148 -0.00037 -0.00264
Li5 -0.00111 0.00246 0.00152
Li6 -0.00054 -0.00052 0.00000
Li7 -0.00067 -0.00163 -0.00127
Li8 0.00104 -0.00174 0.00195
O1 0.00125 0.00031 0.00133
O2 0.00057 -0.00020 -0.00319
O3 0.00333 0.00156 0.00002
F1 0.00303 0.00091 0.00082
F2 -0.00001 0.00165 0.00086
F3 -0.00014 0.00171 -0.00336
F4 -0.00157 -0.00308 0.00047
F5 -0.00271 -0.00323 0.00123
F6 -0.00130 -0.00101 0.00302
F7 -0.00065 0.00038 0.00100
F8 0.00444 -0.00110 0.00403
F9 0.00058 -0.00043 -0.00245
F10 -0.00240 0.00113 0.00154
F11 0.00090 -0.00250 0.00256
F12 -0.00099 0.00254 -0.00133
F13 0.00008 -0.00072 0.00108
F14 0.00247 -0.00224 0.00404
F15 0.00159 -0.00087 0.00245
F16 0.00029 -0.00310 0.00643
F17 0.00017 0.00253 -0.00249
F18 -0.00070 0.00225 -0.00320
F19 0.00015 -0.00019 0.00158
F20 0.00017 -0.00122 -0.00133
F21 -0.00040 0.00155 0.00032
F22 0.00082 -0.00164 -0.00035
F23 -0.00045 0.00092 -0.00153
F24 0.00098 -0.00230 -0.00079
F25 0.00053 0.00202 -0.00399
F26 -0.00021 0.00053 -0.00065
F27 -0.00009 -0.00108 -0.00066
F28 -0.00152 -0.00075 -0.00258
F29 -0.00018 -0.00226 0.00421
F30 -0.00080 -0.00074 0.00176
F31 0.00035 -0.00059 -0.00248
F32 0.00122 0.00218 -0.00081
F33 0.00123 -0.00380 0.00220
F34 -0.00067 -0.00392 0.00503
F35 0.00257 -0.00011 -0.00125
F36 -0.00015 0.00091 -0.00044
Na1 -0.00032 0.00093 0.00138
Na2 0.00012 -0.00272 -0.00126
Na3 0.00248 -0.00401 0.00263
Na4 -0.00056 0.00149 0.00096
Na5 -0.00109 0.00295 0.00165
Na6 0.00073 -0.00103 0.00117
Na7 0.00058 0.00138 -0.00296
Si1 -0.01643 -0.00418 0.00582
Si2 0.01019 -0.00281 -0.00919
Si3 -0.00587 -0.00746 0.01482
Si4 0.00119 -0.00144 -0.00486
Si5 -0.00311 0.00753 -0.00504
Si6 0.00216 0.00091 0.01105
K1 -0.00057 0.02337 -0.03816
K2 0.00100 -0.00050 0.00346
K3 0.00060 -0.00434 0.00304

K1 moved by 0.00009 0.00710 -0.01321; energy -51448.478230
Li1 0.00135 0.00239 0.00049
Li2 0.00432 -0.00358 -0.00046
Li3 0.00014 0.00266 0.00252
Li4 -0.00013 0.00155 0.00258
Li5 -0.00108 -0.00429 -0.00101
Li6 -0.00025 -0.00091 0.00113
Li7 -0.00039 0.00108 0.00132
Li8 0.00160 0.00105 -0.00306
O1 0.00083 0.00103 -0.00198
O2 -0.00303 -0.00010 0.00080
O3 0.00308 -0.00042 -0.00086
F1 -0.00280 0.00061 -0.00106
F2 -0.00080 -0.00113 -0.00018
F3 0.00078 -0.00319 0.00315
F4 0.00072 0.00149 0.00138
F5 -0.00027 0.00254 0.00081
F6 -0.00070 -0.00112 -0.00313
F7 -0.00065 0.00018 -0.00033
F8 -0.00522 0.00327 -0.00406
F9 -0.00017 0.00007 0.00441
F10 -0.00006 -0.00272 -0.00175
F11 0.00106 0.00141 -0.00216
F12 0.00029 -0.00302 -0.00203
F13 -0.00036 -0.00033 -0.00050
F14 -0.00109 0.00222 -0.00402
F15 0.00094 0.00110 -0.00516
F16 -0.00157 0.00247 -0.00788
F17 -0.00216 -0.00268 0.00310
F18 0.00029 -0.00108 0.00154
F19 0.00021 0.00144 -0.00113
F20 -0.00008 0.00145 0.00090
F21 -0.00037 -0.00125 -0.00025
F22 0.00099 -0.00169 0.00102
F23 -0.00029 -0.00082 0.00050
F24 -0.00022 0.00190 -0.00041
F25 -0.00124 -0.00104 0.00070
F26 0.00005 -0.00149 -0.00162
F27 0.00111 0.00109 0.00023
F28 0.00109 0.00117 0.00303
F29 -0.00011 0.00288 -0.00252
F30 0.00050 -0.00165 -0.00162
F31 0.00151 0.00000 0.00195
F32 -0.00182 -0.00306 0.00048
F33 -0.00135 0.00226 -0.00278
F34 0.00096 0.00278 -0.00455
F35 -0.00129 0.00039 0.00247
F36 -0.00032 -0.00095 -0.00066
Na1 -0.00038 -0.00042 -0.00114
Na2 0.00051 0.00090 0.00033
Na3 0.00026 0.00448 -0.00143
Na4 -0.00055 -0.00081 -0.00151
Na5 0.00278 -0.00427 -0.00227
Na6 0.00094 0.00157 -0.00185
Na7 0.00097 0.00002 0.00369
Si1 0.01421 0.00416 -0.00701
Si2 -0.01145 0.00932 0.00999
Si3 0.00875 0.00764 -0.00972
Si4 0.00075 0.00494 0.00116
Si5 -0.00115 -0.00589 0.00677
Si6 -0.00905 -0.00293 -0.00655
K1 0.00133 -0.02337 0.03693
K2 -0.00224 -0.00093 -0.00454
K3 0.00021 0.00176 -0.00215

K2 moved by 0.01500 0.00001 0.00001; energy -51448.478348
Li1 0.00464 0.00476 0.00400
Li2 0.00113 -0.00058 -0.00116
Li3 0.00008 0.00089 0.00532
Li4 -0.00038 0.00078 0.00023
Li5 -0.00047 -0.00094 0.00024
Li6 -0.00241 -0.00126 -0.00062
Li7 0.00002 -0.00030 0.00000
Li8 0.00662 -0.00330 0.00114
O1 0.00133 0.00034 0.00009
O2 -0.00111 0.00060 -0.00181
O3 0.00357 0.00300 0.00341
F1 -0.00748 -0.00127 -0.00242
F2 -0.00080 0.00004 0.00024
F3 0.00458 -0.00202 0.00075
F4 -0.00044 -0.00099 0.00085
F5 0.00364 -0.00064 0.00007
F6 -0.00072 -0.00125 -0.00034
F7 0.00042 0.00101 0.00032
F8 -0.00091 0.00107 -0.00028
F9 0.00142 0.00006 0.00097
F10 -0.00148 -0.00078 -0.00031
F11 -0.00064 -0.00146 -0.00070
F12 0.00060 -0.00013 -0.00169
F13 -0.00064 -0.00054 0.00021
F14 0.00140 0.00021 -0.00072
F15 0.00198 -0.00016 -0.00131
F16 0.00180 -0.00016 -0.00016
F17 -0.00411 0.00066 0.00083
F18 -0.00088 0.00069 -0.00096
F19 -0.00045 0.00029 -0.00015
F20 -0.00262 -0.00041 -0.00022
F21 -0.00031 0.00041 0.00148
F22 0.00527 -0.00057 0.00258
F23 -0.00372 0.00033 -0.00220
F24 0.00055 0.00058 0.00001
F25 0.00438 0.00045 -0.00274
F26 -0.00030 -0.00042 -0.00158
F27 0.00354 -0.00106 0.00136
F28 -0.00054 0.00019 0.00022
F29 -0.00291 0.00039 0.00164
F30 0.00040 -0.00096 0.00057
F31 0.00081 -0.00023 -0.00038
F32 0.00114 0.00022 -0.00048
F33 0.00270 -0.00060 -0.00196
F34 0.00094 -0.00058 0.00041
F35 0.00478 0.00198 0.00312
F36 -0.00054 -0.00007 -0.00059
Na1 0.00031 0.00097 0.00006
Na2 -0.00016 -0.00108 -0.00045
Na3 0.00267 0.00076 -0.00058
Na4 -0.00174 -0.00060 -0.00059
Na5 0.00630 -0.00173 0.00040
Na6 0.00087 -0.00106 -0.00075
Na7 0.00078 0.00082 0.00000
Si1 0.01701 -0.00250 -0.00618
Si2 -0.00646 0.00300 -0.00072
Si3 -0.00660 -0.00117 0.00400
Si4 0.00199 0.00198 -0.00144
Si5 -0.01114 0.00031 0.00158
Si6 -0.00249 -0.00103 0.00261
K1 0.00057 0.00005 0.00118
K2 -0.02659 0.00203 -0.00766
K3 0.00072 0.00109 0.00128

K2 moved by -0.01500 -0.00001 -0.00001; energy -51448.478361
Li1 -0.00192 0.00053 -0.00196
Li2 0.00208 -0.00026 -0.00087
Li3 -0.00036 0.00188 0.00007
Li4 -0.00121 0.00042 -0.00029
Li5 -0.00173 -0.00092 0.00027
Li6 0.00159 -0.00015 0.00179
Li7 -0.00108 -0.00023 0.00004
Li8 -0.00400 0.00269 -0.00230
O1 0.00076 0.00101 -0.00073
O2 -0.00141 -0.00087 -0.00060
O3 0.00276 -0.00191 -0.00427
F1 0.00776 0.00268 0.00260
F2 0.00000 0.00048 0.00044
F3 -0.00392 0.00059 -0.00099
F4 -0.00042 -0.00059 0.00099
F5 -0.00657 -0.00019 0.00205
F6 -0.00125 -0.00091 0.00028
F7 -0.00171 -0.00044 0.00037
F8 -0.00025 0.00113 0.00000
F9 -0.00102 -0.00041 0.00100
F10 -0.00099 -0.00080 0.00009
F11 0.00245 0.00013 0.00119
F12 -0.00131 -0.00034 -0.00166
F13 0.00035 -0.00050 0.00037
F14 0.00001 -0.00019 0.00078
F15 0.00092 0.00067 -0.00213
F16 -0.00278 -0.00090 -0.00092
F17 0.00213 -0.00084 -0.00022
F18 0.00048 0.00048 -0.00070
F19 0.00081 0.00095 0.00059
F20 0.00272 0.00068 -0.00019
F21 -0.00043 -0.00012 -0.00142
F22 -0.00348 -0.00281 -0.00202
F23 0.00298 -0.00024 0.00122
F24 0.00022 -0.00097 -0.00122
F25 -0.00517 0.00065 -0.00060
F26 0.00014 -0.00054 -0.00071
F27 -0.00254 0.00104 -0.00175
F28 0.00014 0.00025 0.00024
F29 0.00258 0.00019 0.00007
F30 -0.00070 -0.00144 -0.00045
F31 0.00105 -0.00035 -0.00014
F32 -0.00176 -0.00112 0.00014
F33 -0.00276 -0.00091 0.00140
F34 -0.00068 -0.00058 0.00010
F35 -0.00445 -0.00164 -0.00170
F36 0.00006 0.00004 -0.00050
Na1 -0.00101 -0.00047 0.00017
Na2 0.00078 -0.00074 -0.00047
Na3 0.00003 -0.00024 0.00176
Na4 0.00063 0.00129 0.00004
Na5 -0.00462 0.00038 -0.00102
Na6 0.00083 0.00160 0.00007
Na7 0.00079 0.00056 0.00076
Si1 -0.01944 0.00260 0.00511
Si2 0.00532 0.00351 0.00134
Si3 0.00960 0.00131 0.00105
Si4 -0.00004 0.00150 -0.00225
Si5 0.00682 0.00134 0.00001
Si6 -0.00444 -0.00102 0.00192
K1 0.00021 0.00040 -0.00231
K2 0.02627 -0.00355 0.00652
K3 0.00007 -0.00369 -0.00039

K2 moved by -0.00222 0.01484 0.00000; energy -51448.478237
Li1 0.00333 0.00144 0.00274
Li2 0.00166 0.00097 -0.00041
Li3 -0.00033 -0.00118 0.00156
Li4 -0.00093 0.00123 0.00113
Li5 -0.00150 0.00015 0.00127
Li6 -0.00099 0.00000 0.00483
Li7 -0.00044 -0.00002 0.00073
Li8 -0.00245 -0.00103 -0.00185
O1 -0.00094 -0.00168 0.00271
O2 0.00035 -0.00302 0.00058
O3 0.00594 0.00051 -0.00398
F1 0.00081 0.00358 0.00005
F2 -0.00080 -0.00059 0.00027
F3 0.00064 -0.00051 0.00175
F4 -0.00060 -0.00272 0.00043
F5 -0.00429 0.00254 0.00208
F6 -0.00146 -0.00166 -0.00195
F7 -0.00025 -0.00388 0.00125
F8 -0.00031 0.00060 0.00027
F9 0.00010 -0.00412 0.00084
F10 -0.00167 -0.00071 0.00100
F11 0.00157 -0.00032 -0.00051
F12 -0.00005 -0.00205 -0.00293
F13 0.00003 -0.00163 0.00126
F14 0.00146 -0.00108 0.00313
F15 0.00110 -0.00145 0.00014
F16 0.00171 0.00432 0.00445
F17 -0.00035 0.00050 -0.00047
F18 -0.00020 -0.00077 -0.00017
F19 -0.00003 0.00044 -0.00082
F20 0.00011 -0.00041 -0.00119
F21 0.00005 0.00102 -0.00079
F22 0.00093 0.00318 0.00176
F23 0.00003 0.00217 0.00040
F24 0.00112 -0.00237 -0.00266
F25 -0.00322 0.00316 -0.00032
F26 -0.00031 -0.00100 -0.00101
F27 -0.00053 -0.00285 0.00264
F28 -0.00006 -0.00101 0.00008
F29 0.00006 0.00232 0.00022
F30 0.00019 -0.00202 -0.00194
F31 0.00109 -0.00222 -0.00089
F32 0.00028 0.00033 0.00348
F33 -0.00039 0.00259 -0.00086
F34 0.00030 0.00066 -0.00111
F35 -0.00082 0.00304 0.00056
F36 -0.00046 -0.00171 -0.00108
Na1 0.00066 0.00272 0.00046
Na2 0.00020 -0.00007 -0.00087
Na3 0.00211 -0.00063 -0.00107
Na4 -0.00126 0.00606 0.00131
Na5 -0.00172 -0.00184 -0.00159
Na6 -0.00056 0.00398 0.00092
Na7 0.00124 0.00015 -0.00126
Si1 -0.00608 -0.00460 0.00184
Si2 -0.00221 0.00592 0.01027
Si3 0.00100 0.01217 -0.00962
Si4 0.00274 0.00510 -0.00363
Si5 -0.00017 0.01424 -0.01604
Si6 -0.00457 0.00401 0.00214
K1 0.00013 -0.00130 -0.00144
K2 0.00607 -0.04103 -0.00045
K3 0.00283 0.00250 0.00244

K2 moved by 0.00222 -0.01484 0.00000; energy -51448.478255
Li1 -0.00060 0.00392 -0.00063
Li2 0.00154 -0.00182 -0.00164
Li3 0.00002 0.00393 0.00386
Li4 -0.00067 -0.00003 -0.00119
Li5 -0.00069 -0.00199 -0.00075
Li6 0.00019 -0.00139 -0.00371
Li7 -0.00062 -0.00051 -0.00068
Li8 0.00506 0.00031 0.00074
O1 0.00305 0.00304 -0.00338
O2 -0.00284 0.00274 -0.00297
O3 0.00048 0.00065 0.00316
F1 -0.00066 -0.00216 0.00010
F2 -0.00001 0.00112 0.00040
F3 0.00004 -0.00078 -0.00206
F4 -0.00024 0.00114 0.00142
F5 0.00156 -0.00375 0.00021
F6 -0.00051 -0.00049 0.00189
F7 -0.00105 0.00447 -0.00058
F8 -0.00085 0.00160 -0.00054
F9 0.00029 0.00376 0.00115
F10 -0.00079 -0.00087 -0.00123
F11 0.00024 -0.00097 0.00103
F12 -0.00066 0.00159 -0.00043
F13 -0.00032 0.00059 -0.00068
F14 -0.00005 0.00111 -0.00309
F15 0.00179 0.00195 -0.00356
F16 -0.00261 -0.00524 -0.00517
F17 -0.00162 -0.00061 0.00108
F18 -0.00020 0.00196 -0.00149
F19 0.00039 0.00079 0.00125
F20 -0.00002 0.00063 0.00078
F21 -0.00080 -0.00073 0.00084
F22 0.00083 -0.00654 -0.00120
F23 -0.00077 -0.00207 -0.00144
F24 -0.00038 0.00199 0.00147
F25 0.00225 -0.00171 -0.00318
F26 0.00015 0.00005 -0.00128
F27 0.00153 0.00273 -0.00303
F28 -0.00035 0.00145 0.00039
F29 -0.00038 -0.00176 0.00155
F30 -0.00048 -0.00038 0.00207
F31 0.00078 0.00164 0.00037
F32 -0.00090 -0.00121 -0.00380
F33 0.00031 -0.00419 0.00043
F34 -0.00003 -0.00183 0.00162
F35 0.00211 -0.00276 0.00069
F36 -0.00001 0.00169 -0.00001
Na1 -0.00137 -0.00222 -0.00024
Na2 0.00042 -0.00175 -0.00003
Na3 0.00061 0.00112 0.00227
Na4 0.00016 -0.00544 -0.00188
Na5 0.00342 0.00058 0.00095
Na6 0.00221 -0.00343 -0.00159
Na7 0.00031 0.00124 0.00201
Si1 0.00362 0.00449 -0.00315
Si2 0.00102 0.00058 -0.00962
Si3 0.00198 -0.01191 0.01452
Si4 -0.00081 -0.00164 -0.00003
Si5 -0.00416 -0.01276 0.01791
Si6 -0.00240 -0.00608 0.00237
K1 0.00068 0.00176 0.00027
K2 -0.00732 0.03963 -0.00097
K3 -0.00198 -0.00510 -0.00153

K2 moved by -0.00009 -0.00710 0.01321; energy -51448.478207
Li1 0.00386 0.00516 0.00022
Li2 0.00156 -0.00085 0.00041
Li3 0.00270 0.00132 0.00787
Li4 -0.00071 0.00139 0.00145
Li5 -0.00113 -0.00086 0.00002
Li6 -0.00164 0.00294 0.00352
Li7 -0.00084 0.00078 0.00143
Li8 0.00462 -0.00077 -0.00254
O1 0.00398 0.00495 -0.00364
O2 -0.00293 0.00278 -0.00298
O3 0.00539 -0.00197 -0.00029
F1 -0.00171 -0.00135 0.00128
F2 -0.00026 0.00061 -0.00051
F3 -0.00087 0.00132 -0.00019
F4 -0.00063 -0.00061 0.00081
F5 -0.00052 -0.00181 0.00378
F6 -0.00146 -0.00251 -0.00190
F7 -0.00083 0.00328 0.00018
F8 -0.00122 0.00144 -0.00185
F9 0.00016 0.00345 0.00215
F10 -0.00073 -0.00058 -0.00205
F11 0.00109 -0.00170 -0.00027
F12 -0.00024 -0.00180 -0.00203
F13 -0.00020 0.00052 -0.00047
F14 -0.00087 0.00255 -0.00315
F15 0.00210 0.00286 -0.00431
F16 0.00179 0.00117 0.00538
F17 -0.00104 -0.00171 0.00260
F18 0.00000 0.00226 -0.00124
F19 -0.00034 -0.00035 -0.00059
F20 -0.00013 -0.00030 0.00170
F21 0.00095 -0.00093 -0.00323
F22 0.00194 -0.00228 0.00610
F23 -0.00216 -0.00033 -0.00120
F24 0.00075 -0.00095 -0.00048
F25 0.00057 -0.00017 -0.00029
F26 -0.00044 0.00040 -0.00340
F27 0.00197 0.00299 0.00150
F28 -0.00020 0.00079 0.00025
F29 0.00028 -0.00047 0.00072
F30 0.00045 -0.00262 -0.00190
F31 0.00083 0.00092 0.00092
F32 -0.00105 0.00181 -0.00374
F33 -0.00141 -0.00134 0.00738
F34 0.00072 -0.00143 -0.00189
F35 -0.00139 -0.00122 0.00402
F36 0.00007 0.00090 -0.00052
Na1 -0.00102 -0.00102 -0.00109
Na2 0.00034 -0.00146 0.00195
Na3 -0.00032 -0.00078 0.00334
Na4 -0.00022 -0.00164 -0.00282
Na5 0.00243 -0.00095 -0.00143
Na6 0.00133 -0.00078 -0.00244
Na7 -0.00018 -0.00018 0.00372
Si1 -0.00211 0.00458 -0.00317
Si2 -0.00391 0.01060 0.00768
Si3 0.00401 -0.01599 0.01103
Si4 -0.00082 -0.00175 0.00240
Si5 -0.00252 -0.02090 0.01015
Si6 -0.00216 -0.00410 0.00322
K1 0.00225 0.00044 0.00343
K2 -0.00794 0.01791 -0.04270
K3 -0.00009 -0.00156 -0.00230

K2 moved by 0.00009 0.00710 -0.01321; energy -51448.478216
Li1 -0.00113 0.00017 0.00191
Li2 0.00165 0.00001 -0.00244
Li3 -0.00306 0.00142 -0.00252
Li4 -0.00089 -0.00019 -0.00152
Li5 -0.00107 -0.00098 0.00051
Li6 0.00084 -0.00439 -0.00236
Li7 -0.00020 -0.00132 -0.00139
Li8 -0.00199 0.00006 0.00147
O1 -0.00185 -0.00356 0.00299
O2 0.00045 -0.00307 0.00057
O3 0.00101 0.00310 -0.00047
F1 0.00187 0.00276 -0.00111
F2 -0.00055 -0.00008 0.00119
F3 0.00159 -0.00257 -0.00019
F4 -0.00022 -0.00098 0.00103
F5 -0.00236 0.00083 -0.00156
F6 -0.00051 0.00035 0.00184
F7 -0.00047 -0.00270 0.00052
F8 0.00006 0.00076 0.00157
F9 0.00024 -0.00382 -0.00020
F10 -0.00173 -0.00100 0.00183
F11 0.00071 0.00040 0.00080
F12 -0.00047 0.00134 -0.00131
F13 -0.00009 -0.00156 0.00106
F14 0.00226 -0.00250 0.00320
F15 0.00079 -0.00237 0.00087
F16 -0.00271 -0.00201 -0.00619
F17 -0.00093 0.00160 -0.00198
F18 -0.00040 -0.00108 -0.00044
F19 0.00069 0.00158 0.00102
F20 0.00022 0.00052 -0.00213
F21 -0.00172 0.00124 0.00330
F22 -0.00028 -0.00125 -0.00579
F23 0.00144 0.00043 0.00015
F24 0.00001 0.00055 -0.00075
F25 -0.00142 0.00144 -0.00314
F26 0.00029 -0.00135 0.00112
F27 -0.00094 -0.00302 -0.00183
F28 -0.00021 -0.00036 0.00020
F29 -0.00060 0.00101 0.00105
F30 -0.00074 0.00022 0.00204
F31 0.00103 -0.00151 -0.00145
F32 0.00045 -0.00276 0.00343
F33 0.00120 -0.00061 -0.00706
F34 -0.00045 0.00024 0.00240
F35 0.00269 0.00152 -0.00278
F36 -0.00054 -0.00092 -0.00056
Na1 0.00031 0.00152 0.00131
Na2 0.00028 -0.00038 -0.00288
Na3 0.00307 0.00129 -0.00214
Na4 -0.00089 0.00233 0.00225
Na5 -0.00075 -0.00031 0.00075
Na6 0.00035 0.00129 0.00176
Na7 0.00171 0.00157 -0.00295
Si1 -0.00032 -0.00463 0.00182
Si2 0.00269 -0.00403 -0.00709
Si3 -0.00107 0.01635 -0.00599
Si4 0.00273 0.00519 -0.00611
Si5 -0.00177 0.02216 -0.00847
Si6 -0.00480 0.00206 0.00133
K1 -0.00141 0.00003 -0.00456
K2 0.00688 -0.01889 0.04089
K3 0.00090 -0.00109 0.00319

K3 moved by 0.01500 0.00001 0.00001; energy -51448.478071
Li1 0.00165 0.00261 0.00096
Li2 0.00213 -0.00052 -0.00089
Li3 0.00046 0.00169 0.00316
Li4 0.00062 0.00068 0.00200
Li5 -0.00200 -0.00096 0.00008
Li6 -0.00015 -0.00084 0.00024
Li7 -0.00226 -0.00082 -0.00028
Li8 0.00439 -0.00170 -0.00310
O1 -0.00167 -0.00125 -0.00043
O2 -0.00424 0.00033 -0.00208
O3 -0.00649 -0.00150 -0.00308
F1 0.00202 0.00422 -0.00013
F2 0.00281 0.00071 -0.00050
F3 0.00236 -0.00181 -0.00114
F4 -0.00115 -0.00105 0.00133
F5 -0.00118 0.00033 0.00099
F6 0.00046 -0.00174 0.00269
F7 -0.00319 0.00351 0.00119
F8 -0.00101 0.00099 0.00015
F9 0.00286 -0.00283 0.00105
F10 -0.00127 -0.00116 -0.00052
F11 0.00033 0.00126 -0.00140
F12 0.00681 -0.00341 -0.00567
F13 0.00096 -0.00222 -0.00002
F14 0.00056 0.00047 0.00033
F15 0.00191 0.00039 -0.00327
F16 0.00238 0.00267 -0.00186
F17 0.01941 -0.00724 -0.00575
F18 -0.00142 -0.00022 0.00129
F19 0.00068 0.00064 -0.00021
F20 0.00044 0.00008 0.00007
F21 0.00004 0.00047 0.00050
F22 0.00036 -0.00178 0.00012
F23 -0.00077 0.00037 -0.00008
F24 0.00046 0.00022 -0.00057
F25 -0.00318 -0.00071 -0.00322
F26 -0.00088 -0.00079 -0.00283
F27 -0.00058 0.00000 -0.00048
F28 0.00004 -0.00051 0.00132
F29 -0.00122 0.00114 0.00039
F30 -0.00211 -0.00162 0.00139
F31 -0.00146 -0.00101 0.00133
F32 -0.00073 -0.00087 -0.00099
F33 -0.00043 -0.00147 -0.00018
F34 -0.00084 -0.00127 0.00081
F35 -0.00155 0.00207 0.00087
F36 0.00412 -0.00116 -0.00245
Na1 0.00011 0.00419 -0.00150
Na2 0.00172 -0.00214 -0.00168
Na3 0.00041 0.00004 0.00027
Na4 0.00086 -0.00106 0.00039
Na5 0.00042 -0.00125 -0.00048
Na6 0.01273 0.00010 0.00007
Na7 0.00137 0.00093 0.00069
Si1 0.01236 -0.01426 0.00639
Si2 0.01093 0.01291 -0.00995
Si3 0.00470 0.00300 0.01225
Si4 0.00060 0.00965 0.00635
Si5 0.00094 -0.00124 -0.00035
Si6 0.00040 0.00055 -0.00124
K1 -0.00104 0.00016 -0.00040
K2 -0.00027 0.00178 0.00024
K3 -0.06485 0.00234 0.00785

K3 moved by -0.01500 -0.00001 -0.00001; energy -51448.478063
Li1 0.00106 0.00271 0.00114
Li2 0.00108 -0.00033 -0.00114
Li3 -0.00078 0.00109 0.00223
Li4 -0.00223 0.00052 -0.00205
Li5 -0.00020 -0.00090 0.00045
Li6 -0.00064 -0.00058 0.00090
Li7 0.00121 0.00029 0.00031
Li8 -0.00174 0.00099 0.00196
O1 0.00378 0.00260 -0.00023
O2 0.00172 -0.00061 -0.00031
O3 0.01287 0.00266 0.00223
F1 -0.00182 -0.00279 0.00027
F2 -0.00357 -0.00017 0.00117
F3 -0.00177 0.00033 0.00089
F4 0.00031 -0.00053 0.00052
F5 -0.00182 -0.00104 0.00109
F6 -0.00246 -0.00042 -0.00277
F7 0.00189 -0.00297 -0.00051
F8 -0.00015 0.00121 -0.00042
F9 -0.00266 0.00258 0.00064
F10 -0.00118 -0.00041 0.00030
F11 0.00157 -0.00260 0.00193
F12 -0.00818 0.00298 0.00289
F13 -0.00122 0.00118 0.00061
F14 0.00083 -0.00044 -0.00029
F15 0.00098 0.00012 -0.00017
F16 -0.00345 -0.00389 0.00099
F17 -0.01991 0.00633 0.00605
F18 0.00103 0.00140 -0.00294
F19 -0.00031 0.00059 0.00064
F20 -0.00034 0.00016 -0.00050
F21 -0.00081 -0.00018 -0.00044
F22 0.00145 -0.00156 0.00054
F23 0.00003 -0.00028 -0.00094
F24 0.00029 -0.00060 -0.00065
F25 0.00244 0.00169 -0.00003
F26 0.00073 -0.00017 0.00054
F27 0.00161 0.00001 0.00008
F28 -0.00041 0.00094 -0.00086
F29 0.00090 -0.00056 0.00136
F30 0.00181 -0.00078 -0.00126
F31 0.00331 0.00040 -0.00181
F32 0.00009 -0.00004 0.00065
F33 0.00036 -0.00003 -0.00037
F34 0.00109 0.00011 -0.00032
F35 0.00285 -0.00178 0.00036
F36 -0.00419 0.00134 0.00149
Na1 -0.00086 -0.00367 0.00172
Na2 -0.00108 0.00032 0.00078
Na3 0.00230 0.00048 0.00093
Na4 -0.00196 0.00174 -0.00096
Na5 0.00125 -0.00005 -0.00017
Na6 -0.01109 0.00047 -0.00077
Na7 0.00018 0.00046 0.00007
Si1 -0.01477 0.01401 -0.00755
Si2 -0.01208 -0.00645 0.01073
Si3 -0.00161 -0.00279 -0.00724
Si4 0.00122 -0.00615 -0.00999
Si5 -0.00524 0.00283 0.00199
Si6 -0.00738 -0.00260 0.00572
K1 0.00185 0.00029 -0.00075
K2 -0.00092 -0.00318 -0.00130
K3 0.06467 -0.00414 -0.00739

K3 moved by -0.00222 0.01484 0.00000; energy -51448.478283
Li1 0.00155 0.00352 0.00115
Li2 0.00158 -0.00035 -0.00233
Li3 -0.00002 0.00147 0.00386
Li4 -0.00116 -0.00137 -0.00141
Li5 -0.00110 -0.00021 -0.00102
Li6 -0.00058 -0.00057 0.00055
Li7 -0.00089 -0.00213 0.00139
Li8 -0.00042 -0.00025 0.00194
O1 -0.00014 -0.00133 -0.00128
O2 -0.00048 0.00062 -0.00014
O3 0.00515 0.00238 0.00149
F1 0.00352 -0.00314 0.00137
F2 -0.00143 0.00212 0.00029
F3 -0.00194 0.00305 -0.00122
F4 -0.00077 -0.00101 0.00172
F5 -0.00165 -0.00282 0.00126
F6 -0.00150 0.00083 0.00172
F7 0.00147 -0.00283 -0.00052
F8 -0.00038 0.00125 0.00087
F9 -0.00113 0.00527 0.00183
F10 -0.00146 -0.00205 -0.00203
F11 0.00195 0.00062 0.00229
F12 -0.00212 0.00547 -0.00090
F13 -0.00203 -0.00354 -0.00168
F14 0.00073 -0.00161 -0.00046
F15 0.00103 0.00111 -0.00099
F16 0.00205 0.00955 -0.00200
F17 -0.01335 0.00668 0.00265
F18 0.00038 0.00268 -0.00165
F19 0.00005 0.00107 0.00073
F20 -0.00018 -0.00195 0.00052
F21 -0.00004 0.00030 -0.00110
F22 0.00075 -0.00219 -0.00041
F23 -0.00004 -0.00041 -0.00189
F24 0.00060 -0.00077 0.00043
F25 0.00002 0.00259 -0.00285
F26 -0.00146 0.00022 -0.00294
F27 0.00042 -0.00162 0.00007
F28 -0.00176 0.00073 0.00234
F29 0.00136 -0.00221 0.00252
F30 -0.00004 0.00000 0.00058
F31 0.00079 0.00063 0.00116
F32 -0.00087 -0.00057 -0.00134
F33 -0.00003 -0.00334 -0.00023
F34 -0.00042 -0.00136 0.00212
F35 0.00253 -0.00136 -0.00022
F36 0.00005 0.00240 -0.00071
Na1 0.00357 0.00430 -0.00236
Na2 -0.00049 -0.00103 0.00125
Na3 0.00100 0.00049 0.00235
Na4 -0.00197 0.00202 -0.00179
Na5 0.00043 0.00329 -0.00034
Na6 -0.00159 -0.00363 -0.00057
Na7 0.00082 0.00201 0.00017
Si1 -0.01631 0.00745 -0.00550
Si2 0.00461 -0.00573 -0.00704
Si3 0.00290 -0.00851 0.00104
Si4 0.00847 0.00651 0.00645
Si5 -0.00260 0.00871 0.00138
Si6 -0.00275 -0.00413 -0.00069
K1 0.00062 0.00254 -0.00276
K2 0.00169 0.00307 0.00133
K3 0.01293 -0.03289 0.00161

K3 moved by 0.00222 -0.01484 0.00000; energy -51448.478320
Li1 0.00116 0.00180 0.00095
Li2 0.00162 -0.00050 0.00030
Li3 -0.00029 0.00131 0.00152
Li4 -0.00044 0.00258 0.00133
Li5 -0.00109 -0.00165 0.00153
Li6 -0.00022 -0.00085 0.00057
Li7 -0.00017 0.00159 -0.00136
Li8 0.00308 -0.00041 -0.00306
O1 0.00225 0.00271 0.00062
O2 -0.00203 -0.00090 -0.00227
O3 0.00123 -0.00129 -0.00230
F1 -0.00341 0.00447 -0.00125
F2 0.00066 -0.00151 0.00053
F3 0.00256 -0.00457 0.00095
F4 -0.00008 -0.00056 0.00012
F5 -0.00132 0.00212 0.00080
F6 -0.00048 -0.00301 -0.00178
F7 -0.00274 0.00340 0.00121
F8 -0.00078 0.00095 -0.00117
F9 0.00144 -0.00561 0.00001
F10 -0.00100 0.00047 0.00180
F11 -0.00008 -0.00202 -0.00173
F12 0.00144 -0.00599 -0.00245
F13 0.00170 0.00249 0.00223
F14 0.00068 0.00164 0.00050
F15 0.00187 -0.00060 -0.00246
F16 -0.00334 -0.01102 0.00126
F17 0.01189 -0.00695 -0.00211
F18 -0.00077 -0.00150 -0.00003
F19 0.00032 0.00016 -0.00029
F20 0.00027 0.00218 -0.00093
F21 -0.00073 -0.00001 0.00117
F22 0.00106 -0.00115 0.00109
F23 -0.00070 0.00049 0.00087
F24 0.00016 0.00038 -0.00163
F25 -0.00075 -0.00163 -0.00045
F26 0.00130 -0.00117 0.00067
F27 0.00061 0.00165 -0.00048
F28 0.00136 -0.00028 -0.00188
F29 -0.00171 0.00277 -0.00079
F30 -0.00026 -0.00240 -0.00044
F31 0.00108 -0.00120 -0.00168
F32 0.00025 -0.00035 0.00099
F33 -0.00004 0.00184 -0.00032
F34 0.00069 0.00019 -0.00161
F35 -0.00125 0.00161 0.00145
F36 -0.00044 -0.00235 -0.00032
Na1 -0.00423 -0.00379 0.00256
Na2 0.00111 -0.00081 -0.00217
Na3 0.00172 0.00003 -0.00115
Na4 0.00084 -0.00135 0.00121
Na5 0.00126 -0.00458 -0.00031
Na6 0.00327 0.00414 -0.00012
Na7 0.00073 -0.00062 0.00060
Si1 0.01411 -0.00742 0.00432
Si2 -0.00581 0.01236 0.00766
Si3 0.00011 0.00871 0.00407
Si4 -0.00648 -0.00312 -0.01009
Si5 -0.00174 -0.00716 0.00028
Si6 -0.00420 0.00204 0.00525
K1 0.00019 -0.00210 0.00165
K2 -0.00293 -0.00449 -0.00241
K3 -0.01264 0.03094 -0.00101

K3 moved by -0.00009 -0.00710 0.01321; energy -51448.478327
Li1 0.00130 0.00254 0.00177
Li2 0.00159 -0.00194 0.00148
Li3 0.00017 0.00250 0.00362
Li4 0.00059 0.00109 0.00283
Li5 -0.00094 -0.00303 0.00244
Li6 -0.00053 -0.00076 0.00203
Li7 -0.00060 0.00127 0.00406
Li8 0.00097 0.00155 -0.00179
O1 0.00084 0.00058 0.00029
O2 -0.00269 0.00042 -0.00393
O3 0.00490 0.00135 0.00144
F1 -0.00151 0.00249 0.00213
F2 -0.00256 -0.00215 0.00355
F3 -0.00102 -0.00260 -0.00106
F4 0.00035 0.00081 -0.00049
F5 -0.00160 0.00064 0.00165
F6 0.00103 -0.00004 -0.00363
F7 -0.00139 0.00105 0.00208
F8 -0.00090 0.00145 -0.00293
F9 0.00163 -0.00398 0.00323
F10 -0.00147 -0.00239 -0.00090
F11 -0.00130 0.00078 0.00270
F12 -0.00504 -0.00129 0.00350
F13 0.00053 -0.00091 0.00277
F14 0.00082 0.00036 0.00023
F15 0.00168 0.00104 -0.00512
F16 -0.00444 -0.00851 0.00406
F17 0.00026 -0.00262 0.00372
F18 0.00142 0.00038 -0.00253
F19 -0.00016 0.00087 -0.00231
F20 0.00025 0.00192 -0.00061
F21 0.00004 -0.00107 -0.00154
F22 0.00095 -0.00191 -0.00011
F23 -0.00026 -0.00104 -0.00094
F24 0.00024 0.00130 -0.00252
F25 -0.00282 -0.00183 -0.00095
F26 -0.00087 -0.00166 -0.00146
F27 0.00084 0.00078 0.00068
F28 0.00211 0.00153 -0.00293
F29 -0.00097 0.00266 0.00053
F30 0.00100 -0.00140 -0.00166
F31 0.00181 0.00033 -0.00066
F32 -0.00136 -0.00196 -0.00208
F33 -0.00006 0.00074 0.00015
F34 0.00131 0.00176 -0.00200
F35 -0.00009 0.00042 0.00237
F36 -0.00069 -0.00091 0.00278
Na1 -0.00365 -0.00453 -0.00065
Na2 -0.00043 0.00084 0.00001
Na3 0.00074 0.00193 0.00255
Na4 0.00079 -0.00218 -0.00016
Na5 0.00098 -0.00233 -0.00115
Na6 0.00137 0.00200 -0.00429
Na7 0.00085 0.00004 0.00170
Si1 0.00756 -0.00557 -0.00940
Si2 -0.01383 -0.00097 0.00925
Si3 0.00995 0.00493 0.01445
Si4 0.00485 0.00837 -0.00544
Si5 -0.00180 -0.00204 -0.00142
Si6 -0.00686 -0.00343 0.00849
K1 0.00048 -0.00285 0.00202
K2 -0.00100 -0.00082 -0.00322
K3 0.00651 0.01611 -0.02662

K3 moved by 0.00009 0.00710 -0.01321; energy -51448.478299
Li1 0.00141 0.00280 0.00034
Li2 0.00161 0.00110 -0.00352
Li3 -0.00049 0.00027 0.00177
Li4 -0.00217 0.00012 -0.00289
Li5 -0.00126 0.00120 -0.00191
Li6 -0.00027 -0.00065 -0.00089
Li7 -0.00044 -0.00176 -0.00399
Li8 0.00166 -0.00223 0.00071
O1 0.00128 0.00081 -0.00093
O2 0.00019 -0.00069 0.00152
O3 0.00151 -0.00024 -0.00221
F1 0.00165 -0.00113 -0.00196
F2 0.00177 0.00276 -0.00273
F3 0.00162 0.00111 0.00075
F4 -0.00121 -0.00239 0.00233
F5 -0.00139 -0.00134 0.00042
F6 -0.00295 -0.00212 0.00354
F7 0.00009 -0.00046 -0.00140
F8 -0.00026 0.00076 0.00266
F9 -0.00157 0.00378 -0.00165
F10 -0.00099 0.00082 0.00070
F11 0.00323 -0.00221 -0.00198
F12 0.00409 0.00082 -0.00672
F13 -0.00082 -0.00010 -0.00219
F14 0.00058 -0.00031 -0.00018
F15 0.00123 -0.00052 0.00170
F16 0.00309 0.00694 -0.00483
F17 -0.00235 0.00250 -0.00306
F18 -0.00183 0.00082 0.00086
F19 0.00051 0.00035 0.00273
F20 -0.00017 -0.00170 0.00018
F21 -0.00080 0.00135 0.00160
F22 0.00085 -0.00144 0.00077
F23 -0.00048 0.00113 -0.00010
F24 0.00052 -0.00170 0.00130
F25 0.00212 0.00282 -0.00237
F26 0.00072 0.00070 -0.00079
F27 0.00019 -0.00075 -0.00109
F28 -0.00256 -0.00110 0.00342
F29 0.00064 -0.00210 0.00123
F30 -0.00128 -0.00101 0.00181
F31 0.00005 -0.00091 0.00011
F32 0.00075 0.00107 0.00175
F33 -0.00001 -0.00223 -0.00069
F34 -0.00103 -0.00292 0.00251
F35 0.00140 -0.00017 -0.00114
F36 0.00022 0.00091 -0.00383
Na1 0.00298 0.00505 0.00092
Na2 0.00105 -0.00266 -0.00095
Na3 0.00198 -0.00143 -0.00136
Na4 -0.00192 0.00286 -0.00038
Na5 0.00070 0.00105 0.00051
Na6 0.00030 -0.00147 0.00363
Na7 0.00070 0.00134 -0.00095
Si1 -0.00996 0.00561 0.00801
Si2 0.01242 0.00751 -0.00864
Si3 -0.00708 -0.00482 -0.00948
Si4 -0.00294 -0.00498 0.00164
Si5 -0.00252 0.00355 0.00307
Si6 -0.00003 0.00134 -0.00396
K1 0.00033 0.00327 -0.00316
K2 -0.00021 -0.00057 0.00216
K3 -0.00457 -0.01831 0.02731
```

The force constants are Φ(iα, jβ) = −ΔF(jβ)/Δu(iα), with the forces at rest taken off. In the first cell the force on Li1 changes by -0.07661 eV/Å along its shift, so its spring that way is 0.07661/0.015 = 5.107 eV/Å² from this one sense. The two senses are averaged, and symmetry supplies the other atoms.

An exact Φ is symmetric, and each row sums to zero over the atoms, since moving the whole crystal costs nothing. The raw one is asymmetric by 0.00069 eV/Å² in root mean square and 0.029 at most, and its sums miss zero by up to 0.019. Both faults were taken out. That repair, weighted by the masses and applied to a mode's eigenvector, measures the mode's noise, which is taken as no less than the root-mean-square asymmetry divided by the mode's mean mass, weighted by the squared displacements. For the lowest mode its size is 0.000112 eV/Å²/amu, which is worth 521.47 × √0.000112 = 5.5 cm⁻¹. A mode whose frequency is under its own noise can't be told from zero.

Each site's own block of Φ gives the springs that hold it when all other atoms stand still, and the frequencies at which it would rattle alone:

| Site | Atoms | Principal springs (eV/Å²) | Lone frequencies (cm⁻¹) |
| --- | --- | --- | --- |
| Li1 | 1 | 3.60 3.95 8.25 | 376 393 568 |
| Li2 | 1 | 1.77 5.89 7.46 | 264 480 541 |
| Li3 | 1 | 3.34 4.53 7.12 | 362 421 528 |
| Li4 | 1 | 1.57 3.53 6.69 | 248 372 512 |
| Li5 | 1 | 3.84 4.94 6.21 | 388 440 493 |
| Li6 | 1 | 3.06 5.51 5.75 | 346 465 475 |
| Li7 | 1 | 3.89 4.96 7.80 | 391 441 553 |
| Li8 | 1 | 3.23 4.16 7.49 | 356 404 542 |
| O1 | 1 | 10.06 13.39 46.69 | 413 477 891 |
| O2 | 1 | 11.15 15.33 43.67 | 435 510 862 |
| O3 | 1 | 9.09 11.66 55.61 | 393 445 972 |
| F1 | 1 | 6.49 8.34 16.97 | 305 345 493 |
| F2 | 1 | 5.96 7.52 18.65 | 292 328 517 |
| F3 | 1 | 6.15 6.43 17.83 | 297 303 505 |
| F4 | 1 | 5.26 7.96 18.60 | 274 337 516 |
| F5 | 1 | 6.39 6.89 16.16 | 302 314 481 |
| F6 | 1 | 6.90 7.77 20.80 | 314 333 546 |
| F7 | 1 | 6.10 7.99 18.04 | 296 338 508 |
| F8 | 1 | 5.03 6.99 22.90 | 268 316 573 |
| F9 | 1 | 5.24 7.04 16.44 | 274 317 485 |
| F10 | 1 | 5.04 7.30 19.90 | 269 323 534 |
| F11 | 1 | 4.83 7.84 17.87 | 263 335 506 |
| F12 | 1 | 7.18 8.16 19.32 | 321 342 526 |
| F13 | 1 | 5.48 6.93 20.61 | 280 315 543 |
| F14 | 1 | 5.64 7.55 18.38 | 284 329 513 |
| F15 | 1 | 4.88 6.11 20.35 | 264 296 540 |
| F16 | 1 | 6.08 7.60 22.44 | 295 330 567 |
| F17 | 1 | 8.06 8.82 17.89 | 340 355 506 |
| F18 | 1 | 5.74 7.28 20.61 | 287 323 543 |
| F19 | 1 | 4.11 6.72 8.68 | 243 310 352 |
| F20 | 1 | 3.60 6.04 9.24 | 227 294 364 |
| F21 | 1 | 4.46 6.05 6.34 | 253 294 301 |
| F22 | 1 | 3.19 3.81 7.64 | 214 234 331 |
| F23 | 1 | 4.66 5.11 8.16 | 258 271 342 |
| F24 | 1 | 4.63 5.89 7.57 | 257 290 329 |
| F25 | 1 | 5.76 7.15 17.74 | 287 320 504 |
| F26 | 1 | 6.52 7.67 15.80 | 306 331 476 |
| F27 | 1 | 6.26 7.24 18.98 | 299 322 521 |
| F28 | 1 | 6.35 7.61 17.39 | 301 330 499 |
| F29 | 1 | 5.92 6.74 20.77 | 291 311 545 |
| F30 | 1 | 5.84 8.33 16.44 | 289 345 485 |
| F31 | 1 | 6.50 9.32 19.08 | 305 365 523 |
| F32 | 1 | 5.86 6.35 18.81 | 290 301 519 |
| F33 | 1 | 5.86 7.09 24.18 | 290 319 588 |
| F34 | 1 | 5.91 9.18 19.44 | 291 362 527 |
| F35 | 1 | 6.39 6.81 17.84 | 302 312 505 |
| F36 | 1 | 6.05 6.97 19.02 | 294 316 522 |
| Na1 | 1 | 3.56 5.75 6.95 | 205 261 287 |
| Na2 | 1 | 2.43 3.40 6.24 | 170 201 272 |
| Na3 | 1 | 1.34 2.33 4.20 | 126 166 223 |
| Na4 | 1 | 1.70 3.14 7.45 | 142 193 297 |
| Na5 | 1 | 2.79 3.58 6.96 | 182 206 287 |
| Na6 | 1 | 1.98 4.15 6.61 | 153 222 280 |
| Na7 | 1 | 2.28 3.19 4.75 | 164 194 237 |
| Si1 | 1 | 33.80 36.61 43.62 | 572 595 650 |
| Si2 | 1 | 35.03 36.17 45.08 | 582 592 661 |
| Si3 | 1 | 33.66 35.94 40.01 | 571 590 622 |
| Si4 | 1 | 33.79 37.97 40.30 | 572 606 625 |
| Si5 | 1 | 35.11 38.39 40.68 | 583 610 628 |
| Si6 | 1 | 36.57 38.11 39.25 | 595 607 616 |
| K1 | 1 | 1.95 2.96 3.56 | 117 143 157 |
| K2 | 1 | 1.59 2.72 3.34 | 105 138 152 |
| K3 | 1 | 1.73 2.22 4.44 | 110 124 176 |

#### The modes

Dividing Φ by the square roots of the two masses gives the dynamical matrix, whose eigenvalues are the squared frequencies. Three are the crystal's rigid translations, which leaves 186 optical modes. The matrix was first split by the point group's representations, so that each mode has a label however close two frequencies lie. By symmetry the optical modes are 186A, allowed in both Raman and infrared spectra.

For the highest mode the eigenvalue is 4.1096 eV/Å²/amu, and 521.47 × √4.1096 = 1057.1 cm⁻¹. These are transverse frequencies, without the field of a long polar wave. The number of atoms that take part is the inverse of the sum of the squares of their shares of the kinetic energy.

| Mode | cm⁻¹ | THz | Symmetry | Allowed in | Atoms taking part | Kinetic energy and motion |
| --- | --- | --- | --- | --- | --- | --- |
| 1 | 51.1 | 1.53 | A | Raman and infrared | 14.5 | F 78% |
| 2 | 54.9 | 1.65 | A | Raman and infrared | 27.6 | F 63% |
| 3 | 58.4 | 1.75 | A | Raman and infrared | 16.1 | F 73% |
| 4 | 60.0 | 1.80 | A | Raman and infrared | 15.9 | F 54%, Na 32% |
| 5 | 65.7 | 1.97 | A | Raman and infrared | 21.3 | F 66% |
| 6 | 70.0 | 2.10 | A | Raman and infrared | 20.9 | F 55%, K 20% |
| 7 | 74.3 | 2.23 | A | Raman and infrared | 28.3 | F 60%, K 16% |
| 8 | 76.4 | 2.29 | A | Raman and infrared | 28.9 | F 59%, K 16% |
| 9 | 82.7 | 2.48 | A | Raman and infrared | 33.7 | F 62% |
| 10 | 85.0 | 2.55 | A | Raman and infrared | 23.7 | F 52%, K 28% |
| 11 | 87.3 | 2.62 | A | Raman and infrared | 8.6 | F 44%, K 33% |
| 12 | 87.6 | 2.63 | A | Raman and infrared | 30.6 | F 60% |
| 13 | 91.0 | 2.73 | A | Raman and infrared | 24.1 | F 49%, K 22%, Na 16% |
| 14 | 94.1 | 2.82 | A | Raman and infrared | 35.5 | F 60% |
| 15 | 96.0 | 2.88 | A | Raman and infrared | 24.0 | F 57%, Na 19% |
| 16 | 101.2 | 3.03 | A | Raman and infrared | 12.6 | K 44%, F 34% |
| 17 | 104.4 | 3.13 | A | Raman and infrared | 24.4 | F 63% |
| 18 | 105.5 | 3.16 | A | Raman and infrared | 13.0 | F 44%, K 23%, Na 23% |
| 19 | 107.9 | 3.23 | A | Raman and infrared | 33.9 | F 56%, K 16% |
| 20 | 109.3 | 3.28 | A | Raman and infrared | 18.7 | F 49%, K 30% |
| 21 | 114.5 | 3.43 | A | Raman and infrared | 19.1 | F 45%, K 33% |
| 22 | 116.1 | 3.48 | A | Raman and infrared | 19.4 | F 52%, Na 29% |
| 23 | 117.0 | 3.51 | A | Raman and infrared | 32.6 | F 64%, Na 16% |
| 24 | 119.5 | 3.58 | A | Raman and infrared | 23.7 | F 53%, Na 19%, K 19% |
| 25 | 121.2 | 3.63 | A | Raman and infrared | 34.9 | F 60%, K 16% |
| 26 | 125.4 | 3.76 | A | Raman and infrared | 24.0 | F 51%, K 21%, Na 17% |
| 27 | 128.0 | 3.84 | A | Raman and infrared | 27.2 | F 55%, Na 19%, K 16% |
| 28 | 129.6 | 3.89 | A | Raman and infrared | 27.9 | F 58%, K 17%, Na 16% |
| 29 | 130.6 | 3.91 | A | Raman and infrared | 24.5 | F 46%, Na 28%, K 17% |
| 30 | 133.5 | 4.00 | A | Raman and infrared | 14.6 | F 51%, K 30% |
| 31 | 137.0 | 4.11 | A | Raman and infrared | 26.3 | F 56%, Na 20% |
| 32 | 140.1 | 4.20 | A | Raman and infrared | 17.3 | F 47%, Na 36% |
| 33 | 141.0 | 4.23 | A | Raman and infrared | 16.4 | F 40%, K 36%, Na 17% |
| 34 | 143.9 | 4.31 | A | Raman and infrared | 11.2 | K 42%, F 36% |
| 35 | 145.8 | 4.37 | A | Raman and infrared | 22.3 | F 43%, Na 27%, K 16% |
| 36 | 151.2 | 4.53 | A | Raman and infrared | 19.0 | F 42%, K 27%, Na 23% |
| 37 | 152.0 | 4.56 | A | Raman and infrared | 18.6 | F 42%, Na 30%, K 17% |
| 38 | 155.9 | 4.67 | A | Raman and infrared | 25.2 | F 51%, Na 27% |
| 39 | 156.9 | 4.71 | A | Raman and infrared | 16.5 | F 41%, Na 37% |
| 40 | 159.7 | 4.79 | A | Raman and infrared | 29.0 | F 55%, Na 22% |
| 41 | 164.4 | 4.93 | A | Raman and infrared | 27.1 | F 52%, Na 24% |
| 42 | 165.3 | 4.96 | A | Raman and infrared | 9.9 | F 45%, Na 36% |
| 43 | 168.1 | 5.04 | A | Raman and infrared | 20.1 | F 45%, Na 36% |
| 44 | 170.3 | 5.11 | A | Raman and infrared | 14.5 | Na 47%, F 39% |
| 45 | 174.9 | 5.24 | A | Raman and infrared | 27.8 | F 52%, Na 21% |
| 46 | 176.6 | 5.29 | A | Raman and infrared | 20.1 | F 49%, Na 34% |
| 47 | 180.0 | 5.40 | A | Raman and infrared | 22.5 | F 44%, Na 36% |
| 48 | 184.1 | 5.52 | A | Raman and infrared | 17.6 | F 43%, Na 27%, K 22% |
| 49 | 186.7 | 5.60 | A | Raman and infrared | 19.6 | F 60%, Na 27% |
| 50 | 189.0 | 5.67 | A | Raman and infrared | 15.4 | F 53%, Na 23% |
| 51 | 191.3 | 5.74 | A | Raman and infrared | 10.5 | Na 48%, F 40% |
| 52 | 195.1 | 5.85 | A | Raman and infrared | 9.1 | Na 47%, F 43% |
| 53 | 199.5 | 5.98 | A | Raman and infrared | 27.9 | F 57%, Na 30% |
| 54 | 203.5 | 6.10 | A | Raman and infrared | 26.0 | F 68%, Na 21% |
| 55 | 205.3 | 6.16 | A | Raman and infrared | 29.3 | F 71%, Na 15% |
| 56 | 207.8 | 6.23 | A | Raman and infrared | 11.1 | F 44%, Na 41% |
| 57 | 211.3 | 6.33 | A | Raman and infrared | 22.9 | F 59%, Na 24% |
| 58 | 214.9 | 6.44 | A | Raman and infrared | 4.9 | Na 60%, F 32% |
| 59 | 217.1 | 6.51 | A | Raman and infrared | 22.1 | F 63%, Na 26% |
| 60 | 219.6 | 6.58 | A | Raman and infrared | 33.2 | F 75% |
| 61 | 222.1 | 6.66 | A | Raman and infrared | 28.8 | F 64% |
| 62 | 225.7 | 6.77 | A | Raman and infrared | 27.7 | F 68%, Na 16% |
| 63 | 228.9 | 6.86 | A | Raman and infrared | 22.3 | F 52%, Na 35% |
| 64 | 229.5 | 6.88 | A | Raman and infrared | 23.8 | F 62%, Na 21% |
| 65 | 232.3 | 6.97 | A | Raman and infrared | 3.1 | Na 67%, F 28% |
| 66 | 236.9 | 7.10 | A | Raman and infrared | 21.0 | F 53%, Na 25%, Li 17% |
| 67 | 237.5 | 7.12 | A | Raman and infrared | 25.2 | F 63%, Na 18% |
| 68 | 239.9 | 7.19 | A | Raman and infrared | 29.7 | F 67%, Na 16% |
| 69 | 242.6 | 7.27 | A | Raman and infrared | 30.5 | F 75% |
| 70 | 246.5 | 7.39 | A | Raman and infrared | 31.9 | F 69%, Na 17% |
| 71 | 251.5 | 7.54 | A | Raman and infrared | 26.2 | F 65%, Li 17% |
| 72 | 252.3 | 7.56 | A | Raman and infrared | 21.0 | F 63%, Na 23% |
| 73 | 255.5 | 7.66 | A | Raman and infrared | 21.9 | F 69%, Na 20% |
| 74 | 260.4 | 7.81 | A | Raman and infrared | 21.3 | F 62%, Na 18%, Li 16% |
| 75 | 265.5 | 7.96 | A | Raman and infrared | 17.5 | F 66%, Na 19% |
| 76 | 271.0 | 8.12 | A | Raman and infrared | 30.3 | F 66%, Na 18%; bends Si₂OF₁₀ groups |
| 77 | 274.5 | 8.23 | A | Raman and infrared | 27.1 | F 68%, Na 19% |
| 78 | 278.8 | 8.36 | A | Raman and infrared | 26.3 | F 70%, Na 19%; bends Si₂OF₁₀ groups |
| 79 | 284.2 | 8.52 | A | Raman and infrared | 15.4 | F 79%; bends Si₂OF₁₀ groups |
| 80 | 288.5 | 8.65 | A | Raman and infrared | 26.3 | F 66%; bends Si₂OF₁₀ groups |
| 81 | 290.9 | 8.72 | A | Raman and infrared | 31.4 | F 75%; bends Si₂OF₁₀ groups |
| 82 | 292.3 | 8.76 | A | Raman and infrared | 21.7 | F 85%; bends Si₂OF₁₀ groups |
| 83 | 295.9 | 8.87 | A | Raman and infrared | 25.2 | F 78%; bends Si₂OF₁₀ groups |
| 84 | 298.5 | 8.95 | A | Raman and infrared | 21.3 | F 81%; bends Si₂OF₁₀ groups |
| 85 | 302.3 | 9.06 | A | Raman and infrared | 28.1 | F 78%; bends Si₂OF₁₀ groups |
| 86 | 303.3 | 9.09 | A | Raman and infrared | 18.3 | F 81%; bends Si₂OF₁₀ groups |
| 87 | 307.2 | 9.21 | A | Raman and infrared | 17.5 | F 78%; bends Si₂OF₁₀ groups |
| 88 | 308.7 | 9.25 | A | Raman and infrared | 25.7 | F 66%, Na 17% |
| 89 | 315.4 | 9.46 | A | Raman and infrared | 13.1 | F 74%, Na 19%; bends Si₂OF₁₀ groups |
| 90 | 319.9 | 9.59 | A | Raman and infrared | 16.6 | F 59%, Na 29% |
| 91 | 321.4 | 9.64 | A | Raman and infrared | 18.6 | F 66%, Na 20% |
| 92 | 323.0 | 9.68 | A | Raman and infrared | 19.7 | F 65%, Li 17%, Na 16% |
| 93 | 326.6 | 9.79 | A | Raman and infrared | 18.0 | F 66%, Li 20% |
| 94 | 340.7 | 10.21 | A | Raman and infrared | 13.2 | Li 45%, F 43% |
| 95 | 342.1 | 10.26 | A | Raman and infrared | 15.1 | F 54%, Li 36% |
| 96 | 348.2 | 10.44 | A | Raman and infrared | 8.2 | F 57%, Na 26% |
| 97 | 353.3 | 10.59 | A | Raman and infrared | 18.8 | F 78%; bends Si₂OF₁₀ groups |
| 98 | 354.2 | 10.62 | A | Raman and infrared | 34.6 | F 66%, Li 27%; bends Si₂OF₁₀ groups |
| 99 | 356.1 | 10.68 | A | Raman and infrared | 17.1 | F 62%, Li 32% |
| 100 | 358.8 | 10.76 | A | Raman and infrared | 30.8 | F 70%, Li 18%; bends Si₂OF₁₀ groups |
| 101 | 360.0 | 10.79 | A | Raman and infrared | 26.0 | F 72%, Li 21%; bends Si₂OF₁₀ groups |
| 102 | 364.1 | 10.92 | A | Raman and infrared | 20.8 | F 83%; bends Si₂OF₁₀ groups |
| 103 | 368.7 | 11.05 | A | Raman and infrared | 22.1 | F 56%, Li 39% |
| 104 | 371.3 | 11.13 | A | Raman and infrared | 14.2 | F 80%, Li 16%; bends Si₂OF₁₀ groups |
| 105 | 375.1 | 11.24 | A | Raman and infrared | 12.6 | F 56%, Li 39% |
| 106 | 377.7 | 11.32 | A | Raman and infrared | 13.2 | F 51%, Li 28%, Na 17% |
| 107 | 380.7 | 11.41 | A | Raman and infrared | 19.8 | F 73%, Li 19%; bends Si₂OF₁₀ groups |
| 108 | 388.0 | 11.63 | A | Raman and infrared | 17.0 | F 78%, Li 20%; bends Si₂OF₁₀ groups |
| 109 | 388.7 | 11.65 | A | Raman and infrared | 17.4 | F 85%; bends Si₂OF₁₀ groups |
| 110 | 391.6 | 11.74 | A | Raman and infrared | 12.8 | Li 49%, F 47% |
| 111 | 397.4 | 11.91 | A | Raman and infrared | 23.1 | F 68%, Li 28%; bends Si₂OF₁₀ groups |
| 112 | 398.9 | 11.96 | A | Raman and infrared | 17.6 | F 84%; bends Si₂OF₁₀ groups |
| 113 | 402.6 | 12.07 | A | Raman and infrared | 10.5 | F 81%; bends Si₂OF₁₀ groups |
| 114 | 408.8 | 12.26 | A | Raman and infrared | 10.9 | F 76%, Li 21%; bends Si₂OF₁₀ groups |
| 115 | 409.7 | 12.28 | A | Raman and infrared | 21.5 | F 58%, Li 35% |
| 116 | 420.0 | 12.59 | A | Raman and infrared | 14.1 | F 57%, Li 33% |
| 117 | 428.3 | 12.84 | A | Raman and infrared | 16.7 | F 53%, Li 38% |
| 118 | 432.0 | 12.95 | A | Raman and infrared | 27.7 | F 71%, Li 17% |
| 119 | 439.8 | 13.19 | A | Raman and infrared | 21.3 | F 79%; bends Si₂OF₁₀ groups |
| 120 | 440.8 | 13.22 | A | Raman and infrared | 30.8 | F 68%, Li 21% |
| 121 | 444.3 | 13.32 | A | Raman and infrared | 29.0 | F 77% |
| 122 | 444.7 | 13.33 | A | Raman and infrared | 18.5 | F 78% |
| 123 | 448.1 | 13.43 | A | Raman and infrared | 26.9 | F 79%; bends Si₂OF₁₀ groups |
| 124 | 450.2 | 13.50 | A | Raman and infrared | 24.1 | F 85%; stretches Si–F out of phase |
| 125 | 450.6 | 13.51 | A | Raman and infrared | 27.6 | F 77%; bends Si₂OF₁₀ groups |
| 126 | 453.0 | 13.58 | A | Raman and infrared | 20.3 | F 83% |
| 127 | 456.2 | 13.68 | A | Raman and infrared | 15.6 | F 89%; stretches Si–F out of phase |
| 128 | 459.8 | 13.79 | A | Raman and infrared | 25.1 | F 74%; bends Si₂OF₁₀ groups |
| 129 | 460.2 | 13.80 | A | Raman and infrared | 21.9 | F 82%; bends Si₂OF₁₀ groups |
| 130 | 462.6 | 13.87 | A | Raman and infrared | 24.2 | F 75% |
| 131 | 466.4 | 13.98 | A | Raman and infrared | 22.1 | F 77% |
| 132 | 467.9 | 14.03 | A | Raman and infrared | 25.6 | F 75%, Li 15%; bends Si₂OF₁₀ groups |
| 133 | 470.0 | 14.09 | A | Raman and infrared | 27.6 | F 77%; bends Si₂OF₁₀ groups |
| 134 | 471.7 | 14.14 | A | Raman and infrared | 24.4 | F 78%; bends Si₂OF₁₀ groups |
| 135 | 475.9 | 14.27 | A | Raman and infrared | 29.1 | F 70%, Li 18% |
| 136 | 479.0 | 14.36 | A | Raman and infrared | 10.5 | F 51%, Li 45% |
| 137 | 481.3 | 14.43 | A | Raman and infrared | 17.8 | F 65%, Li 30% |
| 138 | 482.9 | 14.48 | A | Raman and infrared | 23.1 | F 65%, Li 25% |
| 139 | 484.9 | 14.54 | A | Raman and infrared | 23.1 | F 75%, Li 15%; bends Si₂OF₁₀ groups |
| 140 | 485.5 | 14.56 | A | Raman and infrared | 22.9 | F 66%, Li 29% |
| 141 | 489.9 | 14.69 | A | Raman and infrared | 30.6 | F 68%, Li 21% |
| 142 | 495.2 | 14.84 | A | Raman and infrared | 26.3 | F 66%, Li 20% |
| 143 | 495.6 | 14.86 | A | Raman and infrared | 29.9 | F 62%, Li 22% |
| 144 | 503.1 | 15.08 | A | Raman and infrared | 14.2 | F 68%, Li 28% |
| 145 | 505.2 | 15.15 | A | Raman and infrared | 25.4 | F 54%, Li 20%, Si 16% |
| 146 | 505.7 | 15.16 | A | Raman and infrared | 23.8 | F 77%, Li 16% |
| 147 | 512.4 | 15.36 | A | Raman and infrared | 20.3 | F 46%, Li 28%, O 19%; bends Si₂OF₁₀ groups |
| 148 | 518.2 | 15.53 | A | Raman and infrared | 20.5 | F 45%, Li 25%, O 18% |
| 149 | 520.2 | 15.59 | A | Raman and infrared | 15.7 | F 39%, Li 29%, O 25% |
| 150 | 526.2 | 15.78 | A | Raman and infrared | 20.3 | F 47%, Li 26%, Si 15% |
| 151 | 529.3 | 15.87 | A | Raman and infrared | 20.3 | F 45%, O 22%, Li 17%; bends Si₂OF₁₀ groups |
| 152 | 530.5 | 15.90 | A | Raman and infrared | 17.8 | F 52%, Li 20% |
| 153 | 535.9 | 16.07 | A | Raman and infrared | 25.5 | F 51%, O 17%, Si 16%; bends Si₂OF₁₀ groups |
| 154 | 538.7 | 16.15 | A | Raman and infrared | 4.3 | O 46%, F 41%; bends Si₂OF₁₀ groups |
| 155 | 546.4 | 16.38 | A | Raman and infrared | 10.3 | Li 50%, F 30% |
| 156 | 547.3 | 16.41 | A | Raman and infrared | 16.4 | Li 46%, F 40% |
| 157 | 552.8 | 16.57 | A | Raman and infrared | 7.5 | Li 46%, F 37% |
| 158 | 563.3 | 16.89 | A | Raman and infrared | 9.6 | F 45%, O 28%, Li 19%; bends Si₂OF₁₀ groups |
| 159 | 580.0 | 17.39 | A | Raman and infrared | 3.4 | Li 74%, F 22% |
| 160 | 587.9 | 17.62 | A | Raman and infrared | 3.2 | Li 67%, F 25% |
| 161 | 604.7 | 18.13 | A | Raman and infrared | 22.6 | F 68%, Li 15%; stretches Si–F |
| 162 | 606.9 | 18.19 | A | Raman and infrared | 23.1 | F 71%; stretches Si–F |
| 163 | 608.7 | 18.25 | A | Raman and infrared | 13.1 | F 43%, Li 42% |
| 164 | 613.3 | 18.39 | A | Raman and infrared | 16.2 | F 50%, Li 36% |
| 165 | 615.4 | 18.45 | A | Raman and infrared | 13.8 | F 73%; stretches Si–F |
| 166 | 623.9 | 18.70 | A | Raman and infrared | 11.0 | F 71%; stretches Si–F |
| 167 | 633.5 | 18.99 | A | Raman and infrared | 7.3 | Li 52%, F 33% |
| 168 | 636.4 | 19.08 | A | Raman and infrared | 9.9 | F 63%, Si 20%; stretches Si–F |
| 169 | 667.1 | 20.00 | A | Raman and infrared | 5.9 | Si 59%, F 35%; stretches Si–F out of phase |
| 170 | 675.4 | 20.25 | A | Raman and infrared | 10.2 | Si 59%, F 34%; stretches Si–F out of phase |
| 171 | 680.9 | 20.41 | A | Raman and infrared | 6.1 | Si 62%, F 34%; stretches Si–F out of phase |
| 172 | 687.3 | 20.61 | A | Raman and infrared | 8.9 | Si 61%, F 35%; stretches Si–F out of phase |
| 173 | 693.8 | 20.80 | A | Raman and infrared | 10.0 | Si 61%, F 36%; stretches Si–F out of phase |
| 174 | 702.5 | 21.06 | A | Raman and infrared | 7.6 | Si 60%, F 37%; stretches Si–F out of phase |
| 175 | 704.1 | 21.11 | A | Raman and infrared | 10.5 | Si 61%, F 37%; stretches Si–F out of phase |
| 176 | 716.4 | 21.48 | A | Raman and infrared | 11.1 | Si 61%, F 34%; stretches Si–F out of phase |
| 177 | 719.6 | 21.57 | A | Raman and infrared | 10.1 | Si 59%, F 36%; stretches Si–F out of phase |
| 178 | 732.1 | 21.95 | A | Raman and infrared | 8.1 | Si 66%, F 29% |
| 179 | 742.2 | 22.25 | A | Raman and infrared | 10.9 | Si 62%, F 32%; stretches Si–F out of phase |
| 180 | 754.9 | 22.63 | A | Raman and infrared | 6.3 | Si 62%, F 33%; stretches Si–F out of phase |
| 181 | 763.7 | 22.90 | A | Raman and infrared | 6.0 | Si 61%, F 36%; stretches Si–F out of phase |
| 182 | 778.6 | 23.34 | A | Raman and infrared | 5.8 | Si 69%, F 26%; stretches Si–O symmetrically |
| 183 | 805.0 | 24.13 | A | Raman and infrared | 11.8 | Si 64%, F 30%; stretches Si–F out of phase |
| 184 | 934.2 | 28.01 | A | Raman and infrared | 1.5 | O 81%; stretches Si–O out of phase |
| 185 | 965.9 | 28.96 | A | Raman and infrared | 1.5 | O 81%; stretches Si–O out of phase |
| 186 | 1057.1 | 31.69 | A | Raman and infrared | 1.5 | O 81%, Si 15%; stretches Si–O out of phase |

The eigenvectors of the lowest and highest modes follow, weighted by mass and of unit length, with one partner of any degenerate set:

| Atom | 51 cm⁻¹ (A) | 55 cm⁻¹ (A) | 58 cm⁻¹ (A) | 966 cm⁻¹ (A) | 1057 cm⁻¹ (A) |
| --- | --- | --- | --- | --- | --- |
| Li1 | -0.059 0.026 0.039 | 0.020 -0.039 -0.012 | -0.040 0.013 0.045 | -0.001 0.005 -0.013 | 0.002 -0.005 -0.010 |
| Li2 | -0.070 0.009 -0.018 | -0.043 0.008 -0.022 | -0.073 0.150 -0.037 | -0.001 0.001 0.000 | 0.004 0.010 -0.018 |
| Li3 | -0.059 -0.027 -0.032 | -0.027 -0.041 -0.024 | -0.083 -0.019 -0.021 | -0.009 -0.003 -0.023 | 0.003 -0.003 -0.006 |
| Li4 | 0.032 -0.036 0.114 | 0.027 -0.031 -0.022 | -0.021 -0.009 0.016 | -0.005 0.019 -0.005 | 0.015 0.006 0.009 |
| Li5 | -0.051 0.018 -0.008 | 0.018 -0.028 -0.018 | 0.000 0.001 0.000 | 0.004 0.002 -0.007 | -0.006 0.000 -0.011 |
| Li6 | -0.005 0.037 -0.021 | 0.044 0.003 0.012 | -0.045 0.043 0.006 | -0.001 0.006 -0.009 | 0.003 -0.009 -0.018 |
| Li7 | 0.010 0.050 -0.013 | 0.017 -0.032 -0.046 | -0.034 0.014 0.032 | 0.015 0.016 -0.018 | -0.013 -0.013 -0.007 |
| Li8 | -0.008 -0.017 0.045 | 0.049 -0.008 0.055 | 0.023 0.041 -0.006 | -0.003 0.001 -0.005 | 0.005 0.003 -0.023 |
| O1 | 0.029 -0.028 0.015 | 0.078 -0.028 0.006 | -0.021 -0.019 -0.017 | 0.717 0.442 -0.323 | 0.007 0.008 -0.006 |
| O2 | -0.046 -0.018 -0.007 | 0.031 -0.040 -0.027 | 0.152 0.170 0.011 | 0.009 0.000 0.001 | -0.001 -0.006 0.005 |
| O3 | 0.121 -0.049 -0.074 | -0.204 0.169 0.184 | 0.030 -0.064 -0.049 | 0.020 -0.002 0.008 | -0.757 -0.259 -0.415 |
| F1 | 0.034 -0.006 0.168 | -0.055 0.014 -0.049 | -0.001 -0.046 0.022 | -0.005 -0.006 -0.002 | -0.007 -0.004 -0.006 |
| F2 | 0.004 -0.005 -0.073 | 0.014 0.049 -0.027 | -0.022 -0.014 0.038 | 0.014 0.011 -0.003 | 0.005 0.005 -0.003 |
| F3 | -0.060 -0.025 0.029 | 0.030 -0.029 0.035 | -0.047 -0.117 0.125 | -0.001 0.000 0.001 | 0.003 -0.003 0.003 |
| F4 | -0.165 -0.070 -0.369 | -0.038 -0.073 -0.126 | 0.050 0.140 0.097 | 0.001 0.003 0.001 | -0.003 -0.005 0.003 |
| F5 | 0.006 0.036 0.026 | 0.006 0.018 -0.079 | -0.060 -0.015 -0.067 | 0.000 0.002 0.000 | 0.004 0.004 -0.002 |
| F6 | 0.057 0.075 -0.030 | 0.030 -0.065 -0.075 | -0.007 0.019 -0.019 | -0.004 -0.007 -0.002 | -0.014 -0.004 -0.014 |
| F7 | 0.029 0.018 -0.010 | 0.081 0.004 -0.022 | -0.034 -0.018 -0.033 | -0.027 0.051 0.029 | -0.002 0.005 -0.001 |
| F8 | -0.161 -0.354 0.039 | -0.039 -0.178 0.018 | 0.195 0.182 -0.054 | 0.000 0.002 0.001 | -0.001 -0.001 -0.002 |
| F9 | 0.003 0.035 -0.059 | 0.109 0.055 -0.110 | 0.266 0.116 -0.099 | -0.001 0.003 0.001 | 0.000 -0.002 0.000 |
| F10 | 0.043 -0.074 0.027 | 0.135 -0.061 0.080 | 0.014 -0.022 0.031 | -0.058 0.021 0.056 | -0.001 0.002 0.001 |
| F11 | 0.172 -0.014 0.136 | -0.248 0.046 -0.016 | 0.052 -0.069 0.022 | 0.002 -0.009 -0.005 | 0.053 -0.018 -0.041 |
| F12 | 0.061 0.001 -0.102 | -0.069 0.062 0.100 | -0.040 -0.018 -0.017 | -0.003 -0.007 -0.001 | 0.035 0.059 -0.005 |
| F13 | 0.034 0.044 0.020 | 0.072 0.115 0.068 | -0.044 -0.025 0.025 | -0.046 0.025 -0.046 | -0.002 0.005 -0.004 |
| F14 | 0.022 -0.010 0.015 | 0.062 0.064 -0.070 | -0.030 0.006 -0.062 | -0.079 -0.007 -0.034 | -0.001 0.002 -0.002 |
| F15 | -0.044 -0.111 -0.048 | 0.037 -0.164 -0.093 | 0.196 -0.323 -0.070 | 0.001 0.002 -0.002 | -0.001 -0.003 0.003 |
| F16 | 0.126 0.000 0.003 | -0.230 0.044 -0.112 | 0.041 -0.009 -0.007 | 0.002 -0.007 -0.004 | 0.068 -0.025 -0.028 |
| F17 | 0.012 -0.026 0.082 | -0.083 0.054 0.026 | -0.030 -0.031 0.002 | 0.000 -0.005 -0.001 | 0.040 -0.031 0.049 |
| F18 | -0.018 0.030 0.249 | 0.072 -0.051 0.090 | 0.142 0.045 -0.134 | 0.001 0.004 0.000 | -0.002 -0.006 0.004 |
| F19 | -0.059 0.071 0.064 | 0.024 -0.022 -0.034 | -0.030 0.040 0.029 | -0.001 -0.006 0.008 | 0.004 0.001 0.004 |
| F20 | -0.125 0.007 0.024 | 0.012 -0.034 -0.016 | -0.048 -0.045 0.027 | -0.002 0.000 0.004 | 0.001 0.004 0.005 |
| F21 | 0.002 0.068 -0.010 | 0.105 -0.015 0.029 | -0.080 0.048 -0.012 | -0.005 -0.001 0.005 | 0.001 0.006 0.005 |
| F22 | -0.074 -0.045 -0.028 | 0.024 -0.053 -0.028 | -0.087 0.021 0.003 | 0.003 -0.003 0.008 | -0.003 0.003 0.005 |
| F23 | -0.050 0.037 0.031 | 0.059 -0.041 0.113 | -0.088 0.021 0.048 | 0.000 -0.001 0.008 | -0.001 0.003 0.007 |
| F24 | -0.097 0.007 -0.048 | 0.028 -0.045 -0.043 | 0.010 0.106 -0.027 | -0.001 -0.001 0.004 | 0.001 0.000 0.008 |
| F25 | -0.043 0.062 0.077 | 0.051 0.084 0.105 | -0.020 0.271 0.160 | 0.002 0.000 0.001 | -0.005 -0.004 0.005 |
| F26 | 0.002 -0.070 -0.055 | 0.050 -0.080 -0.080 | 0.001 -0.029 -0.020 | 0.008 -0.057 0.043 | -0.003 0.003 -0.002 |
| F27 | 0.010 0.025 0.022 | 0.010 -0.065 -0.025 | -0.059 -0.039 -0.029 | 0.018 0.000 0.045 | -0.002 0.002 -0.001 |
| F28 | -0.050 0.008 -0.030 | 0.017 -0.071 -0.001 | 0.065 0.010 -0.050 | -0.001 0.001 0.000 | 0.000 -0.002 0.001 |
| F29 | 0.117 -0.016 0.069 | -0.120 0.094 0.067 | 0.046 -0.074 -0.050 | 0.001 -0.005 0.000 | 0.007 0.031 -0.019 |
| F30 | 0.058 0.050 -0.085 | 0.069 -0.009 0.170 | -0.026 -0.076 -0.020 | 0.005 -0.006 -0.003 | -0.013 0.018 0.040 |
| F31 | 0.054 0.228 -0.090 | 0.072 0.037 -0.038 | 0.041 0.016 0.006 | 0.002 0.003 0.002 | -0.001 -0.002 0.002 |
| F32 | -0.106 -0.061 0.075 | -0.021 -0.119 0.106 | -0.178 -0.044 0.187 | 0.004 0.008 0.004 | 0.000 0.000 0.002 |
| F33 | 0.004 -0.005 0.048 | -0.019 -0.007 -0.076 | -0.046 -0.013 -0.054 | -0.013 -0.077 0.010 | -0.001 -0.001 -0.003 |
| F34 | 0.082 0.036 -0.007 | -0.045 -0.011 -0.036 | 0.055 -0.034 -0.031 | 0.000 -0.007 0.000 | 0.004 -0.032 0.027 |
| F35 | -0.039 -0.053 0.007 | 0.037 0.108 0.132 | -0.021 -0.022 -0.061 | 0.003 -0.006 -0.003 | -0.002 0.031 0.036 |
| F36 | 0.007 0.031 -0.073 | -0.031 0.051 -0.069 | -0.051 -0.022 -0.001 | 0.004 -0.036 -0.042 | 0.000 -0.002 -0.004 |
| Na1 | -0.023 0.067 -0.015 | -0.021 -0.044 -0.009 | -0.053 -0.062 0.001 | -0.005 -0.006 0.005 | 0.000 -0.001 -0.001 |
| Na2 | 0.021 -0.056 -0.060 | 0.068 0.135 0.108 | -0.008 0.008 -0.063 | -0.004 -0.007 0.005 | 0.002 -0.008 -0.001 |
| Na3 | -0.014 0.134 0.004 | 0.105 -0.018 0.106 | -0.142 0.047 0.131 | 0.006 -0.003 -0.004 | -0.001 -0.001 -0.003 |
| Na4 | 0.112 0.059 0.054 | 0.065 -0.022 -0.025 | 0.054 0.001 -0.028 | 0.001 -0.006 -0.010 | 0.001 0.000 -0.002 |
| Na5 | -0.001 0.023 0.071 | 0.031 0.050 -0.032 | -0.066 -0.054 0.015 | 0.007 -0.003 0.002 | -0.002 -0.011 -0.002 |
| Na6 | -0.017 0.031 -0.085 | -0.076 0.059 0.070 | -0.077 -0.009 0.038 | -0.005 -0.002 0.003 | 0.008 0.004 0.006 |
| Na7 | 0.054 -0.052 0.048 | -0.028 0.005 -0.067 | 0.085 -0.025 0.020 | -0.009 -0.006 0.006 | 0.004 0.002 0.003 |
| Si1 | 0.084 -0.025 0.088 | -0.146 0.105 0.069 | 0.016 -0.071 -0.025 | -0.007 0.018 0.006 | 0.217 0.122 0.100 |
| Si2 | 0.108 0.023 -0.057 | -0.093 0.050 0.048 | 0.010 -0.037 -0.039 | -0.009 0.022 0.002 | 0.217 0.053 0.180 |
| Si3 | -0.063 -0.024 0.007 | 0.045 -0.038 -0.006 | 0.080 0.045 0.052 | -0.005 -0.007 -0.004 | 0.001 0.009 -0.010 |
| Si4 | 0.024 -0.029 -0.027 | 0.067 0.005 -0.006 | -0.031 -0.019 0.011 | -0.224 -0.169 0.059 | -0.002 -0.010 0.010 |
| Si5 | 0.019 0.005 0.028 | 0.045 -0.004 -0.056 | -0.057 -0.015 -0.061 | -0.168 -0.102 0.137 | -0.001 -0.009 0.008 |
| Si6 | -0.075 -0.035 -0.034 | 0.027 -0.081 -0.016 | 0.132 0.106 -0.020 | -0.006 -0.008 -0.003 | 0.006 0.011 -0.005 |
| K1 | 0.019 0.003 0.009 | -0.117 0.029 -0.026 | 0.061 -0.067 0.016 | 0.004 0.004 0.004 | -0.007 0.003 0.004 |
| K2 | -0.122 0.008 0.040 | 0.089 -0.018 -0.147 | -0.085 0.061 -0.026 | -0.001 0.006 -0.005 | 0.001 0.001 0.000 |
| K3 | 0.046 -0.008 -0.134 | -0.164 0.042 0.019 | -0.018 -0.039 0.079 | 0.003 0.004 0.004 | -0.008 0.003 0.004 |

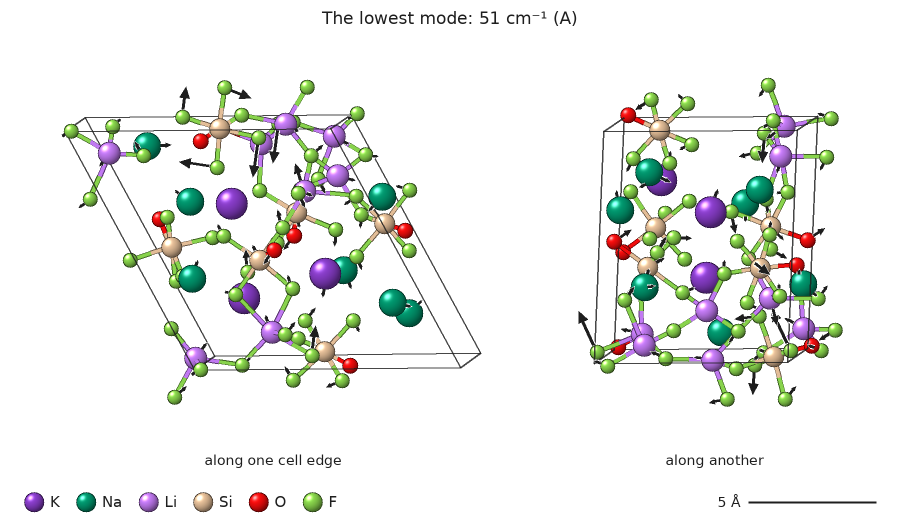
The lowest mode of ordering F1-6 (P1), at 51 cm⁻¹ (A). Its kinetic energy and motion: F 78%. The arrows give the atoms' displacements, much enlarged and seen along two edges of the cell. Those under 15% of the largest are left out.

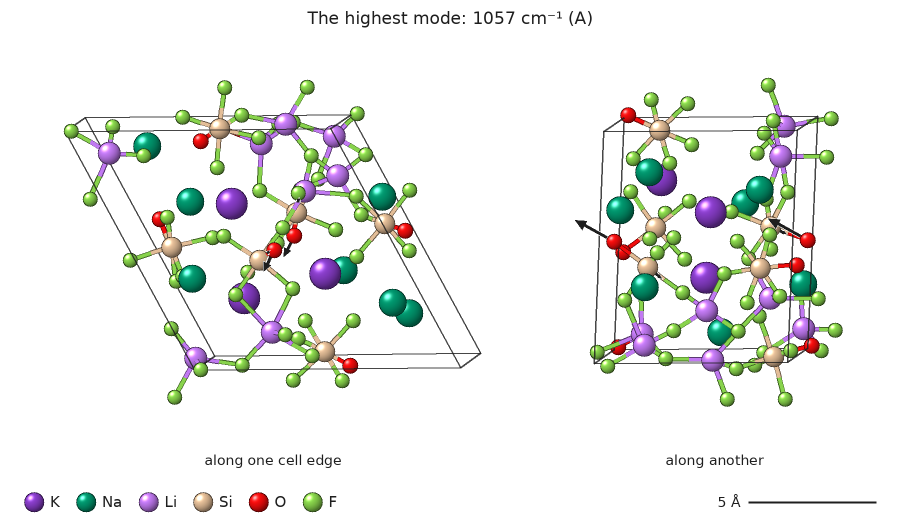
The highest mode of ordering F1-6 (P1), at 1057 cm⁻¹ (A). Its kinetic energy and motion: O 81%, Si 15%; stretches Si–O out of phase. The arrows give the atoms' displacements, much enlarged and seen along two edges of the cell. Those under 15% of the largest are left out.

#### Convergence and error bars

To test the settings, a mode was frozen in, by 0.03 Å for the atom that moves most, in both senses. The table has its normal coordinate Q in Å √amu, and the returned forces projected on it, in eV/(Å √amu). The frequency is 521.47 times the root of (F₋ − F₊)/2Q.

| Mode | k-mesh | Cutoff (eV) | Q | F₊ | F₋ | cm⁻¹ |
| --- | --- | --- | --- | --- | --- | --- |
| 70 cm⁻¹ (A) | 3×3×3 | 500 | 0.47311 | -0.008704 | 0.008466 | 70.25 |
| 70 cm⁻¹ (A) | 5×4×4 | 500 | 0.47311 | -0.008704 | 0.008467 | 70.25 |
| 70 cm⁻¹ (A) | 3×3×3 | 650 | 0.47311 | -0.008723 | 0.008549 | 70.45 |
| 1057 cm⁻¹ (A) | 3×3×3 | 500 | 0.13312 | -0.549210 | 0.550913 | 1060.03 |
| 1057 cm⁻¹ (A) | 5×4×4 | 500 | 0.13312 | -0.549212 | 0.550914 | 1060.03 |
| 1057 cm⁻¹ (A) | 3×3×3 | 650 | 0.13312 | -0.549036 | 0.550773 | 1059.88 |

So the mode at 70 cm⁻¹ (A) moves by 0.00 for the finer mesh, 0.21 for the higher cutoff, 0.25 for freezing the mode in place of single atoms and 0.16 for the noise in the force constants, which add in quadrature to ±0.4 cm⁻¹.

So the mode at 1057 cm⁻¹ (A) moves by 0.00 for the finer mesh, 0.15 for the higher cutoff, 2.90 for freezing the mode in place of single atoms and 0.10 for the noise in the force constants, which add in quadrature to ±3.0 cm⁻¹.

The error bars are numerical, and rounded up. They leave out the functional's own error, which is usually the larger, and all effects of temperature.

#### Against the learned potential

The search kept no frequencies for this cell, so they can't be compared.

```
Our DFT code, r²SCAN+rVV10, a relaxation of the cell and the atoms: 63 atoms (P1 at rest), 3×3×3 k-points, 500 eV, 9 s on one NVIDIA H100 GPU
Our DFT code, r²SCAN+rVV10, the forces and stress at rest: 63 atoms (P1 at rest), 3×3×3 k-points, 500 eV, 4 s on one NVIDIA H100 GPU
Our DFT code, r²SCAN+rVV10, the forces of a displaced cell: 63 atoms (P1 at rest), 3×3×3 k-points, 500 eV, 4 s (median of 378 runs) on one NVIDIA H100 GPU
Our DFT code, r²SCAN+rVV10, the forces of a frozen mode: 63 atoms (P1 at rest), 3×3×3 k-points, 500 eV, 4 s (median of 4 runs) on one NVIDIA H100 GPU
Our DFT code, r²SCAN+rVV10, the forces of a frozen mode: 63 atoms (P1 at rest), 5×4×4 k-points, 500 eV, 6 s (median of 4 runs) on one NVIDIA H100 GPU
Our DFT code, r²SCAN+rVV10, the forces of a frozen mode: 63 atoms (P1 at rest), 3×3×3 k-points, 650 eV, 5 s (median of 4 runs) on one NVIDIA H100 GPU
Our DFT code, r²SCAN+rVV10, a relaxation of the cell and the atoms: 63 atoms (P1 at rest), 3×3×3 k-points, 500 eV, 7 s on one NVIDIA H100 GPU
Our DFT code, r²SCAN+rVV10, the forces and stress at rest: 63 atoms (P1 at rest), 3×3×3 k-points, 500 eV, 4 s on one NVIDIA H100 GPU
Our DFT code, r²SCAN+rVV10, the forces of a displaced cell: 63 atoms (P1 at rest), 3×3×3 k-points, 500 eV, 4 s (median of 378 runs) on one NVIDIA H100 GPU
Our DFT code, r²SCAN+rVV10, the forces of a frozen mode: 63 atoms (P1 at rest), 3×3×3 k-points, 500 eV, 4 s (median of 4 runs) on one NVIDIA H100 GPU
Our DFT code, r²SCAN+rVV10, the forces of a frozen mode: 63 atoms (P1 at rest), 5×4×4 k-points, 500 eV, 6 s (median of 4 runs) on one NVIDIA H100 GPU
Our DFT code, r²SCAN+rVV10, the forces of a frozen mode: 63 atoms (P1 at rest), 3×3×3 k-points, 650 eV, 5 s (median of 4 runs) on one NVIDIA H100 GPU
```

### Limits

Only Γ was calculated, so these modes say nothing of distortions that enlarge the cell. They are harmonic, at 0 K.
